# Simulated properties of KRbTlV3Cl9, polymorph F1 (part 4 of 7)

The nominal charges in KRbTlV3Cl9 are K +1, Rb +1, Tl +1, V +2 and Cl -1. A structure search gave the polymorphs and their orderings their names. Our DFT code, like VASP, is a plane-wave DFT code. These logs supplement a report on the compound, whose other calculations supply the inputs that aren't derived here.

F1-1996, an ordering of polymorph F1, as relaxed in r²SCAN+rVV10 with no U, in fractional coordinates:
P1; a 9.261, b 13.255, c 14.188, α 65.6, β 77.0, γ 71.6
Rb 0.225 0.089 0.975
K 0.281 0.415 0.031
Rb 0.380 0.591 0.631
K 0.111 0.917 0.360
Rb 0.052 0.587 0.301
K 0.778 0.916 0.027
Rb 0.621 0.411 0.369
K 0.720 0.586 0.970
Tl 0.442 0.913 0.694
Tl 0.892 0.086 0.642
Tl 0.946 0.415 0.698
Tl 0.559 0.088 0.307
V 0.055 0.751 0.808
V 0.610 0.253 0.859
V 0.225 0.749 0.974
V 0.442 0.249 0.694
V 0.724 0.754 0.473
V 0.276 0.248 0.527
V 0.888 0.753 0.641
V 0.113 0.247 0.359
V 0.393 0.749 0.141
V 0.945 0.249 0.193
V 0.560 0.752 0.306
V 0.777 0.251 0.026
Cl 0.328 0.666 0.838
Cl 0.781 0.835 0.778
Cl 0.336 0.336 0.829
Cl 0.005 0.666 0.000
Cl 0.024 0.587 0.780
Cl 0.638 0.418 0.889
Cl 0.083 0.916 0.837
Cl 0.104 0.838 0.615
Cl 0.883 0.168 0.890
Cl 0.584 0.085 0.834
Cl 0.559 0.169 0.052
Cl 0.660 0.334 0.666
Cl 0.998 0.671 0.504
Cl 0.450 0.838 0.440
Cl 0.002 0.331 0.496
Cl 0.672 0.669 0.665
Cl 0.699 0.588 0.446
Cl 0.302 0.413 0.555
Cl 0.751 0.919 0.501
Cl 0.774 0.838 0.279
Cl 0.550 0.164 0.560
Cl 0.250 0.082 0.499
Cl 0.225 0.165 0.720
Cl 0.329 0.331 0.335
Cl 0.667 0.667 0.170
Cl 0.118 0.833 0.110
Cl 0.672 0.334 0.163
Cl 0.341 0.669 0.333
Cl 0.365 0.583 0.111
Cl 0.976 0.413 0.220
Cl 0.421 0.915 0.167
Cl 0.444 0.831 0.948
Cl 0.219 0.165 0.222
Cl 0.917 0.084 0.166
Cl 0.897 0.163 0.386
Cl 0.994 0.336 0.001
K has 9 Cl at 3.22–3.50 Å; Rb has 9 Cl at 3.23–3.50 Å; Tl has 9 Cl at 3.22–3.49 Å; V has 6 Cl at 2.46–2.50 Å.
By those neighbours, the K polyhedra share corners and edges with one another and form sheets; the Rb polyhedra share corners and edges with one another and form sheets; the Tl polyhedra share corners and edges with one another and form sheets; the V polyhedra share faces with one another and form chains. All the bonds between cations and anions together form a three-dimensional network.

F1-975, an ordering of polymorph F1, as relaxed in r²SCAN+rVV10 with no U, in fractional coordinates:
P1; a 9.264, b 13.301, c 14.183, α 65.3, β 77.0, γ 71.3
Rb 0.226 0.090 0.975
Rb 0.381 0.590 0.631
K 0.891 0.085 0.640
K 0.946 0.416 0.696
Rb 0.053 0.587 0.301
K 0.556 0.086 0.305
K 0.780 0.916 0.027
Rb 0.618 0.413 0.368
Tl 0.443 0.912 0.694
Tl 0.283 0.416 0.032
Tl 0.109 0.914 0.360
Tl 0.718 0.587 0.968
V 0.055 0.751 0.808
V 0.611 0.250 0.859
V 0.224 0.752 0.974
V 0.444 0.248 0.694
V 0.725 0.753 0.473
V 0.278 0.246 0.527
V 0.889 0.753 0.641
V 0.112 0.247 0.360
V 0.393 0.752 0.140
V 0.943 0.249 0.194
V 0.559 0.753 0.307
V 0.776 0.251 0.026
Cl 0.329 0.667 0.839
Cl 0.781 0.837 0.776
Cl 0.337 0.335 0.828
Cl 0.006 0.668 0.001
Cl 0.026 0.586 0.780
Cl 0.639 0.417 0.886
Cl 0.081 0.917 0.834
Cl 0.105 0.837 0.615
Cl 0.884 0.168 0.890
Cl 0.587 0.084 0.834
Cl 0.560 0.167 0.053
Cl 0.663 0.331 0.666
Cl 0.998 0.668 0.506
Cl 0.451 0.839 0.441
Cl 0.003 0.330 0.497
Cl 0.673 0.669 0.666
Cl 0.698 0.588 0.446
Cl 0.303 0.413 0.554
Cl 0.750 0.919 0.499
Cl 0.775 0.838 0.280
Cl 0.552 0.162 0.560
Cl 0.251 0.082 0.500
Cl 0.227 0.166 0.720
Cl 0.330 0.329 0.334
Cl 0.667 0.669 0.170
Cl 0.118 0.836 0.109
Cl 0.669 0.333 0.163
Cl 0.342 0.669 0.333
Cl 0.365 0.586 0.113
Cl 0.973 0.413 0.220
Cl 0.422 0.917 0.166
Cl 0.442 0.834 0.947
Cl 0.218 0.164 0.224
Cl 0.914 0.085 0.167
Cl 0.895 0.164 0.387
Cl 0.993 0.336 0.001
K has 9 Cl at 3.19–3.48 Å; Rb has 9 Cl at 3.20–3.50 Å; Tl has 9 Cl at 3.20–3.52 Å; V has 6 Cl at 2.46–2.49 Å.
By those neighbours, the K polyhedra share corners and edges with one another and form chains; the Rb polyhedra share corners and edges with one another and form sheets; the Tl polyhedra share corners and edges with one another and form sheets; the V polyhedra share faces with one another and form chains. All the bonds between cations and anions together form a three-dimensional network.

F1-355, an ordering of polymorph F1, as relaxed in r²SCAN+rVV10 with no U, in fractional coordinates:
P1; a 9.271, b 13.143, c 14.176, α 66.3, β 77.0, γ 72.1
Rb 0.225 0.088 0.976
Rb 0.445 0.915 0.690
K 0.391 0.585 0.638
Rb 0.894 0.090 0.642
K 0.111 0.916 0.361
K 0.051 0.589 0.301
K 0.613 0.415 0.363
Rb 0.717 0.589 0.966
Tl 0.282 0.412 0.033
Tl 0.950 0.414 0.698
Tl 0.558 0.087 0.308
Tl 0.774 0.912 0.026
V 0.061 0.749 0.806
V 0.609 0.249 0.860
V 0.225 0.749 0.975
V 0.443 0.253 0.692
V 0.725 0.748 0.474
V 0.277 0.257 0.523
V 0.896 0.748 0.639
V 0.110 0.255 0.358
V 0.388 0.750 0.142
V 0.942 0.252 0.193
V 0.555 0.749 0.309
V 0.775 0.247 0.029
Cl 0.333 0.664 0.837
Cl 0.790 0.833 0.776
Cl 0.338 0.336 0.830
Cl 0.007 0.665 0.998
Cl 0.034 0.584 0.775
Cl 0.639 0.412 0.892
Cl 0.089 0.914 0.837
Cl 0.114 0.831 0.614
Cl 0.881 0.164 0.891
Cl 0.580 0.085 0.829
Cl 0.558 0.163 0.053
Cl 0.661 0.337 0.669
Cl 0.997 0.666 0.500
Cl 0.451 0.833 0.447
Cl 0.005 0.341 0.494
Cl 0.677 0.664 0.666
Cl 0.691 0.583 0.445
Cl 0.309 0.420 0.556
Cl 0.758 0.914 0.501
Cl 0.774 0.832 0.282
Cl 0.550 0.173 0.552
Cl 0.249 0.090 0.494
Cl 0.224 0.171 0.715
Cl 0.328 0.340 0.332
Cl 0.660 0.665 0.172
Cl 0.115 0.831 0.112
Cl 0.669 0.333 0.166
Cl 0.336 0.666 0.333
Cl 0.359 0.584 0.112
Cl 0.971 0.419 0.222
Cl 0.416 0.915 0.173
Cl 0.442 0.833 0.951
Cl 0.216 0.169 0.222
Cl 0.914 0.084 0.168
Cl 0.893 0.170 0.385
Cl 0.992 0.334 0.002
K has 9 Cl at 3.17–3.50 Å; Rb has 9 Cl at 3.21–3.53 Å; Tl has 9 Cl at 3.19–3.50 Å; V has 6 Cl at 2.46–2.49 Å.
By those neighbours, the K polyhedra share corners and edges with one another and form sheets; the Rb polyhedra share corners and edges with one another and form sheets; the Tl polyhedra share corners and edges with one another and form chains; the V polyhedra share faces with one another and form chains. All the bonds between cations and anions together form a three-dimensional network.

A calculation below may use another cell or other axes, or relax the structure again.

## The vibrations under pressure: polymorph F1 of KRbTlV3Cl9

### Ordering F1-1996 (P1)

It stands for 44% of the polymorph at 300 K. Its modes are its own, so what follows isn't averaged with other orderings.

The modes are from r²SCAN+rVV10 with a Hubbard U of 3.74 eV on V, in our DFT code. The log of the vibrations tells of the spins and the U.

Pressure shortens bonds and usually raises their frequencies, and a mode that falls instead may point to a coming distortion. The elastic constants and the atoms' shifts under strain, from strained cells, gave the cell and the atoms for a small pressure of each sign. Each of those cells then had its force constants calculated as the relaxed one had, by displacements of 0.015 Å in r²SCAN+rVV10 with a Hubbard U of 3.74 eV on V, in our DFT code.

### The squeezed cell

Its vectors, as rows in Å, are:

```
 9.3034  -0.0087  -0.0189
 4.1971  12.6160  -0.0065
 3.1672   5.1299  12.8974
```

It returned this stress in GPa, positive in tension:

```
-0.2829   0.0011   0.0025
 0.0011  -0.2845   0.0012
 0.0025   0.0012  -0.2830
```

So its pressure is +0.2835 GPa from the relaxed cell's -0.0000, at a volume -1.20% from it. The largest force left on an atom is 1.8 meV/Å. Its displaced cells returned these forces in eV/Å, with the shifts in Å:

```
at rest
Cl1 -0.00041 0.00045 0.00069
Cl2 0.00056 -0.00038 -0.00019
Cl3 0.00103 -0.00055 0.00022
Cl4 0.00091 0.00043 -0.00092
Cl5 0.00008 0.00114 -0.00020
Cl6 0.00026 -0.00092 0.00087
Cl7 0.00030 -0.00111 0.00098
Cl8 -0.00064 -0.00025 0.00083
Cl9 -0.00055 0.00049 0.00114
Cl10 0.00036 0.00088 0.00039
Cl11 0.00094 0.00029 -0.00054
Cl12 -0.00033 0.00018 0.00114
Cl13 -0.00108 0.00030 0.00027
Cl14 0.00037 -0.00084 -0.00081
Cl15 0.00082 -0.00036 -0.00038
Cl16 0.00027 -0.00034 -0.00043
Cl17 -0.00033 0.00110 -0.00078
Cl18 0.00031 -0.00095 0.00052
Cl19 -0.00024 -0.00143 0.00028
Cl20 -0.00084 -0.00036 -0.00002
Cl21 -0.00041 0.00060 0.00068
Cl22 0.00012 0.00098 -0.00037
Cl23 0.00086 -0.00015 0.00004
Cl24 -0.00042 -0.00015 0.00044
Cl25 -0.00107 0.00065 -0.00009
Cl26 0.00060 -0.00062 -0.00065
Cl27 0.00049 -0.00063 -0.00070
Cl28 0.00058 0.00009 -0.00165
Cl29 -0.00015 0.00116 -0.00074
Cl30 0.00003 -0.00086 0.00023
Cl31 -0.00019 -0.00120 -0.00016
Cl32 -0.00095 -0.00025 0.00082
Cl33 -0.00046 0.00044 0.00011
Cl34 0.00000 0.00081 -0.00067
Cl35 0.00079 0.00015 -0.00117
Cl36 -0.00093 -0.00034 0.00097
Rb1 -0.00038 -0.00012 -0.00045
Rb2 0.00015 -0.00004 0.00024
Rb3 0.00026 -0.00017 0.00062
Rb4 -0.00032 0.00001 -0.00021
Tl1 0.00031 0.00066 -0.00012
Tl2 -0.00038 -0.00037 -0.00058
Tl3 -0.00049 0.00039 -0.00083
Tl4 -0.00035 -0.00015 0.00031
V1 -0.00020 -0.00031 -0.00055
V2 -0.00013 -0.00023 -0.00076
V3 0.00009 0.00000 -0.00033
V4 -0.00021 -0.00019 -0.00094
V5 0.00045 0.00038 0.00050
V6 -0.00017 0.00009 -0.00002
V7 -0.00010 0.00021 -0.00067
V8 -0.00011 -0.00029 0.00085
V9 0.00045 -0.00001 0.00075
V10 0.00010 0.00027 0.00065
V11 0.00009 0.00009 0.00094
V12 0.00004 0.00001 0.00004
K1 -0.00024 0.00032 -0.00056
K2 0.00029 0.00059 0.00057
K3 0.00023 0.00066 0.00003
K4 0.00012 -0.00037 0.00042

Cl1 moved by 0.01500 -0.00001 -0.00003
Cl1 -0.07402 0.02940 0.00209
Cl2 0.00481 -0.00208 0.00143
Cl3 0.00081 -0.00033 0.00025
Cl4 0.00660 -0.00355 -0.00796
Cl5 0.00553 0.00371 0.00170
Cl6 0.00263 -0.00561 0.00194
Cl7 -0.00043 -0.00521 0.00038
Cl8 0.00040 -0.00083 0.00430
Cl9 -0.00038 -0.00001 0.00105
Cl10 0.00046 0.00077 0.00032
Cl11 0.00085 0.00017 -0.00044
Cl12 -0.00020 0.00008 0.00103
Cl13 -0.00058 0.00047 0.00044
Cl14 0.00017 -0.00080 -0.00080
Cl15 0.00070 -0.00033 -0.00029
Cl16 0.00484 -0.00143 -0.00457
Cl17 -0.00035 0.00104 -0.00084
Cl18 0.00030 -0.00085 0.00054
Cl19 0.00043 -0.00162 0.00036
Cl20 -0.00086 -0.00037 -0.00010
Cl21 0.00005 0.00122 0.00035
Cl22 -0.00041 0.00120 -0.00084
Cl23 0.00061 0.00029 0.00009
Cl24 -0.00052 -0.00020 0.00049
Cl25 -0.00051 0.00048 -0.00025
Cl26 -0.00111 -0.00041 -0.00056
Cl27 0.00064 -0.00066 -0.00057
Cl28 0.00061 0.00015 -0.00148
Cl29 -0.00060 0.00207 0.00152
Cl30 0.00005 -0.00066 0.00003
Cl31 -0.00012 -0.00110 0.00003
Cl32 0.00011 0.00335 0.00343
Cl33 -0.00049 0.00049 0.00008
Cl34 0.00011 0.00080 -0.00055
Cl35 0.00082 0.00013 -0.00107
Cl36 -0.00061 -0.00016 0.00086
Rb1 -0.00023 -0.00032 -0.00044
Rb2 0.00106 0.00054 0.00132
Rb3 0.00048 -0.00017 0.00076
Rb4 -0.00044 -0.00001 -0.00021
Tl1 0.00036 -0.00043 0.00091
Tl2 -0.00066 0.00053 -0.00113
Tl3 -0.00124 -0.00006 -0.00088
Tl4 -0.00036 -0.00009 0.00029
V1 0.04359 -0.01636 0.00310
V2 0.00044 0.00038 -0.00057
V3 0.01027 -0.00514 -0.00452
V4 -0.00024 -0.00045 -0.00109
V5 0.00043 0.00022 0.00122
V6 0.00000 -0.00016 0.00009
V7 -0.00239 -0.00033 -0.00237
V8 0.00012 -0.00044 0.00100
V9 0.00035 -0.00023 -0.00008
V10 -0.00010 0.00016 0.00064
V11 0.00002 0.00019 0.00097
V12 -0.00043 0.00035 -0.00063
K1 0.00116 0.00066 -0.00117
K2 0.00028 0.00054 0.00018
K3 -0.00009 0.00129 0.00030
K4 -0.00258 -0.00042 -0.00008

Cl1 moved by -0.01500 0.00001 0.00003
Cl1 0.07647 -0.02985 0.00002
Cl2 -0.00375 0.00134 -0.00183
Cl3 0.00126 -0.00077 0.00020
Cl4 -0.00489 0.00449 0.00625
Cl5 -0.00546 -0.00146 -0.00213
Cl6 -0.00210 0.00367 -0.00019
Cl7 0.00108 0.00293 0.00159
Cl8 -0.00165 0.00033 -0.00265
Cl9 -0.00072 0.00098 0.00123
Cl10 0.00027 0.00099 0.00045
Cl11 0.00102 0.00041 -0.00065
Cl12 -0.00045 0.00027 0.00125
Cl13 -0.00158 0.00012 0.00009
Cl14 0.00058 -0.00088 -0.00083
Cl15 0.00093 -0.00039 -0.00048
Cl16 -0.00420 0.00070 0.00358
Cl17 -0.00031 0.00116 -0.00071
Cl18 0.00033 -0.00105 0.00051
Cl19 -0.00091 -0.00125 0.00020
Cl20 -0.00082 -0.00035 0.00007
Cl21 -0.00086 -0.00002 0.00099
Cl22 0.00065 0.00077 0.00008
Cl23 0.00110 -0.00059 -0.00001
Cl24 -0.00033 -0.00011 0.00040
Cl25 -0.00163 0.00082 0.00006
Cl26 0.00231 -0.00085 -0.00076
Cl27 0.00034 -0.00060 -0.00083
Cl28 0.00055 0.00003 -0.00182
Cl29 0.00027 0.00025 -0.00301
Cl30 0.00002 -0.00106 0.00043
Cl31 -0.00026 -0.00130 -0.00034
Cl32 -0.00199 -0.00377 -0.00173
Cl33 -0.00042 0.00039 0.00013
Cl34 -0.00012 0.00083 -0.00080
Cl35 0.00077 0.00018 -0.00128
Cl36 -0.00125 -0.00052 0.00109
Rb1 -0.00053 0.00007 -0.00047
Rb2 -0.00073 -0.00062 -0.00084
Rb3 0.00003 -0.00017 0.00050
Rb4 -0.00021 0.00002 -0.00020
Tl1 0.00029 0.00176 -0.00115
Tl2 -0.00012 -0.00126 -0.00004
Tl3 0.00026 0.00084 -0.00078
Tl4 -0.00034 -0.00022 0.00034
V1 -0.04744 0.01737 -0.00478
V2 -0.00068 -0.00084 -0.00096
V3 -0.00998 0.00497 0.00369
V4 -0.00017 0.00006 -0.00079
V5 0.00047 0.00055 -0.00021
V6 -0.00035 0.00034 -0.00013
V7 0.00217 0.00075 0.00104
V8 -0.00033 -0.00014 0.00071
V9 0.00056 0.00021 0.00157
V10 0.00030 0.00038 0.00066
V11 0.00016 -0.00001 0.00091
V12 0.00050 -0.00033 0.00071
K1 -0.00163 -0.00005 0.00007
K2 0.00030 0.00063 0.00097
K3 0.00055 0.00005 -0.00024
K4 0.00279 -0.00032 0.00089

Cl1 moved by 0.00474 0.01423 -0.00001
Cl1 0.00386 -0.05569 -0.02632
Cl2 0.00107 -0.00246 -0.00023
Cl3 0.00109 0.00085 0.00063
Cl4 0.00071 -0.00254 -0.00215
Cl5 0.00497 0.00084 0.00114
Cl6 -0.00282 0.00272 -0.00038
Cl7 -0.00576 0.00699 0.00056
Cl8 -0.00092 -0.00115 0.00089
Cl9 -0.00083 0.00138 0.00119
Cl10 0.00041 0.00158 0.00026
Cl11 0.00089 0.00068 -0.00081
Cl12 -0.00029 0.00073 0.00130
Cl13 -0.00103 0.00024 0.00064
Cl14 0.00032 -0.00099 -0.00048
Cl15 0.00078 -0.00006 -0.00029
Cl16 -0.00027 -0.00121 -0.00001
Cl17 -0.00041 0.00110 -0.00041
Cl18 0.00051 -0.00028 0.00072
Cl19 0.00018 -0.00198 0.00008
Cl20 -0.00093 -0.00032 0.00032
Cl21 -0.00009 0.00171 0.00026
Cl22 -0.00036 0.00141 -0.00113
Cl23 0.00089 0.00081 -0.00003
Cl24 -0.00045 -0.00015 0.00039
Cl25 -0.00075 0.00055 0.00018
Cl26 0.00034 0.00044 0.00216
Cl27 0.00051 -0.00076 -0.00097
Cl28 0.00068 0.00008 -0.00108
Cl29 0.00018 -0.00075 0.00009
Cl30 0.00007 -0.00095 0.00003
Cl31 0.00003 -0.00093 0.00020
Cl32 0.00186 0.00304 0.00342
Cl33 -0.00043 0.00057 -0.00020
Cl34 -0.00008 0.00114 -0.00091
Cl35 0.00079 0.00015 -0.00148
Cl36 -0.00077 -0.00012 0.00059
Rb1 -0.00052 -0.00110 -0.00037
Rb2 0.00095 0.00194 0.00262
Rb3 0.00043 -0.00002 0.00024
Rb4 -0.00039 -0.00005 -0.00029
Tl1 0.00076 0.00261 0.00026
Tl2 -0.00001 -0.00070 0.00014
Tl3 -0.00053 -0.00058 -0.00132
Tl4 -0.00032 -0.00018 0.00062
V1 -0.00302 0.01177 -0.00045
V2 0.00018 -0.00174 -0.00076
V3 -0.00162 0.02934 0.02005
V4 -0.00041 -0.00148 -0.00148
V5 0.00047 0.00070 -0.00013
V6 -0.00007 -0.00064 0.00022
V7 -0.00031 0.00163 -0.00140
V8 0.00002 -0.00049 0.00122
V9 -0.00027 0.00018 -0.00091
V10 0.00003 0.00017 0.00115
V11 -0.00006 0.00010 0.00041
V12 0.00021 -0.00071 0.00094
K1 0.00002 0.00098 0.00013
K2 0.00023 0.00053 0.00033
K3 0.00052 0.00035 -0.00024
K4 -0.00006 0.00060 0.00085

Cl1 moved by -0.00474 -0.01423 0.00001
Cl1 -0.00463 0.05555 0.02650
Cl2 0.00007 0.00168 -0.00015
Cl3 0.00097 -0.00199 -0.00020
Cl4 0.00118 0.00338 0.00023
Cl5 -0.00490 0.00145 -0.00158
Cl6 0.00340 -0.00462 0.00214
Cl7 0.00622 -0.00903 0.00142
Cl8 -0.00034 0.00065 0.00081
Cl9 -0.00027 -0.00040 0.00110
Cl10 0.00032 0.00017 0.00051
Cl11 0.00099 -0.00010 -0.00027
Cl12 -0.00035 -0.00038 0.00098
Cl13 -0.00114 0.00036 -0.00011
Cl14 0.00043 -0.00070 -0.00114
Cl15 0.00085 -0.00066 -0.00048
Cl16 0.00078 0.00054 -0.00082
Cl17 -0.00024 0.00110 -0.00115
Cl18 0.00011 -0.00162 0.00033
Cl19 -0.00066 -0.00089 0.00048
Cl20 -0.00075 -0.00039 -0.00035
Cl21 -0.00071 -0.00050 0.00109
Cl22 0.00060 0.00055 0.00038
Cl23 0.00082 -0.00112 0.00010
Cl24 -0.00040 -0.00015 0.00050
Cl25 -0.00139 0.00074 -0.00037
Cl26 0.00085 -0.00169 -0.00343
Cl27 0.00047 -0.00050 -0.00043
Cl28 0.00049 0.00011 -0.00222
Cl29 -0.00050 0.00305 -0.00162
Cl30 0.00000 -0.00076 0.00043
Cl31 -0.00042 -0.00147 -0.00051
Cl32 -0.00371 -0.00346 -0.00171
Cl33 -0.00049 0.00032 0.00041
Cl34 0.00008 0.00048 -0.00043
Cl35 0.00080 0.00016 -0.00087
Cl36 -0.00108 -0.00055 0.00136
Rb1 -0.00024 0.00086 -0.00054
Rb2 -0.00066 -0.00212 -0.00231
Rb3 0.00008 -0.00032 0.00101
Rb4 -0.00025 0.00006 -0.00012
Tl1 -0.00005 -0.00114 -0.00061
Tl2 -0.00076 -0.00002 -0.00130
Tl3 -0.00046 0.00135 -0.00034
Tl4 -0.00037 -0.00012 0.00000
V1 0.00280 -0.01256 -0.00063
V2 -0.00044 0.00128 -0.00077
V3 0.00156 -0.02825 -0.01939
V4 -0.00001 0.00110 -0.00039
V5 0.00043 0.00006 0.00112
V6 -0.00028 0.00083 -0.00025
V7 0.00009 -0.00122 0.00005
V8 -0.00023 -0.00009 0.00049
V9 0.00117 -0.00019 0.00241
V10 0.00018 0.00037 0.00014
V11 0.00024 0.00008 0.00148
V12 -0.00014 0.00073 -0.00086
K1 -0.00053 -0.00042 -0.00117
K2 0.00034 0.00064 0.00081
K3 -0.00006 0.00099 0.00030
K4 0.00029 -0.00136 -0.00002

Cl1 moved by 0.00334 0.00540 0.01359
Cl1 -0.00546 -0.04425 -0.06267
Cl2 0.00198 -0.00179 -0.00162
Cl3 0.00099 0.00016 -0.00005
Cl4 -0.00632 0.00181 0.00032
Cl5 0.00393 0.00190 -0.00005
Cl6 0.00004 -0.00129 -0.00017
Cl7 -0.00250 0.00086 -0.00216
Cl8 0.00307 -0.00228 0.00373
Cl9 -0.00066 0.00076 0.00085
Cl10 0.00034 0.00124 -0.00006
Cl11 0.00096 0.00036 -0.00073
Cl12 -0.00034 0.00052 0.00097
Cl13 -0.00105 0.00064 0.00095
Cl14 0.00030 -0.00077 -0.00003
Cl15 0.00083 -0.00025 -0.00003
Cl16 -0.00286 0.00004 0.00162
Cl17 -0.00033 0.00128 -0.00009
Cl18 0.00057 -0.00036 0.00076
Cl19 0.00009 -0.00169 0.00088
Cl20 -0.00092 -0.00019 0.00076
Cl21 -0.00056 0.00036 0.00093
Cl22 0.00012 0.00075 -0.00007
Cl23 0.00101 -0.00017 -0.00013
Cl24 -0.00052 -0.00039 0.00099
Cl25 -0.00076 0.00092 0.00065
Cl26 0.00047 0.00260 0.00202
Cl27 0.00063 -0.00099 -0.00070
Cl28 0.00080 0.00038 -0.00053
Cl29 0.00168 0.00208 0.00551
Cl30 -0.00002 -0.00118 0.00053
Cl31 0.00021 -0.00069 0.00035
Cl32 0.00236 0.00301 0.00148
Cl33 -0.00041 0.00039 0.00032
Cl34 -0.00007 0.00109 -0.00065
Cl35 0.00076 0.00001 -0.00090
Cl36 -0.00095 -0.00035 0.00066
Rb1 -0.00050 -0.00097 0.00000
Rb2 0.00144 0.00297 0.00504
Rb3 0.00066 -0.00020 -0.00053
Rb4 -0.00045 0.00011 -0.00088
Tl1 0.00057 0.00188 0.00122
Tl2 -0.00018 0.00009 -0.00013
Tl3 -0.00072 -0.00055 -0.00080
Tl4 -0.00035 0.00007 -0.00026
V1 0.00781 0.00144 0.00981
V2 0.00034 -0.00074 -0.00023
V3 -0.00343 0.03037 0.03399
V4 -0.00020 -0.00066 -0.00079
V5 0.00030 0.00029 -0.00084
V6 -0.00033 -0.00001 -0.00043
V7 -0.00080 0.00066 -0.00105
V8 -0.00009 -0.00006 0.00023
V9 -0.00113 -0.00120 -0.00094
V10 -0.00003 0.00044 0.00056
V11 -0.00027 -0.00035 -0.00034
V12 0.00011 -0.00011 0.00057
K1 -0.00009 0.00098 0.00114
K2 0.00026 0.00041 -0.00044
K3 0.00055 0.00001 0.00021
K4 -0.00071 0.00050 0.00127

Cl1 moved by -0.00334 -0.00540 -0.01359
Cl1 0.00511 0.04302 0.06207
Cl2 -0.00085 0.00103 0.00126
Cl3 0.00107 -0.00127 0.00050
Cl4 0.00811 -0.00096 -0.00219
Cl5 -0.00381 0.00039 -0.00034
Cl6 0.00045 -0.00053 0.00189
Cl7 0.00313 -0.00318 0.00409
Cl8 -0.00444 0.00184 -0.00212
Cl9 -0.00044 0.00022 0.00143
Cl10 0.00039 0.00051 0.00083
Cl11 0.00092 0.00023 -0.00035
Cl12 -0.00031 -0.00017 0.00132
Cl13 -0.00112 -0.00003 -0.00042
Cl14 0.00046 -0.00091 -0.00160
Cl15 0.00080 -0.00047 -0.00073
Cl16 0.00345 -0.00073 -0.00248
Cl17 -0.00032 0.00092 -0.00147
Cl18 0.00005 -0.00155 0.00029
Cl19 -0.00058 -0.00117 -0.00031
Cl20 -0.00076 -0.00053 -0.00079
Cl21 -0.00025 0.00082 0.00042
Cl22 0.00013 0.00121 -0.00067
Cl23 0.00071 -0.00015 0.00021
Cl24 -0.00033 0.00009 -0.00010
Cl25 -0.00137 0.00038 -0.00084
Cl26 0.00072 -0.00378 -0.00329
Cl27 0.00035 -0.00027 -0.00070
Cl28 0.00037 -0.00019 -0.00277
Cl29 -0.00195 0.00027 -0.00685
Cl30 0.00009 -0.00054 -0.00008
Cl31 -0.00059 -0.00170 -0.00066
Cl32 -0.00422 -0.00347 0.00017
Cl33 -0.00050 0.00050 -0.00010
Cl34 0.00007 0.00055 -0.00070
Cl35 0.00083 0.00030 -0.00145
Cl36 -0.00090 -0.00033 0.00128
Rb1 -0.00026 0.00072 -0.00091
Rb2 -0.00121 -0.00337 -0.00499
Rb3 -0.00013 -0.00013 0.00177
Rb4 -0.00020 -0.00009 0.00046
Tl1 0.00005 -0.00057 -0.00146
Tl2 -0.00059 -0.00082 -0.00104
Tl3 -0.00026 0.00132 -0.00086
Tl4 -0.00035 -0.00037 0.00088
V1 -0.00817 -0.00209 -0.01089
V2 -0.00060 0.00027 -0.00130
V3 0.00322 -0.02791 -0.03238
V4 -0.00021 0.00028 -0.00109
V5 0.00059 0.00047 0.00184
V6 -0.00002 0.00020 0.00039
V7 0.00060 -0.00025 -0.00031
V8 -0.00013 -0.00052 0.00148
V9 0.00201 0.00117 0.00244
V10 0.00023 0.00010 0.00073
V11 0.00045 0.00054 0.00223
V12 -0.00004 0.00013 -0.00047
K1 -0.00040 -0.00038 -0.00224
K2 0.00031 0.00076 0.00159
K3 -0.00009 0.00132 -0.00014
K4 0.00094 -0.00125 -0.00044

Cl2 moved by 0.01500 -0.00001 -0.00003
Cl1 0.00389 -0.00047 0.00157
Cl2 -0.07716 0.02847 0.00260
Cl3 0.00115 -0.00091 0.00018
Cl4 0.00224 -0.00004 0.00264
Cl5 -0.00084 -0.00385 -0.00125
Cl6 0.00032 -0.00097 0.00087
Cl7 0.00646 0.00118 0.00167
Cl8 0.00536 -0.00385 -0.00688
Cl9 -0.00064 0.00063 0.00120
Cl10 -0.00020 -0.00071 0.00004
Cl11 0.00089 0.00023 -0.00050
Cl12 -0.00063 0.00040 0.00125
Cl13 -0.00276 0.00048 0.00030
Cl14 0.00086 -0.00082 -0.00077
Cl15 0.00129 -0.00020 -0.00079
Cl16 0.00112 0.00293 0.00210
Cl17 -0.00027 0.00129 -0.00064
Cl18 0.00031 -0.00117 0.00051
Cl19 -0.00058 -0.00072 0.00206
Cl20 -0.00084 -0.00029 0.00017
Cl21 -0.00056 0.00011 0.00086
Cl22 0.00155 -0.00029 0.00152
Cl23 0.00114 -0.00087 -0.00009
Cl24 -0.00039 -0.00029 0.00056
Cl25 -0.00130 0.00074 -0.00007
Cl26 0.00117 -0.00046 -0.00054
Cl27 0.00045 -0.00059 -0.00069
Cl28 0.00059 0.00013 -0.00172
Cl29 0.00032 0.00130 -0.00051
Cl30 0.00004 -0.00107 0.00047
Cl31 -0.00020 -0.00125 -0.00025
Cl32 0.00443 -0.00168 -0.00422
Cl33 -0.00032 0.00040 0.00024
Cl34 -0.00005 0.00079 -0.00062
Cl35 0.00079 0.00011 -0.00146
Cl36 -0.00104 -0.00042 0.00110
Rb1 -0.00063 0.00005 -0.00042
Rb2 -0.00051 0.00041 0.00058
Rb3 0.00021 -0.00025 0.00040
Rb4 -0.00024 0.00002 -0.00026
Tl1 0.00114 0.00147 0.00067
Tl2 0.00128 -0.00055 -0.00035
Tl3 -0.00008 0.00055 -0.00060
Tl4 -0.00040 -0.00007 -0.00008
V1 0.04241 -0.01690 0.00326
V2 0.00015 0.00011 -0.00087
V3 -0.00235 -0.00090 -0.00161
V4 -0.00010 0.00046 -0.00092
V5 0.00057 0.00011 -0.00027
V6 -0.00043 0.00071 -0.00022
V7 0.01062 -0.00477 -0.00455
V8 -0.00059 0.00022 0.00051
V9 0.00040 -0.00033 0.00168
V10 0.00011 0.00035 0.00061
V11 0.00007 0.00002 0.00089
V12 0.00019 -0.00003 -0.00009
K1 -0.00043 0.00077 -0.00084
K2 0.00043 0.00058 0.00101
K3 0.00074 0.00029 -0.00018
K4 0.00105 -0.00069 0.00075

Cl2 moved by -0.01500 0.00001 0.00003
Cl1 -0.00467 0.00133 -0.00017
Cl2 0.07529 -0.02799 -0.00356
Cl3 0.00091 -0.00019 0.00026
Cl4 -0.00046 0.00091 -0.00448
Cl5 0.00093 0.00620 0.00085
Cl6 0.00019 -0.00088 0.00086
Cl7 -0.00579 -0.00338 0.00033
Cl8 -0.00655 0.00328 0.00841
Cl9 -0.00046 0.00035 0.00108
Cl10 0.00094 0.00245 0.00072
Cl11 0.00099 0.00035 -0.00059
Cl12 -0.00002 -0.00005 0.00104
Cl13 0.00060 0.00014 0.00026
Cl14 -0.00011 -0.00087 -0.00086
Cl15 0.00034 -0.00052 0.00002
Cl16 -0.00056 -0.00367 -0.00300
Cl17 -0.00038 0.00092 -0.00091
Cl18 0.00032 -0.00072 0.00054
Cl19 0.00012 -0.00216 -0.00147
Cl20 -0.00084 -0.00043 -0.00020
Cl21 -0.00024 0.00109 0.00049
Cl22 -0.00134 0.00229 -0.00232
Cl23 0.00058 0.00059 0.00017
Cl24 -0.00046 -0.00001 0.00032
Cl25 -0.00083 0.00056 -0.00011
Cl26 0.00003 -0.00078 -0.00075
Cl27 0.00054 -0.00067 -0.00071
Cl28 0.00057 0.00006 -0.00157
Cl29 -0.00063 0.00102 -0.00096
Cl30 0.00003 -0.00065 -0.00001
Cl31 -0.00018 -0.00115 -0.00006
Cl32 -0.00644 0.00124 0.00602
Cl33 -0.00060 0.00049 -0.00003
Cl34 0.00005 0.00084 -0.00073
Cl35 0.00079 0.00020 -0.00088
Cl36 -0.00081 -0.00026 0.00084
Rb1 -0.00013 -0.00030 -0.00049
Rb2 0.00083 -0.00049 -0.00010
Rb3 0.00031 -0.00010 0.00084
Rb4 -0.00041 -0.00001 -0.00016
Tl1 -0.00080 -0.00013 -0.00099
Tl2 -0.00200 -0.00012 -0.00086
Tl3 -0.00090 0.00021 -0.00107
Tl4 -0.00031 -0.00023 0.00071
V1 -0.03950 0.01482 -0.00381
V2 -0.00040 -0.00058 -0.00065
V3 0.00254 0.00090 0.00094
V4 -0.00032 -0.00085 -0.00096
V5 0.00031 0.00065 0.00127
V6 0.00008 -0.00055 0.00018
V7 -0.01094 0.00535 0.00332
V8 0.00039 -0.00081 0.00120
V9 0.00049 0.00031 -0.00020
V10 0.00010 0.00019 0.00068
V11 0.00011 0.00017 0.00099
V12 -0.00012 0.00005 0.00018
K1 -0.00005 -0.00013 -0.00028
K2 0.00015 0.00060 0.00013
K3 -0.00028 0.00105 0.00025
K4 -0.00084 -0.00006 0.00011

Cl2 moved by 0.00474 0.01423 -0.00001
Cl1 -0.00070 -0.00136 0.00049
Cl2 0.00307 -0.05332 -0.02450
Cl3 0.00056 0.00035 0.00024
Cl4 0.00040 -0.00043 -0.00107
Cl5 -0.00563 0.01023 0.00040
Cl6 0.00055 -0.00032 0.00079
Cl7 0.00500 -0.00174 0.00206
Cl8 -0.00093 -0.00300 -0.00024
Cl9 -0.00039 0.00092 0.00124
Cl10 -0.00073 0.00766 0.00154
Cl11 0.00104 0.00053 -0.00029
Cl12 -0.00033 0.00123 0.00120
Cl13 -0.00134 0.00150 0.00306
Cl14 0.00070 -0.00101 -0.00054
Cl15 0.00159 0.00074 -0.00117
Cl16 0.00319 0.00286 0.00244
Cl17 -0.00011 0.00153 -0.00046
Cl18 0.00023 -0.00040 0.00043
Cl19 0.00047 -0.00312 0.00146
Cl20 -0.00074 -0.00042 0.00052
Cl21 -0.00094 0.00072 0.00042
Cl22 0.00077 0.00061 -0.00068
Cl23 0.00091 0.00001 -0.00004
Cl24 -0.00033 -0.00016 0.00024
Cl25 -0.00106 0.00058 0.00003
Cl26 0.00067 -0.00066 -0.00039
Cl27 0.00049 -0.00051 -0.00086
Cl28 0.00050 0.00017 -0.00141
Cl29 -0.00005 0.00098 -0.00067
Cl30 0.00000 -0.00079 0.00008
Cl31 -0.00016 -0.00127 0.00009
Cl32 -0.00118 -0.00128 0.00082
Cl33 -0.00040 0.00036 0.00001
Cl34 -0.00001 0.00081 -0.00066
Cl35 0.00070 -0.00002 -0.00208
Cl36 -0.00087 -0.00006 0.00067
Rb1 -0.00024 -0.00036 -0.00073
Rb2 0.00028 -0.00041 0.00007
Rb3 0.00023 -0.00055 0.00043
Rb4 -0.00028 -0.00028 -0.00001
Tl1 0.00120 0.00186 0.00053
Tl2 -0.00047 -0.00041 0.00084
Tl3 -0.00101 -0.00159 -0.00096
Tl4 -0.00059 0.00023 0.00007
V1 -0.00182 0.01013 -0.00045
V2 -0.00068 -0.00149 -0.00106
V3 -0.00002 0.00101 -0.00087
V4 0.00030 -0.00109 -0.00037
V5 -0.00031 0.00053 -0.00117
V6 -0.00035 -0.00016 0.00015
V7 -0.00166 0.02847 0.01774
V8 -0.00027 -0.00022 0.00143
V9 0.00035 0.00007 0.00037
V10 0.00012 0.00022 0.00118
V11 -0.00006 0.00009 0.00058
V12 -0.00011 -0.00045 0.00002
K1 -0.00014 0.00025 -0.00033
K2 0.00048 0.00092 0.00028
K3 -0.00006 0.00020 -0.00137
K4 0.00034 0.00100 0.00043

Cl2 moved by -0.00474 -0.01423 0.00001
Cl1 -0.00015 0.00226 0.00088
Cl2 -0.00217 0.05344 0.02540
Cl3 0.00150 -0.00145 0.00021
Cl4 0.00139 0.00130 -0.00081
Cl5 0.00594 -0.00815 -0.00083
Cl6 -0.00004 -0.00152 0.00094
Cl7 -0.00431 -0.00050 -0.00007
Cl8 -0.00042 0.00253 0.00197
Cl9 -0.00071 0.00006 0.00105
Cl10 0.00140 -0.00567 -0.00071
Cl11 0.00084 0.00006 -0.00079
Cl12 -0.00032 -0.00086 0.00109
Cl13 -0.00081 -0.00089 -0.00255
Cl14 0.00005 -0.00068 -0.00109
Cl15 0.00006 -0.00144 0.00038
Cl16 -0.00269 -0.00361 -0.00336
Cl17 -0.00054 0.00068 -0.00109
Cl18 0.00039 -0.00149 0.00061
Cl19 -0.00094 0.00027 -0.00085
Cl20 -0.00094 -0.00030 -0.00055
Cl21 0.00012 0.00048 0.00093
Cl22 -0.00051 0.00135 -0.00007
Cl23 0.00081 -0.00032 0.00012
Cl24 -0.00051 -0.00014 0.00064
Cl25 -0.00107 0.00072 -0.00022
Cl26 0.00054 -0.00058 -0.00092
Cl27 0.00049 -0.00075 -0.00054
Cl28 0.00066 0.00002 -0.00189
Cl29 -0.00025 0.00134 -0.00082
Cl30 0.00007 -0.00092 0.00038
Cl31 -0.00023 -0.00113 -0.00040
Cl32 -0.00068 0.00077 0.00080
Cl33 -0.00051 0.00053 0.00021
Cl34 0.00000 0.00082 -0.00069
Cl35 0.00088 0.00032 -0.00029
Cl36 -0.00099 -0.00061 0.00128
Rb1 -0.00051 0.00012 -0.00018
Rb2 0.00003 0.00032 0.00040
Rb3 0.00029 0.00020 0.00082
Rb4 -0.00036 0.00028 -0.00041
Tl1 -0.00056 -0.00050 -0.00076
Tl2 -0.00024 -0.00023 -0.00205
Tl3 0.00002 0.00235 -0.00071
Tl4 -0.00012 -0.00053 0.00054
V1 0.00121 -0.01058 -0.00066
V2 0.00042 0.00101 -0.00048
V3 0.00021 -0.00100 0.00021
V4 -0.00071 0.00070 -0.00150
V5 0.00120 0.00023 0.00216
V6 -0.00001 0.00035 -0.00019
V7 0.00172 -0.02912 -0.02039
V8 0.00005 -0.00035 0.00029
V9 0.00056 -0.00009 0.00113
V10 0.00008 0.00032 0.00012
V11 0.00024 0.00009 0.00130
V12 0.00018 0.00047 0.00007
K1 -0.00034 0.00038 -0.00079
K2 0.00009 0.00026 0.00086
K3 0.00052 0.00114 0.00142
K4 -0.00015 -0.00183 0.00052

Cl2 moved by 0.00334 0.00540 0.01359
Cl1 0.00139 -0.00086 -0.00090
Cl2 -0.00372 -0.04131 -0.05617
Cl3 0.00082 -0.00016 0.00000
Cl4 0.00520 -0.00157 0.00220
Cl5 -0.00228 0.00250 -0.00300
Cl6 0.00037 -0.00095 0.00065
Cl7 0.00457 -0.00029 0.00049
Cl8 -0.00671 0.00079 0.00194
Cl9 -0.00043 0.00080 0.00103
Cl10 -0.00051 0.00566 0.00015
Cl11 0.00099 0.00044 -0.00016
Cl12 -0.00013 0.00036 0.00080
Cl13 -0.00120 0.00339 0.00275
Cl14 0.00064 -0.00066 -0.00020
Cl15 0.00086 -0.00031 -0.00032
Cl16 0.00333 0.00248 0.00060
Cl17 0.00005 0.00158 -0.00032
Cl18 0.00018 -0.00072 0.00032
Cl19 0.00170 -0.00111 0.00576
Cl20 -0.00067 -0.00012 0.00096
Cl21 -0.00046 0.00030 0.00045
Cl22 0.00039 0.00043 0.00015
Cl23 0.00082 -0.00027 -0.00036
Cl24 -0.00044 -0.00033 0.00062
Cl25 -0.00109 0.00096 0.00068
Cl26 0.00059 -0.00030 0.00000
Cl27 0.00046 -0.00087 -0.00043
Cl28 0.00051 0.00025 -0.00099
Cl29 0.00009 0.00098 -0.00027
Cl30 0.00004 -0.00117 0.00064
Cl31 -0.00006 -0.00101 0.00036
Cl32 -0.00504 0.00049 0.00302
Cl33 -0.00027 0.00035 0.00037
Cl34 -0.00002 0.00078 -0.00038
Cl35 0.00068 -0.00008 -0.00110
Cl36 -0.00092 -0.00044 0.00100
Rb1 -0.00027 -0.00059 -0.00057
Rb2 0.00011 -0.00044 0.00063
Rb3 0.00025 -0.00050 -0.00029
Rb4 -0.00032 0.00003 -0.00051
Tl1 0.00234 0.00128 0.00251
Tl2 -0.00073 -0.00063 0.00164
Tl3 -0.00057 -0.00056 -0.00023
Tl4 -0.00074 0.00041 -0.00080
V1 0.00557 0.00134 0.00833
V2 -0.00057 -0.00096 -0.00067
V3 -0.00065 0.00028 -0.00049
V4 0.00015 -0.00046 0.00023
V5 -0.00087 -0.00050 -0.00099
V6 -0.00016 0.00027 0.00009
V7 -0.00367 0.02961 0.03292
V8 -0.00026 0.00003 0.00037
V9 0.00028 -0.00026 -0.00055
V10 0.00002 0.00052 0.00033
V11 -0.00023 -0.00040 -0.00015
V12 0.00001 0.00000 -0.00017
K1 -0.00032 0.00088 -0.00063
K2 0.00062 0.00067 -0.00028
K3 -0.00021 -0.00091 -0.00181
K4 0.00067 0.00077 0.00080

Cl2 moved by -0.00334 -0.00540 -0.01359
Cl1 -0.00223 0.00176 0.00225
Cl2 0.00455 0.04298 0.05815
Cl3 0.00124 -0.00094 0.00044
Cl4 -0.00329 0.00238 -0.00398
Cl5 0.00240 -0.00012 0.00262
Cl6 0.00015 -0.00090 0.00108
Cl7 -0.00392 -0.00194 0.00145
Cl8 0.00544 -0.00127 -0.00025
Cl9 -0.00067 0.00018 0.00126
Cl10 0.00121 -0.00384 0.00060
Cl11 0.00089 0.00015 -0.00093
Cl12 -0.00051 -0.00001 0.00148
Cl13 -0.00095 -0.00285 -0.00225
Cl14 0.00011 -0.00102 -0.00142
Cl15 0.00077 -0.00041 -0.00045
Cl16 -0.00281 -0.00320 -0.00146
Cl17 -0.00070 0.00062 -0.00123
Cl18 0.00044 -0.00118 0.00073
Cl19 -0.00221 -0.00179 -0.00532
Cl20 -0.00102 -0.00059 -0.00099
Cl21 -0.00035 0.00089 0.00090
Cl22 -0.00015 0.00154 -0.00090
Cl23 0.00090 -0.00004 0.00044
Cl24 -0.00041 0.00002 0.00027
Cl25 -0.00104 0.00034 -0.00086
Cl26 0.00062 -0.00094 -0.00130
Cl27 0.00053 -0.00039 -0.00096
Cl28 0.00066 -0.00007 -0.00230
Cl29 -0.00039 0.00134 -0.00121
Cl30 0.00003 -0.00055 -0.00018
Cl31 -0.00032 -0.00138 -0.00067
Cl32 0.00308 -0.00099 -0.00137
Cl33 -0.00065 0.00054 -0.00015
Cl34 0.00001 0.00085 -0.00097
Cl35 0.00090 0.00039 -0.00124
Cl36 -0.00093 -0.00024 0.00095
Rb1 -0.00049 0.00033 -0.00034
Rb2 0.00020 0.00035 -0.00016
Rb3 0.00027 0.00016 0.00153
Rb4 -0.00033 -0.00001 0.00008
Tl1 -0.00178 0.00008 -0.00273
Tl2 -0.00004 -0.00009 -0.00278
Tl3 -0.00042 0.00133 -0.00144
Tl4 0.00005 -0.00072 0.00142
V1 -0.00605 -0.00192 -0.00943
V2 0.00031 0.00049 -0.00085
V3 0.00082 -0.00028 -0.00015
V4 -0.00057 0.00008 -0.00210
V5 0.00178 0.00127 0.00198
V6 -0.00019 -0.00009 -0.00013
V7 0.00391 -0.03166 -0.03657
V8 0.00004 -0.00060 0.00133
V9 0.00062 0.00024 0.00204
V10 0.00018 0.00002 0.00096
V11 0.00041 0.00058 0.00203
V12 0.00006 0.00002 0.00026
K1 -0.00016 -0.00024 -0.00050
K2 -0.00005 0.00050 0.00142
K3 0.00067 0.00223 0.00185
K4 -0.00044 -0.00152 0.00005

Cl3 moved by 0.01500 -0.00001 -0.00003
Cl1 -0.00063 0.00058 0.00064
Cl2 0.00067 -0.00091 -0.00024
Cl3 -0.07680 0.02841 0.00291
Cl4 0.00085 0.00031 -0.00101
Cl5 0.00225 -0.00285 0.00091
Cl6 0.00550 0.00142 0.00246
Cl7 0.00037 -0.00127 0.00093
Cl8 -0.00072 -0.00046 0.00093
Cl9 0.00351 -0.00092 0.00249
Cl10 -0.00039 -0.00318 -0.00043
Cl11 0.00203 -0.00016 0.00316
Cl12 0.00578 -0.00367 -0.00601
Cl13 -0.00097 0.00025 0.00041
Cl14 0.00036 -0.00083 -0.00079
Cl15 0.00131 -0.00038 -0.00037
Cl16 0.00055 -0.00035 -0.00048
Cl17 -0.00029 0.00124 -0.00088
Cl18 0.00016 -0.00009 0.00266
Cl19 -0.00010 -0.00152 0.00051
Cl20 -0.00082 -0.00039 0.00009
Cl21 -0.00203 0.00090 0.00086
Cl22 0.00019 0.00114 -0.00022
Cl23 0.00185 0.00303 0.00247
Cl24 -0.00042 -0.00004 0.00064
Cl25 -0.00109 0.00063 -0.00008
Cl26 0.00072 -0.00051 -0.00070
Cl27 0.00100 -0.00047 -0.00055
Cl28 0.00050 0.00003 -0.00155
Cl29 -0.00020 0.00121 -0.00070
Cl30 0.00002 -0.00090 0.00014
Cl31 -0.00041 -0.00121 -0.00023
Cl32 -0.00107 -0.00019 0.00083
Cl33 -0.00066 0.00052 0.00011
Cl34 0.00045 0.00083 -0.00045
Cl35 0.00079 0.00019 -0.00131
Cl36 0.00397 -0.00156 -0.00340
Rb1 0.00055 0.00057 -0.00088
Rb2 0.00150 0.00080 -0.00096
Rb3 0.00018 -0.00014 0.00055
Rb4 -0.00013 0.00000 -0.00011
Tl1 0.00048 0.00036 -0.00006
Tl2 -0.00083 0.00043 -0.00022
Tl3 -0.00394 0.00019 -0.00120
Tl4 -0.00035 -0.00021 -0.00034
V1 0.00035 0.00034 -0.00043
V2 0.04755 -0.01761 0.00379
V3 0.00018 -0.00005 -0.00038
V4 0.00963 -0.00550 -0.00520
V5 0.00026 0.00036 0.00038
V6 -0.00028 -0.00019 -0.00079
V7 -0.00044 0.00060 -0.00135
V8 -0.00016 -0.00029 0.00086
V9 0.00049 -0.00007 0.00074
V10 0.00003 -0.00003 0.00148
V11 0.00023 0.00009 0.00097
V12 -0.00227 -0.00069 -0.00156
K1 0.00078 0.00085 0.00036
K2 0.00028 0.00062 0.00052
K3 0.00012 0.00124 -0.00027
K4 -0.00038 -0.00054 0.00039

Cl3 moved by -0.01500 0.00001 0.00003
Cl1 -0.00018 0.00032 0.00073
Cl2 0.00044 0.00015 -0.00014
Cl3 0.07551 -0.02813 -0.00327
Cl4 0.00097 0.00056 -0.00083
Cl5 -0.00211 0.00522 -0.00133
Cl6 -0.00491 -0.00323 -0.00070
Cl7 0.00023 -0.00096 0.00103
Cl8 -0.00056 -0.00003 0.00073
Cl9 -0.00457 0.00187 -0.00018
Cl10 0.00105 0.00499 0.00120
Cl11 -0.00018 0.00075 -0.00424
Cl12 -0.00635 0.00395 0.00818
Cl13 -0.00119 0.00035 0.00012
Cl14 0.00039 -0.00086 -0.00083
Cl15 0.00032 -0.00034 -0.00040
Cl16 -0.00001 -0.00032 -0.00038
Cl17 -0.00037 0.00096 -0.00068
Cl18 0.00049 -0.00181 -0.00161
Cl19 -0.00038 -0.00134 0.00005
Cl20 -0.00086 -0.00033 -0.00012
Cl21 0.00122 0.00031 0.00050
Cl22 0.00005 0.00083 -0.00053
Cl23 -0.00013 -0.00340 -0.00243
Cl24 -0.00043 -0.00026 0.00025
Cl25 -0.00105 0.00067 -0.00011
Cl26 0.00048 -0.00073 -0.00060
Cl27 -0.00002 -0.00079 -0.00085
Cl28 0.00066 0.00015 -0.00174
Cl29 -0.00011 0.00111 -0.00078
Cl30 0.00005 -0.00081 0.00032
Cl31 0.00003 -0.00119 -0.00008
Cl32 -0.00083 -0.00030 0.00082
Cl33 -0.00025 0.00036 0.00011
Cl34 -0.00046 0.00080 -0.00090
Cl35 0.00079 0.00012 -0.00104
Cl36 -0.00593 0.00093 0.00549
Rb1 -0.00135 -0.00086 0.00002
Rb2 -0.00120 -0.00086 0.00141
Rb3 0.00034 -0.00020 0.00069
Rb4 -0.00052 0.00001 -0.00031
Tl1 0.00014 0.00097 -0.00018
Tl2 0.00007 -0.00116 -0.00094
Tl3 0.00299 0.00058 -0.00044
Tl4 -0.00035 -0.00009 0.00096
V1 -0.00077 -0.00096 -0.00066
V2 -0.04437 0.01559 -0.00474
V3 -0.00001 0.00004 -0.00028
V4 -0.01016 0.00528 0.00348
V5 0.00064 0.00040 0.00061
V6 -0.00009 0.00037 0.00075
V7 0.00024 -0.00018 0.00001
V8 -0.00005 -0.00028 0.00084
V9 0.00041 0.00004 0.00076
V10 0.00017 0.00057 -0.00020
V11 -0.00004 0.00009 0.00091
V12 0.00236 0.00071 0.00164
K1 -0.00129 -0.00021 -0.00149
K2 0.00029 0.00056 0.00063
K3 0.00034 0.00008 0.00033
K4 0.00062 -0.00021 0.00044

Cl3 moved by 0.00474 0.01423 -0.00001
Cl1 -0.00027 0.00186 0.00084
Cl2 0.00025 0.00047 -0.00012
Cl3 0.00371 -0.05520 -0.01953
Cl4 0.00087 0.00087 -0.00085
Cl5 -0.00274 0.00429 -0.00155
Cl6 0.00508 -0.00140 0.00193
Cl7 0.00028 -0.00044 0.00075
Cl8 -0.00071 0.00022 0.00065
Cl9 -0.00055 -0.00145 0.00095
Cl10 -0.00603 0.00893 0.00004
Cl11 0.00064 -0.00066 -0.00051
Cl12 -0.00096 -0.00255 0.00012
Cl13 -0.00109 0.00015 0.00011
Cl14 0.00049 -0.00065 -0.00111
Cl15 0.00112 -0.00053 -0.00015
Cl16 0.00041 -0.00013 -0.00069
Cl17 -0.00026 0.00096 -0.00090
Cl18 0.00091 -0.00264 0.00171
Cl19 -0.00030 -0.00113 0.00016
Cl20 -0.00085 -0.00035 -0.00013
Cl21 -0.00068 0.00193 0.00340
Cl22 0.00026 0.00131 0.00001
Cl23 0.00365 0.00306 0.00268
Cl24 -0.00034 -0.00013 0.00100
Cl25 -0.00110 0.00076 -0.00006
Cl26 0.00069 -0.00025 -0.00072
Cl27 0.00050 -0.00064 -0.00031
Cl28 0.00055 0.00005 -0.00166
Cl29 0.00005 0.00165 -0.00057
Cl30 -0.00001 -0.00085 0.00059
Cl31 -0.00032 -0.00102 -0.00047
Cl32 -0.00073 0.00022 0.00068
Cl33 -0.00045 0.00035 0.00044
Cl34 0.00013 0.00051 -0.00055
Cl35 0.00073 0.00020 -0.00075
Cl36 -0.00162 -0.00124 0.00139
Rb1 0.00126 0.00357 -0.00183
Rb2 0.00079 0.00171 -0.00060
Rb3 0.00019 -0.00013 0.00045
Rb4 -0.00014 0.00017 -0.00064
Tl1 0.00017 -0.00073 0.00013
Tl2 0.00015 -0.00087 -0.00099
Tl3 -0.00082 0.00187 -0.00023
Tl4 -0.00036 -0.00030 -0.00005
V1 0.00016 -0.00167 -0.00048
V2 -0.00197 0.01167 -0.00044
V3 -0.00008 -0.00097 -0.00063
V4 -0.00154 0.02651 0.01575
V5 0.00033 0.00030 0.00079
V6 -0.00094 0.00015 -0.00168
V7 0.00009 -0.00045 0.00008
V8 -0.00028 -0.00030 0.00030
V9 0.00037 -0.00045 0.00090
V10 0.00006 0.00043 -0.00002
V11 0.00017 0.00003 0.00117
V12 -0.00002 0.00128 -0.00057
K1 0.00031 0.00147 0.00036
K2 0.00030 0.00053 0.00067
K3 0.00056 0.00046 0.00057
K4 0.00008 -0.00091 0.00016

Cl3 moved by -0.00474 -0.01423 0.00001
Cl1 -0.00054 -0.00093 0.00054
Cl2 0.00086 -0.00123 -0.00027
Cl3 -0.00165 0.05521 0.02113
Cl4 0.00094 0.00000 -0.00099
Cl5 0.00283 -0.00196 0.00112
Cl6 -0.00448 -0.00046 -0.00018
Cl7 0.00032 -0.00178 0.00120
Cl8 -0.00056 -0.00071 0.00100
Cl9 -0.00058 0.00244 0.00133
Cl10 0.00689 -0.00735 0.00071
Cl11 0.00121 0.00125 -0.00062
Cl12 0.00023 0.00293 0.00223
Cl13 -0.00107 0.00044 0.00042
Cl14 0.00027 -0.00103 -0.00053
Cl15 0.00050 -0.00018 -0.00061
Cl16 0.00014 -0.00055 -0.00017
Cl17 -0.00039 0.00124 -0.00065
Cl18 -0.00028 0.00076 -0.00062
Cl19 -0.00018 -0.00174 0.00040
Cl20 -0.00083 -0.00037 0.00010
Cl21 -0.00012 -0.00073 -0.00208
Cl22 -0.00001 0.00065 -0.00075
Cl23 -0.00198 -0.00344 -0.00266
Cl24 -0.00051 -0.00018 -0.00011
Cl25 -0.00103 0.00053 -0.00012
Cl26 0.00051 -0.00099 -0.00058
Cl27 0.00049 -0.00062 -0.00109
Cl28 0.00061 0.00014 -0.00164
Cl29 -0.00035 0.00067 -0.00090
Cl30 0.00008 -0.00087 -0.00013
Cl31 -0.00006 -0.00137 0.00015
Cl32 -0.00116 -0.00071 0.00097
Cl33 -0.00046 0.00053 -0.00023
Cl34 -0.00014 0.00112 -0.00080
Cl35 0.00086 0.00010 -0.00160
Cl36 -0.00021 0.00054 0.00054
Rb1 -0.00216 -0.00402 0.00111
Rb2 -0.00045 -0.00170 0.00095
Rb3 0.00032 -0.00021 0.00079
Rb4 -0.00051 -0.00016 0.00021
Tl1 0.00045 0.00205 -0.00036
Tl2 -0.00092 0.00012 -0.00016
Tl3 -0.00015 -0.00108 -0.00143
Tl4 -0.00034 -0.00001 0.00068
V1 -0.00056 0.00105 -0.00061
V2 0.00150 -0.01197 -0.00111
V3 0.00025 0.00096 -0.00003
V4 0.00135 -0.02800 -0.01889
V5 0.00057 0.00047 0.00020
V6 0.00059 0.00002 0.00164
V7 -0.00029 0.00087 -0.00141
V8 0.00006 -0.00027 0.00140
V9 0.00052 0.00043 0.00059
V10 0.00015 0.00011 0.00131
V11 0.00001 0.00015 0.00071
V12 0.00011 -0.00124 0.00066
K1 -0.00077 -0.00075 -0.00137
K2 0.00027 0.00064 0.00048
K3 -0.00009 0.00086 -0.00051
K4 0.00015 0.00017 0.00066

Cl3 moved by 0.00334 0.00540 0.01359
Cl1 -0.00036 0.00138 0.00030
Cl2 0.00042 -0.00009 -0.00039
Cl3 -0.00330 -0.03793 -0.05674
Cl4 0.00085 0.00082 -0.00111
Cl5 -0.00029 0.00084 -0.00123
Cl6 0.00423 -0.00033 0.00075
Cl7 0.00024 -0.00069 0.00049
Cl8 -0.00061 -0.00009 0.00062
Cl9 0.00110 -0.00099 -0.00041
Cl10 -0.00250 0.00261 -0.00260
Cl11 0.00519 -0.00181 0.00301
Cl12 -0.00753 0.00156 0.00256
Cl13 -0.00092 0.00003 0.00026
Cl14 0.00033 -0.00097 -0.00054
Cl15 0.00114 -0.00014 0.00021
Cl16 0.00023 -0.00036 -0.00065
Cl17 -0.00036 0.00082 -0.00049
Cl18 0.00224 -0.00012 0.00635
Cl19 -0.00016 -0.00132 0.00051
Cl20 -0.00089 -0.00050 0.00031
Cl21 -0.00060 0.00387 0.00314
Cl22 0.00035 0.00151 0.00019
Cl23 0.00398 0.00282 0.00106
Cl24 -0.00026 0.00023 0.00146
Cl25 -0.00107 0.00071 0.00013
Cl26 0.00061 -0.00071 -0.00056
Cl27 0.00042 -0.00032 0.00009
Cl28 0.00047 -0.00011 -0.00114
Cl29 0.00005 0.00172 -0.00055
Cl30 0.00007 -0.00062 0.00088
Cl31 -0.00019 -0.00153 0.00011
Cl32 -0.00082 -0.00012 0.00056
Cl33 -0.00044 0.00058 0.00093
Cl34 0.00022 0.00055 -0.00012
Cl35 0.00073 0.00030 -0.00037
Cl36 -0.00474 0.00019 0.00327
Rb1 -0.00051 0.00041 0.00098
Rb2 0.00006 0.00002 0.00246
Rb3 0.00011 -0.00010 0.00002
Rb4 0.00005 -0.00009 -0.00127
Tl1 0.00019 -0.00051 0.00045
Tl2 0.00011 -0.00122 -0.00042
Tl3 -0.00154 0.00163 0.00047
Tl4 -0.00035 -0.00026 -0.00125
V1 0.00026 -0.00092 -0.00002
V2 0.00775 0.00182 0.00951
V3 0.00005 -0.00056 -0.00015
V4 -0.00313 0.02583 0.02821
V5 0.00034 0.00057 0.00033
V6 -0.00162 -0.00108 -0.00168
V7 -0.00005 0.00005 -0.00026
V8 -0.00045 -0.00076 -0.00037
V9 0.00033 -0.00009 0.00050
V10 0.00000 0.00014 -0.00081
V11 0.00012 0.00034 0.00035
V12 -0.00058 0.00054 -0.00028
K1 0.00056 0.00158 0.00197
K2 0.00028 0.00075 0.00017
K3 0.00034 0.00107 0.00034
K4 0.00002 -0.00108 0.00048

Cl3 moved by -0.00334 -0.00540 -0.01359
Cl1 -0.00046 -0.00048 0.00106
Cl2 0.00070 -0.00068 0.00001
Cl3 0.00491 0.03892 0.05909
Cl4 0.00096 0.00005 -0.00073
Cl5 0.00047 0.00142 0.00083
Cl6 -0.00367 -0.00153 0.00096
Cl7 0.00035 -0.00154 0.00147
Cl8 -0.00066 -0.00040 0.00104
Cl9 -0.00222 0.00196 0.00267
Cl10 0.00318 -0.00075 0.00340
Cl11 -0.00322 0.00234 -0.00404
Cl12 0.00691 -0.00119 -0.00025
Cl13 -0.00124 0.00057 0.00028
Cl14 0.00042 -0.00071 -0.00108
Cl15 0.00049 -0.00057 -0.00097
Cl16 0.00031 -0.00032 -0.00020
Cl17 -0.00030 0.00138 -0.00106
Cl18 -0.00164 -0.00181 -0.00545
Cl19 -0.00032 -0.00155 0.00006
Cl20 -0.00080 -0.00022 -0.00034
Cl21 -0.00020 -0.00273 -0.00182
Cl22 -0.00011 0.00046 -0.00094
Cl23 -0.00228 -0.00316 -0.00098
Cl24 -0.00059 -0.00053 -0.00057
Cl25 -0.00107 0.00059 -0.00032
Cl26 0.00060 -0.00053 -0.00074
Cl27 0.00057 -0.00094 -0.00148
Cl28 0.00070 0.00030 -0.00215
Cl29 -0.00035 0.00060 -0.00093
Cl30 0.00000 -0.00110 -0.00042
Cl31 -0.00020 -0.00086 -0.00043
Cl32 -0.00107 -0.00037 0.00108
Cl33 -0.00048 0.00031 -0.00071
Cl34 -0.00023 0.00107 -0.00123
Cl35 0.00085 0.00001 -0.00197
Cl36 0.00282 -0.00087 -0.00131
Rb1 -0.00025 -0.00064 -0.00188
Rb2 0.00026 -0.00006 -0.00202
Rb3 0.00041 -0.00024 0.00122
Rb4 -0.00070 0.00010 0.00085
Tl1 0.00043 0.00184 -0.00069
Tl2 -0.00087 0.00048 -0.00074
Tl3 0.00056 -0.00085 -0.00213
Tl4 -0.00035 -0.00004 0.00186
V1 -0.00066 0.00030 -0.00107
V2 -0.00805 -0.00225 -0.01106
V3 0.00012 0.00055 -0.00050
V4 0.00309 -0.02856 -0.03218
V5 0.00056 0.00020 0.00066
V6 0.00129 0.00126 0.00164
V7 -0.00016 0.00037 -0.00109
V8 0.00024 0.00018 0.00207
V9 0.00057 0.00006 0.00100
V10 0.00021 0.00041 0.00211
V11 0.00006 -0.00015 0.00152
V12 0.00066 -0.00050 0.00038
K1 -0.00098 -0.00070 -0.00279
K2 0.00030 0.00042 0.00097
K3 0.00012 0.00025 -0.00028
K4 0.00021 0.00034 0.00035

Cl4 moved by 0.01500 -0.00001 -0.00003
Cl1 0.00538 -0.00173 -0.00791
Cl2 0.00191 -0.00134 0.00450
Cl3 0.00097 -0.00057 0.00018
Cl4 -0.07698 -0.01872 0.02103
Cl5 -0.00025 0.00217 0.00217
Cl6 0.00062 -0.00077 0.00098
Cl7 -0.00055 0.00180 -0.00321
Cl8 -0.00227 -0.00035 0.00113
Cl9 -0.00061 0.00066 0.00120
Cl10 0.00051 0.00087 0.00041
Cl11 0.00104 0.00018 -0.00053
Cl12 -0.00024 0.00022 0.00113
Cl13 -0.00105 0.00039 0.00046
Cl14 0.00038 -0.00094 -0.00088
Cl15 0.00073 -0.00034 -0.00045
Cl16 0.00082 -0.00033 -0.00059
Cl17 -0.00036 0.00105 -0.00093
Cl18 0.00030 -0.00092 0.00052
Cl19 -0.00008 -0.00149 0.00046
Cl20 -0.00105 -0.00043 -0.00001
Cl21 -0.00037 0.00068 0.00059
Cl22 -0.00002 0.00103 -0.00053
Cl23 0.00094 0.00003 -0.00009
Cl24 -0.00057 -0.00028 0.00057
Cl25 0.00444 -0.00184 -0.00508
Cl26 0.00181 0.00221 0.00159
Cl27 0.00082 -0.00058 -0.00081
Cl28 0.00118 0.00006 -0.00144
Cl29 0.00531 0.00070 0.00201
Cl30 -0.00055 0.00017 -0.00122
Cl31 0.00032 -0.00113 0.00010
Cl32 0.00315 0.00154 0.00077
Cl33 -0.00057 0.00055 0.00012
Cl34 0.00001 0.00114 -0.00071
Cl35 0.00083 0.00025 -0.00137
Cl36 -0.00073 0.00036 0.00082
Rb1 -0.00050 -0.00074 -0.00038
Rb2 0.00039 0.00024 0.00057
Rb3 0.00098 -0.00003 0.00026
Rb4 -0.00064 -0.00009 -0.00009
Tl1 -0.00075 0.00038 0.00079
Tl2 0.00014 -0.00027 -0.00031
Tl3 -0.00070 0.00003 -0.00092
Tl4 -0.00039 -0.00011 0.00029
V1 0.01109 0.00075 -0.00764
V2 -0.00009 -0.00025 -0.00078
V3 0.04333 0.01365 -0.00857
V4 -0.00035 -0.00024 -0.00094
V5 0.00040 0.00040 0.00056
V6 -0.00011 0.00003 0.00005
V7 -0.00020 -0.00014 -0.00155
V8 0.00034 -0.00058 0.00119
V9 -0.00223 -0.00056 -0.00097
V10 -0.00015 -0.00030 0.00097
V11 0.00001 0.00106 0.00147
V12 -0.00030 -0.00024 0.00005
K1 0.00143 0.00016 -0.00061
K2 0.00026 0.00046 0.00039
K3 0.00115 0.00139 0.00011
K4 0.00187 0.00057 0.00110

Cl4 moved by -0.01500 0.00001 0.00003
Cl1 -0.00610 0.00259 0.00913
Cl2 -0.00080 0.00059 -0.00497
Cl3 0.00109 -0.00053 0.00026
Cl4 0.07592 0.01835 -0.02247
Cl5 0.00044 0.00013 -0.00257
Cl6 -0.00012 -0.00108 0.00075
Cl7 0.00109 -0.00406 0.00521
Cl8 0.00100 -0.00014 0.00055
Cl9 -0.00049 0.00032 0.00108
Cl10 0.00022 0.00089 0.00035
Cl11 0.00083 0.00040 -0.00055
Cl12 -0.00041 0.00013 0.00115
Cl13 -0.00112 0.00021 0.00007
Cl14 0.00037 -0.00074 -0.00074
Cl15 0.00091 -0.00038 -0.00032
Cl16 -0.00028 -0.00035 -0.00027
Cl17 -0.00030 0.00115 -0.00062
Cl18 0.00032 -0.00098 0.00053
Cl19 -0.00040 -0.00138 0.00011
Cl20 -0.00063 -0.00029 -0.00002
Cl21 -0.00044 0.00052 0.00076
Cl22 0.00026 0.00093 -0.00022
Cl23 0.00077 -0.00034 0.00017
Cl24 -0.00028 -0.00003 0.00032
Cl25 -0.00669 0.00320 0.00505
Cl26 -0.00063 -0.00344 -0.00288
Cl27 0.00017 -0.00068 -0.00058
Cl28 -0.00002 0.00013 -0.00185
Cl29 -0.00552 0.00161 -0.00344
Cl30 0.00063 -0.00189 0.00167
Cl31 -0.00071 -0.00126 -0.00041
Cl32 -0.00499 -0.00199 0.00086
Cl33 -0.00034 0.00034 0.00010
Cl34 -0.00002 0.00049 -0.00064
Cl35 0.00076 0.00005 -0.00098
Cl36 -0.00112 -0.00104 0.00113
Rb1 -0.00026 0.00049 -0.00052
Rb2 -0.00009 -0.00033 -0.00010
Rb3 -0.00046 -0.00031 0.00100
Rb4 -0.00001 0.00010 -0.00034
Tl1 0.00138 0.00095 -0.00102
Tl2 -0.00091 -0.00046 -0.00085
Tl3 -0.00029 0.00074 -0.00074
Tl4 -0.00030 -0.00020 0.00033
V1 -0.01162 -0.00139 0.00677
V2 -0.00016 -0.00022 -0.00074
V3 -0.03987 -0.01225 0.00731
V4 -0.00007 -0.00015 -0.00094
V5 0.00049 0.00036 0.00043
V6 -0.00024 0.00016 -0.00009
V7 -0.00002 0.00057 0.00020
V8 -0.00056 0.00001 0.00051
V9 0.00315 0.00052 0.00245
V10 0.00035 0.00085 0.00032
V11 0.00016 -0.00090 0.00040
V12 0.00037 0.00027 0.00004
K1 -0.00188 0.00041 -0.00051
K2 0.00031 0.00071 0.00075
K3 -0.00071 -0.00005 -0.00004
K4 -0.00200 -0.00144 -0.00032

Cl4 moved by 0.00474 0.01423 -0.00001
Cl1 -0.00245 -0.00191 0.00109
Cl2 0.00054 -0.00140 -0.00036
Cl3 0.00090 -0.00009 0.00045
Cl4 -0.04151 -0.03643 0.01392
Cl5 0.00077 0.00239 0.00482
Cl6 0.00040 -0.00050 0.00102
Cl7 0.00419 0.00427 -0.00831
Cl8 -0.00123 -0.00177 0.00106
Cl9 -0.00058 0.00111 0.00117
Cl10 0.00028 0.00131 0.00012
Cl11 0.00089 0.00081 -0.00055
Cl12 -0.00022 0.00039 0.00117
Cl13 -0.00101 0.00028 0.00063
Cl14 0.00040 -0.00081 -0.00072
Cl15 0.00075 -0.00030 -0.00059
Cl16 0.00045 -0.00049 -0.00022
Cl17 -0.00030 0.00101 -0.00067
Cl18 0.00030 -0.00083 0.00052
Cl19 -0.00010 -0.00153 0.00033
Cl20 -0.00096 -0.00031 0.00042
Cl21 -0.00052 0.00071 0.00054
Cl22 -0.00004 0.00111 -0.00070
Cl23 0.00110 0.00022 -0.00024
Cl24 -0.00060 -0.00022 0.00034
Cl25 -0.00083 -0.00072 -0.00036
Cl26 0.00467 0.00260 0.00164
Cl27 0.00076 -0.00047 -0.00086
Cl28 0.00081 0.00000 -0.00128
Cl29 0.00020 -0.00075 0.00030
Cl30 0.00038 0.00148 -0.00392
Cl31 0.00011 -0.00105 0.00015
Cl32 0.00220 -0.00056 0.00072
Cl33 -0.00058 0.00076 -0.00008
Cl34 0.00005 0.00144 -0.00078
Cl35 0.00091 0.00037 -0.00166
Cl36 -0.00021 0.00071 0.00073
Rb1 -0.00055 -0.00108 -0.00035
Rb2 0.00037 -0.00003 -0.00002
Rb3 0.00063 0.00054 0.00026
Rb4 -0.00057 0.00018 -0.00006
Tl1 -0.00030 0.00107 0.00062
Tl2 0.00018 -0.00068 0.00038
Tl3 -0.00080 -0.00031 -0.00108
Tl4 -0.00030 -0.00045 0.00042
V1 0.00423 0.00929 -0.00551
V2 0.00003 -0.00091 -0.00082
V3 0.02648 0.01768 -0.00592
V4 -0.00030 -0.00065 -0.00091
V5 0.00037 0.00044 0.00009
V6 -0.00008 -0.00003 0.00031
V7 -0.00049 0.00113 -0.00137
V8 0.00052 -0.00080 0.00158
V9 -0.00123 0.00063 -0.00033
V10 -0.00036 -0.00072 0.00124
V11 0.00006 0.00045 0.00075
V12 -0.00052 -0.00072 0.00009
K1 0.00060 0.00059 -0.00037
K2 0.00026 0.00029 0.00034
K3 0.00068 0.00206 -0.00009
K4 0.00133 0.00107 0.00092

Cl4 moved by -0.00474 -0.01423 0.00001
Cl1 0.00155 0.00284 0.00034
Cl2 0.00060 0.00063 0.00000
Cl3 0.00117 -0.00102 -0.00001
Cl4 0.04192 0.03681 -0.01566
Cl5 -0.00062 -0.00013 -0.00532
Cl6 0.00011 -0.00135 0.00070
Cl7 -0.00348 -0.00638 0.01007
Cl8 -0.00004 0.00128 0.00062
Cl9 -0.00052 -0.00013 0.00111
Cl10 0.00044 0.00044 0.00065
Cl11 0.00098 -0.00023 -0.00054
Cl12 -0.00043 -0.00004 0.00111
Cl13 -0.00115 0.00032 -0.00009
Cl14 0.00035 -0.00087 -0.00091
Cl15 0.00088 -0.00042 -0.00017
Cl16 0.00009 -0.00019 -0.00063
Cl17 -0.00036 0.00119 -0.00088
Cl18 0.00033 -0.00106 0.00052
Cl19 -0.00039 -0.00134 0.00023
Cl20 -0.00072 -0.00041 -0.00045
Cl21 -0.00029 0.00048 0.00081
Cl22 0.00029 0.00085 -0.00004
Cl23 0.00062 -0.00053 0.00031
Cl24 -0.00025 -0.00008 0.00055
Cl25 -0.00128 0.00201 0.00015
Cl26 -0.00337 -0.00378 -0.00291
Cl27 0.00022 -0.00079 -0.00053
Cl28 0.00036 0.00018 -0.00202
Cl29 -0.00056 0.00306 -0.00179
Cl30 -0.00032 -0.00324 0.00446
Cl31 -0.00049 -0.00134 -0.00046
Cl32 -0.00406 0.00005 0.00092
Cl33 -0.00034 0.00012 0.00030
Cl34 -0.00006 0.00018 -0.00056
Cl35 0.00067 -0.00007 -0.00069
Cl36 -0.00166 -0.00142 0.00122
Rb1 -0.00021 0.00084 -0.00055
Rb2 -0.00007 -0.00006 0.00049
Rb3 -0.00011 -0.00088 0.00099
Rb4 -0.00008 -0.00017 -0.00036
Tl1 0.00092 0.00027 -0.00086
Tl2 -0.00095 -0.00005 -0.00154
Tl3 -0.00017 0.00108 -0.00058
Tl4 -0.00040 0.00015 0.00019
V1 -0.00471 -0.00999 0.00467
V2 -0.00028 0.00045 -0.00071
V3 -0.02480 -0.01726 0.00502
V4 -0.00012 0.00027 -0.00096
V5 0.00053 0.00032 0.00090
V6 -0.00027 0.00022 -0.00035
V7 0.00028 -0.00073 0.00002
V8 -0.00073 0.00023 0.00011
V9 0.00213 -0.00064 0.00182
V10 0.00057 0.00127 0.00004
V11 0.00012 -0.00026 0.00113
V12 0.00060 0.00075 -0.00001
K1 -0.00104 -0.00004 -0.00074
K2 0.00031 0.00088 0.00080
K3 -0.00028 -0.00054 0.00017
K4 -0.00125 -0.00186 -0.00011

Cl4 moved by 0.00334 0.00540 0.01359
Cl1 -0.00701 0.00034 0.00241
Cl2 0.00390 -0.00205 0.00298
Cl3 0.00089 -0.00028 0.00010
Cl4 -0.00335 -0.00787 -0.07000
Cl5 0.00207 0.00500 0.00478
Cl6 0.00027 -0.00061 0.00055
Cl7 -0.00206 -0.00390 -0.00025
Cl8 -0.00075 -0.00086 0.00486
Cl9 -0.00055 0.00063 0.00077
Cl10 0.00034 0.00094 0.00004
Cl11 0.00097 0.00049 -0.00079
Cl12 -0.00017 0.00022 0.00115
Cl13 -0.00088 0.00080 0.00124
Cl14 0.00030 -0.00056 -0.00020
Cl15 0.00080 -0.00035 0.00023
Cl16 0.00058 -0.00013 0.00018
Cl17 -0.00021 0.00129 -0.00019
Cl18 0.00031 -0.00085 0.00080
Cl19 0.00021 -0.00158 0.00112
Cl20 -0.00087 -0.00003 0.00078
Cl21 -0.00032 0.00042 0.00091
Cl22 0.00017 0.00063 0.00016
Cl23 0.00077 -0.00024 0.00010
Cl24 -0.00039 -0.00036 0.00088
Cl25 -0.00509 0.00173 0.00226
Cl26 0.00487 0.00291 0.00019
Cl27 0.00052 -0.00090 -0.00091
Cl28 0.00059 0.00033 -0.00089
Cl29 0.00374 0.00074 -0.00032
Cl30 -0.00087 -0.00423 0.00327
Cl31 0.00006 -0.00075 0.00001
Cl32 0.00077 -0.00014 -0.00149
Cl33 -0.00036 0.00031 0.00018
Cl34 -0.00010 0.00109 -0.00081
Cl35 0.00067 -0.00018 -0.00064
Cl36 -0.00078 -0.00005 0.00042
Rb1 -0.00046 -0.00064 0.00016
Rb2 0.00056 -0.00067 -0.00045
Rb3 -0.00008 -0.00030 -0.00186
Rb4 -0.00023 0.00028 -0.00084
Tl1 0.00005 0.00137 -0.00022
Tl2 -0.00034 0.00064 -0.00110
Tl3 -0.00100 -0.00066 -0.00117
Tl4 -0.00039 -0.00012 -0.00014
V1 -0.00326 0.00136 0.04318
V2 0.00001 -0.00049 -0.00044
V3 0.00630 0.00485 0.00774
V4 -0.00020 -0.00030 -0.00099
V5 0.00009 0.00004 -0.00070
V6 -0.00029 0.00021 -0.00054
V7 -0.00153 -0.00006 -0.00264
V8 -0.00054 0.00026 -0.00016
V9 -0.00032 -0.00055 0.00084
V10 0.00029 0.00087 0.00114
V11 -0.00008 -0.00064 -0.00024
V12 -0.00004 -0.00016 0.00072
K1 -0.00024 0.00139 0.00072
K2 0.00029 0.00033 -0.00039
K3 0.00078 0.00018 0.00126
K4 0.00177 0.00078 0.00227

Cl4 moved by -0.00334 -0.00540 -0.01359
Cl1 0.00620 0.00057 -0.00100
Cl2 -0.00282 0.00131 -0.00340
Cl3 0.00117 -0.00082 0.00035
Cl4 0.00488 0.00857 0.07152
Cl5 -0.00194 -0.00279 -0.00531
Cl6 0.00024 -0.00124 0.00118
Cl7 0.00263 0.00161 0.00230
Cl8 -0.00051 0.00039 -0.00326
Cl9 -0.00055 0.00035 0.00151
Cl10 0.00038 0.00081 0.00073
Cl11 0.00091 0.00010 -0.00029
Cl12 -0.00048 0.00014 0.00114
Cl13 -0.00129 -0.00020 -0.00071
Cl14 0.00045 -0.00112 -0.00143
Cl15 0.00083 -0.00037 -0.00099
Cl16 -0.00004 -0.00055 -0.00103
Cl17 -0.00045 0.00091 -0.00136
Cl18 0.00031 -0.00105 0.00025
Cl19 -0.00070 -0.00129 -0.00055
Cl20 -0.00082 -0.00068 -0.00081
Cl21 -0.00049 0.00077 0.00044
Cl22 0.00008 0.00134 -0.00091
Cl23 0.00095 -0.00007 -0.00002
Cl24 -0.00046 0.00006 0.00001
Cl25 0.00289 -0.00044 -0.00244
Cl26 -0.00357 -0.00406 -0.00149
Cl27 0.00047 -0.00036 -0.00049
Cl28 0.00058 -0.00015 -0.00241
Cl29 -0.00400 0.00157 -0.00118
Cl30 0.00092 0.00246 -0.00280
Cl31 -0.00044 -0.00164 -0.00032
Cl32 -0.00267 -0.00036 0.00312
Cl33 -0.00055 0.00058 0.00003
Cl34 0.00009 0.00054 -0.00054
Cl35 0.00091 0.00049 -0.00170
Cl36 -0.00108 -0.00063 0.00153
Rb1 -0.00030 0.00039 -0.00106
Rb2 -0.00026 0.00059 0.00092
Rb3 0.00060 -0.00003 0.00310
Rb4 -0.00042 -0.00026 0.00041
Tl1 0.00058 -0.00004 -0.00003
Tl2 -0.00043 -0.00137 -0.00007
Tl3 0.00002 0.00144 -0.00049
Tl4 -0.00031 -0.00018 0.00076
V1 0.00330 -0.00172 -0.04761
V2 -0.00027 0.00002 -0.00109
V3 -0.00620 -0.00488 -0.00838
V4 -0.00021 -0.00009 -0.00089
V5 0.00081 0.00072 0.00168
V6 -0.00006 -0.00003 0.00050
V7 0.00134 0.00048 0.00129
V8 0.00033 -0.00083 0.00186
V9 0.00121 0.00054 0.00067
V10 -0.00008 -0.00033 0.00016
V11 0.00027 0.00082 0.00212
V12 0.00011 0.00019 -0.00063
K1 -0.00023 -0.00076 -0.00183
K2 0.00028 0.00084 0.00154
K3 -0.00032 0.00118 -0.00119
K4 -0.00162 -0.00154 -0.00142

Cl5 moved by 0.01500 -0.00001 -0.00003
Cl1 0.00515 0.00388 0.00229
Cl2 -0.00031 -0.00620 -0.00024
Cl3 0.00322 -0.00425 0.00073
Cl4 0.00055 0.00126 0.00101
Cl5 -0.04403 -0.00577 -0.01931
Cl6 0.00080 -0.00062 0.00068
Cl7 0.00028 0.00155 0.00140
Cl8 -0.00133 0.00426 -0.00388
Cl9 -0.00037 0.00091 0.00072
Cl10 0.00047 0.00064 0.00028
Cl11 0.00109 0.00032 -0.00049
Cl12 0.00082 0.00051 0.00102
Cl13 -0.00163 0.00079 0.00159
Cl14 0.00085 -0.00087 -0.00072
Cl15 0.00078 0.00052 0.00048
Cl16 0.00554 -0.00167 0.00317
Cl17 0.00005 0.00118 -0.00065
Cl18 -0.00006 -0.00109 0.00052
Cl19 -0.00035 -0.00277 0.00222
Cl20 -0.00078 -0.00030 0.00033
Cl21 -0.00044 0.00062 0.00058
Cl22 0.00020 0.00125 -0.00048
Cl23 0.00050 0.00033 -0.00010
Cl24 -0.00047 -0.00017 0.00051
Cl25 -0.00110 0.00063 0.00002
Cl26 0.00070 -0.00037 -0.00030
Cl27 0.00049 -0.00062 -0.00074
Cl28 0.00058 0.00012 -0.00153
Cl29 0.00018 0.00112 -0.00039
Cl30 -0.00001 -0.00097 0.00043
Cl31 -0.00011 -0.00114 -0.00005
Cl32 -0.00049 -0.00005 0.00089
Cl33 -0.00044 0.00045 0.00017
Cl34 -0.00004 0.00086 -0.00067
Cl35 0.00074 0.00017 -0.00121
Cl36 -0.00157 0.00016 -0.00003
Rb1 -0.00031 -0.00023 -0.00047
Rb2 0.00136 0.00016 -0.00021
Rb3 0.00031 -0.00024 0.00018
Rb4 -0.00039 0.00003 -0.00029
Tl1 -0.00073 0.00070 0.00055
Tl2 0.00009 -0.00101 -0.00034
Tl3 0.00139 0.00199 0.00029
Tl4 -0.00058 -0.00003 0.00009
V1 0.01387 0.01388 0.00093
V2 -0.00099 -0.00041 -0.00066
V3 -0.00055 -0.00088 -0.00164
V4 -0.00033 0.00010 -0.00036
V5 0.00007 0.00017 -0.00079
V6 0.00014 -0.00014 -0.00015
V7 0.01583 -0.01009 0.01224
V8 -0.00003 -0.00059 0.00060
V9 0.00020 -0.00011 0.00053
V10 0.00008 0.00036 0.00072
V11 -0.00013 0.00009 0.00076
V12 0.00007 -0.00016 0.00031
K1 -0.00067 0.00093 -0.00156
K2 0.00053 0.00066 0.00073
K3 0.00043 0.00035 -0.00009
K4 0.00102 -0.00031 0.00038

Cl5 moved by -0.01500 0.00001 0.00003
Cl1 -0.00584 -0.00287 -0.00087
Cl2 0.00146 0.00542 -0.00015
Cl3 -0.00114 0.00307 -0.00027
Cl4 0.00124 -0.00041 -0.00288
Cl5 0.04405 0.00720 0.01940
Cl6 -0.00030 -0.00123 0.00106
Cl7 0.00030 -0.00377 0.00056
Cl8 0.00003 -0.00474 0.00553
Cl9 -0.00074 0.00007 0.00157
Cl10 0.00026 0.00111 0.00049
Cl11 0.00079 0.00026 -0.00059
Cl12 -0.00148 -0.00016 0.00126
Cl13 -0.00052 -0.00018 -0.00102
Cl14 -0.00010 -0.00082 -0.00091
Cl15 0.00085 -0.00125 -0.00126
Cl16 -0.00513 0.00105 -0.00414
Cl17 -0.00070 0.00102 -0.00091
Cl18 0.00068 -0.00081 0.00053
Cl19 -0.00011 -0.00009 -0.00166
Cl20 -0.00090 -0.00041 -0.00036
Cl21 -0.00037 0.00057 0.00077
Cl22 0.00004 0.00071 -0.00027
Cl23 0.00122 -0.00065 0.00018
Cl24 -0.00038 -0.00014 0.00037
Cl25 -0.00104 0.00067 -0.00020
Cl26 0.00051 -0.00087 -0.00101
Cl27 0.00049 -0.00064 -0.00065
Cl28 0.00059 0.00007 -0.00177
Cl29 -0.00048 0.00120 -0.00109
Cl30 0.00008 -0.00075 0.00003
Cl31 -0.00028 -0.00126 -0.00026
Cl32 -0.00140 -0.00044 0.00075
Cl33 -0.00048 0.00043 0.00005
Cl34 0.00004 0.00077 -0.00068
Cl35 0.00085 0.00014 -0.00114
Cl36 -0.00028 -0.00082 0.00195
Rb1 -0.00045 -0.00002 -0.00044
Rb2 -0.00089 -0.00028 0.00056
Rb3 0.00021 -0.00010 0.00107
Rb4 -0.00026 -0.00002 -0.00012
Tl1 0.00134 0.00062 -0.00079
Tl2 -0.00086 0.00029 -0.00082
Tl3 -0.00240 -0.00131 -0.00199
Tl4 -0.00012 -0.00027 0.00053
V1 -0.01412 -0.01394 -0.00192
V2 0.00074 -0.00006 -0.00088
V3 0.00074 0.00087 0.00098
V4 -0.00008 -0.00048 -0.00151
V5 0.00081 0.00059 0.00179
V6 -0.00049 0.00033 0.00011
V7 -0.01614 0.01083 -0.01401
V8 -0.00018 0.00002 0.00111
V9 0.00070 0.00009 0.00096
V10 0.00012 0.00019 0.00058
V11 0.00031 0.00009 0.00112
V12 -0.00001 0.00019 -0.00023
K1 0.00019 -0.00029 0.00043
K2 0.00004 0.00051 0.00041
K3 0.00003 0.00098 0.00015
K4 -0.00086 -0.00040 0.00053

Cl5 moved by 0.00474 0.01423 -0.00001
Cl1 0.00378 0.00038 0.00182
Cl2 -0.00453 0.00862 -0.00196
Cl3 -0.00207 0.00266 -0.00072
Cl4 0.00176 0.00162 0.00316
Cl5 -0.02070 -0.09573 0.01392
Cl6 0.00079 -0.00117 0.00041
Cl7 0.00259 0.00263 0.00213
Cl8 0.00138 0.00550 -0.00634
Cl9 -0.00038 0.00143 0.00020
Cl10 0.00017 0.00216 0.00019
Cl11 0.00103 0.00047 -0.00107
Cl12 0.00186 0.00149 0.00115
Cl13 -0.00055 -0.00179 0.00189
Cl14 0.00065 -0.00110 -0.00090
Cl15 0.00089 0.00172 0.00144
Cl16 0.00127 -0.00264 0.00096
Cl17 -0.00021 0.00069 -0.00040
Cl18 0.00006 -0.00049 0.00096
Cl19 -0.00171 -0.00225 -0.00135
Cl20 -0.00081 -0.00040 0.00010
Cl21 -0.00066 0.00136 0.00073
Cl22 0.00021 0.00188 -0.00084
Cl23 0.00045 0.00131 -0.00009
Cl24 -0.00050 0.00002 0.00066
Cl25 -0.00114 0.00070 0.00027
Cl26 0.00079 -0.00018 -0.00010
Cl27 0.00066 -0.00081 -0.00100
Cl28 0.00057 0.00002 -0.00131
Cl29 0.00018 0.00088 -0.00020
Cl30 -0.00005 -0.00119 0.00042
Cl31 -0.00012 -0.00097 -0.00010
Cl32 -0.00066 0.00004 0.00124
Cl33 -0.00065 0.00060 -0.00010
Cl34 0.00002 0.00119 -0.00115
Cl35 0.00085 0.00037 -0.00161
Cl36 -0.00025 0.00174 -0.00374
Rb1 -0.00038 -0.00108 -0.00015
Rb2 0.00080 0.00168 -0.00007
Rb3 0.00030 -0.00002 -0.00013
Rb4 -0.00035 0.00001 -0.00057
Tl1 0.00045 -0.00009 0.00082
Tl2 -0.00020 -0.00303 0.00047
Tl3 0.00072 0.00206 0.00009
Tl4 -0.00026 -0.00050 0.00091
V1 0.01871 0.04696 0.00284
V2 0.00016 -0.00095 -0.00005
V3 -0.00140 -0.00050 -0.00194
V4 -0.00042 -0.00167 -0.00108
V5 0.00051 0.00138 0.00041
V6 0.00021 -0.00116 -0.00046
V7 -0.00441 0.02351 -0.01514
V8 0.00000 -0.00110 0.00056
V9 0.00021 -0.00020 0.00009
V10 0.00007 0.00053 0.00189
V11 -0.00003 0.00028 0.00062
V12 -0.00051 -0.00026 0.00077
K1 0.00009 0.00138 -0.00024
K2 0.00039 0.00067 0.00129
K3 0.00044 -0.00033 -0.00033
K4 0.00008 0.00158 0.00075

Cl5 moved by -0.00474 -0.01423 0.00001
Cl1 -0.00461 0.00049 -0.00045
Cl2 0.00556 -0.00927 0.00156
Cl3 0.00421 -0.00382 0.00119
Cl4 0.00003 -0.00078 -0.00500
Cl5 0.01954 0.09422 -0.01436
Cl6 -0.00028 -0.00066 0.00133
Cl7 -0.00195 -0.00481 -0.00015
Cl8 -0.00263 -0.00594 0.00789
Cl9 -0.00073 -0.00046 0.00211
Cl10 0.00055 -0.00042 0.00059
Cl11 0.00085 0.00011 0.00000
Cl12 -0.00257 -0.00116 0.00114
Cl13 -0.00160 0.00242 -0.00133
Cl14 0.00010 -0.00058 -0.00072
Cl15 0.00075 -0.00248 -0.00225
Cl16 -0.00069 0.00198 -0.00180
Cl17 -0.00045 0.00152 -0.00115
Cl18 0.00057 -0.00141 0.00008
Cl19 0.00124 -0.00064 0.00193
Cl20 -0.00088 -0.00031 -0.00013
Cl21 -0.00015 -0.00017 0.00062
Cl22 0.00003 0.00007 0.00010
Cl23 0.00128 -0.00164 0.00017
Cl24 -0.00034 -0.00032 0.00022
Cl25 -0.00099 0.00060 -0.00046
Cl26 0.00042 -0.00106 -0.00121
Cl27 0.00032 -0.00045 -0.00040
Cl28 0.00060 0.00017 -0.00199
Cl29 -0.00048 0.00143 -0.00128
Cl30 0.00012 -0.00052 0.00003
Cl31 -0.00026 -0.00143 -0.00021
Cl32 -0.00123 -0.00054 0.00040
Cl33 -0.00026 0.00028 0.00032
Cl34 -0.00003 0.00044 -0.00020
Cl35 0.00073 -0.00006 -0.00073
Cl36 -0.00161 -0.00245 0.00579
Rb1 -0.00038 0.00084 -0.00077
Rb2 -0.00049 -0.00179 0.00054
Rb3 0.00022 -0.00033 0.00138
Rb4 -0.00030 0.00000 0.00016
Tl1 0.00016 0.00145 -0.00106
Tl2 -0.00056 0.00233 -0.00163
Tl3 -0.00188 -0.00154 -0.00188
Tl4 -0.00045 0.00020 -0.00029
V1 -0.01730 -0.04375 -0.00334
V2 -0.00040 0.00048 -0.00150
V3 0.00157 0.00051 0.00128
V4 0.00001 0.00130 -0.00080
V5 0.00037 -0.00063 0.00057
V6 -0.00057 0.00136 0.00044
V7 0.00387 -0.02290 0.01330
V8 -0.00021 0.00055 0.00116
V9 0.00069 0.00018 0.00141
V10 0.00013 0.00001 -0.00060
V11 0.00021 -0.00009 0.00126
V12 0.00058 0.00028 -0.00070
K1 -0.00056 -0.00076 -0.00087
K2 0.00019 0.00051 -0.00016
K3 0.00002 0.00167 0.00038
K4 0.00013 -0.00233 0.00010

Cl5 moved by 0.00334 0.00540 0.01359
Cl1 0.00349 0.00150 0.00071
Cl2 -0.00240 0.00328 -0.00381
Cl3 0.00106 -0.00129 -0.00073
Cl4 0.00340 0.00518 0.00376
Cl5 -0.02960 -0.01708 -0.04884
Cl6 0.00038 -0.00139 0.00031
Cl7 0.00174 0.00191 0.00005
Cl8 -0.00282 -0.00369 -0.00027
Cl9 -0.00040 0.00093 0.00029
Cl10 0.00035 0.00124 0.00006
Cl11 0.00091 0.00022 -0.00054
Cl12 0.00112 0.00090 0.00077
Cl13 0.00104 -0.00004 0.00612
Cl14 0.00072 -0.00097 -0.00045
Cl15 0.00086 0.00081 0.00072
Cl16 0.00365 -0.00119 0.00028
Cl17 0.00001 0.00126 -0.00024
Cl18 0.00016 -0.00043 0.00053
Cl19 0.00121 -0.00387 0.00164
Cl20 -0.00064 -0.00036 0.00075
Cl21 -0.00053 0.00083 0.00053
Cl22 0.00006 0.00111 -0.00044
Cl23 0.00057 0.00063 -0.00029
Cl24 -0.00045 -0.00013 0.00077
Cl25 -0.00120 0.00104 0.00060
Cl26 0.00086 -0.00014 -0.00008
Cl27 0.00035 -0.00084 -0.00044
Cl28 0.00046 0.00020 -0.00100
Cl29 0.00014 0.00124 -0.00015
Cl30 0.00010 -0.00102 0.00078
Cl31 -0.00004 -0.00108 0.00019
Cl32 -0.00062 0.00014 0.00089
Cl33 -0.00025 0.00037 0.00044
Cl34 -0.00016 0.00059 -0.00037
Cl35 0.00076 0.00010 -0.00090
Cl36 -0.00215 -0.00322 0.00406
Rb1 -0.00044 -0.00025 -0.00029
Rb2 -0.00072 0.00064 0.00194
Rb3 0.00022 -0.00056 -0.00055
Rb4 -0.00031 -0.00014 -0.00070
Tl1 0.00000 0.00062 0.00124
Tl2 -0.00035 -0.00111 0.00035
Tl3 0.00138 0.00276 0.00154
Tl4 -0.00051 0.00019 -0.00034
V1 0.00937 0.02074 0.00909
V2 -0.00042 -0.00024 -0.00012
V3 -0.00160 -0.00090 -0.00106
V4 -0.00026 -0.00067 -0.00007
V5 -0.00094 0.00061 -0.00046
V6 0.00001 -0.00053 -0.00022
V7 0.01136 -0.01005 0.02486
V8 -0.00020 -0.00058 0.00011
V9 0.00022 -0.00042 -0.00010
V10 0.00005 0.00035 -0.00021
V11 -0.00015 -0.00011 0.00000
V12 0.00068 0.00042 0.00026
K1 -0.00111 0.00133 -0.00156
K2 0.00056 0.00092 0.00004
K3 0.00048 -0.00014 -0.00028
K4 0.00071 0.00030 0.00085

Cl5 moved by -0.00334 -0.00540 -0.01359
Cl1 -0.00429 -0.00059 0.00065
Cl2 0.00353 -0.00413 0.00341
Cl3 0.00098 0.00022 0.00116
Cl4 -0.00151 -0.00416 -0.00548
Cl5 0.02998 0.01766 0.04920
Cl6 0.00014 -0.00045 0.00142
Cl7 -0.00114 -0.00412 0.00188
Cl8 0.00151 0.00313 0.00199
Cl9 -0.00071 0.00004 0.00200
Cl10 0.00037 0.00051 0.00071
Cl11 0.00097 0.00036 -0.00055
Cl12 -0.00179 -0.00055 0.00152
Cl13 -0.00326 0.00068 -0.00578
Cl14 0.00003 -0.00071 -0.00117
Cl15 0.00077 -0.00155 -0.00150
Cl16 -0.00312 0.00054 -0.00113
Cl17 -0.00066 0.00095 -0.00131
Cl18 0.00047 -0.00147 0.00052
Cl19 -0.00169 0.00103 -0.00107
Cl20 -0.00104 -0.00035 -0.00078
Cl21 -0.00028 0.00037 0.00082
Cl22 0.00018 0.00085 -0.00030
Cl23 0.00116 -0.00095 0.00037
Cl24 -0.00039 -0.00017 0.00012
Cl25 -0.00094 0.00026 -0.00078
Cl26 0.00035 -0.00110 -0.00123
Cl27 0.00063 -0.00042 -0.00096
Cl28 0.00071 -0.00002 -0.00230
Cl29 -0.00044 0.00108 -0.00133
Cl30 -0.00003 -0.00070 -0.00033
Cl31 -0.00034 -0.00132 -0.00051
Cl32 -0.00127 -0.00063 0.00075
Cl33 -0.00066 0.00051 -0.00022
Cl34 0.00015 0.00104 -0.00098
Cl35 0.00082 0.00020 -0.00144
Cl36 0.00026 0.00249 -0.00209
Rb1 -0.00032 0.00001 -0.00061
Rb2 0.00107 -0.00074 -0.00149
Rb3 0.00030 0.00022 0.00179
Rb4 -0.00034 0.00015 0.00028
Tl1 0.00061 0.00072 -0.00148
Tl2 -0.00042 0.00040 -0.00151
Tl3 -0.00248 -0.00217 -0.00325
Tl4 -0.00019 -0.00050 0.00096
V1 -0.00930 -0.02034 -0.01015
V2 0.00018 -0.00023 -0.00142
V3 0.00176 0.00090 0.00042
V4 -0.00015 0.00028 -0.00182
V5 0.00185 0.00015 0.00144
V6 -0.00036 0.00072 0.00018
V7 -0.01205 0.01126 -0.02696
V8 -0.00002 0.00001 0.00159
V9 0.00068 0.00040 0.00160
V10 0.00016 0.00020 0.00150
V11 0.00033 0.00029 0.00187
V12 -0.00061 -0.00040 -0.00017
K1 0.00062 -0.00069 0.00043
K2 0.00001 0.00025 0.00110
K3 -0.00001 0.00147 0.00034
K4 -0.00054 -0.00101 0.00005

Cl6 moved by 0.01500 -0.00001 -0.00003
Cl1 0.00194 -0.00357 0.00149
Cl2 0.00062 -0.00009 -0.00020
Cl3 0.00618 0.00270 0.00197
Cl4 0.00128 0.00047 -0.00100
Cl5 0.00063 0.00152 -0.00036
Cl6 -0.04238 -0.00668 -0.01914
Cl7 0.00042 -0.00143 0.00092
Cl8 -0.00050 -0.00016 0.00091
Cl9 -0.00155 -0.00490 0.00092
Cl10 0.00027 0.00337 0.00107
Cl11 0.00028 0.00518 -0.00566
Cl12 -0.00075 0.00096 0.00308
Cl13 -0.00102 0.00069 0.00001
Cl14 0.00031 -0.00087 -0.00079
Cl15 0.00074 -0.00094 -0.00083
Cl16 -0.00028 0.00008 -0.00134
Cl17 -0.00043 0.00106 -0.00071
Cl18 0.00119 -0.00120 0.00060
Cl19 -0.00033 -0.00132 0.00030
Cl20 -0.00096 -0.00039 -0.00008
Cl21 -0.00029 0.00077 0.00102
Cl22 0.00020 0.00092 -0.00022
Cl23 0.00151 -0.00034 0.00025
Cl24 -0.00039 -0.00016 0.00050
Cl25 -0.00112 0.00085 0.00001
Cl26 0.00066 -0.00075 -0.00077
Cl27 -0.00003 -0.00016 0.00096
Cl28 0.00060 0.00010 -0.00169
Cl29 -0.00039 0.00099 -0.00088
Cl30 0.00031 -0.00068 0.00030
Cl31 -0.00007 -0.00102 -0.00030
Cl32 -0.00102 -0.00013 0.00074
Cl33 0.00000 0.00035 0.00020
Cl34 -0.00024 -0.00049 0.00130
Cl35 0.00083 0.00017 -0.00078
Cl36 0.00466 -0.00178 0.00455
Rb1 -0.00119 0.00003 -0.00008
Rb2 -0.00032 0.00044 -0.00080
Rb3 0.00020 -0.00018 0.00072
Rb4 -0.00030 -0.00012 -0.00051
Tl1 0.00040 0.00067 -0.00031
Tl2 -0.00003 -0.00063 -0.00088
Tl3 0.00012 0.00088 -0.00022
Tl4 0.00001 0.00002 0.00059
V1 -0.00100 -0.00056 -0.00062
V2 0.01361 0.01277 0.00046
V3 0.00001 0.00040 0.00019
V4 -0.00096 -0.00094 -0.00246
V5 0.00056 0.00036 0.00060
V6 -0.00053 0.00031 -0.00011
V7 -0.00009 -0.00020 -0.00056
V8 -0.00034 -0.00012 0.00085
V9 0.00055 -0.00006 0.00080
V10 -0.00029 0.00004 -0.00072
V11 0.00018 -0.00003 0.00096
V12 0.01627 -0.01032 0.01316
K1 -0.00079 0.00077 0.00013
K2 0.00011 0.00067 0.00044
K3 0.00059 0.00041 0.00017
K4 0.00253 0.00218 0.00187

Cl6 moved by -0.01500 0.00001 0.00003
Cl1 -0.00279 0.00456 -0.00013
Cl2 0.00049 -0.00067 -0.00019
Cl3 -0.00424 -0.00391 -0.00157
Cl4 0.00054 0.00040 -0.00084
Cl5 -0.00047 0.00076 -0.00006
Cl6 0.04294 0.00565 0.02039
Cl7 0.00018 -0.00079 0.00103
Cl8 -0.00078 -0.00034 0.00074
Cl9 0.00041 0.00589 0.00138
Cl10 0.00048 -0.00163 -0.00030
Cl11 0.00163 -0.00461 0.00458
Cl12 0.00011 -0.00059 -0.00077
Cl13 -0.00115 -0.00008 0.00052
Cl14 0.00044 -0.00082 -0.00084
Cl15 0.00089 0.00021 0.00005
Cl16 0.00082 -0.00078 0.00051
Cl17 -0.00023 0.00114 -0.00085
Cl18 -0.00056 -0.00070 0.00044
Cl19 -0.00016 -0.00154 0.00026
Cl20 -0.00073 -0.00033 0.00005
Cl21 -0.00052 0.00043 0.00033
Cl22 0.00005 0.00104 -0.00053
Cl23 0.00021 0.00002 -0.00018
Cl24 -0.00045 -0.00015 0.00039
Cl25 -0.00102 0.00044 -0.00019
Cl26 0.00055 -0.00049 -0.00053
Cl27 0.00099 -0.00110 -0.00239
Cl28 0.00057 0.00008 -0.00160
Cl29 0.00009 0.00133 -0.00060
Cl30 -0.00025 -0.00104 0.00016
Cl31 -0.00031 -0.00138 -0.00001
Cl32 -0.00088 -0.00036 0.00091
Cl33 -0.00092 0.00053 0.00002
Cl34 0.00021 0.00211 -0.00265
Cl35 0.00075 0.00014 -0.00157
Cl36 -0.00638 0.00105 -0.00249
Rb1 0.00043 -0.00028 -0.00083
Rb2 0.00063 -0.00052 0.00128
Rb3 0.00032 -0.00015 0.00052
Rb4 -0.00035 0.00014 0.00010
Tl1 0.00022 0.00066 0.00007
Tl2 -0.00074 -0.00011 -0.00027
Tl3 -0.00104 -0.00013 -0.00150
Tl4 -0.00071 -0.00032 0.00004
V1 0.00059 -0.00006 -0.00047
V2 -0.01401 -0.01376 -0.00209
V3 0.00016 -0.00041 -0.00085
V4 0.00053 0.00056 0.00059
V5 0.00034 0.00040 0.00040
V6 0.00018 -0.00012 0.00008
V7 -0.00011 0.00062 -0.00078
V8 0.00013 -0.00046 0.00086
V9 0.00035 0.00004 0.00069
V10 0.00052 0.00051 0.00201
V11 0.00000 0.00022 0.00092
V12 -0.01609 0.01002 -0.01264
K1 0.00020 -0.00011 -0.00119
K2 0.00046 0.00050 0.00071
K3 -0.00013 0.00091 -0.00011
K4 -0.00224 -0.00278 -0.00099

Cl6 moved by 0.00474 0.01423 -0.00001
Cl1 -0.00411 0.00434 -0.00043
Cl2 0.00054 0.00033 -0.00046
Cl3 0.00488 -0.00070 0.00135
Cl4 0.00117 0.00082 -0.00080
Cl5 0.00055 0.00091 -0.00068
Cl6 -0.01853 -0.09460 0.01518
Cl7 0.00006 0.00005 0.00084
Cl8 -0.00063 0.00012 0.00046
Cl9 -0.00516 0.00827 -0.00007
Cl10 0.00250 0.00422 0.00187
Cl11 0.00311 0.00597 -0.00805
Cl12 -0.00001 0.00115 0.00474
Cl13 -0.00095 0.00009 0.00007
Cl14 0.00024 -0.00073 -0.00108
Cl15 0.00075 -0.00047 -0.00031
Cl16 0.00109 0.00165 -0.00514
Cl17 -0.00043 0.00080 -0.00075
Cl18 0.00067 -0.00121 0.00094
Cl19 -0.00027 -0.00095 -0.00026
Cl20 -0.00084 -0.00023 -0.00041
Cl21 -0.00021 0.00104 0.00108
Cl22 0.00011 0.00117 -0.00041
Cl23 0.00122 0.00007 0.00049
Cl24 -0.00044 -0.00027 0.00072
Cl25 -0.00104 0.00118 0.00035
Cl26 0.00044 -0.00006 -0.00058
Cl27 0.00118 -0.00266 0.00145
Cl28 0.00062 0.00021 -0.00154
Cl29 -0.00035 0.00200 -0.00018
Cl30 0.00009 -0.00107 0.00046
Cl31 0.00000 -0.00053 -0.00046
Cl32 -0.00089 0.00053 0.00079
Cl33 -0.00021 0.00016 0.00003
Cl34 -0.00129 -0.00014 -0.00201
Cl35 0.00085 0.00006 -0.00097
Cl36 0.00042 -0.00255 0.00252
Rb1 -0.00047 -0.00046 0.00003
Rb2 0.00057 0.00089 0.00067
Rb3 0.00031 -0.00017 0.00038
Rb4 -0.00034 0.00004 -0.00079
Tl1 0.00030 -0.00066 0.00031
Tl2 0.00002 -0.00149 -0.00104
Tl3 -0.00085 0.00330 0.00005
Tl4 -0.00017 0.00001 0.00133
V1 0.00058 -0.00116 -0.00025
V2 0.01680 0.04348 0.00184
V3 0.00029 -0.00146 -0.00065
V4 -0.00156 -0.00059 -0.00257
V5 0.00040 0.00062 0.00183
V6 -0.00041 0.00000 -0.00050
V7 -0.00075 -0.00032 -0.00004
V8 -0.00017 -0.00009 0.00069
V9 0.00033 -0.00103 0.00045
V10 -0.00001 0.00117 0.00036
V11 0.00012 -0.00027 0.00102
V12 -0.00428 0.02398 -0.01443
K1 0.00078 0.00186 -0.00100
K2 0.00031 0.00041 0.00089
K3 0.00034 -0.00071 0.00056
K4 0.00286 0.00357 0.00214

Cl6 moved by -0.00474 -0.01423 0.00001
Cl1 0.00320 -0.00337 0.00178
Cl2 0.00058 -0.00109 0.00007
Cl3 -0.00282 -0.00038 -0.00090
Cl4 0.00065 0.00005 -0.00104
Cl5 -0.00038 0.00137 0.00026
Cl6 0.02025 0.09634 -0.01345
Cl7 0.00054 -0.00227 0.00111
Cl8 -0.00065 -0.00061 0.00119
Cl9 0.00414 -0.00741 0.00237
Cl10 -0.00181 -0.00251 -0.00112
Cl11 -0.00128 -0.00547 0.00710
Cl12 -0.00064 -0.00077 -0.00247
Cl13 -0.00122 0.00050 0.00047
Cl14 0.00051 -0.00095 -0.00055
Cl15 0.00088 -0.00024 -0.00046
Cl16 -0.00054 -0.00230 0.00418
Cl17 -0.00022 0.00140 -0.00080
Cl18 -0.00005 -0.00069 0.00011
Cl19 -0.00022 -0.00191 0.00082
Cl20 -0.00084 -0.00048 0.00038
Cl21 -0.00060 0.00016 0.00027
Cl22 0.00013 0.00080 -0.00034
Cl23 0.00050 -0.00037 -0.00041
Cl24 -0.00041 -0.00004 0.00016
Cl25 -0.00109 0.00012 -0.00052
Cl26 0.00077 -0.00117 -0.00072
Cl27 -0.00021 0.00138 -0.00287
Cl28 0.00055 -0.00003 -0.00176
Cl29 0.00004 0.00032 -0.00129
Cl30 -0.00002 -0.00065 0.00000
Cl31 -0.00038 -0.00186 0.00015
Cl32 -0.00101 -0.00102 0.00086
Cl33 -0.00071 0.00073 0.00018
Cl34 0.00128 0.00179 0.00064
Cl35 0.00074 0.00024 -0.00138
Cl36 -0.00231 0.00185 -0.00059
Rb1 -0.00029 0.00020 -0.00094
Rb2 -0.00027 -0.00096 -0.00020
Rb3 0.00021 -0.00016 0.00086
Rb4 -0.00030 -0.00003 0.00037
Tl1 0.00033 0.00197 -0.00053
Tl2 -0.00080 0.00075 -0.00011
Tl3 -0.00012 -0.00250 -0.00172
Tl4 -0.00053 -0.00032 -0.00070
V1 -0.00098 0.00054 -0.00084
V2 -0.01878 -0.04764 -0.00396
V3 -0.00012 0.00145 -0.00001
V4 0.00115 0.00019 0.00070
V5 0.00049 0.00015 -0.00082
V6 0.00006 0.00017 0.00046
V7 0.00054 0.00074 -0.00129
V8 -0.00004 -0.00048 0.00101
V9 0.00057 0.00100 0.00104
V10 0.00022 -0.00061 0.00095
V11 0.00006 0.00045 0.00086
V12 0.00468 -0.02411 0.01496
K1 -0.00126 -0.00120 -0.00013
K2 0.00026 0.00075 0.00027
K3 0.00012 0.00203 -0.00050
K4 -0.00236 -0.00393 -0.00114

Cl6 moved by 0.00334 0.00540 0.01359
Cl1 -0.00058 -0.00004 -0.00031
Cl2 0.00056 -0.00016 -0.00048
Cl3 0.00445 0.00025 0.00017
Cl4 0.00115 0.00070 -0.00127
Cl5 0.00014 0.00071 -0.00076
Cl6 -0.02961 -0.01735 -0.04666
Cl7 0.00022 -0.00078 0.00066
Cl8 -0.00071 -0.00019 0.00077
Cl9 -0.00328 0.00351 -0.00224
Cl10 0.00158 0.00354 -0.00033
Cl11 -0.00144 -0.00362 -0.00138
Cl12 0.00122 0.00410 0.00492
Cl13 -0.00115 -0.00014 0.00070
Cl14 0.00043 -0.00102 -0.00046
Cl15 0.00076 0.00037 0.00060
Cl16 -0.00072 -0.00274 0.00221
Cl17 -0.00025 0.00093 -0.00030
Cl18 0.00005 -0.00064 0.00131
Cl19 -0.00024 -0.00173 0.00072
Cl20 -0.00089 -0.00052 0.00034
Cl21 -0.00025 0.00109 0.00118
Cl22 0.00016 0.00115 0.00011
Cl23 0.00099 0.00052 0.00020
Cl24 -0.00058 -0.00002 0.00115
Cl25 -0.00102 0.00103 0.00025
Cl26 0.00052 -0.00054 -0.00081
Cl27 0.00281 -0.00120 0.00622
Cl28 0.00057 0.00012 -0.00129
Cl29 -0.00035 0.00209 -0.00059
Cl30 0.00040 -0.00055 0.00075
Cl31 -0.00017 -0.00128 -0.00010
Cl32 -0.00091 0.00015 0.00044
Cl33 -0.00006 0.00040 0.00057
Cl34 0.00132 -0.00159 0.00078
Cl35 0.00103 0.00018 -0.00018
Cl36 0.00286 -0.00114 0.00181
Rb1 -0.00068 0.00008 0.00054
Rb2 -0.00046 0.00089 -0.00060
Rb3 0.00030 -0.00032 0.00009
Rb4 -0.00038 -0.00049 -0.00139
Tl1 0.00021 0.00042 0.00004
Tl2 -0.00001 -0.00133 -0.00101
Tl3 0.00051 0.00102 -0.00065
Tl4 0.00011 0.00044 -0.00074
V1 -0.00010 -0.00045 -0.00012
V2 0.00942 0.02064 0.00890
V3 0.00031 -0.00058 0.00053
V4 -0.00141 -0.00102 -0.00160
V5 0.00026 0.00053 -0.00025
V6 -0.00031 -0.00051 -0.00098
V7 0.00026 0.00049 -0.00051
V8 -0.00030 -0.00065 -0.00024
V9 0.00033 -0.00054 0.00066
V10 -0.00152 0.00039 -0.00061
V11 0.00001 0.00010 0.00033
V12 0.01146 -0.00958 0.02495
K1 0.00005 0.00066 0.00053
K2 0.00019 0.00086 0.00005
K3 0.00030 0.00049 0.00063
K4 0.00261 0.00275 0.00279

Cl6 moved by -0.00334 -0.00540 -0.01359
Cl1 -0.00022 0.00091 0.00169
Cl2 0.00056 -0.00061 0.00009
Cl3 -0.00241 -0.00136 0.00029
Cl4 0.00067 0.00017 -0.00057
Cl5 0.00002 0.00157 0.00035
Cl6 0.02986 0.01713 0.04762
Cl7 0.00038 -0.00145 0.00130
Cl8 -0.00056 -0.00030 0.00089
Cl9 0.00216 -0.00245 0.00454
Cl10 -0.00086 -0.00180 0.00113
Cl11 0.00334 0.00427 0.00024
Cl12 -0.00193 -0.00388 -0.00274
Cl13 -0.00101 0.00074 -0.00017
Cl14 0.00032 -0.00066 -0.00117
Cl15 0.00087 -0.00109 -0.00137
Cl16 0.00129 0.00211 -0.00308
Cl17 -0.00041 0.00127 -0.00125
Cl18 0.00058 -0.00126 -0.00027
Cl19 -0.00025 -0.00114 -0.00016
Cl20 -0.00079 -0.00019 -0.00037
Cl21 -0.00056 0.00011 0.00017
Cl22 0.00009 0.00081 -0.00086
Cl23 0.00073 -0.00084 -0.00011
Cl24 -0.00027 -0.00029 -0.00027
Cl25 -0.00111 0.00027 -0.00044
Cl26 0.00069 -0.00069 -0.00050
Cl27 -0.00176 -0.00010 -0.00743
Cl28 0.00060 0.00007 -0.00201
Cl29 0.00005 0.00023 -0.00088
Cl30 -0.00033 -0.00117 -0.00030
Cl31 -0.00022 -0.00111 -0.00022
Cl32 -0.00098 -0.00064 0.00120
Cl33 -0.00085 0.00048 -0.00036
Cl34 -0.00132 0.00319 -0.00213
Cl35 0.00055 0.00012 -0.00217
Cl36 -0.00470 0.00044 0.00013
Rb1 -0.00008 -0.00034 -0.00144
Rb2 0.00077 -0.00098 0.00107
Rb3 0.00022 -0.00002 0.00116
Rb4 -0.00027 0.00050 0.00098
Tl1 0.00041 0.00091 -0.00028
Tl2 -0.00076 0.00060 -0.00015
Tl3 -0.00145 -0.00027 -0.00107
Tl4 -0.00081 -0.00074 0.00137
V1 -0.00031 -0.00016 -0.00098
V2 -0.01014 -0.02212 -0.01047
V3 -0.00014 0.00057 -0.00118
V4 0.00100 0.00063 -0.00029
V5 0.00064 0.00023 0.00125
V6 -0.00004 0.00070 0.00094
V7 -0.00047 -0.00006 -0.00084
V8 0.00009 0.00007 0.00195
V9 0.00057 0.00052 0.00084
V10 0.00172 0.00016 0.00192
V11 0.00017 0.00008 0.00155
V12 -0.01092 0.00885 -0.02414
K1 -0.00056 -0.00001 -0.00164
K2 0.00039 0.00031 0.00110
K3 0.00016 0.00083 -0.00057
K4 -0.00222 -0.00325 -0.00190

Cl7 moved by 0.01500 -0.00001 -0.00003
Cl1 -0.00118 -0.00562 0.00019
Cl2 0.00663 0.00243 0.00183
Cl3 0.00110 -0.00059 0.00016
Cl4 0.00011 0.00476 -0.00503
Cl5 0.00009 0.00352 0.00044
Cl6 0.00038 -0.00122 0.00086
Cl7 -0.04247 -0.00917 -0.01911
Cl8 -0.00094 0.00040 0.00233
Cl9 -0.00110 -0.00065 0.00071
Cl10 0.00091 0.00054 0.00047
Cl11 0.00096 0.00019 -0.00062
Cl12 -0.00004 -0.00034 0.00095
Cl13 -0.00097 0.00043 0.00054
Cl14 0.00032 -0.00082 -0.00078
Cl15 0.00025 -0.00073 -0.00004
Cl16 0.00091 -0.00081 -0.00045
Cl17 -0.00027 0.00102 -0.00066
Cl18 0.00040 -0.00086 0.00045
Cl19 0.00057 -0.00170 -0.00003
Cl20 -0.00088 -0.00030 -0.00003
Cl21 0.00106 0.00080 0.00058
Cl22 -0.00040 0.00120 -0.00053
Cl23 0.00310 0.00301 -0.00210
Cl24 -0.00056 -0.00026 0.00061
Cl25 -0.00059 0.00059 0.00013
Cl26 0.00018 0.00007 0.00130
Cl27 0.00066 -0.00075 -0.00066
Cl28 0.00068 0.00015 -0.00125
Cl29 -0.00025 -0.00027 0.00138
Cl30 -0.00001 -0.00085 0.00017
Cl31 0.00012 -0.00095 0.00001
Cl32 0.00404 -0.00159 0.00373
Cl33 -0.00056 0.00052 0.00019
Cl34 -0.00001 0.00101 -0.00063
Cl35 0.00076 0.00023 0.00017
Cl36 -0.00091 -0.00027 0.00095
Rb1 -0.00076 -0.00118 -0.00070
Rb2 0.00042 0.00002 0.00034
Rb3 0.00054 0.00000 0.00034
Rb4 -0.00053 0.00025 -0.00045
Tl1 -0.00080 0.00075 0.00097
Tl2 0.00161 -0.00106 0.00176
Tl3 -0.00052 0.00020 -0.00086
Tl4 -0.00038 -0.00023 0.00035
V1 0.01570 0.01604 0.00185
V2 -0.00009 0.00022 -0.00053
V3 0.01398 -0.00975 0.01095
V4 -0.00112 -0.00006 -0.00107
V5 0.00029 0.00050 0.00056
V6 -0.00012 0.00015 0.00040
V7 -0.00090 -0.00029 -0.00180
V8 0.00041 -0.00034 0.00062
V9 -0.00018 -0.00038 -0.00071
V10 0.00004 0.00024 0.00023
V11 -0.00015 0.00006 0.00075
V12 -0.00007 0.00014 0.00019
K1 0.00017 0.00054 -0.00064
K2 0.00028 0.00034 0.00023
K3 0.00094 0.00070 0.00027
K4 -0.00066 -0.00013 0.00072

Cl7 moved by -0.01500 0.00001 0.00003
Cl1 0.00033 0.00652 0.00119
Cl2 -0.00563 -0.00330 -0.00226
Cl3 0.00097 -0.00051 0.00029
Cl4 0.00174 -0.00389 0.00318
Cl5 0.00010 -0.00125 -0.00084
Cl6 0.00014 -0.00063 0.00087
Cl7 0.04303 0.00793 0.02086
Cl8 -0.00032 -0.00088 -0.00064
Cl9 0.00000 0.00160 0.00157
Cl10 -0.00019 0.00122 0.00030
Cl11 0.00092 0.00039 -0.00047
Cl12 -0.00061 0.00070 0.00133
Cl13 -0.00120 0.00017 -0.00001
Cl14 0.00042 -0.00087 -0.00085
Cl15 0.00139 0.00003 -0.00074
Cl16 -0.00036 0.00011 -0.00041
Cl17 -0.00039 0.00118 -0.00089
Cl18 0.00023 -0.00103 0.00060
Cl19 -0.00104 -0.00118 0.00058
Cl20 -0.00081 -0.00041 0.00000
Cl21 -0.00188 0.00040 0.00077
Cl22 0.00065 0.00077 -0.00022
Cl23 -0.00137 -0.00325 0.00213
Cl24 -0.00028 -0.00004 0.00027
Cl25 -0.00154 0.00070 -0.00032
Cl26 0.00100 -0.00131 -0.00263
Cl27 0.00032 -0.00050 -0.00074
Cl28 0.00048 0.00004 -0.00205
Cl29 -0.00007 0.00258 -0.00285
Cl30 0.00008 -0.00086 0.00029
Cl31 -0.00051 -0.00145 -0.00033
Cl32 -0.00581 0.00105 -0.00198
Cl33 -0.00035 0.00036 0.00002
Cl34 0.00000 0.00061 -0.00073
Cl35 0.00083 0.00008 -0.00254
Cl36 -0.00095 -0.00041 0.00100
Rb1 0.00001 0.00093 -0.00021
Rb2 -0.00011 -0.00011 0.00013
Rb3 -0.00002 -0.00034 0.00091
Rb4 -0.00012 -0.00024 0.00003
Tl1 0.00152 0.00055 -0.00127
Tl2 -0.00242 0.00039 -0.00303
Tl3 -0.00046 0.00057 -0.00081
Tl4 -0.00032 -0.00007 0.00028
V1 -0.01624 -0.01724 -0.00306
V2 -0.00017 -0.00070 -0.00100
V3 -0.01366 0.00941 -0.01117
V4 0.00071 -0.00033 -0.00081
V5 0.00061 0.00028 0.00044
V6 -0.00023 0.00003 -0.00044
V7 0.00067 0.00073 0.00045
V8 -0.00062 -0.00024 0.00110
V9 0.00110 0.00036 0.00220
V10 0.00016 0.00030 0.00108
V11 0.00033 0.00012 0.00113
V12 0.00014 -0.00012 -0.00010
K1 -0.00064 0.00009 -0.00048
K2 0.00029 0.00083 0.00092
K3 -0.00056 0.00066 -0.00013
K4 0.00089 -0.00061 0.00010

Cl7 moved by 0.00474 0.01423 -0.00001
Cl1 -0.00447 0.00777 -0.00009
Cl2 0.00465 -0.00080 0.00132
Cl3 0.00091 0.00015 0.00040
Cl4 0.00340 0.00615 -0.00747
Cl5 0.00259 0.00474 0.00138
Cl6 -0.00001 0.00025 0.00079
Cl7 -0.02063 -0.09678 0.01371
Cl8 0.00018 0.00035 0.00467
Cl9 -0.00221 0.00753 0.00289
Cl10 0.00021 0.00087 0.00048
Cl11 0.00076 0.00051 -0.00029
Cl12 -0.00014 0.00073 0.00114
Cl13 -0.00089 0.00067 0.00064
Cl14 0.00027 -0.00091 -0.00063
Cl15 0.00088 -0.00001 -0.00067
Cl16 0.00055 -0.00035 -0.00011
Cl17 -0.00030 0.00128 -0.00076
Cl18 0.00047 -0.00029 0.00018
Cl19 0.00017 -0.00186 0.00065
Cl20 -0.00087 -0.00045 0.00019
Cl21 -0.00121 0.00069 0.00033
Cl22 0.00016 0.00065 -0.00059
Cl23 0.00529 0.00450 -0.00330
Cl24 -0.00042 -0.00011 0.00005
Cl25 -0.00088 0.00035 -0.00028
Cl26 0.00131 -0.00243 0.00117
Cl27 0.00047 -0.00033 -0.00063
Cl28 0.00062 0.00004 -0.00166
Cl29 -0.00156 0.00028 -0.00213
Cl30 0.00011 -0.00038 -0.00027
Cl31 -0.00017 -0.00144 0.00005
Cl32 -0.00006 -0.00210 0.00204
Cl33 -0.00043 0.00048 0.00002
Cl34 0.00007 0.00085 -0.00049
Cl35 0.00086 0.00010 -0.00229
Cl36 -0.00063 0.00019 0.00085
Rb1 -0.00148 -0.00111 -0.00149
Rb2 0.00042 -0.00097 -0.00034
Rb3 0.00032 -0.00016 0.00100
Rb4 -0.00033 -0.00027 0.00017
Tl1 -0.00119 0.00312 0.00005
Tl2 0.00034 0.00003 0.00045
Tl3 -0.00086 -0.00142 -0.00075
Tl4 -0.00037 0.00006 0.00020
V1 0.01915 0.04944 0.00298
V2 0.00080 -0.00108 -0.00078
V3 -0.00445 0.02113 -0.01388
V4 -0.00117 -0.00083 -0.00106
V5 0.00032 0.00042 0.00011
V6 0.00001 0.00006 0.00123
V7 -0.00147 0.00010 -0.00221
V8 -0.00013 -0.00047 0.00141
V9 0.00046 0.00079 0.00079
V10 -0.00006 -0.00013 0.00102
V11 0.00009 0.00026 0.00090
V12 -0.00004 -0.00102 -0.00092
K1 -0.00008 -0.00075 -0.00007
K2 0.00022 0.00077 0.00007
K3 0.00108 0.00172 -0.00093
K4 -0.00044 -0.00068 0.00081

Cl7 moved by -0.00474 -0.01423 0.00001
Cl1 0.00372 -0.00699 0.00148
Cl2 -0.00354 0.00006 -0.00170
Cl3 0.00116 -0.00125 0.00005
Cl4 -0.00163 -0.00538 0.00576
Cl5 -0.00247 -0.00252 -0.00181
Cl6 0.00052 -0.00209 0.00094
Cl7 0.02273 0.09858 -0.01156
Cl8 -0.00145 -0.00083 -0.00302
Cl9 0.00104 -0.00632 -0.00054
Cl10 0.00052 0.00088 0.00029
Cl11 0.00111 0.00007 -0.00079
Cl12 -0.00050 -0.00038 0.00115
Cl13 -0.00128 -0.00007 -0.00011
Cl14 0.00048 -0.00078 -0.00099
Cl15 0.00075 -0.00071 -0.00010
Cl16 -0.00001 -0.00032 -0.00075
Cl17 -0.00035 0.00093 -0.00079
Cl18 0.00015 -0.00160 0.00086
Cl19 -0.00066 -0.00101 -0.00008
Cl20 -0.00081 -0.00027 -0.00022
Cl21 0.00039 0.00050 0.00102
Cl22 0.00009 0.00131 -0.00015
Cl23 -0.00342 -0.00465 0.00326
Cl24 -0.00043 -0.00020 0.00084
Cl25 -0.00125 0.00095 0.00009
Cl26 -0.00012 0.00118 -0.00250
Cl27 0.00051 -0.00093 -0.00076
Cl28 0.00055 0.00015 -0.00164
Cl29 0.00126 0.00206 0.00065
Cl30 -0.00003 -0.00134 0.00073
Cl31 -0.00022 -0.00096 -0.00036
Cl32 -0.00186 0.00160 -0.00040
Cl33 -0.00049 0.00040 0.00020
Cl34 -0.00008 0.00077 -0.00086
Cl35 0.00073 0.00021 -0.00007
Cl36 -0.00122 -0.00087 0.00110
Rb1 0.00071 0.00086 0.00057
Rb2 -0.00012 0.00088 0.00081
Rb3 0.00020 -0.00018 0.00025
Rb4 -0.00032 0.00028 -0.00058
Tl1 0.00181 -0.00177 -0.00029
Tl2 -0.00107 -0.00076 -0.00156
Tl3 -0.00011 0.00219 -0.00090
Tl4 -0.00033 -0.00036 0.00042
V1 -0.02142 -0.05409 -0.00472
V2 -0.00103 0.00061 -0.00075
V3 0.00490 -0.02129 0.01361
V4 0.00074 0.00045 -0.00082
V5 0.00058 0.00035 0.00088
V6 -0.00035 0.00013 -0.00125
V7 0.00127 0.00031 0.00087
V8 -0.00009 -0.00011 0.00030
V9 0.00045 -0.00081 0.00072
V10 0.00026 0.00067 0.00028
V11 0.00009 -0.00007 0.00099
V12 0.00011 0.00103 0.00099
K1 -0.00040 0.00138 -0.00106
K2 0.00035 0.00040 0.00108
K3 -0.00062 -0.00037 0.00098
K4 0.00068 -0.00008 0.00001

Cl7 moved by 0.00334 0.00540 0.01359
Cl1 -0.00261 0.00244 -0.00256
Cl2 0.00335 0.00055 -0.00035
Cl3 0.00095 -0.00048 -0.00012
Cl4 -0.00203 -0.00442 -0.00124
Cl5 0.00142 0.00372 -0.00091
Cl6 0.00012 -0.00062 0.00057
Cl7 -0.03037 -0.02010 -0.04730
Cl8 0.00140 0.00368 0.00479
Cl9 -0.00167 0.00455 0.00116
Cl10 0.00043 0.00093 -0.00042
Cl11 0.00085 0.00048 -0.00052
Cl12 -0.00008 -0.00052 0.00060
Cl13 -0.00086 0.00079 0.00079
Cl14 0.00027 -0.00054 -0.00026
Cl15 0.00032 -0.00089 0.00015
Cl16 0.00056 0.00011 -0.00025
Cl17 -0.00018 0.00112 -0.00034
Cl18 0.00034 -0.00105 0.00051
Cl19 0.00005 -0.00123 0.00098
Cl20 -0.00097 -0.00013 0.00080
Cl21 0.00111 -0.00017 0.00098
Cl22 -0.00010 0.00075 0.00008
Cl23 0.00100 -0.00006 -0.00125
Cl24 -0.00058 -0.00037 0.00094
Cl25 -0.00072 0.00058 0.00044
Cl26 0.00318 -0.00091 0.00633
Cl27 0.00067 -0.00079 -0.00044
Cl28 0.00085 0.00012 -0.00078
Cl29 0.00129 -0.00136 0.00072
Cl30 0.00004 -0.00123 0.00067
Cl31 0.00012 -0.00085 0.00033
Cl32 0.00274 -0.00087 0.00108
Cl33 -0.00047 0.00056 0.00047
Cl34 0.00002 0.00122 -0.00038
Cl35 0.00073 0.00014 0.00064
Cl36 -0.00084 -0.00021 0.00095
Rb1 -0.00128 -0.00158 -0.00040
Rb2 0.00041 -0.00049 0.00010
Rb3 0.00058 0.00024 -0.00038
Rb4 -0.00048 0.00045 -0.00084
Tl1 0.00005 0.00112 0.00166
Tl2 0.00234 -0.00115 0.00364
Tl3 -0.00068 -0.00013 -0.00048
Tl4 -0.00032 -0.00029 -0.00048
V1 0.01190 0.02486 0.01122
V2 0.00056 -0.00038 -0.00002
V3 0.00924 -0.00892 0.02102
V4 -0.00061 0.00009 -0.00028
V5 0.00020 -0.00002 -0.00036
V6 -0.00031 0.00072 -0.00002
V7 -0.00135 -0.00058 -0.00120
V8 0.00015 0.00002 -0.00014
V9 -0.00131 -0.00003 -0.00043
V10 -0.00007 0.00028 -0.00016
V11 -0.00018 -0.00017 -0.00009
V12 0.00004 -0.00041 -0.00023
K1 -0.00013 0.00079 -0.00029
K2 0.00027 0.00011 -0.00057
K3 0.00096 0.00036 0.00068
K4 -0.00014 0.00006 0.00121

Cl7 moved by -0.00334 -0.00540 -0.01359
Cl1 0.00176 -0.00146 0.00394
Cl2 -0.00224 -0.00133 -0.00001
Cl3 0.00112 -0.00062 0.00056
Cl4 0.00386 0.00533 -0.00067
Cl5 -0.00126 -0.00145 0.00052
Cl6 0.00039 -0.00122 0.00116
Cl7 0.03126 0.01962 0.04871
Cl8 -0.00274 -0.00432 -0.00325
Cl9 0.00054 -0.00352 0.00111
Cl10 0.00030 0.00082 0.00120
Cl11 0.00103 0.00010 -0.00056
Cl12 -0.00057 0.00088 0.00170
Cl13 -0.00131 -0.00019 -0.00025
Cl14 0.00048 -0.00114 -0.00136
Cl15 0.00132 0.00019 -0.00092
Cl16 -0.00002 -0.00078 -0.00060
Cl17 -0.00048 0.00108 -0.00121
Cl18 0.00028 -0.00084 0.00054
Cl19 -0.00054 -0.00164 -0.00041
Cl20 -0.00072 -0.00058 -0.00083
Cl21 -0.00194 0.00137 0.00037
Cl22 0.00035 0.00121 -0.00083
Cl23 0.00068 -0.00028 0.00134
Cl24 -0.00027 0.00007 -0.00005
Cl25 -0.00142 0.00071 -0.00062
Cl26 -0.00190 -0.00036 -0.00743
Cl27 0.00031 -0.00047 -0.00096
Cl28 0.00032 0.00007 -0.00251
Cl29 -0.00158 0.00365 -0.00221
Cl30 0.00004 -0.00049 -0.00022
Cl31 -0.00051 -0.00154 -0.00064
Cl32 -0.00462 0.00035 0.00056
Cl33 -0.00045 0.00033 -0.00026
Cl34 -0.00003 0.00041 -0.00097
Cl35 0.00086 0.00016 -0.00301
Cl36 -0.00101 -0.00047 0.00099
Rb1 0.00051 0.00133 -0.00050
Rb2 -0.00011 0.00040 0.00037
Rb3 -0.00006 -0.00058 0.00163
Rb4 -0.00017 -0.00044 0.00042
Tl1 0.00061 0.00021 -0.00193
Tl2 -0.00325 0.00055 -0.00498
Tl3 -0.00031 0.00090 -0.00119
Tl4 -0.00038 -0.00002 0.00110
V1 -0.01283 -0.02659 -0.01234
V2 -0.00081 -0.00009 -0.00151
V3 -0.00862 0.00821 -0.02099
V4 0.00020 -0.00047 -0.00160
V5 0.00070 0.00079 0.00135
V6 -0.00004 -0.00054 -0.00003
V7 0.00115 0.00100 -0.00016
V8 -0.00037 -0.00059 0.00185
V9 0.00220 0.00001 0.00193
V10 0.00027 0.00026 0.00147
V11 0.00036 0.00036 0.00198
V12 0.00003 0.00044 0.00032
K1 -0.00035 -0.00016 -0.00083
K2 0.00030 0.00106 0.00171
K3 -0.00055 0.00100 -0.00056
K4 0.00037 -0.00081 -0.00038

Cl8 moved by 0.01500 -0.00001 -0.00003
Cl1 0.00061 -0.00020 0.00487
Cl2 0.00647 -0.00262 -0.00740
Cl3 0.00095 -0.00060 0.00029
Cl4 -0.00073 0.00035 -0.00064
Cl5 -0.00057 0.00351 -0.00337
Cl6 0.00040 -0.00096 0.00076
Cl7 -0.00002 -0.00016 0.00295
Cl8 -0.07528 -0.01845 0.02182
Cl9 -0.00057 0.00061 0.00105
Cl10 0.00044 0.00070 0.00037
Cl11 0.00096 0.00029 -0.00051
Cl12 -0.00003 -0.00014 0.00117
Cl13 0.00002 0.00310 0.00244
Cl14 0.00490 -0.00268 -0.00453
Cl15 0.00056 -0.00017 -0.00013
Cl16 0.00414 0.00160 -0.00039
Cl17 0.00012 0.00123 -0.00060
Cl18 0.00020 -0.00088 0.00056
Cl19 0.00520 -0.00214 0.00328
Cl20 -0.00036 -0.00040 0.00020
Cl21 -0.00014 0.00066 0.00060
Cl22 0.00274 0.00533 -0.00259
Cl23 0.00085 0.00007 0.00014
Cl24 -0.00031 0.00006 0.00023
Cl25 -0.00107 0.00058 -0.00013
Cl26 0.00062 -0.00053 -0.00049
Cl27 0.00052 -0.00066 -0.00075
Cl28 0.00040 0.00004 -0.00161
Cl29 -0.00008 0.00120 -0.00053
Cl30 -0.00005 -0.00083 0.00018
Cl31 -0.00019 -0.00120 -0.00027
Cl32 -0.00044 -0.00020 0.00081
Cl33 -0.00043 0.00042 -0.00001
Cl34 -0.00001 0.00083 -0.00070
Cl35 0.00056 0.00008 -0.00114
Cl36 -0.00091 -0.00025 0.00077
Rb1 -0.00042 -0.00022 -0.00044
Rb2 0.00111 -0.00095 0.00035
Rb3 0.00029 -0.00041 0.00032
Rb4 -0.00039 0.00002 -0.00024
Tl1 -0.00306 0.00046 -0.00062
Tl2 0.00126 -0.00158 -0.00098
Tl3 -0.00061 -0.00051 -0.00069
Tl4 -0.00114 0.00008 0.00007
V1 0.00978 0.00050 -0.00783
V2 -0.00009 -0.00015 -0.00073
V3 0.00003 -0.00043 -0.00101
V4 -0.00041 -0.00016 -0.00103
V5 -0.00174 -0.00014 -0.00108
V6 -0.00042 -0.00071 -0.00045
V7 0.04401 0.01459 -0.00872
V8 0.00052 -0.00068 0.00130
V9 0.00038 -0.00005 0.00078
V10 0.00018 0.00030 0.00075
V11 0.00001 0.00082 0.00132
V12 -0.00001 -0.00001 0.00008
K1 -0.00008 0.00052 -0.00062
K2 0.00126 0.00083 0.00175
K3 0.00041 0.00068 0.00010
K4 -0.00018 -0.00049 0.00094

Cl8 moved by -0.01500 0.00001 0.00003
Cl1 -0.00143 0.00109 -0.00342
Cl2 -0.00545 0.00188 0.00716
Cl3 0.00111 -0.00050 0.00016
Cl4 0.00254 0.00052 -0.00122
Cl5 0.00079 -0.00119 0.00293
Cl6 0.00012 -0.00089 0.00097
Cl7 0.00059 -0.00207 -0.00099
Cl8 0.07731 0.01947 -0.02054
Cl9 -0.00053 0.00037 0.00123
Cl10 0.00029 0.00105 0.00040
Cl11 0.00091 0.00029 -0.00057
Cl12 -0.00061 0.00049 0.00111
Cl13 -0.00216 -0.00250 -0.00191
Cl14 -0.00405 0.00095 0.00278
Cl15 0.00106 -0.00054 -0.00063
Cl16 -0.00365 -0.00232 -0.00046
Cl17 -0.00077 0.00097 -0.00095
Cl18 0.00043 -0.00101 0.00049
Cl19 -0.00578 -0.00073 -0.00276
Cl20 -0.00131 -0.00032 -0.00023
Cl21 -0.00067 0.00054 0.00075
Cl22 -0.00246 -0.00328 0.00179
Cl23 0.00087 -0.00037 -0.00006
Cl24 -0.00054 -0.00036 0.00066
Cl25 -0.00106 0.00072 -0.00005
Cl26 0.00058 -0.00070 -0.00082
Cl27 0.00047 -0.00060 -0.00065
Cl28 0.00076 0.00014 -0.00169
Cl29 -0.00023 0.00112 -0.00095
Cl30 0.00012 -0.00089 0.00027
Cl31 -0.00019 -0.00119 -0.00005
Cl32 -0.00146 -0.00029 0.00085
Cl33 -0.00048 0.00047 0.00023
Cl34 0.00001 0.00080 -0.00065
Cl35 0.00102 0.00022 -0.00120
Cl36 -0.00095 -0.00043 0.00117
Rb1 -0.00034 -0.00002 -0.00046
Rb2 -0.00078 0.00080 0.00013
Rb3 0.00023 0.00007 0.00092
Rb4 -0.00026 0.00000 -0.00018
Tl1 0.00365 0.00085 0.00038
Tl2 -0.00202 0.00089 -0.00018
Tl3 -0.00038 0.00128 -0.00098
Tl4 0.00043 -0.00038 0.00055
V1 -0.01007 -0.00111 0.00651
V2 -0.00016 -0.00032 -0.00080
V3 0.00016 0.00042 0.00035
V4 -0.00001 -0.00022 -0.00085
V5 0.00262 0.00091 0.00208
V6 0.00007 0.00089 0.00041
V7 -0.04763 -0.01568 0.00803
V8 -0.00072 0.00011 0.00041
V9 0.00052 0.00003 0.00072
V10 0.00002 0.00024 0.00055
V11 0.00018 -0.00063 0.00057
V12 0.00008 0.00003 0.00001
K1 -0.00040 0.00012 -0.00050
K2 -0.00066 0.00035 -0.00060
K3 0.00005 0.00065 -0.00004
K4 0.00041 -0.00025 -0.00011

Cl8 moved by 0.00474 0.01423 -0.00001
Cl1 -0.00066 -0.00047 0.00024
Cl2 -0.00090 -0.00275 0.00004
Cl3 0.00080 -0.00003 0.00025
Cl4 0.00029 -0.00108 -0.00088
Cl5 0.00408 0.00614 -0.00745
Cl6 0.00039 -0.00059 0.00074
Cl7 0.00082 -0.00042 0.00553
Cl8 -0.04197 -0.04246 0.01389
Cl9 -0.00052 0.00095 0.00125
Cl10 -0.00013 0.00124 0.00092
Cl11 0.00096 0.00038 -0.00049
Cl12 -0.00077 0.00200 0.00137
Cl13 0.00303 0.00401 0.00273
Cl14 0.00056 -0.00176 -0.00080
Cl15 0.00121 0.00058 -0.00075
Cl16 0.00335 -0.00051 -0.00046
Cl17 -0.00004 0.00144 -0.00048
Cl18 0.00038 -0.00007 0.00055
Cl19 0.00049 -0.00323 0.00160
Cl20 -0.00064 -0.00048 0.00044
Cl21 -0.00105 0.00090 0.00051
Cl22 0.00429 0.00609 -0.00336
Cl23 0.00095 0.00021 0.00018
Cl24 -0.00021 0.00014 0.00007
Cl25 -0.00104 0.00070 0.00003
Cl26 0.00067 -0.00067 -0.00033
Cl27 0.00047 -0.00063 -0.00084
Cl28 0.00047 0.00015 -0.00131
Cl29 -0.00009 0.00111 -0.00067
Cl30 -0.00003 -0.00072 0.00002
Cl31 -0.00014 -0.00128 0.00002
Cl32 -0.00085 -0.00035 0.00113
Cl33 -0.00042 0.00032 -0.00014
Cl34 0.00000 0.00075 -0.00072
Cl35 0.00062 0.00017 -0.00189
Cl36 -0.00081 -0.00008 0.00046
Rb1 -0.00043 -0.00032 -0.00061
Rb2 -0.00104 0.00337 -0.00015
Rb3 0.00024 -0.00071 0.00027
Rb4 -0.00027 -0.00042 -0.00007
Tl1 -0.00151 0.00143 -0.00051
Tl2 0.00063 -0.00039 -0.00022
Tl3 -0.00115 -0.00154 -0.00079
Tl4 -0.00077 0.00042 0.00033
V1 0.00358 0.00843 -0.00499
V2 0.00004 -0.00089 -0.00110
V3 -0.00017 0.00087 -0.00082
V4 0.00015 -0.00104 -0.00101
V5 -0.00107 0.00090 -0.00067
V6 -0.00047 -0.00118 -0.00039
V7 0.02743 0.01923 -0.00623
V8 0.00016 -0.00069 0.00175
V9 0.00036 0.00002 0.00031
V10 0.00014 0.00033 0.00133
V11 0.00005 0.00027 0.00064
V12 -0.00006 -0.00028 0.00009
K1 -0.00012 0.00028 -0.00026
K2 0.00072 0.00148 0.00115
K3 0.00037 0.00072 -0.00037
K4 -0.00016 -0.00010 0.00091

Cl8 moved by -0.00474 -0.01423 0.00001
Cl1 -0.00019 0.00137 0.00110
Cl2 0.00210 0.00195 -0.00048
Cl3 0.00126 -0.00106 0.00020
Cl4 0.00153 0.00195 -0.00099
Cl5 -0.00401 -0.00395 0.00721
Cl6 0.00013 -0.00124 0.00099
Cl7 -0.00021 -0.00180 -0.00348
Cl8 0.04220 0.04234 -0.01239
Cl9 -0.00058 0.00004 0.00104
Cl10 0.00085 0.00052 -0.00014
Cl11 0.00092 0.00021 -0.00059
Cl12 0.00011 -0.00162 0.00092
Cl13 -0.00529 -0.00347 -0.00224
Cl14 0.00016 0.00008 -0.00080
Cl15 0.00043 -0.00129 -0.00003
Cl16 -0.00284 -0.00016 -0.00039
Cl17 -0.00062 0.00077 -0.00108
Cl18 0.00025 -0.00182 0.00050
Cl19 -0.00093 0.00036 -0.00103
Cl20 -0.00104 -0.00023 -0.00047
Cl21 0.00023 0.00030 0.00084
Cl22 -0.00389 -0.00397 0.00249
Cl23 0.00076 -0.00051 -0.00009
Cl24 -0.00064 -0.00043 0.00081
Cl25 -0.00109 0.00060 -0.00022
Cl26 0.00054 -0.00057 -0.00097
Cl27 0.00052 -0.00063 -0.00056
Cl28 0.00070 0.00004 -0.00199
Cl29 -0.00022 0.00120 -0.00082
Cl30 0.00010 -0.00100 0.00043
Cl31 -0.00025 -0.00111 -0.00033
Cl32 -0.00104 -0.00015 0.00051
Cl33 -0.00049 0.00057 0.00035
Cl34 0.00000 0.00087 -0.00063
Cl35 0.00096 0.00014 -0.00047
Cl36 -0.00104 -0.00060 0.00149
Rb1 -0.00033 0.00007 -0.00030
Rb2 0.00148 -0.00366 0.00064
Rb3 0.00028 0.00037 0.00098
Rb4 -0.00038 0.00043 -0.00034
Tl1 0.00211 -0.00008 0.00026
Tl2 -0.00143 -0.00020 -0.00092
Tl3 0.00017 0.00230 -0.00087
Tl4 0.00007 -0.00072 0.00029
V1 -0.00393 -0.00896 0.00368
V2 -0.00029 0.00041 -0.00044
V3 0.00035 -0.00086 0.00017
V4 -0.00055 0.00065 -0.00087
V5 0.00197 -0.00015 0.00167
V6 0.00012 0.00135 0.00034
V7 -0.02930 -0.01927 0.00517
V8 -0.00036 0.00011 -0.00003
V9 0.00054 -0.00004 0.00118
V10 0.00007 0.00021 -0.00003
V11 0.00013 -0.00009 0.00124
V12 0.00014 0.00031 0.00000
K1 -0.00036 0.00035 -0.00086
K2 -0.00014 -0.00029 -0.00001
K3 0.00009 0.00061 0.00042
K4 0.00039 -0.00064 -0.00008

Cl8 moved by 0.00334 0.00540 0.01359
Cl1 0.00277 -0.00099 0.00351
Cl2 -0.00634 -0.00027 0.00144
Cl3 0.00103 -0.00056 0.00009
Cl4 0.00077 -0.00004 0.00310
Cl5 -0.00270 -0.00205 -0.00130
Cl6 0.00040 -0.00117 0.00087
Cl7 0.00183 0.00251 0.00536
Cl8 -0.00515 -0.01201 -0.06961
Cl9 -0.00057 0.00089 0.00126
Cl10 0.00022 0.00122 0.00037
Cl11 0.00092 0.00028 -0.00010
Cl12 -0.00052 0.00079 0.00103
Cl13 0.00335 0.00432 0.00113
Cl14 -0.00306 0.00014 0.00112
Cl15 0.00101 -0.00017 -0.00077
Cl16 0.00195 -0.00021 -0.00255
Cl17 -0.00005 0.00164 -0.00063
Cl18 0.00027 -0.00059 0.00024
Cl19 0.00400 -0.00202 0.00091
Cl20 -0.00087 -0.00016 0.00078
Cl21 -0.00077 0.00068 0.00022
Cl22 -0.00022 0.00062 -0.00149
Cl23 0.00099 0.00010 -0.00031
Cl24 -0.00042 -0.00030 0.00044
Cl25 -0.00115 0.00104 0.00059
Cl26 0.00084 -0.00017 0.00028
Cl27 0.00051 -0.00083 -0.00038
Cl28 0.00053 0.00052 -0.00092
Cl29 0.00025 0.00116 0.00001
Cl30 -0.00004 -0.00120 0.00060
Cl31 -0.00013 -0.00097 0.00048
Cl32 -0.00067 0.00002 0.00136
Cl33 -0.00042 0.00007 0.00040
Cl34 0.00020 0.00050 -0.00002
Cl35 0.00077 -0.00061 -0.00096
Cl36 -0.00100 -0.00051 0.00130
Rb1 -0.00052 -0.00044 -0.00083
Rb2 0.00009 0.00040 0.00167
Rb3 0.00022 -0.00068 -0.00023
Rb4 -0.00035 -0.00011 -0.00028
Tl1 -0.00055 0.00058 0.00171
Tl2 -0.00017 0.00037 0.00184
Tl3 -0.00051 -0.00003 0.00009
Tl4 -0.00051 0.00062 -0.00054
V1 -0.00372 0.00037 0.04234
V2 -0.00005 -0.00039 -0.00090
V3 -0.00142 -0.00043 -0.00220
V4 -0.00006 -0.00048 -0.00041
V5 -0.00023 -0.00015 0.00060
V6 -0.00012 0.00016 0.00036
V7 0.00759 0.00594 0.00823
V8 0.00014 0.00032 0.00076
V9 0.00006 -0.00048 -0.00049
V10 0.00004 0.00066 0.00002
V11 0.00001 -0.00075 -0.00021
V12 0.00000 0.00014 -0.00062
K1 -0.00026 0.00103 -0.00107
K2 0.00098 0.00141 0.00306
K3 0.00059 0.00006 -0.00079
K4 0.00040 0.00009 0.00005

Cl8 moved by -0.00334 -0.00540 -0.01359
Cl1 -0.00357 0.00187 -0.00212
Cl2 0.00743 -0.00051 -0.00186
Cl3 0.00104 -0.00055 0.00036
Cl4 0.00103 0.00088 -0.00489
Cl5 0.00290 0.00438 0.00081
Cl6 0.00011 -0.00067 0.00086
Cl7 -0.00121 -0.00466 -0.00328
Cl8 0.00436 0.01173 0.06844
Cl9 -0.00053 0.00010 0.00102
Cl10 0.00051 0.00054 0.00040
Cl11 0.00095 0.00030 -0.00099
Cl12 -0.00013 -0.00044 0.00126
Cl13 -0.00562 -0.00381 -0.00060
Cl14 0.00386 -0.00183 -0.00275
Cl15 0.00062 -0.00054 0.00001
Cl16 -0.00139 -0.00046 0.00171
Cl17 -0.00060 0.00056 -0.00092
Cl18 0.00035 -0.00131 0.00081
Cl19 -0.00453 -0.00084 -0.00033
Cl20 -0.00081 -0.00055 -0.00081
Cl21 -0.00004 0.00052 0.00113
Cl22 0.00044 0.00132 0.00075
Cl23 0.00073 -0.00041 0.00039
Cl24 -0.00042 0.00000 0.00046
Cl25 -0.00099 0.00026 -0.00077
Cl26 0.00037 -0.00107 -0.00158
Cl27 0.00047 -0.00042 -0.00102
Cl28 0.00064 -0.00034 -0.00237
Cl29 -0.00055 0.00115 -0.00149
Cl30 0.00011 -0.00052 -0.00014
Cl31 -0.00026 -0.00143 -0.00080
Cl32 -0.00122 -0.00052 0.00029
Cl33 -0.00049 0.00083 -0.00019
Cl34 -0.00021 0.00114 -0.00134
Cl35 0.00081 0.00092 -0.00139
Cl36 -0.00086 -0.00017 0.00064
Rb1 -0.00024 0.00019 -0.00007
Rb2 0.00022 -0.00048 -0.00121
Rb3 0.00030 0.00035 0.00148
Rb4 -0.00030 0.00012 -0.00014
Tl1 0.00117 0.00075 -0.00195
Tl2 -0.00062 -0.00105 -0.00300
Tl3 -0.00048 0.00079 -0.00176
Tl4 -0.00019 -0.00092 0.00116
V1 0.00291 -0.00123 -0.04028
V2 -0.00019 -0.00008 -0.00062
V3 0.00157 0.00043 0.00154
V4 -0.00036 0.00010 -0.00146
V5 0.00113 0.00091 0.00038
V6 -0.00023 0.00002 -0.00040
V7 -0.00774 -0.00548 -0.00960
V8 -0.00035 -0.00090 0.00094
V9 0.00084 0.00046 0.00199
V10 0.00016 -0.00012 0.00128
V11 0.00016 0.00094 0.00209
V12 0.00007 -0.00012 0.00071
K1 -0.00022 -0.00039 -0.00006
K2 -0.00046 -0.00027 -0.00231
K3 -0.00013 0.00127 0.00085
K4 -0.00016 -0.00083 0.00079

Cl9 moved by 0.01500 -0.00001 -0.00003
Cl1 -0.00024 0.00010 0.00067
Cl2 0.00047 -0.00018 -0.00012
Cl3 0.00505 -0.00186 0.00158
Cl4 0.00085 0.00042 -0.00090
Cl5 0.00026 0.00126 -0.00012
Cl6 -0.00069 -0.00553 -0.00006
Cl7 -0.00026 -0.00265 0.00050
Cl8 -0.00066 -0.00021 0.00079
Cl9 -0.08097 0.02960 0.00175
Cl10 0.00613 0.00324 0.00221
Cl11 0.00659 -0.00380 -0.00830
Cl12 0.00047 -0.00020 0.00463
Cl13 -0.00099 0.00075 -0.00005
Cl14 0.00039 -0.00083 -0.00079
Cl15 0.00061 -0.00055 -0.00051
Cl16 0.00003 -0.00007 -0.00034
Cl17 -0.00043 0.00097 -0.00067
Cl18 0.00096 -0.00096 0.00073
Cl19 -0.00035 -0.00131 0.00019
Cl20 -0.00094 -0.00034 -0.00009
Cl21 0.00011 0.00078 0.00082
Cl22 0.00010 0.00089 -0.00044
Cl23 0.00565 -0.00148 -0.00441
Cl24 -0.00040 -0.00017 0.00036
Cl25 -0.00098 0.00066 -0.00014
Cl26 0.00076 -0.00111 -0.00044
Cl27 -0.00117 -0.00040 -0.00060
Cl28 0.00066 0.00006 -0.00160
Cl29 -0.00011 0.00096 -0.00079
Cl30 0.00010 -0.00075 0.00039
Cl31 0.00024 -0.00131 0.00014
Cl32 -0.00067 -0.00037 0.00071
Cl33 0.00007 0.00033 -0.00001
Cl34 -0.00043 0.00164 0.00139
Cl35 0.00081 0.00020 -0.00095
Cl36 0.00013 0.00304 0.00349
Rb1 0.00529 -0.00099 0.00216
Rb2 -0.00001 0.00041 -0.00009
Rb3 0.00029 -0.00011 0.00060
Rb4 -0.00034 -0.00002 -0.00044
Tl1 -0.00003 0.00085 -0.00010
Tl2 0.00046 -0.00090 -0.00085
Tl3 0.00041 -0.00044 -0.00017
Tl4 -0.00001 -0.00022 0.00108
V1 0.00003 -0.00004 -0.00049
V2 0.04251 -0.01616 0.00271
V3 -0.00011 0.00059 -0.00027
V4 -0.00255 -0.00091 -0.00266
V5 0.00062 0.00031 0.00056
V6 -0.00027 -0.00009 0.00078
V7 -0.00004 -0.00008 -0.00082
V8 -0.00018 -0.00017 0.00089
V9 0.00012 0.00019 0.00068
V10 0.00010 0.00002 -0.00018
V11 -0.00001 0.00014 0.00087
V12 0.01119 -0.00529 -0.00396
K1 -0.00095 0.00094 -0.00024
K2 0.00015 0.00058 0.00041
K3 0.00183 0.00074 -0.00008
K4 0.00046 -0.00031 0.00058

Cl9 moved by -0.01500 0.00001 0.00003
Cl1 -0.00058 0.00080 0.00071
Cl2 0.00065 -0.00058 -0.00027
Cl3 -0.00304 0.00079 -0.00116
Cl4 0.00097 0.00044 -0.00094
Cl5 -0.00011 0.00102 -0.00029
Cl6 0.00127 0.00363 0.00180
Cl7 0.00084 0.00043 0.00146
Cl8 -0.00062 -0.00029 0.00086
Cl9 0.08272 -0.02984 0.00108
Cl10 -0.00551 -0.00152 -0.00148
Cl11 -0.00481 0.00446 0.00735
Cl12 -0.00109 0.00055 -0.00235
Cl13 -0.00118 -0.00015 0.00058
Cl14 0.00036 -0.00086 -0.00084
Cl15 0.00102 -0.00017 -0.00026
Cl16 0.00051 -0.00061 -0.00051
Cl17 -0.00023 0.00123 -0.00089
Cl18 -0.00033 -0.00093 0.00031
Cl19 -0.00014 -0.00156 0.00037
Cl20 -0.00074 -0.00038 0.00005
Cl21 -0.00092 0.00041 0.00052
Cl22 0.00014 0.00107 -0.00031
Cl23 -0.00383 0.00111 0.00435
Cl24 -0.00045 -0.00013 0.00052
Cl25 -0.00115 0.00063 -0.00005
Cl26 0.00045 -0.00013 -0.00086
Cl27 0.00215 -0.00087 -0.00082
Cl28 0.00050 0.00013 -0.00170
Cl29 -0.00019 0.00135 -0.00069
Cl30 -0.00004 -0.00097 0.00006
Cl31 -0.00062 -0.00110 -0.00044
Cl32 -0.00123 -0.00013 0.00094
Cl33 -0.00099 0.00055 0.00023
Cl34 0.00040 -0.00001 -0.00276
Cl35 0.00077 0.00011 -0.00140
Cl36 -0.00198 -0.00366 -0.00149
Rb1 -0.00556 0.00065 -0.00288
Rb2 0.00031 -0.00050 0.00056
Rb3 0.00023 -0.00023 0.00065
Rb4 -0.00030 0.00004 0.00003
Tl1 0.00065 0.00048 -0.00013
Tl2 -0.00123 0.00016 -0.00031
Tl3 -0.00137 0.00120 -0.00150
Tl4 -0.00069 -0.00009 -0.00045
V1 -0.00044 -0.00058 -0.00061
V2 -0.04616 0.01725 -0.00485
V3 0.00028 -0.00059 -0.00039
V4 0.00212 0.00053 0.00080
V5 0.00027 0.00046 0.00043
V6 -0.00008 0.00027 -0.00080
V7 -0.00016 0.00050 -0.00052
V8 -0.00003 -0.00041 0.00082
V9 0.00078 -0.00020 0.00081
V10 0.00013 0.00053 0.00147
V11 0.00019 0.00005 0.00101
V12 -0.01100 0.00514 0.00390
K1 0.00046 -0.00030 -0.00089
K2 0.00043 0.00059 0.00073
K3 -0.00139 0.00054 0.00017
K4 -0.00023 -0.00042 0.00025

Cl9 moved by 0.00474 0.01423 -0.00001
Cl1 -0.00082 0.00138 0.00067
Cl2 0.00066 0.00006 -0.00003
Cl3 0.00099 -0.00248 0.00004
Cl4 0.00105 0.00100 -0.00103
Cl5 0.00053 0.00199 -0.00013
Cl6 -0.00524 0.00727 0.00117
Cl7 -0.00090 0.00557 0.00239
Cl8 -0.00053 0.00018 0.00104
Cl9 0.00181 -0.05464 -0.02434
Cl10 0.00569 0.00040 0.00205
Cl11 0.00091 -0.00269 -0.00189
Cl12 -0.00067 -0.00071 0.00134
Cl13 -0.00091 0.00104 -0.00030
Cl14 0.00030 -0.00087 -0.00086
Cl15 0.00077 -0.00090 -0.00048
Cl16 0.00013 0.00035 -0.00064
Cl17 -0.00043 0.00116 -0.00092
Cl18 0.00082 -0.00143 0.00052
Cl19 -0.00026 -0.00127 0.00038
Cl20 -0.00088 -0.00044 -0.00044
Cl21 -0.00018 0.00050 0.00108
Cl22 0.00010 0.00092 -0.00002
Cl23 0.00032 -0.00089 0.00060
Cl24 -0.00048 -0.00015 0.00069
Cl25 -0.00101 0.00092 -0.00031
Cl26 0.00009 -0.00028 -0.00107
Cl27 0.00018 0.00034 0.00215
Cl28 0.00059 0.00014 -0.00186
Cl29 -0.00026 0.00168 -0.00089
Cl30 0.00024 -0.00059 0.00054
Cl31 -0.00013 -0.00127 -0.00041
Cl32 -0.00099 0.00001 0.00068
Cl33 -0.00014 0.00031 0.00032
Cl34 0.00042 -0.00085 0.00022
Cl35 0.00085 0.00009 -0.00037
Cl36 0.00187 0.00285 0.00365
Rb1 0.00093 0.00038 0.00047
Rb2 0.00021 -0.00008 0.00036
Rb3 0.00022 -0.00033 0.00087
Rb4 -0.00033 -0.00018 -0.00048
Tl1 0.00058 0.00015 -0.00055
Tl2 -0.00069 -0.00096 -0.00266
Tl3 -0.00027 0.00242 -0.00132
Tl4 -0.00011 0.00018 0.00001
V1 -0.00086 -0.00176 -0.00071
V2 -0.00281 0.01096 -0.00097
V3 0.00052 -0.00106 0.00033
V4 -0.00037 0.00108 -0.00179
V5 0.00064 0.00017 0.00094
V6 -0.00038 0.00042 -0.00061
V7 -0.00032 -0.00059 -0.00084
V8 -0.00024 -0.00013 0.00051
V9 0.00071 -0.00032 0.00108
V10 -0.00055 0.00056 -0.00100
V11 0.00011 -0.00001 0.00127
V12 -0.00140 0.03023 0.02065
K1 -0.00023 0.00010 -0.00069
K2 0.00017 0.00067 0.00050
K3 0.00025 0.00077 0.00070
K4 -0.00009 -0.00146 0.00042

Cl9 moved by -0.00474 -0.01423 0.00001
Cl1 0.00001 -0.00048 0.00071
Cl2 0.00045 -0.00083 -0.00036
Cl3 0.00109 0.00137 0.00041
Cl4 0.00077 -0.00014 -0.00081
Cl5 -0.00037 0.00028 -0.00027
Cl6 0.00561 -0.00892 0.00060
Cl7 0.00156 -0.00801 -0.00049
Cl8 -0.00075 -0.00068 0.00061
Cl9 -0.00271 0.05474 0.02532
Cl10 -0.00507 0.00137 -0.00131
Cl11 0.00104 0.00324 0.00074
Cl12 0.00004 0.00106 0.00098
Cl13 -0.00126 -0.00043 0.00082
Cl14 0.00045 -0.00082 -0.00077
Cl15 0.00086 0.00017 -0.00029
Cl16 0.00041 -0.00103 -0.00021
Cl17 -0.00023 0.00104 -0.00063
Cl18 -0.00019 -0.00046 0.00053
Cl19 -0.00022 -0.00159 0.00018
Cl20 -0.00080 -0.00027 0.00041
Cl21 -0.00063 0.00070 0.00027
Cl22 0.00015 0.00105 -0.00073
Cl23 0.00136 0.00061 -0.00050
Cl24 -0.00037 -0.00015 0.00020
Cl25 -0.00113 0.00038 0.00013
Cl26 0.00113 -0.00096 -0.00023
Cl27 0.00079 -0.00160 -0.00352
Cl28 0.00058 0.00005 -0.00144
Cl29 -0.00004 0.00064 -0.00059
Cl30 -0.00017 -0.00114 -0.00008
Cl31 -0.00026 -0.00112 0.00009
Cl32 -0.00090 -0.00051 0.00097
Cl33 -0.00077 0.00057 -0.00011
Cl34 -0.00044 0.00247 -0.00162
Cl35 0.00074 0.00021 -0.00199
Cl36 -0.00369 -0.00346 -0.00164
Rb1 -0.00171 -0.00066 -0.00138
Rb2 0.00009 0.00000 0.00011
Rb3 0.00030 -0.00001 0.00038
Rb4 -0.00032 0.00019 0.00006
Tl1 0.00004 0.00118 0.00033
Tl2 -0.00007 0.00022 0.00153
Tl3 -0.00067 -0.00156 -0.00047
Tl4 -0.00059 -0.00049 0.00062
V1 0.00046 0.00116 -0.00038
V2 0.00277 -0.01160 -0.00054
V3 -0.00035 0.00106 -0.00100
V4 -0.00006 -0.00148 -0.00009
V5 0.00026 0.00060 0.00006
V6 0.00003 -0.00024 0.00057
V7 0.00012 0.00102 -0.00050
V8 0.00002 -0.00044 0.00120
V9 0.00019 0.00030 0.00041
V10 0.00075 0.00000 0.00230
V11 0.00007 0.00019 0.00061
V12 0.00122 -0.02911 -0.01925
K1 -0.00025 0.00055 -0.00044
K2 0.00040 0.00050 0.00065
K3 0.00015 0.00046 -0.00057
K4 0.00032 0.00073 0.00041

Cl9 moved by 0.00334 0.00540 0.01359
Cl1 -0.00063 0.00083 0.00038
Cl2 0.00064 -0.00012 -0.00028
Cl3 0.00264 -0.00200 -0.00130
Cl4 0.00101 0.00066 -0.00135
Cl5 -0.00011 0.00069 -0.00061
Cl6 -0.00210 0.00054 -0.00204
Cl7 -0.00060 0.00305 0.00091
Cl8 -0.00068 0.00004 0.00100
Cl9 -0.00776 -0.04227 -0.05731
Cl10 0.00438 0.00160 0.00049
Cl11 -0.00566 0.00164 0.00082
Cl12 0.00314 -0.00148 0.00392
Cl13 -0.00112 -0.00022 0.00086
Cl14 0.00039 -0.00101 -0.00047
Cl15 0.00081 -0.00003 0.00032
Cl16 0.00045 -0.00066 -0.00033
Cl17 -0.00029 0.00085 -0.00034
Cl18 0.00033 -0.00094 0.00105
Cl19 -0.00011 -0.00161 0.00082
Cl20 -0.00099 -0.00064 0.00039
Cl21 -0.00025 0.00085 0.00131
Cl22 0.00008 0.00115 0.00031
Cl23 -0.00240 0.00056 0.00211
Cl24 -0.00051 0.00006 0.00112
Cl25 -0.00105 0.00073 -0.00004
Cl26 0.00073 -0.00106 -0.00086
Cl27 0.00031 0.00251 0.00214
Cl28 0.00054 0.00000 -0.00141
Cl29 -0.00028 0.00145 -0.00097
Cl30 0.00045 -0.00032 0.00075
Cl31 -0.00011 -0.00159 0.00002
Cl32 -0.00089 -0.00018 0.00037
Cl33 -0.00015 0.00068 0.00079
Cl34 0.00175 0.00148 0.00548
Cl35 0.00097 0.00041 0.00030
Cl36 0.00235 0.00277 0.00200
Rb1 0.00269 0.00003 0.00197
Rb2 0.00016 0.00039 0.00018
Rb3 0.00024 -0.00020 0.00024
Rb4 -0.00033 -0.00037 -0.00117
Tl1 0.00040 0.00018 -0.00027
Tl2 -0.00063 -0.00194 -0.00266
Tl3 0.00023 0.00194 -0.00029
Tl4 0.00023 0.00007 -0.00119
V1 -0.00042 -0.00079 -0.00031
V2 0.00757 0.00098 0.00837
V3 0.00033 -0.00018 0.00087
V4 -0.00085 0.00011 -0.00115
V5 0.00024 0.00070 -0.00009
V6 -0.00041 -0.00020 -0.00122
V7 -0.00019 0.00037 -0.00093
V8 -0.00036 -0.00074 -0.00037
V9 0.00034 0.00012 0.00090
V10 -0.00136 -0.00081 -0.00116
V11 0.00009 0.00037 0.00042
V12 -0.00311 0.03106 0.03542
K1 -0.00033 -0.00017 -0.00012
K2 0.00003 0.00098 -0.00027
K3 0.00027 0.00077 0.00157
K4 0.00008 -0.00118 0.00098

Cl9 moved by -0.00334 -0.00540 -0.01359
Cl1 -0.00019 0.00006 0.00099
Cl2 0.00047 -0.00065 -0.00010
Cl3 -0.00056 0.00090 0.00177
Cl4 0.00081 0.00021 -0.00049
Cl5 0.00027 0.00159 0.00021
Cl6 0.00264 -0.00248 0.00374
Cl7 0.00122 -0.00533 0.00107
Cl8 -0.00060 -0.00054 0.00066
Cl9 0.00691 0.04081 0.05719
Cl10 -0.00371 0.00017 0.00030
Cl11 0.00752 -0.00108 -0.00193
Cl12 -0.00389 0.00189 -0.00169
Cl13 -0.00105 0.00082 -0.00033
Cl14 0.00036 -0.00068 -0.00115
Cl15 0.00083 -0.00069 -0.00109
Cl16 0.00010 -0.00002 -0.00052
Cl17 -0.00037 0.00136 -0.00121
Cl18 0.00029 -0.00095 0.00000
Cl19 -0.00037 -0.00126 -0.00026
Cl20 -0.00069 -0.00008 -0.00042
Cl21 -0.00056 0.00035 0.00004
Cl22 0.00017 0.00081 -0.00106
Cl23 0.00418 -0.00087 -0.00203
Cl24 -0.00033 -0.00036 -0.00023
Cl25 -0.00108 0.00057 -0.00015
Cl26 0.00048 -0.00017 -0.00044
Cl27 0.00066 -0.00372 -0.00350
Cl28 0.00062 0.00018 -0.00189
Cl29 -0.00003 0.00087 -0.00051
Cl30 -0.00037 -0.00140 -0.00029
Cl31 -0.00027 -0.00081 -0.00033
Cl32 -0.00100 -0.00031 0.00128
Cl33 -0.00076 0.00021 -0.00058
Cl34 -0.00173 0.00018 -0.00670
Cl35 0.00061 -0.00011 -0.00266
Cl36 -0.00418 -0.00342 -0.00005
Rb1 -0.00334 -0.00032 -0.00287
Rb2 0.00014 -0.00048 0.00029
Rb3 0.00028 -0.00014 0.00101
Rb4 -0.00032 0.00038 0.00075
Tl1 0.00022 0.00115 0.00004
Tl2 -0.00014 0.00122 0.00152
Tl3 -0.00121 -0.00117 -0.00139
Tl4 -0.00093 -0.00037 0.00182
V1 0.00001 0.00018 -0.00079
V2 -0.00775 -0.00147 -0.00988
V3 -0.00016 0.00017 -0.00153
V4 0.00044 -0.00050 -0.00074
V5 0.00066 0.00007 0.00109
V6 0.00006 0.00038 0.00118
V7 -0.00001 0.00006 -0.00042
V8 0.00015 0.00016 0.00208
V9 0.00056 -0.00015 0.00059
V10 0.00154 0.00136 0.00246
V11 0.00009 -0.00019 0.00146
V12 0.00276 -0.02853 -0.03303
K1 -0.00015 0.00081 -0.00100
K2 0.00054 0.00019 0.00142
K3 0.00019 0.00054 -0.00151
K4 0.00016 0.00045 -0.00014

Cl10 moved by 0.01500 -0.00001 -0.00003
Cl1 -0.00031 0.00046 0.00063
Cl2 -0.00002 -0.00131 -0.00063
Cl3 0.00033 -0.00712 -0.00012
Cl4 0.00106 0.00030 -0.00092
Cl5 0.00019 0.00090 -0.00015
Cl6 0.00014 0.00138 0.00133
Cl7 0.00085 -0.00146 0.00105
Cl8 -0.00056 -0.00080 0.00086
Cl9 0.00535 0.00429 0.00272
Cl10 -0.04451 -0.00723 -0.01788
Cl11 0.00046 0.00108 0.00108
Cl12 -0.00116 0.00388 -0.00274
Cl13 -0.00099 0.00020 0.00024
Cl14 0.00034 -0.00087 -0.00079
Cl15 0.00149 -0.00009 -0.00041
Cl16 0.00022 -0.00026 -0.00046
Cl17 -0.00036 0.00117 -0.00089
Cl18 0.00044 -0.00228 0.00266
Cl19 -0.00030 -0.00138 0.00038
Cl20 -0.00088 -0.00038 0.00023
Cl21 -0.00077 0.00149 0.00258
Cl22 0.00092 0.00114 -0.00039
Cl23 0.00583 -0.00115 0.00330
Cl24 -0.00029 0.00000 0.00079
Cl25 -0.00126 0.00062 -0.00005
Cl26 0.00099 -0.00063 -0.00067
Cl27 0.00052 -0.00043 -0.00046
Cl28 0.00050 -0.00001 -0.00156
Cl29 -0.00003 0.00133 -0.00082
Cl30 0.00011 -0.00079 0.00027
Cl31 -0.00047 -0.00115 -0.00031
Cl32 0.00095 0.00251 -0.00082
Cl33 -0.00044 0.00044 0.00013
Cl34 0.00033 0.00067 -0.00058
Cl35 0.00075 0.00021 -0.00191
Cl36 -0.00044 -0.00026 0.00097
Rb1 0.00125 -0.00066 -0.00094
Rb2 0.00048 0.00023 0.00014
Rb3 0.00011 -0.00011 0.00052
Rb4 -0.00003 0.00000 -0.00042
Tl1 -0.00018 -0.00059 -0.00054
Tl2 0.00020 -0.00024 0.00016
Tl3 -0.00156 0.00058 -0.00028
Tl4 -0.00033 -0.00025 -0.00012
V1 -0.00015 0.00017 -0.00059
V2 0.01605 0.01600 0.00158
V3 -0.00072 0.00010 -0.00052
V4 0.01373 -0.00929 0.00951
V5 0.00040 0.00038 0.00037
V6 -0.00095 -0.00042 -0.00150
V7 -0.00004 0.00041 -0.00062
V8 -0.00049 -0.00044 0.00092
V9 0.00045 -0.00001 0.00118
V10 -0.00011 0.00022 0.00082
V11 0.00038 0.00007 0.00095
V12 -0.00041 -0.00070 -0.00111
K1 -0.00002 0.00033 -0.00035
K2 0.00023 0.00071 0.00062
K3 0.00279 -0.00046 0.00318
K4 0.00011 -0.00062 0.00039

Cl10 moved by -0.01500 0.00001 0.00003
Cl1 -0.00051 0.00043 0.00074
Cl2 0.00113 0.00057 0.00025
Cl3 0.00177 0.00603 0.00056
Cl4 0.00076 0.00057 -0.00092
Cl5 -0.00003 0.00138 -0.00026
Cl6 0.00035 -0.00322 0.00040
Cl7 -0.00025 -0.00077 0.00090
Cl8 -0.00071 0.00029 0.00079
Cl9 -0.00630 -0.00318 -0.00039
Cl10 0.04534 0.00801 0.01883
Cl11 0.00140 -0.00052 -0.00219
Cl12 0.00047 -0.00352 0.00505
Cl13 -0.00118 0.00040 0.00030
Cl14 0.00041 -0.00082 -0.00084
Cl15 0.00014 -0.00062 -0.00037
Cl16 0.00033 -0.00043 -0.00040
Cl17 -0.00029 0.00103 -0.00066
Cl18 0.00020 0.00040 -0.00162
Cl19 -0.00019 -0.00149 0.00019
Cl20 -0.00080 -0.00034 -0.00026
Cl21 -0.00003 -0.00029 -0.00121
Cl22 -0.00067 0.00082 -0.00037
Cl23 -0.00424 0.00089 -0.00332
Cl24 -0.00056 -0.00030 0.00009
Cl25 -0.00088 0.00068 -0.00014
Cl26 0.00022 -0.00061 -0.00063
Cl27 0.00046 -0.00083 -0.00094
Cl28 0.00067 0.00019 -0.00173
Cl29 -0.00027 0.00099 -0.00066
Cl30 -0.00004 -0.00093 0.00018
Cl31 0.00009 -0.00124 -0.00001
Cl32 -0.00287 -0.00307 0.00251
Cl33 -0.00047 0.00045 0.00008
Cl34 -0.00034 0.00096 -0.00077
Cl35 0.00084 0.00009 -0.00045
Cl36 -0.00142 -0.00042 0.00098
Rb1 -0.00221 0.00048 0.00017
Rb2 -0.00017 -0.00031 0.00033
Rb3 0.00041 -0.00023 0.00072
Rb4 -0.00062 0.00001 0.00000
Tl1 0.00079 0.00192 0.00031
Tl2 -0.00091 -0.00053 -0.00138
Tl3 0.00058 0.00019 -0.00139
Tl4 -0.00037 -0.00005 0.00075
V1 -0.00025 -0.00078 -0.00051
V2 -0.01619 -0.01593 -0.00302
V3 0.00089 -0.00010 -0.00014
V4 -0.01430 0.00923 -0.01184
V5 0.00050 0.00039 0.00063
V6 0.00059 0.00060 0.00146
V7 -0.00016 0.00001 -0.00073
V8 0.00027 -0.00014 0.00079
V9 0.00044 -0.00001 0.00031
V10 0.00031 0.00032 0.00048
V11 -0.00020 0.00011 0.00093
V12 0.00050 0.00072 0.00120
K1 -0.00046 0.00031 -0.00077
K2 0.00034 0.00047 0.00053
K3 -0.00227 0.00172 -0.00298
K4 0.00012 -0.00012 0.00044

Cl10 moved by 0.00474 0.01423 -0.00001
Cl1 -0.00048 0.00120 0.00078
Cl2 -0.00108 0.00637 0.00213
Cl3 -0.00311 0.00686 -0.00093
Cl4 0.00095 0.00083 -0.00103
Cl5 -0.00010 0.00242 -0.00029
Cl6 0.00262 0.00240 0.00221
Cl7 0.00015 -0.00112 0.00109
Cl8 -0.00078 0.00000 0.00107
Cl9 0.00355 0.00042 0.00232
Cl10 -0.02189 -0.09757 0.01322
Cl11 0.00172 0.00136 0.00362
Cl12 0.00217 0.00524 -0.00549
Cl13 -0.00106 0.00065 0.00032
Cl14 0.00032 -0.00081 -0.00085
Cl15 0.00083 -0.00089 -0.00037
Cl16 0.00047 0.00029 -0.00047
Cl17 -0.00030 0.00149 -0.00121
Cl18 -0.00094 -0.00199 -0.00075
Cl19 -0.00011 -0.00143 0.00069
Cl20 -0.00086 -0.00043 -0.00027
Cl21 0.00029 -0.00103 0.00251
Cl22 0.00006 0.00073 0.00016
Cl23 0.00191 -0.00201 0.00136
Cl24 -0.00043 -0.00020 0.00049
Cl25 -0.00115 0.00079 -0.00047
Cl26 0.00068 -0.00075 -0.00093
Cl27 0.00062 -0.00033 -0.00018
Cl28 0.00059 0.00015 -0.00202
Cl29 0.00003 0.00179 -0.00109
Cl30 0.00010 -0.00068 0.00030
Cl31 -0.00022 -0.00139 -0.00066
Cl32 0.00303 0.00391 -0.00186
Cl33 -0.00050 0.00043 0.00037
Cl34 0.00032 0.00052 -0.00022
Cl35 0.00080 0.00013 -0.00067
Cl36 -0.00068 -0.00022 0.00137
Rb1 -0.00127 0.00160 -0.00026
Rb2 0.00029 -0.00105 0.00074
Rb3 0.00023 -0.00031 0.00091
Rb4 -0.00027 0.00005 0.00009
Tl1 -0.00096 -0.00044 -0.00153
Tl2 0.00089 0.00091 -0.00235
Tl3 -0.00134 0.00003 -0.00015
Tl4 -0.00038 0.00004 -0.00062
V1 0.00074 -0.00124 -0.00056
V2 0.02072 0.05355 0.00272
V3 -0.00098 -0.00052 -0.00022
V4 -0.00491 0.02031 -0.01434
V5 0.00036 0.00004 0.00056
V6 -0.00009 0.00089 -0.00008
V7 -0.00016 -0.00086 -0.00174
V8 -0.00012 -0.00014 0.00059
V9 0.00035 -0.00007 0.00211
V10 -0.00008 0.00022 0.00006
V11 0.00032 -0.00004 0.00147
V12 -0.00121 -0.00015 -0.00149
K1 0.00001 -0.00062 -0.00113
K2 0.00023 0.00069 0.00048
K3 0.00039 0.00143 0.00005
K4 -0.00007 -0.00161 0.00051

Cl10 moved by -0.00474 -0.01423 0.00001
Cl1 -0.00034 -0.00030 0.00059
Cl2 0.00226 -0.00737 -0.00258
Cl3 0.00509 -0.00785 0.00136
Cl4 0.00087 0.00004 -0.00081
Cl5 0.00027 -0.00015 -0.00011
Cl6 -0.00207 -0.00420 -0.00046
Cl7 0.00045 -0.00110 0.00086
Cl8 -0.00049 -0.00049 0.00058
Cl9 -0.00464 0.00053 -0.00003
Cl10 0.02109 0.09533 -0.01261
Cl11 0.00014 -0.00080 -0.00469
Cl12 -0.00278 -0.00481 0.00766
Cl13 -0.00111 -0.00006 0.00020
Cl14 0.00043 -0.00087 -0.00077
Cl15 0.00080 0.00017 -0.00039
Cl16 0.00007 -0.00098 -0.00039
Cl17 -0.00036 0.00070 -0.00034
Cl18 0.00156 0.00008 0.00180
Cl19 -0.00037 -0.00143 -0.00013
Cl20 -0.00083 -0.00028 0.00024
Cl21 -0.00109 0.00224 -0.00114
Cl22 0.00018 0.00125 -0.00091
Cl23 -0.00017 0.00172 -0.00127
Cl24 -0.00042 -0.00010 0.00040
Cl25 -0.00099 0.00051 0.00029
Cl26 0.00053 -0.00049 -0.00037
Cl27 0.00037 -0.00093 -0.00121
Cl28 0.00058 0.00003 -0.00127
Cl29 -0.00033 0.00052 -0.00038
Cl30 -0.00003 -0.00105 0.00015
Cl31 -0.00016 -0.00100 0.00035
Cl32 -0.00506 -0.00454 0.00361
Cl33 -0.00041 0.00046 -0.00015
Cl34 -0.00033 0.00110 -0.00113
Cl35 0.00079 0.00018 -0.00168
Cl36 -0.00117 -0.00047 0.00057
Rb1 0.00052 -0.00187 -0.00064
Rb2 0.00002 0.00098 -0.00026
Rb3 0.00029 -0.00003 0.00033
Rb4 -0.00037 -0.00004 -0.00051
Tl1 0.00160 0.00177 0.00132
Tl2 -0.00167 -0.00167 0.00121
Tl3 0.00036 0.00076 -0.00151
Tl4 -0.00032 -0.00035 0.00125
V1 -0.00116 0.00062 -0.00053
V2 -0.01914 -0.04996 -0.00372
V3 0.00117 0.00051 -0.00043
V4 0.00425 -0.02061 0.01213
V5 0.00054 0.00072 0.00044
V6 -0.00026 -0.00072 0.00003
V7 -0.00004 0.00129 0.00042
V8 -0.00009 -0.00043 0.00112
V9 0.00055 0.00004 -0.00064
V10 0.00028 0.00033 0.00124
V11 -0.00013 0.00023 0.00041
V12 0.00128 0.00019 0.00157
K1 -0.00048 0.00127 0.00000
K2 0.00034 0.00048 0.00067
K3 0.00007 -0.00011 -0.00001
K4 0.00030 0.00087 0.00032

Cl10 moved by 0.00334 0.00540 0.01359
Cl1 -0.00049 0.00064 0.00033
Cl2 -0.00043 0.00327 0.00005
Cl3 -0.00133 0.00145 -0.00304
Cl4 0.00097 0.00030 -0.00121
Cl5 -0.00007 0.00144 -0.00047
Cl6 0.00176 0.00179 0.00004
Cl7 0.00037 -0.00109 0.00017
Cl8 -0.00070 0.00030 0.00071
Cl9 0.00328 0.00190 0.00101
Cl10 -0.02923 -0.01948 -0.04776
Cl11 0.00335 0.00538 0.00460
Cl12 -0.00316 -0.00426 0.00095
Cl13 -0.00092 0.00025 0.00038
Cl14 0.00036 -0.00078 -0.00048
Cl15 0.00092 -0.00076 0.00013
Cl16 0.00032 -0.00014 -0.00049
Cl17 -0.00027 0.00083 -0.00045
Cl18 0.00176 -0.00325 0.00181
Cl19 -0.00006 -0.00128 0.00065
Cl20 -0.00083 -0.00039 0.00064
Cl21 0.00146 0.00068 0.00638
Cl22 -0.00018 0.00135 0.00041
Cl23 0.00419 -0.00062 0.00059
Cl24 -0.00031 -0.00003 0.00120
Cl25 -0.00115 0.00043 0.00016
Cl26 0.00085 -0.00096 -0.00062
Cl27 0.00074 -0.00018 -0.00007
Cl28 0.00044 -0.00015 -0.00123
Cl29 -0.00019 0.00116 -0.00072
Cl30 0.00017 -0.00078 0.00063
Cl31 -0.00039 -0.00172 0.00067
Cl32 -0.00099 -0.00025 -0.00023
Cl33 -0.00057 0.00076 0.00071
Cl34 0.00026 0.00092 -0.00004
Cl35 0.00074 0.00029 0.00001
Cl36 -0.00054 -0.00001 0.00119
Rb1 -0.00120 0.00056 0.00114
Rb2 0.00027 0.00022 0.00054
Rb3 0.00019 0.00009 0.00018
Rb4 -0.00010 0.00031 -0.00101
Tl1 -0.00040 -0.00085 0.00022
Tl2 0.00056 -0.00076 0.00006
Tl3 -0.00094 0.00085 0.00038
Tl4 -0.00036 -0.00049 -0.00147
V1 0.00026 -0.00040 0.00009
V2 0.01122 0.02342 0.01044
V3 0.00009 0.00010 0.00002
V4 0.00973 -0.00924 0.02100
V5 0.00029 0.00036 0.00006
V6 -0.00142 0.00009 -0.00105
V7 -0.00025 -0.00010 -0.00084
V8 -0.00022 -0.00050 -0.00024
V9 0.00062 0.00064 0.00066
V10 -0.00012 -0.00007 -0.00030
V11 -0.00002 0.00047 0.00009
V12 -0.00153 -0.00085 -0.00069
K1 0.00009 -0.00030 -0.00069
K2 0.00033 0.00047 0.00004
K3 0.00300 -0.00040 0.00422
K4 -0.00005 -0.00073 0.00058

Cl10 moved by -0.00334 -0.00540 -0.01359
Cl1 -0.00033 0.00026 0.00105
Cl2 0.00157 -0.00410 -0.00042
Cl3 0.00342 -0.00264 0.00348
Cl4 0.00085 0.00056 -0.00063
Cl5 0.00024 0.00083 0.00006
Cl6 -0.00124 -0.00362 0.00167
Cl7 0.00022 -0.00114 0.00178
Cl8 -0.00058 -0.00080 0.00094
Cl9 -0.00437 -0.00091 0.00126
Cl10 0.02975 0.01956 0.04913
Cl11 -0.00140 -0.00464 -0.00556
Cl12 0.00249 0.00458 0.00140
Cl13 -0.00125 0.00035 0.00015
Cl14 0.00039 -0.00090 -0.00115
Cl15 0.00071 0.00005 -0.00090
Cl16 0.00023 -0.00055 -0.00036
Cl17 -0.00038 0.00136 -0.00110
Cl18 -0.00114 0.00138 -0.00076
Cl19 -0.00043 -0.00158 -0.00009
Cl20 -0.00085 -0.00032 -0.00067
Cl21 -0.00234 0.00054 -0.00522
Cl22 0.00043 0.00061 -0.00116
Cl23 -0.00249 0.00033 -0.00050
Cl24 -0.00054 -0.00027 -0.00031
Cl25 -0.00099 0.00087 -0.00035
Cl26 0.00036 -0.00028 -0.00068
Cl27 0.00024 -0.00107 -0.00133
Cl28 0.00072 0.00034 -0.00207
Cl29 -0.00011 0.00116 -0.00076
Cl30 -0.00010 -0.00094 -0.00017
Cl31 0.00001 -0.00068 -0.00097
Cl32 -0.00088 -0.00022 0.00187
Cl33 -0.00034 0.00013 -0.00050
Cl34 -0.00027 0.00071 -0.00131
Cl35 0.00085 0.00001 -0.00236
Cl36 -0.00131 -0.00068 0.00075
Rb1 0.00039 -0.00081 -0.00202
Rb2 0.00003 -0.00030 -0.00007
Rb3 0.00033 -0.00043 0.00106
Rb4 -0.00055 -0.00030 0.00059
Tl1 0.00103 0.00218 -0.00046
Tl2 -0.00128 0.00000 -0.00126
Tl3 -0.00003 -0.00007 -0.00205
Tl4 -0.00034 0.00019 0.00209
V1 -0.00067 -0.00022 -0.00118
V2 -0.01100 -0.02288 -0.01198
V3 0.00007 -0.00010 -0.00068
V4 -0.01063 0.00959 -0.02362
V5 0.00061 0.00041 0.00094
V6 0.00108 0.00009 0.00100
V7 0.00005 0.00052 -0.00051
V8 0.00001 -0.00008 0.00195
V9 0.00028 -0.00066 0.00084
V10 0.00032 0.00062 0.00161
V11 0.00020 -0.00028 0.00179
V12 0.00159 0.00088 0.00079
K1 -0.00056 0.00094 -0.00043
K2 0.00024 0.00070 0.00111
K3 -0.00237 0.00159 -0.00395
K4 0.00028 -0.00001 0.00025

Cl11 moved by 0.01500 -0.00001 -0.00003
Cl1 -0.00050 0.00043 0.00074
Cl2 0.00051 -0.00026 -0.00017
Cl3 0.00214 -0.00121 0.00481
Cl4 0.00101 0.00035 -0.00088
Cl5 0.00023 0.00119 -0.00029
Cl6 -0.00045 0.00160 -0.00260
Cl7 0.00032 -0.00130 0.00095
Cl8 -0.00061 -0.00024 0.00080
Cl9 0.00520 -0.00149 -0.00682
Cl10 -0.00009 0.00186 0.00272
Cl11 -0.07580 -0.02027 0.02088
Cl12 -0.00197 0.00010 0.00146
Cl13 -0.00104 0.00035 0.00018
Cl14 0.00024 -0.00092 -0.00092
Cl15 0.00080 -0.00050 -0.00047
Cl16 0.00028 -0.00020 -0.00062
Cl17 -0.00044 0.00113 -0.00085
Cl18 0.00046 -0.00093 0.00071
Cl19 -0.00032 -0.00135 0.00022
Cl20 -0.00112 -0.00046 0.00006
Cl21 -0.00040 0.00070 0.00083
Cl22 0.00005 0.00099 -0.00045
Cl23 0.00137 -0.00013 -0.00010
Cl24 -0.00061 -0.00018 0.00049
Cl25 -0.00119 0.00093 -0.00004
Cl26 0.00092 -0.00075 -0.00063
Cl27 0.00146 0.00194 0.00164
Cl28 0.00071 0.00033 -0.00186
Cl29 -0.00022 0.00126 -0.00072
Cl30 0.00049 -0.00073 0.00042
Cl31 0.00180 0.00256 -0.00212
Cl32 -0.00083 -0.00009 0.00094
Cl33 0.00466 -0.00158 -0.00452
Cl34 0.00487 0.00028 0.00236
Cl35 0.00130 0.00012 -0.00095
Cl36 0.00313 0.00166 0.00107
Rb1 -0.00316 -0.00047 -0.00087
Rb2 0.00031 0.00014 0.00017
Rb3 0.00021 -0.00016 0.00061
Rb4 -0.00031 -0.00024 -0.00050
Tl1 0.00025 0.00056 -0.00013
Tl2 -0.00010 -0.00034 -0.00055
Tl3 -0.00098 0.00012 0.00000
Tl4 0.00104 0.00010 0.00207
V1 -0.00012 -0.00027 -0.00053
V2 0.01003 0.00048 -0.00804
V3 -0.00010 0.00006 -0.00037
V4 -0.00031 -0.00065 -0.00177
V5 0.00057 0.00039 0.00057
V6 -0.00025 0.00007 0.00004
V7 -0.00015 0.00011 -0.00067
V8 -0.00015 0.00052 0.00131
V9 0.00002 -0.00081 0.00039
V10 -0.00222 -0.00025 -0.00104
V11 0.00075 -0.00027 0.00147
V12 0.04710 0.01499 -0.00866
K1 0.00000 0.00097 -0.00056
K2 -0.00023 0.00068 0.00045
K3 0.00159 0.00000 -0.00015
K4 0.00005 -0.00105 0.00052

Cl11 moved by -0.01500 0.00001 0.00003
Cl1 -0.00032 0.00047 0.00064
Cl2 0.00061 -0.00050 -0.00021
Cl3 -0.00007 0.00012 -0.00445
Cl4 0.00080 0.00052 -0.00096
Cl5 -0.00007 0.00109 -0.00012
Cl6 0.00090 -0.00349 0.00436
Cl7 0.00028 -0.00092 0.00101
Cl8 -0.00067 -0.00026 0.00086
Cl9 -0.00621 0.00244 0.00897
Cl10 0.00084 -0.00010 -0.00194
Cl11 0.07439 0.01939 -0.02160
Cl12 0.00132 0.00026 0.00084
Cl13 -0.00113 0.00025 0.00035
Cl14 0.00052 -0.00077 -0.00071
Cl15 0.00084 -0.00022 -0.00029
Cl16 0.00026 -0.00049 -0.00024
Cl17 -0.00022 0.00107 -0.00071
Cl18 0.00016 -0.00096 0.00034
Cl19 -0.00017 -0.00151 0.00035
Cl20 -0.00056 -0.00025 -0.00010
Cl21 -0.00041 0.00050 0.00052
Cl22 0.00020 0.00098 -0.00030
Cl23 0.00035 -0.00018 0.00018
Cl24 -0.00023 -0.00013 0.00040
Cl25 -0.00094 0.00036 -0.00014
Cl26 0.00028 -0.00049 -0.00067
Cl27 -0.00051 -0.00320 -0.00304
Cl28 0.00046 -0.00015 -0.00144
Cl29 -0.00009 0.00106 -0.00076
Cl30 -0.00043 -0.00099 0.00004
Cl31 -0.00220 -0.00503 0.00185
Cl32 -0.00106 -0.00040 0.00070
Cl33 -0.00569 0.00252 0.00489
Cl34 -0.00479 0.00134 -0.00367
Cl35 0.00028 0.00019 -0.00139
Cl36 -0.00494 -0.00230 0.00087
Rb1 0.00241 0.00024 -0.00003
Rb2 -0.00001 -0.00023 0.00030
Rb3 0.00031 -0.00018 0.00064
Rb4 -0.00034 0.00025 0.00008
Tl1 0.00037 0.00077 -0.00010
Tl2 -0.00067 -0.00040 -0.00061
Tl3 0.00001 0.00065 -0.00166
Tl4 -0.00177 -0.00041 -0.00147
V1 -0.00029 -0.00035 -0.00056
V2 -0.01041 -0.00095 0.00675
V3 0.00028 -0.00007 -0.00029
V4 -0.00012 0.00027 -0.00011
V5 0.00033 0.00038 0.00042
V6 -0.00010 0.00011 -0.00008
V7 -0.00005 0.00032 -0.00067
V8 -0.00007 -0.00111 0.00039
V9 0.00089 0.00079 0.00111
V10 0.00244 0.00079 0.00232
V11 -0.00058 0.00045 0.00040
V12 -0.04359 -0.01348 0.00812
K1 -0.00051 -0.00029 -0.00057
K2 0.00081 0.00049 0.00069
K3 -0.00113 0.00130 0.00021
K4 0.00019 0.00031 0.00031

Cl11 moved by 0.00474 0.01423 -0.00001
Cl1 -0.00055 0.00087 0.00063
Cl2 0.00048 -0.00009 -0.00012
Cl3 0.00096 -0.00158 -0.00004
Cl4 0.00084 0.00096 -0.00090
Cl5 0.00016 0.00133 -0.00038
Cl6 0.00474 0.00411 -0.00726
Cl7 0.00021 -0.00092 0.00109
Cl8 -0.00063 -0.00016 0.00078
Cl9 -0.00271 -0.00178 0.00173
Cl10 0.00098 0.00200 0.00579
Cl11 -0.04233 -0.03782 0.01194
Cl12 -0.00095 -0.00131 0.00142
Cl13 -0.00110 0.00032 0.00009
Cl14 0.00028 -0.00103 -0.00102
Cl15 0.00081 -0.00043 -0.00032
Cl16 0.00037 -0.00012 -0.00092
Cl17 -0.00040 0.00124 -0.00096
Cl18 0.00045 -0.00105 0.00059
Cl19 -0.00024 -0.00148 0.00028
Cl20 -0.00101 -0.00038 -0.00073
Cl21 -0.00033 0.00058 0.00098
Cl22 0.00015 0.00092 -0.00023
Cl23 0.00103 -0.00024 0.00027
Cl24 -0.00047 -0.00028 0.00070
Cl25 -0.00108 0.00120 -0.00010
Cl26 0.00060 -0.00036 -0.00060
Cl27 0.00422 0.00236 0.00181
Cl28 0.00077 0.00048 -0.00195
Cl29 -0.00004 0.00195 -0.00065
Cl30 0.00033 -0.00067 0.00054
Cl31 0.00331 0.00356 -0.00289
Cl32 -0.00077 0.00008 0.00099
Cl33 -0.00010 -0.00075 -0.00012
Cl34 0.00025 -0.00083 0.00051
Cl35 0.00098 0.00007 -0.00071
Cl36 0.00207 -0.00055 0.00104
Rb1 -0.00202 0.00020 -0.00076
Rb2 0.00026 -0.00001 0.00052
Rb3 0.00027 -0.00050 0.00062
Rb4 -0.00032 -0.00041 -0.00060
Tl1 0.00021 0.00038 -0.00024
Tl2 -0.00009 -0.00043 -0.00107
Tl3 -0.00089 0.00089 -0.00018
Tl4 0.00022 0.00100 0.00160
V1 -0.00003 -0.00071 -0.00052
V2 0.00367 0.00855 -0.00554
V3 0.00002 -0.00066 -0.00040
V4 -0.00063 0.00070 -0.00161
V5 0.00049 0.00050 0.00114
V6 -0.00029 0.00015 -0.00034
V7 -0.00018 0.00000 -0.00057
V8 -0.00017 0.00001 0.00063
V9 0.00003 -0.00143 0.00034
V10 -0.00135 0.00091 -0.00053
V11 0.00045 -0.00052 0.00183
V12 0.02907 0.01908 -0.00596
K1 -0.00054 0.00221 -0.00083
K2 0.00003 0.00088 0.00070
K3 0.00087 0.00036 0.00007
K4 -0.00018 -0.00142 0.00047

Cl11 moved by -0.00474 -0.01423 0.00001
Cl1 -0.00027 0.00003 0.00074
Cl2 0.00063 -0.00068 -0.00027
Cl3 0.00114 0.00047 0.00052
Cl4 0.00098 -0.00009 -0.00095
Cl5 0.00001 0.00095 -0.00003
Cl6 -0.00411 -0.00585 0.00880
Cl7 0.00039 -0.00130 0.00086
Cl8 -0.00065 -0.00033 0.00088
Cl9 0.00152 0.00279 0.00061
Cl10 -0.00027 -0.00026 -0.00513
Cl11 0.04272 0.03809 -0.01286
Cl12 0.00030 0.00167 0.00089
Cl13 -0.00107 0.00028 0.00045
Cl14 0.00047 -0.00065 -0.00061
Cl15 0.00082 -0.00029 -0.00045
Cl16 0.00018 -0.00056 0.00007
Cl17 -0.00025 0.00096 -0.00059
Cl18 0.00017 -0.00085 0.00046
Cl19 -0.00024 -0.00139 0.00028
Cl20 -0.00067 -0.00034 0.00071
Cl21 -0.00048 0.00062 0.00037
Cl22 0.00010 0.00104 -0.00052
Cl23 0.00069 -0.00007 -0.00019
Cl24 -0.00038 -0.00003 0.00018
Cl25 -0.00105 0.00009 -0.00008
Cl26 0.00061 -0.00088 -0.00070
Cl27 -0.00314 -0.00356 -0.00318
Cl28 0.00040 -0.00030 -0.00134
Cl29 -0.00027 0.00036 -0.00083
Cl30 -0.00026 -0.00106 -0.00008
Cl31 -0.00382 -0.00611 0.00269
Cl32 -0.00113 -0.00057 0.00065
Cl33 -0.00078 0.00163 0.00030
Cl34 -0.00030 0.00246 -0.00187
Cl35 0.00060 0.00024 -0.00163
Cl36 -0.00390 -0.00014 0.00090
Rb1 0.00128 -0.00045 -0.00013
Rb2 0.00005 -0.00007 -0.00005
Rb3 0.00025 0.00017 0.00062
Rb4 -0.00033 0.00043 0.00018
Tl1 0.00041 0.00095 0.00001
Tl2 -0.00068 -0.00031 -0.00009
Tl3 -0.00010 -0.00011 -0.00149
Tl4 -0.00093 -0.00133 -0.00101
V1 -0.00038 0.00010 -0.00056
V2 -0.00398 -0.00909 0.00427
V3 0.00015 0.00066 -0.00025
V4 0.00020 -0.00110 -0.00028
V5 0.00040 0.00027 -0.00015
V6 -0.00006 0.00003 0.00030
V7 -0.00003 0.00042 -0.00077
V8 -0.00004 -0.00058 0.00107
V9 0.00087 0.00143 0.00117
V10 0.00156 -0.00036 0.00183
V11 -0.00028 0.00071 0.00004
V12 -0.02742 -0.01864 0.00578
K1 -0.00003 -0.00144 -0.00031
K2 0.00055 0.00029 0.00045
K3 -0.00038 0.00083 -0.00003
K4 0.00041 0.00069 0.00036

Cl11 moved by 0.00334 0.00540 0.01359
Cl1 -0.00038 0.00031 0.00057
Cl2 0.00057 -0.00004 0.00013
Cl3 0.00446 -0.00206 0.00370
Cl4 0.00090 0.00062 -0.00116
Cl5 0.00017 0.00069 -0.00007
Cl6 -0.00280 -0.00449 0.00010
Cl7 0.00020 -0.00080 0.00095
Cl8 -0.00060 -0.00017 0.00123
Cl9 -0.00785 0.00053 0.00324
Cl10 0.00203 0.00484 0.00597
Cl11 -0.00405 -0.01078 -0.06949
Cl12 -0.00066 -0.00003 0.00547
Cl13 -0.00096 -0.00008 0.00063
Cl14 0.00003 -0.00175 -0.00038
Cl15 0.00066 0.00012 0.00039
Cl16 0.00016 -0.00067 0.00009
Cl17 -0.00041 0.00068 -0.00039
Cl18 0.00071 -0.00086 0.00141
Cl19 0.00102 -0.00299 0.00265
Cl20 -0.00090 -0.00104 0.00017
Cl21 -0.00017 0.00132 0.00188
Cl22 -0.00056 0.00157 0.00096
Cl23 0.00119 0.00027 0.00085
Cl24 -0.00074 0.00073 0.00106
Cl25 -0.00109 0.00073 -0.00027
Cl26 0.00055 -0.00065 -0.00100
Cl27 0.00436 0.00249 -0.00001
Cl28 0.00052 0.00003 -0.00165
Cl29 -0.00021 0.00147 -0.00105
Cl30 0.00025 -0.00041 0.00029
Cl31 -0.00028 -0.00127 -0.00121
Cl32 -0.00076 0.00000 0.00054
Cl33 -0.00414 0.00137 0.00209
Cl34 0.00323 0.00049 -0.00039
Cl35 0.00091 0.00045 -0.00032
Cl36 0.00060 -0.00025 -0.00118
Rb1 -0.00135 -0.00032 0.00081
Rb2 0.00016 0.00077 -0.00043
Rb3 0.00022 -0.00028 0.00050
Rb4 -0.00041 -0.00055 -0.00106
Tl1 0.00021 0.00030 -0.00097
Tl2 0.00029 -0.00136 -0.00198
Tl3 0.00004 0.00113 -0.00162
Tl4 0.00059 0.00143 0.00248
V1 -0.00018 -0.00035 -0.00061
V2 -0.00315 0.00124 0.03802
V3 0.00009 -0.00019 0.00028
V4 -0.00177 -0.00084 -0.00338
V5 0.00039 0.00135 -0.00020
V6 -0.00047 -0.00075 -0.00151
V7 -0.00038 0.00078 -0.00186
V8 0.00001 -0.00114 -0.00005
V9 0.00048 -0.00008 0.00111
V10 -0.00046 -0.00018 0.00102
V11 0.00044 0.00064 0.00102
V12 0.00877 0.00587 0.00863
K1 -0.00021 0.00082 0.00104
K2 0.00016 0.00107 0.00023
K3 0.00054 0.00066 0.00170
K4 0.00021 -0.00049 0.00110

Cl11 moved by -0.00334 -0.00540 -0.01359
Cl1 -0.00044 0.00058 0.00081
Cl2 0.00055 -0.00073 -0.00051
Cl3 -0.00242 0.00098 -0.00328
Cl4 0.00091 0.00025 -0.00068
Cl5 -0.00001 0.00159 -0.00033
Cl6 0.00326 0.00259 0.00173
Cl7 0.00040 -0.00143 0.00101
Cl8 -0.00067 -0.00032 0.00043
Cl9 0.00676 0.00046 -0.00092
Cl10 -0.00133 -0.00317 -0.00532
Cl11 0.00545 0.01120 0.07137
Cl12 0.00002 0.00040 -0.00324
Cl13 -0.00121 0.00068 -0.00010
Cl14 0.00071 0.00005 -0.00125
Cl15 0.00097 -0.00083 -0.00115
Cl16 0.00038 -0.00002 -0.00093
Cl17 -0.00025 0.00152 -0.00116
Cl18 -0.00008 -0.00103 -0.00036
Cl19 -0.00147 0.00008 -0.00204
Cl20 -0.00078 0.00032 -0.00021
Cl21 -0.00064 -0.00012 -0.00052
Cl22 0.00079 0.00040 -0.00169
Cl23 0.00052 -0.00057 -0.00077
Cl24 -0.00012 -0.00102 -0.00018
Cl25 -0.00104 0.00056 0.00008
Cl26 0.00066 -0.00059 -0.00030
Cl27 -0.00329 -0.00367 -0.00139
Cl28 0.00064 0.00015 -0.00165
Cl29 -0.00010 0.00084 -0.00043
Cl30 -0.00018 -0.00131 0.00016
Cl31 -0.00008 -0.00110 0.00089
Cl32 -0.00113 -0.00049 0.00111
Cl33 0.00317 -0.00048 -0.00188
Cl34 -0.00320 0.00113 -0.00099
Cl35 0.00067 -0.00014 -0.00204
Cl36 -0.00248 -0.00044 0.00311
Rb1 0.00058 0.00006 -0.00171
Rb2 0.00014 -0.00085 0.00090
Rb3 0.00030 -0.00006 0.00075
Rb4 -0.00024 0.00056 0.00064
Tl1 0.00041 0.00103 0.00072
Tl2 -0.00107 0.00063 0.00081
Tl3 -0.00101 -0.00036 -0.00006
Tl4 -0.00124 -0.00169 -0.00153
V1 -0.00023 -0.00026 -0.00049
V2 0.00332 -0.00150 -0.04280
V3 0.00008 0.00019 -0.00093
V4 0.00136 0.00044 0.00149
V5 0.00051 -0.00056 0.00119
V6 0.00013 0.00092 0.00146
V7 0.00017 -0.00034 0.00050
V8 -0.00021 0.00056 0.00177
V9 0.00042 0.00005 0.00039
V10 0.00067 0.00073 0.00030
V11 -0.00025 -0.00045 0.00088
V12 -0.00871 -0.00587 -0.00853
K1 -0.00028 -0.00017 -0.00216
K2 0.00041 0.00011 0.00093
K3 -0.00006 0.00061 -0.00164
K4 0.00003 -0.00024 -0.00026

Cl12 moved by 0.01500 -0.00001 -0.00003
Cl1 -0.00028 0.00044 0.00064
Cl2 0.00025 -0.00028 0.00006
Cl3 0.00706 -0.00318 -0.00812
Cl4 0.00099 0.00051 -0.00080
Cl5 0.00124 0.00312 0.00035
Cl6 -0.00019 -0.00047 0.00251
Cl7 0.00059 -0.00102 0.00114
Cl8 -0.00035 -0.00081 0.00077
Cl9 0.00023 -0.00015 0.00512
Cl10 -0.00042 0.00379 -0.00370
Cl11 -0.00071 0.00017 -0.00049
Cl12 -0.07228 -0.01572 0.02146
Cl13 -0.00086 0.00066 -0.00029
Cl14 0.00025 -0.00078 -0.00081
Cl15 0.00552 -0.00269 -0.00439
Cl16 0.00015 0.00016 -0.00055
Cl17 -0.00087 0.00198 -0.00220
Cl18 0.00684 -0.00195 0.00273
Cl19 -0.00036 -0.00109 0.00019
Cl20 -0.00087 -0.00026 -0.00017
Cl21 0.00083 0.00374 0.00281
Cl22 0.00069 0.00114 -0.00022
Cl23 0.00504 0.00130 0.00009
Cl24 0.00008 -0.00013 0.00068
Cl25 -0.00115 0.00066 -0.00016
Cl26 0.00069 -0.00061 -0.00066
Cl27 0.00048 -0.00056 -0.00055
Cl28 0.00050 -0.00002 -0.00154
Cl29 -0.00014 0.00118 -0.00072
Cl30 0.00003 -0.00088 0.00013
Cl31 -0.00026 -0.00114 -0.00032
Cl32 -0.00080 -0.00006 0.00071
Cl33 -0.00042 0.00037 0.00005
Cl34 0.00004 0.00081 -0.00052
Cl35 0.00062 0.00018 -0.00135
Cl36 -0.00042 -0.00036 0.00098
Rb1 -0.00114 -0.00027 0.00017
Rb2 0.00169 -0.00063 0.00030
Rb3 0.00000 -0.00016 0.00070
Rb4 0.00027 0.00012 -0.00074
Tl1 0.00018 -0.00026 0.00005
Tl2 0.00067 0.00005 -0.00074
Tl3 0.00029 0.00072 0.00034
Tl4 -0.00033 -0.00033 0.00019
V1 -0.00053 -0.00077 -0.00078
V2 0.01058 0.00073 -0.00620
V3 -0.00014 -0.00001 -0.00034
V4 0.03700 0.01180 -0.00878
V5 0.00049 -0.00003 0.00078
V6 -0.00244 -0.00040 -0.00160
V7 -0.00001 -0.00029 -0.00043
V8 -0.00020 0.00041 0.00124
V9 0.00043 -0.00008 0.00081
V10 0.00006 0.00027 0.00068
V11 0.00050 -0.00011 0.00120
V12 0.00020 -0.00029 -0.00059
K1 -0.00010 0.00070 -0.00023
K2 0.00021 0.00059 0.00067
K3 0.00063 0.00063 0.00025
K4 0.00014 -0.00057 0.00024

Cl12 moved by -0.01500 0.00001 0.00003
Cl1 -0.00053 0.00046 0.00073
Cl2 0.00086 -0.00048 -0.00044
Cl3 -0.00507 0.00211 0.00871
Cl4 0.00082 0.00036 -0.00104
Cl5 -0.00105 -0.00078 -0.00075
Cl6 0.00067 -0.00140 -0.00079
Cl7 0.00001 -0.00120 0.00081
Cl8 -0.00093 0.00032 0.00089
Cl9 -0.00134 0.00112 -0.00275
Cl10 0.00121 -0.00199 0.00443
Cl11 0.00258 0.00040 -0.00062
Cl12 0.07454 0.01733 -0.01963
Cl13 -0.00131 -0.00004 0.00080
Cl14 0.00050 -0.00090 -0.00082
Cl15 -0.00379 0.00191 0.00348
Cl16 0.00038 -0.00084 -0.00030
Cl17 0.00019 0.00021 0.00066
Cl18 -0.00629 0.00005 -0.00174
Cl19 -0.00013 -0.00178 0.00037
Cl20 -0.00081 -0.00046 0.00013
Cl21 -0.00161 -0.00254 -0.00146
Cl22 -0.00044 0.00082 -0.00052
Cl23 -0.00337 -0.00166 0.00000
Cl24 -0.00092 -0.00017 0.00021
Cl25 -0.00099 0.00064 -0.00002
Cl26 0.00052 -0.00062 -0.00064
Cl27 0.00050 -0.00070 -0.00085
Cl28 0.00067 0.00021 -0.00176
Cl29 -0.00017 0.00114 -0.00076
Cl30 0.00004 -0.00084 0.00032
Cl31 -0.00012 -0.00125 0.00001
Cl32 -0.00109 -0.00043 0.00093
Cl33 -0.00049 0.00052 0.00016
Cl34 -0.00005 0.00082 -0.00083
Cl35 0.00096 0.00013 -0.00100
Cl36 -0.00144 -0.00032 0.00098
Rb1 0.00037 0.00002 -0.00108
Rb2 -0.00142 0.00063 0.00017
Rb3 0.00052 -0.00018 0.00055
Rb4 -0.00092 -0.00011 0.00030
Tl1 0.00044 0.00159 -0.00028
Tl2 -0.00142 -0.00081 -0.00043
Tl3 -0.00101 0.00013 -0.00196
Tl4 -0.00037 0.00003 0.00044
V1 0.00011 0.00014 -0.00032
V2 -0.01072 -0.00117 0.00448
V3 0.00031 0.00001 -0.00031
V4 -0.04066 -0.01360 0.00753
V5 0.00042 0.00079 0.00022
V6 0.00207 0.00060 0.00158
V7 -0.00018 0.00069 -0.00090
V8 0.00000 -0.00097 0.00048
V9 0.00047 0.00005 0.00069
V10 0.00014 0.00027 0.00062
V11 -0.00032 0.00030 0.00068
V12 -0.00011 0.00031 0.00068
K1 -0.00038 -0.00006 -0.00090
K2 0.00036 0.00059 0.00048
K3 -0.00016 0.00069 -0.00018
K4 0.00010 -0.00017 0.00059

Cl12 moved by 0.00474 0.01423 -0.00001
Cl1 -0.00046 0.00104 0.00082
Cl2 0.00067 0.00062 -0.00036
Cl3 -0.00062 -0.00294 0.00047
Cl4 0.00098 0.00066 -0.00093
Cl5 0.00077 0.00298 0.00017
Cl6 0.00087 -0.00005 0.00514
Cl7 -0.00010 -0.00037 0.00014
Cl8 -0.00085 0.00148 0.00077
Cl9 -0.00068 -0.00047 0.00100
Cl10 0.00356 0.00560 -0.00783
Cl11 0.00034 -0.00121 -0.00016
Cl12 -0.03843 -0.03754 0.01542
Cl13 -0.00091 0.00078 -0.00007
Cl14 0.00029 -0.00047 -0.00097
Cl15 0.00103 -0.00161 -0.00069
Cl16 0.00076 0.00056 -0.00058
Cl17 0.00007 0.00339 -0.00473
Cl18 0.00165 -0.00309 0.00119
Cl19 -0.00017 -0.00077 0.00026
Cl20 -0.00077 -0.00008 -0.00033
Cl21 0.00322 0.00389 0.00262
Cl22 -0.00012 0.00109 0.00020
Cl23 0.00414 -0.00080 0.00000
Cl24 -0.00029 -0.00025 0.00077
Cl25 -0.00116 0.00062 -0.00033
Cl26 0.00059 -0.00060 -0.00081
Cl27 0.00056 -0.00064 -0.00030
Cl28 0.00046 0.00003 -0.00181
Cl29 -0.00018 0.00130 -0.00078
Cl30 0.00007 -0.00096 0.00036
Cl31 -0.00031 -0.00110 -0.00046
Cl32 -0.00071 0.00006 0.00050
Cl33 -0.00043 0.00046 0.00028
Cl34 0.00010 0.00074 -0.00049
Cl35 0.00072 0.00008 -0.00033
Cl36 -0.00078 -0.00041 0.00139
Rb1 -0.00083 0.00027 -0.00004
Rb2 -0.00022 0.00152 0.00018
Rb3 0.00005 0.00003 0.00080
Rb4 -0.00001 0.00071 -0.00047
Tl1 0.00018 -0.00055 0.00014
Tl2 0.00041 0.00091 -0.00061
Tl3 -0.00049 0.00118 0.00002
Tl4 -0.00031 -0.00052 -0.00008
V1 -0.00021 -0.00162 -0.00034
V2 0.00396 0.00910 -0.00504
V3 0.00006 -0.00055 -0.00011
V4 0.02405 0.01693 -0.00660
V5 0.00016 -0.00063 0.00091
V6 -0.00157 0.00099 -0.00092
V7 -0.00058 -0.00104 -0.00053
V8 -0.00008 0.00020 0.00056
V9 0.00049 -0.00010 0.00116
V10 0.00003 0.00032 -0.00002
V11 0.00067 -0.00038 0.00159
V12 -0.00023 0.00085 -0.00069
K1 -0.00007 0.00028 -0.00083
K2 0.00028 0.00030 0.00053
K3 0.00057 0.00058 0.00064
K4 -0.00001 -0.00089 0.00024

Cl12 moved by -0.00474 -0.01423 0.00001
Cl1 -0.00036 -0.00013 0.00055
Cl2 0.00044 -0.00139 -0.00002
Cl3 0.00277 0.00180 -0.00010
Cl4 0.00084 0.00020 -0.00091
Cl5 -0.00060 -0.00068 -0.00057
Cl6 -0.00035 -0.00178 -0.00332
Cl7 0.00070 -0.00186 0.00183
Cl8 -0.00043 -0.00199 0.00089
Cl9 -0.00046 0.00146 0.00126
Cl10 -0.00293 -0.00394 0.00879
Cl11 0.00153 0.00179 -0.00095
Cl12 0.03928 0.03845 -0.01324
Cl13 -0.00126 -0.00017 0.00060
Cl14 0.00047 -0.00122 -0.00066
Cl15 0.00057 0.00090 -0.00005
Cl16 -0.00021 -0.00122 -0.00027
Cl17 -0.00073 -0.00116 0.00309
Cl18 -0.00096 0.00119 -0.00014
Cl19 -0.00032 -0.00210 0.00030
Cl20 -0.00091 -0.00063 0.00029
Cl21 -0.00412 -0.00276 -0.00130
Cl22 0.00038 0.00088 -0.00096
Cl23 -0.00244 0.00050 0.00009
Cl24 -0.00056 -0.00005 0.00012
Cl25 -0.00098 0.00067 0.00015
Cl26 0.00062 -0.00064 -0.00049
Cl27 0.00043 -0.00062 -0.00110
Cl28 0.00070 0.00016 -0.00149
Cl29 -0.00013 0.00101 -0.00069
Cl30 0.00000 -0.00076 0.00010
Cl31 -0.00007 -0.00129 0.00014
Cl32 -0.00118 -0.00055 0.00115
Cl33 -0.00048 0.00043 -0.00006
Cl34 -0.00011 0.00089 -0.00087
Cl35 0.00086 0.00023 -0.00202
Cl36 -0.00107 -0.00027 0.00056
Rb1 0.00007 -0.00052 -0.00087
Rb2 0.00044 -0.00147 0.00027
Rb3 0.00046 -0.00036 0.00045
Rb4 -0.00064 -0.00069 0.00004
Tl1 0.00044 0.00187 -0.00037
Tl2 -0.00111 -0.00185 -0.00057
Tl3 -0.00041 -0.00038 -0.00167
Tl4 -0.00039 0.00021 0.00071
V1 -0.00020 0.00100 -0.00076
V2 -0.00414 -0.00950 0.00329
V3 0.00011 0.00055 -0.00055
V4 -0.02603 -0.01779 0.00499
V5 0.00074 0.00139 0.00009
V6 0.00122 -0.00081 0.00088
V7 0.00038 0.00146 -0.00081
V8 -0.00013 -0.00079 0.00115
V9 0.00041 0.00008 0.00034
V10 0.00017 0.00022 0.00131
V11 -0.00048 0.00056 0.00030
V12 0.00031 -0.00080 0.00079
K1 -0.00041 0.00037 -0.00030
K2 0.00029 0.00087 0.00062
K3 -0.00011 0.00074 -0.00058
K4 0.00025 0.00015 0.00058

Cl12 moved by 0.00334 0.00540 0.01359
Cl1 -0.00052 0.00085 0.00051
Cl2 0.00067 0.00003 -0.00061
Cl3 -0.00542 -0.00060 0.00199
Cl4 0.00093 0.00056 -0.00092
Cl5 0.00035 0.00208 -0.00037
Cl6 0.00220 0.00235 0.00496
Cl7 0.00000 -0.00077 0.00015
Cl8 -0.00066 0.00056 0.00059
Cl9 0.00267 -0.00084 0.00389
Cl10 -0.00200 -0.00209 -0.00056
Cl11 0.00082 -0.00014 0.00387
Cl12 -0.00399 -0.00837 -0.06903
Cl13 -0.00103 0.00038 -0.00013
Cl14 0.00039 -0.00100 -0.00074
Cl15 -0.00261 0.00066 0.00138
Cl16 0.00033 -0.00004 -0.00089
Cl17 -0.00128 -0.00202 0.00198
Cl18 0.00467 -0.00152 0.00071
Cl19 -0.00018 -0.00128 0.00032
Cl20 -0.00099 -0.00067 0.00040
Cl21 0.00336 0.00415 0.00125
Cl22 0.00001 0.00140 -0.00006
Cl23 0.00255 -0.00025 -0.00199
Cl24 -0.00046 0.00014 0.00108
Cl25 -0.00102 0.00061 0.00027
Cl26 0.00067 -0.00078 -0.00052
Cl27 0.00066 -0.00015 0.00030
Cl28 0.00065 -0.00009 -0.00130
Cl29 -0.00016 0.00133 -0.00053
Cl30 0.00014 -0.00064 0.00073
Cl31 -0.00015 -0.00155 0.00024
Cl32 -0.00103 -0.00033 0.00077
Cl33 -0.00049 0.00070 0.00070
Cl34 0.00033 0.00071 0.00012
Cl35 0.00079 0.00037 -0.00044
Cl36 -0.00063 -0.00009 0.00163
Rb1 -0.00044 0.00044 -0.00055
Rb2 -0.00010 0.00100 0.00134
Rb3 0.00037 0.00004 0.00015
Rb4 -0.00064 -0.00023 -0.00247
Tl1 0.00022 -0.00002 0.00064
Tl2 0.00040 -0.00137 0.00101
Tl3 0.00095 0.00142 0.00159
Tl4 -0.00030 -0.00034 -0.00107
V1 -0.00014 -0.00095 -0.00014
V2 -0.00365 0.00160 0.04536
V3 0.00017 -0.00024 -0.00024
V4 0.00557 0.00450 0.00683
V5 0.00071 0.00094 0.00098
V6 -0.00081 -0.00028 0.00009
V7 -0.00026 -0.00028 -0.00013
V8 -0.00027 -0.00089 -0.00016
V9 0.00029 0.00011 0.00037
V10 -0.00022 -0.00008 -0.00052
V11 -0.00034 0.00062 0.00011
V12 -0.00132 -0.00031 -0.00189
K1 0.00013 -0.00037 -0.00118
K2 0.00023 0.00058 0.00025
K3 0.00024 0.00142 -0.00028
K4 -0.00017 -0.00109 0.00021

Cl12 moved by -0.00334 -0.00540 -0.01359
Cl1 -0.00030 0.00005 0.00086
Cl2 0.00045 -0.00080 0.00022
Cl3 0.00747 -0.00052 -0.00157
Cl4 0.00088 0.00031 -0.00092
Cl5 -0.00018 0.00021 -0.00004
Cl6 -0.00167 -0.00413 -0.00312
Cl7 0.00060 -0.00146 0.00181
Cl8 -0.00062 -0.00106 0.00107
Cl9 -0.00374 0.00180 -0.00158
Cl10 0.00276 0.00390 0.00124
Cl11 0.00104 0.00071 -0.00489
Cl12 0.00362 0.00886 0.06797
Cl13 -0.00113 0.00023 0.00066
Cl14 0.00036 -0.00068 -0.00089
Cl15 0.00431 -0.00137 -0.00215
Cl16 0.00021 -0.00065 0.00004
Cl17 0.00064 0.00427 -0.00355
Cl18 -0.00410 -0.00037 0.00036
Cl19 -0.00030 -0.00159 0.00024
Cl20 -0.00069 -0.00004 -0.00043
Cl21 -0.00427 -0.00304 0.00011
Cl22 0.00024 0.00057 -0.00069
Cl23 -0.00082 -0.00005 0.00209
Cl24 -0.00039 -0.00044 -0.00019
Cl25 -0.00112 0.00069 -0.00046
Cl26 0.00053 -0.00046 -0.00078
Cl27 0.00033 -0.00111 -0.00170
Cl28 0.00051 0.00028 -0.00199
Cl29 -0.00015 0.00099 -0.00095
Cl30 -0.00006 -0.00109 -0.00028
Cl31 -0.00024 -0.00084 -0.00056
Cl32 -0.00086 -0.00016 0.00087
Cl33 -0.00043 0.00019 -0.00048
Cl34 -0.00033 0.00092 -0.00147
Cl35 0.00080 -0.00007 -0.00190
Cl36 -0.00123 -0.00059 0.00031
Rb1 -0.00032 -0.00069 -0.00035
Rb2 0.00040 -0.00109 -0.00088
Rb3 0.00015 -0.00038 0.00110
Rb4 -0.00001 0.00024 0.00204
Tl1 0.00040 0.00135 -0.00088
Tl2 -0.00116 0.00063 -0.00219
Tl3 -0.00187 -0.00064 -0.00327
Tl4 -0.00040 0.00004 0.00169
V1 -0.00027 0.00033 -0.00095
V2 0.00300 -0.00226 -0.04353
V3 0.00000 0.00023 -0.00041
V4 -0.00592 -0.00487 -0.00874
V5 0.00019 -0.00018 0.00001
V6 0.00046 0.00046 -0.00014
V7 0.00006 0.00070 -0.00122
V8 0.00006 0.00031 0.00187
V9 0.00061 -0.00013 0.00113
V10 0.00043 0.00062 0.00182
V11 0.00052 -0.00044 0.00177
V12 0.00138 0.00034 0.00198
K1 -0.00061 0.00101 0.00006
K2 0.00035 0.00059 0.00089
K3 0.00022 -0.00009 0.00034
K4 0.00040 0.00035 0.00063

Cl13 moved by 0.01500 -0.00001 -0.00003
Cl1 0.00009 0.00035 0.00064
Cl2 -0.00112 -0.00012 -0.00005
Cl3 0.00114 -0.00060 0.00039
Cl4 0.00094 0.00050 -0.00073
Cl5 -0.00048 0.00188 0.00199
Cl6 0.00032 -0.00080 0.00072
Cl7 0.00041 -0.00095 0.00113
Cl8 0.00045 0.00381 0.00393
Cl9 -0.00046 0.00065 0.00101
Cl10 0.00046 0.00087 0.00055
Cl11 0.00099 0.00026 -0.00040
Cl12 -0.00010 0.00029 0.00110
Cl13 -0.07314 0.02792 0.00303
Cl14 0.00431 -0.00223 0.00061
Cl15 0.00059 -0.00029 -0.00045
Cl16 0.00587 -0.00394 -0.00724
Cl17 0.00485 0.00345 0.00094
Cl18 0.00202 -0.00509 0.00164
Cl19 -0.00078 -0.00587 -0.00042
Cl20 0.00022 -0.00083 0.00338
Cl21 -0.00029 0.00007 0.00062
Cl22 0.00020 0.00084 -0.00046
Cl23 0.00068 -0.00021 0.00019
Cl24 -0.00043 -0.00037 0.00031
Cl25 -0.00054 0.00081 0.00003
Cl26 0.00039 -0.00053 -0.00068
Cl27 0.00043 -0.00070 -0.00065
Cl28 0.00572 -0.00146 -0.00642
Cl29 -0.00018 0.00108 -0.00083
Cl30 -0.00001 -0.00087 0.00025
Cl31 0.00028 -0.00112 0.00003
Cl32 -0.00096 -0.00022 0.00066
Cl33 -0.00030 0.00049 0.00008
Cl34 -0.00021 0.00081 -0.00075
Cl35 0.00066 0.00020 -0.00120
Cl36 -0.00102 -0.00043 0.00104
Rb1 -0.00036 -0.00014 -0.00049
Rb2 -0.00262 0.00000 -0.00035
Rb3 0.00130 0.00063 0.00182
Rb4 -0.00081 -0.00009 -0.00020
Tl1 -0.00015 0.00144 0.00024
Tl2 -0.00018 -0.00080 -0.00051
Tl3 0.00118 0.00076 -0.00161
Tl4 -0.00055 0.00067 -0.00012
V1 -0.00026 -0.00053 -0.00148
V2 -0.00038 -0.00030 -0.00089
V3 0.00001 0.00003 -0.00031
V4 -0.00057 0.00020 -0.00165
V5 0.04253 -0.01428 0.00420
V6 0.00041 0.00079 0.00008
V7 0.01046 -0.00589 -0.00600
V8 -0.00004 -0.00029 0.00086
V9 0.00039 -0.00029 0.00172
V10 0.00014 0.00026 0.00066
V11 -0.00229 -0.00062 -0.00058
V12 0.00018 0.00002 0.00011
K1 -0.00032 0.00038 -0.00063
K2 0.00058 0.00008 0.00105
K3 0.00023 0.00056 -0.00035
K4 0.00032 -0.00035 0.00047

Cl13 moved by -0.01500 0.00001 0.00003
Cl1 -0.00091 0.00056 0.00073
Cl2 0.00223 -0.00066 -0.00036
Cl3 0.00092 -0.00051 0.00005
Cl4 0.00087 0.00037 -0.00111
Cl5 0.00062 0.00041 -0.00241
Cl6 0.00019 -0.00104 0.00101
Cl7 0.00019 -0.00128 0.00083
Cl8 -0.00173 -0.00423 -0.00222
Cl9 -0.00064 0.00034 0.00127
Cl10 0.00027 0.00089 0.00023
Cl11 0.00089 0.00032 -0.00068
Cl12 -0.00055 0.00006 0.00119
Cl13 0.07414 -0.02860 -0.00176
Cl14 -0.00360 0.00058 -0.00226
Cl15 0.00104 -0.00043 -0.00032
Cl16 -0.00543 0.00333 0.00651
Cl17 -0.00559 -0.00128 -0.00252
Cl18 -0.00139 0.00311 -0.00058
Cl19 0.00035 0.00295 0.00099
Cl20 -0.00187 0.00011 -0.00342
Cl21 -0.00052 0.00112 0.00073
Cl22 0.00004 0.00112 -0.00029
Cl23 0.00104 -0.00010 -0.00011
Cl24 -0.00041 0.00006 0.00058
Cl25 -0.00159 0.00048 -0.00022
Cl26 0.00082 -0.00071 -0.00062
Cl27 0.00055 -0.00056 -0.00074
Cl28 -0.00445 0.00160 0.00298
Cl29 -0.00013 0.00124 -0.00065
Cl30 0.00008 -0.00084 0.00021
Cl31 -0.00066 -0.00127 -0.00035
Cl32 -0.00093 -0.00028 0.00098
Cl33 -0.00061 0.00040 0.00014
Cl34 0.00021 0.00082 -0.00060
Cl35 0.00092 0.00011 -0.00115
Cl36 -0.00083 -0.00025 0.00090
Rb1 -0.00040 -0.00011 -0.00042
Rb2 0.00293 -0.00008 0.00082
Rb3 -0.00075 -0.00096 -0.00057
Rb4 0.00016 0.00011 -0.00022
Tl1 0.00076 -0.00011 -0.00047
Tl2 -0.00059 0.00006 -0.00064
Tl3 -0.00216 -0.00002 -0.00003
Tl4 -0.00015 -0.00097 0.00074
V1 -0.00013 -0.00008 0.00038
V2 0.00013 -0.00017 -0.00064
V3 0.00016 -0.00003 -0.00035
V4 0.00015 -0.00059 -0.00023
V5 -0.04500 0.01653 -0.00377
V6 -0.00075 -0.00060 -0.00012
V7 -0.01054 0.00616 0.00449
V8 -0.00017 -0.00029 0.00084
V9 0.00051 0.00027 -0.00021
V10 0.00007 0.00028 0.00063
V11 0.00245 0.00081 0.00248
V12 -0.00011 0.00000 -0.00001
K1 -0.00016 0.00025 -0.00049
K2 0.00002 0.00112 0.00007
K3 0.00023 0.00077 0.00041
K4 -0.00009 -0.00039 0.00037

Cl13 moved by 0.00474 0.01423 -0.00001
Cl1 -0.00008 0.00030 0.00103
Cl2 0.00019 0.00084 0.00264
Cl3 0.00102 -0.00069 0.00006
Cl4 0.00101 0.00040 -0.00034
Cl5 0.00036 -0.00089 0.00088
Cl6 0.00064 -0.00121 0.00041
Cl7 0.00046 -0.00074 0.00138
Cl8 0.00240 0.00392 0.00431
Cl9 -0.00010 0.00113 0.00022
Cl10 0.00030 0.00126 0.00026
Cl11 0.00100 0.00029 -0.00091
Cl12 0.00008 0.00058 0.00098
Cl13 0.00241 -0.05411 -0.02655
Cl14 0.00046 -0.00265 -0.00101
Cl15 0.00091 0.00054 -0.00028
Cl16 -0.00001 -0.00308 -0.00151
Cl17 0.00434 0.00062 0.00041
Cl18 -0.00212 0.00230 -0.00074
Cl19 -0.00739 0.00765 0.00000
Cl20 -0.00125 -0.00121 -0.00013
Cl21 -0.00071 0.00149 0.00082
Cl22 0.00016 0.00162 -0.00059
Cl23 0.00056 0.00067 -0.00001
Cl24 -0.00046 0.00031 0.00053
Cl25 -0.00102 0.00063 0.00021
Cl26 0.00056 -0.00068 -0.00035
Cl27 0.00050 -0.00051 -0.00079
Cl28 0.00013 -0.00084 -0.00141
Cl29 -0.00022 0.00113 -0.00041
Cl30 0.00023 -0.00036 0.00033
Cl31 -0.00010 -0.00143 -0.00009
Cl32 -0.00104 -0.00019 0.00124
Cl33 -0.00052 0.00077 -0.00002
Cl34 -0.00014 0.00099 -0.00106
Cl35 0.00098 0.00063 -0.00137
Cl36 -0.00099 -0.00042 0.00082
Rb1 -0.00029 -0.00026 -0.00025
Rb2 -0.00017 0.00107 0.00049
Rb3 0.00112 0.00216 0.00333
Rb4 -0.00036 -0.00047 -0.00044
Tl1 0.00085 0.00009 -0.00058
Tl2 -0.00048 -0.00192 -0.00045
Tl3 -0.00086 0.00057 0.00052
Tl4 0.00017 -0.00059 0.00131
V1 -0.00090 -0.00012 -0.00237
V2 -0.00053 -0.00039 -0.00040
V3 -0.00006 -0.00002 -0.00088
V4 0.00000 -0.00085 -0.00031
V5 -0.00030 0.01157 0.00085
V6 0.00003 -0.00115 -0.00016
V7 -0.00188 0.02781 0.01776
V8 -0.00026 -0.00117 0.00071
V9 0.00044 0.00011 0.00024
V10 0.00006 -0.00015 0.00094
V11 0.00000 0.00128 0.00040
V12 0.00008 0.00003 0.00061
K1 -0.00032 0.00041 -0.00066
K2 0.00082 0.00245 0.00053
K3 0.00017 0.00046 -0.00015
K4 0.00031 -0.00012 0.00003

Cl13 moved by -0.00474 -0.01423 0.00001
Cl1 -0.00073 0.00060 0.00034
Cl2 0.00091 -0.00161 -0.00300
Cl3 0.00105 -0.00041 0.00039
Cl4 0.00081 0.00046 -0.00151
Cl5 -0.00021 0.00316 -0.00134
Cl6 -0.00013 -0.00063 0.00133
Cl7 0.00014 -0.00149 0.00058
Cl8 -0.00362 -0.00433 -0.00257
Cl9 -0.00101 -0.00015 0.00208
Cl10 0.00042 0.00049 0.00052
Cl11 0.00088 0.00029 -0.00017
Cl12 -0.00073 -0.00022 0.00130
Cl13 -0.00450 0.05368 0.02599
Cl14 0.00031 0.00096 -0.00060
Cl15 0.00072 -0.00127 -0.00049
Cl16 0.00063 0.00237 0.00059
Cl17 -0.00509 0.00159 -0.00199
Cl18 0.00280 -0.00425 0.00181
Cl19 0.00675 -0.01032 0.00058
Cl20 -0.00041 0.00049 0.00014
Cl21 -0.00009 -0.00030 0.00053
Cl22 0.00009 0.00033 -0.00016
Cl23 0.00116 -0.00099 0.00008
Cl24 -0.00039 -0.00062 0.00036
Cl25 -0.00111 0.00067 -0.00039
Cl26 0.00064 -0.00055 -0.00095
Cl27 0.00048 -0.00074 -0.00061
Cl28 0.00100 0.00105 -0.00187
Cl29 -0.00008 0.00119 -0.00107
Cl30 -0.00016 -0.00136 0.00012
Cl31 -0.00028 -0.00097 -0.00022
Cl32 -0.00086 -0.00031 0.00040
Cl33 -0.00039 0.00011 0.00024
Cl34 0.00013 0.00063 -0.00029
Cl35 0.00060 -0.00033 -0.00097
Cl36 -0.00086 -0.00026 0.00113
Rb1 -0.00048 0.00002 -0.00066
Rb2 0.00047 -0.00117 -0.00001
Rb3 -0.00062 -0.00261 -0.00226
Rb4 -0.00029 0.00048 0.00002
Tl1 -0.00023 0.00126 0.00034
Tl2 -0.00029 0.00119 -0.00071
Tl3 -0.00013 0.00015 -0.00214
Tl4 -0.00087 0.00030 -0.00069
V1 0.00049 -0.00049 0.00128
V2 0.00029 -0.00008 -0.00114
V3 0.00024 0.00002 0.00023
V4 -0.00042 0.00047 -0.00157
V5 0.00139 -0.01096 0.00016
V6 -0.00038 0.00134 0.00013
V7 0.00143 -0.02637 -0.01786
V8 0.00004 0.00060 0.00100
V9 0.00046 -0.00013 0.00126
V10 0.00014 0.00070 0.00035
V11 0.00017 -0.00111 0.00147
V12 -0.00001 -0.00001 -0.00053
K1 -0.00016 0.00023 -0.00046
K2 -0.00014 -0.00113 0.00050
K3 0.00029 0.00087 0.00020
K4 -0.00008 -0.00062 0.00081

Cl13 moved by 0.00334 0.00540 0.01359
Cl1 -0.00007 0.00069 0.00133
Cl2 0.00026 0.00281 0.00234
Cl3 0.00117 -0.00080 0.00021
Cl4 0.00112 0.00071 0.00014
Cl5 0.00134 0.00160 0.00572
Cl6 0.00018 -0.00113 0.00121
Cl7 0.00062 -0.00068 0.00149
Cl8 0.00260 0.00347 0.00215
Cl9 -0.00065 0.00031 0.00161
Cl10 0.00032 0.00109 0.00045
Cl11 0.00089 0.00014 -0.00023
Cl12 -0.00064 0.00018 0.00086
Cl13 -0.00500 -0.04413 -0.06222
Cl14 0.00205 -0.00237 -0.00213
Cl15 0.00084 0.00018 -0.00097
Cl16 -0.00629 0.00068 0.00058
Cl17 0.00349 0.00185 -0.00068
Cl18 0.00000 -0.00096 -0.00052
Cl19 -0.00310 0.00031 -0.00290
Cl20 0.00306 -0.00229 0.00306
Cl21 -0.00054 0.00086 0.00041
Cl22 0.00013 0.00135 -0.00091
Cl23 0.00100 -0.00017 -0.00018
Cl24 -0.00043 0.00020 0.00020
Cl25 -0.00107 0.00102 0.00067
Cl26 0.00056 -0.00046 0.00020
Cl27 0.00048 -0.00055 -0.00043
Cl28 -0.00303 0.00083 0.00064
Cl29 -0.00013 0.00140 -0.00004
Cl30 0.00029 -0.00019 0.00040
Cl31 0.00009 -0.00148 0.00041
Cl32 -0.00104 -0.00012 0.00168
Cl33 -0.00049 0.00038 0.00017
Cl34 0.00003 0.00044 -0.00035
Cl35 0.00088 0.00027 -0.00146
Cl36 -0.00103 -0.00055 0.00151
Rb1 -0.00041 0.00006 -0.00092
Rb2 -0.00062 0.00075 0.00126
Rb3 0.00142 0.00248 0.00499
Rb4 -0.00042 -0.00072 -0.00008
Tl1 0.00075 -0.00008 0.00009
Tl2 -0.00046 -0.00150 0.00002
Tl3 -0.00012 0.00146 0.00103
Tl4 -0.00023 0.00047 0.00072
V1 -0.00164 -0.00132 -0.00228
V2 -0.00015 -0.00011 -0.00095
V3 -0.00027 -0.00044 -0.00164
V4 -0.00010 -0.00037 -0.00044
V5 0.00787 0.00248 0.01065
V6 0.00014 -0.00046 0.00057
V7 -0.00404 0.03024 0.03306
V8 -0.00016 -0.00077 0.00116
V9 0.00035 -0.00018 -0.00077
V10 0.00000 0.00017 0.00039
V11 -0.00057 0.00058 0.00054
V12 0.00005 0.00020 -0.00067
K1 -0.00038 0.00036 -0.00117
K2 0.00055 0.00160 0.00173
K3 0.00021 0.00056 -0.00108
K4 0.00049 -0.00047 -0.00063

Cl13 moved by -0.00334 -0.00540 -0.01359
Cl1 -0.00074 0.00021 0.00003
Cl2 0.00083 -0.00352 -0.00270
Cl3 0.00090 -0.00030 0.00023
Cl4 0.00069 0.00015 -0.00199
Cl5 -0.00116 0.00071 -0.00598
Cl6 0.00033 -0.00071 0.00052
Cl7 -0.00002 -0.00155 0.00046
Cl8 -0.00385 -0.00392 -0.00049
Cl9 -0.00045 0.00067 0.00067
Cl10 0.00040 0.00067 0.00032
Cl11 0.00099 0.00044 -0.00086
Cl12 -0.00001 0.00017 0.00142
Cl13 0.00337 0.04265 0.06082
Cl14 -0.00129 0.00069 0.00052
Cl15 0.00079 -0.00090 0.00021
Cl16 0.00682 -0.00138 -0.00146
Cl17 -0.00419 0.00036 -0.00086
Cl18 0.00060 -0.00091 0.00156
Cl19 0.00266 -0.00328 0.00343
Cl20 -0.00484 0.00163 -0.00314
Cl21 -0.00027 0.00033 0.00093
Cl22 0.00011 0.00062 0.00017
Cl23 0.00072 -0.00014 0.00026
Cl24 -0.00042 -0.00051 0.00069
Cl25 -0.00107 0.00028 -0.00085
Cl26 0.00065 -0.00077 -0.00151
Cl27 0.00050 -0.00071 -0.00097
Cl28 0.00425 -0.00065 -0.00394
Cl29 -0.00017 0.00092 -0.00144
Cl30 -0.00023 -0.00155 0.00006
Cl31 -0.00048 -0.00092 -0.00072
Cl32 -0.00085 -0.00037 -0.00003
Cl33 -0.00042 0.00050 0.00005
Cl34 -0.00004 0.00118 -0.00100
Cl35 0.00071 0.00003 -0.00089
Cl36 -0.00083 -0.00013 0.00043
Rb1 -0.00035 -0.00031 0.00002
Rb2 0.00093 -0.00084 -0.00078
Rb3 -0.00097 -0.00314 -0.00413
Rb4 -0.00023 0.00073 -0.00034
Tl1 -0.00013 0.00141 -0.00032
Tl2 -0.00031 0.00076 -0.00117
Tl3 -0.00087 -0.00072 -0.00267
Tl4 -0.00047 -0.00077 -0.00011
V1 0.00122 0.00070 0.00119
V2 -0.00010 -0.00036 -0.00057
V3 0.00044 0.00044 0.00099
V4 -0.00031 -0.00001 -0.00143
V5 -0.00695 -0.00175 -0.00965
V6 -0.00049 0.00064 -0.00062
V7 0.00337 -0.02743 -0.03218
V8 -0.00005 0.00020 0.00054
V9 0.00055 0.00016 0.00227
V10 0.00020 0.00038 0.00091
V11 0.00075 -0.00040 0.00132
V12 0.00003 -0.00017 0.00076
K1 -0.00010 0.00029 0.00004
K2 0.00003 -0.00043 -0.00059
K3 0.00025 0.00077 0.00114
K4 -0.00025 -0.00027 0.00146

Cl14 moved by 0.01500 -0.00001 -0.00003
Cl1 -0.00061 0.00046 0.00064
Cl2 0.00104 -0.00020 -0.00009
Cl3 0.00102 -0.00043 0.00013
Cl4 0.00091 0.00046 -0.00101
Cl5 0.00056 0.00127 0.00001
Cl6 0.00019 -0.00104 0.00099
Cl7 0.00025 -0.00121 0.00091
Cl8 0.00379 -0.00150 -0.00352
Cl9 -0.00054 0.00041 0.00118
Cl10 0.00033 0.00083 0.00040
Cl11 0.00080 0.00023 -0.00086
Cl12 -0.00045 0.00012 0.00121
Cl13 0.00290 -0.00095 0.00165
Cl14 -0.07720 0.02639 0.00189
Cl15 0.00096 -0.00074 -0.00040
Cl16 0.00129 -0.00073 0.00297
Cl17 -0.00110 -0.00351 -0.00174
Cl18 0.00042 -0.00093 0.00048
Cl19 0.00466 0.00090 0.00176
Cl20 0.00487 -0.00422 -0.00765
Cl21 -0.00050 0.00075 0.00076
Cl22 -0.00049 -0.00099 -0.00089
Cl23 0.00085 -0.00023 -0.00002
Cl24 -0.00067 0.00013 0.00059
Cl25 -0.00276 0.00095 0.00006
Cl26 0.00122 -0.00078 -0.00071
Cl27 0.00087 -0.00033 -0.00100
Cl28 0.00183 0.00416 0.00132
Cl29 -0.00005 0.00137 -0.00057
Cl30 0.00010 -0.00101 0.00021
Cl31 -0.00066 -0.00023 0.00219
Cl32 -0.00090 -0.00018 0.00108
Cl33 -0.00044 -0.00020 0.00045
Cl34 0.00053 0.00071 -0.00052
Cl35 0.00114 0.00000 -0.00122
Cl36 -0.00080 -0.00037 0.00103
Rb1 -0.00054 -0.00001 -0.00067
Rb2 0.00121 0.00012 -0.00003
Rb3 -0.00045 0.00035 0.00093
Rb4 -0.00004 -0.00009 -0.00008
Tl1 0.00118 0.00023 -0.00024
Tl2 -0.00078 -0.00001 -0.00056
Tl3 -0.00069 0.00099 -0.00113
Tl4 0.00204 0.00002 0.00016
V1 -0.00028 -0.00060 0.00041
V2 -0.00001 -0.00017 -0.00069
V3 0.00001 0.00006 -0.00031
V4 -0.00011 -0.00029 -0.00103
V5 0.04339 -0.01569 0.00443
V6 0.00016 0.00051 -0.00006
V7 -0.00247 -0.00058 -0.00216
V8 -0.00024 0.00043 0.00080
V9 0.00035 -0.00037 -0.00029
V10 -0.00043 0.00043 0.00050
V11 0.01175 -0.00586 -0.00363
V12 -0.00012 0.00011 0.00010
K1 -0.00017 0.00031 -0.00062
K2 0.00254 0.00040 0.00180
K3 0.00050 0.00073 0.00047
K4 0.00007 -0.00050 0.00024

Cl14 moved by -0.01500 0.00001 0.00003
Cl1 -0.00020 0.00044 0.00073
Cl2 0.00007 -0.00057 -0.00029
Cl3 0.00105 -0.00067 0.00032
Cl4 0.00091 0.00041 -0.00082
Cl5 -0.00040 0.00101 -0.00041
Cl6 0.00032 -0.00080 0.00074
Cl7 0.00035 -0.00102 0.00105
Cl8 -0.00516 0.00106 0.00531
Cl9 -0.00057 0.00058 0.00110
Cl10 0.00040 0.00093 0.00037
Cl11 0.00108 0.00035 -0.00022
Cl12 -0.00020 0.00023 0.00107
Cl13 -0.00501 0.00151 -0.00109
Cl14 0.07513 -0.02689 -0.00406
Cl15 0.00066 0.00003 -0.00037
Cl16 -0.00078 0.00005 -0.00382
Cl17 0.00038 0.00576 0.00019
Cl18 0.00020 -0.00097 0.00057
Cl19 -0.00506 -0.00374 -0.00117
Cl20 -0.00645 0.00343 0.00747
Cl21 -0.00031 0.00045 0.00059
Cl22 0.00075 0.00294 0.00014
Cl23 0.00087 -0.00008 0.00010
Cl24 -0.00017 -0.00044 0.00029
Cl25 0.00063 0.00037 -0.00023
Cl26 -0.00001 -0.00046 -0.00059
Cl27 0.00011 -0.00093 -0.00040
Cl28 -0.00066 -0.00405 -0.00467
Cl29 -0.00025 0.00095 -0.00091
Cl30 -0.00004 -0.00071 0.00024
Cl31 0.00031 -0.00217 -0.00249
Cl32 -0.00099 -0.00031 0.00057
Cl33 -0.00047 0.00109 -0.00023
Cl34 -0.00055 0.00092 -0.00084
Cl35 0.00044 0.00032 -0.00113
Cl36 -0.00106 -0.00031 0.00092
Rb1 -0.00022 -0.00023 -0.00023
Rb2 -0.00092 -0.00021 0.00053
Rb3 0.00098 -0.00069 0.00031
Rb4 -0.00062 0.00010 -0.00033
Tl1 -0.00056 0.00111 0.00001
Tl2 0.00001 -0.00073 -0.00060
Tl3 -0.00029 -0.00022 -0.00053
Tl4 -0.00271 -0.00025 0.00042
V1 -0.00013 -0.00001 -0.00152
V2 -0.00024 -0.00030 -0.00084
V3 0.00016 -0.00006 -0.00035
V4 -0.00031 -0.00009 -0.00085
V5 -0.03924 0.01503 -0.00284
V6 -0.00051 -0.00033 0.00002
V7 0.00228 0.00101 0.00080
V8 0.00003 -0.00101 0.00091
V9 0.00052 0.00034 0.00179
V10 0.00063 0.00011 0.00080
V11 -0.01170 0.00622 0.00564
V12 0.00020 -0.00009 -0.00002
K1 -0.00030 0.00033 -0.00051
K2 -0.00236 0.00084 -0.00079
K3 -0.00004 0.00060 -0.00042
K4 0.00016 -0.00024 0.00058

Cl14 moved by 0.00474 0.01423 -0.00001
Cl1 -0.00044 0.00030 0.00080
Cl2 0.00074 -0.00050 0.00009
Cl3 0.00104 -0.00032 -0.00002
Cl4 0.00081 0.00050 -0.00066
Cl5 0.00021 0.00093 -0.00017
Cl6 0.00021 -0.00084 0.00067
Cl7 0.00031 -0.00122 0.00130
Cl8 -0.00093 -0.00101 0.00102
Cl9 -0.00053 0.00044 0.00099
Cl10 0.00033 0.00090 0.00045
Cl11 0.00082 0.00010 -0.00151
Cl12 -0.00031 0.00052 0.00084
Cl13 -0.00118 -0.00145 -0.00004
Cl14 0.00142 -0.05698 -0.02308
Cl15 0.00035 0.00058 -0.00037
Cl16 -0.00020 -0.00114 -0.00062
Cl17 -0.00608 0.00917 -0.00064
Cl18 0.00063 -0.00027 0.00042
Cl19 0.00412 -0.00209 0.00153
Cl20 -0.00120 -0.00318 -0.00107
Cl21 -0.00029 0.00097 0.00086
Cl22 -0.00107 0.00818 0.00130
Cl23 0.00093 0.00018 0.00023
Cl24 -0.00062 0.00093 0.00055
Cl25 -0.00134 0.00194 0.00283
Cl26 0.00098 -0.00075 -0.00031
Cl27 0.00123 0.00037 -0.00159
Cl28 0.00379 0.00401 0.00156
Cl29 0.00009 0.00164 -0.00039
Cl30 -0.00001 -0.00026 0.00012
Cl31 0.00043 -0.00285 0.00126
Cl32 -0.00084 -0.00027 0.00171
Cl33 -0.00090 0.00064 -0.00022
Cl34 0.00057 0.00048 -0.00114
Cl35 0.00089 0.00041 -0.00119
Cl36 -0.00083 -0.00029 0.00074
Rb1 -0.00052 0.00016 -0.00059
Rb2 0.00108 0.00283 -0.00156
Rb3 0.00034 -0.00065 0.00045
Rb4 -0.00060 -0.00145 -0.00024
Tl1 0.00000 0.00036 -0.00188
Tl2 -0.00019 -0.00065 -0.00101
Tl3 -0.00040 0.00022 -0.00049
Tl4 -0.00019 0.00011 0.00148
V1 -0.00034 -0.00014 -0.00094
V2 -0.00008 -0.00032 -0.00020
V3 -0.00004 0.00001 -0.00076
V4 -0.00035 -0.00075 -0.00097
V5 -0.00059 0.01083 0.00060
V6 -0.00071 -0.00115 -0.00035
V7 -0.00021 0.00130 -0.00116
V8 0.00036 -0.00120 0.00135
V9 -0.00034 0.00002 -0.00122
V10 -0.00009 -0.00005 0.00090
V11 -0.00122 0.02873 0.01906
V12 -0.00010 0.00006 0.00071
K1 -0.00022 0.00002 -0.00035
K2 0.00093 0.00157 0.00107
K3 0.00045 0.00102 -0.00034
K4 0.00008 -0.00079 0.00020

Cl14 moved by -0.00474 -0.01423 0.00001
Cl1 -0.00038 0.00060 0.00057
Cl2 0.00038 -0.00027 -0.00048
Cl3 0.00102 -0.00078 0.00047
Cl4 0.00100 0.00036 -0.00119
Cl5 -0.00005 0.00135 -0.00024
Cl6 0.00030 -0.00100 0.00106
Cl7 0.00029 -0.00101 0.00066
Cl8 -0.00032 0.00050 0.00061
Cl9 -0.00057 0.00055 0.00129
Cl10 0.00040 0.00085 0.00033
Cl11 0.00105 0.00048 0.00041
Cl12 -0.00034 -0.00016 0.00144
Cl13 -0.00101 0.00205 0.00056
Cl14 -0.00084 0.05626 0.02269
Cl15 0.00128 -0.00129 -0.00040
Cl16 0.00071 0.00046 -0.00028
Cl17 0.00556 -0.00715 -0.00093
Cl18 -0.00001 -0.00161 0.00063
Cl19 -0.00451 -0.00080 -0.00094
Cl20 -0.00056 0.00249 0.00111
Cl21 -0.00051 0.00023 0.00049
Cl22 0.00125 -0.00597 -0.00198
Cl23 0.00079 -0.00049 -0.00015
Cl24 -0.00023 -0.00122 0.00034
Cl25 -0.00078 -0.00065 -0.00304
Cl26 0.00023 -0.00049 -0.00099
Cl27 -0.00023 -0.00161 0.00017
Cl28 -0.00268 -0.00391 -0.00493
Cl29 -0.00040 0.00068 -0.00109
Cl30 0.00008 -0.00146 0.00033
Cl31 -0.00081 0.00047 -0.00152
Cl32 -0.00105 -0.00022 -0.00006
Cl33 -0.00002 0.00024 0.00043
Cl34 -0.00057 0.00114 -0.00022
Cl35 0.00069 -0.00010 -0.00115
Cl36 -0.00102 -0.00039 0.00120
Rb1 -0.00024 -0.00040 -0.00032
Rb2 -0.00084 -0.00304 0.00222
Rb3 0.00018 0.00030 0.00079
Rb4 -0.00005 0.00145 -0.00018
Tl1 0.00062 0.00098 0.00163
Tl2 -0.00057 -0.00007 -0.00016
Tl3 -0.00058 0.00054 -0.00117
Tl4 -0.00044 -0.00031 -0.00092
V1 -0.00007 -0.00048 -0.00015
V2 -0.00018 -0.00015 -0.00132
V3 0.00022 -0.00002 0.00011
V4 -0.00007 0.00036 -0.00091
V5 0.00130 -0.00991 0.00037
V6 0.00035 0.00132 0.00030
V7 0.00002 -0.00086 -0.00018
V8 -0.00056 0.00062 0.00036
V9 0.00124 -0.00005 0.00272
V10 0.00029 0.00059 0.00040
V11 0.00169 -0.02968 -0.01850
V12 0.00017 -0.00003 -0.00061
K1 -0.00026 0.00062 -0.00077
K2 -0.00034 -0.00037 0.00008
K3 0.00001 0.00031 0.00039
K4 0.00015 0.00005 0.00063

Cl14 moved by 0.00334 0.00540 0.01359
Cl1 -0.00042 0.00070 0.00138
Cl2 0.00072 -0.00016 0.00043
Cl3 0.00105 -0.00074 0.00050
Cl4 0.00081 0.00058 -0.00025
Cl5 0.00027 0.00096 0.00021
Cl6 0.00026 -0.00116 0.00125
Cl7 0.00033 -0.00100 0.00157
Cl8 -0.00363 0.00044 0.00277
Cl9 -0.00052 0.00041 0.00144
Cl10 0.00037 0.00084 0.00076
Cl11 0.00079 0.00005 -0.00041
Cl12 -0.00033 0.00015 0.00117
Cl13 0.00058 -0.00112 -0.00111
Cl14 -0.00457 -0.04115 -0.05704
Cl15 0.00062 0.00004 -0.00070
Cl16 0.00412 -0.00213 0.00252
Cl17 -0.00271 0.00222 -0.00362
Cl18 0.00040 -0.00093 0.00025
Cl19 0.00332 -0.00059 0.00021
Cl20 -0.00716 0.00065 0.00109
Cl21 -0.00032 0.00091 0.00055
Cl22 -0.00082 0.00595 -0.00033
Cl23 0.00089 0.00013 0.00020
Cl24 -0.00024 -0.00001 0.00004
Cl25 -0.00121 0.00375 0.00248
Cl26 0.00093 -0.00039 0.00001
Cl27 0.00049 -0.00053 -0.00060
Cl28 0.00387 0.00351 -0.00043
Cl29 0.00027 0.00168 -0.00023
Cl30 -0.00007 -0.00058 0.00000
Cl31 0.00148 -0.00031 0.00594
Cl32 -0.00075 0.00000 0.00232
Cl33 -0.00046 0.00002 -0.00009
Cl34 0.00010 0.00046 -0.00054
Cl35 0.00081 0.00025 -0.00162
Cl36 -0.00094 -0.00042 0.00118
Rb1 -0.00065 0.00025 -0.00124
Rb2 0.00018 -0.00002 0.00167
Rb3 0.00018 -0.00062 0.00104
Rb4 -0.00033 -0.00078 0.00032
Tl1 -0.00002 -0.00094 -0.00225
Tl2 -0.00024 -0.00093 -0.00072
Tl3 -0.00055 0.00107 -0.00087
Tl4 -0.00048 -0.00027 0.00240
V1 -0.00040 -0.00047 -0.00175
V2 -0.00020 -0.00004 -0.00114
V3 -0.00020 -0.00041 -0.00151
V4 -0.00031 -0.00027 -0.00113
V5 0.00719 0.00178 0.00952
V6 -0.00056 -0.00056 0.00024
V7 -0.00077 0.00051 -0.00093
V8 0.00011 -0.00050 0.00207
V9 -0.00100 -0.00113 -0.00105
V10 0.00003 0.00036 0.00082
V11 -0.00288 0.02891 0.03344
V12 -0.00001 0.00019 -0.00044
K1 -0.00025 0.00029 -0.00090
K2 0.00224 0.00093 0.00264
K3 0.00065 0.00079 -0.00096
K4 0.00011 -0.00073 -0.00050

Cl14 moved by -0.00334 -0.00540 -0.01359
Cl1 -0.00040 0.00020 -0.00001
Cl2 0.00040 -0.00061 -0.00081
Cl3 0.00101 -0.00037 -0.00005
Cl4 0.00100 0.00029 -0.00159
Cl5 -0.00010 0.00132 -0.00062
Cl6 0.00025 -0.00069 0.00048
Cl7 0.00026 -0.00122 0.00039
Cl8 0.00230 -0.00093 -0.00111
Cl9 -0.00058 0.00057 0.00084
Cl10 0.00036 0.00092 0.00001
Cl11 0.00109 0.00053 -0.00066
Cl12 -0.00032 0.00021 0.00112
Cl13 -0.00276 0.00171 0.00162
Cl14 0.00501 0.04190 0.05770
Cl15 0.00100 -0.00075 -0.00007
Cl16 -0.00348 0.00139 -0.00332
Cl17 0.00202 0.00008 0.00210
Cl18 0.00023 -0.00097 0.00079
Cl19 -0.00374 -0.00228 0.00034
Cl20 0.00550 -0.00135 -0.00109
Cl21 -0.00049 0.00029 0.00079
Cl22 0.00104 -0.00391 -0.00044
Cl23 0.00083 -0.00043 -0.00013
Cl24 -0.00060 -0.00030 0.00085
Cl25 -0.00091 -0.00251 -0.00269
Cl26 0.00027 -0.00085 -0.00130
Cl27 0.00049 -0.00073 -0.00079
Cl28 -0.00274 -0.00336 -0.00287
Cl29 -0.00057 0.00063 -0.00124
Cl30 0.00014 -0.00114 0.00046
Cl31 -0.00189 -0.00212 -0.00640
Cl32 -0.00114 -0.00049 -0.00067
Cl33 -0.00046 0.00086 0.00031
Cl34 -0.00011 0.00117 -0.00080
Cl35 0.00078 0.00006 -0.00073
Cl36 -0.00092 -0.00026 0.00077
Rb1 -0.00011 -0.00050 0.00033
Rb2 0.00011 -0.00008 -0.00118
Rb3 0.00034 0.00027 0.00020
Rb4 -0.00032 0.00079 -0.00075
Tl1 0.00063 0.00225 0.00200
Tl2 -0.00053 0.00019 -0.00043
Tl3 -0.00044 -0.00030 -0.00079
Tl4 -0.00022 -0.00002 -0.00178
V1 -0.00001 -0.00015 0.00066
V2 -0.00006 -0.00043 -0.00039
V3 0.00037 0.00040 0.00085
V4 -0.00011 -0.00012 -0.00074
V5 -0.00634 -0.00100 -0.00853
V6 0.00021 0.00074 -0.00027
V7 0.00057 -0.00008 -0.00040
V8 -0.00032 -0.00007 -0.00036
V9 0.00191 0.00110 0.00254
V10 0.00018 0.00019 0.00048
V11 0.00352 -0.03118 -0.03375
V12 0.00008 -0.00016 0.00053
K1 -0.00023 0.00035 -0.00023
K2 -0.00175 0.00027 -0.00150
K3 -0.00019 0.00054 0.00101
K4 0.00013 -0.00001 0.00133

Cl15 moved by 0.01500 -0.00001 -0.00003
Cl1 -0.00053 0.00045 0.00073
Cl2 0.00103 0.00026 -0.00052
Cl3 0.00152 -0.00039 0.00039
Cl4 0.00082 0.00040 -0.00090
Cl5 0.00004 0.00122 -0.00018
Cl6 0.00018 -0.00097 0.00084
Cl7 -0.00027 -0.00086 0.00047
Cl8 -0.00089 0.00025 0.00091
Cl9 -0.00075 0.00051 0.00117
Cl10 0.00104 0.00067 0.00042
Cl11 0.00092 0.00029 -0.00070
Cl12 0.00428 -0.00110 -0.00324
Cl13 -0.00131 0.00047 0.00028
Cl14 0.00052 -0.00138 -0.00085
Cl15 -0.07404 0.02801 0.00166
Cl16 0.00028 -0.00040 -0.00054
Cl17 0.00146 -0.00293 0.00021
Cl18 0.00553 0.00146 0.00251
Cl19 -0.00010 -0.00156 0.00028
Cl20 -0.00091 -0.00057 0.00009
Cl21 0.00385 -0.00102 0.00228
Cl22 -0.00034 -0.00345 -0.00098
Cl23 0.00189 -0.00053 0.00349
Cl24 0.00537 -0.00414 -0.00647
Cl25 -0.00093 0.00060 0.00003
Cl26 0.00059 -0.00058 -0.00071
Cl27 0.00098 -0.00074 -0.00080
Cl28 0.00086 0.00020 -0.00176
Cl29 -0.00014 0.00135 -0.00092
Cl30 -0.00048 0.00002 0.00231
Cl31 -0.00008 -0.00124 -0.00004
Cl32 -0.00092 -0.00027 0.00092
Cl33 -0.00208 0.00063 0.00019
Cl34 0.00012 0.00092 -0.00052
Cl35 0.00164 0.00364 0.00133
Cl36 -0.00089 -0.00027 0.00112
Rb1 -0.00039 -0.00016 -0.00081
Rb2 -0.00028 -0.00026 0.00021
Rb3 0.00166 0.00053 -0.00042
Rb4 -0.00297 -0.00004 -0.00065
Tl1 0.00003 0.00154 -0.00070
Tl2 -0.00011 -0.00123 0.00027
Tl3 0.00080 0.00103 0.00024
Tl4 -0.00087 0.00077 0.00065
V1 -0.00004 -0.00058 -0.00042
V2 -0.00009 -0.00037 0.00001
V3 0.00031 -0.00014 -0.00015
V4 -0.00249 -0.00074 -0.00261
V5 0.00098 0.00098 0.00063
V6 0.04505 -0.01623 0.00403
V7 -0.00015 -0.00005 -0.00085
V8 0.00999 -0.00563 -0.00352
V9 0.00026 -0.00008 0.00074
V10 0.00004 0.00005 -0.00014
V11 -0.00032 0.00045 0.00033
V12 -0.00005 0.00007 0.00008
K1 -0.00003 0.00029 -0.00046
K2 0.00044 0.00039 0.00057
K3 0.00023 0.00072 0.00006
K4 0.00000 -0.00040 0.00042

Cl15 moved by -0.01500 0.00001 0.00003
Cl1 -0.00029 0.00045 0.00064
Cl2 0.00008 -0.00103 0.00014
Cl3 0.00053 -0.00071 0.00006
Cl4 0.00100 0.00047 -0.00094
Cl5 0.00012 0.00106 -0.00023
Cl6 0.00033 -0.00088 0.00089
Cl7 0.00087 -0.00137 0.00150
Cl8 -0.00039 -0.00075 0.00074
Cl9 -0.00035 0.00047 0.00111
Cl10 -0.00031 0.00108 0.00035
Cl11 0.00096 0.00029 -0.00037
Cl12 -0.00503 0.00151 0.00566
Cl13 -0.00086 0.00013 0.00025
Cl14 0.00022 -0.00030 -0.00078
Cl15 0.07247 -0.02743 -0.00316
Cl16 0.00026 -0.00028 -0.00031
Cl17 -0.00212 0.00521 -0.00178
Cl18 -0.00482 -0.00333 -0.00144
Cl19 -0.00038 -0.00130 0.00028
Cl20 -0.00077 -0.00014 -0.00012
Cl21 -0.00460 0.00218 -0.00091
Cl22 0.00053 0.00546 0.00022
Cl23 -0.00020 0.00022 -0.00341
Cl24 -0.00612 0.00376 0.00724
Cl25 -0.00120 0.00069 -0.00022
Cl26 0.00062 -0.00066 -0.00059
Cl27 0.00001 -0.00052 -0.00060
Cl28 0.00030 -0.00002 -0.00154
Cl29 -0.00017 0.00097 -0.00055
Cl30 0.00057 -0.00174 -0.00184
Cl31 -0.00030 -0.00116 -0.00027
Cl32 -0.00097 -0.00022 0.00073
Cl33 0.00117 0.00028 0.00004
Cl34 -0.00012 0.00071 -0.00083
Cl35 -0.00006 -0.00340 -0.00373
Cl36 -0.00097 -0.00041 0.00082
Rb1 -0.00037 -0.00009 -0.00010
Rb2 0.00058 0.00017 0.00026
Rb3 -0.00115 -0.00084 0.00164
Rb4 0.00232 0.00005 0.00024
Tl1 0.00060 -0.00021 0.00047
Tl2 -0.00069 0.00049 -0.00142
Tl3 -0.00181 -0.00026 -0.00191
Tl4 0.00018 -0.00108 -0.00003
V1 -0.00037 -0.00004 -0.00068
V2 -0.00017 -0.00010 -0.00155
V3 -0.00014 0.00014 -0.00051
V4 0.00209 0.00035 0.00072
V5 -0.00008 -0.00022 0.00037
V6 -0.04203 0.01491 -0.00349
V7 -0.00005 0.00048 -0.00049
V8 -0.01032 0.00521 0.00538
V9 0.00064 0.00006 0.00076
V10 0.00015 0.00049 0.00144
V11 0.00051 -0.00027 0.00156
V12 0.00012 -0.00004 0.00001
K1 -0.00045 0.00035 -0.00068
K2 0.00013 0.00078 0.00058
K3 0.00023 0.00061 -0.00001
K4 0.00023 -0.00034 0.00041

Cl15 moved by 0.00474 0.01423 -0.00001
Cl1 -0.00042 0.00074 0.00069
Cl2 0.00086 0.00085 -0.00069
Cl3 0.00117 -0.00067 0.00057
Cl4 0.00090 0.00047 -0.00093
Cl5 0.00091 0.00300 0.00011
Cl6 -0.00032 -0.00087 0.00174
Cl7 -0.00024 -0.00057 0.00016
Cl8 -0.00054 0.00079 0.00065
Cl9 -0.00080 0.00002 0.00173
Cl10 0.00082 0.00021 0.00015
Cl11 0.00080 0.00027 -0.00005
Cl12 -0.00102 -0.00078 0.00153
Cl13 -0.00109 0.00124 0.00047
Cl14 0.00006 0.00004 -0.00074
Cl15 0.00386 -0.05289 -0.02080
Cl16 0.00012 0.00051 -0.00048
Cl17 -0.00302 0.00463 -0.00211
Cl18 0.00507 -0.00147 0.00185
Cl19 -0.00016 -0.00071 0.00008
Cl20 -0.00091 0.00009 -0.00020
Cl21 0.00009 -0.00144 0.00061
Cl22 -0.00614 0.00920 -0.00094
Cl23 0.00057 -0.00110 -0.00007
Cl24 -0.00085 -0.00281 -0.00063
Cl25 -0.00107 0.00051 -0.00030
Cl26 0.00071 -0.00046 -0.00101
Cl27 0.00080 -0.00072 -0.00031
Cl28 0.00075 0.00027 -0.00198
Cl29 -0.00011 0.00106 -0.00090
Cl30 0.00045 -0.00255 0.00140
Cl31 -0.00026 -0.00089 -0.00034
Cl32 -0.00094 -0.00025 0.00050
Cl33 -0.00081 0.00154 0.00290
Cl34 0.00022 0.00107 -0.00017
Cl35 0.00356 0.00368 0.00152
Cl36 -0.00081 -0.00036 0.00178
Rb1 -0.00049 -0.00011 -0.00077
Rb2 0.00010 -0.00062 0.00008
Rb3 0.00089 0.00154 -0.00016
Rb4 -0.00051 0.00107 0.00019
Tl1 0.00072 0.00024 0.00068
Tl2 0.00021 0.00170 -0.00027
Tl3 0.00018 0.00034 -0.00078
Tl4 0.00013 -0.00062 -0.00012
V1 -0.00023 -0.00143 -0.00027
V2 0.00005 0.00031 -0.00133
V3 0.00018 -0.00024 0.00006
V4 -0.00038 0.00134 -0.00153
V5 0.00066 -0.00098 0.00061
V6 -0.00191 0.01154 0.00024
V7 -0.00030 -0.00124 -0.00082
V8 -0.00163 0.02535 0.01756
V9 0.00032 -0.00009 0.00120
V10 -0.00065 0.00040 -0.00124
V11 0.00027 -0.00057 0.00173
V12 -0.00010 0.00012 -0.00084
K1 -0.00004 0.00042 -0.00106
K2 0.00016 -0.00041 0.00061
K3 0.00028 0.00068 0.00022
K4 0.00005 -0.00054 0.00023

Cl15 moved by -0.00474 -0.01423 0.00001
Cl1 -0.00040 0.00016 0.00068
Cl2 0.00025 -0.00163 0.00031
Cl3 0.00089 -0.00043 -0.00013
Cl4 0.00092 0.00039 -0.00091
Cl5 -0.00074 -0.00070 -0.00051
Cl6 0.00082 -0.00097 0.00001
Cl7 0.00085 -0.00166 0.00180
Cl8 -0.00073 -0.00128 0.00100
Cl9 -0.00031 0.00096 0.00056
Cl10 -0.00011 0.00156 0.00062
Cl11 0.00108 0.00031 -0.00103
Cl12 0.00040 0.00111 0.00072
Cl13 -0.00108 -0.00063 0.00006
Cl14 0.00069 -0.00172 -0.00089
Cl15 -0.00230 0.05323 0.02121
Cl16 0.00042 -0.00119 -0.00037
Cl17 0.00230 -0.00237 0.00053
Cl18 -0.00435 -0.00044 -0.00079
Cl19 -0.00032 -0.00215 0.00048
Cl20 -0.00078 -0.00080 0.00016
Cl21 -0.00093 0.00265 0.00072
Cl22 0.00653 -0.00742 0.00016
Cl23 0.00113 0.00079 0.00010
Cl24 -0.00008 0.00254 0.00159
Cl25 -0.00107 0.00078 0.00012
Cl26 0.00050 -0.00078 -0.00029
Cl27 0.00019 -0.00054 -0.00108
Cl28 0.00042 -0.00008 -0.00132
Cl29 -0.00020 0.00125 -0.00057
Cl30 -0.00037 0.00085 -0.00088
Cl31 -0.00013 -0.00150 0.00003
Cl32 -0.00095 -0.00025 0.00114
Cl33 -0.00009 -0.00065 -0.00271
Cl34 -0.00023 0.00056 -0.00117
Cl35 -0.00203 -0.00345 -0.00394
Cl36 -0.00105 -0.00032 0.00017
Rb1 -0.00027 -0.00014 -0.00013
Rb2 0.00020 0.00054 0.00040
Rb3 -0.00033 -0.00178 0.00128
Rb4 -0.00014 -0.00105 -0.00062
Tl1 -0.00010 0.00107 -0.00091
Tl2 -0.00109 -0.00259 -0.00075
Tl3 -0.00114 0.00049 -0.00081
Tl4 -0.00082 0.00029 0.00074
V1 -0.00019 0.00081 -0.00083
V2 -0.00030 -0.00077 -0.00019
V3 -0.00001 0.00023 -0.00072
V4 -0.00002 -0.00171 -0.00033
V5 0.00024 0.00174 0.00039
V6 0.00139 -0.01120 -0.00028
V7 0.00010 0.00166 -0.00052
V8 0.00166 -0.02698 -0.01708
V9 0.00058 0.00007 0.00030
V10 0.00085 0.00012 0.00253
V11 -0.00008 0.00075 0.00015
V12 0.00017 -0.00009 0.00092
K1 -0.00043 0.00022 -0.00008
K2 0.00041 0.00157 0.00054
K3 0.00019 0.00065 -0.00016
K4 0.00018 -0.00020 0.00059

Cl15 moved by 0.00334 0.00540 0.01359
Cl1 -0.00034 0.00063 0.00100
Cl2 0.00036 -0.00045 -0.00002
Cl3 0.00115 -0.00037 0.00087
Cl4 0.00084 0.00027 -0.00022
Cl5 0.00120 0.00338 0.00024
Cl6 -0.00037 -0.00071 0.00220
Cl7 0.00035 -0.00125 0.00122
Cl8 -0.00040 -0.00021 0.00049
Cl9 -0.00078 0.00025 0.00212
Cl10 0.00059 0.00061 0.00081
Cl11 0.00080 0.00037 0.00039
Cl12 -0.00371 0.00056 0.00313
Cl13 -0.00117 0.00080 -0.00028
Cl14 0.00025 -0.00054 -0.00111
Cl15 -0.00370 -0.03740 -0.05640
Cl16 -0.00004 0.00048 -0.00093
Cl17 -0.00063 0.00076 -0.00178
Cl18 0.00381 -0.00050 0.00055
Cl19 -0.00033 -0.00094 -0.00041
Cl20 -0.00085 -0.00022 -0.00026
Cl21 0.00092 -0.00075 -0.00080
Cl22 -0.00282 0.00323 -0.00361
Cl23 0.00454 -0.00200 0.00266
Cl24 -0.00740 0.00119 0.00166
Cl25 -0.00088 0.00035 -0.00005
Cl26 0.00060 -0.00068 -0.00035
Cl27 0.00085 -0.00032 0.00013
Cl28 0.00057 0.00004 -0.00192
Cl29 -0.00019 0.00088 -0.00036
Cl30 0.00166 0.00005 0.00659
Cl31 -0.00021 -0.00097 -0.00006
Cl32 -0.00098 -0.00036 0.00112
Cl33 -0.00075 0.00363 0.00285
Cl34 0.00040 0.00126 0.00002
Cl35 0.00411 0.00373 -0.00024
Cl36 -0.00067 -0.00006 0.00240
Rb1 -0.00046 -0.00019 -0.00155
Rb2 -0.00003 -0.00057 0.00051
Rb3 0.00033 0.00027 0.00242
Rb4 -0.00131 0.00090 0.00066
Tl1 0.00059 0.00090 0.00048
Tl2 -0.00045 0.00039 0.00115
Tl3 0.00046 0.00045 0.00110
Tl4 0.00022 -0.00116 0.00046
V1 -0.00055 -0.00093 -0.00098
V2 -0.00012 -0.00007 -0.00196
V3 0.00006 0.00014 -0.00105
V4 -0.00077 0.00038 -0.00104
V5 0.00094 -0.00003 0.00129
V6 0.00861 0.00152 0.01012
V7 -0.00005 -0.00059 -0.00003
V8 -0.00323 0.02445 0.02962
V9 0.00029 0.00014 0.00058
V10 -0.00151 -0.00093 -0.00139
V11 0.00011 0.00001 0.00136
V12 -0.00032 -0.00026 -0.00167
K1 0.00019 0.00023 -0.00185
K2 0.00016 -0.00030 0.00101
K3 0.00025 0.00082 -0.00044
K4 0.00000 -0.00043 -0.00042

Cl15 moved by -0.00334 -0.00540 -0.01359
Cl1 -0.00048 0.00028 0.00038
Cl2 0.00076 -0.00030 -0.00037
Cl3 0.00092 -0.00074 -0.00043
Cl4 0.00098 0.00060 -0.00161
Cl5 -0.00101 -0.00104 -0.00064
Cl6 0.00086 -0.00114 -0.00045
Cl7 0.00024 -0.00097 0.00073
Cl8 -0.00087 -0.00027 0.00116
Cl9 -0.00033 0.00072 0.00017
Cl10 0.00014 0.00114 -0.00005
Cl11 0.00107 0.00021 -0.00146
Cl12 0.00300 -0.00021 -0.00084
Cl13 -0.00100 -0.00019 0.00080
Cl14 0.00049 -0.00114 -0.00051
Cl15 0.00483 0.03881 0.05765
Cl16 0.00057 -0.00114 0.00006
Cl17 0.00000 0.00141 0.00023
Cl18 -0.00314 -0.00141 0.00047
Cl19 -0.00015 -0.00192 0.00097
Cl20 -0.00084 -0.00049 0.00023
Cl21 -0.00175 0.00194 0.00213
Cl22 0.00303 -0.00116 0.00289
Cl23 -0.00273 0.00163 -0.00253
Cl24 0.00657 -0.00147 -0.00074
Cl25 -0.00125 0.00094 -0.00013
Cl26 0.00061 -0.00056 -0.00095
Cl27 0.00012 -0.00093 -0.00152
Cl28 0.00060 0.00015 -0.00137
Cl29 -0.00012 0.00144 -0.00111
Cl30 -0.00161 -0.00179 -0.00628
Cl31 -0.00017 -0.00143 -0.00025
Cl32 -0.00091 -0.00014 0.00052
Cl33 -0.00014 -0.00280 -0.00266
Cl34 -0.00041 0.00036 -0.00136
Cl35 -0.00256 -0.00347 -0.00211
Cl36 -0.00119 -0.00062 -0.00044
Rb1 -0.00031 -0.00005 0.00064
Rb2 0.00033 0.00048 -0.00003
Rb3 0.00021 -0.00056 -0.00121
Rb4 0.00065 -0.00088 -0.00109
Tl1 0.00004 0.00042 -0.00070
Tl2 -0.00032 -0.00113 -0.00229
Tl3 -0.00140 0.00048 -0.00252
Tl4 -0.00092 0.00085 0.00015
V1 0.00014 0.00029 -0.00011
V2 -0.00012 -0.00038 0.00043
V3 0.00011 -0.00015 0.00039
V4 0.00036 -0.00075 -0.00082
V5 -0.00004 0.00080 -0.00029
V6 -0.00896 -0.00131 -0.01016
V7 -0.00015 0.00099 -0.00130
V8 0.00344 -0.02736 -0.03008
V9 0.00061 -0.00016 0.00092
V10 0.00173 0.00148 0.00267
V11 0.00007 0.00018 0.00051
V12 0.00040 0.00029 0.00174
K1 -0.00067 0.00040 0.00072
K2 0.00041 0.00147 0.00014
K3 0.00021 0.00051 0.00049
K4 0.00023 -0.00032 0.00125

Cl16 moved by 0.01500 -0.00001 -0.00003
Cl1 0.00406 -0.00158 -0.00303
Cl2 0.00138 0.00243 0.00187
Cl3 0.00131 -0.00050 0.00009
Cl4 0.00145 0.00044 -0.00071
Cl5 0.00546 0.00040 0.00255
Cl6 -0.00029 0.00013 -0.00053
Cl7 0.00093 -0.00103 0.00110
Cl8 0.00328 0.00174 0.00093
Cl9 -0.00079 0.00043 0.00142
Cl10 0.00031 0.00111 0.00036
Cl11 0.00095 0.00039 -0.00070
Cl12 -0.00044 0.00072 0.00102
Cl13 0.00461 -0.00193 -0.00756
Cl14 0.00141 -0.00166 0.00341
Cl15 0.00083 -0.00052 -0.00066
Cl16 -0.08099 -0.02145 0.02007
Cl17 -0.00075 0.00200 0.00141
Cl18 0.00080 -0.00076 0.00059
Cl19 -0.00115 0.00136 -0.00367
Cl20 -0.00247 -0.00047 0.00024
Cl21 -0.00065 0.00042 0.00094
Cl22 0.00042 0.00089 -0.00014
Cl23 0.00134 -0.00124 0.00006
Cl24 -0.00037 -0.00013 0.00045
Cl25 -0.00105 0.00074 0.00007
Cl26 0.00063 -0.00071 -0.00071
Cl27 0.00040 -0.00061 -0.00077
Cl28 0.00113 0.00011 -0.00182
Cl29 -0.00015 0.00114 -0.00088
Cl30 0.00003 -0.00084 0.00022
Cl31 -0.00012 -0.00121 0.00005
Cl32 -0.00113 -0.00025 0.00053
Cl33 -0.00045 0.00042 0.00009
Cl34 -0.00010 0.00084 -0.00077
Cl35 0.00090 0.00030 -0.00130
Cl36 -0.00107 -0.00045 0.00114
Rb1 -0.00045 -0.00003 -0.00047
Rb2 0.00423 0.00173 0.00133
Rb3 0.00048 0.00010 0.00095
Rb4 -0.00040 -0.00021 -0.00028
Tl1 0.00117 0.00183 -0.00021
Tl2 -0.00046 -0.00116 -0.00046
Tl3 0.00153 0.00052 -0.00085
Tl4 0.00019 -0.00008 0.00056
V1 -0.00250 -0.00088 -0.00221
V2 -0.00023 -0.00076 -0.00054
V3 -0.00006 0.00072 0.00012
V4 -0.00040 -0.00025 -0.00091
V5 0.01158 0.00156 -0.00658
V6 -0.00029 0.00025 -0.00012
V7 0.04536 0.01546 -0.00917
V8 -0.00029 -0.00019 0.00088
V9 0.00037 -0.00001 0.00089
V10 0.00013 0.00023 0.00068
V11 0.00004 -0.00025 0.00015
V12 0.00049 -0.00032 0.00027
K1 -0.00054 0.00024 -0.00048
K2 -0.00040 0.00041 0.00116
K3 0.00023 0.00058 -0.00014
K4 0.00072 -0.00028 0.00010

Cl16 moved by -0.01500 0.00001 0.00003
Cl1 -0.00498 0.00254 0.00453
Cl2 -0.00030 -0.00320 -0.00225
Cl3 0.00075 -0.00060 0.00035
Cl4 0.00035 0.00043 -0.00112
Cl5 -0.00520 0.00188 -0.00290
Cl6 0.00081 -0.00197 0.00225
Cl7 -0.00034 -0.00119 0.00085
Cl8 -0.00451 -0.00219 0.00071
Cl9 -0.00031 0.00056 0.00086
Cl10 0.00042 0.00065 0.00042
Cl11 0.00093 0.00019 -0.00038
Cl12 -0.00021 -0.00037 0.00126
Cl13 -0.00668 0.00250 0.00794
Cl14 -0.00066 -0.00002 -0.00511
Cl15 0.00080 -0.00020 -0.00011
Cl16 0.07864 0.01951 -0.02050
Cl17 0.00012 0.00022 -0.00296
Cl18 -0.00019 -0.00115 0.00045
Cl19 0.00060 -0.00427 0.00427
Cl20 0.00079 -0.00025 -0.00024
Cl21 -0.00016 0.00077 0.00041
Cl22 -0.00017 0.00107 -0.00061
Cl23 0.00038 0.00093 0.00002
Cl24 -0.00048 -0.00017 0.00044
Cl25 -0.00108 0.00056 -0.00025
Cl26 0.00057 -0.00053 -0.00059
Cl27 0.00058 -0.00065 -0.00062
Cl28 0.00004 0.00007 -0.00148
Cl29 -0.00015 0.00118 -0.00059
Cl30 0.00004 -0.00088 0.00024
Cl31 -0.00026 -0.00119 -0.00036
Cl32 -0.00076 -0.00024 0.00112
Cl33 -0.00046 0.00047 0.00013
Cl34 0.00009 0.00079 -0.00058
Cl35 0.00068 0.00000 -0.00105
Cl36 -0.00079 -0.00023 0.00081
Rb1 -0.00030 -0.00022 -0.00044
Rb2 -0.00436 -0.00198 -0.00093
Rb3 0.00004 -0.00044 0.00029
Rb4 -0.00025 0.00022 -0.00014
Tl1 -0.00057 -0.00050 -0.00002
Tl2 -0.00031 0.00043 -0.00069
Tl3 -0.00248 0.00018 -0.00080
Tl4 -0.00089 -0.00022 0.00006
V1 0.00211 0.00025 0.00110
V2 -0.00002 0.00029 -0.00099
V3 0.00023 -0.00074 -0.00078
V4 -0.00002 -0.00012 -0.00097
V5 -0.01081 -0.00082 0.00779
V6 -0.00006 -0.00006 0.00008
V7 -0.04221 -0.01354 0.00725
V8 0.00008 -0.00038 0.00083
V9 0.00053 -0.00001 0.00060
V10 0.00007 0.00032 0.00061
V11 0.00012 0.00044 0.00172
V12 -0.00042 0.00035 -0.00019
K1 0.00006 0.00040 -0.00065
K2 0.00098 0.00076 -0.00001
K3 0.00023 0.00074 0.00020
K4 -0.00049 -0.00046 0.00073

Cl16 moved by 0.00474 0.01423 -0.00001
Cl1 0.00002 -0.00074 0.00035
Cl2 0.00400 0.00273 0.00180
Cl3 0.00111 -0.00032 0.00008
Cl4 0.00109 0.00028 -0.00058
Cl5 0.00044 -0.00097 0.00081
Cl6 0.00048 0.00123 -0.00290
Cl7 0.00006 -0.00096 0.00154
Cl8 0.00247 -0.00043 0.00084
Cl9 -0.00037 0.00107 0.00059
Cl10 0.00043 0.00156 0.00033
Cl11 0.00107 0.00050 -0.00104
Cl12 0.00011 0.00107 0.00102
Cl13 -0.00279 -0.00196 0.00040
Cl14 0.00034 -0.00178 -0.00093
Cl15 0.00076 0.00046 0.00004
Cl16 -0.04509 -0.03985 0.01399
Cl17 0.00024 0.00229 0.00431
Cl18 0.00006 -0.00017 0.00094
Cl19 0.00312 0.00371 -0.00830
Cl20 -0.00143 -0.00189 0.00030
Cl21 -0.00029 0.00161 0.00051
Cl22 -0.00026 0.00173 -0.00125
Cl23 0.00012 0.00232 0.00006
Cl24 -0.00038 0.00009 0.00045
Cl25 -0.00097 0.00065 0.00032
Cl26 0.00061 -0.00058 -0.00049
Cl27 0.00044 -0.00063 -0.00099
Cl28 0.00073 0.00003 -0.00135
Cl29 -0.00013 0.00103 -0.00062
Cl30 0.00000 -0.00073 0.00020
Cl31 -0.00008 -0.00126 0.00001
Cl32 -0.00103 -0.00033 0.00172
Cl33 -0.00059 0.00051 -0.00008
Cl34 -0.00014 0.00090 -0.00100
Cl35 0.00105 0.00052 -0.00151
Cl36 -0.00109 -0.00044 0.00076
Rb1 -0.00031 -0.00045 -0.00039
Rb2 0.00300 0.00170 0.00103
Rb3 0.00048 -0.00019 0.00033
Rb4 -0.00049 -0.00050 -0.00038
Tl1 0.00092 0.00247 -0.00003
Tl2 -0.00053 -0.00173 -0.00035
Tl3 0.00080 -0.00042 -0.00084
Tl4 0.00017 -0.00037 0.00130
V1 -0.00162 0.00052 -0.00159
V2 -0.00060 -0.00119 -0.00031
V3 0.00012 0.00048 -0.00064
V4 -0.00052 -0.00127 -0.00092
V5 0.00496 0.00997 -0.00466
V6 0.00006 -0.00109 -0.00006
V7 0.02879 0.01886 -0.00661
V8 -0.00009 -0.00093 0.00100
V9 0.00038 -0.00001 0.00012
V10 0.00019 0.00016 0.00109
V11 -0.00027 0.00096 0.00018
V12 0.00055 -0.00036 0.00082
K1 -0.00045 0.00052 -0.00040
K2 -0.00010 0.00091 0.00105
K3 0.00020 0.00033 -0.00025
K4 0.00042 0.00026 0.00016

Cl16 moved by -0.00474 -0.01423 0.00001
Cl1 -0.00081 0.00163 0.00100
Cl2 -0.00281 -0.00344 -0.00216
Cl3 0.00096 -0.00078 0.00037
Cl4 0.00073 0.00058 -0.00126
Cl5 -0.00034 0.00326 -0.00123
Cl6 0.00003 -0.00310 0.00471
Cl7 0.00053 -0.00127 0.00042
Cl8 -0.00372 -0.00008 0.00080
Cl9 -0.00073 -0.00010 0.00170
Cl10 0.00030 0.00020 0.00044
Cl11 0.00080 0.00008 -0.00004
Cl12 -0.00077 -0.00074 0.00127
Cl13 0.00053 0.00259 0.00019
Cl14 0.00044 0.00009 -0.00066
Cl15 0.00087 -0.00118 -0.00082
Cl16 0.04417 0.03857 -0.01471
Cl17 -0.00090 -0.00010 -0.00597
Cl18 0.00057 -0.00172 0.00010
Cl19 -0.00350 -0.00647 0.00868
Cl20 -0.00024 0.00117 -0.00030
Cl21 -0.00052 -0.00042 0.00084
Cl22 0.00050 0.00024 0.00049
Cl23 0.00160 -0.00263 0.00001
Cl24 -0.00047 -0.00039 0.00043
Cl25 -0.00116 0.00065 -0.00050
Cl26 0.00060 -0.00066 -0.00081
Cl27 0.00055 -0.00063 -0.00041
Cl28 0.00043 0.00016 -0.00194
Cl29 -0.00018 0.00128 -0.00086
Cl30 0.00007 -0.00099 0.00026
Cl31 -0.00030 -0.00114 -0.00031
Cl32 -0.00086 -0.00017 -0.00007
Cl33 -0.00032 0.00037 0.00029
Cl34 0.00013 0.00072 -0.00034
Cl35 0.00054 -0.00022 -0.00084
Cl36 -0.00077 -0.00024 0.00119
Rb1 -0.00045 0.00020 -0.00053
Rb2 -0.00288 -0.00183 -0.00058
Rb3 0.00004 -0.00016 0.00091
Rb4 -0.00016 0.00051 -0.00004
Tl1 -0.00037 -0.00091 -0.00017
Tl2 -0.00024 0.00101 -0.00080
Tl3 -0.00174 0.00111 -0.00080
Tl4 -0.00086 0.00007 -0.00068
V1 0.00121 -0.00112 0.00049
V2 0.00036 0.00073 -0.00123
V3 0.00005 -0.00048 -0.00002
V4 0.00009 0.00089 -0.00095
V5 -0.00413 -0.00929 0.00587
V6 -0.00041 0.00127 0.00004
V7 -0.02734 -0.01796 0.00501
V8 -0.00012 0.00036 0.00072
V9 0.00052 -0.00002 0.00137
V10 0.00001 0.00038 0.00020
V11 0.00045 -0.00080 0.00168
V12 -0.00048 0.00039 -0.00074
K1 -0.00003 0.00011 -0.00073
K2 0.00067 0.00027 0.00009
K3 0.00026 0.00100 0.00029
K4 -0.00020 -0.00100 0.00068

Cl16 moved by 0.00334 0.00540 0.01359
Cl1 -0.00351 0.00141 0.00249
Cl2 0.00430 0.00312 0.00043
Cl3 0.00104 -0.00069 0.00003
Cl4 0.00089 0.00062 -0.00023
Cl5 0.00412 0.00047 0.00026
Cl6 -0.00056 -0.00419 0.00380
Cl7 0.00026 -0.00074 0.00126
Cl8 0.00096 -0.00016 -0.00128
Cl9 -0.00043 0.00048 0.00113
Cl10 0.00035 0.00113 0.00032
Cl11 0.00082 -0.00004 -0.00003
Cl12 -0.00029 0.00047 0.00069
Cl13 -0.00736 0.00028 0.00165
Cl14 0.00353 -0.00245 0.00219
Cl15 0.00069 -0.00008 -0.00071
Cl16 -0.00678 -0.00979 -0.06792
Cl17 0.00141 0.00486 0.00429
Cl18 0.00038 -0.00049 0.00023
Cl19 -0.00254 -0.00435 -0.00079
Cl20 -0.00096 -0.00097 0.00406
Cl21 -0.00027 0.00099 0.00021
Cl22 -0.00017 0.00130 -0.00130
Cl23 0.00074 0.00075 -0.00016
Cl24 -0.00034 -0.00014 0.00035
Cl25 -0.00085 0.00114 0.00087
Cl26 0.00054 -0.00033 -0.00005
Cl27 0.00048 -0.00070 -0.00028
Cl28 0.00090 0.00037 -0.00103
Cl29 -0.00002 0.00136 -0.00021
Cl30 0.00002 -0.00071 0.00040
Cl31 0.00022 -0.00131 0.00063
Cl32 -0.00095 -0.00005 0.00162
Cl33 -0.00035 0.00027 0.00022
Cl34 0.00001 0.00046 -0.00029
Cl35 0.00067 0.00006 -0.00126
Cl36 -0.00090 -0.00051 0.00131
Rb1 -0.00041 -0.00013 -0.00082
Rb2 0.00275 0.00124 0.00214
Rb3 0.00069 -0.00089 0.00001
Rb4 -0.00061 -0.00070 -0.00032
Tl1 0.00104 -0.00011 0.00154
Tl2 -0.00048 -0.00106 0.00021
Tl3 -0.00050 0.00144 0.00072
Tl4 -0.00037 0.00099 -0.00016
V1 -0.00087 -0.00072 -0.00053
V2 0.00001 0.00026 -0.00037
V3 -0.00007 -0.00057 -0.00144
V4 -0.00036 -0.00056 -0.00042
V5 -0.00262 0.00215 0.04348
V6 -0.00005 -0.00039 0.00043
V7 0.00765 0.00561 0.00694
V8 -0.00004 -0.00047 0.00105
V9 0.00008 -0.00039 -0.00046
V10 -0.00001 0.00039 0.00031
V11 -0.00134 -0.00019 -0.00102
V12 -0.00040 0.00052 -0.00081
K1 -0.00016 0.00053 -0.00108
K2 0.00017 0.00114 0.00055
K3 0.00024 0.00045 -0.00096
K4 -0.00025 -0.00051 -0.00186

Cl16 moved by -0.00334 -0.00540 -0.01359
Cl1 0.00263 -0.00050 -0.00111
Cl2 -0.00309 -0.00380 -0.00082
Cl3 0.00102 -0.00041 0.00041
Cl4 0.00092 0.00024 -0.00161
Cl5 -0.00389 0.00180 -0.00068
Cl6 0.00105 0.00229 -0.00204
Cl7 0.00034 -0.00149 0.00070
Cl8 -0.00225 -0.00034 0.00292
Cl9 -0.00067 0.00051 0.00115
Cl10 0.00037 0.00063 0.00045
Cl11 0.00106 0.00062 -0.00105
Cl12 -0.00036 -0.00012 0.00159
Cl13 0.00520 0.00033 -0.00109
Cl14 -0.00280 0.00079 -0.00385
Cl15 0.00094 -0.00063 -0.00006
Cl16 0.00701 0.00897 0.07043
Cl17 -0.00210 -0.00274 -0.00597
Cl18 0.00024 -0.00141 0.00081
Cl19 0.00202 0.00142 0.00144
Cl20 -0.00071 0.00027 -0.00415
Cl21 -0.00054 0.00020 0.00114
Cl22 0.00042 0.00067 0.00055
Cl23 0.00097 -0.00105 0.00024
Cl24 -0.00051 -0.00017 0.00054
Cl25 -0.00129 0.00015 -0.00105
Cl26 0.00067 -0.00091 -0.00125
Cl27 0.00050 -0.00056 -0.00112
Cl28 0.00026 -0.00018 -0.00226
Cl29 -0.00029 0.00095 -0.00126
Cl30 0.00005 -0.00102 0.00006
Cl31 -0.00060 -0.00109 -0.00094
Cl32 -0.00094 -0.00044 0.00002
Cl33 -0.00056 0.00062 0.00000
Cl34 -0.00001 0.00117 -0.00106
Cl35 0.00091 0.00024 -0.00109
Cl36 -0.00096 -0.00017 0.00064
Rb1 -0.00035 -0.00011 -0.00009
Rb2 -0.00254 -0.00135 -0.00164
Rb3 -0.00017 0.00055 0.00123
Rb4 -0.00003 0.00072 -0.00010
Tl1 -0.00042 0.00144 -0.00175
Tl2 -0.00029 0.00033 -0.00135
Tl3 -0.00048 -0.00068 -0.00237
Tl4 -0.00033 -0.00129 0.00077
V1 0.00045 0.00010 -0.00055
V2 -0.00026 -0.00073 -0.00116
V3 0.00025 0.00057 0.00078
V4 -0.00006 0.00018 -0.00145
V5 0.00398 -0.00114 -0.04578
V6 -0.00030 0.00057 -0.00047
V7 -0.00791 -0.00521 -0.00828
V8 -0.00017 -0.00011 0.00065
V9 0.00082 0.00037 0.00195
V10 0.00022 0.00015 0.00098
V11 0.00154 0.00037 0.00290
V12 0.00047 -0.00050 0.00089
K1 -0.00031 0.00011 -0.00005
K2 0.00040 0.00003 0.00060
K3 0.00022 0.00088 0.00102
K4 0.00048 -0.00023 0.00267

Cl17 moved by 0.01500 -0.00001 -0.00003
Cl1 -0.00043 0.00037 0.00072
Cl2 0.00061 -0.00017 0.00012
Cl3 0.00107 -0.00049 0.00016
Cl4 0.00088 0.00047 -0.00080
Cl5 0.00046 0.00114 0.00007
Cl6 0.00015 -0.00100 0.00101
Cl7 0.00036 -0.00110 0.00113
Cl8 -0.00019 -0.00009 0.00096
Cl9 -0.00065 0.00042 0.00124
Cl10 0.00033 0.00092 0.00044
Cl11 0.00083 0.00025 -0.00059
Cl12 -0.00085 0.00079 -0.00004
Cl13 0.00421 0.00359 0.00196
Cl14 -0.00035 -0.00674 -0.00090
Cl15 0.00261 -0.00379 0.00018
Cl16 -0.00018 0.00038 0.00130
Cl17 -0.04731 -0.00883 -0.01857
Cl18 0.00083 -0.00063 0.00034
Cl19 -0.00052 0.00113 0.00081
Cl20 -0.00175 0.00406 -0.00473
Cl21 -0.00033 0.00089 0.00060
Cl22 0.00021 0.00068 -0.00045
Cl23 0.00103 -0.00015 0.00006
Cl24 -0.00006 -0.00011 0.00039
Cl25 -0.00145 0.00129 0.00161
Cl26 0.00112 -0.00064 -0.00050
Cl27 0.00046 -0.00037 -0.00049
Cl28 0.00596 -0.00113 0.00184
Cl29 0.00025 0.00136 -0.00069
Cl30 -0.00021 -0.00094 0.00016
Cl31 -0.00031 -0.00255 0.00200
Cl32 -0.00085 -0.00018 0.00129
Cl33 -0.00047 0.00032 0.00001
Cl34 0.00010 0.00096 -0.00074
Cl35 0.00070 0.00030 -0.00127
Cl36 -0.00093 -0.00034 0.00102
Rb1 -0.00056 0.00001 -0.00065
Rb2 0.00170 -0.00041 -0.00057
Rb3 0.00236 -0.00033 -0.00042
Rb4 0.00286 0.00418 0.00179
Tl1 0.00060 0.00038 -0.00033
Tl2 -0.00028 -0.00046 -0.00070
Tl3 -0.00085 0.00109 -0.00197
Tl4 0.00019 -0.00045 0.00047
V1 -0.00045 -0.00035 -0.00074
V2 -0.00008 -0.00015 -0.00059
V3 -0.00013 -0.00001 -0.00048
V4 -0.00030 -0.00049 -0.00075
V5 0.01505 0.01597 0.00205
V6 -0.00080 -0.00012 -0.00005
V7 -0.00058 -0.00053 -0.00194
V8 -0.00015 0.00003 0.00131
V9 -0.00015 -0.00037 -0.00075
V10 0.00020 0.00019 0.00062
V11 0.01624 -0.00959 0.01361
V12 0.00012 -0.00011 -0.00007
K1 -0.00028 0.00032 -0.00058
K2 -0.00049 0.00076 0.00098
K3 0.00053 0.00079 0.00008
K4 0.00014 -0.00055 0.00004

Cl17 moved by -0.01500 0.00001 0.00003
Cl1 -0.00039 0.00054 0.00066
Cl2 0.00050 -0.00059 -0.00051
Cl3 0.00099 -0.00061 0.00029
Cl4 0.00094 0.00039 -0.00104
Cl5 -0.00030 0.00114 -0.00048
Cl6 0.00036 -0.00085 0.00073
Cl7 0.00024 -0.00112 0.00083
Cl8 -0.00109 -0.00040 0.00070
Cl9 -0.00045 0.00056 0.00104
Cl10 0.00040 0.00083 0.00034
Cl11 0.00105 0.00033 -0.00049
Cl12 0.00021 -0.00042 0.00230
Cl13 -0.00624 -0.00288 -0.00139
Cl14 0.00113 0.00505 -0.00074
Cl15 -0.00097 0.00300 -0.00095
Cl16 0.00070 -0.00108 -0.00218
Cl17 0.04661 0.01024 0.01758
Cl18 -0.00021 -0.00127 0.00071
Cl19 0.00002 -0.00398 -0.00025
Cl20 0.00004 -0.00477 0.00471
Cl21 -0.00048 0.00031 0.00076
Cl22 0.00004 0.00128 -0.00029
Cl23 0.00069 -0.00016 0.00002
Cl24 -0.00078 -0.00020 0.00050
Cl25 -0.00067 0.00001 -0.00177
Cl26 0.00009 -0.00060 -0.00080
Cl27 0.00053 -0.00089 -0.00091
Cl28 -0.00492 0.00136 -0.00525
Cl29 -0.00055 0.00096 -0.00080
Cl30 0.00028 -0.00078 0.00029
Cl31 -0.00005 0.00016 -0.00232
Cl32 -0.00104 -0.00031 0.00036
Cl33 -0.00044 0.00057 0.00020
Cl34 -0.00010 0.00066 -0.00061
Cl35 0.00088 0.00000 -0.00108
Cl36 -0.00092 -0.00034 0.00093
Rb1 -0.00020 -0.00026 -0.00025
Rb2 -0.00149 0.00037 0.00115
Rb3 -0.00163 -0.00006 0.00153
Rb4 -0.00357 -0.00434 -0.00227
Tl1 0.00002 0.00096 0.00009
Tl2 -0.00049 -0.00027 -0.00046
Tl3 -0.00013 -0.00032 0.00029
Tl4 -0.00089 0.00015 0.00015
V1 0.00004 -0.00027 -0.00035
V2 -0.00017 -0.00032 -0.00093
V3 0.00030 0.00000 -0.00017
V4 -0.00012 0.00011 -0.00113
V5 -0.01404 -0.01469 -0.00096
V6 0.00045 0.00031 0.00001
V7 0.00039 0.00094 0.00059
V8 -0.00006 -0.00060 0.00040
V9 0.00103 0.00035 0.00225
V10 0.00000 0.00035 0.00067
V11 -0.01619 0.01011 -0.01220
V12 -0.00005 0.00013 0.00016
K1 -0.00019 0.00032 -0.00055
K2 0.00106 0.00041 0.00017
K3 -0.00007 0.00053 -0.00003
K4 0.00010 -0.00020 0.00079

Cl17 moved by 0.00474 0.01423 -0.00001
Cl1 -0.00047 0.00044 0.00089
Cl2 0.00075 0.00005 0.00022
Cl3 0.00117 -0.00072 -0.00005
Cl4 0.00085 0.00037 -0.00064
Cl5 0.00028 0.00070 0.00020
Cl6 0.00018 -0.00123 0.00085
Cl7 0.00025 -0.00091 0.00099
Cl8 -0.00037 0.00009 0.00129
Cl9 -0.00070 0.00056 0.00090
Cl10 0.00042 0.00127 -0.00004
Cl11 0.00093 0.00040 -0.00105
Cl12 0.00034 0.00235 -0.00347
Cl13 0.00281 0.00008 0.00151
Cl14 -0.00430 0.00698 -0.00248
Cl15 -0.00244 0.00332 -0.00149
Cl16 0.00098 0.00079 0.00353
Cl17 -0.02490 -0.10330 0.01142
Cl18 0.00081 -0.00099 0.00021
Cl19 0.00185 0.00218 0.00164
Cl20 0.00108 0.00535 -0.00730
Cl21 -0.00039 0.00133 0.00040
Cl22 -0.00012 0.00212 -0.00045
Cl23 0.00092 0.00015 -0.00028
Cl24 -0.00012 0.00048 0.00061
Cl25 -0.00031 -0.00115 0.00193
Cl26 0.00087 -0.00092 -0.00067
Cl27 0.00061 0.00007 -0.00030
Cl28 0.00181 -0.00198 -0.00013
Cl29 -0.00009 0.00097 -0.00050
Cl30 -0.00013 -0.00019 0.00065
Cl31 -0.00153 -0.00225 -0.00143
Cl32 -0.00088 -0.00032 0.00105
Cl33 -0.00072 0.00099 0.00014
Cl34 0.00020 0.00145 -0.00097
Cl35 0.00084 0.00096 -0.00121
Cl36 -0.00090 -0.00023 0.00104
Rb1 -0.00037 -0.00028 -0.00015
Rb2 -0.00025 0.00189 0.00081
Rb3 0.00138 0.00119 0.00003
Rb4 0.00449 0.00709 0.00265
Tl1 0.00069 -0.00043 -0.00058
Tl2 -0.00039 -0.00168 -0.00023
Tl3 0.00014 0.00176 -0.00018
Tl4 -0.00010 -0.00219 0.00120
V1 -0.00038 -0.00038 -0.00107
V2 -0.00011 0.00004 0.00059
V3 0.00005 0.00015 -0.00051
V4 -0.00088 -0.00070 -0.00042
V5 0.02067 0.05275 0.00414
V6 0.00050 -0.00071 0.00024
V7 -0.00142 -0.00012 -0.00229
V8 0.00007 -0.00165 0.00051
V9 0.00033 0.00086 0.00045
V10 0.00005 -0.00069 0.00040
V11 -0.00441 0.02302 -0.01362
V12 0.00005 -0.00035 0.00018
K1 -0.00019 0.00031 -0.00075
K2 0.00026 0.00029 0.00103
K3 0.00035 0.00082 0.00067
K4 0.00009 -0.00035 -0.00011

Cl17 moved by -0.00474 -0.01423 0.00001
Cl1 -0.00035 0.00046 0.00048
Cl2 0.00036 -0.00082 -0.00061
Cl3 0.00089 -0.00038 0.00049
Cl4 0.00096 0.00050 -0.00120
Cl5 -0.00012 0.00158 -0.00061
Cl6 0.00033 -0.00061 0.00088
Cl7 0.00035 -0.00132 0.00097
Cl8 -0.00091 -0.00059 0.00036
Cl9 -0.00040 0.00042 0.00139
Cl10 0.00031 0.00049 0.00082
Cl11 0.00094 0.00018 -0.00003
Cl12 -0.00100 -0.00203 0.00586
Cl13 -0.00497 0.00050 -0.00098
Cl14 0.00496 -0.00855 0.00083
Cl15 0.00415 -0.00410 0.00075
Cl16 -0.00045 -0.00150 -0.00438
Cl17 0.02302 0.10182 -0.01300
Cl18 -0.00019 -0.00090 0.00084
Cl19 -0.00230 -0.00498 -0.00105
Cl20 -0.00273 -0.00599 0.00714
Cl21 -0.00043 -0.00014 0.00096
Cl22 0.00037 -0.00016 -0.00029
Cl23 0.00080 -0.00046 0.00036
Cl24 -0.00073 -0.00079 0.00028
Cl25 -0.00181 0.00247 -0.00209
Cl26 0.00034 -0.00032 -0.00063
Cl27 0.00038 -0.00134 -0.00111
Cl28 -0.00061 0.00218 -0.00315
Cl29 -0.00021 0.00135 -0.00097
Cl30 0.00020 -0.00153 -0.00020
Cl31 0.00115 -0.00016 0.00113
Cl32 -0.00101 -0.00017 0.00060
Cl33 -0.00019 -0.00011 0.00007
Cl34 -0.00020 0.00017 -0.00038
Cl35 0.00075 -0.00066 -0.00114
Cl36 -0.00096 -0.00045 0.00090
Rb1 -0.00039 0.00004 -0.00076
Rb2 0.00055 -0.00200 -0.00034
Rb3 -0.00087 -0.00155 0.00122
Rb4 -0.00551 -0.00760 -0.00330
Tl1 -0.00007 0.00176 0.00034
Tl2 -0.00039 0.00095 -0.00094
Tl3 -0.00113 -0.00101 -0.00148
Tl4 -0.00060 0.00190 -0.00058
V1 -0.00003 -0.00023 -0.00003
V2 -0.00014 -0.00052 -0.00213
V3 0.00012 -0.00016 -0.00015
V4 0.00047 0.00032 -0.00147
V5 -0.01795 -0.04797 -0.00254
V6 -0.00086 0.00090 -0.00029
V7 0.00121 0.00056 0.00093
V8 -0.00028 0.00109 0.00120
V9 0.00056 -0.00089 0.00103
V10 0.00015 0.00124 0.00090
V11 0.00430 -0.02273 0.01511
V12 0.00003 0.00038 -0.00009
K1 -0.00029 0.00033 -0.00038
K2 0.00030 0.00089 0.00011
K3 0.00012 0.00052 -0.00063
K4 0.00014 -0.00040 0.00094

Cl17 moved by 0.00334 0.00540 0.01359
Cl1 -0.00050 0.00081 0.00132
Cl2 0.00076 0.00006 0.00032
Cl3 0.00100 -0.00070 0.00045
Cl4 0.00075 0.00056 -0.00024
Cl5 0.00031 0.00129 0.00036
Cl6 0.00028 -0.00105 0.00133
Cl7 0.00039 -0.00105 0.00141
Cl8 -0.00033 0.00013 0.00103
Cl9 -0.00052 0.00034 0.00154
Cl10 0.00028 0.00065 0.00073
Cl11 0.00086 0.00017 -0.00028
Cl12 -0.00143 -0.00225 0.00366
Cl13 0.00251 0.00118 0.00036
Cl14 -0.00233 0.00189 -0.00427
Cl15 0.00063 -0.00084 -0.00136
Cl16 0.00252 0.00450 0.00427
Cl17 -0.03055 -0.02252 -0.05081
Cl18 0.00046 -0.00118 0.00005
Cl19 0.00096 0.00148 -0.00057
Cl20 -0.00324 -0.00440 -0.00074
Cl21 -0.00040 0.00083 0.00035
Cl22 0.00009 0.00125 -0.00070
Cl23 0.00087 -0.00022 -0.00002
Cl24 -0.00012 0.00016 0.00012
Cl25 0.00117 0.00051 0.00605
Cl26 0.00099 -0.00068 -0.00020
Cl27 0.00056 -0.00017 -0.00036
Cl28 0.00406 -0.00060 -0.00098
Cl29 0.00019 0.00148 -0.00024
Cl30 -0.00011 -0.00016 0.00023
Cl31 0.00124 -0.00362 0.00134
Cl32 -0.00071 -0.00024 0.00182
Cl33 -0.00058 0.00051 -0.00006
Cl34 0.00005 0.00069 -0.00060
Cl35 0.00081 0.00055 -0.00153
Cl36 -0.00092 -0.00031 0.00130
Rb1 -0.00051 0.00017 -0.00098
Rb2 -0.00035 0.00099 0.00171
Rb3 -0.00073 0.00038 0.00241
Rb4 0.00363 0.00543 0.00276
Tl1 0.00072 -0.00027 -0.00058
Tl2 -0.00050 -0.00051 -0.00044
Tl3 -0.00136 0.00162 -0.00186
Tl4 -0.00026 -0.00045 0.00117
V1 -0.00042 -0.00068 -0.00142
V2 -0.00018 -0.00017 -0.00146
V3 -0.00014 -0.00023 -0.00132
V4 0.00020 0.00001 -0.00081
V5 0.01085 0.02417 0.01042
V6 -0.00016 -0.00002 0.00046
V7 -0.00152 -0.00056 -0.00135
V8 0.00002 -0.00076 0.00167
V9 -0.00114 0.00005 -0.00047
V10 0.00004 -0.00019 0.00057
V11 0.01161 -0.00920 0.02594
V12 -0.00007 -0.00004 -0.00059
K1 -0.00020 0.00014 -0.00100
K2 0.00001 0.00079 0.00147
K3 0.00055 0.00106 -0.00067
K4 0.00006 -0.00089 -0.00069

Cl17 moved by -0.00334 -0.00540 -0.01359
Cl1 -0.00033 0.00009 0.00005
Cl2 0.00035 -0.00083 -0.00070
Cl3 0.00107 -0.00040 -0.00001
Cl4 0.00107 0.00031 -0.00160
Cl5 -0.00015 0.00099 -0.00076
Cl6 0.00023 -0.00080 0.00040
Cl7 0.00021 -0.00117 0.00054
Cl8 -0.00095 -0.00063 0.00062
Cl9 -0.00058 0.00064 0.00075
Cl10 0.00045 0.00111 0.00004
Cl11 0.00101 0.00041 -0.00080
Cl12 0.00076 0.00256 -0.00136
Cl13 -0.00465 -0.00057 0.00016
Cl14 0.00310 -0.00366 0.00264
Cl15 0.00098 0.00015 0.00058
Cl16 -0.00191 -0.00502 -0.00500
Cl17 0.03022 0.02307 0.05007
Cl18 0.00016 -0.00072 0.00099
Cl19 -0.00144 -0.00432 0.00111
Cl20 0.00153 0.00363 0.00077
Cl21 -0.00042 0.00037 0.00101
Cl22 0.00015 0.00071 -0.00005
Cl23 0.00085 -0.00009 0.00010
Cl24 -0.00073 -0.00047 0.00077
Cl25 -0.00336 0.00081 -0.00641
Cl26 0.00021 -0.00055 -0.00109
Cl27 0.00043 -0.00109 -0.00103
Cl28 -0.00290 0.00080 -0.00231
Cl29 -0.00049 0.00084 -0.00124
Cl30 0.00018 -0.00157 0.00022
Cl31 -0.00163 0.00125 -0.00165
Cl32 -0.00119 -0.00025 -0.00018
Cl33 -0.00033 0.00038 0.00028
Cl34 -0.00006 0.00093 -0.00075
Cl35 0.00077 -0.00024 -0.00082
Cl36 -0.00094 -0.00037 0.00065
Rb1 -0.00025 -0.00041 0.00007
Rb2 0.00057 -0.00104 -0.00116
Rb3 0.00129 -0.00073 -0.00119
Rb4 -0.00447 -0.00572 -0.00324
Tl1 -0.00009 0.00159 0.00035
Tl2 -0.00027 -0.00022 -0.00072
Tl3 0.00037 -0.00085 0.00019
Tl4 -0.00044 0.00016 -0.00055
V1 0.00001 0.00006 0.00033
V2 -0.00007 -0.00030 -0.00007
V3 0.00031 0.00022 0.00066
V4 -0.00061 -0.00039 -0.00106
V5 -0.00950 -0.02237 -0.00942
V6 -0.00018 0.00021 -0.00050
V7 0.00130 0.00098 0.00002
V8 -0.00023 0.00019 0.00003
V9 0.00204 -0.00008 0.00195
V10 0.00017 0.00074 0.00072
V11 -0.01195 0.01017 -0.02484
V12 0.00014 0.00007 0.00067
K1 -0.00028 0.00050 -0.00012
K2 0.00056 0.00039 -0.00032
K3 -0.00009 0.00027 0.00073
K4 0.00018 0.00015 0.00152

Cl18 moved by 0.01500 -0.00001 -0.00003
Cl1 -0.00043 0.00067 0.00089
Cl2 0.00055 -0.00047 -0.00030
Cl3 0.00085 0.00013 0.00210
Cl4 0.00090 0.00042 -0.00092
Cl5 -0.00029 0.00100 -0.00022
Cl6 0.00112 -0.00083 0.00033
Cl7 0.00038 -0.00097 0.00093
Cl8 -0.00075 -0.00014 0.00077
Cl9 0.00009 0.00081 0.00088
Cl10 0.00047 -0.00048 0.00249
Cl11 0.00109 0.00039 -0.00018
Cl12 0.00630 -0.00066 0.00474
Cl13 0.00061 -0.00283 0.00077
Cl14 0.00048 -0.00054 -0.00086
Cl15 0.00592 0.00283 0.00087
Cl16 0.00076 -0.00077 -0.00030
Cl17 0.00019 0.00146 -0.00088
Cl18 -0.04480 -0.01149 -0.01835
Cl19 -0.00016 -0.00175 0.00024
Cl20 -0.00071 -0.00027 0.00002
Cl21 -0.00091 -0.00546 0.00070
Cl22 -0.00007 0.00340 0.00009
Cl23 0.00015 0.00425 -0.00458
Cl24 -0.00091 0.00058 0.00206
Cl25 -0.00103 0.00070 -0.00019
Cl26 0.00053 -0.00063 -0.00066
Cl27 0.00045 -0.00075 -0.00077
Cl28 0.00014 0.00069 -0.00283
Cl29 -0.00022 0.00105 -0.00067
Cl30 0.00037 -0.00093 0.00044
Cl31 -0.00021 -0.00113 -0.00015
Cl32 -0.00104 -0.00029 0.00074
Cl33 -0.00041 0.00063 0.00037
Cl34 0.00001 0.00085 -0.00062
Cl35 0.00121 0.00026 -0.00114
Cl36 -0.00101 -0.00032 0.00098
Rb1 -0.00003 -0.00004 -0.00041
Rb2 0.00325 0.00431 0.00222
Rb3 -0.00005 0.00032 -0.00022
Rb4 0.00115 -0.00032 -0.00096
Tl1 0.00079 0.00051 -0.00002
Tl2 -0.00147 -0.00017 -0.00006
Tl3 -0.00123 0.00072 -0.00019
Tl4 -0.00009 -0.00043 0.00018
V1 -0.00011 -0.00035 -0.00056
V2 -0.00106 -0.00073 -0.00209
V3 0.00017 -0.00009 -0.00037
V4 0.01527 -0.00977 0.01145
V5 -0.00013 0.00013 0.00030
V6 0.01426 0.01567 0.00167
V7 -0.00002 0.00052 -0.00034
V8 -0.00059 -0.00098 -0.00029
V9 0.00049 0.00008 0.00100
V10 -0.00010 0.00027 0.00059
V11 -0.00005 -0.00023 0.00115
V12 -0.00012 -0.00003 0.00020
K1 -0.00028 0.00018 -0.00087
K2 0.00035 0.00047 0.00051
K3 0.00003 0.00073 -0.00011
K4 0.00011 -0.00027 0.00047

Cl18 moved by -0.01500 0.00001 0.00003
Cl1 -0.00040 0.00024 0.00048
Cl2 0.00056 -0.00030 -0.00008
Cl3 0.00119 -0.00124 -0.00169
Cl4 0.00092 0.00045 -0.00092
Cl5 0.00045 0.00129 -0.00018
Cl6 -0.00062 -0.00101 0.00142
Cl7 0.00022 -0.00125 0.00102
Cl8 -0.00052 -0.00035 0.00088
Cl9 -0.00120 0.00016 0.00142
Cl10 0.00023 0.00222 -0.00172
Cl11 0.00078 0.00019 -0.00090
Cl12 -0.00684 0.00096 -0.00235
Cl13 -0.00279 0.00349 -0.00025
Cl14 0.00026 -0.00114 -0.00076
Cl15 -0.00443 -0.00366 -0.00168
Cl16 -0.00022 0.00010 -0.00056
Cl17 -0.00084 0.00074 -0.00068
Cl18 0.04538 0.01042 0.01888
Cl19 -0.00032 -0.00111 0.00032
Cl20 -0.00097 -0.00045 -0.00005
Cl21 0.00007 0.00666 0.00066
Cl22 0.00034 -0.00145 -0.00083
Cl23 0.00160 -0.00457 0.00465
Cl24 0.00008 -0.00087 -0.00115
Cl25 -0.00111 0.00059 0.00001
Cl26 0.00068 -0.00061 -0.00064
Cl27 0.00053 -0.00051 -0.00062
Cl28 0.00101 -0.00052 -0.00044
Cl29 -0.00008 0.00127 -0.00080
Cl30 -0.00030 -0.00079 0.00002
Cl31 -0.00018 -0.00127 -0.00016
Cl32 -0.00085 -0.00020 0.00090
Cl33 -0.00050 0.00025 -0.00015
Cl34 -0.00002 0.00078 -0.00073
Cl35 0.00038 0.00005 -0.00121
Cl36 -0.00084 -0.00036 0.00097
Rb1 -0.00073 -0.00020 -0.00049
Rb2 -0.00288 -0.00422 -0.00169
Rb3 0.00057 -0.00065 0.00147
Rb4 -0.00169 0.00028 0.00043
Tl1 -0.00017 0.00081 -0.00022
Tl2 0.00071 -0.00056 -0.00110
Tl3 0.00013 0.00008 -0.00140
Tl4 -0.00061 0.00012 0.00044
V1 -0.00030 -0.00027 -0.00053
V2 0.00084 0.00027 0.00056
V3 0.00001 0.00008 -0.00028
V4 -0.01553 0.00904 -0.01285
V5 0.00102 0.00063 0.00070
V6 -0.01472 -0.01601 -0.00180
V7 -0.00019 -0.00011 -0.00100
V8 0.00036 0.00041 0.00200
V9 0.00041 -0.00011 0.00050
V10 0.00030 0.00027 0.00071
V11 0.00024 0.00041 0.00074
V12 0.00019 0.00006 -0.00013
K1 -0.00020 0.00046 -0.00025
K2 0.00022 0.00070 0.00064
K3 0.00044 0.00060 0.00017
K4 0.00012 -0.00047 0.00035

Cl18 moved by 0.00474 0.01423 -0.00001
Cl1 -0.00032 0.00116 0.00110
Cl2 0.00034 0.00021 -0.00018
Cl3 0.00179 -0.00232 0.00228
Cl4 0.00093 0.00053 -0.00086
Cl5 -0.00017 0.00160 0.00017
Cl6 0.00030 -0.00108 0.00115
Cl7 0.00041 -0.00044 0.00058
Cl8 -0.00061 0.00064 0.00084
Cl9 -0.00036 0.00011 0.00125
Cl10 -0.00088 -0.00015 -0.00082
Cl11 0.00100 0.00022 -0.00031
Cl12 0.00078 -0.00191 0.00261
Cl13 -0.00448 0.00390 -0.00047
Cl14 0.00043 -0.00008 -0.00108
Cl15 0.00472 -0.00059 0.00044
Cl16 0.00062 0.00023 -0.00023
Cl17 0.00014 0.00106 -0.00107
Cl18 -0.02380 -0.10142 0.01217
Cl19 -0.00047 -0.00027 0.00020
Cl20 -0.00081 0.00000 -0.00034
Cl21 -0.00510 0.00834 -0.00100
Cl22 0.00219 0.00446 0.00090
Cl23 0.00309 0.00558 -0.00725
Cl24 0.00017 0.00112 0.00424
Cl25 -0.00091 0.00046 -0.00038
Cl26 0.00045 -0.00055 -0.00095
Cl27 0.00044 -0.00063 -0.00049
Cl28 0.00144 0.00208 -0.00616
Cl29 -0.00027 0.00084 -0.00075
Cl30 0.00032 -0.00114 0.00065
Cl31 -0.00013 -0.00079 -0.00061
Cl32 -0.00096 -0.00016 0.00030
Cl33 -0.00032 0.00079 0.00057
Cl34 0.00001 0.00099 -0.00058
Cl35 0.00109 0.00034 -0.00080
Cl36 -0.00097 -0.00040 0.00127
Rb1 -0.00028 0.00001 0.00014
Rb2 0.00553 0.00779 0.00337
Rb3 0.00076 0.00075 0.00116
Rb4 -0.00071 0.00198 0.00037
Tl1 0.00056 -0.00131 0.00075
Tl2 -0.00035 -0.00078 0.00016
Tl3 0.00110 0.00233 -0.00165
Tl4 0.00004 -0.00129 -0.00012
V1 -0.00021 -0.00125 -0.00080
V2 -0.00020 0.00064 -0.00110
V3 0.00013 -0.00036 -0.00017
V4 -0.00428 0.02223 -0.01459
V5 0.00114 -0.00046 0.00071
V6 0.01813 0.04832 0.00328
V7 0.00006 -0.00117 -0.00113
V8 -0.00142 -0.00059 -0.00061
V9 0.00044 0.00029 0.00218
V10 -0.00011 0.00019 0.00011
V11 -0.00064 -0.00044 0.00151
V12 -0.00003 0.00015 -0.00021
K1 -0.00024 0.00034 -0.00111
K2 0.00024 -0.00036 0.00076
K3 0.00025 0.00052 0.00036
K4 0.00015 -0.00038 0.00024

Cl18 moved by -0.00474 -0.01423 0.00001
Cl1 -0.00050 -0.00025 0.00028
Cl2 0.00077 -0.00097 -0.00021
Cl3 0.00026 0.00119 -0.00186
Cl4 0.00088 0.00033 -0.00098
Cl5 0.00032 0.00068 -0.00057
Cl6 0.00022 -0.00077 0.00058
Cl7 0.00019 -0.00178 0.00137
Cl8 -0.00067 -0.00113 0.00082
Cl9 -0.00074 0.00087 0.00103
Cl10 0.00160 0.00193 0.00158
Cl11 0.00088 0.00036 -0.00078
Cl12 -0.00146 0.00225 -0.00034
Cl13 0.00223 -0.00324 0.00098
Cl14 0.00032 -0.00160 -0.00055
Cl15 -0.00309 -0.00010 -0.00121
Cl16 -0.00006 -0.00092 -0.00062
Cl17 -0.00079 0.00113 -0.00049
Cl18 0.02563 0.10318 -0.01111
Cl19 -0.00002 -0.00258 0.00036
Cl20 -0.00087 -0.00072 0.00031
Cl21 0.00437 -0.00726 0.00237
Cl22 -0.00199 -0.00255 -0.00167
Cl23 -0.00142 -0.00598 0.00746
Cl24 -0.00101 -0.00140 -0.00336
Cl25 -0.00122 0.00083 0.00019
Cl26 0.00076 -0.00068 -0.00036
Cl27 0.00054 -0.00063 -0.00091
Cl28 -0.00027 -0.00186 0.00277
Cl29 -0.00004 0.00147 -0.00073
Cl30 -0.00025 -0.00058 -0.00019
Cl31 -0.00025 -0.00160 0.00029
Cl32 -0.00094 -0.00034 0.00134
Cl33 -0.00059 0.00010 -0.00035
Cl34 -0.00002 0.00064 -0.00077
Cl35 0.00049 -0.00002 -0.00154
Cl36 -0.00089 -0.00028 0.00067
Rb1 -0.00048 -0.00026 -0.00104
Rb2 -0.00485 -0.00734 -0.00267
Rb3 -0.00024 -0.00108 0.00008
Rb4 0.00007 -0.00195 -0.00080
Tl1 0.00006 0.00262 -0.00099
Tl2 -0.00041 0.00003 -0.00132
Tl3 -0.00207 -0.00152 -0.00002
Tl4 -0.00074 0.00097 0.00075
V1 -0.00019 0.00062 -0.00030
V2 -0.00004 -0.00110 -0.00042
V3 0.00005 0.00035 -0.00049
V4 0.00415 -0.02272 0.01310
V5 -0.00024 0.00122 0.00028
V6 -0.02029 -0.05212 -0.00392
V7 -0.00026 0.00158 -0.00023
V8 0.00122 0.00000 0.00233
V9 0.00046 -0.00031 -0.00067
V10 0.00031 0.00035 0.00119
V11 0.00082 0.00062 0.00038
V12 0.00010 -0.00012 0.00030
K1 -0.00024 0.00031 -0.00002
K2 0.00034 0.00153 0.00039
K3 0.00022 0.00080 -0.00030
K4 0.00008 -0.00036 0.00059

Cl18 moved by 0.00334 0.00540 0.01359
Cl1 -0.00036 0.00092 0.00102
Cl2 0.00046 -0.00025 -0.00037
Cl3 0.00329 -0.00069 0.00654
Cl4 0.00091 0.00047 -0.00062
Cl5 -0.00006 0.00172 -0.00022
Cl6 0.00043 -0.00060 0.00154
Cl7 0.00028 -0.00115 0.00094
Cl8 -0.00061 0.00012 0.00053
Cl9 -0.00022 0.00031 0.00166
Cl10 0.00185 -0.00153 0.00170
Cl11 0.00115 0.00028 0.00043
Cl12 0.00281 -0.00075 0.00176
Cl13 -0.00117 -0.00024 -0.00062
Cl14 0.00036 -0.00061 -0.00115
Cl15 0.00461 0.00054 -0.00060
Cl16 0.00051 0.00021 -0.00080
Cl17 -0.00026 0.00088 -0.00123
Cl18 -0.03082 -0.02335 -0.04894
Cl19 -0.00028 -0.00115 -0.00004
Cl20 -0.00091 -0.00031 -0.00008
Cl21 -0.00322 0.00353 -0.00275
Cl22 0.00144 0.00388 -0.00125
Cl23 -0.00153 -0.00416 -0.00069
Cl24 0.00165 0.00461 0.00485
Cl25 -0.00112 0.00051 0.00013
Cl26 0.00070 -0.00072 -0.00036
Cl27 0.00040 -0.00025 -0.00005
Cl28 -0.00049 -0.00220 0.00074
Cl29 -0.00011 0.00103 -0.00028
Cl30 0.00025 -0.00073 0.00078
Cl31 -0.00029 -0.00143 0.00019
Cl32 -0.00101 -0.00035 0.00107
Cl33 -0.00025 0.00087 0.00063
Cl34 0.00008 0.00089 -0.00024
Cl35 0.00110 0.00051 -0.00113
Cl36 -0.00106 -0.00023 0.00162
Rb1 -0.00009 0.00026 -0.00115
Rb2 0.00454 0.00596 0.00331
Rb3 -0.00054 0.00075 -0.00032
Rb4 -0.00059 0.00095 0.00108
Tl1 0.00040 0.00028 0.00071
Tl2 -0.00078 -0.00016 0.00071
Tl3 -0.00047 0.00091 0.00066
Tl4 0.00008 -0.00114 -0.00014
V1 -0.00023 -0.00079 -0.00063
V2 -0.00154 -0.00004 -0.00192
V3 -0.00002 -0.00007 -0.00089
V4 0.01166 -0.00984 0.02414
V5 0.00043 0.00025 0.00101
V6 0.00966 0.02261 0.01000
V7 -0.00004 -0.00028 0.00010
V8 -0.00162 -0.00108 0.00021
V9 0.00039 0.00007 0.00002
V10 -0.00012 -0.00010 -0.00017
V11 0.00057 0.00029 0.00106
V12 -0.00020 -0.00020 -0.00099
K1 -0.00028 -0.00018 -0.00167
K2 0.00019 0.00047 0.00066
K3 0.00012 0.00094 -0.00046
K4 0.00014 -0.00057 -0.00002

Cl18 moved by -0.00334 -0.00540 -0.01359
Cl1 -0.00046 -0.00002 0.00035
Cl2 0.00065 -0.00051 -0.00002
Cl3 -0.00116 -0.00043 -0.00591
Cl4 0.00090 0.00039 -0.00122
Cl5 0.00022 0.00056 -0.00018
Cl6 0.00008 -0.00125 0.00019
Cl7 0.00032 -0.00108 0.00101
Cl8 -0.00067 -0.00061 0.00113
Cl9 -0.00088 0.00067 0.00062
Cl10 -0.00112 0.00326 -0.00093
Cl11 0.00073 0.00030 -0.00151
Cl12 -0.00345 0.00108 0.00052
Cl13 -0.00097 0.00081 0.00117
Cl14 0.00039 -0.00108 -0.00048
Cl15 -0.00300 -0.00127 -0.00016
Cl16 0.00003 -0.00089 -0.00006
Cl17 -0.00039 0.00132 -0.00032
Cl18 0.03112 0.02309 0.04920
Cl19 -0.00021 -0.00172 0.00060
Cl20 -0.00077 -0.00041 0.00005
Cl21 0.00239 -0.00226 0.00411
Cl22 -0.00120 -0.00194 0.00053
Cl23 0.00328 0.00390 0.00071
Cl24 -0.00255 -0.00507 -0.00408
Cl25 -0.00101 0.00079 -0.00031
Cl26 0.00051 -0.00052 -0.00094
Cl27 0.00058 -0.00101 -0.00135
Cl28 0.00168 0.00242 -0.00405
Cl29 -0.00020 0.00129 -0.00120
Cl30 -0.00019 -0.00099 -0.00032
Cl31 -0.00010 -0.00097 -0.00050
Cl32 -0.00088 -0.00014 0.00058
Cl33 -0.00067 0.00001 -0.00041
Cl34 -0.00009 0.00074 -0.00111
Cl35 0.00048 -0.00020 -0.00121
Cl36 -0.00080 -0.00045 0.00032
Rb1 -0.00067 -0.00050 0.00025
Rb2 -0.00404 -0.00574 -0.00278
Rb3 0.00106 -0.00109 0.00156
Rb4 0.00001 -0.00096 -0.00157
Tl1 0.00021 0.00104 -0.00095
Tl2 0.00002 -0.00058 -0.00187
Tl3 -0.00054 -0.00012 -0.00230
Tl4 -0.00078 0.00085 0.00076
V1 -0.00018 0.00017 -0.00046
V2 0.00128 -0.00042 0.00040
V3 0.00019 0.00006 0.00024
V4 -0.01157 0.00869 -0.02526
V5 0.00046 0.00051 -0.00001
V6 -0.01048 -0.02347 -0.01005
V7 -0.00016 0.00070 -0.00144
V8 0.00142 0.00050 0.00148
V9 0.00051 -0.00010 0.00147
V10 0.00032 0.00064 0.00146
V11 -0.00039 -0.00010 0.00081
V12 0.00027 0.00022 0.00108
K1 -0.00020 0.00082 0.00054
K2 0.00038 0.00070 0.00049
K3 0.00034 0.00039 0.00052
K4 0.00010 -0.00017 0.00086

Cl19 moved by 0.01500 -0.00001 -0.00003
Cl1 0.00026 0.00067 0.00080
Cl2 0.00020 0.00047 0.00168
Cl3 0.00117 -0.00066 0.00032
Cl4 0.00106 0.00053 -0.00050
Cl5 -0.00005 -0.00037 0.00203
Cl6 0.00017 -0.00092 0.00089
Cl7 0.00110 -0.00094 0.00104
Cl8 0.00493 -0.00135 0.00467
Cl9 -0.00066 0.00051 0.00130
Cl10 0.00031 0.00103 0.00054
Cl11 0.00087 0.00032 0.00083
Cl12 -0.00044 0.00030 0.00118
Cl13 -0.00167 -0.00697 0.00012
Cl14 0.00517 0.00204 0.00070
Cl15 0.00095 -0.00032 -0.00053
Cl16 -0.00059 0.00345 -0.00424
Cl17 -0.00059 0.00337 -0.00029
Cl18 0.00039 -0.00121 0.00057
Cl19 -0.04366 -0.01040 -0.02018
Cl20 -0.00134 0.00013 0.00124
Cl21 -0.00103 -0.00038 0.00022
Cl22 0.00059 0.00074 -0.00039
Cl23 0.00093 -0.00062 0.00009
Cl24 -0.00012 -0.00064 0.00018
Cl25 -0.00105 0.00084 0.00012
Cl26 0.00064 -0.00058 -0.00059
Cl27 -0.00003 -0.00096 -0.00044
Cl28 0.00104 0.00020 -0.00170
Cl29 -0.00005 0.00118 -0.00065
Cl30 0.00016 -0.00075 0.00007
Cl31 0.00008 -0.00117 -0.00002
Cl32 -0.00101 -0.00017 0.00019
Cl33 0.00078 0.00014 0.00015
Cl34 -0.00039 0.00095 -0.00088
Cl35 0.00356 0.00403 -0.00370
Cl36 -0.00105 -0.00047 0.00114
Rb1 -0.00047 -0.00007 -0.00051
Rb2 -0.00064 0.00018 0.00055
Rb3 0.00046 -0.00010 0.00084
Rb4 -0.00027 -0.00023 -0.00013
Tl1 0.00101 0.00074 0.00044
Tl2 -0.00092 -0.00178 -0.00105
Tl3 0.00006 0.00085 -0.00106
Tl4 0.00214 -0.00104 0.00341
V1 -0.00095 -0.00076 -0.00221
V2 -0.00014 -0.00025 -0.00130
V3 -0.00033 -0.00015 -0.00040
V4 -0.00018 -0.00009 -0.00099
V5 0.01708 0.01819 0.00318
V6 -0.00007 0.00046 0.00012
V7 0.01338 -0.00900 0.00980
V8 -0.00119 -0.00009 0.00097
V9 0.00022 -0.00012 0.00087
V10 0.00003 0.00040 0.00126
V11 -0.00026 -0.00057 0.00001
V12 0.00058 -0.00001 -0.00022
K1 -0.00044 0.00052 -0.00079
K2 -0.00027 0.00063 0.00146
K3 0.00028 0.00046 -0.00031
K4 0.00042 -0.00030 0.00008

Cl19 moved by -0.01500 0.00001 0.00003
Cl1 -0.00108 0.00023 0.00057
Cl2 0.00090 -0.00125 -0.00210
Cl3 0.00089 -0.00044 0.00013
Cl4 0.00075 0.00033 -0.00134
Cl5 0.00019 0.00265 -0.00243
Cl6 0.00034 -0.00093 0.00084
Cl7 -0.00051 -0.00128 0.00092
Cl8 -0.00606 0.00081 -0.00290
Cl9 -0.00045 0.00048 0.00098
Cl10 0.00042 0.00072 0.00023
Cl11 0.00101 0.00026 -0.00193
Cl12 -0.00021 0.00006 0.00110
Cl13 -0.00054 0.00756 0.00042
Cl14 -0.00454 -0.00383 -0.00237
Cl15 0.00068 -0.00040 -0.00024
Cl16 0.00116 -0.00413 0.00337
Cl17 -0.00005 -0.00117 -0.00126
Cl18 0.00023 -0.00068 0.00048
Cl19 0.04311 0.00848 0.02055
Cl20 -0.00032 -0.00083 -0.00123
Cl21 0.00023 0.00155 0.00112
Cl22 -0.00034 0.00123 -0.00035
Cl23 0.00078 0.00032 -0.00002
Cl24 -0.00072 0.00034 0.00071
Cl25 -0.00108 0.00045 -0.00030
Cl26 0.00057 -0.00066 -0.00071
Cl27 0.00102 -0.00029 -0.00096
Cl28 0.00012 -0.00002 -0.00159
Cl29 -0.00026 0.00114 -0.00083
Cl30 -0.00009 -0.00096 0.00038
Cl31 -0.00046 -0.00123 -0.00029
Cl32 -0.00088 -0.00033 0.00147
Cl33 -0.00170 0.00075 0.00006
Cl34 0.00039 0.00068 -0.00047
Cl35 -0.00195 -0.00365 0.00129
Cl36 -0.00081 -0.00021 0.00081
Rb1 -0.00029 -0.00018 -0.00039
Rb2 0.00094 -0.00026 -0.00008
Rb3 0.00006 -0.00025 0.00040
Rb4 -0.00038 0.00024 -0.00030
Tl1 -0.00046 0.00062 -0.00061
Tl2 0.00015 0.00104 -0.00011
Tl3 -0.00104 -0.00009 -0.00060
Tl4 -0.00287 0.00080 -0.00291
V1 0.00056 0.00014 0.00111
V2 -0.00011 -0.00022 -0.00022
V3 0.00050 0.00015 -0.00026
V4 -0.00024 -0.00030 -0.00088
V5 -0.01631 -0.01800 -0.00229
V6 -0.00029 -0.00029 -0.00017
V7 -0.01345 0.00912 -0.01073
V8 0.00098 -0.00049 0.00073
V9 0.00068 0.00010 0.00062
V10 0.00018 0.00014 0.00004
V11 0.00042 0.00076 0.00187
V12 -0.00052 0.00004 0.00031
K1 -0.00004 0.00011 -0.00034
K2 0.00096 0.00051 -0.00038
K3 0.00018 0.00087 0.00037
K4 -0.00019 -0.00044 0.00076

Cl19 moved by 0.00474 0.01423 -0.00001
Cl1 -0.00038 0.00003 0.00068
Cl2 0.00113 -0.00205 0.00135
Cl3 0.00099 -0.00025 0.00026
Cl4 0.00091 0.00039 -0.00090
Cl5 -0.00123 0.00030 -0.00161
Cl6 0.00033 -0.00048 0.00036
Cl7 0.00031 -0.00141 0.00141
Cl8 0.00041 -0.00217 0.00219
Cl9 -0.00046 0.00062 0.00093
Cl10 0.00040 0.00091 0.00059
Cl11 0.00099 0.00023 -0.00171
Cl12 -0.00003 0.00077 0.00101
Cl13 -0.00540 0.00832 -0.00099
Cl14 0.00411 -0.00128 0.00057
Cl15 0.00074 0.00042 -0.00019
Cl16 0.00264 0.00501 -0.00692
Cl17 0.00200 0.00456 0.00070
Cl18 0.00003 0.00023 0.00041
Cl19 -0.02222 -0.10021 0.01364
Cl20 -0.00006 0.00023 0.00380
Cl21 -0.00230 0.00798 0.00317
Cl22 0.00007 0.00089 -0.00017
Cl23 0.00063 0.00016 0.00026
Cl24 -0.00034 0.00036 0.00048
Cl25 -0.00091 0.00101 0.00041
Cl26 0.00053 -0.00062 -0.00040
Cl27 0.00052 -0.00037 -0.00106
Cl28 0.00080 0.00028 -0.00120
Cl29 -0.00010 0.00138 -0.00067
Cl30 0.00022 -0.00016 -0.00011
Cl31 0.00012 -0.00157 0.00035
Cl32 -0.00094 -0.00027 0.00127
Cl33 -0.00118 0.00056 -0.00028
Cl34 -0.00006 0.00054 -0.00103
Cl35 0.00584 0.00543 -0.00467
Cl36 -0.00092 -0.00027 0.00055
Rb1 -0.00038 0.00004 -0.00050
Rb2 -0.00033 -0.00030 0.00077
Rb3 0.00052 -0.00117 0.00004
Rb4 -0.00050 -0.00123 -0.00013
Tl1 0.00142 0.00201 -0.00166
Tl2 -0.00163 -0.00139 -0.00191
Tl3 -0.00039 -0.00119 -0.00017
Tl4 0.00043 0.00026 0.00124
V1 -0.00003 0.00047 -0.00053
V2 -0.00029 -0.00061 -0.00038
V3 0.00007 0.00012 -0.00056
V4 -0.00023 -0.00120 -0.00189
V5 0.02051 0.05220 0.00430
V6 0.00072 -0.00069 -0.00010
V7 -0.00469 0.02118 -0.01442
V8 -0.00115 -0.00092 0.00066
V9 0.00029 -0.00007 0.00014
V10 0.00027 0.00017 0.00198
V11 -0.00117 -0.00004 -0.00067
V12 0.00003 -0.00016 0.00065
K1 -0.00025 0.00006 -0.00022
K2 -0.00057 0.00238 0.00074
K3 0.00020 0.00085 -0.00054
K4 0.00015 -0.00040 0.00072

Cl19 moved by -0.00474 -0.01423 0.00001
Cl1 -0.00045 0.00087 0.00069
Cl2 -0.00002 0.00126 -0.00176
Cl3 0.00107 -0.00085 0.00019
Cl4 0.00091 0.00048 -0.00095
Cl5 0.00140 0.00201 0.00120
Cl6 0.00018 -0.00137 0.00137
Cl7 0.00029 -0.00082 0.00055
Cl8 -0.00172 0.00166 -0.00054
Cl9 -0.00064 0.00037 0.00135
Cl10 0.00033 0.00084 0.00019
Cl11 0.00089 0.00035 0.00062
Cl12 -0.00062 -0.00042 0.00127
Cl13 0.00332 -0.00785 0.00154
Cl14 -0.00336 -0.00038 -0.00219
Cl15 0.00089 -0.00113 -0.00057
Cl16 -0.00214 -0.00578 0.00618
Cl17 -0.00269 -0.00242 -0.00228
Cl18 0.00059 -0.00212 0.00063
Cl19 0.02325 0.10146 -0.01285
Cl20 -0.00161 -0.00093 -0.00383
Cl21 0.00141 -0.00654 -0.00174
Cl22 0.00018 0.00107 -0.00057
Cl23 0.00108 -0.00047 -0.00018
Cl24 -0.00050 -0.00066 0.00040
Cl25 -0.00123 0.00029 -0.00060
Cl26 0.00068 -0.00062 -0.00090
Cl27 0.00046 -0.00089 -0.00034
Cl28 0.00036 -0.00009 -0.00209
Cl29 -0.00021 0.00094 -0.00081
Cl30 -0.00015 -0.00155 0.00056
Cl31 -0.00050 -0.00083 -0.00066
Cl32 -0.00095 -0.00022 0.00037
Cl33 0.00026 0.00032 0.00049
Cl34 0.00006 0.00108 -0.00032
Cl35 -0.00408 -0.00495 0.00220
Cl36 -0.00093 -0.00041 0.00139
Rb1 -0.00038 -0.00028 -0.00041
Rb2 0.00064 0.00021 -0.00030
Rb3 -0.00001 0.00082 0.00121
Rb4 -0.00015 0.00124 -0.00028
Tl1 -0.00079 -0.00066 0.00142
Tl2 0.00084 0.00065 0.00073
Tl3 -0.00059 0.00195 -0.00150
Tl4 -0.00109 -0.00057 -0.00056
V1 -0.00038 -0.00108 -0.00055
V2 0.00004 0.00014 -0.00115
V3 0.00010 -0.00013 -0.00009
V4 -0.00018 0.00081 -0.00001
V5 -0.02152 -0.05560 -0.00395
V6 -0.00105 0.00088 0.00006
V7 0.00475 -0.02088 0.01346
V8 0.00092 0.00035 0.00104
V9 0.00061 0.00005 0.00136
V10 -0.00006 0.00037 -0.00066
V11 0.00136 0.00021 0.00256
V12 0.00004 0.00018 -0.00056
K1 -0.00023 0.00057 -0.00090
K2 0.00115 -0.00119 0.00040
K3 0.00026 0.00049 0.00059
K4 0.00008 -0.00034 0.00012

Cl19 moved by 0.00334 0.00540 0.01359
Cl1 -0.00026 0.00010 0.00136
Cl2 0.00238 -0.00037 0.00560
Cl3 0.00124 -0.00063 0.00049
Cl4 0.00108 0.00042 -0.00007
Cl5 0.00133 -0.00151 0.00126
Cl6 0.00030 -0.00127 0.00132
Cl7 0.00011 -0.00077 0.00174
Cl8 0.00308 -0.00075 0.00154
Cl9 -0.00061 0.00067 0.00159
Cl10 0.00046 0.00127 0.00068
Cl11 0.00090 0.00028 0.00150
Cl12 -0.00031 0.00042 0.00115
Cl13 -0.00346 0.00261 -0.00321
Cl14 0.00361 0.00002 -0.00081
Cl15 0.00080 -0.00025 -0.00094
Cl16 -0.00250 -0.00479 -0.00082
Cl17 0.00101 0.00378 -0.00155
Cl18 0.00017 -0.00059 0.00020
Cl19 -0.03172 -0.02098 -0.04805
Cl20 0.00130 0.00362 0.00395
Cl21 -0.00165 0.00493 0.00103
Cl22 0.00019 0.00110 -0.00149
Cl23 0.00077 0.00041 -0.00008
Cl24 -0.00013 -0.00094 -0.00022
Cl25 -0.00081 0.00111 0.00051
Cl26 0.00047 -0.00025 -0.00003
Cl27 0.00001 -0.00118 -0.00018
Cl28 0.00096 0.00039 -0.00146
Cl29 0.00001 0.00113 -0.00026
Cl30 0.00002 -0.00098 0.00020
Cl31 0.00020 -0.00097 0.00038
Cl32 -0.00103 -0.00011 0.00217
Cl33 0.00117 -0.00025 0.00032
Cl34 -0.00014 0.00042 -0.00006
Cl35 0.00082 0.00006 -0.00261
Cl36 -0.00110 -0.00060 0.00150
Rb1 -0.00038 -0.00033 -0.00109
Rb2 -0.00016 0.00037 0.00110
Rb3 0.00055 -0.00067 0.00048
Rb4 -0.00043 -0.00029 0.00010
Tl1 0.00150 0.00013 0.00019
Tl2 -0.00122 -0.00210 -0.00023
Tl3 -0.00031 0.00089 -0.00042
Tl4 0.00209 -0.00073 0.00435
V1 -0.00151 -0.00023 -0.00173
V2 -0.00027 -0.00030 -0.00170
V3 -0.00008 -0.00018 -0.00159
V4 -0.00033 -0.00064 -0.00120
V5 0.01251 0.02601 0.01228
V6 0.00039 -0.00005 0.00093
V7 0.00992 -0.00977 0.02171
V8 -0.00043 -0.00001 0.00163
V9 0.00021 -0.00042 -0.00028
V10 0.00004 0.00099 0.00067
V11 -0.00135 -0.00072 0.00037
V12 0.00027 0.00034 -0.00108
K1 -0.00038 0.00078 -0.00120
K2 0.00027 0.00100 0.00184
K3 0.00022 0.00018 -0.00120
K4 0.00037 0.00006 -0.00052

Cl19 moved by -0.00334 -0.00540 -0.01359
Cl1 -0.00056 0.00080 0.00001
Cl2 -0.00121 -0.00043 -0.00581
Cl3 0.00082 -0.00047 -0.00005
Cl4 0.00073 0.00045 -0.00177
Cl5 -0.00117 0.00375 -0.00168
Cl6 0.00022 -0.00057 0.00041
Cl7 0.00049 -0.00146 0.00022
Cl8 -0.00434 0.00023 0.00011
Cl9 -0.00049 0.00032 0.00069
Cl10 0.00027 0.00049 0.00009
Cl11 0.00098 0.00030 -0.00261
Cl12 -0.00034 -0.00007 0.00113
Cl13 0.00126 -0.00192 0.00375
Cl14 -0.00287 -0.00172 -0.00080
Cl15 0.00083 -0.00046 0.00017
Cl16 0.00307 0.00416 -0.00010
Cl17 -0.00167 -0.00159 0.00003
Cl18 0.00045 -0.00130 0.00084
Cl19 0.03152 0.01992 0.04802
Cl20 -0.00304 -0.00448 -0.00408
Cl21 0.00081 -0.00367 0.00031
Cl22 0.00005 0.00086 0.00075
Cl23 0.00094 -0.00072 0.00016
Cl24 -0.00072 0.00065 0.00111
Cl25 -0.00132 0.00019 -0.00069
Cl26 0.00074 -0.00099 -0.00127
Cl27 0.00098 -0.00008 -0.00123
Cl28 0.00021 -0.00020 -0.00183
Cl29 -0.00032 0.00118 -0.00121
Cl30 0.00005 -0.00074 0.00026
Cl31 -0.00058 -0.00143 -0.00069
Cl32 -0.00086 -0.00039 -0.00052
Cl33 -0.00211 0.00114 -0.00010
Cl34 0.00014 0.00120 -0.00129
Cl35 0.00073 0.00021 0.00028
Cl36 -0.00075 -0.00008 0.00044
Rb1 -0.00038 0.00008 0.00019
Rb2 0.00046 -0.00045 -0.00062
Rb3 -0.00003 0.00033 0.00075
Rb4 -0.00022 0.00030 -0.00052
Tl1 -0.00092 0.00122 -0.00038
Tl2 0.00045 0.00136 -0.00093
Tl3 -0.00067 -0.00013 -0.00123
Tl4 -0.00293 0.00055 -0.00391
V1 0.00109 -0.00038 0.00065
V2 0.00002 -0.00017 0.00018
V3 0.00025 0.00017 0.00093
V4 -0.00009 0.00025 -0.00067
V5 -0.01214 -0.02638 -0.01130
V6 -0.00073 0.00024 -0.00097
V7 -0.00965 0.00944 -0.02230
V8 0.00023 -0.00057 0.00007
V9 0.00069 0.00040 0.00177
V10 0.00016 -0.00046 0.00062
V11 0.00153 0.00090 0.00149
V12 -0.00021 -0.00032 0.00117
K1 -0.00010 -0.00015 0.00008
K2 0.00034 0.00018 -0.00072
K3 0.00024 0.00115 0.00126
K4 -0.00014 -0.00079 0.00135

Cl20 moved by 0.01500 -0.00001 -0.00003
Cl1 -0.00043 0.00036 0.00063
Cl2 0.00055 -0.00028 -0.00004
Cl3 0.00106 -0.00057 0.00017
Cl4 0.00069 0.00038 -0.00087
Cl5 0.00014 0.00116 -0.00001
Cl6 0.00014 -0.00088 0.00082
Cl7 0.00026 -0.00113 0.00085
Cl8 -0.00016 -0.00020 0.00066
Cl9 -0.00066 0.00048 0.00101
Cl10 0.00032 0.00088 0.00041
Cl11 0.00066 0.00020 -0.00050
Cl12 -0.00035 0.00026 0.00095
Cl13 -0.00003 -0.00050 0.00472
Cl14 0.00598 -0.00304 -0.00824
Cl15 0.00074 -0.00040 -0.00035
Cl16 -0.00136 -0.00043 -0.00016
Cl17 -0.00119 0.00343 -0.00412
Cl18 0.00044 -0.00096 0.00042
Cl19 -0.00076 -0.00046 0.00240
Cl20 -0.07600 -0.01877 0.02190
Cl21 -0.00045 0.00069 0.00064
Cl22 0.00017 0.00078 -0.00043
Cl23 0.00090 -0.00016 0.00000
Cl24 -0.00018 -0.00050 0.00045
Cl25 -0.00010 0.00327 0.00208
Cl26 0.00567 -0.00291 -0.00483
Cl27 0.00025 -0.00043 -0.00048
Cl28 0.00453 0.00210 -0.00159
Cl29 0.00032 0.00130 -0.00056
Cl30 -0.00004 -0.00078 0.00026
Cl31 0.00518 -0.00159 0.00277
Cl32 -0.00042 -0.00027 0.00107
Cl33 -0.00021 0.00033 0.00014
Cl34 0.00238 0.00541 -0.00307
Cl35 0.00087 0.00031 -0.00104
Cl36 -0.00080 -0.00007 0.00078
Rb1 -0.00092 0.00002 -0.00056
Rb2 -0.00020 -0.00020 0.00082
Rb3 0.00108 -0.00067 0.00073
Rb4 -0.00037 -0.00065 -0.00007
Tl1 0.00057 0.00067 -0.00007
Tl2 -0.00043 -0.00046 -0.00056
Tl3 -0.00026 0.00067 -0.00091
Tl4 0.00141 -0.00126 -0.00008
V1 -0.00025 -0.00034 -0.00049
V2 0.00002 -0.00020 -0.00068
V3 0.00002 0.00081 0.00011
V4 -0.00026 -0.00022 -0.00093
V5 0.01062 0.00127 -0.00687
V6 -0.00011 0.00018 0.00005
V7 -0.00016 -0.00022 -0.00142
V8 -0.00033 -0.00020 0.00079
V9 -0.00193 -0.00063 -0.00092
V10 -0.00026 -0.00060 0.00020
V11 0.04443 0.01455 -0.00730
V12 0.00074 -0.00046 0.00052
K1 -0.00030 0.00032 -0.00061
K2 -0.00248 0.00019 0.00011
K3 0.00129 0.00095 0.00124
K4 0.00014 -0.00065 0.00009

Cl20 moved by -0.01500 0.00001 0.00003
Cl1 -0.00039 0.00054 0.00074
Cl2 0.00056 -0.00049 -0.00035
Cl3 0.00101 -0.00053 0.00027
Cl4 0.00112 0.00049 -0.00097
Cl5 0.00002 0.00113 -0.00040
Cl6 0.00037 -0.00096 0.00091
Cl7 0.00033 -0.00109 0.00110
Cl8 -0.00111 -0.00030 0.00100
Cl9 -0.00045 0.00050 0.00128
Cl10 0.00041 0.00088 0.00037
Cl11 0.00122 0.00038 -0.00058
Cl12 -0.00030 0.00009 0.00133
Cl13 -0.00213 0.00108 -0.00410
Cl14 -0.00534 0.00139 0.00676
Cl15 0.00089 -0.00031 -0.00042
Cl16 0.00190 -0.00026 -0.00072
Cl17 0.00059 -0.00119 0.00253
Cl18 0.00018 -0.00094 0.00063
Cl19 0.00025 -0.00241 -0.00184
Cl20 0.07759 0.01958 -0.02231
Cl21 -0.00036 0.00050 0.00071
Cl22 0.00008 0.00118 -0.00032
Cl23 0.00082 -0.00014 0.00007
Cl24 -0.00067 0.00018 0.00044
Cl25 -0.00200 -0.00197 -0.00227
Cl26 -0.00435 0.00161 0.00339
Cl27 0.00073 -0.00083 -0.00091
Cl28 -0.00341 -0.00196 -0.00169
Cl29 -0.00062 0.00102 -0.00092
Cl30 0.00011 -0.00094 0.00020
Cl31 -0.00566 -0.00081 -0.00313
Cl32 -0.00147 -0.00023 0.00057
Cl33 -0.00070 0.00055 0.00008
Cl34 -0.00236 -0.00369 0.00166
Cl35 0.00071 0.00000 -0.00131
Cl36 -0.00106 -0.00061 0.00117
Rb1 0.00016 -0.00027 -0.00035
Rb2 0.00050 0.00011 -0.00035
Rb3 -0.00053 0.00028 0.00052
Rb4 -0.00028 0.00066 -0.00035
Tl1 0.00005 0.00066 -0.00015
Tl2 -0.00033 -0.00027 -0.00059
Tl3 -0.00072 0.00010 -0.00075
Tl4 -0.00210 0.00100 0.00070
V1 -0.00015 -0.00028 -0.00061
V2 -0.00027 -0.00027 -0.00084
V3 0.00016 -0.00080 -0.00076
V4 -0.00016 -0.00016 -0.00095
V5 -0.00960 -0.00049 0.00763
V6 -0.00024 0.00000 -0.00009
V7 -0.00003 0.00064 0.00008
V8 0.00012 -0.00037 0.00091
V9 0.00281 0.00062 0.00243
V10 0.00046 0.00114 0.00109
V11 -0.04764 -0.01590 0.00983
V12 -0.00066 0.00048 -0.00043
K1 -0.00017 0.00032 -0.00052
K2 0.00302 0.00097 0.00103
K3 -0.00080 0.00038 -0.00118
K4 0.00009 -0.00009 0.00074

Cl20 moved by 0.00474 0.01423 -0.00001
Cl1 -0.00043 0.00046 0.00083
Cl2 0.00062 -0.00043 0.00012
Cl3 0.00101 -0.00054 0.00006
Cl4 0.00078 0.00049 -0.00058
Cl5 0.00015 0.00108 -0.00014
Cl6 0.00019 -0.00078 0.00063
Cl7 0.00034 -0.00123 0.00120
Cl8 -0.00053 -0.00034 0.00103
Cl9 -0.00057 0.00039 0.00084
Cl10 0.00033 0.00081 0.00039
Cl11 0.00075 0.00027 -0.00122
Cl12 -0.00024 0.00045 0.00063
Cl13 -0.00122 -0.00065 -0.00002
Cl14 -0.00142 -0.00318 -0.00063
Cl15 0.00059 0.00015 -0.00039
Cl16 -0.00035 -0.00186 -0.00038
Cl17 0.00352 0.00606 -0.00867
Cl18 0.00044 -0.00062 0.00039
Cl19 0.00006 -0.00069 0.00496
Cl20 -0.04251 -0.04177 0.01334
Cl21 -0.00042 0.00093 0.00089
Cl22 -0.00031 0.00123 0.00021
Cl23 0.00087 -0.00006 0.00009
Cl24 -0.00106 0.00168 0.00074
Cl25 0.00265 0.00402 0.00229
Cl26 0.00074 -0.00159 -0.00061
Cl27 0.00084 0.00022 -0.00113
Cl28 0.00368 0.00000 -0.00165
Cl29 0.00016 0.00154 -0.00043
Cl30 0.00012 0.00005 0.00026
Cl31 0.00051 -0.00294 0.00124
Cl32 -0.00073 -0.00030 0.00142
Cl33 -0.00104 0.00070 -0.00003
Cl34 0.00395 0.00618 -0.00376
Cl35 0.00096 0.00046 -0.00096
Cl36 -0.00071 0.00003 0.00060
Rb1 -0.00066 0.00029 -0.00039
Rb2 -0.00015 0.00021 0.00079
Rb3 -0.00062 0.00264 0.00024
Rb4 -0.00074 -0.00135 -0.00013
Tl1 0.00051 0.00078 -0.00074
Tl2 -0.00044 -0.00058 -0.00084
Tl3 -0.00035 0.00034 -0.00043
Tl4 0.00086 -0.00041 0.00058
V1 -0.00028 -0.00026 -0.00095
V2 -0.00006 -0.00016 -0.00009
V3 0.00005 0.00017 -0.00066
V4 -0.00030 -0.00048 -0.00091
V5 0.00440 0.00928 -0.00347
V6 0.00003 -0.00049 -0.00040
V7 -0.00040 0.00104 -0.00122
V8 0.00024 -0.00106 0.00073
V9 -0.00115 0.00038 -0.00053
V10 -0.00028 -0.00108 0.00028
V11 0.02805 0.01933 -0.00491
V12 0.00036 -0.00044 0.00101
K1 -0.00020 -0.00011 -0.00044
K2 -0.00123 0.00101 0.00027
K3 0.00073 0.00157 0.00063
K4 0.00009 -0.00096 0.00003

Cl20 moved by -0.00474 -0.01423 0.00001
Cl1 -0.00039 0.00044 0.00054
Cl2 0.00049 -0.00034 -0.00050
Cl3 0.00106 -0.00056 0.00038
Cl4 0.00104 0.00038 -0.00126
Cl5 0.00001 0.00120 -0.00027
Cl6 0.00032 -0.00107 0.00110
Cl7 0.00026 -0.00100 0.00075
Cl8 -0.00075 -0.00016 0.00062
Cl9 -0.00054 0.00059 0.00144
Cl10 0.00039 0.00095 0.00039
Cl11 0.00113 0.00031 0.00013
Cl12 -0.00041 -0.00009 0.00165
Cl13 -0.00098 0.00125 0.00052
Cl14 0.00226 0.00147 -0.00106
Cl15 0.00104 -0.00086 -0.00038
Cl16 0.00089 0.00118 -0.00050
Cl17 -0.00428 -0.00396 0.00730
Cl18 0.00019 -0.00127 0.00066
Cl19 -0.00054 -0.00216 -0.00430
Cl20 0.04237 0.04144 -0.01355
Cl21 -0.00039 0.00026 0.00047
Cl22 0.00055 0.00073 -0.00094
Cl23 0.00085 -0.00025 -0.00001
Cl24 0.00020 -0.00195 0.00016
Cl25 -0.00487 -0.00279 -0.00251
Cl26 0.00044 0.00037 -0.00066
Cl27 0.00015 -0.00147 -0.00028
Cl28 -0.00255 0.00020 -0.00164
Cl29 -0.00046 0.00078 -0.00105
Cl30 -0.00005 -0.00176 0.00020
Cl31 -0.00085 0.00055 -0.00154
Cl32 -0.00116 -0.00019 0.00023
Cl33 0.00011 0.00019 0.00024
Cl34 -0.00381 -0.00438 0.00229
Cl35 0.00062 -0.00015 -0.00138
Cl36 -0.00114 -0.00071 0.00134
Rb1 -0.00010 -0.00053 -0.00052
Rb2 0.00045 -0.00030 -0.00031
Rb3 0.00126 -0.00317 0.00103
Rb4 0.00009 0.00136 -0.00029
Tl1 0.00011 0.00056 0.00050
Tl2 -0.00033 -0.00014 -0.00033
Tl3 -0.00063 0.00042 -0.00123
Tl4 -0.00158 0.00024 0.00006
V1 -0.00012 -0.00035 -0.00014
V2 -0.00019 -0.00031 -0.00143
V3 0.00013 -0.00018 0.00000
V4 -0.00012 0.00009 -0.00097
V5 -0.00345 -0.00844 0.00424
V6 -0.00038 0.00067 0.00035
V7 0.00020 -0.00060 -0.00012
V8 -0.00044 0.00048 0.00097
V9 0.00204 -0.00042 0.00203
V10 0.00048 0.00161 0.00101
V11 -0.02956 -0.01963 0.00710
V12 -0.00028 0.00046 -0.00091
K1 -0.00027 0.00074 -0.00068
K2 0.00179 0.00018 0.00087
K3 -0.00026 -0.00022 -0.00057
K4 0.00014 0.00022 0.00081

Cl20 moved by 0.00334 0.00540 0.01359
Cl1 -0.00050 0.00079 0.00139
Cl2 0.00075 0.00006 0.00069
Cl3 0.00112 -0.00069 0.00051
Cl4 0.00085 0.00086 -0.00016
Cl5 0.00043 0.00112 0.00053
Cl6 0.00016 -0.00122 0.00129
Cl7 0.00030 -0.00096 0.00179
Cl8 -0.00035 0.00009 0.00148
Cl9 -0.00063 0.00007 0.00158
Cl10 0.00057 0.00054 0.00111
Cl11 0.00091 -0.00043 -0.00034
Cl12 -0.00043 0.00004 0.00147
Cl13 0.00208 -0.00131 0.00343
Cl14 -0.00660 -0.00072 0.00076
Cl15 0.00082 -0.00037 -0.00057
Cl16 0.00009 -0.00072 0.00362
Cl17 -0.00320 -0.00221 -0.00173
Cl18 0.00041 -0.00115 0.00052
Cl19 0.00096 0.00225 0.00475
Cl20 -0.00471 -0.01185 -0.07074
Cl21 -0.00043 0.00091 0.00084
Cl22 0.00000 0.00125 -0.00040
Cl23 0.00088 -0.00014 0.00031
Cl24 -0.00061 0.00046 0.00030
Cl25 0.00289 0.00420 0.00073
Cl26 -0.00317 0.00066 0.00144
Cl27 0.00067 -0.00037 -0.00099
Cl28 0.00222 0.00024 -0.00385
Cl29 0.00015 0.00174 -0.00055
Cl30 -0.00003 -0.00049 -0.00005
Cl31 0.00398 -0.00151 0.00042
Cl32 -0.00097 -0.00001 0.00192
Cl33 -0.00085 0.00040 -0.00031
Cl34 -0.00018 0.00037 -0.00163
Cl35 0.00096 0.00037 -0.00153
Cl36 -0.00096 -0.00041 0.00105
Rb1 -0.00048 0.00040 -0.00107
Rb2 0.00039 0.00038 -0.00009
Rb3 0.00027 0.00010 0.00213
Rb4 -0.00032 -0.00034 0.00047
Tl1 0.00087 -0.00008 -0.00128
Tl2 -0.00052 -0.00071 -0.00105
Tl3 -0.00043 0.00137 -0.00148
Tl4 -0.00005 0.00045 0.00273
V1 -0.00055 -0.00072 -0.00181
V2 -0.00017 0.00013 -0.00143
V3 0.00001 -0.00084 -0.00164
V4 -0.00031 -0.00008 -0.00156
V5 -0.00303 0.00143 0.04315
V6 -0.00009 -0.00004 -0.00002
V7 -0.00148 -0.00023 -0.00261
V8 0.00002 -0.00053 0.00145
V9 -0.00023 -0.00073 0.00075
V10 0.00015 0.00037 0.00098
V11 0.00789 0.00572 0.01002
V12 0.00028 0.00058 -0.00022
K1 -0.00027 0.00018 -0.00070
K2 -0.00049 0.00055 0.00180
K3 0.00108 0.00155 0.00287
K4 0.00008 -0.00090 -0.00046

Cl20 moved by -0.00334 -0.00540 -0.01359
Cl1 -0.00033 0.00011 -0.00002
Cl2 0.00036 -0.00083 -0.00108
Cl3 0.00095 -0.00042 -0.00007
Cl4 0.00097 0.00000 -0.00168
Cl5 -0.00027 0.00116 -0.00094
Cl6 0.00035 -0.00063 0.00044
Cl7 0.00030 -0.00127 0.00016
Cl8 -0.00092 -0.00059 0.00017
Cl9 -0.00047 0.00092 0.00070
Cl10 0.00015 0.00123 -0.00035
Cl11 0.00097 0.00102 -0.00075
Cl12 -0.00022 0.00031 0.00081
Cl13 -0.00422 0.00188 -0.00287
Cl14 0.00733 -0.00098 -0.00242
Cl15 0.00081 -0.00034 -0.00020
Cl16 0.00044 0.00002 -0.00441
Cl17 0.00258 0.00446 0.00008
Cl18 0.00022 -0.00075 0.00052
Cl19 -0.00142 -0.00505 -0.00407
Cl20 0.00351 0.01130 0.06790
Cl21 -0.00038 0.00029 0.00051
Cl22 0.00025 0.00071 -0.00035
Cl23 0.00083 -0.00017 -0.00024
Cl24 -0.00024 -0.00076 0.00059
Cl25 -0.00512 -0.00298 -0.00092
Cl26 0.00444 -0.00191 -0.00275
Cl27 0.00032 -0.00089 -0.00040
Cl28 -0.00104 -0.00005 0.00057
Cl29 -0.00045 0.00058 -0.00093
Cl30 0.00010 -0.00123 0.00051
Cl31 -0.00442 -0.00088 -0.00071
Cl32 -0.00093 -0.00048 -0.00027
Cl33 -0.00006 0.00049 0.00052
Cl34 0.00016 0.00123 0.00029
Cl35 0.00063 -0.00006 -0.00082
Cl36 -0.00090 -0.00027 0.00090
Rb1 -0.00028 -0.00065 0.00017
Rb2 -0.00008 -0.00047 0.00057
Rb3 0.00025 -0.00043 -0.00090
Rb4 -0.00033 0.00035 -0.00089
Tl1 -0.00025 0.00141 0.00106
Tl2 -0.00025 -0.00003 -0.00010
Tl3 -0.00055 -0.00060 -0.00017
Tl4 -0.00065 -0.00070 -0.00212
V1 0.00015 0.00011 0.00073
V2 -0.00008 -0.00060 -0.00009
V3 0.00016 0.00084 0.00098
V4 -0.00011 -0.00031 -0.00031
V5 0.00353 -0.00087 -0.03898
V6 -0.00025 0.00022 -0.00002
V7 0.00126 0.00066 0.00127
V8 -0.00024 -0.00005 0.00026
V9 0.00112 0.00071 0.00073
V10 0.00005 0.00018 0.00031
V11 -0.00767 -0.00550 -0.00816
V12 -0.00021 -0.00056 0.00030
K1 -0.00020 0.00046 -0.00042
K2 0.00107 0.00063 -0.00066
K3 -0.00067 -0.00026 -0.00325
K4 0.00015 0.00016 0.00129

Cl21 moved by 0.01500 -0.00001 -0.00003
Cl1 0.00005 0.00062 0.00034
Cl2 0.00039 -0.00089 -0.00001
Cl3 -0.00060 -0.00033 0.00029
Cl4 0.00094 0.00030 -0.00078
Cl5 0.00005 0.00088 -0.00023
Cl6 0.00037 -0.00076 0.00094
Cl7 0.00179 -0.00246 0.00286
Cl8 -0.00037 -0.00102 0.00066
Cl9 -0.00004 0.00056 0.00116
Cl10 -0.00002 0.00174 0.00221
Cl11 0.00095 0.00037 -0.00032
Cl12 0.00090 0.00367 0.00369
Cl13 -0.00097 -0.00007 0.00023
Cl14 0.00028 -0.00070 -0.00075
Cl15 0.00502 -0.00120 0.00038
Cl16 0.00003 -0.00014 -0.00029
Cl17 -0.00026 0.00110 -0.00078
Cl18 -0.00015 -0.00580 -0.00053
Cl19 -0.00088 -0.00318 -0.00023
Cl20 -0.00089 -0.00036 -0.00003
Cl21 -0.07349 0.02609 0.00383
Cl22 0.00600 0.00328 0.00037
Cl23 0.00731 -0.00409 -0.00765
Cl24 0.00078 -0.00038 0.00394
Cl25 -0.00108 0.00075 -0.00013
Cl26 0.00070 -0.00064 -0.00050
Cl27 0.00029 -0.00059 -0.00069
Cl28 0.00046 0.00006 -0.00152
Cl29 -0.00015 0.00096 -0.00052
Cl30 0.00048 -0.00077 0.00044
Cl31 -0.00024 -0.00121 -0.00011
Cl32 -0.00095 -0.00029 0.00051
Cl33 0.00000 0.00062 0.00020
Cl34 -0.00006 0.00077 -0.00074
Cl35 0.00500 -0.00096 -0.00513
Cl36 -0.00092 -0.00031 0.00091
Rb1 -0.00022 -0.00014 -0.00005
Rb2 0.00039 0.00002 0.00037
Rb3 0.00007 0.00025 0.00034
Rb4 0.00080 0.00049 -0.00087
Tl1 0.00205 0.00060 0.00007
Tl2 0.00056 0.00048 0.00036
Tl3 -0.00154 0.00103 -0.00037
Tl4 0.00037 -0.00069 0.00012
V1 -0.00044 0.00035 -0.00075
V2 -0.00004 -0.00057 -0.00154
V3 -0.00041 0.00050 -0.00068
V4 0.01070 -0.00544 -0.00481
V5 0.00074 0.00071 0.00042
V6 0.03786 -0.01441 0.00341
V7 0.00004 0.00088 -0.00064
V8 -0.00237 -0.00110 -0.00034
V9 0.00047 0.00003 0.00073
V10 0.00003 -0.00002 0.00146
V11 0.00021 0.00000 0.00082
V12 0.00002 -0.00005 -0.00001
K1 -0.00029 0.00027 -0.00075
K2 0.00005 0.00075 0.00062
K3 0.00020 0.00069 -0.00026
K4 0.00020 -0.00034 0.00036

Cl21 moved by -0.01500 0.00001 0.00003
Cl1 -0.00087 0.00028 0.00103
Cl2 0.00071 0.00012 -0.00037
Cl3 0.00266 -0.00080 0.00013
Cl4 0.00087 0.00057 -0.00105
Cl5 0.00011 0.00140 -0.00018
Cl6 0.00014 -0.00109 0.00080
Cl7 -0.00116 0.00020 -0.00085
Cl8 -0.00090 0.00050 0.00099
Cl9 -0.00107 0.00043 0.00113
Cl10 0.00072 0.00003 -0.00146
Cl11 0.00093 0.00021 -0.00077
Cl12 -0.00155 -0.00325 -0.00136
Cl13 -0.00120 0.00066 0.00030
Cl14 0.00047 -0.00099 -0.00087
Cl15 -0.00343 0.00053 -0.00118
Cl16 0.00051 -0.00054 -0.00056
Cl17 -0.00040 0.00111 -0.00077
Cl18 0.00084 0.00385 0.00157
Cl19 0.00038 0.00033 0.00079
Cl20 -0.00079 -0.00036 0.00000
Cl21 0.07562 -0.02612 -0.00191
Cl22 -0.00582 -0.00135 -0.00116
Cl23 -0.00569 0.00387 0.00787
Cl24 -0.00159 0.00008 -0.00305
Cl25 -0.00105 0.00054 -0.00005
Cl26 0.00051 -0.00060 -0.00079
Cl27 0.00069 -0.00067 -0.00071
Cl28 0.00070 0.00012 -0.00177
Cl29 -0.00015 0.00135 -0.00096
Cl30 -0.00041 -0.00094 0.00001
Cl31 -0.00014 -0.00119 -0.00020
Cl32 -0.00094 -0.00020 0.00114
Cl33 -0.00091 0.00027 0.00001
Cl34 0.00005 0.00086 -0.00062
Cl35 -0.00333 0.00123 0.00266
Cl36 -0.00094 -0.00037 0.00103
Rb1 -0.00055 -0.00011 -0.00085
Rb2 -0.00009 -0.00009 0.00010
Rb3 0.00044 -0.00059 0.00090
Rb4 -0.00143 -0.00046 0.00042
Tl1 -0.00148 0.00065 -0.00026
Tl2 -0.00105 -0.00123 -0.00143
Tl3 0.00055 -0.00026 -0.00129
Tl4 -0.00107 0.00038 0.00049
V1 0.00004 -0.00095 -0.00034
V2 -0.00019 0.00011 0.00001
V3 0.00057 -0.00049 0.00001
V4 -0.01100 0.00491 0.00283
V5 0.00016 0.00006 0.00057
V6 -0.04151 0.01603 -0.00403
V7 -0.00023 -0.00045 -0.00070
V8 0.00214 0.00053 0.00207
V9 0.00043 -0.00006 0.00077
V10 0.00018 0.00056 -0.00015
V11 -0.00003 0.00018 0.00106
V12 0.00006 0.00007 0.00009
K1 -0.00018 0.00038 -0.00037
K2 0.00052 0.00043 0.00053
K3 0.00027 0.00063 0.00031
K4 0.00004 -0.00040 0.00047

Cl21 moved by 0.00474 0.01423 -0.00001
Cl1 0.00032 0.00140 -0.00016
Cl2 0.00004 -0.00027 -0.00044
Cl3 0.00079 0.00076 0.00316
Cl4 0.00099 0.00048 -0.00111
Cl5 0.00009 0.00181 -0.00028
Cl6 0.00046 -0.00049 0.00121
Cl7 0.00094 -0.00150 0.00070
Cl8 -0.00050 -0.00021 0.00074
Cl9 -0.00021 0.00035 0.00143
Cl10 0.00109 -0.00078 0.00157
Cl11 0.00104 0.00026 0.00028
Cl12 0.00308 0.00364 0.00408
Cl13 -0.00154 0.00124 0.00023
Cl14 0.00049 -0.00048 -0.00064
Cl15 0.00064 -0.00217 -0.00056
Cl16 0.00003 0.00079 -0.00036
Cl17 -0.00003 0.00174 -0.00086
Cl18 -0.00565 0.00733 0.00078
Cl19 -0.00132 0.00546 0.00181
Cl20 -0.00077 -0.00006 0.00016
Cl21 0.00082 -0.05608 -0.02306
Cl22 0.00454 0.00042 0.00078
Cl23 0.00059 -0.00298 -0.00108
Cl24 -0.00083 -0.00095 0.00033
Cl25 -0.00105 0.00086 -0.00033
Cl26 0.00060 -0.00070 -0.00077
Cl27 0.00046 -0.00078 -0.00058
Cl28 0.00064 0.00038 -0.00195
Cl29 -0.00020 0.00123 -0.00091
Cl30 0.00017 -0.00106 0.00028
Cl31 -0.00019 -0.00119 -0.00012
Cl32 -0.00105 -0.00042 -0.00014
Cl33 -0.00028 0.00035 0.00040
Cl34 -0.00002 0.00074 -0.00039
Cl35 0.00046 -0.00056 -0.00097
Cl36 -0.00101 -0.00029 0.00123
Rb1 -0.00016 0.00022 -0.00081
Rb2 -0.00014 -0.00139 0.00021
Rb3 0.00037 -0.00026 0.00089
Rb4 0.00067 0.00307 -0.00231
Tl1 0.00043 0.00077 0.00113
Tl2 0.00044 0.00085 0.00004
Tl3 -0.00043 -0.00028 -0.00109
Tl4 -0.00065 -0.00049 -0.00140
V1 -0.00042 -0.00059 -0.00036
V2 -0.00092 -0.00013 -0.00252
V3 -0.00008 0.00007 0.00027
V4 -0.00199 0.02976 0.01891
V5 -0.00006 -0.00083 0.00022
V6 -0.00129 0.01024 0.00007
V7 0.00038 -0.00067 -0.00014
V8 -0.00022 0.00072 0.00035
V9 0.00049 -0.00006 0.00132
V10 -0.00003 0.00043 0.00025
V11 -0.00008 -0.00043 0.00091
V12 -0.00008 0.00004 -0.00037
K1 -0.00028 -0.00007 -0.00079
K2 0.00040 0.00035 0.00031
K3 0.00009 0.00091 -0.00012
K4 0.00015 -0.00065 0.00060

Cl21 moved by -0.00474 -0.01423 0.00001
Cl1 -0.00115 -0.00052 0.00155
Cl2 0.00108 -0.00050 0.00006
Cl3 0.00126 -0.00187 -0.00269
Cl4 0.00082 0.00039 -0.00072
Cl5 0.00007 0.00046 -0.00013
Cl6 0.00006 -0.00136 0.00052
Cl7 -0.00036 -0.00072 0.00126
Cl8 -0.00078 -0.00028 0.00092
Cl9 -0.00089 0.00063 0.00085
Cl10 -0.00037 0.00252 -0.00085
Cl11 0.00084 0.00032 -0.00137
Cl12 -0.00368 -0.00321 -0.00173
Cl13 -0.00062 -0.00065 0.00030
Cl14 0.00026 -0.00121 -0.00099
Cl15 0.00102 0.00145 -0.00021
Cl16 0.00052 -0.00149 -0.00050
Cl17 -0.00063 0.00046 -0.00069
Cl18 0.00614 -0.00905 0.00029
Cl19 0.00090 -0.00857 -0.00131
Cl20 -0.00092 -0.00066 -0.00020
Cl21 -0.00145 0.05631 0.02317
Cl22 -0.00439 0.00156 -0.00155
Cl23 0.00121 0.00264 0.00108
Cl24 0.00001 0.00065 0.00060
Cl25 -0.00109 0.00043 0.00014
Cl26 0.00061 -0.00054 -0.00053
Cl27 0.00052 -0.00048 -0.00082
Cl28 0.00052 -0.00019 -0.00134
Cl29 -0.00010 0.00108 -0.00057
Cl30 -0.00010 -0.00066 0.00018
Cl31 -0.00019 -0.00120 -0.00019
Cl32 -0.00084 -0.00007 0.00181
Cl33 -0.00063 0.00054 -0.00018
Cl34 0.00002 0.00089 -0.00096
Cl35 0.00110 0.00088 -0.00135
Cl36 -0.00084 -0.00039 0.00072
Rb1 -0.00060 -0.00047 -0.00009
Rb2 0.00045 0.00132 0.00027
Rb3 0.00015 -0.00007 0.00035
Rb4 -0.00125 -0.00293 0.00171
Tl1 0.00011 0.00045 -0.00131
Tl2 -0.00123 -0.00162 -0.00120
Tl3 -0.00055 0.00107 -0.00057
Tl4 -0.00005 0.00017 0.00203
V1 0.00002 -0.00003 -0.00073
V2 0.00068 -0.00033 0.00099
V3 0.00025 -0.00008 -0.00094
V4 0.00130 -0.02900 -0.01945
V5 0.00097 0.00160 0.00078
V6 0.00113 -0.01021 -0.00008
V7 -0.00059 0.00110 -0.00122
V8 -0.00001 -0.00131 0.00135
V9 0.00041 0.00004 0.00017
V10 0.00024 0.00011 0.00104
V11 0.00026 0.00062 0.00097
V12 0.00015 -0.00001 0.00046
K1 -0.00020 0.00072 -0.00035
K2 0.00017 0.00082 0.00084
K3 0.00038 0.00041 0.00018
K4 0.00008 -0.00008 0.00023

Cl21 moved by 0.00334 0.00540 0.01359
Cl1 -0.00037 0.00054 0.00077
Cl2 0.00051 -0.00069 -0.00042
Cl3 0.00094 0.00256 0.00277
Cl4 0.00087 0.00033 -0.00069
Cl5 -0.00001 0.00145 -0.00039
Cl6 0.00065 -0.00046 0.00132
Cl7 0.00062 -0.00170 0.00151
Cl8 -0.00062 -0.00045 0.00039
Cl9 -0.00023 0.00078 0.00172
Cl10 0.00234 0.00153 0.00601
Cl11 0.00112 0.00053 0.00086
Cl12 0.00303 0.00308 0.00211
Cl13 -0.00129 0.00077 -0.00006
Cl14 0.00049 -0.00054 -0.00094
Cl15 0.00263 -0.00166 -0.00197
Cl16 0.00039 -0.00012 -0.00082
Cl17 -0.00028 0.00110 -0.00102
Cl18 -0.00195 0.00000 -0.00230
Cl19 -0.00112 0.00349 0.00031
Cl20 -0.00084 -0.00003 0.00014
Cl21 -0.00497 -0.04224 -0.05778
Cl22 0.00410 0.00184 -0.00070
Cl23 -0.00549 0.00103 0.00112
Cl24 0.00341 -0.00171 0.00342
Cl25 -0.00104 0.00046 0.00017
Cl26 0.00065 -0.00067 -0.00039
Cl27 0.00047 -0.00037 -0.00001
Cl28 0.00064 0.00000 -0.00163
Cl29 -0.00013 0.00089 -0.00034
Cl30 0.00024 -0.00099 0.00065
Cl31 -0.00015 -0.00125 0.00017
Cl32 -0.00105 -0.00046 0.00091
Cl33 -0.00031 0.00066 0.00073
Cl34 0.00001 0.00095 -0.00010
Cl35 -0.00214 0.00076 0.00051
Cl36 -0.00102 -0.00021 0.00161
Rb1 0.00000 -0.00004 -0.00142
Rb2 0.00012 -0.00073 0.00075
Rb3 0.00023 0.00029 0.00060
Rb4 -0.00025 0.00012 0.00110
Tl1 -0.00003 0.00038 0.00202
Tl2 0.00154 0.00028 0.00192
Tl3 -0.00072 -0.00025 -0.00031
Tl4 -0.00068 -0.00180 -0.00176
V1 -0.00020 -0.00015 -0.00046
V2 -0.00152 -0.00121 -0.00233
V3 -0.00006 0.00027 -0.00087
V4 -0.00399 0.03175 0.03433
V5 0.00009 -0.00031 0.00075
V6 0.00597 0.00149 0.00888
V7 0.00022 -0.00008 0.00050
V8 -0.00082 -0.00005 0.00075
V9 0.00035 0.00020 0.00040
V10 -0.00010 0.00010 -0.00051
V11 -0.00002 0.00004 0.00076
V12 -0.00022 -0.00040 -0.00109
K1 -0.00026 -0.00001 -0.00148
K2 0.00036 0.00018 0.00049
K3 -0.00001 0.00098 -0.00073
K4 0.00011 -0.00038 0.00008

Cl21 moved by -0.00334 -0.00540 -0.01359
Cl1 -0.00044 0.00037 0.00060
Cl2 0.00061 -0.00008 0.00003
Cl3 0.00111 -0.00361 -0.00230
Cl4 0.00094 0.00053 -0.00115
Cl5 0.00017 0.00083 -0.00002
Cl6 -0.00014 -0.00139 0.00041
Cl7 -0.00001 -0.00053 0.00045
Cl8 -0.00066 -0.00005 0.00126
Cl9 -0.00086 0.00020 0.00056
Cl10 -0.00159 0.00026 -0.00510
Cl11 0.00076 0.00005 -0.00195
Cl12 -0.00366 -0.00269 0.00017
Cl13 -0.00087 -0.00018 0.00059
Cl14 0.00026 -0.00115 -0.00069
Cl15 -0.00098 0.00095 0.00122
Cl16 0.00015 -0.00056 -0.00003
Cl17 -0.00038 0.00110 -0.00053
Cl18 0.00261 -0.00200 0.00332
Cl19 0.00066 -0.00643 0.00028
Cl20 -0.00084 -0.00069 -0.00017
Cl21 0.00447 0.04098 0.05684
Cl22 -0.00391 0.00013 -0.00004
Cl23 0.00720 -0.00135 -0.00107
Cl24 -0.00436 0.00146 -0.00259
Cl25 -0.00110 0.00084 -0.00036
Cl26 0.00055 -0.00056 -0.00092
Cl27 0.00051 -0.00089 -0.00138
Cl28 0.00053 0.00019 -0.00167
Cl29 -0.00017 0.00143 -0.00114
Cl30 -0.00017 -0.00072 -0.00019
Cl31 -0.00024 -0.00115 -0.00049
Cl32 -0.00084 -0.00003 0.00073
Cl33 -0.00061 0.00023 -0.00051
Cl34 -0.00001 0.00068 -0.00125
Cl35 0.00378 -0.00045 -0.00286
Cl36 -0.00084 -0.00047 0.00033
Rb1 -0.00076 -0.00021 0.00052
Rb2 0.00019 0.00064 -0.00027
Rb3 0.00029 -0.00063 0.00064
Rb4 -0.00038 -0.00009 -0.00154
Tl1 0.00064 0.00094 -0.00226
Tl2 -0.00225 -0.00104 -0.00309
Tl3 -0.00026 0.00103 -0.00135
Tl4 -0.00001 0.00151 0.00239
V1 -0.00021 -0.00047 -0.00064
V2 0.00125 0.00074 0.00081
V3 0.00023 -0.00028 0.00022
V4 0.00314 -0.02966 -0.03398
V5 0.00081 0.00108 0.00024
V6 -0.00628 -0.00133 -0.00891
V7 -0.00042 0.00050 -0.00185
V8 0.00061 -0.00053 0.00094
V9 0.00055 -0.00022 0.00109
V10 0.00030 0.00044 0.00181
V11 0.00021 0.00015 0.00112
V12 0.00029 0.00042 0.00119
K1 -0.00022 0.00064 0.00036
K2 0.00021 0.00099 0.00065
K3 0.00047 0.00035 0.00079
K4 0.00012 -0.00036 0.00075

Cl22 moved by 0.01500 -0.00001 -0.00003
Cl1 -0.00094 0.00012 0.00095
Cl2 0.00200 -0.00020 -0.00032
Cl3 0.00110 -0.00043 0.00041
Cl4 0.00077 0.00031 -0.00078
Cl5 0.00016 0.00121 -0.00032
Cl6 0.00033 -0.00096 0.00090
Cl7 -0.00023 -0.00090 0.00077
Cl8 0.00195 0.00316 -0.00152
Cl9 -0.00057 0.00047 0.00110
Cl10 0.00115 0.00056 -0.00001
Cl11 0.00086 0.00034 -0.00130
Cl12 0.00023 -0.00027 0.00105
Cl13 -0.00100 0.00031 0.00025
Cl14 -0.00025 -0.00185 -0.00128
Cl15 0.00039 -0.00689 -0.00091
Cl16 0.00057 -0.00084 -0.00063
Cl17 -0.00024 0.00081 -0.00071
Cl18 0.00009 0.00132 0.00112
Cl19 0.00023 -0.00165 0.00033
Cl20 -0.00080 -0.00083 0.00002
Cl21 0.00556 0.00339 0.00258
Cl22 -0.04319 -0.00839 -0.02047
Cl23 0.00051 0.00047 0.00137
Cl24 -0.00117 0.00375 -0.00349
Cl25 -0.00091 0.00052 -0.00003
Cl26 0.00051 -0.00059 -0.00059
Cl27 0.00116 -0.00040 -0.00066
Cl28 0.00059 0.00013 -0.00163
Cl29 -0.00022 0.00115 -0.00079
Cl30 -0.00003 -0.00222 0.00242
Cl31 -0.00021 -0.00105 -0.00008
Cl32 -0.00098 -0.00019 0.00222
Cl33 -0.00086 0.00121 0.00201
Cl34 0.00078 0.00104 -0.00075
Cl35 0.00603 -0.00109 0.00207
Cl36 -0.00077 -0.00025 0.00133
Rb1 -0.00039 -0.00034 -0.00072
Rb2 0.00018 -0.00019 0.00026
Rb3 0.00063 0.00013 0.00052
Rb4 -0.00110 0.00025 0.00002
Tl1 0.00244 -0.00027 0.00281
Tl2 -0.00165 -0.00021 0.00067
Tl3 -0.00016 0.00057 -0.00057
Tl4 0.00025 -0.00007 0.00094
V1 -0.00015 -0.00024 -0.00002
V2 -0.00029 -0.00010 -0.00044
V3 0.00062 -0.00003 -0.00050
V4 -0.00092 -0.00063 -0.00193
V5 0.00055 0.00077 0.00058
V6 0.01573 0.01785 0.00249
V7 -0.00107 0.00031 -0.00076
V8 0.01346 -0.00954 0.01182
V9 0.00041 -0.00002 0.00030
V10 -0.00069 -0.00020 -0.00089
V11 0.00008 0.00023 0.00093
V12 -0.00034 -0.00010 0.00013
K1 0.00007 0.00042 -0.00084
K2 -0.00018 -0.00049 0.00020
K3 0.00020 0.00068 0.00012
K4 -0.00010 -0.00018 0.00025

Cl22 moved by -0.01500 0.00001 0.00003
Cl1 0.00012 0.00078 0.00043
Cl2 -0.00088 -0.00058 -0.00006
Cl3 0.00096 -0.00067 0.00004
Cl4 0.00105 0.00056 -0.00105
Cl5 0.00000 0.00107 -0.00009
Cl6 0.00019 -0.00089 0.00083
Cl7 0.00083 -0.00133 0.00118
Cl8 -0.00325 -0.00373 0.00323
Cl9 -0.00053 0.00052 0.00118
Cl10 -0.00044 0.00121 0.00079
Cl11 0.00101 0.00024 0.00021
Cl12 -0.00089 0.00063 0.00123
Cl13 -0.00116 0.00029 0.00028
Cl14 0.00099 0.00020 -0.00033
Cl15 0.00127 0.00618 0.00013
Cl16 -0.00003 0.00015 -0.00023
Cl17 -0.00041 0.00139 -0.00084
Cl18 0.00050 -0.00321 -0.00008
Cl19 -0.00070 -0.00122 0.00023
Cl20 -0.00089 0.00011 -0.00005
Cl21 -0.00626 -0.00208 -0.00119
Cl22 0.04351 0.00939 0.01993
Cl23 0.00119 -0.00079 -0.00132
Cl24 0.00029 -0.00405 0.00439
Cl25 -0.00122 0.00077 -0.00015
Cl26 0.00070 -0.00065 -0.00071
Cl27 -0.00017 -0.00085 -0.00074
Cl28 0.00058 0.00006 -0.00166
Cl29 -0.00009 0.00116 -0.00069
Cl30 0.00013 0.00051 -0.00196
Cl31 -0.00017 -0.00135 -0.00023
Cl32 -0.00092 -0.00030 -0.00055
Cl33 -0.00004 -0.00031 -0.00177
Cl34 -0.00078 0.00059 -0.00060
Cl35 -0.00458 0.00145 -0.00453
Cl36 -0.00108 -0.00043 0.00062
Rb1 -0.00037 0.00009 -0.00019
Rb2 0.00013 0.00011 0.00022
Rb3 -0.00011 -0.00046 0.00072
Rb4 0.00046 -0.00024 -0.00044
Tl1 -0.00178 0.00153 -0.00293
Tl2 0.00077 -0.00049 -0.00177
Tl3 -0.00083 0.00021 -0.00108
Tl4 -0.00088 -0.00027 -0.00038
V1 -0.00027 -0.00038 -0.00107
V2 0.00003 -0.00038 -0.00109
V3 -0.00045 0.00003 -0.00016
V4 0.00053 0.00024 0.00005
V5 0.00035 0.00000 0.00041
V6 -0.01595 -0.01710 -0.00242
V7 0.00087 0.00012 -0.00058
V8 -0.01381 0.00928 -0.01055
V9 0.00049 0.00000 0.00118
V10 0.00087 0.00074 0.00219
V11 0.00010 -0.00004 0.00094
V12 0.00041 0.00013 -0.00004
K1 -0.00054 0.00022 -0.00029
K2 0.00075 0.00167 0.00095
K3 0.00026 0.00065 -0.00007
K4 0.00033 -0.00055 0.00057

Cl22 moved by 0.00474 0.01423 -0.00001
Cl1 -0.00038 0.00071 0.00034
Cl2 -0.00021 -0.00028 -0.00053
Cl3 0.00120 -0.00023 0.00068
Cl4 0.00091 0.00051 -0.00130
Cl5 0.00036 0.00197 -0.00049
Cl6 0.00023 -0.00073 0.00098
Cl7 0.00034 -0.00144 0.00078
Cl8 0.00418 0.00443 -0.00269
Cl9 -0.00064 0.00045 0.00135
Cl10 0.00077 0.00046 0.00073
Cl11 0.00092 0.00025 -0.00014
Cl12 0.00000 0.00009 0.00149
Cl13 -0.00119 0.00099 0.00040
Cl14 -0.00164 0.00640 0.00156
Cl15 -0.00359 0.00736 -0.00109
Cl16 0.00028 0.00028 -0.00044
Cl17 -0.00059 0.00224 -0.00090
Cl18 0.00257 0.00253 0.00212
Cl19 -0.00033 -0.00151 0.00048
Cl20 -0.00102 -0.00019 0.00020
Cl21 0.00366 0.00015 0.00215
Cl22 -0.02283 -0.10107 0.01288
Cl23 0.00160 0.00061 0.00380
Cl24 0.00214 0.00520 -0.00627
Cl25 -0.00109 0.00094 -0.00005
Cl26 0.00063 -0.00058 -0.00076
Cl27 0.00052 -0.00105 -0.00070
Cl28 0.00088 0.00059 -0.00177
Cl29 -0.00008 0.00161 -0.00121
Cl30 -0.00132 -0.00178 -0.00116
Cl31 -0.00010 -0.00119 0.00003
Cl32 -0.00089 -0.00029 -0.00033
Cl33 0.00012 -0.00120 0.00175
Cl34 -0.00010 0.00063 -0.00040
Cl35 0.00190 -0.00176 0.00019
Cl36 -0.00092 -0.00040 0.00099
Rb1 -0.00043 0.00006 -0.00095
Rb2 -0.00004 -0.00120 0.00033
Rb3 0.00042 -0.00118 0.00113
Rb4 -0.00083 -0.00024 0.00025
Tl1 0.00098 0.00102 0.00072
Tl2 -0.00186 0.00210 -0.00038
Tl3 -0.00011 -0.00100 -0.00164
Tl4 0.00074 0.00123 -0.00119
V1 -0.00006 -0.00040 0.00070
V2 -0.00026 -0.00019 -0.00123
V3 0.00005 -0.00015 0.00021
V4 -0.00158 -0.00025 -0.00249
V5 0.00139 -0.00037 0.00049
V6 0.02143 0.05551 0.00403
V7 -0.00110 -0.00042 -0.00081
V8 -0.00488 0.02064 -0.01339
V9 0.00029 -0.00035 0.00113
V10 0.00024 0.00103 0.00061
V11 0.00005 -0.00089 -0.00003
V12 0.00006 0.00015 -0.00014
K1 -0.00020 0.00031 -0.00026
K2 -0.00077 -0.00038 -0.00045
K3 0.00023 0.00081 -0.00002
K4 0.00012 -0.00063 0.00072

Cl22 moved by -0.00474 -0.01423 0.00001
Cl1 -0.00044 0.00019 0.00104
Cl2 0.00133 -0.00048 0.00015
Cl3 0.00086 -0.00087 -0.00024
Cl4 0.00091 0.00036 -0.00053
Cl5 -0.00020 0.00030 0.00009
Cl6 0.00029 -0.00112 0.00075
Cl7 0.00026 -0.00078 0.00117
Cl8 -0.00563 -0.00509 0.00447
Cl9 -0.00046 0.00054 0.00094
Cl10 -0.00004 0.00129 0.00004
Cl11 0.00096 0.00034 -0.00094
Cl12 -0.00065 0.00026 0.00079
Cl13 -0.00098 -0.00039 0.00013
Cl14 0.00246 -0.00834 -0.00327
Cl15 0.00514 -0.00795 0.00030
Cl16 0.00026 -0.00096 -0.00041
Cl17 -0.00007 -0.00005 -0.00066
Cl18 -0.00191 -0.00437 -0.00105
Cl19 -0.00016 -0.00135 0.00008
Cl20 -0.00066 -0.00052 -0.00024
Cl21 -0.00446 0.00102 -0.00080
Cl22 0.02156 0.09895 -0.01382
Cl23 0.00011 -0.00094 -0.00372
Cl24 -0.00295 -0.00541 0.00703
Cl25 -0.00104 0.00035 -0.00014
Cl26 0.00058 -0.00065 -0.00054
Cl27 0.00046 -0.00021 -0.00070
Cl28 0.00029 -0.00041 -0.00153
Cl29 -0.00022 0.00070 -0.00026
Cl30 0.00139 0.00004 0.00162
Cl31 -0.00028 -0.00120 -0.00034
Cl32 -0.00101 -0.00020 0.00199
Cl33 -0.00102 0.00211 -0.00151
Cl34 0.00009 0.00100 -0.00095
Cl35 -0.00029 0.00208 -0.00252
Cl36 -0.00094 -0.00028 0.00096
Rb1 -0.00033 -0.00031 0.00005
Rb2 0.00034 0.00112 0.00014
Rb3 0.00010 0.00085 0.00012
Rb4 0.00018 0.00026 -0.00067
Tl1 -0.00040 0.00032 -0.00101
Tl2 0.00109 -0.00286 -0.00077
Tl3 -0.00087 0.00178 -0.00003
Tl4 -0.00144 -0.00155 0.00183
V1 -0.00035 -0.00022 -0.00182
V2 0.00001 -0.00027 -0.00030
V3 0.00012 0.00015 -0.00087
V4 0.00116 -0.00012 0.00060
V5 -0.00051 0.00114 0.00050
V6 -0.01991 -0.05119 -0.00345
V7 0.00091 0.00084 -0.00053
V8 0.00441 -0.02110 0.01473
V9 0.00061 0.00034 0.00036
V10 -0.00005 -0.00049 0.00068
V11 0.00013 0.00109 0.00194
V12 0.00002 -0.00012 0.00023
K1 -0.00028 0.00033 -0.00087
K2 0.00136 0.00156 0.00161
K3 0.00023 0.00052 0.00008
K4 0.00012 -0.00010 0.00010

Cl22 moved by 0.00334 0.00540 0.01359
Cl1 -0.00087 -0.00007 0.00121
Cl2 0.00216 -0.00120 0.00011
Cl3 0.00125 -0.00010 0.00082
Cl4 0.00075 0.00018 -0.00037
Cl5 0.00010 0.00104 -0.00021
Cl6 0.00039 -0.00094 0.00140
Cl7 0.00012 -0.00138 0.00144
Cl8 -0.00048 -0.00020 -0.00057
Cl9 -0.00064 0.00083 0.00177
Cl10 0.00059 0.00120 0.00106
Cl11 0.00086 0.00044 0.00080
Cl12 -0.00001 0.00060 0.00134
Cl13 -0.00119 0.00039 -0.00014
Cl14 -0.00092 0.00354 -0.00045
Cl15 -0.00142 0.00149 -0.00368
Cl16 0.00052 -0.00107 -0.00107
Cl17 -0.00049 0.00145 -0.00110
Cl18 0.00156 0.00169 -0.00025
Cl19 -0.00025 -0.00128 -0.00083
Cl20 -0.00096 0.00022 -0.00016
Cl21 0.00244 0.00161 0.00057
Cl22 -0.03127 -0.01995 -0.04862
Cl23 0.00289 0.00412 0.00402
Cl24 -0.00334 -0.00473 0.00019
Cl25 -0.00084 0.00056 0.00017
Cl26 0.00054 -0.00045 -0.00025
Cl27 0.00066 -0.00097 0.00000
Cl28 0.00071 0.00024 -0.00167
Cl29 -0.00013 0.00078 -0.00028
Cl30 0.00141 -0.00334 0.00176
Cl31 -0.00008 -0.00080 0.00014
Cl32 -0.00101 -0.00024 0.00288
Cl33 0.00123 0.00038 0.00591
Cl34 -0.00017 0.00117 0.00013
Cl35 0.00462 -0.00050 -0.00075
Cl36 -0.00075 -0.00035 0.00184
Rb1 -0.00038 -0.00063 -0.00167
Rb2 0.00005 -0.00034 0.00054
Rb3 0.00041 0.00024 0.00091
Rb4 -0.00063 0.00044 0.00067
Tl1 0.00311 -0.00026 0.00419
Tl2 -0.00056 0.00007 0.00114
Tl3 -0.00011 -0.00019 -0.00097
Tl4 0.00099 -0.00078 0.00056
V1 -0.00035 0.00037 -0.00054
V2 -0.00037 -0.00066 -0.00182
V3 0.00036 0.00030 -0.00141
V4 -0.00146 -0.00104 -0.00151
V5 0.00113 0.00021 0.00146
V6 0.01242 0.02666 0.01160
V7 -0.00046 0.00047 0.00007
V8 0.00952 -0.00954 0.02267
V9 0.00029 -0.00007 -0.00015
V10 -0.00128 0.00031 -0.00056
V11 -0.00006 -0.00039 0.00068
V12 -0.00015 -0.00016 -0.00126
K1 0.00003 0.00075 -0.00154
K2 -0.00050 -0.00084 0.00068
K3 0.00022 0.00046 -0.00061
K4 -0.00003 0.00011 -0.00026

Cl22 moved by -0.00334 -0.00540 -0.01359
Cl1 0.00004 0.00096 0.00017
Cl2 -0.00102 0.00042 -0.00049
Cl3 0.00082 -0.00100 -0.00038
Cl4 0.00106 0.00069 -0.00146
Cl5 0.00006 0.00123 -0.00020
Cl6 0.00012 -0.00091 0.00034
Cl7 0.00048 -0.00084 0.00052
Cl8 -0.00076 -0.00026 0.00221
Cl9 -0.00046 0.00015 0.00051
Cl10 0.00014 0.00056 -0.00029
Cl11 0.00102 0.00014 -0.00189
Cl12 -0.00064 -0.00025 0.00093
Cl13 -0.00097 0.00021 0.00067
Cl14 0.00170 -0.00529 -0.00116
Cl15 0.00308 -0.00230 0.00291
Cl16 0.00003 0.00037 0.00021
Cl17 -0.00016 0.00075 -0.00045
Cl18 -0.00094 -0.00357 0.00127
Cl19 -0.00024 -0.00158 0.00139
Cl20 -0.00073 -0.00094 0.00013
Cl21 -0.00324 -0.00040 0.00076
Cl22 0.03126 0.02012 0.04848
Cl23 -0.00111 -0.00429 -0.00384
Cl24 0.00247 0.00438 0.00077
Cl25 -0.00129 0.00074 -0.00035
Cl26 0.00067 -0.00079 -0.00105
Cl27 0.00033 -0.00028 -0.00139
Cl28 0.00045 -0.00006 -0.00163
Cl29 -0.00017 0.00153 -0.00119
Cl30 -0.00134 0.00166 -0.00130
Cl31 -0.00030 -0.00160 -0.00045
Cl32 -0.00089 -0.00025 -0.00121
Cl33 -0.00220 0.00054 -0.00587
Cl34 0.00017 0.00046 -0.00149
Cl35 -0.00306 0.00083 -0.00159
Cl36 -0.00111 -0.00033 0.00010
Rb1 -0.00038 0.00038 0.00077
Rb2 0.00025 0.00026 -0.00006
Rb3 0.00010 -0.00057 0.00033
Rb4 -0.00001 -0.00043 -0.00110
Tl1 -0.00234 0.00145 -0.00423
Tl2 -0.00025 -0.00081 -0.00227
Tl3 -0.00086 0.00097 -0.00068
Tl4 -0.00165 0.00045 0.00001
V1 -0.00006 -0.00099 -0.00054
V2 0.00012 0.00019 0.00030
V3 -0.00018 -0.00031 0.00074
V4 0.00104 0.00066 -0.00035
V5 -0.00023 0.00055 -0.00047
V6 -0.01226 -0.02536 -0.01162
V7 0.00024 -0.00004 -0.00141
V8 -0.01022 0.00972 -0.02174
V9 0.00061 0.00005 0.00164
V10 0.00150 0.00022 0.00184
V11 0.00024 0.00057 0.00120
V12 0.00022 0.00018 0.00135
K1 -0.00051 -0.00011 0.00041
K2 0.00108 0.00201 0.00047
K3 0.00024 0.00087 0.00067
K4 0.00026 -0.00085 0.00108

Cl23 moved by 0.01500 -0.00001 -0.00003
Cl1 -0.00065 0.00057 0.00086
Cl2 0.00083 -0.00042 -0.00029
Cl3 0.00201 0.00207 0.00239
Cl4 0.00099 0.00066 -0.00113
Cl5 -0.00028 0.00083 -0.00031
Cl6 0.00091 -0.00076 0.00078
Cl7 0.00253 0.00269 -0.00090
Cl8 -0.00064 -0.00015 0.00093
Cl9 0.00413 -0.00161 -0.00274
Cl10 0.00543 0.00030 0.00309
Cl11 0.00144 0.00030 -0.00030
Cl12 0.00390 0.00227 0.00115
Cl13 -0.00126 0.00005 0.00057
Cl14 0.00037 -0.00077 -0.00081
Cl15 0.00186 -0.00099 0.00358
Cl16 0.00075 -0.00128 -0.00030
Cl17 -0.00016 0.00111 -0.00081
Cl18 -0.00044 0.00166 -0.00298
Cl19 -0.00017 -0.00169 0.00027
Cl20 -0.00080 -0.00036 0.00000
Cl21 0.00615 -0.00191 -0.00701
Cl22 -0.00020 0.00188 0.00155
Cl23 -0.07483 -0.02075 0.02222
Cl24 -0.00207 -0.00024 0.00066
Cl25 -0.00103 0.00063 -0.00012
Cl26 0.00050 -0.00063 -0.00077
Cl27 0.00047 -0.00070 -0.00075
Cl28 0.00060 0.00020 -0.00182
Cl29 -0.00025 0.00118 -0.00078
Cl30 0.00009 -0.00082 0.00041
Cl31 -0.00022 -0.00120 -0.00011
Cl32 -0.00119 -0.00035 0.00087
Cl33 -0.00048 0.00053 0.00025
Cl34 -0.00004 0.00081 -0.00075
Cl35 0.00123 0.00018 -0.00120
Cl36 -0.00114 -0.00036 0.00103
Rb1 0.00052 0.00022 0.00092
Rb2 0.00006 -0.00072 0.00037
Rb3 0.00043 -0.00005 0.00057
Rb4 -0.00069 -0.00015 0.00036
Tl1 0.00183 -0.00005 -0.00044
Tl2 -0.00367 -0.00047 -0.00100
Tl3 -0.00056 0.00198 -0.00085
Tl4 -0.00013 -0.00010 0.00035
V1 -0.00041 -0.00088 -0.00091
V2 -0.00241 -0.00094 -0.00235
V3 0.00073 -0.00034 0.00005
V4 0.04596 0.01506 -0.00935
V5 0.00044 0.00053 0.00037
V6 0.00961 0.00103 -0.00706
V7 -0.00020 0.00048 -0.00078
V8 -0.00012 -0.00068 0.00024
V9 0.00056 0.00004 0.00080
V10 0.00006 0.00023 0.00067
V11 0.00000 0.00008 0.00090
V12 0.00003 0.00064 0.00045
K1 -0.00023 0.00004 -0.00087
K2 0.00027 0.00054 0.00053
K3 -0.00027 0.00082 -0.00013
K4 0.00005 -0.00033 0.00044

Cl23 moved by -0.01500 0.00001 0.00003
Cl1 -0.00016 0.00033 0.00051
Cl2 0.00027 -0.00035 -0.00010
Cl3 0.00003 -0.00318 -0.00194
Cl4 0.00082 0.00021 -0.00071
Cl5 0.00044 0.00146 -0.00010
Cl6 -0.00040 -0.00108 0.00095
Cl7 -0.00195 -0.00500 0.00290
Cl8 -0.00063 -0.00035 0.00072
Cl9 -0.00534 0.00265 0.00516
Cl10 -0.00463 0.00145 -0.00228
Cl11 0.00043 0.00028 -0.00078
Cl12 -0.00450 -0.00188 0.00113
Cl13 -0.00090 0.00056 -0.00004
Cl14 0.00038 -0.00091 -0.00082
Cl15 -0.00023 0.00028 -0.00443
Cl16 -0.00021 0.00061 -0.00056
Cl17 -0.00050 0.00109 -0.00074
Cl18 0.00101 -0.00359 0.00405
Cl19 -0.00032 -0.00117 0.00029
Cl20 -0.00088 -0.00035 -0.00003
Cl21 -0.00686 0.00307 0.00821
Cl22 0.00047 0.00010 -0.00230
Cl23 0.07328 0.01900 -0.02178
Cl24 0.00122 -0.00006 0.00025
Cl25 -0.00111 0.00067 -0.00006
Cl26 0.00071 -0.00060 -0.00053
Cl27 0.00051 -0.00055 -0.00064
Cl28 0.00056 -0.00001 -0.00148
Cl29 -0.00006 0.00114 -0.00069
Cl30 -0.00002 -0.00091 0.00005
Cl31 -0.00017 -0.00119 -0.00020
Cl32 -0.00070 -0.00014 0.00077
Cl33 -0.00044 0.00036 -0.00004
Cl34 0.00004 0.00082 -0.00060
Cl35 0.00035 0.00013 -0.00116
Cl36 -0.00072 -0.00032 0.00092
Rb1 -0.00131 -0.00047 -0.00183
Rb2 0.00025 0.00064 0.00011
Rb3 0.00008 -0.00029 0.00067
Rb4 0.00005 0.00017 -0.00078
Tl1 -0.00121 0.00133 0.00021
Tl2 0.00292 -0.00025 -0.00014
Tl3 -0.00044 -0.00121 -0.00082
Tl4 -0.00056 -0.00021 0.00027
V1 0.00001 0.00026 -0.00018
V2 0.00218 0.00046 0.00081
V3 -0.00057 0.00033 -0.00071
V4 -0.04299 -0.01394 0.00684
V5 0.00046 0.00023 0.00063
V6 -0.01008 -0.00085 0.00726
V7 0.00000 -0.00006 -0.00056
V8 -0.00012 0.00011 0.00146
V9 0.00033 -0.00006 0.00070
V10 0.00015 0.00031 0.00063
V11 0.00019 0.00010 0.00098
V12 0.00004 -0.00063 -0.00037
K1 -0.00025 0.00060 -0.00026
K2 0.00030 0.00064 0.00061
K3 0.00074 0.00051 0.00019
K4 0.00019 -0.00041 0.00038

Cl23 moved by 0.00474 0.01423 -0.00001
Cl1 -0.00007 0.00131 0.00031
Cl2 -0.00004 0.00000 -0.00033
Cl3 0.00444 0.00254 0.00242
Cl4 0.00111 0.00082 -0.00124
Cl5 0.00043 0.00236 -0.00005
Cl6 0.00029 -0.00060 0.00149
Cl7 0.00391 0.00361 -0.00161
Cl8 -0.00043 0.00008 0.00096
Cl9 -0.00027 -0.00053 0.00106
Cl10 0.00096 -0.00085 0.00158
Cl11 0.00113 0.00020 0.00000
Cl12 0.00241 -0.00029 0.00113
Cl13 -0.00119 0.00107 0.00002
Cl14 0.00030 -0.00046 -0.00065
Cl15 0.00080 -0.00139 -0.00059
Cl16 -0.00060 0.00216 -0.00032
Cl17 -0.00027 0.00140 -0.00098
Cl18 0.00432 0.00432 -0.00768
Cl19 -0.00066 -0.00105 0.00079
Cl20 -0.00084 -0.00026 -0.00003
Cl21 -0.00218 -0.00172 0.00109
Cl22 0.00062 0.00183 0.00421
Cl23 -0.04215 -0.03923 0.01307
Cl24 -0.00105 -0.00170 0.00065
Cl25 -0.00109 0.00064 -0.00027
Cl26 0.00056 -0.00073 -0.00093
Cl27 0.00049 -0.00062 -0.00053
Cl28 0.00071 0.00032 -0.00218
Cl29 -0.00023 0.00129 -0.00093
Cl30 0.00012 -0.00092 0.00032
Cl31 -0.00021 -0.00126 -0.00019
Cl32 -0.00111 -0.00025 0.00014
Cl33 -0.00040 0.00041 0.00043
Cl34 0.00003 0.00075 -0.00048
Cl35 0.00090 0.00007 -0.00084
Cl36 -0.00102 -0.00034 0.00130
Rb1 0.00017 0.00055 0.00081
Rb2 -0.00019 -0.00128 0.00031
Rb3 0.00039 -0.00013 0.00098
Rb4 -0.00060 0.00034 0.00028
Tl1 0.00164 -0.00026 0.00012
Tl2 -0.00228 0.00029 -0.00094
Tl3 -0.00032 0.00129 -0.00120
Tl4 -0.00014 -0.00012 -0.00028
V1 -0.00058 -0.00173 -0.00093
V2 -0.00154 0.00037 -0.00199
V3 0.00036 -0.00046 0.00054
V4 0.02889 0.01913 -0.00680
V5 0.00072 -0.00031 0.00038
V6 0.00370 0.00877 -0.00436
V7 0.00009 -0.00085 -0.00076
V8 -0.00041 0.00052 0.00029
V9 0.00052 0.00008 0.00146
V10 0.00001 0.00031 0.00020
V11 0.00002 -0.00021 0.00103
V12 -0.00006 0.00030 -0.00032
K1 -0.00023 -0.00021 -0.00097
K2 0.00021 0.00034 0.00044
K3 -0.00003 0.00103 0.00011
K4 0.00014 -0.00082 0.00045

Cl23 moved by -0.00474 -0.01423 0.00001
Cl1 -0.00076 -0.00042 0.00108
Cl2 0.00117 -0.00076 -0.00006
Cl3 -0.00230 -0.00359 -0.00195
Cl4 0.00070 0.00005 -0.00059
Cl5 -0.00027 -0.00008 -0.00036
Cl6 0.00022 -0.00125 0.00025
Cl7 -0.00345 -0.00599 0.00368
Cl8 -0.00085 -0.00057 0.00070
Cl9 -0.00080 0.00150 0.00119
Cl10 -0.00028 0.00260 -0.00082
Cl11 0.00075 0.00038 -0.00109
Cl12 -0.00304 0.00063 0.00115
Cl13 -0.00097 -0.00047 0.00051
Cl14 0.00045 -0.00122 -0.00098
Cl15 0.00086 0.00067 -0.00015
Cl16 0.00115 -0.00287 -0.00055
Cl17 -0.00039 0.00080 -0.00058
Cl18 -0.00358 -0.00611 0.00853
Cl19 0.00018 -0.00181 -0.00024
Cl20 -0.00085 -0.00045 0.00000
Cl21 0.00127 0.00295 0.00032
Cl22 -0.00038 0.00012 -0.00506
Cl23 0.04233 0.03857 -0.01282
Cl24 0.00020 0.00140 0.00026
Cl25 -0.00105 0.00065 0.00009
Cl26 0.00064 -0.00050 -0.00037
Cl27 0.00049 -0.00064 -0.00087
Cl28 0.00046 -0.00013 -0.00111
Cl29 -0.00007 0.00102 -0.00054
Cl30 -0.00005 -0.00080 0.00014
Cl31 -0.00017 -0.00114 -0.00012
Cl32 -0.00078 -0.00024 0.00151
Cl33 -0.00052 0.00048 -0.00022
Cl34 -0.00003 0.00088 -0.00087
Cl35 0.00068 0.00024 -0.00151
Cl36 -0.00084 -0.00035 0.00065
Rb1 -0.00094 -0.00083 -0.00172
Rb2 0.00050 0.00121 0.00017
Rb3 0.00013 -0.00020 0.00026
Rb4 -0.00005 -0.00032 -0.00071
Tl1 -0.00100 0.00146 -0.00037
Tl2 0.00153 -0.00104 -0.00020
Tl3 -0.00074 -0.00037 -0.00048
Tl4 -0.00056 -0.00019 0.00091
V1 0.00017 0.00113 -0.00016
V2 0.00130 -0.00082 0.00046
V3 -0.00020 0.00046 -0.00121
V4 -0.02766 -0.01904 0.00464
V5 0.00017 0.00108 0.00063
V6 -0.00410 -0.00866 0.00455
V7 -0.00030 0.00128 -0.00058
V8 0.00019 -0.00111 0.00141
V9 0.00038 -0.00010 0.00004
V10 0.00020 0.00023 0.00109
V11 0.00017 0.00039 0.00085
V12 0.00013 -0.00027 0.00040
K1 -0.00025 0.00085 -0.00016
K2 0.00036 0.00083 0.00071
K3 0.00050 0.00029 -0.00006
K4 0.00009 0.00008 0.00037

Cl23 moved by 0.00334 0.00540 0.01359
Cl1 -0.00026 0.00072 0.00041
Cl2 0.00023 -0.00028 -0.00061
Cl3 0.00468 0.00273 0.00102
Cl4 0.00088 0.00038 -0.00089
Cl5 0.00005 0.00149 -0.00043
Cl6 0.00053 -0.00042 0.00105
Cl7 0.00002 -0.00138 -0.00005
Cl8 -0.00047 -0.00002 0.00048
Cl9 -0.00395 0.00173 0.00303
Cl10 0.00413 0.00042 0.00081
Cl11 0.00094 0.00052 0.00043
Cl12 0.00117 0.00015 -0.00089
Cl13 -0.00101 0.00048 -0.00001
Cl14 0.00030 -0.00049 -0.00065
Cl15 0.00403 -0.00192 0.00220
Cl16 0.00000 0.00054 -0.00058
Cl17 -0.00027 0.00090 -0.00080
Cl18 -0.00246 -0.00436 -0.00030
Cl19 -0.00035 -0.00112 0.00027
Cl20 -0.00087 -0.00027 0.00025
Cl21 -0.00741 0.00077 0.00236
Cl22 0.00150 0.00455 0.00389
Cl23 -0.00327 -0.01131 -0.07479
Cl24 -0.00062 -0.00035 0.00448
Cl25 -0.00098 0.00049 0.00015
Cl26 0.00055 -0.00101 -0.00038
Cl27 0.00040 -0.00030 -0.00004
Cl28 0.00053 -0.00008 -0.00133
Cl29 -0.00023 0.00084 -0.00039
Cl30 0.00040 -0.00085 0.00094
Cl31 0.00013 -0.00165 0.00060
Cl32 -0.00099 -0.00087 0.00091
Cl33 -0.00026 0.00092 0.00101
Cl34 -0.00013 0.00108 0.00004
Cl35 0.00108 0.00042 -0.00066
Cl36 -0.00100 0.00008 0.00160
Rb1 0.00117 0.00125 0.00681
Rb2 0.00019 -0.00036 0.00085
Rb3 0.00025 0.00051 0.00019
Rb4 -0.00007 0.00045 -0.00053
Tl1 0.00067 0.00101 0.00217
Tl2 -0.00129 -0.00045 0.00116
Tl3 -0.00018 0.00004 0.00107
Tl4 0.00021 -0.00095 -0.00081
V1 -0.00014 -0.00032 -0.00021
V2 -0.00082 -0.00079 -0.00074
V3 0.00032 0.00050 -0.00043
V4 0.00755 0.00541 0.00784
V5 0.00057 0.00017 0.00053
V6 -0.00385 0.00138 0.04258
V7 -0.00006 -0.00017 -0.00020
V8 -0.00154 -0.00073 -0.00095
V9 0.00038 0.00043 0.00020
V10 -0.00023 -0.00020 -0.00052
V11 -0.00001 0.00022 0.00031
V12 -0.00004 -0.00076 -0.00106
K1 -0.00027 -0.00018 -0.00139
K2 0.00015 0.00027 0.00021
K3 0.00013 0.00113 -0.00046
K4 0.00008 -0.00051 0.00029

Cl23 moved by -0.00334 -0.00540 -0.01359
Cl1 -0.00056 0.00019 0.00096
Cl2 0.00088 -0.00049 0.00022
Cl3 -0.00253 -0.00376 -0.00058
Cl4 0.00094 0.00049 -0.00096
Cl5 0.00011 0.00079 0.00002
Cl6 -0.00002 -0.00143 0.00068
Cl7 0.00060 -0.00082 0.00200
Cl8 -0.00081 -0.00048 0.00118
Cl9 0.00279 -0.00075 -0.00074
Cl10 -0.00336 0.00133 -0.00006
Cl11 0.00094 0.00006 -0.00151
Cl12 -0.00184 0.00019 0.00316
Cl13 -0.00116 0.00012 0.00054
Cl14 0.00046 -0.00119 -0.00098
Cl15 -0.00243 0.00123 -0.00300
Cl16 0.00054 -0.00122 -0.00027
Cl17 -0.00039 0.00130 -0.00075
Cl18 0.00305 0.00241 0.00144
Cl19 -0.00014 -0.00174 0.00030
Cl20 -0.00082 -0.00045 -0.00027
Cl21 0.00662 0.00044 -0.00097
Cl22 -0.00127 -0.00266 -0.00475
Cl23 0.00446 0.01082 0.07767
Cl24 -0.00021 0.00006 -0.00365
Cl25 -0.00116 0.00080 -0.00033
Cl26 0.00066 -0.00024 -0.00092
Cl27 0.00059 -0.00096 -0.00136
Cl28 0.00064 0.00026 -0.00196
Cl29 -0.00007 0.00148 -0.00109
Cl30 -0.00033 -0.00087 -0.00048
Cl31 -0.00051 -0.00076 -0.00090
Cl32 -0.00090 0.00037 0.00073
Cl33 -0.00065 -0.00002 -0.00079
Cl34 0.00011 0.00056 -0.00139
Cl35 0.00050 -0.00011 -0.00168
Cl36 -0.00086 -0.00075 0.00034
Rb1 -0.00184 -0.00144 -0.00712
Rb2 0.00012 0.00028 -0.00037
Rb3 0.00027 -0.00085 0.00105
Rb4 -0.00058 -0.00044 0.00010
Tl1 -0.00004 0.00027 -0.00239
Tl2 0.00053 -0.00029 -0.00231
Tl3 -0.00081 0.00073 -0.00272
Tl4 -0.00091 0.00065 0.00142
V1 -0.00026 -0.00030 -0.00088
V2 0.00057 0.00033 -0.00077
V3 -0.00015 -0.00051 -0.00022
V4 -0.00799 -0.00582 -0.00970
V5 0.00032 0.00059 0.00046
V6 0.00392 -0.00099 -0.04594
V7 -0.00015 0.00060 -0.00114
V8 0.00135 0.00015 0.00265
V9 0.00051 -0.00045 0.00130
V10 0.00043 0.00074 0.00181
V11 0.00019 -0.00003 0.00156
V12 0.00012 0.00078 0.00115
K1 -0.00020 0.00082 0.00026
K2 0.00043 0.00090 0.00093
K3 0.00033 0.00020 0.00052
K4 0.00016 -0.00024 0.00054

Cl24 moved by 0.01500 -0.00001 -0.00003
Cl1 -0.00051 0.00046 0.00060
Cl2 0.00059 -0.00030 -0.00025
Cl3 0.00104 -0.00047 0.00037
Cl4 0.00076 0.00030 -0.00079
Cl5 0.00003 0.00107 -0.00020
Cl6 0.00028 -0.00095 0.00070
Cl7 0.00016 -0.00106 0.00082
Cl8 -0.00052 -0.00006 0.00072
Cl9 -0.00052 0.00042 0.00106
Cl10 0.00050 0.00083 0.00050
Cl11 0.00075 0.00031 -0.00085
Cl12 0.00017 0.00015 0.00099
Cl13 -0.00109 0.00027 0.00028
Cl14 0.00012 -0.00096 -0.00050
Cl15 0.00651 -0.00265 -0.00851
Cl16 0.00033 -0.00032 -0.00036
Cl17 0.00004 0.00131 -0.00061
Cl18 -0.00020 -0.00018 0.00263
Cl19 0.00006 -0.00145 0.00054
Cl20 -0.00060 -0.00111 0.00002
Cl21 0.00079 -0.00025 0.00504
Cl22 -0.00058 0.00394 -0.00458
Cl23 -0.00078 -0.00026 0.00023
Cl24 -0.07891 -0.01893 0.02079
Cl25 -0.00079 0.00065 -0.00026
Cl26 0.00049 -0.00056 -0.00065
Cl27 0.00521 -0.00278 -0.00468
Cl28 0.00066 0.00058 -0.00178
Cl29 -0.00069 0.00211 -0.00217
Cl30 0.00555 -0.00139 0.00305
Cl31 -0.00024 -0.00094 -0.00023
Cl32 -0.00092 -0.00016 0.00059
Cl33 0.00039 0.00326 0.00226
Cl34 0.00067 0.00097 -0.00055
Cl35 0.00475 0.00201 -0.00120
Cl36 -0.00035 -0.00032 0.00118
Rb1 -0.00039 -0.00027 -0.00061
Rb2 0.00009 -0.00023 0.00011
Rb3 0.00220 -0.00104 0.00070
Rb4 0.00407 0.00201 0.00092
Tl1 0.00085 0.00068 0.00016
Tl2 -0.00140 -0.00064 0.00034
Tl3 -0.00020 0.00089 -0.00037
Tl4 0.00057 0.00074 0.00021
V1 -0.00014 -0.00036 -0.00049
V2 -0.00018 -0.00022 -0.00061
V3 0.00054 -0.00027 0.00001
V4 -0.00023 -0.00051 -0.00168
V5 0.00039 0.00044 0.00024
V6 0.01092 0.00125 -0.00723
V7 -0.00028 0.00021 -0.00077
V8 0.04187 0.01312 -0.00694
V9 0.00027 -0.00048 0.00107
V10 -0.00231 -0.00039 -0.00102
V11 -0.00004 0.00001 0.00099
V12 -0.00012 0.00072 0.00053
K1 0.00038 0.00042 -0.00095
K2 0.00018 -0.00006 0.00062
K3 0.00019 0.00072 0.00011
K4 -0.00020 -0.00042 0.00051

Cl24 moved by -0.01500 0.00001 0.00003
Cl1 -0.00032 0.00044 0.00078
Cl2 0.00052 -0.00047 -0.00014
Cl3 0.00103 -0.00064 0.00007
Cl4 0.00106 0.00057 -0.00105
Cl5 0.00013 0.00121 -0.00021
Cl6 0.00023 -0.00089 0.00103
Cl7 0.00044 -0.00117 0.00114
Cl8 -0.00075 -0.00044 0.00093
Cl9 -0.00058 0.00056 0.00122
Cl10 0.00023 0.00093 0.00027
Cl11 0.00113 0.00027 -0.00024
Cl12 -0.00083 0.00020 0.00130
Cl13 -0.00107 0.00033 0.00026
Cl14 0.00063 -0.00072 -0.00112
Cl15 -0.00497 0.00197 0.00789
Cl16 0.00021 -0.00037 -0.00049
Cl17 -0.00068 0.00091 -0.00094
Cl18 0.00079 -0.00174 -0.00160
Cl19 -0.00054 -0.00142 0.00002
Cl20 -0.00109 0.00039 -0.00005
Cl21 -0.00159 0.00143 -0.00361
Cl22 0.00089 -0.00193 0.00380
Cl23 0.00250 -0.00005 -0.00018
Cl24 0.08098 0.01988 -0.02032
Cl25 -0.00134 0.00065 0.00007
Cl26 0.00072 -0.00068 -0.00065
Cl27 -0.00412 0.00147 0.00315
Cl28 0.00050 -0.00039 -0.00151
Cl29 0.00037 0.00021 0.00070
Cl30 -0.00557 -0.00032 -0.00264
Cl31 -0.00014 -0.00145 -0.00008
Cl32 -0.00097 -0.00034 0.00105
Cl33 -0.00127 -0.00237 -0.00206
Cl34 -0.00068 0.00066 -0.00080
Cl35 -0.00322 -0.00174 -0.00113
Cl36 -0.00150 -0.00036 0.00076
Rb1 -0.00037 0.00002 -0.00030
Rb2 0.00022 0.00015 0.00036
Rb3 -0.00171 0.00078 0.00053
Rb4 -0.00429 -0.00184 -0.00127
Tl1 -0.00022 0.00064 -0.00039
Tl2 0.00062 -0.00009 -0.00150
Tl3 -0.00079 -0.00012 -0.00129
Tl4 -0.00125 -0.00104 0.00041
V1 -0.00027 -0.00026 -0.00060
V2 -0.00007 -0.00025 -0.00092
V3 -0.00037 0.00026 -0.00066
V4 -0.00017 0.00012 -0.00019
V5 0.00051 0.00032 0.00075
V6 -0.01116 -0.00104 0.00698
V7 0.00007 0.00021 -0.00058
V8 -0.04545 -0.01519 0.00923
V9 0.00063 0.00046 0.00043
V10 0.00250 0.00094 0.00233
V11 0.00022 0.00017 0.00089
V12 0.00019 -0.00068 -0.00043
K1 -0.00086 0.00022 -0.00019
K2 0.00039 0.00124 0.00053
K3 0.00027 0.00061 -0.00005
K4 0.00043 -0.00033 0.00032

Cl24 moved by 0.00474 0.01423 -0.00001
Cl1 -0.00048 0.00046 0.00041
Cl2 0.00043 -0.00032 -0.00037
Cl3 0.00114 -0.00054 0.00065
Cl4 0.00074 0.00036 -0.00106
Cl5 0.00005 0.00129 -0.00025
Cl6 0.00026 -0.00104 0.00100
Cl7 0.00015 -0.00101 0.00069
Cl8 -0.00040 0.00003 0.00050
Cl9 -0.00056 0.00047 0.00134
Cl10 0.00055 0.00076 0.00055
Cl11 0.00086 0.00018 0.00033
Cl12 -0.00015 0.00006 0.00144
Cl13 -0.00129 0.00082 0.00048
Cl14 0.00057 0.00011 -0.00102
Cl15 -0.00107 -0.00253 -0.00012
Cl16 0.00031 -0.00010 -0.00049
Cl17 -0.00017 0.00179 -0.00065
Cl18 0.00086 0.00033 0.00573
Cl19 -0.00061 -0.00077 -0.00062
Cl20 -0.00109 0.00132 -0.00005
Cl21 -0.00027 -0.00039 0.00071
Cl22 0.00353 0.00593 -0.00890
Cl23 0.00026 -0.00171 0.00050
Cl24 -0.04333 -0.04088 0.01510
Cl25 -0.00083 0.00092 -0.00019
Cl26 0.00050 -0.00024 -0.00082
Cl27 0.00098 -0.00192 -0.00112
Cl28 0.00123 0.00101 -0.00185
Cl29 0.00018 0.00344 -0.00468
Cl30 0.00040 -0.00275 0.00121
Cl31 -0.00006 -0.00054 -0.00021
Cl32 -0.00082 0.00000 0.00035
Cl33 0.00280 0.00332 0.00209
Cl34 -0.00021 0.00085 -0.00003
Cl35 0.00384 -0.00021 -0.00129
Cl36 -0.00074 -0.00050 0.00130
Rb1 -0.00039 -0.00040 -0.00081
Rb2 -0.00005 -0.00056 0.00009
Rb3 0.00019 0.00124 0.00058
Rb4 0.00231 0.00165 0.00058
Tl1 0.00079 0.00054 0.00079
Tl2 -0.00094 0.00014 0.00002
Tl3 -0.00010 0.00029 -0.00121
Tl4 0.00013 0.00218 0.00045
V1 -0.00010 -0.00041 -0.00016
V2 -0.00019 -0.00018 -0.00137
V3 0.00068 -0.00054 0.00039
V4 -0.00067 0.00067 -0.00180
V5 0.00065 -0.00062 0.00075
V6 0.00438 0.00969 -0.00573
V7 -0.00008 -0.00035 -0.00048
V8 0.02757 0.01800 -0.00484
V9 -0.00003 -0.00111 0.00128
V10 -0.00137 0.00115 -0.00035
V11 -0.00061 -0.00096 0.00098
V12 0.00005 0.00060 -0.00026
K1 0.00012 0.00097 -0.00073
K2 0.00018 -0.00028 0.00069
K3 0.00025 0.00040 -0.00004
K4 -0.00013 -0.00021 0.00059

Cl24 moved by -0.00474 -0.01423 0.00001
Cl1 -0.00034 0.00044 0.00096
Cl2 0.00068 -0.00044 -0.00001
Cl3 0.00092 -0.00057 -0.00020
Cl4 0.00107 0.00050 -0.00078
Cl5 0.00011 0.00099 -0.00016
Cl6 0.00025 -0.00080 0.00073
Cl7 0.00045 -0.00121 0.00126
Cl8 -0.00088 -0.00052 0.00116
Cl9 -0.00054 0.00051 0.00094
Cl10 0.00018 0.00099 0.00022
Cl11 0.00102 0.00041 -0.00142
Cl12 -0.00050 0.00029 0.00085
Cl13 -0.00088 -0.00022 0.00006
Cl14 0.00018 -0.00179 -0.00060
Cl15 0.00279 0.00178 -0.00071
Cl16 0.00023 -0.00058 -0.00037
Cl17 -0.00048 0.00041 -0.00090
Cl18 -0.00023 -0.00222 -0.00458
Cl19 0.00013 -0.00210 0.00119
Cl20 -0.00060 -0.00205 0.00002
Cl21 -0.00058 0.00159 0.00061
Cl22 -0.00339 -0.00407 0.00835
Cl23 0.00146 0.00140 -0.00045
Cl24 0.04396 0.04113 -0.01432
Cl25 -0.00130 0.00038 0.00001
Cl26 0.00071 -0.00100 -0.00049
Cl27 -0.00002 0.00067 -0.00025
Cl28 -0.00005 -0.00081 -0.00145
Cl29 -0.00048 -0.00109 0.00312
Cl30 -0.00028 0.00103 -0.00074
Cl31 -0.00033 -0.00185 -0.00011
Cl32 -0.00107 -0.00049 0.00129
Cl33 -0.00380 -0.00249 -0.00190
Cl34 0.00021 0.00078 -0.00133
Cl35 -0.00229 0.00054 -0.00105
Cl36 -0.00112 -0.00018 0.00065
Rb1 -0.00036 0.00016 -0.00009
Rb2 0.00036 0.00048 0.00038
Rb3 0.00025 -0.00144 0.00064
Rb4 -0.00278 -0.00159 -0.00097
Tl1 -0.00017 0.00078 -0.00102
Tl2 0.00017 -0.00088 -0.00117
Tl3 -0.00087 0.00050 -0.00045
Tl4 -0.00075 -0.00272 0.00014
V1 -0.00030 -0.00021 -0.00093
V2 -0.00006 -0.00029 -0.00015
V3 -0.00050 0.00053 -0.00103
V4 0.00026 -0.00103 -0.00006
V5 0.00024 0.00139 0.00023
V6 -0.00466 -0.00943 0.00546
V7 -0.00013 0.00077 -0.00086
V8 -0.02941 -0.01904 0.00680
V9 0.00093 0.00108 0.00023
V10 0.00156 -0.00062 0.00165
V11 0.00079 0.00115 0.00090
V12 0.00002 -0.00058 0.00035
K1 -0.00059 -0.00032 -0.00041
K2 0.00039 0.00145 0.00045
K3 0.00021 0.00093 0.00011
K4 0.00036 -0.00052 0.00024

Cl24 moved by 0.00334 0.00540 0.01359
Cl1 -0.00041 0.00039 0.00114
Cl2 0.00062 -0.00058 -0.00003
Cl3 0.00125 -0.00007 0.00118
Cl4 0.00095 0.00026 -0.00050
Cl5 0.00013 0.00138 0.00002
Cl6 0.00031 -0.00072 0.00150
Cl7 0.00038 -0.00150 0.00148
Cl8 -0.00073 -0.00041 0.00084
Cl9 -0.00062 0.00074 0.00179
Cl10 0.00077 0.00077 0.00116
Cl11 0.00093 0.00048 0.00028
Cl12 0.00001 0.00037 0.00173
Cl13 -0.00129 0.00062 0.00008
Cl14 0.00056 -0.00044 -0.00132
Cl15 -0.00554 -0.00041 0.00119
Cl16 0.00030 -0.00024 -0.00054
Cl17 -0.00028 0.00156 -0.00110
Cl18 0.00194 0.00280 0.00562
Cl19 -0.00059 -0.00106 -0.00069
Cl20 -0.00090 0.00048 -0.00028
Cl21 0.00296 -0.00106 0.00385
Cl22 -0.00219 -0.00195 -0.00149
Cl23 0.00065 -0.00064 0.00424
Cl24 -0.00656 -0.00979 -0.07067
Cl25 -0.00101 0.00050 -0.00028
Cl26 0.00065 -0.00070 -0.00056
Cl27 -0.00266 0.00036 0.00117
Cl28 0.00074 0.00036 -0.00216
Cl29 -0.00103 -0.00196 0.00210
Cl30 0.00411 -0.00129 0.00073
Cl31 -0.00021 -0.00093 -0.00021
Cl32 -0.00107 -0.00056 0.00136
Cl33 0.00314 0.00378 0.00079
Cl34 0.00001 0.00114 -0.00028
Cl35 0.00243 0.00022 -0.00340
Cl36 -0.00094 -0.00016 0.00171
Rb1 -0.00038 -0.00035 -0.00147
Rb2 -0.00015 -0.00071 0.00012
Rb3 0.00017 0.00084 0.00174
Rb4 0.00224 0.00134 0.00168
Tl1 0.00029 0.00175 -0.00059
Tl2 -0.00062 0.00042 -0.00070
Tl3 0.00014 -0.00059 -0.00167
Tl4 0.00037 -0.00084 0.00200
V1 -0.00034 -0.00019 -0.00099
V2 -0.00046 -0.00056 -0.00195
V3 -0.00035 0.00051 -0.00127
V4 -0.00168 -0.00047 -0.00289
V5 0.00063 -0.00012 0.00105
V6 -0.00384 0.00186 0.04656
V7 0.00002 -0.00002 -0.00051
V8 0.00760 0.00499 0.00859
V9 0.00060 0.00049 0.00118
V10 -0.00061 -0.00016 0.00066
V11 -0.00014 -0.00029 0.00153
V12 -0.00015 -0.00053 -0.00116
K1 -0.00058 0.00018 -0.00292
K2 0.00024 0.00013 0.00114
K3 0.00020 0.00065 -0.00037
K4 0.00019 -0.00016 -0.00015

Cl24 moved by -0.00334 -0.00540 -0.01359
Cl1 -0.00041 0.00051 0.00023
Cl2 0.00049 -0.00019 -0.00035
Cl3 0.00082 -0.00104 -0.00074
Cl4 0.00087 0.00061 -0.00134
Cl5 0.00003 0.00090 -0.00042
Cl6 0.00020 -0.00113 0.00023
Cl7 0.00021 -0.00073 0.00047
Cl8 -0.00054 -0.00008 0.00081
Cl9 -0.00048 0.00025 0.00049
Cl10 -0.00004 0.00099 -0.00039
Cl11 0.00095 0.00010 -0.00136
Cl12 -0.00066 -0.00002 0.00055
Cl13 -0.00088 -0.00002 0.00045
Cl14 0.00019 -0.00125 -0.00030
Cl15 0.00716 -0.00032 -0.00200
Cl16 0.00025 -0.00044 -0.00031
Cl17 -0.00038 0.00064 -0.00045
Cl18 -0.00130 -0.00462 -0.00445
Cl19 0.00011 -0.00180 0.00126
Cl20 -0.00078 -0.00120 0.00025
Cl21 -0.00374 0.00223 -0.00247
Cl22 0.00247 0.00397 0.00065
Cl23 0.00105 0.00031 -0.00411
Cl24 0.00602 0.00961 0.06815
Cl25 -0.00112 0.00080 0.00010
Cl26 0.00056 -0.00054 -0.00074
Cl27 0.00370 -0.00162 -0.00257
Cl28 0.00042 -0.00018 -0.00113
Cl29 0.00075 0.00433 -0.00359
Cl30 -0.00409 -0.00043 -0.00025
Cl31 -0.00017 -0.00146 -0.00010
Cl32 -0.00082 0.00006 0.00028
Cl33 -0.00416 -0.00298 -0.00057
Cl34 -0.00002 0.00049 -0.00107
Cl35 -0.00083 0.00010 0.00107
Cl36 -0.00092 -0.00052 0.00024
Rb1 -0.00038 0.00010 0.00057
Rb2 0.00045 0.00063 0.00035
Rb3 0.00035 -0.00118 -0.00051
Rb4 -0.00278 -0.00130 -0.00212
Tl1 0.00033 -0.00042 0.00037
Tl2 -0.00015 -0.00115 -0.00045
Tl3 -0.00112 0.00136 0.00001
Tl4 -0.00106 0.00053 -0.00139
V1 -0.00007 -0.00043 -0.00010
V2 0.00021 0.00009 0.00043
V3 0.00052 -0.00051 0.00062
V4 0.00125 0.00009 0.00101
V5 0.00026 0.00089 -0.00005
V6 0.00302 -0.00190 -0.04326
V7 -0.00022 0.00045 -0.00083
V8 -0.00776 -0.00555 -0.00689
V9 0.00030 -0.00051 0.00031
V10 0.00082 0.00069 0.00062
V11 0.00032 0.00048 0.00035
V12 0.00022 0.00056 0.00125
K1 0.00011 0.00046 0.00181
K2 0.00034 0.00105 0.00000
K3 0.00027 0.00067 0.00043
K4 0.00004 -0.00058 0.00099

Cl25 moved by 0.01500 -0.00001 -0.00003
Cl1 0.00015 0.00060 0.00082
Cl2 0.00032 -0.00030 -0.00020
Cl3 0.00101 -0.00058 0.00024
Cl4 0.00653 -0.00121 -0.00613
Cl5 0.00005 0.00107 -0.00032
Cl6 0.00021 -0.00088 0.00091
Cl7 0.00077 -0.00107 0.00123
Cl8 -0.00064 -0.00022 0.00073
Cl9 -0.00046 0.00053 0.00112
Cl10 0.00017 0.00086 0.00035
Cl11 0.00081 0.00032 -0.00055
Cl12 -0.00040 0.00011 0.00124
Cl13 -0.00056 0.00018 0.00018
Cl14 -0.00132 -0.00059 -0.00068
Cl15 0.00095 -0.00040 -0.00020
Cl16 0.00028 -0.00025 -0.00023
Cl17 -0.00073 0.00202 0.00143
Cl18 0.00035 -0.00080 0.00039
Cl19 -0.00023 -0.00127 0.00049
Cl20 0.00011 0.00331 0.00274
Cl21 -0.00042 0.00063 0.00070
Cl22 0.00028 0.00091 -0.00013
Cl23 0.00090 -0.00019 0.00014
Cl24 -0.00015 0.00000 0.00038
Cl25 -0.07463 0.02973 0.00276
Cl26 0.00468 -0.00199 0.00077
Cl27 0.00023 -0.00048 -0.00075
Cl28 0.00574 -0.00368 -0.00840
Cl29 0.00486 0.00353 0.00102
Cl30 0.00201 -0.00510 0.00129
Cl31 -0.00100 -0.00562 -0.00090
Cl32 0.00023 -0.00068 0.00464
Cl33 -0.00031 -0.00009 0.00004
Cl34 0.00004 0.00068 -0.00078
Cl35 0.00070 0.00003 -0.00104
Cl36 -0.00100 -0.00049 0.00086
Rb1 -0.00049 0.00049 -0.00077
Rb2 0.00036 -0.00003 0.00036
Rb3 -0.00260 -0.00021 0.00008
Rb4 0.00112 0.00069 -0.00124
Tl1 0.00031 0.00059 -0.00078
Tl2 -0.00038 -0.00033 -0.00070
Tl3 -0.00059 0.00044 -0.00091
Tl4 -0.00014 -0.00052 0.00038
V1 -0.00026 -0.00063 0.00041
V2 -0.00010 -0.00026 -0.00079
V3 -0.00239 -0.00072 -0.00196
V4 -0.00007 -0.00020 -0.00091
V5 0.00036 0.00010 -0.00039
V6 -0.00038 0.00003 -0.00011
V7 -0.00015 0.00025 -0.00065
V8 -0.00055 0.00011 0.00012
V9 0.04424 -0.01541 0.00440
V10 0.00072 0.00096 0.00079
V11 0.01056 -0.00553 -0.00370
V12 0.00016 -0.00002 0.00002
K1 -0.00079 0.00017 -0.00058
K2 -0.00002 0.00116 0.00084
K3 0.00040 -0.00001 0.00063
K4 0.00124 0.00017 0.00132

Cl25 moved by -0.01500 0.00001 0.00003
Cl1 -0.00097 0.00030 0.00055
Cl2 0.00079 -0.00046 -0.00019
Cl3 0.00105 -0.00052 0.00020
Cl4 -0.00461 0.00202 0.00414
Cl5 0.00011 0.00121 -0.00009
Cl6 0.00031 -0.00096 0.00082
Cl7 -0.00017 -0.00115 0.00072
Cl8 -0.00063 -0.00027 0.00092
Cl9 -0.00064 0.00046 0.00116
Cl10 0.00055 0.00090 0.00042
Cl11 0.00106 0.00026 -0.00053
Cl12 -0.00025 0.00024 0.00104
Cl13 -0.00161 0.00043 0.00035
Cl14 0.00207 -0.00111 -0.00096
Cl15 0.00068 -0.00031 -0.00057
Cl16 0.00026 -0.00044 -0.00063
Cl17 0.00005 0.00018 -0.00300
Cl18 0.00027 -0.00110 0.00066
Cl19 -0.00026 -0.00160 0.00007
Cl20 -0.00179 -0.00396 -0.00273
Cl21 -0.00039 0.00057 0.00065
Cl22 -0.00003 0.00106 -0.00061
Cl23 0.00082 -0.00012 -0.00006
Cl24 -0.00070 -0.00031 0.00051
Cl25 0.07574 -0.02974 -0.00217
Cl26 -0.00352 0.00079 -0.00209
Cl27 0.00075 -0.00077 -0.00064
Cl28 -0.00466 0.00394 0.00523
Cl29 -0.00525 -0.00125 -0.00252
Cl30 -0.00193 0.00330 -0.00081
Cl31 0.00068 0.00317 0.00060
Cl32 -0.00209 0.00018 -0.00299
Cl33 -0.00060 0.00097 0.00018
Cl34 -0.00004 0.00095 -0.00057
Cl35 0.00088 0.00028 -0.00131
Cl36 -0.00086 -0.00019 0.00109
Rb1 -0.00027 -0.00073 -0.00014
Rb2 -0.00006 -0.00005 0.00012
Rb3 0.00312 -0.00013 0.00115
Rb4 -0.00176 -0.00070 0.00084
Tl1 0.00030 0.00073 0.00055
Tl2 -0.00038 -0.00040 -0.00045
Tl3 -0.00039 0.00033 -0.00075
Tl4 -0.00055 0.00022 0.00024
V1 -0.00014 0.00001 -0.00149
V2 -0.00015 -0.00021 -0.00074
V3 0.00255 0.00072 0.00132
V4 -0.00035 -0.00018 -0.00096
V5 0.00056 0.00067 0.00138
V6 0.00003 0.00015 0.00007
V7 -0.00006 0.00017 -0.00069
V8 0.00033 -0.00069 0.00158
V9 -0.04684 0.01694 -0.00349
V10 -0.00051 -0.00042 0.00050
V11 -0.01026 0.00555 0.00542
V12 -0.00009 0.00004 0.00006
K1 0.00031 0.00047 -0.00054
K2 0.00058 0.00001 0.00030
K3 0.00010 0.00136 -0.00059
K4 -0.00098 -0.00091 -0.00049

Cl25 moved by 0.00474 0.01423 -0.00001
Cl1 -0.00040 0.00046 0.00107
Cl2 0.00057 -0.00045 0.00015
Cl3 0.00101 -0.00044 0.00025
Cl4 0.00026 -0.00063 -0.00058
Cl5 0.00006 0.00118 0.00015
Cl6 0.00043 -0.00045 0.00105
Cl7 0.00040 -0.00139 0.00112
Cl8 -0.00071 -0.00017 0.00119
Cl9 -0.00051 0.00077 0.00111
Cl10 0.00027 0.00102 0.00009
Cl11 0.00117 0.00076 -0.00071
Cl12 -0.00034 0.00013 0.00115
Cl13 -0.00076 0.00019 0.00061
Cl14 0.00012 0.00044 0.00198
Cl15 0.00082 -0.00049 -0.00058
Cl16 0.00036 -0.00034 0.00014
Cl17 0.00015 -0.00063 0.00040
Cl18 0.00038 -0.00110 0.00040
Cl19 -0.00005 -0.00108 0.00066
Cl20 0.00197 0.00341 0.00301
Cl21 -0.00031 0.00079 0.00039
Cl22 0.00006 0.00129 -0.00050
Cl23 0.00085 -0.00016 -0.00009
Cl24 -0.00034 0.00017 0.00016
Cl25 0.00335 -0.05307 -0.02354
Cl26 0.00071 -0.00255 -0.00088
Cl27 0.00063 0.00069 -0.00056
Cl28 0.00009 -0.00270 -0.00279
Cl29 0.00444 0.00073 0.00042
Cl30 -0.00259 0.00245 -0.00105
Cl31 -0.00718 0.00780 -0.00027
Cl32 -0.00122 -0.00122 0.00097
Cl33 -0.00078 0.00134 0.00020
Cl34 0.00001 0.00150 -0.00089
Cl35 0.00074 0.00054 -0.00137
Cl36 -0.00096 0.00009 0.00106
Rb1 -0.00003 -0.00036 0.00011
Rb2 0.00034 0.00012 -0.00020
Rb3 -0.00003 0.00091 0.00101
Rb4 0.00018 0.00142 -0.00055
Tl1 0.00030 0.00051 -0.00050
Tl2 -0.00037 -0.00043 -0.00045
Tl3 -0.00056 0.00046 -0.00104
Tl4 -0.00048 -0.00164 0.00054
V1 -0.00027 -0.00020 -0.00117
V2 -0.00022 -0.00063 -0.00061
V3 -0.00002 0.00125 -0.00095
V4 -0.00013 -0.00023 -0.00072
V5 -0.00032 0.00044 -0.00129
V6 -0.00029 0.00001 0.00030
V7 -0.00028 0.00016 -0.00123
V8 0.00010 -0.00098 0.00162
V9 -0.00083 0.01167 0.00118
V10 0.00042 -0.00113 0.00069
V11 -0.00145 0.02758 0.01870
V12 -0.00014 -0.00092 -0.00023
K1 -0.00028 -0.00023 -0.00083
K2 0.00062 0.00021 0.00026
K3 0.00050 0.00230 0.00026
K4 0.00069 0.00073 0.00123

Cl25 moved by -0.00474 -0.01423 0.00001
Cl1 -0.00043 0.00045 0.00030
Cl2 0.00055 -0.00031 -0.00053
Cl3 0.00105 -0.00066 0.00020
Cl4 0.00152 0.00152 -0.00124
Cl5 0.00011 0.00111 -0.00056
Cl6 0.00007 -0.00140 0.00068
Cl7 0.00020 -0.00084 0.00084
Cl8 -0.00057 -0.00033 0.00046
Cl9 -0.00059 0.00021 0.00117
Cl10 0.00045 0.00074 0.00068
Cl11 0.00070 -0.00019 -0.00038
Cl12 -0.00031 0.00023 0.00114
Cl13 -0.00141 0.00041 -0.00009
Cl14 0.00062 -0.00213 -0.00357
Cl15 0.00082 -0.00022 -0.00019
Cl16 0.00018 -0.00035 -0.00100
Cl17 -0.00082 0.00281 -0.00199
Cl18 0.00025 -0.00079 0.00065
Cl19 -0.00043 -0.00179 -0.00010
Cl20 -0.00361 -0.00405 -0.00297
Cl21 -0.00050 0.00041 0.00096
Cl22 0.00019 0.00067 -0.00025
Cl23 0.00087 -0.00015 0.00017
Cl24 -0.00051 -0.00047 0.00073
Cl25 -0.00541 0.05333 0.02216
Cl26 0.00052 0.00131 -0.00041
Cl27 0.00034 -0.00198 -0.00084
Cl28 0.00114 0.00285 -0.00058
Cl29 -0.00483 0.00160 -0.00192
Cl30 0.00272 -0.00423 0.00153
Cl31 0.00663 -0.00999 -0.00002
Cl32 -0.00065 0.00073 0.00072
Cl33 -0.00013 -0.00045 0.00002
Cl34 -0.00001 0.00013 -0.00046
Cl35 0.00084 -0.00023 -0.00098
Cl36 -0.00089 -0.00078 0.00089
Rb1 -0.00073 0.00012 -0.00101
Rb2 -0.00004 -0.00021 0.00068
Rb3 0.00055 -0.00127 0.00023
Rb4 -0.00086 -0.00149 0.00024
Tl1 0.00032 0.00082 0.00026
Tl2 -0.00040 -0.00030 -0.00071
Tl3 -0.00042 0.00030 -0.00062
Tl4 -0.00022 0.00134 0.00008
V1 -0.00014 -0.00041 0.00008
V2 -0.00003 0.00016 -0.00091
V3 0.00017 -0.00127 0.00029
V4 -0.00028 -0.00015 -0.00115
V5 0.00122 0.00034 0.00228
V6 -0.00006 0.00017 -0.00034
V7 0.00008 0.00027 -0.00011
V8 -0.00031 0.00041 0.00008
V9 0.00195 -0.01187 0.00033
V10 -0.00022 0.00169 0.00060
V11 0.00140 -0.02633 -0.01559
V12 0.00021 0.00095 0.00032
K1 -0.00020 0.00087 -0.00029
K2 -0.00005 0.00097 0.00089
K3 0.00005 -0.00084 -0.00031
K4 -0.00048 -0.00155 -0.00052

Cl25 moved by 0.00334 0.00540 0.01359
Cl1 -0.00049 0.00078 0.00150
Cl2 0.00056 -0.00029 0.00065
Cl3 0.00104 -0.00049 0.00045
Cl4 -0.00331 0.00114 0.00164
Cl5 0.00017 0.00146 0.00046
Cl6 0.00041 -0.00036 0.00111
Cl7 0.00059 -0.00146 0.00163
Cl8 -0.00070 -0.00008 0.00159
Cl9 -0.00057 0.00040 0.00127
Cl10 0.00035 0.00055 0.00067
Cl11 0.00106 0.00045 -0.00079
Cl12 -0.00040 -0.00006 0.00162
Cl13 -0.00079 0.00050 0.00102
Cl14 0.00023 0.00246 0.00172
Cl15 0.00094 -0.00065 -0.00033
Cl16 0.00045 0.00001 0.00060
Cl17 0.00137 0.00196 0.00527
Cl18 0.00025 -0.00123 0.00080
Cl19 0.00003 -0.00087 0.00083
Cl20 0.00230 0.00309 0.00109
Cl21 -0.00041 0.00046 0.00093
Cl22 0.00017 0.00112 -0.00016
Cl23 0.00083 -0.00032 0.00031
Cl24 -0.00051 -0.00006 0.00019
Cl25 -0.00477 -0.04013 -0.05888
Cl26 0.00225 -0.00215 -0.00207
Cl27 0.00056 0.00026 -0.00106
Cl28 -0.00625 0.00128 -0.00057
Cl29 0.00352 0.00179 -0.00066
Cl30 -0.00026 -0.00099 -0.00078
Cl31 -0.00308 0.00060 -0.00329
Cl32 0.00329 -0.00224 0.00441
Cl33 -0.00064 0.00072 -0.00006
Cl34 0.00003 0.00122 -0.00107
Cl35 0.00084 0.00023 -0.00131
Cl36 -0.00096 0.00005 0.00082
Rb1 -0.00028 0.00029 -0.00019
Rb2 0.00054 -0.00012 -0.00085
Rb3 -0.00064 0.00072 0.00158
Rb4 -0.00033 0.00027 0.00183
Tl1 0.00031 0.00054 -0.00168
Tl2 -0.00040 -0.00009 -0.00115
Tl3 -0.00063 0.00049 -0.00159
Tl4 -0.00046 -0.00143 0.00087
V1 -0.00034 -0.00045 -0.00207
V2 -0.00022 -0.00032 -0.00099
V3 -0.00054 0.00058 -0.00073
V4 -0.00020 0.00006 -0.00148
V5 -0.00107 -0.00085 -0.00127
V6 -0.00027 0.00028 -0.00012
V7 -0.00044 -0.00029 -0.00189
V8 -0.00002 -0.00046 0.00128
V9 0.00825 0.00218 0.01108
V10 0.00052 -0.00035 0.00109
V11 -0.00330 0.02835 0.03263
V12 -0.00003 -0.00054 0.00016
K1 -0.00033 -0.00042 -0.00053
K2 0.00059 -0.00002 0.00067
K3 0.00047 0.00167 0.00125
K4 0.00089 0.00063 0.00257

Cl25 moved by -0.00334 -0.00540 -0.01359
Cl1 -0.00034 0.00013 -0.00013
Cl2 0.00056 -0.00048 -0.00104
Cl3 0.00103 -0.00061 0.00000
Cl4 0.00519 -0.00028 -0.00349
Cl5 -0.00001 0.00082 -0.00087
Cl6 0.00010 -0.00150 0.00063
Cl7 0.00001 -0.00077 0.00032
Cl8 -0.00058 -0.00041 0.00006
Cl9 -0.00054 0.00058 0.00101
Cl10 0.00038 0.00121 0.00011
Cl11 0.00082 0.00013 -0.00030
Cl12 -0.00025 0.00041 0.00067
Cl13 -0.00137 0.00010 -0.00049
Cl14 0.00050 -0.00409 -0.00332
Cl15 0.00069 -0.00006 -0.00044
Cl16 0.00009 -0.00069 -0.00145
Cl17 -0.00200 0.00027 -0.00668
Cl18 0.00037 -0.00066 0.00024
Cl19 -0.00051 -0.00200 -0.00028
Cl20 -0.00396 -0.00377 -0.00112
Cl21 -0.00040 0.00074 0.00042
Cl22 0.00008 0.00085 -0.00059
Cl23 0.00088 0.00001 -0.00023
Cl24 -0.00033 -0.00024 0.00070
Cl25 0.00309 0.03934 0.05678
Cl26 -0.00103 0.00092 0.00079
Cl27 0.00043 -0.00153 -0.00033
Cl28 0.00739 -0.00111 -0.00276
Cl29 -0.00387 0.00053 -0.00080
Cl30 0.00031 -0.00071 0.00122
Cl31 0.00274 -0.00311 0.00294
Cl32 -0.00528 0.00180 -0.00282
Cl33 -0.00028 0.00017 0.00027
Cl34 -0.00003 0.00041 -0.00028
Cl35 0.00074 0.00008 -0.00104
Cl36 -0.00089 -0.00073 0.00113
Rb1 -0.00048 -0.00054 -0.00072
Rb2 -0.00023 0.00004 0.00133
Rb3 0.00117 -0.00107 -0.00033
Rb4 -0.00033 -0.00030 -0.00222
Tl1 0.00032 0.00078 0.00145
Tl2 -0.00037 -0.00065 -0.00001
Tl3 -0.00035 0.00029 -0.00007
Tl4 -0.00024 0.00112 -0.00025
V1 -0.00008 -0.00017 0.00098
V2 -0.00003 -0.00015 -0.00054
V3 0.00071 -0.00060 0.00006
V4 -0.00022 -0.00044 -0.00039
V5 0.00195 0.00162 0.00227
V6 -0.00008 -0.00010 0.00008
V7 0.00024 0.00072 0.00055
V8 -0.00019 -0.00012 0.00044
V9 -0.00731 -0.00224 -0.00958
V10 -0.00032 0.00090 0.00020
V11 0.00309 -0.02583 -0.02861
V12 0.00011 0.00058 -0.00008
K1 -0.00015 0.00106 -0.00060
K2 -0.00002 0.00120 0.00049
K3 0.00000 -0.00035 -0.00121
K4 -0.00071 -0.00161 -0.00205

Cl26 moved by 0.01500 -0.00001 -0.00003
Cl1 -0.00212 0.00075 0.00085
Cl2 0.00112 -0.00050 -0.00030
Cl3 0.00115 -0.00050 0.00018
Cl4 0.00213 0.00422 0.00189
Cl5 0.00018 0.00130 -0.00001
Cl6 0.00031 -0.00111 0.00084
Cl7 -0.00010 -0.00023 0.00352
Cl8 -0.00062 -0.00019 0.00105
Cl9 -0.00039 -0.00011 0.00148
Cl10 0.00075 0.00083 0.00058
Cl11 0.00126 0.00018 -0.00064
Cl12 -0.00024 0.00013 0.00122
Cl13 -0.00130 0.00033 0.00026
Cl14 0.00098 -0.00065 -0.00067
Cl15 0.00080 -0.00025 -0.00043
Cl16 0.00030 -0.00034 -0.00050
Cl17 0.00019 0.00120 -0.00051
Cl18 0.00023 -0.00109 0.00070
Cl19 -0.00021 -0.00152 0.00016
Cl20 0.00412 -0.00184 -0.00478
Cl21 -0.00031 0.00056 0.00072
Cl22 0.00003 0.00104 -0.00045
Cl23 0.00075 -0.00016 0.00001
Cl24 -0.00054 -0.00022 0.00055
Cl25 0.00306 -0.00063 0.00123
Cl26 -0.07660 0.02615 0.00241
Cl27 0.00067 -0.00102 -0.00073
Cl28 0.00176 -0.00029 0.00192
Cl29 -0.00113 -0.00343 -0.00183
Cl30 0.00011 -0.00089 0.00019
Cl31 0.00528 0.00108 0.00144
Cl32 0.00445 -0.00433 -0.00690
Cl33 -0.00057 0.00062 0.00016
Cl34 -0.00048 -0.00091 -0.00111
Cl35 0.00075 0.00009 -0.00119
Cl36 -0.00101 -0.00034 0.00100
Rb1 0.00180 0.00079 -0.00113
Rb2 0.00013 -0.00012 -0.00004
Rb3 0.00140 0.00016 0.00015
Rb4 -0.00050 0.00049 -0.00051
Tl1 0.00067 0.00062 0.00062
Tl2 -0.00062 -0.00024 -0.00089
Tl3 -0.00043 0.00043 -0.00098
Tl4 -0.00077 0.00016 0.00035
V1 -0.00026 -0.00061 -0.00150
V2 -0.00051 -0.00007 -0.00086
V3 0.01140 -0.00555 -0.00451
V4 -0.00032 -0.00012 -0.00101
V5 0.00033 0.00009 0.00144
V6 -0.00010 0.00013 -0.00006
V7 -0.00018 0.00027 -0.00067
V8 0.00005 -0.00039 0.00076
V9 0.04326 -0.01605 0.00458
V10 0.00041 0.00068 0.00069
V11 -0.00248 -0.00071 -0.00066
V12 -0.00020 0.00070 0.00005
K1 0.00012 0.00033 -0.00038
K2 0.00091 0.00023 0.00040
K3 0.00193 0.00047 0.00115
K4 -0.00063 0.00023 0.00074

Cl26 moved by -0.01500 0.00001 0.00003
Cl1 0.00130 0.00017 0.00054
Cl2 -0.00001 -0.00026 -0.00009
Cl3 0.00091 -0.00061 0.00027
Cl4 -0.00032 -0.00343 -0.00378
Cl5 -0.00001 0.00098 -0.00040
Cl6 0.00020 -0.00073 0.00090
Cl7 0.00072 -0.00201 -0.00155
Cl8 -0.00066 -0.00031 0.00060
Cl9 -0.00071 0.00109 0.00080
Cl10 -0.00003 0.00093 0.00019
Cl11 0.00062 0.00041 -0.00045
Cl12 -0.00041 0.00022 0.00107
Cl13 -0.00087 0.00027 0.00028
Cl14 -0.00024 -0.00103 -0.00095
Cl15 0.00083 -0.00047 -0.00034
Cl16 0.00024 -0.00034 -0.00035
Cl17 -0.00085 0.00100 -0.00104
Cl18 0.00039 -0.00081 0.00035
Cl19 -0.00028 -0.00134 0.00040
Cl20 -0.00590 0.00118 0.00489
Cl21 -0.00050 0.00063 0.00063
Cl22 0.00022 0.00092 -0.00030
Cl23 0.00097 -0.00015 0.00007
Cl24 -0.00031 -0.00008 0.00034
Cl25 -0.00514 0.00189 -0.00139
Cl26 0.07494 -0.02621 -0.00428
Cl27 0.00031 -0.00023 -0.00067
Cl28 -0.00063 0.00048 -0.00521
Cl29 0.00077 0.00579 0.00035
Cl30 -0.00004 -0.00084 0.00026
Cl31 -0.00557 -0.00345 -0.00172
Cl32 -0.00626 0.00376 0.00841
Cl33 -0.00035 0.00027 0.00005
Cl34 0.00049 0.00253 -0.00025
Cl35 0.00084 0.00022 -0.00116
Cl36 -0.00085 -0.00034 0.00095
Rb1 -0.00254 -0.00097 0.00018
Rb2 0.00018 0.00003 0.00051
Rb3 -0.00090 -0.00050 0.00111
Rb4 -0.00014 -0.00048 0.00009
Tl1 -0.00004 0.00070 -0.00086
Tl2 -0.00015 -0.00049 -0.00027
Tl3 -0.00055 0.00034 -0.00068
Tl4 0.00008 -0.00047 0.00027
V1 -0.00017 -0.00001 0.00041
V2 0.00026 -0.00041 -0.00066
V3 -0.01135 0.00572 0.00400
V4 -0.00010 -0.00027 -0.00086
V5 0.00056 0.00068 -0.00047
V6 -0.00025 0.00006 0.00002
V7 -0.00003 0.00015 -0.00067
V8 -0.00026 -0.00018 0.00095
V9 -0.03914 0.01458 -0.00253
V10 -0.00020 -0.00014 0.00061
V11 0.00268 0.00090 0.00252
V12 0.00027 -0.00068 0.00004
K1 -0.00060 0.00030 -0.00075
K2 -0.00034 0.00095 0.00075
K3 -0.00182 0.00093 -0.00122
K4 0.00087 -0.00097 0.00009

Cl26 moved by 0.00474 0.01423 -0.00001
Cl1 -0.00073 0.00154 0.00361
Cl2 0.00089 -0.00051 0.00011
Cl3 0.00118 -0.00020 -0.00005
Cl4 0.00396 0.00390 0.00202
Cl5 0.00035 0.00155 0.00016
Cl6 0.00015 -0.00038 0.00073
Cl7 0.00083 -0.00285 0.00216
Cl8 -0.00055 -0.00030 0.00138
Cl9 -0.00097 0.00080 0.00070
Cl10 0.00047 0.00073 0.00015
Cl11 0.00091 0.00055 -0.00069
Cl12 -0.00029 0.00018 0.00098
Cl13 -0.00106 0.00022 0.00044
Cl14 0.00042 -0.00086 -0.00046
Cl15 0.00085 -0.00018 -0.00053
Cl16 0.00020 -0.00027 -0.00016
Cl17 -0.00018 0.00084 -0.00064
Cl18 0.00028 -0.00092 0.00045
Cl19 -0.00019 -0.00147 0.00062
Cl20 -0.00139 -0.00111 0.00043
Cl21 -0.00040 0.00051 0.00067
Cl22 0.00013 0.00102 -0.00023
Cl23 0.00081 -0.00027 -0.00033
Cl24 -0.00040 0.00019 0.00023
Cl25 -0.00110 -0.00123 -0.00038
Cl26 0.00132 -0.05780 -0.02260
Cl27 0.00006 0.00031 -0.00074
Cl28 0.00031 -0.00082 -0.00162
Cl29 -0.00567 0.00910 -0.00040
Cl30 0.00035 -0.00025 0.00013
Cl31 0.00468 -0.00180 0.00109
Cl32 -0.00128 -0.00301 -0.00033
Cl33 -0.00035 0.00084 0.00028
Cl34 -0.00129 0.00756 0.00048
Cl35 0.00090 0.00042 -0.00089
Cl36 -0.00081 0.00025 0.00085
Rb1 0.00079 0.00160 -0.00085
Rb2 0.00015 -0.00031 -0.00008
Rb3 0.00130 0.00311 -0.00162
Rb4 -0.00024 -0.00002 -0.00003
Tl1 0.00056 0.00104 -0.00055
Tl2 -0.00057 -0.00007 -0.00083
Tl3 -0.00056 0.00007 -0.00067
Tl4 -0.00009 -0.00059 -0.00013
V1 -0.00092 -0.00010 -0.00228
V2 0.00004 -0.00052 -0.00045
V3 -0.00113 0.02946 0.01901
V4 -0.00024 -0.00021 -0.00064
V5 0.00032 0.00049 -0.00008
V6 -0.00014 0.00005 0.00029
V7 -0.00028 0.00019 -0.00111
V8 -0.00024 -0.00081 0.00074
V9 -0.00159 0.01114 0.00073
V10 -0.00049 -0.00112 0.00047
V11 -0.00004 0.00124 0.00028
V12 0.00047 -0.00104 0.00076
K1 -0.00047 -0.00088 -0.00053
K2 -0.00003 -0.00002 -0.00100
K3 0.00108 0.00154 0.00073
K4 0.00014 -0.00069 0.00028

Cl26 moved by -0.00474 -0.01423 0.00001
Cl1 -0.00008 -0.00064 -0.00227
Cl2 0.00022 -0.00026 -0.00049
Cl3 0.00089 -0.00090 0.00049
Cl4 -0.00219 -0.00311 -0.00393
Cl5 -0.00019 0.00073 -0.00057
Cl6 0.00036 -0.00146 0.00100
Cl7 -0.00022 0.00063 -0.00016
Cl8 -0.00073 -0.00019 0.00027
Cl9 -0.00014 0.00019 0.00158
Cl10 0.00025 0.00102 0.00062
Cl11 0.00096 0.00003 -0.00039
Cl12 -0.00036 0.00017 0.00130
Cl13 -0.00110 0.00038 0.00009
Cl14 0.00033 -0.00083 -0.00117
Cl15 0.00078 -0.00054 -0.00024
Cl16 0.00035 -0.00041 -0.00070
Cl17 -0.00047 0.00136 -0.00091
Cl18 0.00034 -0.00097 0.00059
Cl19 -0.00029 -0.00139 -0.00006
Cl20 -0.00026 0.00038 -0.00048
Cl21 -0.00041 0.00068 0.00069
Cl22 0.00012 0.00094 -0.00051
Cl23 0.00091 -0.00004 0.00040
Cl24 -0.00044 -0.00049 0.00065
Cl25 -0.00105 0.00253 0.00019
Cl26 -0.00033 0.05746 0.02262
Cl27 0.00092 -0.00156 -0.00065
Cl28 0.00083 0.00101 -0.00171
Cl29 0.00550 -0.00696 -0.00110
Cl30 -0.00027 -0.00146 0.00033
Cl31 -0.00497 -0.00061 -0.00138
Cl32 -0.00068 0.00254 0.00205
Cl33 -0.00056 0.00005 -0.00006
Cl34 0.00123 -0.00572 -0.00179
Cl35 0.00069 -0.00011 -0.00145
Cl36 -0.00104 -0.00092 0.00110
Rb1 -0.00144 -0.00169 -0.00016
Rb2 0.00015 0.00023 0.00055
Rb3 -0.00084 -0.00358 0.00305
Rb4 -0.00041 0.00002 -0.00039
Tl1 0.00006 0.00029 0.00031
Tl2 -0.00020 -0.00066 -0.00033
Tl3 -0.00042 0.00069 -0.00099
Tl4 -0.00060 0.00028 0.00075
V1 0.00051 -0.00053 0.00119
V2 -0.00029 0.00005 -0.00107
V3 0.00157 -0.03058 -0.02100
V4 -0.00018 -0.00017 -0.00123
V5 0.00058 0.00027 0.00108
V6 -0.00021 0.00013 -0.00032
V7 0.00008 0.00023 -0.00024
V8 0.00003 0.00023 0.00096
V9 0.00228 -0.01099 0.00074
V10 0.00068 0.00165 0.00082
V11 0.00023 -0.00104 0.00160
V12 -0.00039 0.00106 -0.00066
K1 -0.00001 0.00151 -0.00060
K2 0.00059 0.00119 0.00213
K3 -0.00060 -0.00019 -0.00066
K4 0.00009 -0.00006 0.00055

Cl26 moved by 0.00334 0.00540 0.01359
Cl1 -0.00061 0.00351 0.00339
Cl2 0.00084 -0.00022 0.00045
Cl3 0.00105 -0.00046 0.00024
Cl4 0.00421 0.00364 0.00024
Cl5 0.00052 0.00174 0.00028
Cl6 0.00011 -0.00063 0.00064
Cl7 0.00223 -0.00053 0.00759
Cl8 -0.00045 -0.00001 0.00185
Cl9 -0.00050 0.00008 0.00094
Cl10 0.00043 0.00056 0.00045
Cl11 0.00098 0.00042 -0.00098
Cl12 -0.00032 0.00002 0.00128
Cl13 -0.00112 0.00056 0.00108
Cl14 0.00040 -0.00049 -0.00013
Cl15 0.00077 -0.00061 0.00000
Cl16 0.00019 -0.00014 0.00022
Cl17 -0.00008 0.00095 -0.00026
Cl18 0.00028 -0.00123 0.00092
Cl19 -0.00016 -0.00123 0.00091
Cl20 -0.00429 0.00047 0.00217
Cl21 -0.00026 0.00040 0.00097
Cl22 0.00017 0.00088 0.00011
Cl23 0.00073 -0.00043 0.00028
Cl24 -0.00043 -0.00019 0.00053
Cl25 0.00063 -0.00086 -0.00156
Cl26 -0.00406 -0.04118 -0.05818
Cl27 0.00031 -0.00020 -0.00094
Cl28 0.00471 -0.00184 0.00150
Cl29 -0.00262 0.00238 -0.00357
Cl30 0.00010 -0.00087 0.00002
Cl31 0.00375 -0.00057 -0.00015
Cl32 -0.00720 0.00095 0.00193
Cl33 -0.00042 0.00075 0.00014
Cl34 -0.00101 0.00532 -0.00083
Cl35 0.00084 0.00030 -0.00074
Cl36 -0.00079 -0.00007 0.00061
Rb1 -0.00058 -0.00044 0.00126
Rb2 0.00014 -0.00041 -0.00072
Rb3 0.00033 -0.00009 0.00210
Rb4 -0.00039 0.00056 -0.00032
Tl1 0.00086 0.00085 -0.00144
Tl2 -0.00085 0.00029 -0.00175
Tl3 -0.00049 0.00037 -0.00126
Tl4 -0.00020 -0.00079 0.00005
V1 -0.00162 -0.00132 -0.00219
V2 -0.00020 -0.00015 -0.00052
V3 -0.00266 0.02960 0.03330
V4 -0.00024 0.00007 -0.00130
V5 0.00027 0.00010 -0.00084
V6 -0.00026 0.00037 -0.00044
V7 -0.00042 -0.00029 -0.00177
V8 -0.00011 -0.00032 0.00051
V9 0.00685 0.00179 0.00992
V10 -0.00025 -0.00045 0.00069
V11 -0.00073 0.00044 0.00054
V12 0.00028 -0.00027 0.00126
K1 -0.00024 -0.00048 -0.00007
K2 -0.00008 -0.00097 -0.00131
K3 0.00186 0.00105 0.00211
K4 0.00000 -0.00080 0.00084

Cl26 moved by -0.00334 -0.00540 -0.01359
Cl1 -0.00020 -0.00266 -0.00205
Cl2 0.00028 -0.00054 -0.00083
Cl3 0.00101 -0.00065 0.00021
Cl4 -0.00242 -0.00281 -0.00209
Cl5 -0.00036 0.00055 -0.00069
Cl6 0.00040 -0.00121 0.00109
Cl7 -0.00166 -0.00172 -0.00578
Cl8 -0.00083 -0.00049 -0.00020
Cl9 -0.00060 0.00090 0.00134
Cl10 0.00030 0.00120 0.00032
Cl11 0.00090 0.00016 -0.00011
Cl12 -0.00034 0.00033 0.00101
Cl13 -0.00105 0.00004 -0.00054
Cl14 0.00035 -0.00120 -0.00149
Cl15 0.00086 -0.00011 -0.00077
Cl16 0.00035 -0.00054 -0.00107
Cl17 -0.00057 0.00125 -0.00129
Cl18 0.00034 -0.00067 0.00013
Cl19 -0.00032 -0.00163 -0.00035
Cl20 0.00255 -0.00118 -0.00220
Cl21 -0.00055 0.00079 0.00038
Cl22 0.00008 0.00109 -0.00085
Cl23 0.00099 0.00012 -0.00020
Cl24 -0.00042 -0.00011 0.00036
Cl25 -0.00278 0.00214 0.00136
Cl26 0.00500 0.04245 0.05926
Cl27 0.00067 -0.00106 -0.00046
Cl28 -0.00344 0.00197 -0.00474
Cl29 0.00228 0.00004 0.00212
Cl30 -0.00003 -0.00085 0.00043
Cl31 -0.00408 -0.00184 -0.00018
Cl32 0.00533 -0.00143 -0.00025
Cl33 -0.00050 0.00014 0.00007
Cl34 0.00098 -0.00363 -0.00054
Cl35 0.00075 0.00001 -0.00160
Cl36 -0.00106 -0.00061 0.00134
Rb1 -0.00018 0.00020 -0.00215
Rb2 0.00016 0.00032 0.00119
Rb3 0.00017 -0.00027 -0.00082
Rb4 -0.00026 -0.00054 -0.00010
Tl1 -0.00025 0.00047 0.00121
Tl2 0.00009 -0.00102 0.00059
Tl3 -0.00049 0.00040 -0.00041
Tl4 -0.00050 0.00048 0.00057
V1 0.00122 0.00070 0.00109
V2 -0.00005 -0.00032 -0.00101
V3 0.00327 -0.03213 -0.03625
V4 -0.00018 -0.00045 -0.00058
V5 0.00063 0.00067 0.00184
V6 -0.00009 -0.00018 0.00040
V7 0.00022 0.00071 0.00042
V8 -0.00010 -0.00026 0.00120
V9 -0.00601 -0.00179 -0.00843
V10 0.00045 0.00099 0.00061
V11 0.00091 -0.00025 0.00135
V12 -0.00020 0.00030 -0.00116
K1 -0.00024 0.00111 -0.00107
K2 0.00065 0.00212 0.00245
K3 -0.00148 0.00031 -0.00205
K4 0.00024 0.00006 -0.00002

Cl27 moved by 0.01500 -0.00001 -0.00003
Cl1 -0.00026 0.00042 0.00081
Cl2 0.00051 -0.00037 -0.00023
Cl3 0.00154 -0.00072 0.00008
Cl4 0.00123 0.00061 -0.00104
Cl5 0.00008 0.00132 -0.00043
Cl6 -0.00024 -0.00002 0.00314
Cl7 0.00047 -0.00119 0.00117
Cl8 -0.00062 -0.00028 0.00086
Cl9 -0.00221 0.00072 0.00127
Cl10 0.00040 0.00100 0.00061
Cl11 0.00192 0.00380 0.00200
Cl12 -0.00034 0.00025 0.00130
Cl13 -0.00115 0.00033 0.00026
Cl14 0.00075 -0.00020 -0.00116
Cl15 0.00130 -0.00020 -0.00016
Cl16 0.00018 -0.00037 -0.00041
Cl17 -0.00036 0.00123 -0.00075
Cl18 0.00027 -0.00098 0.00045
Cl19 -0.00077 -0.00123 -0.00020
Cl20 -0.00108 0.00008 0.00006
Cl21 -0.00061 0.00063 0.00069
Cl22 0.00079 0.00079 -0.00028
Cl23 0.00084 -0.00015 -0.00006
Cl24 0.00419 -0.00116 -0.00374
Cl25 -0.00132 0.00088 -0.00005
Cl26 0.00078 -0.00113 -0.00069
Cl27 -0.07671 0.02986 0.00063
Cl28 0.00057 0.00003 -0.00172
Cl29 0.00216 -0.00353 0.00043
Cl30 0.00549 0.00144 0.00209
Cl31 -0.00010 -0.00131 -0.00019
Cl32 -0.00104 -0.00038 0.00095
Cl33 0.00387 -0.00121 0.00171
Cl34 -0.00083 -0.00329 -0.00134
Cl35 0.00178 -0.00033 0.00247
Cl36 0.00514 -0.00434 -0.00636
Rb1 -0.00074 0.00052 -0.00017
Rb2 0.00005 -0.00007 0.00026
Rb3 -0.00022 -0.00042 0.00059
Rb4 0.00061 0.00055 0.00083
Tl1 0.00029 0.00074 -0.00013
Tl2 -0.00040 -0.00039 -0.00119
Tl3 -0.00021 0.00033 -0.00074
Tl4 -0.00024 -0.00121 0.00126
V1 -0.00040 -0.00038 -0.00052
V2 -0.00021 -0.00045 -0.00158
V3 -0.00041 0.00035 -0.00104
V4 -0.00025 -0.00011 -0.00088
V5 0.00061 0.00012 0.00063
V6 -0.00020 -0.00008 0.00072
V7 0.00010 0.00009 -0.00047
V8 -0.00244 -0.00080 -0.00096
V9 0.00104 0.00061 0.00087
V10 0.04727 -0.01717 0.00478
V11 0.00012 -0.00018 0.00076
V12 0.01018 -0.00511 -0.00415
K1 -0.00296 0.00027 -0.00105
K2 0.00013 0.00122 0.00021
K3 0.00038 0.00047 0.00002
K4 0.00151 -0.00005 -0.00016

Cl27 moved by -0.01500 0.00001 0.00003
Cl1 -0.00056 0.00048 0.00056
Cl2 0.00060 -0.00040 -0.00016
Cl3 0.00052 -0.00039 0.00037
Cl4 0.00058 0.00025 -0.00080
Cl5 0.00008 0.00096 0.00003
Cl6 0.00078 -0.00183 -0.00140
Cl7 0.00013 -0.00103 0.00079
Cl8 -0.00066 -0.00021 0.00080
Cl9 0.00111 0.00028 0.00103
Cl10 0.00033 0.00076 0.00017
Cl11 -0.00005 -0.00329 -0.00313
Cl12 -0.00031 0.00010 0.00099
Cl13 -0.00102 0.00027 0.00027
Cl14 0.00000 -0.00149 -0.00047
Cl15 0.00032 -0.00052 -0.00060
Cl16 0.00036 -0.00031 -0.00045
Cl17 -0.00029 0.00097 -0.00080
Cl18 0.00035 -0.00091 0.00060
Cl19 0.00029 -0.00164 0.00077
Cl20 -0.00060 -0.00080 -0.00009
Cl21 -0.00020 0.00056 0.00067
Cl22 -0.00054 0.00117 -0.00046
Cl23 0.00088 -0.00016 0.00015
Cl24 -0.00514 0.00090 0.00477
Cl25 -0.00081 0.00041 -0.00013
Cl26 0.00042 -0.00010 -0.00061
Cl27 0.07442 -0.02978 -0.00276
Cl28 0.00059 0.00015 -0.00157
Cl29 -0.00249 0.00594 -0.00193
Cl30 -0.00533 -0.00313 -0.00161
Cl31 -0.00028 -0.00109 -0.00012
Cl32 -0.00086 -0.00012 0.00070
Cl33 -0.00473 0.00207 -0.00148
Cl34 0.00077 0.00497 -0.00002
Cl35 -0.00022 0.00064 -0.00482
Cl36 -0.00690 0.00359 0.00817
Rb1 -0.00001 -0.00077 -0.00074
Rb2 0.00025 -0.00001 0.00021
Rb3 0.00074 0.00008 0.00065
Rb4 -0.00128 -0.00054 -0.00125
Tl1 0.00032 0.00059 -0.00011
Tl2 -0.00037 -0.00035 0.00003
Tl3 -0.00077 0.00044 -0.00092
Tl4 -0.00048 0.00090 -0.00064
V1 -0.00001 -0.00023 -0.00058
V2 -0.00006 -0.00002 0.00006
V3 0.00059 -0.00036 0.00039
V4 -0.00017 -0.00027 -0.00100
V5 0.00029 0.00065 0.00037
V6 -0.00016 0.00027 -0.00077
V7 -0.00030 0.00034 -0.00088
V8 0.00224 0.00022 0.00265
V9 -0.00015 -0.00063 0.00062
V10 -0.04362 0.01611 -0.00290
V11 0.00006 0.00037 0.00113
V12 -0.01023 0.00530 0.00442
K1 0.00250 0.00037 -0.00006
K2 0.00045 -0.00005 0.00094
K3 0.00007 0.00086 0.00004
K4 -0.00128 -0.00066 0.00097

Cl27 moved by 0.00474 0.01423 -0.00001
Cl1 -0.00039 0.00032 0.00041
Cl2 0.00058 -0.00027 -0.00051
Cl3 0.00134 -0.00066 0.00049
Cl4 0.00106 0.00064 -0.00131
Cl5 0.00009 0.00101 -0.00042
Cl6 0.00054 -0.00279 0.00179
Cl7 0.00023 -0.00080 0.00076
Cl8 -0.00066 -0.00025 0.00062
Cl9 -0.00084 0.00146 0.00402
Cl10 0.00056 0.00116 0.00078
Cl11 0.00367 0.00352 0.00201
Cl12 -0.00026 0.00017 0.00169
Cl13 -0.00117 0.00045 0.00031
Cl14 0.00078 0.00025 -0.00124
Cl15 0.00087 -0.00036 0.00005
Cl16 0.00026 -0.00036 -0.00049
Cl17 -0.00009 0.00177 -0.00060
Cl18 0.00018 -0.00092 0.00091
Cl19 -0.00072 -0.00100 -0.00052
Cl20 -0.00073 0.00056 -0.00008
Cl21 -0.00043 0.00045 0.00101
Cl22 0.00054 0.00043 -0.00056
Cl23 0.00078 -0.00012 0.00036
Cl24 -0.00095 -0.00111 0.00087
Cl25 -0.00101 0.00203 0.00031
Cl26 0.00028 0.00028 -0.00054
Cl27 0.00480 -0.05576 -0.02594
Cl28 0.00059 0.00060 -0.00149
Cl29 -0.00335 0.00505 -0.00217
Cl30 0.00498 -0.00146 0.00155
Cl31 -0.00013 -0.00047 -0.00026
Cl32 -0.00099 0.00015 0.00054
Cl33 0.00001 -0.00166 0.00007
Cl34 -0.00594 0.00869 -0.00104
Cl35 0.00050 -0.00072 -0.00107
Cl36 -0.00108 -0.00336 -0.00025
Rb1 -0.00010 -0.00044 -0.00075
Rb2 0.00008 -0.00009 0.00016
Rb3 0.00024 -0.00079 0.00028
Rb4 0.00048 0.00204 0.00224
Tl1 0.00032 0.00064 0.00021
Tl2 -0.00044 -0.00044 -0.00089
Tl3 -0.00022 0.00058 -0.00134
Tl4 0.00008 0.00183 0.00070
V1 -0.00026 -0.00038 -0.00005
V2 -0.00081 -0.00003 -0.00243
V3 0.00027 -0.00076 0.00059
V4 -0.00035 -0.00019 -0.00146
V5 0.00051 -0.00033 0.00078
V6 -0.00015 0.00038 -0.00066
V7 0.00005 0.00005 -0.00027
V8 -0.00030 0.00117 0.00006
V9 0.00074 -0.00158 0.00073
V10 -0.00271 0.01268 0.00074
V11 -0.00015 -0.00119 0.00041
V12 -0.00159 0.02814 0.01881
K1 -0.00041 0.00132 -0.00012
K2 0.00053 0.00041 0.00102
K3 0.00010 -0.00031 0.00007
K4 0.00037 0.00029 0.00111

Cl27 moved by -0.00474 -0.01423 0.00001
Cl1 -0.00043 0.00058 0.00096
Cl2 0.00054 -0.00050 0.00013
Cl3 0.00072 -0.00044 -0.00004
Cl4 0.00076 0.00023 -0.00053
Cl5 0.00007 0.00126 0.00002
Cl6 -0.00002 0.00097 0.00000
Cl7 0.00036 -0.00143 0.00119
Cl8 -0.00062 -0.00025 0.00103
Cl9 -0.00025 -0.00047 -0.00176
Cl10 0.00017 0.00060 -0.00001
Cl11 -0.00184 -0.00301 -0.00316
Cl12 -0.00039 0.00019 0.00060
Cl13 -0.00100 0.00015 0.00022
Cl14 -0.00003 -0.00194 -0.00038
Cl15 0.00077 -0.00036 -0.00082
Cl16 0.00028 -0.00033 -0.00036
Cl17 -0.00056 0.00043 -0.00095
Cl18 0.00044 -0.00098 0.00014
Cl19 0.00025 -0.00187 0.00108
Cl20 -0.00095 -0.00128 0.00005
Cl21 -0.00038 0.00075 0.00034
Cl22 -0.00031 0.00153 -0.00018
Cl23 0.00094 -0.00019 -0.00028
Cl24 0.00013 0.00079 -0.00001
Cl25 -0.00112 -0.00071 -0.00049
Cl26 0.00092 -0.00151 -0.00076
Cl27 -0.00387 0.05555 0.02569
Cl28 0.00057 -0.00042 -0.00180
Cl29 0.00298 -0.00268 0.00066
Cl30 -0.00482 -0.00028 -0.00107
Cl31 -0.00025 -0.00192 -0.00005
Cl32 -0.00090 -0.00064 0.00110
Cl33 -0.00095 0.00255 0.00013
Cl34 0.00608 -0.00725 -0.00033
Cl35 0.00106 0.00104 -0.00132
Cl36 -0.00085 0.00271 0.00227
Rb1 -0.00066 0.00018 -0.00016
Rb2 0.00022 0.00001 0.00031
Rb3 0.00028 0.00046 0.00096
Rb4 -0.00111 -0.00193 -0.00250
Tl1 0.00030 0.00069 -0.00045
Tl2 -0.00033 -0.00030 -0.00026
Tl3 -0.00076 0.00019 -0.00033
Tl4 -0.00088 -0.00228 0.00004
V1 -0.00015 -0.00023 -0.00104
V2 0.00056 -0.00045 0.00090
V3 -0.00009 0.00075 -0.00124
V4 -0.00007 -0.00020 -0.00042
V5 0.00038 0.00110 0.00021
V6 -0.00019 -0.00020 0.00062
V7 -0.00025 0.00038 -0.00107
V8 0.00010 -0.00173 0.00165
V9 0.00017 0.00155 0.00077
V10 0.00272 -0.01196 0.00054
V11 0.00034 0.00137 0.00147
V12 0.00190 -0.02919 -0.02002
K1 -0.00006 -0.00066 -0.00101
K2 0.00004 0.00076 0.00013
K3 0.00036 0.00163 -0.00001
K4 -0.00011 -0.00095 -0.00037

Cl27 moved by 0.00334 0.00540 0.01359
Cl1 -0.00027 0.00010 0.00068
Cl2 0.00057 -0.00049 0.00001
Cl3 0.00134 -0.00029 0.00093
Cl4 0.00089 0.00041 -0.00122
Cl5 0.00004 0.00084 0.00007
Cl6 0.00183 0.00000 0.00720
Cl7 0.00033 -0.00096 0.00114
Cl8 -0.00069 -0.00037 0.00114
Cl9 -0.00072 0.00353 0.00397
Cl10 0.00066 0.00141 0.00097
Cl11 0.00419 0.00355 0.00020
Cl12 -0.00017 0.00052 0.00220
Cl13 -0.00108 0.00026 0.00058
Cl14 0.00030 -0.00111 -0.00056
Cl15 0.00080 0.00005 0.00049
Cl16 0.00019 -0.00060 0.00009
Cl17 -0.00005 0.00170 -0.00055
Cl18 0.00019 -0.00072 0.00124
Cl19 -0.00024 -0.00167 0.00056
Cl20 -0.00063 -0.00043 -0.00019
Cl21 -0.00043 0.00065 0.00144
Cl22 0.00039 0.00074 0.00025
Cl23 0.00078 0.00004 0.00075
Cl24 -0.00372 0.00015 0.00261
Cl25 -0.00112 0.00135 -0.00035
Cl26 0.00047 -0.00036 -0.00083
Cl27 -0.00443 -0.04283 -0.06168
Cl28 0.00049 0.00045 -0.00182
Cl29 -0.00038 0.00078 -0.00177
Cl30 0.00388 -0.00033 0.00033
Cl31 -0.00024 -0.00082 -0.00057
Cl32 -0.00093 -0.00017 0.00066
Cl33 0.00093 -0.00095 -0.00135
Cl34 -0.00276 0.00274 -0.00370
Cl35 0.00453 -0.00178 0.00201
Cl36 -0.00823 0.00097 0.00235
Rb1 -0.00006 -0.00076 -0.00031
Rb2 0.00005 0.00006 -0.00039
Rb3 0.00013 -0.00078 0.00064
Rb4 0.00102 0.00324 0.00485
Tl1 0.00030 0.00088 -0.00065
Tl2 -0.00037 -0.00055 -0.00200
Tl3 0.00013 0.00028 -0.00234
Tl4 -0.00015 0.00111 0.00165
V1 -0.00032 -0.00010 -0.00062
V2 -0.00162 -0.00139 -0.00248
V3 0.00014 -0.00013 0.00011
V4 -0.00052 -0.00065 -0.00214
V5 0.00022 0.00032 0.00012
V6 -0.00029 -0.00005 -0.00136
V7 -0.00007 0.00050 -0.00121
V8 -0.00075 0.00018 0.00037
V9 0.00094 -0.00054 0.00123
V10 0.00818 0.00218 0.01087
V11 0.00010 -0.00037 0.00109
V12 -0.00334 0.02777 0.03174
K1 -0.00107 0.00119 0.00027
K2 0.00044 0.00095 0.00086
K3 0.00012 -0.00017 0.00041
K4 0.00029 0.00035 0.00203

Cl27 moved by -0.00334 -0.00540 -0.01359
Cl1 -0.00055 0.00080 0.00069
Cl2 0.00055 -0.00028 -0.00039
Cl3 0.00072 -0.00081 -0.00048
Cl4 0.00092 0.00046 -0.00062
Cl5 0.00012 0.00144 -0.00047
Cl6 -0.00134 -0.00187 -0.00561
Cl7 0.00027 -0.00128 0.00082
Cl8 -0.00059 -0.00013 0.00052
Cl9 -0.00036 -0.00260 -0.00172
Cl10 0.00006 0.00034 -0.00020
Cl11 -0.00235 -0.00301 -0.00129
Cl12 -0.00048 -0.00016 0.00008
Cl13 -0.00108 0.00034 -0.00005
Cl14 0.00045 -0.00057 -0.00107
Cl15 0.00083 -0.00077 -0.00126
Cl16 0.00035 -0.00008 -0.00094
Cl17 -0.00060 0.00052 -0.00101
Cl18 0.00043 -0.00118 -0.00019
Cl19 -0.00024 -0.00119 -0.00001
Cl20 -0.00105 -0.00028 0.00015
Cl21 -0.00038 0.00054 -0.00009
Cl22 -0.00014 0.00122 -0.00100
Cl23 0.00094 -0.00035 -0.00067
Cl24 0.00282 -0.00045 -0.00172
Cl25 -0.00101 -0.00005 0.00016
Cl26 0.00074 -0.00087 -0.00047
Cl27 0.00493 0.04368 0.06225
Cl28 0.00067 -0.00026 -0.00148
Cl29 0.00010 0.00151 0.00030
Cl30 -0.00376 -0.00140 0.00011
Cl31 -0.00015 -0.00157 0.00026
Cl32 -0.00096 -0.00032 0.00099
Cl33 -0.00187 0.00183 0.00155
Cl34 0.00272 -0.00101 0.00238
Cl35 -0.00285 0.00204 -0.00431
Cl36 0.00640 -0.00163 -0.00037
Rb1 -0.00070 0.00051 -0.00061
Rb2 0.00026 -0.00015 0.00086
Rb3 0.00039 0.00044 0.00061
Rb4 -0.00160 -0.00292 -0.00485
Tl1 0.00032 0.00045 0.00041
Tl2 -0.00040 -0.00018 0.00084
Tl3 -0.00111 0.00048 0.00068
Tl4 -0.00055 -0.00141 -0.00102
V1 -0.00008 -0.00052 -0.00047
V2 0.00138 0.00092 0.00095
V3 0.00004 0.00013 -0.00077
V4 0.00010 0.00027 0.00026
V5 0.00068 0.00044 0.00088
V6 -0.00005 0.00024 0.00132
V7 -0.00013 -0.00008 -0.00013
V8 0.00054 -0.00074 0.00136
V9 -0.00004 0.00052 0.00027
V10 -0.00802 -0.00160 -0.00959
V11 0.00008 0.00054 0.00079
V12 0.00382 -0.03019 -0.03391
K1 0.00059 -0.00054 -0.00140
K2 0.00013 0.00022 0.00030
K3 0.00034 0.00150 -0.00036
K4 -0.00004 -0.00105 -0.00123

Cl28 moved by 0.01500 -0.00001 -0.00003
Cl1 -0.00038 0.00054 0.00088
Cl2 0.00057 -0.00047 -0.00024
Cl3 0.00095 -0.00056 0.00012
Cl4 0.00151 0.00047 -0.00108
Cl5 0.00008 0.00113 -0.00034
Cl6 0.00027 -0.00089 0.00083
Cl7 0.00040 -0.00111 0.00124
Cl8 -0.00082 -0.00031 0.00084
Cl9 -0.00047 0.00047 0.00109
Cl10 0.00028 0.00091 0.00024
Cl11 0.00106 0.00045 -0.00070
Cl12 -0.00041 0.00008 0.00128
Cl13 0.00395 -0.00182 -0.00408
Cl14 0.00160 0.00215 0.00134
Cl15 0.00110 -0.00028 -0.00050
Cl16 0.00082 -0.00037 -0.00020
Cl17 0.00515 0.00057 0.00196
Cl18 -0.00012 0.00011 -0.00100
Cl19 0.00022 -0.00135 0.00055
Cl20 0.00316 0.00162 0.00003
Cl21 -0.00052 0.00070 0.00073
Cl22 0.00013 0.00129 -0.00035
Cl23 0.00088 -0.00003 -0.00008
Cl24 -0.00034 0.00049 0.00035
Cl25 0.00417 -0.00165 -0.00806
Cl26 0.00180 -0.00129 0.00378
Cl27 0.00048 -0.00062 -0.00080
Cl28 -0.08130 -0.02036 0.01951
Cl29 -0.00050 0.00195 0.00122
Cl30 0.00042 -0.00055 0.00037
Cl31 -0.00106 0.00152 -0.00418
Cl32 -0.00259 -0.00034 0.00114
Cl33 -0.00056 0.00061 0.00019
Cl34 0.00017 0.00081 -0.00068
Cl35 0.00092 0.00000 -0.00116
Cl36 -0.00089 -0.00032 0.00095
Rb1 -0.00003 -0.00003 -0.00030
Rb2 0.00088 0.00009 -0.00004
Rb3 0.00456 0.00167 0.00174
Rb4 0.00159 -0.00089 -0.00015
Tl1 0.00031 0.00052 -0.00036
Tl2 -0.00045 -0.00033 -0.00063
Tl3 -0.00093 0.00026 -0.00066
Tl4 -0.00047 -0.00103 0.00044
V1 -0.00027 -0.00033 -0.00049
V2 -0.00014 -0.00028 -0.00068
V3 0.00004 -0.00044 -0.00120
V4 0.00026 -0.00048 -0.00062
V5 -0.00204 -0.00018 -0.00120
V6 -0.00039 -0.00047 0.00018
V7 -0.00020 0.00108 -0.00020
V8 -0.00035 -0.00057 0.00086
V9 0.01167 0.00089 -0.00602
V10 0.00011 0.00021 0.00063
V11 0.04534 0.01479 -0.00798
V12 -0.00011 0.00001 0.00012
K1 -0.00035 0.00009 -0.00062
K2 0.00117 0.00130 0.00063
K3 -0.00051 0.00050 0.00064
K4 0.00035 -0.00007 0.00077

Cl28 moved by -0.01500 0.00001 0.00003
Cl1 -0.00044 0.00036 0.00050
Cl2 0.00055 -0.00029 -0.00014
Cl3 0.00111 -0.00055 0.00033
Cl4 0.00031 0.00039 -0.00076
Cl5 0.00009 0.00116 -0.00007
Cl6 0.00024 -0.00096 0.00090
Cl7 0.00020 -0.00112 0.00071
Cl8 -0.00046 -0.00018 0.00082
Cl9 -0.00063 0.00051 0.00120
Cl10 0.00045 0.00084 0.00053
Cl11 0.00081 0.00013 -0.00038
Cl12 -0.00024 0.00027 0.00101
Cl13 -0.00622 0.00248 0.00475
Cl14 -0.00089 -0.00383 -0.00296
Cl15 0.00053 -0.00044 -0.00027
Cl16 -0.00028 -0.00031 -0.00065
Cl17 -0.00572 0.00163 -0.00347
Cl18 0.00075 -0.00200 0.00203
Cl19 -0.00070 -0.00151 0.00001
Cl20 -0.00479 -0.00230 -0.00007
Cl21 -0.00029 0.00050 0.00063
Cl22 0.00012 0.00067 -0.00039
Cl23 0.00084 -0.00028 0.00016
Cl24 -0.00050 -0.00080 0.00054
Cl25 -0.00622 0.00291 0.00774
Cl26 -0.00059 0.00006 -0.00515
Cl27 0.00050 -0.00064 -0.00060
Cl28 0.07961 0.01931 -0.02234
Cl29 0.00022 0.00039 -0.00269
Cl30 -0.00036 -0.00119 0.00008
Cl31 0.00061 -0.00395 0.00390
Cl32 0.00070 -0.00015 0.00054
Cl33 -0.00036 0.00028 0.00003
Cl34 -0.00017 0.00082 -0.00067
Cl35 0.00066 0.00030 -0.00119
Cl36 -0.00096 -0.00036 0.00100
Rb1 -0.00074 -0.00022 -0.00061
Rb2 -0.00058 -0.00017 0.00052
Rb3 -0.00449 -0.00218 -0.00056
Rb4 -0.00221 0.00082 -0.00025
Tl1 0.00031 0.00080 0.00012
Tl2 -0.00032 -0.00041 -0.00053
Tl3 -0.00005 0.00052 -0.00101
Tl4 -0.00023 0.00073 0.00018
V1 -0.00014 -0.00029 -0.00061
V2 -0.00011 -0.00018 -0.00085
V3 0.00011 0.00044 0.00054
V4 -0.00068 0.00009 -0.00126
V5 0.00295 0.00093 0.00218
V6 0.00004 0.00066 -0.00023
V7 -0.00001 -0.00067 -0.00115
V8 0.00014 0.00001 0.00085
V9 -0.01089 -0.00093 0.00774
V10 0.00010 0.00033 0.00066
V11 -0.04180 -0.01314 0.00922
V12 0.00018 0.00001 -0.00003
K1 -0.00013 0.00055 -0.00051
K2 -0.00062 -0.00011 0.00052
K3 0.00098 0.00082 -0.00058
K4 -0.00011 -0.00067 0.00006

Cl28 moved by 0.00474 0.01423 -0.00001
Cl1 -0.00034 0.00045 0.00105
Cl2 0.00059 -0.00035 -0.00008
Cl3 0.00095 -0.00058 0.00000
Cl4 0.00106 0.00037 -0.00068
Cl5 0.00010 0.00106 -0.00010
Cl6 0.00027 -0.00080 0.00084
Cl7 0.00038 -0.00119 0.00111
Cl8 -0.00074 -0.00020 0.00126
Cl9 -0.00056 0.00054 0.00102
Cl10 0.00024 0.00098 0.00007
Cl11 0.00121 0.00065 -0.00084
Cl12 -0.00046 0.00011 0.00103
Cl13 -0.00092 -0.00084 0.00017
Cl14 0.00472 0.00280 0.00147
Cl15 0.00101 -0.00019 -0.00056
Cl16 0.00047 -0.00042 -0.00004
Cl17 0.00018 -0.00075 0.00030
Cl18 0.00074 0.00114 -0.00318
Cl19 0.00001 -0.00125 0.00059
Cl20 0.00235 -0.00048 -0.00003
Cl21 -0.00047 0.00092 0.00048
Cl22 0.00016 0.00156 -0.00041
Cl23 0.00096 0.00008 -0.00028
Cl24 0.00006 0.00080 0.00029
Cl25 -0.00308 -0.00163 0.00021
Cl26 0.00063 -0.00163 -0.00081
Cl27 0.00043 -0.00010 -0.00056
Cl28 -0.04436 -0.03900 0.01243
Cl29 0.00040 0.00212 0.00363
Cl30 0.00017 -0.00032 0.00039
Cl31 0.00379 0.00372 -0.00921
Cl32 -0.00154 -0.00174 0.00124
Cl33 -0.00054 0.00105 0.00018
Cl34 -0.00009 0.00125 -0.00094
Cl35 0.00070 0.00078 -0.00116
Cl36 -0.00090 -0.00017 0.00098
Rb1 -0.00002 -0.00027 0.00015
Rb2 0.00050 0.00064 -0.00011
Rb3 0.00332 0.00174 0.00147
Rb4 -0.00030 0.00133 -0.00022
Tl1 0.00032 0.00030 -0.00045
Tl2 -0.00035 -0.00065 -0.00050
Tl3 -0.00081 0.00066 -0.00065
Tl4 -0.00055 -0.00149 0.00053
V1 -0.00030 -0.00027 -0.00099
V2 -0.00010 -0.00035 -0.00040
V3 -0.00028 0.00085 -0.00104
V4 0.00038 -0.00063 -0.00027
V5 -0.00114 0.00096 -0.00062
V6 -0.00058 -0.00082 0.00042
V7 -0.00013 0.00049 -0.00089
V8 -0.00048 -0.00105 0.00089
V9 0.00472 0.00944 -0.00316
V10 0.00025 -0.00046 0.00057
V11 0.02785 0.01859 -0.00517
V12 -0.00007 -0.00041 0.00014
K1 -0.00042 -0.00014 -0.00072
K2 0.00068 0.00208 0.00045
K3 -0.00023 0.00098 0.00055
K4 0.00033 -0.00038 0.00020

Cl28 moved by -0.00474 -0.01423 0.00001
Cl1 -0.00048 0.00046 0.00033
Cl2 0.00052 -0.00042 -0.00031
Cl3 0.00112 -0.00053 0.00045
Cl4 0.00075 0.00050 -0.00116
Cl5 0.00006 0.00123 -0.00030
Cl6 0.00024 -0.00105 0.00090
Cl7 0.00022 -0.00104 0.00086
Cl8 -0.00053 -0.00030 0.00039
Cl9 -0.00054 0.00044 0.00127
Cl10 0.00049 0.00078 0.00070
Cl11 0.00067 -0.00007 -0.00025
Cl12 -0.00019 0.00024 0.00126
Cl13 -0.00122 0.00144 0.00033
Cl14 -0.00387 -0.00441 -0.00305
Cl15 0.00062 -0.00052 -0.00021
Cl16 0.00008 -0.00026 -0.00081
Cl17 -0.00089 0.00295 -0.00186
Cl18 -0.00013 -0.00307 0.00431
Cl19 -0.00049 -0.00161 -0.00002
Cl20 -0.00401 -0.00025 -0.00001
Cl21 -0.00034 0.00027 0.00087
Cl22 0.00009 0.00040 -0.00033
Cl23 0.00075 -0.00039 0.00036
Cl24 -0.00092 -0.00112 0.00060
Cl25 0.00087 0.00295 -0.00033
Cl26 0.00061 0.00038 -0.00046
Cl27 0.00055 -0.00116 -0.00084
Cl28 0.04408 0.03869 -0.01562
Cl29 -0.00071 0.00019 -0.00519
Cl30 -0.00010 -0.00140 0.00007
Cl31 -0.00407 -0.00601 0.00870
Cl32 -0.00034 0.00125 0.00043
Cl33 -0.00038 -0.00017 0.00003
Cl34 0.00008 0.00038 -0.00041
Cl35 0.00089 -0.00047 -0.00119
Cl36 -0.00096 -0.00050 0.00097
Rb1 -0.00074 0.00003 -0.00106
Rb2 -0.00020 -0.00073 0.00059
Rb3 -0.00300 -0.00213 -0.00025
Rb4 -0.00028 -0.00144 -0.00017
Tl1 0.00030 0.00102 0.00021
Tl2 -0.00042 -0.00009 -0.00066
Tl3 -0.00017 0.00010 -0.00101
Tl4 -0.00015 0.00119 0.00009
V1 -0.00011 -0.00035 -0.00011
V2 -0.00015 -0.00012 -0.00113
V3 0.00044 -0.00087 0.00037
V4 -0.00080 0.00025 -0.00161
V5 0.00204 -0.00019 0.00161
V6 0.00023 0.00102 -0.00047
V7 -0.00007 -0.00006 -0.00045
V8 0.00028 0.00048 0.00082
V9 -0.00389 -0.00953 0.00492
V10 -0.00005 0.00101 0.00072
V11 -0.02611 -0.01797 0.00678
V12 0.00014 0.00044 -0.00005
K1 -0.00006 0.00077 -0.00041
K2 -0.00017 -0.00072 0.00072
K3 0.00069 0.00035 -0.00050
K4 -0.00010 -0.00036 0.00063

Cl28 moved by 0.00334 0.00540 0.01359
Cl1 -0.00023 0.00096 0.00173
Cl2 0.00050 -0.00013 0.00042
Cl3 0.00108 -0.00060 0.00063
Cl4 0.00121 0.00070 -0.00024
Cl5 0.00020 0.00140 0.00033
Cl6 0.00022 -0.00075 0.00117
Cl7 0.00070 -0.00127 0.00188
Cl8 -0.00066 0.00008 0.00159
Cl9 -0.00050 0.00029 0.00141
Cl10 0.00039 0.00054 0.00080
Cl11 0.00086 0.00021 -0.00053
Cl12 -0.00028 -0.00005 0.00151
Cl13 -0.00478 0.00128 0.00246
Cl14 0.00490 0.00308 -0.00005
Cl15 0.00082 -0.00057 -0.00060
Cl16 0.00025 -0.00004 0.00026
Cl17 0.00367 0.00071 -0.00037
Cl18 -0.00066 -0.00396 0.00316
Cl19 -0.00015 -0.00091 0.00044
Cl20 0.00081 -0.00022 -0.00224
Cl21 -0.00033 0.00040 0.00073
Cl22 0.00015 0.00112 -0.00037
Cl23 0.00075 -0.00051 0.00044
Cl24 -0.00035 0.00013 -0.00006
Cl25 -0.00744 0.00055 0.00143
Cl26 0.00395 -0.00209 0.00246
Cl27 0.00040 -0.00025 -0.00087
Cl28 -0.00577 -0.00965 -0.06896
Cl29 0.00160 0.00453 0.00351
Cl30 0.00008 -0.00047 -0.00005
Cl31 -0.00285 -0.00430 -0.00106
Cl32 -0.00108 -0.00061 0.00528
Cl33 -0.00052 0.00056 -0.00017
Cl34 0.00003 0.00084 -0.00098
Cl35 0.00083 0.00037 -0.00138
Cl36 -0.00091 -0.00027 0.00103
Rb1 -0.00035 0.00065 -0.00086
Rb2 -0.00017 -0.00024 -0.00218
Rb3 0.00299 0.00128 0.00263
Rb4 -0.00048 0.00115 0.00095
Tl1 0.00034 0.00045 -0.00151
Tl2 -0.00044 -0.00029 -0.00099
Tl3 -0.00028 0.00072 -0.00158
Tl4 -0.00050 -0.00093 0.00114
V1 -0.00056 -0.00066 -0.00175
V2 -0.00027 -0.00012 -0.00121
V3 -0.00133 -0.00033 -0.00244
V4 -0.00063 0.00037 -0.00176
V5 -0.00028 -0.00020 0.00056
V6 0.00000 0.00072 0.00049
V7 -0.00023 -0.00054 -0.00175
V8 -0.00017 -0.00049 0.00143
V9 -0.00224 0.00233 0.04353
V10 0.00023 -0.00003 0.00088
V11 0.00669 0.00514 0.00907
V12 0.00004 -0.00011 -0.00006
K1 -0.00055 -0.00038 -0.00081
K2 0.00082 0.00016 0.00178
K3 0.00011 0.00121 -0.00006
K4 0.00053 -0.00107 -0.00023

Cl28 moved by -0.00334 -0.00540 -0.01359
Cl1 -0.00060 -0.00005 -0.00035
Cl2 0.00061 -0.00064 -0.00080
Cl3 0.00099 -0.00051 -0.00018
Cl4 0.00060 0.00017 -0.00159
Cl5 -0.00004 0.00089 -0.00073
Cl6 0.00029 -0.00109 0.00056
Cl7 -0.00010 -0.00095 0.00007
Cl8 -0.00062 -0.00057 0.00007
Cl9 -0.00060 0.00069 0.00088
Cl10 0.00034 0.00122 -0.00003
Cl11 0.00101 0.00037 -0.00055
Cl12 -0.00037 0.00040 0.00078
Cl13 0.00256 -0.00068 -0.00193
Cl14 -0.00405 -0.00467 -0.00157
Cl15 0.00081 -0.00015 -0.00017
Cl16 0.00029 -0.00064 -0.00112
Cl17 -0.00428 0.00148 -0.00120
Cl18 0.00126 0.00202 -0.00210
Cl19 -0.00034 -0.00195 0.00012
Cl20 -0.00250 -0.00050 0.00219
Cl21 -0.00048 0.00079 0.00062
Cl22 0.00010 0.00085 -0.00039
Cl23 0.00097 0.00020 -0.00036
Cl24 -0.00049 -0.00043 0.00094
Cl25 0.00533 0.00076 -0.00158
Cl26 -0.00278 0.00087 -0.00379
Cl27 0.00058 -0.00100 -0.00052
Cl28 0.00668 0.00972 0.06903
Cl29 -0.00193 -0.00227 -0.00509
Cl30 -0.00002 -0.00125 0.00051
Cl31 0.00243 0.00186 0.00084
Cl32 -0.00080 0.00013 -0.00370
Cl33 -0.00040 0.00032 0.00038
Cl34 -0.00004 0.00079 -0.00037
Cl35 0.00075 -0.00006 -0.00097
Cl36 -0.00094 -0.00041 0.00092
Rb1 -0.00041 -0.00090 -0.00005
Rb2 0.00048 0.00016 0.00266
Rb3 -0.00257 -0.00165 -0.00136
Rb4 -0.00017 -0.00114 -0.00136
Tl1 0.00028 0.00087 0.00129
Tl2 -0.00033 -0.00044 -0.00016
Tl3 -0.00070 0.00005 -0.00009
Tl4 -0.00020 0.00062 -0.00051
V1 0.00015 0.00004 0.00066
V2 0.00002 -0.00035 -0.00033
V3 0.00152 0.00032 0.00178
V4 0.00021 -0.00075 -0.00012
V5 0.00118 0.00097 0.00045
V6 -0.00035 -0.00053 -0.00052
V7 0.00003 0.00096 0.00040
V8 -0.00004 -0.00008 0.00028
V9 0.00356 -0.00218 -0.04540
V10 -0.00003 0.00057 0.00042
V11 -0.00659 -0.00499 -0.00718
V12 0.00003 0.00013 0.00014
K1 0.00007 0.00102 -0.00032
K2 -0.00025 0.00104 -0.00062
K3 0.00036 0.00012 0.00011
K4 -0.00030 0.00032 0.00106

Cl29 moved by 0.01500 -0.00001 -0.00003
Cl1 -0.00083 0.00096 0.00260
Cl2 0.00103 -0.00044 -0.00003
Cl3 0.00099 -0.00033 0.00037
Cl4 0.00626 -0.00094 0.00252
Cl5 0.00041 0.00138 -0.00006
Cl6 0.00001 -0.00105 0.00075
Cl7 0.00022 -0.00256 0.00316
Cl8 -0.00056 -0.00021 0.00123
Cl9 -0.00051 0.00036 0.00105
Cl10 0.00048 0.00103 0.00026
Cl11 0.00087 0.00043 -0.00064
Cl12 -0.00031 0.00015 0.00114
Cl13 -0.00111 0.00023 0.00032
Cl14 0.00048 -0.00062 -0.00047
Cl15 0.00083 -0.00031 -0.00044
Cl16 0.00027 -0.00031 -0.00029
Cl17 0.00007 0.00103 -0.00047
Cl18 0.00024 -0.00104 0.00063
Cl19 -0.00014 -0.00141 0.00043
Cl20 -0.00037 -0.00019 0.00013
Cl21 -0.00040 0.00054 0.00072
Cl22 0.00006 0.00108 -0.00037
Cl23 0.00076 -0.00021 0.00000
Cl24 -0.00095 0.00039 -0.00063
Cl25 0.00405 0.00391 0.00149
Cl26 -0.00033 -0.00620 -0.00090
Cl27 0.00283 -0.00479 0.00011
Cl28 0.00021 0.00078 0.00009
Cl29 -0.04365 -0.00443 -0.01896
Cl30 0.00066 -0.00044 0.00000
Cl31 -0.00029 0.00125 0.00042
Cl32 -0.00172 0.00468 -0.00442
Cl33 -0.00040 0.00075 0.00007
Cl34 0.00012 0.00051 -0.00073
Cl35 0.00093 0.00021 -0.00107
Cl36 -0.00055 -0.00029 0.00090
Rb1 -0.00002 -0.00036 -0.00030
Rb2 0.00018 -0.00020 -0.00017
Rb3 0.00181 -0.00047 -0.00017
Rb4 -0.00073 0.00056 -0.00119
Tl1 0.00069 0.00083 0.00009
Tl2 -0.00065 -0.00017 -0.00086
Tl3 -0.00057 0.00037 -0.00085
Tl4 -0.00025 -0.00027 0.00016
V1 -0.00072 -0.00057 -0.00204
V2 -0.00004 -0.00030 -0.00074
V3 0.01636 -0.00996 0.01228
V4 -0.00014 -0.00028 -0.00097
V5 0.00018 0.00034 0.00028
V6 -0.00018 0.00016 0.00013
V7 -0.00032 0.00020 -0.00085
V8 -0.00013 -0.00065 0.00108
V9 0.01437 0.01343 0.00208
V10 -0.00065 -0.00002 0.00055
V11 -0.00051 -0.00068 -0.00041
V12 -0.00004 0.00037 0.00056
K1 0.00199 0.00241 0.00070
K2 0.00050 0.00036 0.00042
K3 -0.00056 0.00085 0.00046
K4 -0.00008 0.00001 0.00089

Cl29 moved by -0.01500 0.00001 0.00003
Cl1 0.00003 -0.00005 -0.00120
Cl2 0.00008 -0.00033 -0.00036
Cl3 0.00108 -0.00077 0.00008
Cl4 -0.00457 0.00186 -0.00447
Cl5 -0.00025 0.00090 -0.00035
Cl6 0.00050 -0.00080 0.00098
Cl7 0.00040 0.00034 -0.00121
Cl8 -0.00071 -0.00029 0.00042
Cl9 -0.00059 0.00062 0.00124
Cl10 0.00025 0.00073 0.00052
Cl11 0.00100 0.00015 -0.00044
Cl12 -0.00034 0.00021 0.00114
Cl13 -0.00106 0.00037 0.00021
Cl14 0.00027 -0.00106 -0.00116
Cl15 0.00080 -0.00040 -0.00032
Cl16 0.00027 -0.00037 -0.00056
Cl17 -0.00072 0.00117 -0.00108
Cl18 0.00038 -0.00085 0.00042
Cl19 -0.00035 -0.00146 0.00014
Cl20 -0.00131 -0.00052 -0.00017
Cl21 -0.00041 0.00065 0.00063
Cl22 0.00019 0.00089 -0.00037
Cl23 0.00095 -0.00010 0.00008
Cl24 0.00011 -0.00068 0.00150
Cl25 -0.00606 -0.00250 -0.00163
Cl26 0.00157 0.00495 -0.00041
Cl27 -0.00182 0.00344 -0.00150
Cl28 0.00094 -0.00061 -0.00341
Cl29 0.04332 0.00592 0.01795
Cl30 -0.00059 -0.00129 0.00046
Cl31 -0.00011 -0.00363 -0.00074
Cl32 -0.00021 -0.00516 0.00607
Cl33 -0.00051 0.00013 0.00014
Cl34 -0.00013 0.00111 -0.00062
Cl35 0.00065 0.00010 -0.00128
Cl36 -0.00130 -0.00039 0.00105
Rb1 -0.00074 0.00012 -0.00060
Rb2 0.00012 0.00012 0.00064
Rb3 -0.00138 0.00018 0.00153
Rb4 0.00008 -0.00055 0.00076
Tl1 -0.00007 0.00050 -0.00033
Tl2 -0.00012 -0.00056 -0.00030
Tl3 -0.00041 0.00040 -0.00081
Tl4 -0.00045 -0.00004 0.00046
V1 0.00030 -0.00005 0.00095
V2 -0.00022 -0.00017 -0.00079
V3 -0.01630 0.01030 -0.01339
V4 -0.00028 -0.00011 -0.00090
V5 0.00072 0.00042 0.00072
V6 -0.00017 0.00002 -0.00017
V7 0.00012 0.00023 -0.00049
V8 -0.00009 0.00008 0.00062
V9 -0.01333 -0.01295 -0.00050
V10 0.00085 0.00056 0.00074
V11 0.00070 0.00086 0.00229
V12 0.00011 -0.00034 -0.00047
K1 -0.00253 -0.00191 -0.00188
K2 0.00007 0.00081 0.00073
K3 0.00102 0.00048 -0.00040
K4 0.00044 -0.00077 -0.00013

Cl29 moved by 0.00474 0.01423 -0.00001
Cl1 0.00033 -0.00156 0.00291
Cl2 0.00084 -0.00062 -0.00027
Cl3 0.00107 -0.00001 0.00065
Cl4 0.00220 -0.00176 0.00056
Cl5 0.00015 0.00096 0.00004
Cl6 0.00002 -0.00007 0.00148
Cl7 -0.00108 -0.00202 -0.00044
Cl8 -0.00058 -0.00029 0.00098
Cl9 -0.00072 0.00103 0.00122
Cl10 0.00056 0.00151 0.00007
Cl11 0.00102 0.00109 -0.00057
Cl12 -0.00030 0.00030 0.00126
Cl13 -0.00117 0.00028 0.00056
Cl14 0.00061 -0.00036 -0.00037
Cl15 0.00100 -0.00050 -0.00068
Cl16 0.00026 -0.00045 -0.00012
Cl17 -0.00001 0.00082 -0.00030
Cl18 0.00018 -0.00126 0.00056
Cl19 -0.00019 -0.00121 0.00021
Cl20 -0.00056 0.00003 0.00047
Cl21 -0.00059 0.00072 0.00040
Cl22 0.00010 0.00147 -0.00095
Cl23 0.00085 -0.00004 -0.00036
Cl24 0.00030 0.00196 -0.00414
Cl25 0.00279 0.00046 0.00098
Cl26 -0.00411 0.00717 -0.00222
Cl27 -0.00322 0.00340 -0.00184
Cl28 0.00121 0.00102 0.00200
Cl29 -0.01946 -0.09527 0.01450
Cl30 0.00064 -0.00085 -0.00018
Cl31 0.00209 0.00213 0.00122
Cl32 0.00133 0.00566 -0.00718
Cl33 -0.00052 0.00114 -0.00011
Cl34 -0.00021 0.00200 -0.00077
Cl35 0.00084 0.00039 -0.00163
Cl36 -0.00068 0.00007 0.00113
Rb1 -0.00027 -0.00155 0.00011
Rb2 0.00014 -0.00002 -0.00038
Rb3 -0.00007 0.00193 0.00125
Rb4 0.00010 0.00099 0.00026
Tl1 0.00052 0.00081 0.00092
Tl2 -0.00033 -0.00064 -0.00005
Tl3 -0.00038 0.00039 -0.00117
Tl4 -0.00036 -0.00158 0.00073
V1 -0.00036 0.00054 -0.00081
V2 -0.00024 -0.00121 -0.00106
V3 -0.00470 0.02417 -0.01525
V4 -0.00017 -0.00054 -0.00086
V5 0.00023 0.00023 -0.00007
V6 -0.00020 0.00033 0.00135
V7 -0.00017 0.00033 -0.00087
V8 -0.00075 -0.00086 0.00154
V9 0.01847 0.04670 0.00392
V10 0.00086 -0.00063 0.00090
V11 -0.00133 -0.00028 -0.00069
V12 0.00022 -0.00145 -0.00033
K1 0.00212 0.00367 0.00083
K2 0.00051 -0.00027 0.00019
K3 0.00019 0.00033 0.00057
K4 0.00117 0.00117 -0.00005

Cl29 moved by -0.00474 -0.01423 0.00001
Cl1 -0.00113 0.00249 -0.00150
Cl2 0.00028 -0.00015 -0.00011
Cl3 0.00100 -0.00110 -0.00022
Cl4 -0.00035 0.00264 -0.00239
Cl5 0.00001 0.00133 -0.00044
Cl6 0.00049 -0.00178 0.00024
Cl7 0.00168 -0.00022 0.00241
Cl8 -0.00070 -0.00020 0.00069
Cl9 -0.00038 -0.00005 0.00106
Cl10 0.00016 0.00024 0.00070
Cl11 0.00087 -0.00052 -0.00051
Cl12 -0.00035 0.00005 0.00102
Cl13 -0.00100 0.00032 -0.00003
Cl14 0.00014 -0.00133 -0.00126
Cl15 0.00063 -0.00022 -0.00009
Cl16 0.00029 -0.00023 -0.00074
Cl17 -0.00065 0.00138 -0.00126
Cl18 0.00044 -0.00063 0.00049
Cl19 -0.00030 -0.00166 0.00035
Cl20 -0.00112 -0.00075 -0.00050
Cl21 -0.00022 0.00048 0.00096
Cl22 0.00015 0.00049 0.00021
Cl23 0.00087 -0.00027 0.00044
Cl24 -0.00116 -0.00230 0.00513
Cl25 -0.00493 0.00081 -0.00116
Cl26 0.00523 -0.00828 0.00089
Cl27 0.00430 -0.00472 0.00047
Cl28 -0.00006 -0.00086 -0.00529
Cl29 0.01795 0.09404 -0.01595
Cl30 -0.00058 -0.00087 0.00065
Cl31 -0.00243 -0.00448 -0.00151
Cl32 -0.00318 -0.00607 0.00869
Cl33 -0.00040 -0.00025 0.00033
Cl34 0.00021 -0.00038 -0.00058
Cl35 0.00074 -0.00008 -0.00071
Cl36 -0.00119 -0.00075 0.00082
Rb1 -0.00049 0.00131 -0.00101
Rb2 0.00017 -0.00007 0.00086
Rb3 0.00058 -0.00229 0.00000
Rb4 -0.00074 -0.00100 -0.00067
Tl1 0.00011 0.00052 -0.00116
Tl2 -0.00044 -0.00009 -0.00111
Tl3 -0.00060 0.00037 -0.00049
Tl4 -0.00034 0.00129 -0.00012
V1 -0.00006 -0.00116 -0.00029
V2 -0.00001 0.00075 -0.00046
V3 0.00455 -0.02403 0.01415
V4 -0.00025 0.00016 -0.00101
V5 0.00067 0.00053 0.00106
V6 -0.00014 -0.00015 -0.00141
V7 -0.00003 0.00010 -0.00048
V8 0.00055 0.00029 0.00015
V9 -0.01587 -0.04305 -0.00185
V10 -0.00066 0.00118 0.00039
V11 0.00151 0.00048 0.00256
V12 -0.00015 0.00149 0.00043
K1 -0.00287 -0.00340 -0.00213
K2 0.00006 0.00145 0.00095
K3 0.00026 0.00101 -0.00051
K4 -0.00093 -0.00193 0.00087

Cl29 moved by 0.00334 0.00540 0.01359
Cl1 0.00185 -0.00011 0.00725
Cl2 0.00092 -0.00047 0.00021
Cl3 0.00108 -0.00018 0.00052
Cl4 0.00441 -0.00036 -0.00024
Cl5 0.00046 0.00150 0.00025
Cl6 0.00001 -0.00004 0.00103
Cl7 0.00168 -0.00356 0.00244
Cl8 -0.00042 -0.00025 0.00163
Cl9 -0.00065 0.00055 0.00099
Cl10 0.00038 0.00081 0.00042
Cl11 0.00098 0.00069 -0.00090
Cl12 -0.00030 0.00017 0.00141
Cl13 -0.00120 0.00063 0.00096
Cl14 0.00063 -0.00035 -0.00026
Cl15 0.00072 -0.00051 -0.00005
Cl16 0.00014 -0.00022 0.00020
Cl17 -0.00011 0.00120 -0.00016
Cl18 0.00032 -0.00110 0.00100
Cl19 -0.00013 -0.00130 0.00071
Cl20 -0.00052 0.00005 0.00024
Cl21 -0.00028 0.00041 0.00101
Cl22 0.00006 0.00074 0.00005
Cl23 0.00080 -0.00029 0.00031
Cl24 -0.00151 -0.00261 0.00306
Cl25 0.00253 0.00149 -0.00009
Cl26 -0.00225 0.00237 -0.00414
Cl27 0.00035 -0.00120 -0.00168
Cl28 0.00259 0.00420 0.00239
Cl29 -0.02838 -0.01601 -0.04838
Cl30 0.00017 -0.00110 -0.00019
Cl31 0.00120 0.00152 -0.00088
Cl32 -0.00336 -0.00429 0.00002
Cl33 -0.00049 0.00067 -0.00011
Cl34 -0.00004 0.00114 -0.00092
Cl35 0.00075 0.00012 -0.00108
Cl36 -0.00067 -0.00008 0.00067
Rb1 -0.00030 -0.00037 0.00018
Rb2 0.00009 -0.00050 -0.00090
Rb3 -0.00010 0.00097 0.00203
Rb4 -0.00110 0.00099 -0.00119
Tl1 0.00073 0.00121 -0.00104
Tl2 -0.00056 0.00003 -0.00128
Tl3 -0.00038 0.00015 -0.00143
Tl4 -0.00048 -0.00036 0.00041
V1 -0.00178 -0.00015 -0.00165
V2 -0.00022 -0.00073 -0.00079
V3 0.01139 -0.00917 0.02431
V4 -0.00031 -0.00019 -0.00145
V5 0.00021 -0.00003 -0.00039
V6 -0.00024 0.00019 -0.00077
V7 -0.00031 -0.00006 -0.00156
V8 0.00038 -0.00009 0.00088
V9 0.00969 0.02091 0.01051
V10 0.00012 0.00011 0.00095
V11 -0.00145 -0.00069 0.00011
V12 0.00022 -0.00051 0.00087
K1 0.00210 0.00320 0.00172
K2 0.00055 -0.00011 0.00020
K3 -0.00003 0.00082 0.00096
K4 0.00024 0.00002 0.00162

Cl29 moved by -0.00334 -0.00540 -0.01359
Cl1 -0.00274 0.00105 -0.00606
Cl2 0.00020 -0.00029 -0.00060
Cl3 0.00099 -0.00093 -0.00008
Cl4 -0.00261 0.00124 -0.00159
Cl5 -0.00030 0.00078 -0.00066
Cl6 0.00050 -0.00181 0.00069
Cl7 -0.00109 0.00136 -0.00048
Cl8 -0.00086 -0.00024 0.00003
Cl9 -0.00045 0.00043 0.00129
Cl10 0.00035 0.00094 0.00036
Cl11 0.00090 -0.00011 -0.00018
Cl12 -0.00035 0.00018 0.00087
Cl13 -0.00097 -0.00003 -0.00043
Cl14 0.00012 -0.00133 -0.00137
Cl15 0.00091 -0.00021 -0.00072
Cl16 0.00041 -0.00046 -0.00105
Cl17 -0.00054 0.00101 -0.00140
Cl18 0.00031 -0.00079 0.00005
Cl19 -0.00035 -0.00156 -0.00015
Cl20 -0.00116 -0.00076 -0.00027
Cl21 -0.00053 0.00079 0.00034
Cl22 0.00018 0.00123 -0.00080
Cl23 0.00091 -0.00002 -0.00024
Cl24 0.00064 0.00226 -0.00215
Cl25 -0.00465 -0.00019 -0.00011
Cl26 0.00348 -0.00368 0.00283
Cl27 0.00060 -0.00003 0.00027
Cl28 -0.00137 -0.00389 -0.00559
Cl29 0.02837 0.01670 0.04765
Cl30 -0.00010 -0.00062 0.00064
Cl31 -0.00157 -0.00389 0.00055
Cl32 0.00144 0.00374 0.00169
Cl33 -0.00042 0.00022 0.00033
Cl34 0.00004 0.00049 -0.00043
Cl35 0.00084 0.00019 -0.00127
Cl36 -0.00119 -0.00061 0.00128
Rb1 -0.00045 0.00013 -0.00108
Rb2 0.00022 0.00042 0.00137
Rb3 0.00054 -0.00128 -0.00071
Rb4 0.00045 -0.00097 0.00076
Tl1 -0.00011 0.00011 0.00080
Tl2 -0.00021 -0.00076 0.00012
Tl3 -0.00060 0.00062 -0.00024
Tl4 -0.00022 0.00005 0.00022
V1 0.00138 -0.00047 0.00055
V2 -0.00003 0.00027 -0.00074
V3 -0.01170 0.00992 -0.02569
V4 -0.00011 -0.00019 -0.00043
V5 0.00069 0.00080 0.00139
V6 -0.00011 -0.00001 0.00073
V7 0.00011 0.00048 0.00021
V8 -0.00059 -0.00048 0.00083
V9 -0.00834 -0.01994 -0.00898
V10 0.00009 0.00043 0.00034
V11 0.00161 0.00088 0.00178
V12 -0.00015 0.00054 -0.00079
K1 -0.00274 -0.00280 -0.00290
K2 0.00003 0.00128 0.00095
K3 0.00049 0.00051 -0.00090
K4 0.00002 -0.00078 -0.00081

Cl30 moved by 0.01500 -0.00001 -0.00003
Cl1 -0.00039 0.00048 0.00061
Cl2 0.00056 -0.00042 -0.00018
Cl3 0.00101 -0.00059 0.00028
Cl4 0.00031 0.00100 -0.00199
Cl5 0.00004 0.00107 -0.00009
Cl6 0.00054 -0.00096 0.00121
Cl7 0.00026 -0.00102 0.00095
Cl8 -0.00073 -0.00029 0.00078
Cl9 -0.00048 0.00068 0.00150
Cl10 0.00044 0.00092 0.00050
Cl11 0.00140 0.00045 -0.00048
Cl12 -0.00033 0.00021 0.00124
Cl13 -0.00113 0.00052 0.00048
Cl14 0.00044 -0.00092 -0.00092
Cl15 0.00028 0.00025 0.00128
Cl16 0.00027 -0.00037 -0.00043
Cl17 -0.00057 0.00100 -0.00084
Cl18 0.00064 -0.00076 0.00061
Cl19 -0.00012 -0.00128 0.00017
Cl20 -0.00091 -0.00024 -0.00012
Cl21 0.00004 0.00059 0.00080
Cl22 0.00003 -0.00042 0.00172
Cl23 0.00092 -0.00009 0.00040
Cl24 0.00521 -0.00167 0.00425
Cl25 0.00089 -0.00277 0.00049
Cl26 0.00068 -0.00032 -0.00071
Cl27 0.00583 0.00268 0.00083
Cl28 0.00097 0.00011 -0.00169
Cl29 0.00048 0.00160 -0.00091
Cl30 -0.04609 -0.01140 -0.02046
Cl31 -0.00006 -0.00150 -0.00022
Cl32 -0.00082 -0.00018 0.00091
Cl33 -0.00125 -0.00563 0.00009
Cl34 0.00000 0.00332 -0.00016
Cl35 0.00003 0.00445 -0.00586
Cl36 -0.00137 0.00044 0.00288
Rb1 -0.00016 -0.00035 -0.00057
Rb2 0.00010 -0.00001 0.00023
Rb3 0.00359 0.00441 0.00281
Rb4 0.00089 0.00008 -0.00068
Tl1 0.00006 0.00082 -0.00035
Tl2 -0.00004 -0.00024 -0.00039
Tl3 -0.00043 0.00018 -0.00131
Tl4 -0.00148 0.00010 0.00093
V1 -0.00022 -0.00023 -0.00038
V2 -0.00036 -0.00029 -0.00094
V3 0.00006 -0.00034 -0.00008
V4 -0.00041 -0.00022 -0.00108
V5 0.00055 0.00031 0.00050
V6 -0.00058 -0.00020 -0.00146
V7 -0.00004 0.00013 -0.00070
V8 0.01591 -0.01042 0.01376
V9 -0.00025 -0.00028 0.00065
V10 0.01531 0.01630 0.00233
V11 0.00002 0.00042 0.00139
V12 -0.00056 -0.00075 -0.00127
K1 0.00055 0.00043 -0.00042
K2 0.00064 0.00036 0.00069
K3 0.00027 0.00055 -0.00006
K4 -0.00026 0.00018 -0.00050

Cl30 moved by -0.01500 0.00001 0.00003
Cl1 -0.00043 0.00042 0.00076
Cl2 0.00055 -0.00034 -0.00021
Cl3 0.00105 -0.00051 0.00016
Cl4 0.00149 -0.00015 0.00017
Cl5 0.00012 0.00121 -0.00032
Cl6 -0.00003 -0.00089 0.00052
Cl7 0.00034 -0.00120 0.00100
Cl8 -0.00055 -0.00021 0.00088
Cl9 -0.00062 0.00030 0.00078
Cl10 0.00029 0.00083 0.00027
Cl11 0.00048 0.00013 -0.00061
Cl12 -0.00032 0.00014 0.00105
Cl13 -0.00104 0.00008 0.00006
Cl14 0.00030 -0.00077 -0.00071
Cl15 0.00133 -0.00097 -0.00208
Cl16 0.00028 -0.00031 -0.00042
Cl17 -0.00008 0.00119 -0.00072
Cl18 -0.00003 -0.00113 0.00044
Cl19 -0.00036 -0.00159 0.00039
Cl20 -0.00077 -0.00047 0.00009
Cl21 -0.00085 0.00060 0.00056
Cl22 0.00019 0.00237 -0.00246
Cl23 0.00080 -0.00022 -0.00032
Cl24 -0.00592 0.00131 -0.00325
Cl25 -0.00304 0.00414 -0.00068
Cl26 0.00053 -0.00092 -0.00059
Cl27 -0.00499 -0.00405 -0.00227
Cl28 0.00019 0.00008 -0.00160
Cl29 -0.00077 0.00072 -0.00057
Cl30 0.04626 0.01051 0.02038
Cl31 -0.00033 -0.00089 -0.00009
Cl32 -0.00108 -0.00031 0.00074
Cl33 0.00030 0.00652 0.00014
Cl34 0.00001 -0.00171 -0.00119
Cl35 0.00158 -0.00416 0.00351
Cl36 -0.00046 -0.00111 -0.00091
Rb1 -0.00060 0.00010 -0.00033
Rb2 0.00020 -0.00007 0.00024
Rb3 -0.00302 -0.00457 -0.00150
Rb4 -0.00171 -0.00003 0.00038
Tl1 0.00056 0.00051 0.00011
Tl2 -0.00073 -0.00049 -0.00076
Tl3 -0.00055 0.00059 -0.00035
Tl4 0.00079 -0.00040 -0.00031
V1 -0.00019 -0.00039 -0.00072
V2 0.00011 -0.00017 -0.00059
V3 0.00012 0.00033 -0.00057
V4 -0.00001 -0.00016 -0.00080
V5 0.00035 0.00046 0.00049
V6 0.00025 0.00039 0.00141
V7 -0.00017 0.00029 -0.00064
V8 -0.01602 0.00953 -0.01163
V9 0.00115 0.00025 0.00085
V10 -0.01524 -0.01634 -0.00114
V11 0.00016 -0.00024 0.00049
V12 0.00062 0.00078 0.00136
K1 -0.00096 0.00018 -0.00079
K2 -0.00007 0.00080 0.00046
K3 0.00019 0.00078 0.00012
K4 0.00049 -0.00092 0.00134

Cl30 moved by 0.00474 0.01423 -0.00001
Cl1 -0.00021 0.00030 0.00034
Cl2 0.00036 -0.00026 -0.00052
Cl3 0.00098 -0.00054 0.00049
Cl4 0.00169 0.00267 -0.00587
Cl5 -0.00004 0.00082 -0.00019
Cl6 0.00052 -0.00120 0.00137
Cl7 0.00029 -0.00060 0.00039
Cl8 -0.00064 -0.00012 0.00040
Cl9 -0.00042 0.00080 0.00170
Cl10 0.00046 0.00105 0.00042
Cl11 0.00121 0.00050 -0.00014
Cl12 -0.00035 0.00009 0.00145
Cl13 -0.00111 0.00088 0.00085
Cl14 0.00025 -0.00021 -0.00078
Cl15 0.00148 -0.00215 0.00168
Cl16 0.00029 -0.00023 -0.00032
Cl17 -0.00048 0.00177 -0.00031
Cl18 0.00035 -0.00115 0.00080
Cl19 -0.00011 -0.00072 -0.00016
Cl20 -0.00079 0.00056 -0.00003
Cl21 -0.00019 0.00037 0.00064
Cl22 -0.00120 0.00008 -0.00183
Cl23 0.00092 -0.00021 0.00018
Cl24 0.00081 -0.00235 0.00198
Cl25 -0.00447 0.00426 -0.00094
Cl26 0.00061 0.00009 -0.00093
Cl27 0.00437 -0.00086 0.00034
Cl28 0.00102 0.00054 -0.00150
Cl29 0.00045 0.00117 -0.00110
Cl30 -0.02438 -0.10347 0.01215
Cl31 -0.00037 0.00002 -0.00025
Cl32 -0.00090 0.00000 0.00033
Cl33 -0.00530 0.00868 -0.00144
Cl34 0.00238 0.00416 0.00068
Cl35 0.00271 0.00531 -0.00822
Cl36 -0.00015 0.00071 0.00495
Rb1 -0.00015 -0.00099 -0.00087
Rb2 0.00018 -0.00003 0.00000
Rb3 0.00566 0.00775 0.00399
Rb4 0.00073 0.00149 -0.00080
Tl1 0.00037 0.00039 0.00046
Tl2 -0.00021 -0.00024 0.00038
Tl3 -0.00043 0.00045 -0.00157
Tl4 -0.00031 -0.00061 0.00115
V1 -0.00022 -0.00005 0.00092
V2 -0.00033 -0.00033 -0.00135
V3 -0.00063 -0.00057 0.00039
V4 -0.00030 -0.00007 -0.00118
V5 0.00042 -0.00063 0.00022
V6 -0.00023 0.00093 -0.00027
V7 -0.00002 -0.00017 -0.00058
V8 -0.00451 0.02339 -0.01402
V9 0.00113 -0.00089 0.00104
V10 0.01956 0.04916 0.00410
V11 0.00017 -0.00138 0.00052
V12 -0.00133 -0.00026 -0.00154
K1 -0.00054 0.00241 0.00010
K2 0.00039 -0.00084 0.00112
K3 0.00018 -0.00033 0.00025
K4 0.00059 0.00060 0.00096

Cl30 moved by -0.00474 -0.01423 0.00001
Cl1 -0.00061 0.00060 0.00103
Cl2 0.00076 -0.00050 0.00013
Cl3 0.00108 -0.00056 -0.00005
Cl4 0.00013 -0.00177 0.00392
Cl5 0.00020 0.00146 -0.00022
Cl6 -0.00001 -0.00064 0.00037
Cl7 0.00031 -0.00162 0.00156
Cl8 -0.00063 -0.00037 0.00125
Cl9 -0.00068 0.00019 0.00059
Cl10 0.00027 0.00070 0.00035
Cl11 0.00067 0.00009 -0.00094
Cl12 -0.00030 0.00026 0.00083
Cl13 -0.00106 -0.00027 -0.00031
Cl14 0.00049 -0.00146 -0.00085
Cl15 0.00014 0.00141 -0.00248
Cl16 0.00025 -0.00046 -0.00053
Cl17 -0.00018 0.00043 -0.00123
Cl18 0.00027 -0.00075 0.00024
Cl19 -0.00038 -0.00214 0.00072
Cl20 -0.00090 -0.00127 0.00000
Cl21 -0.00063 0.00083 0.00071
Cl22 0.00145 0.00191 0.00107
Cl23 0.00080 -0.00010 -0.00011
Cl24 -0.00169 0.00203 -0.00111
Cl25 0.00226 -0.00290 0.00074
Cl26 0.00060 -0.00133 -0.00038
Cl27 -0.00338 -0.00037 -0.00174
Cl28 0.00016 -0.00035 -0.00180
Cl29 -0.00075 0.00115 -0.00039
Cl30 0.02572 0.10544 -0.01170
Cl31 -0.00001 -0.00241 -0.00006
Cl32 -0.00099 -0.00049 0.00131
Cl33 0.00448 -0.00792 0.00167
Cl34 -0.00242 -0.00259 -0.00205
Cl35 -0.00115 -0.00507 0.00599
Cl36 -0.00169 -0.00136 -0.00301
Rb1 -0.00061 0.00074 -0.00003
Rb2 0.00013 -0.00005 0.00047
Rb3 -0.00477 -0.00756 -0.00249
Rb4 -0.00137 -0.00145 0.00038
Tl1 0.00026 0.00093 -0.00068
Tl2 -0.00056 -0.00050 -0.00153
Tl3 -0.00055 0.00033 -0.00009
Tl4 -0.00038 0.00029 -0.00053
V1 -0.00019 -0.00056 -0.00200
V2 0.00008 -0.00014 -0.00018
V3 0.00079 0.00056 -0.00103
V4 -0.00012 -0.00031 -0.00069
V5 0.00048 0.00138 0.00077
V6 -0.00011 -0.00074 0.00024
V7 -0.00018 0.00059 -0.00077
V8 0.00461 -0.02411 0.01617
V9 -0.00023 0.00087 0.00046
V10 -0.02127 -0.05261 -0.00343
V11 0.00001 0.00156 0.00135
V12 0.00140 0.00027 0.00164
K1 0.00008 -0.00175 -0.00124
K2 0.00018 0.00200 0.00003
K3 0.00029 0.00165 -0.00018
K4 -0.00036 -0.00132 -0.00013

Cl30 moved by 0.00334 0.00540 0.01359
Cl1 -0.00052 0.00027 0.00095
Cl2 0.00070 -0.00056 0.00012
Cl3 0.00093 -0.00018 0.00086
Cl4 -0.00015 -0.00221 0.00188
Cl5 0.00021 0.00114 0.00027
Cl6 0.00045 -0.00084 0.00152
Cl7 0.00024 -0.00137 0.00139
Cl8 -0.00069 -0.00038 0.00111
Cl9 -0.00035 0.00087 0.00177
Cl10 0.00045 0.00101 0.00078
Cl11 0.00126 0.00063 -0.00046
Cl12 -0.00042 0.00030 0.00173
Cl13 -0.00108 0.00064 0.00064
Cl14 0.00032 -0.00071 -0.00100
Cl15 0.00294 -0.00052 0.00646
Cl16 0.00027 -0.00032 -0.00020
Cl17 -0.00047 0.00177 -0.00076
Cl18 0.00055 -0.00066 0.00101
Cl19 -0.00032 -0.00142 0.00021
Cl20 -0.00080 0.00002 -0.00033
Cl21 -0.00008 0.00049 0.00106
Cl22 0.00160 -0.00151 0.00112
Cl23 0.00105 -0.00013 0.00078
Cl24 0.00321 -0.00108 0.00124
Cl25 -0.00118 0.00009 -0.00096
Cl26 0.00058 -0.00040 -0.00093
Cl27 0.00418 0.00031 -0.00072
Cl28 0.00092 0.00037 -0.00195
Cl29 -0.00007 0.00088 -0.00112
Cl30 -0.03294 -0.02326 -0.05068
Cl31 -0.00024 -0.00088 -0.00038
Cl32 -0.00101 -0.00027 0.00092
Cl33 -0.00332 0.00380 -0.00341
Cl34 0.00151 0.00356 -0.00148
Cl35 -0.00147 -0.00349 -0.00204
Cl36 0.00161 0.00447 0.00577
Rb1 -0.00011 -0.00083 -0.00083
Rb2 0.00019 -0.00017 -0.00015
Rb3 0.00468 0.00605 0.00389
Rb4 -0.00101 0.00054 0.00137
Tl1 0.00014 0.00104 -0.00078
Tl2 0.00001 0.00017 -0.00145
Tl3 -0.00051 -0.00036 -0.00228
Tl4 -0.00073 0.00002 0.00161
V1 -0.00029 -0.00024 -0.00133
V2 -0.00033 -0.00060 -0.00156
V3 0.00061 0.00024 -0.00029
V4 -0.00042 -0.00045 -0.00179
V5 0.00040 -0.00009 0.00047
V6 -0.00161 0.00022 -0.00110
V7 -0.00018 0.00018 -0.00113
V8 0.01173 -0.01081 0.02666
V9 0.00043 -0.00012 0.00110
V10 0.01056 0.02340 0.01080
V11 0.00022 -0.00038 0.00170
V12 -0.00161 -0.00075 -0.00074
K1 0.00029 0.00099 -0.00006
K2 0.00034 0.00035 0.00117
K3 0.00013 0.00053 0.00008
K4 -0.00067 0.00056 -0.00052

Cl30 moved by -0.00334 -0.00540 -0.01359
Cl1 -0.00030 0.00064 0.00042
Cl2 0.00041 -0.00021 -0.00051
Cl3 0.00114 -0.00092 -0.00041
Cl4 0.00199 0.00312 -0.00374
Cl5 -0.00005 0.00115 -0.00068
Cl6 0.00006 -0.00101 0.00021
Cl7 0.00036 -0.00086 0.00056
Cl8 -0.00059 -0.00011 0.00054
Cl9 -0.00076 0.00011 0.00051
Cl10 0.00028 0.00075 -0.00001
Cl11 0.00061 -0.00005 -0.00062
Cl12 -0.00023 0.00006 0.00055
Cl13 -0.00109 -0.00003 -0.00010
Cl14 0.00043 -0.00097 -0.00063
Cl15 -0.00125 -0.00022 -0.00704
Cl16 0.00027 -0.00035 -0.00065
Cl17 -0.00019 0.00043 -0.00079
Cl18 0.00007 -0.00123 0.00004
Cl19 -0.00017 -0.00144 0.00034
Cl20 -0.00088 -0.00073 0.00030
Cl21 -0.00073 0.00070 0.00029
Cl22 -0.00135 0.00345 -0.00188
Cl23 0.00067 -0.00018 -0.00071
Cl24 -0.00404 0.00075 -0.00036
Cl25 -0.00093 0.00118 0.00079
Cl26 0.00063 -0.00084 -0.00037
Cl27 -0.00322 -0.00158 -0.00066
Cl28 0.00025 -0.00019 -0.00134
Cl29 -0.00024 0.00143 -0.00035
Cl30 0.03275 0.02319 0.05034
Cl31 -0.00014 -0.00151 0.00007
Cl32 -0.00089 -0.00022 0.00073
Cl33 0.00238 -0.00284 0.00364
Cl34 -0.00153 -0.00195 0.00015
Cl35 0.00308 0.00385 -0.00036
Cl36 -0.00354 -0.00532 -0.00396
Rb1 -0.00065 0.00059 -0.00008
Rb2 0.00012 0.00009 0.00062
Rb3 -0.00395 -0.00607 -0.00258
Rb4 0.00031 -0.00051 -0.00177
Tl1 0.00049 0.00029 0.00054
Tl2 -0.00078 -0.00090 0.00029
Tl3 -0.00047 0.00113 0.00062
Tl4 0.00003 -0.00033 -0.00099
V1 -0.00012 -0.00038 0.00024
V2 0.00008 0.00013 0.00004
V3 -0.00044 -0.00024 -0.00037
V4 0.00000 0.00007 -0.00009
V5 0.00050 0.00085 0.00052
V6 0.00125 -0.00003 0.00107
V7 -0.00002 0.00023 -0.00021
V8 -0.01146 0.00944 -0.02420
V9 0.00046 0.00010 0.00040
V10 -0.01085 -0.02391 -0.00951
V11 -0.00004 0.00056 0.00018
V12 0.00170 0.00078 0.00082
K1 -0.00071 -0.00038 -0.00113
K2 0.00023 0.00082 -0.00002
K3 0.00033 0.00080 -0.00002
K4 0.00091 -0.00130 0.00135

Cl31 moved by 0.01500 -0.00001 -0.00003
Cl1 -0.00034 0.00067 0.00103
Cl2 0.00054 -0.00034 -0.00007
Cl3 0.00081 -0.00062 0.00030
Cl4 0.00142 0.00058 -0.00083
Cl5 0.00017 0.00119 -0.00008
Cl6 0.00038 -0.00076 0.00080
Cl7 0.00062 -0.00119 0.00128
Cl8 -0.00064 -0.00019 0.00088
Cl9 -0.00012 0.00042 0.00115
Cl10 0.00008 0.00094 0.00021
Cl11 0.00294 0.00341 -0.00239
Cl12 -0.00040 0.00007 0.00125
Cl13 -0.00061 0.00024 0.00049
Cl14 -0.00012 -0.00003 0.00082
Cl15 0.00092 -0.00046 -0.00039
Cl16 0.00034 -0.00025 -0.00003
Cl17 -0.00047 -0.00027 0.00139
Cl18 0.00030 -0.00088 0.00039
Cl19 0.00003 -0.00120 0.00055
Cl20 0.00466 -0.00147 0.00378
Cl21 -0.00045 0.00061 0.00073
Cl22 0.00011 0.00108 -0.00028
Cl23 0.00083 -0.00017 0.00040
Cl24 -0.00048 0.00001 0.00037
Cl25 -0.00192 -0.00636 -0.00030
Cl26 0.00597 0.00261 0.00101
Cl27 0.00058 -0.00059 -0.00078
Cl28 -0.00023 0.00452 -0.00612
Cl29 -0.00023 0.00356 -0.00014
Cl30 0.00017 -0.00110 0.00023
Cl31 -0.04574 -0.00597 -0.02499
Cl32 -0.00137 0.00050 0.00263
Cl33 -0.00104 -0.00082 -0.00037
Cl34 0.00062 0.00038 -0.00057
Cl35 0.00084 0.00005 -0.00123
Cl36 -0.00076 -0.00051 0.00095
Rb1 0.00361 -0.00245 0.00510
Rb2 0.00041 0.00002 0.00003
Rb3 -0.00061 -0.00003 0.00106
Rb4 0.00006 0.00018 -0.00026
Tl1 0.00037 0.00052 -0.00069
Tl2 -0.00047 -0.00029 -0.00066
Tl3 -0.00067 0.00054 -0.00101
Tl4 -0.00069 -0.00147 0.00002
V1 -0.00042 -0.00040 -0.00069
V2 -0.00014 -0.00021 -0.00033
V3 -0.00043 -0.00079 -0.00164
V4 0.00011 -0.00023 -0.00100
V5 -0.00005 -0.00002 -0.00102
V6 -0.00023 0.00004 -0.00016
V7 -0.00034 0.00014 -0.00089
V8 -0.00018 -0.00013 0.00104
V9 0.01675 0.01557 0.00284
V10 0.00010 0.00076 0.00076
V11 0.01550 -0.01081 0.01388
V12 -0.00080 0.00014 -0.00015
K1 -0.00025 0.00005 -0.00061
K2 0.00056 0.00085 0.00132
K3 0.00022 0.00064 0.00048
K4 0.00036 -0.00039 0.00057

Cl31 moved by -0.01500 0.00001 0.00003
Cl1 -0.00048 0.00024 0.00035
Cl2 0.00057 -0.00042 -0.00032
Cl3 0.00125 -0.00049 0.00014
Cl4 0.00040 0.00028 -0.00101
Cl5 -0.00001 0.00109 -0.00033
Cl6 0.00014 -0.00108 0.00093
Cl7 -0.00002 -0.00104 0.00068
Cl8 -0.00064 -0.00031 0.00078
Cl9 -0.00098 0.00057 0.00113
Cl10 0.00064 0.00081 0.00056
Cl11 -0.00105 -0.00277 0.00126
Cl12 -0.00026 0.00028 0.00104
Cl13 -0.00155 0.00036 0.00004
Cl14 0.00085 -0.00166 -0.00247
Cl15 0.00071 -0.00025 -0.00038
Cl16 0.00020 -0.00044 -0.00082
Cl17 -0.00021 0.00246 -0.00293
Cl18 0.00032 -0.00102 0.00065
Cl19 -0.00051 -0.00167 0.00001
Cl20 -0.00620 0.00071 -0.00370
Cl21 -0.00036 0.00058 0.00062
Cl22 0.00014 0.00088 -0.00046
Cl23 0.00089 -0.00014 -0.00033
Cl24 -0.00037 -0.00031 0.00052
Cl25 -0.00024 0.00765 0.00013
Cl26 -0.00489 -0.00395 -0.00236
Cl27 0.00040 -0.00066 -0.00061
Cl28 0.00143 -0.00434 0.00282
Cl29 -0.00005 -0.00125 -0.00133
Cl30 -0.00010 -0.00062 0.00022
Cl31 0.04532 0.00453 0.02451
Cl32 -0.00050 -0.00098 -0.00096
Cl33 0.00014 0.00168 0.00057
Cl34 -0.00064 0.00125 -0.00078
Cl35 0.00075 0.00026 -0.00112
Cl36 -0.00110 -0.00017 0.00100
Rb1 -0.00443 0.00231 -0.00620
Rb2 -0.00011 -0.00011 0.00045
Rb3 0.00112 -0.00031 0.00018
Rb4 -0.00071 -0.00018 -0.00016
Tl1 0.00024 0.00081 0.00046
Tl2 -0.00030 -0.00044 -0.00050
Tl3 -0.00032 0.00023 -0.00065
Tl4 -0.00001 0.00116 0.00059
V1 0.00001 -0.00022 -0.00040
V2 -0.00011 -0.00026 -0.00120
V3 0.00058 0.00080 0.00099
V4 -0.00053 -0.00015 -0.00088
V5 0.00096 0.00078 0.00201
V6 -0.00012 0.00014 0.00012
V7 0.00014 0.00028 -0.00045
V8 -0.00003 -0.00045 0.00067
V9 -0.01599 -0.01616 -0.00144
V10 0.00010 -0.00023 0.00053
V11 -0.01521 0.01067 -0.01154
V12 0.00087 -0.00012 0.00024
K1 -0.00023 0.00059 -0.00052
K2 -0.00004 0.00035 -0.00012
K3 0.00038 0.00066 -0.00050
K4 -0.00013 -0.00035 0.00026

Cl31 moved by 0.00474 0.01423 -0.00001
Cl1 -0.00029 0.00076 0.00120
Cl2 0.00051 -0.00043 0.00007
Cl3 0.00095 -0.00040 -0.00017
Cl4 0.00113 0.00061 -0.00049
Cl5 0.00016 0.00137 -0.00014
Cl6 0.00047 -0.00026 0.00046
Cl7 0.00064 -0.00146 0.00150
Cl8 -0.00064 -0.00031 0.00111
Cl9 -0.00052 0.00042 0.00078
Cl10 0.00032 0.00068 -0.00014
Cl11 0.00524 0.00498 -0.00359
Cl12 -0.00030 0.00022 0.00076
Cl13 -0.00087 0.00003 0.00013
Cl14 0.00113 -0.00256 0.00120
Cl15 0.00081 -0.00007 -0.00026
Cl16 0.00028 -0.00037 -0.00039
Cl17 -0.00166 0.00006 -0.00209
Cl18 0.00037 -0.00054 0.00007
Cl19 -0.00013 -0.00174 0.00076
Cl20 0.00049 -0.00233 0.00156
Cl21 -0.00043 0.00061 0.00064
Cl22 0.00026 0.00097 0.00006
Cl23 0.00085 -0.00022 -0.00029
Cl24 -0.00020 0.00048 0.00041
Cl25 -0.00545 0.00865 -0.00127
Cl26 0.00447 -0.00088 0.00054
Cl27 0.00041 0.00014 -0.00061
Cl28 0.00289 0.00545 -0.00845
Cl29 0.00212 0.00442 0.00069
Cl30 -0.00021 0.00038 0.00011
Cl31 -0.01885 -0.09818 0.01644
Cl32 -0.00021 0.00074 0.00485
Cl33 -0.00215 0.00756 0.00232
Cl34 -0.00019 0.00083 -0.00064
Cl35 0.00062 0.00041 -0.00086
Cl36 -0.00088 0.00008 0.00085
Rb1 -0.00128 0.00094 -0.00177
Rb2 0.00022 -0.00002 0.00056
Rb3 -0.00028 -0.00045 0.00114
Rb4 -0.00017 -0.00105 0.00029
Tl1 0.00026 0.00089 -0.00106
Tl2 -0.00048 -0.00014 -0.00076
Tl3 -0.00059 0.00012 -0.00044
Tl4 -0.00171 -0.00130 -0.00119
V1 -0.00040 -0.00037 -0.00111
V2 -0.00020 -0.00030 0.00068
V3 -0.00116 -0.00016 -0.00190
V4 -0.00001 -0.00033 -0.00038
V5 0.00045 0.00117 0.00037
V6 -0.00030 -0.00025 0.00004
V7 -0.00016 0.00034 -0.00084
V8 -0.00017 -0.00139 -0.00028
V9 0.01982 0.04931 0.00369
V10 0.00111 -0.00066 0.00065
V11 -0.00512 0.02217 -0.01423
V12 -0.00108 -0.00055 0.00016
K1 -0.00043 -0.00097 -0.00044
K2 0.00120 0.00159 -0.00052
K3 -0.00087 0.00252 0.00038
K4 0.00036 -0.00135 -0.00015

Cl31 moved by -0.00474 -0.01423 0.00001
Cl1 -0.00053 0.00014 0.00017
Cl2 0.00061 -0.00034 -0.00046
Cl3 0.00111 -0.00071 0.00061
Cl4 0.00068 0.00026 -0.00135
Cl5 0.00000 0.00092 -0.00027
Cl6 0.00005 -0.00158 0.00126
Cl7 -0.00004 -0.00077 0.00045
Cl8 -0.00063 -0.00018 0.00054
Cl9 -0.00059 0.00056 0.00150
Cl10 0.00041 0.00107 0.00091
Cl11 -0.00322 -0.00425 0.00240
Cl12 -0.00036 0.00013 0.00152
Cl13 -0.00130 0.00058 0.00040
Cl14 -0.00040 0.00085 -0.00285
Cl15 0.00082 -0.00064 -0.00050
Cl16 0.00026 -0.00031 -0.00047
Cl17 0.00101 0.00216 0.00053
Cl18 0.00025 -0.00135 0.00097
Cl19 -0.00035 -0.00113 -0.00019
Cl20 -0.00219 0.00160 -0.00161
Cl21 -0.00038 0.00058 0.00071
Cl22 -0.00001 0.00099 -0.00080
Cl23 0.00087 -0.00009 0.00037
Cl24 -0.00065 -0.00078 0.00048
Cl25 0.00341 -0.00749 0.00111
Cl26 -0.00326 -0.00033 -0.00184
Cl27 0.00057 -0.00140 -0.00079
Cl28 -0.00177 -0.00534 0.00528
Cl29 -0.00247 -0.00216 -0.00219
Cl30 0.00028 -0.00209 0.00035
Cl31 0.01999 0.09976 -0.01661
Cl32 -0.00167 -0.00121 -0.00321
Cl33 0.00117 -0.00645 -0.00204
Cl34 0.00019 0.00080 -0.00071
Cl35 0.00096 -0.00010 -0.00148
Cl36 -0.00097 -0.00075 0.00110
Rb1 0.00052 -0.00119 0.00088
Rb2 0.00008 -0.00007 -0.00008
Rb3 0.00080 0.00010 0.00010
Rb4 -0.00048 0.00105 -0.00072
Tl1 0.00036 0.00044 0.00082
Tl2 -0.00029 -0.00059 -0.00039
Tl3 -0.00039 0.00064 -0.00121
Tl4 0.00099 0.00099 0.00179
V1 -0.00001 -0.00025 0.00001
V2 -0.00005 -0.00016 -0.00218
V3 0.00133 0.00013 0.00125
V4 -0.00041 -0.00005 -0.00149
V5 0.00046 -0.00040 0.00063
V6 -0.00005 0.00043 -0.00008
V7 -0.00004 0.00008 -0.00050
V8 -0.00005 0.00081 0.00196
V9 -0.02078 -0.05334 -0.00275
V10 -0.00089 0.00121 0.00064
V11 0.00558 -0.02208 0.01648
V12 0.00113 0.00058 -0.00007
K1 -0.00005 0.00160 -0.00068
K2 -0.00063 -0.00040 0.00167
K3 0.00134 -0.00118 -0.00032
K4 -0.00013 0.00060 0.00099

Cl31 moved by 0.00334 0.00540 0.01359
Cl1 -0.00019 0.00088 0.00127
Cl2 0.00045 -0.00013 0.00036
Cl3 0.00092 -0.00077 0.00048
Cl4 0.00127 0.00073 -0.00072
Cl5 0.00022 0.00125 0.00015
Cl6 0.00022 -0.00090 0.00090
Cl7 0.00062 -0.00111 0.00160
Cl8 -0.00074 -0.00006 0.00153
Cl9 -0.00023 0.00013 0.00124
Cl10 0.00018 0.00038 0.00119
Cl11 0.00094 0.00028 -0.00165
Cl12 -0.00047 -0.00006 0.00154
Cl13 -0.00078 0.00020 0.00075
Cl14 0.00278 -0.00080 0.00562
Cl15 0.00093 -0.00047 -0.00019
Cl16 0.00047 -0.00025 0.00033
Cl17 0.00112 -0.00132 0.00071
Cl18 0.00034 -0.00122 0.00085
Cl19 -0.00005 -0.00109 0.00082
Cl20 0.00291 -0.00079 0.00070
Cl21 -0.00038 0.00062 0.00098
Cl22 0.00024 0.00114 0.00001
Cl23 0.00089 -0.00023 0.00071
Cl24 -0.00041 0.00008 0.00039
Cl25 -0.00353 0.00315 -0.00355
Cl26 0.00405 0.00031 -0.00064
Cl27 0.00044 -0.00042 -0.00105
Cl28 -0.00227 -0.00471 -0.00188
Cl29 0.00123 0.00378 -0.00141
Cl30 -0.00011 -0.00048 0.00000
Cl31 -0.03464 -0.01520 -0.05381
Cl32 0.00129 0.00419 0.00543
Cl33 -0.00155 0.00437 0.00035
Cl34 0.00012 0.00081 -0.00125
Cl35 0.00075 0.00033 -0.00113
Cl36 -0.00086 -0.00050 0.00069
Rb1 0.00465 -0.00301 0.00678
Rb2 0.00042 0.00023 -0.00061
Rb3 -0.00004 0.00017 0.00145
Rb4 -0.00023 0.00035 0.00009
Tl1 0.00026 0.00034 -0.00178
Tl2 -0.00029 -0.00040 -0.00126
Tl3 -0.00057 0.00073 -0.00139
Tl4 -0.00123 -0.00176 0.00053
V1 -0.00043 -0.00062 -0.00133
V2 0.00003 0.00037 -0.00081
V3 -0.00142 -0.00073 -0.00106
V4 -0.00028 0.00018 -0.00173
V5 -0.00112 0.00025 -0.00067
V6 -0.00034 0.00010 -0.00045
V7 -0.00030 -0.00007 -0.00156
V8 -0.00011 -0.00062 0.00058
V9 0.01160 0.02304 0.01212
V10 0.00066 0.00014 0.00114
V11 0.01143 -0.01150 0.02619
V12 -0.00006 0.00011 0.00038
K1 -0.00040 -0.00007 -0.00040
K2 0.00109 0.00031 0.00101
K3 0.00027 0.00120 0.00119
K4 0.00043 -0.00097 0.00028

Cl31 moved by -0.00334 -0.00540 -0.01359
Cl1 -0.00064 0.00003 0.00011
Cl2 0.00067 -0.00064 -0.00074
Cl3 0.00115 -0.00033 -0.00003
Cl4 0.00054 0.00014 -0.00111
Cl5 -0.00006 0.00103 -0.00056
Cl6 0.00030 -0.00094 0.00083
Cl7 -0.00002 -0.00112 0.00036
Cl8 -0.00054 -0.00043 0.00013
Cl9 -0.00087 0.00085 0.00104
Cl10 0.00055 0.00138 -0.00043
Cl11 0.00092 0.00027 0.00057
Cl12 -0.00018 0.00041 0.00075
Cl13 -0.00139 0.00040 -0.00023
Cl14 -0.00197 -0.00091 -0.00705
Cl15 0.00070 -0.00024 -0.00058
Cl16 0.00008 -0.00043 -0.00118
Cl17 -0.00176 0.00349 -0.00226
Cl18 0.00029 -0.00067 0.00019
Cl19 -0.00044 -0.00178 -0.00026
Cl20 -0.00457 0.00005 -0.00074
Cl21 -0.00043 0.00057 0.00037
Cl22 0.00000 0.00082 -0.00076
Cl23 0.00082 -0.00008 -0.00064
Cl24 -0.00044 -0.00038 0.00049
Cl25 0.00137 -0.00177 0.00338
Cl26 -0.00286 -0.00156 -0.00065
Cl27 0.00054 -0.00083 -0.00035
Cl28 0.00345 0.00494 -0.00148
Cl29 -0.00154 -0.00148 -0.00004
Cl30 0.00018 -0.00123 0.00046
Cl31 0.03450 0.01451 0.05290
Cl32 -0.00324 -0.00483 -0.00389
Cl33 0.00061 -0.00343 -0.00015
Cl34 -0.00012 0.00082 -0.00010
Cl35 0.00084 -0.00002 -0.00122
Cl36 -0.00100 -0.00018 0.00126
Rb1 -0.00564 0.00297 -0.00796
Rb2 -0.00011 -0.00031 0.00108
Rb3 0.00056 -0.00051 -0.00021
Rb4 -0.00042 -0.00035 -0.00051
Tl1 0.00036 0.00098 0.00155
Tl2 -0.00048 -0.00033 0.00010
Tl3 -0.00041 0.00004 -0.00027
Tl4 0.00053 0.00145 0.00009
V1 0.00002 0.00000 0.00023
V2 -0.00029 -0.00084 -0.00072
V3 0.00160 0.00072 0.00039
V4 -0.00013 -0.00056 -0.00014
V5 0.00201 0.00052 0.00167
V6 -0.00002 0.00008 0.00041
V7 0.00009 0.00049 0.00021
V8 -0.00010 0.00004 0.00113
V9 -0.01118 -0.02409 -0.01062
V10 -0.00045 0.00040 0.00015
V11 -0.01073 0.01088 -0.02352
V12 0.00013 -0.00009 -0.00029
K1 -0.00008 0.00071 -0.00073
K2 -0.00056 0.00088 0.00019
K3 0.00022 0.00013 -0.00115
K4 -0.00020 0.00022 0.00054

Cl32 moved by 0.01500 -0.00001 -0.00003
Cl1 0.00065 0.00303 0.00303
Cl2 0.00605 -0.00249 -0.00527
Cl3 0.00091 -0.00028 0.00029
Cl4 0.00495 0.00236 -0.00079
Cl5 0.00054 0.00128 -0.00001
Cl6 0.00019 -0.00083 0.00089
Cl7 0.00518 -0.00180 0.00409
Cl8 -0.00013 -0.00032 0.00103
Cl9 -0.00027 0.00035 0.00119
Cl10 0.00228 0.00454 -0.00160
Cl11 0.00105 0.00044 -0.00043
Cl12 -0.00018 0.00038 0.00093
Cl13 -0.00110 0.00021 0.00020
Cl14 0.00042 -0.00075 -0.00065
Cl15 0.00084 -0.00036 -0.00043
Cl16 0.00008 -0.00037 -0.00038
Cl17 -0.00023 0.00114 -0.00055
Cl18 0.00022 -0.00093 0.00046
Cl19 -0.00031 -0.00141 0.00019
Cl20 -0.00032 -0.00030 -0.00019
Cl21 -0.00041 0.00049 0.00060
Cl22 0.00009 0.00106 -0.00047
Cl23 0.00062 -0.00024 0.00009
Cl24 -0.00040 -0.00003 0.00025
Cl25 0.00010 -0.00004 0.00466
Cl26 0.00592 -0.00270 -0.00798
Cl27 0.00040 -0.00064 -0.00065
Cl28 -0.00106 0.00001 -0.00138
Cl29 -0.00087 0.00381 -0.00426
Cl30 0.00017 -0.00086 0.00013
Cl31 -0.00064 -0.00029 0.00207
Cl32 -0.07483 -0.01841 0.02224
Cl33 -0.00051 0.00057 0.00011
Cl34 0.00003 0.00060 -0.00067
Cl35 0.00080 0.00016 -0.00113
Cl36 -0.00082 -0.00044 0.00102
Rb1 0.00099 -0.00121 -0.00072
Rb2 0.00017 -0.00028 -0.00006
Rb3 -0.00011 -0.00033 0.00122
Rb4 -0.00016 0.00021 -0.00028
Tl1 0.00168 0.00092 0.00175
Tl2 -0.00119 -0.00017 -0.00082
Tl3 -0.00056 0.00039 -0.00088
Tl4 -0.00043 -0.00026 0.00030
V1 -0.00253 -0.00077 -0.00226
V2 -0.00053 -0.00102 -0.00111
V3 0.04413 0.01357 -0.00880
V4 0.00040 -0.00054 -0.00041
V5 0.00036 0.00033 0.00056
V6 -0.00012 0.00011 0.00006
V7 -0.00010 0.00102 -0.00020
V8 -0.00013 -0.00037 0.00087
V9 0.01070 0.00071 -0.00677
V10 0.00021 0.00034 0.00064
V11 0.00001 -0.00037 0.00013
V12 -0.00015 0.00009 -0.00001
K1 -0.00032 -0.00036 -0.00045
K2 0.00050 0.00063 0.00064
K3 -0.00251 0.00025 -0.00041
K4 0.00045 0.00010 0.00043

Cl32 moved by -0.01500 0.00001 0.00003
Cl1 -0.00145 -0.00213 -0.00166
Cl2 -0.00482 0.00166 0.00473
Cl3 0.00115 -0.00082 0.00016
Cl4 -0.00319 -0.00153 -0.00105
Cl5 -0.00038 0.00100 -0.00040
Cl6 0.00032 -0.00101 0.00084
Cl7 -0.00467 -0.00042 -0.00217
Cl8 -0.00115 -0.00018 0.00062
Cl9 -0.00083 0.00063 0.00110
Cl10 -0.00154 -0.00271 0.00233
Cl11 0.00082 0.00014 -0.00065
Cl12 -0.00047 -0.00002 0.00135
Cl13 -0.00107 0.00039 0.00033
Cl14 0.00033 -0.00094 -0.00098
Cl15 0.00079 -0.00036 -0.00034
Cl16 0.00046 -0.00031 -0.00048
Cl17 -0.00043 0.00106 -0.00100
Cl18 0.00040 -0.00097 0.00058
Cl19 -0.00018 -0.00146 0.00037
Cl20 -0.00137 -0.00041 0.00016
Cl21 -0.00040 0.00071 0.00075
Cl22 0.00016 0.00091 -0.00028
Cl23 0.00110 -0.00007 0.00000
Cl24 -0.00045 -0.00027 0.00063
Cl25 -0.00223 0.00133 -0.00476
Cl26 -0.00480 0.00149 0.00682
Cl27 0.00058 -0.00061 -0.00074
Cl28 0.00223 0.00018 -0.00193
Cl29 0.00063 -0.00146 0.00276
Cl30 -0.00010 -0.00086 0.00033
Cl31 0.00023 -0.00211 -0.00239
Cl32 0.07625 0.01940 -0.02096
Cl33 -0.00040 0.00032 0.00010
Cl34 -0.00003 0.00103 -0.00068
Cl35 0.00078 0.00015 -0.00122
Cl36 -0.00104 -0.00024 0.00093
Rb1 -0.00174 0.00099 -0.00019
Rb2 0.00014 0.00019 0.00054
Rb3 0.00062 -0.00001 0.00002
Rb4 -0.00049 -0.00020 -0.00014
Tl1 -0.00102 0.00041 -0.00196
Tl2 0.00041 -0.00056 -0.00033
Tl3 -0.00042 0.00039 -0.00078
Tl4 -0.00027 -0.00004 0.00032
V1 0.00211 0.00016 0.00118
V2 0.00027 0.00054 -0.00043
V3 -0.04743 -0.01505 0.00880
V4 -0.00081 0.00015 -0.00147
V5 0.00054 0.00044 0.00044
V6 -0.00023 0.00007 -0.00010
V7 -0.00009 -0.00058 -0.00113
V8 -0.00008 -0.00021 0.00084
V9 -0.00968 -0.00072 0.00803
V10 0.00000 0.00021 0.00065
V11 0.00019 0.00055 0.00175
V12 0.00022 -0.00006 0.00010
K1 -0.00016 0.00100 -0.00068
K2 0.00007 0.00055 0.00051
K3 0.00295 0.00106 0.00046
K4 -0.00019 -0.00088 0.00040

Cl32 moved by 0.00474 0.01423 -0.00001
Cl1 0.00325 0.00337 0.00313
Cl2 0.00087 -0.00160 -0.00041
Cl3 0.00105 -0.00002 0.00018
Cl4 0.00386 0.00019 -0.00083
Cl5 0.00041 0.00141 0.00012
Cl6 0.00034 -0.00015 0.00096
Cl7 0.00062 -0.00277 0.00221
Cl8 -0.00044 -0.00038 0.00121
Cl9 -0.00058 0.00075 0.00114
Cl10 0.00367 0.00544 -0.00228
Cl11 0.00112 0.00062 -0.00039
Cl12 -0.00010 0.00049 0.00084
Cl13 -0.00106 0.00032 0.00034
Cl14 0.00046 -0.00086 -0.00051
Cl15 0.00080 -0.00035 -0.00051
Cl16 0.00021 -0.00043 -0.00018
Cl17 -0.00024 0.00102 -0.00068
Cl18 0.00023 -0.00083 0.00036
Cl19 -0.00019 -0.00148 0.00040
Cl20 -0.00069 -0.00039 0.00020
Cl21 -0.00045 0.00040 0.00050
Cl22 0.00017 0.00095 -0.00039
Cl23 0.00068 -0.00015 -0.00059
Cl24 -0.00033 0.00011 -0.00005
Cl25 -0.00113 -0.00041 -0.00030
Cl26 -0.00151 -0.00279 -0.00023
Cl27 0.00034 -0.00020 -0.00075
Cl28 -0.00003 -0.00140 -0.00135
Cl29 0.00421 0.00625 -0.00882
Cl30 0.00014 -0.00064 0.00007
Cl31 0.00039 -0.00016 0.00485
Cl32 -0.04198 -0.03921 0.01310
Cl33 -0.00052 0.00077 0.00020
Cl34 -0.00013 0.00102 -0.00056
Cl35 0.00080 0.00023 -0.00121
Cl36 -0.00105 0.00029 0.00102
Rb1 -0.00014 0.00111 -0.00012
Rb2 0.00015 -0.00045 -0.00016
Rb3 -0.00001 0.00016 0.00111
Rb4 -0.00020 0.00006 0.00007
Tl1 0.00088 0.00176 0.00122
Tl2 -0.00079 0.00006 -0.00044
Tl3 -0.00050 -0.00008 -0.00085
Tl4 -0.00045 -0.00046 0.00017
V1 -0.00168 0.00030 -0.00173
V2 -0.00052 -0.00158 -0.00110
V3 0.02762 0.01865 -0.00629
V4 0.00011 -0.00076 -0.00007
V5 0.00034 0.00041 0.00017
V6 -0.00016 0.00020 0.00058
V7 -0.00016 0.00047 -0.00087
V8 -0.00018 -0.00052 0.00094
V9 0.00430 0.00879 -0.00389
V10 0.00029 -0.00016 0.00062
V11 -0.00031 0.00095 0.00028
V12 0.00001 -0.00064 -0.00002
K1 -0.00056 -0.00076 -0.00052
K2 0.00047 0.00054 0.00026
K3 -0.00137 0.00086 -0.00027
K4 -0.00018 0.00158 0.00012

Cl32 moved by -0.00474 -0.01423 0.00001
Cl1 -0.00417 -0.00252 -0.00179
Cl2 0.00021 0.00084 0.00006
Cl3 0.00102 -0.00108 0.00026
Cl4 -0.00207 0.00069 -0.00100
Cl5 -0.00025 0.00087 -0.00053
Cl6 0.00017 -0.00169 0.00077
Cl7 0.00002 0.00054 -0.00024
Cl8 -0.00084 -0.00011 0.00045
Cl9 -0.00053 0.00024 0.00115
Cl10 -0.00283 -0.00354 0.00295
Cl11 0.00076 -0.00003 -0.00068
Cl12 -0.00055 -0.00013 0.00144
Cl13 -0.00111 0.00028 0.00018
Cl14 0.00030 -0.00083 -0.00112
Cl15 0.00083 -0.00037 -0.00026
Cl16 0.00033 -0.00026 -0.00068
Cl17 -0.00042 0.00119 -0.00088
Cl18 0.00039 -0.00106 0.00068
Cl19 -0.00030 -0.00139 0.00016
Cl20 -0.00099 -0.00033 -0.00023
Cl21 -0.00036 0.00079 0.00085
Cl22 0.00008 0.00102 -0.00036
Cl23 0.00104 -0.00016 0.00066
Cl24 -0.00052 -0.00041 0.00094
Cl25 -0.00104 0.00171 0.00009
Cl26 0.00279 0.00152 -0.00113
Cl27 0.00064 -0.00106 -0.00065
Cl28 0.00119 0.00158 -0.00197
Cl29 -0.00463 -0.00404 0.00753
Cl30 -0.00007 -0.00108 0.00039
Cl31 -0.00076 -0.00222 -0.00507
Cl32 0.04160 0.03898 -0.01164
Cl33 -0.00040 0.00012 0.00002
Cl34 0.00012 0.00061 -0.00079
Cl35 0.00078 0.00008 -0.00113
Cl36 -0.00081 -0.00096 0.00093
Rb1 -0.00066 -0.00117 -0.00076
Rb2 0.00015 0.00036 0.00064
Rb3 0.00053 -0.00051 0.00014
Rb4 -0.00044 -0.00005 -0.00048
Tl1 -0.00024 -0.00040 -0.00142
Tl2 0.00002 -0.00078 -0.00071
Tl3 -0.00048 0.00085 -0.00081
Tl4 -0.00025 0.00016 0.00044
V1 0.00127 -0.00092 0.00063
V2 0.00027 0.00110 -0.00043
V3 -0.02901 -0.01906 0.00590
V4 -0.00052 0.00037 -0.00180
V5 0.00056 0.00036 0.00083
V6 -0.00019 -0.00001 -0.00062
V7 -0.00005 -0.00005 -0.00047
V8 -0.00003 -0.00005 0.00077
V9 -0.00334 -0.00874 0.00512
V10 -0.00008 0.00070 0.00067
V11 0.00049 -0.00074 0.00160
V12 0.00006 0.00067 0.00010
K1 0.00008 0.00139 -0.00061
K2 0.00010 0.00064 0.00089
K3 0.00182 0.00047 0.00031
K4 0.00051 -0.00246 0.00073

Cl32 moved by 0.00334 0.00540 0.01359
Cl1 0.00340 0.00347 0.00128
Cl2 -0.00336 0.00050 0.00192
Cl3 0.00103 -0.00046 0.00001
Cl4 0.00241 0.00046 -0.00312
Cl5 0.00032 0.00164 -0.00016
Cl6 0.00020 -0.00063 0.00055
Cl7 0.00349 -0.00151 0.00129
Cl8 -0.00053 0.00000 0.00142
Cl9 -0.00063 0.00047 0.00076
Cl10 0.00027 0.00083 -0.00064
Cl11 0.00113 0.00056 -0.00084
Cl12 -0.00033 0.00004 0.00110
Cl13 -0.00122 0.00075 0.00100
Cl14 0.00064 -0.00007 0.00045
Cl15 0.00090 -0.00069 -0.00002
Cl16 -0.00003 0.00056 0.00017
Cl17 0.00014 0.00114 0.00015
Cl18 0.00020 -0.00137 0.00091
Cl19 -0.00080 -0.00083 0.00155
Cl20 -0.00050 0.00013 0.00089
Cl21 -0.00070 -0.00031 0.00109
Cl22 0.00138 -0.00053 0.00193
Cl23 0.00081 -0.00083 0.00015
Cl24 -0.00059 -0.00042 0.00097
Cl25 0.00251 -0.00087 0.00351
Cl26 -0.00661 -0.00049 0.00106
Cl27 0.00054 -0.00077 -0.00079
Cl28 0.00046 -0.00019 0.00283
Cl29 -0.00328 -0.00258 -0.00154
Cl30 0.00016 -0.00126 0.00042
Cl31 0.00163 0.00263 0.00496
Cl32 -0.00490 -0.01165 -0.07162
Cl33 -0.00046 0.00083 0.00047
Cl34 -0.00013 0.00120 -0.00072
Cl35 0.00086 0.00010 -0.00064
Cl36 -0.00095 -0.00011 0.00077
Rb1 -0.00024 0.00038 0.00130
Rb2 0.00007 -0.00059 -0.00062
Rb3 0.00059 0.00039 0.00002
Rb4 -0.00035 0.00088 -0.00092
Tl1 0.00121 0.00220 0.00190
Tl2 -0.00060 0.00037 -0.00109
Tl3 -0.00054 0.00022 -0.00097
Tl4 -0.00046 -0.00057 -0.00059
V1 -0.00076 -0.00072 -0.00007
V2 -0.00011 -0.00029 -0.00036
V3 0.00876 0.00590 0.00832
V4 0.00009 0.00037 -0.00081
V5 0.00008 -0.00048 -0.00104
V6 -0.00019 0.00102 -0.00067
V7 -0.00003 -0.00067 -0.00148
V8 -0.00033 0.00023 -0.00041
V9 -0.00311 0.00147 0.04352
V10 0.00011 0.00020 0.00047
V11 -0.00158 -0.00057 -0.00158
V12 0.00005 -0.00018 0.00066
K1 -0.00014 0.00021 0.00011
K2 0.00070 -0.00019 -0.00044
K3 -0.00069 0.00040 0.00124
K4 0.00013 0.00019 0.00202

Cl32 moved by -0.00334 -0.00540 -0.01359
Cl1 -0.00432 -0.00264 0.00010
Cl2 0.00454 -0.00126 -0.00230
Cl3 0.00104 -0.00064 0.00044
Cl4 -0.00058 0.00042 0.00130
Cl5 -0.00016 0.00064 -0.00024
Cl6 0.00031 -0.00121 0.00119
Cl7 -0.00293 -0.00071 0.00070
Cl8 -0.00076 -0.00049 0.00025
Cl9 -0.00047 0.00051 0.00153
Cl10 0.00043 0.00090 0.00143
Cl11 0.00075 0.00003 -0.00025
Cl12 -0.00032 0.00031 0.00119
Cl13 -0.00095 -0.00015 -0.00047
Cl14 0.00011 -0.00162 -0.00209
Cl15 0.00073 -0.00003 -0.00075
Cl16 0.00058 -0.00125 -0.00102
Cl17 -0.00080 0.00105 -0.00171
Cl18 0.00042 -0.00052 0.00014
Cl19 0.00033 -0.00205 -0.00101
Cl20 -0.00118 -0.00085 -0.00093
Cl21 -0.00010 0.00153 0.00025
Cl22 -0.00116 0.00254 -0.00273
Cl23 0.00090 0.00053 -0.00007
Cl24 -0.00025 0.00012 -0.00010
Cl25 -0.00462 0.00214 -0.00367
Cl26 0.00780 -0.00076 -0.00240
Cl27 0.00044 -0.00049 -0.00061
Cl28 0.00069 0.00036 -0.00607
Cl29 0.00302 0.00496 -0.00004
Cl30 -0.00010 -0.00045 0.00003
Cl31 -0.00199 -0.00495 -0.00516
Cl32 0.00348 0.01129 0.07028
Cl33 -0.00046 0.00005 -0.00026
Cl34 0.00012 0.00043 -0.00064
Cl35 0.00073 0.00021 -0.00171
Cl36 -0.00091 -0.00057 0.00118
Rb1 -0.00053 -0.00057 -0.00221
Rb2 0.00023 0.00051 0.00109
Rb3 -0.00008 -0.00072 0.00124
Rb4 -0.00030 -0.00087 0.00051
Tl1 -0.00064 -0.00093 -0.00248
Tl2 -0.00017 -0.00110 -0.00008
Tl3 -0.00044 0.00056 -0.00070
Tl4 -0.00024 0.00026 0.00122
V1 0.00034 0.00010 -0.00105
V2 -0.00015 -0.00017 -0.00117
V3 -0.00857 -0.00588 -0.00900
V4 -0.00051 -0.00075 -0.00108
V5 0.00081 0.00126 0.00205
V6 -0.00016 -0.00086 0.00063
V7 -0.00018 0.00109 0.00012
V8 0.00012 -0.00082 0.00213
V9 0.00359 -0.00168 -0.03870
V10 0.00010 0.00035 0.00083
V11 0.00174 0.00076 0.00347
V12 0.00002 0.00021 -0.00057
K1 -0.00034 0.00041 -0.00124
K2 -0.00012 0.00137 0.00160
K3 0.00115 0.00094 -0.00118
K4 0.00012 -0.00095 -0.00120

Cl33 moved by 0.01500 -0.00001 -0.00003
Cl1 -0.00045 0.00049 0.00073
Cl2 0.00070 -0.00037 -0.00002
Cl3 0.00082 -0.00047 0.00027
Cl4 0.00079 0.00034 -0.00075
Cl5 0.00010 0.00093 0.00010
Cl6 0.00072 -0.00081 0.00114
Cl7 0.00019 -0.00105 0.00096
Cl8 -0.00061 -0.00022 0.00085
Cl9 -0.00002 0.00064 0.00128
Cl10 0.00038 0.00082 0.00027
Cl11 0.00617 -0.00110 -0.00539
Cl12 -0.00029 0.00019 0.00109
Cl13 -0.00093 0.00018 0.00024
Cl14 0.00038 -0.00131 -0.00063
Cl15 -0.00081 -0.00022 -0.00040
Cl16 0.00027 -0.00049 -0.00025
Cl17 -0.00034 0.00082 -0.00080
Cl18 0.00035 -0.00082 0.00069
Cl19 0.00102 -0.00262 0.00228
Cl20 -0.00060 -0.00105 -0.00024
Cl21 0.00005 0.00063 0.00072
Cl22 -0.00030 0.00172 0.00130
Cl23 0.00084 -0.00009 0.00023
Cl24 0.00040 0.00307 0.00302
Cl25 -0.00092 0.00025 -0.00017
Cl26 0.00049 -0.00048 -0.00063
Cl27 0.00477 -0.00153 0.00015
Cl28 0.00048 0.00004 -0.00167
Cl29 -0.00010 0.00108 -0.00076
Cl30 -0.00071 -0.00579 -0.00077
Cl31 -0.00079 -0.00276 -0.00058
Cl32 -0.00100 -0.00029 0.00086
Cl33 -0.07464 0.02773 0.00305
Cl34 0.00676 0.00303 0.00031
Cl35 0.00694 -0.00378 -0.00920
Cl36 0.00041 -0.00088 0.00455
Rb1 0.00022 -0.00056 -0.00072
Rb2 0.00020 0.00002 0.00012
Rb3 0.00055 -0.00001 0.00082
Rb4 -0.00104 0.00053 0.00015
Tl1 0.00030 0.00068 -0.00053
Tl2 -0.00019 -0.00046 0.00014
Tl3 -0.00052 0.00039 -0.00113
Tl4 0.00072 0.00057 0.00137
V1 -0.00021 -0.00026 -0.00071
V2 -0.00019 -0.00055 0.00011
V3 0.00026 -0.00006 -0.00045
V4 -0.00024 -0.00024 -0.00103
V5 0.00033 0.00102 0.00030
V6 0.00001 -0.00012 -0.00078
V7 -0.00052 0.00065 -0.00122
V8 0.01075 -0.00515 -0.00282
V9 0.00071 0.00032 0.00079
V10 0.03852 -0.01431 0.00368
V11 0.00012 0.00074 0.00106
V12 -0.00242 -0.00081 -0.00134
K1 0.00073 0.00005 -0.00030
K2 0.00168 0.00065 0.00050
K3 -0.00002 0.00081 0.00009
K4 -0.00008 0.00011 0.00011

Cl33 moved by -0.01500 0.00001 0.00003
Cl1 -0.00038 0.00041 0.00065
Cl2 0.00042 -0.00039 -0.00036
Cl3 0.00124 -0.00063 0.00018
Cl4 0.00102 0.00052 -0.00109
Cl5 0.00006 0.00135 -0.00050
Cl6 -0.00020 -0.00103 0.00059
Cl7 0.00040 -0.00118 0.00099
Cl8 -0.00066 -0.00028 0.00080
Cl9 -0.00108 0.00034 0.00100
Cl10 0.00035 0.00093 0.00049
Cl11 -0.00418 0.00163 0.00415
Cl12 -0.00036 0.00016 0.00119
Cl13 -0.00124 0.00042 0.00029
Cl14 0.00036 -0.00038 -0.00100
Cl15 0.00244 -0.00052 -0.00039
Cl16 0.00027 -0.00020 -0.00060
Cl17 -0.00031 0.00137 -0.00075
Cl18 0.00027 -0.00108 0.00036
Cl19 -0.00147 -0.00028 -0.00166
Cl20 -0.00109 0.00032 0.00020
Cl21 -0.00087 0.00057 0.00064
Cl22 0.00052 0.00025 -0.00207
Cl23 0.00088 -0.00022 -0.00016
Cl24 -0.00126 -0.00332 -0.00208
Cl25 -0.00121 0.00104 -0.00001
Cl26 0.00071 -0.00076 -0.00067
Cl27 -0.00383 0.00031 -0.00157
Cl28 0.00068 0.00014 -0.00163
Cl29 -0.00021 0.00124 -0.00072
Cl30 0.00085 0.00401 0.00123
Cl31 0.00039 0.00038 0.00027
Cl32 -0.00089 -0.00020 0.00079
Cl33 0.07666 -0.02809 -0.00228
Cl34 -0.00684 -0.00144 -0.00171
Cl35 -0.00544 0.00416 0.00699
Cl36 -0.00222 0.00020 -0.00261
Rb1 -0.00098 0.00030 -0.00019
Rb2 0.00010 -0.00010 0.00036
Rb3 -0.00003 -0.00032 0.00042
Rb4 0.00038 -0.00053 -0.00057
Tl1 0.00033 0.00064 0.00029
Tl2 -0.00059 -0.00028 -0.00129
Tl3 -0.00046 0.00039 -0.00052
Tl4 -0.00114 -0.00089 -0.00066
V1 -0.00020 -0.00036 -0.00039
V2 -0.00006 0.00008 -0.00163
V3 -0.00008 0.00005 -0.00021
V4 -0.00017 -0.00015 -0.00085
V5 0.00058 -0.00024 0.00069
V6 -0.00033 0.00031 0.00074
V7 0.00030 -0.00021 -0.00014
V8 -0.01085 0.00442 0.00441
V9 0.00018 -0.00034 0.00071
V10 -0.04160 0.01632 -0.00292
V11 0.00007 -0.00055 0.00083
V12 0.00248 0.00084 0.00145
K1 -0.00119 0.00061 -0.00085
K2 -0.00114 0.00046 0.00069
K3 0.00049 0.00052 -0.00003
K4 0.00031 -0.00086 0.00072

Cl33 moved by 0.00474 0.01423 -0.00001
Cl1 -0.00037 0.00057 0.00059
Cl2 0.00056 -0.00045 -0.00020
Cl3 0.00104 -0.00064 0.00040
Cl4 0.00097 0.00069 -0.00115
Cl5 0.00009 0.00123 -0.00024
Cl6 0.00032 -0.00114 0.00104
Cl7 0.00034 -0.00108 0.00107
Cl8 -0.00065 -0.00036 0.00049
Cl9 -0.00049 0.00044 0.00150
Cl10 0.00037 0.00085 0.00069
Cl11 0.00061 -0.00068 -0.00037
Cl12 -0.00038 0.00022 0.00140
Cl13 -0.00100 0.00058 0.00006
Cl14 -0.00023 -0.00059 -0.00120
Cl15 0.00047 0.00073 0.00254
Cl16 0.00025 -0.00031 -0.00058
Cl17 -0.00045 0.00160 -0.00092
Cl18 0.00051 -0.00062 0.00087
Cl19 -0.00014 -0.00159 0.00016
Cl20 -0.00087 -0.00029 -0.00022
Cl21 -0.00009 0.00046 0.00093
Cl22 0.00071 -0.00069 0.00063
Cl23 0.00093 -0.00019 0.00059
Cl24 0.00254 0.00291 0.00337
Cl25 -0.00152 0.00158 -0.00013
Cl26 0.00073 -0.00023 -0.00050
Cl27 0.00030 -0.00251 -0.00087
Cl28 0.00071 0.00063 -0.00179
Cl29 0.00016 0.00173 -0.00082
Cl30 -0.00604 0.00791 0.00076
Cl31 -0.00152 0.00560 0.00112
Cl32 -0.00084 0.00002 0.00109
Cl33 0.00216 -0.05380 -0.02521
Cl34 0.00519 0.00018 0.00068
Cl35 0.00075 -0.00281 -0.00251
Cl36 -0.00141 -0.00120 0.00094
Rb1 -0.00066 -0.00059 -0.00206
Rb2 0.00012 -0.00023 0.00037
Rb3 0.00002 -0.00132 0.00065
Rb4 -0.00023 -0.00026 -0.00036
Tl1 0.00015 0.00092 -0.00036
Tl2 -0.00015 -0.00002 -0.00093
Tl3 -0.00047 -0.00002 -0.00125
Tl4 0.00089 0.00093 0.00121
V1 -0.00021 -0.00035 -0.00024
V2 -0.00024 -0.00014 -0.00126
V3 -0.00009 -0.00047 -0.00042
V4 -0.00036 -0.00018 -0.00135
V5 0.00070 0.00016 0.00076
V6 -0.00080 0.00031 -0.00165
V7 -0.00013 0.00019 -0.00044
V8 -0.00179 0.02919 0.02044
V9 -0.00015 -0.00139 0.00058
V10 -0.00183 0.01127 0.00054
V11 0.00059 -0.00094 0.00166
V12 -0.00007 0.00112 -0.00065
K1 0.00004 0.00189 -0.00074
K2 0.00054 0.00107 0.00101
K3 0.00039 0.00037 -0.00027
K4 0.00023 -0.00039 0.00058

Cl33 moved by -0.00474 -0.01423 0.00001
Cl1 -0.00045 0.00033 0.00078
Cl2 0.00056 -0.00032 -0.00018
Cl3 0.00102 -0.00046 0.00004
Cl4 0.00084 0.00017 -0.00069
Cl5 0.00007 0.00105 -0.00016
Cl6 0.00020 -0.00070 0.00070
Cl7 0.00026 -0.00115 0.00089
Cl8 -0.00062 -0.00014 0.00117
Cl9 -0.00061 0.00054 0.00079
Cl10 0.00036 0.00091 0.00008
Cl11 0.00123 0.00127 -0.00069
Cl12 -0.00027 0.00014 0.00088
Cl13 -0.00117 0.00002 0.00048
Cl14 0.00099 -0.00110 -0.00042
Cl15 0.00115 -0.00145 -0.00328
Cl16 0.00029 -0.00037 -0.00027
Cl17 -0.00021 0.00060 -0.00063
Cl18 0.00012 -0.00127 0.00018
Cl19 -0.00035 -0.00128 0.00040
Cl20 -0.00081 -0.00043 0.00019
Cl21 -0.00071 0.00073 0.00042
Cl22 -0.00047 0.00264 -0.00142
Cl23 0.00078 -0.00012 -0.00052
Cl24 -0.00334 -0.00314 -0.00241
Cl25 -0.00061 -0.00029 -0.00006
Cl26 0.00047 -0.00101 -0.00080
Cl27 0.00071 0.00125 -0.00052
Cl28 0.00046 -0.00045 -0.00151
Cl29 -0.00047 0.00058 -0.00066
Cl30 0.00596 -0.00943 -0.00027
Cl31 0.00120 -0.00822 -0.00148
Cl32 -0.00105 -0.00052 0.00055
Cl33 -0.00284 0.05384 0.02414
Cl34 -0.00530 0.00146 -0.00206
Cl35 0.00090 0.00310 0.00009
Cl36 -0.00043 0.00052 0.00104
Rb1 -0.00010 0.00034 0.00116
Rb2 0.00019 0.00015 0.00010
Rb3 0.00050 0.00098 0.00060
Rb4 -0.00042 0.00028 -0.00006
Tl1 0.00047 0.00041 0.00013
Tl2 -0.00062 -0.00071 -0.00022
Tl3 -0.00051 0.00079 -0.00042
Tl4 -0.00162 -0.00126 -0.00060
V1 -0.00020 -0.00026 -0.00085
V2 -0.00001 -0.00033 -0.00027
V3 0.00026 0.00047 -0.00023
V4 -0.00006 -0.00021 -0.00053
V5 0.00020 0.00061 0.00023
V6 0.00045 -0.00012 0.00161
V7 -0.00007 0.00023 -0.00091
V8 0.00132 -0.02871 -0.01746
V9 0.00107 0.00138 0.00092
V10 0.00224 -0.01090 0.00078
V11 -0.00041 0.00113 0.00021
V12 0.00013 -0.00111 0.00074
K1 -0.00048 -0.00117 -0.00049
K2 -0.00005 -0.00001 0.00022
K3 0.00007 0.00096 0.00033
K4 0.00000 -0.00034 0.00025

Cl33 moved by 0.00334 0.00540 0.01359
Cl1 -0.00042 0.00022 0.00098
Cl2 0.00070 -0.00055 0.00011
Cl3 0.00101 -0.00026 0.00099
Cl4 0.00093 0.00034 -0.00084
Cl5 0.00014 0.00094 0.00022
Cl6 0.00041 -0.00109 0.00144
Cl7 0.00038 -0.00120 0.00140
Cl8 -0.00075 -0.00048 0.00110
Cl9 -0.00058 0.00073 0.00190
Cl10 0.00039 0.00110 0.00099
Cl11 -0.00288 0.00100 0.00158
Cl12 -0.00039 0.00037 0.00176
Cl13 -0.00106 0.00028 0.00029
Cl14 0.00045 -0.00121 -0.00105
Cl15 0.00058 0.00275 0.00242
Cl16 0.00024 -0.00051 -0.00029
Cl17 -0.00046 0.00132 -0.00101
Cl18 0.00063 -0.00045 0.00099
Cl19 -0.00003 -0.00199 0.00079
Cl20 -0.00080 -0.00054 -0.00048
Cl21 -0.00015 0.00079 0.00128
Cl22 0.00204 0.00143 0.00533
Cl23 0.00102 0.00011 0.00103
Cl24 0.00275 0.00260 0.00151
Cl25 -0.00129 0.00107 -0.00030
Cl26 0.00069 -0.00031 -0.00063
Cl27 0.00231 -0.00194 -0.00227
Cl28 0.00069 0.00034 -0.00202
Cl29 -0.00006 0.00117 -0.00090
Cl30 -0.00234 0.00040 -0.00262
Cl31 -0.00118 0.00346 -0.00023
Cl32 -0.00091 -0.00007 0.00126
Cl33 -0.00481 -0.04271 -0.05737
Cl34 0.00458 0.00145 -0.00088
Cl35 -0.00551 0.00143 0.00011
Cl36 0.00317 -0.00230 0.00398
Rb1 -0.00076 -0.00163 -0.00237
Rb2 0.00015 0.00001 -0.00003
Rb3 0.00023 -0.00087 0.00108
Rb4 -0.00038 -0.00042 0.00018
Tl1 -0.00009 0.00120 -0.00124
Tl2 0.00011 -0.00025 -0.00182
Tl3 -0.00044 -0.00011 -0.00202
Tl4 0.00160 0.00052 0.00297
V1 -0.00031 -0.00006 -0.00095
V2 -0.00028 -0.00046 -0.00207
V3 0.00003 -0.00005 -0.00066
V4 -0.00049 -0.00070 -0.00200
V5 0.00043 0.00062 0.00069
V6 -0.00143 -0.00084 -0.00154
V7 -0.00019 0.00057 -0.00110
V8 -0.00389 0.03086 0.03593
V9 0.00006 -0.00080 0.00079
V10 0.00582 0.00209 0.00955
V11 0.00045 -0.00018 0.00216
V12 -0.00072 0.00036 -0.00028
K1 0.00035 0.00153 -0.00027
K2 0.00008 0.00044 0.00233
K3 0.00033 0.00021 -0.00015
K4 0.00005 0.00017 0.00031

Cl33 moved by -0.00334 -0.00540 -0.01359
Cl1 -0.00040 0.00069 0.00039
Cl2 0.00042 -0.00022 -0.00049
Cl3 0.00105 -0.00085 -0.00055
Cl4 0.00088 0.00053 -0.00099
Cl5 0.00002 0.00135 -0.00063
Cl6 0.00010 -0.00075 0.00030
Cl7 0.00021 -0.00102 0.00056
Cl8 -0.00053 -0.00001 0.00056
Cl9 -0.00052 0.00025 0.00038
Cl10 0.00034 0.00065 -0.00022
Cl11 0.00482 -0.00042 -0.00266
Cl12 -0.00026 -0.00002 0.00052
Cl13 -0.00110 0.00032 0.00024
Cl14 0.00030 -0.00048 -0.00057
Cl15 0.00103 -0.00342 -0.00315
Cl16 0.00030 -0.00017 -0.00057
Cl17 -0.00019 0.00088 -0.00055
Cl18 0.00000 -0.00144 0.00005
Cl19 -0.00045 -0.00087 -0.00023
Cl20 -0.00088 -0.00018 0.00045
Cl21 -0.00066 0.00040 0.00007
Cl22 -0.00177 0.00057 -0.00595
Cl23 0.00070 -0.00041 -0.00096
Cl24 -0.00357 -0.00286 -0.00062
Cl25 -0.00084 0.00022 0.00012
Cl26 0.00052 -0.00093 -0.00067
Cl27 -0.00131 0.00069 0.00089
Cl28 0.00047 -0.00016 -0.00128
Cl29 -0.00024 0.00115 -0.00058
Cl30 0.00245 -0.00222 0.00305
Cl31 0.00082 -0.00592 -0.00006
Cl32 -0.00099 -0.00043 0.00039
Cl33 0.00418 0.04120 0.05526
Cl34 -0.00464 0.00018 -0.00045
Cl35 0.00708 -0.00114 -0.00249
Cl36 -0.00512 0.00168 -0.00208
Rb1 0.00000 0.00138 0.00147
Rb2 0.00015 -0.00009 0.00051
Rb3 0.00029 0.00054 0.00017
Rb4 -0.00027 0.00044 -0.00060
Tl1 0.00070 0.00013 0.00101
Tl2 -0.00087 -0.00048 0.00067
Tl3 -0.00054 0.00088 0.00036
Tl4 -0.00223 -0.00085 -0.00236
V1 -0.00010 -0.00056 -0.00014
V2 0.00002 0.00000 0.00055
V3 0.00014 0.00005 0.00000
V4 0.00008 0.00031 0.00013
V5 0.00047 0.00014 0.00031
V6 0.00107 0.00103 0.00151
V7 -0.00001 -0.00015 -0.00024
V8 0.00325 -0.02898 -0.03196
V9 0.00084 0.00078 0.00071
V10 -0.00555 -0.00158 -0.00825
V11 -0.00027 0.00036 -0.00029
V12 0.00080 -0.00034 0.00036
K1 -0.00082 -0.00088 -0.00088
K2 0.00049 0.00072 -0.00118
K3 0.00013 0.00112 0.00021
K4 0.00019 -0.00092 0.00051

Cl34 moved by 0.01500 -0.00001 -0.00003
Cl1 -0.00030 0.00033 0.00063
Cl2 0.00051 -0.00038 -0.00020
Cl3 0.00149 -0.00056 0.00036
Cl4 0.00092 0.00049 -0.00105
Cl5 0.00004 0.00118 -0.00038
Cl6 0.00004 -0.00220 0.00288
Cl7 0.00030 -0.00103 0.00098
Cl8 -0.00065 -0.00024 0.00105
Cl9 -0.00096 0.00109 0.00293
Cl10 0.00070 0.00111 0.00050
Cl11 0.00570 -0.00100 0.00229
Cl12 -0.00028 0.00027 0.00146
Cl13 -0.00129 0.00023 0.00038
Cl14 0.00091 -0.00043 -0.00099
Cl15 0.00094 -0.00016 -0.00005
Cl16 0.00018 -0.00045 -0.00035
Cl17 -0.00023 0.00128 -0.00081
Cl18 0.00033 -0.00093 0.00061
Cl19 -0.00063 -0.00137 0.00020
Cl20 0.00151 0.00290 -0.00207
Cl21 -0.00046 0.00059 0.00070
Cl22 0.00090 0.00062 -0.00061
Cl23 0.00082 -0.00011 -0.00010
Cl24 0.00025 -0.00059 0.00048
Cl25 -0.00103 0.00064 -0.00006
Cl26 0.00011 -0.00178 -0.00117
Cl27 -0.00029 -0.00670 -0.00112
Cl28 0.00075 -0.00005 -0.00160
Cl29 -0.00003 0.00089 -0.00071
Cl30 0.00002 0.00167 0.00090
Cl31 0.00044 -0.00161 -0.00002
Cl32 -0.00092 -0.00039 0.00073
Cl33 0.00641 0.00377 0.00225
Cl34 -0.04442 -0.00922 -0.01800
Cl35 0.00054 0.00106 0.00079
Cl36 -0.00173 0.00358 -0.00292
Rb1 0.00126 -0.00049 -0.00138
Rb2 0.00002 0.00003 0.00015
Rb3 0.00023 -0.00036 0.00052
Rb4 -0.00002 -0.00004 -0.00016
Tl1 0.00029 0.00070 0.00000
Tl2 -0.00041 -0.00050 -0.00105
Tl3 -0.00014 0.00048 -0.00113
Tl4 -0.00119 0.00005 0.00101
V1 -0.00026 -0.00033 -0.00056
V2 -0.00067 -0.00060 -0.00208
V3 -0.00002 0.00022 -0.00009
V4 -0.00042 -0.00025 -0.00099
V5 0.00059 0.00039 0.00085
V6 -0.00034 0.00020 0.00005
V7 0.00014 0.00019 -0.00066
V8 -0.00100 -0.00088 -0.00053
V9 0.00043 0.00053 0.00081
V10 0.01630 0.01720 0.00322
V11 -0.00067 0.00012 0.00051
V12 0.01371 -0.00904 0.01057
K1 -0.00101 0.00047 -0.00020
K2 0.00239 -0.00021 0.00304
K3 -0.00011 -0.00028 -0.00021
K4 0.00050 -0.00022 0.00041

Cl34 moved by -0.01500 0.00001 0.00003
Cl1 -0.00052 0.00057 0.00074
Cl2 0.00061 -0.00039 -0.00018
Cl3 0.00058 -0.00054 0.00008
Cl4 0.00089 0.00038 -0.00079
Cl5 0.00012 0.00110 -0.00002
Cl6 0.00049 0.00036 -0.00115
Cl7 0.00030 -0.00119 0.00098
Cl8 -0.00063 -0.00025 0.00061
Cl9 -0.00013 -0.00010 -0.00062
Cl10 0.00003 0.00065 0.00027
Cl11 -0.00395 0.00163 -0.00348
Cl12 -0.00037 0.00009 0.00083
Cl13 -0.00087 0.00037 0.00015
Cl14 -0.00017 -0.00127 -0.00063
Cl15 0.00069 -0.00055 -0.00072
Cl16 0.00037 -0.00023 -0.00051
Cl17 -0.00043 0.00092 -0.00074
Cl18 0.00029 -0.00096 0.00044
Cl19 0.00015 -0.00150 0.00037
Cl20 -0.00322 -0.00369 0.00209
Cl21 -0.00035 0.00060 0.00065
Cl22 -0.00066 0.00135 -0.00013
Cl23 0.00090 -0.00020 0.00018
Cl24 -0.00110 0.00030 0.00041
Cl25 -0.00111 0.00065 -0.00012
Cl26 0.00108 0.00057 -0.00013
Cl27 0.00131 0.00544 -0.00029
Cl28 0.00041 0.00023 -0.00170
Cl29 -0.00028 0.00142 -0.00077
Cl30 0.00003 -0.00338 -0.00045
Cl31 -0.00082 -0.00079 -0.00030
Cl32 -0.00098 -0.00010 0.00091
Cl33 -0.00719 -0.00276 -0.00199
Cl34 0.04441 0.00991 0.01685
Cl35 0.00102 -0.00077 -0.00317
Cl36 -0.00016 -0.00426 0.00488
Rb1 -0.00192 0.00020 0.00035
Rb2 0.00029 -0.00012 0.00032
Rb3 0.00029 0.00002 0.00073
Rb4 -0.00063 0.00005 -0.00026
Tl1 0.00033 0.00063 -0.00024
Tl2 -0.00036 -0.00024 -0.00010
Tl3 -0.00084 0.00029 -0.00054
Tl4 0.00037 -0.00032 -0.00033
V1 -0.00015 -0.00029 -0.00054
V2 0.00041 0.00013 0.00056
V3 0.00019 -0.00022 -0.00057
V4 0.00000 -0.00013 -0.00089
V5 0.00030 0.00038 0.00015
V6 -0.00001 -0.00003 -0.00010
V7 -0.00035 0.00023 -0.00069
V8 0.00081 0.00030 0.00223
V9 0.00048 -0.00055 0.00069
V10 -0.01596 -0.01607 -0.00181
V11 0.00085 0.00007 0.00138
V12 -0.01377 0.00938 -0.01089
K1 0.00054 0.00017 -0.00093
K2 -0.00176 0.00132 -0.00176
K3 0.00057 0.00161 0.00028
K4 -0.00027 -0.00052 0.00042

Cl34 moved by 0.00474 0.01423 -0.00001
Cl1 -0.00039 0.00074 0.00082
Cl2 0.00052 -0.00037 -0.00023
Cl3 0.00119 -0.00087 0.00012
Cl4 0.00122 0.00097 -0.00096
Cl5 0.00011 0.00151 -0.00065
Cl6 -0.00106 -0.00189 -0.00047
Cl7 0.00049 -0.00111 0.00136
Cl8 -0.00063 -0.00031 0.00058
Cl9 0.00011 -0.00123 0.00297
Cl10 0.00033 0.00071 0.00067
Cl11 0.00197 -0.00160 0.00075
Cl12 -0.00031 0.00013 0.00116
Cl13 -0.00116 0.00046 -0.00015
Cl14 0.00044 -0.00100 -0.00110
Cl15 0.00095 -0.00007 0.00008
Cl16 0.00027 -0.00030 -0.00080
Cl17 -0.00015 0.00174 -0.00118
Cl18 0.00035 -0.00078 0.00055
Cl19 -0.00024 -0.00172 -0.00006
Cl20 0.00414 0.00444 -0.00364
Cl21 -0.00046 0.00054 0.00086
Cl22 0.00058 0.00062 -0.00003
Cl23 0.00085 -0.00021 0.00029
Cl24 -0.00006 -0.00031 0.00077
Cl25 -0.00119 0.00137 0.00008
Cl26 -0.00114 0.00609 0.00138
Cl27 -0.00371 0.00679 -0.00160
Cl28 0.00063 0.00048 -0.00178
Cl29 -0.00039 0.00236 -0.00083
Cl30 0.00245 0.00255 0.00172
Cl31 -0.00041 -0.00117 -0.00008
Cl32 -0.00114 -0.00002 0.00114
Cl33 0.00381 0.00012 0.00145
Cl34 -0.02396 -0.10112 0.01106
Cl35 0.00155 0.00107 0.00291
Cl36 0.00127 0.00485 -0.00517
Rb1 0.00043 0.00092 -0.00145
Rb2 0.00011 -0.00020 0.00054
Rb3 0.00007 -0.00140 0.00075
Rb4 -0.00004 -0.00091 -0.00078
Tl1 0.00025 0.00084 -0.00026
Tl2 -0.00045 -0.00018 -0.00140
Tl3 -0.00044 0.00042 -0.00051
Tl4 -0.00218 0.00242 0.00072
V1 -0.00035 -0.00063 -0.00047
V2 -0.00012 0.00050 -0.00085
V3 0.00000 -0.00113 -0.00146
V4 -0.00021 -0.00005 -0.00104
V5 0.00040 0.00042 0.00196
V6 -0.00034 0.00009 -0.00044
V7 0.00008 0.00012 -0.00017
V8 -0.00148 -0.00036 -0.00071
V9 0.00149 -0.00097 0.00072
V10 0.02247 0.05633 0.00494
V11 -0.00106 -0.00046 0.00105
V12 -0.00430 0.02099 -0.01346
K1 -0.00081 0.00009 -0.00013
K2 0.00049 0.00138 0.00075
K3 -0.00093 -0.00041 -0.00113
K4 0.00030 -0.00138 0.00088

Cl34 moved by -0.00474 -0.01423 0.00001
Cl1 -0.00043 0.00015 0.00055
Cl2 0.00060 -0.00039 -0.00016
Cl3 0.00088 -0.00024 0.00033
Cl4 0.00059 -0.00011 -0.00088
Cl5 0.00005 0.00076 0.00024
Cl6 0.00157 0.00003 0.00221
Cl7 0.00011 -0.00111 0.00059
Cl8 -0.00065 -0.00018 0.00107
Cl9 -0.00120 0.00223 -0.00066
Cl10 0.00039 0.00105 0.00011
Cl11 -0.00007 0.00219 -0.00183
Cl12 -0.00034 0.00022 0.00113
Cl13 -0.00101 0.00014 0.00069
Cl14 0.00030 -0.00067 -0.00053
Cl15 0.00068 -0.00065 -0.00085
Cl16 0.00028 -0.00039 -0.00004
Cl17 -0.00051 0.00045 -0.00036
Cl18 0.00027 -0.00112 0.00049
Cl19 -0.00025 -0.00114 0.00062
Cl20 -0.00599 -0.00533 0.00375
Cl21 -0.00035 0.00066 0.00049
Cl22 -0.00033 0.00135 -0.00072
Cl23 0.00087 -0.00010 -0.00021
Cl24 -0.00078 0.00000 0.00012
Cl25 -0.00095 -0.00008 -0.00027
Cl26 0.00242 -0.00754 -0.00275
Cl27 0.00462 -0.00792 0.00018
Cl28 0.00053 -0.00030 -0.00152
Cl29 0.00009 -0.00005 -0.00065
Cl30 -0.00233 -0.00421 -0.00124
Cl31 0.00002 -0.00122 -0.00024
Cl32 -0.00075 -0.00048 0.00050
Cl33 -0.00472 0.00074 -0.00124
Cl34 0.02239 0.09864 -0.01265
Cl35 0.00003 -0.00078 -0.00525
Cl36 -0.00309 -0.00545 0.00701
Rb1 -0.00120 -0.00118 0.00056
Rb2 0.00019 0.00012 -0.00007
Rb3 0.00045 0.00107 0.00048
Rb4 -0.00060 0.00093 0.00035
Tl1 0.00037 0.00049 0.00003
Tl2 -0.00032 -0.00056 0.00025
Tl3 -0.00054 0.00035 -0.00116
Tl4 0.00149 -0.00276 -0.00009
V1 -0.00006 0.00002 -0.00062
V2 -0.00013 -0.00098 -0.00069
V3 0.00017 0.00113 0.00082
V4 -0.00020 -0.00033 -0.00084
V5 0.00050 0.00034 -0.00099
V6 -0.00001 0.00009 0.00040
V7 -0.00029 0.00030 -0.00118
V8 0.00126 -0.00020 0.00240
V9 -0.00061 0.00095 0.00078
V10 -0.02035 -0.05164 -0.00303
V11 0.00126 0.00065 0.00084
V12 0.00411 -0.02083 0.01318
K1 0.00033 0.00056 -0.00099
K2 0.00007 -0.00021 0.00039
K3 0.00141 0.00175 0.00121
K4 -0.00006 0.00065 -0.00004

Cl34 moved by 0.00334 0.00540 0.01359
Cl1 -0.00028 0.00029 0.00084
Cl2 0.00058 -0.00038 0.00008
Cl3 0.00134 -0.00062 0.00068
Cl4 0.00100 0.00055 -0.00104
Cl5 0.00009 0.00083 0.00009
Cl6 0.00152 -0.00326 0.00232
Cl7 0.00042 -0.00095 0.00134
Cl8 -0.00066 -0.00030 0.00143
Cl9 0.00152 0.00016 0.00745
Cl10 0.00047 0.00124 0.00096
Cl11 0.00454 -0.00033 -0.00022
Cl12 -0.00017 0.00030 0.00189
Cl13 -0.00120 0.00000 0.00060
Cl14 0.00060 -0.00135 -0.00065
Cl15 0.00102 0.00020 0.00031
Cl16 0.00017 -0.00062 -0.00004
Cl17 -0.00031 0.00110 -0.00074
Cl18 0.00038 -0.00081 0.00093
Cl19 -0.00046 -0.00182 0.00092
Cl20 -0.00081 -0.00033 -0.00120
Cl21 -0.00049 0.00087 0.00122
Cl22 0.00031 0.00109 0.00044
Cl23 0.00078 0.00004 0.00077
Cl24 -0.00010 0.00032 0.00070
Cl25 -0.00121 0.00075 -0.00032
Cl26 -0.00050 0.00303 -0.00045
Cl27 -0.00176 0.00137 -0.00392
Cl28 0.00062 -0.00002 -0.00190
Cl29 -0.00028 0.00151 -0.00098
Cl30 0.00141 0.00183 -0.00054
Cl31 -0.00012 -0.00123 -0.00071
Cl32 -0.00102 -0.00007 0.00085
Cl33 0.00278 0.00167 -0.00001
Cl34 -0.02941 -0.02237 -0.04798
Cl35 0.00307 0.00500 0.00389
Cl36 -0.00373 -0.00477 0.00051
Rb1 -0.00073 0.00002 0.00135
Rb2 0.00008 0.00021 -0.00019
Rb3 0.00011 -0.00056 0.00076
Rb4 -0.00002 -0.00059 -0.00040
Tl1 0.00036 0.00065 -0.00083
Tl2 -0.00039 -0.00073 -0.00224
Tl3 -0.00005 0.00080 -0.00201
Tl4 -0.00033 0.00039 0.00179
V1 -0.00037 -0.00026 -0.00091
V2 -0.00162 -0.00029 -0.00187
V3 0.00005 -0.00033 -0.00055
V4 -0.00040 -0.00049 -0.00185
V5 0.00051 0.00101 0.00039
V6 -0.00041 -0.00032 -0.00089
V7 -0.00014 0.00061 -0.00141
V8 -0.00148 -0.00116 0.00005
V9 0.00106 -0.00012 0.00124
V10 0.01287 0.02621 0.01236
V11 0.00000 0.00023 0.00121
V12 0.00870 -0.00803 0.02076
K1 -0.00052 0.00065 0.00028
K2 0.00310 -0.00034 0.00466
K3 -0.00058 -0.00064 0.00005
K4 0.00022 0.00000 0.00075

Cl34 moved by -0.00334 -0.00540 -0.01359
Cl1 -0.00054 0.00062 0.00054
Cl2 0.00053 -0.00039 -0.00046
Cl3 0.00072 -0.00048 -0.00023
Cl4 0.00082 0.00031 -0.00080
Cl5 0.00007 0.00145 -0.00050
Cl6 -0.00101 0.00145 -0.00058
Cl7 0.00018 -0.00128 0.00061
Cl8 -0.00062 -0.00019 0.00022
Cl9 -0.00268 0.00085 -0.00535
Cl10 0.00025 0.00052 -0.00019
Cl11 -0.00269 0.00093 -0.00086
Cl12 -0.00048 0.00005 0.00040
Cl13 -0.00097 0.00060 -0.00007
Cl14 0.00015 -0.00033 -0.00098
Cl15 0.00061 -0.00092 -0.00108
Cl16 0.00037 -0.00006 -0.00082
Cl17 -0.00034 0.00110 -0.00081
Cl18 0.00024 -0.00108 0.00011
Cl19 -0.00002 -0.00105 -0.00035
Cl20 -0.00085 -0.00036 0.00116
Cl21 -0.00033 0.00033 0.00013
Cl22 -0.00006 0.00087 -0.00119
Cl23 0.00094 -0.00035 -0.00069
Cl24 -0.00075 -0.00063 0.00018
Cl25 -0.00093 0.00054 0.00014
Cl26 0.00173 -0.00433 -0.00084
Cl27 0.00277 -0.00270 0.00252
Cl28 0.00055 0.00021 -0.00140
Cl29 -0.00002 0.00080 -0.00050
Cl30 -0.00134 -0.00354 0.00097
Cl31 -0.00027 -0.00117 0.00040
Cl32 -0.00088 -0.00043 0.00080
Cl33 -0.00368 -0.00077 0.00021
Cl34 0.02906 0.02226 0.04719
Cl35 -0.00142 -0.00454 -0.00611
Cl36 0.00186 0.00404 0.00150
Rb1 0.00005 -0.00030 -0.00234
Rb2 0.00022 -0.00030 0.00067
Rb3 0.00041 0.00022 0.00048
Rb4 -0.00062 0.00060 -0.00002
Tl1 0.00026 0.00068 0.00059
Tl2 -0.00038 0.00000 0.00108
Tl3 -0.00093 -0.00003 0.00035
Tl4 -0.00040 -0.00070 -0.00114
V1 -0.00003 -0.00035 -0.00018
V2 0.00139 -0.00019 0.00034
V3 0.00012 0.00032 -0.00010
V4 -0.00002 0.00010 -0.00003
V5 0.00039 -0.00024 0.00061
V6 0.00006 0.00050 0.00085
V7 -0.00006 -0.00019 0.00006
V8 0.00126 0.00059 0.00167
V9 -0.00016 0.00009 0.00026
V10 -0.01216 -0.02458 -0.01106
V11 0.00018 -0.00004 0.00067
V12 -0.00907 0.00874 -0.02137
K1 0.00005 -0.00001 -0.00141
K2 -0.00236 0.00138 -0.00330
K3 0.00105 0.00198 0.00001
K4 0.00001 -0.00073 0.00007

Cl35 moved by 0.01500 -0.00001 -0.00003
Cl1 -0.00039 0.00044 0.00065
Cl2 0.00056 -0.00048 -0.00028
Cl3 0.00103 -0.00062 0.00018
Cl4 0.00094 0.00054 -0.00110
Cl5 0.00003 0.00123 -0.00026
Cl6 0.00029 -0.00088 0.00110
Cl7 0.00026 -0.00103 0.00088
Cl8 -0.00087 -0.00035 0.00090
Cl9 -0.00053 0.00054 0.00132
Cl10 0.00032 0.00090 0.00033
Cl11 0.00145 0.00032 -0.00055
Cl12 -0.00050 0.00016 0.00118
Cl13 -0.00122 0.00055 0.00029
Cl14 0.00072 -0.00085 -0.00088
Cl15 0.00165 0.00230 0.00202
Cl16 0.00038 -0.00011 -0.00067
Cl17 -0.00041 0.00117 -0.00076
Cl18 0.00073 -0.00077 0.00070
Cl19 0.00250 0.00283 -0.00203
Cl20 -0.00076 -0.00021 0.00008
Cl21 0.00372 -0.00110 -0.00287
Cl22 0.00548 0.00037 0.00283
Cl23 0.00130 -0.00019 0.00026
Cl24 0.00359 0.00177 0.00051
Cl25 -0.00116 0.00063 0.00000
Cl26 0.00056 -0.00049 -0.00064
Cl27 0.00149 -0.00125 0.00333
Cl28 0.00072 -0.00005 -0.00158
Cl29 -0.00001 0.00117 -0.00083
Cl30 -0.00077 0.00142 -0.00299
Cl31 -0.00015 -0.00140 -0.00014
Cl32 -0.00094 -0.00024 0.00089
Cl33 0.00578 -0.00171 -0.00758
Cl34 -0.00023 0.00169 0.00150
Cl35 -0.07711 -0.02022 0.01990
Cl36 -0.00258 -0.00044 0.00125
Rb1 -0.00017 -0.00006 -0.00037
Rb2 0.00010 -0.00004 0.00024
Rb3 0.00019 -0.00086 0.00071
Rb4 0.00057 -0.00082 -0.00009
Tl1 -0.00045 0.00091 -0.00037
Tl2 0.00084 -0.00009 0.00105
Tl3 -0.00045 -0.00003 -0.00125
Tl4 -0.00373 -0.00026 -0.00019
V1 -0.00016 -0.00031 -0.00047
V2 -0.00020 -0.00027 -0.00074
V3 0.00006 -0.00008 -0.00032
V4 -0.00025 0.00047 -0.00058
V5 0.00010 -0.00037 0.00013
V6 -0.00221 -0.00050 -0.00165
V7 0.00052 -0.00011 -0.00013
V8 0.04767 0.01559 -0.00816
V9 0.00053 0.00004 0.00070
V10 0.00991 0.00114 -0.00627
V11 -0.00008 0.00015 0.00085
V12 -0.00004 -0.00035 -0.00067
K1 -0.00055 0.00017 -0.00001
K2 0.00167 -0.00049 0.00032
K3 0.00017 0.00058 0.00000
K4 0.00028 -0.00020 0.00035

Cl35 moved by -0.01500 0.00001 0.00003
Cl1 -0.00044 0.00046 0.00073
Cl2 0.00055 -0.00029 -0.00011
Cl3 0.00103 -0.00048 0.00027
Cl4 0.00087 0.00032 -0.00073
Cl5 0.00014 0.00105 -0.00015
Cl6 0.00022 -0.00097 0.00063
Cl7 0.00034 -0.00120 0.00108
Cl8 -0.00041 -0.00015 0.00075
Cl9 -0.00057 0.00044 0.00097
Cl10 0.00041 0.00086 0.00045
Cl11 0.00043 0.00026 -0.00054
Cl12 -0.00015 0.00020 0.00110
Cl13 -0.00095 0.00005 0.00024
Cl14 0.00002 -0.00084 -0.00075
Cl15 -0.00005 -0.00301 -0.00279
Cl16 0.00016 -0.00058 -0.00018
Cl17 -0.00024 0.00103 -0.00079
Cl18 -0.00011 -0.00112 0.00035
Cl19 -0.00301 -0.00579 0.00265
Cl20 -0.00092 -0.00051 -0.00012
Cl21 -0.00462 0.00235 0.00434
Cl22 -0.00514 0.00159 -0.00353
Cl23 0.00042 -0.00012 -0.00018
Cl24 -0.00438 -0.00204 0.00037
Cl25 -0.00097 0.00067 -0.00018
Cl26 0.00065 -0.00074 -0.00066
Cl27 -0.00051 0.00000 -0.00481
Cl28 0.00045 0.00024 -0.00172
Cl29 -0.00029 0.00115 -0.00065
Cl30 0.00078 -0.00318 0.00347
Cl31 -0.00024 -0.00100 -0.00017
Cl32 -0.00096 -0.00025 0.00076
Cl33 -0.00661 0.00257 0.00765
Cl34 0.00025 -0.00005 -0.00285
Cl35 0.07537 0.01902 -0.02186
Cl36 0.00072 -0.00024 0.00072
Rb1 -0.00058 -0.00019 -0.00054
Rb2 0.00021 -0.00005 0.00023
Rb3 0.00034 0.00052 0.00053
Rb4 -0.00125 0.00089 -0.00033
Tl1 0.00108 0.00042 0.00013
Tl2 -0.00164 -0.00065 -0.00222
Tl3 -0.00053 0.00080 -0.00041
Tl4 0.00306 -0.00003 0.00082
V1 -0.00025 -0.00031 -0.00062
V2 -0.00005 -0.00020 -0.00079
V3 0.00012 0.00007 -0.00033
V4 -0.00018 -0.00087 -0.00131
V5 0.00080 0.00114 0.00087
V6 0.00187 0.00068 0.00160
V7 -0.00073 0.00053 -0.00122
V8 -0.04445 -0.01463 0.00922
V9 0.00037 -0.00006 0.00080
V10 -0.00983 -0.00061 0.00780
V11 0.00027 0.00004 0.00103
V12 0.00009 0.00038 0.00075
K1 0.00008 0.00047 -0.00112
K2 -0.00110 0.00162 0.00083
K3 0.00029 0.00075 0.00006
K4 -0.00005 -0.00054 0.00048

Cl35 moved by 0.00474 0.01423 -0.00001
Cl1 -0.00042 0.00045 0.00053
Cl2 0.00052 -0.00057 -0.00039
Cl3 0.00106 -0.00053 0.00034
Cl4 0.00101 0.00066 -0.00143
Cl5 0.00008 0.00138 -0.00036
Cl6 0.00028 -0.00100 0.00101
Cl7 0.00036 -0.00116 0.00095
Cl8 -0.00078 -0.00024 0.00006
Cl9 -0.00050 0.00043 0.00149
Cl10 0.00041 0.00084 0.00052
Cl11 0.00106 0.00023 -0.00020
Cl12 -0.00036 0.00008 0.00141
Cl13 -0.00108 0.00084 0.00020
Cl14 0.00033 -0.00054 -0.00082
Cl15 0.00448 0.00297 0.00237
Cl16 0.00045 0.00005 -0.00076
Cl17 -0.00021 0.00188 -0.00070
Cl18 0.00054 -0.00075 0.00086
Cl19 0.00419 0.00382 -0.00295
Cl20 -0.00067 -0.00005 0.00010
Cl21 -0.00012 -0.00032 0.00056
Cl22 0.00057 -0.00073 0.00082
Cl23 0.00103 -0.00026 0.00042
Cl24 0.00263 -0.00052 0.00047
Cl25 -0.00121 0.00106 -0.00012
Cl26 0.00053 -0.00029 -0.00060
Cl27 0.00036 -0.00156 -0.00100
Cl28 0.00048 0.00071 -0.00163
Cl29 -0.00006 0.00138 -0.00090
Cl30 0.00392 0.00375 -0.00724
Cl31 -0.00028 -0.00097 -0.00006
Cl32 -0.00094 -0.00017 0.00076
Cl33 -0.00231 -0.00192 0.00068
Cl34 0.00079 0.00172 0.00449
Cl35 -0.04265 -0.04272 0.01221
Cl36 -0.00156 -0.00187 0.00112
Rb1 -0.00020 -0.00016 -0.00077
Rb2 0.00016 -0.00038 0.00025
Rb3 -0.00003 -0.00123 0.00068
Rb4 -0.00173 0.00388 -0.00071
Tl1 -0.00009 0.00109 0.00006
Tl2 0.00015 0.00082 0.00073
Tl3 -0.00047 -0.00030 -0.00142
Tl4 -0.00230 0.00042 -0.00008
V1 -0.00021 -0.00023 0.00012
V2 -0.00023 -0.00019 -0.00115
V3 0.00000 -0.00023 -0.00022
V4 -0.00028 0.00006 -0.00116
V5 0.00010 -0.00099 0.00012
V6 -0.00152 0.00069 -0.00117
V7 0.00021 -0.00038 0.00023
V8 0.03003 0.01963 -0.00547
V9 0.00062 -0.00045 0.00077
V10 0.00388 0.00927 -0.00456
V11 0.00001 -0.00062 0.00086
V12 -0.00029 0.00092 -0.00057
K1 -0.00050 0.00066 -0.00013
K2 0.00053 0.00143 0.00082
K3 0.00014 0.00042 -0.00008
K4 0.00024 -0.00033 0.00069

Cl35 moved by -0.00474 -0.01423 0.00001
Cl1 -0.00040 0.00045 0.00085
Cl2 0.00060 -0.00019 0.00001
Cl3 0.00100 -0.00057 0.00011
Cl4 0.00080 0.00021 -0.00041
Cl5 0.00008 0.00090 -0.00005
Cl6 0.00023 -0.00084 0.00073
Cl7 0.00024 -0.00106 0.00100
Cl8 -0.00050 -0.00025 0.00161
Cl9 -0.00060 0.00055 0.00080
Cl10 0.00032 0.00091 0.00026
Cl11 0.00081 0.00036 -0.00088
Cl12 -0.00029 0.00027 0.00087
Cl13 -0.00109 -0.00025 0.00033
Cl14 0.00042 -0.00114 -0.00081
Cl15 -0.00276 -0.00362 -0.00310
Cl16 0.00009 -0.00074 -0.00009
Cl17 -0.00045 0.00032 -0.00086
Cl18 0.00008 -0.00115 0.00018
Cl19 -0.00484 -0.00686 0.00364
Cl20 -0.00101 -0.00066 -0.00013
Cl21 -0.00067 0.00151 0.00076
Cl22 -0.00037 0.00269 -0.00158
Cl23 0.00069 -0.00005 -0.00034
Cl24 -0.00344 0.00021 0.00041
Cl25 -0.00092 0.00023 -0.00006
Cl26 0.00068 -0.00094 -0.00071
Cl27 0.00065 0.00029 -0.00037
Cl28 0.00068 -0.00053 -0.00167
Cl29 -0.00025 0.00094 -0.00058
Cl30 -0.00375 -0.00537 0.00753
Cl31 -0.00011 -0.00142 -0.00026
Cl32 -0.00095 -0.00032 0.00089
Cl33 0.00131 0.00283 -0.00041
Cl34 -0.00081 -0.00011 -0.00594
Cl35 0.04273 0.04271 -0.01440
Cl36 -0.00030 0.00119 0.00085
Rb1 -0.00057 -0.00009 -0.00013
Rb2 0.00014 0.00029 0.00022
Rb3 0.00055 0.00089 0.00057
Rb4 0.00095 -0.00367 0.00027
Tl1 0.00072 0.00023 -0.00029
Tl2 -0.00093 -0.00158 -0.00191
Tl3 -0.00051 0.00108 -0.00025
Tl4 0.00163 -0.00074 0.00072
V1 -0.00020 -0.00039 -0.00122
V2 -0.00002 -0.00028 -0.00038
V3 0.00017 0.00022 -0.00044
V4 -0.00014 -0.00044 -0.00071
V5 0.00080 0.00177 0.00089
V6 0.00118 -0.00050 0.00113
V7 -0.00042 0.00081 -0.00159
V8 -0.02859 -0.01975 0.00689
V9 0.00028 0.00043 0.00073
V10 -0.00374 -0.00881 0.00610
V11 0.00017 0.00081 0.00102
V12 0.00035 -0.00092 0.00066
K1 0.00002 -0.00002 -0.00100
K2 0.00010 -0.00046 0.00030
K3 0.00032 0.00091 0.00014
K4 -0.00001 -0.00041 0.00014

Cl35 moved by 0.00334 0.00540 0.01359
Cl1 -0.00032 0.00013 0.00100
Cl2 0.00028 -0.00124 0.00016
Cl3 0.00092 -0.00011 0.00091
Cl4 0.00077 0.00012 -0.00039
Cl5 0.00004 0.00083 0.00017
Cl6 0.00063 -0.00087 0.00182
Cl7 0.00157 -0.00261 0.00309
Cl8 -0.00069 -0.00095 0.00102
Cl9 -0.00032 0.00119 0.00245
Cl10 -0.00029 0.00158 0.00151
Cl11 0.00124 0.00064 0.00025
Cl12 -0.00051 0.00100 0.00167
Cl13 -0.00112 0.00035 0.00003
Cl14 0.00036 -0.00073 -0.00126
Cl15 0.00462 0.00305 0.00053
Cl16 0.00024 -0.00045 -0.00053
Cl17 -0.00038 0.00140 -0.00108
Cl18 0.00047 -0.00051 0.00056
Cl19 -0.00050 -0.00148 -0.00110
Cl20 -0.00065 -0.00006 -0.00041
Cl21 -0.00342 0.00143 0.00228
Cl22 0.00386 0.00057 -0.00004
Cl23 0.00095 0.00013 0.00059
Cl24 0.00109 -0.00021 -0.00173
Cl25 -0.00101 0.00057 -0.00017
Cl26 0.00056 -0.00021 -0.00030
Cl27 0.00384 -0.00201 0.00233
Cl28 0.00057 0.00033 -0.00185
Cl29 -0.00001 0.00077 -0.00055
Cl30 -0.00286 -0.00429 -0.00052
Cl31 -0.00027 -0.00082 -0.00018
Cl32 -0.00090 -0.00027 0.00136
Cl33 -0.00783 0.00052 0.00218
Cl34 0.00207 0.00451 0.00471
Cl35 -0.00470 -0.01176 -0.06839
Cl36 -0.00104 -0.00083 0.00529
Rb1 0.00003 -0.00088 -0.00150
Rb2 0.00011 -0.00012 0.00020
Rb3 0.00034 -0.00030 0.00123
Rb4 -0.00063 0.00095 0.00117
Tl1 0.00007 0.00135 -0.00057
Tl2 0.00044 0.00114 0.00117
Tl3 -0.00054 -0.00041 -0.00187
Tl4 -0.00138 -0.00045 0.00210
V1 -0.00022 0.00058 -0.00118
V2 -0.00046 -0.00107 -0.00221
V3 -0.00016 0.00050 -0.00155
V4 -0.00013 -0.00106 -0.00162
V5 0.00050 0.00031 0.00098
V6 -0.00070 -0.00029 0.00042
V7 0.00026 0.00074 -0.00047
V8 0.00880 0.00583 0.00933
V9 0.00046 -0.00013 0.00057
V10 -0.00301 0.00144 0.03905
V11 0.00005 -0.00018 0.00150
V12 -0.00160 -0.00050 -0.00241
K1 0.00011 0.00085 -0.00116
K2 0.00040 0.00110 0.00235
K3 0.00011 0.00031 -0.00065
K4 0.00009 0.00046 -0.00026

Cl35 moved by -0.00334 -0.00540 -0.01359
Cl1 -0.00050 0.00077 0.00037
Cl2 0.00083 0.00046 -0.00054
Cl3 0.00114 -0.00099 -0.00047
Cl4 0.00104 0.00074 -0.00144
Cl5 0.00012 0.00145 -0.00058
Cl6 -0.00012 -0.00097 -0.00009
Cl7 -0.00094 0.00035 -0.00109
Cl8 -0.00059 0.00044 0.00063
Cl9 -0.00078 -0.00019 -0.00016
Cl10 0.00100 0.00020 -0.00072
Cl11 0.00063 -0.00006 -0.00133
Cl12 -0.00014 -0.00064 0.00061
Cl13 -0.00105 0.00025 0.00049
Cl14 0.00039 -0.00095 -0.00037
Cl15 -0.00289 -0.00369 -0.00131
Cl16 0.00030 -0.00023 -0.00033
Cl17 -0.00028 0.00080 -0.00047
Cl18 0.00015 -0.00139 0.00047
Cl19 0.00004 -0.00136 0.00165
Cl20 -0.00103 -0.00065 0.00038
Cl21 0.00256 -0.00023 -0.00093
Cl22 -0.00357 0.00139 -0.00074
Cl23 0.00077 -0.00044 -0.00052
Cl24 -0.00196 -0.00011 0.00260
Cl25 -0.00112 0.00072 -0.00001
Cl26 0.00065 -0.00103 -0.00099
Cl27 -0.00288 0.00078 -0.00374
Cl28 0.00060 -0.00014 -0.00145
Cl29 -0.00030 0.00154 -0.00092
Cl30 0.00289 0.00251 0.00107
Cl31 -0.00011 -0.00158 -0.00012
Cl32 -0.00099 -0.00022 0.00030
Cl33 0.00693 0.00037 -0.00192
Cl34 -0.00211 -0.00296 -0.00619
Cl35 0.00580 0.01185 0.06899
Cl36 -0.00080 0.00017 -0.00339
Rb1 -0.00079 0.00064 0.00059
Rb2 0.00019 0.00003 0.00028
Rb3 0.00018 -0.00003 0.00002
Rb4 -0.00003 -0.00093 -0.00159
Tl1 0.00055 -0.00002 0.00034
Tl2 -0.00116 -0.00182 -0.00202
Tl3 -0.00045 0.00117 0.00022
Tl4 0.00068 0.00014 -0.00148
V1 -0.00019 -0.00118 0.00009
V2 0.00021 0.00059 0.00067
V3 0.00033 -0.00049 0.00087
V4 -0.00027 0.00067 -0.00024
V5 0.00040 0.00045 0.00001
V6 0.00036 0.00048 -0.00043
V7 -0.00046 -0.00032 -0.00086
V8 -0.00903 -0.00643 -0.00762
V9 0.00043 0.00011 0.00092
V10 0.00361 -0.00065 -0.04096
V11 0.00013 0.00036 0.00038
V12 0.00169 0.00052 0.00249
K1 -0.00058 -0.00022 0.00002
K2 0.00019 0.00001 -0.00120
K3 0.00035 0.00102 0.00070
K4 0.00014 -0.00120 0.00108

Cl36 moved by 0.01500 -0.00001 -0.00003
Cl1 -0.00009 0.00051 0.00055
Cl2 0.00044 -0.00028 -0.00020
Cl3 0.00603 -0.00297 -0.00429
Cl4 0.00110 0.00114 -0.00108
Cl5 -0.00057 0.00208 -0.00175
Cl6 0.00573 -0.00131 0.00381
Cl7 0.00032 -0.00081 0.00095
Cl8 -0.00062 -0.00013 0.00069
Cl9 0.00052 0.00306 0.00346
Cl10 0.00085 0.00097 0.00065
Cl11 0.00495 0.00207 -0.00054
Cl12 0.00019 0.00015 0.00135
Cl13 -0.00118 0.00026 0.00019
Cl14 0.00050 -0.00079 -0.00088
Cl15 0.00086 -0.00025 -0.00016
Cl16 0.00013 -0.00046 -0.00031
Cl17 -0.00033 0.00113 -0.00078
Cl18 0.00023 -0.00096 0.00040
Cl19 -0.00036 -0.00139 0.00010
Cl20 -0.00071 -0.00017 -0.00015
Cl21 -0.00040 0.00050 0.00061
Cl22 0.00028 0.00094 -0.00019
Cl23 0.00065 -0.00018 0.00002
Cl24 0.00015 -0.00015 0.00029
Cl25 -0.00114 0.00064 -0.00011
Cl26 0.00052 -0.00047 -0.00054
Cl27 0.00646 -0.00273 -0.00933
Cl28 0.00062 0.00011 -0.00165
Cl29 0.00023 0.00131 -0.00060
Cl30 -0.00043 0.00009 0.00279
Cl31 -0.00002 -0.00121 -0.00012
Cl32 -0.00083 -0.00041 0.00084
Cl33 0.00086 -0.00052 0.00478
Cl34 -0.00076 0.00340 -0.00460
Cl35 -0.00086 0.00004 -0.00088
Cl36 -0.07561 -0.01700 0.02180
Rb1 0.00076 -0.00063 -0.00058
Rb2 -0.00015 -0.00011 0.00036
Rb3 0.00014 -0.00042 0.00053
Rb4 -0.00007 0.00029 0.00011
Tl1 0.00025 0.00070 -0.00011
Tl2 -0.00039 -0.00052 -0.00079
Tl3 0.00042 0.00061 -0.00136
Tl4 -0.00146 -0.00044 0.00123
V1 -0.00043 -0.00085 -0.00021
V2 -0.00267 -0.00077 -0.00244
V3 -0.00025 -0.00025 -0.00034
V4 -0.00027 0.00073 -0.00042
V5 0.00046 0.00033 0.00058
V6 -0.00023 0.00009 0.00005
V7 0.00035 -0.00006 -0.00031
V8 -0.00021 -0.00062 -0.00007
V9 0.00049 -0.00002 0.00069
V10 0.01160 0.00158 -0.00662
V11 -0.00006 0.00005 0.00093
V12 0.03970 0.01263 -0.00767
K1 0.00183 0.00135 0.00017
K2 0.00065 0.00069 0.00073
K3 0.00011 0.00004 0.00008
K4 0.00191 -0.00072 0.00039

Cl36 moved by -0.01500 0.00001 0.00003
Cl1 -0.00073 0.00040 0.00082
Cl2 0.00067 -0.00049 -0.00019
Cl3 -0.00387 0.00181 0.00460
Cl4 0.00071 -0.00027 -0.00076
Cl5 0.00072 0.00020 0.00135
Cl6 -0.00531 -0.00053 -0.00213
Cl7 0.00028 -0.00142 0.00101
Cl8 -0.00066 -0.00036 0.00096
Cl9 -0.00159 -0.00208 -0.00118
Cl10 -0.00012 0.00078 0.00012
Cl11 -0.00312 -0.00153 -0.00053
Cl12 -0.00084 0.00019 0.00093
Cl13 -0.00099 0.00034 0.00034
Cl14 0.00025 -0.00090 -0.00075
Cl15 0.00077 -0.00047 -0.00061
Cl16 0.00041 -0.00022 -0.00055
Cl17 -0.00032 0.00107 -0.00077
Cl18 0.00039 -0.00094 0.00064
Cl19 -0.00012 -0.00148 0.00046
Cl20 -0.00097 -0.00054 0.00012
Cl21 -0.00042 0.00069 0.00074
Cl22 -0.00003 0.00102 -0.00055
Cl23 0.00107 -0.00013 0.00006
Cl24 -0.00100 -0.00016 0.00060
Cl25 -0.00100 0.00066 -0.00007
Cl26 0.00068 -0.00076 -0.00076
Cl27 -0.00558 0.00151 0.00810
Cl28 0.00055 0.00007 -0.00165
Cl29 -0.00052 0.00102 -0.00087
Cl30 0.00047 -0.00182 -0.00234
Cl31 -0.00036 -0.00119 -0.00019
Cl32 -0.00106 -0.00008 0.00081
Cl33 -0.00177 0.00139 -0.00448
Cl34 0.00082 -0.00173 0.00322
Cl35 0.00244 0.00027 -0.00149
Cl36 0.07662 0.01758 -0.02026
Rb1 -0.00150 0.00037 -0.00033
Rb2 0.00045 0.00003 0.00012
Rb3 0.00038 0.00008 0.00072
Rb4 -0.00059 -0.00028 -0.00053
Tl1 0.00037 0.00063 -0.00012
Tl2 -0.00038 -0.00021 -0.00036
Tl3 -0.00140 0.00016 -0.00031
Tl4 0.00075 0.00014 -0.00061
V1 0.00002 0.00023 -0.00088
V2 0.00240 0.00031 0.00093
V3 0.00042 0.00024 -0.00032
V4 -0.00014 -0.00109 -0.00145
V5 0.00044 0.00044 0.00042
V6 -0.00012 0.00010 -0.00009
V7 -0.00056 0.00049 -0.00103
V8 0.00002 0.00004 0.00178
V9 0.00040 0.00000 0.00081
V10 -0.01128 -0.00101 0.00768
V11 0.00024 0.00013 0.00095
V12 -0.04286 -0.01405 0.00834
K1 -0.00195 -0.00058 -0.00125
K2 -0.00007 0.00048 0.00042
K3 0.00034 0.00129 -0.00002
K4 -0.00170 0.00005 0.00043

Cl36 moved by 0.00474 0.01423 -0.00001
Cl1 -0.00014 0.00063 0.00052
Cl2 0.00044 -0.00005 -0.00040
Cl3 0.00140 -0.00181 -0.00012
Cl4 0.00164 0.00151 -0.00117
Cl5 0.00033 0.00340 -0.00461
Cl6 0.00068 -0.00280 0.00202
Cl7 0.00037 -0.00050 0.00088
Cl8 -0.00055 0.00002 0.00049
Cl9 0.00293 0.00337 0.00349
Cl10 0.00059 0.00101 0.00076
Cl11 0.00407 0.00004 -0.00057
Cl12 -0.00018 0.00011 0.00150
Cl13 -0.00120 0.00023 0.00006
Cl14 0.00039 -0.00077 -0.00094
Cl15 0.00090 -0.00037 -0.00002
Cl16 0.00013 -0.00045 -0.00052
Cl17 -0.00033 0.00123 -0.00079
Cl18 0.00030 -0.00102 0.00062
Cl19 -0.00041 -0.00130 -0.00007
Cl20 -0.00055 -0.00002 -0.00031
Cl21 -0.00038 0.00061 0.00076
Cl22 0.00026 0.00088 -0.00032
Cl23 0.00078 -0.00015 0.00047
Cl24 -0.00022 -0.00032 0.00065
Cl25 -0.00123 0.00113 0.00016
Cl26 0.00058 0.00001 -0.00056
Cl27 -0.00132 -0.00310 -0.00048
Cl28 0.00062 0.00026 -0.00164
Cl29 0.00002 0.00160 -0.00059
Cl30 0.00064 0.00024 0.00572
Cl31 -0.00030 -0.00073 -0.00046
Cl32 -0.00101 0.00036 0.00083
Cl33 -0.00058 -0.00054 -0.00013
Cl34 0.00341 0.00549 -0.00890
Cl35 0.00017 -0.00138 -0.00100
Cl36 -0.04066 -0.04015 0.01555
Rb1 -0.00077 0.00404 -0.00034
Rb2 -0.00009 0.00012 0.00039
Rb3 0.00006 -0.00062 0.00043
Rb4 -0.00008 0.00003 -0.00046
Tl1 0.00034 0.00038 -0.00001
Tl2 -0.00036 -0.00075 -0.00084
Tl3 0.00006 0.00132 -0.00127
Tl4 -0.00098 0.00025 0.00107
V1 -0.00065 -0.00127 0.00005
V2 -0.00173 0.00039 -0.00191
V3 -0.00051 -0.00078 -0.00030
V4 -0.00022 0.00020 -0.00111
V5 0.00049 0.00028 0.00084
V6 -0.00027 0.00014 -0.00041
V7 0.00055 -0.00027 0.00006
V8 -0.00049 0.00073 0.00013
V9 0.00064 -0.00075 0.00070
V10 0.00483 0.01023 -0.00507
V11 0.00000 -0.00037 0.00099
V12 0.02529 0.01771 -0.00555
K1 0.00103 0.00174 -0.00007
K2 0.00064 0.00044 0.00118
K3 0.00007 -0.00028 0.00010
K4 0.00072 0.00032 0.00055

Cl36 moved by -0.00474 -0.01423 0.00001
Cl1 -0.00068 0.00027 0.00085
Cl2 0.00067 -0.00071 0.00001
Cl3 0.00063 0.00071 0.00059
Cl4 0.00019 -0.00062 -0.00068
Cl5 -0.00017 -0.00108 0.00411
Cl6 -0.00012 0.00096 -0.00027
Cl7 0.00023 -0.00172 0.00107
Cl8 -0.00073 -0.00051 0.00116
Cl9 -0.00411 -0.00244 -0.00123
Cl10 0.00013 0.00075 0.00001
Cl11 -0.00222 0.00055 -0.00050
Cl12 -0.00047 0.00025 0.00079
Cl13 -0.00097 0.00037 0.00047
Cl14 0.00036 -0.00092 -0.00069
Cl15 0.00073 -0.00035 -0.00075
Cl16 0.00041 -0.00023 -0.00034
Cl17 -0.00032 0.00097 -0.00077
Cl18 0.00032 -0.00088 0.00042
Cl19 -0.00008 -0.00156 0.00062
Cl20 -0.00114 -0.00070 0.00028
Cl21 -0.00044 0.00058 0.00059
Cl22 -0.00001 0.00108 -0.00044
Cl23 0.00094 -0.00016 -0.00039
Cl24 -0.00063 0.00001 0.00024
Cl25 -0.00091 0.00017 -0.00033
Cl26 0.00063 -0.00125 -0.00074
Cl27 0.00239 0.00181 -0.00098
Cl28 0.00055 -0.00007 -0.00165
Cl29 -0.00032 0.00072 -0.00089
Cl30 -0.00056 -0.00194 -0.00516
Cl31 -0.00008 -0.00166 0.00014
Cl32 -0.00088 -0.00085 0.00082
Cl33 -0.00037 0.00143 0.00032
Cl34 -0.00352 -0.00396 0.00773
Cl35 0.00141 0.00169 -0.00138
Cl36 0.04020 0.04008 -0.01368
Rb1 0.00012 -0.00459 -0.00060
Rb2 0.00039 -0.00021 0.00008
Rb3 0.00046 0.00029 0.00081
Rb4 -0.00056 -0.00001 0.00004
Tl1 0.00028 0.00094 -0.00021
Tl2 -0.00040 0.00001 -0.00031
Tl3 -0.00103 -0.00054 -0.00040
Tl4 0.00029 -0.00056 -0.00044
V1 0.00023 0.00065 -0.00114
V2 0.00148 -0.00086 0.00038
V3 0.00067 0.00077 -0.00036
V4 -0.00020 -0.00059 -0.00076
V5 0.00041 0.00049 0.00015
V6 -0.00008 0.00004 0.00037
V7 -0.00074 0.00069 -0.00139
V8 0.00028 -0.00128 0.00158
V9 0.00026 0.00073 0.00079
V10 -0.00455 -0.00960 0.00612
V11 0.00018 0.00056 0.00088
V12 -0.02679 -0.01814 0.00589
K1 -0.00136 -0.00106 -0.00104
K2 -0.00007 0.00072 -0.00003
K3 0.00039 0.00160 -0.00004
K4 -0.00054 -0.00095 0.00026

Cl36 moved by 0.00334 0.00540 0.01359
Cl1 -0.00038 0.00019 0.00046
Cl2 0.00062 -0.00058 -0.00015
Cl3 -0.00230 0.00047 0.00221
Cl4 0.00106 0.00073 -0.00148
Cl5 -0.00077 -0.00214 0.00295
Cl6 0.00414 -0.00125 0.00150
Cl7 0.00031 -0.00096 0.00097
Cl8 -0.00078 -0.00057 0.00124
Cl9 0.00311 0.00359 0.00204
Cl10 0.00049 0.00132 0.00062
Cl11 0.00264 0.00042 -0.00273
Cl12 -0.00022 0.00054 0.00180
Cl13 -0.00107 0.00011 0.00077
Cl14 0.00044 -0.00104 -0.00058
Cl15 0.00099 0.00037 0.00087
Cl16 0.00035 -0.00065 -0.00005
Cl17 -0.00029 0.00120 -0.00048
Cl18 0.00031 -0.00069 0.00108
Cl19 -0.00016 -0.00183 0.00080
Cl20 -0.00089 -0.00050 0.00009
Cl21 -0.00045 0.00086 0.00125
Cl22 0.00051 0.00085 0.00049
Cl23 0.00085 0.00014 0.00070
Cl24 -0.00009 0.00003 0.00109
Cl25 -0.00124 0.00094 -0.00018
Cl26 0.00061 -0.00049 -0.00092
Cl27 -0.00618 -0.00080 0.00107
Cl28 0.00058 0.00017 -0.00160
Cl29 -0.00012 0.00151 -0.00103
Cl30 0.00196 0.00292 0.00579
Cl31 -0.00024 -0.00113 -0.00050
Cl32 -0.00092 -0.00001 0.00060
Cl33 0.00290 -0.00116 0.00319
Cl34 -0.00229 -0.00174 -0.00206
Cl35 0.00063 -0.00040 0.00322
Cl36 -0.00503 -0.00962 -0.07194
Rb1 -0.00030 0.00081 0.00075
Rb2 0.00025 0.00020 -0.00030
Rb3 -0.00005 -0.00083 0.00035
Rb4 0.00011 -0.00066 -0.00092
Tl1 0.00025 0.00074 -0.00053
Tl2 -0.00034 -0.00064 -0.00190
Tl3 -0.00081 0.00011 -0.00362
Tl4 -0.00062 0.00060 0.00015
V1 -0.00002 0.00030 0.00000
V2 -0.00080 -0.00079 -0.00070
V3 -0.00003 -0.00019 0.00027
V4 -0.00039 -0.00090 -0.00194
V5 0.00024 0.00058 -0.00002
V6 -0.00047 -0.00031 -0.00116
V7 -0.00054 0.00083 -0.00149
V8 -0.00154 -0.00056 -0.00132
V9 0.00062 -0.00031 0.00100
V10 -0.00330 0.00147 0.04803
V11 0.00014 0.00000 0.00083
V12 0.00664 0.00501 0.00778
K1 0.00147 0.00141 0.00124
K2 0.00034 0.00133 0.00021
K3 0.00016 0.00019 0.00056
K4 0.00008 0.00071 0.00163

Cl36 moved by -0.00334 -0.00540 -0.01359
Cl1 -0.00044 0.00071 0.00092
Cl2 0.00049 -0.00019 -0.00024
Cl3 0.00443 -0.00157 -0.00177
Cl4 0.00075 0.00014 -0.00036
Cl5 0.00095 0.00448 -0.00339
Cl6 -0.00368 -0.00058 0.00025
Cl7 0.00029 -0.00127 0.00099
Cl8 -0.00050 0.00007 0.00042
Cl9 -0.00430 -0.00268 0.00024
Cl10 0.00023 0.00044 0.00015
Cl11 -0.00076 0.00017 0.00166
Cl12 -0.00044 -0.00019 0.00048
Cl13 -0.00110 0.00050 -0.00024
Cl14 0.00031 -0.00064 -0.00105
Cl15 0.00064 -0.00109 -0.00165
Cl16 0.00019 -0.00003 -0.00081
Cl17 -0.00037 0.00100 -0.00107
Cl18 0.00032 -0.00120 -0.00004
Cl19 -0.00032 -0.00103 -0.00025
Cl20 -0.00079 -0.00021 -0.00013
Cl21 -0.00037 0.00034 0.00010
Cl22 -0.00026 0.00111 -0.00124
Cl23 0.00086 -0.00045 -0.00062
Cl24 -0.00075 -0.00034 -0.00021
Cl25 -0.00089 0.00035 -0.00001
Cl26 0.00060 -0.00075 -0.00038
Cl27 0.00715 -0.00047 -0.00250
Cl28 0.00059 0.00002 -0.00170
Cl29 -0.00019 0.00080 -0.00045
Cl30 -0.00186 -0.00456 -0.00519
Cl31 -0.00014 -0.00126 0.00019
Cl32 -0.00097 -0.00049 0.00105
Cl33 -0.00379 0.00203 -0.00295
Cl34 0.00232 0.00342 0.00062
Cl35 0.00094 0.00069 -0.00551
Cl36 0.00346 0.00914 0.07049
Rb1 -0.00044 -0.00109 -0.00166
Rb2 0.00006 -0.00028 0.00078
Rb3 0.00056 0.00049 0.00090
Rb4 -0.00075 0.00067 0.00051
Tl1 0.00037 0.00059 0.00029
Tl2 -0.00043 -0.00009 0.00073
Tl3 -0.00016 0.00066 0.00198
Tl4 -0.00009 -0.00091 0.00049
V1 -0.00039 -0.00092 -0.00110
V2 0.00055 0.00032 -0.00085
V3 0.00020 0.00018 -0.00093
V4 -0.00003 0.00052 0.00006
V5 0.00066 0.00019 0.00102
V6 0.00012 0.00049 0.00113
V7 0.00034 -0.00041 0.00015
V8 0.00132 -0.00002 0.00303
V9 0.00028 0.00029 0.00050
V10 0.00306 -0.00121 -0.04340
V11 0.00004 0.00019 0.00105
V12 -0.00652 -0.00496 -0.00771
K1 -0.00187 -0.00075 -0.00239
K2 0.00023 -0.00016 0.00095
K3 0.00030 0.00113 -0.00051
K4 0.00015 -0.00144 -0.00082

Rb1 moved by 0.01500 -0.00001 -0.00003
Cl1 -0.00026 0.00025 0.00060
Cl2 0.00030 -0.00016 -0.00010
Cl3 0.00200 0.00096 -0.00077
Cl4 0.00079 0.00029 -0.00093
Cl5 0.00015 0.00112 -0.00028
Cl6 -0.00056 -0.00075 0.00066
Cl7 -0.00009 -0.00213 0.00049
Cl8 -0.00068 -0.00028 0.00070
Cl9 0.00462 0.00013 0.00321
Cl10 0.00220 -0.00068 -0.00038
Cl11 -0.00185 -0.00052 -0.00060
Cl12 -0.00108 -0.00005 0.00135
Cl13 -0.00106 0.00039 0.00019
Cl14 0.00021 -0.00094 -0.00104
Cl15 0.00080 -0.00047 -0.00042
Cl16 0.00020 -0.00024 -0.00048
Cl17 -0.00051 0.00117 -0.00090
Cl18 0.00066 -0.00096 0.00076
Cl19 -0.00033 -0.00141 0.00029
Cl20 -0.00138 -0.00047 0.00005
Cl21 -0.00024 0.00077 0.00099
Cl22 0.00011 0.00093 -0.00034
Cl23 0.00178 0.00013 0.00135
Cl24 -0.00043 -0.00016 0.00046
Cl25 -0.00118 0.00105 -0.00012
Cl26 0.00275 -0.00020 -0.00156
Cl27 0.00013 -0.00021 -0.00043
Cl28 0.00094 0.00035 -0.00181
Cl29 0.00021 0.00115 -0.00074
Cl30 0.00026 -0.00069 0.00041
Cl31 0.00387 -0.00353 0.00553
Cl32 0.00042 -0.00044 0.00072
Cl33 0.00014 -0.00004 -0.00026
Cl34 0.00154 0.00117 -0.00158
Cl35 0.00099 0.00028 -0.00082
Cl36 0.00020 -0.00118 0.00111
Rb1 -0.02378 0.00641 -0.00261
Rb2 0.00020 0.00020 0.00013
Rb3 0.00030 -0.00004 0.00039
Rb4 -0.00028 -0.00015 -0.00033
Tl1 -0.00014 0.00061 -0.00033
Tl2 0.00044 -0.00056 -0.00068
Tl3 -0.00064 -0.00034 0.00016
Tl4 0.00049 -0.00010 0.00045
V1 0.00022 0.00026 -0.00038
V2 0.00460 0.00079 -0.00138
V3 -0.00099 0.00127 0.00009
V4 -0.00080 0.00014 -0.00383
V5 0.00065 0.00041 0.00051
V6 -0.00029 0.00002 0.00025
V7 -0.00003 0.00009 -0.00076
V8 -0.00032 0.00003 0.00101
V9 -0.00157 -0.00129 0.00109
V10 -0.00092 -0.00089 -0.00035
V11 0.00093 -0.00054 0.00186
V12 0.00409 -0.00275 -0.00107
K1 -0.00036 0.00114 -0.00037
K2 -0.00035 0.00078 0.00033
K3 0.00280 0.00055 0.00007
K4 0.00029 -0.00080 0.00048

Rb1 moved by -0.01500 0.00001 0.00003
Cl1 -0.00056 0.00065 0.00077
Cl2 0.00081 -0.00061 -0.00029
Cl3 0.00010 -0.00201 0.00117
Cl4 0.00103 0.00058 -0.00091
Cl5 0.00001 0.00116 -0.00013
Cl6 0.00107 -0.00110 0.00107
Cl7 0.00068 -0.00009 0.00147
Cl8 -0.00060 -0.00021 0.00096
Cl9 -0.00623 0.00096 -0.00110
Cl10 -0.00126 0.00237 0.00102
Cl11 0.00373 0.00110 -0.00048
Cl12 0.00043 0.00040 0.00094
Cl13 -0.00110 0.00021 0.00034
Cl14 0.00054 -0.00075 -0.00059
Cl15 0.00083 -0.00025 -0.00035
Cl16 0.00035 -0.00044 -0.00038
Cl17 -0.00015 0.00103 -0.00065
Cl18 -0.00004 -0.00094 0.00028
Cl19 -0.00015 -0.00146 0.00027
Cl20 -0.00030 -0.00024 -0.00008
Cl21 -0.00057 0.00042 0.00036
Cl22 0.00013 0.00103 -0.00040
Cl23 -0.00005 -0.00043 -0.00126
Cl24 -0.00041 -0.00014 0.00043
Cl25 -0.00095 0.00025 -0.00007
Cl26 -0.00159 -0.00110 0.00030
Cl27 0.00085 -0.00105 -0.00098
Cl28 0.00023 -0.00017 -0.00149
Cl29 -0.00051 0.00116 -0.00073
Cl30 -0.00019 -0.00103 0.00005
Cl31 -0.00417 0.00103 -0.00564
Cl32 -0.00232 -0.00007 0.00093
Cl33 -0.00106 0.00093 0.00048
Cl34 -0.00164 0.00050 0.00033
Cl35 0.00059 0.00003 -0.00153
Cl36 -0.00207 0.00051 0.00084
Rb1 0.02335 -0.00671 0.00172
Rb2 0.00010 -0.00028 0.00035
Rb3 0.00021 -0.00030 0.00085
Rb4 -0.00037 0.00017 -0.00009
Tl1 0.00075 0.00072 0.00010
Tl2 -0.00121 -0.00018 -0.00049
Tl3 -0.00033 0.00111 -0.00183
Tl4 -0.00120 -0.00021 0.00018
V1 -0.00063 -0.00088 -0.00071
V2 -0.00484 -0.00124 -0.00018
V3 0.00117 -0.00127 -0.00074
V4 0.00036 -0.00052 0.00195
V5 0.00024 0.00036 0.00049
V6 -0.00006 0.00016 -0.00028
V7 -0.00017 0.00033 -0.00058
V8 0.00011 -0.00061 0.00069
V9 0.00247 0.00129 0.00040
V10 0.00114 0.00143 0.00164
V11 -0.00075 0.00074 0.00002
V12 -0.00403 0.00283 0.00118
K1 -0.00012 -0.00050 -0.00075
K2 0.00092 0.00039 0.00081
K3 -0.00234 0.00076 0.00000
K4 -0.00006 0.00006 0.00035

Rb1 moved by 0.00474 0.01423 -0.00001
Cl1 -0.00055 -0.00052 0.00019
Cl2 0.00065 -0.00061 -0.00057
Cl3 0.00208 0.00359 -0.00121
Cl4 0.00029 -0.00038 -0.00101
Cl5 0.00000 0.00021 0.00003
Cl6 0.00015 -0.00124 0.00114
Cl7 -0.00082 -0.00209 -0.00019
Cl8 -0.00075 -0.00042 0.00055
Cl9 0.00039 0.00115 0.00189
Cl10 0.00037 0.00232 0.00026
Cl11 -0.00028 0.00048 -0.00085
Cl12 -0.00070 0.00055 0.00166
Cl13 -0.00109 0.00019 0.00049
Cl14 0.00043 -0.00062 -0.00062
Cl15 0.00078 -0.00037 -0.00047
Cl16 0.00034 -0.00066 -0.00033
Cl17 -0.00026 0.00092 -0.00046
Cl18 0.00050 -0.00084 0.00094
Cl19 -0.00022 -0.00128 0.00000
Cl20 -0.00087 -0.00003 0.00038
Cl21 -0.00037 0.00100 0.00073
Cl22 -0.00008 0.00122 -0.00095
Cl23 0.00148 0.00053 0.00155
Cl24 -0.00056 -0.00039 0.00034
Cl25 -0.00052 0.00034 0.00036
Cl26 0.00206 0.00079 -0.00196
Cl27 0.00099 -0.00101 -0.00123
Cl28 0.00078 -0.00001 -0.00084
Cl29 -0.00026 -0.00020 -0.00041
Cl30 -0.00011 -0.00160 -0.00009
Cl31 -0.00119 -0.00009 -0.00170
Cl32 -0.00153 0.00108 0.00094
Cl33 -0.00068 -0.00004 -0.00135
Cl34 0.00018 0.00208 -0.00119
Cl35 0.00092 0.00014 -0.00185
Cl36 -0.00109 0.00401 0.00036
Rb1 -0.00161 -0.01825 0.00577
Rb2 0.00030 0.00058 -0.00030
Rb3 0.00054 0.00047 -0.00001
Rb4 -0.00040 0.00044 -0.00033
Tl1 0.00008 0.00085 0.00152
Tl2 0.00004 -0.00101 0.00013
Tl3 -0.00086 0.00049 -0.00172
Tl4 -0.00008 -0.00071 0.00115
V1 0.00037 0.00113 -0.00009
V2 0.00253 -0.00123 -0.00161
V3 0.00147 0.00322 0.00029
V4 -0.00017 -0.00215 -0.00297
V5 0.00037 0.00036 0.00018
V6 -0.00021 0.00002 0.00034
V7 -0.00013 0.00064 -0.00070
V8 0.00000 0.00038 0.00171
V9 -0.00128 0.00242 -0.00218
V10 -0.00100 0.00086 0.00317
V11 -0.00027 0.00020 0.00022
V12 -0.00153 -0.00058 0.00022
K1 0.00071 0.00256 -0.00017
K2 0.00029 -0.00014 0.00044
K3 0.00093 -0.00008 0.00013
K4 -0.00038 0.00118 0.00038

Rb1 moved by -0.00474 -0.01423 0.00001
Cl1 -0.00027 0.00143 0.00119
Cl2 0.00047 -0.00016 0.00019
Cl3 0.00012 -0.00448 0.00148
Cl4 0.00153 0.00124 -0.00083
Cl5 0.00016 0.00207 -0.00044
Cl6 0.00036 -0.00060 0.00060
Cl7 0.00143 -0.00014 0.00215
Cl8 -0.00053 -0.00008 0.00111
Cl9 -0.00148 -0.00015 0.00040
Cl10 0.00035 -0.00055 0.00052
Cl11 0.00215 0.00011 -0.00023
Cl12 0.00005 -0.00019 0.00062
Cl13 -0.00108 0.00041 0.00004
Cl14 0.00032 -0.00106 -0.00101
Cl15 0.00085 -0.00035 -0.00030
Cl16 0.00021 -0.00002 -0.00052
Cl17 -0.00040 0.00128 -0.00109
Cl18 0.00012 -0.00105 0.00011
Cl19 -0.00027 -0.00158 0.00057
Cl20 -0.00081 -0.00068 -0.00041
Cl21 -0.00044 0.00019 0.00062
Cl22 0.00033 0.00074 0.00020
Cl23 0.00025 -0.00082 -0.00146
Cl24 -0.00028 0.00009 0.00054
Cl25 -0.00161 0.00095 -0.00055
Cl26 -0.00098 -0.00223 0.00080
Cl27 0.00000 -0.00025 -0.00017
Cl28 0.00038 0.00019 -0.00246
Cl29 -0.00004 0.00252 -0.00107
Cl30 0.00018 -0.00012 0.00055
Cl31 0.00079 -0.00229 0.00136
Cl32 -0.00031 -0.00178 0.00069
Cl33 -0.00023 0.00093 0.00157
Cl34 -0.00017 -0.00045 -0.00017
Cl35 0.00067 0.00017 -0.00050
Cl36 -0.00086 -0.00440 0.00161
Rb1 0.00082 0.01786 -0.00668
Rb2 0.00000 -0.00067 0.00077
Rb3 -0.00002 -0.00081 0.00126
Rb4 -0.00025 -0.00043 -0.00009
Tl1 0.00055 0.00049 -0.00176
Tl2 -0.00081 0.00028 -0.00128
Tl3 -0.00012 0.00028 0.00006
Tl4 -0.00061 0.00040 -0.00052
V1 -0.00078 -0.00175 -0.00101
V2 -0.00276 0.00074 0.00008
V3 -0.00131 -0.00326 -0.00094
V4 -0.00025 0.00174 0.00111
V5 0.00053 0.00041 0.00081
V6 -0.00014 0.00016 -0.00036
V7 -0.00008 -0.00022 -0.00065
V8 -0.00021 -0.00095 0.00000
V9 0.00220 -0.00246 0.00372
V10 0.00119 -0.00032 -0.00186
V11 0.00045 -0.00001 0.00166
V12 0.00161 0.00058 -0.00013
K1 -0.00118 -0.00190 -0.00095
K2 0.00029 0.00132 0.00070
K3 -0.00048 0.00141 -0.00007
K4 0.00061 -0.00193 0.00045

Rb1 moved by 0.00334 0.00540 0.01359
Cl1 -0.00043 0.00014 0.00091
Cl2 0.00060 -0.00072 -0.00034
Cl3 0.00110 -0.00014 0.00165
Cl4 0.00072 0.00019 -0.00039
Cl5 0.00004 0.00109 -0.00008
Cl6 0.00048 -0.00068 0.00171
Cl7 -0.00038 -0.00250 0.00095
Cl8 -0.00068 -0.00047 0.00039
Cl9 0.00260 0.00084 0.00345
Cl10 0.00006 0.00161 0.00181
Cl11 -0.00018 0.00010 0.00076
Cl12 0.00002 0.00050 0.00103
Cl13 -0.00112 0.00047 -0.00020
Cl14 0.00018 -0.00083 -0.00147
Cl15 0.00048 -0.00057 -0.00136
Cl16 0.00027 -0.00038 -0.00079
Cl17 -0.00050 0.00139 -0.00129
Cl18 0.00045 -0.00036 -0.00022
Cl19 -0.00030 -0.00140 -0.00044
Cl20 -0.00101 -0.00015 -0.00049
Cl21 -0.00002 0.00030 -0.00015
Cl22 -0.00020 0.00067 -0.00159
Cl23 0.00241 0.00091 0.00679
Cl24 -0.00062 -0.00054 -0.00046
Cl25 -0.00115 0.00120 0.00016
Cl26 0.00082 -0.00013 0.00063
Cl27 0.00090 -0.00110 -0.00064
Cl28 0.00083 0.00061 -0.00201
Cl29 -0.00002 0.00113 -0.00021
Cl30 -0.00011 -0.00149 -0.00007
Cl31 0.00509 -0.00409 0.00727
Cl32 -0.00127 0.00064 0.00252
Cl33 -0.00072 -0.00125 -0.00176
Cl34 -0.00059 0.00065 0.00139
Cl35 0.00094 -0.00017 -0.00233
Cl36 -0.00098 0.00135 0.00192
Rb1 -0.00528 0.00038 -0.02567
Rb2 0.00007 -0.00029 0.00057
Rb3 0.00032 -0.00030 0.00088
Rb4 -0.00047 0.00001 0.00038
Tl1 -0.00009 0.00217 0.00090
Tl2 -0.00019 -0.00008 0.00056
Tl3 0.00003 -0.00116 -0.00037
Tl4 -0.00018 0.00012 0.00155
V1 0.00005 0.00068 -0.00058
V2 0.00025 -0.00138 -0.00237
V3 0.00055 0.00101 -0.00203
V4 -0.00283 -0.00169 0.00141
V5 0.00075 0.00029 0.00133
V6 0.00001 0.00030 0.00288
V7 -0.00007 0.00033 -0.00014
V8 0.00007 0.00102 0.00285
V9 -0.00019 -0.00239 -0.00067
V10 -0.00098 0.00272 0.00198
V11 0.00073 -0.00094 0.00247
V12 -0.00097 0.00005 -0.00261
K1 0.00024 0.00135 -0.00126
K2 -0.00003 0.00029 0.00235
K3 0.00079 0.00042 -0.00135
K4 -0.00008 0.00016 -0.00007

Rb1 moved by -0.00334 -0.00540 -0.01359
Cl1 -0.00039 0.00077 0.00046
Cl2 0.00052 -0.00005 -0.00005
Cl3 0.00096 -0.00098 -0.00120
Cl4 0.00109 0.00068 -0.00145
Cl5 0.00012 0.00119 -0.00033
Cl6 0.00004 -0.00117 0.00002
Cl7 0.00099 0.00028 0.00100
Cl8 -0.00060 -0.00002 0.00127
Cl9 -0.00380 0.00018 -0.00117
Cl10 0.00070 0.00014 -0.00107
Cl11 0.00206 0.00048 -0.00184
Cl12 -0.00067 -0.00015 0.00124
Cl13 -0.00105 0.00013 0.00073
Cl14 0.00057 -0.00085 -0.00015
Cl15 0.00115 -0.00015 0.00059
Cl16 0.00027 -0.00030 -0.00007
Cl17 -0.00015 0.00081 -0.00026
Cl18 0.00017 -0.00154 0.00127
Cl19 -0.00019 -0.00147 0.00100
Cl20 -0.00068 -0.00056 0.00046
Cl21 -0.00079 0.00089 0.00150
Cl22 0.00044 0.00130 0.00084
Cl23 -0.00077 -0.00126 -0.00732
Cl24 -0.00023 0.00023 0.00135
Cl25 -0.00098 0.00009 -0.00034
Cl26 0.00040 -0.00111 -0.00194
Cl27 0.00008 -0.00016 -0.00075
Cl28 0.00033 -0.00043 -0.00129
Cl29 -0.00028 0.00118 -0.00126
Cl30 0.00018 -0.00023 0.00053
Cl31 -0.00525 0.00148 -0.00729
Cl32 -0.00061 -0.00118 -0.00087
Cl33 -0.00019 0.00213 0.00198
Cl34 0.00050 0.00101 -0.00265
Cl35 0.00065 0.00048 -0.00002
Cl36 -0.00090 -0.00199 0.00003
Rb1 0.00451 -0.00046 0.02505
Rb2 0.00024 0.00020 -0.00009
Rb3 0.00020 -0.00003 0.00036
Rb4 -0.00017 0.00000 -0.00080
Tl1 0.00071 -0.00086 -0.00114
Tl2 -0.00058 -0.00065 -0.00171
Tl3 -0.00102 0.00194 -0.00129
Tl4 -0.00051 -0.00043 -0.00093
V1 -0.00046 -0.00131 -0.00051
V2 -0.00051 0.00090 0.00085
V3 -0.00037 -0.00101 0.00139
V4 0.00245 0.00133 -0.00329
V5 0.00014 0.00047 -0.00034
V6 -0.00036 -0.00011 -0.00293
V7 -0.00014 0.00010 -0.00120
V8 -0.00028 -0.00158 -0.00113
V9 0.00107 0.00238 0.00215
V10 0.00116 -0.00215 -0.00069
V11 -0.00055 0.00113 -0.00060
V12 0.00106 -0.00003 0.00269
K1 -0.00072 -0.00071 0.00013
K2 0.00060 0.00087 -0.00119
K3 -0.00033 0.00091 0.00141
K4 0.00031 -0.00090 0.00090

Rb2 moved by 0.01500 -0.00001 -0.00003
Cl1 0.00048 0.00099 0.00169
Cl2 -0.00012 -0.00003 -0.00022
Cl3 0.00239 -0.00035 -0.00030
Cl4 0.00115 0.00059 -0.00058
Cl5 0.00112 0.00146 -0.00153
Cl6 -0.00022 -0.00032 0.00006
Cl7 0.00057 -0.00092 0.00112
Cl8 0.00029 -0.00186 0.00117
Cl9 -0.00071 0.00061 0.00115
Cl10 0.00069 0.00091 0.00042
Cl11 0.00109 0.00035 -0.00059
Cl12 0.00125 -0.00073 0.00083
Cl13 -0.00387 0.00089 -0.00015
Cl14 0.00145 -0.00018 -0.00131
Cl15 0.00038 -0.00027 -0.00051
Cl16 0.00479 0.00142 0.00080
Cl17 0.00132 0.00012 -0.00135
Cl18 0.00334 0.00340 0.00270
Cl19 -0.00103 -0.00169 0.00023
Cl20 -0.00119 -0.00056 0.00041
Cl21 -0.00017 0.00021 0.00073
Cl22 0.00015 0.00078 -0.00041
Cl23 0.00076 -0.00049 0.00023
Cl24 -0.00049 -0.00035 0.00020
Cl25 -0.00085 0.00078 0.00023
Cl26 0.00058 -0.00061 -0.00066
Cl27 0.00039 -0.00067 -0.00077
Cl28 0.00131 0.00022 -0.00223
Cl29 -0.00012 0.00113 -0.00081
Cl30 -0.00001 -0.00082 0.00026
Cl31 0.00007 -0.00121 0.00008
Cl32 -0.00093 -0.00025 0.00073
Cl33 -0.00041 0.00039 0.00011
Cl34 -0.00014 0.00082 -0.00072
Cl35 0.00073 0.00018 -0.00122
Cl36 -0.00123 -0.00049 0.00121
Rb1 -0.00033 0.00002 -0.00062
Rb2 -0.02076 -0.00495 0.00343
Rb3 0.00084 -0.00015 0.00078
Rb4 -0.00091 -0.00034 -0.00028
Tl1 0.00016 0.00195 0.00004
Tl2 -0.00014 -0.00123 -0.00059
Tl3 0.00266 0.00059 -0.00103
Tl4 -0.00027 0.00025 0.00020
V1 -0.00078 -0.00233 -0.00225
V2 -0.00112 -0.00091 0.00020
V3 -0.00005 0.00022 -0.00020
V4 -0.00191 0.00101 -0.00144
V5 0.00449 0.00164 -0.00194
V6 0.00057 0.00118 0.00015
V7 0.00444 -0.00103 -0.00055
V8 -0.00001 -0.00028 0.00090
V9 0.00024 -0.00009 0.00110
V10 0.00017 0.00027 0.00056
V11 -0.00094 0.00029 -0.00060
V12 0.00049 -0.00034 0.00042
K1 -0.00058 0.00027 -0.00076
K2 0.00017 0.00012 0.00129
K3 0.00028 0.00059 -0.00013
K4 0.00066 -0.00035 0.00033

Rb2 moved by -0.01500 0.00001 0.00003
Cl1 -0.00132 -0.00009 -0.00033
Cl2 0.00123 -0.00074 -0.00017
Cl3 -0.00032 -0.00076 0.00075
Cl4 0.00066 0.00028 -0.00126
Cl5 -0.00113 0.00086 0.00124
Cl6 0.00073 -0.00152 0.00167
Cl7 0.00003 -0.00131 0.00084
Cl8 -0.00160 0.00143 0.00048
Cl9 -0.00039 0.00038 0.00113
Cl10 0.00004 0.00084 0.00035
Cl11 0.00078 0.00023 -0.00049
Cl12 -0.00186 0.00101 0.00146
Cl13 0.00169 -0.00029 0.00068
Cl14 -0.00068 -0.00150 -0.00033
Cl15 0.00125 -0.00045 -0.00026
Cl16 -0.00380 -0.00192 -0.00160
Cl17 -0.00187 0.00204 -0.00030
Cl18 -0.00279 -0.00548 -0.00172
Cl19 0.00055 -0.00119 0.00034
Cl20 -0.00049 -0.00016 -0.00044
Cl21 -0.00064 0.00099 0.00062
Cl22 0.00010 0.00119 -0.00034
Cl23 0.00096 0.00018 -0.00015
Cl24 -0.00036 0.00004 0.00068
Cl25 -0.00128 0.00052 -0.00041
Cl26 0.00063 -0.00063 -0.00064
Cl27 0.00059 -0.00059 -0.00062
Cl28 -0.00015 -0.00003 -0.00107
Cl29 -0.00018 0.00118 -0.00067
Cl30 0.00008 -0.00090 0.00019
Cl31 -0.00045 -0.00119 -0.00039
Cl32 -0.00096 -0.00024 0.00091
Cl33 -0.00051 0.00050 0.00010
Cl34 0.00013 0.00081 -0.00063
Cl35 0.00085 0.00012 -0.00113
Cl36 -0.00063 -0.00019 0.00073
Rb1 -0.00043 -0.00026 -0.00029
Rb2 0.02076 0.00480 -0.00292
Rb3 -0.00032 -0.00020 0.00046
Rb4 0.00026 0.00035 -0.00014
Tl1 0.00045 -0.00062 -0.00027
Tl2 -0.00063 0.00050 -0.00056
Tl3 -0.00364 0.00015 -0.00062
Tl4 -0.00043 -0.00055 0.00042
V1 0.00039 0.00172 0.00116
V2 0.00086 0.00044 -0.00173
V3 0.00023 -0.00024 -0.00047
V4 0.00150 -0.00137 -0.00044
V5 -0.00358 -0.00085 0.00289
V6 -0.00091 -0.00099 -0.00019
V7 -0.00465 0.00149 -0.00079
V8 -0.00020 -0.00030 0.00081
V9 0.00066 0.00006 0.00040
V10 0.00003 0.00027 0.00074
V11 0.00111 -0.00009 0.00249
V12 -0.00042 0.00036 -0.00033
K1 0.00011 0.00036 -0.00037
K2 0.00041 0.00105 -0.00014
K3 0.00018 0.00074 0.00019
K4 -0.00043 -0.00039 0.00050

Rb2 moved by 0.00474 0.01423 -0.00001
Cl1 0.00044 0.00252 0.00354
Cl2 0.00077 -0.00078 -0.00052
Cl3 0.00223 0.00090 -0.00062
Cl4 0.00125 0.00041 -0.00151
Cl5 0.00065 0.00290 -0.00064
Cl6 0.00056 0.00004 0.00117
Cl7 0.00045 -0.00199 0.00092
Cl8 -0.00123 0.00312 0.00009
Cl9 -0.00017 0.00034 0.00157
Cl10 0.00072 -0.00021 0.00104
Cl11 0.00116 0.00028 0.00026
Cl12 -0.00040 0.00153 0.00162
Cl13 -0.00192 0.00159 0.00052
Cl14 0.00090 0.00231 -0.00220
Cl15 0.00047 -0.00085 -0.00072
Cl16 0.00348 0.00139 0.00042
Cl17 -0.00019 0.00287 -0.00061
Cl18 0.00516 0.00639 0.00377
Cl19 -0.00028 -0.00183 0.00077
Cl20 -0.00110 -0.00012 0.00048
Cl21 -0.00028 -0.00089 0.00051
Cl22 -0.00001 -0.00020 -0.00022
Cl23 0.00018 -0.00129 0.00033
Cl24 -0.00062 -0.00067 -0.00010
Cl25 -0.00099 0.00085 -0.00015
Cl26 0.00053 -0.00086 -0.00092
Cl27 0.00043 -0.00068 -0.00059
Cl28 0.00094 0.00078 -0.00233
Cl29 -0.00030 0.00123 -0.00124
Cl30 0.00005 -0.00084 0.00010
Cl31 -0.00005 -0.00120 0.00019
Cl32 -0.00117 -0.00057 0.00040
Cl33 -0.00038 0.00022 0.00023
Cl34 0.00003 0.00064 -0.00037
Cl35 0.00078 -0.00017 -0.00113
Cl36 -0.00109 -0.00020 0.00124
Rb1 -0.00014 0.00047 -0.00103
Rb2 -0.01096 -0.03054 -0.00154
Rb3 0.00051 -0.00048 0.00114
Rb4 -0.00083 0.00056 0.00106
Tl1 0.00102 0.00334 -0.00015
Tl2 -0.00104 0.00186 -0.00067
Tl3 0.00054 -0.00109 -0.00134
Tl4 -0.00017 0.00084 -0.00047
V1 -0.00238 0.00060 0.00160
V2 -0.00166 0.00030 -0.00288
V3 0.00017 0.00116 0.00084
V4 0.00017 0.00487 -0.00231
V5 0.00317 -0.00070 -0.00148
V6 0.00097 0.00273 0.00059
V7 -0.00028 -0.00055 -0.00060
V8 0.00005 0.00034 0.00098
V9 0.00043 0.00006 0.00140
V10 0.00007 0.00040 0.00042
V11 -0.00010 -0.00169 -0.00001
V12 -0.00005 -0.00010 -0.00031
K1 -0.00039 -0.00058 -0.00068
K2 -0.00030 0.00077 -0.00045
K3 0.00010 0.00110 -0.00017
K4 0.00027 -0.00074 0.00079

Rb2 moved by -0.00474 -0.01423 0.00001
Cl1 -0.00125 -0.00152 -0.00200
Cl2 0.00034 0.00001 0.00013
Cl3 -0.00020 -0.00210 0.00117
Cl4 0.00057 0.00046 -0.00033
Cl5 -0.00048 -0.00062 0.00023
Cl6 -0.00005 -0.00189 0.00056
Cl7 0.00015 -0.00023 0.00103
Cl8 -0.00016 -0.00342 0.00155
Cl9 -0.00094 0.00064 0.00072
Cl10 0.00000 0.00197 -0.00027
Cl11 0.00071 0.00030 -0.00134
Cl12 -0.00019 -0.00130 0.00068
Cl13 -0.00025 -0.00099 0.00001
Cl14 -0.00008 -0.00387 0.00042
Cl15 0.00116 0.00013 -0.00005
Cl16 -0.00275 -0.00202 -0.00125
Cl17 -0.00047 -0.00066 -0.00094
Cl18 -0.00490 -0.00884 -0.00294
Cl19 -0.00021 -0.00103 -0.00021
Cl20 -0.00058 -0.00060 -0.00051
Cl21 -0.00053 0.00209 0.00085
Cl22 0.00026 0.00216 -0.00053
Cl23 0.00154 0.00098 -0.00026
Cl24 -0.00022 0.00037 0.00099
Cl25 -0.00114 0.00044 -0.00004
Cl26 0.00068 -0.00037 -0.00038
Cl27 0.00055 -0.00058 -0.00081
Cl28 0.00023 -0.00059 -0.00097
Cl29 -0.00001 0.00109 -0.00024
Cl30 0.00002 -0.00088 0.00036
Cl31 -0.00034 -0.00120 -0.00050
Cl32 -0.00073 0.00008 0.00124
Cl33 -0.00053 0.00067 -0.00001
Cl34 -0.00003 0.00099 -0.00098
Cl35 0.00080 0.00048 -0.00121
Cl36 -0.00077 -0.00048 0.00071
Rb1 -0.00062 -0.00072 0.00013
Rb2 0.01146 0.03085 0.00205
Rb3 0.00001 0.00015 0.00010
Rb4 0.00019 -0.00054 -0.00149
Tl1 -0.00039 -0.00200 -0.00008
Tl2 0.00027 -0.00259 -0.00049
Tl3 -0.00153 0.00187 -0.00032
Tl4 -0.00053 -0.00115 0.00109
V1 0.00196 -0.00122 -0.00268
V2 0.00142 -0.00076 0.00136
V3 0.00000 -0.00117 -0.00150
V4 -0.00060 -0.00534 0.00046
V5 -0.00226 0.00144 0.00247
V6 -0.00133 -0.00255 -0.00063
V7 0.00008 0.00095 -0.00074
V8 -0.00026 -0.00091 0.00072
V9 0.00047 -0.00008 0.00011
V10 0.00014 0.00015 0.00088
V11 0.00028 0.00186 0.00190
V12 0.00012 0.00013 0.00040
K1 -0.00009 0.00122 -0.00045
K2 0.00087 0.00039 0.00160
K3 0.00036 0.00023 0.00023
K4 -0.00004 -0.00001 0.00004

Rb2 moved by 0.00334 0.00540 0.01359
Cl1 0.00103 0.00347 0.00602
Cl2 0.00088 -0.00075 0.00010
Cl3 0.00056 -0.00036 0.00250
Cl4 0.00136 0.00009 -0.00173
Cl5 0.00005 0.00167 0.00137
Cl6 -0.00062 0.00024 0.00001
Cl7 0.00048 -0.00201 0.00104
Cl8 -0.00064 0.00041 0.00217
Cl9 -0.00072 0.00066 0.00124
Cl10 0.00045 0.00097 0.00077
Cl11 0.00098 0.00059 -0.00101
Cl12 -0.00015 0.00057 0.00241
Cl13 -0.00222 0.00127 0.00130
Cl14 0.00043 -0.00131 0.00080
Cl15 0.00062 -0.00068 -0.00020
Cl16 0.00297 0.00092 0.00148
Cl17 -0.00085 0.00247 0.00050
Cl18 0.00422 0.00454 0.00369
Cl19 -0.00005 -0.00120 0.00108
Cl20 -0.00044 0.00006 -0.00039
Cl21 -0.00021 -0.00008 0.00112
Cl22 0.00009 0.00060 -0.00006
Cl23 0.00071 -0.00059 0.00074
Cl24 -0.00062 -0.00047 0.00016
Cl25 -0.00091 0.00028 -0.00101
Cl26 0.00032 -0.00093 -0.00156
Cl27 0.00048 -0.00073 -0.00127
Cl28 0.00053 0.00011 -0.00423
Cl29 -0.00057 0.00071 -0.00179
Cl30 0.00003 -0.00107 -0.00012
Cl31 -0.00030 -0.00083 -0.00095
Cl32 -0.00130 -0.00066 -0.00002
Cl33 -0.00053 0.00052 -0.00016
Cl34 -0.00008 0.00106 -0.00110
Cl35 0.00078 0.00005 -0.00121
Cl36 -0.00091 -0.00019 0.00049
Rb1 -0.00038 -0.00036 -0.00015
Rb2 -0.00339 -0.01490 -0.01682
Rb3 0.00044 0.00021 0.00142
Rb4 -0.00065 0.00148 0.00073
Tl1 0.00084 0.00233 -0.00116
Tl2 -0.00049 0.00030 -0.00118
Tl3 0.00026 -0.00061 -0.00249
Tl4 -0.00060 -0.00056 0.00073
V1 -0.00282 0.00234 -0.00001
V2 0.00041 -0.00194 -0.00100
V3 0.00027 0.00184 0.00189
V4 -0.00071 0.00065 -0.00367
V5 -0.00040 -0.00131 -0.00132
V6 0.00035 0.00177 -0.00004
V7 0.00022 0.00001 -0.00275
V8 0.00010 0.00001 0.00103
V9 0.00071 0.00030 0.00318
V10 0.00025 0.00030 0.00119
V11 -0.00107 -0.00084 0.00356
V12 0.00031 -0.00069 0.00111
K1 -0.00047 -0.00002 0.00094
K2 0.00079 -0.00052 0.00089
K3 0.00007 0.00074 0.00056
K4 0.00032 -0.00007 0.00119

Rb2 moved by -0.00334 -0.00540 -0.01359
Cl1 -0.00178 -0.00223 -0.00423
Cl2 0.00023 -0.00001 -0.00048
Cl3 0.00150 -0.00078 -0.00202
Cl4 0.00046 0.00077 -0.00011
Cl5 0.00008 0.00062 -0.00176
Cl6 0.00113 -0.00208 0.00172
Cl7 0.00012 -0.00022 0.00092
Cl8 -0.00064 -0.00091 -0.00050
Cl9 -0.00038 0.00032 0.00105
Cl10 0.00028 0.00078 0.00001
Cl11 0.00089 -0.00001 -0.00007
Cl12 -0.00051 -0.00020 -0.00012
Cl13 0.00004 -0.00067 -0.00078
Cl14 0.00034 -0.00035 -0.00245
Cl15 0.00101 -0.00004 -0.00058
Cl16 -0.00234 -0.00157 -0.00234
Cl17 0.00027 -0.00030 -0.00213
Cl18 -0.00379 -0.00674 -0.00270
Cl19 -0.00043 -0.00167 -0.00052
Cl20 -0.00124 -0.00078 0.00035
Cl21 -0.00060 0.00128 0.00023
Cl22 0.00016 0.00137 -0.00069
Cl23 0.00101 0.00028 -0.00067
Cl24 -0.00023 0.00017 0.00073
Cl25 -0.00123 0.00101 0.00083
Cl26 0.00089 -0.00031 0.00026
Cl27 0.00050 -0.00053 -0.00013
Cl28 0.00063 0.00006 0.00093
Cl29 0.00027 0.00161 0.00032
Cl30 0.00004 -0.00065 0.00057
Cl31 -0.00009 -0.00157 0.00064
Cl32 -0.00059 0.00017 0.00167
Cl33 -0.00038 0.00037 0.00037
Cl34 0.00008 0.00057 -0.00025
Cl35 0.00080 0.00026 -0.00114
Cl36 -0.00095 -0.00049 0.00146
Rb1 -0.00038 0.00011 -0.00076
Rb2 0.00370 0.01476 0.01700
Rb3 0.00007 -0.00055 -0.00017
Rb4 0.00001 -0.00148 -0.00115
Tl1 -0.00021 -0.00100 0.00091
Tl2 -0.00028 -0.00103 0.00002
Tl3 -0.00124 0.00139 0.00082
Tl4 -0.00010 0.00025 -0.00011
V1 0.00238 -0.00294 -0.00109
V2 -0.00067 0.00146 -0.00054
V3 -0.00009 -0.00184 -0.00254
V4 0.00030 -0.00101 0.00180
V5 0.00128 0.00207 0.00232
V6 -0.00070 -0.00158 0.00001
V7 -0.00041 0.00041 0.00141
V8 -0.00031 -0.00059 0.00068
V9 0.00019 -0.00032 -0.00170
V10 -0.00005 0.00024 0.00010
V11 0.00128 0.00104 -0.00169
V12 -0.00023 0.00071 -0.00102
K1 -0.00001 0.00065 -0.00206
K2 -0.00022 0.00170 0.00027
K3 0.00039 0.00059 -0.00050
K4 -0.00008 -0.00067 -0.00037

Rb3 moved by 0.01500 -0.00001 -0.00003
Cl1 -0.00018 0.00056 0.00103
Cl2 0.00050 -0.00039 -0.00018
Cl3 0.00096 -0.00059 0.00010
Cl4 0.00163 0.00058 -0.00153
Cl5 0.00013 0.00117 -0.00027
Cl6 0.00020 -0.00085 0.00090
Cl7 0.00058 -0.00115 0.00127
Cl8 -0.00061 -0.00028 0.00079
Cl9 -0.00052 0.00044 0.00114
Cl10 0.00021 0.00090 0.00034
Cl11 0.00088 0.00032 -0.00058
Cl12 -0.00059 0.00005 0.00138
Cl13 -0.00006 0.00086 0.00109
Cl14 -0.00034 -0.00052 -0.00086
Cl15 0.00223 -0.00019 -0.00074
Cl16 0.00049 -0.00018 -0.00007
Cl17 0.00156 0.00165 -0.00252
Cl18 0.00000 -0.00032 -0.00053
Cl19 -0.00004 -0.00122 0.00047
Cl20 -0.00005 -0.00158 0.00030
Cl21 -0.00059 0.00077 0.00061
Cl22 0.00049 0.00102 -0.00031
Cl23 0.00104 -0.00008 -0.00005
Cl24 0.00155 -0.00087 0.00014
Cl25 -0.00393 0.00129 -0.00064
Cl26 0.00176 0.00013 -0.00115
Cl27 0.00001 -0.00049 -0.00078
Cl28 0.00534 0.00201 -0.00040
Cl29 0.00149 0.00026 -0.00118
Cl30 0.00331 0.00343 0.00239
Cl31 -0.00106 -0.00149 -0.00016
Cl32 -0.00131 -0.00041 0.00135
Cl33 -0.00017 0.00010 0.00014
Cl34 -0.00003 0.00062 -0.00076
Cl35 0.00072 -0.00013 -0.00096
Cl36 -0.00105 -0.00051 0.00073
Rb1 -0.00034 0.00016 -0.00051
Rb2 0.00073 0.00003 0.00027
Rb3 -0.02200 -0.00584 0.00438
Rb4 0.00232 0.00012 -0.00031
Tl1 0.00038 0.00056 -0.00036
Tl2 -0.00028 -0.00014 -0.00088
Tl3 -0.00099 0.00029 -0.00106
Tl4 -0.00009 -0.00105 0.00028
V1 -0.00044 -0.00040 -0.00022
V2 -0.00007 -0.00025 -0.00084
V3 -0.00100 0.00020 -0.00188
V4 0.00030 -0.00058 -0.00046
V5 -0.00020 -0.00178 -0.00116
V6 -0.00128 -0.00066 0.00097
V7 -0.00022 0.00046 -0.00052
V8 -0.00196 0.00090 0.00030
V9 0.00462 0.00124 -0.00202
V10 0.00092 0.00136 0.00085
V11 0.00486 -0.00114 0.00118
V12 0.00019 -0.00001 0.00009
K1 -0.00088 0.00000 -0.00058
K2 0.00022 0.00158 0.00074
K3 0.00012 0.00024 0.00069
K4 0.00071 -0.00036 0.00057

Rb3 moved by -0.01500 0.00001 0.00003
Cl1 -0.00064 0.00034 0.00035
Cl2 0.00061 -0.00037 -0.00020
Cl3 0.00111 -0.00051 0.00035
Cl4 0.00018 0.00028 -0.00032
Cl5 0.00003 0.00111 -0.00014
Cl6 0.00031 -0.00099 0.00083
Cl7 0.00002 -0.00108 0.00068
Cl8 -0.00067 -0.00022 0.00086
Cl9 -0.00058 0.00054 0.00115
Cl10 0.00051 0.00086 0.00043
Cl11 0.00099 0.00026 -0.00050
Cl12 -0.00007 0.00031 0.00091
Cl13 -0.00212 -0.00027 -0.00057
Cl14 0.00109 -0.00117 -0.00077
Cl15 -0.00059 -0.00054 -0.00002
Cl16 0.00005 -0.00050 -0.00079
Cl17 -0.00243 0.00060 0.00111
Cl18 0.00063 -0.00157 0.00157
Cl19 -0.00045 -0.00165 0.00009
Cl20 -0.00167 0.00093 -0.00033
Cl21 -0.00022 0.00043 0.00074
Cl22 -0.00024 0.00094 -0.00043
Cl23 0.00068 -0.00023 0.00013
Cl24 -0.00236 0.00049 0.00076
Cl25 0.00179 0.00000 0.00047
Cl26 -0.00054 -0.00136 -0.00016
Cl27 0.00097 -0.00077 -0.00061
Cl28 -0.00371 -0.00163 -0.00285
Cl29 -0.00170 0.00202 -0.00039
Cl30 -0.00330 -0.00533 -0.00200
Cl31 0.00067 -0.00092 -0.00014
Cl32 -0.00058 -0.00008 0.00030
Cl33 -0.00075 0.00079 0.00008
Cl34 0.00003 0.00100 -0.00059
Cl35 0.00087 0.00043 -0.00139
Cl36 -0.00080 -0.00018 0.00121
Rb1 -0.00043 -0.00041 -0.00039
Rb2 -0.00043 -0.00011 0.00021
Rb3 0.02222 0.00542 -0.00314
Rb4 -0.00297 -0.00013 -0.00010
Tl1 0.00024 0.00077 0.00012
Tl2 -0.00048 -0.00060 -0.00028
Tl3 0.00001 0.00048 -0.00061
Tl4 -0.00061 0.00075 0.00034
V1 0.00003 -0.00022 -0.00087
V2 -0.00018 -0.00022 -0.00069
V3 0.00116 -0.00020 0.00123
V4 -0.00072 0.00019 -0.00142
V5 0.00112 0.00256 0.00215
V6 0.00092 0.00084 -0.00101
V7 0.00002 -0.00005 -0.00083
V8 0.00175 -0.00146 0.00140
V9 -0.00371 -0.00123 0.00346
V10 -0.00071 -0.00081 0.00044
V11 -0.00469 0.00136 0.00071
V12 -0.00011 0.00003 0.00000
K1 0.00040 0.00064 -0.00054
K2 0.00035 -0.00040 0.00041
K3 0.00035 0.00109 -0.00063
K4 -0.00048 -0.00038 0.00026

Rb3 moved by 0.00474 0.01423 -0.00001
Cl1 -0.00034 0.00063 0.00070
Cl2 0.00047 -0.00074 -0.00038
Cl3 0.00104 -0.00054 0.00024
Cl4 0.00126 0.00114 -0.00155
Cl5 0.00003 0.00133 -0.00069
Cl6 0.00022 -0.00090 0.00073
Cl7 0.00055 -0.00117 0.00147
Cl8 -0.00085 -0.00072 0.00052
Cl9 -0.00049 0.00029 0.00117
Cl10 0.00037 0.00072 0.00070
Cl11 0.00093 -0.00004 -0.00053
Cl12 -0.00040 0.00033 0.00136
Cl13 0.00001 0.00267 0.00252
Cl14 0.00064 -0.00138 -0.00116
Cl15 0.00189 0.00109 -0.00075
Cl16 0.00060 -0.00039 -0.00109
Cl17 0.00018 0.00268 -0.00130
Cl18 0.00068 0.00001 0.00074
Cl19 -0.00011 -0.00238 0.00020
Cl20 -0.00108 0.00239 -0.00075
Cl21 -0.00006 0.00042 0.00113
Cl22 0.00052 -0.00011 0.00044
Cl23 0.00103 -0.00014 0.00069
Cl24 -0.00064 0.00120 0.00098
Cl25 -0.00201 0.00195 0.00024
Cl26 0.00131 0.00292 -0.00215
Cl27 0.00010 -0.00113 -0.00109
Cl28 0.00394 0.00202 -0.00069
Cl29 0.00004 0.00309 -0.00049
Cl30 0.00517 0.00649 0.00363
Cl31 -0.00033 -0.00160 0.00029
Cl32 -0.00121 0.00009 0.00145
Cl33 -0.00022 -0.00086 -0.00018
Cl34 -0.00019 -0.00043 -0.00060
Cl35 0.00012 -0.00077 -0.00075
Cl36 -0.00120 -0.00077 0.00041
Rb1 -0.00024 0.00057 -0.00088
Rb2 0.00036 -0.00034 0.00077
Rb3 -0.01202 -0.03080 -0.00114
Rb4 0.00067 -0.00094 -0.00058
Tl1 0.00008 0.00128 -0.00049
Tl2 -0.00007 0.00051 -0.00154
Tl3 -0.00075 -0.00098 -0.00089
Tl4 -0.00103 0.00214 0.00019
V1 -0.00027 -0.00027 0.00000
V2 -0.00019 -0.00012 -0.00092
V3 -0.00013 -0.00188 -0.00141
V4 -0.00028 -0.00032 -0.00119
V5 -0.00179 0.00148 0.00271
V6 -0.00162 0.00059 -0.00221
V7 -0.00004 0.00149 0.00065
V8 0.00027 0.00466 -0.00072
V9 0.00327 -0.00124 -0.00156
V10 0.00135 0.00289 0.00130
V11 0.00012 -0.00055 0.00099
V12 0.00024 0.00065 0.00021
K1 -0.00075 0.00073 0.00067
K2 0.00099 0.00280 0.00076
K3 -0.00033 0.00085 -0.00102
K4 0.00036 -0.00072 0.00088

Rb3 moved by -0.00474 -0.01423 0.00001
Cl1 -0.00048 0.00027 0.00067
Cl2 0.00065 -0.00003 -0.00001
Cl3 0.00102 -0.00057 0.00021
Cl4 0.00055 -0.00028 -0.00029
Cl5 0.00013 0.00095 0.00028
Cl6 0.00029 -0.00094 0.00101
Cl7 0.00005 -0.00106 0.00048
Cl8 -0.00042 0.00023 0.00114
Cl9 -0.00062 0.00069 0.00112
Cl10 0.00036 0.00103 0.00008
Cl11 0.00094 0.00062 -0.00055
Cl12 -0.00025 0.00003 0.00093
Cl13 -0.00216 -0.00196 -0.00182
Cl14 0.00011 -0.00030 -0.00047
Cl15 -0.00030 -0.00191 0.00008
Cl16 -0.00005 -0.00029 0.00023
Cl17 -0.00082 -0.00048 -0.00026
Cl18 -0.00005 -0.00191 0.00031
Cl19 -0.00038 -0.00048 0.00035
Cl20 -0.00069 -0.00293 0.00071
Cl21 -0.00075 0.00077 0.00021
Cl22 -0.00028 0.00208 -0.00120
Cl23 0.00069 -0.00017 -0.00062
Cl24 -0.00015 -0.00163 -0.00007
Cl25 -0.00013 -0.00066 -0.00042
Cl26 -0.00004 -0.00403 0.00069
Cl27 0.00088 -0.00013 -0.00031
Cl28 -0.00257 -0.00179 -0.00258
Cl29 -0.00035 -0.00077 -0.00099
Cl30 -0.00547 -0.00875 -0.00340
Cl31 -0.00005 -0.00079 -0.00060
Cl32 -0.00068 -0.00058 0.00019
Cl33 -0.00069 0.00176 0.00040
Cl34 0.00019 0.00205 -0.00075
Cl35 0.00147 0.00109 -0.00160
Cl36 -0.00065 0.00009 0.00153
Rb1 -0.00052 -0.00082 -0.00002
Rb2 -0.00005 0.00026 -0.00029
Rb3 0.01269 0.03085 0.00246
Rb4 -0.00133 0.00096 0.00016
Tl1 0.00054 0.00004 0.00026
Tl2 -0.00070 -0.00125 0.00039
Tl3 -0.00022 0.00175 -0.00077
Tl4 0.00033 -0.00245 0.00043
V1 -0.00014 -0.00035 -0.00108
V2 -0.00006 -0.00035 -0.00061
V3 0.00030 0.00187 0.00076
V4 -0.00014 -0.00006 -0.00069
V5 0.00268 -0.00072 -0.00171
V6 0.00128 -0.00040 0.00218
V7 -0.00016 -0.00107 -0.00200
V8 -0.00049 -0.00531 0.00245
V9 -0.00236 0.00120 0.00305
V10 -0.00115 -0.00235 -0.00002
V11 0.00007 0.00071 0.00089
V12 -0.00017 -0.00063 -0.00013
K1 0.00028 -0.00009 -0.00180
K2 -0.00041 -0.00161 0.00040
K3 0.00079 0.00047 0.00108
K4 -0.00013 -0.00001 -0.00005

Rb3 moved by 0.00334 0.00540 0.01359
Cl1 -0.00025 0.00013 -0.00029
Cl2 0.00032 -0.00064 -0.00108
Cl3 0.00096 -0.00069 -0.00032
Cl4 0.00077 0.00048 -0.00353
Cl5 -0.00034 0.00063 -0.00123
Cl6 0.00033 -0.00116 0.00036
Cl7 0.00016 -0.00069 0.00008
Cl8 -0.00099 -0.00068 0.00002
Cl9 -0.00055 0.00065 0.00067
Cl10 0.00026 0.00113 -0.00004
Cl11 0.00092 0.00017 -0.00067
Cl12 -0.00031 0.00037 0.00070
Cl13 0.00056 0.00371 0.00475
Cl14 0.00068 -0.00127 -0.00049
Cl15 0.00044 -0.00017 0.00163
Cl16 0.00071 -0.00072 -0.00118
Cl17 -0.00083 0.00148 0.00098
Cl18 -0.00035 0.00026 -0.00056
Cl19 0.00003 -0.00240 0.00034
Cl20 -0.00074 0.00011 0.00140
Cl21 -0.00054 0.00089 0.00075
Cl22 0.00022 0.00108 0.00006
Cl23 0.00090 0.00022 -0.00029
Cl24 -0.00024 0.00026 0.00174
Cl25 -0.00220 0.00174 0.00083
Cl26 0.00056 -0.00130 0.00114
Cl27 0.00026 -0.00112 -0.00071
Cl28 0.00338 0.00149 0.00038
Cl29 -0.00064 0.00263 0.00049
Cl30 0.00425 0.00476 0.00354
Cl31 0.00006 -0.00102 0.00060
Cl32 -0.00054 0.00015 0.00026
Cl33 -0.00015 -0.00013 0.00042
Cl34 -0.00018 0.00049 -0.00056
Cl35 0.00061 -0.00021 -0.00042
Cl36 -0.00113 -0.00068 0.00054
Rb1 -0.00053 -0.00037 -0.00010
Rb2 0.00044 0.00030 0.00102
Rb3 -0.00333 -0.01533 -0.01614
Rb4 0.00024 -0.00066 -0.00145
Tl1 0.00006 0.00074 0.00060
Tl2 -0.00038 -0.00076 -0.00022
Tl3 -0.00100 -0.00010 0.00109
Tl4 -0.00047 0.00055 -0.00030
V1 0.00005 -0.00008 0.00180
V2 0.00001 -0.00020 -0.00017
V3 -0.00096 -0.00096 0.00249
V4 0.00014 -0.00095 0.00013
V5 -0.00212 0.00307 0.00093
V6 0.00018 -0.00169 -0.00043
V7 -0.00002 0.00203 0.00147
V8 -0.00063 0.00069 -0.00195
V9 -0.00053 -0.00177 -0.00109
V10 0.00069 0.00200 0.00076
V11 0.00051 -0.00007 -0.00123
V12 0.00028 0.00036 0.00047
K1 -0.00053 0.00168 0.00049
K2 0.00071 0.00181 -0.00010
K3 0.00071 -0.00040 0.00039
K4 0.00026 -0.00001 0.00126

Rb3 moved by -0.00334 -0.00540 -0.01359
Cl1 -0.00058 0.00077 0.00167
Cl2 0.00080 -0.00013 0.00069
Cl3 0.00110 -0.00041 0.00076
Cl4 0.00104 0.00038 0.00169
Cl5 0.00050 0.00165 0.00083
Cl6 0.00019 -0.00068 0.00137
Cl7 0.00044 -0.00154 0.00188
Cl8 -0.00029 0.00019 0.00164
Cl9 -0.00056 0.00033 0.00161
Cl10 0.00047 0.00063 0.00081
Cl11 0.00096 0.00041 -0.00041
Cl12 -0.00034 -0.00001 0.00159
Cl13 -0.00266 -0.00278 -0.00382
Cl14 0.00007 -0.00041 -0.00113
Cl15 0.00118 -0.00058 -0.00237
Cl16 -0.00017 0.00003 0.00032
Cl17 0.00014 0.00073 -0.00251
Cl18 0.00097 -0.00214 0.00161
Cl19 -0.00051 -0.00047 0.00023
Cl20 -0.00094 -0.00083 -0.00142
Cl21 -0.00027 0.00031 0.00060
Cl22 0.00003 0.00088 -0.00080
Cl23 0.00082 -0.00053 0.00037
Cl24 -0.00062 -0.00056 -0.00085
Cl25 0.00006 -0.00045 -0.00102
Cl26 0.00067 0.00008 -0.00247
Cl27 0.00072 -0.00014 -0.00069
Cl28 -0.00211 -0.00128 -0.00369
Cl29 0.00042 -0.00035 -0.00206
Cl30 -0.00439 -0.00681 -0.00315
Cl31 -0.00045 -0.00138 -0.00091
Cl32 -0.00135 -0.00064 0.00138
Cl33 -0.00076 0.00101 -0.00021
Cl34 0.00017 0.00114 -0.00080
Cl35 0.00097 0.00051 -0.00193
Cl36 -0.00072 0.00000 0.00140
Rb1 -0.00023 0.00012 -0.00081
Rb2 -0.00013 -0.00038 -0.00055
Rb3 0.00385 0.01494 0.01715
Rb4 -0.00089 0.00067 0.00103
Tl1 0.00056 0.00059 -0.00083
Tl2 -0.00039 0.00003 -0.00095
Tl3 0.00001 0.00086 -0.00274
Tl4 -0.00023 -0.00086 0.00092
V1 -0.00045 -0.00054 -0.00291
V2 -0.00026 -0.00027 -0.00136
V3 0.00115 0.00097 -0.00315
V4 -0.00055 0.00056 -0.00200
V5 0.00298 -0.00228 0.00006
V6 -0.00054 0.00186 0.00038
V7 -0.00018 -0.00161 -0.00281
V8 0.00043 -0.00125 0.00366
V9 0.00141 0.00175 0.00260
V10 -0.00049 -0.00145 0.00054
V11 -0.00032 0.00025 0.00311
V12 -0.00021 -0.00033 -0.00038
K1 0.00006 -0.00106 -0.00162
K2 -0.00014 -0.00064 0.00124
K3 -0.00025 0.00173 -0.00032
K4 -0.00004 -0.00073 -0.00043

Rb4 moved by 0.01500 -0.00001 -0.00003
Cl1 -0.00053 0.00042 0.00059
Cl2 0.00065 -0.00037 -0.00022
Cl3 0.00123 -0.00042 0.00054
Cl4 0.00059 0.00028 -0.00068
Cl5 0.00001 0.00114 -0.00017
Cl6 0.00028 -0.00095 0.00082
Cl7 0.00009 -0.00105 0.00084
Cl8 -0.00071 -0.00017 0.00079
Cl9 -0.00057 0.00049 0.00114
Cl10 0.00066 0.00083 0.00058
Cl11 0.00096 0.00029 -0.00063
Cl12 0.00027 0.00031 0.00061
Cl13 -0.00157 0.00042 0.00023
Cl14 0.00066 -0.00122 -0.00073
Cl15 -0.00182 0.00032 -0.00110
Cl16 0.00019 -0.00049 -0.00067
Cl17 0.00292 0.00537 0.00126
Cl18 0.00168 -0.00182 0.00024
Cl19 -0.00019 -0.00163 0.00024
Cl20 -0.00089 -0.00078 0.00017
Cl21 0.00071 0.00124 0.00022
Cl22 -0.00066 0.00072 -0.00042
Cl23 0.00048 -0.00032 0.00048
Cl24 0.00353 0.00106 0.00164
Cl25 0.00037 0.00072 -0.00048
Cl26 0.00042 -0.00047 -0.00073
Cl27 0.00144 -0.00011 0.00030
Cl28 0.00247 -0.00052 -0.00204
Cl29 -0.00056 0.00173 -0.00172
Cl30 0.00142 -0.00020 -0.00115
Cl31 0.00019 -0.00116 -0.00016
Cl32 -0.00078 -0.00018 0.00073
Cl33 -0.00117 0.00078 0.00009
Cl34 0.00030 0.00101 -0.00049
Cl35 0.00172 -0.00160 -0.00105
Cl36 -0.00067 -0.00017 0.00132
Rb1 -0.00033 -0.00022 -0.00059
Rb2 -0.00043 -0.00039 0.00015
Rb3 0.00291 0.00001 0.00053
Rb4 -0.02088 -0.00499 0.00306
Tl1 0.00038 0.00105 -0.00023
Tl2 -0.00062 -0.00093 0.00036
Tl3 0.00034 0.00046 -0.00068
Tl4 -0.00053 0.00118 0.00047
V1 -0.00011 -0.00033 -0.00063
V2 -0.00031 -0.00028 -0.00043
V3 0.00060 -0.00038 0.00013
V4 -0.00121 0.00001 -0.00249
V5 0.00121 0.00149 0.00069
V6 0.00380 0.00131 -0.00250
V7 -0.00002 0.00017 -0.00067
V8 0.00455 -0.00154 0.00106
V9 -0.00063 -0.00071 0.00183
V10 -0.00058 -0.00184 -0.00103
V11 -0.00179 0.00128 0.00045
V12 -0.00014 0.00026 0.00018
K1 0.00034 0.00035 -0.00064
K2 0.00044 0.00002 0.00054
K3 0.00029 0.00081 -0.00012
K4 -0.00027 -0.00041 0.00022

Rb4 moved by -0.01500 0.00001 0.00003
Cl1 -0.00029 0.00048 0.00078
Cl2 0.00047 -0.00040 -0.00017
Cl3 0.00083 -0.00068 -0.00009
Cl4 0.00123 0.00058 -0.00116
Cl5 0.00015 0.00114 -0.00024
Cl6 0.00023 -0.00090 0.00091
Cl7 0.00051 -0.00118 0.00112
Cl8 -0.00057 -0.00032 0.00087
Cl9 -0.00053 0.00049 0.00114
Cl10 0.00007 0.00092 0.00019
Cl11 0.00092 0.00029 -0.00045
Cl12 -0.00092 0.00004 0.00169
Cl13 -0.00060 0.00018 0.00030
Cl14 0.00008 -0.00046 -0.00089
Cl15 0.00347 -0.00104 0.00032
Cl16 0.00035 -0.00020 -0.00019
Cl17 -0.00351 -0.00299 -0.00275
Cl18 -0.00116 -0.00004 0.00090
Cl19 -0.00029 -0.00123 0.00032
Cl20 -0.00079 0.00007 -0.00020
Cl21 -0.00153 -0.00005 0.00114
Cl22 0.00090 0.00126 -0.00033
Cl23 0.00123 0.00001 -0.00041
Cl24 -0.00482 -0.00153 -0.00081
Cl25 -0.00250 0.00058 0.00029
Cl26 0.00078 -0.00077 -0.00057
Cl27 -0.00044 -0.00115 -0.00169
Cl28 -0.00133 0.00077 -0.00127
Cl29 0.00025 0.00058 0.00025
Cl30 -0.00117 -0.00155 0.00149
Cl31 -0.00058 -0.00123 -0.00015
Cl32 -0.00111 -0.00032 0.00092
Cl33 0.00026 0.00011 0.00013
Cl34 -0.00031 0.00062 -0.00085
Cl35 -0.00010 0.00184 -0.00130
Cl36 -0.00119 -0.00051 0.00063
Rb1 -0.00043 -0.00003 -0.00031
Rb2 0.00074 0.00030 0.00032
Rb3 -0.00239 -0.00033 0.00071
Rb4 0.02052 0.00507 -0.00351
Tl1 0.00024 0.00028 0.00000
Tl2 -0.00016 0.00019 -0.00152
Tl3 -0.00132 0.00032 -0.00098
Tl4 -0.00016 -0.00150 0.00015
V1 -0.00030 -0.00029 -0.00046
V2 0.00006 -0.00018 -0.00110
V3 -0.00043 0.00038 -0.00079
V4 0.00081 -0.00040 0.00061
V5 -0.00032 -0.00073 0.00030
V6 -0.00417 -0.00115 0.00251
V7 -0.00018 0.00025 -0.00067
V8 -0.00475 0.00093 0.00063
V9 0.00154 0.00069 -0.00033
V10 0.00076 0.00238 0.00233
V11 0.00197 -0.00112 0.00143
V12 0.00020 -0.00022 -0.00009
K1 -0.00082 0.00028 -0.00049
K2 0.00014 0.00115 0.00060
K3 0.00017 0.00052 0.00018
K4 0.00050 -0.00033 0.00061

Rb4 moved by 0.00474 0.01423 -0.00001
Cl1 -0.00046 0.00039 0.00079
Cl2 0.00060 -0.00066 -0.00007
Cl3 0.00109 -0.00034 0.00016
Cl4 0.00072 0.00059 -0.00062
Cl5 0.00008 0.00114 -0.00035
Cl6 0.00014 -0.00085 0.00033
Cl7 0.00046 -0.00144 0.00148
Cl8 -0.00065 -0.00065 0.00087
Cl9 -0.00059 0.00032 0.00083
Cl10 0.00045 0.00091 0.00074
Cl11 0.00071 -0.00005 -0.00096
Cl12 -0.00003 0.00088 0.00043
Cl13 -0.00133 -0.00011 -0.00030
Cl14 0.00038 -0.00238 -0.00103
Cl15 -0.00006 0.00093 -0.00009
Cl16 0.00004 -0.00082 -0.00103
Cl17 0.00493 0.00869 0.00243
Cl18 0.00048 0.00083 0.00067
Cl19 -0.00045 -0.00266 0.00048
Cl20 -0.00148 -0.00164 0.00029
Cl21 0.00036 0.00359 -0.00053
Cl22 0.00011 0.00057 0.00014
Cl23 0.00059 0.00018 0.00053
Cl24 0.00263 0.00124 0.00135
Cl25 0.00007 0.00195 -0.00061
Cl26 0.00101 -0.00074 -0.00015
Cl27 0.00130 0.00130 0.00191
Cl28 0.00035 0.00160 -0.00104
Cl29 0.00025 0.00216 -0.00048
Cl30 0.00050 0.00081 -0.00023
Cl31 0.00010 -0.00230 0.00061
Cl32 -0.00070 -0.00023 0.00167
Cl33 -0.00018 0.00011 -0.00030
Cl34 0.00005 -0.00003 -0.00087
Cl35 0.00032 0.00356 -0.00155
Cl36 -0.00058 -0.00036 0.00035
Rb1 -0.00052 0.00034 -0.00065
Rb2 -0.00036 0.00051 0.00158
Rb3 0.00122 -0.00111 0.00026
Rb4 -0.01176 -0.03006 -0.00230
Tl1 0.00046 0.00166 -0.00089
Tl2 -0.00117 -0.00012 -0.00202
Tl3 -0.00025 -0.00010 -0.00019
Tl4 0.00033 0.00264 0.00025
V1 -0.00022 -0.00012 -0.00079
V2 -0.00014 -0.00021 -0.00011
V3 -0.00002 -0.00011 -0.00074
V4 -0.00039 -0.00197 -0.00185
V5 0.00164 0.00312 0.00119
V6 0.00245 -0.00098 -0.00209
V7 0.00006 0.00090 -0.00049
V8 -0.00026 -0.00102 0.00085
V9 -0.00112 0.00042 -0.00156
V10 -0.00202 0.00119 0.00282
V11 0.00060 0.00524 -0.00053
V12 0.00014 0.00116 0.00128
K1 -0.00009 -0.00004 -0.00015
K2 -0.00008 0.00210 0.00058
K3 0.00049 0.00127 -0.00060
K4 -0.00004 -0.00129 0.00031

Rb4 moved by -0.00474 -0.01423 0.00001
Cl1 -0.00036 0.00052 0.00058
Cl2 0.00052 -0.00010 -0.00032
Cl3 0.00097 -0.00076 0.00029
Cl4 0.00109 0.00028 -0.00122
Cl5 0.00008 0.00114 -0.00006
Cl6 0.00037 -0.00099 0.00140
Cl7 0.00013 -0.00078 0.00047
Cl8 -0.00063 0.00016 0.00079
Cl9 -0.00051 0.00066 0.00146
Cl10 0.00027 0.00085 0.00003
Cl11 0.00117 0.00063 -0.00012
Cl12 -0.00062 -0.00053 0.00186
Cl13 -0.00084 0.00071 0.00083
Cl14 0.00037 0.00069 -0.00060
Cl15 0.00169 -0.00165 -0.00067
Cl16 0.00050 0.00014 0.00017
Cl17 -0.00522 -0.00595 -0.00377
Cl18 0.00015 -0.00273 0.00038
Cl19 -0.00003 -0.00021 0.00008
Cl20 -0.00021 0.00092 -0.00032
Cl21 -0.00124 -0.00252 0.00204
Cl22 0.00014 0.00139 -0.00089
Cl23 0.00113 -0.00049 -0.00045
Cl24 -0.00367 -0.00159 -0.00048
Cl25 -0.00216 -0.00056 0.00034
Cl26 0.00020 -0.00049 -0.00115
Cl27 -0.00034 -0.00266 -0.00347
Cl28 0.00076 -0.00129 -0.00227
Cl29 -0.00056 0.00016 -0.00100
Cl30 -0.00043 -0.00253 0.00069
Cl31 -0.00048 -0.00010 -0.00092
Cl32 -0.00119 -0.00026 -0.00002
Cl33 -0.00073 0.00077 0.00052
Cl34 -0.00006 0.00165 -0.00048
Cl35 0.00137 -0.00344 -0.00078
Cl36 -0.00128 -0.00032 0.00160
Rb1 -0.00024 -0.00058 -0.00026
Rb2 0.00066 -0.00059 -0.00110
Rb3 -0.00069 0.00076 0.00098
Rb4 0.01092 0.02969 0.00183
Tl1 0.00016 -0.00032 0.00065
Tl2 0.00040 -0.00061 0.00086
Tl3 -0.00073 0.00087 -0.00148
Tl4 -0.00104 -0.00296 0.00037
V1 -0.00018 -0.00050 -0.00030
V2 -0.00011 -0.00026 -0.00143
V3 0.00020 0.00010 0.00009
V4 -0.00003 0.00160 -0.00004
V5 -0.00074 -0.00236 -0.00019
V6 -0.00281 0.00119 0.00206
V7 -0.00026 -0.00048 -0.00085
V8 0.00004 0.00046 0.00085
V9 0.00201 -0.00045 0.00305
V10 0.00223 -0.00064 -0.00153
V11 -0.00042 -0.00498 0.00238
V12 -0.00007 -0.00113 -0.00119
K1 -0.00039 0.00068 -0.00098
K2 0.00065 -0.00093 0.00057
K3 -0.00003 0.00006 0.00065
K4 0.00027 0.00054 0.00053

Rb4 moved by 0.00334 0.00540 0.01359
Cl1 -0.00045 0.00034 0.00008
Cl2 0.00053 -0.00028 -0.00051
Cl3 0.00117 -0.00089 -0.00068
Cl4 0.00092 0.00058 -0.00148
Cl5 0.00000 0.00082 -0.00060
Cl6 -0.00007 -0.00136 -0.00028
Cl7 0.00012 -0.00080 0.00041
Cl8 -0.00068 -0.00025 0.00072
Cl9 -0.00078 0.00024 0.00018
Cl10 0.00024 0.00124 -0.00035
Cl11 0.00059 -0.00013 -0.00139
Cl12 -0.00062 0.00038 -0.00129
Cl13 -0.00122 -0.00006 0.00027
Cl14 0.00052 -0.00153 -0.00035
Cl15 -0.00019 0.00073 0.00042
Cl16 0.00011 -0.00068 -0.00071
Cl17 0.00387 0.00668 0.00230
Cl18 -0.00014 0.00042 0.00176
Cl19 -0.00024 -0.00187 0.00062
Cl20 -0.00096 -0.00085 0.00076
Cl21 -0.00057 0.00009 0.00230
Cl22 0.00025 0.00117 0.00051
Cl23 0.00124 0.00026 -0.00029
Cl24 0.00215 0.00091 0.00242
Cl25 -0.00143 0.00108 0.00195
Cl26 0.00047 -0.00039 -0.00062
Cl27 0.00182 0.00196 0.00406
Cl28 0.00075 0.00053 -0.00029
Cl29 -0.00092 0.00233 -0.00179
Cl30 -0.00012 -0.00057 0.00176
Cl31 -0.00009 -0.00111 0.00025
Cl32 -0.00090 0.00005 0.00033
Cl33 -0.00010 0.00010 0.00036
Cl34 0.00009 -0.00004 -0.00071
Cl35 0.00079 0.00081 0.00025
Cl36 -0.00048 -0.00066 0.00012
Rb1 -0.00053 -0.00004 0.00010
Rb2 -0.00017 0.00137 0.00120
Rb3 0.00080 -0.00083 -0.00061
Rb4 -0.00382 -0.01478 -0.01649
Tl1 0.00007 0.00032 0.00030
Tl2 0.00029 -0.00178 -0.00028
Tl3 -0.00034 0.00091 0.00022
Tl4 0.00017 0.00161 -0.00076
V1 -0.00003 -0.00027 0.00011
V2 0.00011 0.00001 0.00158
V3 0.00041 -0.00076 0.00085
V4 -0.00129 -0.00113 0.00164
V5 0.00095 0.00212 0.00045
V6 -0.00095 -0.00158 -0.00189
V7 0.00004 0.00056 -0.00047
V8 0.00021 -0.00042 -0.00131
V9 0.00093 -0.00177 0.00049
V10 -0.00242 0.00295 0.00122
V11 -0.00041 0.00094 -0.00187
V12 0.00022 0.00183 0.00235
K1 -0.00004 0.00063 0.00027
K2 0.00023 0.00104 0.00014
K3 0.00022 0.00043 0.00034
K4 -0.00013 -0.00070 0.00196

Rb4 moved by -0.00334 -0.00540 -0.01359
Cl1 -0.00037 0.00056 0.00129
Cl2 0.00058 -0.00049 0.00013
Cl3 0.00090 -0.00021 0.00112
Cl4 0.00090 0.00028 -0.00036
Cl5 0.00016 0.00146 0.00019
Cl6 0.00058 -0.00048 0.00201
Cl7 0.00048 -0.00142 0.00155
Cl8 -0.00060 -0.00024 0.00094
Cl9 -0.00032 0.00075 0.00210
Cl10 0.00049 0.00052 0.00113
Cl11 0.00129 0.00071 0.00030
Cl12 -0.00002 -0.00002 0.00358
Cl13 -0.00094 0.00066 0.00027
Cl14 0.00023 -0.00015 -0.00127
Cl15 0.00183 -0.00144 -0.00118
Cl16 0.00043 0.00000 -0.00014
Cl17 -0.00433 -0.00418 -0.00379
Cl18 0.00069 -0.00228 -0.00064
Cl19 -0.00024 -0.00099 -0.00006
Cl20 -0.00072 0.00014 -0.00079
Cl21 -0.00026 0.00108 -0.00092
Cl22 0.00000 0.00080 -0.00125
Cl23 0.00048 -0.00056 0.00037
Cl24 -0.00309 -0.00125 -0.00152
Cl25 -0.00069 0.00024 -0.00217
Cl26 0.00074 -0.00085 -0.00068
Cl27 -0.00090 -0.00355 -0.00587
Cl28 0.00042 -0.00035 -0.00301
Cl29 0.00062 -0.00002 0.00032
Cl30 0.00022 -0.00117 -0.00133
Cl31 -0.00029 -0.00128 -0.00056
Cl32 -0.00100 -0.00054 0.00132
Cl33 -0.00082 0.00079 -0.00015
Cl34 -0.00010 0.00167 -0.00064
Cl35 0.00079 -0.00049 -0.00260
Cl36 -0.00138 -0.00001 0.00183
Rb1 -0.00023 -0.00021 -0.00101
Rb2 0.00046 -0.00144 -0.00073
Rb3 -0.00028 0.00049 0.00186
Rb4 0.00316 0.01486 0.01635
Tl1 0.00055 0.00101 -0.00054
Tl2 -0.00106 0.00104 -0.00089
Tl3 -0.00063 -0.00014 -0.00189
Tl4 -0.00087 -0.00192 0.00139
V1 -0.00038 -0.00034 -0.00120
V2 -0.00036 -0.00048 -0.00309
V3 -0.00024 0.00076 -0.00151
V4 0.00084 0.00073 -0.00350
V5 -0.00005 -0.00136 0.00054
V6 0.00062 0.00176 0.00184
V7 -0.00024 -0.00013 -0.00088
V8 -0.00044 -0.00015 0.00301
V9 -0.00002 0.00175 0.00102
V10 0.00266 -0.00243 0.00009
V11 0.00058 -0.00077 0.00375
V12 -0.00015 -0.00181 -0.00227
K1 -0.00044 0.00001 -0.00140
K2 0.00034 0.00013 0.00101
K3 0.00024 0.00089 -0.00028
K4 0.00037 -0.00004 -0.00115

Tl1 moved by 0.01500 -0.00001 -0.00003
Cl1 -0.00041 0.00084 0.00082
Cl2 0.00170 0.00020 0.00167
Cl3 0.00120 -0.00075 0.00013
Cl4 -0.00016 0.00015 -0.00084
Cl5 -0.00096 0.00165 -0.00049
Cl6 0.00035 -0.00097 0.00075
Cl7 -0.00092 -0.00229 0.00145
Cl8 -0.00399 -0.00103 0.00102
Cl9 -0.00089 0.00089 0.00117
Cl10 -0.00012 -0.00031 0.00019
Cl11 0.00088 0.00021 -0.00060
Cl12 -0.00045 0.00008 0.00111
Cl13 -0.00154 0.00103 0.00058
Cl14 0.00124 -0.00146 -0.00114
Cl15 0.00053 0.00016 -0.00022
Cl16 0.00116 0.00004 0.00000
Cl17 -0.00003 0.00141 -0.00052
Cl18 0.00079 -0.00084 0.00047
Cl19 0.00054 -0.00052 0.00104
Cl20 -0.00058 -0.00023 0.00049
Cl21 0.00138 0.00021 0.00001
Cl22 0.00220 0.00105 0.00202
Cl23 0.00238 0.00075 -0.00030
Cl24 0.00011 0.00017 0.00016
Cl25 -0.00106 0.00064 -0.00009
Cl26 0.00095 -0.00048 -0.00018
Cl27 0.00048 -0.00062 -0.00072
Cl28 0.00058 0.00010 -0.00161
Cl29 0.00023 0.00124 -0.00040
Cl30 -0.00022 -0.00072 0.00004
Cl31 -0.00013 -0.00127 -0.00020
Cl32 0.00039 -0.00011 0.00148
Cl33 -0.00047 0.00028 -0.00026
Cl34 -0.00002 0.00075 -0.00059
Cl35 0.00002 -0.00002 -0.00118
Cl36 -0.00099 -0.00029 0.00090
Rb1 -0.00082 -0.00023 -0.00075
Rb2 0.00001 0.00074 0.00054
Rb3 0.00033 -0.00043 0.00043
Rb4 -0.00026 0.00014 -0.00054
Tl1 -0.01451 0.00445 -0.00299
Tl2 0.00367 -0.00047 -0.00059
Tl3 -0.00014 -0.00079 -0.00068
Tl4 -0.00168 0.00050 -0.00014
V1 0.00682 0.00047 -0.00075
V2 0.00038 0.00039 -0.00062
V3 -0.00074 0.00038 -0.00367
V4 -0.00176 0.00122 -0.00027
V5 -0.00086 -0.00113 -0.00089
V6 -0.00276 -0.00181 0.00062
V7 0.00467 -0.00336 -0.00230
V8 0.00127 -0.00161 0.00248
V9 0.00023 -0.00017 0.00120
V10 0.00032 0.00036 0.00068
V11 -0.00021 0.00040 0.00105
V12 0.00014 -0.00009 -0.00009
K1 -0.00014 0.00065 -0.00076
K2 0.00106 0.00076 0.00057
K3 0.00101 0.00063 -0.00007
K4 -0.00005 -0.00109 0.00145

Tl1 moved by -0.01500 0.00001 0.00003
Cl1 -0.00048 0.00001 0.00061
Cl2 -0.00024 -0.00101 -0.00191
Cl3 0.00086 -0.00035 0.00032
Cl4 0.00196 0.00073 -0.00101
Cl5 0.00112 0.00066 0.00008
Cl6 0.00017 -0.00088 0.00099
Cl7 0.00140 0.00010 0.00056
Cl8 0.00272 0.00055 0.00064
Cl9 -0.00021 0.00009 0.00112
Cl10 0.00085 0.00206 0.00058
Cl11 0.00100 0.00038 -0.00048
Cl12 -0.00019 0.00026 0.00118
Cl13 -0.00062 -0.00042 -0.00004
Cl14 -0.00050 -0.00024 -0.00049
Cl15 0.00109 -0.00088 -0.00055
Cl16 -0.00058 -0.00075 -0.00086
Cl17 -0.00062 0.00079 -0.00103
Cl18 -0.00017 -0.00105 0.00058
Cl19 -0.00094 -0.00236 -0.00053
Cl20 -0.00110 -0.00048 -0.00052
Cl21 -0.00214 0.00105 0.00130
Cl22 -0.00203 0.00100 -0.00293
Cl23 -0.00067 -0.00102 0.00037
Cl24 -0.00095 -0.00048 0.00073
Cl25 -0.00107 0.00066 -0.00009
Cl26 0.00025 -0.00076 -0.00113
Cl27 0.00051 -0.00064 -0.00068
Cl28 0.00058 0.00008 -0.00168
Cl29 -0.00054 0.00107 -0.00108
Cl30 0.00028 -0.00100 0.00041
Cl31 -0.00026 -0.00113 -0.00011
Cl32 -0.00230 -0.00039 0.00022
Cl33 -0.00044 0.00060 0.00047
Cl34 0.00002 0.00087 -0.00076
Cl35 0.00156 0.00033 -0.00117
Cl36 -0.00087 -0.00039 0.00105
Rb1 0.00007 -0.00002 -0.00016
Rb2 0.00031 -0.00083 -0.00007
Rb3 0.00019 0.00009 0.00081
Rb4 -0.00039 -0.00013 0.00012
Tl1 0.01485 -0.00308 0.00275
Tl2 -0.00444 -0.00022 -0.00060
Tl3 -0.00084 0.00155 -0.00099
Tl4 0.00097 -0.00080 0.00077
V1 -0.00720 -0.00114 -0.00031
V2 -0.00063 -0.00085 -0.00091
V3 0.00096 -0.00040 0.00302
V4 0.00132 -0.00161 -0.00161
V5 0.00174 0.00189 0.00190
V6 0.00241 0.00197 -0.00064
V7 -0.00487 0.00370 0.00092
V8 -0.00147 0.00103 -0.00077
V9 0.00068 0.00015 0.00027
V10 -0.00011 0.00018 0.00062
V11 0.00039 -0.00022 0.00083
V12 -0.00007 0.00012 0.00018
K1 -0.00034 -0.00002 -0.00037
K2 -0.00048 0.00041 0.00057
K3 -0.00056 0.00071 0.00014
K4 0.00027 0.00034 -0.00061

Tl1 moved by 0.00474 0.01423 -0.00001
Cl1 -0.00147 0.00272 0.00142
Cl2 0.00164 0.00072 0.00045
Cl3 0.00079 -0.00191 -0.00046
Cl4 0.00031 0.00082 -0.00029
Cl5 -0.00021 0.00051 -0.00004
Cl6 0.00029 -0.00225 0.00109
Cl7 0.00002 0.00092 0.00062
Cl8 -0.00188 0.00032 0.00052
Cl9 -0.00048 0.00005 0.00083
Cl10 -0.00099 -0.00020 -0.00070
Cl11 0.00082 0.00001 -0.00082
Cl12 -0.00125 -0.00077 0.00100
Cl13 -0.00050 -0.00031 -0.00027
Cl14 0.00023 -0.00121 -0.00241
Cl15 0.00156 -0.00088 0.00000
Cl16 0.00167 0.00100 -0.00190
Cl17 -0.00051 0.00019 -0.00120
Cl18 0.00032 -0.00284 0.00091
Cl19 0.00005 0.00016 -0.00059
Cl20 -0.00075 -0.00021 -0.00068
Cl21 0.00018 0.00070 0.00007
Cl22 -0.00007 0.00163 -0.00053
Cl23 0.00066 -0.00043 0.00075
Cl24 -0.00023 -0.00017 0.00154
Cl25 -0.00113 0.00051 -0.00014
Cl26 0.00067 -0.00019 -0.00045
Cl27 0.00056 -0.00067 -0.00047
Cl28 0.00045 -0.00022 -0.00169
Cl29 0.00013 0.00127 -0.00013
Cl30 0.00010 -0.00113 0.00065
Cl31 -0.00031 -0.00095 -0.00058
Cl32 -0.00028 0.00079 0.00222
Cl33 -0.00044 0.00064 0.00045
Cl34 0.00002 0.00096 -0.00074
Cl35 0.00078 0.00045 -0.00065
Cl36 -0.00091 -0.00062 0.00113
Rb1 -0.00057 0.00003 0.00098
Rb2 0.00132 0.00246 0.00087
Rb3 0.00018 0.00040 0.00040
Rb4 0.00006 0.00092 -0.00111
Tl1 -0.00076 -0.01166 0.00309
Tl2 0.00087 -0.00190 -0.00004
Tl3 -0.00151 0.00380 -0.00079
Tl4 -0.00017 -0.00142 0.00017
V1 0.00323 -0.00167 -0.00116
V2 0.00058 0.00153 -0.00025
V3 0.00028 -0.00251 -0.00289
V4 0.00183 0.00409 0.00005
V5 -0.00066 0.00086 0.00379
V6 -0.00243 0.00316 -0.00398
V7 -0.00240 -0.00065 -0.00029
V8 -0.00057 0.00009 -0.00016
V9 0.00033 -0.00002 0.00097
V10 -0.00001 0.00027 0.00017
V11 0.00020 0.00076 0.00176
V12 -0.00001 0.00058 -0.00008
K1 0.00000 0.00126 -0.00137
K2 0.00039 0.00009 0.00110
K3 0.00054 0.00013 0.00051
K4 -0.00039 -0.00016 -0.00057

Tl1 moved by -0.00474 -0.01423 0.00001
Cl1 0.00058 -0.00198 0.00004
Cl2 -0.00049 -0.00152 -0.00083
Cl3 0.00127 0.00080 0.00089
Cl4 0.00151 0.00003 -0.00155
Cl5 0.00037 0.00176 -0.00036
Cl6 0.00022 0.00041 0.00064
Cl7 0.00056 -0.00315 0.00135
Cl8 0.00061 -0.00082 0.00114
Cl9 -0.00062 0.00094 0.00145
Cl10 0.00171 0.00196 0.00145
Cl11 0.00106 0.00057 -0.00027
Cl12 0.00059 0.00112 0.00129
Cl13 -0.00167 0.00090 0.00080
Cl14 0.00052 -0.00048 0.00079
Cl15 0.00008 0.00017 -0.00076
Cl16 -0.00108 -0.00189 0.00104
Cl17 -0.00014 0.00201 -0.00034
Cl18 0.00030 0.00093 0.00014
Cl19 -0.00052 -0.00305 0.00114
Cl20 -0.00093 -0.00051 0.00065
Cl21 -0.00089 0.00063 0.00118
Cl22 0.00031 0.00035 -0.00023
Cl23 0.00101 0.00030 -0.00065
Cl24 -0.00061 -0.00013 -0.00064
Cl25 -0.00100 0.00078 -0.00003
Cl26 0.00053 -0.00105 -0.00085
Cl27 0.00042 -0.00058 -0.00093
Cl28 0.00071 0.00041 -0.00159
Cl29 -0.00044 0.00103 -0.00134
Cl30 -0.00004 -0.00058 -0.00019
Cl31 -0.00007 -0.00144 0.00027
Cl32 -0.00163 -0.00130 -0.00054
Cl33 -0.00047 0.00024 -0.00024
Cl34 -0.00003 0.00067 -0.00062
Cl35 0.00079 -0.00014 -0.00170
Cl36 -0.00094 -0.00006 0.00081
Rb1 -0.00019 -0.00029 -0.00187
Rb2 -0.00103 -0.00256 -0.00041
Rb3 0.00033 -0.00074 0.00084
Rb4 -0.00071 -0.00090 0.00069
Tl1 0.00137 0.01296 -0.00329
Tl2 -0.00161 0.00114 -0.00111
Tl3 0.00054 -0.00303 -0.00087
Tl4 -0.00054 0.00111 0.00047
V1 -0.00368 0.00110 0.00007
V2 -0.00083 -0.00200 -0.00127
V3 -0.00009 0.00256 0.00223
V4 -0.00223 -0.00442 -0.00192
V5 0.00157 -0.00007 -0.00283
V6 0.00204 -0.00298 0.00388
V7 0.00220 0.00113 -0.00106
V8 0.00036 -0.00069 0.00188
V9 0.00057 0.00000 0.00049
V10 0.00022 0.00027 0.00113
V11 -0.00002 -0.00058 0.00012
V12 0.00008 -0.00056 0.00018
K1 -0.00048 -0.00063 0.00025
K2 0.00018 0.00109 0.00005
K3 -0.00008 0.00119 -0.00046
K4 0.00063 -0.00056 0.00141

Tl1 moved by 0.00334 0.00540 0.01359
Cl1 0.00014 0.00149 0.00204
Cl2 0.00188 0.00045 0.00253
Cl3 0.00102 -0.00087 0.00043
Cl4 0.00139 0.00099 -0.00113
Cl5 0.00047 0.00165 0.00076
Cl6 0.00011 -0.00098 0.00096
Cl7 0.00108 -0.00063 0.00252
Cl8 -0.00190 -0.00033 0.00275
Cl9 -0.00055 -0.00006 0.00104
Cl10 -0.00059 -0.00090 0.00089
Cl11 0.00087 0.00006 -0.00145
Cl12 -0.00054 0.00000 0.00173
Cl13 -0.00059 -0.00040 0.00044
Cl14 0.00029 -0.00267 -0.00289
Cl15 0.00054 0.00043 0.00012
Cl16 0.00081 0.00031 0.00068
Cl17 -0.00056 0.00041 -0.00118
Cl18 0.00045 -0.00085 0.00115
Cl19 0.00045 -0.00237 0.00081
Cl20 -0.00075 -0.00089 -0.00116
Cl21 0.00013 0.00170 0.00205
Cl22 0.00279 0.00126 0.00329
Cl23 0.00066 0.00016 0.00250
Cl24 -0.00005 0.00065 -0.00003
Cl25 -0.00170 0.00044 -0.00147
Cl26 0.00134 -0.00107 -0.00177
Cl27 0.00051 -0.00033 -0.00127
Cl28 0.00031 -0.00026 -0.00292
Cl29 0.00018 0.00215 -0.00181
Cl30 -0.00018 -0.00034 -0.00049
Cl31 -0.00076 -0.00184 -0.00157
Cl32 0.00118 0.00088 0.00311
Cl33 -0.00083 0.00039 -0.00079
Cl34 0.00011 0.00069 -0.00135
Cl35 0.00048 0.00049 -0.00147
Cl36 -0.00092 -0.00035 0.00058
Rb1 -0.00069 0.00157 0.00048
Rb2 0.00072 0.00092 -0.00052
Rb3 0.00002 -0.00026 0.00140
Rb4 -0.00027 -0.00034 0.00014
Tl1 -0.00423 0.00023 -0.01723
Tl2 0.00051 -0.00040 -0.00338
Tl3 -0.00087 0.00138 -0.00157
Tl4 -0.00080 -0.00060 0.00311
V1 0.00057 -0.00199 -0.00246
V2 0.00017 0.00095 -0.00070
V3 -0.00359 -0.00194 0.00222
V4 0.00048 0.00091 -0.00311
V5 -0.00046 0.00329 0.00205
V6 -0.00089 -0.00332 -0.00190
V7 -0.00154 0.00009 -0.00419
V8 0.00108 -0.00229 0.00343
V9 0.00046 0.00023 0.00573
V10 0.00047 0.00013 0.00155
V11 0.00052 0.00163 0.00323
V12 0.00007 0.00018 0.00075
K1 -0.00038 -0.00022 -0.00011
K2 0.00032 0.00111 0.00156
K3 0.00051 0.00123 0.00100
K4 0.00072 -0.00205 0.00090

Tl1 moved by -0.00334 -0.00540 -0.01359
Cl1 -0.00097 -0.00059 -0.00064
Cl2 -0.00066 -0.00125 -0.00289
Cl3 0.00105 -0.00023 0.00002
Cl4 0.00043 -0.00012 -0.00069
Cl5 -0.00031 0.00063 -0.00117
Cl6 0.00041 -0.00087 0.00077
Cl7 -0.00051 -0.00158 -0.00052
Cl8 0.00062 -0.00017 -0.00111
Cl9 -0.00055 0.00104 0.00125
Cl10 0.00131 0.00264 -0.00010
Cl11 0.00101 0.00052 0.00037
Cl12 -0.00011 0.00035 0.00056
Cl13 -0.00158 0.00100 0.00009
Cl14 0.00046 0.00101 0.00127
Cl15 0.00109 -0.00115 -0.00089
Cl16 -0.00024 -0.00106 -0.00155
Cl17 -0.00010 0.00180 -0.00038
Cl18 0.00017 -0.00104 -0.00011
Cl19 -0.00088 -0.00052 -0.00032
Cl20 -0.00094 0.00017 0.00112
Cl21 -0.00094 -0.00048 -0.00071
Cl22 -0.00272 0.00085 -0.00427
Cl23 0.00105 -0.00041 -0.00241
Cl24 -0.00080 -0.00096 0.00091
Cl25 -0.00044 0.00086 0.00128
Cl26 -0.00012 -0.00017 0.00046
Cl27 0.00047 -0.00093 -0.00012
Cl28 0.00086 0.00045 -0.00039
Cl29 -0.00048 0.00018 0.00032
Cl30 0.00024 -0.00138 0.00094
Cl31 0.00037 -0.00056 0.00126
Cl32 -0.00299 -0.00134 -0.00107
Cl33 -0.00008 0.00049 0.00100
Cl34 -0.00012 0.00094 0.00000
Cl35 0.00110 -0.00018 -0.00088
Cl36 -0.00093 -0.00033 0.00137
Rb1 -0.00008 -0.00179 -0.00138
Rb2 -0.00042 -0.00100 0.00101
Rb3 0.00050 -0.00008 -0.00015
Rb4 -0.00038 0.00034 -0.00055
Tl1 0.00486 0.00099 0.01679
Tl2 -0.00129 -0.00034 0.00223
Tl3 -0.00010 -0.00061 -0.00009
Tl4 0.00011 0.00031 -0.00250
V1 -0.00096 0.00138 0.00137
V2 -0.00042 -0.00140 -0.00083
V3 0.00370 0.00189 -0.00289
V4 -0.00091 -0.00130 0.00121
V5 0.00138 -0.00255 -0.00104
V6 0.00057 0.00350 0.00189
V7 0.00130 0.00035 0.00286
V8 -0.00130 0.00171 -0.00173
V9 0.00043 -0.00026 -0.00418
V10 -0.00026 0.00041 -0.00025
V11 -0.00033 -0.00146 -0.00136
V12 0.00000 -0.00015 -0.00067
K1 -0.00010 0.00086 -0.00103
K2 0.00024 0.00006 -0.00041
K3 -0.00004 0.00010 -0.00095
K4 -0.00048 0.00130 -0.00008

Tl2 moved by 0.01500 -0.00001 -0.00003
Cl1 -0.00067 0.00094 0.00079
Cl2 0.00217 -0.00108 -0.00069
Cl3 0.00058 0.00016 0.00059
Cl4 0.00143 0.00085 -0.00117
Cl5 0.00055 0.00117 -0.00030
Cl6 0.00062 -0.00061 0.00107
Cl7 0.00236 -0.00109 0.00362
Cl8 0.00101 0.00027 0.00045
Cl9 0.00029 -0.00011 0.00092
Cl10 0.00088 0.00205 0.00082
Cl11 0.00122 0.00050 0.00006
Cl12 0.00070 0.00065 0.00157
Cl13 -0.00088 0.00013 0.00020
Cl14 -0.00002 -0.00051 -0.00069
Cl15 0.00114 0.00026 -0.00079
Cl16 0.00019 -0.00047 -0.00046
Cl17 -0.00022 0.00107 -0.00091
Cl18 -0.00078 -0.00056 0.00019
Cl19 -0.00078 -0.00255 -0.00006
Cl20 -0.00089 -0.00040 -0.00014
Cl21 0.00023 0.00123 0.00226
Cl22 -0.00103 -0.00019 0.00018
Cl23 -0.00244 -0.00108 0.00020
Cl24 -0.00143 -0.00041 0.00054
Cl25 -0.00107 0.00067 -0.00011
Cl26 0.00037 -0.00073 -0.00106
Cl27 0.00047 -0.00068 -0.00066
Cl28 0.00052 0.00016 -0.00172
Cl29 -0.00042 0.00130 -0.00092
Cl30 0.00039 -0.00079 0.00055
Cl31 -0.00028 -0.00127 0.00000
Cl32 -0.00174 -0.00041 0.00084
Cl33 -0.00025 0.00062 0.00053
Cl34 -0.00003 0.00075 -0.00065
Cl35 0.00204 0.00031 -0.00068
Cl36 -0.00093 -0.00032 0.00102
Rb1 0.00044 0.00005 -0.00051
Rb2 0.00040 -0.00082 0.00037
Rb3 0.00036 0.00013 0.00048
Rb4 -0.00055 -0.00074 0.00089
Tl1 0.00437 0.00060 -0.00008
Tl2 -0.01461 0.00331 -0.00292
Tl3 -0.00088 0.00129 -0.00043
Tl4 0.00070 -0.00029 0.00007
V1 -0.00285 -0.00210 0.00007
V2 -0.00149 -0.00189 -0.00217
V3 0.00153 -0.00134 0.00119
V4 0.00450 -0.00368 -0.00230
V5 0.00096 0.00098 0.00067
V6 0.00675 0.00101 -0.00024
V7 -0.00164 0.00167 0.00004
V8 -0.00086 0.00007 -0.00242
V9 0.00075 0.00008 0.00076
V10 -0.00005 0.00010 0.00105
V11 0.00017 -0.00003 0.00078
V12 -0.00027 0.00029 0.00011
K1 -0.00017 0.00003 -0.00075
K2 -0.00013 0.00049 0.00025
K3 -0.00070 0.00106 -0.00032
K4 0.00015 -0.00021 0.00006

Tl2 moved by -0.01500 0.00001 0.00003
Cl1 -0.00014 -0.00003 0.00058
Cl2 -0.00111 0.00026 0.00035
Cl3 0.00147 -0.00127 -0.00015
Cl4 0.00038 0.00002 -0.00067
Cl5 -0.00040 0.00111 -0.00011
Cl6 -0.00010 -0.00124 0.00066
Cl7 -0.00168 -0.00122 -0.00149
Cl8 -0.00228 -0.00081 0.00121
Cl9 -0.00139 0.00110 0.00138
Cl10 -0.00024 -0.00028 0.00000
Cl11 0.00065 0.00008 -0.00114
Cl12 -0.00139 -0.00027 0.00073
Cl13 -0.00129 0.00047 0.00033
Cl14 0.00077 -0.00117 -0.00094
Cl15 0.00056 -0.00092 -0.00003
Cl16 0.00034 -0.00021 -0.00040
Cl17 -0.00043 0.00114 -0.00064
Cl18 0.00140 -0.00136 0.00086
Cl19 0.00029 -0.00031 0.00063
Cl20 -0.00079 -0.00031 0.00011
Cl21 -0.00138 0.00001 -0.00104
Cl22 0.00140 0.00211 -0.00098
Cl23 0.00415 0.00075 -0.00013
Cl24 0.00059 0.00010 0.00036
Cl25 -0.00107 0.00063 -0.00007
Cl26 0.00084 -0.00050 -0.00024
Cl27 0.00051 -0.00058 -0.00074
Cl28 0.00065 0.00003 -0.00157
Cl29 0.00011 0.00102 -0.00055
Cl30 -0.00031 -0.00092 -0.00010
Cl31 -0.00010 -0.00112 -0.00031
Cl32 -0.00014 -0.00008 0.00080
Cl33 -0.00065 0.00026 -0.00031
Cl34 0.00002 0.00087 -0.00071
Cl35 -0.00044 0.00000 -0.00171
Cl36 -0.00092 -0.00036 0.00092
Rb1 -0.00121 -0.00029 -0.00039
Rb2 -0.00010 0.00074 0.00010
Rb3 0.00016 -0.00046 0.00076
Rb4 -0.00009 0.00076 -0.00132
Tl1 -0.00375 0.00068 -0.00013
Tl2 0.01410 -0.00410 0.00179
Tl3 -0.00011 -0.00052 -0.00124
Tl4 -0.00139 -0.00002 0.00054
V1 0.00244 0.00151 -0.00119
V2 0.00126 0.00142 0.00063
V3 -0.00136 0.00135 -0.00186
V4 -0.00492 0.00338 0.00046
V5 -0.00006 -0.00023 0.00032
V6 -0.00713 -0.00077 0.00016
V7 0.00146 -0.00123 -0.00138
V8 0.00060 -0.00063 0.00411
V9 0.00015 -0.00010 0.00074
V10 0.00024 0.00044 0.00028
V11 0.00002 0.00021 0.00110
V12 0.00035 -0.00027 -0.00003
K1 -0.00031 0.00061 -0.00038
K2 0.00069 0.00069 0.00090
K3 0.00117 0.00027 0.00038
K4 0.00008 -0.00053 0.00077

Tl2 moved by 0.00474 0.01423 -0.00001
Cl1 0.00035 -0.00003 0.00123
Cl2 0.00082 -0.00069 -0.00054
Cl3 0.00164 -0.00107 -0.00044
Cl4 0.00116 0.00022 0.00017
Cl5 -0.00039 -0.00132 0.00011
Cl6 0.00012 -0.00186 0.00039
Cl7 0.00025 -0.00048 0.00082
Cl8 -0.00126 0.00012 0.00161
Cl9 -0.00079 -0.00012 -0.00030
Cl10 0.00067 0.00251 -0.00040
Cl11 0.00106 0.00029 -0.00137
Cl12 0.00039 0.00166 -0.00037
Cl13 -0.00143 -0.00117 -0.00027
Cl14 0.00059 -0.00114 -0.00128
Cl15 0.00013 0.00233 -0.00053
Cl16 -0.00050 -0.00150 -0.00054
Cl17 -0.00039 -0.00020 -0.00043
Cl18 0.00015 -0.00128 0.00078
Cl19 -0.00175 -0.00236 -0.00107
Cl20 -0.00095 -0.00056 -0.00031
Cl21 0.00064 0.00177 0.00131
Cl22 -0.00011 0.00306 -0.00074
Cl23 -0.00029 0.00026 -0.00024
Cl24 -0.00101 0.00037 0.00112
Cl25 -0.00103 0.00058 0.00022
Cl26 0.00065 -0.00040 -0.00022
Cl27 0.00047 -0.00071 -0.00085
Cl28 0.00060 -0.00018 -0.00148
Cl29 -0.00005 0.00087 -0.00029
Cl30 0.00027 -0.00074 0.00082
Cl31 -0.00015 -0.00102 -0.00024
Cl32 -0.00101 0.00006 0.00141
Cl33 -0.00048 0.00087 0.00023
Cl34 -0.00014 0.00102 -0.00111
Cl35 0.00146 0.00132 0.00001
Cl36 -0.00108 -0.00066 0.00087
Rb1 -0.00030 -0.00065 0.00010
Rb2 -0.00059 0.00221 0.00018
Rb3 0.00051 0.00073 -0.00021
Rb4 -0.00093 0.00018 -0.00138
Tl1 0.00146 -0.00081 0.00047
Tl2 -0.00141 -0.01320 0.00305
Tl3 0.00116 0.00396 0.00000
Tl4 0.00014 -0.00098 0.00118
V1 -0.00224 0.00301 -0.00459
V2 -0.00120 0.00034 0.00252
V3 -0.00043 0.00041 -0.00143
V4 -0.00239 -0.00112 -0.00060
V5 0.00113 0.00213 0.00102
V6 0.00327 -0.00141 -0.00070
V7 0.00220 0.00458 0.00028
V8 0.00005 -0.00288 -0.00159
V9 0.00032 -0.00005 0.00019
V10 0.00000 0.00025 0.00106
V11 0.00001 0.00064 0.00080
V12 0.00016 0.00074 0.00097
K1 -0.00032 0.00094 -0.00073
K2 0.00014 0.00074 0.00205
K3 0.00030 -0.00030 -0.00022
K4 0.00049 0.00061 -0.00047

Tl2 moved by -0.00474 -0.01423 0.00001
Cl1 -0.00118 0.00092 0.00014
Cl2 0.00020 -0.00021 0.00024
Cl3 0.00042 -0.00003 0.00088
Cl4 0.00065 0.00064 -0.00201
Cl5 0.00054 0.00360 -0.00052
Cl6 0.00039 0.00002 0.00134
Cl7 0.00036 -0.00177 0.00115
Cl8 0.00004 -0.00082 0.00002
Cl9 -0.00031 0.00111 0.00257
Cl10 0.00004 -0.00072 0.00119
Cl11 0.00082 0.00029 0.00029
Cl12 -0.00108 -0.00111 0.00265
Cl13 -0.00074 0.00177 0.00081
Cl14 0.00016 -0.00055 -0.00034
Cl15 0.00158 -0.00288 -0.00035
Cl16 0.00105 0.00082 -0.00032
Cl17 -0.00027 0.00239 -0.00111
Cl18 0.00047 -0.00060 0.00027
Cl19 0.00128 -0.00051 0.00165
Cl20 -0.00073 -0.00015 0.00029
Cl21 -0.00149 -0.00054 0.00005
Cl22 0.00038 -0.00109 -0.00002
Cl23 0.00200 -0.00056 0.00032
Cl24 0.00016 -0.00067 -0.00023
Cl25 -0.00110 0.00072 -0.00040
Cl26 0.00056 -0.00084 -0.00107
Cl27 0.00051 -0.00055 -0.00055
Cl28 0.00056 0.00037 -0.00181
Cl29 -0.00025 0.00145 -0.00118
Cl30 -0.00020 -0.00097 -0.00037
Cl31 -0.00023 -0.00138 -0.00007
Cl32 -0.00088 -0.00056 0.00023
Cl33 -0.00043 0.00001 -0.00002
Cl34 0.00013 0.00060 -0.00024
Cl35 0.00014 -0.00099 -0.00240
Cl36 -0.00077 -0.00002 0.00107
Rb1 -0.00046 0.00040 -0.00101
Rb2 0.00090 -0.00230 0.00029
Rb3 0.00001 -0.00107 0.00145
Rb4 0.00028 -0.00019 0.00095
Tl1 -0.00086 0.00217 -0.00071
Tl2 0.00062 0.01251 -0.00421
Tl3 -0.00212 -0.00317 -0.00165
Tl4 -0.00084 0.00069 -0.00055
V1 0.00187 -0.00363 0.00356
V2 0.00093 -0.00083 -0.00401
V3 0.00059 -0.00039 0.00075
V4 0.00197 0.00068 -0.00128
V5 -0.00024 -0.00137 -0.00004
V6 -0.00357 0.00154 0.00066
V7 -0.00243 -0.00421 -0.00162
V8 -0.00028 0.00226 0.00330
V9 0.00057 0.00003 0.00130
V10 0.00020 0.00029 0.00027
V11 0.00017 -0.00045 0.00107
V12 -0.00009 -0.00072 -0.00088
K1 -0.00016 -0.00030 -0.00039
K2 0.00043 0.00044 -0.00091
K3 0.00016 0.00163 0.00027
K4 -0.00027 -0.00135 0.00131

Tl2 moved by 0.00334 0.00540 0.01359
Cl1 -0.00064 0.00118 0.00114
Cl2 0.00108 0.00075 0.00125
Cl3 0.00154 -0.00118 0.00029
Cl4 0.00130 0.00123 -0.00144
Cl5 0.00017 0.00114 0.00042
Cl6 -0.00003 -0.00160 0.00049
Cl7 0.00275 -0.00069 0.00498
Cl8 -0.00106 0.00041 0.00342
Cl9 -0.00080 -0.00173 -0.00069
Cl10 0.00122 -0.00031 0.00142
Cl11 0.00104 -0.00017 -0.00200
Cl12 -0.00009 0.00081 0.00225
Cl13 -0.00114 -0.00017 0.00059
Cl14 0.00044 -0.00133 -0.00097
Cl15 0.00134 0.00067 0.00107
Cl16 0.00007 -0.00061 0.00021
Cl17 -0.00045 0.00098 -0.00065
Cl18 0.00061 -0.00049 0.00155
Cl19 -0.00129 -0.00301 0.00062
Cl20 -0.00087 -0.00068 -0.00052
Cl21 0.00085 0.00143 0.00325
Cl22 0.00103 0.00146 0.00104
Cl23 -0.00030 -0.00032 0.00187
Cl24 0.00008 0.00031 0.00026
Cl25 -0.00117 0.00078 -0.00058
Cl26 0.00031 -0.00069 -0.00158
Cl27 -0.00007 -0.00078 -0.00199
Cl28 0.00053 0.00009 -0.00203
Cl29 -0.00039 0.00165 -0.00146
Cl30 0.00032 0.00004 -0.00076
Cl31 -0.00026 -0.00129 -0.00078
Cl32 -0.00127 0.00005 0.00052
Cl33 0.00020 0.00007 -0.00098
Cl34 -0.00049 0.00025 -0.00213
Cl35 0.00262 0.00135 0.00008
Cl36 -0.00118 -0.00065 -0.00025
Rb1 -0.00035 0.00039 0.00063
Rb2 -0.00012 0.00065 -0.00033
Rb3 0.00009 -0.00063 0.00106
Rb4 0.00027 -0.00165 0.00022
Tl1 0.00117 0.00061 -0.00290
Tl2 -0.00442 -0.00063 -0.01682
Tl3 0.00028 0.00153 -0.00202
Tl4 -0.00011 0.00038 0.00164
V1 -0.00096 -0.00370 -0.00258
V2 -0.00097 0.00279 0.00080
V3 0.00134 -0.00203 0.00230
V4 -0.00162 -0.00023 -0.00445
V5 0.00069 0.00159 0.00038
V6 0.00046 -0.00155 -0.00190
V7 0.00074 0.00139 -0.00287
V8 -0.00356 -0.00218 0.00332
V9 0.00088 -0.00009 0.00167
V10 0.00014 0.00030 0.00535
V11 0.00023 0.00033 0.00156
V12 0.00040 0.00150 0.00243
K1 -0.00045 0.00022 0.00021
K2 0.00001 0.00220 0.00146
K3 -0.00012 0.00045 0.00217
K4 0.00017 -0.00068 0.00081

Tl2 moved by -0.00334 -0.00540 -0.01359
Cl1 -0.00018 -0.00027 0.00023
Cl2 0.00003 -0.00154 -0.00162
Cl3 0.00052 0.00008 0.00016
Cl4 0.00052 -0.00036 -0.00040
Cl5 -0.00001 0.00114 -0.00082
Cl6 0.00055 -0.00025 0.00125
Cl7 -0.00198 -0.00167 -0.00279
Cl8 -0.00020 -0.00097 -0.00177
Cl9 -0.00029 0.00269 0.00297
Cl10 -0.00054 0.00209 -0.00057
Cl11 0.00084 0.00075 0.00092
Cl12 -0.00059 -0.00039 0.00006
Cl13 -0.00103 0.00077 -0.00006
Cl14 0.00032 -0.00035 -0.00066
Cl15 0.00030 -0.00139 -0.00187
Cl16 0.00047 -0.00007 -0.00107
Cl17 -0.00021 0.00122 -0.00091
Cl18 0.00001 -0.00141 -0.00050
Cl19 0.00081 0.00017 -0.00007
Cl20 -0.00081 -0.00003 0.00049
Cl21 -0.00176 -0.00021 -0.00192
Cl22 -0.00076 0.00049 -0.00183
Cl23 0.00202 0.00001 -0.00178
Cl24 -0.00093 -0.00062 0.00062
Cl25 -0.00096 0.00051 0.00039
Cl26 0.00089 -0.00054 0.00028
Cl27 0.00106 -0.00048 0.00060
Cl28 0.00063 0.00010 -0.00127
Cl29 0.00009 0.00067 -0.00002
Cl30 -0.00026 -0.00177 0.00122
Cl31 -0.00013 -0.00110 0.00046
Cl32 -0.00062 -0.00054 0.00113
Cl33 -0.00112 0.00081 0.00120
Cl34 0.00049 0.00138 0.00078
Cl35 -0.00111 -0.00109 -0.00279
Cl36 -0.00068 -0.00003 0.00220
Rb1 -0.00041 -0.00064 -0.00154
Rb2 0.00042 -0.00074 0.00081
Rb3 0.00042 0.00029 0.00019
Rb4 -0.00092 0.00168 -0.00063
Tl1 -0.00054 0.00072 0.00266
Tl2 0.00363 0.00002 0.01582
Tl3 -0.00126 -0.00076 0.00034
Tl4 -0.00060 -0.00068 -0.00101
V1 0.00052 0.00309 0.00146
V2 0.00070 -0.00323 -0.00234
V3 -0.00116 0.00202 -0.00295
V4 0.00123 -0.00017 0.00255
V5 0.00021 -0.00084 0.00062
V6 -0.00082 0.00173 0.00186
V7 -0.00093 -0.00096 0.00155
V8 0.00341 0.00164 -0.00161
V9 0.00002 0.00007 -0.00017
V10 0.00007 0.00025 -0.00410
V11 -0.00004 -0.00015 0.00032
V12 -0.00034 -0.00146 -0.00233
K1 -0.00003 0.00043 -0.00134
K2 0.00057 -0.00105 -0.00032
K3 0.00057 0.00087 -0.00210
K4 0.00007 -0.00005 0.00001

Tl3 moved by 0.01500 -0.00001 -0.00003
Cl1 -0.00115 0.00066 0.00053
Cl2 0.00096 -0.00106 -0.00010
Cl3 -0.00244 0.00025 -0.00042
Cl4 0.00071 0.00017 -0.00133
Cl5 0.00201 0.00195 0.00119
Cl6 0.00079 -0.00149 0.00206
Cl7 0.00027 -0.00150 0.00093
Cl8 -0.00075 -0.00090 0.00110
Cl9 0.00032 0.00040 0.00176
Cl10 -0.00071 0.00034 0.00036
Cl11 0.00044 0.00004 0.00025
Cl12 0.00017 -0.00013 0.00260
Cl13 0.00060 -0.00063 0.00063
Cl14 0.00017 -0.00068 -0.00089
Cl15 0.00213 -0.00011 0.00020
Cl16 0.00225 0.00036 -0.00121
Cl17 -0.00069 0.00188 -0.00195
Cl18 -0.00030 0.00095 -0.00007
Cl19 0.00031 -0.00151 0.00037
Cl20 -0.00061 -0.00029 -0.00003
Cl21 -0.00145 0.00102 0.00052
Cl22 0.00046 0.00127 -0.00016
Cl23 0.00083 0.00005 0.00030
Cl24 -0.00012 0.00016 0.00095
Cl25 -0.00116 0.00061 -0.00021
Cl26 0.00066 -0.00072 -0.00062
Cl27 0.00077 -0.00044 -0.00016
Cl28 0.00014 -0.00010 -0.00123
Cl29 -0.00023 0.00130 -0.00066
Cl30 0.00010 -0.00081 0.00017
Cl31 -0.00037 -0.00125 -0.00017
Cl32 -0.00102 -0.00023 0.00079
Cl33 -0.00048 0.00047 0.00016
Cl34 0.00035 0.00075 -0.00025
Cl35 0.00083 0.00016 -0.00123
Cl36 -0.00002 -0.00007 0.00030
Rb1 -0.00054 -0.00046 0.00030
Rb2 0.00330 0.00003 0.00027
Rb3 -0.00024 -0.00028 0.00023
Rb4 0.00051 -0.00002 -0.00026
Tl1 0.00066 -0.00054 -0.00015
Tl2 -0.00076 0.00148 -0.00037
Tl3 -0.01412 -0.00342 0.00034
Tl4 -0.00025 -0.00024 -0.00011
V1 0.00125 0.00185 -0.00026
V2 0.00477 0.00138 -0.00417
V3 0.00031 0.00000 -0.00027
V4 0.00671 -0.00119 -0.00036
V5 -0.00122 -0.00029 0.00178
V6 -0.00111 -0.00282 -0.00207
V7 -0.00270 0.00204 -0.00133
V8 -0.00032 0.00002 0.00103
V9 0.00052 -0.00001 0.00054
V10 -0.00023 0.00012 0.00093
V11 0.00074 -0.00029 0.00144
V12 -0.00137 0.00027 -0.00211
K1 0.00060 0.00018 -0.00046
K2 0.00041 0.00089 0.00025
K3 0.00032 0.00116 -0.00012
K4 -0.00081 -0.00086 0.00047

Tl3 moved by -0.01500 0.00001 0.00003
Cl1 0.00034 0.00023 0.00084
Cl2 0.00015 0.00029 -0.00028
Cl3 0.00450 -0.00135 0.00084
Cl4 0.00111 0.00070 -0.00051
Cl5 -0.00178 0.00049 -0.00154
Cl6 -0.00037 -0.00033 -0.00027
Cl7 0.00033 -0.00073 0.00102
Cl8 -0.00052 0.00041 0.00056
Cl9 -0.00147 0.00057 0.00055
Cl10 0.00143 0.00143 0.00040
Cl11 0.00143 0.00055 -0.00135
Cl12 -0.00113 0.00037 -0.00038
Cl13 -0.00275 0.00126 -0.00012
Cl14 0.00057 -0.00101 -0.00074
Cl15 -0.00048 -0.00064 -0.00099
Cl16 -0.00176 -0.00098 0.00034
Cl17 0.00002 0.00031 0.00040
Cl18 0.00106 -0.00285 0.00104
Cl19 -0.00080 -0.00136 0.00019
Cl20 -0.00107 -0.00043 0.00000
Cl21 0.00065 0.00020 0.00084
Cl22 -0.00021 0.00069 -0.00059
Cl23 0.00095 -0.00042 -0.00022
Cl24 -0.00071 -0.00046 -0.00006
Cl25 -0.00097 0.00069 0.00003
Cl26 0.00055 -0.00052 -0.00068
Cl27 0.00021 -0.00082 -0.00124
Cl28 0.00102 0.00028 -0.00206
Cl29 -0.00008 0.00101 -0.00082
Cl30 -0.00003 -0.00091 0.00028
Cl31 -0.00002 -0.00115 -0.00014
Cl32 -0.00087 -0.00026 0.00086
Cl33 -0.00043 0.00041 0.00005
Cl34 -0.00036 0.00088 -0.00110
Cl35 0.00074 0.00014 -0.00111
Cl36 -0.00183 -0.00061 0.00166
Rb1 -0.00023 0.00021 -0.00121
Rb2 -0.00299 -0.00008 0.00019
Rb3 0.00076 -0.00006 0.00102
Rb4 -0.00115 0.00003 -0.00018
Tl1 -0.00004 0.00186 -0.00009
Tl2 0.00001 -0.00223 -0.00079
Tl3 0.01337 0.00424 -0.00201
Tl4 -0.00045 -0.00006 0.00074
V1 -0.00166 -0.00248 -0.00084
V2 -0.00502 -0.00188 0.00272
V3 -0.00014 0.00000 -0.00038
V4 -0.00716 0.00074 -0.00151
V5 0.00214 0.00105 -0.00077
V6 0.00071 0.00298 0.00203
V7 0.00249 -0.00166 -0.00001
V8 0.00010 -0.00058 0.00070
V9 0.00038 -0.00001 0.00095
V10 0.00044 0.00043 0.00036
V11 -0.00056 0.00048 0.00044
V12 0.00146 -0.00026 0.00219
K1 -0.00108 0.00046 -0.00066
K2 0.00016 0.00028 0.00090
K3 0.00015 0.00017 0.00018
K4 0.00105 0.00012 0.00035

Tl3 moved by 0.00474 0.01423 -0.00001
Cl1 -0.00108 -0.00030 0.00009
Cl2 0.00085 -0.00263 -0.00039
Cl3 -0.00024 0.00124 0.00076
Cl4 0.00050 -0.00023 -0.00184
Cl5 0.00237 0.00281 0.00200
Cl6 0.00091 0.00164 0.00072
Cl7 0.00011 -0.00298 0.00116
Cl8 -0.00153 -0.00209 0.00135
Cl9 -0.00106 0.00266 0.00231
Cl10 0.00021 0.00028 0.00098
Cl11 0.00053 0.00079 0.00032
Cl12 0.00008 0.00075 0.00234
Cl13 -0.00016 0.00013 0.00137
Cl14 0.00089 -0.00114 -0.00012
Cl15 0.00183 -0.00061 -0.00032
Cl16 0.00105 -0.00089 0.00072
Cl17 0.00023 0.00252 -0.00048
Cl18 0.00042 0.00146 0.00008
Cl19 0.00038 -0.00318 0.00142
Cl20 -0.00050 -0.00047 0.00100
Cl21 -0.00012 -0.00016 0.00015
Cl22 0.00040 -0.00037 -0.00037
Cl23 0.00238 0.00017 -0.00074
Cl24 0.00015 -0.00032 -0.00043
Cl25 -0.00105 0.00070 -0.00007
Cl26 0.00067 -0.00098 -0.00054
Cl27 0.00053 -0.00036 -0.00070
Cl28 0.00032 0.00035 -0.00127
Cl29 -0.00019 0.00122 -0.00096
Cl30 -0.00014 -0.00071 -0.00057
Cl31 -0.00010 -0.00153 0.00029
Cl32 -0.00097 -0.00071 0.00082
Cl33 -0.00046 0.00004 -0.00023
Cl34 0.00020 0.00080 -0.00013
Cl35 0.00041 -0.00041 -0.00170
Cl36 -0.00043 0.00061 0.00008
Rb1 -0.00112 0.00011 -0.00181
Rb2 0.00136 -0.00159 -0.00023
Rb3 0.00001 -0.00155 0.00056
Rb4 0.00000 -0.00050 0.00052
Tl1 -0.00069 0.00408 -0.00032
Tl2 0.00035 0.00349 -0.00083
Tl3 -0.00853 -0.01790 -0.00286
Tl4 -0.00070 0.00084 -0.00030
V1 0.00190 0.00454 0.00038
V2 0.00340 -0.00207 -0.00373
V3 0.00041 0.00096 -0.00004
V4 0.00033 -0.00084 -0.00100
V5 -0.00181 0.00110 -0.00268
V6 -0.00311 0.00133 0.00272
V7 0.00032 0.00706 -0.00269
V8 -0.00020 0.00188 0.00290
V9 0.00039 0.00018 0.00047
V10 0.00009 0.00029 0.00146
V11 -0.00002 -0.00007 0.00051
V12 -0.00019 -0.00266 -0.00135
K1 0.00007 -0.00027 0.00017
K2 0.00068 0.00156 -0.00035
K3 0.00046 0.00174 -0.00066
K4 -0.00062 0.00005 0.00209

Tl3 moved by -0.00474 -0.01423 0.00001
Cl1 0.00025 0.00121 0.00128
Cl2 0.00027 0.00184 0.00000
Cl3 0.00232 -0.00234 -0.00031
Cl4 0.00131 0.00109 -0.00001
Cl5 -0.00198 -0.00021 -0.00224
Cl6 -0.00042 -0.00348 0.00105
Cl7 0.00049 0.00075 0.00079
Cl8 0.00025 0.00159 0.00032
Cl9 -0.00008 -0.00179 0.00008
Cl10 0.00052 0.00147 -0.00021
Cl11 0.00134 -0.00021 -0.00140
Cl12 -0.00090 -0.00046 -0.00007
Cl13 -0.00196 0.00055 -0.00089
Cl14 -0.00014 -0.00054 -0.00151
Cl15 -0.00022 -0.00022 -0.00059
Cl16 -0.00054 0.00032 -0.00158
Cl17 -0.00089 -0.00030 -0.00108
Cl18 0.00024 -0.00338 0.00095
Cl19 -0.00086 0.00031 -0.00085
Cl20 -0.00118 -0.00025 -0.00103
Cl21 -0.00068 0.00134 0.00120
Cl22 -0.00016 0.00233 -0.00037
Cl23 -0.00061 -0.00063 0.00083
Cl24 -0.00100 0.00001 0.00132
Cl25 -0.00109 0.00060 -0.00012
Cl26 0.00054 -0.00026 -0.00076
Cl27 0.00045 -0.00090 -0.00069
Cl28 0.00084 -0.00017 -0.00203
Cl29 -0.00012 0.00110 -0.00052
Cl30 0.00021 -0.00100 0.00103
Cl31 -0.00029 -0.00087 -0.00060
Cl32 -0.00092 0.00021 0.00083
Cl33 -0.00045 0.00084 0.00045
Cl34 -0.00020 0.00082 -0.00122
Cl35 0.00117 0.00071 -0.00064
Cl36 -0.00143 -0.00128 0.00188
Rb1 0.00036 -0.00035 0.00090
Rb2 -0.00104 0.00148 0.00070
Rb3 0.00050 0.00120 0.00070
Rb4 -0.00065 0.00052 -0.00093
Tl1 0.00131 -0.00274 0.00008
Tl2 -0.00113 -0.00423 -0.00034
Tl3 0.00747 0.01842 0.00118
Tl4 0.00000 -0.00114 0.00091
V1 -0.00229 -0.00511 -0.00146
V2 -0.00366 0.00164 0.00221
V3 -0.00024 -0.00096 -0.00060
V4 -0.00076 0.00049 -0.00089
V5 0.00269 -0.00034 0.00366
V6 0.00277 -0.00112 -0.00277
V7 -0.00053 -0.00654 0.00130
V8 -0.00002 -0.00246 -0.00120
V9 0.00051 -0.00020 0.00103
V10 0.00012 0.00026 -0.00017
V11 0.00020 0.00024 0.00137
V12 0.00026 0.00271 0.00141
K1 -0.00054 0.00089 -0.00129
K2 -0.00010 -0.00038 0.00149
K3 0.00000 -0.00040 0.00072
K4 0.00084 -0.00080 -0.00124

Tl3 moved by 0.00334 0.00540 0.01359
Cl1 -0.00079 -0.00027 0.00067
Cl2 0.00092 -0.00149 0.00037
Cl3 -0.00015 0.00090 0.00148
Cl4 0.00065 -0.00006 -0.00154
Cl5 0.00222 0.00250 0.00268
Cl6 0.00112 0.00066 0.00077
Cl7 0.00020 -0.00178 0.00137
Cl8 -0.00086 -0.00102 0.00195
Cl9 -0.00006 0.00071 0.00230
Cl10 0.00070 0.00108 0.00151
Cl11 0.00148 0.00083 -0.00124
Cl12 0.00092 0.00083 0.00375
Cl13 -0.00128 0.00165 0.00214
Cl14 0.00028 -0.00053 -0.00070
Cl15 0.00228 -0.00081 0.00129
Cl16 0.00076 -0.00050 0.00148
Cl17 -0.00118 0.00267 -0.00194
Cl18 0.00085 -0.00081 0.00201
Cl19 -0.00016 -0.00140 0.00089
Cl20 -0.00076 0.00001 -0.00043
Cl21 0.00001 -0.00003 0.00103
Cl22 0.00049 -0.00034 -0.00022
Cl23 0.00142 -0.00033 0.00179
Cl24 0.00023 -0.00068 -0.00058
Cl25 -0.00114 0.00048 -0.00077
Cl26 0.00050 -0.00057 -0.00108
Cl27 0.00062 -0.00101 -0.00197
Cl28 0.00060 0.00029 -0.00229
Cl29 -0.00019 0.00088 -0.00128
Cl30 -0.00046 -0.00136 -0.00120
Cl31 -0.00034 -0.00091 -0.00067
Cl32 -0.00101 -0.00042 0.00070
Cl33 -0.00074 0.00000 -0.00102
Cl34 -0.00016 0.00120 -0.00170
Cl35 0.00028 -0.00048 -0.00216
Cl36 -0.00112 -0.00020 -0.00203
Rb1 0.00023 -0.00122 -0.00020
Rb2 0.00074 -0.00105 -0.00138
Rb3 -0.00008 -0.00069 0.00251
Rb4 0.00002 0.00038 0.00086
Tl1 0.00011 0.00183 -0.00097
Tl2 0.00022 0.00196 -0.00217
Tl3 -0.00389 -0.00916 -0.01200
Tl4 -0.00070 0.00003 0.00122
V1 0.00085 0.00299 -0.00039
V2 -0.00162 -0.00263 -0.00330
V3 0.00041 0.00054 0.00013
V4 0.00046 -0.00010 -0.00370
V5 0.00099 -0.00166 -0.00024
V6 -0.00339 0.00336 0.00042
V7 -0.00073 0.00171 -0.00457
V8 -0.00018 0.00269 0.00415
V9 0.00071 0.00008 0.00153
V10 0.00050 0.00058 0.00344
V11 0.00044 -0.00082 0.00225
V12 -0.00083 -0.00119 0.00351
K1 -0.00023 0.00065 0.00058
K2 0.00027 0.00032 0.00086
K3 -0.00003 0.00036 0.00043
K4 -0.00020 0.00123 0.00173

Tl3 moved by -0.00334 -0.00540 -0.01359
Cl1 -0.00004 0.00117 0.00071
Cl2 0.00019 0.00073 -0.00076
Cl3 0.00222 -0.00200 -0.00102
Cl4 0.00117 0.00092 -0.00029
Cl5 -0.00190 0.00001 -0.00302
Cl6 -0.00066 -0.00247 0.00104
Cl7 0.00040 -0.00044 0.00058
Cl8 -0.00042 0.00052 -0.00029
Cl9 -0.00107 0.00025 0.00005
Cl10 0.00003 0.00068 -0.00074
Cl11 0.00039 -0.00025 0.00017
Cl12 -0.00167 -0.00051 -0.00146
Cl13 -0.00088 -0.00101 -0.00165
Cl14 0.00047 -0.00116 -0.00094
Cl15 -0.00072 -0.00010 -0.00232
Cl16 -0.00022 -0.00015 -0.00234
Cl17 0.00053 -0.00049 0.00039
Cl18 -0.00019 -0.00111 -0.00100
Cl19 -0.00033 -0.00146 -0.00034
Cl20 -0.00092 -0.00073 0.00040
Cl21 -0.00082 0.00122 0.00031
Cl22 -0.00025 0.00232 -0.00053
Cl23 0.00031 0.00000 -0.00173
Cl24 -0.00109 0.00038 0.00147
Cl25 -0.00099 0.00081 0.00059
Cl26 0.00071 -0.00067 -0.00022
Cl27 0.00037 -0.00024 0.00057
Cl28 0.00057 -0.00010 -0.00101
Cl29 -0.00011 0.00143 -0.00020
Cl30 0.00053 -0.00036 0.00166
Cl31 -0.00005 -0.00149 0.00036
Cl32 -0.00089 -0.00007 0.00095
Cl33 -0.00018 0.00090 0.00123
Cl34 0.00016 0.00043 0.00035
Cl35 0.00131 0.00080 -0.00019
Cl36 -0.00072 -0.00047 0.00396
Rb1 -0.00099 0.00097 -0.00072
Rb2 -0.00044 0.00095 0.00185
Rb3 0.00061 0.00036 -0.00128
Rb4 -0.00068 -0.00037 -0.00128
Tl1 0.00052 -0.00050 0.00074
Tl2 -0.00100 -0.00270 0.00104
Tl3 0.00291 0.00998 0.01052
Tl4 0.00000 -0.00035 -0.00059
V1 -0.00126 -0.00360 -0.00070
V2 0.00140 0.00215 0.00175
V3 -0.00024 -0.00055 -0.00079
V4 -0.00089 -0.00028 0.00181
V5 -0.00008 0.00244 0.00126
V6 0.00310 -0.00319 -0.00042
V7 0.00051 -0.00132 0.00321
V8 -0.00003 -0.00331 -0.00247
V9 0.00019 -0.00009 -0.00003
V10 -0.00030 -0.00004 -0.00212
V11 -0.00027 0.00101 -0.00038
V12 0.00088 0.00119 -0.00341
K1 -0.00024 -0.00001 -0.00171
K2 0.00030 0.00084 0.00029
K3 0.00050 0.00098 -0.00038
K4 0.00043 -0.00196 -0.00090

Tl4 moved by 0.01500 -0.00001 -0.00003
Cl1 -0.00042 0.00048 0.00068
Cl2 0.00051 -0.00061 -0.00052
Cl3 0.00104 -0.00057 0.00023
Cl4 0.00086 0.00050 -0.00098
Cl5 -0.00015 0.00131 -0.00039
Cl6 0.00062 -0.00085 0.00126
Cl7 0.00027 -0.00113 0.00103
Cl8 -0.00142 -0.00043 0.00092
Cl9 -0.00021 0.00063 0.00165
Cl10 0.00038 0.00084 0.00038
Cl11 0.00235 0.00043 0.00004
Cl12 -0.00031 0.00021 0.00119
Cl13 -0.00128 0.00091 0.00020
Cl14 0.00272 -0.00154 -0.00126
Cl15 0.00029 0.00031 0.00010
Cl16 0.00081 0.00002 -0.00072
Cl17 0.00021 0.00118 -0.00084
Cl18 0.00057 -0.00062 0.00081
Cl19 0.00230 -0.00151 0.00253
Cl20 0.00092 0.00032 -0.00040
Cl21 0.00032 0.00005 0.00036
Cl22 0.00065 0.00195 0.00059
Cl23 0.00107 0.00000 0.00055
Cl24 0.00047 0.00002 0.00095
Cl25 -0.00086 0.00044 -0.00018
Cl26 0.00018 -0.00020 -0.00054
Cl27 0.00065 -0.00014 -0.00072
Cl28 0.00046 -0.00008 -0.00172
Cl29 -0.00005 0.00112 -0.00089
Cl30 -0.00110 -0.00046 -0.00008
Cl31 -0.00054 -0.00249 -0.00053
Cl32 -0.00103 -0.00033 0.00076
Cl33 0.00031 0.00147 0.00152
Cl34 -0.00072 -0.00089 0.00019
Cl35 -0.00260 -0.00080 -0.00112
Cl36 -0.00203 -0.00065 0.00108
Rb1 0.00047 -0.00013 -0.00049
Rb2 0.00023 0.00012 -0.00012
Rb3 0.00052 -0.00097 0.00075
Rb4 -0.00051 0.00079 0.00010
Tl1 -0.00101 0.00130 -0.00055
Tl2 0.00065 -0.00020 -0.00063
Tl3 -0.00039 -0.00001 -0.00109
Tl4 -0.01543 0.00374 -0.00229
V1 -0.00001 -0.00023 -0.00056
V2 -0.00038 -0.00041 -0.00032
V3 0.00022 -0.00016 -0.00049
V4 -0.00047 0.00008 -0.00085
V5 -0.00243 -0.00147 0.00119
V6 -0.00136 -0.00142 -0.00153
V7 0.00129 -0.00108 0.00106
V8 0.00478 -0.00378 -0.00086
V9 0.00104 0.00064 0.00094
V10 0.00727 0.00127 0.00044
V11 -0.00162 0.00160 0.00167
V12 -0.00091 0.00055 -0.00349
K1 -0.00040 -0.00040 0.00050
K2 0.00342 0.00064 0.00062
K3 -0.00026 0.00055 -0.00031
K4 0.00022 -0.00003 0.00021

Tl4 moved by -0.01500 0.00001 0.00003
Cl1 -0.00040 0.00042 0.00070
Cl2 0.00060 -0.00015 0.00014
Cl3 0.00102 -0.00054 0.00021
Cl4 0.00095 0.00037 -0.00086
Cl5 0.00031 0.00096 -0.00001
Cl6 -0.00010 -0.00099 0.00047
Cl7 0.00033 -0.00110 0.00092
Cl8 0.00015 -0.00006 0.00073
Cl9 -0.00089 0.00035 0.00064
Cl10 0.00034 0.00091 0.00039
Cl11 -0.00045 0.00015 -0.00117
Cl12 -0.00034 0.00014 0.00110
Cl13 -0.00088 -0.00031 0.00033
Cl14 -0.00203 -0.00021 -0.00033
Cl15 0.00134 -0.00104 -0.00088
Cl16 -0.00027 -0.00070 -0.00013
Cl17 -0.00087 0.00101 -0.00071
Cl18 0.00005 -0.00127 0.00024
Cl19 -0.00271 -0.00144 -0.00180
Cl20 -0.00260 -0.00108 0.00037
Cl21 -0.00113 0.00115 0.00100
Cl22 -0.00049 0.00003 -0.00129
Cl23 0.00064 -0.00031 -0.00047
Cl24 -0.00136 -0.00029 -0.00005
Cl25 -0.00127 0.00085 0.00000
Cl26 0.00103 -0.00103 -0.00076
Cl27 0.00041 -0.00106 -0.00073
Cl28 0.00070 0.00027 -0.00158
Cl29 -0.00025 0.00120 -0.00059
Cl30 0.00117 -0.00129 0.00054
Cl31 0.00014 0.00011 0.00021
Cl32 -0.00086 -0.00017 0.00089
Cl33 -0.00156 -0.00055 -0.00144
Cl34 0.00085 0.00247 -0.00159
Cl35 0.00418 0.00109 -0.00124
Cl36 0.00018 -0.00004 0.00088
Rb1 -0.00122 -0.00012 -0.00043
Rb2 0.00007 -0.00020 0.00060
Rb3 0.00000 0.00064 0.00050
Rb4 -0.00015 -0.00078 -0.00052
Tl1 0.00164 0.00002 0.00031
Tl2 -0.00143 -0.00053 -0.00052
Tl3 -0.00059 0.00079 -0.00057
Tl4 0.01499 -0.00409 0.00293
V1 -0.00040 -0.00038 -0.00054
V2 0.00011 -0.00006 -0.00118
V3 -0.00005 0.00016 -0.00017
V4 0.00006 -0.00047 -0.00103
V5 0.00333 0.00226 -0.00022
V6 0.00103 0.00161 0.00147
V7 -0.00149 0.00151 -0.00242
V8 -0.00499 0.00329 0.00260
V9 -0.00014 -0.00066 0.00056
V10 -0.00710 -0.00067 0.00082
V11 0.00182 -0.00140 0.00021
V12 0.00093 -0.00051 0.00357
K1 -0.00007 0.00104 -0.00163
K2 -0.00285 0.00050 0.00054
K3 0.00072 0.00079 0.00037
K4 0.00001 -0.00071 0.00062

Tl4 moved by 0.00474 0.01423 -0.00001
Cl1 -0.00035 0.00041 0.00092
Cl2 0.00062 -0.00010 0.00013
Cl3 0.00097 -0.00068 0.00017
Cl4 0.00093 0.00014 -0.00079
Cl5 0.00012 0.00081 0.00023
Cl6 0.00054 -0.00079 0.00152
Cl7 0.00022 -0.00088 0.00078
Cl8 -0.00066 0.00019 0.00141
Cl9 -0.00050 0.00089 0.00140
Cl10 0.00027 0.00109 -0.00005
Cl11 0.00163 0.00142 0.00077
Cl12 -0.00049 -0.00012 0.00112
Cl13 -0.00037 -0.00021 0.00098
Cl14 0.00120 -0.00095 -0.00114
Cl15 0.00152 -0.00089 -0.00120
Cl16 0.00051 -0.00047 0.00075
Cl17 -0.00045 -0.00082 -0.00027
Cl18 0.00013 -0.00189 0.00005
Cl19 -0.00032 -0.00075 0.00024
Cl20 -0.00133 -0.00020 0.00070
Cl21 -0.00069 0.00027 -0.00097
Cl22 0.00039 0.00266 -0.00128
Cl23 0.00098 -0.00009 -0.00066
Cl24 0.00069 0.00218 -0.00118
Cl25 -0.00136 -0.00079 -0.00082
Cl26 0.00077 -0.00102 -0.00114
Cl27 -0.00043 0.00199 -0.00013
Cl28 -0.00029 -0.00102 -0.00185
Cl29 -0.00023 -0.00026 -0.00041
Cl30 -0.00008 -0.00125 0.00047
Cl31 -0.00154 -0.00234 -0.00135
Cl32 -0.00108 -0.00055 0.00051
Cl33 0.00051 0.00165 0.00077
Cl34 -0.00007 0.00282 -0.00088
Cl35 -0.00039 0.00048 -0.00168
Cl36 -0.00156 0.00007 0.00166
Rb1 -0.00006 -0.00070 0.00004
Rb2 0.00055 0.00088 -0.00073
Rb3 -0.00051 0.00216 0.00059
Rb4 0.00090 0.00264 0.00048
Tl1 0.00051 -0.00060 -0.00031
Tl2 -0.00018 -0.00111 0.00030
Tl3 -0.00055 0.00128 -0.00110
Tl4 -0.00143 -0.01338 0.00361
V1 -0.00032 -0.00034 -0.00102
V2 -0.00025 -0.00025 -0.00052
V3 0.00004 0.00062 -0.00041
V4 -0.00007 0.00050 -0.00013
V5 -0.00187 0.00350 -0.00369
V6 -0.00127 0.00055 0.00353
V7 -0.00058 0.00055 -0.00182
V8 -0.00251 -0.00131 0.00136
V9 0.00122 0.00189 0.00139
V10 0.00361 -0.00121 0.00000
V11 0.00221 0.00441 0.00193
V12 0.00017 -0.00260 -0.00262
K1 -0.00075 0.00050 -0.00163
K2 0.00110 -0.00049 0.00084
K3 0.00004 0.00081 0.00157
K4 0.00037 0.00061 -0.00040

Tl4 moved by -0.00474 -0.01423 0.00001
Cl1 -0.00047 0.00050 0.00045
Cl2 0.00050 -0.00067 -0.00051
Cl3 0.00109 -0.00042 0.00027
Cl4 0.00088 0.00073 -0.00105
Cl5 0.00004 0.00147 -0.00063
Cl6 -0.00002 -0.00105 0.00021
Cl7 0.00038 -0.00135 0.00118
Cl8 -0.00061 -0.00069 0.00024
Cl9 -0.00059 0.00009 0.00088
Cl10 0.00045 0.00066 0.00081
Cl11 0.00026 -0.00082 -0.00189
Cl12 -0.00016 0.00048 0.00116
Cl13 -0.00180 0.00081 -0.00046
Cl14 -0.00055 -0.00087 -0.00039
Cl15 0.00011 0.00018 0.00043
Cl16 0.00003 -0.00022 -0.00161
Cl17 -0.00021 0.00303 -0.00129
Cl18 0.00050 0.00000 0.00099
Cl19 -0.00016 -0.00214 0.00034
Cl20 -0.00030 -0.00071 -0.00076
Cl21 -0.00012 0.00094 0.00232
Cl22 -0.00016 -0.00067 0.00055
Cl23 0.00074 -0.00022 0.00073
Cl24 -0.00158 -0.00226 0.00207
Cl25 -0.00078 0.00209 0.00064
Cl26 0.00044 -0.00022 -0.00016
Cl27 0.00148 -0.00308 -0.00136
Cl28 0.00146 0.00121 -0.00145
Cl29 -0.00007 0.00257 -0.00106
Cl30 0.00015 -0.00046 -0.00001
Cl31 0.00117 -0.00005 0.00106
Cl32 -0.00081 0.00005 0.00114
Cl33 -0.00146 -0.00072 -0.00056
Cl34 0.00008 -0.00118 -0.00049
Cl35 0.00197 -0.00016 -0.00067
Cl36 -0.00031 -0.00074 0.00028
Rb1 -0.00070 0.00046 -0.00094
Rb2 -0.00025 -0.00097 0.00122
Rb3 0.00103 -0.00250 0.00066
Rb4 -0.00154 -0.00261 -0.00089
Tl1 0.00011 0.00193 0.00006
Tl2 -0.00058 0.00037 -0.00146
Tl3 -0.00043 -0.00051 -0.00056
Tl4 0.00074 0.01309 -0.00302
V1 -0.00009 -0.00027 -0.00007
V2 0.00000 -0.00023 -0.00098
V3 0.00012 -0.00062 -0.00026
V4 -0.00034 -0.00088 -0.00174
V5 0.00281 -0.00274 0.00475
V6 0.00091 -0.00038 -0.00353
V7 0.00037 -0.00011 0.00046
V8 0.00229 0.00068 0.00035
V9 -0.00032 -0.00192 0.00010
V10 -0.00336 0.00170 0.00130
V11 -0.00205 -0.00427 -0.00005
V12 -0.00012 0.00257 0.00271
K1 0.00027 0.00013 0.00050
K2 -0.00054 0.00168 0.00031
K3 0.00042 0.00053 -0.00152
K4 -0.00013 -0.00135 0.00123

Tl4 moved by 0.00334 0.00540 0.01359
Cl1 -0.00041 0.00075 0.00009
Cl2 0.00021 -0.00040 -0.00108
Cl3 0.00043 -0.00076 -0.00114
Cl4 0.00089 0.00044 -0.00137
Cl5 -0.00013 0.00167 -0.00091
Cl6 0.00064 0.00001 -0.00031
Cl7 0.00029 -0.00114 0.00016
Cl8 -0.00095 -0.00001 0.00023
Cl9 0.00019 0.00013 -0.00018
Cl10 -0.00007 0.00020 -0.00116
Cl11 0.00291 0.00143 0.00116
Cl12 -0.00051 -0.00027 -0.00008
Cl13 -0.00122 0.00126 0.00061
Cl14 0.00084 0.00025 0.00065
Cl15 0.00134 -0.00101 -0.00035
Cl16 0.00065 0.00052 -0.00088
Cl17 -0.00017 0.00118 -0.00009
Cl18 0.00015 -0.00165 0.00010
Cl19 0.00294 -0.00134 0.00407
Cl20 -0.00120 0.00015 0.00258
Cl21 -0.00061 -0.00118 -0.00139
Cl22 0.00086 0.00008 0.00019
Cl23 0.00096 -0.00070 -0.00106
Cl24 0.00000 0.00092 0.00154
Cl25 -0.00109 0.00028 0.00008
Cl26 0.00065 -0.00116 -0.00093
Cl27 0.00101 0.00041 0.00063
Cl28 0.00036 -0.00018 -0.00101
Cl29 -0.00031 0.00107 -0.00068
Cl30 0.00044 -0.00035 0.00121
Cl31 -0.00100 -0.00309 0.00015
Cl32 -0.00101 -0.00049 -0.00016
Cl33 0.00089 0.00158 0.00272
Cl34 0.00052 0.00158 0.00056
Cl35 -0.00046 -0.00005 0.00064
Cl36 -0.00045 0.00022 0.00069
Rb1 -0.00005 0.00041 0.00064
Rb2 0.00021 -0.00039 0.00055
Rb3 -0.00003 0.00052 0.00006
Rb4 0.00026 0.00098 -0.00100
Tl1 -0.00016 0.00023 0.00269
Tl2 -0.00041 0.00027 0.00076
Tl3 -0.00088 0.00024 0.00022
Tl4 -0.00473 -0.00076 -0.01662
V1 0.00015 -0.00049 0.00044
V2 -0.00016 -0.00004 0.00417
V3 0.00016 0.00018 0.00051
V4 0.00017 0.00134 0.00130
V5 -0.00036 -0.00309 -0.00157
V6 -0.00110 0.00294 0.00154
V7 0.00103 -0.00183 0.00197
V8 -0.00157 -0.00052 -0.00268
V9 0.00076 0.00129 0.00088
V10 0.00085 -0.00154 -0.00122
V11 0.00083 0.00127 -0.00133
V12 -0.00350 -0.00198 0.00283
K1 0.00033 -0.00134 -0.00003
K2 0.00090 0.00043 -0.00137
K3 -0.00009 0.00231 0.00106
K4 -0.00003 -0.00089 0.00092

Tl4 moved by -0.00334 -0.00540 -0.01359
Cl1 -0.00041 0.00016 0.00128
Cl2 0.00090 -0.00036 0.00070
Cl3 0.00164 -0.00035 0.00159
Cl4 0.00092 0.00043 -0.00047
Cl5 0.00029 0.00061 0.00051
Cl6 -0.00014 -0.00187 0.00205
Cl7 0.00031 -0.00108 0.00180
Cl8 -0.00033 -0.00048 0.00143
Cl9 -0.00130 0.00085 0.00246
Cl10 0.00080 0.00156 0.00193
Cl11 -0.00111 -0.00088 -0.00263
Cl12 -0.00015 0.00062 0.00237
Cl13 -0.00095 -0.00065 -0.00008
Cl14 -0.00009 -0.00195 -0.00227
Cl15 0.00029 0.00029 -0.00041
Cl16 -0.00010 -0.00120 0.00003
Cl17 -0.00048 0.00101 -0.00146
Cl18 0.00048 -0.00025 0.00095
Cl19 -0.00325 -0.00167 -0.00327
Cl20 -0.00047 -0.00092 -0.00262
Cl21 -0.00020 0.00236 0.00273
Cl22 -0.00066 0.00190 -0.00087
Cl23 0.00076 0.00039 0.00114
Cl24 -0.00088 -0.00115 -0.00062
Cl25 -0.00105 0.00102 -0.00027
Cl26 0.00055 -0.00008 -0.00038
Cl27 -0.00001 -0.00167 -0.00206
Cl28 0.00080 0.00037 -0.00230
Cl29 0.00000 0.00125 -0.00080
Cl30 -0.00036 -0.00136 -0.00075
Cl31 0.00062 0.00071 -0.00048
Cl32 -0.00088 0.00000 0.00180
Cl33 -0.00191 -0.00066 -0.00252
Cl34 -0.00049 0.00004 -0.00196
Cl35 0.00204 0.00036 -0.00297
Cl36 -0.00141 -0.00091 0.00125
Rb1 -0.00072 -0.00066 -0.00155
Rb2 0.00009 0.00031 -0.00009
Rb3 0.00055 -0.00087 0.00119
Rb4 -0.00091 -0.00097 0.00056
Tl1 0.00077 0.00109 -0.00291
Tl2 -0.00035 -0.00100 -0.00193
Tl3 -0.00009 0.00054 -0.00188
Tl4 0.00402 0.00057 0.01744
V1 -0.00056 -0.00013 -0.00153
V2 -0.00008 -0.00042 -0.00575
V3 0.00001 -0.00019 -0.00116
V4 -0.00060 -0.00171 -0.00317
V5 0.00123 0.00387 0.00253
V6 0.00072 -0.00273 -0.00160
V7 -0.00123 0.00225 -0.00331
V8 0.00139 -0.00006 0.00436
V9 0.00013 -0.00132 0.00062
V10 -0.00066 0.00208 0.00252
V11 -0.00064 -0.00107 0.00323
V12 0.00364 0.00204 -0.00273
K1 -0.00081 0.00199 -0.00108
K2 -0.00032 0.00074 0.00252
K3 0.00055 -0.00101 -0.00100
K4 0.00026 0.00015 -0.00008

V1 moved by 0.01500 -0.00001 -0.00003
Cl1 0.04684 -0.01855 0.00592
Cl2 0.03979 -0.01489 0.00187
Cl3 0.00159 -0.00036 0.00052
Cl4 0.01230 0.00137 -0.00794
Cl5 0.01401 0.01513 0.00090
Cl6 -0.00054 0.00016 0.00075
Cl7 0.01632 0.01514 0.00435
Cl8 0.00925 0.00040 -0.00548
Cl9 -0.00032 -0.00028 0.00116
Cl10 0.00041 0.00186 0.00050
Cl11 0.00102 0.00045 -0.00060
Cl12 -0.00065 0.00028 0.00125
Cl13 -0.00115 -0.00041 -0.00100
Cl14 0.00030 -0.00096 -0.00096
Cl15 0.00098 -0.00044 -0.00078
Cl16 -0.00203 -0.00106 -0.00030
Cl17 -0.00057 0.00100 -0.00091
Cl18 0.00041 -0.00099 0.00049
Cl19 -0.00099 -0.00100 -0.00114
Cl20 -0.00089 -0.00042 -0.00036
Cl21 -0.00064 0.00044 0.00080
Cl22 0.00018 0.00111 -0.00060
Cl23 0.00065 -0.00047 0.00028
Cl24 -0.00036 -0.00007 0.00025
Cl25 -0.00113 0.00060 -0.00020
Cl26 0.00056 -0.00136 -0.00191
Cl27 0.00030 -0.00062 -0.00079
Cl28 0.00052 0.00001 -0.00199
Cl29 -0.00067 0.00117 -0.00236
Cl30 0.00002 -0.00088 0.00015
Cl31 -0.00040 -0.00133 -0.00030
Cl32 -0.00326 -0.00103 0.00110
Cl33 -0.00046 0.00044 -0.00001
Cl34 -0.00006 0.00068 -0.00079
Cl35 0.00083 0.00013 -0.00119
Cl36 -0.00115 -0.00073 0.00138
Rb1 0.00004 0.00034 -0.00047
Rb2 -0.00043 -0.00215 -0.00166
Rb3 0.00002 -0.00016 0.00095
Rb4 -0.00023 -0.00005 -0.00002
Tl1 0.00734 0.00198 -0.00151
Tl2 -0.00303 -0.00164 -0.00023
Tl3 0.00097 0.00211 -0.00070
Tl4 -0.00016 -0.00033 0.00073
V1 -0.15107 -0.00734 -0.01860
V2 -0.00104 -0.00103 -0.00113
V3 0.00579 0.00606 0.01364
V4 0.00019 -0.00033 -0.00082
V5 0.00126 0.00071 0.00098
V6 -0.00019 0.00022 -0.00011
V7 0.00559 0.00562 0.01334
V8 -0.00020 -0.00018 0.00110
V9 0.00142 0.00048 0.00120
V10 0.00023 0.00031 0.00052
V11 0.00036 0.00010 0.00119
V12 0.00045 0.00003 0.00065
K1 -0.00135 -0.00095 0.00074
K2 0.00021 0.00057 0.00069
K3 -0.00078 0.00000 -0.00042
K4 0.00366 0.00101 -0.00206

V1 moved by -0.01500 0.00001 0.00003
Cl1 -0.04419 0.01790 -0.00385
Cl2 -0.04214 0.01560 -0.00294
Cl3 0.00047 -0.00074 -0.00007
Cl4 -0.01040 -0.00049 0.00582
Cl5 -0.01398 -0.01337 -0.00142
Cl6 0.00105 -0.00201 0.00099
Cl7 -0.01562 -0.01684 -0.00228
Cl8 -0.01061 -0.00090 0.00740
Cl9 -0.00079 0.00126 0.00113
Cl10 0.00031 -0.00011 0.00028
Cl11 0.00086 0.00013 -0.00048
Cl12 -0.00001 0.00007 0.00104
Cl13 -0.00102 0.00101 0.00154
Cl14 0.00045 -0.00073 -0.00066
Cl15 0.00065 -0.00028 0.00001
Cl16 0.00258 0.00038 -0.00055
Cl17 -0.00008 0.00120 -0.00064
Cl18 0.00022 -0.00091 0.00056
Cl19 0.00052 -0.00187 0.00171
Cl20 -0.00079 -0.00029 0.00033
Cl21 -0.00017 0.00075 0.00055
Cl22 0.00007 0.00085 -0.00014
Cl23 0.00107 0.00017 -0.00021
Cl24 -0.00049 -0.00023 0.00064
Cl25 -0.00101 0.00069 0.00001
Cl26 0.00065 0.00011 0.00061
Cl27 0.00069 -0.00063 -0.00061
Cl28 0.00065 0.00017 -0.00131
Cl29 0.00035 0.00115 0.00088
Cl30 0.00005 -0.00084 0.00031
Cl31 0.00002 -0.00107 -0.00001
Cl32 0.00137 0.00053 0.00055
Cl33 -0.00045 0.00044 0.00022
Cl34 0.00006 0.00095 -0.00056
Cl35 0.00075 0.00017 -0.00116
Cl36 -0.00070 0.00005 0.00056
Rb1 -0.00081 -0.00059 -0.00044
Rb2 0.00074 0.00205 0.00213
Rb3 0.00049 -0.00018 0.00030
Rb4 -0.00042 0.00006 -0.00040
Tl1 -0.00668 -0.00065 0.00127
Tl2 0.00227 0.00091 -0.00093
Tl3 -0.00194 -0.00133 -0.00095
Tl4 -0.00054 0.00003 -0.00011
V1 0.15043 0.00693 0.01746
V2 0.00079 0.00056 -0.00040
V3 -0.00549 -0.00599 -0.01414
V4 -0.00061 -0.00006 -0.00106
V5 -0.00037 0.00005 0.00002
V6 -0.00016 -0.00004 0.00007
V7 -0.00592 -0.00528 -0.01486
V8 -0.00001 -0.00039 0.00061
V9 -0.00052 -0.00050 0.00030
V10 -0.00003 0.00023 0.00078
V11 -0.00018 0.00009 0.00069
V12 -0.00038 -0.00001 -0.00057
K1 0.00087 0.00158 -0.00186
K2 0.00036 0.00061 0.00046
K3 0.00125 0.00133 0.00048
K4 -0.00347 -0.00177 0.00292

V1 moved by 0.00474 0.01423 -0.00001
Cl1 -0.00215 0.01227 0.00102
Cl2 -0.00144 0.01009 -0.00013
Cl3 0.00182 -0.00205 0.00015
Cl4 0.00553 0.01006 -0.00556
Cl5 0.01678 0.04465 0.00180
Cl6 -0.00023 -0.00135 0.00104
Cl7 0.02223 0.05254 0.00700
Cl8 0.00324 0.00836 -0.00376
Cl9 -0.00022 -0.00130 0.00119
Cl10 0.00083 0.00011 0.00064
Cl11 0.00100 -0.00008 -0.00045
Cl12 -0.00086 -0.00096 0.00107
Cl13 -0.00132 0.00033 -0.00124
Cl14 0.00007 -0.00062 -0.00106
Cl15 0.00061 -0.00142 -0.00067
Cl16 -0.00099 0.00043 -0.00108
Cl17 -0.00044 0.00101 -0.00117
Cl18 0.00030 -0.00188 0.00039
Cl19 -0.00091 -0.00038 -0.00035
Cl20 -0.00089 -0.00032 -0.00057
Cl21 0.00014 0.00006 0.00093
Cl22 0.00021 0.00091 0.00030
Cl23 0.00025 -0.00150 0.00073
Cl24 -0.00045 -0.00021 0.00055
Cl25 -0.00139 0.00084 -0.00028
Cl26 0.00030 -0.00054 -0.00216
Cl27 0.00036 -0.00068 -0.00047
Cl28 0.00054 0.00011 -0.00214
Cl29 -0.00056 0.00210 -0.00140
Cl30 0.00010 -0.00064 0.00017
Cl31 -0.00034 -0.00127 -0.00049
Cl32 -0.00213 0.00026 0.00029
Cl33 -0.00041 0.00038 0.00035
Cl34 -0.00004 0.00045 -0.00054
Cl35 0.00080 0.00023 -0.00029
Cl36 -0.00151 -0.00125 0.00218
Rb1 0.00029 0.00128 -0.00005
Rb2 -0.00194 0.00084 0.00225
Rb3 0.00010 -0.00010 0.00096
Rb4 -0.00031 0.00018 -0.00019
Tl1 0.00330 -0.00056 -0.00185
Tl2 -0.00294 0.00314 -0.00516
Tl3 0.00204 0.00508 0.00051
Tl4 -0.00022 -0.00027 0.00026
V1 -0.05481 -0.13442 -0.01289
V2 -0.00104 0.00102 -0.00097
V3 0.00686 -0.00484 0.00933
V4 0.00015 0.00135 -0.00079
V5 0.00111 0.00006 0.00155
V6 -0.00018 0.00092 -0.00054
V7 0.00663 -0.00482 0.00931
V8 -0.00014 0.00003 0.00052
V9 0.00121 -0.00019 0.00176
V10 0.00018 0.00036 -0.00047
V11 0.00030 -0.00007 0.00143
V12 0.00055 0.00102 0.00009
K1 -0.00125 0.00060 -0.00207
K2 0.00018 0.00056 0.00069
K3 -0.00109 0.00140 0.00214
K4 0.00234 -0.00142 -0.00178

V1 moved by -0.00474 -0.01423 0.00001
Cl1 0.00108 -0.01120 0.00031
Cl2 0.00278 -0.01102 -0.00022
Cl3 0.00024 0.00096 0.00030
Cl4 -0.00367 -0.00913 0.00343
Cl5 -0.01859 -0.04629 -0.00293
Cl6 0.00074 -0.00050 0.00069
Cl7 -0.01959 -0.05057 -0.00426
Cl8 -0.00456 -0.00893 0.00568
Cl9 -0.00088 0.00228 0.00110
Cl10 -0.00010 0.00164 0.00013
Cl11 0.00088 0.00066 -0.00063
Cl12 0.00021 0.00131 0.00121
Cl13 -0.00084 0.00027 0.00178
Cl14 0.00068 -0.00107 -0.00057
Cl15 0.00102 0.00070 -0.00010
Cl16 0.00154 -0.00110 0.00023
Cl17 -0.00021 0.00120 -0.00038
Cl18 0.00032 -0.00001 0.00066
Cl19 0.00042 -0.00249 0.00092
Cl20 -0.00080 -0.00039 0.00054
Cl21 -0.00094 0.00113 0.00043
Cl22 0.00003 0.00105 -0.00104
Cl23 0.00147 0.00120 -0.00066
Cl24 -0.00040 -0.00009 0.00034
Cl25 -0.00075 0.00046 0.00010
Cl26 0.00090 -0.00070 0.00086
Cl27 0.00063 -0.00058 -0.00093
Cl28 0.00063 0.00007 -0.00116
Cl29 0.00025 0.00022 -0.00008
Cl30 -0.00003 -0.00109 0.00029
Cl31 -0.00004 -0.00113 0.00018
Cl32 0.00023 -0.00076 0.00136
Cl33 -0.00050 0.00051 -0.00013
Cl34 0.00004 0.00118 -0.00082
Cl35 0.00078 0.00008 -0.00206
Cl36 -0.00034 0.00058 -0.00024
Rb1 -0.00106 -0.00153 -0.00086
Rb2 0.00226 -0.00093 -0.00180
Rb3 0.00042 -0.00024 0.00028
Rb4 -0.00034 -0.00017 -0.00023
Tl1 -0.00265 0.00189 0.00162
Tl2 0.00217 -0.00384 0.00398
Tl3 -0.00300 -0.00429 -0.00216
Tl4 -0.00048 -0.00004 0.00036
V1 0.05432 0.13349 0.01176
V2 0.00080 -0.00148 -0.00055
V3 -0.00664 0.00483 -0.00993
V4 -0.00057 -0.00173 -0.00109
V5 -0.00021 0.00071 -0.00056
V6 -0.00017 -0.00073 0.00051
V7 -0.00689 0.00525 -0.01072
V8 -0.00007 -0.00061 0.00118
V9 -0.00031 0.00017 -0.00027
V10 0.00002 0.00018 0.00177
V11 -0.00012 0.00026 0.00045
V12 -0.00048 -0.00100 -0.00001
K1 0.00078 0.00003 0.00096
K2 0.00039 0.00061 0.00046
K3 0.00155 -0.00006 -0.00207
K4 -0.00213 0.00069 0.00262

V1 moved by 0.00334 0.00540 0.01359
Cl1 0.00713 0.00197 0.01120
Cl2 0.00724 0.00108 0.00858
Cl3 0.00149 -0.00107 0.00071
Cl4 -0.00279 0.00136 0.04643
Cl5 0.00930 0.02190 0.00911
Cl6 -0.00008 -0.00067 0.00125
Cl7 0.01236 0.02354 0.01353
Cl8 -0.00440 0.00122 0.04047
Cl9 -0.00035 -0.00044 0.00146
Cl10 0.00051 0.00069 0.00114
Cl11 0.00098 0.00018 -0.00058
Cl12 -0.00077 0.00002 0.00147
Cl13 -0.00203 -0.00122 -0.00137
Cl14 0.00112 -0.00144 -0.00207
Cl15 0.00087 -0.00054 -0.00109
Cl16 -0.00194 -0.00061 -0.00009
Cl17 -0.00057 0.00062 -0.00159
Cl18 0.00030 -0.00154 0.00048
Cl19 -0.00207 -0.00049 -0.00112
Cl20 -0.00081 -0.00076 -0.00138
Cl21 -0.00041 0.00062 0.00082
Cl22 0.00064 0.00201 -0.00068
Cl23 0.00028 -0.00096 0.00085
Cl24 -0.00038 0.00019 -0.00014
Cl25 -0.00034 -0.00017 -0.00156
Cl26 -0.00038 -0.00204 -0.00224
Cl27 0.00045 -0.00018 -0.00089
Cl28 0.00061 -0.00035 -0.00291
Cl29 -0.00172 0.00172 -0.00201
Cl30 0.00021 0.00057 -0.00116
Cl31 -0.00041 -0.00173 -0.00085
Cl32 -0.00319 -0.00074 0.00176
Cl33 -0.00058 0.00076 -0.00032
Cl34 -0.00003 0.00074 -0.00103
Cl35 0.00087 0.00080 -0.00174
Cl36 -0.00087 -0.00026 0.00177
Rb1 0.00007 0.00085 -0.00053
Rb2 -0.00224 0.00262 0.00070
Rb3 0.00047 0.00028 0.00290
Rb4 -0.00038 -0.00014 0.00058
Tl1 0.00196 -0.00019 -0.00257
Tl2 -0.00106 -0.00325 -0.00282
Tl3 0.00088 0.00314 -0.00053
Tl4 -0.00029 -0.00066 0.00150
V1 -0.05295 -0.05822 -0.14426
V2 -0.00083 0.00003 -0.00147
V3 0.01666 0.00429 0.00961
V4 0.00023 0.00038 -0.00137
V5 0.00124 0.00107 0.00191
V6 -0.00028 -0.00011 -0.00024
V7 0.01594 0.00409 0.00956
V8 0.00022 -0.00112 0.00229
V9 0.00128 0.00097 0.00206
V10 0.00003 -0.00060 0.00085
V11 0.00035 0.00133 0.00302
V12 0.00013 0.00018 0.00012
K1 0.00030 -0.00225 -0.00064
K2 0.00049 0.00086 0.00348
K3 -0.00119 0.00357 0.00115
K4 -0.00111 -0.00198 -0.00148

V1 moved by -0.00334 -0.00540 -0.01359
Cl1 -0.00814 -0.00101 -0.00990
Cl2 -0.00597 -0.00189 -0.00890
Cl3 0.00057 -0.00003 -0.00027
Cl4 0.00426 -0.00072 -0.04488
Cl5 -0.00961 -0.02056 -0.00953
Cl6 0.00059 -0.00117 0.00049
Cl7 -0.01128 -0.02474 -0.01156
Cl8 0.00343 -0.00149 -0.04201
Cl9 -0.00076 0.00143 0.00083
Cl10 0.00022 0.00107 -0.00037
Cl11 0.00089 0.00040 -0.00050
Cl12 0.00012 0.00033 0.00081
Cl13 -0.00014 0.00183 0.00192
Cl14 -0.00037 -0.00025 0.00045
Cl15 0.00076 -0.00018 0.00032
Cl16 0.00249 -0.00006 -0.00076
Cl17 -0.00008 0.00159 0.00004
Cl18 0.00032 -0.00035 0.00057
Cl19 0.00159 -0.00239 0.00170
Cl20 -0.00087 0.00004 0.00135
Cl21 -0.00040 0.00058 0.00053
Cl22 -0.00039 -0.00005 -0.00007
Cl23 0.00144 0.00065 -0.00077
Cl24 -0.00047 -0.00049 0.00102
Cl25 -0.00180 0.00147 0.00137
Cl26 0.00159 0.00079 0.00093
Cl27 0.00053 -0.00107 -0.00051
Cl28 0.00055 0.00053 -0.00038
Cl29 0.00141 0.00060 0.00052
Cl30 -0.00014 -0.00229 0.00162
Cl31 0.00002 -0.00067 0.00054
Cl32 0.00129 0.00024 -0.00012
Cl33 -0.00033 0.00013 0.00054
Cl34 0.00003 0.00089 -0.00032
Cl35 0.00072 -0.00049 -0.00061
Cl36 -0.00099 -0.00042 0.00018
Rb1 -0.00083 -0.00110 -0.00038
Rb2 0.00256 -0.00274 -0.00024
Rb3 0.00005 -0.00062 -0.00166
Rb4 -0.00027 0.00015 -0.00100
Tl1 -0.00133 0.00152 0.00235
Tl2 0.00029 0.00252 0.00166
Tl3 -0.00185 -0.00235 -0.00113
Tl4 -0.00041 0.00036 -0.00088
V1 0.05257 0.05755 0.14300
V2 0.00058 -0.00049 -0.00006
V3 -0.01621 -0.00420 -0.01000
V4 -0.00065 -0.00076 -0.00051
V5 -0.00034 -0.00030 -0.00092
V6 -0.00007 0.00030 0.00020
V7 -0.01644 -0.00378 -0.01118
V8 -0.00044 0.00054 -0.00058
V9 -0.00038 -0.00099 -0.00056
V10 0.00017 0.00114 0.00044
V11 -0.00017 -0.00115 -0.00114
V12 -0.00006 -0.00015 -0.00004
K1 -0.00078 0.00288 -0.00049
K2 0.00009 0.00031 -0.00233
K3 0.00165 -0.00222 -0.00108
K4 0.00133 0.00124 0.00230

V2 moved by 0.01500 -0.00001 -0.00003
Cl1 0.00015 0.00059 0.00101
Cl2 0.00083 -0.00105 -0.00048
Cl3 0.04520 -0.01693 0.00410
Cl4 0.00094 0.00059 -0.00084
Cl5 -0.00078 0.00172 -0.00056
Cl6 0.01412 0.01340 0.00268
Cl7 0.00034 -0.00016 0.00134
Cl8 -0.00061 -0.00008 0.00083
Cl9 0.04552 -0.01798 0.00611
Cl10 0.01644 0.01620 0.00240
Cl11 0.01120 0.00092 -0.00709
Cl12 0.01027 0.00090 -0.00539
Cl13 -0.00134 -0.00005 0.00044
Cl14 0.00048 -0.00083 -0.00092
Cl15 0.00085 -0.00019 -0.00045
Cl16 0.00017 -0.00081 -0.00007
Cl17 -0.00028 0.00110 -0.00085
Cl18 -0.00064 -0.00072 -0.00089
Cl19 -0.00025 -0.00161 0.00020
Cl20 -0.00070 -0.00034 -0.00011
Cl21 -0.00033 -0.00026 -0.00052
Cl22 -0.00004 0.00090 -0.00056
Cl23 -0.00143 -0.00088 0.00012
Cl24 -0.00048 -0.00020 0.00011
Cl25 -0.00105 0.00054 -0.00016
Cl26 0.00022 -0.00032 -0.00076
Cl27 0.00041 -0.00133 -0.00206
Cl28 0.00057 0.00012 -0.00182
Cl29 -0.00006 0.00101 -0.00081
Cl30 -0.00020 -0.00099 0.00012
Cl31 -0.00021 -0.00128 0.00005
Cl32 -0.00135 -0.00053 0.00106
Cl33 -0.00053 0.00035 0.00000
Cl34 -0.00055 0.00100 -0.00228
Cl35 0.00071 0.00007 -0.00149
Cl36 -0.00347 -0.00119 0.00119
Rb1 0.00432 0.00109 -0.00168
Rb2 -0.00083 -0.00133 0.00159
Rb3 0.00032 -0.00026 0.00079
Rb4 -0.00050 0.00005 0.00007
Tl1 0.00082 0.00124 -0.00015
Tl2 -0.00176 -0.00104 -0.00090
Tl3 0.00443 0.00250 -0.00454
Tl4 -0.00060 -0.00021 0.00033
V1 -0.00112 -0.00097 -0.00084
V2 -0.15302 -0.00546 -0.01890
V3 0.00044 -0.00025 -0.00034
V4 0.00556 0.00613 0.01311
V5 0.00040 0.00047 0.00038
V6 0.00066 0.00043 0.00041
V7 0.00027 0.00042 -0.00001
V8 0.00020 -0.00032 0.00108
V9 0.00080 0.00016 0.00065
V10 0.00104 0.00073 0.00108
V11 -0.00009 0.00021 0.00101
V12 0.00567 0.00580 0.01411
K1 -0.00085 -0.00181 -0.00252
K2 0.00049 0.00049 0.00084
K3 -0.00174 -0.00043 0.00026
K4 0.00096 0.00062 0.00047

V2 moved by -0.01500 0.00001 0.00003
Cl1 -0.00097 0.00031 0.00037
Cl2 0.00028 0.00029 0.00009
Cl3 -0.04675 0.01736 -0.00437
Cl4 0.00088 0.00028 -0.00100
Cl5 0.00094 0.00056 0.00015
Cl6 -0.01350 -0.01476 -0.00084
Cl7 0.00025 -0.00206 0.00061
Cl8 -0.00067 -0.00042 0.00083
Cl9 -0.04316 0.01743 -0.00310
Cl10 -0.01580 -0.01493 -0.00172
Cl11 -0.00924 -0.00034 0.00574
Cl12 -0.01102 -0.00055 0.00795
Cl13 -0.00083 0.00065 0.00009
Cl14 0.00026 -0.00086 -0.00070
Cl15 0.00078 -0.00053 -0.00031
Cl16 0.00038 0.00013 -0.00079
Cl17 -0.00037 0.00111 -0.00071
Cl18 0.00126 -0.00118 0.00194
Cl19 -0.00023 -0.00126 0.00037
Cl20 -0.00099 -0.00037 0.00008
Cl21 -0.00048 0.00147 0.00188
Cl22 0.00028 0.00107 -0.00018
Cl23 0.00316 0.00058 -0.00005
Cl24 -0.00037 -0.00010 0.00078
Cl25 -0.00109 0.00076 -0.00002
Cl26 0.00099 -0.00092 -0.00055
Cl27 0.00057 0.00006 0.00065
Cl28 0.00059 0.00007 -0.00148
Cl29 -0.00024 0.00130 -0.00067
Cl30 0.00027 -0.00073 0.00034
Cl31 -0.00018 -0.00112 -0.00037
Cl32 -0.00055 0.00003 0.00059
Cl33 -0.00039 0.00054 0.00021
Cl34 0.00053 0.00063 0.00092
Cl35 0.00087 0.00024 -0.00086
Cl36 0.00160 0.00050 0.00076
Rb1 -0.00511 -0.00135 0.00077
Rb2 0.00114 0.00125 -0.00112
Rb3 0.00020 -0.00008 0.00046
Rb4 -0.00014 -0.00004 -0.00049
Tl1 -0.00019 0.00009 -0.00009
Tl2 0.00098 0.00031 -0.00026
Tl3 -0.00536 -0.00170 0.00285
Tl4 -0.00011 -0.00010 0.00028
V1 0.00071 0.00036 -0.00026
V2 0.15276 0.00502 0.01731
V3 -0.00027 0.00025 -0.00032
V4 -0.00610 -0.00659 -0.01514
V5 0.00049 0.00029 0.00062
V6 -0.00101 -0.00025 -0.00045
V7 -0.00047 0.00000 -0.00133
V8 -0.00041 -0.00025 0.00062
V9 0.00010 -0.00019 0.00085
V10 -0.00083 -0.00018 0.00022
V11 0.00028 -0.00002 0.00087
V12 -0.00548 -0.00570 -0.01387
K1 0.00037 0.00247 0.00140
K2 0.00008 0.00068 0.00031
K3 0.00219 0.00176 -0.00020
K4 -0.00073 -0.00136 0.00036

V2 moved by 0.00474 0.01423 -0.00001
Cl1 0.00035 -0.00121 0.00080
Cl2 0.00097 -0.00196 -0.00058
Cl3 -0.00007 0.01102 0.00079
Cl4 0.00090 -0.00019 -0.00089
Cl5 -0.00036 0.00066 -0.00002
Cl6 0.01822 0.04682 0.00465
Cl7 0.00075 -0.00180 0.00123
Cl8 -0.00055 -0.00087 0.00091
Cl9 -0.00252 0.01153 0.00116
Cl10 0.01968 0.05039 0.00267
Cl11 0.00487 0.00911 -0.00485
Cl12 0.00392 0.00937 -0.00259
Cl13 -0.00123 0.00006 0.00052
Cl14 0.00047 -0.00094 -0.00062
Cl15 0.00070 0.00028 -0.00044
Cl16 -0.00026 -0.00128 0.00064
Cl17 -0.00023 0.00135 -0.00085
Cl18 -0.00046 0.00015 -0.00001
Cl19 -0.00026 -0.00186 0.00034
Cl20 -0.00076 -0.00029 0.00031
Cl21 -0.00070 0.00053 -0.00073
Cl22 0.00021 0.00095 -0.00091
Cl23 -0.00053 0.00043 -0.00068
Cl24 -0.00043 -0.00011 -0.00003
Cl25 -0.00108 0.00023 -0.00005
Cl26 0.00064 -0.00087 -0.00050
Cl27 0.00026 -0.00057 -0.00240
Cl28 0.00053 0.00000 -0.00153
Cl29 -0.00019 0.00015 -0.00088
Cl30 -0.00010 -0.00097 -0.00014
Cl31 -0.00017 -0.00129 0.00056
Cl32 -0.00182 -0.00143 0.00146
Cl33 -0.00078 0.00061 -0.00017
Cl34 -0.00052 0.00173 -0.00149
Cl35 0.00073 0.00018 -0.00216
Cl36 -0.00225 0.00019 0.00027
Rb1 0.00206 -0.00104 -0.00175
Rb2 -0.00081 0.00029 -0.00126
Rb3 0.00026 -0.00008 0.00067
Rb4 -0.00043 0.00006 0.00013
Tl1 0.00106 0.00242 0.00034
Tl2 -0.00238 0.00052 0.00241
Tl3 0.00261 -0.00132 -0.00394
Tl4 -0.00059 -0.00013 0.00054
V1 -0.00125 0.00098 -0.00078
V2 -0.05350 -0.13225 -0.01317
V3 0.00046 0.00139 -0.00031
V4 0.00705 -0.00492 0.00919
V5 0.00045 0.00050 -0.00036
V6 0.00049 -0.00026 0.00092
V7 0.00040 0.00137 -0.00049
V8 0.00006 -0.00053 0.00142
V9 0.00072 0.00072 0.00012
V10 0.00083 0.00004 0.00192
V11 -0.00005 0.00031 0.00061
V12 0.00687 -0.00517 0.01003
K1 -0.00237 0.00119 0.00131
K2 0.00040 0.00056 0.00062
K3 -0.00158 0.00283 -0.00303
K4 0.00152 0.00229 0.00112

V2 moved by -0.00474 -0.01423 0.00001
Cl1 -0.00117 0.00210 0.00058
Cl2 0.00015 0.00119 0.00019
Cl3 0.00238 -0.01229 -0.00030
Cl4 0.00091 0.00106 -0.00095
Cl5 0.00052 0.00162 -0.00039
Cl6 -0.01581 -0.04483 -0.00218
Cl7 -0.00015 -0.00042 0.00073
Cl8 -0.00073 0.00038 0.00074
Cl9 0.00116 -0.01039 0.00108
Cl10 -0.02094 -0.05287 -0.00256
Cl11 -0.00295 -0.00848 0.00348
Cl12 -0.00462 -0.00908 0.00516
Cl13 -0.00094 0.00054 0.00001
Cl14 0.00028 -0.00075 -0.00100
Cl15 0.00093 -0.00099 -0.00032
Cl16 0.00080 0.00060 -0.00150
Cl17 -0.00042 0.00085 -0.00071
Cl18 0.00108 -0.00205 0.00106
Cl19 -0.00023 -0.00101 0.00023
Cl20 -0.00092 -0.00043 -0.00034
Cl21 -0.00010 0.00067 0.00208
Cl22 0.00004 0.00101 0.00017
Cl23 0.00225 -0.00073 0.00076
Cl24 -0.00042 -0.00019 0.00092
Cl25 -0.00105 0.00107 -0.00014
Cl26 0.00056 -0.00037 -0.00080
Cl27 0.00072 -0.00069 0.00100
Cl28 0.00063 0.00018 -0.00177
Cl29 -0.00012 0.00217 -0.00059
Cl30 0.00017 -0.00075 0.00060
Cl31 -0.00021 -0.00110 -0.00088
Cl32 -0.00008 0.00094 0.00019
Cl33 -0.00014 0.00028 0.00039
Cl34 0.00051 -0.00010 0.00014
Cl35 0.00085 0.00012 -0.00019
Cl36 0.00038 -0.00087 0.00168
Rb1 -0.00283 0.00080 0.00085
Rb2 0.00111 -0.00038 0.00172
Rb3 0.00025 -0.00026 0.00058
Rb4 -0.00022 -0.00005 -0.00055
Tl1 -0.00044 -0.00108 -0.00057
Tl2 0.00161 -0.00126 -0.00358
Tl3 -0.00356 0.00208 0.00227
Tl4 -0.00011 -0.00018 0.00007
V1 0.00083 -0.00160 -0.00032
V2 0.05336 0.13226 0.01156
V3 -0.00028 -0.00139 -0.00034
V4 -0.00752 0.00454 -0.01113
V5 0.00045 0.00026 0.00135
V6 -0.00084 0.00044 -0.00096
V7 -0.00060 -0.00095 -0.00085
V8 -0.00027 -0.00004 0.00029
V9 0.00018 -0.00075 0.00137
V10 -0.00062 0.00050 -0.00062
V11 0.00024 -0.00013 0.00127
V12 -0.00674 0.00518 -0.00988
K1 0.00188 -0.00055 -0.00242
K2 0.00017 0.00061 0.00053
K3 0.00205 -0.00153 0.00311
K4 -0.00129 -0.00304 -0.00030

V2 moved by 0.00334 0.00540 0.01359
Cl1 0.00011 -0.00022 0.00127
Cl2 0.00064 -0.00129 -0.00016
Cl3 0.00923 0.00113 0.01062
Cl4 0.00089 0.00016 -0.00055
Cl5 -0.00007 0.00168 0.00019
Cl6 0.00954 0.02076 0.01082
Cl7 0.00069 -0.00136 0.00184
Cl8 -0.00057 -0.00079 0.00084
Cl9 0.00664 0.00152 0.01042
Cl10 0.01161 0.02398 0.01135
Cl11 -0.00332 0.00113 0.04189
Cl12 -0.00221 0.00146 0.04387
Cl13 -0.00128 0.00056 0.00006
Cl14 0.00049 -0.00037 -0.00135
Cl15 0.00148 -0.00088 -0.00147
Cl16 0.00026 -0.00037 0.00021
Cl17 -0.00013 0.00244 -0.00204
Cl18 -0.00128 -0.00043 -0.00072
Cl19 -0.00074 -0.00108 -0.00074
Cl20 -0.00072 0.00029 -0.00083
Cl21 -0.00122 -0.00096 -0.00080
Cl22 0.00043 0.00042 -0.00152
Cl23 -0.00133 -0.00070 0.00041
Cl24 -0.00029 -0.00077 -0.00074
Cl25 -0.00110 0.00063 -0.00036
Cl26 0.00049 -0.00036 -0.00047
Cl27 -0.00035 -0.00202 -0.00249
Cl28 0.00064 0.00038 -0.00221
Cl29 -0.00013 0.00047 -0.00071
Cl30 -0.00020 -0.00142 -0.00049
Cl31 0.00021 -0.00001 -0.00049
Cl32 -0.00162 -0.00094 0.00165
Cl33 0.00020 -0.00023 -0.00122
Cl34 -0.00146 0.00150 -0.00209
Cl35 0.00078 -0.00021 -0.00288
Cl36 -0.00322 -0.00081 0.00141
Rb1 0.00049 -0.00098 -0.00230
Rb2 0.00056 -0.00236 0.00029
Rb3 0.00020 -0.00027 0.00131
Rb4 -0.00007 0.00056 0.00200
Tl1 0.00078 0.00184 -0.00009
Tl2 -0.00255 0.00344 0.00099
Tl3 -0.00194 -0.00185 -0.00343
Tl4 -0.00007 -0.00006 0.00522
V1 -0.00103 0.00002 -0.00125
V2 -0.05276 -0.05728 -0.14319
V3 0.00033 0.00055 -0.00095
V4 0.01553 0.00426 0.00899
V5 0.00040 -0.00054 0.00085
V6 0.00057 0.00103 0.00142
V7 0.00031 0.00041 -0.00022
V8 0.00004 0.00085 0.00287
V9 0.00051 -0.00031 0.00039
V10 0.00088 0.00111 0.00209
V11 0.00034 -0.00084 0.00222
V12 0.01623 0.00395 0.01032
K1 -0.00267 0.00295 -0.00041
K2 0.00035 0.00026 0.00145
K3 -0.00033 -0.00152 -0.00152
K4 0.00096 0.00136 0.00046

V2 moved by -0.00334 -0.00540 -0.01359
Cl1 -0.00093 0.00112 0.00010
Cl2 0.00048 0.00052 -0.00023
Cl3 -0.00700 -0.00228 -0.01010
Cl4 0.00093 0.00070 -0.00129
Cl5 0.00023 0.00060 -0.00060
Cl6 -0.00856 -0.02166 -0.00905
Cl7 -0.00009 -0.00086 0.00012
Cl8 -0.00071 0.00030 0.00081
Cl9 -0.00791 -0.00049 -0.00820
Cl10 -0.01132 -0.02315 -0.01056
Cl11 0.00487 -0.00074 -0.03970
Cl12 0.00188 -0.00095 -0.04498
Cl13 -0.00089 0.00003 0.00047
Cl14 0.00026 -0.00132 -0.00028
Cl15 0.00015 0.00016 0.00070
Cl16 0.00028 -0.00031 -0.00107
Cl17 -0.00052 -0.00024 0.00049
Cl18 0.00191 -0.00147 0.00178
Cl19 0.00026 -0.00179 0.00131
Cl20 -0.00096 -0.00100 0.00080
Cl21 0.00041 0.00216 0.00216
Cl22 -0.00018 0.00154 0.00077
Cl23 0.00306 0.00040 -0.00033
Cl24 -0.00055 0.00047 0.00163
Cl25 -0.00104 0.00067 0.00018
Cl26 0.00072 -0.00088 -0.00083
Cl27 0.00133 0.00075 0.00108
Cl28 0.00053 -0.00020 -0.00109
Cl29 -0.00017 0.00185 -0.00076
Cl30 0.00027 -0.00030 0.00094
Cl31 -0.00059 -0.00238 0.00018
Cl32 -0.00027 0.00045 -0.00001
Cl33 -0.00112 0.00112 0.00144
Cl34 0.00145 0.00013 0.00073
Cl35 0.00081 0.00052 0.00053
Cl36 0.00135 0.00013 0.00054
Rb1 -0.00125 0.00073 0.00139
Rb2 -0.00026 0.00228 0.00019
Rb3 0.00032 -0.00007 -0.00007
Rb4 -0.00057 -0.00055 -0.00241
Tl1 -0.00016 -0.00051 -0.00014
Tl2 0.00178 -0.00419 -0.00216
Tl3 0.00096 0.00262 0.00178
Tl4 -0.00063 -0.00025 -0.00462
V1 0.00061 -0.00064 0.00016
V2 0.05248 0.05684 0.14171
V3 -0.00016 -0.00055 0.00030
V4 -0.01623 -0.00476 -0.01111
V5 0.00050 0.00130 0.00014
V6 -0.00093 -0.00085 -0.00146
V7 -0.00051 0.00002 -0.00112
V8 -0.00025 -0.00143 -0.00117
V9 0.00039 0.00029 0.00110
V10 -0.00067 -0.00057 -0.00079
V11 -0.00016 0.00102 -0.00034
V12 -0.01587 -0.00382 -0.00997
K1 0.00217 -0.00229 -0.00071
K2 0.00022 0.00091 -0.00030
K3 0.00079 0.00284 0.00157
K4 -0.00073 -0.00210 0.00037

V3 moved by 0.01500 -0.00001 -0.00003
Cl1 0.00967 -0.00456 -0.00342
Cl2 -0.00188 0.00031 -0.00068
Cl3 0.00113 -0.00075 0.00024
Cl4 0.04080 0.01289 -0.00925
Cl5 -0.00056 -0.00020 -0.00136
Cl6 0.00018 -0.00068 0.00104
Cl7 0.01406 -0.01047 0.01098
Cl8 -0.00070 -0.00051 -0.00070
Cl9 -0.00075 0.00101 0.00125
Cl10 -0.00044 0.00001 0.00094
Cl11 0.00075 0.00028 -0.00049
Cl12 -0.00055 0.00022 0.00128
Cl13 -0.00116 0.00017 -0.00005
Cl14 0.00030 -0.00095 -0.00106
Cl15 0.00104 -0.00034 -0.00048
Cl16 0.00012 -0.00025 -0.00059
Cl17 -0.00054 0.00113 -0.00098
Cl18 0.00039 -0.00093 0.00038
Cl19 -0.00066 -0.00131 0.00015
Cl20 -0.00092 -0.00038 -0.00007
Cl21 -0.00089 0.00058 0.00065
Cl22 0.00066 0.00076 -0.00012
Cl23 0.00151 -0.00008 0.00011
Cl24 0.00003 0.00032 -0.00034
Cl25 -0.00353 0.00137 -0.00046
Cl26 0.01202 -0.00600 -0.00483
Cl27 -0.00001 -0.00028 -0.00066
Cl28 0.00054 -0.00027 -0.00306
Cl29 0.01622 -0.00928 0.01225
Cl30 0.00001 -0.00160 0.00111
Cl31 -0.00070 -0.00234 -0.00125
Cl32 0.04665 0.01514 -0.00696
Cl33 -0.00029 0.00020 0.00010
Cl34 -0.00011 0.00077 -0.00066
Cl35 0.00076 0.00007 -0.00141
Cl36 -0.00126 -0.00085 0.00113
Rb1 -0.00146 0.00170 -0.00040
Rb2 0.00001 0.00009 0.00041
Rb3 -0.00082 -0.00003 -0.00034
Rb4 0.00019 -0.00028 0.00013
Tl1 -0.00054 0.00115 -0.00414
Tl2 0.00106 -0.00138 0.00085
Tl3 -0.00026 0.00065 -0.00063
Tl4 -0.00022 -0.00024 0.00039
V1 0.00537 0.00489 0.01402
V2 0.00023 0.00003 -0.00068
V3 -0.14999 -0.00482 -0.01890
V4 -0.00043 0.00007 -0.00123
V5 0.00076 0.00043 0.00064
V6 -0.00029 0.00013 0.00039
V7 0.00084 0.00015 0.00008
V8 -0.00092 -0.00002 0.00060
V9 0.00620 0.00553 0.01506
V10 0.00054 0.00071 0.00062
V11 0.00102 0.00000 0.00154
V12 0.00046 -0.00030 -0.00032
K1 -0.00228 0.00146 -0.00115
K2 0.00006 0.00076 0.00081
K3 0.00374 -0.00214 -0.00086
K4 0.00502 -0.00190 0.00043

V3 moved by -0.01500 0.00001 0.00003
Cl1 -0.01058 0.00567 0.00501
Cl2 0.00301 -0.00108 0.00029
Cl3 0.00094 -0.00035 0.00020
Cl4 -0.04240 -0.01350 0.00790
Cl5 0.00073 0.00249 0.00095
Cl6 0.00034 -0.00117 0.00070
Cl7 -0.01357 0.00854 -0.00943
Cl8 -0.00057 0.00001 0.00236
Cl9 -0.00036 -0.00003 0.00103
Cl10 0.00116 0.00174 -0.00017
Cl11 0.00113 0.00030 -0.00059
Cl12 -0.00010 0.00013 0.00101
Cl13 -0.00100 0.00043 0.00059
Cl14 0.00045 -0.00073 -0.00057
Cl15 0.00060 -0.00038 -0.00029
Cl16 0.00042 -0.00042 -0.00026
Cl17 -0.00012 0.00107 -0.00057
Cl18 0.00023 -0.00096 0.00067
Cl19 0.00018 -0.00156 0.00041
Cl20 -0.00077 -0.00034 0.00004
Cl21 0.00008 0.00061 0.00070
Cl22 -0.00041 0.00120 -0.00063
Cl23 0.00021 -0.00023 -0.00003
Cl24 -0.00088 -0.00062 0.00122
Cl25 0.00140 -0.00007 0.00028
Cl26 -0.01073 0.00455 0.00331
Cl27 0.00099 -0.00099 -0.00073
Cl28 0.00062 0.00046 -0.00024
Cl29 -0.01644 0.01130 -0.01331
Cl30 0.00007 -0.00012 -0.00065
Cl31 0.00031 -0.00006 0.00093
Cl32 -0.04493 -0.01410 0.00806
Cl33 -0.00063 0.00069 0.00011
Cl34 0.00010 0.00087 -0.00069
Cl35 0.00082 0.00023 -0.00095
Cl36 -0.00059 0.00017 0.00082
Rb1 0.00070 -0.00194 -0.00050
Rb2 0.00030 -0.00018 0.00007
Rb3 0.00134 -0.00031 0.00159
Rb4 -0.00084 0.00029 -0.00055
Tl1 0.00116 0.00018 0.00389
Tl2 -0.00182 0.00064 -0.00200
Tl3 -0.00072 0.00012 -0.00103
Tl4 -0.00048 -0.00007 0.00023
V1 -0.00591 -0.00557 -0.01528
V2 -0.00048 -0.00050 -0.00085
V3 0.14999 0.00475 0.01830
V4 0.00001 -0.00045 -0.00064
V5 0.00014 0.00033 0.00035
V6 -0.00006 0.00005 -0.00043
V7 -0.00105 0.00027 -0.00142
V8 0.00071 -0.00056 0.00110
V9 -0.00518 -0.00549 -0.01341
V10 -0.00034 -0.00017 0.00067
V11 -0.00084 0.00019 0.00034
V12 -0.00039 0.00032 0.00041
K1 0.00180 -0.00083 0.00002
K2 0.00051 0.00041 0.00034
K3 -0.00331 0.00350 0.00092
K4 -0.00476 0.00115 0.00041

V3 moved by 0.00474 0.01423 -0.00001
Cl1 -0.00185 0.02868 0.01827
Cl2 -0.00107 0.00113 -0.00036
Cl3 0.00102 -0.00157 0.00004
Cl4 0.02554 0.01777 -0.00677
Cl5 -0.00096 0.00049 -0.00121
Cl6 0.00061 -0.00243 0.00085
Cl7 -0.00460 0.02021 -0.01239
Cl8 -0.00106 0.00067 -0.00040
Cl9 -0.00005 -0.00060 0.00135
Cl10 0.00021 0.00006 0.00086
Cl11 0.00094 -0.00039 -0.00047
Cl12 -0.00041 -0.00036 0.00116
Cl13 -0.00108 0.00023 -0.00029
Cl14 0.00041 -0.00088 -0.00133
Cl15 0.00075 -0.00054 -0.00015
Cl16 0.00091 -0.00006 -0.00135
Cl17 -0.00040 0.00126 -0.00114
Cl18 0.00025 -0.00127 0.00056
Cl19 -0.00052 -0.00122 0.00002
Cl20 -0.00010 -0.00044 -0.00107
Cl21 -0.00009 0.00051 0.00087
Cl22 0.00027 0.00077 0.00009
Cl23 0.00074 -0.00048 0.00081
Cl24 -0.00053 -0.00046 0.00098
Cl25 -0.00253 0.00236 -0.00001
Cl26 -0.00120 0.03008 0.01974
Cl27 0.00067 -0.00139 -0.00056
Cl28 0.00015 0.00097 -0.00273
Cl29 -0.00446 0.02511 -0.01497
Cl30 -0.00029 -0.00155 0.00102
Cl31 -0.00111 -0.00145 -0.00112
Cl32 0.02789 0.01891 -0.00453
Cl33 -0.00045 -0.00009 0.00025
Cl34 0.00017 -0.00039 -0.00059
Cl35 0.00071 -0.00007 -0.00064
Cl36 -0.00126 -0.00120 0.00116
Rb1 0.00050 0.00331 -0.00080
Rb2 0.00033 0.00110 0.00173
Rb3 0.00011 -0.00206 0.00004
Rb4 -0.00052 -0.00007 -0.00081
Tl1 0.00041 -0.00184 -0.00242
Tl2 -0.00121 0.00014 -0.00226
Tl3 -0.00042 0.00143 -0.00058
Tl4 -0.00046 0.00049 0.00030
V1 0.00727 -0.00540 0.00977
V2 -0.00025 0.00132 -0.00069
V3 -0.05192 -0.13418 -0.01327
V4 -0.00011 0.00064 -0.00120
V5 0.00054 0.00023 0.00179
V6 -0.00016 0.00028 -0.00083
V7 0.00028 -0.00048 0.00016
V8 -0.00017 0.00027 0.00017
V9 0.00791 -0.00537 0.01066
V10 0.00030 0.00154 0.00035
V11 0.00036 -0.00067 0.00166
V12 -0.00014 0.00151 -0.00030
K1 0.00028 0.00525 -0.00188
K2 0.00050 0.00120 0.00160
K3 -0.00121 0.00003 0.00016
K4 0.00071 -0.00115 0.00072

V3 moved by -0.00474 -0.01423 0.00001
Cl1 0.00122 -0.02888 -0.01826
Cl2 0.00219 -0.00190 -0.00002
Cl3 0.00105 0.00046 0.00041
Cl4 -0.02529 -0.01732 0.00513
Cl5 0.00112 0.00180 0.00081
Cl6 -0.00010 0.00058 0.00088
Cl7 0.00488 -0.02225 0.01391
Cl8 -0.00022 -0.00116 0.00207
Cl9 -0.00105 0.00158 0.00093
Cl10 0.00052 0.00171 -0.00009
Cl11 0.00093 0.00098 -0.00062
Cl12 -0.00024 0.00071 0.00113
Cl13 -0.00108 0.00037 0.00082
Cl14 0.00034 -0.00080 -0.00030
Cl15 0.00088 -0.00018 -0.00062
Cl16 -0.00037 -0.00062 0.00050
Cl17 -0.00026 0.00094 -0.00042
Cl18 0.00037 -0.00062 0.00048
Cl19 0.00003 -0.00165 0.00054
Cl20 -0.00158 -0.00028 0.00103
Cl21 -0.00073 0.00069 0.00048
Cl22 -0.00002 0.00119 -0.00084
Cl23 0.00097 0.00017 -0.00073
Cl24 -0.00032 0.00015 -0.00008
Cl25 0.00039 -0.00106 -0.00017
Cl26 0.00218 -0.03018 -0.01965
Cl27 0.00031 0.00013 -0.00084
Cl28 0.00101 -0.00079 -0.00057
Cl29 0.00447 -0.02298 0.01394
Cl30 0.00037 -0.00017 -0.00056
Cl31 0.00072 -0.00094 0.00081
Cl32 -0.02816 -0.01899 0.00594
Cl33 -0.00046 0.00097 -0.00003
Cl34 -0.00018 0.00203 -0.00077
Cl35 0.00087 0.00038 -0.00172
Cl36 -0.00059 0.00052 0.00078
Rb1 -0.00124 -0.00353 -0.00010
Rb2 -0.00002 -0.00118 -0.00126
Rb3 0.00041 0.00172 0.00121
Rb4 -0.00013 0.00008 0.00039
Tl1 0.00021 0.00317 0.00219
Tl2 0.00045 -0.00087 0.00111
Tl3 -0.00056 -0.00066 -0.00108
Tl4 -0.00024 -0.00079 0.00032
V1 -0.00774 0.00477 -0.01092
V2 -0.00001 -0.00179 -0.00084
V3 0.05205 0.13420 0.01255
V4 -0.00030 -0.00103 -0.00067
V5 0.00036 0.00053 -0.00079
V6 -0.00019 -0.00010 0.00078
V7 -0.00049 0.00090 -0.00150
V8 -0.00005 -0.00084 0.00153
V9 -0.00696 0.00536 -0.00911
V10 -0.00010 -0.00100 0.00095
V11 -0.00018 0.00086 0.00022
V12 0.00021 -0.00149 0.00040
K1 -0.00077 -0.00469 0.00077
K2 0.00007 -0.00003 -0.00046
K3 0.00166 0.00130 -0.00010
K4 -0.00047 0.00041 0.00011

V3 moved by 0.00334 0.00540 0.01359
Cl1 -0.00347 0.02969 0.03214
Cl2 -0.00146 0.00013 -0.00014
Cl3 0.00099 -0.00123 0.00045
Cl4 0.00773 0.00565 0.00690
Cl5 -0.00156 -0.00038 -0.00070
Cl6 0.00085 -0.00193 0.00180
Cl7 0.00975 -0.01015 0.02181
Cl8 -0.00143 -0.00019 -0.00140
Cl9 -0.00032 0.00075 0.00217
Cl10 0.00005 0.00064 0.00095
Cl11 0.00088 -0.00003 0.00013
Cl12 -0.00039 0.00019 0.00117
Cl13 -0.00107 -0.00028 -0.00109
Cl14 0.00040 -0.00129 -0.00205
Cl15 0.00098 -0.00011 -0.00119
Cl16 0.00091 -0.00065 -0.00183
Cl17 -0.00052 0.00104 -0.00184
Cl18 0.00026 -0.00091 -0.00010
Cl19 -0.00045 -0.00154 -0.00099
Cl20 -0.00018 -0.00084 -0.00165
Cl21 -0.00065 0.00124 0.00001
Cl22 0.00008 0.00145 -0.00143
Cl23 0.00123 0.00045 -0.00014
Cl24 -0.00012 0.00036 -0.00068
Cl25 -0.00336 0.00128 -0.00010
Cl26 -0.00283 0.03195 0.03520
Cl27 -0.00014 0.00021 -0.00048
Cl28 -0.00037 -0.00002 -0.00396
Cl29 0.01173 -0.00903 0.02468
Cl30 0.00013 -0.00059 0.00036
Cl31 -0.00179 -0.00252 -0.00063
Cl32 0.00635 0.00524 0.00994
Cl33 -0.00055 0.00016 -0.00012
Cl34 0.00027 -0.00081 -0.00046
Cl35 0.00076 0.00016 -0.00225
Cl36 -0.00109 -0.00069 0.00165
Rb1 0.00021 0.00182 -0.00256
Rb2 0.00033 0.00148 0.00258
Rb3 -0.00132 -0.00144 0.00370
Rb4 0.00007 -0.00059 0.00088
Tl1 -0.00276 -0.00167 0.00246
Tl2 0.00084 -0.00178 0.00182
Tl3 -0.00039 0.00106 -0.00037
Tl4 -0.00052 0.00006 0.00120
V1 0.01569 0.00326 0.00948
V2 -0.00015 0.00040 -0.00136
V3 -0.05215 -0.05817 -0.14752
V4 -0.00038 -0.00023 -0.00086
V5 0.00078 0.00085 0.00296
V6 0.00002 -0.00029 0.00125
V7 0.00061 0.00057 0.00099
V8 -0.00044 -0.00063 0.00192
V9 0.01697 0.00393 0.01100
V10 0.00083 0.00073 0.00078
V11 0.00094 0.00035 0.00274
V12 -0.00033 0.00039 -0.00211
K1 -0.00076 0.00105 -0.00345
K2 0.00046 0.00162 0.00253
K3 -0.00106 0.00067 -0.00255
K4 0.00110 -0.00092 -0.00160

V3 moved by -0.00334 -0.00540 -0.01359
Cl1 0.00293 -0.03128 -0.03309
Cl2 0.00258 -0.00090 -0.00024
Cl3 0.00107 0.00013 0.00000
Cl4 -0.00576 -0.00472 -0.00872
Cl5 0.00173 0.00268 0.00030
Cl6 -0.00034 0.00009 -0.00007
Cl7 -0.00960 0.00859 -0.02047
Cl8 0.00015 -0.00030 0.00307
Cl9 -0.00078 0.00023 0.00011
Cl10 0.00068 0.00113 -0.00018
Cl11 0.00099 0.00061 -0.00121
Cl12 -0.00026 0.00016 0.00112
Cl13 -0.00109 0.00088 0.00162
Cl14 0.00035 -0.00040 0.00043
Cl15 0.00066 -0.00061 0.00042
Cl16 -0.00036 -0.00003 0.00098
Cl17 -0.00014 0.00116 0.00028
Cl18 0.00036 -0.00099 0.00114
Cl19 -0.00003 -0.00132 0.00156
Cl20 -0.00150 0.00012 0.00162
Cl21 -0.00017 -0.00005 0.00134
Cl22 0.00017 0.00051 0.00069
Cl23 0.00049 -0.00076 0.00022
Cl24 -0.00073 -0.00066 0.00157
Cl25 0.00122 0.00002 -0.00009
Cl26 0.00369 -0.03065 -0.03415
Cl27 0.00112 -0.00146 -0.00092
Cl28 0.00154 0.00020 0.00065
Cl29 -0.01158 0.01064 -0.02550
Cl30 -0.00006 -0.00112 0.00010
Cl31 0.00140 0.00011 0.00031
Cl32 -0.00842 -0.00581 -0.00830
Cl33 -0.00037 0.00072 0.00033
Cl34 -0.00027 0.00244 -0.00089
Cl35 0.00082 0.00014 -0.00011
Cl36 -0.00076 0.00001 0.00030
Rb1 -0.00097 -0.00206 0.00166
Rb2 -0.00003 -0.00157 -0.00210
Rb3 0.00183 0.00110 -0.00244
Rb4 -0.00072 0.00060 -0.00131
Tl1 0.00339 0.00301 -0.00272
Tl2 -0.00160 0.00104 -0.00296
Tl3 -0.00059 -0.00029 -0.00129
Tl4 -0.00018 -0.00036 -0.00058
V1 -0.01638 -0.00398 -0.01084
V2 -0.00011 -0.00087 -0.00017
V3 0.05239 0.05818 0.14680
V4 -0.00004 -0.00016 -0.00101
V5 0.00012 -0.00008 -0.00196
V6 -0.00037 0.00047 -0.00130
V7 -0.00082 -0.00015 -0.00234
V8 0.00023 0.00006 -0.00021
V9 -0.01580 -0.00385 -0.00924
V10 -0.00062 -0.00019 0.00051
V11 -0.00076 -0.00016 -0.00085
V12 0.00040 -0.00036 0.00220
K1 0.00028 -0.00041 0.00233
K2 0.00011 -0.00045 -0.00139
K3 0.00151 0.00066 0.00261
K4 -0.00086 0.00018 0.00244

V4 moved by 0.01500 -0.00001 -0.00003
Cl1 -0.00044 0.00025 0.00078
Cl2 0.00067 0.00011 -0.00002
Cl3 0.01098 -0.00552 -0.00388
Cl4 0.00077 0.00039 -0.00086
Cl5 -0.00005 0.00097 -0.00016
Cl6 -0.00049 -0.00210 0.00019
Cl7 -0.00061 -0.00182 0.00103
Cl8 -0.00084 0.00019 0.00086
Cl9 -0.00289 0.00110 0.00076
Cl10 0.01444 -0.00874 0.01213
Cl11 0.00084 -0.00011 -0.00208
Cl12 0.04017 0.01441 -0.00770
Cl13 -0.00144 0.00064 0.00034
Cl14 0.00048 -0.00103 -0.00087
Cl15 -0.00147 0.00021 -0.00067
Cl16 0.00008 -0.00060 -0.00044
Cl17 -0.00042 0.00041 -0.00004
Cl18 0.01565 -0.01035 0.01309
Cl19 -0.00022 -0.00147 0.00015
Cl20 -0.00089 -0.00044 -0.00008
Cl21 0.01040 -0.00471 -0.00378
Cl22 -0.00060 -0.00021 -0.00110
Cl23 0.04358 0.01407 -0.00804
Cl24 -0.00045 -0.00063 -0.00097
Cl25 -0.00093 0.00068 -0.00013
Cl26 0.00049 -0.00061 -0.00066
Cl27 0.00045 -0.00077 -0.00098
Cl28 0.00105 0.00055 -0.00241
Cl29 -0.00008 0.00118 -0.00088
Cl30 -0.00017 -0.00089 0.00006
Cl31 0.00013 -0.00109 -0.00036
Cl32 -0.00034 -0.00011 0.00095
Cl33 -0.00049 0.00030 -0.00014
Cl34 -0.00022 0.00088 -0.00086
Cl35 0.00076 0.00009 -0.00106
Cl36 -0.00099 -0.00033 0.00079
Rb1 -0.00096 0.00012 -0.00331
Rb2 -0.00156 0.00093 -0.00028
Rb3 0.00077 -0.00041 0.00097
Rb4 -0.00133 0.00015 -0.00121
Tl1 -0.00122 0.00331 -0.00002
Tl2 0.00435 -0.00425 -0.00177
Tl3 0.00642 -0.00135 -0.00110
Tl4 -0.00061 0.00007 0.00071
V1 0.00019 -0.00006 -0.00026
V2 0.00576 0.00553 0.01311
V3 -0.00014 0.00017 -0.00053
V4 -0.14739 -0.00658 -0.01876
V5 0.00083 0.00076 0.00066
V6 0.00526 0.00557 0.01376
V7 -0.00012 -0.00014 -0.00105
V8 0.00079 -0.00020 0.00135
V9 0.00026 -0.00009 0.00114
V10 0.00036 0.00038 0.00076
V11 -0.00055 0.00021 0.00083
V12 0.00086 0.00003 0.00064
K1 -0.00031 0.00044 -0.00052
K2 0.00034 0.00051 0.00062
K3 0.00109 0.00010 0.00080
K4 0.00021 -0.00023 0.00052

V4 moved by -0.01500 0.00001 0.00003
Cl1 -0.00038 0.00065 0.00059
Cl2 0.00045 -0.00088 -0.00037
Cl3 -0.00882 0.00423 0.00414
Cl4 0.00105 0.00048 -0.00098
Cl5 0.00021 0.00132 -0.00024
Cl6 0.00099 0.00025 0.00154
Cl7 0.00121 -0.00041 0.00092
Cl8 -0.00044 -0.00068 0.00079
Cl9 0.00178 -0.00012 0.00152
Cl10 -0.01359 0.01021 -0.01092
Cl11 0.00103 0.00070 0.00099
Cl12 -0.03749 -0.01256 0.00945
Cl13 -0.00073 -0.00004 0.00020
Cl14 0.00027 -0.00066 -0.00075
Cl15 0.00311 -0.00093 -0.00010
Cl16 0.00046 -0.00008 -0.00041
Cl17 -0.00024 0.00178 -0.00151
Cl18 -0.01515 0.00875 -0.01249
Cl19 -0.00027 -0.00140 0.00041
Cl20 -0.00079 -0.00028 0.00005
Cl21 -0.01130 0.00611 0.00532
Cl22 0.00085 0.00218 0.00035
Cl23 -0.04537 -0.01595 0.00862
Cl24 -0.00040 0.00033 0.00186
Cl25 -0.00121 0.00061 -0.00006
Cl26 0.00072 -0.00062 -0.00064
Cl27 0.00053 -0.00049 -0.00042
Cl28 0.00012 -0.00037 -0.00088
Cl29 -0.00022 0.00114 -0.00060
Cl30 0.00024 -0.00083 0.00040
Cl31 -0.00051 -0.00130 0.00005
Cl32 -0.00155 -0.00038 0.00070
Cl33 -0.00042 0.00059 0.00035
Cl34 0.00021 0.00075 -0.00049
Cl35 0.00083 0.00022 -0.00128
Cl36 -0.00086 -0.00036 0.00115
Rb1 0.00020 -0.00037 0.00242
Rb2 0.00186 -0.00101 0.00076
Rb3 -0.00025 0.00007 0.00027
Rb4 0.00068 -0.00014 0.00078
Tl1 0.00185 -0.00198 -0.00022
Tl2 -0.00507 0.00349 0.00061
Tl3 -0.00744 0.00212 -0.00057
Tl4 -0.00009 -0.00038 -0.00008
V1 -0.00060 -0.00056 -0.00083
V2 -0.00589 -0.00594 -0.01447
V3 0.00031 -0.00018 -0.00012
V4 0.14716 0.00628 0.01689
V5 0.00007 0.00001 0.00034
V6 -0.00572 -0.00544 -0.01395
V7 -0.00008 0.00056 -0.00030
V8 -0.00100 -0.00038 0.00035
V9 0.00064 0.00006 0.00036
V10 -0.00016 0.00017 0.00054
V11 0.00073 -0.00002 0.00105
V12 -0.00079 -0.00001 -0.00055
K1 -0.00017 0.00019 -0.00061
K2 0.00023 0.00066 0.00052
K3 -0.00063 0.00123 -0.00074
K4 0.00003 -0.00051 0.00031

V4 moved by 0.00474 0.01423 -0.00001
Cl1 -0.00067 -0.00082 0.00076
Cl2 0.00121 -0.00133 -0.00014
Cl3 -0.00099 0.02742 0.01783
Cl4 0.00082 -0.00003 -0.00082
Cl5 0.00032 -0.00049 -0.00013
Cl6 -0.00069 -0.00144 0.00002
Cl7 0.00014 -0.00202 0.00153
Cl8 -0.00067 -0.00096 0.00087
Cl9 -0.00198 0.00219 0.00091
Cl10 -0.00388 0.02121 -0.01278
Cl11 0.00047 0.00121 -0.00201
Cl12 0.02477 0.01801 -0.00504
Cl13 -0.00082 -0.00037 0.00032
Cl14 0.00031 -0.00142 -0.00068
Cl15 -0.00042 0.00152 -0.00043
Cl16 0.00015 -0.00148 -0.00038
Cl17 -0.00064 0.00046 -0.00010
Cl18 -0.00390 0.02156 -0.01326
Cl19 -0.00014 -0.00249 0.00016
Cl20 -0.00088 -0.00066 0.00020
Cl21 -0.00171 0.02933 0.01956
Cl22 -0.00052 0.00067 -0.00142
Cl23 0.02781 0.01886 -0.00575
Cl24 -0.00073 0.00065 -0.00060
Cl25 -0.00103 0.00062 0.00018
Cl26 0.00064 -0.00066 -0.00038
Cl27 0.00056 -0.00069 -0.00128
Cl28 0.00046 -0.00011 -0.00110
Cl29 -0.00021 0.00085 -0.00064
Cl30 -0.00006 -0.00074 -0.00014
Cl31 -0.00013 -0.00129 0.00023
Cl32 -0.00108 -0.00066 0.00171
Cl33 -0.00052 0.00043 -0.00050
Cl34 -0.00013 0.00099 -0.00109
Cl35 0.00141 0.00017 -0.00222
Cl36 -0.00009 -0.00023 -0.00008
Rb1 -0.00026 -0.00210 -0.00220
Rb2 0.00075 0.00503 -0.00123
Rb3 0.00006 -0.00026 0.00004
Rb4 -0.00045 -0.00180 -0.00081
Tl1 0.00117 0.00529 -0.00078
Tl2 -0.00224 -0.00137 -0.00025
Tl3 0.00078 -0.00053 -0.00046
Tl4 -0.00017 0.00052 0.00174
V1 -0.00020 0.00135 -0.00046
V2 0.00779 -0.00516 0.00954
V3 0.00026 0.00081 -0.00079
V4 -0.05286 -0.13159 -0.01310
V5 0.00061 0.00158 0.00044
V6 0.00687 -0.00485 0.00996
V7 -0.00042 0.00169 -0.00097
V8 0.00016 -0.00097 0.00164
V9 0.00049 0.00011 -0.00021
V10 0.00020 0.00013 0.00207
V11 0.00003 0.00059 0.00036
V12 0.00025 -0.00071 0.00087
K1 0.00001 0.00166 0.00100
K2 0.00025 0.00101 0.00063
K3 -0.00016 0.00081 -0.00086
K4 0.00009 0.00038 0.00052

V4 moved by -0.00474 -0.01423 0.00001
Cl1 -0.00015 0.00173 0.00061
Cl2 -0.00011 0.00057 -0.00025
Cl3 0.00287 -0.02740 -0.01606
Cl4 0.00100 0.00089 -0.00102
Cl5 -0.00015 0.00277 -0.00028
Cl6 0.00120 -0.00040 0.00171
Cl7 0.00046 -0.00021 0.00043
Cl8 -0.00060 0.00047 0.00079
Cl9 0.00087 -0.00121 0.00137
Cl10 0.00488 -0.01958 0.01393
Cl11 0.00141 -0.00063 0.00092
Cl12 -0.02383 -0.01720 0.00709
Cl13 -0.00135 0.00098 0.00021
Cl14 0.00044 -0.00026 -0.00095
Cl15 0.00206 -0.00223 -0.00034
Cl16 0.00039 0.00081 -0.00047
Cl17 -0.00002 0.00173 -0.00145
Cl18 0.00425 -0.02331 0.01391
Cl19 -0.00035 -0.00039 0.00040
Cl20 -0.00080 -0.00006 -0.00023
Cl21 0.00113 -0.02928 -0.01960
Cl22 0.00077 0.00129 0.00067
Cl23 -0.02778 -0.01963 0.00604
Cl24 -0.00012 -0.00095 0.00149
Cl25 -0.00110 0.00068 -0.00036
Cl26 0.00057 -0.00058 -0.00092
Cl27 0.00043 -0.00057 -0.00012
Cl28 0.00071 0.00030 -0.00220
Cl29 -0.00009 0.00147 -0.00084
Cl30 0.00013 -0.00098 0.00060
Cl31 -0.00025 -0.00110 -0.00054
Cl32 -0.00081 0.00017 -0.00007
Cl33 -0.00040 0.00046 0.00072
Cl34 0.00012 0.00063 -0.00026
Cl35 0.00017 0.00014 -0.00013
Cl36 -0.00177 -0.00045 0.00203
Rb1 -0.00051 0.00185 0.00130
Rb2 -0.00044 -0.00504 0.00168
Rb3 0.00046 -0.00008 0.00121
Rb4 -0.00020 0.00181 0.00039
Tl1 -0.00056 -0.00400 0.00054
Tl2 0.00148 0.00065 -0.00091
Tl3 -0.00177 0.00129 -0.00121
Tl4 -0.00053 -0.00082 -0.00111
V1 -0.00020 -0.00197 -0.00063
V2 -0.00798 0.00470 -0.01100
V3 -0.00009 -0.00081 0.00014
V4 0.05252 0.13117 0.01134
V5 0.00029 -0.00081 0.00056
V6 -0.00727 0.00503 -0.01006
V7 0.00022 -0.00127 -0.00038
V8 -0.00037 0.00039 0.00007
V9 0.00041 -0.00013 0.00171
V10 0.00000 0.00041 -0.00077
V11 0.00015 -0.00040 0.00151
V12 -0.00018 0.00073 -0.00078
K1 -0.00049 -0.00102 -0.00213
K2 0.00032 0.00016 0.00051
K3 0.00062 0.00052 0.00092
K4 0.00014 -0.00112 0.00031

V4 moved by 0.00334 0.00540 0.01359
Cl1 -0.00065 -0.00053 0.00110
Cl2 0.00084 -0.00016 0.00079
Cl3 -0.00270 0.02840 0.03138
Cl4 0.00086 0.00028 -0.00094
Cl5 0.00068 0.00020 0.00070
Cl6 -0.00156 -0.00235 0.00060
Cl7 0.00003 -0.00160 0.00191
Cl8 -0.00075 -0.00052 0.00141
Cl9 -0.00290 0.00091 0.00131
Cl10 0.01010 -0.00855 0.02308
Cl11 -0.00001 0.00021 -0.00336
Cl12 0.00543 0.00513 0.00878
Cl13 -0.00166 0.00089 0.00063
Cl14 0.00028 -0.00108 -0.00094
Cl15 -0.00140 0.00034 -0.00014
Cl16 0.00023 -0.00079 0.00009
Cl17 -0.00028 0.00123 -0.00054
Cl18 0.01115 -0.00994 0.02503
Cl19 -0.00025 -0.00272 0.00032
Cl20 -0.00085 -0.00045 -0.00058
Cl21 -0.00305 0.02940 0.03377
Cl22 -0.00109 -0.00043 -0.00073
Cl23 0.00874 0.00571 0.00873
Cl24 -0.00122 -0.00050 -0.00164
Cl25 -0.00102 0.00084 -0.00062
Cl26 0.00054 -0.00033 -0.00101
Cl27 0.00056 -0.00118 -0.00196
Cl28 0.00087 0.00061 -0.00263
Cl29 -0.00020 0.00112 -0.00125
Cl30 -0.00015 -0.00101 -0.00067
Cl31 -0.00019 -0.00068 -0.00103
Cl32 -0.00045 0.00028 0.00092
Cl33 -0.00057 0.00006 -0.00105
Cl34 -0.00012 0.00081 -0.00172
Cl35 0.00135 -0.00017 -0.00220
Cl36 -0.00015 -0.00062 -0.00043
Rb1 -0.00302 -0.00193 0.00203
Rb2 -0.00026 0.00080 -0.00253
Rb3 0.00067 -0.00061 0.00154
Rb4 -0.00187 -0.00106 0.00252
Tl1 0.00108 0.00344 -0.00296
Tl2 -0.00186 -0.00041 -0.00406
Tl3 0.00122 -0.00037 -0.00351
Tl4 -0.00022 0.00087 0.00282
V1 -0.00005 0.00045 -0.00098
V2 0.01643 0.00398 0.00942
V3 -0.00014 0.00016 -0.00032
V4 -0.05179 -0.05700 -0.14427
V5 0.00110 0.00082 0.00054
V6 0.01525 0.00432 0.00991
V7 -0.00047 0.00057 -0.00258
V8 0.00074 0.00003 0.00232
V9 0.00052 -0.00034 0.00177
V10 0.00038 0.00064 0.00284
V11 -0.00012 -0.00022 0.00172
V12 0.00074 0.00027 0.00168
K1 0.00000 0.00207 0.00180
K2 0.00020 0.00069 0.00108
K3 0.00106 -0.00023 0.00145
K4 0.00015 0.00013 0.00070

V4 moved by -0.00334 -0.00540 -0.01359
Cl1 -0.00017 0.00143 0.00028
Cl2 0.00027 -0.00060 -0.00118
Cl3 0.00448 -0.02714 -0.02879
Cl4 0.00096 0.00059 -0.00090
Cl5 -0.00051 0.00209 -0.00110
Cl6 0.00207 0.00049 0.00113
Cl7 0.00057 -0.00063 0.00005
Cl8 -0.00053 0.00003 0.00025
Cl9 0.00179 0.00008 0.00097
Cl10 -0.00888 0.00962 -0.02161
Cl11 0.00188 0.00037 0.00227
Cl12 -0.00624 -0.00485 -0.00650
Cl13 -0.00051 -0.00029 -0.00009
Cl14 0.00047 -0.00060 -0.00068
Cl15 0.00304 -0.00106 -0.00062
Cl16 0.00031 0.00011 -0.00094
Cl17 -0.00037 0.00096 -0.00102
Cl18 -0.01102 0.00875 -0.02469
Cl19 -0.00024 -0.00015 0.00025
Cl20 -0.00083 -0.00026 0.00055
Cl21 0.00259 -0.03071 -0.03470
Cl22 0.00134 0.00241 -0.00001
Cl23 -0.00686 -0.00594 -0.00863
Cl24 0.00038 0.00020 0.00254
Cl25 -0.00112 0.00046 0.00044
Cl26 0.00067 -0.00091 -0.00029
Cl27 0.00042 -0.00008 0.00056
Cl28 0.00030 -0.00042 -0.00067
Cl29 -0.00010 0.00120 -0.00023
Cl30 0.00022 -0.00071 0.00113
Cl31 -0.00019 -0.00172 0.00072
Cl32 -0.00144 -0.00077 0.00072
Cl33 -0.00035 0.00083 0.00126
Cl34 0.00011 0.00082 0.00037
Cl35 0.00023 0.00048 -0.00015
Cl36 -0.00171 -0.00006 0.00238
Rb1 0.00224 0.00167 -0.00290
Rb2 0.00056 -0.00088 0.00300
Rb3 -0.00015 0.00027 -0.00030
Rb4 0.00123 0.00107 -0.00296
Tl1 -0.00046 -0.00211 0.00273
Tl2 0.00110 -0.00032 0.00291
Tl3 -0.00220 0.00113 0.00184
Tl4 -0.00047 -0.00117 -0.00219
V1 -0.00035 -0.00107 -0.00011
V2 -0.01640 -0.00434 -0.01069
V3 0.00031 -0.00016 -0.00034
V4 0.05130 0.05671 0.14249
V5 -0.00020 -0.00005 0.00046
V6 -0.01587 -0.00423 -0.01021
V7 0.00027 -0.00015 0.00124
V8 -0.00096 -0.00060 -0.00062
V9 0.00037 0.00032 -0.00027
V10 -0.00017 -0.00010 -0.00154
V11 0.00030 0.00041 0.00016
V12 -0.00066 -0.00024 -0.00158
K1 -0.00048 -0.00144 -0.00293
K2 0.00037 0.00048 0.00007
K3 -0.00060 0.00156 -0.00140
K4 0.00008 -0.00087 0.00013

V5 moved by 0.01500 -0.00001 -0.00003
Cl1 -0.00043 0.00048 0.00052
Cl2 0.00069 -0.00122 -0.00136
Cl3 0.00084 -0.00062 0.00017
Cl4 0.00086 0.00036 -0.00127
Cl5 -0.00029 0.00134 -0.00173
Cl6 0.00036 -0.00101 0.00067
Cl7 0.00014 -0.00120 0.00078
Cl8 -0.00281 -0.00112 0.00096
Cl9 -0.00038 0.00064 0.00081
Cl10 0.00032 0.00080 0.00025
Cl11 0.00106 0.00030 -0.00064
Cl12 -0.00029 -0.00014 0.00155
Cl13 0.04439 -0.01589 0.00419
Cl14 0.04001 -0.01489 0.00201
Cl15 0.00135 -0.00031 0.00001
Cl16 0.01151 0.00073 -0.00748
Cl17 0.01418 0.01630 0.00065
Cl18 -0.00026 -0.00003 0.00028
Cl19 0.01650 0.01533 0.00322
Cl20 0.00923 0.00041 -0.00638
Cl21 -0.00012 -0.00004 0.00046
Cl22 0.00023 0.00195 -0.00004
Cl23 0.00085 0.00014 0.00007
Cl24 -0.00048 0.00008 0.00057
Cl25 -0.00117 -0.00012 -0.00142
Cl26 0.00049 -0.00071 -0.00078
Cl27 0.00065 -0.00061 -0.00100
Cl28 -0.00190 -0.00075 -0.00150
Cl29 -0.00042 0.00102 -0.00088
Cl30 0.00013 -0.00092 0.00017
Cl31 -0.00069 -0.00104 -0.00182
Cl32 -0.00104 -0.00033 0.00048
Cl33 -0.00058 0.00075 -0.00001
Cl34 0.00014 0.00071 -0.00061
Cl35 0.00044 -0.00010 -0.00094
Cl36 -0.00092 -0.00030 0.00072
Rb1 -0.00018 -0.00027 -0.00011
Rb2 0.00417 0.00147 -0.00227
Rb3 -0.00040 -0.00232 -0.00119
Rb4 0.00044 0.00100 -0.00024
Tl1 -0.00098 -0.00009 -0.00052
Tl2 0.00013 0.00018 -0.00066
Tl3 -0.00217 -0.00142 0.00089
Tl4 -0.00323 -0.00165 0.00074
V1 0.00061 0.00012 -0.00004
V2 -0.00017 -0.00022 -0.00081
V3 0.00040 -0.00001 -0.00004
V4 0.00017 -0.00015 -0.00033
V5 -0.14739 -0.01112 -0.01718
V6 -0.00115 -0.00067 -0.00041
V7 0.00517 0.00625 0.01344
V8 0.00026 -0.00056 0.00090
V9 0.00142 0.00047 0.00126
V10 0.00031 0.00041 0.00062
V11 0.00549 0.00599 0.01484
V12 -0.00014 0.00017 0.00034
K1 -0.00017 0.00026 -0.00032
K2 0.00507 0.00175 -0.00049
K3 0.00007 0.00060 0.00021
K4 -0.00009 -0.00028 0.00075

V5 moved by -0.01500 0.00001 0.00003
Cl1 -0.00039 0.00042 0.00085
Cl2 0.00043 0.00045 0.00096
Cl3 0.00122 -0.00048 0.00027
Cl4 0.00095 0.00051 -0.00057
Cl5 0.00045 0.00095 0.00132
Cl6 0.00015 -0.00084 0.00106
Cl7 0.00046 -0.00103 0.00118
Cl8 0.00153 0.00063 0.00070
Cl9 -0.00073 0.00035 0.00147
Cl10 0.00041 0.00095 0.00052
Cl11 0.00082 0.00029 -0.00045
Cl12 -0.00036 0.00050 0.00074
Cl13 -0.04312 0.01505 -0.00296
Cl14 -0.04260 0.01461 -0.00435
Cl15 0.00028 -0.00040 -0.00078
Cl16 -0.01088 -0.00140 0.00634
Cl17 -0.01491 -0.01457 -0.00230
Cl18 0.00089 -0.00187 0.00076
Cl19 -0.01689 -0.01769 -0.00255
Cl20 -0.01100 -0.00113 0.00661
Cl21 -0.00069 0.00124 0.00089
Cl22 0.00002 0.00001 -0.00071
Cl23 0.00086 -0.00045 0.00001
Cl24 -0.00037 -0.00039 0.00032
Cl25 -0.00097 0.00142 0.00124
Cl26 0.00072 -0.00053 -0.00052
Cl27 0.00033 -0.00065 -0.00040
Cl28 0.00307 0.00094 -0.00179
Cl29 0.00012 0.00130 -0.00060
Cl30 -0.00006 -0.00080 0.00029
Cl31 0.00031 -0.00136 0.00152
Cl32 -0.00085 -0.00016 0.00116
Cl33 -0.00033 0.00014 0.00022
Cl34 -0.00015 0.00091 -0.00074
Cl35 0.00114 0.00041 -0.00141
Cl36 -0.00094 -0.00038 0.00122
Rb1 -0.00058 0.00003 -0.00080
Rb2 -0.00391 -0.00157 0.00276
Rb3 0.00092 0.00197 0.00242
Rb4 -0.00109 -0.00099 -0.00017
Tl1 0.00161 0.00142 0.00029
Tl2 -0.00090 -0.00092 -0.00050
Tl3 0.00119 0.00219 -0.00255
Tl4 0.00253 0.00134 -0.00012
V1 -0.00102 -0.00073 -0.00104
V2 -0.00008 -0.00025 -0.00071
V3 -0.00022 0.00000 -0.00061
V4 -0.00059 -0.00023 -0.00155
V5 0.14815 0.01193 0.01819
V6 0.00080 0.00086 0.00037
V7 -0.00526 -0.00576 -0.01462
V8 -0.00048 -0.00002 0.00081
V9 -0.00052 -0.00049 0.00024
V10 -0.00011 0.00013 0.00068
V11 -0.00543 -0.00588 -0.01312
V12 0.00021 -0.00015 -0.00025
K1 -0.00030 0.00037 -0.00080
K2 -0.00447 -0.00056 0.00164
K3 0.00040 0.00073 -0.00015
K4 0.00032 -0.00047 0.00008

V5 moved by 0.00474 0.01423 -0.00001
Cl1 -0.00057 0.00083 0.00043
Cl2 0.00034 -0.00042 -0.00152
Cl3 0.00095 -0.00065 0.00044
Cl4 0.00091 0.00046 -0.00141
Cl5 -0.00023 0.00227 -0.00083
Cl6 0.00027 -0.00071 0.00087
Cl7 0.00035 -0.00114 0.00046
Cl8 -0.00182 0.00016 0.00016
Cl9 -0.00056 0.00035 0.00146
Cl10 0.00034 0.00052 0.00045
Cl11 0.00098 0.00041 0.00038
Cl12 -0.00070 -0.00080 0.00230
Cl13 -0.00199 0.01163 0.00076
Cl14 -0.00103 0.00965 -0.00081
Cl15 0.00155 -0.00189 -0.00022
Cl16 0.00496 0.00928 -0.00497
Cl17 0.01790 0.04941 0.00203
Cl18 -0.00011 -0.00142 0.00067
Cl19 0.02331 0.05413 0.00566
Cl20 0.00317 0.00844 -0.00433
Cl21 -0.00001 -0.00092 0.00033
Cl22 0.00052 0.00041 -0.00019
Cl23 0.00100 -0.00081 0.00009
Cl24 -0.00039 -0.00110 0.00034
Cl25 -0.00137 0.00055 -0.00179
Cl26 0.00028 -0.00044 -0.00101
Cl27 0.00029 -0.00126 -0.00054
Cl28 -0.00072 0.00058 -0.00239
Cl29 -0.00027 0.00098 -0.00115
Cl30 -0.00001 -0.00186 0.00012
Cl31 -0.00073 -0.00023 -0.00109
Cl32 -0.00103 -0.00023 -0.00020
Cl33 0.00010 0.00011 0.00034
Cl34 0.00005 0.00082 -0.00002
Cl35 -0.00003 -0.00106 -0.00055
Cl36 -0.00098 -0.00042 0.00115
Rb1 -0.00029 -0.00020 -0.00043
Rb2 0.00259 -0.00102 -0.00203
Rb3 -0.00199 0.00094 0.00264
Rb4 0.00098 0.00271 0.00039
Tl1 -0.00153 0.00137 0.00279
Tl2 0.00035 0.00137 -0.00010
Tl3 -0.00166 0.00075 -0.00264
Tl4 -0.00304 0.00310 -0.00425
V1 0.00037 -0.00060 0.00042
V2 -0.00006 -0.00014 -0.00180
V3 0.00023 -0.00017 0.00030
V4 0.00027 0.00089 -0.00080
V5 -0.05739 -0.13953 -0.01297
V6 -0.00115 0.00129 -0.00012
V7 0.00659 -0.00438 0.00935
V8 0.00020 0.00110 0.00097
V9 0.00119 -0.00015 0.00209
V10 0.00026 0.00101 0.00000
V11 0.00709 -0.00477 0.01133
V12 0.00003 0.00020 -0.00041
K1 -0.00025 0.00048 -0.00056
K2 0.00257 -0.00032 -0.00059
K3 0.00009 0.00064 0.00028
K4 0.00000 -0.00025 0.00071

V5 moved by -0.00474 -0.01423 0.00001
Cl1 -0.00025 0.00007 0.00095
Cl2 0.00077 -0.00036 0.00113
Cl3 0.00111 -0.00045 0.00001
Cl4 0.00090 0.00040 -0.00043
Cl5 0.00039 0.00001 0.00042
Cl6 0.00024 -0.00114 0.00086
Cl7 0.00025 -0.00109 0.00149
Cl8 0.00054 -0.00066 0.00149
Cl9 -0.00054 0.00064 0.00082
Cl10 0.00039 0.00124 0.00032
Cl11 0.00090 0.00017 -0.00146
Cl12 0.00005 0.00116 -0.00002
Cl13 -0.00042 -0.01087 -0.00027
Cl14 0.00201 -0.01148 -0.00077
Cl15 0.00008 0.00118 -0.00055
Cl16 -0.00437 -0.00990 0.00383
Cl17 -0.02053 -0.05138 -0.00432
Cl18 0.00073 -0.00048 0.00037
Cl19 -0.02172 -0.05267 -0.00430
Cl20 -0.00489 -0.00922 0.00457
Cl21 -0.00081 0.00212 0.00102
Cl22 -0.00027 0.00155 -0.00056
Cl23 0.00072 0.00050 -0.00001
Cl24 -0.00046 0.00080 0.00054
Cl25 -0.00076 0.00075 0.00161
Cl26 0.00093 -0.00080 -0.00030
Cl27 0.00069 0.00000 -0.00085
Cl28 0.00190 -0.00039 -0.00091
Cl29 -0.00003 0.00134 -0.00032
Cl30 0.00008 0.00014 0.00033
Cl31 0.00035 -0.00216 0.00078
Cl32 -0.00086 -0.00026 0.00185
Cl33 -0.00101 0.00077 -0.00013
Cl34 -0.00006 0.00080 -0.00133
Cl35 0.00162 0.00137 -0.00180
Cl36 -0.00088 -0.00026 0.00080
Rb1 -0.00047 -0.00004 -0.00048
Rb2 -0.00231 0.00094 0.00251
Rb3 0.00253 -0.00128 -0.00141
Rb4 -0.00162 -0.00270 -0.00081
Tl1 0.00215 -0.00004 -0.00302
Tl2 -0.00113 -0.00210 -0.00107
Tl3 0.00069 0.00003 0.00099
Tl4 0.00234 -0.00337 0.00485
V1 -0.00077 -0.00001 -0.00152
V2 -0.00020 -0.00033 0.00027
V3 -0.00006 0.00017 -0.00096
V4 -0.00069 -0.00128 -0.00108
V5 0.05820 0.14013 0.01394
V6 0.00080 -0.00110 0.00009
V7 -0.00674 0.00480 -0.01063
V8 -0.00042 -0.00168 0.00073
V9 -0.00030 0.00013 -0.00060
V10 -0.00006 -0.00047 0.00129
V11 -0.00697 0.00496 -0.00952
V12 0.00004 -0.00018 0.00050
K1 -0.00023 0.00016 -0.00057
K2 -0.00198 0.00149 0.00173
K3 0.00037 0.00069 -0.00022
K4 0.00023 -0.00049 0.00011

V5 moved by 0.00334 0.00540 0.01359
Cl1 0.00017 -0.00021 -0.00060
Cl2 -0.00021 -0.00184 -0.00159
Cl3 0.00088 -0.00028 0.00004
Cl4 0.00096 0.00003 -0.00218
Cl5 -0.00124 0.00190 -0.00139
Cl6 0.00036 0.00038 -0.00041
Cl7 0.00035 -0.00152 0.00004
Cl8 -0.00274 -0.00083 0.00131
Cl9 -0.00048 0.00085 0.00047
Cl10 0.00023 0.00083 -0.00005
Cl11 0.00103 0.00093 -0.00115
Cl12 -0.00021 0.00008 0.00193
Cl13 0.00665 0.00214 0.01040
Cl14 0.00740 0.00066 0.00814
Cl15 0.00127 -0.00087 0.00046
Cl16 -0.00341 0.00042 0.04623
Cl17 0.00961 0.02405 0.00908
Cl18 -0.00009 -0.00077 0.00101
Cl19 0.01277 0.02416 0.01241
Cl20 -0.00461 0.00165 0.03929
Cl21 -0.00030 -0.00029 0.00089
Cl22 0.00036 0.00083 0.00069
Cl23 0.00079 -0.00045 0.00015
Cl24 -0.00065 -0.00016 0.00090
Cl25 -0.00200 -0.00091 -0.00187
Cl26 0.00133 -0.00140 -0.00202
Cl27 0.00055 -0.00064 -0.00117
Cl28 -0.00170 -0.00036 -0.00126
Cl29 -0.00043 0.00060 -0.00156
Cl30 0.00003 -0.00151 0.00026
Cl31 -0.00182 -0.00048 -0.00164
Cl32 -0.00093 -0.00058 -0.00103
Cl33 -0.00043 0.00066 0.00029
Cl34 0.00035 0.00211 -0.00112
Cl35 0.00011 -0.00059 -0.00024
Cl36 -0.00087 -0.00006 0.00035
Rb1 -0.00032 -0.00047 0.00054
Rb2 -0.00070 -0.00142 -0.00171
Rb3 -0.00216 0.00263 0.00097
Rb4 0.00042 0.00174 -0.00031
Tl1 -0.00179 0.00444 0.00138
Tl2 0.00010 0.00080 -0.00075
Tl3 0.00004 -0.00307 -0.00102
Tl4 -0.00104 -0.00332 -0.00189
V1 0.00054 0.00048 0.00085
V2 -0.00021 -0.00097 -0.00047
V3 0.00031 0.00112 0.00190
V4 0.00016 0.00012 -0.00078
V5 -0.05289 -0.06136 -0.14264
V6 -0.00090 0.00037 -0.00100
V7 0.01578 0.00467 0.00967
V8 0.00032 0.00021 0.00020
V9 0.00126 0.00091 0.00240
V10 0.00006 -0.00005 0.00031
V11 0.01611 0.00437 0.01111
V12 0.00037 -0.00080 0.00156
K1 -0.00029 0.00023 0.00020
K2 0.00124 -0.00025 -0.00118
K3 0.00041 0.00088 0.00316
K4 0.00031 0.00009 0.00250

V5 moved by -0.00334 -0.00540 -0.01359
Cl1 -0.00099 0.00112 0.00198
Cl2 0.00133 0.00107 0.00120
Cl3 0.00119 -0.00082 0.00041
Cl4 0.00085 0.00084 0.00034
Cl5 0.00140 0.00039 0.00097
Cl6 0.00015 -0.00223 0.00215
Cl7 0.00025 -0.00071 0.00191
Cl8 0.00146 0.00032 0.00035
Cl9 -0.00062 0.00013 0.00182
Cl10 0.00049 0.00093 0.00082
Cl11 0.00084 -0.00035 0.00007
Cl12 -0.00044 0.00028 0.00035
Cl13 -0.00897 -0.00150 -0.00994
Cl14 -0.00652 -0.00237 -0.00971
Cl15 0.00036 0.00016 -0.00123
Cl16 0.00359 -0.00133 -0.04374
Cl17 -0.01072 -0.02282 -0.01063
Cl18 0.00071 -0.00113 0.00004
Cl19 -0.01276 -0.02598 -0.01184
Cl20 0.00323 -0.00219 -0.04254
Cl21 -0.00052 0.00149 0.00046
Cl22 -0.00011 0.00113 -0.00143
Cl23 0.00092 0.00014 -0.00007
Cl24 -0.00020 -0.00014 -0.00001
Cl25 -0.00013 0.00221 0.00170
Cl26 -0.00012 0.00017 0.00072
Cl27 0.00043 -0.00062 -0.00023
Cl28 0.00288 0.00055 -0.00204
Cl29 0.00012 0.00172 0.00009
Cl30 0.00004 -0.00021 0.00020
Cl31 0.00144 -0.00192 0.00134
Cl32 -0.00096 0.00009 0.00267
Cl33 -0.00048 0.00022 -0.00008
Cl34 -0.00036 -0.00048 -0.00023
Cl35 0.00148 0.00090 -0.00211
Cl36 -0.00098 -0.00062 0.00159
Rb1 -0.00044 0.00022 -0.00145
Rb2 0.00100 0.00133 0.00218
Rb3 0.00269 -0.00300 0.00027
Rb4 -0.00107 -0.00173 -0.00011
Tl1 0.00240 -0.00310 -0.00160
Tl2 -0.00088 -0.00154 -0.00042
Tl3 -0.00102 0.00384 -0.00065
Tl4 0.00034 0.00301 0.00252
V1 -0.00094 -0.00110 -0.00193
V2 -0.00004 0.00051 -0.00105
V3 -0.00014 -0.00112 -0.00256
V4 -0.00057 -0.00050 -0.00110
V5 0.05383 0.06214 0.14352
V6 0.00055 -0.00019 0.00096
V7 -0.01570 -0.00414 -0.01075
V8 -0.00053 -0.00079 0.00151
V9 -0.00037 -0.00093 -0.00091
V10 0.00015 0.00060 0.00098
V11 -0.01621 -0.00430 -0.00950
V12 -0.00030 0.00083 -0.00148
K1 -0.00019 0.00040 -0.00133
K2 -0.00067 0.00142 0.00233
K3 0.00006 0.00045 -0.00310
K4 -0.00009 -0.00083 -0.00168

V6 moved by 0.01500 -0.00001 -0.00003
Cl1 -0.00024 0.00051 0.00045
Cl2 0.00030 -0.00047 -0.00007
Cl3 0.00093 -0.00132 -0.00105
Cl4 0.00097 0.00051 -0.00110
Cl5 0.00040 0.00145 -0.00020
Cl6 -0.00010 -0.00105 0.00086
Cl7 0.00035 -0.00095 0.00075
Cl8 -0.00088 -0.00048 0.00104
Cl9 -0.00065 0.00030 0.00098
Cl10 -0.00041 0.00122 -0.00095
Cl11 0.00086 0.00020 -0.00081
Cl12 -0.00258 -0.00054 0.00128
Cl13 -0.00051 0.00032 0.00046
Cl14 0.00071 -0.00151 -0.00105
Cl15 0.04262 -0.01586 0.00472
Cl16 0.00015 -0.00005 -0.00038
Cl17 -0.00095 0.00202 -0.00098
Cl18 0.01484 0.01464 0.00197
Cl19 -0.00013 -0.00053 0.00051
Cl20 -0.00078 -0.00016 -0.00002
Cl21 0.04095 -0.01460 0.00380
Cl22 0.01592 0.01716 0.00271
Cl23 0.01076 0.00068 -0.00723
Cl24 0.01057 0.00093 -0.00644
Cl25 -0.00127 0.00060 -0.00013
Cl26 0.00068 -0.00061 -0.00077
Cl27 0.00047 -0.00060 -0.00083
Cl28 0.00037 -0.00027 -0.00126
Cl29 -0.00016 0.00113 -0.00080
Cl30 -0.00037 -0.00079 -0.00127
Cl31 -0.00025 -0.00131 -0.00027
Cl32 -0.00089 -0.00025 0.00079
Cl33 -0.00029 -0.00027 -0.00102
Cl34 -0.00017 0.00069 -0.00084
Cl35 -0.00124 -0.00059 -0.00097
Cl36 -0.00099 -0.00042 0.00070
Rb1 -0.00050 -0.00012 -0.00023
Rb2 0.00089 0.00092 0.00025
Rb3 -0.00084 -0.00132 0.00175
Rb4 0.00369 0.00146 -0.00264
Tl1 -0.00228 -0.00083 0.00031
Tl2 0.00653 0.00094 -0.00209
Tl3 -0.00140 -0.00241 -0.00308
Tl4 -0.00155 -0.00092 -0.00011
V1 -0.00022 -0.00031 -0.00066
V2 0.00071 0.00018 -0.00031
V3 -0.00003 0.00006 -0.00011
V4 0.00534 0.00546 0.01271
V5 -0.00053 -0.00032 0.00022
V6 -0.14702 -0.01073 -0.01711
V7 0.00023 0.00004 -0.00043
V8 0.00511 0.00553 0.01436
V9 0.00052 0.00003 0.00062
V10 0.00092 0.00070 0.00107
V11 0.00050 0.00016 0.00154
V12 0.00033 0.00007 0.00025
K1 -0.00045 0.00037 -0.00030
K2 0.00068 0.00103 0.00059
K3 0.00037 0.00055 0.00029
K4 0.00021 -0.00044 0.00056

V6 moved by -0.01500 0.00001 0.00003
Cl1 -0.00058 0.00040 0.00092
Cl2 0.00081 -0.00029 -0.00031
Cl3 0.00113 0.00021 0.00149
Cl4 0.00084 0.00036 -0.00074
Cl5 -0.00024 0.00083 -0.00021
Cl6 0.00061 -0.00080 0.00088
Cl7 0.00025 -0.00128 0.00121
Cl8 -0.00040 -0.00002 0.00062
Cl9 -0.00046 0.00068 0.00130
Cl10 0.00113 0.00054 0.00171
Cl11 0.00101 0.00038 -0.00027
Cl12 0.00192 0.00089 0.00100
Cl13 -0.00166 0.00027 0.00007
Cl14 0.00005 -0.00017 -0.00058
Cl15 -0.04445 0.01661 -0.00618
Cl16 0.00039 -0.00063 -0.00047
Cl17 0.00030 0.00018 -0.00057
Cl18 -0.01414 -0.01606 -0.00083
Cl19 -0.00035 -0.00233 0.00005
Cl20 -0.00090 -0.00055 -0.00001
Cl21 -0.03841 0.01438 -0.00174
Cl22 -0.01576 -0.01571 -0.00356
Cl23 -0.00894 -0.00099 0.00703
Cl24 -0.01151 -0.00124 0.00761
Cl25 -0.00086 0.00070 -0.00005
Cl26 0.00053 -0.00063 -0.00053
Cl27 0.00051 -0.00066 -0.00056
Cl28 0.00080 0.00045 -0.00204
Cl29 -0.00015 0.00119 -0.00069
Cl30 0.00045 -0.00094 0.00173
Cl31 -0.00014 -0.00109 -0.00004
Cl32 -0.00100 -0.00025 0.00085
Cl33 -0.00062 0.00116 0.00124
Cl34 0.00016 0.00094 -0.00051
Cl35 0.00283 0.00090 -0.00138
Cl36 -0.00087 -0.00026 0.00125
Rb1 -0.00026 -0.00013 -0.00068
Rb2 -0.00059 -0.00100 0.00022
Rb3 0.00136 0.00099 -0.00051
Rb4 -0.00429 -0.00143 0.00220
Tl1 0.00289 0.00216 -0.00055
Tl2 -0.00735 -0.00167 0.00093
Tl3 0.00042 0.00320 0.00142
Tl4 0.00084 0.00061 0.00073
V1 -0.00019 -0.00031 -0.00044
V2 -0.00096 -0.00065 -0.00122
V3 0.00020 -0.00006 -0.00054
V4 -0.00564 -0.00577 -0.01443
V5 0.00142 0.00109 0.00078
V6 0.14679 0.01087 0.01709
V7 -0.00043 0.00038 -0.00091
V8 -0.00544 -0.00618 -0.01281
V9 0.00038 -0.00005 0.00088
V10 -0.00072 -0.00017 0.00022
V11 -0.00032 0.00003 0.00034
V12 -0.00026 -0.00005 -0.00017
K1 -0.00002 0.00027 -0.00082
K2 -0.00011 0.00014 0.00056
K3 0.00009 0.00078 -0.00023
K4 0.00002 -0.00030 0.00027

V6 moved by 0.00474 0.01423 -0.00001
Cl1 -0.00059 -0.00019 0.00082
Cl2 0.00107 -0.00086 0.00007
Cl3 0.00073 -0.00064 -0.00140
Cl4 0.00087 0.00035 -0.00079
Cl5 -0.00005 0.00006 -0.00033
Cl6 0.00034 -0.00111 0.00024
Cl7 0.00038 -0.00112 0.00158
Cl8 -0.00148 -0.00133 0.00156
Cl9 -0.00076 0.00082 0.00068
Cl10 -0.00037 0.00195 -0.00030
Cl11 0.00089 0.00033 -0.00152
Cl12 -0.00151 0.00100 0.00049
Cl13 -0.00024 -0.00116 0.00017
Cl14 0.00088 -0.00242 -0.00112
Cl15 -0.00008 0.01073 -0.00002
Cl16 0.00038 -0.00148 -0.00046
Cl17 -0.00073 0.00066 -0.00062
Cl18 0.02097 0.05119 0.00381
Cl19 0.00015 -0.00205 0.00047
Cl20 -0.00074 -0.00090 0.00007
Cl21 -0.00242 0.01113 0.00056
Cl22 0.02076 0.05185 0.00440
Cl23 0.00488 0.00856 -0.00467
Cl24 0.00413 0.00936 -0.00357
Cl25 -0.00119 0.00057 0.00014
Cl26 0.00066 -0.00067 -0.00039
Cl27 0.00032 -0.00028 -0.00099
Cl28 -0.00002 -0.00077 -0.00044
Cl29 -0.00009 0.00137 -0.00075
Cl30 -0.00038 0.00009 -0.00042
Cl31 -0.00026 -0.00155 -0.00004
Cl32 -0.00091 -0.00015 0.00175
Cl33 -0.00061 0.00051 -0.00129
Cl34 0.00005 0.00074 -0.00117
Cl35 -0.00041 0.00071 -0.00169
Cl36 -0.00095 -0.00031 0.00045
Rb1 -0.00048 -0.00017 -0.00013
Rb2 0.00142 0.00256 0.00082
Rb3 -0.00081 0.00020 -0.00100
Rb4 0.00211 -0.00101 -0.00243
Tl1 -0.00230 0.00384 -0.00456
Tl2 0.00263 -0.00171 -0.00228
Tl3 -0.00353 0.00164 0.00172
Tl4 -0.00216 0.00055 0.00312
V1 -0.00008 0.00047 -0.00114
V2 0.00047 -0.00056 0.00047
V3 0.00009 0.00019 -0.00074
V4 0.00678 -0.00510 0.00923
V5 -0.00059 0.00160 0.00031
V6 -0.05697 -0.13843 -0.01315
V7 0.00022 0.00170 -0.00050
V8 0.00654 -0.00473 0.01065
V9 0.00053 0.00004 -0.00038
V10 0.00073 0.00002 0.00166
V11 0.00065 0.00117 0.00105
V12 0.00019 -0.00017 0.00076
K1 -0.00038 0.00044 -0.00022
K2 0.00097 0.00196 0.00102
K3 0.00031 0.00057 0.00004
K4 0.00013 -0.00017 0.00046

V6 moved by -0.00474 -0.01423 0.00001
Cl1 -0.00023 0.00109 0.00055
Cl2 0.00004 0.00010 -0.00046
Cl3 0.00133 -0.00047 0.00184
Cl4 0.00095 0.00051 -0.00105
Cl5 0.00021 0.00223 -0.00007
Cl6 0.00017 -0.00073 0.00149
Cl7 0.00022 -0.00111 0.00038
Cl8 0.00019 0.00083 0.00010
Cl9 -0.00035 0.00016 0.00161
Cl10 0.00109 -0.00019 0.00107
Cl11 0.00099 0.00025 0.00044
Cl12 0.00085 -0.00066 0.00179
Cl13 -0.00192 0.00175 0.00036
Cl14 -0.00012 0.00073 -0.00051
Cl15 0.00196 -0.01160 -0.00071
Cl16 0.00016 0.00080 -0.00039
Cl17 0.00008 0.00155 -0.00094
Cl18 -0.01838 -0.04894 -0.00202
Cl19 -0.00063 -0.00081 0.00009
Cl20 -0.00095 0.00019 -0.00010
Cl21 0.00138 -0.00978 0.00074
Cl22 -0.02256 -0.05419 -0.00592
Cl23 -0.00312 -0.00881 0.00445
Cl24 -0.00502 -0.00972 0.00475
Cl25 -0.00095 0.00073 -0.00032
Cl26 0.00054 -0.00057 -0.00091
Cl27 0.00066 -0.00098 -0.00041
Cl28 0.00118 0.00094 -0.00285
Cl29 -0.00022 0.00095 -0.00072
Cl30 0.00045 -0.00181 0.00088
Cl31 -0.00013 -0.00084 -0.00027
Cl32 -0.00098 -0.00035 -0.00011
Cl33 -0.00030 0.00039 0.00151
Cl34 -0.00006 0.00089 -0.00018
Cl35 0.00199 -0.00039 -0.00066
Cl36 -0.00090 -0.00037 0.00150
Rb1 -0.00028 -0.00007 -0.00077
Rb2 -0.00112 -0.00264 -0.00035
Rb3 0.00132 -0.00053 0.00223
Rb4 -0.00273 0.00102 0.00199
Tl1 0.00293 -0.00255 0.00435
Tl2 -0.00343 0.00098 0.00112
Tl3 0.00254 -0.00087 -0.00337
Tl4 0.00146 -0.00086 -0.00251
V1 -0.00032 -0.00109 0.00004
V2 -0.00072 0.00009 -0.00200
V3 0.00008 -0.00020 0.00008
V4 -0.00715 0.00471 -0.01104
V5 0.00148 -0.00084 0.00069
V6 0.05670 0.13882 0.01314
V7 -0.00042 -0.00128 -0.00084
V8 -0.00681 0.00416 -0.00900
V9 0.00037 -0.00007 0.00187
V10 -0.00053 0.00052 -0.00036
V11 -0.00047 -0.00098 0.00083
V12 -0.00012 0.00020 -0.00067
K1 -0.00010 0.00020 -0.00090
K2 -0.00039 -0.00079 0.00013
K3 0.00015 0.00075 0.00002
K4 0.00011 -0.00057 0.00038

V6 moved by 0.00334 0.00540 0.01359
Cl1 -0.00036 0.00040 0.00020
Cl2 0.00055 -0.00035 -0.00002
Cl3 0.00021 -0.00202 -0.00148
Cl4 0.00096 0.00070 -0.00154
Cl5 -0.00005 0.00037 -0.00027
Cl6 0.00016 -0.00144 -0.00015
Cl7 0.00072 -0.00004 0.00067
Cl8 -0.00137 -0.00090 0.00169
Cl9 0.00007 -0.00020 -0.00011
Cl10 -0.00134 0.00172 -0.00087
Cl11 0.00096 -0.00003 -0.00231
Cl12 -0.00245 0.00004 0.00153
Cl13 -0.00062 -0.00042 0.00089
Cl14 0.00057 -0.00181 -0.00057
Cl15 0.00838 0.00131 0.01000
Cl16 0.00021 -0.00076 0.00005
Cl17 -0.00057 0.00129 -0.00035
Cl18 0.01108 0.02303 0.01026
Cl19 0.00005 -0.00170 0.00134
Cl20 -0.00073 -0.00092 0.00015
Cl21 0.00626 0.00205 0.00938
Cl22 0.01198 0.02511 0.01184
Cl23 -0.00318 0.00102 0.04596
Cl24 -0.00372 0.00047 0.04422
Cl25 -0.00121 0.00094 -0.00022
Cl26 0.00059 -0.00033 -0.00110
Cl27 0.00110 -0.00133 -0.00200
Cl28 0.00052 0.00009 -0.00083
Cl29 0.00001 0.00251 -0.00204
Cl30 -0.00147 -0.00031 -0.00101
Cl31 -0.00035 -0.00124 -0.00057
Cl32 -0.00086 0.00034 0.00029
Cl33 -0.00119 -0.00093 -0.00136
Cl34 0.00007 0.00035 -0.00160
Cl35 -0.00134 -0.00032 -0.00032
Cl36 -0.00088 -0.00073 -0.00026
Rb1 -0.00019 0.00011 0.00244
Rb2 0.00086 0.00158 0.00019
Rb3 0.00064 -0.00254 0.00045
Rb4 -0.00127 -0.00146 -0.00211
Tl1 -0.00038 -0.00221 -0.00224
Tl2 0.00129 -0.00133 -0.00298
Tl3 -0.00360 0.00383 -0.00050
Tl4 -0.00251 0.00385 0.00171
V1 -0.00024 -0.00048 -0.00080
V2 0.00058 0.00045 0.00079
V3 0.00045 -0.00081 0.00108
V4 0.01571 0.00396 0.00927
V5 -0.00040 0.00079 -0.00051
V6 -0.05257 -0.06099 -0.14608
V7 0.00033 0.00093 -0.00117
V8 0.01577 0.00421 0.01068
V9 0.00041 -0.00082 0.00092
V10 0.00088 0.00113 0.00195
V11 0.00041 0.00043 0.00103
V12 0.00028 0.00107 0.00226
K1 -0.00005 0.00075 0.00159
K2 0.00072 0.00152 0.00050
K3 0.00027 0.00038 0.00090
K4 0.00007 -0.00045 0.00121

V6 moved by -0.00334 -0.00540 -0.01359
Cl1 -0.00046 0.00050 0.00117
Cl2 0.00057 -0.00042 -0.00037
Cl3 0.00185 0.00091 0.00192
Cl4 0.00086 0.00016 -0.00030
Cl5 0.00021 0.00191 -0.00014
Cl6 0.00035 -0.00041 0.00188
Cl7 -0.00011 -0.00219 0.00128
Cl8 0.00009 0.00040 -0.00003
Cl9 -0.00118 0.00119 0.00239
Cl10 0.00206 0.00005 0.00163
Cl11 0.00091 0.00061 0.00123
Cl12 0.00179 0.00031 0.00076
Cl13 -0.00155 0.00102 -0.00036
Cl14 0.00019 0.00012 -0.00106
Cl15 -0.00661 -0.00207 -0.01070
Cl16 0.00033 0.00008 -0.00090
Cl17 -0.00009 0.00092 -0.00120
Cl18 -0.01000 -0.02394 -0.00921
Cl19 -0.00054 -0.00117 -0.00078
Cl20 -0.00095 0.00021 -0.00018
Cl21 -0.00719 -0.00082 -0.00809
Cl22 -0.01221 -0.02416 -0.01259
Cl23 0.00457 -0.00152 -0.04249
Cl24 0.00324 -0.00058 -0.04671
Cl25 -0.00092 0.00035 0.00004
Cl26 0.00061 -0.00090 -0.00020
Cl27 -0.00011 0.00007 0.00060
Cl28 0.00065 0.00009 -0.00246
Cl29 -0.00031 -0.00019 0.00056
Cl30 0.00154 -0.00142 0.00148
Cl31 -0.00003 -0.00115 0.00026
Cl32 -0.00103 -0.00083 0.00136
Cl33 0.00028 0.00182 0.00159
Cl34 -0.00008 0.00128 0.00025
Cl35 0.00293 0.00064 -0.00203
Cl36 -0.00097 0.00005 0.00220
Rb1 -0.00057 -0.00036 -0.00335
Rb2 -0.00056 -0.00166 0.00029
Rb3 -0.00012 0.00221 0.00080
Rb4 0.00063 0.00147 0.00170
Tl1 0.00100 0.00354 0.00199
Tl2 -0.00206 0.00060 0.00181
Tl3 0.00261 -0.00303 -0.00115
Tl4 0.00182 -0.00417 -0.00111
V1 -0.00017 -0.00013 -0.00030
V2 -0.00083 -0.00092 -0.00231
V3 -0.00027 0.00081 -0.00173
V4 -0.01585 -0.00423 -0.01089
V5 0.00130 -0.00003 0.00150
V6 0.05219 0.06121 0.14607
V7 -0.00053 -0.00051 -0.00018
V8 -0.01627 -0.00489 -0.00924
V9 0.00049 0.00080 0.00058
V10 -0.00069 -0.00059 -0.00066
V11 -0.00023 -0.00025 0.00085
V12 -0.00021 -0.00105 -0.00217
K1 -0.00043 -0.00011 -0.00271
K2 -0.00015 -0.00035 0.00065
K3 0.00020 0.00095 -0.00084
K4 0.00016 -0.00029 -0.00038

V7 moved by 0.01500 -0.00001 -0.00003
Cl1 -0.00269 0.00100 0.00026
Cl2 0.01139 -0.00591 -0.00507
Cl3 0.00069 -0.00024 0.00024
Cl4 0.00081 0.00006 -0.00233
Cl5 0.01610 -0.00867 0.01278
Cl6 0.00027 -0.00160 0.00154
Cl7 -0.00049 -0.00230 0.00026
Cl8 0.04696 0.01521 -0.00808
Cl9 -0.00049 0.00024 0.00113
Cl10 0.00042 0.00080 0.00024
Cl11 0.00089 0.00023 -0.00081
Cl12 -0.00024 -0.00036 0.00116
Cl13 0.00937 -0.00491 -0.00429
Cl14 -0.00199 -0.00018 -0.00124
Cl15 0.00076 -0.00055 -0.00024
Cl16 0.04232 0.01388 -0.00834
Cl17 -0.00081 -0.00012 -0.00173
Cl18 0.00040 -0.00081 0.00051
Cl19 0.01313 -0.01072 0.01129
Cl20 -0.00090 -0.00066 -0.00138
Cl21 -0.00027 0.00107 0.00081
Cl22 -0.00085 0.00025 -0.00023
Cl23 0.00075 0.00008 0.00002
Cl24 -0.00060 -0.00006 0.00058
Cl25 -0.00111 0.00047 -0.00038
Cl26 0.00053 -0.00078 -0.00091
Cl27 0.00069 -0.00054 -0.00075
Cl28 0.00049 0.00010 -0.00176
Cl29 -0.00037 0.00116 -0.00091
Cl30 0.00010 -0.00080 0.00010
Cl31 -0.00043 -0.00118 -0.00032
Cl32 -0.00095 -0.00030 0.00093
Cl33 -0.00087 0.00055 0.00006
Cl34 0.00024 0.00092 -0.00082
Cl35 0.00141 0.00027 -0.00098
Cl36 -0.00048 0.00019 0.00016
Rb1 -0.00031 -0.00017 -0.00041
Rb2 0.00471 -0.00175 0.00015
Rb3 0.00014 -0.00007 0.00069
Rb4 -0.00024 0.00014 -0.00013
Tl1 0.00505 -0.00333 -0.00125
Tl2 -0.00194 0.00258 -0.00044
Tl3 -0.00308 0.00170 -0.00139
Tl4 0.00104 -0.00112 0.00160
V1 0.00561 0.00493 0.01390
V2 0.00024 0.00017 -0.00057
V3 0.00103 0.00009 0.00019
V4 -0.00023 -0.00052 -0.00121
V5 0.00560 0.00563 0.01438
V6 0.00016 0.00031 0.00029
V7 -0.15170 -0.00633 -0.01859
V8 -0.00026 -0.00017 0.00054
V9 0.00074 0.00013 0.00082
V10 0.00000 0.00015 0.00099
V11 0.00095 0.00010 0.00154
V12 -0.00068 0.00011 -0.00006
K1 0.00024 0.00003 -0.00024
K2 -0.00020 0.00081 -0.00223
K3 0.00004 0.00084 0.00026
K4 -0.00093 -0.00019 -0.00029

V7 moved by -0.01500 0.00001 0.00003
Cl1 0.00186 -0.00010 0.00112
Cl2 -0.01017 0.00495 0.00448
Cl3 0.00138 -0.00087 0.00020
Cl4 0.00100 0.00081 0.00048
Cl5 -0.01587 0.01067 -0.01280
Cl6 0.00025 -0.00024 0.00019
Cl7 0.00108 0.00006 0.00169
Cl8 -0.04468 -0.01411 0.00919
Cl9 -0.00061 0.00074 0.00116
Cl10 0.00031 0.00096 0.00053
Cl11 0.00098 0.00035 -0.00028
Cl12 -0.00041 0.00071 0.00113
Cl13 -0.01163 0.00569 0.00502
Cl14 0.00275 -0.00151 -0.00039
Cl15 0.00087 -0.00016 -0.00053
Cl16 -0.04526 -0.01616 0.00796
Cl17 0.00016 0.00232 0.00018
Cl18 0.00023 -0.00109 0.00054
Cl19 -0.01370 0.00813 -0.01114
Cl20 -0.00078 -0.00006 0.00136
Cl21 -0.00054 0.00013 0.00055
Cl22 0.00110 0.00172 -0.00051
Cl23 0.00096 -0.00040 0.00006
Cl24 -0.00025 -0.00024 0.00031
Cl25 -0.00102 0.00082 0.00020
Cl26 0.00068 -0.00046 -0.00039
Cl27 0.00029 -0.00072 -0.00065
Cl28 0.00068 0.00009 -0.00153
Cl29 0.00007 0.00116 -0.00056
Cl30 -0.00003 -0.00092 0.00036
Cl31 0.00005 -0.00121 0.00001
Cl32 -0.00094 -0.00019 0.00071
Cl33 -0.00005 0.00034 0.00015
Cl34 -0.00025 0.00070 -0.00053
Cl35 0.00017 0.00003 -0.00136
Cl36 -0.00138 -0.00087 0.00178
Rb1 -0.00045 -0.00007 -0.00049
Rb2 -0.00438 0.00166 0.00033
Rb3 0.00038 -0.00027 0.00056
Rb4 -0.00041 -0.00013 -0.00029
Tl1 -0.00448 0.00469 0.00102
Tl2 0.00116 -0.00331 -0.00072
Tl3 0.00211 -0.00093 -0.00027
Tl4 -0.00173 0.00081 -0.00096
V1 -0.00589 -0.00548 -0.01482
V2 -0.00050 -0.00064 -0.00096
V3 -0.00086 -0.00009 -0.00084
V4 -0.00019 0.00014 -0.00067
V5 -0.00483 -0.00492 -0.01355
V6 -0.00051 -0.00013 -0.00033
V7 0.15142 0.00674 0.01734
V8 0.00005 -0.00040 0.00117
V9 0.00016 -0.00015 0.00067
V10 0.00021 0.00039 0.00030
V11 -0.00077 0.00008 0.00033
V12 0.00075 -0.00009 0.00015
K1 -0.00072 0.00061 -0.00089
K2 0.00077 0.00037 0.00336
K3 0.00042 0.00049 -0.00020
K4 0.00117 -0.00055 0.00113

V7 moved by 0.00474 0.01423 -0.00001
Cl1 -0.00164 0.00222 0.00052
Cl2 -0.00089 0.02884 0.02015
Cl3 0.00129 -0.00124 0.00028
Cl4 0.00054 0.00135 -0.00198
Cl5 -0.00465 0.02450 -0.01518
Cl6 -0.00013 -0.00154 0.00162
Cl7 -0.00044 -0.00143 0.00002
Cl8 0.02904 0.01909 -0.00532
Cl9 -0.00081 -0.00030 0.00165
Cl10 0.00057 -0.00028 0.00042
Cl11 0.00083 0.00010 0.00005
Cl12 -0.00076 -0.00109 0.00119
Cl13 -0.00331 0.02710 0.01820
Cl14 -0.00112 0.00070 -0.00098
Cl15 0.00055 -0.00179 -0.00055
Cl16 0.02700 0.01799 -0.00611
Cl17 -0.00118 0.00061 -0.00166
Cl18 0.00064 -0.00238 0.00052
Cl19 -0.00477 0.01956 -0.01384
Cl20 -0.00127 0.00051 -0.00119
Cl21 0.00027 -0.00036 0.00070
Cl22 -0.00009 0.00009 0.00018
Cl23 0.00107 -0.00123 0.00003
Cl24 -0.00048 -0.00069 0.00047
Cl25 -0.00104 0.00052 -0.00070
Cl26 0.00064 -0.00071 -0.00126
Cl27 0.00044 -0.00073 -0.00033
Cl28 0.00138 0.00010 -0.00267
Cl29 -0.00024 0.00128 -0.00112
Cl30 -0.00002 -0.00119 0.00032
Cl31 -0.00033 -0.00104 -0.00055
Cl32 -0.00019 -0.00026 -0.00025
Cl33 -0.00018 0.00033 0.00043
Cl34 0.00006 0.00076 -0.00026
Cl35 0.00069 -0.00031 -0.00028
Cl36 -0.00105 -0.00057 0.00159
Rb1 -0.00047 0.00033 -0.00048
Rb2 0.00040 -0.00093 0.00043
Rb3 0.00047 0.00107 0.00201
Rb4 -0.00033 0.00075 -0.00009
Tl1 -0.00154 -0.00038 0.00012
Tl2 0.00051 0.00452 -0.00120
Tl3 0.00045 0.00698 -0.00232
Tl4 -0.00114 0.00028 -0.00141
V1 0.00681 -0.00541 0.00956
V2 0.00019 0.00099 -0.00098
V3 0.00033 -0.00065 0.00049
V4 -0.00054 0.00129 -0.00119
V5 0.00778 -0.00444 0.01067
V6 -0.00023 0.00171 0.00025
V7 -0.05428 -0.13366 -0.01185
V8 0.00002 0.00060 0.00047
V9 0.00052 -0.00005 0.00219
V10 0.00008 0.00043 -0.00038
V11 0.00036 -0.00058 0.00174
V12 0.00004 0.00044 -0.00071
K1 -0.00044 0.00020 -0.00117
K2 0.00033 -0.00130 -0.00114
K3 0.00045 0.00130 0.00105
K4 0.00003 -0.00213 -0.00013

V7 moved by -0.00474 -0.01423 0.00001
Cl1 0.00082 -0.00132 0.00085
Cl2 0.00179 -0.02852 -0.01917
Cl3 0.00078 0.00013 0.00016
Cl4 0.00127 -0.00049 0.00013
Cl5 0.00514 -0.02241 0.01525
Cl6 0.00065 -0.00031 0.00011
Cl7 0.00103 -0.00079 0.00194
Cl8 -0.02860 -0.01911 0.00674
Cl9 -0.00029 0.00128 0.00063
Cl10 0.00016 0.00205 0.00035
Cl11 0.00105 0.00049 -0.00114
Cl12 0.00012 0.00144 0.00109
Cl13 0.00137 -0.02753 -0.01899
Cl14 0.00188 -0.00238 -0.00064
Cl15 0.00108 0.00107 -0.00021
Cl16 -0.02816 -0.01915 0.00546
Cl17 0.00053 0.00159 0.00011
Cl18 -0.00002 0.00048 0.00053
Cl19 0.00399 -0.02227 0.01396
Cl20 -0.00041 -0.00122 0.00117
Cl21 -0.00108 0.00155 0.00066
Cl22 0.00034 0.00188 -0.00093
Cl23 0.00064 0.00092 0.00005
Cl24 -0.00036 0.00038 0.00042
Cl25 -0.00109 0.00077 0.00051
Cl26 0.00057 -0.00053 -0.00004
Cl27 0.00055 -0.00053 -0.00107
Cl28 -0.00021 0.00009 -0.00062
Cl29 -0.00007 0.00104 -0.00036
Cl30 0.00009 -0.00053 0.00014
Cl31 -0.00005 -0.00136 0.00023
Cl32 -0.00170 -0.00024 0.00190
Cl33 -0.00074 0.00056 -0.00022
Cl34 -0.00006 0.00086 -0.00109
Cl35 0.00090 0.00061 -0.00205
Cl36 -0.00081 -0.00011 0.00036
Rb1 -0.00029 -0.00057 -0.00043
Rb2 -0.00008 0.00085 0.00004
Rb3 0.00005 -0.00140 -0.00076
Rb4 -0.00031 -0.00074 -0.00033
Tl1 0.00215 0.00170 -0.00036
Tl2 -0.00127 -0.00522 0.00005
Tl3 -0.00143 -0.00628 0.00067
Tl4 0.00045 -0.00059 0.00204
V1 -0.00717 0.00481 -0.01059
V2 -0.00044 -0.00146 -0.00055
V3 -0.00016 0.00064 -0.00115
V4 0.00013 -0.00168 -0.00068
V5 -0.00693 0.00519 -0.00974
V6 -0.00012 -0.00153 -0.00029
V7 0.05400 0.13410 0.01041
V8 -0.00023 -0.00118 0.00123
V9 0.00038 0.00003 -0.00070
V10 0.00012 0.00011 0.00167
V11 -0.00018 0.00077 0.00014
V12 0.00003 -0.00041 0.00081
K1 -0.00004 0.00043 0.00004
K2 0.00024 0.00247 0.00228
K3 0.00000 0.00003 -0.00100
K4 0.00020 0.00139 0.00096

V7 moved by 0.00334 0.00540 0.01359
Cl1 -0.00266 0.00100 0.00065
Cl2 -0.00252 0.03061 0.03587
Cl3 0.00048 0.00014 0.00045
Cl4 -0.00004 0.00035 -0.00309
Cl5 0.01203 -0.00885 0.02563
Cl6 0.00021 -0.00066 0.00114
Cl7 -0.00108 -0.00249 0.00072
Cl8 0.00735 0.00554 0.00958
Cl9 -0.00078 0.00005 0.00116
Cl10 0.00049 -0.00062 0.00062
Cl11 0.00089 0.00031 -0.00156
Cl12 -0.00027 -0.00030 0.00162
Cl13 -0.00540 0.02753 0.03210
Cl14 -0.00178 -0.00021 -0.00085
Cl15 0.00055 -0.00101 0.00028
Cl16 0.00788 0.00521 0.00721
Cl17 -0.00185 -0.00036 -0.00115
Cl18 0.00074 -0.00200 0.00143
Cl19 0.00858 -0.01051 0.02205
Cl20 -0.00170 -0.00036 -0.00225
Cl21 -0.00011 0.00079 0.00166
Cl22 -0.00014 0.00046 0.00065
Cl23 0.00084 -0.00059 0.00055
Cl24 -0.00055 -0.00013 0.00056
Cl25 -0.00104 0.00004 -0.00136
Cl26 0.00061 -0.00109 -0.00184
Cl27 0.00068 -0.00034 -0.00128
Cl28 0.00131 -0.00026 -0.00309
Cl29 -0.00037 0.00107 -0.00170
Cl30 -0.00001 -0.00088 -0.00024
Cl31 -0.00047 -0.00124 -0.00112
Cl32 -0.00024 -0.00059 -0.00034
Cl33 -0.00088 0.00080 -0.00024
Cl34 0.00005 0.00129 -0.00146
Cl35 0.00131 0.00070 -0.00102
Cl36 -0.00060 0.00021 -0.00001
Rb1 -0.00049 0.00004 0.00009
Rb2 0.00082 -0.00052 -0.00182
Rb3 0.00047 0.00153 0.00278
Rb4 -0.00032 0.00048 -0.00002
Tl1 -0.00137 0.00071 -0.00365
Tl2 0.00043 0.00248 -0.00345
Tl3 -0.00101 0.00133 -0.00452
Tl4 0.00108 -0.00170 0.00269
V1 0.01598 0.00364 0.01001
V2 0.00063 0.00024 -0.00051
V3 0.00096 0.00033 0.00131
V4 -0.00068 0.00017 -0.00282
V5 0.01636 0.00435 0.01064
V6 0.00005 0.00082 -0.00047
V7 -0.05277 -0.05653 -0.14812
V8 -0.00026 -0.00026 0.00061
V9 0.00073 0.00043 0.00307
V10 0.00019 -0.00008 0.00160
V11 0.00083 0.00040 0.00251
V12 -0.00029 -0.00034 0.00086
K1 0.00019 -0.00022 0.00038
K2 -0.00201 -0.00114 0.00238
K3 0.00044 0.00165 0.00191
K4 -0.00129 -0.00152 0.00322

V7 moved by -0.00334 -0.00540 -0.01359
Cl1 0.00183 -0.00009 0.00071
Cl2 0.00329 -0.02888 -0.03390
Cl3 0.00158 -0.00124 -0.00001
Cl4 0.00185 0.00052 0.00123
Cl5 -0.01141 0.01040 -0.02536
Cl6 0.00031 -0.00118 0.00060
Cl7 0.00168 0.00026 0.00123
Cl8 -0.00880 -0.00612 -0.00795
Cl9 -0.00032 0.00094 0.00112
Cl10 0.00023 0.00238 0.00015
Cl11 0.00099 0.00028 0.00048
Cl12 -0.00038 0.00065 0.00066
Cl13 0.00360 -0.02934 -0.03385
Cl14 0.00253 -0.00148 -0.00077
Cl15 0.00108 0.00029 -0.00105
Cl16 -0.00720 -0.00582 -0.00805
Cl17 0.00120 0.00258 -0.00039
Cl18 -0.00012 0.00011 -0.00038
Cl19 -0.00953 0.00835 -0.02218
Cl20 0.00001 -0.00036 0.00223
Cl21 -0.00070 0.00040 -0.00031
Cl22 0.00039 0.00150 -0.00140
Cl23 0.00088 0.00029 -0.00047
Cl24 -0.00030 -0.00017 0.00032
Cl25 -0.00109 0.00125 0.00118
Cl26 0.00060 -0.00015 0.00054
Cl27 0.00031 -0.00092 -0.00012
Cl28 -0.00014 0.00044 -0.00020
Cl29 0.00007 0.00125 0.00022
Cl30 0.00008 -0.00084 0.00070
Cl31 0.00009 -0.00116 0.00081
Cl32 -0.00165 0.00009 0.00199
Cl33 -0.00004 0.00009 0.00046
Cl34 -0.00006 0.00034 0.00011
Cl35 0.00027 -0.00039 -0.00133
Cl36 -0.00126 -0.00089 0.00196
Rb1 -0.00027 -0.00029 -0.00100
Rb2 -0.00051 0.00044 0.00229
Rb3 0.00005 -0.00186 -0.00153
Rb4 -0.00033 -0.00047 -0.00040
Tl1 0.00199 0.00062 0.00341
Tl2 -0.00120 -0.00321 0.00229
Tl3 0.00003 -0.00056 0.00286
Tl4 -0.00177 0.00139 -0.00205
V1 -0.01610 -0.00416 -0.01083
V2 -0.00089 -0.00071 -0.00101
V3 -0.00078 -0.00033 -0.00196
V4 0.00027 -0.00056 0.00095
V5 -0.01576 -0.00369 -0.00992
V6 -0.00040 -0.00064 0.00043
V7 0.05257 0.05692 0.14674
V8 0.00005 -0.00031 0.00110
V9 0.00017 -0.00045 -0.00158
V10 0.00002 0.00062 -0.00030
V11 -0.00065 -0.00021 -0.00064
V12 0.00036 0.00036 -0.00077
K1 -0.00067 0.00086 -0.00151
K2 0.00259 0.00232 -0.00126
K3 0.00002 -0.00033 -0.00186
K4 0.00152 0.00077 -0.00237

V8 moved by 0.01500 -0.00001 -0.00003
Cl1 -0.00019 0.00051 0.00063
Cl2 0.00007 -0.00039 -0.00024
Cl3 0.00098 -0.00071 -0.00008
Cl4 0.00136 0.00094 -0.00171
Cl5 0.00016 0.00123 -0.00035
Cl6 0.00002 -0.00091 0.00071
Cl7 0.00081 -0.00131 0.00121
Cl8 -0.00001 -0.00018 0.00092
Cl9 -0.00063 0.00038 0.00093
Cl10 -0.00002 0.00099 0.00031
Cl11 0.00090 0.00024 -0.00038
Cl12 -0.00043 0.00024 0.00096
Cl13 -0.00102 0.00012 0.00026
Cl14 0.00024 -0.00031 -0.00076
Cl15 0.01102 -0.00562 -0.00468
Cl16 0.00009 -0.00027 -0.00034
Cl17 -0.00037 0.00130 -0.00071
Cl18 -0.00017 -0.00218 -0.00055
Cl19 -0.00133 -0.00216 0.00047
Cl20 -0.00107 0.00008 0.00001
Cl21 -0.00266 0.00124 0.00018
Cl22 0.01380 -0.00857 0.01109
Cl23 0.00086 -0.00047 -0.00143
Cl24 0.04499 0.01614 -0.00822
Cl25 -0.00151 0.00101 -0.00003
Cl26 0.00076 -0.00081 -0.00062
Cl27 -0.00184 -0.00006 -0.00106
Cl28 0.00034 -0.00023 -0.00153
Cl29 -0.00017 0.00047 0.00008
Cl30 0.01596 -0.01082 0.01288
Cl31 -0.00027 -0.00123 -0.00013
Cl32 -0.00097 -0.00032 0.00062
Cl33 0.01029 -0.00476 -0.00438
Cl34 -0.00090 -0.00033 -0.00150
Cl35 0.04507 0.01493 -0.00858
Cl36 -0.00104 -0.00071 -0.00042
Rb1 -0.00059 0.00006 -0.00029
Rb2 0.00025 0.00009 0.00038
Rb3 -0.00160 0.00085 0.00010
Rb4 0.00431 -0.00170 -0.00031
Tl1 0.00168 -0.00028 0.00122
Tl2 -0.00111 0.00005 -0.00441
Tl3 -0.00070 0.00035 -0.00086
Tl4 0.00456 -0.00433 -0.00086
V1 -0.00030 -0.00031 -0.00016
V2 0.00018 -0.00017 -0.00071
V3 -0.00073 0.00021 -0.00059
V4 0.00069 -0.00021 -0.00021
V5 0.00082 0.00058 0.00080
V6 0.00517 0.00539 0.01433
V7 -0.00026 0.00040 -0.00088
V8 -0.15230 -0.00724 -0.01787
V9 0.00085 0.00036 0.00074
V10 0.00595 0.00556 0.01481
V11 0.00032 -0.00030 0.00061
V12 0.00102 0.00004 0.00051
K1 -0.00133 0.00050 -0.00133
K2 -0.00077 0.00257 0.00070
K3 0.00033 0.00060 0.00001
K4 0.00063 -0.00066 0.00073

V8 moved by -0.01500 0.00001 0.00003
Cl1 -0.00063 0.00039 0.00074
Cl2 0.00105 -0.00038 -0.00015
Cl3 0.00109 -0.00039 0.00053
Cl4 0.00046 -0.00008 -0.00013
Cl5 0.00000 0.00106 -0.00005
Cl6 0.00049 -0.00094 0.00102
Cl7 -0.00022 -0.00092 0.00074
Cl8 -0.00126 -0.00031 0.00073
Cl9 -0.00047 0.00060 0.00136
Cl10 0.00074 0.00077 0.00046
Cl11 0.00098 0.00035 -0.00070
Cl12 -0.00022 0.00011 0.00132
Cl13 -0.00115 0.00048 0.00027
Cl14 0.00051 -0.00137 -0.00087
Cl15 -0.00929 0.00473 0.00373
Cl16 0.00045 -0.00042 -0.00052
Cl17 -0.00028 0.00090 -0.00084
Cl18 0.00078 0.00028 0.00159
Cl19 0.00084 -0.00070 0.00009
Cl20 -0.00062 -0.00079 -0.00004
Cl21 0.00184 -0.00004 0.00117
Cl22 -0.01346 0.01026 -0.01142
Cl23 0.00086 0.00016 0.00150
Cl24 -0.04233 -0.01487 0.00863
Cl25 -0.00063 0.00029 -0.00015
Cl26 0.00045 -0.00042 -0.00068
Cl27 0.00283 -0.00120 -0.00034
Cl28 0.00083 0.00041 -0.00176
Cl29 -0.00014 0.00184 -0.00155
Cl30 -0.01596 0.00938 -0.01282
Cl31 -0.00011 -0.00117 -0.00018
Cl32 -0.00092 -0.00017 0.00104
Cl33 -0.01130 0.00584 0.00479
Cl34 0.00090 0.00196 0.00016
Cl35 -0.04706 -0.01623 0.00678
Cl36 -0.00081 0.00003 0.00237
Rb1 -0.00016 -0.00031 -0.00062
Rb2 0.00005 -0.00017 0.00009
Rb3 0.00211 -0.00118 0.00115
Rb4 -0.00499 0.00172 -0.00011
Tl1 -0.00106 0.00161 -0.00147
Tl2 0.00034 -0.00079 0.00327
Tl3 -0.00028 0.00042 -0.00081
Tl4 -0.00521 0.00399 0.00148
V1 -0.00011 -0.00031 -0.00093
V2 -0.00043 -0.00030 -0.00082
V3 0.00090 -0.00021 -0.00007
V4 -0.00110 -0.00017 -0.00166
V5 0.00008 0.00018 0.00020
V6 -0.00539 -0.00515 -0.01420
V7 0.00005 0.00003 -0.00047
V8 0.15214 0.00669 0.01948
V9 0.00006 -0.00038 0.00075
V10 -0.00587 -0.00508 -0.01368
V11 -0.00014 0.00048 0.00127
V12 -0.00095 -0.00002 -0.00043
K1 0.00085 0.00013 0.00020
K2 0.00135 -0.00140 0.00045
K3 0.00013 0.00072 0.00005
K4 -0.00040 -0.00008 0.00011

V8 moved by 0.00474 0.01423 -0.00001
Cl1 -0.00049 0.00031 0.00101
Cl2 0.00089 -0.00048 0.00004
Cl3 0.00101 -0.00061 -0.00036
Cl4 0.00077 0.00017 -0.00036
Cl5 -0.00019 0.00044 -0.00020
Cl6 0.00034 -0.00078 0.00035
Cl7 0.00041 -0.00134 0.00145
Cl8 -0.00081 -0.00050 0.00169
Cl9 -0.00047 0.00057 0.00053
Cl10 0.00010 0.00111 0.00010
Cl11 0.00170 0.00031 -0.00159
Cl12 0.00030 0.00047 0.00018
Cl13 -0.00107 -0.00064 0.00010
Cl14 0.00102 -0.00181 -0.00074
Cl15 -0.00117 0.02641 0.01622
Cl16 0.00031 -0.00099 -0.00034
Cl17 -0.00005 -0.00031 -0.00074
Cl18 -0.00050 -0.00141 -0.00045
Cl19 -0.00040 -0.00236 0.00087
Cl20 -0.00083 -0.00102 0.00004
Cl21 -0.00190 0.00207 0.00046
Cl22 -0.00437 0.02178 -0.01398
Cl23 0.00048 0.00068 -0.00117
Cl24 0.02761 0.01902 -0.00568
Cl25 -0.00083 -0.00006 -0.00002
Cl26 0.00055 -0.00116 -0.00045
Cl27 -0.00073 0.00116 -0.00085
Cl28 0.00023 -0.00068 -0.00149
Cl29 -0.00050 0.00048 -0.00001
Cl30 -0.00456 0.02294 -0.01491
Cl31 -0.00007 -0.00236 -0.00007
Cl32 -0.00103 -0.00048 0.00141
Cl33 -0.00142 0.02869 0.01831
Cl34 -0.00085 0.00056 -0.00175
Cl35 0.02881 0.01975 -0.00650
Cl36 -0.00127 0.00065 -0.00011
Rb1 -0.00014 0.00050 0.00067
Rb2 0.00020 0.00062 0.00035
Rb3 0.00080 0.00480 -0.00064
Rb4 -0.00003 -0.00088 0.00004
Tl1 -0.00052 0.00117 -0.00180
Tl2 -0.00029 -0.00291 -0.00281
Tl3 -0.00027 0.00245 0.00140
Tl4 -0.00216 -0.00134 0.00047
V1 -0.00014 -0.00002 -0.00143
V2 -0.00006 -0.00045 0.00055
V3 0.00008 0.00053 -0.00102
V4 0.00016 -0.00091 -0.00012
V5 0.00031 0.00192 0.00059
V6 0.00709 -0.00453 0.01042
V7 -0.00004 0.00113 -0.00108
V8 -0.05482 -0.13307 -0.00844
V9 0.00068 0.00121 0.00045
V10 0.00721 -0.00509 0.01077
V11 -0.00010 0.00155 0.00066
V12 0.00026 -0.00076 0.00093
K1 -0.00033 -0.00147 -0.00108
K2 0.00118 0.00420 0.00027
K3 0.00017 0.00111 0.00004
K4 -0.00010 -0.00045 -0.00014

V8 moved by -0.00474 -0.01423 0.00001
Cl1 -0.00034 0.00059 0.00037
Cl2 0.00023 -0.00029 -0.00043
Cl3 0.00106 -0.00049 0.00080
Cl4 0.00105 0.00070 -0.00148
Cl5 0.00035 0.00184 -0.00021
Cl6 0.00017 -0.00107 0.00139
Cl7 0.00019 -0.00089 0.00051
Cl8 -0.00046 0.00001 -0.00005
Cl9 -0.00064 0.00041 0.00176
Cl10 0.00063 0.00065 0.00067
Cl11 0.00018 0.00027 0.00051
Cl12 -0.00095 -0.00012 0.00210
Cl13 -0.00110 0.00124 0.00042
Cl14 -0.00027 0.00013 -0.00089
Cl15 0.00259 -0.02608 -0.01571
Cl16 0.00024 0.00031 -0.00051
Cl17 -0.00061 0.00250 -0.00082
Cl18 0.00112 -0.00048 0.00150
Cl19 -0.00009 -0.00051 -0.00030
Cl20 -0.00085 0.00030 -0.00007
Cl21 0.00108 -0.00088 0.00089
Cl22 0.00491 -0.01996 0.01365
Cl23 0.00123 -0.00099 0.00124
Cl24 -0.02680 -0.01887 0.00636
Cl25 -0.00131 0.00136 -0.00016
Cl26 0.00065 -0.00007 -0.00085
Cl27 0.00172 -0.00242 -0.00054
Cl28 0.00093 0.00086 -0.00180
Cl29 0.00019 0.00183 -0.00147
Cl30 0.00432 -0.02448 0.01492
Cl31 -0.00032 -0.00004 -0.00024
Cl32 -0.00086 -0.00001 0.00024
Cl33 0.00072 -0.02888 -0.01944
Cl34 0.00085 0.00107 0.00041
Cl35 -0.02894 -0.01992 0.00440
Cl36 -0.00058 -0.00133 0.00207
Rb1 -0.00062 -0.00074 -0.00157
Rb2 0.00011 -0.00070 0.00013
Rb3 -0.00027 -0.00506 0.00187
Rb4 -0.00062 0.00089 -0.00047
Tl1 0.00113 0.00016 0.00156
Tl2 -0.00049 0.00218 0.00165
Tl3 -0.00071 -0.00168 -0.00308
Tl4 0.00147 0.00104 0.00015
V1 -0.00027 -0.00059 0.00034
V2 -0.00019 -0.00002 -0.00208
V3 0.00009 -0.00054 0.00036
V4 -0.00058 0.00052 -0.00176
V5 0.00059 -0.00115 0.00041
V6 -0.00738 0.00473 -0.01040
V7 -0.00016 -0.00070 -0.00026
V8 0.05469 0.13248 0.01026
V9 0.00023 -0.00123 0.00104
V10 -0.00706 0.00563 -0.00954
V11 0.00028 -0.00136 0.00121
V12 -0.00019 0.00079 -0.00084
K1 -0.00014 0.00210 -0.00005
K2 -0.00062 -0.00306 0.00087
K3 0.00029 0.00021 0.00001
K4 0.00034 -0.00029 0.00097

V8 moved by 0.00334 0.00540 0.01359
Cl1 -0.00029 0.00071 0.00002
Cl2 0.00032 0.00023 -0.00077
Cl3 0.00102 -0.00112 -0.00104
Cl4 0.00121 0.00099 -0.00211
Cl5 -0.00025 0.00068 -0.00082
Cl6 0.00026 -0.00101 -0.00038
Cl7 0.00017 -0.00062 0.00000
Cl8 -0.00024 0.00038 0.00069
Cl9 -0.00050 0.00017 -0.00021
Cl10 0.00028 0.00070 -0.00073
Cl11 0.00164 -0.00006 -0.00180
Cl12 0.00024 -0.00010 -0.00018
Cl13 -0.00106 -0.00022 0.00057
Cl14 0.00056 -0.00066 0.00025
Cl15 -0.00300 0.02814 0.03007
Cl16 0.00029 -0.00046 -0.00025
Cl17 0.00019 0.00011 0.00015
Cl18 -0.00109 -0.00231 0.00008
Cl19 -0.00030 -0.00208 0.00136
Cl20 -0.00091 -0.00066 0.00065
Cl21 -0.00229 0.00111 0.00076
Cl22 0.01018 -0.00922 0.02228
Cl23 0.00016 -0.00022 -0.00210
Cl24 0.00700 0.00547 0.00806
Cl25 -0.00168 0.00137 0.00015
Cl26 0.00051 -0.00092 -0.00087
Cl27 -0.00184 -0.00011 -0.00080
Cl28 0.00043 -0.00020 -0.00101
Cl29 -0.00008 0.00143 -0.00064
Cl30 0.01130 -0.01077 0.02539
Cl31 0.00001 -0.00277 0.00001
Cl32 -0.00097 -0.00026 -0.00028
Cl33 -0.00280 0.02880 0.03276
Cl34 -0.00167 -0.00047 -0.00125
Cl35 0.00871 0.00603 0.00769
Cl36 -0.00191 -0.00041 -0.00139
Rb1 -0.00016 0.00090 0.00164
Rb2 0.00022 0.00033 0.00041
Rb3 -0.00023 0.00046 -0.00206
Rb4 0.00045 -0.00057 -0.00231
Tl1 0.00161 -0.00070 0.00218
Tl2 -0.00338 -0.00265 0.00192
Tl3 -0.00027 0.00307 0.00252
Tl4 -0.00211 -0.00003 -0.00327
V1 0.00003 -0.00059 0.00069
V2 0.00014 0.00016 0.00152
V3 -0.00022 -0.00035 0.00073
V4 0.00048 0.00014 0.00057
V5 0.00047 0.00109 -0.00014
V6 0.01559 0.00422 0.01037
V7 -0.00038 0.00031 -0.00091
V8 -0.05373 -0.05469 -0.14421
V9 0.00119 0.00047 0.00093
V10 0.01629 0.00425 0.01105
V11 -0.00026 0.00046 -0.00109
V12 0.00098 0.00027 0.00199
K1 -0.00172 -0.00084 0.00241
K2 0.00089 0.00257 -0.00150
K3 0.00014 0.00083 0.00068
K4 0.00055 -0.00091 0.00155

V8 moved by -0.00334 -0.00540 -0.01359
Cl1 -0.00053 0.00019 0.00135
Cl2 0.00080 -0.00100 0.00038
Cl3 0.00104 0.00002 0.00149
Cl4 0.00061 -0.00012 0.00027
Cl5 0.00041 0.00161 0.00041
Cl6 0.00026 -0.00083 0.00212
Cl7 0.00042 -0.00161 0.00195
Cl8 -0.00104 -0.00087 0.00096
Cl9 -0.00061 0.00081 0.00249
Cl10 0.00045 0.00105 0.00150
Cl11 0.00024 0.00064 0.00072
Cl12 -0.00090 0.00045 0.00247
Cl13 -0.00111 0.00081 -0.00004
Cl14 0.00019 -0.00102 -0.00188
Cl15 0.00429 -0.02652 -0.02865
Cl16 0.00025 -0.00023 -0.00061
Cl17 -0.00085 0.00208 -0.00170
Cl18 0.00171 0.00040 0.00096
Cl19 -0.00019 -0.00079 -0.00080
Cl20 -0.00077 -0.00006 -0.00069
Cl21 0.00148 0.00009 0.00059
Cl22 -0.00945 0.01047 -0.02233
Cl23 0.00156 -0.00009 0.00216
Cl24 -0.00800 -0.00585 -0.00720
Cl25 -0.00045 -0.00008 -0.00033
Cl26 0.00069 -0.00032 -0.00043
Cl27 0.00283 -0.00115 -0.00059
Cl28 0.00073 0.00039 -0.00228
Cl29 -0.00023 0.00089 -0.00084
Cl30 -0.01170 0.00978 -0.02562
Cl31 -0.00040 0.00037 -0.00032
Cl32 -0.00092 -0.00023 0.00193
Cl33 0.00222 -0.03037 -0.03487
Cl34 0.00166 0.00211 -0.00010
Cl35 -0.00696 -0.00564 -0.01002
Cl36 0.00006 -0.00027 0.00335
Rb1 -0.00059 -0.00114 -0.00254
Rb2 0.00008 -0.00042 0.00006
Rb3 0.00075 -0.00079 0.00330
Rb4 -0.00111 0.00058 0.00188
Tl1 -0.00100 0.00203 -0.00242
Tl2 0.00260 0.00191 -0.00306
Tl3 -0.00071 -0.00231 -0.00420
Tl4 0.00142 -0.00028 0.00390
V1 -0.00044 -0.00003 -0.00178
V2 -0.00039 -0.00063 -0.00305
V3 0.00039 0.00035 -0.00139
V4 -0.00089 -0.00052 -0.00244
V5 0.00043 -0.00032 0.00114
V6 -0.01564 -0.00392 -0.01013
V7 0.00018 0.00011 -0.00043
V8 0.05349 0.05420 0.14604
V9 -0.00029 -0.00049 0.00056
V10 -0.01638 -0.00380 -0.01002
V11 0.00044 -0.00028 0.00297
V12 -0.00091 -0.00025 -0.00191
K1 0.00125 0.00148 -0.00356
K2 -0.00032 -0.00141 0.00265
K3 0.00032 0.00050 -0.00063
K4 -0.00031 0.00017 -0.00071

V9 moved by 0.01500 -0.00001 -0.00003
Cl1 -0.00052 -0.00027 -0.00073
Cl2 0.00051 -0.00048 -0.00033
Cl3 0.00107 -0.00064 0.00011
Cl4 -0.00178 -0.00044 -0.00076
Cl5 -0.00017 0.00098 -0.00033
Cl6 0.00036 -0.00108 0.00077
Cl7 -0.00034 -0.00089 -0.00088
Cl8 -0.00071 -0.00032 0.00045
Cl9 -0.00088 0.00087 0.00095
Cl10 0.00037 0.00077 0.00062
Cl11 0.00051 0.00000 -0.00029
Cl12 -0.00034 0.00023 0.00095
Cl13 -0.00115 0.00031 0.00017
Cl14 0.00029 -0.00165 -0.00207
Cl15 0.00062 -0.00043 -0.00048
Cl16 0.00019 -0.00039 -0.00079
Cl17 -0.00092 0.00117 -0.00242
Cl18 0.00035 -0.00097 0.00046
Cl19 -0.00047 -0.00153 0.00011
Cl20 -0.00321 -0.00125 0.00018
Cl21 -0.00038 0.00064 0.00054
Cl22 0.00008 0.00083 -0.00048
Cl23 0.00097 -0.00012 -0.00007
Cl24 -0.00061 -0.00059 0.00083
Cl25 0.04624 -0.01672 0.00425
Cl26 0.04011 -0.01566 0.00225
Cl27 0.00109 -0.00052 -0.00035
Cl28 0.01191 0.00087 -0.00817
Cl29 0.01364 0.01434 0.00038
Cl30 -0.00067 0.00009 0.00001
Cl31 0.01623 0.01493 0.00208
Cl32 0.00920 0.00039 -0.00558
Cl33 -0.00019 -0.00029 -0.00010
Cl34 -0.00003 0.00193 -0.00044
Cl35 0.00087 0.00031 -0.00124
Cl36 -0.00088 -0.00016 0.00107
Rb1 -0.00239 -0.00128 -0.00019
Rb2 -0.00006 0.00000 0.00055
Rb3 0.00440 0.00141 -0.00209
Rb4 -0.00141 -0.00127 0.00110
Tl1 0.00008 0.00061 -0.00003
Tl2 -0.00008 -0.00060 -0.00009
Tl3 -0.00042 0.00030 -0.00053
Tl4 0.00024 0.00046 0.00026
V1 0.00076 0.00016 -0.00007
V2 0.00022 -0.00006 -0.00085
V3 0.00571 0.00590 0.01389
V4 -0.00040 -0.00008 -0.00086
V5 0.00142 0.00084 0.00097
V6 -0.00010 0.00015 -0.00011
V7 0.00019 0.00019 -0.00043
V8 0.00029 -0.00018 0.00153
V9 -0.14933 -0.00695 -0.01640
V10 -0.00096 -0.00054 0.00034
V11 0.00566 0.00635 0.01517
V12 0.00042 -0.00027 0.00008
K1 0.00066 0.00136 -0.00053
K2 -0.00076 -0.00010 0.00014
K3 0.00512 0.00182 -0.00103
K4 -0.00056 -0.00252 -0.00153

V9 moved by -0.01500 0.00001 0.00003
Cl1 -0.00030 0.00118 0.00211
Cl2 0.00060 -0.00029 -0.00005
Cl3 0.00099 -0.00046 0.00033
Cl4 0.00360 0.00131 -0.00109
Cl5 0.00033 0.00131 -0.00008
Cl6 0.00016 -0.00077 0.00096
Cl7 0.00095 -0.00134 0.00284
Cl8 -0.00057 -0.00017 0.00121
Cl9 -0.00022 0.00011 0.00133
Cl10 0.00036 0.00099 0.00015
Cl11 0.00137 0.00059 -0.00080
Cl12 -0.00031 0.00012 0.00133
Cl13 -0.00102 0.00029 0.00036
Cl14 0.00046 -0.00005 0.00044
Cl15 0.00101 -0.00028 -0.00029
Cl16 0.00035 -0.00030 -0.00006
Cl17 0.00025 0.00103 0.00086
Cl18 0.00027 -0.00093 0.00059
Cl19 -0.00001 -0.00134 0.00045
Cl20 0.00152 0.00053 -0.00021
Cl21 -0.00042 0.00056 0.00081
Cl22 0.00016 0.00114 -0.00027
Cl23 0.00074 -0.00018 0.00015
Cl24 -0.00024 0.00029 0.00006
Cl25 -0.04485 0.01655 -0.00376
Cl26 -0.04229 0.01587 -0.00423
Cl27 -0.00011 -0.00073 -0.00105
Cl28 -0.01066 -0.00069 0.00459
Cl29 -0.01405 -0.01249 -0.00196
Cl30 0.00073 -0.00181 0.00045
Cl31 -0.01651 -0.01681 -0.00229
Cl32 -0.01118 -0.00088 0.00749
Cl33 -0.00072 0.00117 0.00031
Cl34 0.00002 -0.00031 -0.00091
Cl35 0.00071 0.00000 -0.00111
Cl36 -0.00097 -0.00052 0.00087
Rb1 0.00164 0.00103 -0.00072
Rb2 0.00036 -0.00009 -0.00008
Rb3 -0.00393 -0.00177 0.00336
Rb4 0.00076 0.00128 -0.00151
Tl1 0.00054 0.00072 -0.00020
Tl2 -0.00069 -0.00014 -0.00107
Tl3 -0.00056 0.00047 -0.00113
Tl4 -0.00094 -0.00077 0.00035
V1 -0.00117 -0.00078 -0.00103
V2 -0.00048 -0.00040 -0.00068
V3 -0.00567 -0.00598 -0.01471
V4 -0.00002 -0.00030 -0.00102
V5 -0.00052 -0.00007 0.00003
V6 -0.00025 0.00003 0.00007
V7 -0.00039 0.00024 -0.00092
V8 -0.00050 -0.00039 0.00018
V9 0.14989 0.00702 0.01787
V10 0.00116 0.00108 0.00096
V11 -0.00536 -0.00608 -0.01314
V12 -0.00035 0.00030 0.00000
K1 -0.00113 -0.00072 -0.00060
K2 0.00133 0.00127 0.00102
K3 -0.00463 -0.00048 0.00108
K4 0.00080 0.00177 0.00235

V9 moved by 0.00474 0.01423 -0.00001
Cl1 -0.00065 0.00048 -0.00105
Cl2 0.00024 -0.00024 -0.00050
Cl3 0.00099 -0.00100 0.00029
Cl4 -0.00045 0.00096 -0.00163
Cl5 -0.00009 0.00093 -0.00059
Cl6 0.00024 -0.00197 0.00069
Cl7 -0.00025 -0.00013 0.00009
Cl8 -0.00070 -0.00023 0.00021
Cl9 -0.00047 0.00024 0.00132
Cl10 0.00037 0.00078 0.00116
Cl11 0.00004 -0.00098 0.00012
Cl12 -0.00039 0.00012 0.00125
Cl13 -0.00137 0.00051 0.00004
Cl14 0.00001 -0.00095 -0.00236
Cl15 0.00069 -0.00044 -0.00022
Cl16 0.00025 -0.00035 -0.00094
Cl17 -0.00086 0.00212 -0.00154
Cl18 0.00041 -0.00069 0.00046
Cl19 -0.00042 -0.00149 -0.00016
Cl20 -0.00219 -0.00005 -0.00080
Cl21 -0.00036 0.00054 0.00087
Cl22 0.00010 0.00059 -0.00033
Cl23 0.00094 -0.00007 0.00043
Cl24 -0.00092 -0.00123 0.00157
Cl25 -0.00215 0.01235 0.00051
Cl26 -0.00078 0.01023 -0.00049
Cl27 0.00126 -0.00235 -0.00059
Cl28 0.00503 0.00956 -0.00531
Cl29 0.01587 0.04420 0.00142
Cl30 -0.00044 -0.00136 0.00042
Cl31 0.02113 0.05222 0.00346
Cl32 0.00293 0.00847 -0.00300
Cl33 -0.00007 -0.00128 -0.00027
Cl34 0.00050 0.00004 -0.00039
Cl35 0.00087 -0.00026 -0.00115
Cl36 -0.00092 -0.00102 0.00099
Rb1 -0.00225 0.00238 -0.00372
Rb2 0.00001 0.00006 0.00063
Rb3 0.00273 -0.00128 -0.00172
Rb4 -0.00133 0.00026 -0.00173
Tl1 0.00009 0.00069 0.00019
Tl2 -0.00020 -0.00051 -0.00050
Tl3 -0.00047 0.00055 -0.00072
Tl4 0.00045 0.00174 0.00083
V1 0.00057 -0.00049 0.00065
V2 0.00015 0.00050 -0.00142
V3 0.00709 -0.00523 0.00977
V4 -0.00034 -0.00001 -0.00130
V5 0.00121 0.00023 0.00161
V6 -0.00012 0.00015 -0.00092
V7 0.00012 0.00012 -0.00013
V8 0.00037 0.00085 0.00104
V9 -0.05369 -0.13147 -0.01221
V10 -0.00099 0.00160 0.00050
V11 0.00725 -0.00475 0.01123
V12 0.00042 0.00146 0.00006
K1 0.00122 0.00309 0.00017
K2 -0.00106 0.00133 0.00272
K3 0.00264 -0.00023 -0.00133
K4 -0.00209 0.00055 0.00230

V9 moved by -0.00474 -0.01423 0.00001
Cl1 -0.00016 0.00043 0.00243
Cl2 0.00088 -0.00053 0.00011
Cl3 0.00107 -0.00010 0.00016
Cl4 0.00227 -0.00009 -0.00021
Cl5 0.00025 0.00135 0.00018
Cl6 0.00027 0.00013 0.00104
Cl7 0.00085 -0.00210 0.00187
Cl8 -0.00057 -0.00026 0.00145
Cl9 -0.00063 0.00074 0.00096
Cl10 0.00036 0.00097 -0.00039
Cl11 0.00184 0.00156 -0.00121
Cl12 -0.00026 0.00023 0.00103
Cl13 -0.00080 0.00009 0.00049
Cl14 0.00074 -0.00074 0.00073
Cl15 0.00094 -0.00027 -0.00055
Cl16 0.00030 -0.00033 0.00009
Cl17 0.00020 0.00009 -0.00002
Cl18 0.00021 -0.00121 0.00059
Cl19 -0.00006 -0.00138 0.00072
Cl20 0.00050 -0.00068 0.00077
Cl21 -0.00045 0.00065 0.00048
Cl22 0.00015 0.00137 -0.00042
Cl23 0.00078 -0.00024 -0.00035
Cl24 0.00008 0.00094 -0.00069
Cl25 -0.00025 -0.01089 -0.00074
Cl26 0.00223 -0.01162 -0.00077
Cl27 -0.00028 0.00110 -0.00081
Cl28 -0.00382 -0.00933 0.00171
Cl29 -0.01804 -0.04569 -0.00362
Cl30 0.00051 -0.00036 0.00003
Cl31 -0.01948 -0.05044 -0.00308
Cl32 -0.00487 -0.00901 0.00494
Cl33 -0.00085 0.00217 0.00049
Cl34 -0.00050 0.00159 -0.00096
Cl35 0.00072 0.00057 -0.00120
Cl36 -0.00093 0.00034 0.00096
Rb1 0.00148 -0.00259 0.00278
Rb2 0.00029 -0.00015 -0.00017
Rb3 -0.00224 0.00095 0.00298
Rb4 0.00069 -0.00025 0.00133
Tl1 0.00053 0.00064 -0.00042
Tl2 -0.00057 -0.00022 -0.00066
Tl3 -0.00051 0.00022 -0.00094
Tl4 -0.00116 -0.00205 -0.00021
V1 -0.00098 -0.00012 -0.00175
V2 -0.00040 -0.00097 -0.00011
V3 -0.00697 0.00524 -0.01049
V4 -0.00008 -0.00037 -0.00058
V5 -0.00031 0.00053 -0.00062
V6 -0.00023 0.00003 0.00088
V7 -0.00033 0.00031 -0.00121
V8 -0.00059 -0.00143 0.00067
V9 0.05442 0.13103 0.01374
V10 0.00120 -0.00106 0.00080
V11 -0.00702 0.00493 -0.00929
V12 -0.00035 -0.00143 0.00002
K1 -0.00170 -0.00245 -0.00130
K2 0.00162 -0.00015 -0.00156
K3 -0.00216 0.00156 0.00138
K4 0.00234 -0.00130 -0.00149

V9 moved by 0.00334 0.00540 0.01359
Cl1 -0.00126 -0.00094 -0.00109
Cl2 0.00128 -0.00098 -0.00157
Cl3 0.00101 -0.00058 -0.00007
Cl4 -0.00143 0.00004 -0.00050
Cl5 -0.00021 0.00048 -0.00094
Cl6 0.00031 -0.00163 0.00080
Cl7 -0.00129 -0.00025 -0.00059
Cl8 -0.00065 -0.00067 -0.00052
Cl9 -0.00061 0.00078 0.00122
Cl10 0.00076 0.00201 0.00005
Cl11 0.00022 -0.00051 0.00029
Cl12 -0.00030 0.00054 0.00063
Cl13 -0.00033 -0.00040 -0.00126
Cl14 -0.00072 -0.00253 -0.00248
Cl15 0.00074 0.00003 -0.00067
Cl16 0.00038 -0.00099 -0.00164
Cl17 -0.00195 0.00167 -0.00218
Cl18 0.00058 0.00044 -0.00080
Cl19 -0.00022 -0.00208 -0.00071
Cl20 -0.00311 -0.00105 0.00038
Cl21 -0.00040 0.00113 0.00018
Cl22 -0.00029 0.00132 -0.00136
Cl23 0.00094 0.00055 -0.00065
Cl24 -0.00034 -0.00020 0.00112
Cl25 0.00674 0.00260 0.01028
Cl26 0.00756 0.00082 0.00857
Cl27 0.00096 -0.00133 -0.00015
Cl28 -0.00289 0.00190 0.04478
Cl29 0.00867 0.02149 0.00884
Cl30 -0.00030 -0.00064 0.00053
Cl31 0.01138 0.02281 0.01123
Cl32 -0.00488 0.00113 0.04056
Cl33 -0.00024 -0.00046 0.00004
Cl34 0.00024 0.00058 -0.00005
Cl35 0.00078 0.00005 -0.00135
Cl36 -0.00098 -0.00060 0.00126
Rb1 -0.00099 -0.00222 -0.00198
Rb2 0.00040 0.00051 0.00258
Rb3 -0.00086 -0.00180 -0.00124
Rb4 0.00016 -0.00256 -0.00016
Tl1 0.00064 0.00075 0.00484
Tl2 -0.00027 -0.00098 0.00063
Tl3 -0.00066 0.00023 0.00015
Tl4 0.00019 0.00119 0.00037
V1 0.00059 0.00050 0.00084
V2 -0.00007 -0.00051 -0.00113
V3 0.01611 0.00371 0.00976
V4 0.00008 -0.00115 0.00028
V5 0.00131 0.00151 0.00207
V6 -0.00026 -0.00091 0.00024
V7 0.00009 0.00153 0.00133
V8 0.00011 -0.00012 0.00129
V9 -0.05118 -0.05776 -0.14292
V10 -0.00068 0.00063 0.00016
V11 0.01657 0.00464 0.01107
V12 0.00039 0.00057 -0.00046
K1 0.00059 0.00208 -0.00046
K2 -0.00117 0.00345 0.00181
K3 0.00129 -0.00016 -0.00180
K4 -0.00234 0.00224 0.00060

V9 moved by -0.00334 -0.00540 -0.01359
Cl1 0.00044 0.00185 0.00247
Cl2 -0.00017 0.00021 0.00119
Cl3 0.00106 -0.00052 0.00052
Cl4 0.00325 0.00084 -0.00134
Cl5 0.00037 0.00180 0.00053
Cl6 0.00020 -0.00021 0.00093
Cl7 0.00190 -0.00198 0.00256
Cl8 -0.00063 0.00018 0.00218
Cl9 -0.00049 0.00021 0.00106
Cl10 -0.00003 -0.00026 0.00072
Cl11 0.00165 0.00109 -0.00137
Cl12 -0.00035 -0.00018 0.00166
Cl13 -0.00184 0.00100 0.00178
Cl14 0.00147 0.00084 0.00084
Cl15 0.00089 -0.00075 -0.00010
Cl16 0.00016 0.00030 0.00079
Cl17 0.00129 0.00054 0.00062
Cl18 0.00004 -0.00233 0.00185
Cl19 -0.00026 -0.00079 0.00127
Cl20 0.00142 0.00033 -0.00041
Cl21 -0.00041 0.00006 0.00118
Cl22 0.00054 0.00065 0.00061
Cl23 0.00077 -0.00085 0.00073
Cl24 -0.00050 -0.00010 -0.00024
Cl25 -0.00904 -0.00126 -0.01054
Cl26 -0.00620 -0.00209 -0.00982
Cl27 0.00002 0.00007 -0.00125
Cl28 0.00373 -0.00184 -0.04466
Cl29 -0.00941 -0.02009 -0.01035
Cl30 0.00037 -0.00108 -0.00007
Cl31 -0.01131 -0.02426 -0.01155
Cl32 0.00332 -0.00146 -0.04225
Cl33 -0.00067 0.00135 0.00017
Cl34 -0.00025 0.00104 -0.00130
Cl35 0.00080 0.00026 -0.00100
Cl36 -0.00088 -0.00008 0.00069
Rb1 0.00022 0.00198 0.00108
Rb2 -0.00010 -0.00060 -0.00211
Rb3 0.00137 0.00146 0.00248
Rb4 -0.00080 0.00257 -0.00026
Tl1 -0.00001 0.00058 -0.00505
Tl2 -0.00050 0.00024 -0.00179
Tl3 -0.00032 0.00054 -0.00181
Tl4 -0.00089 -0.00149 0.00025
V1 -0.00101 -0.00112 -0.00193
V2 -0.00018 0.00004 -0.00040
V3 -0.01623 -0.00382 -0.01068
V4 -0.00050 0.00076 -0.00215
V5 -0.00040 -0.00074 -0.00107
V6 -0.00009 0.00110 -0.00028
V7 -0.00029 -0.00111 -0.00267
V8 -0.00033 -0.00045 0.00041
V9 0.05208 0.05771 0.14439
V10 0.00088 -0.00009 0.00113
V11 -0.01612 -0.00434 -0.00894
V12 -0.00032 -0.00054 0.00055
K1 -0.00107 -0.00144 -0.00067
K2 0.00173 -0.00226 -0.00066
K3 -0.00083 0.00149 0.00186
K4 0.00259 -0.00301 0.00022

V10 moved by 0.01500 -0.00001 -0.00003
Cl1 -0.00061 0.00043 0.00060
Cl2 0.00056 -0.00037 -0.00029
Cl3 0.00096 -0.00057 0.00014
Cl4 0.00066 0.00002 -0.00049
Cl5 0.00006 0.00111 -0.00025
Cl6 -0.00014 -0.00091 -0.00082
Cl7 0.00024 -0.00126 0.00086
Cl8 -0.00056 -0.00024 0.00074
Cl9 -0.00057 -0.00018 -0.00018
Cl10 0.00015 0.00076 0.00025
Cl11 -0.00138 -0.00047 -0.00029
Cl12 -0.00037 0.00012 0.00082
Cl13 -0.00105 0.00024 0.00017
Cl14 -0.00016 -0.00087 -0.00075
Cl15 0.00076 -0.00113 -0.00185
Cl16 0.00030 -0.00026 -0.00059
Cl17 -0.00023 0.00101 -0.00084
Cl18 0.00011 -0.00110 0.00039
Cl19 -0.00032 -0.00124 0.00016
Cl20 -0.00121 -0.00063 0.00024
Cl21 -0.00048 0.00048 0.00052
Cl22 -0.00066 0.00139 -0.00188
Cl23 0.00081 -0.00024 -0.00028
Cl24 -0.00283 -0.00090 0.00054
Cl25 -0.00045 0.00077 0.00017
Cl26 0.00091 -0.00133 -0.00083
Cl27 0.04419 -0.01785 0.00388
Cl28 0.00059 0.00025 -0.00157
Cl29 -0.00090 0.00221 -0.00096
Cl30 0.01537 0.01576 0.00180
Cl31 -0.00020 -0.00014 0.00004
Cl32 -0.00084 -0.00008 0.00074
Cl33 0.04130 -0.01578 0.00303
Cl34 0.01608 0.01766 0.00226
Cl35 0.01071 0.00089 -0.00776
Cl36 0.01047 0.00079 -0.00575
Rb1 -0.00141 -0.00094 -0.00107
Rb2 0.00022 -0.00010 0.00041
Rb3 0.00107 0.00087 0.00066
Rb4 -0.00100 -0.00201 -0.00204
Tl1 0.00053 0.00047 0.00031
Tl2 -0.00053 -0.00042 -0.00050
Tl3 -0.00082 0.00048 -0.00035
Tl4 0.00681 0.00113 -0.00112
V1 -0.00008 -0.00026 -0.00067
V2 0.00081 0.00021 -0.00032
V3 0.00053 0.00006 0.00034
V4 0.00005 -0.00017 -0.00071
V5 0.00066 0.00048 0.00035
V6 0.00065 0.00048 0.00049
V7 -0.00021 0.00023 -0.00056
V8 0.00587 0.00530 0.01528
V9 -0.00061 -0.00082 0.00047
V10 -0.15107 -0.01008 -0.01759
V11 0.00048 -0.00009 0.00109
V12 0.00568 0.00590 0.01412
K1 0.00337 0.00174 -0.00309
K2 -0.00162 -0.00057 0.00089
K3 0.00069 0.00113 0.00006
K4 -0.00102 -0.00158 0.00165

V10 moved by -0.01500 0.00001 0.00003
Cl1 -0.00021 0.00047 0.00078
Cl2 0.00055 -0.00040 -0.00010
Cl3 0.00110 -0.00053 0.00031
Cl4 0.00116 0.00084 -0.00135
Cl5 0.00010 0.00117 -0.00016
Cl6 0.00066 -0.00094 0.00256
Cl7 0.00036 -0.00097 0.00109
Cl8 -0.00072 -0.00026 0.00091
Cl9 -0.00053 0.00117 0.00247
Cl10 0.00057 0.00100 0.00053
Cl11 0.00326 0.00105 -0.00079
Cl12 -0.00028 0.00024 0.00146
Cl13 -0.00112 0.00036 0.00036
Cl14 0.00091 -0.00082 -0.00087
Cl15 0.00087 0.00040 0.00107
Cl16 0.00024 -0.00042 -0.00026
Cl17 -0.00043 0.00118 -0.00071
Cl18 0.00051 -0.00080 0.00066
Cl19 -0.00016 -0.00163 0.00041
Cl20 -0.00048 -0.00009 -0.00027
Cl21 -0.00033 0.00072 0.00083
Cl22 0.00090 0.00057 0.00112
Cl23 0.00090 -0.00007 0.00035
Cl24 0.00197 0.00059 0.00035
Cl25 -0.00168 0.00052 -0.00035
Cl26 0.00030 0.00010 -0.00047
Cl27 -0.04669 0.01813 -0.00597
Cl28 0.00058 -0.00007 -0.00173
Cl29 0.00060 0.00010 -0.00052
Cl30 -0.01518 -0.01694 -0.00123
Cl31 -0.00019 -0.00225 -0.00035
Cl32 -0.00105 -0.00041 0.00090
Cl33 -0.03881 0.01520 -0.00214
Cl34 -0.01618 -0.01657 -0.00372
Cl35 -0.00903 -0.00058 0.00515
Cl36 -0.01241 -0.00148 0.00799
Rb1 0.00064 0.00069 0.00016
Rb2 0.00008 0.00002 0.00007
Rb3 -0.00056 -0.00121 0.00059
Rb4 0.00035 0.00204 0.00163
Tl1 0.00009 0.00086 -0.00054
Tl2 -0.00024 -0.00031 -0.00067
Tl3 -0.00015 0.00029 -0.00131
Tl4 -0.00755 -0.00144 0.00174
V1 -0.00033 -0.00035 -0.00042
V2 -0.00106 -0.00069 -0.00121
V3 -0.00036 -0.00007 -0.00099
V4 -0.00047 -0.00021 -0.00117
V5 0.00024 0.00028 0.00064
V6 -0.00100 -0.00030 -0.00052
V7 0.00001 0.00019 -0.00078
V8 -0.00595 -0.00579 -0.01341
V9 0.00151 0.00080 0.00103
V10 0.15151 0.01044 0.01892
V11 -0.00029 0.00027 0.00080
V12 -0.00574 -0.00595 -0.01420
K1 -0.00381 -0.00108 0.00194
K2 0.00218 0.00174 0.00026
K3 -0.00022 0.00020 0.00000
K4 0.00126 0.00084 -0.00083

V10 moved by 0.00474 0.01423 -0.00001
Cl1 -0.00057 0.00038 0.00089
Cl2 0.00063 -0.00045 0.00005
Cl3 0.00073 -0.00031 0.00002
Cl4 0.00028 -0.00051 0.00030
Cl5 0.00015 0.00137 -0.00025
Cl6 -0.00009 0.00004 0.00013
Cl7 0.00025 -0.00155 0.00111
Cl8 -0.00059 -0.00019 0.00118
Cl9 -0.00080 0.00064 -0.00049
Cl10 0.00025 0.00080 0.00001
Cl11 -0.00029 0.00085 -0.00114
Cl12 -0.00034 0.00021 0.00065
Cl13 -0.00108 -0.00014 0.00029
Cl14 0.00036 -0.00122 -0.00060
Cl15 0.00058 -0.00039 -0.00214
Cl16 0.00024 -0.00041 -0.00030
Cl17 -0.00038 0.00013 -0.00089
Cl18 0.00025 -0.00108 0.00012
Cl19 -0.00014 -0.00151 0.00102
Cl20 -0.00178 -0.00151 0.00080
Cl21 -0.00071 0.00081 0.00041
Cl22 -0.00057 0.00202 -0.00106
Cl23 0.00081 -0.00013 -0.00056
Cl24 -0.00182 0.00071 -0.00025
Cl25 -0.00022 -0.00094 -0.00018
Cl26 0.00109 -0.00235 -0.00096
Cl27 -0.00081 0.01118 -0.00026
Cl28 0.00053 -0.00057 -0.00164
Cl29 -0.00066 0.00068 -0.00058
Cl30 0.02147 0.05210 0.00389
Cl31 0.00027 -0.00195 0.00009
Cl32 -0.00085 -0.00065 0.00088
Cl33 -0.00245 0.01155 0.00006
Cl34 0.01991 0.05279 0.00325
Cl35 0.00476 0.00918 -0.00593
Cl36 0.00389 0.00949 -0.00372
Rb1 -0.00180 0.00057 0.00178
Rb2 0.00018 0.00006 0.00028
Rb3 0.00154 0.00244 0.00128
Rb4 -0.00254 0.00095 0.00190
Tl1 0.00046 0.00058 -0.00014
Tl2 -0.00059 -0.00035 -0.00051
Tl3 -0.00074 0.00048 -0.00034
Tl4 0.00282 -0.00151 -0.00156
V1 -0.00013 -0.00022 -0.00154
V2 0.00060 -0.00046 0.00030
V3 0.00064 0.00115 -0.00018
V4 -0.00003 -0.00036 -0.00044
V5 0.00065 0.00111 -0.00020
V6 0.00050 -0.00017 0.00110
V7 -0.00025 0.00041 -0.00105
V8 0.00684 -0.00558 0.01119
V9 -0.00066 0.00132 0.00059
V10 -0.05761 -0.14023 -0.01184
V11 0.00053 0.00157 0.00104
V12 0.00684 -0.00509 0.01017
K1 0.00208 -0.00078 -0.00282
K2 -0.00152 0.00288 -0.00260
K3 0.00096 0.00212 0.00053
K4 -0.00096 -0.00006 -0.00115

V10 moved by -0.00474 -0.01423 0.00001
Cl1 -0.00025 0.00052 0.00049
Cl2 0.00048 -0.00032 -0.00043
Cl3 0.00134 -0.00080 0.00042
Cl4 0.00153 0.00137 -0.00214
Cl5 0.00001 0.00092 -0.00015
Cl6 0.00061 -0.00189 0.00161
Cl7 0.00035 -0.00067 0.00084
Cl8 -0.00069 -0.00030 0.00047
Cl9 -0.00030 0.00035 0.00278
Cl10 0.00048 0.00096 0.00077
Cl11 0.00217 -0.00026 0.00005
Cl12 -0.00031 0.00015 0.00163
Cl13 -0.00109 0.00074 0.00024
Cl14 0.00039 -0.00046 -0.00103
Cl15 0.00104 -0.00033 0.00137
Cl16 0.00030 -0.00027 -0.00055
Cl17 -0.00028 0.00207 -0.00067
Cl18 0.00037 -0.00082 0.00092
Cl19 -0.00034 -0.00135 -0.00047
Cl20 0.00010 0.00079 -0.00082
Cl21 -0.00011 0.00038 0.00094
Cl22 0.00082 -0.00006 0.00030
Cl23 0.00091 -0.00017 0.00064
Cl24 0.00096 -0.00102 0.00114
Cl25 -0.00192 0.00223 -0.00001
Cl26 0.00012 0.00111 -0.00034
Cl27 0.00204 -0.01260 -0.00110
Cl28 0.00064 0.00076 -0.00166
Cl29 0.00036 0.00164 -0.00089
Cl30 -0.01931 -0.04969 -0.00268
Cl31 -0.00066 -0.00044 -0.00040
Cl32 -0.00104 0.00016 0.00076
Cl33 0.00130 -0.01051 0.00011
Cl34 -0.02200 -0.05548 -0.00536
Cl35 -0.00313 -0.00881 0.00331
Cl36 -0.00579 -0.01024 0.00596
Rb1 0.00105 -0.00083 -0.00270
Rb2 0.00013 -0.00015 0.00020
Rb3 -0.00103 -0.00278 -0.00004
Rb4 0.00188 -0.00093 -0.00230
Tl1 0.00016 0.00075 -0.00010
Tl2 -0.00018 -0.00038 -0.00067
Tl3 -0.00024 0.00029 -0.00131
Tl4 -0.00355 0.00120 0.00218
V1 -0.00028 -0.00040 0.00044
V2 -0.00085 0.00000 -0.00183
V3 -0.00047 -0.00115 -0.00047
V4 -0.00039 -0.00003 -0.00144
V5 0.00025 -0.00034 0.00119
V6 -0.00085 0.00036 -0.00113
V7 0.00005 0.00001 -0.00029
V8 -0.00700 0.00500 -0.00942
V9 0.00155 -0.00134 0.00090
V10 0.05781 0.14104 0.01310
V11 -0.00034 -0.00139 0.00085
V12 -0.00682 0.00512 -0.01014
K1 -0.00254 0.00142 0.00168
K2 0.00210 -0.00174 0.00377
K3 -0.00049 -0.00079 -0.00047
K4 0.00118 -0.00068 0.00196

V10 moved by 0.00334 0.00540 0.01359
Cl1 -0.00050 0.00090 0.00048
Cl2 0.00055 0.00011 -0.00062
Cl3 0.00167 -0.00135 -0.00115
Cl4 0.00094 0.00051 -0.00018
Cl5 0.00017 0.00239 -0.00156
Cl6 -0.00115 -0.00042 -0.00059
Cl7 -0.00011 -0.00081 0.00011
Cl8 -0.00052 0.00040 0.00006
Cl9 -0.00140 -0.00084 -0.00071
Cl10 0.00045 0.00022 -0.00052
Cl11 -0.00128 -0.00019 0.00024
Cl12 -0.00031 -0.00046 0.00001
Cl13 -0.00106 0.00041 -0.00011
Cl14 0.00018 -0.00071 -0.00063
Cl15 0.00000 -0.00201 -0.00244
Cl16 0.00029 0.00006 -0.00090
Cl17 -0.00036 0.00049 -0.00080
Cl18 0.00021 -0.00151 -0.00025
Cl19 0.00035 -0.00037 0.00002
Cl20 -0.00164 -0.00104 0.00084
Cl21 0.00020 0.00005 -0.00053
Cl22 -0.00162 0.00185 -0.00182
Cl23 0.00085 -0.00059 -0.00122
Cl24 -0.00272 -0.00035 0.00076
Cl25 -0.00055 0.00006 0.00032
Cl26 0.00085 -0.00154 -0.00068
Cl27 0.00819 0.00096 0.00980
Cl28 0.00055 -0.00021 -0.00137
Cl29 -0.00051 0.00136 -0.00049
Cl30 0.01118 0.02369 0.01017
Cl31 0.00009 -0.00140 0.00044
Cl32 -0.00091 -0.00040 0.00067
Cl33 0.00586 0.00196 0.00894
Cl34 0.01166 0.02566 0.01121
Cl35 -0.00315 0.00055 0.04078
Cl36 -0.00413 0.00046 0.04532
Rb1 -0.00192 0.00275 0.00081
Rb2 0.00009 -0.00020 0.00091
Rb3 0.00102 0.00150 0.00072
Rb4 -0.00276 0.00276 0.00032
Tl1 0.00042 0.00014 0.00100
Tl2 -0.00012 -0.00011 0.00399
Tl3 -0.00035 0.00113 0.00185
Tl4 0.00141 -0.00110 -0.00216
V1 -0.00028 -0.00130 -0.00029
V2 0.00063 0.00080 0.00060
V3 0.00032 0.00016 0.00005
V4 -0.00001 0.00107 0.00092
V5 0.00052 0.00006 0.00013
V6 0.00056 0.00087 0.00133
V7 0.00015 -0.00079 0.00050
V8 0.01621 0.00373 0.01159
V9 -0.00036 0.00036 0.00026
V10 -0.05414 -0.06055 -0.14412
V11 0.00045 0.00064 0.00052
V12 0.01640 0.00429 0.01036
K1 -0.00138 -0.00124 -0.00242
K2 -0.00025 -0.00166 -0.00092
K3 0.00068 0.00161 0.00015
K4 0.00061 -0.00290 0.00038

V10 moved by -0.00334 -0.00540 -0.01359
Cl1 -0.00032 0.00000 0.00089
Cl2 0.00056 -0.00088 0.00024
Cl3 0.00040 0.00025 0.00160
Cl4 0.00087 0.00035 -0.00165
Cl5 -0.00001 -0.00011 0.00116
Cl6 0.00167 -0.00142 0.00234
Cl7 0.00071 -0.00142 0.00185
Cl8 -0.00075 -0.00089 0.00160
Cl9 0.00030 0.00183 0.00300
Cl10 0.00027 0.00154 0.00129
Cl11 0.00316 0.00078 -0.00132
Cl12 -0.00034 0.00082 0.00228
Cl13 -0.00110 0.00019 0.00064
Cl14 0.00057 -0.00098 -0.00099
Cl15 0.00163 0.00129 0.00166
Cl16 0.00025 -0.00074 0.00005
Cl17 -0.00030 0.00171 -0.00075
Cl18 0.00041 -0.00039 0.00129
Cl19 -0.00082 -0.00250 0.00055
Cl20 -0.00004 0.00032 -0.00086
Cl21 -0.00102 0.00115 0.00188
Cl22 0.00186 0.00012 0.00106
Cl23 0.00087 0.00028 0.00129
Cl24 0.00186 0.00004 0.00012
Cl25 -0.00158 0.00124 -0.00050
Cl26 0.00036 0.00029 -0.00062
Cl27 -0.00703 -0.00227 -0.01113
Cl28 0.00062 0.00040 -0.00192
Cl29 0.00020 0.00096 -0.00099
Cl30 -0.01062 -0.02442 -0.00972
Cl31 -0.00047 -0.00099 -0.00075
Cl32 -0.00099 -0.00009 0.00098
Cl33 -0.00693 -0.00103 -0.00878
Cl34 -0.01215 -0.02504 -0.01255
Cl35 0.00443 -0.00048 -0.03990
Cl36 0.00263 -0.00087 -0.04675
Rb1 0.00116 -0.00301 -0.00173
Rb2 0.00022 0.00012 -0.00044
Rb3 -0.00050 -0.00183 0.00053
Rb4 0.00210 -0.00271 -0.00072
Tl1 0.00020 0.00119 -0.00123
Tl2 -0.00065 -0.00063 -0.00516
Tl3 -0.00062 -0.00035 -0.00350
Tl4 -0.00212 0.00080 0.00277
V1 -0.00013 0.00068 -0.00080
V2 -0.00089 -0.00128 -0.00213
V3 -0.00015 -0.00016 -0.00070
V4 -0.00041 -0.00146 -0.00279
V5 0.00038 0.00070 0.00086
V6 -0.00090 -0.00068 -0.00137
V7 -0.00035 0.00121 -0.00184
V8 -0.01612 -0.00419 -0.00962
V9 0.00125 -0.00038 0.00123
V10 0.05426 0.06107 0.14556
V11 -0.00027 -0.00046 0.00136
V12 -0.01662 -0.00437 -0.01054
K1 0.00092 0.00188 0.00130
K2 0.00083 0.00283 0.00207
K3 -0.00021 -0.00028 -0.00009
K4 -0.00039 0.00216 0.00045

V11 moved by 0.01500 -0.00001 -0.00003
Cl1 -0.00048 0.00032 0.00037
Cl2 0.00054 -0.00054 -0.00047
Cl3 0.00117 -0.00051 0.00021
Cl4 0.00083 0.00043 -0.00109
Cl5 -0.00014 0.00109 -0.00039
Cl6 0.00034 -0.00092 0.00076
Cl7 0.00006 -0.00103 0.00071
Cl8 -0.00073 -0.00026 0.00077
Cl9 -0.00065 0.00054 0.00115
Cl10 0.00065 0.00102 0.00014
Cl11 0.00160 0.00045 -0.00039
Cl12 0.00009 0.00065 0.00038
Cl13 -0.00346 0.00100 -0.00016
Cl14 0.01214 -0.00644 -0.00524
Cl15 0.00040 -0.00004 -0.00039
Cl16 0.00023 -0.00071 -0.00186
Cl17 0.01593 -0.00902 0.01238
Cl18 0.00017 -0.00167 0.00137
Cl19 -0.00059 -0.00265 -0.00074
Cl20 0.04696 0.01550 -0.00901
Cl21 -0.00029 0.00038 0.00061
Cl22 0.00011 0.00095 -0.00052
Cl23 0.00076 -0.00020 -0.00002
Cl24 -0.00055 -0.00084 0.00049
Cl25 0.00930 -0.00429 -0.00417
Cl26 -0.00197 0.00009 -0.00120
Cl27 0.00052 -0.00090 -0.00059
Cl28 0.04240 0.01328 -0.01031
Cl29 -0.00075 -0.00013 -0.00176
Cl30 -0.00003 -0.00075 0.00034
Cl31 0.01512 -0.01178 0.01231
Cl32 -0.00104 -0.00064 -0.00082
Cl33 -0.00044 0.00096 0.00029
Cl34 -0.00076 -0.00016 -0.00020
Cl35 0.00062 0.00013 -0.00117
Cl36 -0.00108 -0.00038 0.00108
Rb1 0.00046 -0.00078 0.00031
Rb2 -0.00087 0.00011 -0.00087
Rb3 0.00504 -0.00174 0.00054
Rb4 -0.00220 0.00116 -0.00075
Tl1 0.00001 0.00087 0.00033
Tl2 -0.00031 -0.00047 -0.00041
Tl3 0.00016 0.00005 -0.00047
Tl4 -0.00207 0.00265 0.00043
V1 0.00007 -0.00018 -0.00038
V2 -0.00031 -0.00032 -0.00041
V3 0.00102 -0.00003 0.00038
V4 -0.00085 -0.00004 -0.00107
V5 0.00597 0.00599 0.01483
V6 0.00023 0.00055 0.00005
V7 0.00076 0.00021 -0.00006
V8 0.00012 -0.00056 0.00053
V9 0.00589 0.00564 0.01507
V10 0.00048 0.00060 0.00082
V11 -0.15339 -0.00594 -0.01836
V12 -0.00028 0.00028 -0.00028
K1 -0.00010 0.00050 -0.00046
K2 0.00380 -0.00225 -0.00032
K3 -0.00044 0.00086 -0.00273
K4 -0.00001 -0.00022 0.00046

V11 moved by -0.01500 0.00001 0.00003
Cl1 -0.00034 0.00059 0.00101
Cl2 0.00058 -0.00023 0.00009
Cl3 0.00090 -0.00059 0.00024
Cl4 0.00099 0.00044 -0.00075
Cl5 0.00030 0.00119 -0.00002
Cl6 0.00017 -0.00093 0.00097
Cl7 0.00054 -0.00119 0.00124
Cl8 -0.00055 -0.00024 0.00088
Cl9 -0.00045 0.00044 0.00114
Cl10 0.00008 0.00074 0.00063
Cl11 0.00027 0.00013 -0.00069
Cl12 -0.00074 -0.00029 0.00190
Cl13 0.00128 -0.00040 0.00069
Cl14 -0.01131 0.00456 0.00341
Cl15 0.00123 -0.00068 -0.00038
Cl16 0.00031 0.00003 0.00100
Cl17 -0.01649 0.01092 -0.01350
Cl18 0.00045 -0.00022 -0.00033
Cl19 0.00009 -0.00022 0.00130
Cl20 -0.04511 -0.01460 0.00843
Cl21 -0.00052 0.00082 0.00074
Cl22 0.00014 0.00102 -0.00023
Cl23 0.00096 -0.00011 0.00010
Cl24 -0.00029 0.00054 0.00039
Cl25 -0.01152 0.00577 0.00418
Cl26 0.00318 -0.00133 -0.00010
Cl27 0.00046 -0.00036 -0.00081
Cl28 -0.04474 -0.01462 0.00756
Cl29 0.00046 0.00245 0.00029
Cl30 0.00011 -0.00097 0.00011
Cl31 -0.01559 0.00968 -0.01306
Cl32 -0.00086 0.00014 0.00248
Cl33 -0.00048 -0.00008 -0.00007
Cl34 0.00075 0.00179 -0.00115
Cl35 0.00097 0.00017 -0.00118
Cl36 -0.00078 -0.00030 0.00086
Rb1 -0.00122 0.00054 -0.00121
Rb2 0.00118 -0.00019 0.00135
Rb3 -0.00450 0.00139 0.00071
Rb4 0.00156 -0.00116 0.00033
Tl1 0.00061 0.00045 -0.00058
Tl2 -0.00046 -0.00026 -0.00075
Tl3 -0.00114 0.00072 -0.00120
Tl4 0.00137 -0.00296 0.00019
V1 -0.00048 -0.00043 -0.00071
V2 0.00006 -0.00014 -0.00112
V3 -0.00085 0.00002 -0.00104
V4 0.00043 -0.00034 -0.00080
V5 -0.00495 -0.00517 -0.01367
V6 -0.00059 -0.00036 -0.00009
V7 -0.00096 0.00022 -0.00128
V8 -0.00033 -0.00001 0.00118
V9 -0.00512 -0.00572 -0.01374
V10 -0.00028 -0.00006 0.00047
V11 0.15353 0.00603 0.02025
V12 0.00035 -0.00026 0.00037
K1 -0.00038 0.00013 -0.00066
K2 -0.00327 0.00346 0.00147
K3 0.00091 0.00047 0.00277
K4 0.00025 -0.00052 0.00037

V11 moved by 0.00474 0.01423 -0.00001
Cl1 -0.00034 0.00039 0.00011
Cl2 0.00048 -0.00041 -0.00079
Cl3 0.00107 -0.00060 0.00050
Cl4 0.00181 0.00048 -0.00198
Cl5 0.00001 0.00131 -0.00055
Cl6 0.00016 -0.00124 0.00100
Cl7 0.00019 -0.00091 0.00055
Cl8 0.00002 -0.00030 -0.00022
Cl9 -0.00054 0.00040 0.00147
Cl10 0.00044 0.00080 0.00076
Cl11 0.00081 -0.00016 0.00037
Cl12 -0.00039 -0.00008 0.00167
Cl13 -0.00251 0.00194 0.00025
Cl14 -0.00171 0.02910 0.01900
Cl15 0.00103 -0.00103 -0.00025
Cl16 -0.00007 0.00053 -0.00149
Cl17 -0.00443 0.02386 -0.01466
Cl18 -0.00004 -0.00160 0.00124
Cl19 -0.00098 -0.00173 -0.00077
Cl20 0.02900 0.01931 -0.00640
Cl21 -0.00045 0.00003 0.00081
Cl22 0.00024 -0.00006 -0.00054
Cl23 0.00082 -0.00046 0.00027
Cl24 -0.00054 -0.00140 0.00048
Cl25 -0.00288 0.02722 0.01618
Cl26 -0.00097 0.00101 -0.00083
Cl27 0.00023 -0.00191 -0.00060
Cl28 0.02677 0.01814 -0.00782
Cl29 -0.00107 0.00062 -0.00165
Cl30 0.00032 -0.00240 0.00032
Cl31 -0.00570 0.02099 -0.01572
Cl32 -0.00141 0.00062 -0.00067
Cl33 0.00016 -0.00063 0.00023
Cl34 -0.00021 -0.00005 -0.00017
Cl35 0.00079 -0.00058 -0.00118
Cl36 -0.00101 -0.00081 0.00110
Rb1 -0.00072 -0.00002 -0.00127
Rb2 0.00001 -0.00183 -0.00041
Rb3 0.00058 -0.00090 0.00081
Rb4 0.00022 0.00507 -0.00164
Tl1 0.00051 0.00130 0.00134
Tl2 -0.00047 0.00018 -0.00048
Tl3 -0.00065 0.00025 -0.00157
Tl4 0.00054 0.00462 -0.00031
V1 -0.00011 -0.00044 0.00087
V2 -0.00008 -0.00008 -0.00172
V3 0.00029 -0.00074 0.00048
V4 -0.00030 0.00031 -0.00152
V5 0.00784 -0.00459 0.01086
V6 0.00001 0.00129 -0.00008
V7 0.00018 -0.00047 0.00011
V8 -0.00040 0.00120 0.00060
V9 0.00807 -0.00502 0.01122
V10 0.00005 0.00191 0.00071
V11 -0.05415 -0.13403 -0.00801
V12 0.00024 0.00083 -0.00045
K1 -0.00025 0.00110 -0.00049
K2 -0.00104 -0.00014 0.00082
K3 0.00034 -0.00127 -0.00177
K4 0.00037 0.00099 0.00193

V11 moved by -0.00474 -0.01423 0.00001
Cl1 -0.00048 0.00051 0.00127
Cl2 0.00063 -0.00036 0.00040
Cl3 0.00099 -0.00051 -0.00005
Cl4 0.00000 0.00039 0.00014
Cl5 0.00015 0.00097 0.00014
Cl6 0.00035 -0.00060 0.00073
Cl7 0.00041 -0.00132 0.00141
Cl8 -0.00130 -0.00020 0.00188
Cl9 -0.00057 0.00059 0.00082
Cl10 0.00029 0.00096 0.00002
Cl11 0.00107 0.00074 -0.00144
Cl12 -0.00027 0.00044 0.00062
Cl13 0.00034 -0.00134 0.00028
Cl14 0.00222 -0.02964 -0.01925
Cl15 0.00060 0.00031 -0.00052
Cl16 0.00061 -0.00121 0.00063
Cl17 0.00406 -0.02181 0.01351
Cl18 0.00066 -0.00029 -0.00020
Cl19 0.00050 -0.00114 0.00133
Cl20 -0.02895 -0.01953 0.00612
Cl21 -0.00036 0.00117 0.00054
Cl22 0.00000 0.00203 -0.00021
Cl23 0.00090 0.00016 -0.00019
Cl24 -0.00030 0.00109 0.00040
Cl25 0.00094 -0.02701 -0.01766
Cl26 0.00218 -0.00224 -0.00047
Cl27 0.00075 0.00065 -0.00079
Cl28 -0.02723 -0.01840 0.00476
Cl29 0.00077 0.00170 0.00018
Cl30 -0.00025 0.00068 0.00014
Cl31 0.00502 -0.02326 0.01499
Cl32 -0.00048 -0.00111 0.00233
Cl33 -0.00107 0.00151 -0.00001
Cl34 0.00021 0.00169 -0.00119
Cl35 0.00079 0.00089 -0.00117
Cl36 -0.00084 0.00013 0.00085
Rb1 -0.00004 -0.00022 0.00036
Rb2 0.00030 0.00174 0.00089
Rb3 -0.00006 0.00056 0.00043
Rb4 -0.00087 -0.00513 0.00124
Tl1 0.00011 0.00002 -0.00158
Tl2 -0.00029 -0.00092 -0.00068
Tl3 -0.00033 0.00052 -0.00009
Tl4 -0.00123 -0.00489 0.00094
V1 -0.00030 -0.00018 -0.00196
V2 -0.00017 -0.00039 0.00019
V3 -0.00012 0.00074 -0.00114
V4 -0.00012 -0.00069 -0.00036
V5 -0.00689 0.00537 -0.00981
V6 -0.00037 -0.00111 0.00004
V7 -0.00038 0.00089 -0.00145
V8 0.00019 -0.00178 0.00111
V9 -0.00722 0.00499 -0.00978
V10 0.00015 -0.00137 0.00058
V11 0.05426 0.13414 0.00981
V12 -0.00016 -0.00081 0.00054
K1 -0.00023 -0.00046 -0.00064
K2 0.00160 0.00131 0.00032
K3 0.00012 0.00260 0.00182
K4 -0.00013 -0.00173 -0.00109

V11 moved by 0.00334 0.00540 0.01359
Cl1 -0.00036 -0.00011 -0.00065
Cl2 0.00048 -0.00074 -0.00140
Cl3 0.00108 -0.00035 -0.00035
Cl4 0.00173 0.00011 -0.00251
Cl5 -0.00013 0.00095 -0.00115
Cl6 0.00025 -0.00097 0.00027
Cl7 0.00006 -0.00101 -0.00021
Cl8 -0.00006 -0.00067 -0.00065
Cl9 -0.00062 0.00080 0.00062
Cl10 0.00042 0.00136 -0.00055
Cl11 0.00144 0.00083 -0.00051
Cl12 -0.00007 0.00066 0.00017
Cl13 -0.00326 0.00095 0.00018
Cl14 -0.00348 0.03033 0.03407
Cl15 0.00030 0.00036 -0.00015
Cl16 -0.00058 -0.00053 -0.00257
Cl17 0.01172 -0.00923 0.02508
Cl18 0.00035 -0.00079 0.00077
Cl19 -0.00140 -0.00294 -0.00008
Cl20 0.00706 0.00536 0.00895
Cl21 -0.00052 0.00036 0.00056
Cl22 0.00016 -0.00036 -0.00034
Cl23 0.00079 -0.00018 -0.00053
Cl24 -0.00044 -0.00068 0.00103
Cl25 -0.00464 0.02701 0.02939
Cl26 -0.00170 -0.00008 -0.00077
Cl27 0.00023 -0.00159 -0.00028
Cl28 0.00762 0.00538 0.00633
Cl29 -0.00179 -0.00032 -0.00126
Cl30 0.00055 -0.00196 0.00115
Cl31 0.01065 -0.01201 0.02432
Cl32 -0.00187 -0.00034 -0.00210
Cl33 -0.00011 0.00074 0.00111
Cl34 -0.00056 0.00062 -0.00016
Cl35 0.00069 -0.00018 -0.00058
Cl36 -0.00098 -0.00047 0.00090
Rb1 0.00041 -0.00112 0.00103
Rb2 -0.00141 -0.00116 0.00303
Rb3 0.00108 -0.00063 -0.00153
Rb4 -0.00076 0.00082 -0.00301
Tl1 0.00046 0.00168 0.00245
Tl2 -0.00055 -0.00025 0.00016
Tl3 -0.00003 -0.00026 0.00035
Tl4 0.00047 0.00267 -0.00265
V1 0.00009 0.00004 0.00188
V2 -0.00006 -0.00052 0.00031
V3 0.00080 0.00022 0.00151
V4 -0.00041 -0.00050 -0.00016
V5 0.01663 0.00486 0.01093
V6 0.00049 0.00052 -0.00005
V7 0.00065 0.00054 0.00090
V8 -0.00050 0.00009 -0.00117
V9 0.01662 0.00415 0.01074
V10 0.00025 0.00097 0.00021
V11 -0.05397 -0.05421 -0.14609
V12 -0.00012 0.00012 0.00023
K1 -0.00021 0.00086 -0.00023
K2 -0.00086 0.00043 -0.00191
K3 -0.00224 -0.00115 0.00214
K4 0.00034 0.00143 0.00283

V11 moved by -0.00334 -0.00540 -0.01359
Cl1 -0.00046 0.00101 0.00203
Cl2 0.00063 -0.00003 0.00101
Cl3 0.00098 -0.00075 0.00079
Cl4 0.00009 0.00076 0.00067
Cl5 0.00029 0.00134 0.00074
Cl6 0.00027 -0.00087 0.00147
Cl7 0.00054 -0.00121 0.00217
Cl8 -0.00122 0.00018 0.00230
Cl9 -0.00048 0.00018 0.00166
Cl10 0.00030 0.00039 0.00132
Cl11 0.00043 -0.00025 -0.00057
Cl12 -0.00058 -0.00031 0.00212
Cl13 0.00108 -0.00034 0.00034
Cl14 0.00387 -0.02953 -0.03345
Cl15 0.00133 -0.00108 -0.00062
Cl16 0.00112 -0.00016 0.00171
Cl17 -0.01187 0.01070 -0.02592
Cl18 0.00027 -0.00110 0.00027
Cl19 0.00091 0.00006 0.00064
Cl20 -0.00891 -0.00617 -0.00900
Cl21 -0.00029 0.00083 0.00079
Cl22 0.00008 0.00232 -0.00041
Cl23 0.00093 -0.00013 0.00061
Cl24 -0.00041 0.00037 -0.00014
Cl25 0.00281 -0.02807 -0.03175
Cl26 0.00291 -0.00116 -0.00053
Cl27 0.00075 0.00033 -0.00112
Cl28 -0.00628 -0.00512 -0.00961
Cl29 0.00149 0.00265 -0.00021
Cl30 -0.00048 0.00025 -0.00069
Cl31 -0.01155 0.01038 -0.02538
Cl32 -0.00002 -0.00015 0.00376
Cl33 -0.00080 0.00014 -0.00090
Cl34 0.00055 0.00102 -0.00120
Cl35 0.00089 0.00049 -0.00177
Cl36 -0.00087 -0.00021 0.00105
Rb1 -0.00117 0.00087 -0.00194
Rb2 0.00170 0.00107 -0.00254
Rb3 -0.00056 0.00029 0.00278
Rb4 0.00011 -0.00081 0.00260
Tl1 0.00016 -0.00035 -0.00269
Tl2 -0.00022 -0.00048 -0.00132
Tl3 -0.00096 0.00103 -0.00202
Tl4 -0.00116 -0.00297 0.00326
V1 -0.00050 -0.00066 -0.00297
V2 -0.00019 0.00005 -0.00184
V3 -0.00064 -0.00022 -0.00217
V4 -0.00001 0.00012 -0.00171
V5 -0.01545 -0.00399 -0.00967
V6 -0.00084 -0.00033 0.00001
V7 -0.00084 -0.00011 -0.00224
V8 0.00028 -0.00066 0.00288
V9 -0.01600 -0.00427 -0.00950
V10 -0.00005 -0.00043 0.00108
V11 0.05423 0.05424 0.14795
V12 0.00019 -0.00009 -0.00014
K1 -0.00027 -0.00022 -0.00090
K2 0.00142 0.00075 0.00305
K3 0.00272 0.00249 -0.00211
K4 -0.00011 -0.00216 -0.00200

V12 moved by 0.01500 -0.00001 -0.00003
Cl1 -0.00087 0.00079 0.00075
Cl2 0.00071 -0.00059 -0.00017
Cl3 -0.00128 0.00015 -0.00017
Cl4 0.00057 -0.00005 -0.00073
Cl5 0.00012 0.00055 0.00073
Cl6 0.01640 -0.01087 0.01301
Cl7 0.00019 -0.00115 0.00102
Cl8 -0.00068 -0.00034 0.00084
Cl9 0.01051 -0.00455 -0.00277
Cl10 -0.00009 -0.00028 -0.00076
Cl11 0.04450 0.01421 -0.00763
Cl12 -0.00017 -0.00016 -0.00025
Cl13 -0.00094 0.00030 0.00025
Cl14 0.00022 -0.00093 -0.00079
Cl15 0.00073 -0.00047 -0.00071
Cl16 0.00073 0.00005 -0.00117
Cl17 -0.00025 0.00108 -0.00090
Cl18 0.00016 -0.00096 0.00031
Cl19 0.00031 -0.00162 0.00049
Cl20 -0.00014 -0.00025 0.00003
Cl21 -0.00043 0.00048 0.00045
Cl22 -0.00025 0.00113 -0.00054
Cl23 0.00085 -0.00025 0.00000
Cl24 -0.00058 -0.00008 0.00025
Cl25 -0.00094 0.00042 -0.00011
Cl26 0.00037 -0.00009 -0.00054
Cl27 0.01074 -0.00603 -0.00524
Cl28 0.00044 0.00003 -0.00158
Cl29 -0.00023 0.00138 -0.00060
Cl30 -0.00056 -0.00210 -0.00096
Cl31 -0.00102 -0.00209 0.00030
Cl32 -0.00113 -0.00021 0.00087
Cl33 -0.00291 0.00115 -0.00041
Cl34 0.01378 -0.00831 0.00949
Cl35 0.00072 -0.00016 -0.00285
Cl36 0.04203 0.01414 -0.00761
Rb1 0.00370 -0.00315 -0.00137
Rb2 0.00061 -0.00028 0.00052
Rb3 0.00041 0.00000 0.00079
Rb4 -0.00050 0.00017 -0.00004
Tl1 0.00042 0.00058 -0.00007
Tl2 -0.00069 -0.00013 -0.00019
Tl3 -0.00190 0.00062 -0.00153
Tl4 -0.00127 0.00031 -0.00358
V1 0.00021 0.00010 -0.00070
V2 0.00539 0.00505 0.01336
V3 0.00051 -0.00033 -0.00070
V4 0.00062 -0.00024 -0.00036
V5 0.00027 0.00044 0.00088
V6 0.00012 0.00016 0.00014
V7 -0.00081 0.00045 -0.00096
V8 0.00088 -0.00038 0.00169
V9 0.00083 0.00027 0.00093
V10 0.00588 0.00559 0.01542
V11 -0.00023 0.00041 0.00072
V12 -0.14879 -0.00620 -0.01791
K1 0.00458 -0.00121 -0.00057
K2 0.00113 0.00002 0.00136
K3 -0.00087 0.00253 0.00011
K4 -0.00191 0.00082 -0.00018

V12 moved by -0.01500 0.00001 0.00003
Cl1 0.00005 0.00012 0.00062
Cl2 0.00040 -0.00018 -0.00021
Cl3 0.00334 -0.00126 0.00062
Cl4 0.00124 0.00091 -0.00111
Cl5 0.00004 0.00173 -0.00114
Cl6 -0.01596 0.00931 -0.01168
Cl7 0.00041 -0.00108 0.00093
Cl8 -0.00059 -0.00016 0.00082
Cl9 -0.01169 0.00574 0.00527
Cl10 0.00082 0.00204 0.00153
Cl11 -0.04620 -0.01517 0.00707
Cl12 -0.00048 0.00051 0.00254
Cl13 -0.00123 0.00030 0.00028
Cl14 0.00054 -0.00075 -0.00084
Cl15 0.00090 -0.00025 -0.00006
Cl16 -0.00018 -0.00073 0.00032
Cl17 -0.00041 0.00112 -0.00065
Cl18 0.00046 -0.00093 0.00074
Cl19 -0.00079 -0.00124 0.00007
Cl20 -0.00154 -0.00046 -0.00007
Cl21 -0.00038 0.00071 0.00091
Cl22 0.00050 0.00084 -0.00021
Cl23 0.00086 -0.00005 0.00009
Cl24 -0.00027 -0.00022 0.00063
Cl25 -0.00119 0.00087 -0.00007
Cl26 0.00084 -0.00115 -0.00076
Cl27 -0.00967 0.00458 0.00364
Cl28 0.00073 0.00016 -0.00172
Cl29 -0.00007 0.00093 -0.00088
Cl30 0.00062 0.00038 0.00141
Cl31 0.00064 -0.00031 -0.00061
Cl32 -0.00076 -0.00028 0.00078
Cl33 0.00199 -0.00026 0.00062
Cl34 -0.01369 0.00967 -0.01046
Cl35 0.00086 0.00047 0.00049
Cl36 -0.04053 -0.01330 0.00907
Rb1 -0.00441 0.00286 0.00046
Rb2 -0.00030 0.00020 -0.00004
Rb3 0.00011 -0.00033 0.00046
Rb4 -0.00015 -0.00015 -0.00038
Tl1 0.00020 0.00075 -0.00016
Tl2 -0.00007 -0.00060 -0.00096
Tl3 0.00092 0.00015 -0.00013
Tl4 0.00057 -0.00062 0.00422
V1 -0.00062 -0.00071 -0.00039
V2 -0.00576 -0.00557 -0.01505
V3 -0.00034 0.00032 0.00004
V4 -0.00104 -0.00014 -0.00152
V5 0.00063 0.00033 0.00011
V6 -0.00047 0.00003 -0.00018
V7 0.00061 -0.00003 -0.00039
V8 -0.00109 -0.00019 0.00002
V9 0.00007 -0.00029 0.00056
V10 -0.00554 -0.00499 -0.01396
V11 0.00040 -0.00022 0.00116
V12 0.14904 0.00625 0.01796
K1 -0.00509 0.00186 -0.00056
K2 -0.00056 0.00115 -0.00021
K3 0.00134 -0.00120 -0.00005
K4 0.00214 -0.00156 0.00101

V12 moved by 0.00474 0.01423 -0.00001
Cl1 -0.00024 -0.00027 0.00083
Cl2 0.00057 -0.00090 -0.00001
Cl3 -0.00036 0.00116 0.00022
Cl4 0.00056 -0.00037 -0.00072
Cl5 -0.00008 0.00074 0.00065
Cl6 -0.00446 0.02325 -0.01358
Cl7 0.00039 -0.00219 0.00094
Cl8 -0.00067 -0.00056 0.00109
Cl9 -0.00183 0.02963 0.01913
Cl10 -0.00046 0.00057 -0.00073
Cl11 0.02794 0.01907 -0.00563
Cl12 -0.00056 0.00099 0.00007
Cl13 -0.00103 0.00032 0.00044
Cl14 0.00042 -0.00086 -0.00065
Cl15 0.00084 -0.00031 -0.00083
Cl16 0.00010 -0.00048 0.00005
Cl17 -0.00041 0.00077 -0.00072
Cl18 0.00022 -0.00080 0.00019
Cl19 -0.00009 -0.00165 0.00076
Cl20 -0.00106 -0.00062 0.00082
Cl21 -0.00047 0.00061 0.00017
Cl22 -0.00010 0.00120 -0.00065
Cl23 0.00145 -0.00010 -0.00096
Cl24 0.00019 0.00024 -0.00050
Cl25 -0.00106 -0.00035 -0.00031
Cl26 0.00118 -0.00172 -0.00057
Cl27 -0.00126 0.02855 0.01807
Cl28 0.00054 -0.00036 -0.00159
Cl29 0.00016 -0.00035 -0.00070
Cl30 -0.00088 -0.00128 -0.00076
Cl31 -0.00034 -0.00209 0.00030
Cl32 -0.00094 -0.00091 0.00088
Cl33 -0.00202 0.00204 -0.00005
Cl34 -0.00427 0.02170 -0.01342
Cl35 0.00042 0.00109 -0.00257
Cl36 0.02556 0.01794 -0.00511
Rb1 -0.00174 -0.00077 -0.00017
Rb2 -0.00003 -0.00013 -0.00032
Rb3 0.00029 0.00053 0.00078
Rb4 -0.00015 0.00112 0.00127
Tl1 0.00024 0.00124 -0.00015
Tl2 -0.00022 0.00035 0.00077
Tl3 -0.00069 -0.00230 -0.00126
Tl4 -0.00014 -0.00276 -0.00206
V1 -0.00005 0.00082 -0.00083
V2 0.00708 -0.00555 0.00920
V3 -0.00007 0.00149 -0.00062
V4 0.00007 -0.00093 -0.00020
V5 0.00054 0.00054 -0.00032
V6 -0.00002 -0.00009 0.00121
V7 -0.00023 0.00068 -0.00131
V8 0.00023 -0.00110 0.00169
V9 0.00030 0.00161 0.00085
V10 0.00756 -0.00503 0.01124
V11 0.00024 0.00093 0.00063
V12 -0.05295 -0.13338 -0.01317
K1 0.00040 -0.00051 -0.00030
K2 -0.00016 0.00077 -0.00033
K3 0.00110 0.00413 -0.00022
K4 0.00062 0.00457 -0.00094

V12 moved by -0.00474 -0.01423 0.00001
Cl1 -0.00059 0.00118 0.00054
Cl2 0.00054 0.00013 -0.00037
Cl3 0.00243 -0.00226 0.00023
Cl4 0.00125 0.00124 -0.00112
Cl5 0.00023 0.00154 -0.00106
Cl6 0.00465 -0.02489 0.01486
Cl7 0.00021 -0.00004 0.00102
Cl8 -0.00061 0.00007 0.00057
Cl9 0.00093 -0.02976 -0.01823
Cl10 0.00119 0.00119 0.00151
Cl11 -0.02770 -0.01892 0.00476
Cl12 -0.00009 -0.00063 0.00222
Cl13 -0.00114 0.00028 0.00009
Cl14 0.00033 -0.00082 -0.00098
Cl15 0.00079 -0.00041 0.00006
Cl16 0.00045 -0.00020 -0.00091
Cl17 -0.00024 0.00143 -0.00084
Cl18 0.00040 -0.00109 0.00086
Cl19 -0.00039 -0.00121 -0.00020
Cl20 -0.00062 -0.00009 -0.00086
Cl21 -0.00034 0.00059 0.00118
Cl22 0.00035 0.00076 -0.00010
Cl23 0.00026 -0.00021 0.00104
Cl24 -0.00104 -0.00054 0.00139
Cl25 -0.00107 0.00164 0.00012
Cl26 0.00002 0.00049 -0.00073
Cl27 0.00205 -0.02872 -0.01812
Cl28 0.00063 0.00054 -0.00171
Cl29 -0.00046 0.00267 -0.00078
Cl30 0.00095 -0.00044 0.00121
Cl31 -0.00005 -0.00032 -0.00061
Cl32 -0.00096 0.00042 0.00076
Cl33 0.00110 -0.00115 0.00026
Cl34 0.00456 -0.02025 0.01249
Cl35 0.00116 -0.00078 0.00021
Cl36 -0.02580 -0.01815 0.00684
Rb1 0.00099 0.00052 -0.00073
Rb2 0.00034 0.00004 0.00080
Rb3 0.00023 -0.00087 0.00046
Rb4 -0.00050 -0.00111 -0.00169
Tl1 0.00038 0.00009 -0.00009
Tl2 -0.00055 -0.00108 -0.00192
Tl3 -0.00029 0.00308 -0.00040
Tl4 -0.00056 0.00246 0.00268
V1 -0.00035 -0.00144 -0.00027
V2 -0.00738 0.00508 -0.01079
V3 0.00024 -0.00150 -0.00004
V4 -0.00049 0.00055 -0.00168
V5 0.00035 0.00023 0.00132
V6 -0.00033 0.00028 -0.00125
V7 0.00003 -0.00026 -0.00004
V8 -0.00045 0.00053 0.00001
V9 0.00060 -0.00163 0.00065
V10 -0.00730 0.00558 -0.00989
V11 -0.00007 -0.00074 0.00126
V12 0.05307 0.13332 0.01335
K1 -0.00089 0.00115 -0.00083
K2 0.00073 0.00040 0.00148
K3 -0.00065 -0.00283 0.00028
K4 -0.00038 -0.00524 0.00175

V12 moved by 0.00334 0.00540 0.01359
Cl1 -0.00100 0.00127 0.00099
Cl2 0.00045 -0.00058 -0.00031
Cl3 -0.00118 0.00006 0.00025
Cl4 0.00075 0.00012 -0.00017
Cl5 0.00027 0.00155 0.00012
Cl6 0.01169 -0.01039 0.02520
Cl7 0.00046 -0.00248 0.00104
Cl8 -0.00062 -0.00034 0.00024
Cl9 -0.00327 0.03024 0.03369
Cl10 -0.00104 -0.00046 -0.00020
Cl11 0.00865 0.00597 0.00841
Cl12 -0.00098 -0.00006 -0.00099
Cl13 -0.00100 0.00083 -0.00060
Cl14 0.00043 -0.00024 -0.00149
Cl15 0.00084 -0.00120 -0.00196
Cl16 0.00046 0.00032 -0.00149
Cl17 -0.00046 0.00113 -0.00143
Cl18 0.00041 -0.00118 -0.00058
Cl19 -0.00037 -0.00088 -0.00084
Cl20 -0.00042 0.00033 -0.00036
Cl21 -0.00048 0.00021 -0.00052
Cl22 0.00007 0.00088 -0.00174
Cl23 0.00145 -0.00061 -0.00135
Cl24 0.00022 -0.00043 -0.00107
Cl25 -0.00107 -0.00001 0.00005
Cl26 0.00081 -0.00030 0.00033
Cl27 -0.00307 0.03078 0.03277
Cl28 0.00062 -0.00001 -0.00176
Cl29 0.00043 0.00009 0.00021
Cl30 -0.00157 -0.00227 -0.00031
Cl31 -0.00051 -0.00146 0.00038
Cl32 -0.00101 -0.00053 0.00149
Cl33 -0.00257 0.00088 0.00008
Cl34 0.00971 -0.00842 0.02077
Cl35 0.00000 0.00010 -0.00402
Cl36 0.00575 0.00483 0.00858
Rb1 -0.00150 -0.00017 -0.00304
Rb2 0.00047 -0.00055 0.00121
Rb3 0.00033 0.00026 0.00106
Rb4 -0.00015 0.00158 0.00220
Tl1 0.00017 0.00079 0.00065
Tl2 -0.00028 0.00079 0.00200
Tl3 -0.00265 -0.00128 0.00313
Tl4 -0.00356 -0.00258 0.00318
V1 0.00045 0.00003 -0.00067
V2 0.01575 0.00353 0.00929
V3 -0.00027 0.00031 -0.00247
V4 0.00053 0.00013 0.00065
V5 0.00074 -0.00008 0.00189
V6 0.00011 0.00064 0.00239
V7 -0.00031 -0.00028 0.00017
V8 0.00056 0.00010 0.00283
V9 0.00047 0.00064 0.00029
V10 0.01651 0.00428 0.01144
V11 -0.00018 0.00007 0.00120
V12 -0.05192 -0.05855 -0.14576
K1 0.00071 -0.00018 -0.00259
K2 0.00097 -0.00027 0.00208
K3 0.00078 0.00252 -0.00201
K4 -0.00038 0.00043 -0.00251

V12 moved by -0.00334 -0.00540 -0.01359
Cl1 0.00018 -0.00037 0.00038
Cl2 0.00066 -0.00019 -0.00007
Cl3 0.00325 -0.00117 0.00020
Cl4 0.00107 0.00075 -0.00167
Cl5 -0.00011 0.00073 -0.00053
Cl6 -0.01163 0.00925 -0.02413
Cl7 0.00014 0.00026 0.00091
Cl8 -0.00065 -0.00015 0.00141
Cl9 0.00249 -0.03176 -0.03377
Cl10 0.00177 0.00223 0.00098
Cl11 -0.00661 -0.00531 -0.00947
Cl12 0.00033 0.00042 0.00328
Cl13 -0.00117 -0.00023 0.00113
Cl14 0.00032 -0.00144 -0.00014
Cl15 0.00079 0.00049 0.00119
Cl16 0.00009 -0.00100 0.00063
Cl17 -0.00020 0.00107 -0.00012
Cl18 0.00021 -0.00071 0.00163
Cl19 -0.00011 -0.00199 0.00140
Cl20 -0.00126 -0.00104 0.00033
Cl21 -0.00033 0.00098 0.00187
Cl22 0.00018 0.00109 0.00099
Cl23 0.00027 0.00030 0.00143
Cl24 -0.00107 0.00013 0.00196
Cl25 -0.00107 0.00131 -0.00023
Cl26 0.00040 -0.00093 -0.00163
Cl27 0.00373 -0.02957 -0.03185
Cl28 0.00055 0.00020 -0.00153
Cl29 -0.00073 0.00222 -0.00169
Cl30 0.00163 0.00054 0.00076
Cl31 0.00012 -0.00094 -0.00069
Cl32 -0.00088 0.00004 0.00015
Cl33 0.00165 0.00001 0.00013
Cl34 -0.00928 0.00940 -0.02148
Cl35 0.00159 0.00020 0.00166
Cl36 -0.00775 -0.00558 -0.00665
Rb1 0.00075 -0.00008 0.00214
Rb2 -0.00016 0.00047 -0.00074
Rb3 0.00019 -0.00060 0.00019
Rb4 -0.00050 -0.00158 -0.00262
Tl1 0.00045 0.00054 -0.00089
Tl2 -0.00048 -0.00152 -0.00315
Tl3 0.00167 0.00205 -0.00481
Tl4 0.00285 0.00227 -0.00254
V1 -0.00085 -0.00064 -0.00042
V2 -0.01627 -0.00410 -0.01108
V3 0.00044 -0.00032 0.00181
V4 -0.00095 -0.00052 -0.00253
V5 0.00016 0.00084 -0.00089
V6 -0.00046 -0.00046 -0.00242
V7 0.00011 0.00070 -0.00152
V8 -0.00077 -0.00067 -0.00112
V9 0.00043 -0.00066 0.00121
V10 -0.01601 -0.00363 -0.00987
V11 0.00036 0.00012 0.00068
V12 0.05197 0.05855 0.14588
K1 -0.00119 0.00082 0.00146
K2 -0.00040 0.00144 -0.00093
K3 -0.00032 -0.00120 0.00207
K4 0.00061 -0.00117 0.00334

K1 moved by 0.01500 -0.00001 -0.00003
Cl1 0.00099 0.00028 0.00057
Cl2 0.00037 -0.00021 -0.00030
Cl3 0.00207 -0.00033 0.00072
Cl4 0.00255 0.00077 -0.00146
Cl5 -0.00035 0.00163 -0.00124
Cl6 -0.00018 0.00031 0.00079
Cl7 0.00070 -0.00108 0.00098
Cl8 -0.00048 -0.00017 0.00073
Cl9 -0.00125 0.00074 0.00112
Cl10 0.00059 0.00106 0.00062
Cl11 0.00121 -0.00009 -0.00042
Cl12 -0.00018 0.00031 0.00147
Cl13 -0.00117 0.00025 0.00016
Cl14 0.00044 -0.00084 -0.00084
Cl15 0.00103 -0.00022 -0.00002
Cl16 -0.00003 -0.00046 -0.00022
Cl17 -0.00037 0.00117 -0.00075
Cl18 0.00027 -0.00094 0.00049
Cl19 -0.00044 -0.00138 0.00015
Cl20 -0.00091 -0.00030 -0.00006
Cl21 -0.00046 0.00058 0.00068
Cl22 0.00043 0.00092 -0.00012
Cl23 0.00087 -0.00015 0.00000
Cl24 0.00020 0.00001 -0.00015
Cl25 -0.00161 0.00079 -0.00012
Cl26 0.00096 -0.00098 -0.00060
Cl27 -0.00224 0.00010 -0.00124
Cl28 0.00048 -0.00006 -0.00190
Cl29 0.00214 0.00310 0.00065
Cl30 0.00076 -0.00143 0.00085
Cl31 -0.00020 -0.00139 -0.00025
Cl32 -0.00103 -0.00056 0.00108
Cl33 0.00050 0.00040 0.00054
Cl34 -0.00078 0.00048 -0.00066
Cl35 0.00048 -0.00001 -0.00065
Cl36 0.00078 0.00022 0.00208
Rb1 -0.00049 0.00091 -0.00030
Rb2 -0.00019 -0.00009 0.00008
Rb3 -0.00038 -0.00050 0.00058
Rb4 0.00025 -0.00003 -0.00012
Tl1 0.00041 0.00089 -0.00039
Tl2 -0.00032 -0.00047 -0.00079
Tl3 0.00035 0.00043 -0.00105
Tl4 -0.00052 -0.00064 0.00117
V1 -0.00131 -0.00101 0.00060
V2 -0.00075 -0.00228 -0.00248
V3 -0.00196 0.00122 -0.00089
V4 -0.00028 0.00010 -0.00077
V5 0.00051 0.00035 0.00044
V6 -0.00039 0.00002 0.00026
V7 0.00038 -0.00016 -0.00017
V8 -0.00119 -0.00003 -0.00064
V9 0.00134 0.00122 0.00095
V10 0.00369 0.00150 -0.00197
V11 0.00023 0.00003 0.00096
V12 0.00488 -0.00094 0.00027
K1 -0.01349 -0.00372 0.00069
K2 0.00033 0.00087 0.00051
K3 0.00040 0.00007 -0.00002
K4 0.00258 -0.00038 0.00040

K1 moved by -0.01500 0.00001 0.00003
Cl1 -0.00180 0.00063 0.00079
Cl2 0.00075 -0.00055 -0.00008
Cl3 0.00000 -0.00077 -0.00028
Cl4 -0.00077 0.00015 -0.00039
Cl5 0.00051 0.00065 0.00084
Cl6 0.00081 -0.00217 0.00087
Cl7 -0.00011 -0.00115 0.00097
Cl8 -0.00080 -0.00032 0.00092
Cl9 0.00016 0.00025 0.00116
Cl10 0.00014 0.00069 0.00015
Cl11 0.00071 0.00062 -0.00066
Cl12 -0.00047 0.00004 0.00082
Cl13 -0.00100 0.00035 0.00037
Cl14 0.00031 -0.00084 -0.00078
Cl15 0.00060 -0.00049 -0.00075
Cl16 0.00057 -0.00022 -0.00063
Cl17 -0.00028 0.00103 -0.00080
Cl18 0.00035 -0.00096 0.00056
Cl19 -0.00004 -0.00149 0.00041
Cl20 -0.00078 -0.00042 0.00003
Cl21 -0.00035 0.00062 0.00067
Cl22 -0.00018 0.00104 -0.00062
Cl23 0.00085 -0.00016 0.00008
Cl24 -0.00104 -0.00032 0.00104
Cl25 -0.00052 0.00050 -0.00007
Cl26 0.00024 -0.00026 -0.00070
Cl27 0.00321 -0.00135 -0.00017
Cl28 0.00069 0.00024 -0.00139
Cl29 -0.00238 -0.00064 -0.00208
Cl30 -0.00076 -0.00027 -0.00033
Cl31 -0.00018 -0.00100 -0.00006
Cl32 -0.00086 0.00006 0.00057
Cl33 -0.00143 0.00048 -0.00031
Cl34 0.00078 0.00116 -0.00069
Cl35 0.00110 0.00032 -0.00170
Cl36 -0.00300 -0.00104 -0.00017
Rb1 -0.00026 -0.00116 -0.00061
Rb2 0.00050 0.00000 0.00039
Rb3 0.00090 0.00016 0.00066
Rb4 -0.00090 0.00004 -0.00030
Tl1 0.00021 0.00044 0.00015
Tl2 -0.00045 -0.00026 -0.00037
Tl3 -0.00133 0.00034 -0.00062
Tl4 -0.00019 0.00033 -0.00055
V1 0.00091 0.00039 -0.00169
V2 0.00047 0.00180 0.00095
V3 0.00212 -0.00124 0.00023
V4 -0.00014 -0.00047 -0.00110
V5 0.00039 0.00041 0.00055
V6 0.00004 0.00017 -0.00031
V7 -0.00058 0.00058 -0.00118
V8 0.00099 -0.00056 0.00233
V9 -0.00045 -0.00125 0.00054
V10 -0.00349 -0.00098 0.00331
V11 -0.00005 0.00016 0.00092
V12 -0.00480 0.00093 -0.00019
K1 0.01329 0.00441 -0.00184
K2 0.00025 0.00030 0.00064
K3 0.00007 0.00125 0.00008
K4 -0.00235 -0.00034 0.00042

K1 moved by 0.00474 0.01423 -0.00001
Cl1 0.00039 0.00102 0.00102
Cl2 0.00093 -0.00054 0.00034
Cl3 0.00185 0.00042 0.00101
Cl4 0.00130 0.00093 -0.00008
Cl5 0.00052 0.00217 0.00003
Cl6 0.00052 0.00086 0.00055
Cl7 0.00065 -0.00224 0.00188
Cl8 -0.00040 -0.00032 0.00154
Cl9 -0.00019 0.00015 0.00064
Cl10 0.00044 -0.00001 0.00018
Cl11 0.00165 0.00174 -0.00077
Cl12 0.00008 0.00006 0.00049
Cl13 -0.00105 0.00035 0.00023
Cl14 0.00038 -0.00114 -0.00073
Cl15 0.00085 -0.00020 -0.00039
Cl16 0.00010 -0.00015 -0.00021
Cl17 -0.00034 0.00111 -0.00095
Cl18 0.00016 -0.00088 0.00000
Cl19 -0.00011 -0.00173 0.00081
Cl20 -0.00086 -0.00077 -0.00001
Cl21 -0.00048 0.00021 0.00050
Cl22 0.00031 0.00092 0.00015
Cl23 0.00059 -0.00059 -0.00026
Cl24 -0.00013 0.00051 -0.00016
Cl25 -0.00138 0.00019 -0.00064
Cl26 0.00073 -0.00194 -0.00099
Cl27 -0.00041 0.00060 -0.00035
Cl28 0.00033 -0.00034 -0.00226
Cl29 0.00275 0.00479 0.00127
Cl30 0.00040 0.00099 0.00029
Cl31 -0.00046 -0.00246 -0.00005
Cl32 -0.00162 -0.00121 0.00130
Cl33 -0.00043 0.00200 0.00097
Cl34 -0.00011 0.00042 -0.00024
Cl35 0.00055 0.00048 -0.00057
Cl36 0.00051 0.00093 0.00179
Rb1 0.00036 0.00216 -0.00031
Rb2 0.00000 -0.00095 0.00020
Rb3 -0.00024 0.00024 0.00192
Rb4 -0.00010 -0.00038 0.00029
Tl1 0.00066 0.00158 -0.00118
Tl2 -0.00064 0.00031 -0.00097
Tl3 -0.00036 -0.00013 -0.00031
Tl4 -0.00109 0.00011 -0.00116
V1 -0.00176 0.00015 -0.00285
V2 -0.00234 0.00067 0.00132
V3 0.00053 0.00503 -0.00185
V4 -0.00011 0.00120 0.00040
V5 0.00042 0.00055 0.00033
V6 -0.00019 0.00017 0.00047
V7 -0.00022 0.00007 -0.00100
V8 -0.00028 -0.00204 -0.00015
V9 0.00173 0.00282 0.00144
V10 0.00257 -0.00087 -0.00153
V11 0.00031 0.00080 0.00119
V12 0.00011 -0.00062 0.00008
K1 -0.00841 -0.01934 -0.00286
K2 0.00042 0.00128 0.00013
K3 -0.00013 0.00220 0.00002
K4 0.00091 -0.00149 0.00008

K1 moved by -0.00474 -0.01423 0.00001
Cl1 -0.00118 -0.00004 0.00028
Cl2 0.00019 -0.00023 -0.00073
Cl3 0.00020 -0.00161 -0.00069
Cl4 0.00048 0.00003 -0.00177
Cl5 -0.00037 0.00011 -0.00044
Cl6 0.00000 -0.00271 0.00118
Cl7 -0.00004 0.00001 0.00008
Cl8 -0.00088 -0.00018 0.00012
Cl9 -0.00092 0.00083 0.00164
Cl10 0.00029 0.00177 0.00059
Cl11 0.00029 -0.00129 -0.00030
Cl12 -0.00073 0.00030 0.00179
Cl13 -0.00112 0.00025 0.00030
Cl14 0.00037 -0.00055 -0.00090
Cl15 0.00078 -0.00051 -0.00037
Cl16 0.00044 -0.00053 -0.00064
Cl17 -0.00031 0.00109 -0.00060
Cl18 0.00046 -0.00101 0.00105
Cl19 -0.00037 -0.00113 -0.00025
Cl20 -0.00082 0.00005 -0.00003
Cl21 -0.00033 0.00098 0.00085
Cl22 -0.00007 0.00105 -0.00090
Cl23 0.00112 0.00028 0.00034
Cl24 -0.00072 -0.00081 0.00105
Cl25 -0.00075 0.00111 0.00045
Cl26 0.00048 0.00069 -0.00031
Cl27 0.00140 -0.00186 -0.00105
Cl28 0.00084 0.00052 -0.00104
Cl29 -0.00279 -0.00210 -0.00259
Cl30 -0.00033 -0.00272 0.00017
Cl31 0.00007 0.00006 -0.00026
Cl32 -0.00028 0.00071 0.00035
Cl33 -0.00052 -0.00120 -0.00067
Cl34 0.00010 0.00120 -0.00111
Cl35 0.00103 -0.00018 -0.00178
Cl36 -0.00252 -0.00166 0.00014
Rb1 -0.00113 -0.00243 -0.00061
Rb2 0.00030 0.00086 0.00027
Rb3 0.00076 -0.00058 -0.00066
Rb4 -0.00054 0.00039 -0.00071
Tl1 -0.00004 -0.00025 0.00094
Tl2 -0.00013 -0.00104 -0.00019
Tl3 -0.00062 0.00091 -0.00135
Tl4 0.00039 -0.00041 0.00178
V1 0.00135 -0.00077 0.00175
V2 0.00210 -0.00113 -0.00285
V3 -0.00036 -0.00496 0.00117
V4 -0.00031 -0.00158 -0.00228
V5 0.00048 0.00021 0.00066
V6 -0.00016 0.00001 -0.00051
V7 0.00002 0.00035 -0.00034
V8 0.00006 0.00148 0.00184
V9 -0.00082 -0.00284 0.00006
V10 -0.00237 0.00143 0.00283
V11 -0.00013 -0.00061 0.00070
V12 -0.00004 0.00066 0.00000
K1 0.00781 0.01968 0.00174
K2 0.00015 -0.00011 0.00102
K3 0.00059 -0.00087 0.00004
K4 -0.00067 0.00074 0.00075

K1 moved by 0.00334 0.00540 0.01359
Cl1 -0.00052 0.00146 0.00231
Cl2 0.00043 -0.00012 -0.00013
Cl3 0.00227 0.00028 0.00240
Cl4 0.00119 0.00083 0.00056
Cl5 -0.00069 0.00217 -0.00123
Cl6 0.00091 -0.00074 0.00192
Cl7 0.00040 -0.00104 0.00141
Cl8 -0.00059 0.00004 0.00048
Cl9 -0.00019 0.00017 0.00140
Cl10 0.00060 -0.00004 0.00039
Cl11 0.00123 0.00058 0.00107
Cl12 0.00015 -0.00021 0.00037
Cl13 -0.00114 0.00024 -0.00032
Cl14 0.00033 -0.00073 -0.00119
Cl15 0.00095 -0.00079 -0.00146
Cl16 0.00025 -0.00015 -0.00091
Cl17 -0.00035 0.00094 -0.00121
Cl18 -0.00003 -0.00135 -0.00055
Cl19 -0.00042 -0.00115 -0.00028
Cl20 -0.00090 -0.00038 -0.00019
Cl21 -0.00062 0.00030 -0.00021
Cl22 -0.00002 0.00133 -0.00121
Cl23 0.00048 -0.00062 -0.00072
Cl24 -0.00060 0.00008 -0.00213
Cl25 -0.00126 0.00024 -0.00016
Cl26 0.00086 -0.00118 -0.00031
Cl27 -0.00058 0.00049 0.00010
Cl28 0.00042 -0.00022 -0.00208
Cl29 0.00239 0.00380 0.00178
Cl30 0.00039 0.00038 0.00061
Cl31 -0.00034 -0.00157 0.00000
Cl32 -0.00111 -0.00063 0.00168
Cl33 -0.00010 0.00084 0.00080
Cl34 0.00021 0.00093 0.00014
Cl35 0.00117 0.00052 -0.00170
Cl36 0.00045 0.00045 0.00296
Rb1 0.00006 0.00117 -0.00124
Rb2 -0.00012 -0.00043 0.00177
Rb3 -0.00001 0.00114 0.00170
Rb4 -0.00024 0.00028 0.00067
Tl1 0.00028 0.00032 0.00024
Tl2 -0.00064 -0.00023 0.00010
Tl3 -0.00026 0.00086 0.00020
Tl4 0.00032 -0.00145 0.00066
V1 0.00027 -0.00204 -0.00093
V2 -0.00279 0.00226 -0.00050
V3 -0.00049 0.00092 -0.00329
V4 -0.00013 0.00184 0.00135
V5 0.00066 0.00038 0.00117
V6 0.00004 0.00036 0.00220
V7 0.00019 -0.00055 0.00039
V8 -0.00098 -0.00120 0.00358
V9 0.00106 0.00188 0.00085
V10 -0.00087 -0.00143 -0.00121
V11 0.00028 0.00040 0.00133
V12 0.00055 -0.00007 -0.00204
K1 -0.00357 -0.01006 -0.01107
K2 0.00011 0.00037 0.00091
K3 0.00017 0.00112 -0.00042
K4 0.00066 -0.00108 -0.00080

K1 moved by -0.00334 -0.00540 -0.01359
Cl1 -0.00029 -0.00053 -0.00097
Cl2 0.00069 -0.00065 -0.00026
Cl3 -0.00026 -0.00164 -0.00227
Cl4 0.00063 0.00004 -0.00240
Cl5 0.00086 0.00009 0.00083
Cl6 -0.00039 -0.00112 -0.00021
Cl7 0.00020 -0.00118 0.00054
Cl8 -0.00069 -0.00053 0.00118
Cl9 -0.00092 0.00081 0.00088
Cl10 0.00012 0.00181 0.00038
Cl11 0.00065 0.00000 -0.00216
Cl12 -0.00080 0.00056 0.00191
Cl13 -0.00102 0.00036 0.00085
Cl14 0.00042 -0.00095 -0.00043
Cl15 0.00069 0.00007 0.00069
Cl16 0.00029 -0.00054 0.00006
Cl17 -0.00030 0.00126 -0.00034
Cl18 0.00066 -0.00055 0.00159
Cl19 -0.00007 -0.00172 0.00084
Cl20 -0.00079 -0.00033 0.00017
Cl21 -0.00020 0.00090 0.00155
Cl22 0.00027 0.00064 0.00047
Cl23 0.00124 0.00031 0.00079
Cl24 -0.00025 -0.00038 0.00299
Cl25 -0.00087 0.00106 -0.00002
Cl26 0.00035 -0.00006 -0.00099
Cl27 0.00156 -0.00174 -0.00149
Cl28 0.00074 0.00040 -0.00121
Cl29 -0.00253 -0.00124 -0.00320
Cl30 -0.00038 -0.00207 -0.00008
Cl31 -0.00005 -0.00083 -0.00031
Cl32 -0.00078 0.00014 -0.00003
Cl33 -0.00083 0.00004 -0.00055
Cl34 -0.00021 0.00070 -0.00148
Cl35 0.00041 -0.00021 -0.00065
Cl36 -0.00238 -0.00116 -0.00101
Rb1 -0.00082 -0.00142 0.00034
Rb2 0.00043 0.00035 -0.00130
Rb3 0.00053 -0.00147 -0.00045
Rb4 -0.00040 -0.00026 -0.00109
Tl1 0.00034 0.00101 -0.00047
Tl2 -0.00013 -0.00051 -0.00126
Tl3 -0.00072 -0.00008 -0.00186
Tl4 -0.00102 0.00113 -0.00004
V1 -0.00067 0.00143 -0.00015
V2 0.00257 -0.00275 -0.00102
V3 0.00065 -0.00094 0.00263
V4 -0.00029 -0.00223 -0.00323
V5 0.00024 0.00039 -0.00017
V6 -0.00039 -0.00018 -0.00222
V7 -0.00040 0.00098 -0.00174
V8 0.00075 0.00061 -0.00187
V9 -0.00016 -0.00191 0.00064
V10 0.00109 0.00197 0.00249
V11 -0.00010 -0.00021 0.00055
V12 -0.00049 0.00010 0.00212
K1 0.00309 0.01074 0.01016
K2 0.00047 0.00081 0.00023
K3 0.00029 0.00021 0.00048
K4 -0.00043 0.00034 0.00163

K2 moved by 0.01500 -0.00001 -0.00003
Cl1 -0.00042 0.00040 0.00069
Cl2 0.00070 -0.00022 0.00009
Cl3 0.00103 -0.00054 0.00021
Cl4 0.00088 0.00042 -0.00090
Cl5 0.00032 0.00116 0.00003
Cl6 0.00008 -0.00083 0.00077
Cl7 0.00030 -0.00118 0.00099
Cl8 0.00031 -0.00012 0.00133
Cl9 -0.00069 0.00041 0.00092
Cl10 0.00031 0.00084 0.00047
Cl11 0.00042 0.00019 -0.00051
Cl12 -0.00040 0.00020 0.00109
Cl13 -0.00082 0.00069 0.00034
Cl14 0.00303 -0.00103 0.00091
Cl15 0.00097 -0.00054 -0.00048
Cl16 -0.00043 -0.00052 -0.00032
Cl17 -0.00111 0.00134 -0.00099
Cl18 0.00037 -0.00102 0.00043
Cl19 -0.00091 -0.00212 0.00070
Cl20 -0.00358 -0.00103 0.00007
Cl21 -0.00064 0.00079 0.00074
Cl22 -0.00034 0.00001 -0.00074
Cl23 0.00084 -0.00023 -0.00008
Cl24 -0.00053 -0.00023 0.00045
Cl25 -0.00137 0.00111 0.00014
Cl26 0.00122 -0.00115 -0.00099
Cl27 0.00033 -0.00032 -0.00061
Cl28 0.00149 0.00024 -0.00134
Cl29 0.00007 0.00133 -0.00057
Cl30 0.00039 -0.00087 0.00021
Cl31 0.00013 -0.00034 0.00031
Cl32 -0.00073 -0.00012 0.00118
Cl33 0.00097 0.00030 -0.00042
Cl34 0.00204 0.00038 0.00194
Cl35 0.00218 -0.00007 -0.00131
Cl36 -0.00057 -0.00009 0.00085
Rb1 -0.00102 0.00009 -0.00073
Rb2 0.00003 -0.00062 0.00106
Rb3 0.00020 0.00059 0.00081
Rb4 -0.00017 -0.00043 -0.00013
Tl1 0.00108 0.00051 -0.00020
Tl2 -0.00079 -0.00039 -0.00079
Tl3 -0.00036 0.00075 -0.00102
Tl4 0.00279 -0.00032 0.00028
V1 -0.00028 -0.00039 -0.00029
V2 0.00008 -0.00018 -0.00076
V3 -0.00014 0.00030 -0.00021
V4 -0.00015 -0.00025 -0.00102
V5 0.00522 0.00119 0.00008
V6 0.00022 0.00067 0.00013
V7 -0.00057 0.00042 -0.00318
V8 -0.00117 0.00101 0.00127
V9 -0.00060 -0.00108 -0.00017
V10 -0.00180 -0.00101 0.00104
V11 0.00363 -0.00250 -0.00017
V12 0.00088 -0.00074 0.00090
K1 -0.00020 0.00045 -0.00082
K2 -0.01351 0.00434 -0.00196
K3 0.00081 0.00077 0.00008
K4 0.00016 -0.00054 0.00029

K2 moved by -0.01500 0.00001 0.00003
Cl1 -0.00040 0.00050 0.00069
Cl2 0.00041 -0.00054 -0.00047
Cl3 0.00104 -0.00057 0.00024
Cl4 0.00093 0.00045 -0.00094
Cl5 -0.00017 0.00112 -0.00044
Cl6 0.00043 -0.00101 0.00097
Cl7 0.00030 -0.00105 0.00096
Cl8 -0.00160 -0.00038 0.00032
Cl9 -0.00041 0.00057 0.00136
Cl10 0.00042 0.00092 0.00030
Cl11 0.00146 0.00039 -0.00057
Cl12 -0.00025 0.00016 0.00120
Cl13 -0.00138 -0.00013 0.00023
Cl14 -0.00188 -0.00074 -0.00240
Cl15 0.00066 -0.00017 -0.00028
Cl16 0.00096 -0.00016 -0.00054
Cl17 0.00045 0.00087 -0.00057
Cl18 0.00025 -0.00087 0.00061
Cl19 0.00031 -0.00071 -0.00007
Cl20 0.00191 0.00033 -0.00009
Cl21 -0.00017 0.00040 0.00061
Cl22 0.00060 0.00194 -0.00001
Cl23 0.00088 -0.00008 0.00016
Cl24 -0.00031 -0.00008 0.00044
Cl25 -0.00076 0.00019 -0.00032
Cl26 -0.00002 -0.00009 -0.00031
Cl27 0.00065 -0.00094 -0.00079
Cl28 -0.00030 -0.00006 -0.00196
Cl29 -0.00037 0.00099 -0.00091
Cl30 -0.00032 -0.00085 0.00025
Cl31 -0.00046 -0.00208 -0.00066
Cl32 -0.00116 -0.00037 0.00047
Cl33 -0.00184 0.00064 0.00060
Cl34 -0.00211 0.00132 -0.00343
Cl35 -0.00060 0.00040 -0.00104
Cl36 -0.00129 -0.00059 0.00110
Rb1 0.00026 -0.00034 -0.00017
Rb2 0.00027 0.00053 -0.00058
Rb3 0.00033 -0.00093 0.00044
Rb4 -0.00047 0.00044 -0.00029
Tl1 -0.00046 0.00082 -0.00003
Tl2 0.00003 -0.00035 -0.00037
Tl3 -0.00062 0.00002 -0.00064
Tl4 -0.00349 0.00004 0.00032
V1 -0.00013 -0.00022 -0.00082
V2 -0.00033 -0.00029 -0.00076
V3 0.00031 -0.00030 -0.00045
V4 -0.00026 -0.00014 -0.00086
V5 -0.00432 -0.00044 0.00095
V6 -0.00057 -0.00049 -0.00017
V7 0.00039 -0.00001 0.00184
V8 0.00095 -0.00159 0.00043
V9 0.00149 0.00106 0.00167
V10 0.00200 0.00154 0.00027
V11 -0.00344 0.00264 0.00203
V12 -0.00080 0.00076 -0.00080
K1 -0.00028 0.00019 -0.00030
K2 0.01378 -0.00311 0.00307
K3 -0.00035 0.00056 -0.00003
K4 0.00007 -0.00020 0.00054

K2 moved by 0.00474 0.01423 -0.00001
Cl1 -0.00045 0.00039 0.00053
Cl2 0.00059 0.00000 -0.00015
Cl3 0.00106 -0.00061 0.00041
Cl4 0.00078 0.00017 -0.00105
Cl5 0.00023 0.00120 0.00019
Cl6 0.00028 -0.00109 0.00118
Cl7 0.00007 -0.00087 0.00044
Cl8 -0.00011 0.00060 0.00149
Cl9 -0.00060 0.00055 0.00145
Cl10 0.00046 0.00094 0.00024
Cl11 0.00086 0.00052 -0.00016
Cl12 -0.00035 -0.00010 0.00123
Cl13 -0.00153 0.00230 0.00074
Cl14 0.00094 0.00014 -0.00031
Cl15 0.00068 -0.00135 -0.00093
Cl16 -0.00011 -0.00002 0.00008
Cl17 -0.00040 0.00081 -0.00053
Cl18 0.00022 -0.00188 0.00076
Cl19 -0.00038 0.00011 0.00012
Cl20 -0.00208 -0.00003 -0.00016
Cl21 -0.00033 0.00038 0.00034
Cl22 -0.00106 0.00004 -0.00148
Cl23 0.00080 -0.00041 -0.00023
Cl24 -0.00108 -0.00084 0.00038
Cl25 -0.00062 0.00023 -0.00056
Cl26 0.00045 -0.00128 -0.00209
Cl27 0.00104 -0.00090 -0.00028
Cl28 0.00156 0.00123 -0.00265
Cl29 -0.00030 0.00043 -0.00105
Cl30 -0.00006 -0.00222 0.00057
Cl31 0.00014 -0.00001 -0.00073
Cl32 -0.00084 -0.00027 0.00013
Cl33 0.00013 0.00098 -0.00048
Cl34 -0.00007 0.00170 -0.00095
Cl35 0.00020 0.00147 -0.00090
Cl36 -0.00071 -0.00043 0.00176
Rb1 -0.00040 -0.00085 -0.00057
Rb2 -0.00033 0.00012 -0.00070
Rb3 0.00117 0.00195 0.00098
Rb4 -0.00081 0.00156 -0.00025
Tl1 0.00073 0.00006 0.00059
Tl2 -0.00061 -0.00019 0.00102
Tl3 -0.00016 0.00138 -0.00158
Tl4 0.00071 -0.00132 0.00057
V1 -0.00024 -0.00035 -0.00017
V2 -0.00015 -0.00021 -0.00109
V3 0.00018 0.00065 0.00053
V4 -0.00026 0.00024 -0.00101
V5 0.00304 -0.00062 -0.00028
V6 0.00038 0.00151 0.00042
V7 -0.00005 -0.00167 -0.00255
V8 0.00145 0.00314 0.00141
V9 -0.00052 0.00061 0.00322
V10 -0.00161 0.00255 -0.00239
V11 -0.00150 -0.00053 0.00102
V12 -0.00023 0.00013 -0.00059
K1 0.00004 0.00097 -0.00119
K2 -0.00047 -0.01151 0.00446
K3 0.00035 0.00032 0.00054
K4 0.00004 0.00006 0.00032

K2 moved by -0.00474 -0.01423 0.00001
Cl1 -0.00037 0.00051 0.00085
Cl2 0.00052 -0.00076 -0.00024
Cl3 0.00100 -0.00049 0.00004
Cl4 0.00104 0.00069 -0.00079
Cl5 -0.00007 0.00107 -0.00059
Cl6 0.00023 -0.00075 0.00055
Cl7 0.00053 -0.00135 0.00152
Cl8 -0.00118 -0.00110 0.00017
Cl9 -0.00051 0.00043 0.00083
Cl10 0.00027 0.00082 0.00053
Cl11 0.00101 0.00006 -0.00093
Cl12 -0.00030 0.00046 0.00105
Cl13 -0.00073 -0.00186 -0.00011
Cl14 -0.00020 -0.00184 -0.00132
Cl15 0.00095 0.00063 0.00015
Cl16 0.00066 -0.00066 -0.00093
Cl17 -0.00025 0.00138 -0.00102
Cl18 0.00040 -0.00001 0.00028
Cl19 -0.00011 -0.00298 0.00045
Cl20 0.00040 -0.00069 0.00013
Cl21 -0.00048 0.00082 0.00100
Cl22 0.00129 0.00192 0.00073
Cl23 0.00091 0.00010 0.00030
Cl24 0.00023 0.00053 0.00051
Cl25 -0.00152 0.00106 0.00038
Cl26 0.00075 0.00004 0.00080
Cl27 -0.00006 -0.00035 -0.00111
Cl28 -0.00035 -0.00122 -0.00065
Cl29 -0.00001 0.00189 -0.00042
Cl30 0.00013 0.00050 -0.00011
Cl31 -0.00052 -0.00240 0.00041
Cl32 -0.00105 -0.00023 0.00151
Cl33 -0.00094 0.00006 0.00059
Cl34 0.00007 -0.00007 -0.00039
Cl35 0.00133 -0.00095 -0.00143
Cl36 -0.00114 -0.00025 0.00019
Rb1 -0.00036 0.00060 -0.00033
Rb2 0.00064 -0.00019 0.00117
Rb3 -0.00067 -0.00231 0.00026
Rb4 0.00016 -0.00155 -0.00017
Tl1 -0.00010 0.00127 -0.00082
Tl2 -0.00017 -0.00055 -0.00216
Tl3 -0.00082 -0.00060 -0.00008
Tl4 -0.00140 0.00100 0.00006
V1 -0.00016 -0.00026 -0.00094
V2 -0.00010 -0.00026 -0.00044
V3 -0.00001 -0.00066 -0.00119
V4 -0.00015 -0.00062 -0.00086
V5 -0.00216 0.00141 0.00127
V6 -0.00072 -0.00132 -0.00045
V7 -0.00015 0.00211 0.00120
V8 -0.00165 -0.00368 0.00029
V9 0.00143 -0.00063 -0.00174
V10 0.00179 -0.00200 0.00366
V11 0.00168 0.00074 0.00086
V12 0.00031 -0.00012 0.00069
K1 -0.00052 -0.00033 0.00006
K2 0.00108 0.01266 -0.00331
K3 0.00011 0.00101 -0.00049
K4 0.00019 -0.00080 0.00051

K2 moved by 0.00334 0.00540 0.01359
Cl1 -0.00079 0.00032 -0.00025
Cl2 0.00098 -0.00063 -0.00093
Cl3 0.00099 -0.00046 -0.00014
Cl4 0.00069 0.00017 -0.00183
Cl5 0.00031 0.00181 -0.00086
Cl6 0.00012 -0.00064 0.00035
Cl7 -0.00010 -0.00141 -0.00014
Cl8 0.00076 0.00030 0.00368
Cl9 -0.00073 0.00048 0.00044
Cl10 0.00043 0.00079 -0.00016
Cl11 0.00075 0.00052 -0.00078
Cl12 -0.00026 0.00000 0.00086
Cl13 -0.00076 0.00100 0.00154
Cl14 0.00206 -0.00041 0.00130
Cl15 0.00078 -0.00072 -0.00018
Cl16 0.00059 0.00004 -0.00049
Cl17 -0.00007 0.00133 -0.00003
Cl18 0.00023 -0.00111 0.00062
Cl19 0.00047 -0.00103 0.00139
Cl20 -0.00201 -0.00045 0.00132
Cl21 -0.00036 0.00027 0.00057
Cl22 -0.00071 -0.00035 -0.00029
Cl23 0.00080 -0.00038 -0.00038
Cl24 -0.00064 -0.00032 0.00094
Cl25 -0.00068 0.00015 -0.00007
Cl26 0.00045 -0.00236 -0.00249
Cl27 0.00035 -0.00017 -0.00039
Cl28 0.00110 0.00041 -0.00076
Cl29 -0.00033 0.00058 -0.00106
Cl30 0.00014 -0.00089 0.00073
Cl31 0.00063 -0.00193 0.00040
Cl32 -0.00083 -0.00056 -0.00031
Cl33 -0.00019 0.00101 0.00147
Cl34 0.00228 0.00062 0.00305
Cl35 0.00049 0.00094 0.00062
Cl36 -0.00067 0.00018 0.00064
Rb1 -0.00066 -0.00043 0.00131
Rb2 0.00060 -0.00124 0.00059
Rb3 0.00075 0.00084 0.00002
Rb4 -0.00052 0.00057 -0.00065
Tl1 0.00055 0.00092 0.00093
Tl2 -0.00081 0.00122 0.00037
Tl3 -0.00065 0.00002 -0.00047
Tl4 0.00040 -0.00037 -0.00164
V1 -0.00012 -0.00026 0.00248
V2 0.00013 -0.00025 -0.00006
V3 0.00032 0.00118 0.00155
V4 -0.00018 0.00001 -0.00050
V5 0.00096 -0.00070 -0.00104
V6 0.00009 0.00111 -0.00008
V7 -0.00268 -0.00129 0.00111
V8 0.00048 0.00081 -0.00087
V9 -0.00041 0.00228 0.00207
V10 -0.00045 -0.00214 -0.00077
V11 -0.00098 0.00010 -0.00162
V12 0.00074 -0.00112 0.00166
K1 -0.00019 0.00017 -0.00031
K2 -0.00370 0.00079 -0.01432
K3 0.00032 0.00093 0.00090
K4 -0.00004 -0.00038 0.00096

K2 moved by -0.00334 -0.00540 -0.01359
Cl1 -0.00003 0.00059 0.00163
Cl2 0.00014 -0.00014 0.00055
Cl3 0.00107 -0.00064 0.00059
Cl4 0.00113 0.00070 -0.00001
Cl5 -0.00014 0.00047 0.00045
Cl6 0.00039 -0.00120 0.00139
Cl7 0.00070 -0.00082 0.00209
Cl8 -0.00199 -0.00077 -0.00162
Cl9 -0.00037 0.00049 0.00185
Cl10 0.00030 0.00097 0.00093
Cl11 0.00113 0.00006 -0.00031
Cl12 -0.00039 0.00035 0.00142
Cl13 -0.00140 -0.00040 -0.00100
Cl14 -0.00123 -0.00130 -0.00292
Cl15 0.00086 0.00000 -0.00059
Cl16 -0.00004 -0.00072 -0.00036
Cl17 -0.00059 0.00086 -0.00153
Cl18 0.00039 -0.00078 0.00042
Cl19 -0.00097 -0.00183 -0.00081
Cl20 0.00033 -0.00027 -0.00136
Cl21 -0.00045 0.00093 0.00078
Cl22 0.00095 0.00230 -0.00045
Cl23 0.00092 0.00007 0.00046
Cl24 -0.00021 0.00002 -0.00005
Cl25 -0.00145 0.00114 -0.00012
Cl26 0.00076 0.00114 0.00121
Cl27 0.00063 -0.00109 -0.00101
Cl28 0.00008 -0.00026 -0.00255
Cl29 0.00002 0.00174 -0.00042
Cl30 -0.00007 -0.00083 -0.00027
Cl31 -0.00098 -0.00049 -0.00077
Cl32 -0.00107 0.00007 0.00196
Cl33 -0.00072 -0.00012 -0.00125
Cl34 -0.00245 0.00115 -0.00462
Cl35 0.00109 -0.00058 -0.00296
Cl36 -0.00118 -0.00086 0.00130
Rb1 -0.00009 0.00019 -0.00223
Rb2 -0.00030 0.00115 -0.00012
Rb3 -0.00023 -0.00118 0.00123
Rb4 -0.00012 -0.00056 0.00023
Tl1 0.00008 0.00040 -0.00117
Tl2 0.00003 -0.00193 -0.00152
Tl3 -0.00033 0.00075 -0.00120
Tl4 -0.00110 0.00006 0.00227
V1 -0.00029 -0.00036 -0.00357
V2 -0.00038 -0.00021 -0.00147
V3 -0.00014 -0.00120 -0.00221
V4 -0.00024 -0.00039 -0.00138
V5 -0.00005 0.00147 0.00204
V6 -0.00044 -0.00092 0.00004
V7 0.00244 0.00169 -0.00246
V8 -0.00070 -0.00139 0.00256
V9 0.00133 -0.00232 -0.00056
V10 0.00067 0.00267 0.00208
V11 0.00114 0.00009 0.00351
V12 -0.00066 0.00114 -0.00156
K1 -0.00029 0.00046 -0.00081
K2 0.00430 0.00026 0.01527
K3 0.00014 0.00040 -0.00084
K4 0.00027 -0.00036 -0.00013

K3 moved by 0.01500 -0.00001 -0.00003
Cl1 -0.00073 0.00087 0.00096
Cl2 0.00107 -0.00086 -0.00061
Cl3 0.00092 -0.00017 0.00022
Cl4 0.00184 0.00063 -0.00062
Cl5 0.00028 0.00130 -0.00004
Cl6 0.00062 -0.00092 0.00085
Cl7 0.00109 -0.00048 0.00135
Cl8 -0.00045 -0.00016 0.00115
Cl9 0.00108 0.00003 0.00096
Cl10 0.00286 0.00024 0.00291
Cl11 0.00229 0.00051 -0.00063
Cl12 0.00007 0.00040 0.00097
Cl13 -0.00108 0.00023 0.00027
Cl14 0.00064 -0.00070 -0.00047
Cl15 0.00081 -0.00031 -0.00038
Cl16 0.00027 -0.00037 -0.00041
Cl17 -0.00003 0.00112 -0.00050
Cl18 0.00011 -0.00087 0.00042
Cl19 -0.00020 -0.00148 0.00029
Cl20 0.00020 -0.00019 0.00062
Cl21 -0.00044 0.00046 0.00048
Cl22 0.00009 0.00099 -0.00038
Cl23 0.00035 -0.00027 0.00010
Cl24 -0.00047 -0.00012 0.00040
Cl25 -0.00094 0.00082 0.00007
Cl26 0.00266 -0.00040 0.00069
Cl27 0.00065 -0.00082 -0.00079
Cl28 -0.00016 -0.00015 -0.00151
Cl29 -0.00094 0.00139 -0.00093
Cl30 0.00008 -0.00093 0.00014
Cl31 -0.00035 -0.00232 0.00038
Cl32 -0.00367 -0.00101 0.00078
Cl33 -0.00071 0.00069 0.00018
Cl34 -0.00034 -0.00031 -0.00104
Cl35 0.00073 0.00008 -0.00126
Cl36 -0.00104 -0.00047 0.00097
Rb1 0.00219 -0.00022 -0.00043
Rb2 0.00020 -0.00019 0.00011
Rb3 0.00014 -0.00072 0.00141
Rb4 -0.00027 0.00026 -0.00034
Tl1 0.00110 0.00073 -0.00004
Tl2 -0.00132 0.00002 -0.00088
Tl3 -0.00041 0.00060 -0.00123
Tl4 -0.00084 -0.00020 0.00009
V1 -0.00123 -0.00137 -0.00144
V2 -0.00209 -0.00150 -0.00039
V3 0.00361 -0.00271 -0.00155
V4 0.00066 -0.00089 0.00004
V5 0.00029 0.00029 0.00075
V6 -0.00003 0.00013 -0.00003
V7 -0.00029 0.00051 -0.00051
V8 -0.00001 -0.00038 0.00076
V9 0.00532 0.00089 0.00038
V10 0.00056 0.00089 0.00078
V11 -0.00057 0.00044 -0.00177
V12 -0.00107 0.00129 0.00041
K1 -0.00007 -0.00012 -0.00049
K2 0.00087 0.00052 0.00056
K3 -0.01373 0.00479 -0.00234
K4 0.00002 0.00036 0.00061

K3 moved by -0.01500 0.00001 0.00003
Cl1 -0.00009 0.00004 0.00042
Cl2 0.00005 0.00009 0.00022
Cl3 0.00114 -0.00093 0.00023
Cl4 -0.00001 0.00023 -0.00122
Cl5 -0.00012 0.00098 -0.00037
Cl6 -0.00010 -0.00092 0.00088
Cl7 -0.00042 -0.00177 0.00056
Cl8 -0.00082 -0.00033 0.00051
Cl9 -0.00214 0.00100 0.00128
Cl10 -0.00219 0.00159 -0.00229
Cl11 -0.00042 0.00009 -0.00045
Cl12 -0.00072 -0.00005 0.00131
Cl13 -0.00108 0.00036 0.00026
Cl14 0.00010 -0.00099 -0.00116
Cl15 0.00082 -0.00041 -0.00038
Cl16 0.00027 -0.00031 -0.00045
Cl17 -0.00063 0.00108 -0.00105
Cl18 0.00052 -0.00103 0.00062
Cl19 -0.00029 -0.00138 0.00028
Cl20 -0.00189 -0.00053 -0.00065
Cl21 -0.00037 0.00074 0.00087
Cl22 0.00016 0.00097 -0.00037
Cl23 0.00136 -0.00004 -0.00002
Cl24 -0.00038 -0.00019 0.00048
Cl25 -0.00124 0.00044 -0.00022
Cl26 -0.00109 -0.00092 -0.00186
Cl27 0.00034 -0.00044 -0.00061
Cl28 0.00132 0.00034 -0.00179
Cl29 0.00064 0.00094 -0.00055
Cl30 -0.00001 -0.00079 0.00032
Cl31 -0.00018 -0.00004 -0.00062
Cl32 0.00179 0.00053 0.00087
Cl33 -0.00020 0.00019 0.00003
Cl34 0.00034 0.00193 -0.00031
Cl35 0.00085 0.00023 -0.00109
Cl36 -0.00081 -0.00021 0.00097
Rb1 -0.00295 0.00000 -0.00049
Rb2 0.00010 0.00011 0.00037
Rb3 0.00037 0.00038 -0.00016
Rb4 -0.00038 -0.00025 -0.00008
Tl1 -0.00047 0.00060 -0.00021
Tl2 0.00055 -0.00075 -0.00027
Tl3 -0.00057 0.00017 -0.00043
Tl4 0.00014 -0.00011 0.00053
V1 0.00081 0.00075 0.00036
V2 0.00184 0.00102 -0.00113
V3 -0.00344 0.00266 0.00087
V4 -0.00107 0.00050 -0.00191
V5 0.00061 0.00047 0.00023
V6 -0.00032 0.00006 -0.00001
V7 0.00009 -0.00009 -0.00083
V8 -0.00021 -0.00019 0.00094
V9 -0.00443 -0.00093 0.00115
V10 -0.00035 -0.00034 0.00051
V11 0.00078 -0.00026 0.00366
V12 0.00114 -0.00127 -0.00033
K1 -0.00040 0.00075 -0.00063
K2 -0.00030 0.00066 0.00059
K3 0.01395 -0.00342 0.00239
K4 0.00022 -0.00111 0.00022

K3 moved by 0.00474 0.01423 -0.00001
Cl1 0.00007 0.00006 0.00014
Cl2 0.00035 -0.00088 -0.00174
Cl3 0.00155 -0.00081 0.00067
Cl4 0.00190 0.00148 -0.00195
Cl5 -0.00015 0.00029 -0.00057
Cl6 0.00013 -0.00221 0.00126
Cl7 0.00055 0.00012 0.00035
Cl8 -0.00057 -0.00017 0.00027
Cl9 0.00010 0.00054 0.00109
Cl10 0.00013 0.00178 -0.00002
Cl11 0.00073 0.00040 -0.00037
Cl12 -0.00022 0.00018 0.00191
Cl13 -0.00119 0.00011 0.00025
Cl14 0.00052 -0.00046 -0.00072
Cl15 0.00087 -0.00035 -0.00023
Cl16 0.00020 -0.00066 -0.00050
Cl17 -0.00011 0.00121 -0.00035
Cl18 0.00030 -0.00108 0.00083
Cl19 -0.00042 -0.00120 -0.00028
Cl20 -0.00025 0.00050 0.00075
Cl21 -0.00039 0.00079 0.00084
Cl22 0.00013 0.00113 -0.00065
Cl23 0.00084 0.00013 0.00039
Cl24 -0.00038 -0.00043 0.00052
Cl25 -0.00171 0.00242 0.00051
Cl26 0.00098 0.00039 -0.00018
Cl27 0.00035 -0.00160 -0.00119
Cl28 0.00020 0.00038 -0.00114
Cl29 -0.00023 0.00083 -0.00052
Cl30 -0.00006 -0.00184 0.00047
Cl31 -0.00023 0.00029 -0.00017
Cl32 -0.00219 -0.00017 0.00049
Cl33 -0.00040 0.00018 -0.00024
Cl34 -0.00101 -0.00032 -0.00164
Cl35 0.00069 -0.00009 -0.00147
Cl36 -0.00156 -0.00112 0.00092
Rb1 0.00033 -0.00087 -0.00039
Rb2 0.00010 0.00037 0.00011
Rb3 -0.00018 -0.00002 -0.00028
Rb4 -0.00017 0.00065 -0.00074
Tl1 0.00052 0.00017 0.00072
Tl2 -0.00030 -0.00133 -0.00055
Tl3 0.00000 0.00137 -0.00176
Tl4 -0.00062 0.00001 0.00194
V1 -0.00114 0.00030 0.00197
V2 -0.00180 0.00190 -0.00370
V3 -0.00148 -0.00058 -0.00015
V4 -0.00047 -0.00010 -0.00156
V5 0.00034 0.00035 0.00082
V6 -0.00024 0.00005 -0.00027
V7 0.00001 0.00089 0.00014
V8 -0.00013 0.00015 0.00083
V9 0.00306 -0.00097 0.00000
V10 0.00069 0.00177 0.00105
V11 0.00006 -0.00179 -0.00107
V12 0.00147 0.00333 0.00052
K1 -0.00075 0.00190 -0.00061
K2 0.00057 0.00018 0.00098
K3 -0.00023 -0.00936 0.00350
K4 0.00098 0.00169 0.00082

K3 moved by -0.00474 -0.01423 0.00001
Cl1 -0.00090 0.00083 0.00123
Cl2 0.00076 0.00011 0.00136
Cl3 0.00052 -0.00029 -0.00022
Cl4 -0.00005 -0.00079 0.00010
Cl5 0.00031 0.00199 0.00016
Cl6 0.00038 0.00037 0.00048
Cl7 0.00004 -0.00236 0.00160
Cl8 -0.00071 -0.00033 0.00139
Cl9 -0.00111 0.00059 0.00109
Cl10 0.00061 -0.00002 0.00080
Cl11 0.00111 0.00033 -0.00070
Cl12 -0.00042 0.00017 0.00038
Cl13 -0.00098 0.00049 0.00028
Cl14 0.00023 -0.00122 -0.00090
Cl15 0.00076 -0.00037 -0.00054
Cl16 0.00035 -0.00002 -0.00035
Cl17 -0.00055 0.00098 -0.00120
Cl18 0.00032 -0.00081 0.00022
Cl19 -0.00006 -0.00166 0.00084
Cl20 -0.00145 -0.00122 -0.00078
Cl21 -0.00042 0.00040 0.00051
Cl22 0.00012 0.00084 -0.00010
Cl23 0.00087 -0.00044 -0.00031
Cl24 -0.00047 0.00012 0.00037
Cl25 -0.00050 -0.00127 -0.00060
Cl26 0.00023 -0.00164 -0.00113
Cl27 0.00063 0.00034 -0.00021
Cl28 0.00097 -0.00020 -0.00215
Cl29 -0.00008 0.00148 -0.00096
Cl30 0.00013 0.00012 -0.00001
Cl31 -0.00016 -0.00270 -0.00014
Cl32 0.00031 -0.00033 0.00115
Cl33 -0.00051 0.00071 0.00046
Cl34 0.00099 0.00194 0.00028
Cl35 0.00089 0.00039 -0.00088
Cl36 -0.00030 0.00044 0.00103
Rb1 -0.00108 0.00062 -0.00052
Rb2 0.00021 -0.00045 0.00036
Rb3 0.00070 -0.00031 0.00152
Rb4 -0.00048 -0.00064 0.00033
Tl1 0.00009 0.00116 -0.00096
Tl2 -0.00047 0.00060 -0.00060
Tl3 -0.00098 -0.00060 0.00010
Tl4 -0.00008 -0.00032 -0.00131
V1 0.00075 -0.00091 -0.00308
V2 0.00153 -0.00236 0.00213
V3 0.00165 0.00060 -0.00050
V4 0.00006 -0.00030 -0.00030
V5 0.00056 0.00042 0.00016
V6 -0.00011 0.00013 0.00023
V7 -0.00021 -0.00047 -0.00149
V8 -0.00008 -0.00073 0.00088
V9 -0.00219 0.00097 0.00150
V10 -0.00048 -0.00122 0.00025
V11 0.00013 0.00200 0.00294
V12 -0.00138 -0.00327 -0.00043
K1 0.00027 -0.00126 -0.00052
K2 0.00000 0.00099 0.00017
K3 0.00072 0.01073 -0.00343
K4 -0.00076 -0.00244 0.00001

K3 moved by 0.00334 0.00540 0.01359
Cl1 -0.00001 0.00001 0.00075
Cl2 0.00034 -0.00188 -0.00209
Cl3 0.00094 0.00000 0.00052
Cl4 0.00145 0.00072 -0.00002
Cl5 -0.00010 0.00053 -0.00049
Cl6 0.00038 -0.00095 0.00140
Cl7 0.00068 -0.00156 0.00171
Cl8 -0.00053 -0.00060 -0.00003
Cl9 -0.00027 0.00108 0.00243
Cl10 0.00324 0.00033 0.00414
Cl11 0.00085 0.00045 0.00118
Cl12 -0.00005 0.00072 0.00085
Cl13 -0.00147 0.00017 -0.00074
Cl14 0.00086 -0.00116 -0.00164
Cl15 0.00086 -0.00018 -0.00087
Cl16 0.00009 -0.00067 -0.00133
Cl17 -0.00016 0.00175 -0.00154
Cl18 0.00016 -0.00063 0.00003
Cl19 -0.00061 -0.00179 -0.00091
Cl20 0.00062 0.00021 0.00327
Cl21 -0.00066 0.00060 0.00004
Cl22 0.00021 0.00096 -0.00110
Cl23 0.00065 0.00007 -0.00033
Cl24 -0.00034 -0.00035 0.00009
Cl25 -0.00073 0.00146 0.00120
Cl26 0.00205 0.00009 0.00137
Cl27 0.00045 -0.00098 -0.00052
Cl28 0.00091 0.00049 -0.00179
Cl29 0.00013 0.00144 0.00001
Cl30 -0.00007 -0.00101 0.00028
Cl31 0.00022 -0.00056 0.00089
Cl32 -0.00209 -0.00044 0.00206
Cl33 -0.00041 0.00007 -0.00009
Cl34 -0.00065 -0.00078 -0.00059
Cl35 0.00072 -0.00004 -0.00192
Cl36 -0.00114 -0.00060 0.00146
Rb1 0.00018 -0.00033 -0.00185
Rb2 -0.00001 -0.00005 0.00080
Rb3 0.00068 -0.00138 0.00104
Rb4 -0.00039 -0.00028 0.00014
Tl1 0.00037 0.00098 0.00101
Tl2 -0.00076 -0.00082 0.00165
Tl3 -0.00043 0.00016 -0.00054
Tl4 -0.00081 0.00149 0.00138
V1 -0.00106 0.00195 0.00069
V2 -0.00075 -0.00256 -0.00223
V3 -0.00097 -0.00011 -0.00292
V4 0.00048 -0.00131 0.00061
V5 0.00056 0.00055 0.00367
V6 0.00005 0.00001 0.00072
V7 0.00014 0.00140 0.00112
V8 -0.00012 -0.00011 0.00148
V9 0.00099 -0.00126 -0.00078
V10 0.00040 0.00137 0.00074
V11 -0.00250 -0.00148 0.00299
V12 0.00053 0.00113 -0.00170
K1 -0.00046 0.00088 -0.00101
K2 0.00051 0.00090 0.00139
K3 -0.00353 0.00124 -0.01587
K4 0.00057 0.00054 -0.00021

K3 moved by -0.00334 -0.00540 -0.01359
Cl1 -0.00081 0.00089 0.00062
Cl2 0.00078 0.00113 0.00172
Cl3 0.00112 -0.00110 -0.00008
Cl4 0.00038 0.00011 -0.00184
Cl5 0.00026 0.00175 0.00008
Cl6 0.00014 -0.00090 0.00033
Cl7 -0.00003 -0.00069 0.00018
Cl8 -0.00075 0.00011 0.00168
Cl9 -0.00084 -0.00009 -0.00015
Cl10 -0.00269 0.00158 -0.00359
Cl11 0.00102 0.00017 -0.00226
Cl12 -0.00060 -0.00037 0.00143
Cl13 -0.00070 0.00044 0.00127
Cl14 -0.00010 -0.00052 0.00001
Cl15 0.00077 -0.00054 0.00010
Cl16 0.00046 -0.00001 0.00047
Cl17 -0.00049 0.00045 -0.00002
Cl18 0.00046 -0.00126 0.00101
Cl19 0.00013 -0.00108 0.00147
Cl20 -0.00225 -0.00089 -0.00286
Cl21 -0.00015 0.00059 0.00131
Cl22 0.00004 0.00100 0.00036
Cl23 0.00106 -0.00038 0.00041
Cl24 -0.00051 0.00004 0.00080
Cl25 -0.00141 -0.00016 -0.00137
Cl26 -0.00077 -0.00135 -0.00266
Cl27 0.00053 -0.00028 -0.00087
Cl28 0.00025 -0.00031 -0.00150
Cl29 -0.00043 0.00087 -0.00149
Cl30 0.00014 -0.00071 0.00017
Cl31 -0.00063 -0.00183 -0.00118
Cl32 0.00020 -0.00005 -0.00042
Cl33 -0.00051 0.00082 0.00031
Cl34 0.00063 0.00239 -0.00076
Cl35 0.00087 0.00035 -0.00042
Cl36 -0.00072 -0.00008 0.00049
Rb1 -0.00094 0.00008 0.00094
Rb2 0.00031 -0.00004 -0.00032
Rb3 -0.00016 0.00103 0.00020
Rb4 -0.00026 0.00029 -0.00056
Tl1 0.00024 0.00035 -0.00125
Tl2 -0.00001 0.00009 -0.00282
Tl3 -0.00055 0.00061 -0.00112
Tl4 0.00011 -0.00178 -0.00076
V1 0.00068 -0.00258 -0.00177
V2 0.00051 0.00208 0.00071
V3 0.00112 0.00011 0.00227
V4 -0.00090 0.00092 -0.00248
V5 0.00034 0.00022 -0.00267
V6 -0.00040 0.00017 -0.00076
V7 -0.00033 -0.00099 -0.00248
V8 -0.00009 -0.00046 0.00022
V9 -0.00008 0.00124 0.00228
V10 -0.00019 -0.00082 0.00055
V11 0.00265 0.00165 -0.00111
V12 -0.00046 -0.00111 0.00177
K1 -0.00002 -0.00024 -0.00012
K2 0.00007 0.00027 -0.00024
K3 0.00401 -0.00003 0.01571
K4 -0.00034 -0.00129 0.00105

K4 moved by 0.01500 -0.00001 -0.00003
Cl1 -0.00309 0.00116 0.00016
Cl2 0.00151 -0.00044 0.00021
Cl3 0.00053 -0.00042 0.00019
Cl4 0.00303 0.00122 0.00021
Cl5 0.00106 0.00079 0.00036
Cl6 0.00261 0.00095 0.00213
Cl7 -0.00048 -0.00145 0.00102
Cl8 -0.00093 -0.00044 0.00129
Cl9 -0.00021 0.00016 0.00114
Cl10 0.00036 0.00069 0.00028
Cl11 0.00086 0.00000 -0.00031
Cl12 -0.00030 0.00003 0.00088
Cl13 -0.00087 0.00043 0.00057
Cl14 0.00033 -0.00086 -0.00080
Cl15 0.00070 -0.00039 -0.00047
Cl16 0.00087 -0.00021 -0.00102
Cl17 -0.00031 0.00107 -0.00083
Cl18 0.00030 -0.00091 0.00053
Cl19 0.00007 -0.00150 0.00051
Cl20 -0.00081 -0.00039 -0.00005
Cl21 -0.00033 0.00060 0.00065
Cl22 -0.00009 0.00105 -0.00050
Cl23 0.00079 -0.00010 -0.00001
Cl24 -0.00073 -0.00030 0.00066
Cl25 0.00004 0.00089 0.00041
Cl26 -0.00015 -0.00035 -0.00071
Cl27 0.00189 -0.00085 -0.00077
Cl28 0.00081 0.00024 -0.00131
Cl29 -0.00048 0.00236 -0.00100
Cl30 -0.00034 -0.00023 -0.00080
Cl31 0.00005 -0.00101 0.00005
Cl32 -0.00065 -0.00069 0.00093
Cl33 -0.00065 0.00063 0.00000
Cl34 0.00038 0.00087 -0.00068
Cl35 0.00096 0.00023 -0.00127
Cl36 0.00090 -0.00031 0.00047
Rb1 -0.00021 -0.00070 -0.00048
Rb2 0.00070 -0.00006 0.00033
Rb3 0.00085 -0.00011 0.00062
Rb4 -0.00070 -0.00003 -0.00039
Tl1 0.00016 0.00018 0.00077
Tl2 -0.00035 0.00002 -0.00069
Tl3 -0.00142 -0.00008 -0.00077
Tl4 -0.00024 0.00008 0.00004
V1 0.00336 0.00088 -0.00325
V2 0.00072 0.00096 -0.00051
V3 0.00497 -0.00099 -0.00004
V4 -0.00012 -0.00025 -0.00090
V5 0.00024 0.00033 0.00079
V6 -0.00008 0.00007 -0.00009
V7 -0.00116 0.00047 -0.00207
V8 0.00041 -0.00069 0.00136
V9 -0.00022 -0.00212 -0.00096
V10 -0.00104 -0.00047 0.00178
V11 -0.00004 0.00039 0.00109
V12 -0.00199 0.00122 -0.00048
K1 0.00222 0.00033 -0.00057
K2 0.00033 0.00050 0.00043
K3 0.00012 0.00161 0.00018
K4 -0.01398 -0.00419 0.00172

K4 moved by -0.01500 0.00001 0.00003
Cl1 0.00228 -0.00026 0.00123
Cl2 -0.00038 -0.00032 -0.00060
Cl3 0.00153 -0.00069 0.00026
Cl4 -0.00085 -0.00021 -0.00201
Cl5 -0.00082 0.00147 -0.00083
Cl6 -0.00216 -0.00294 -0.00045
Cl7 0.00107 -0.00079 0.00094
Cl8 -0.00034 -0.00005 0.00037
Cl9 -0.00090 0.00082 0.00114
Cl10 0.00037 0.00107 0.00049
Cl11 0.00101 0.00058 -0.00077
Cl12 -0.00035 0.00032 0.00141
Cl13 -0.00129 0.00017 -0.00004
Cl14 0.00042 -0.00082 -0.00082
Cl15 0.00093 -0.00033 -0.00030
Cl16 -0.00033 -0.00047 0.00016
Cl17 -0.00035 0.00113 -0.00072
Cl18 0.00032 -0.00099 0.00051
Cl19 -0.00055 -0.00137 0.00005
Cl20 -0.00087 -0.00033 0.00001
Cl21 -0.00049 0.00059 0.00070
Cl22 0.00034 0.00091 -0.00024
Cl23 0.00093 -0.00020 0.00008
Cl24 -0.00011 0.00000 0.00022
Cl25 -0.00218 0.00041 -0.00060
Cl26 0.00135 -0.00090 -0.00060
Cl27 -0.00091 -0.00042 -0.00061
Cl28 0.00035 -0.00006 -0.00199
Cl29 0.00005 -0.00003 -0.00041
Cl30 0.00041 -0.00148 0.00125
Cl31 -0.00044 -0.00138 -0.00037
Cl32 -0.00129 0.00025 0.00071
Cl33 -0.00026 0.00026 0.00021
Cl34 -0.00039 0.00075 -0.00067
Cl35 0.00063 0.00008 -0.00108
Cl36 -0.00272 -0.00043 0.00148
Rb1 -0.00055 0.00045 -0.00042
Rb2 -0.00039 -0.00003 0.00014
Rb3 -0.00034 -0.00023 0.00063
Rb4 0.00006 0.00004 -0.00004
Tl1 0.00047 0.00115 -0.00101
Tl2 -0.00043 -0.00075 -0.00047
Tl3 0.00044 0.00085 -0.00089
Tl4 -0.00045 -0.00038 0.00058
V1 -0.00376 -0.00147 0.00212
V2 -0.00097 -0.00142 -0.00101
V3 -0.00481 0.00102 -0.00061
V4 -0.00030 -0.00013 -0.00097
V5 0.00065 0.00044 0.00021
V6 -0.00027 0.00011 0.00005
V7 0.00094 -0.00005 0.00074
V8 -0.00062 0.00011 0.00035
V9 0.00114 0.00211 0.00246
V10 0.00124 0.00102 -0.00049
V11 0.00022 -0.00021 0.00078
V12 0.00206 -0.00117 0.00057
K1 -0.00270 0.00029 -0.00055
K2 0.00024 0.00068 0.00072
K3 0.00033 -0.00028 -0.00012
K4 0.01394 0.00341 -0.00087

K4 moved by 0.00474 0.01423 -0.00001
Cl1 -0.00131 0.00167 0.00105
Cl2 0.00058 0.00115 0.00057
Cl3 0.00072 -0.00100 -0.00030
Cl4 0.00255 0.00183 -0.00004
Cl5 0.00042 0.00298 -0.00012
Cl6 0.00323 0.00247 0.00258
Cl7 0.00028 -0.00159 0.00154
Cl8 -0.00085 0.00000 0.00136
Cl9 -0.00039 -0.00072 0.00072
Cl10 0.00012 -0.00034 0.00049
Cl11 0.00027 -0.00064 -0.00011
Cl12 -0.00051 -0.00032 0.00053
Cl13 -0.00100 0.00058 0.00015
Cl14 0.00024 -0.00123 -0.00101
Cl15 0.00075 -0.00053 -0.00040
Cl16 0.00054 0.00030 -0.00102
Cl17 -0.00049 0.00117 -0.00133
Cl18 0.00040 -0.00098 0.00031
Cl19 -0.00008 -0.00150 0.00080
Cl20 -0.00110 -0.00087 -0.00032
Cl21 -0.00035 0.00030 0.00077
Cl22 0.00023 0.00068 0.00017
Cl23 0.00087 -0.00060 0.00006
Cl24 -0.00056 -0.00003 0.00068
Cl25 -0.00019 0.00174 0.00079
Cl26 0.00093 -0.00103 -0.00106
Cl27 0.00121 -0.00021 -0.00024
Cl28 0.00094 0.00004 -0.00230
Cl29 0.00014 0.00296 -0.00107
Cl30 0.00045 0.00012 0.00044
Cl31 -0.00013 -0.00211 -0.00032
Cl32 -0.00041 0.00153 0.00059
Cl33 -0.00006 0.00032 0.00060
Cl34 0.00026 -0.00023 0.00009
Cl35 0.00101 0.00016 -0.00037
Cl36 -0.00070 0.00038 0.00174
Rb1 -0.00073 0.00138 -0.00048
Rb2 0.00034 -0.00042 0.00072
Rb3 0.00046 -0.00051 0.00114
Rb4 -0.00049 -0.00091 -0.00024
Tl1 -0.00042 0.00093 -0.00159
Tl2 -0.00022 0.00068 -0.00135
Tl3 -0.00124 0.00082 0.00074
Tl4 0.00001 0.00079 -0.00074
V1 0.00224 -0.00144 -0.00281
V2 0.00108 0.00249 -0.00005
V3 0.00018 -0.00063 -0.00034
V4 -0.00005 0.00050 -0.00072
V5 0.00047 0.00045 0.00101
V6 -0.00021 0.00030 -0.00019
V7 -0.00026 -0.00153 -0.00163
V8 -0.00022 -0.00040 0.00050
V9 -0.00180 0.00092 0.00283
V10 -0.00141 0.00073 -0.00164
V11 0.00020 0.00150 0.00231
V12 0.00052 0.00488 -0.00135
K1 0.00051 -0.00078 -0.00087
K2 0.00014 0.00104 0.00037
K3 0.00090 0.00281 0.00014
K4 -0.00786 -0.02022 -0.00179

K4 moved by -0.00474 -0.01423 0.00001
Cl1 0.00048 -0.00077 0.00032
Cl2 0.00057 -0.00184 -0.00103
Cl3 0.00135 -0.00010 0.00074
Cl4 -0.00058 -0.00092 -0.00179
Cl5 -0.00026 -0.00069 -0.00030
Cl6 -0.00299 -0.00470 -0.00101
Cl7 0.00031 -0.00063 0.00042
Cl8 -0.00043 -0.00049 0.00029
Cl9 -0.00071 0.00171 0.00157
Cl10 0.00061 0.00210 0.00028
Cl11 0.00161 0.00122 -0.00098
Cl12 -0.00014 0.00068 0.00175
Cl13 -0.00117 0.00001 0.00038
Cl14 0.00051 -0.00046 -0.00062
Cl15 0.00088 -0.00018 -0.00037
Cl16 0.00000 -0.00098 0.00016
Cl17 -0.00017 0.00103 -0.00022
Cl18 0.00022 -0.00092 0.00074
Cl19 -0.00041 -0.00136 -0.00024
Cl20 -0.00058 0.00015 0.00029
Cl21 -0.00046 0.00089 0.00058
Cl22 0.00001 0.00128 -0.00092
Cl23 0.00085 0.00029 0.00002
Cl24 -0.00028 -0.00027 0.00021
Cl25 -0.00192 -0.00035 -0.00085
Cl26 0.00027 -0.00020 -0.00024
Cl27 -0.00025 -0.00113 -0.00109
Cl28 0.00023 0.00015 -0.00100
Cl29 -0.00045 -0.00064 -0.00041
Cl30 -0.00037 -0.00185 0.00002
Cl31 -0.00025 -0.00028 0.00001
Cl32 -0.00155 -0.00189 0.00104
Cl33 -0.00086 0.00056 -0.00039
Cl34 -0.00027 0.00186 -0.00145
Cl35 0.00057 0.00014 -0.00198
Cl36 -0.00111 -0.00117 0.00022
Rb1 -0.00003 -0.00163 -0.00043
Rb2 -0.00004 0.00034 -0.00025
Rb3 0.00006 0.00017 0.00011
Rb4 -0.00016 0.00092 -0.00018
Tl1 0.00104 0.00039 0.00136
Tl2 -0.00054 -0.00142 0.00019
Tl3 0.00027 -0.00004 -0.00241
Tl4 -0.00071 -0.00110 0.00137
V1 -0.00264 0.00080 0.00172
V2 -0.00134 -0.00296 -0.00149
V3 -0.00001 0.00060 -0.00031
V4 -0.00037 -0.00088 -0.00116
V5 0.00042 0.00031 -0.00002
V6 -0.00014 -0.00012 0.00015
V7 0.00006 0.00194 0.00029
V8 0.00001 -0.00017 0.00120
V9 0.00269 -0.00095 -0.00132
V10 0.00162 -0.00019 0.00294
V11 -0.00002 -0.00132 -0.00043
V12 -0.00046 -0.00493 0.00146
K1 -0.00100 0.00142 -0.00026
K2 0.00043 0.00013 0.00078
K3 -0.00043 -0.00146 -0.00007
K4 0.00821 0.01978 0.00262

K4 moved by 0.00334 0.00540 0.01359
Cl1 -0.00146 0.00154 0.00150
Cl2 0.00095 0.00005 0.00049
Cl3 0.00084 -0.00094 0.00018
Cl4 0.00239 0.00132 0.00110
Cl5 0.00027 0.00212 0.00014
Cl6 0.00290 0.00165 0.00323
Cl7 0.00050 -0.00104 0.00180
Cl8 -0.00027 0.00014 0.00046
Cl9 -0.00031 -0.00005 0.00152
Cl10 0.00025 0.00050 0.00054
Cl11 0.00078 -0.00008 0.00030
Cl12 -0.00055 -0.00013 0.00076
Cl13 -0.00099 0.00003 -0.00065
Cl14 0.00016 -0.00114 -0.00170
Cl15 0.00078 -0.00060 -0.00116
Cl16 0.00015 -0.00024 -0.00284
Cl17 -0.00073 0.00074 -0.00186
Cl18 0.00040 -0.00114 0.00006
Cl19 -0.00046 -0.00108 -0.00051
Cl20 -0.00123 -0.00083 -0.00083
Cl21 -0.00043 0.00068 0.00031
Cl22 0.00000 0.00122 -0.00095
Cl23 0.00088 -0.00029 -0.00010
Cl24 -0.00043 0.00002 -0.00009
Cl25 0.00023 0.00176 0.00231
Cl26 0.00095 -0.00097 -0.00036
Cl27 0.00040 0.00039 0.00088
Cl28 0.00106 -0.00023 -0.00246
Cl29 0.00039 0.00138 0.00045
Cl30 -0.00069 0.00038 -0.00084
Cl31 0.00000 -0.00212 -0.00012
Cl32 -0.00068 0.00006 0.00248
Cl33 -0.00060 0.00067 0.00016
Cl34 0.00013 0.00087 -0.00022
Cl35 0.00083 0.00045 -0.00164
Cl36 -0.00069 0.00010 0.00238
Rb1 -0.00044 0.00034 -0.00094
Rb2 0.00020 0.00019 0.00108
Rb3 0.00054 0.00010 0.00147
Rb4 -0.00060 -0.00039 0.00138
Tl1 0.00095 -0.00053 0.00018
Tl2 -0.00064 -0.00067 -0.00011
Tl3 -0.00081 0.00207 0.00045
Tl4 -0.00038 -0.00049 0.00071
V1 -0.00118 -0.00197 -0.00247
V2 0.00047 0.00159 -0.00070
V3 0.00063 -0.00005 -0.00244
V4 -0.00005 0.00014 -0.00061
V5 0.00075 0.00059 0.00266
V6 -0.00005 0.00016 0.00068
V7 -0.00090 -0.00072 0.00189
V8 0.00019 -0.00100 0.00208
V9 -0.00225 0.00253 0.00102
V10 0.00053 -0.00149 0.00032
V11 0.00017 0.00209 0.00332
V12 -0.00052 0.00090 -0.00289
K1 0.00029 -0.00041 -0.00177
K2 0.00012 0.00070 0.00107
K3 0.00065 0.00190 -0.00073
K4 -0.00322 -0.01087 -0.01033

K4 moved by -0.00334 -0.00540 -0.01359
Cl1 0.00064 -0.00065 -0.00014
Cl2 0.00017 -0.00080 -0.00091
Cl3 0.00122 -0.00016 0.00026
Cl4 -0.00050 -0.00042 -0.00295
Cl5 -0.00005 0.00013 -0.00062
Cl6 -0.00255 -0.00374 -0.00156
Cl7 0.00010 -0.00118 0.00015
Cl8 -0.00101 -0.00063 0.00119
Cl9 -0.00080 0.00103 0.00076
Cl10 0.00048 0.00126 0.00023
Cl11 0.00110 0.00066 -0.00138
Cl12 -0.00010 0.00049 0.00153
Cl13 -0.00118 0.00056 0.00118
Cl14 0.00059 -0.00054 0.00008
Cl15 0.00085 -0.00011 0.00040
Cl16 0.00039 -0.00045 0.00201
Cl17 0.00007 0.00146 0.00031
Cl18 0.00022 -0.00075 0.00098
Cl19 -0.00003 -0.00179 0.00107
Cl20 -0.00045 0.00011 0.00080
Cl21 -0.00038 0.00052 0.00104
Cl22 0.00025 0.00074 0.00020
Cl23 0.00083 -0.00002 0.00018
Cl24 -0.00042 -0.00032 0.00098
Cl25 -0.00231 -0.00021 -0.00219
Cl26 0.00026 -0.00026 -0.00094
Cl27 0.00058 -0.00167 -0.00224
Cl28 0.00011 0.00041 -0.00084
Cl29 -0.00071 0.00095 -0.00191
Cl30 0.00075 -0.00209 0.00130
Cl31 -0.00038 -0.00028 -0.00018
Cl32 -0.00121 -0.00055 -0.00082
Cl33 -0.00031 0.00022 0.00006
Cl34 -0.00014 0.00076 -0.00113
Cl35 0.00075 -0.00014 -0.00071
Cl36 -0.00117 -0.00079 -0.00043
Rb1 -0.00032 -0.00059 0.00004
Rb2 0.00009 -0.00028 -0.00060
Rb3 -0.00002 -0.00044 -0.00023
Rb4 -0.00005 0.00040 -0.00179
Tl1 -0.00033 0.00187 -0.00040
Tl2 -0.00013 -0.00007 -0.00104
Tl3 -0.00016 -0.00131 -0.00211
Tl4 -0.00031 0.00019 -0.00009
V1 0.00075 0.00135 0.00140
V2 -0.00072 -0.00205 -0.00083
V3 -0.00045 0.00004 0.00179
V4 -0.00037 -0.00052 -0.00126
V5 0.00016 0.00018 -0.00168
V6 -0.00030 0.00002 -0.00072
V7 0.00072 0.00116 -0.00324
V8 -0.00040 0.00042 -0.00037
V9 0.00311 -0.00254 0.00046
V10 -0.00034 0.00203 0.00096
V11 0.00002 -0.00190 -0.00143
V12 0.00061 -0.00086 0.00298
K1 -0.00077 0.00105 0.00064
K2 0.00045 0.00047 0.00008
K3 -0.00018 -0.00057 0.00078
K4 0.00345 0.01009 0.01096
```

### The stretched cell

Its vectors, as rows in Å, are:

```
 9.3784  -0.0125  -0.0286
 4.2257  12.7173  -0.0130
 3.1773   5.1683  12.9950
```

It returned this stress in GPa, positive in tension:

```
0.2666  0.0010  0.0025
0.0010  0.2649  0.0012
0.0025  0.0012  0.2665
```

So its pressure is -0.2660 GPa from the relaxed cell's -0.0000, at a volume +1.20% from it. The largest force left on an atom is 1.5 meV/Å. Its displaced cells returned these forces in eV/Å, with the shifts in Å:

```
at rest
Cl1 -0.00032 0.00038 0.00068
Cl2 0.00046 -0.00031 -0.00016
Cl3 0.00090 -0.00046 0.00023
Cl4 0.00081 0.00037 -0.00071
Cl5 0.00008 0.00103 -0.00015
Cl6 0.00025 -0.00080 0.00083
Cl7 0.00031 -0.00102 0.00096
Cl8 -0.00052 -0.00020 0.00068
Cl9 -0.00048 0.00043 0.00112
Cl10 0.00034 0.00078 0.00042
Cl11 0.00081 0.00024 -0.00039
Cl12 -0.00025 0.00024 0.00095
Cl13 -0.00098 0.00023 0.00025
Cl14 0.00030 -0.00078 -0.00079
Cl15 0.00071 -0.00028 -0.00038
Cl16 0.00019 -0.00040 -0.00024
Cl17 -0.00033 0.00099 -0.00073
Cl18 0.00032 -0.00084 0.00048
Cl19 -0.00022 -0.00134 0.00026
Cl20 -0.00072 -0.00031 -0.00018
Cl21 -0.00034 0.00053 0.00066
Cl22 0.00011 0.00089 -0.00035
Cl23 0.00073 -0.00020 0.00019
Cl24 -0.00034 -0.00008 0.00025
Cl25 -0.00097 0.00058 -0.00011
Cl26 0.00050 -0.00055 -0.00062
Cl27 0.00040 -0.00055 -0.00069
Cl28 0.00049 0.00005 -0.00145
Cl29 -0.00015 0.00103 -0.00069
Cl30 0.00005 -0.00074 0.00017
Cl31 -0.00018 -0.00110 -0.00018
Cl32 -0.00081 -0.00019 0.00068
Cl33 -0.00036 0.00038 0.00007
Cl34 -0.00002 0.00071 -0.00065
Cl35 0.00067 0.00009 -0.00103
Cl36 -0.00084 -0.00027 0.00077
Rb1 -0.00036 -0.00013 -0.00039
Rb2 0.00014 -0.00005 0.00023
Rb3 0.00024 -0.00018 0.00062
Rb4 -0.00031 0.00002 -0.00020
Tl1 0.00029 0.00064 -0.00016
Tl2 -0.00036 -0.00035 -0.00053
Tl3 -0.00048 0.00039 -0.00084
Tl4 -0.00032 -0.00014 0.00036
V1 -0.00026 -0.00027 -0.00056
V2 -0.00014 -0.00021 -0.00076
V3 0.00009 0.00000 -0.00033
V4 -0.00023 -0.00019 -0.00093
V5 0.00044 0.00040 0.00049
V6 -0.00017 0.00008 -0.00003
V7 -0.00011 0.00021 -0.00067
V8 -0.00010 -0.00029 0.00085
V9 0.00038 -0.00002 0.00074
V10 0.00013 0.00026 0.00064
V11 0.00010 0.00010 0.00092
V12 0.00005 0.00002 0.00004
K1 -0.00023 0.00032 -0.00054
K2 0.00027 0.00057 0.00053
K3 0.00022 0.00066 -0.00002
K4 0.00011 -0.00037 0.00040

Cl1 moved by 0.01500 -0.00002 -0.00005
Cl1 -0.07108 0.02805 0.00176
Cl2 0.00467 -0.00198 0.00144
Cl3 0.00067 -0.00027 0.00025
Cl4 0.00652 -0.00362 -0.00779
Cl5 0.00534 0.00356 0.00173
Cl6 0.00230 -0.00481 0.00177
Cl7 -0.00044 -0.00518 0.00036
Cl8 0.00048 -0.00075 0.00410
Cl9 -0.00031 -0.00005 0.00103
Cl10 0.00044 0.00067 0.00036
Cl11 0.00072 0.00012 -0.00028
Cl12 -0.00012 0.00014 0.00084
Cl13 -0.00049 0.00040 0.00043
Cl14 0.00011 -0.00073 -0.00078
Cl15 0.00060 -0.00025 -0.00028
Cl16 0.00421 -0.00129 -0.00380
Cl17 -0.00035 0.00093 -0.00080
Cl18 0.00030 -0.00074 0.00050
Cl19 0.00043 -0.00151 0.00035
Cl20 -0.00073 -0.00032 -0.00026
Cl21 0.00011 0.00113 0.00036
Cl22 -0.00040 0.00109 -0.00079
Cl23 0.00050 0.00023 0.00023
Cl24 -0.00043 -0.00012 0.00029
Cl25 -0.00043 0.00041 -0.00024
Cl26 -0.00120 -0.00032 -0.00052
Cl27 0.00055 -0.00058 -0.00056
Cl28 0.00052 0.00011 -0.00127
Cl29 -0.00059 0.00193 0.00149
Cl30 0.00006 -0.00055 -0.00002
Cl31 -0.00011 -0.00100 0.00001
Cl32 0.00022 0.00331 0.00327
Cl33 -0.00040 0.00042 0.00005
Cl34 0.00009 0.00069 -0.00053
Cl35 0.00070 0.00006 -0.00091
Cl36 -0.00052 -0.00009 0.00066
Rb1 -0.00021 -0.00033 -0.00037
Rb2 0.00107 0.00049 0.00124
Rb3 0.00047 -0.00018 0.00074
Rb4 -0.00043 0.00001 -0.00021
Tl1 0.00017 -0.00068 0.00102
Tl2 -0.00063 0.00054 -0.00107
Tl3 -0.00121 -0.00006 -0.00089
Tl4 -0.00034 -0.00007 0.00032
V1 0.04198 -0.01559 0.00288
V2 0.00039 0.00041 -0.00058
V3 0.01036 -0.00504 -0.00443
V4 -0.00027 -0.00044 -0.00108
V5 0.00039 0.00024 0.00120
V6 0.00000 -0.00015 0.00008
V7 -0.00239 -0.00030 -0.00235
V8 0.00012 -0.00043 0.00099
V9 0.00029 -0.00024 -0.00011
V10 -0.00006 0.00016 0.00062
V11 0.00003 0.00019 0.00095
V12 -0.00042 0.00037 -0.00061
K1 0.00118 0.00061 -0.00108
K2 0.00027 0.00053 0.00013
K3 -0.00009 0.00128 0.00026
K4 -0.00257 -0.00042 -0.00009

Cl1 moved by -0.01500 0.00002 0.00005
Cl1 0.07370 -0.02864 0.00031
Cl2 -0.00381 0.00138 -0.00178
Cl3 0.00112 -0.00065 0.00020
Cl4 -0.00499 0.00444 0.00650
Cl5 -0.00527 -0.00154 -0.00204
Cl6 -0.00177 0.00312 -0.00010
Cl7 0.00113 0.00309 0.00157
Cl8 -0.00148 0.00035 -0.00275
Cl9 -0.00064 0.00090 0.00121
Cl10 0.00024 0.00089 0.00048
Cl11 0.00089 0.00036 -0.00050
Cl12 -0.00037 0.00034 0.00106
Cl13 -0.00146 0.00005 0.00006
Cl14 0.00049 -0.00082 -0.00080
Cl15 0.00083 -0.00031 -0.00047
Cl16 -0.00374 0.00045 0.00321
Cl17 -0.00032 0.00104 -0.00067
Cl18 0.00034 -0.00093 0.00047
Cl19 -0.00086 -0.00117 0.00016
Cl20 -0.00070 -0.00030 -0.00010
Cl21 -0.00078 -0.00005 0.00096
Cl22 0.00061 0.00070 0.00007
Cl23 0.00097 -0.00062 0.00014
Cl24 -0.00024 -0.00003 0.00020
Cl25 -0.00152 0.00074 0.00003
Cl26 0.00221 -0.00079 -0.00074
Cl27 0.00024 -0.00052 -0.00082
Cl28 0.00046 -0.00002 -0.00162
Cl29 0.00026 0.00014 -0.00289
Cl30 0.00004 -0.00094 0.00037
Cl31 -0.00026 -0.00121 -0.00037
Cl32 -0.00183 -0.00363 -0.00186
Cl33 -0.00032 0.00033 0.00009
Cl34 -0.00013 0.00073 -0.00077
Cl35 0.00065 0.00012 -0.00114
Cl36 -0.00115 -0.00045 0.00088
Rb1 -0.00050 0.00007 -0.00041
Rb2 -0.00077 -0.00059 -0.00078
Rb3 0.00002 -0.00017 0.00050
Rb4 -0.00020 0.00003 -0.00019
Tl1 0.00043 0.00196 -0.00133
Tl2 -0.00009 -0.00123 0.00000
Tl3 0.00025 0.00084 -0.00078
Tl4 -0.00031 -0.00020 0.00039
V1 -0.04581 0.01659 -0.00457
V2 -0.00067 -0.00083 -0.00095
V3 -0.01007 0.00487 0.00361
V4 -0.00020 0.00005 -0.00079
V5 0.00049 0.00055 -0.00020
V6 -0.00034 0.00031 -0.00013
V7 0.00216 0.00073 0.00102
V8 -0.00032 -0.00014 0.00072
V9 0.00050 0.00022 0.00158
V10 0.00033 0.00036 0.00065
V11 0.00018 0.00000 0.00089
V12 0.00051 -0.00033 0.00068
K1 -0.00163 0.00000 0.00002
K2 0.00028 0.00061 0.00093
K3 0.00052 0.00005 -0.00029
K4 0.00276 -0.00031 0.00088

Cl1 moved by 0.00473 0.01423 -0.00001
Cl1 0.00363 -0.05346 -0.02568
Cl2 0.00095 -0.00236 -0.00021
Cl3 0.00093 0.00095 0.00063
Cl4 0.00057 -0.00261 -0.00191
Cl5 0.00482 0.00068 0.00118
Cl6 -0.00232 0.00225 -0.00026
Cl7 -0.00586 0.00727 0.00053
Cl8 -0.00077 -0.00111 0.00074
Cl9 -0.00076 0.00128 0.00116
Cl10 0.00037 0.00150 0.00030
Cl11 0.00075 0.00062 -0.00066
Cl12 -0.00022 0.00079 0.00110
Cl13 -0.00092 0.00017 0.00063
Cl14 0.00025 -0.00091 -0.00046
Cl15 0.00068 0.00002 -0.00028
Cl16 -0.00031 -0.00119 0.00018
Cl17 -0.00041 0.00099 -0.00036
Cl18 0.00052 -0.00017 0.00067
Cl19 0.00017 -0.00187 0.00009
Cl20 -0.00080 -0.00027 0.00016
Cl21 -0.00006 0.00159 0.00028
Cl22 -0.00034 0.00130 -0.00106
Cl23 0.00079 0.00073 0.00011
Cl24 -0.00036 -0.00008 0.00020
Cl25 -0.00066 0.00048 0.00017
Cl26 0.00025 0.00050 0.00215
Cl27 0.00041 -0.00067 -0.00095
Cl28 0.00059 0.00003 -0.00088
Cl29 0.00019 -0.00087 0.00016
Cl30 0.00008 -0.00084 -0.00002
Cl31 0.00005 -0.00083 0.00018
Cl32 0.00196 0.00298 0.00323
Cl33 -0.00033 0.00049 -0.00022
Cl34 -0.00010 0.00103 -0.00087
Cl35 0.00067 0.00009 -0.00133
Cl36 -0.00067 -0.00005 0.00040
Rb1 -0.00050 -0.00110 -0.00031
Rb2 0.00086 0.00177 0.00227
Rb3 0.00042 -0.00003 0.00024
Rb4 -0.00038 -0.00003 -0.00029
Tl1 0.00043 0.00212 0.00054
Tl2 0.00003 -0.00068 0.00021
Tl3 -0.00052 -0.00054 -0.00130
Tl4 -0.00030 -0.00017 0.00065
V1 -0.00279 0.01180 -0.00044
V2 0.00019 -0.00168 -0.00075
V3 -0.00136 0.02837 0.01903
V4 -0.00043 -0.00147 -0.00147
V5 0.00045 0.00070 -0.00013
V6 -0.00008 -0.00063 0.00020
V7 -0.00031 0.00161 -0.00139
V8 0.00002 -0.00048 0.00121
V9 -0.00034 0.00017 -0.00092
V10 0.00006 0.00016 0.00113
V11 -0.00006 0.00010 0.00037
V12 0.00022 -0.00068 0.00089
K1 -0.00002 0.00085 0.00036
K2 0.00022 0.00051 0.00029
K3 0.00052 0.00034 -0.00029
K4 -0.00008 0.00059 0.00082

Cl1 moved by -0.00473 -0.01423 0.00001
Cl1 -0.00420 0.05318 0.02588
Cl2 -0.00001 0.00173 -0.00010
Cl3 0.00086 -0.00191 -0.00018
Cl4 0.00113 0.00333 0.00041
Cl5 -0.00474 0.00139 -0.00149
Cl6 0.00288 -0.00391 0.00194
Cl7 0.00634 -0.00912 0.00142
Cl8 -0.00024 0.00071 0.00066
Cl9 -0.00020 -0.00043 0.00108
Cl10 0.00031 0.00006 0.00054
Cl11 0.00086 -0.00015 -0.00012
Cl12 -0.00027 -0.00032 0.00080
Cl13 -0.00104 0.00028 -0.00012
Cl14 0.00035 -0.00064 -0.00112
Cl15 0.00075 -0.00057 -0.00047
Cl16 0.00066 0.00041 -0.00063
Cl17 -0.00025 0.00099 -0.00111
Cl18 0.00012 -0.00150 0.00029
Cl19 -0.00059 -0.00082 0.00042
Cl20 -0.00063 -0.00035 -0.00051
Cl21 -0.00060 -0.00051 0.00103
Cl22 0.00055 0.00048 0.00035
Cl23 0.00067 -0.00112 0.00026
Cl24 -0.00032 -0.00007 0.00030
Cl25 -0.00129 0.00067 -0.00039
Cl26 0.00075 -0.00160 -0.00337
Cl27 0.00038 -0.00042 -0.00042
Cl28 0.00039 0.00006 -0.00202
Cl29 -0.00050 0.00292 -0.00158
Cl30 0.00002 -0.00064 0.00037
Cl31 -0.00042 -0.00138 -0.00054
Cl32 -0.00354 -0.00330 -0.00181
Cl33 -0.00039 0.00026 0.00037
Cl34 0.00006 0.00039 -0.00042
Cl35 0.00068 0.00009 -0.00073
Cl36 -0.00101 -0.00048 0.00115
Rb1 -0.00021 0.00084 -0.00048
Rb2 -0.00059 -0.00197 -0.00197
Rb3 0.00007 -0.00032 0.00101
Rb4 -0.00024 0.00007 -0.00011
Tl1 0.00023 -0.00071 -0.00095
Tl2 -0.00076 0.00000 -0.00128
Tl3 -0.00043 0.00131 -0.00036
Tl4 -0.00035 -0.00010 0.00006
V1 0.00245 -0.01251 -0.00067
V2 -0.00048 0.00128 -0.00078
V3 0.00132 -0.02731 -0.01841
V4 -0.00003 0.00109 -0.00039
V5 0.00042 0.00010 0.00111
V6 -0.00026 0.00080 -0.00025
V7 0.00009 -0.00120 0.00005
V8 -0.00023 -0.00009 0.00050
V9 0.00111 -0.00019 0.00241
V10 0.00021 0.00035 0.00014
V11 0.00026 0.00010 0.00147
V12 -0.00013 0.00073 -0.00082
K1 -0.00046 -0.00029 -0.00136
K2 0.00032 0.00063 0.00077
K3 -0.00008 0.00100 0.00025
K4 0.00029 -0.00134 -0.00002

Cl1 moved by 0.00332 0.00541 0.01359
Cl1 -0.00548 -0.04290 -0.06035
Cl2 0.00188 -0.00171 -0.00157
Cl3 0.00085 0.00026 -0.00005
Cl4 -0.00647 0.00175 0.00053
Cl5 0.00384 0.00176 0.00001
Cl6 0.00007 -0.00113 -0.00011
Cl7 -0.00251 0.00099 -0.00223
Cl8 0.00314 -0.00219 0.00351
Cl9 -0.00059 0.00070 0.00083
Cl10 0.00031 0.00115 -0.00002
Cl11 0.00082 0.00030 -0.00058
Cl12 -0.00026 0.00059 0.00077
Cl13 -0.00093 0.00056 0.00094
Cl14 0.00022 -0.00069 0.00001
Cl15 0.00073 -0.00017 -0.00003
Cl16 -0.00250 -0.00010 0.00156
Cl17 -0.00033 0.00116 -0.00003
Cl18 0.00057 -0.00025 0.00071
Cl19 0.00012 -0.00161 0.00085
Cl20 -0.00079 -0.00014 0.00060
Cl21 -0.00047 0.00033 0.00090
Cl22 0.00011 0.00066 -0.00007
Cl23 0.00088 -0.00020 0.00001
Cl24 -0.00043 -0.00031 0.00079
Cl25 -0.00066 0.00085 0.00063
Cl26 0.00038 0.00263 0.00202
Cl27 0.00054 -0.00090 -0.00069
Cl28 0.00071 0.00033 -0.00033
Cl29 0.00166 0.00189 0.00533
Cl30 -0.00001 -0.00107 0.00048
Cl31 0.00022 -0.00060 0.00032
Cl32 0.00247 0.00298 0.00130
Cl33 -0.00031 0.00032 0.00028
Cl34 -0.00009 0.00097 -0.00062
Cl35 0.00064 -0.00006 -0.00075
Cl36 -0.00087 -0.00029 0.00047
Rb1 -0.00048 -0.00097 0.00006
Rb2 0.00128 0.00261 0.00452
Rb3 0.00063 -0.00022 -0.00052
Rb4 -0.00043 0.00012 -0.00086
Tl1 0.00059 0.00192 0.00117
Tl2 -0.00015 0.00011 -0.00008
Tl3 -0.00070 -0.00053 -0.00081
Tl4 -0.00033 0.00008 -0.00020
V1 0.00739 0.00168 0.00987
V2 0.00033 -0.00070 -0.00023
V3 -0.00312 0.02907 0.03282
V4 -0.00023 -0.00067 -0.00079
V5 0.00030 0.00030 -0.00085
V6 -0.00033 -0.00003 -0.00043
V7 -0.00083 0.00065 -0.00107
V8 -0.00009 -0.00006 0.00023
V9 -0.00120 -0.00121 -0.00096
V10 0.00000 0.00043 0.00054
V11 -0.00027 -0.00035 -0.00037
V12 0.00013 -0.00009 0.00055
K1 -0.00003 0.00108 0.00108
K2 0.00025 0.00040 -0.00048
K3 0.00055 0.00000 0.00015
K4 -0.00069 0.00050 0.00124

Cl1 moved by -0.00332 -0.00541 -0.01359
Cl1 0.00530 0.04156 0.05978
Cl2 -0.00095 0.00109 0.00127
Cl3 0.00095 -0.00119 0.00051
Cl4 0.00806 -0.00102 -0.00199
Cl5 -0.00372 0.00030 -0.00028
Cl6 0.00042 -0.00047 0.00176
Cl7 0.00317 -0.00312 0.00413
Cl8 -0.00426 0.00184 -0.00220
Cl9 -0.00036 0.00016 0.00141
Cl10 0.00037 0.00041 0.00086
Cl11 0.00079 0.00018 -0.00020
Cl12 -0.00023 -0.00011 0.00114
Cl13 -0.00102 -0.00011 -0.00044
Cl14 0.00038 -0.00085 -0.00159
Cl15 0.00070 -0.00039 -0.00072
Cl16 0.00293 -0.00070 -0.00204
Cl17 -0.00033 0.00081 -0.00143
Cl18 0.00006 -0.00144 0.00025
Cl19 -0.00056 -0.00107 -0.00033
Cl20 -0.00064 -0.00048 -0.00095
Cl21 -0.00020 0.00073 0.00043
Cl22 0.00011 0.00111 -0.00063
Cl23 0.00059 -0.00021 0.00036
Cl24 -0.00024 0.00015 -0.00029
Cl25 -0.00129 0.00031 -0.00085
Cl26 0.00061 -0.00367 -0.00324
Cl27 0.00026 -0.00020 -0.00069
Cl28 0.00027 -0.00024 -0.00257
Cl29 -0.00194 0.00020 -0.00657
Cl30 0.00010 -0.00042 -0.00014
Cl31 -0.00059 -0.00161 -0.00069
Cl32 -0.00406 -0.00333 0.00006
Cl33 -0.00040 0.00043 -0.00013
Cl34 0.00004 0.00046 -0.00068
Cl35 0.00071 0.00024 -0.00131
Cl36 -0.00081 -0.00025 0.00107
Rb1 -0.00024 0.00071 -0.00084
Rb2 -0.00107 -0.00302 -0.00447
Rb3 -0.00015 -0.00014 0.00176
Rb4 -0.00019 -0.00008 0.00046
Tl1 -0.00002 -0.00064 -0.00150
Tl2 -0.00057 -0.00079 -0.00099
Tl3 -0.00025 0.00131 -0.00086
Tl4 -0.00032 -0.00036 0.00091
V1 -0.00786 -0.00226 -0.01098
V2 -0.00061 0.00029 -0.00131
V3 0.00293 -0.02668 -0.03126
V4 -0.00023 0.00030 -0.00108
V5 0.00057 0.00049 0.00183
V6 -0.00002 0.00020 0.00037
V7 0.00062 -0.00023 -0.00029
V8 -0.00012 -0.00051 0.00148
V9 0.00196 0.00118 0.00244
V10 0.00026 0.00009 0.00073
V11 0.00047 0.00055 0.00222
V12 -0.00004 0.00013 -0.00046
K1 -0.00044 -0.00048 -0.00214
K2 0.00029 0.00074 0.00154
K3 -0.00011 0.00133 -0.00018
K4 0.00090 -0.00124 -0.00043

Cl2 moved by 0.01500 -0.00002 -0.00005
Cl1 0.00394 -0.00054 0.00159
Cl2 -0.07387 0.02734 0.00210
Cl3 0.00101 -0.00082 0.00018
Cl4 0.00208 -0.00007 0.00280
Cl5 -0.00086 -0.00401 -0.00119
Cl6 0.00032 -0.00084 0.00083
Cl7 0.00630 0.00126 0.00167
Cl8 0.00553 -0.00388 -0.00714
Cl9 -0.00057 0.00056 0.00118
Cl10 -0.00018 -0.00059 0.00012
Cl11 0.00076 0.00018 -0.00034
Cl12 -0.00055 0.00044 0.00106
Cl13 -0.00265 0.00041 0.00028
Cl14 0.00078 -0.00075 -0.00074
Cl15 0.00118 -0.00014 -0.00075
Cl16 0.00098 0.00281 0.00225
Cl17 -0.00027 0.00117 -0.00059
Cl18 0.00031 -0.00107 0.00047
Cl19 -0.00057 -0.00061 0.00202
Cl20 -0.00072 -0.00024 0.00002
Cl21 -0.00051 0.00002 0.00085
Cl22 0.00152 -0.00036 0.00151
Cl23 0.00100 -0.00094 0.00006
Cl24 -0.00030 -0.00022 0.00038
Cl25 -0.00120 0.00066 -0.00009
Cl26 0.00106 -0.00039 -0.00050
Cl27 0.00035 -0.00051 -0.00068
Cl28 0.00051 0.00007 -0.00152
Cl29 0.00033 0.00117 -0.00047
Cl30 0.00006 -0.00094 0.00041
Cl31 -0.00019 -0.00115 -0.00027
Cl32 0.00390 -0.00136 -0.00371
Cl33 -0.00022 0.00034 0.00021
Cl34 -0.00007 0.00068 -0.00060
Cl35 0.00068 0.00005 -0.00132
Cl36 -0.00096 -0.00035 0.00090
Rb1 -0.00061 0.00004 -0.00035
Rb2 -0.00054 0.00041 0.00057
Rb3 0.00019 -0.00025 0.00040
Rb4 -0.00022 0.00003 -0.00026
Tl1 0.00075 0.00151 0.00044
Tl2 0.00124 -0.00067 -0.00020
Tl3 -0.00007 0.00056 -0.00060
Tl4 -0.00038 -0.00006 -0.00004
V1 0.04038 -0.01597 0.00299
V2 0.00012 0.00013 -0.00086
V3 -0.00235 -0.00088 -0.00160
V4 -0.00011 0.00047 -0.00089
V5 0.00055 0.00011 -0.00030
V6 -0.00043 0.00071 -0.00024
V7 0.01073 -0.00458 -0.00438
V8 -0.00059 0.00021 0.00050
V9 0.00031 -0.00031 0.00165
V10 0.00014 0.00034 0.00060
V11 0.00007 0.00003 0.00087
V12 0.00020 -0.00002 -0.00009
K1 -0.00042 0.00077 -0.00082
K2 0.00042 0.00056 0.00098
K3 0.00072 0.00029 -0.00022
K4 0.00102 -0.00081 0.00089

Cl2 moved by -0.01500 0.00002 0.00005
Cl1 -0.00453 0.00125 -0.00019
Cl2 0.07190 -0.02675 -0.00296
Cl3 0.00079 -0.00010 0.00027
Cl4 -0.00050 0.00082 -0.00422
Cl5 0.00095 0.00613 0.00090
Cl6 0.00019 -0.00077 0.00083
Cl7 -0.00561 -0.00326 0.00030
Cl8 -0.00648 0.00341 0.00836
Cl9 -0.00039 0.00029 0.00106
Cl10 0.00087 0.00213 0.00071
Cl11 0.00086 0.00030 -0.00044
Cl12 0.00006 0.00004 0.00085
Cl13 0.00070 0.00006 0.00024
Cl14 -0.00018 -0.00080 -0.00084
Cl15 0.00024 -0.00040 0.00000
Cl16 -0.00059 -0.00366 -0.00277
Cl17 -0.00039 0.00080 -0.00087
Cl18 0.00032 -0.00059 0.00049
Cl19 0.00017 -0.00208 -0.00148
Cl20 -0.00071 -0.00038 -0.00037
Cl21 -0.00015 0.00106 0.00047
Cl22 -0.00134 0.00218 -0.00228
Cl23 0.00047 0.00057 0.00031
Cl24 -0.00037 0.00006 0.00012
Cl25 -0.00075 0.00049 -0.00012
Cl26 -0.00006 -0.00071 -0.00074
Cl27 0.00044 -0.00058 -0.00070
Cl28 0.00047 0.00002 -0.00137
Cl29 -0.00063 0.00089 -0.00091
Cl30 0.00004 -0.00054 -0.00007
Cl31 -0.00017 -0.00106 -0.00008
Cl32 -0.00562 0.00102 0.00520
Cl33 -0.00050 0.00042 -0.00007
Cl34 0.00003 0.00074 -0.00070
Cl35 0.00066 0.00013 -0.00073
Cl36 -0.00072 -0.00018 0.00064
Rb1 -0.00011 -0.00031 -0.00044
Rb2 0.00082 -0.00051 -0.00011
Rb3 0.00029 -0.00011 0.00084
Rb4 -0.00040 0.00000 -0.00014
Tl1 -0.00044 -0.00020 -0.00083
Tl2 -0.00191 0.00004 -0.00091
Tl3 -0.00089 0.00020 -0.00107
Tl4 -0.00028 -0.00021 0.00075
V1 -0.03766 0.01399 -0.00357
V2 -0.00040 -0.00054 -0.00066
V3 0.00254 0.00087 0.00092
V4 -0.00036 -0.00086 -0.00098
V5 0.00030 0.00068 0.00127
V6 0.00008 -0.00056 0.00019
V7 -0.01105 0.00515 0.00314
V8 0.00040 -0.00079 0.00122
V9 0.00046 0.00028 -0.00019
V10 0.00013 0.00018 0.00067
V11 0.00013 0.00017 0.00097
V12 -0.00011 0.00006 0.00017
K1 -0.00004 -0.00013 -0.00026
K2 0.00013 0.00058 0.00007
K3 -0.00028 0.00104 0.00020
K4 -0.00083 0.00006 -0.00006

Cl2 moved by 0.00473 0.01423 -0.00001
Cl1 -0.00059 -0.00142 0.00048
Cl2 0.00288 -0.05085 -0.02373
Cl3 0.00045 0.00041 0.00025
Cl4 0.00032 -0.00049 -0.00084
Cl5 -0.00566 0.01016 0.00042
Cl6 0.00054 -0.00020 0.00075
Cl7 0.00484 -0.00169 0.00205
Cl8 -0.00084 -0.00299 -0.00038
Cl9 -0.00032 0.00086 0.00122
Cl10 -0.00054 0.00657 0.00139
Cl11 0.00090 0.00047 -0.00015
Cl12 -0.00023 0.00127 0.00102
Cl13 -0.00122 0.00141 0.00301
Cl14 0.00062 -0.00094 -0.00051
Cl15 0.00145 0.00078 -0.00110
Cl16 0.00306 0.00269 0.00255
Cl17 -0.00011 0.00141 -0.00041
Cl18 0.00024 -0.00028 0.00040
Cl19 0.00049 -0.00303 0.00145
Cl20 -0.00061 -0.00037 0.00036
Cl21 -0.00090 0.00068 0.00040
Cl22 0.00073 0.00054 -0.00066
Cl23 0.00077 -0.00004 0.00012
Cl24 -0.00025 -0.00008 0.00004
Cl25 -0.00097 0.00051 0.00002
Cl26 0.00057 -0.00059 -0.00036
Cl27 0.00039 -0.00043 -0.00084
Cl28 0.00042 0.00012 -0.00121
Cl29 -0.00006 0.00086 -0.00061
Cl30 0.00001 -0.00067 0.00002
Cl31 -0.00015 -0.00117 0.00007
Cl32 -0.00100 -0.00111 0.00070
Cl33 -0.00030 0.00029 -0.00003
Cl34 -0.00003 0.00070 -0.00064
Cl35 0.00059 -0.00008 -0.00195
Cl36 -0.00078 0.00000 0.00047
Rb1 -0.00023 -0.00036 -0.00066
Rb2 0.00026 -0.00042 0.00007
Rb3 0.00022 -0.00056 0.00042
Rb4 -0.00027 -0.00027 0.00000
Tl1 0.00114 0.00186 0.00045
Tl2 -0.00063 -0.00057 0.00104
Tl3 -0.00100 -0.00156 -0.00097
Tl4 -0.00056 0.00025 0.00012
V1 -0.00171 0.01019 -0.00045
V2 -0.00067 -0.00146 -0.00106
V3 -0.00003 0.00101 -0.00088
V4 0.00027 -0.00111 -0.00040
V5 -0.00032 0.00054 -0.00118
V6 -0.00031 -0.00019 0.00014
V7 -0.00139 0.02759 0.01679
V8 -0.00027 -0.00023 0.00143
V9 0.00028 0.00006 0.00036
V10 0.00015 0.00022 0.00118
V11 -0.00006 0.00010 0.00055
V12 -0.00010 -0.00043 0.00002
K1 -0.00012 0.00025 -0.00031
K2 0.00046 0.00090 0.00025
K3 -0.00008 0.00020 -0.00140
K4 0.00022 0.00071 0.00076

Cl2 moved by -0.00473 -0.01423 0.00001
Cl1 -0.00007 0.00218 0.00088
Cl2 -0.00219 0.05113 0.02468
Cl3 0.00134 -0.00133 0.00020
Cl4 0.00127 0.00124 -0.00062
Cl5 0.00597 -0.00830 -0.00074
Cl6 -0.00003 -0.00140 0.00091
Cl7 -0.00412 -0.00036 -0.00010
Cl8 -0.00026 0.00262 0.00180
Cl9 -0.00064 0.00000 0.00102
Cl10 0.00117 -0.00482 -0.00051
Cl11 0.00071 0.00001 -0.00063
Cl12 -0.00026 -0.00077 0.00089
Cl13 -0.00072 -0.00095 -0.00254
Cl14 -0.00003 -0.00061 -0.00107
Cl15 -0.00001 -0.00131 0.00033
Cl16 -0.00272 -0.00355 -0.00309
Cl17 -0.00055 0.00057 -0.00105
Cl18 0.00040 -0.00138 0.00057
Cl19 -0.00091 0.00037 -0.00089
Cl20 -0.00082 -0.00025 -0.00071
Cl21 0.00022 0.00038 0.00091
Cl22 -0.00050 0.00123 -0.00005
Cl23 0.00069 -0.00036 0.00026
Cl24 -0.00043 -0.00007 0.00045
Cl25 -0.00098 0.00064 -0.00024
Cl26 0.00044 -0.00051 -0.00089
Cl27 0.00040 -0.00066 -0.00053
Cl28 0.00056 -0.00003 -0.00169
Cl29 -0.00025 0.00121 -0.00077
Cl30 0.00008 -0.00081 0.00032
Cl31 -0.00022 -0.00103 -0.00043
Cl32 -0.00059 0.00071 0.00063
Cl33 -0.00042 0.00046 0.00018
Cl34 -0.00001 0.00071 -0.00066
Cl35 0.00075 0.00026 -0.00012
Cl36 -0.00090 -0.00053 0.00108
Rb1 -0.00048 0.00010 -0.00013
Rb2 0.00002 0.00030 0.00039
Rb3 0.00026 0.00020 0.00082
Rb4 -0.00035 0.00030 -0.00040
Tl1 -0.00054 -0.00055 -0.00076
Tl2 -0.00003 -0.00003 -0.00215
Tl3 0.00004 0.00232 -0.00071
Tl4 -0.00009 -0.00052 0.00059
V1 0.00100 -0.01058 -0.00069
V2 0.00037 0.00103 -0.00047
V3 0.00021 -0.00100 0.00022
V4 -0.00072 0.00072 -0.00145
V5 0.00119 0.00024 0.00216
V6 -0.00004 0.00035 -0.00019
V7 0.00143 -0.02822 -0.01940
V8 0.00005 -0.00034 0.00029
V9 0.00049 -0.00009 0.00112
V10 0.00012 0.00030 0.00010
V11 0.00026 0.00010 0.00128
V12 0.00018 0.00047 0.00006
K1 -0.00033 0.00038 -0.00077
K2 0.00008 0.00024 0.00080
K3 0.00051 0.00113 0.00136
K4 -0.00004 -0.00152 0.00015

Cl2 moved by 0.00332 0.00541 0.01359
Cl1 0.00147 -0.00094 -0.00088
Cl2 -0.00401 -0.03964 -0.05414
Cl3 0.00069 -0.00009 0.00000
Cl4 0.00499 -0.00155 0.00230
Cl5 -0.00229 0.00240 -0.00298
Cl6 0.00036 -0.00083 0.00062
Cl7 0.00446 -0.00021 0.00050
Cl8 -0.00666 0.00086 0.00180
Cl9 -0.00036 0.00074 0.00101
Cl10 -0.00039 0.00498 0.00018
Cl11 0.00086 0.00038 0.00000
Cl12 -0.00005 0.00043 0.00061
Cl13 -0.00108 0.00328 0.00270
Cl14 0.00057 -0.00060 -0.00018
Cl15 0.00076 -0.00022 -0.00032
Cl16 0.00321 0.00234 0.00075
Cl17 0.00005 0.00147 -0.00027
Cl18 0.00019 -0.00061 0.00028
Cl19 0.00171 -0.00104 0.00560
Cl20 -0.00054 -0.00007 0.00080
Cl21 -0.00040 0.00024 0.00043
Cl22 0.00037 0.00035 0.00013
Cl23 0.00070 -0.00031 -0.00021
Cl24 -0.00035 -0.00024 0.00041
Cl25 -0.00100 0.00089 0.00067
Cl26 0.00051 -0.00023 0.00002
Cl27 0.00037 -0.00078 -0.00043
Cl28 0.00042 0.00020 -0.00079
Cl29 0.00009 0.00086 -0.00022
Cl30 0.00005 -0.00104 0.00057
Cl31 -0.00005 -0.00092 0.00034
Cl32 -0.00432 0.00044 0.00255
Cl33 -0.00017 0.00028 0.00033
Cl34 -0.00004 0.00067 -0.00035
Cl35 0.00057 -0.00014 -0.00097
Cl36 -0.00084 -0.00037 0.00080
Rb1 -0.00025 -0.00058 -0.00050
Rb2 0.00009 -0.00045 0.00062
Rb3 0.00024 -0.00051 -0.00028
Rb4 -0.00031 0.00004 -0.00049
Tl1 0.00213 0.00126 0.00239
Tl2 -0.00066 -0.00058 0.00169
Tl3 -0.00055 -0.00055 -0.00024
Tl4 -0.00072 0.00041 -0.00074
V1 0.00512 0.00159 0.00835
V2 -0.00056 -0.00093 -0.00068
V3 -0.00068 0.00025 -0.00051
V4 0.00013 -0.00048 0.00021
V5 -0.00089 -0.00050 -0.00100
V6 -0.00015 0.00026 0.00008
V7 -0.00335 0.02835 0.03175
V8 -0.00025 0.00002 0.00039
V9 0.00022 -0.00027 -0.00054
V10 0.00005 0.00051 0.00032
V11 -0.00023 -0.00039 -0.00018
V12 0.00002 0.00001 -0.00017
K1 -0.00031 0.00088 -0.00060
K2 0.00061 0.00066 -0.00031
K3 -0.00023 -0.00089 -0.00183
K4 0.00072 0.00093 0.00061

Cl2 moved by -0.00332 -0.00541 -0.01359
Cl1 -0.00211 0.00169 0.00222
Cl2 0.00462 0.04139 0.05612
Cl3 0.00110 -0.00083 0.00045
Cl4 -0.00328 0.00224 -0.00368
Cl5 0.00242 -0.00024 0.00272
Cl6 0.00015 -0.00078 0.00104
Cl7 -0.00378 -0.00183 0.00141
Cl8 0.00564 -0.00124 -0.00042
Cl9 -0.00060 0.00012 0.00122
Cl10 0.00104 -0.00335 0.00064
Cl11 0.00076 0.00010 -0.00078
Cl12 -0.00044 0.00005 0.00130
Cl13 -0.00086 -0.00288 -0.00223
Cl14 0.00002 -0.00095 -0.00139
Cl15 0.00066 -0.00034 -0.00043
Cl16 -0.00285 -0.00318 -0.00123
Cl17 -0.00071 0.00050 -0.00119
Cl18 0.00044 -0.00106 0.00068
Cl19 -0.00216 -0.00167 -0.00521
Cl20 -0.00090 -0.00055 -0.00115
Cl21 -0.00027 0.00082 0.00089
Cl22 -0.00016 0.00143 -0.00084
Cl23 0.00077 -0.00008 0.00058
Cl24 -0.00032 0.00009 0.00008
Cl25 -0.00095 0.00026 -0.00088
Cl26 0.00050 -0.00087 -0.00127
Cl27 0.00043 -0.00031 -0.00095
Cl28 0.00056 -0.00011 -0.00210
Cl29 -0.00039 0.00121 -0.00116
Cl30 0.00004 -0.00045 -0.00022
Cl31 -0.00031 -0.00129 -0.00070
Cl32 0.00264 -0.00082 -0.00119
Cl33 -0.00055 0.00048 -0.00018
Cl34 -0.00001 0.00075 -0.00095
Cl35 0.00078 0.00032 -0.00108
Cl36 -0.00084 -0.00016 0.00074
Rb1 -0.00046 0.00032 -0.00028
Rb2 0.00019 0.00034 -0.00017
Rb3 0.00025 0.00015 0.00152
Rb4 -0.00031 0.00000 0.00009
Tl1 -0.00162 0.00005 -0.00269
Tl2 -0.00005 -0.00010 -0.00275
Tl3 -0.00041 0.00132 -0.00143
Tl4 0.00008 -0.00069 0.00145
V1 -0.00570 -0.00211 -0.00947
V2 0.00027 0.00051 -0.00085
V3 0.00085 -0.00025 -0.00014
V4 -0.00059 0.00009 -0.00207
V5 0.00177 0.00129 0.00198
V6 -0.00019 -0.00009 -0.00013
V7 0.00355 -0.03035 -0.03534
V8 0.00005 -0.00059 0.00131
V9 0.00056 0.00024 0.00202
V10 0.00022 0.00001 0.00095
V11 0.00043 0.00059 0.00201
V12 0.00007 0.00003 0.00026
K1 -0.00015 -0.00024 -0.00048
K2 -0.00007 0.00048 0.00137
K3 0.00066 0.00220 0.00178
K4 -0.00051 -0.00167 0.00022

Cl3 moved by 0.01500 -0.00002 -0.00005
Cl1 -0.00054 0.00049 0.00064
Cl2 0.00056 -0.00082 -0.00021
Cl3 -0.07389 0.02726 0.00240
Cl4 0.00076 0.00024 -0.00080
Cl5 0.00195 -0.00236 0.00085
Cl6 0.00529 0.00150 0.00240
Cl7 0.00038 -0.00117 0.00092
Cl8 -0.00059 -0.00041 0.00078
Cl9 0.00356 -0.00096 0.00246
Cl10 -0.00043 -0.00335 -0.00039
Cl11 0.00185 -0.00018 0.00327
Cl12 0.00586 -0.00361 -0.00623
Cl13 -0.00086 0.00018 0.00039
Cl14 0.00028 -0.00077 -0.00076
Cl15 0.00120 -0.00030 -0.00036
Cl16 0.00046 -0.00040 -0.00029
Cl17 -0.00030 0.00112 -0.00083
Cl18 0.00016 0.00001 0.00257
Cl19 -0.00008 -0.00143 0.00048
Cl20 -0.00070 -0.00034 -0.00007
Cl21 -0.00196 0.00084 0.00085
Cl22 0.00018 0.00105 -0.00019
Cl23 0.00169 0.00292 0.00260
Cl24 -0.00033 0.00004 0.00044
Cl25 -0.00100 0.00056 -0.00009
Cl26 0.00062 -0.00045 -0.00067
Cl27 0.00090 -0.00039 -0.00052
Cl28 0.00041 -0.00001 -0.00136
Cl29 -0.00020 0.00108 -0.00065
Cl30 0.00004 -0.00079 0.00008
Cl31 -0.00040 -0.00111 -0.00025
Cl32 -0.00093 -0.00013 0.00068
Cl33 -0.00056 0.00045 0.00006
Cl34 0.00043 0.00072 -0.00042
Cl35 0.00068 0.00012 -0.00116
Cl36 0.00348 -0.00126 -0.00301
Rb1 0.00041 0.00025 -0.00058
Rb2 0.00147 0.00068 -0.00083
Rb3 0.00017 -0.00014 0.00055
Rb4 -0.00011 0.00001 -0.00011
Tl1 0.00046 0.00034 -0.00010
Tl2 -0.00078 0.00043 -0.00018
Tl3 -0.00389 0.00017 -0.00122
Tl4 -0.00031 -0.00019 -0.00029
V1 0.00026 0.00037 -0.00045
V2 0.04588 -0.01679 0.00358
V3 0.00018 -0.00004 -0.00037
V4 0.00971 -0.00540 -0.00511
V5 0.00025 0.00037 0.00038
V6 -0.00028 -0.00021 -0.00081
V7 -0.00045 0.00060 -0.00132
V8 -0.00016 -0.00029 0.00086
V9 0.00042 -0.00007 0.00073
V10 0.00003 -0.00001 0.00146
V11 0.00024 0.00009 0.00094
V12 -0.00225 -0.00066 -0.00156
K1 0.00082 0.00084 0.00035
K2 0.00026 0.00060 0.00047
K3 0.00011 0.00124 -0.00032
K4 -0.00039 -0.00055 0.00038

Cl3 moved by -0.01500 0.00002 0.00005
Cl1 -0.00009 0.00026 0.00072
Cl2 0.00034 0.00020 -0.00011
Cl3 0.07242 -0.02683 -0.00270
Cl4 0.00087 0.00050 -0.00062
Cl5 -0.00181 0.00449 -0.00115
Cl6 -0.00471 -0.00308 -0.00072
Cl7 0.00024 -0.00087 0.00101
Cl8 -0.00044 0.00002 0.00057
Cl9 -0.00447 0.00178 -0.00020
Cl10 0.00105 0.00496 0.00122
Cl11 -0.00026 0.00066 -0.00405
Cl12 -0.00627 0.00401 0.00801
Cl13 -0.00109 0.00028 0.00011
Cl14 0.00032 -0.00078 -0.00081
Cl15 0.00023 -0.00026 -0.00039
Cl16 -0.00008 -0.00040 -0.00019
Cl17 -0.00037 0.00085 -0.00063
Cl18 0.00051 -0.00169 -0.00160
Cl19 -0.00035 -0.00125 0.00003
Cl20 -0.00074 -0.00027 -0.00028
Cl21 0.00129 0.00024 0.00048
Cl22 0.00003 0.00073 -0.00051
Cl23 -0.00022 -0.00338 -0.00227
Cl24 -0.00034 -0.00019 0.00006
Cl25 -0.00095 0.00059 -0.00012
Cl26 0.00039 -0.00065 -0.00057
Cl27 -0.00011 -0.00071 -0.00085
Cl28 0.00057 0.00010 -0.00154
Cl29 -0.00010 0.00099 -0.00073
Cl30 0.00006 -0.00070 0.00027
Cl31 0.00004 -0.00110 -0.00011
Cl32 -0.00069 -0.00025 0.00068
Cl33 -0.00016 0.00030 0.00009
Cl34 -0.00048 0.00070 -0.00087
Cl35 0.00067 0.00006 -0.00089
Cl36 -0.00525 0.00077 0.00468
Rb1 -0.00116 -0.00055 -0.00016
Rb2 -0.00120 -0.00077 0.00127
Rb3 0.00032 -0.00021 0.00069
Rb4 -0.00051 0.00002 -0.00030
Tl1 0.00011 0.00095 -0.00022
Tl2 0.00007 -0.00113 -0.00089
Tl3 0.00298 0.00059 -0.00042
Tl4 -0.00034 -0.00008 0.00100
V1 -0.00079 -0.00092 -0.00067
V2 -0.04279 0.01487 -0.00454
V3 0.00000 0.00004 -0.00029
V4 -0.01028 0.00517 0.00339
V5 0.00062 0.00042 0.00060
V6 -0.00008 0.00037 0.00076
V7 0.00025 -0.00018 -0.00001
V8 -0.00005 -0.00028 0.00084
V9 0.00035 0.00004 0.00075
V10 0.00023 0.00054 -0.00020
V11 -0.00004 0.00010 0.00089
V12 0.00236 0.00069 0.00163
K1 -0.00130 -0.00020 -0.00144
K2 0.00028 0.00054 0.00059
K3 0.00033 0.00009 0.00029
K4 0.00061 -0.00020 0.00043

Cl3 moved by 0.00473 0.01423 -0.00001
Cl1 -0.00020 0.00179 0.00084
Cl2 0.00015 0.00051 -0.00009
Cl3 0.00335 -0.05274 -0.01925
Cl4 0.00077 0.00081 -0.00065
Cl5 -0.00228 0.00364 -0.00134
Cl6 0.00491 -0.00132 0.00188
Cl7 0.00029 -0.00034 0.00074
Cl8 -0.00060 0.00026 0.00050
Cl9 -0.00046 -0.00151 0.00092
Cl10 -0.00612 0.00895 0.00007
Cl11 0.00054 -0.00073 -0.00033
Cl12 -0.00091 -0.00250 -0.00005
Cl13 -0.00099 0.00009 0.00009
Cl14 0.00040 -0.00060 -0.00107
Cl15 0.00102 -0.00045 -0.00014
Cl16 0.00034 -0.00019 -0.00050
Cl17 -0.00027 0.00085 -0.00086
Cl18 0.00091 -0.00253 0.00167
Cl19 -0.00027 -0.00104 0.00014
Cl20 -0.00073 -0.00030 -0.00029
Cl21 -0.00061 0.00184 0.00335
Cl22 0.00025 0.00122 0.00003
Cl23 0.00348 0.00293 0.00279
Cl24 -0.00025 -0.00005 0.00080
Cl25 -0.00101 0.00070 -0.00008
Cl26 0.00059 -0.00019 -0.00068
Cl27 0.00041 -0.00056 -0.00030
Cl28 0.00047 0.00001 -0.00146
Cl29 0.00005 0.00153 -0.00052
Cl30 0.00001 -0.00074 0.00053
Cl31 -0.00031 -0.00092 -0.00049
Cl32 -0.00058 0.00027 0.00053
Cl33 -0.00035 0.00029 0.00041
Cl34 0.00010 0.00041 -0.00052
Cl35 0.00061 0.00014 -0.00060
Cl36 -0.00147 -0.00109 0.00119
Rb1 0.00095 0.00304 -0.00136
Rb2 0.00067 0.00143 -0.00022
Rb3 0.00018 -0.00014 0.00045
Rb4 -0.00013 0.00018 -0.00063
Tl1 0.00015 -0.00073 0.00008
Tl2 0.00018 -0.00085 -0.00094
Tl3 -0.00081 0.00183 -0.00025
Tl4 -0.00034 -0.00028 0.00000
V1 0.00013 -0.00162 -0.00048
V2 -0.00174 0.01170 -0.00041
V3 -0.00008 -0.00098 -0.00064
V4 -0.00133 0.02558 0.01483
V5 0.00032 0.00031 0.00078
V6 -0.00093 0.00014 -0.00169
V7 0.00009 -0.00044 0.00004
V8 -0.00028 -0.00030 0.00030
V9 0.00030 -0.00046 0.00089
V10 0.00009 0.00041 -0.00003
V11 0.00019 0.00004 0.00115
V12 -0.00002 0.00127 -0.00058
K1 0.00027 0.00135 0.00014
K2 0.00028 0.00052 0.00062
K3 0.00056 0.00046 0.00054
K4 0.00007 -0.00091 0.00016

Cl3 moved by -0.00473 -0.01423 0.00001
Cl1 -0.00043 -0.00101 0.00053
Cl2 0.00076 -0.00113 -0.00023
Cl3 -0.00156 0.05291 0.02083
Cl4 0.00085 -0.00006 -0.00078
Cl5 0.00239 -0.00155 0.00102
Cl6 -0.00432 -0.00031 -0.00020
Cl7 0.00034 -0.00169 0.00118
Cl8 -0.00044 -0.00066 0.00085
Cl9 -0.00052 0.00237 0.00131
Cl10 0.00694 -0.00757 0.00075
Cl11 0.00105 0.00121 -0.00049
Cl12 0.00034 0.00301 0.00203
Cl13 -0.00097 0.00036 0.00041
Cl14 0.00020 -0.00095 -0.00052
Cl15 0.00040 -0.00010 -0.00061
Cl16 0.00004 -0.00061 0.00002
Cl17 -0.00039 0.00112 -0.00061
Cl18 -0.00027 0.00088 -0.00066
Cl19 -0.00016 -0.00164 0.00037
Cl20 -0.00071 -0.00032 -0.00007
Cl21 -0.00005 -0.00078 -0.00206
Cl22 -0.00004 0.00056 -0.00074
Cl23 -0.00205 -0.00339 -0.00247
Cl24 -0.00042 -0.00010 -0.00030
Cl25 -0.00094 0.00046 -0.00013
Cl26 0.00042 -0.00091 -0.00057
Cl27 0.00039 -0.00054 -0.00108
Cl28 0.00052 0.00008 -0.00144
Cl29 -0.00035 0.00054 -0.00086
Cl30 0.00008 -0.00075 -0.00019
Cl31 -0.00006 -0.00128 0.00013
Cl32 -0.00103 -0.00065 0.00083
Cl33 -0.00037 0.00046 -0.00026
Cl34 -0.00015 0.00101 -0.00078
Cl35 0.00073 0.00004 -0.00145
Cl36 -0.00018 0.00054 0.00034
Rb1 -0.00180 -0.00349 0.00073
Rb2 -0.00036 -0.00145 0.00057
Rb3 0.00031 -0.00022 0.00079
Rb4 -0.00050 -0.00014 0.00022
Tl1 0.00042 0.00201 -0.00039
Tl2 -0.00089 0.00014 -0.00012
Tl3 -0.00014 -0.00103 -0.00142
Tl4 -0.00031 0.00000 0.00072
V1 -0.00064 0.00106 -0.00064
V2 0.00126 -0.01195 -0.00114
V3 0.00025 0.00097 -0.00003
V4 0.00109 -0.02705 -0.01793
V5 0.00055 0.00048 0.00020
V6 0.00059 0.00001 0.00164
V7 -0.00030 0.00086 -0.00137
V8 0.00007 -0.00027 0.00140
V9 0.00047 0.00042 0.00059
V10 0.00018 0.00011 0.00130
V11 0.00001 0.00016 0.00069
V12 0.00013 -0.00122 0.00066
K1 -0.00071 -0.00063 -0.00111
K2 0.00026 0.00062 0.00044
K3 -0.00012 0.00086 -0.00057
K4 0.00014 0.00017 0.00065

Cl3 moved by 0.00332 0.00541 0.01359
Cl1 -0.00027 0.00130 0.00030
Cl2 0.00031 -0.00002 -0.00036
Cl3 -0.00368 -0.03668 -0.05455
Cl4 0.00075 0.00077 -0.00091
Cl5 -0.00025 0.00076 -0.00108
Cl6 0.00410 -0.00024 0.00071
Cl7 0.00025 -0.00059 0.00048
Cl8 -0.00049 -0.00004 0.00047
Cl9 0.00115 -0.00104 -0.00042
Cl10 -0.00255 0.00254 -0.00262
Cl11 0.00499 -0.00181 0.00310
Cl12 -0.00752 0.00161 0.00237
Cl13 -0.00082 -0.00004 0.00024
Cl14 0.00026 -0.00090 -0.00052
Cl15 0.00104 -0.00007 0.00021
Cl16 0.00015 -0.00042 -0.00045
Cl17 -0.00037 0.00071 -0.00044
Cl18 0.00222 -0.00004 0.00614
Cl19 -0.00014 -0.00124 0.00048
Cl20 -0.00076 -0.00045 0.00015
Cl21 -0.00052 0.00377 0.00309
Cl22 0.00035 0.00141 0.00021
Cl23 0.00382 0.00273 0.00117
Cl24 -0.00016 0.00030 0.00126
Cl25 -0.00097 0.00064 0.00012
Cl26 0.00051 -0.00063 -0.00054
Cl27 0.00034 -0.00023 0.00009
Cl28 0.00038 -0.00015 -0.00095
Cl29 0.00006 0.00161 -0.00050
Cl30 0.00009 -0.00051 0.00083
Cl31 -0.00018 -0.00144 0.00009
Cl32 -0.00068 -0.00006 0.00041
Cl33 -0.00034 0.00051 0.00091
Cl34 0.00021 0.00045 -0.00009
Cl35 0.00061 0.00024 -0.00023
Cl36 -0.00415 0.00016 0.00279
Rb1 -0.00040 0.00052 0.00100
Rb2 0.00013 0.00018 0.00227
Rb3 0.00010 -0.00011 0.00002
Rb4 0.00006 -0.00008 -0.00126
Tl1 0.00017 -0.00052 0.00040
Tl2 0.00014 -0.00120 -0.00039
Tl3 -0.00150 0.00161 0.00041
Tl4 -0.00033 -0.00024 -0.00118
V1 0.00021 -0.00087 -0.00002
V2 0.00742 0.00203 0.00959
V3 0.00005 -0.00057 -0.00015
V4 -0.00288 0.02460 0.02711
V5 0.00033 0.00059 0.00032
V6 -0.00163 -0.00110 -0.00170
V7 -0.00005 0.00006 -0.00027
V8 -0.00046 -0.00076 -0.00038
V9 0.00026 -0.00010 0.00050
V10 0.00004 0.00012 -0.00082
V11 0.00012 0.00034 0.00033
V12 -0.00060 0.00051 -0.00029
K1 0.00047 0.00134 0.00166
K2 0.00026 0.00073 0.00013
K3 0.00034 0.00107 0.00030
K4 0.00001 -0.00107 0.00047

Cl3 moved by -0.00332 -0.00541 -0.01359
Cl1 -0.00036 -0.00055 0.00106
Cl2 0.00060 -0.00061 0.00004
Cl3 0.00504 0.03780 0.05687
Cl4 0.00087 -0.00002 -0.00052
Cl5 0.00043 0.00128 0.00079
Cl6 -0.00355 -0.00138 0.00093
Cl7 0.00037 -0.00145 0.00145
Cl8 -0.00054 -0.00035 0.00088
Cl9 -0.00213 0.00189 0.00263
Cl10 0.00319 -0.00088 0.00348
Cl11 -0.00328 0.00223 -0.00382
Cl12 0.00705 -0.00112 -0.00044
Cl13 -0.00114 0.00049 0.00026
Cl14 0.00034 -0.00065 -0.00106
Cl15 0.00038 -0.00048 -0.00096
Cl16 0.00023 -0.00038 -0.00002
Cl17 -0.00030 0.00126 -0.00102
Cl18 -0.00161 -0.00166 -0.00531
Cl19 -0.00029 -0.00145 0.00003
Cl20 -0.00067 -0.00017 -0.00050
Cl21 -0.00014 -0.00276 -0.00179
Cl22 -0.00013 0.00036 -0.00092
Cl23 -0.00238 -0.00316 -0.00080
Cl24 -0.00051 -0.00046 -0.00076
Cl25 -0.00098 0.00052 -0.00033
Cl26 0.00050 -0.00047 -0.00071
Cl27 0.00046 -0.00086 -0.00147
Cl28 0.00060 0.00025 -0.00195
Cl29 -0.00035 0.00047 -0.00088
Cl30 0.00000 -0.00098 -0.00048
Cl31 -0.00019 -0.00077 -0.00045
Cl32 -0.00094 -0.00032 0.00094
Cl33 -0.00038 0.00024 -0.00076
Cl34 -0.00025 0.00097 -0.00121
Cl35 0.00073 -0.00005 -0.00183
Cl36 0.00241 -0.00069 -0.00124
Rb1 -0.00031 -0.00077 -0.00178
Rb2 0.00016 -0.00024 -0.00185
Rb3 0.00039 -0.00025 0.00121
Rb4 -0.00069 0.00011 0.00086
Tl1 0.00041 0.00181 -0.00072
Tl2 -0.00085 0.00050 -0.00069
Tl3 0.00055 -0.00083 -0.00209
Tl4 -0.00032 -0.00003 0.00189
V1 -0.00072 0.00032 -0.00109
V2 -0.00773 -0.00241 -0.01113
V3 0.00012 0.00055 -0.00050
V4 0.00277 -0.02727 -0.03103
V5 0.00055 0.00021 0.00066
V6 0.00130 0.00127 0.00165
V7 -0.00017 0.00036 -0.00107
V8 0.00025 0.00019 0.00208
V9 0.00051 0.00006 0.00099
V10 0.00024 0.00040 0.00209
V11 0.00008 -0.00015 0.00150
V12 0.00069 -0.00047 0.00039
K1 -0.00088 -0.00047 -0.00245
K2 0.00028 0.00041 0.00093
K3 0.00010 0.00025 -0.00033
K4 0.00021 0.00033 0.00034

Cl4 moved by 0.01500 -0.00002 -0.00005
Cl1 0.00549 -0.00185 -0.00795
Cl2 0.00174 -0.00123 0.00441
Cl3 0.00084 -0.00049 0.00019
Cl4 -0.07392 -0.01815 0.02009
Cl5 -0.00025 0.00201 0.00220
Cl6 0.00063 -0.00065 0.00095
Cl7 -0.00054 0.00194 -0.00328
Cl8 -0.00214 -0.00031 0.00098
Cl9 -0.00054 0.00059 0.00118
Cl10 0.00049 0.00076 0.00046
Cl11 0.00091 0.00014 -0.00038
Cl12 -0.00016 0.00028 0.00095
Cl13 -0.00094 0.00032 0.00045
Cl14 0.00031 -0.00087 -0.00086
Cl15 0.00062 -0.00025 -0.00044
Cl16 0.00073 -0.00039 -0.00038
Cl17 -0.00036 0.00094 -0.00088
Cl18 0.00031 -0.00080 0.00048
Cl19 -0.00006 -0.00139 0.00043
Cl20 -0.00091 -0.00038 -0.00018
Cl21 -0.00030 0.00061 0.00058
Cl22 -0.00003 0.00094 -0.00051
Cl23 0.00081 -0.00002 0.00006
Cl24 -0.00048 -0.00020 0.00037
Cl25 0.00389 -0.00164 -0.00443
Cl26 0.00167 0.00223 0.00160
Cl27 0.00072 -0.00048 -0.00081
Cl28 0.00108 0.00002 -0.00123
Cl29 0.00512 0.00058 0.00203
Cl30 -0.00048 0.00014 -0.00106
Cl31 0.00033 -0.00104 0.00007
Cl32 0.00326 0.00156 0.00062
Cl33 -0.00047 0.00048 0.00008
Cl34 -0.00001 0.00103 -0.00069
Cl35 0.00070 0.00019 -0.00122
Cl36 -0.00065 0.00043 0.00061
Rb1 -0.00048 -0.00074 -0.00033
Rb2 0.00038 0.00024 0.00057
Rb3 0.00095 -0.00005 0.00025
Rb4 -0.00062 -0.00006 -0.00008
Tl1 -0.00077 0.00037 0.00073
Tl2 0.00017 -0.00025 -0.00026
Tl3 -0.00068 0.00003 -0.00093
Tl4 -0.00038 -0.00010 0.00034
V1 0.01112 0.00075 -0.00745
V2 -0.00012 -0.00023 -0.00079
V3 0.04150 0.01281 -0.00815
V4 -0.00037 -0.00024 -0.00094
V5 0.00039 0.00041 0.00055
V6 -0.00011 0.00002 0.00004
V7 -0.00021 -0.00014 -0.00157
V8 0.00033 -0.00057 0.00119
V9 -0.00229 -0.00057 -0.00094
V10 -0.00010 -0.00030 0.00097
V11 -0.00001 0.00104 0.00145
V12 -0.00030 -0.00024 0.00004
K1 0.00137 0.00033 -0.00061
K2 0.00025 0.00044 0.00035
K3 0.00112 0.00156 0.00009
K4 0.00148 0.00041 0.00099

Cl4 moved by -0.01500 0.00002 0.00005
Cl1 -0.00602 0.00257 0.00916
Cl2 -0.00083 0.00062 -0.00481
Cl3 0.00095 -0.00043 0.00026
Cl4 0.07271 0.01771 -0.02112
Cl5 0.00045 0.00005 -0.00248
Cl6 -0.00013 -0.00097 0.00071
Cl7 0.00111 -0.00402 0.00524
Cl8 0.00112 -0.00009 0.00040
Cl9 -0.00042 0.00026 0.00106
Cl10 0.00019 0.00080 0.00038
Cl11 0.00071 0.00034 -0.00040
Cl12 -0.00033 0.00020 0.00096
Cl13 -0.00101 0.00013 0.00006
Cl14 0.00029 -0.00068 -0.00072
Cl15 0.00080 -0.00030 -0.00031
Cl16 -0.00035 -0.00041 -0.00009
Cl17 -0.00031 0.00103 -0.00058
Cl18 0.00033 -0.00087 0.00049
Cl19 -0.00037 -0.00129 0.00008
Cl20 -0.00051 -0.00024 -0.00017
Cl21 -0.00037 0.00045 0.00074
Cl22 0.00024 0.00084 -0.00020
Cl23 0.00065 -0.00038 0.00032
Cl24 -0.00020 0.00004 0.00013
Cl25 -0.00594 0.00285 0.00435
Cl26 -0.00069 -0.00332 -0.00284
Cl27 0.00008 -0.00062 -0.00056
Cl28 -0.00010 0.00007 -0.00166
Cl29 -0.00535 0.00149 -0.00337
Cl30 0.00058 -0.00162 0.00140
Cl31 -0.00070 -0.00116 -0.00043
Cl32 -0.00483 -0.00190 0.00072
Cl33 -0.00024 0.00027 0.00007
Cl34 -0.00004 0.00039 -0.00061
Cl35 0.00064 0.00000 -0.00083
Cl36 -0.00102 -0.00097 0.00094
Rb1 -0.00024 0.00048 -0.00046
Rb2 -0.00010 -0.00035 -0.00011
Rb3 -0.00046 -0.00031 0.00100
Rb4 0.00000 0.00010 -0.00033
Tl1 0.00136 0.00091 -0.00103
Tl2 -0.00089 -0.00043 -0.00081
Tl3 -0.00028 0.00074 -0.00074
Tl4 -0.00027 -0.00018 0.00037
V1 -0.01176 -0.00132 0.00653
V2 -0.00017 -0.00019 -0.00074
V3 -0.03812 -0.01146 0.00693
V4 -0.00009 -0.00015 -0.00093
V5 0.00049 0.00038 0.00042
V6 -0.00024 0.00015 -0.00010
V7 -0.00002 0.00057 0.00022
V8 -0.00053 0.00000 0.00051
V9 0.00308 0.00053 0.00241
V10 0.00037 0.00082 0.00030
V11 0.00020 -0.00085 0.00038
V12 0.00039 0.00029 0.00004
K1 -0.00180 0.00024 -0.00046
K2 0.00029 0.00069 0.00070
K3 -0.00070 -0.00022 -0.00012
K4 -0.00160 -0.00128 -0.00022

Cl4 moved by 0.00473 0.01423 -0.00001
Cl1 -0.00236 -0.00201 0.00108
Cl2 0.00045 -0.00133 -0.00029
Cl3 0.00076 0.00001 0.00046
Cl4 -0.04001 -0.03478 0.01311
Cl5 0.00075 0.00219 0.00473
Cl6 0.00040 -0.00037 0.00098
Cl7 0.00423 0.00438 -0.00837
Cl8 -0.00111 -0.00171 0.00092
Cl9 -0.00051 0.00105 0.00115
Cl10 0.00025 0.00122 0.00015
Cl11 0.00077 0.00074 -0.00040
Cl12 -0.00015 0.00046 0.00098
Cl13 -0.00090 0.00021 0.00061
Cl14 0.00032 -0.00074 -0.00069
Cl15 0.00065 -0.00022 -0.00057
Cl16 0.00037 -0.00054 -0.00003
Cl17 -0.00030 0.00089 -0.00063
Cl18 0.00030 -0.00072 0.00048
Cl19 -0.00007 -0.00144 0.00031
Cl20 -0.00083 -0.00026 0.00027
Cl21 -0.00045 0.00065 0.00053
Cl22 -0.00005 0.00102 -0.00068
Cl23 0.00096 0.00016 -0.00008
Cl24 -0.00051 -0.00014 0.00014
Cl25 -0.00068 -0.00068 -0.00037
Cl26 0.00448 0.00255 0.00164
Cl27 0.00066 -0.00038 -0.00086
Cl28 0.00072 -0.00004 -0.00108
Cl29 0.00020 -0.00087 0.00036
Cl30 0.00029 0.00119 -0.00330
Cl31 0.00012 -0.00096 0.00012
Cl32 0.00229 -0.00052 0.00057
Cl33 -0.00048 0.00069 -0.00012
Cl34 0.00004 0.00133 -0.00076
Cl35 0.00078 0.00030 -0.00151
Cl36 -0.00012 0.00079 0.00051
Rb1 -0.00053 -0.00108 -0.00029
Rb2 0.00036 -0.00004 -0.00003
Rb3 0.00060 0.00051 0.00025
Rb4 -0.00054 0.00019 -0.00006
Tl1 -0.00033 0.00103 0.00057
Tl2 0.00021 -0.00065 0.00042
Tl3 -0.00078 -0.00029 -0.00108
Tl4 -0.00028 -0.00043 0.00047
V1 0.00417 0.00940 -0.00527
V2 0.00001 -0.00089 -0.00082
V3 0.02509 0.01715 -0.00559
V4 -0.00032 -0.00066 -0.00091
V5 0.00035 0.00045 0.00008
V6 -0.00008 -0.00004 0.00030
V7 -0.00050 0.00113 -0.00138
V8 0.00048 -0.00078 0.00158
V9 -0.00130 0.00063 -0.00033
V10 -0.00031 -0.00070 0.00126
V11 0.00006 0.00044 0.00073
V12 -0.00052 -0.00072 0.00008
K1 0.00077 0.00036 -0.00032
K2 0.00025 0.00028 0.00030
K3 0.00081 0.00157 -0.00018
K4 0.00105 0.00102 0.00084

Cl4 moved by -0.00473 -0.01423 0.00001
Cl1 0.00165 0.00279 0.00035
Cl2 0.00049 0.00070 0.00000
Cl3 0.00104 -0.00093 -0.00001
Cl4 0.04026 0.03505 -0.01444
Cl5 -0.00060 -0.00015 -0.00512
Cl6 0.00010 -0.00124 0.00067
Cl7 -0.00349 -0.00630 0.01010
Cl8 0.00008 0.00131 0.00046
Cl9 -0.00045 -0.00020 0.00108
Cl10 0.00042 0.00034 0.00068
Cl11 0.00085 -0.00026 -0.00038
Cl12 -0.00035 0.00002 0.00092
Cl13 -0.00105 0.00025 -0.00011
Cl14 0.00028 -0.00081 -0.00089
Cl15 0.00077 -0.00034 -0.00018
Cl16 0.00001 -0.00026 -0.00044
Cl17 -0.00036 0.00108 -0.00083
Cl18 0.00033 -0.00096 0.00048
Cl19 -0.00036 -0.00124 0.00020
Cl20 -0.00060 -0.00036 -0.00061
Cl21 -0.00022 0.00042 0.00079
Cl22 0.00026 0.00076 -0.00002
Cl23 0.00051 -0.00056 0.00045
Cl24 -0.00017 -0.00001 0.00036
Cl25 -0.00124 0.00184 0.00013
Cl26 -0.00338 -0.00358 -0.00285
Cl27 0.00013 -0.00072 -0.00052
Cl28 0.00026 0.00013 -0.00182
Cl29 -0.00055 0.00293 -0.00175
Cl30 -0.00019 -0.00271 0.00372
Cl31 -0.00049 -0.00125 -0.00048
Cl32 -0.00388 0.00012 0.00077
Cl33 -0.00024 0.00006 0.00027
Cl34 -0.00009 0.00009 -0.00053
Cl35 0.00056 -0.00012 -0.00054
Cl36 -0.00157 -0.00134 0.00104
Rb1 -0.00019 0.00082 -0.00049
Rb2 -0.00008 -0.00007 0.00048
Rb3 -0.00012 -0.00087 0.00099
Rb4 -0.00008 -0.00016 -0.00035
Tl1 0.00090 0.00026 -0.00089
Tl2 -0.00093 -0.00003 -0.00149
Tl3 -0.00016 0.00107 -0.00058
Tl4 -0.00037 0.00016 0.00024
V1 -0.00476 -0.01002 0.00438
V2 -0.00029 0.00048 -0.00070
V3 -0.02346 -0.01675 0.00471
V4 -0.00014 0.00027 -0.00095
V5 0.00052 0.00034 0.00090
V6 -0.00026 0.00021 -0.00035
V7 0.00028 -0.00073 0.00004
V8 -0.00070 0.00021 0.00012
V9 0.00207 -0.00065 0.00181
V10 0.00058 0.00123 0.00000
V11 0.00014 -0.00024 0.00110
V12 0.00062 0.00076 0.00000
K1 -0.00119 0.00019 -0.00075
K2 0.00029 0.00086 0.00075
K3 -0.00042 -0.00008 0.00017
K4 -0.00098 -0.00180 -0.00005

Cl4 moved by 0.00332 0.00541 0.01359
Cl1 -0.00695 0.00028 0.00239
Cl2 0.00375 -0.00194 0.00292
Cl3 0.00076 -0.00019 0.00010
Cl4 -0.00358 -0.00784 -0.06710
Cl5 0.00205 0.00478 0.00465
Cl6 0.00027 -0.00049 0.00051
Cl7 -0.00209 -0.00385 -0.00026
Cl8 -0.00062 -0.00080 0.00465
Cl9 -0.00049 0.00057 0.00075
Cl10 0.00032 0.00085 0.00007
Cl11 0.00084 0.00043 -0.00064
Cl12 -0.00009 0.00028 0.00095
Cl13 -0.00076 0.00073 0.00123
Cl14 0.00023 -0.00049 -0.00018
Cl15 0.00070 -0.00027 0.00022
Cl16 0.00051 -0.00019 0.00036
Cl17 -0.00021 0.00118 -0.00015
Cl18 0.00032 -0.00073 0.00076
Cl19 0.00024 -0.00148 0.00109
Cl20 -0.00074 0.00002 0.00063
Cl21 -0.00025 0.00036 0.00089
Cl22 0.00015 0.00054 0.00017
Cl23 0.00065 -0.00028 0.00024
Cl24 -0.00030 -0.00029 0.00069
Cl25 -0.00443 0.00153 0.00194
Cl26 0.00470 0.00287 0.00020
Cl27 0.00042 -0.00081 -0.00090
Cl28 0.00051 0.00028 -0.00069
Cl29 0.00364 0.00063 -0.00027
Cl30 -0.00070 -0.00367 0.00279
Cl31 0.00006 -0.00066 -0.00001
Cl32 0.00088 -0.00009 -0.00163
Cl33 -0.00026 0.00024 0.00015
Cl34 -0.00011 0.00098 -0.00078
Cl35 0.00056 -0.00023 -0.00050
Cl36 -0.00070 0.00001 0.00022
Rb1 -0.00044 -0.00064 0.00022
Rb2 0.00054 -0.00068 -0.00045
Rb3 -0.00012 -0.00032 -0.00190
Rb4 -0.00022 0.00029 -0.00082
Tl1 0.00001 0.00134 -0.00024
Tl2 -0.00031 0.00065 -0.00105
Tl3 -0.00098 -0.00065 -0.00117
Tl4 -0.00037 -0.00011 -0.00009
V1 -0.00305 0.00158 0.04145
V2 0.00000 -0.00046 -0.00043
V3 0.00587 0.00471 0.00795
V4 -0.00023 -0.00029 -0.00098
V5 0.00007 0.00005 -0.00071
V6 -0.00029 0.00020 -0.00055
V7 -0.00154 -0.00006 -0.00265
V8 -0.00052 0.00026 -0.00016
V9 -0.00041 -0.00055 0.00081
V10 0.00032 0.00086 0.00109
V11 -0.00007 -0.00062 -0.00027
V12 -0.00002 -0.00015 0.00070
K1 -0.00020 0.00136 0.00077
K2 0.00028 0.00032 -0.00043
K3 0.00082 -0.00005 0.00120
K4 0.00159 0.00073 0.00223

Cl4 moved by -0.00332 -0.00541 -0.01359
Cl1 0.00634 0.00048 -0.00100
Cl2 -0.00287 0.00134 -0.00326
Cl3 0.00104 -0.00073 0.00035
Cl4 0.00490 0.00842 0.06896
Cl5 -0.00191 -0.00280 -0.00506
Cl6 0.00023 -0.00112 0.00115
Cl7 0.00268 0.00176 0.00228
Cl8 -0.00040 0.00042 -0.00336
Cl9 -0.00047 0.00028 0.00149
Cl10 0.00036 0.00071 0.00076
Cl11 0.00078 0.00005 -0.00014
Cl12 -0.00040 0.00019 0.00096
Cl13 -0.00119 -0.00027 -0.00072
Cl14 0.00037 -0.00106 -0.00140
Cl15 0.00072 -0.00029 -0.00098
Cl16 -0.00013 -0.00061 -0.00083
Cl17 -0.00046 0.00079 -0.00132
Cl18 0.00032 -0.00094 0.00021
Cl19 -0.00067 -0.00120 -0.00058
Cl20 -0.00069 -0.00064 -0.00098
Cl21 -0.00042 0.00071 0.00043
Cl22 0.00006 0.00124 -0.00088
Cl23 0.00082 -0.00012 0.00013
Cl24 -0.00037 0.00013 -0.00019
Cl25 0.00242 -0.00038 -0.00215
Cl26 -0.00360 -0.00388 -0.00144
Cl27 0.00037 -0.00029 -0.00048
Cl28 0.00047 -0.00019 -0.00220
Cl29 -0.00389 0.00143 -0.00112
Cl30 0.00077 0.00214 -0.00242
Cl31 -0.00043 -0.00155 -0.00035
Cl32 -0.00251 -0.00030 0.00296
Cl33 -0.00045 0.00052 -0.00001
Cl34 0.00006 0.00045 -0.00052
Cl35 0.00079 0.00041 -0.00155
Cl36 -0.00098 -0.00054 0.00132
Rb1 -0.00027 0.00038 -0.00099
Rb2 -0.00027 0.00058 0.00090
Rb3 0.00061 -0.00003 0.00313
Rb4 -0.00040 -0.00025 0.00041
Tl1 0.00056 -0.00005 -0.00009
Tl2 -0.00041 -0.00134 -0.00003
Tl3 0.00004 0.00142 -0.00050
Tl4 -0.00028 -0.00016 0.00080
V1 0.00296 -0.00189 -0.04583
V2 -0.00028 0.00005 -0.00110
V3 -0.00575 -0.00474 -0.00859
V4 -0.00023 -0.00009 -0.00089
V5 0.00081 0.00074 0.00169
V6 -0.00005 -0.00004 0.00049
V7 0.00134 0.00048 0.00130
V8 0.00031 -0.00083 0.00186
V9 0.00117 0.00052 0.00069
V10 -0.00005 -0.00034 0.00019
V11 0.00027 0.00082 0.00210
V12 0.00011 0.00019 -0.00062
K1 -0.00025 -0.00074 -0.00184
K2 0.00026 0.00082 0.00149
K3 -0.00039 0.00140 -0.00122
K4 -0.00145 -0.00150 -0.00141

Cl5 moved by 0.01500 -0.00002 -0.00005
Cl1 0.00505 0.00370 0.00228
Cl2 -0.00043 -0.00616 -0.00021
Cl3 0.00279 -0.00358 0.00063
Cl4 0.00045 0.00118 0.00120
Cl5 -0.04195 -0.00570 -0.01856
Cl6 0.00081 -0.00048 0.00063
Cl7 0.00030 0.00162 0.00138
Cl8 -0.00122 0.00436 -0.00408
Cl9 -0.00031 0.00082 0.00072
Cl10 0.00044 0.00057 0.00032
Cl11 0.00095 0.00027 -0.00035
Cl12 0.00088 0.00056 0.00083
Cl13 -0.00151 0.00072 0.00158
Cl14 0.00078 -0.00080 -0.00069
Cl15 0.00067 0.00059 0.00047
Cl16 0.00527 -0.00167 0.00325
Cl17 0.00004 0.00108 -0.00059
Cl18 -0.00004 -0.00099 0.00047
Cl19 -0.00033 -0.00266 0.00218
Cl20 -0.00065 -0.00025 0.00018
Cl21 -0.00037 0.00055 0.00057
Cl22 0.00018 0.00115 -0.00045
Cl23 0.00040 0.00025 0.00005
Cl24 -0.00038 -0.00009 0.00032
Cl25 -0.00100 0.00056 0.00000
Cl26 0.00060 -0.00029 -0.00027
Cl27 0.00039 -0.00054 -0.00074
Cl28 0.00049 0.00007 -0.00132
Cl29 0.00018 0.00100 -0.00033
Cl30 0.00001 -0.00085 0.00037
Cl31 -0.00009 -0.00104 -0.00007
Cl32 -0.00035 0.00001 0.00074
Cl33 -0.00033 0.00038 0.00014
Cl34 -0.00007 0.00075 -0.00064
Cl35 0.00062 0.00011 -0.00106
Cl36 -0.00142 0.00009 0.00000
Rb1 -0.00029 -0.00024 -0.00041
Rb2 0.00089 0.00023 0.00010
Rb3 0.00029 -0.00026 0.00018
Rb4 -0.00038 0.00004 -0.00028
Tl1 -0.00074 0.00069 0.00049
Tl2 0.00013 -0.00097 -0.00031
Tl3 0.00116 0.00157 0.00006
Tl4 -0.00055 -0.00002 0.00014
V1 0.01355 0.01296 0.00082
V2 -0.00099 -0.00038 -0.00066
V3 -0.00055 -0.00090 -0.00165
V4 -0.00037 0.00011 -0.00038
V5 0.00005 0.00019 -0.00081
V6 0.00014 -0.00014 -0.00014
V7 0.01553 -0.00945 0.01147
V8 -0.00003 -0.00059 0.00059
V9 0.00013 -0.00012 0.00052
V10 0.00013 0.00034 0.00069
V11 -0.00012 0.00010 0.00073
V12 0.00010 -0.00016 0.00031
K1 -0.00067 0.00093 -0.00155
K2 0.00052 0.00065 0.00070
K3 0.00042 0.00035 -0.00014
K4 0.00083 -0.00020 0.00062

Cl5 moved by -0.01500 0.00002 0.00005
Cl1 -0.00556 -0.00284 -0.00087
Cl2 0.00138 0.00552 -0.00012
Cl3 -0.00097 0.00259 -0.00017
Cl4 0.00115 -0.00045 -0.00265
Cl5 0.04198 0.00690 0.01875
Cl6 -0.00032 -0.00113 0.00103
Cl7 0.00031 -0.00365 0.00055
Cl8 0.00016 -0.00474 0.00544
Cl9 -0.00065 0.00004 0.00152
Cl10 0.00024 0.00099 0.00052
Cl11 0.00066 0.00020 -0.00043
Cl12 -0.00138 -0.00009 0.00108
Cl13 -0.00042 -0.00025 -0.00105
Cl14 -0.00018 -0.00074 -0.00089
Cl15 0.00076 -0.00115 -0.00124
Cl16 -0.00502 0.00093 -0.00383
Cl17 -0.00070 0.00090 -0.00087
Cl18 0.00068 -0.00069 0.00049
Cl19 -0.00008 -0.00002 -0.00167
Cl20 -0.00078 -0.00036 -0.00053
Cl21 -0.00030 0.00051 0.00075
Cl22 0.00003 0.00063 -0.00025
Cl23 0.00107 -0.00065 0.00032
Cl24 -0.00029 -0.00006 0.00018
Cl25 -0.00095 0.00059 -0.00022
Cl26 0.00040 -0.00080 -0.00098
Cl27 0.00040 -0.00056 -0.00064
Cl28 0.00049 0.00002 -0.00157
Cl29 -0.00048 0.00107 -0.00105
Cl30 0.00009 -0.00064 -0.00002
Cl31 -0.00027 -0.00116 -0.00029
Cl32 -0.00127 -0.00039 0.00061
Cl33 -0.00038 0.00037 0.00001
Cl34 0.00002 0.00067 -0.00066
Cl35 0.00072 0.00007 -0.00099
Cl36 -0.00025 -0.00061 0.00153
Rb1 -0.00042 -0.00003 -0.00038
Rb2 -0.00046 -0.00037 0.00025
Rb3 0.00019 -0.00010 0.00106
Rb4 -0.00024 0.00000 -0.00012
Tl1 0.00130 0.00059 -0.00080
Tl2 -0.00084 0.00029 -0.00076
Tl3 -0.00214 -0.00088 -0.00176
Tl4 -0.00010 -0.00025 0.00058
V1 -0.01390 -0.01296 -0.00185
V2 0.00070 -0.00003 -0.00087
V3 0.00074 0.00088 0.00099
V4 -0.00009 -0.00049 -0.00148
V5 0.00080 0.00060 0.00180
V6 -0.00049 0.00031 0.00009
V7 -0.01585 0.01018 -0.01323
V8 -0.00017 0.00002 0.00111
V9 0.00064 0.00009 0.00096
V10 0.00014 0.00018 0.00058
V11 0.00032 0.00010 0.00111
V12 -0.00001 0.00020 -0.00024
K1 0.00021 -0.00029 0.00046
K2 0.00003 0.00049 0.00035
K3 0.00002 0.00098 0.00011
K4 -0.00068 -0.00051 0.00026

Cl5 moved by 0.00473 0.01423 -0.00001
Cl1 0.00377 0.00023 0.00181
Cl2 -0.00468 0.00874 -0.00193
Cl3 -0.00173 0.00222 -0.00058
Cl4 0.00163 0.00147 0.00329
Cl5 -0.01985 -0.09130 0.01323
Cl6 0.00080 -0.00101 0.00035
Cl7 0.00258 0.00264 0.00211
Cl8 0.00156 0.00560 -0.00659
Cl9 -0.00031 0.00132 0.00022
Cl10 0.00016 0.00204 0.00022
Cl11 0.00090 0.00042 -0.00092
Cl12 0.00191 0.00153 0.00094
Cl13 -0.00045 -0.00186 0.00185
Cl14 0.00058 -0.00103 -0.00088
Cl15 0.00076 0.00177 0.00141
Cl16 0.00114 -0.00269 0.00113
Cl17 -0.00021 0.00058 -0.00035
Cl18 0.00006 -0.00034 0.00092
Cl19 -0.00167 -0.00217 -0.00134
Cl20 -0.00068 -0.00036 -0.00005
Cl21 -0.00060 0.00130 0.00071
Cl22 0.00019 0.00178 -0.00082
Cl23 0.00036 0.00120 0.00007
Cl24 -0.00041 0.00009 0.00046
Cl25 -0.00104 0.00063 0.00025
Cl26 0.00069 -0.00012 -0.00007
Cl27 0.00056 -0.00072 -0.00099
Cl28 0.00048 -0.00002 -0.00111
Cl29 0.00018 0.00076 -0.00015
Cl30 -0.00003 -0.00106 0.00035
Cl31 -0.00011 -0.00088 -0.00012
Cl32 -0.00053 0.00008 0.00110
Cl33 -0.00054 0.00053 -0.00013
Cl34 0.00000 0.00108 -0.00111
Cl35 0.00074 0.00031 -0.00147
Cl36 -0.00028 0.00142 -0.00323
Rb1 -0.00036 -0.00107 -0.00009
Rb2 0.00078 0.00168 -0.00006
Rb3 0.00028 -0.00003 -0.00012
Rb4 -0.00033 0.00002 -0.00055
Tl1 0.00046 -0.00011 0.00077
Tl2 -0.00018 -0.00296 0.00051
Tl3 0.00018 0.00142 -0.00032
Tl4 -0.00023 -0.00048 0.00094
V1 0.01773 0.04480 0.00256
V2 0.00011 -0.00096 -0.00005
V3 -0.00139 -0.00050 -0.00195
V4 -0.00044 -0.00167 -0.00106
V5 0.00048 0.00139 0.00038
V6 0.00020 -0.00117 -0.00045
V7 -0.00395 0.02294 -0.01437
V8 -0.00002 -0.00110 0.00056
V9 0.00014 -0.00020 0.00008
V10 0.00011 0.00049 0.00185
V11 -0.00002 0.00028 0.00060
V12 -0.00047 -0.00027 0.00079
K1 0.00011 0.00138 -0.00021
K2 0.00037 0.00065 0.00126
K3 0.00043 -0.00032 -0.00037
K4 0.00010 0.00158 0.00074

Cl5 moved by -0.00473 -0.01423 0.00001
Cl1 -0.00441 0.00049 -0.00045
Cl2 0.00550 -0.00924 0.00160
Cl3 0.00359 -0.00318 0.00105
Cl4 -0.00003 -0.00076 -0.00472
Cl5 0.01873 0.08964 -0.01354
Cl6 -0.00030 -0.00059 0.00132
Cl7 -0.00191 -0.00464 -0.00016
Cl8 -0.00256 -0.00593 0.00784
Cl9 -0.00065 -0.00047 0.00204
Cl10 0.00052 -0.00049 0.00062
Cl11 0.00071 0.00005 0.00015
Cl12 -0.00246 -0.00107 0.00097
Cl13 -0.00149 0.00235 -0.00132
Cl14 0.00002 -0.00052 -0.00070
Cl15 0.00066 -0.00237 -0.00221
Cl16 -0.00072 0.00191 -0.00159
Cl17 -0.00046 0.00140 -0.00111
Cl18 0.00058 -0.00133 0.00004
Cl19 0.00124 -0.00053 0.00187
Cl20 -0.00075 -0.00026 -0.00029
Cl21 -0.00007 -0.00025 0.00061
Cl22 0.00003 -0.00001 0.00012
Cl23 0.00112 -0.00162 0.00030
Cl24 -0.00026 -0.00025 0.00003
Cl25 -0.00091 0.00053 -0.00047
Cl26 0.00032 -0.00099 -0.00118
Cl27 0.00023 -0.00037 -0.00039
Cl28 0.00051 0.00012 -0.00179
Cl29 -0.00049 0.00131 -0.00123
Cl30 0.00012 -0.00042 -0.00001
Cl31 -0.00026 -0.00133 -0.00024
Cl32 -0.00109 -0.00048 0.00025
Cl33 -0.00017 0.00022 0.00028
Cl34 -0.00004 0.00034 -0.00018
Cl35 0.00060 -0.00013 -0.00058
Cl36 -0.00140 -0.00198 0.00487
Rb1 -0.00036 0.00082 -0.00071
Rb2 -0.00049 -0.00181 0.00051
Rb3 0.00020 -0.00033 0.00137
Rb4 -0.00029 0.00001 0.00016
Tl1 0.00010 0.00142 -0.00108
Tl2 -0.00053 0.00230 -0.00157
Tl3 -0.00129 -0.00087 -0.00146
Tl4 -0.00042 0.00021 -0.00024
V1 -0.01648 -0.04166 -0.00311
V2 -0.00039 0.00054 -0.00149
V3 0.00156 0.00051 0.00128
V4 -0.00001 0.00130 -0.00081
V5 0.00038 -0.00061 0.00059
V6 -0.00056 0.00135 0.00041
V7 0.00341 -0.02233 0.01255
V8 -0.00019 0.00055 0.00116
V9 0.00063 0.00017 0.00140
V10 0.00016 0.00003 -0.00059
V11 0.00022 -0.00008 0.00124
V12 0.00056 0.00030 -0.00072
K1 -0.00056 -0.00076 -0.00086
K2 0.00017 0.00049 -0.00021
K3 0.00001 0.00165 0.00033
K4 0.00009 -0.00234 0.00009

Cl5 moved by 0.00332 0.00541 0.01359
Cl1 0.00350 0.00137 0.00070
Cl2 -0.00251 0.00333 -0.00380
Cl3 0.00097 -0.00117 -0.00064
Cl4 0.00326 0.00495 0.00380
Cl5 -0.02847 -0.01639 -0.04657
Cl6 0.00037 -0.00127 0.00027
Cl7 0.00174 0.00197 0.00005
Cl8 -0.00273 -0.00372 -0.00042
Cl9 -0.00034 0.00083 0.00031
Cl10 0.00032 0.00113 0.00009
Cl11 0.00078 0.00017 -0.00038
Cl12 0.00117 0.00094 0.00057
Cl13 0.00111 -0.00009 0.00595
Cl14 0.00064 -0.00090 -0.00042
Cl15 0.00075 0.00087 0.00070
Cl16 0.00350 -0.00122 0.00044
Cl17 0.00001 0.00115 -0.00020
Cl18 0.00016 -0.00029 0.00049
Cl19 0.00121 -0.00375 0.00160
Cl20 -0.00052 -0.00031 0.00060
Cl21 -0.00046 0.00077 0.00052
Cl22 0.00005 0.00102 -0.00043
Cl23 0.00046 0.00054 -0.00014
Cl24 -0.00037 -0.00005 0.00057
Cl25 -0.00110 0.00097 0.00059
Cl26 0.00077 -0.00006 -0.00005
Cl27 0.00026 -0.00075 -0.00043
Cl28 0.00037 0.00016 -0.00080
Cl29 0.00015 0.00112 -0.00010
Cl30 0.00012 -0.00090 0.00073
Cl31 -0.00003 -0.00098 0.00017
Cl32 -0.00048 0.00019 0.00074
Cl33 -0.00016 0.00031 0.00040
Cl34 -0.00017 0.00048 -0.00035
Cl35 0.00065 0.00004 -0.00076
Cl36 -0.00189 -0.00271 0.00341
Rb1 -0.00042 -0.00026 -0.00024
Rb2 -0.00049 0.00058 0.00179
Rb3 0.00020 -0.00057 -0.00054
Rb4 -0.00030 -0.00013 -0.00068
Tl1 0.00000 0.00060 0.00118
Tl2 -0.00032 -0.00106 0.00039
Tl3 0.00098 0.00222 0.00131
Tl4 -0.00049 0.00021 -0.00029
V1 0.00885 0.01958 0.00909
V2 -0.00043 -0.00021 -0.00012
V3 -0.00161 -0.00091 -0.00107
V4 -0.00029 -0.00066 -0.00007
V5 -0.00098 0.00062 -0.00049
V6 0.00001 -0.00054 -0.00022
V7 0.01082 -0.00917 0.02398
V8 -0.00020 -0.00057 0.00012
V9 0.00014 -0.00043 -0.00011
V10 0.00008 0.00035 -0.00021
V11 -0.00014 -0.00012 -0.00002
V12 0.00068 0.00043 0.00024
K1 -0.00111 0.00133 -0.00155
K2 0.00055 0.00091 0.00000
K3 0.00046 -0.00014 -0.00033
K4 0.00091 0.00020 0.00062

Cl5 moved by -0.00332 -0.00541 -0.01359
Cl1 -0.00411 -0.00061 0.00064
Cl2 0.00344 -0.00404 0.00347
Cl3 0.00080 0.00027 0.00108
Cl4 -0.00157 -0.00407 -0.00512
Cl5 0.02882 0.01678 0.04702
Cl6 0.00014 -0.00034 0.00138
Cl7 -0.00110 -0.00398 0.00185
Cl8 0.00167 0.00326 0.00183
Cl9 -0.00063 0.00002 0.00194
Cl10 0.00035 0.00042 0.00074
Cl11 0.00083 0.00031 -0.00040
Cl12 -0.00169 -0.00047 0.00134
Cl13 -0.00312 0.00058 -0.00563
Cl14 -0.00005 -0.00065 -0.00115
Cl15 0.00068 -0.00144 -0.00147
Cl16 -0.00314 0.00045 -0.00091
Cl17 -0.00068 0.00083 -0.00126
Cl18 0.00048 -0.00138 0.00047
Cl19 -0.00165 0.00109 -0.00108
Cl20 -0.00092 -0.00031 -0.00095
Cl21 -0.00021 0.00029 0.00081
Cl22 0.00016 0.00075 -0.00027
Cl23 0.00101 -0.00095 0.00051
Cl24 -0.00031 -0.00010 -0.00007
Cl25 -0.00085 0.00018 -0.00080
Cl26 0.00024 -0.00103 -0.00120
Cl27 0.00054 -0.00034 -0.00095
Cl28 0.00061 -0.00007 -0.00210
Cl29 -0.00046 0.00095 -0.00128
Cl30 -0.00002 -0.00059 -0.00039
Cl31 -0.00034 -0.00122 -0.00053
Cl32 -0.00114 -0.00057 0.00061
Cl33 -0.00056 0.00045 -0.00026
Cl34 0.00012 0.00094 -0.00095
Cl35 0.00070 0.00014 -0.00129
Cl36 0.00019 0.00214 -0.00184
Rb1 -0.00030 0.00000 -0.00055
Rb2 0.00081 -0.00070 -0.00136
Rb3 0.00028 0.00022 0.00178
Rb4 -0.00032 0.00016 0.00028
Tl1 0.00057 0.00070 -0.00149
Tl2 -0.00039 0.00039 -0.00146
Tl3 -0.00203 -0.00162 -0.00302
Tl4 -0.00016 -0.00048 0.00100
V1 -0.00890 -0.01914 -0.01017
V2 0.00016 -0.00021 -0.00141
V3 0.00177 0.00091 0.00043
V4 -0.00017 0.00028 -0.00180
V5 0.00186 0.00017 0.00146
V6 -0.00035 0.00071 0.00016
V7 -0.01151 0.01035 -0.02606
V8 -0.00001 0.00001 0.00159
V9 0.00063 0.00039 0.00159
V10 0.00019 0.00017 0.00148
V11 0.00035 0.00031 0.00186
V12 -0.00058 -0.00040 -0.00015
K1 0.00065 -0.00069 0.00046
K2 -0.00001 0.00023 0.00105
K3 -0.00002 0.00146 0.00030
K4 -0.00075 -0.00091 0.00025

Cl6 moved by 0.01500 -0.00002 -0.00005
Cl1 0.00171 -0.00300 0.00135
Cl2 0.00052 -0.00003 -0.00017
Cl3 0.00585 0.00269 0.00193
Cl4 0.00119 0.00041 -0.00080
Cl5 0.00065 0.00142 -0.00031
Cl6 -0.04035 -0.00648 -0.01830
Cl7 0.00043 -0.00132 0.00091
Cl8 -0.00037 -0.00010 0.00075
Cl9 -0.00150 -0.00509 0.00092
Cl10 0.00025 0.00325 0.00109
Cl11 0.00015 0.00515 -0.00557
Cl12 -0.00069 0.00100 0.00288
Cl13 -0.00092 0.00060 0.00000
Cl14 0.00024 -0.00080 -0.00076
Cl15 0.00065 -0.00085 -0.00081
Cl16 -0.00032 -0.00009 -0.00095
Cl17 -0.00043 0.00095 -0.00066
Cl18 0.00114 -0.00107 0.00060
Cl19 -0.00030 -0.00123 0.00027
Cl20 -0.00083 -0.00033 -0.00024
Cl21 -0.00021 0.00071 0.00100
Cl22 0.00018 0.00083 -0.00020
Cl23 0.00137 -0.00034 0.00039
Cl24 -0.00030 -0.00008 0.00030
Cl25 -0.00103 0.00079 0.00000
Cl26 0.00056 -0.00068 -0.00073
Cl27 -0.00011 -0.00008 0.00094
Cl28 0.00050 0.00006 -0.00149
Cl29 -0.00039 0.00085 -0.00084
Cl30 0.00032 -0.00056 0.00026
Cl31 -0.00007 -0.00093 -0.00032
Cl32 -0.00088 -0.00008 0.00059
Cl33 0.00010 0.00028 0.00017
Cl34 -0.00026 -0.00057 0.00130
Cl35 0.00071 0.00010 -0.00063
Cl36 0.00453 -0.00164 0.00424
Rb1 -0.00116 0.00003 -0.00002
Rb2 -0.00034 0.00043 -0.00081
Rb3 0.00018 -0.00019 0.00071
Rb4 -0.00029 -0.00011 -0.00051
Tl1 0.00037 0.00064 -0.00033
Tl2 -0.00001 -0.00061 -0.00083
Tl3 0.00003 0.00096 0.00000
Tl4 0.00003 0.00003 0.00066
V1 -0.00104 -0.00052 -0.00064
V2 0.01335 0.01191 0.00036
V3 0.00000 0.00040 0.00016
V4 -0.00097 -0.00096 -0.00246
V5 0.00055 0.00037 0.00058
V6 -0.00053 0.00027 -0.00014
V7 -0.00008 -0.00020 -0.00055
V8 -0.00034 -0.00012 0.00084
V9 0.00049 -0.00006 0.00079
V10 -0.00026 0.00003 -0.00074
V11 0.00019 -0.00003 0.00093
V12 0.01594 -0.00965 0.01234
K1 -0.00112 0.00082 0.00035
K2 0.00010 0.00065 0.00039
K3 0.00058 0.00041 0.00012
K4 0.00228 0.00174 0.00165

Cl6 moved by -0.01500 0.00002 0.00005
Cl1 -0.00236 0.00383 0.00000
Cl2 0.00039 -0.00059 -0.00015
Cl3 -0.00417 -0.00371 -0.00152
Cl4 0.00043 0.00034 -0.00063
Cl5 -0.00048 0.00063 0.00002
Cl6 0.04090 0.00569 0.01951
Cl7 0.00020 -0.00072 0.00101
Cl8 -0.00066 -0.00029 0.00060
Cl9 0.00051 0.00595 0.00134
Cl10 0.00045 -0.00170 -0.00025
Cl11 0.00150 -0.00469 0.00479
Cl12 0.00021 -0.00051 -0.00095
Cl13 -0.00103 -0.00014 0.00049
Cl14 0.00036 -0.00075 -0.00082
Cl15 0.00077 0.00029 0.00004
Cl16 0.00069 -0.00073 0.00049
Cl17 -0.00023 0.00102 -0.00080
Cl18 -0.00050 -0.00061 0.00036
Cl19 -0.00013 -0.00145 0.00024
Cl20 -0.00061 -0.00028 -0.00011
Cl21 -0.00045 0.00036 0.00032
Cl22 0.00003 0.00094 -0.00051
Cl23 0.00010 -0.00006 -0.00002
Cl24 -0.00037 -0.00007 0.00019
Cl25 -0.00092 0.00037 -0.00021
Cl26 0.00045 -0.00042 -0.00051
Cl27 0.00089 -0.00103 -0.00235
Cl28 0.00048 0.00004 -0.00141
Cl29 0.00009 0.00121 -0.00055
Cl30 -0.00023 -0.00093 0.00009
Cl31 -0.00030 -0.00127 -0.00004
Cl32 -0.00074 -0.00030 0.00076
Cl33 -0.00082 0.00047 -0.00002
Cl34 0.00020 0.00199 -0.00259
Cl35 0.00063 0.00008 -0.00143
Cl36 -0.00608 0.00106 -0.00259
Rb1 0.00045 -0.00029 -0.00077
Rb2 0.00061 -0.00053 0.00127
Rb3 0.00030 -0.00016 0.00053
Rb4 -0.00034 0.00016 0.00011
Tl1 0.00021 0.00065 0.00002
Tl2 -0.00070 -0.00009 -0.00023
Tl3 -0.00092 -0.00021 -0.00173
Tl4 -0.00068 -0.00031 0.00007
V1 0.00053 -0.00004 -0.00048
V2 -0.01379 -0.01284 -0.00199
V3 0.00017 -0.00042 -0.00083
V4 0.00049 0.00058 0.00059
V5 0.00032 0.00042 0.00040
V6 0.00019 -0.00010 0.00009
V7 -0.00013 0.00062 -0.00078
V8 0.00013 -0.00045 0.00087
V9 0.00028 0.00002 0.00068
V10 0.00055 0.00049 0.00201
V11 0.00002 0.00022 0.00091
V12 -0.01574 0.00937 -0.01184
K1 0.00056 -0.00017 -0.00138
K2 0.00045 0.00048 0.00067
K3 -0.00015 0.00090 -0.00015
K4 -0.00202 -0.00235 -0.00080

Cl6 moved by 0.00473 0.01423 -0.00001
Cl1 -0.00347 0.00365 -0.00026
Cl2 0.00044 0.00039 -0.00043
Cl3 0.00465 -0.00067 0.00133
Cl4 0.00108 0.00077 -0.00060
Cl5 0.00057 0.00084 -0.00064
Cl6 -0.01782 -0.09026 0.01447
Cl7 0.00008 0.00012 0.00082
Cl8 -0.00050 0.00016 0.00031
Cl9 -0.00517 0.00837 -0.00013
Cl10 0.00246 0.00405 0.00188
Cl11 0.00303 0.00591 -0.00799
Cl12 0.00006 0.00115 0.00451
Cl13 -0.00085 0.00003 0.00004
Cl14 0.00017 -0.00066 -0.00105
Cl15 0.00065 -0.00040 -0.00031
Cl16 0.00089 0.00124 -0.00430
Cl17 -0.00043 0.00070 -0.00071
Cl18 0.00068 -0.00110 0.00091
Cl19 -0.00025 -0.00087 -0.00028
Cl20 -0.00071 -0.00018 -0.00057
Cl21 -0.00014 0.00097 0.00106
Cl22 0.00010 0.00107 -0.00039
Cl23 0.00109 0.00002 0.00064
Cl24 -0.00035 -0.00019 0.00053
Cl25 -0.00095 0.00112 0.00034
Cl26 0.00033 0.00002 -0.00055
Cl27 0.00107 -0.00257 0.00138
Cl28 0.00053 0.00017 -0.00133
Cl29 -0.00036 0.00189 -0.00014
Cl30 0.00010 -0.00096 0.00041
Cl31 0.00000 -0.00044 -0.00048
Cl32 -0.00076 0.00058 0.00065
Cl33 -0.00011 0.00010 0.00000
Cl34 -0.00130 -0.00026 -0.00196
Cl35 0.00072 0.00000 -0.00082
Cl36 0.00044 -0.00245 0.00230
Rb1 -0.00043 -0.00047 0.00009
Rb2 0.00056 0.00087 0.00066
Rb3 0.00029 -0.00018 0.00038
Rb4 -0.00033 0.00006 -0.00078
Tl1 0.00028 -0.00064 0.00026
Tl2 0.00003 -0.00145 -0.00098
Tl3 -0.00077 0.00328 0.00003
Tl4 -0.00015 0.00002 0.00139
V1 0.00046 -0.00115 -0.00026
V2 0.01592 0.04150 0.00157
V3 0.00030 -0.00145 -0.00063
V4 -0.00158 -0.00058 -0.00256
V5 0.00040 0.00060 0.00178
V6 -0.00041 -0.00001 -0.00051
V7 -0.00072 -0.00032 -0.00002
V8 -0.00017 -0.00009 0.00069
V9 0.00027 -0.00104 0.00044
V10 0.00002 0.00115 0.00033
V11 0.00013 -0.00027 0.00098
V12 -0.00381 0.02338 -0.01368
K1 0.00076 0.00187 -0.00095
K2 0.00030 0.00040 0.00084
K3 0.00032 -0.00071 0.00052
K4 0.00231 0.00289 0.00176

Cl6 moved by -0.00473 -0.01423 0.00001
Cl1 0.00277 -0.00285 0.00161
Cl2 0.00047 -0.00101 0.00010
Cl3 -0.00286 -0.00023 -0.00088
Cl4 0.00054 -0.00002 -0.00082
Cl5 -0.00040 0.00121 0.00034
Cl6 0.01951 0.09216 -0.01283
Cl7 0.00054 -0.00215 0.00110
Cl8 -0.00053 -0.00056 0.00104
Cl9 0.00430 -0.00765 0.00239
Cl10 -0.00182 -0.00254 -0.00107
Cl11 -0.00146 -0.00552 0.00734
Cl12 -0.00054 -0.00065 -0.00261
Cl13 -0.00111 0.00042 0.00046
Cl14 0.00042 -0.00089 -0.00054
Cl15 0.00077 -0.00015 -0.00044
Cl16 -0.00050 -0.00202 0.00374
Cl17 -0.00023 0.00127 -0.00075
Cl18 -0.00005 -0.00057 0.00006
Cl19 -0.00018 -0.00181 0.00079
Cl20 -0.00072 -0.00044 0.00021
Cl21 -0.00053 0.00010 0.00026
Cl22 0.00011 0.00071 -0.00032
Cl23 0.00037 -0.00041 -0.00027
Cl24 -0.00032 0.00004 -0.00003
Cl25 -0.00100 0.00004 -0.00055
Cl26 0.00068 -0.00111 -0.00069
Cl27 -0.00030 0.00145 -0.00278
Cl28 0.00046 -0.00008 -0.00156
Cl29 0.00005 0.00018 -0.00123
Cl30 -0.00001 -0.00053 -0.00006
Cl31 -0.00037 -0.00176 0.00012
Cl32 -0.00086 -0.00096 0.00071
Cl33 -0.00061 0.00066 0.00014
Cl34 0.00125 0.00170 0.00065
Cl35 0.00062 0.00018 -0.00123
Cl36 -0.00215 0.00190 -0.00076
Rb1 -0.00028 0.00019 -0.00088
Rb2 -0.00028 -0.00096 -0.00021
Rb3 0.00019 -0.00017 0.00085
Rb4 -0.00029 -0.00001 0.00037
Tl1 0.00030 0.00191 -0.00056
Tl2 -0.00075 0.00074 -0.00008
Tl3 -0.00017 -0.00248 -0.00171
Tl4 -0.00050 -0.00030 -0.00066
V1 -0.00098 0.00059 -0.00086
V2 -0.01789 -0.04549 -0.00367
V3 -0.00012 0.00143 -0.00004
V4 0.00112 0.00018 0.00071
V5 0.00047 0.00019 -0.00079
V6 0.00007 0.00017 0.00045
V7 0.00050 0.00075 -0.00131
V8 -0.00004 -0.00048 0.00101
V9 0.00050 0.00100 0.00103
V10 0.00026 -0.00063 0.00095
V11 0.00008 0.00047 0.00085
V12 0.00421 -0.02349 0.01420
K1 -0.00122 -0.00121 -0.00013
K2 0.00024 0.00074 0.00022
K3 0.00011 0.00203 -0.00055
K4 -0.00186 -0.00329 -0.00079

Cl6 moved by 0.00332 0.00541 0.01359
Cl1 -0.00044 -0.00008 -0.00021
Cl2 0.00046 -0.00010 -0.00044
Cl3 0.00424 0.00030 0.00017
Cl4 0.00106 0.00064 -0.00107
Cl5 0.00014 0.00059 -0.00070
Cl6 -0.02835 -0.01653 -0.04462
Cl7 0.00023 -0.00069 0.00064
Cl8 -0.00058 -0.00015 0.00062
Cl9 -0.00324 0.00349 -0.00233
Cl10 0.00155 0.00341 -0.00030
Cl11 -0.00161 -0.00373 -0.00122
Cl12 0.00130 0.00406 0.00463
Cl13 -0.00104 -0.00021 0.00068
Cl14 0.00036 -0.00095 -0.00044
Cl15 0.00066 0.00046 0.00061
Cl16 -0.00066 -0.00244 0.00201
Cl17 -0.00025 0.00082 -0.00025
Cl18 0.00010 -0.00054 0.00125
Cl19 -0.00021 -0.00163 0.00069
Cl20 -0.00076 -0.00047 0.00018
Cl21 -0.00018 0.00102 0.00117
Cl22 0.00015 0.00106 0.00013
Cl23 0.00087 0.00045 0.00034
Cl24 -0.00049 0.00006 0.00096
Cl25 -0.00093 0.00097 0.00024
Cl26 0.00042 -0.00046 -0.00078
Cl27 0.00263 -0.00108 0.00595
Cl28 0.00048 0.00008 -0.00109
Cl29 -0.00036 0.00197 -0.00056
Cl30 0.00042 -0.00043 0.00070
Cl31 -0.00016 -0.00118 -0.00013
Cl32 -0.00078 0.00019 0.00030
Cl33 0.00004 0.00034 0.00053
Cl34 0.00128 -0.00167 0.00079
Cl35 0.00092 0.00012 -0.00003
Cl36 0.00286 -0.00103 0.00158
Rb1 -0.00065 0.00007 0.00059
Rb2 -0.00049 0.00087 -0.00062
Rb3 0.00029 -0.00033 0.00009
Rb4 -0.00036 -0.00048 -0.00138
Tl1 0.00019 0.00040 0.00000
Tl2 0.00000 -0.00129 -0.00097
Tl3 0.00071 0.00092 -0.00085
Tl4 0.00012 0.00044 -0.00067
V1 -0.00017 -0.00040 -0.00012
V2 0.00890 0.01944 0.00888
V3 0.00031 -0.00056 0.00053
V4 -0.00146 -0.00102 -0.00159
V5 0.00026 0.00056 -0.00026
V6 -0.00031 -0.00051 -0.00099
V7 0.00026 0.00050 -0.00053
V8 -0.00031 -0.00065 -0.00025
V9 0.00026 -0.00055 0.00065
V10 -0.00150 0.00038 -0.00064
V11 0.00002 0.00011 0.00031
V12 0.01094 -0.00875 0.02416
K1 0.00020 0.00063 0.00049
K2 0.00017 0.00085 0.00000
K3 0.00029 0.00049 0.00059
K4 0.00221 0.00223 0.00260

Cl6 moved by -0.00332 -0.00541 -0.01359
Cl1 -0.00017 0.00081 0.00159
Cl2 0.00045 -0.00053 0.00012
Cl3 -0.00246 -0.00123 0.00030
Cl4 0.00056 0.00011 -0.00036
Cl5 0.00002 0.00146 0.00041
Cl6 0.02862 0.01651 0.04552
Cl7 0.00040 -0.00134 0.00128
Cl8 -0.00045 -0.00025 0.00073
Cl9 0.00226 -0.00256 0.00458
Cl10 -0.00088 -0.00186 0.00116
Cl11 0.00325 0.00427 0.00038
Cl12 -0.00185 -0.00370 -0.00282
Cl13 -0.00091 0.00066 -0.00018
Cl14 0.00024 -0.00059 -0.00114
Cl15 0.00076 -0.00101 -0.00137
Cl16 0.00106 0.00169 -0.00251
Cl17 -0.00041 0.00116 -0.00121
Cl18 0.00054 -0.00114 -0.00029
Cl19 -0.00022 -0.00105 -0.00018
Cl20 -0.00067 -0.00015 -0.00053
Cl21 -0.00049 0.00004 0.00016
Cl22 0.00006 0.00072 -0.00083
Cl23 0.00060 -0.00085 0.00003
Cl24 -0.00019 -0.00021 -0.00046
Cl25 -0.00102 0.00019 -0.00045
Cl26 0.00059 -0.00063 -0.00047
Cl27 -0.00178 -0.00005 -0.00715
Cl28 0.00051 0.00002 -0.00180
Cl29 0.00005 0.00011 -0.00082
Cl30 -0.00033 -0.00106 -0.00036
Cl31 -0.00021 -0.00102 -0.00023
Cl32 -0.00084 -0.00058 0.00105
Cl33 -0.00075 0.00041 -0.00039
Cl34 -0.00132 0.00306 -0.00209
Cl35 0.00043 0.00006 -0.00203
Cl36 -0.00453 0.00048 -0.00004
Rb1 -0.00006 -0.00034 -0.00138
Rb2 0.00077 -0.00098 0.00107
Rb3 0.00020 -0.00003 0.00115
Rb4 -0.00026 0.00052 0.00098
Tl1 0.00039 0.00089 -0.00032
Tl2 -0.00072 0.00060 -0.00010
Tl3 -0.00162 -0.00017 -0.00087
Tl4 -0.00077 -0.00071 0.00139
V1 -0.00036 -0.00014 -0.00100
V2 -0.00965 -0.02085 -0.01045
V3 -0.00014 0.00055 -0.00118
V4 0.00101 0.00064 -0.00028
V5 0.00062 0.00023 0.00124
V6 -0.00003 0.00068 0.00093
V7 -0.00047 -0.00008 -0.00081
V8 0.00010 0.00008 0.00196
V9 0.00051 0.00051 0.00083
V10 0.00176 0.00015 0.00193
V11 0.00018 0.00009 0.00153
V12 -0.01038 0.00805 -0.02335
K1 -0.00068 0.00002 -0.00156
K2 0.00037 0.00029 0.00106
K3 0.00015 0.00083 -0.00062
K4 -0.00185 -0.00275 -0.00174

Cl7 moved by 0.01500 -0.00002 -0.00005
Cl1 -0.00112 -0.00580 0.00021
Cl2 0.00636 0.00237 0.00182
Cl3 0.00097 -0.00051 0.00016
Cl4 0.00001 0.00473 -0.00487
Cl5 0.00009 0.00338 0.00049
Cl6 0.00037 -0.00108 0.00082
Cl7 -0.04052 -0.00893 -0.01832
Cl8 -0.00081 0.00045 0.00217
Cl9 -0.00097 -0.00047 0.00075
Cl10 0.00089 0.00043 0.00050
Cl11 0.00083 0.00014 -0.00046
Cl12 0.00003 -0.00025 0.00077
Cl13 -0.00086 0.00037 0.00053
Cl14 0.00025 -0.00074 -0.00074
Cl15 0.00017 -0.00062 -0.00005
Cl16 0.00081 -0.00082 -0.00026
Cl17 -0.00027 0.00092 -0.00061
Cl18 0.00040 -0.00075 0.00041
Cl19 0.00055 -0.00159 0.00000
Cl20 -0.00074 -0.00025 -0.00019
Cl21 0.00110 0.00073 0.00056
Cl22 -0.00041 0.00111 -0.00052
Cl23 0.00268 0.00249 -0.00164
Cl24 -0.00047 -0.00018 0.00041
Cl25 -0.00050 0.00052 0.00012
Cl26 0.00008 0.00014 0.00129
Cl27 0.00056 -0.00067 -0.00064
Cl28 0.00059 0.00010 -0.00105
Cl29 -0.00026 -0.00037 0.00140
Cl30 0.00000 -0.00075 0.00012
Cl31 0.00013 -0.00085 0.00000
Cl32 0.00401 -0.00148 0.00354
Cl33 -0.00046 0.00046 0.00016
Cl34 -0.00002 0.00090 -0.00060
Cl35 0.00062 0.00015 0.00030
Cl36 -0.00082 -0.00019 0.00075
Rb1 -0.00075 -0.00119 -0.00065
Rb2 0.00041 0.00002 0.00034
Rb3 0.00052 -0.00001 0.00033
Rb4 -0.00051 0.00025 -0.00043
Tl1 -0.00114 0.00082 0.00111
Tl2 0.00144 -0.00090 0.00138
Tl3 -0.00051 0.00019 -0.00086
Tl4 -0.00036 -0.00021 0.00039
V1 0.01542 0.01521 0.00169
V2 -0.00009 0.00024 -0.00053
V3 0.01364 -0.00901 0.01012
V4 -0.00113 -0.00007 -0.00106
V5 0.00027 0.00049 0.00053
V6 -0.00013 0.00012 0.00039
V7 -0.00090 -0.00031 -0.00180
V8 0.00040 -0.00034 0.00063
V9 -0.00025 -0.00038 -0.00073
V10 0.00007 0.00022 0.00021
V11 -0.00014 0.00006 0.00072
V12 -0.00005 0.00014 0.00018
K1 0.00018 0.00054 -0.00062
K2 0.00028 0.00033 0.00018
K3 0.00075 0.00079 0.00049
K4 -0.00067 -0.00013 0.00071

Cl7 moved by -0.01500 0.00002 0.00005
Cl1 0.00046 0.00655 0.00117
Cl2 -0.00556 -0.00311 -0.00218
Cl3 0.00083 -0.00041 0.00029
Cl4 0.00165 -0.00399 0.00343
Cl5 0.00010 -0.00133 -0.00077
Cl6 0.00014 -0.00052 0.00084
Cl7 0.04112 0.00786 0.02004
Cl8 -0.00020 -0.00083 -0.00079
Cl9 0.00002 0.00130 0.00149
Cl10 -0.00022 0.00114 0.00034
Cl11 0.00079 0.00033 -0.00032
Cl12 -0.00052 0.00073 0.00114
Cl13 -0.00109 0.00009 -0.00003
Cl14 0.00034 -0.00081 -0.00084
Cl15 0.00126 0.00008 -0.00071
Cl16 -0.00043 0.00000 -0.00022
Cl17 -0.00039 0.00106 -0.00085
Cl18 0.00024 -0.00092 0.00055
Cl19 -0.00097 -0.00110 0.00050
Cl20 -0.00069 -0.00037 -0.00017
Cl21 -0.00178 0.00035 0.00075
Cl22 0.00063 0.00067 -0.00019
Cl23 -0.00120 -0.00283 0.00197
Cl24 -0.00020 0.00003 0.00008
Cl25 -0.00145 0.00063 -0.00033
Cl26 0.00090 -0.00124 -0.00257
Cl27 0.00023 -0.00043 -0.00074
Cl28 0.00039 -0.00001 -0.00185
Cl29 -0.00007 0.00243 -0.00278
Cl30 0.00009 -0.00074 0.00022
Cl31 -0.00050 -0.00136 -0.00036
Cl32 -0.00551 0.00105 -0.00208
Cl33 -0.00025 0.00030 -0.00002
Cl34 -0.00002 0.00051 -0.00070
Cl35 0.00072 0.00003 -0.00237
Cl36 -0.00086 -0.00034 0.00080
Rb1 0.00004 0.00092 -0.00014
Rb2 -0.00012 -0.00013 0.00011
Rb3 -0.00004 -0.00035 0.00091
Rb4 -0.00011 -0.00022 0.00004
Tl1 0.00180 0.00044 -0.00147
Tl2 -0.00219 0.00026 -0.00254
Tl3 -0.00044 0.00058 -0.00081
Tl4 -0.00029 -0.00007 0.00034
V1 -0.01609 -0.01634 -0.00293
V2 -0.00020 -0.00067 -0.00101
V3 -0.01331 0.00868 -0.01035
V4 0.00067 -0.00032 -0.00081
V5 0.00060 0.00031 0.00045
V6 -0.00021 0.00004 -0.00044
V7 0.00066 0.00075 0.00046
V8 -0.00062 -0.00024 0.00109
V9 0.00104 0.00035 0.00221
V10 0.00020 0.00029 0.00107
V11 0.00035 0.00014 0.00112
V12 0.00014 -0.00010 -0.00009
K1 -0.00064 0.00009 -0.00046
K2 0.00027 0.00081 0.00088
K3 -0.00037 0.00056 -0.00045
K4 0.00088 -0.00061 0.00009

Cl7 moved by 0.00473 0.01423 -0.00001
Cl1 -0.00444 0.00786 -0.00013
Cl2 0.00448 -0.00082 0.00134
Cl3 0.00078 0.00025 0.00040
Cl4 0.00335 0.00610 -0.00734
Cl5 0.00257 0.00455 0.00143
Cl6 0.00000 0.00034 0.00075
Cl7 -0.01987 -0.09230 0.01305
Cl8 0.00029 0.00034 0.00446
Cl9 -0.00189 0.00641 0.00266
Cl10 0.00017 0.00080 0.00051
Cl11 0.00064 0.00046 -0.00013
Cl12 -0.00007 0.00078 0.00095
Cl13 -0.00078 0.00059 0.00063
Cl14 0.00020 -0.00084 -0.00061
Cl15 0.00077 0.00006 -0.00065
Cl16 0.00047 -0.00041 0.00008
Cl17 -0.00030 0.00116 -0.00071
Cl18 0.00047 -0.00018 0.00015
Cl19 0.00020 -0.00177 0.00062
Cl20 -0.00075 -0.00040 0.00004
Cl21 -0.00112 0.00064 0.00032
Cl22 0.00015 0.00058 -0.00060
Cl23 0.00458 0.00375 -0.00267
Cl24 -0.00033 -0.00003 -0.00015
Cl25 -0.00079 0.00028 -0.00029
Cl26 0.00121 -0.00236 0.00113
Cl27 0.00037 -0.00025 -0.00063
Cl28 0.00052 -0.00001 -0.00146
Cl29 -0.00154 0.00014 -0.00206
Cl30 0.00011 -0.00027 -0.00032
Cl31 -0.00016 -0.00135 0.00003
Cl32 0.00002 -0.00203 0.00188
Cl33 -0.00033 0.00041 -0.00002
Cl34 0.00005 0.00076 -0.00046
Cl35 0.00074 0.00004 -0.00213
Cl36 -0.00055 0.00027 0.00065
Rb1 -0.00146 -0.00113 -0.00144
Rb2 0.00040 -0.00098 -0.00035
Rb3 0.00030 -0.00017 0.00099
Rb4 -0.00032 -0.00025 0.00017
Tl1 -0.00125 0.00310 0.00003
Tl2 0.00051 0.00011 0.00064
Tl3 -0.00085 -0.00138 -0.00077
Tl4 -0.00035 0.00008 0.00025
V1 0.01824 0.04739 0.00267
V2 0.00075 -0.00108 -0.00078
V3 -0.00395 0.02061 -0.01313
V4 -0.00116 -0.00086 -0.00103
V5 0.00030 0.00043 0.00010
V6 0.00000 0.00001 0.00121
V7 -0.00148 0.00010 -0.00220
V8 -0.00012 -0.00047 0.00141
V9 0.00039 0.00079 0.00076
V10 -0.00002 -0.00014 0.00101
V11 0.00010 0.00027 0.00087
V12 -0.00002 -0.00102 -0.00088
K1 -0.00007 -0.00076 -0.00004
K2 0.00021 0.00076 0.00002
K3 0.00109 0.00171 -0.00101
K4 -0.00046 -0.00067 0.00080

Cl7 moved by -0.00473 -0.01423 0.00001
Cl1 0.00389 -0.00724 0.00151
Cl2 -0.00357 0.00021 -0.00166
Cl3 0.00102 -0.00117 0.00005
Cl4 -0.00177 -0.00545 0.00603
Cl5 -0.00245 -0.00255 -0.00174
Cl6 0.00050 -0.00194 0.00091
Cl7 0.02198 0.09423 -0.01095
Cl8 -0.00131 -0.00072 -0.00311
Cl9 0.00088 -0.00537 -0.00037
Cl10 0.00050 0.00075 0.00033
Cl11 0.00098 0.00001 -0.00064
Cl12 -0.00042 -0.00031 0.00096
Cl13 -0.00117 -0.00013 -0.00013
Cl14 0.00040 -0.00071 -0.00097
Cl15 0.00066 -0.00062 -0.00010
Cl16 -0.00009 -0.00038 -0.00056
Cl17 -0.00036 0.00081 -0.00075
Cl18 0.00017 -0.00148 0.00081
Cl19 -0.00063 -0.00091 -0.00011
Cl20 -0.00069 -0.00022 -0.00039
Cl21 0.00044 0.00043 0.00100
Cl22 0.00007 0.00120 -0.00011
Cl23 -0.00298 -0.00402 0.00294
Cl24 -0.00035 -0.00012 0.00064
Cl25 -0.00116 0.00088 0.00007
Cl26 -0.00021 0.00124 -0.00240
Cl27 0.00042 -0.00084 -0.00074
Cl28 0.00046 0.00010 -0.00144
Cl29 0.00124 0.00195 0.00067
Cl30 -0.00002 -0.00121 0.00066
Cl31 -0.00021 -0.00086 -0.00039
Cl32 -0.00167 0.00164 -0.00054
Cl33 -0.00039 0.00034 0.00016
Cl34 -0.00009 0.00066 -0.00083
Cl35 0.00060 0.00014 0.00007
Cl36 -0.00113 -0.00079 0.00090
Rb1 0.00073 0.00086 0.00064
Rb2 -0.00013 0.00086 0.00081
Rb3 0.00018 -0.00019 0.00026
Rb4 -0.00031 0.00029 -0.00056
Tl1 0.00182 -0.00179 -0.00035
Tl2 -0.00119 -0.00080 -0.00166
Tl3 -0.00009 0.00215 -0.00089
Tl4 -0.00030 -0.00035 0.00046
V1 -0.02058 -0.05184 -0.00442
V2 -0.00102 0.00067 -0.00075
V3 0.00440 -0.02076 0.01285
V4 0.00068 0.00048 -0.00084
V5 0.00057 0.00036 0.00088
V6 -0.00034 0.00016 -0.00125
V7 0.00127 0.00031 0.00087
V8 -0.00009 -0.00010 0.00030
V9 0.00039 -0.00082 0.00073
V10 0.00028 0.00065 0.00025
V11 0.00010 -0.00007 0.00097
V12 0.00011 0.00105 0.00094
K1 -0.00039 0.00138 -0.00105
K2 0.00033 0.00038 0.00104
K3 -0.00066 -0.00037 0.00098
K4 0.00068 -0.00008 0.00000

Cl7 moved by 0.00332 0.00541 0.01359
Cl1 -0.00255 0.00242 -0.00262
Cl2 0.00321 0.00059 -0.00031
Cl3 0.00082 -0.00040 -0.00011
Cl4 -0.00216 -0.00450 -0.00104
Cl5 0.00141 0.00357 -0.00084
Cl6 0.00012 -0.00052 0.00053
Cl7 -0.02917 -0.01920 -0.04517
Cl8 0.00150 0.00363 0.00454
Cl9 -0.00145 0.00390 0.00112
Cl10 0.00039 0.00083 -0.00039
Cl11 0.00072 0.00043 -0.00037
Cl12 -0.00001 -0.00041 0.00041
Cl13 -0.00075 0.00071 0.00078
Cl14 0.00020 -0.00047 -0.00024
Cl15 0.00024 -0.00078 0.00013
Cl16 0.00049 0.00002 -0.00006
Cl17 -0.00018 0.00101 -0.00029
Cl18 0.00034 -0.00094 0.00047
Cl19 0.00011 -0.00115 0.00093
Cl20 -0.00083 -0.00009 0.00064
Cl21 0.00115 -0.00022 0.00094
Cl22 -0.00012 0.00065 0.00011
Cl23 0.00092 -0.00008 -0.00101
Cl24 -0.00049 -0.00030 0.00074
Cl25 -0.00062 0.00051 0.00042
Cl26 0.00302 -0.00082 0.00609
Cl27 0.00057 -0.00070 -0.00044
Cl28 0.00076 0.00007 -0.00058
Cl29 0.00127 -0.00145 0.00076
Cl30 0.00005 -0.00111 0.00061
Cl31 0.00014 -0.00076 0.00031
Cl32 0.00281 -0.00079 0.00091
Cl33 -0.00037 0.00049 0.00044
Cl34 0.00001 0.00111 -0.00035
Cl35 0.00060 0.00008 0.00077
Cl36 -0.00076 -0.00014 0.00076
Rb1 -0.00126 -0.00158 -0.00035
Rb2 0.00040 -0.00049 0.00009
Rb3 0.00056 0.00022 -0.00038
Rb4 -0.00046 0.00046 -0.00082
Tl1 0.00017 0.00107 0.00156
Tl2 0.00196 -0.00090 0.00316
Tl3 -0.00066 -0.00011 -0.00050
Tl4 -0.00029 -0.00027 -0.00041
V1 0.01134 0.02367 0.01115
V2 0.00053 -0.00036 -0.00003
V3 0.00874 -0.00803 0.02021
V4 -0.00062 0.00008 -0.00027
V5 0.00018 0.00000 -0.00037
V6 -0.00030 0.00071 -0.00002
V7 -0.00138 -0.00059 -0.00121
V8 0.00014 0.00002 -0.00013
V9 -0.00139 -0.00003 -0.00045
V10 -0.00004 0.00026 -0.00018
V11 -0.00017 -0.00017 -0.00012
V12 0.00006 -0.00041 -0.00022
K1 -0.00012 0.00079 -0.00026
K2 0.00026 0.00011 -0.00060
K3 0.00116 0.00028 0.00040
K4 -0.00014 0.00007 0.00119

Cl7 moved by -0.00332 -0.00541 -0.01359
Cl1 0.00189 -0.00158 0.00399
Cl2 -0.00230 -0.00122 0.00001
Cl3 0.00098 -0.00053 0.00056
Cl4 0.00380 0.00530 -0.00045
Cl5 -0.00125 -0.00153 0.00058
Cl6 0.00038 -0.00109 0.00112
Cl7 0.03007 0.01886 0.04655
Cl8 -0.00259 -0.00416 -0.00329
Cl9 0.00047 -0.00300 0.00110
Cl10 0.00028 0.00073 0.00123
Cl11 0.00090 0.00005 -0.00041
Cl12 -0.00048 0.00090 0.00150
Cl13 -0.00121 -0.00026 -0.00027
Cl14 0.00040 -0.00108 -0.00134
Cl15 0.00119 0.00024 -0.00089
Cl16 -0.00011 -0.00082 -0.00041
Cl17 -0.00049 0.00097 -0.00117
Cl18 0.00029 -0.00073 0.00050
Cl19 -0.00054 -0.00154 -0.00042
Cl20 -0.00060 -0.00053 -0.00099
Cl21 -0.00185 0.00129 0.00038
Cl22 0.00034 0.00113 -0.00082
Cl23 0.00052 -0.00035 0.00139
Cl24 -0.00018 0.00014 -0.00024
Cl25 -0.00132 0.00064 -0.00064
Cl26 -0.00194 -0.00030 -0.00714
Cl27 0.00022 -0.00040 -0.00094
Cl28 0.00023 0.00002 -0.00231
Cl29 -0.00157 0.00349 -0.00215
Cl30 0.00005 -0.00037 -0.00027
Cl31 -0.00051 -0.00145 -0.00067
Cl32 -0.00442 0.00039 0.00044
Cl33 -0.00035 0.00027 -0.00029
Cl34 -0.00006 0.00031 -0.00095
Cl35 0.00074 0.00010 -0.00284
Cl36 -0.00092 -0.00039 0.00078
Rb1 0.00054 0.00131 -0.00043
Rb2 -0.00012 0.00038 0.00036
Rb3 -0.00007 -0.00058 0.00162
Rb4 -0.00016 -0.00042 0.00042
Tl1 0.00044 0.00022 -0.00190
Tl2 -0.00281 0.00032 -0.00440
Tl3 -0.00029 0.00088 -0.00117
Tl4 -0.00036 0.00000 0.00112
V1 -0.01237 -0.02531 -0.01230
V2 -0.00081 -0.00005 -0.00150
V3 -0.00812 0.00734 -0.02018
V4 0.00017 -0.00047 -0.00160
V5 0.00070 0.00080 0.00135
V6 -0.00004 -0.00055 -0.00004
V7 0.00118 0.00101 -0.00014
V8 -0.00035 -0.00060 0.00184
V9 0.00214 0.00000 0.00194
V10 0.00031 0.00026 0.00146
V11 0.00038 0.00037 0.00195
V12 0.00004 0.00045 0.00030
K1 -0.00033 -0.00016 -0.00082
K2 0.00028 0.00103 0.00166
K3 -0.00077 0.00107 -0.00037
K4 0.00035 -0.00081 -0.00038

Cl8 moved by 0.01500 -0.00002 -0.00005
Cl1 0.00067 -0.00023 0.00479
Cl2 0.00642 -0.00260 -0.00744
Cl3 0.00083 -0.00052 0.00029
Cl4 -0.00082 0.00029 -0.00043
Cl5 -0.00057 0.00345 -0.00337
Cl6 0.00039 -0.00083 0.00073
Cl7 0.00000 -0.00009 0.00290
Cl8 -0.07238 -0.01773 0.02054
Cl9 -0.00050 0.00055 0.00104
Cl10 0.00041 0.00061 0.00041
Cl11 0.00083 0.00024 -0.00036
Cl12 0.00003 -0.00005 0.00098
Cl13 0.00007 0.00297 0.00240
Cl14 0.00429 -0.00238 -0.00396
Cl15 0.00047 -0.00008 -0.00014
Cl16 0.00404 0.00152 -0.00018
Cl17 0.00012 0.00112 -0.00056
Cl18 0.00020 -0.00078 0.00052
Cl19 0.00501 -0.00203 0.00322
Cl20 -0.00025 -0.00034 0.00004
Cl21 -0.00008 0.00058 0.00060
Cl22 0.00239 0.00469 -0.00221
Cl23 0.00073 0.00001 0.00029
Cl24 -0.00023 0.00013 0.00004
Cl25 -0.00097 0.00051 -0.00015
Cl26 0.00052 -0.00046 -0.00046
Cl27 0.00042 -0.00058 -0.00074
Cl28 0.00032 -0.00001 -0.00142
Cl29 -0.00008 0.00107 -0.00048
Cl30 -0.00004 -0.00072 0.00013
Cl31 -0.00018 -0.00111 -0.00029
Cl32 -0.00031 -0.00015 0.00066
Cl33 -0.00033 0.00036 -0.00005
Cl34 -0.00004 0.00073 -0.00067
Cl35 0.00044 0.00003 -0.00100
Cl36 -0.00082 -0.00018 0.00058
Rb1 -0.00040 -0.00023 -0.00038
Rb2 0.00094 -0.00058 0.00031
Rb3 0.00028 -0.00042 0.00032
Rb4 -0.00038 0.00003 -0.00023
Tl1 -0.00305 0.00043 -0.00068
Tl2 0.00130 -0.00143 -0.00090
Tl3 -0.00060 -0.00050 -0.00070
Tl4 -0.00109 0.00009 0.00011
V1 0.00981 0.00051 -0.00769
V2 -0.00011 -0.00013 -0.00073
V3 0.00003 -0.00044 -0.00103
V4 -0.00043 -0.00015 -0.00102
V5 -0.00174 -0.00014 -0.00106
V6 -0.00043 -0.00070 -0.00043
V7 0.04245 0.01383 -0.00836
V8 0.00049 -0.00069 0.00130
V9 0.00031 -0.00006 0.00077
V10 0.00021 0.00029 0.00074
V11 -0.00001 0.00080 0.00130
V12 0.00000 0.00000 0.00008
K1 -0.00007 0.00052 -0.00061
K2 0.00126 0.00079 0.00168
K3 0.00040 0.00068 0.00004
K4 -0.00018 -0.00049 0.00093

Cl8 moved by -0.01500 0.00002 0.00005
Cl1 -0.00130 0.00097 -0.00336
Cl2 -0.00560 0.00200 0.00726
Cl3 0.00097 -0.00040 0.00016
Cl4 0.00244 0.00046 -0.00102
Cl5 0.00079 -0.00136 0.00305
Cl6 0.00011 -0.00078 0.00093
Cl7 0.00061 -0.00196 -0.00098
Cl8 0.07460 0.01880 -0.01957
Cl9 -0.00046 0.00031 0.00120
Cl10 0.00027 0.00095 0.00043
Cl11 0.00078 0.00024 -0.00042
Cl12 -0.00052 0.00052 0.00092
Cl13 -0.00200 -0.00252 -0.00191
Cl14 -0.00361 0.00079 0.00228
Cl15 0.00095 -0.00048 -0.00061
Cl16 -0.00370 -0.00236 -0.00028
Cl17 -0.00078 0.00085 -0.00091
Cl18 0.00043 -0.00089 0.00045
Cl19 -0.00553 -0.00064 -0.00275
Cl20 -0.00118 -0.00028 -0.00040
Cl21 -0.00058 0.00049 0.00072
Cl22 -0.00215 -0.00283 0.00145
Cl23 0.00073 -0.00040 0.00008
Cl24 -0.00045 -0.00028 0.00045
Cl25 -0.00098 0.00064 -0.00007
Cl26 0.00048 -0.00063 -0.00079
Cl27 0.00038 -0.00052 -0.00064
Cl28 0.00066 0.00010 -0.00148
Cl29 -0.00023 0.00100 -0.00090
Cl30 0.00013 -0.00077 0.00022
Cl31 -0.00019 -0.00110 -0.00007
Cl32 -0.00131 -0.00024 0.00070
Cl33 -0.00039 0.00039 0.00019
Cl34 -0.00001 0.00069 -0.00063
Cl35 0.00090 0.00015 -0.00105
Cl36 -0.00085 -0.00035 0.00096
Rb1 -0.00032 -0.00003 -0.00040
Rb2 -0.00063 0.00042 0.00015
Rb3 0.00021 0.00006 0.00092
Rb4 -0.00024 0.00001 -0.00017
Tl1 0.00360 0.00083 0.00035
Tl2 -0.00201 0.00078 -0.00017
Tl3 -0.00036 0.00127 -0.00097
Tl4 0.00044 -0.00037 0.00061
V1 -0.01022 -0.00104 0.00636
V2 -0.00017 -0.00029 -0.00079
V3 0.00016 0.00042 0.00037
V4 -0.00004 -0.00023 -0.00085
V5 0.00260 0.00094 0.00205
V6 0.00008 0.00086 0.00037
V7 -0.04600 -0.01488 0.00764
V8 -0.00069 0.00011 0.00041
V9 0.00046 0.00003 0.00071
V10 0.00006 0.00023 0.00053
V11 0.00022 -0.00059 0.00055
V12 0.00008 0.00004 0.00001
K1 -0.00039 0.00012 -0.00048
K2 -0.00070 0.00035 -0.00062
K3 0.00004 0.00065 -0.00007
K4 0.00039 -0.00025 -0.00012

Cl8 moved by 0.00473 0.01423 -0.00001
Cl1 -0.00055 -0.00055 0.00026
Cl2 -0.00106 -0.00271 0.00010
Cl3 0.00067 0.00005 0.00025
Cl4 0.00019 -0.00113 -0.00065
Cl5 0.00412 0.00607 -0.00750
Cl6 0.00038 -0.00048 0.00070
Cl7 0.00085 -0.00039 0.00542
Cl8 -0.04030 -0.04010 0.01300
Cl9 -0.00045 0.00086 0.00122
Cl10 -0.00013 0.00115 0.00093
Cl11 0.00083 0.00032 -0.00034
Cl12 -0.00064 0.00196 0.00119
Cl13 0.00302 0.00379 0.00267
Cl14 0.00053 -0.00162 -0.00076
Cl15 0.00109 0.00064 -0.00070
Cl16 0.00323 -0.00058 -0.00026
Cl17 -0.00004 0.00132 -0.00043
Cl18 0.00038 0.00004 0.00051
Cl19 0.00049 -0.00313 0.00158
Cl20 -0.00052 -0.00043 0.00028
Cl21 -0.00100 0.00084 0.00050
Cl22 0.00367 0.00527 -0.00284
Cl23 0.00083 0.00016 0.00032
Cl24 -0.00013 0.00020 -0.00012
Cl25 -0.00095 0.00063 0.00002
Cl26 0.00057 -0.00060 -0.00030
Cl27 0.00037 -0.00054 -0.00083
Cl28 0.00038 0.00010 -0.00111
Cl29 -0.00009 0.00099 -0.00061
Cl30 -0.00001 -0.00059 -0.00004
Cl31 -0.00013 -0.00119 0.00000
Cl32 -0.00071 -0.00029 0.00098
Cl33 -0.00032 0.00025 -0.00017
Cl34 -0.00003 0.00065 -0.00069
Cl35 0.00052 0.00012 -0.00177
Cl36 -0.00073 -0.00002 0.00028
Rb1 -0.00040 -0.00032 -0.00055
Rb2 -0.00076 0.00280 -0.00010
Rb3 0.00022 -0.00072 0.00026
Rb4 -0.00026 -0.00041 -0.00006
Tl1 -0.00150 0.00137 -0.00054
Tl2 0.00078 -0.00075 -0.00026
Tl3 -0.00114 -0.00151 -0.00080
Tl4 -0.00073 0.00042 0.00036
V1 0.00353 0.00852 -0.00481
V2 0.00001 -0.00085 -0.00109
V3 -0.00019 0.00087 -0.00084
V4 0.00011 -0.00103 -0.00101
V5 -0.00108 0.00092 -0.00068
V6 -0.00047 -0.00117 -0.00036
V7 0.02619 0.01876 -0.00594
V8 0.00012 -0.00070 0.00174
V9 0.00029 0.00001 0.00031
V10 0.00017 0.00032 0.00133
V11 0.00005 0.00027 0.00061
V12 -0.00005 -0.00027 0.00009
K1 -0.00011 0.00029 -0.00025
K2 0.00070 0.00149 0.00107
K3 0.00035 0.00071 -0.00041
K4 -0.00017 -0.00010 0.00089

Cl8 moved by -0.00473 -0.01423 0.00001
Cl1 -0.00012 0.00131 0.00107
Cl2 0.00206 0.00205 -0.00047
Cl3 0.00113 -0.00097 0.00020
Cl4 0.00143 0.00187 -0.00080
Cl5 -0.00406 -0.00411 0.00738
Cl6 0.00012 -0.00113 0.00096
Cl7 -0.00021 -0.00164 -0.00340
Cl8 0.04075 0.04009 -0.01180
Cl9 -0.00051 -0.00001 0.00103
Cl10 0.00080 0.00042 -0.00008
Cl11 0.00079 0.00015 -0.00044
Cl12 0.00014 -0.00145 0.00073
Cl13 -0.00506 -0.00340 -0.00221
Cl14 0.00005 0.00008 -0.00079
Cl15 0.00034 -0.00119 -0.00006
Cl16 -0.00287 -0.00021 -0.00021
Cl17 -0.00062 0.00066 -0.00103
Cl18 0.00026 -0.00170 0.00046
Cl19 -0.00087 0.00044 -0.00105
Cl20 -0.00091 -0.00019 -0.00063
Cl21 0.00032 0.00023 0.00082
Cl22 -0.00333 -0.00335 0.00203
Cl23 0.00064 -0.00055 0.00005
Cl24 -0.00055 -0.00035 0.00060
Cl25 -0.00100 0.00053 -0.00024
Cl26 0.00044 -0.00050 -0.00095
Cl27 0.00043 -0.00055 -0.00055
Cl28 0.00060 -0.00001 -0.00179
Cl29 -0.00022 0.00108 -0.00077
Cl30 0.00011 -0.00089 0.00038
Cl31 -0.00024 -0.00102 -0.00036
Cl32 -0.00091 -0.00010 0.00037
Cl33 -0.00040 0.00050 0.00032
Cl34 -0.00002 0.00077 -0.00060
Cl35 0.00083 0.00006 -0.00029
Cl36 -0.00095 -0.00051 0.00127
Rb1 -0.00031 0.00006 -0.00024
Rb2 0.00116 -0.00310 0.00057
Rb3 0.00026 0.00036 0.00099
Rb4 -0.00036 0.00044 -0.00033
Tl1 0.00206 -0.00006 0.00022
Tl2 -0.00153 0.00019 -0.00078
Tl3 0.00018 0.00227 -0.00087
Tl4 0.00008 -0.00068 0.00035
V1 -0.00400 -0.00899 0.00349
V2 -0.00030 0.00042 -0.00045
V3 0.00036 -0.00086 0.00019
V4 -0.00056 0.00064 -0.00086
V5 0.00196 -0.00014 0.00166
V6 0.00012 0.00133 0.00030
V7 -0.02802 -0.01879 0.00487
V8 -0.00032 0.00013 -0.00002
V9 0.00048 -0.00004 0.00118
V10 0.00010 0.00020 -0.00006
V11 0.00015 -0.00008 0.00122
V12 0.00014 0.00030 -0.00002
K1 -0.00035 0.00034 -0.00083
K2 -0.00015 -0.00033 0.00000
K3 0.00008 0.00062 0.00038
K4 0.00038 -0.00064 -0.00008

Cl8 moved by 0.00332 0.00541 0.01359
Cl1 0.00283 -0.00104 0.00345
Cl2 -0.00655 -0.00017 0.00150
Cl3 0.00090 -0.00047 0.00009
Cl4 0.00068 -0.00009 0.00326
Cl5 -0.00273 -0.00223 -0.00124
Cl6 0.00039 -0.00105 0.00084
Cl7 0.00185 0.00252 0.00521
Cl8 -0.00518 -0.01138 -0.06740
Cl9 -0.00050 0.00081 0.00124
Cl10 0.00020 0.00112 0.00040
Cl11 0.00079 0.00023 0.00005
Cl12 -0.00042 0.00081 0.00084
Cl13 0.00336 0.00412 0.00108
Cl14 -0.00268 0.00010 0.00089
Cl15 0.00090 -0.00010 -0.00075
Cl16 0.00185 -0.00028 -0.00234
Cl17 -0.00006 0.00153 -0.00058
Cl18 0.00028 -0.00047 0.00020
Cl19 0.00390 -0.00191 0.00086
Cl20 -0.00073 -0.00012 0.00062
Cl21 -0.00070 0.00062 0.00022
Cl22 -0.00019 0.00058 -0.00138
Cl23 0.00086 0.00005 -0.00016
Cl24 -0.00034 -0.00022 0.00023
Cl25 -0.00105 0.00097 0.00058
Cl26 0.00074 -0.00010 0.00031
Cl27 0.00042 -0.00075 -0.00037
Cl28 0.00043 0.00048 -0.00071
Cl29 0.00025 0.00104 0.00007
Cl30 -0.00003 -0.00107 0.00054
Cl31 -0.00011 -0.00087 0.00046
Cl32 -0.00052 0.00008 0.00120
Cl33 -0.00032 -0.00001 0.00036
Cl34 0.00018 0.00039 0.00001
Cl35 0.00065 -0.00067 -0.00083
Cl36 -0.00092 -0.00044 0.00111
Rb1 -0.00049 -0.00045 -0.00076
Rb2 0.00016 0.00026 0.00172
Rb3 0.00021 -0.00069 -0.00023
Rb4 -0.00034 -0.00009 -0.00027
Tl1 -0.00055 0.00054 0.00162
Tl2 -0.00007 0.00020 0.00187
Tl3 -0.00048 -0.00001 0.00008
Tl4 -0.00048 0.00061 -0.00048
V1 -0.00348 0.00063 0.04057
V2 -0.00008 -0.00036 -0.00090
V3 -0.00142 -0.00043 -0.00222
V4 -0.00009 -0.00048 -0.00041
V5 -0.00027 -0.00012 0.00057
V6 -0.00011 0.00014 0.00036
V7 0.00724 0.00583 0.00842
V8 0.00015 0.00031 0.00078
V9 -0.00002 -0.00049 -0.00051
V10 0.00007 0.00065 0.00001
V11 0.00003 -0.00073 -0.00023
V12 0.00000 0.00015 -0.00062
K1 -0.00025 0.00103 -0.00105
K2 0.00090 0.00134 0.00268
K3 0.00057 0.00006 -0.00084
K4 0.00039 0.00009 0.00003

Cl8 moved by -0.00332 -0.00541 -0.01359
Cl1 -0.00344 0.00177 -0.00206
Cl2 0.00744 -0.00047 -0.00185
Cl3 0.00090 -0.00045 0.00036
Cl4 0.00093 0.00081 -0.00463
Cl5 0.00294 0.00433 0.00087
Cl6 0.00012 -0.00055 0.00081
Cl7 -0.00120 -0.00449 -0.00317
Cl8 0.00462 0.01118 0.06599
Cl9 -0.00046 0.00005 0.00099
Cl10 0.00048 0.00044 0.00043
Cl11 0.00082 0.00025 -0.00084
Cl12 -0.00007 -0.00034 0.00107
Cl13 -0.00542 -0.00375 -0.00058
Cl14 0.00333 -0.00166 -0.00248
Cl15 0.00053 -0.00045 0.00000
Cl16 -0.00145 -0.00051 0.00189
Cl17 -0.00061 0.00044 -0.00088
Cl18 0.00036 -0.00120 0.00077
Cl19 -0.00438 -0.00077 -0.00033
Cl20 -0.00070 -0.00050 -0.00097
Cl21 0.00003 0.00044 0.00111
Cl22 0.00039 0.00118 0.00068
Cl23 0.00061 -0.00045 0.00053
Cl24 -0.00034 0.00007 0.00027
Cl25 -0.00090 0.00019 -0.00079
Cl26 0.00027 -0.00100 -0.00156
Cl27 0.00037 -0.00035 -0.00101
Cl28 0.00055 -0.00039 -0.00219
Cl29 -0.00056 0.00103 -0.00145
Cl30 0.00012 -0.00041 -0.00019
Cl31 -0.00025 -0.00133 -0.00082
Cl32 -0.00109 -0.00046 0.00015
Cl33 -0.00039 0.00077 -0.00022
Cl34 -0.00023 0.00104 -0.00131
Cl35 0.00069 0.00086 -0.00122
Cl36 -0.00076 -0.00009 0.00043
Rb1 -0.00022 0.00018 -0.00001
Rb2 0.00012 -0.00037 -0.00127
Rb3 0.00028 0.00034 0.00147
Rb4 -0.00028 0.00013 -0.00013
Tl1 0.00112 0.00075 -0.00193
Tl2 -0.00066 -0.00084 -0.00295
Tl3 -0.00047 0.00078 -0.00176
Tl4 -0.00017 -0.00089 0.00119
V1 0.00259 -0.00140 -0.03862
V2 -0.00020 -0.00005 -0.00062
V3 0.00158 0.00043 0.00156
V4 -0.00037 0.00009 -0.00145
V5 0.00114 0.00091 0.00040
V6 -0.00024 0.00003 -0.00041
V7 -0.00742 -0.00538 -0.00977
V8 -0.00036 -0.00089 0.00092
V9 0.00079 0.00046 0.00199
V10 0.00020 -0.00014 0.00127
V11 0.00017 0.00093 0.00207
V12 0.00009 -0.00012 0.00071
K1 -0.00021 -0.00040 -0.00003
K2 -0.00040 -0.00024 -0.00200
K3 -0.00013 0.00126 0.00081
K4 -0.00018 -0.00083 0.00079

Cl9 moved by 0.01500 -0.00002 -0.00005
Cl1 -0.00015 0.00003 0.00066
Cl2 0.00037 -0.00012 -0.00009
Cl3 0.00488 -0.00174 0.00157
Cl4 0.00075 0.00036 -0.00070
Cl5 0.00025 0.00115 -0.00007
Cl6 -0.00072 -0.00550 -0.00009
Cl7 -0.00019 -0.00233 0.00054
Cl8 -0.00053 -0.00016 0.00064
Cl9 -0.07771 0.02846 0.00131
Cl10 0.00591 0.00311 0.00221
Cl11 0.00645 -0.00386 -0.00817
Cl12 0.00050 -0.00012 0.00441
Cl13 -0.00090 0.00066 -0.00004
Cl14 0.00032 -0.00076 -0.00076
Cl15 0.00052 -0.00046 -0.00050
Cl16 -0.00004 -0.00015 -0.00015
Cl17 -0.00043 0.00087 -0.00062
Cl18 0.00094 -0.00084 0.00070
Cl19 -0.00032 -0.00122 0.00017
Cl20 -0.00081 -0.00029 -0.00025
Cl21 0.00017 0.00072 0.00081
Cl22 0.00009 0.00080 -0.00042
Cl23 0.00495 -0.00129 -0.00368
Cl24 -0.00030 -0.00010 0.00017
Cl25 -0.00089 0.00059 -0.00015
Cl26 0.00065 -0.00105 -0.00041
Cl27 -0.00127 -0.00031 -0.00059
Cl28 0.00057 0.00001 -0.00139
Cl29 -0.00011 0.00083 -0.00074
Cl30 0.00012 -0.00063 0.00034
Cl31 0.00025 -0.00121 0.00011
Cl32 -0.00054 -0.00033 0.00057
Cl33 0.00016 0.00027 -0.00003
Cl34 -0.00045 0.00153 0.00138
Cl35 0.00069 0.00014 -0.00079
Cl36 0.00019 0.00305 0.00327
Rb1 0.00468 -0.00093 0.00193
Rb2 -0.00002 0.00040 -0.00009
Rb3 0.00027 -0.00012 0.00059
Rb4 -0.00033 -0.00001 -0.00043
Tl1 -0.00005 0.00082 -0.00014
Tl2 0.00046 -0.00087 -0.00081
Tl3 0.00044 -0.00054 -0.00001
Tl4 0.00001 -0.00021 0.00114
V1 -0.00004 0.00000 -0.00049
V2 0.04090 -0.01535 0.00252
V3 -0.00010 0.00059 -0.00026
V4 -0.00257 -0.00089 -0.00263
V5 0.00061 0.00033 0.00055
V6 -0.00029 -0.00009 0.00076
V7 -0.00004 -0.00007 -0.00081
V8 -0.00019 -0.00017 0.00088
V9 0.00006 0.00019 0.00067
V10 0.00013 -0.00001 -0.00021
V11 0.00000 0.00015 0.00084
V12 0.01130 -0.00514 -0.00387
K1 -0.00095 0.00093 -0.00022
K2 0.00013 0.00057 0.00036
K3 0.00176 0.00062 -0.00004
K4 0.00046 -0.00031 0.00057

Cl9 moved by -0.01500 0.00002 0.00005
Cl1 -0.00048 0.00073 0.00071
Cl2 0.00054 -0.00051 -0.00023
Cl3 -0.00314 0.00085 -0.00114
Cl4 0.00087 0.00038 -0.00073
Cl5 -0.00009 0.00091 -0.00022
Cl6 0.00129 0.00383 0.00175
Cl7 0.00080 0.00030 0.00139
Cl8 -0.00050 -0.00024 0.00071
Cl9 0.07958 -0.02882 0.00145
Cl10 -0.00533 -0.00158 -0.00141
Cl11 -0.00492 0.00441 0.00753
Cl12 -0.00097 0.00059 -0.00251
Cl13 -0.00106 -0.00020 0.00054
Cl14 0.00028 -0.00079 -0.00082
Cl15 0.00090 -0.00009 -0.00025
Cl16 0.00042 -0.00065 -0.00032
Cl17 -0.00024 0.00111 -0.00084
Cl18 -0.00031 -0.00083 0.00026
Cl19 -0.00011 -0.00147 0.00034
Cl20 -0.00061 -0.00033 -0.00011
Cl21 -0.00083 0.00035 0.00050
Cl22 0.00012 0.00098 -0.00029
Cl23 -0.00339 0.00085 0.00393
Cl24 -0.00037 -0.00006 0.00032
Cl25 -0.00106 0.00057 -0.00007
Cl26 0.00035 -0.00004 -0.00083
Cl27 0.00206 -0.00080 -0.00081
Cl28 0.00041 0.00008 -0.00151
Cl29 -0.00019 0.00123 -0.00064
Cl30 -0.00003 -0.00086 0.00001
Cl31 -0.00061 -0.00100 -0.00046
Cl32 -0.00109 -0.00006 0.00078
Cl33 -0.00088 0.00048 0.00018
Cl34 0.00038 -0.00011 -0.00270
Cl35 0.00066 0.00004 -0.00126
Cl36 -0.00187 -0.00353 -0.00168
Rb1 -0.00493 0.00059 -0.00255
Rb2 0.00029 -0.00051 0.00055
Rb3 0.00022 -0.00024 0.00065
Rb4 -0.00029 0.00005 0.00003
Tl1 0.00062 0.00047 -0.00017
Tl2 -0.00118 0.00018 -0.00026
Tl3 -0.00137 0.00130 -0.00166
Tl4 -0.00066 -0.00007 -0.00042
V1 -0.00048 -0.00054 -0.00063
V2 -0.04449 0.01643 -0.00464
V3 0.00027 -0.00060 -0.00040
V4 0.00210 0.00051 0.00079
V5 0.00027 0.00047 0.00043
V6 -0.00005 0.00025 -0.00079
V7 -0.00017 0.00049 -0.00052
V8 -0.00002 -0.00040 0.00083
V9 0.00072 -0.00021 0.00081
V10 0.00016 0.00053 0.00148
V11 0.00020 0.00005 0.00099
V12 -0.01110 0.00502 0.00381
K1 0.00048 -0.00030 -0.00087
K2 0.00041 0.00057 0.00070
K3 -0.00135 0.00065 0.00005
K4 -0.00024 -0.00043 0.00023

Cl9 moved by 0.00473 0.01423 -0.00001
Cl1 -0.00071 0.00127 0.00067
Cl2 0.00056 0.00013 0.00000
Cl3 0.00087 -0.00238 0.00004
Cl4 0.00095 0.00094 -0.00082
Cl5 0.00051 0.00183 -0.00009
Cl6 -0.00536 0.00758 0.00112
Cl7 -0.00065 0.00464 0.00217
Cl8 -0.00041 0.00021 0.00088
Cl9 0.00185 -0.05229 -0.02361
Cl10 0.00547 0.00027 0.00205
Cl11 0.00074 -0.00274 -0.00172
Cl12 -0.00059 -0.00066 0.00116
Cl13 -0.00082 0.00091 -0.00027
Cl14 0.00023 -0.00080 -0.00084
Cl15 0.00068 -0.00079 -0.00046
Cl16 0.00007 0.00024 -0.00045
Cl17 -0.00043 0.00104 -0.00087
Cl18 0.00078 -0.00130 0.00051
Cl19 -0.00023 -0.00119 0.00035
Cl20 -0.00075 -0.00039 -0.00061
Cl21 -0.00012 0.00044 0.00106
Cl22 0.00009 0.00082 0.00000
Cl23 0.00027 -0.00086 0.00073
Cl24 -0.00039 -0.00008 0.00050
Cl25 -0.00092 0.00085 -0.00031
Cl26 -0.00003 -0.00018 -0.00104
Cl27 0.00010 0.00040 0.00213
Cl28 0.00049 0.00009 -0.00165
Cl29 -0.00026 0.00156 -0.00083
Cl30 0.00026 -0.00047 0.00049
Cl31 -0.00012 -0.00117 -0.00043
Cl32 -0.00085 0.00007 0.00054
Cl33 -0.00005 0.00025 0.00029
Cl34 0.00041 -0.00096 0.00024
Cl35 0.00073 0.00003 -0.00023
Cl36 0.00193 0.00281 0.00340
Rb1 0.00086 0.00044 0.00047
Rb2 0.00020 -0.00008 0.00036
Rb3 0.00020 -0.00034 0.00086
Rb4 -0.00031 -0.00017 -0.00048
Tl1 0.00054 0.00015 -0.00057
Tl2 -0.00067 -0.00095 -0.00258
Tl3 -0.00035 0.00212 -0.00093
Tl4 -0.00009 0.00019 0.00007
V1 -0.00087 -0.00170 -0.00073
V2 -0.00258 0.01098 -0.00094
V3 0.00051 -0.00108 0.00029
V4 -0.00040 0.00105 -0.00178
V5 0.00062 0.00020 0.00092
V6 -0.00038 0.00039 -0.00061
V7 -0.00032 -0.00056 -0.00083
V8 -0.00024 -0.00014 0.00051
V9 0.00065 -0.00033 0.00107
V10 -0.00051 0.00054 -0.00102
V11 0.00012 0.00000 0.00125
V12 -0.00115 0.02929 0.01961
K1 -0.00022 0.00010 -0.00066
K2 0.00016 0.00066 0.00045
K3 0.00008 0.00057 0.00080
K4 -0.00011 -0.00147 0.00041

Cl9 moved by -0.00473 -0.01423 0.00001
Cl1 0.00008 -0.00052 0.00070
Cl2 0.00035 -0.00076 -0.00032
Cl3 0.00095 0.00145 0.00042
Cl4 0.00067 -0.00020 -0.00060
Cl5 -0.00035 0.00021 -0.00020
Cl6 0.00573 -0.00899 0.00057
Cl7 0.00132 -0.00687 -0.00029
Cl8 -0.00063 -0.00061 0.00047
Cl9 -0.00261 0.05223 0.02459
Cl10 -0.00490 0.00131 -0.00125
Cl11 0.00095 0.00319 0.00087
Cl12 0.00011 0.00113 0.00078
Cl13 -0.00113 -0.00045 0.00076
Cl14 0.00037 -0.00074 -0.00074
Cl15 0.00075 0.00023 -0.00029
Cl16 0.00031 -0.00104 -0.00002
Cl17 -0.00024 0.00093 -0.00059
Cl18 -0.00014 -0.00038 0.00045
Cl19 -0.00020 -0.00149 0.00015
Cl20 -0.00068 -0.00022 0.00026
Cl21 -0.00055 0.00063 0.00027
Cl22 0.00013 0.00096 -0.00071
Cl23 0.00117 0.00048 -0.00034
Cl24 -0.00029 -0.00008 0.00000
Cl25 -0.00103 0.00031 0.00010
Cl26 0.00104 -0.00091 -0.00021
Cl27 0.00069 -0.00150 -0.00348
Cl28 0.00049 0.00000 -0.00124
Cl29 -0.00004 0.00050 -0.00055
Cl30 -0.00016 -0.00102 -0.00014
Cl31 -0.00025 -0.00103 0.00007
Cl32 -0.00076 -0.00045 0.00081
Cl33 -0.00067 0.00050 -0.00015
Cl34 -0.00046 0.00237 -0.00159
Cl35 0.00062 0.00015 -0.00183
Cl36 -0.00357 -0.00328 -0.00179
Rb1 -0.00160 -0.00073 -0.00126
Rb2 0.00007 -0.00001 0.00010
Rb3 0.00029 -0.00001 0.00038
Rb4 -0.00031 0.00021 0.00008
Tl1 0.00003 0.00113 0.00027
Tl2 -0.00004 0.00025 0.00154
Tl3 -0.00056 -0.00126 -0.00085
Tl4 -0.00056 -0.00047 0.00066
V1 0.00036 0.00116 -0.00039
V2 0.00249 -0.01156 -0.00057
V3 -0.00034 0.00107 -0.00096
V4 -0.00007 -0.00146 -0.00008
V5 0.00026 0.00059 0.00006
V6 0.00004 -0.00022 0.00056
V7 0.00011 0.00098 -0.00051
V8 0.00003 -0.00043 0.00120
V9 0.00011 0.00030 0.00041
V10 0.00078 -0.00001 0.00229
V11 0.00009 0.00019 0.00059
V12 0.00100 -0.02818 -0.01826
K1 -0.00024 0.00055 -0.00042
K2 0.00039 0.00047 0.00061
K3 0.00028 0.00064 -0.00076
K4 0.00032 0.00073 0.00040

Cl9 moved by 0.00332 0.00541 0.01359
Cl1 -0.00053 0.00074 0.00038
Cl2 0.00054 -0.00005 -0.00024
Cl3 0.00250 -0.00191 -0.00128
Cl4 0.00091 0.00061 -0.00114
Cl5 -0.00010 0.00060 -0.00054
Cl6 -0.00214 0.00068 -0.00213
Cl7 -0.00044 0.00257 0.00087
Cl8 -0.00055 0.00008 0.00085
Cl9 -0.00772 -0.04072 -0.05529
Cl10 0.00424 0.00148 0.00052
Cl11 -0.00580 0.00157 0.00095
Cl12 0.00318 -0.00137 0.00368
Cl13 -0.00101 -0.00028 0.00083
Cl14 0.00031 -0.00094 -0.00046
Cl15 0.00070 0.00007 0.00034
Cl16 0.00035 -0.00072 -0.00013
Cl17 -0.00029 0.00073 -0.00030
Cl18 0.00035 -0.00084 0.00100
Cl19 -0.00009 -0.00152 0.00080
Cl20 -0.00086 -0.00059 0.00022
Cl21 -0.00018 0.00079 0.00129
Cl22 0.00008 0.00106 0.00032
Cl23 -0.00204 0.00042 0.00198
Cl24 -0.00042 0.00013 0.00092
Cl25 -0.00096 0.00066 -0.00005
Cl26 0.00062 -0.00098 -0.00084
Cl27 0.00023 0.00255 0.00211
Cl28 0.00045 -0.00004 -0.00121
Cl29 -0.00027 0.00132 -0.00092
Cl30 0.00046 -0.00021 0.00069
Cl31 -0.00011 -0.00148 -0.00002
Cl32 -0.00076 -0.00012 0.00023
Cl33 -0.00004 0.00061 0.00075
Cl34 0.00171 0.00133 0.00532
Cl35 0.00086 0.00035 0.00043
Cl36 0.00241 0.00277 0.00178
Rb1 0.00241 0.00006 0.00194
Rb2 0.00015 0.00038 0.00017
Rb3 0.00022 -0.00021 0.00024
Rb4 -0.00031 -0.00036 -0.00116
Tl1 0.00037 0.00017 -0.00031
Tl2 -0.00063 -0.00192 -0.00262
Tl3 0.00031 0.00210 -0.00049
Tl4 0.00024 0.00008 -0.00111
V1 -0.00046 -0.00077 -0.00032
V2 0.00714 0.00124 0.00844
V3 0.00034 -0.00020 0.00084
V4 -0.00091 0.00009 -0.00117
V5 0.00023 0.00071 -0.00010
V6 -0.00040 -0.00021 -0.00123
V7 -0.00019 0.00037 -0.00093
V8 -0.00037 -0.00074 -0.00037
V9 0.00028 0.00011 0.00090
V10 -0.00133 -0.00083 -0.00118
V11 0.00010 0.00037 0.00041
V12 -0.00283 0.02980 0.03426
K1 -0.00033 -0.00016 -0.00009
K2 0.00001 0.00097 -0.00031
K3 0.00028 0.00080 0.00153
K4 0.00007 -0.00118 0.00096

Cl9 moved by -0.00332 -0.00541 -0.01359
Cl1 -0.00010 0.00001 0.00099
Cl2 0.00037 -0.00058 -0.00008
Cl3 -0.00069 0.00099 0.00176
Cl4 0.00071 0.00014 -0.00029
Cl5 0.00027 0.00145 0.00026
Cl6 0.00268 -0.00239 0.00376
Cl7 0.00108 -0.00465 0.00107
Cl8 -0.00048 -0.00048 0.00051
Cl9 0.00702 0.03918 0.05518
Cl10 -0.00361 0.00009 0.00033
Cl11 0.00740 -0.00111 -0.00176
Cl12 -0.00377 0.00190 -0.00183
Cl13 -0.00095 0.00074 -0.00033
Cl14 0.00028 -0.00061 -0.00112
Cl15 0.00073 -0.00062 -0.00110
Cl16 0.00002 -0.00008 -0.00034
Cl17 -0.00038 0.00124 -0.00116
Cl18 0.00028 -0.00083 -0.00003
Cl19 -0.00035 -0.00116 -0.00029
Cl20 -0.00057 -0.00003 -0.00057
Cl21 -0.00049 0.00028 0.00004
Cl22 0.00014 0.00072 -0.00103
Cl23 0.00356 -0.00082 -0.00161
Cl24 -0.00025 -0.00029 -0.00042
Cl25 -0.00099 0.00050 -0.00016
Cl26 0.00039 -0.00011 -0.00041
Cl27 0.00055 -0.00360 -0.00346
Cl28 0.00053 0.00013 -0.00169
Cl29 -0.00003 0.00075 -0.00046
Cl30 -0.00037 -0.00128 -0.00035
Cl31 -0.00026 -0.00072 -0.00034
Cl32 -0.00086 -0.00026 0.00113
Cl33 -0.00067 0.00015 -0.00061
Cl34 -0.00174 0.00012 -0.00649
Cl35 0.00049 -0.00017 -0.00250
Cl36 -0.00407 -0.00327 -0.00023
Rb1 -0.00302 -0.00035 -0.00272
Rb2 0.00013 -0.00049 0.00028
Rb3 0.00026 -0.00014 0.00100
Rb4 -0.00031 0.00040 0.00076
Tl1 0.00020 0.00112 0.00000
Tl2 -0.00008 0.00125 0.00157
Tl3 -0.00126 -0.00133 -0.00120
Tl4 -0.00089 -0.00036 0.00183
V1 -0.00007 0.00022 -0.00080
V2 -0.00737 -0.00168 -0.00995
V3 -0.00016 0.00019 -0.00151
V4 0.00045 -0.00047 -0.00072
V5 0.00065 0.00008 0.00108
V6 0.00005 0.00038 0.00117
V7 -0.00002 0.00006 -0.00041
V8 0.00016 0.00017 0.00208
V9 0.00049 -0.00015 0.00058
V10 0.00158 0.00135 0.00245
V11 0.00010 -0.00017 0.00143
V12 0.00252 -0.02732 -0.03192
K1 -0.00013 0.00081 -0.00099
K2 0.00053 0.00017 0.00137
K3 0.00015 0.00051 -0.00157
K4 0.00015 0.00044 -0.00015

Cl10 moved by 0.01500 -0.00002 -0.00005
Cl1 -0.00022 0.00038 0.00063
Cl2 -0.00007 -0.00104 -0.00053
Cl3 0.00018 -0.00710 -0.00011
Cl4 0.00095 0.00024 -0.00072
Cl5 0.00018 0.00080 -0.00010
Cl6 0.00014 0.00148 0.00129
Cl7 0.00088 -0.00138 0.00103
Cl8 -0.00045 -0.00072 0.00071
Cl9 0.00521 0.00408 0.00267
Cl10 -0.04247 -0.00707 -0.01733
Cl11 0.00033 0.00102 0.00123
Cl12 -0.00108 0.00402 -0.00302
Cl13 -0.00088 0.00014 0.00022
Cl14 0.00026 -0.00080 -0.00076
Cl15 0.00137 -0.00005 -0.00037
Cl16 0.00014 -0.00031 -0.00026
Cl17 -0.00037 0.00105 -0.00083
Cl18 0.00044 -0.00215 0.00260
Cl19 -0.00027 -0.00129 0.00035
Cl20 -0.00076 -0.00033 0.00008
Cl21 -0.00071 0.00143 0.00254
Cl22 0.00086 0.00106 -0.00033
Cl23 0.00555 -0.00115 0.00339
Cl24 -0.00020 0.00007 0.00061
Cl25 -0.00116 0.00055 -0.00006
Cl26 0.00090 -0.00057 -0.00064
Cl27 0.00043 -0.00035 -0.00044
Cl28 0.00041 -0.00005 -0.00136
Cl29 -0.00004 0.00120 -0.00076
Cl30 0.00013 -0.00067 0.00022
Cl31 -0.00046 -0.00105 -0.00034
Cl32 0.00081 0.00212 -0.00070
Cl33 -0.00034 0.00038 0.00010
Cl34 0.00030 0.00058 -0.00053
Cl35 0.00064 0.00015 -0.00172
Cl36 -0.00035 -0.00018 0.00077
Rb1 0.00078 -0.00050 -0.00058
Rb2 0.00046 0.00021 0.00013
Rb3 0.00010 -0.00012 0.00051
Rb4 -0.00002 0.00002 -0.00042
Tl1 -0.00020 -0.00062 -0.00058
Tl2 0.00005 -0.00011 0.00047
Tl3 -0.00153 0.00057 -0.00029
Tl4 -0.00030 -0.00024 -0.00009
V1 -0.00020 0.00020 -0.00059
V2 0.01578 0.01511 0.00145
V3 -0.00070 0.00009 -0.00051
V4 0.01345 -0.00870 0.00887
V5 0.00039 0.00039 0.00036
V6 -0.00093 -0.00042 -0.00152
V7 -0.00004 0.00040 -0.00062
V8 -0.00048 -0.00044 0.00089
V9 0.00037 -0.00003 0.00116
V10 -0.00008 0.00020 0.00079
V11 0.00039 0.00008 0.00092
V12 -0.00041 -0.00072 -0.00113
K1 -0.00001 0.00034 -0.00032
K2 0.00022 0.00069 0.00057
K3 0.00254 -0.00027 0.00267
K4 0.00010 -0.00062 0.00038

Cl10 moved by -0.01500 0.00002 0.00005
Cl1 -0.00041 0.00037 0.00074
Cl2 0.00098 0.00044 0.00022
Cl3 0.00165 0.00618 0.00056
Cl4 0.00066 0.00051 -0.00071
Cl5 -0.00002 0.00125 -0.00019
Cl6 0.00034 -0.00308 0.00037
Cl7 -0.00024 -0.00066 0.00089
Cl8 -0.00058 0.00031 0.00065
Cl9 -0.00603 -0.00311 -0.00039
Cl10 0.04325 0.00767 0.01836
Cl11 0.00126 -0.00056 -0.00204
Cl12 0.00055 -0.00354 0.00494
Cl13 -0.00107 0.00032 0.00028
Cl14 0.00034 -0.00075 -0.00082
Cl15 0.00006 -0.00050 -0.00039
Cl16 0.00024 -0.00049 -0.00021
Cl17 -0.00030 0.00092 -0.00063
Cl18 0.00022 0.00049 -0.00164
Cl19 -0.00016 -0.00139 0.00016
Cl20 -0.00067 -0.00029 -0.00043
Cl21 0.00006 -0.00035 -0.00119
Cl22 -0.00064 0.00072 -0.00038
Cl23 -0.00420 0.00080 -0.00311
Cl24 -0.00047 -0.00023 -0.00011
Cl25 -0.00079 0.00060 -0.00015
Cl26 0.00011 -0.00053 -0.00061
Cl27 0.00036 -0.00075 -0.00094
Cl28 0.00057 0.00014 -0.00153
Cl29 -0.00026 0.00087 -0.00062
Cl30 -0.00003 -0.00082 0.00012
Cl31 0.00010 -0.00115 -0.00002
Cl32 -0.00245 -0.00256 0.00209
Cl33 -0.00038 0.00038 0.00004
Cl34 -0.00035 0.00084 -0.00077
Cl35 0.00070 0.00003 -0.00034
Cl36 -0.00133 -0.00035 0.00078
Rb1 -0.00168 0.00029 -0.00009
Rb2 -0.00019 -0.00031 0.00032
Rb3 0.00039 -0.00024 0.00072
Rb4 -0.00060 0.00002 0.00001
Tl1 0.00077 0.00191 0.00028
Tl2 -0.00071 -0.00061 -0.00158
Tl3 0.00058 0.00020 -0.00138
Tl4 -0.00035 -0.00004 0.00081
V1 -0.00031 -0.00074 -0.00053
V2 -0.01593 -0.01500 -0.00289
V3 0.00087 -0.00010 -0.00015
V4 -0.01407 0.00864 -0.01118
V5 0.00048 0.00041 0.00062
V6 0.00057 0.00058 0.00148
V7 -0.00017 0.00002 -0.00072
V8 0.00027 -0.00014 0.00082
V9 0.00039 0.00000 0.00031
V10 0.00035 0.00031 0.00048
V11 -0.00019 0.00012 0.00091
V12 0.00052 0.00075 0.00121
K1 -0.00045 0.00031 -0.00076
K2 0.00033 0.00046 0.00049
K3 -0.00205 0.00153 -0.00258
K4 0.00012 -0.00011 0.00043

Cl10 moved by 0.00473 0.01423 -0.00001
Cl1 -0.00039 0.00113 0.00078
Cl2 -0.00096 0.00548 0.00193
Cl3 -0.00331 0.00707 -0.00094
Cl4 0.00084 0.00077 -0.00082
Cl5 -0.00008 0.00228 -0.00024
Cl6 0.00260 0.00246 0.00217
Cl7 0.00016 -0.00099 0.00107
Cl8 -0.00066 0.00006 0.00092
Cl9 0.00352 0.00029 0.00229
Cl10 -0.02101 -0.09340 0.01277
Cl11 0.00156 0.00122 0.00369
Cl12 0.00231 0.00538 -0.00579
Cl13 -0.00096 0.00058 0.00030
Cl14 0.00024 -0.00075 -0.00084
Cl15 0.00074 -0.00080 -0.00038
Cl16 0.00039 0.00023 -0.00028
Cl17 -0.00031 0.00137 -0.00116
Cl18 -0.00092 -0.00190 -0.00076
Cl19 -0.00009 -0.00133 0.00066
Cl20 -0.00073 -0.00038 -0.00043
Cl21 0.00037 -0.00110 0.00245
Cl22 0.00005 0.00063 0.00018
Cl23 0.00175 -0.00204 0.00151
Cl24 -0.00034 -0.00013 0.00031
Cl25 -0.00105 0.00072 -0.00049
Cl26 0.00057 -0.00067 -0.00090
Cl27 0.00053 -0.00024 -0.00017
Cl28 0.00050 0.00011 -0.00182
Cl29 0.00002 0.00166 -0.00103
Cl30 0.00012 -0.00056 0.00025
Cl31 -0.00021 -0.00128 -0.00070
Cl32 0.00262 0.00332 -0.00160
Cl33 -0.00040 0.00036 0.00033
Cl34 0.00030 0.00042 -0.00019
Cl35 0.00068 0.00007 -0.00051
Cl36 -0.00059 -0.00014 0.00118
Rb1 -0.00128 0.00163 -0.00018
Rb2 0.00028 -0.00106 0.00073
Rb3 0.00021 -0.00032 0.00090
Rb4 -0.00026 0.00006 0.00009
Tl1 -0.00100 -0.00047 -0.00158
Tl2 0.00093 0.00091 -0.00231
Tl3 -0.00135 0.00003 -0.00016
Tl4 -0.00035 0.00006 -0.00057
V1 0.00065 -0.00123 -0.00058
V2 0.01980 0.05138 0.00247
V3 -0.00093 -0.00055 -0.00021
V4 -0.00453 0.01991 -0.01371
V5 0.00035 0.00006 0.00056
V6 -0.00011 0.00089 -0.00011
V7 -0.00017 -0.00087 -0.00169
V8 -0.00012 -0.00014 0.00058
V9 0.00027 -0.00011 0.00208
V10 -0.00005 0.00020 0.00003
V11 0.00033 -0.00004 0.00146
V12 -0.00120 -0.00015 -0.00150
K1 0.00001 -0.00063 -0.00111
K2 0.00021 0.00068 0.00043
K3 0.00053 0.00145 0.00018
K4 -0.00008 -0.00160 0.00049

Cl10 moved by -0.00473 -0.01423 0.00001
Cl1 -0.00025 -0.00038 0.00058
Cl2 0.00193 -0.00630 -0.00232
Cl3 0.00503 -0.00788 0.00137
Cl4 0.00078 -0.00003 -0.00061
Cl5 0.00025 -0.00024 -0.00005
Cl6 -0.00205 -0.00402 -0.00049
Cl7 0.00047 -0.00104 0.00085
Cl8 -0.00037 -0.00045 0.00043
Cl9 -0.00447 0.00054 -0.00005
Cl10 0.02019 0.09103 -0.01209
Cl11 0.00005 -0.00077 -0.00446
Cl12 -0.00276 -0.00482 0.00758
Cl13 -0.00100 -0.00013 0.00020
Cl14 0.00036 -0.00080 -0.00075
Cl15 0.00069 0.00024 -0.00037
Cl16 -0.00001 -0.00103 -0.00019
Cl17 -0.00036 0.00060 -0.00030
Cl18 0.00155 0.00021 0.00173
Cl19 -0.00035 -0.00135 -0.00015
Cl20 -0.00070 -0.00023 0.00008
Cl21 -0.00103 0.00218 -0.00111
Cl22 0.00016 0.00116 -0.00089
Cl23 -0.00026 0.00166 -0.00112
Cl24 -0.00033 -0.00002 0.00019
Cl25 -0.00090 0.00044 0.00028
Cl26 0.00043 -0.00042 -0.00034
Cl27 0.00027 -0.00085 -0.00121
Cl28 0.00048 -0.00002 -0.00107
Cl29 -0.00032 0.00040 -0.00034
Cl30 -0.00002 -0.00093 0.00009
Cl31 -0.00016 -0.00092 0.00035
Cl32 -0.00436 -0.00382 0.00304
Cl33 -0.00032 0.00039 -0.00019
Cl34 -0.00035 0.00100 -0.00111
Cl35 0.00067 0.00011 -0.00154
Cl36 -0.00109 -0.00039 0.00037
Rb1 0.00057 -0.00191 -0.00060
Rb2 0.00000 0.00096 -0.00027
Rb3 0.00027 -0.00004 0.00034
Rb4 -0.00036 -0.00002 -0.00049
Tl1 0.00159 0.00176 0.00130
Tl2 -0.00165 -0.00163 0.00126
Tl3 0.00039 0.00076 -0.00151
Tl4 -0.00030 -0.00034 0.00129
V1 -0.00118 0.00069 -0.00054
V2 -0.01830 -0.04786 -0.00348
V3 0.00112 0.00054 -0.00045
V4 0.00383 -0.02021 0.01152
V5 0.00052 0.00073 0.00042
V6 -0.00024 -0.00073 0.00004
V7 -0.00004 0.00131 0.00037
V8 -0.00009 -0.00044 0.00112
V9 0.00050 0.00007 -0.00062
V10 0.00032 0.00032 0.00124
V11 -0.00013 0.00024 0.00038
V12 0.00129 0.00020 0.00157
K1 -0.00047 0.00127 0.00003
K2 0.00033 0.00046 0.00063
K3 -0.00010 -0.00014 -0.00022
K4 0.00029 0.00086 0.00031

Cl10 moved by 0.00332 0.00541 0.01359
Cl1 -0.00039 0.00056 0.00033
Cl2 -0.00040 0.00282 0.00005
Cl3 -0.00149 0.00158 -0.00309
Cl4 0.00087 0.00025 -0.00101
Cl5 -0.00006 0.00131 -0.00041
Cl6 0.00174 0.00187 0.00001
Cl7 0.00038 -0.00099 0.00016
Cl8 -0.00057 0.00033 0.00057
Cl9 0.00326 0.00178 0.00100
Cl10 -0.02825 -0.01855 -0.04570
Cl11 0.00314 0.00513 0.00457
Cl12 -0.00313 -0.00427 0.00076
Cl13 -0.00082 0.00019 0.00037
Cl14 0.00029 -0.00072 -0.00045
Cl15 0.00084 -0.00065 0.00012
Cl16 0.00023 -0.00020 -0.00029
Cl17 -0.00028 0.00072 -0.00040
Cl18 0.00175 -0.00311 0.00177
Cl19 -0.00003 -0.00119 0.00063
Cl20 -0.00071 -0.00035 0.00049
Cl21 0.00152 0.00063 0.00620
Cl22 -0.00014 0.00125 0.00041
Cl23 0.00402 -0.00064 0.00071
Cl24 -0.00022 0.00005 0.00100
Cl25 -0.00105 0.00036 0.00014
Cl26 0.00075 -0.00089 -0.00061
Cl27 0.00065 -0.00010 -0.00005
Cl28 0.00035 -0.00020 -0.00103
Cl29 -0.00019 0.00104 -0.00068
Cl30 0.00018 -0.00067 0.00058
Cl31 -0.00039 -0.00164 0.00065
Cl32 -0.00082 -0.00017 -0.00030
Cl33 -0.00047 0.00069 0.00068
Cl34 0.00026 0.00081 -0.00002
Cl35 0.00062 0.00023 0.00015
Cl36 -0.00046 0.00006 0.00099
Rb1 -0.00093 0.00050 0.00108
Rb2 0.00025 0.00021 0.00053
Rb3 0.00017 0.00008 0.00019
Rb4 -0.00009 0.00031 -0.00100
Tl1 -0.00045 -0.00088 0.00015
Tl2 0.00079 -0.00081 -0.00014
Tl3 -0.00090 0.00085 0.00035
Tl4 -0.00034 -0.00046 -0.00140
V1 0.00020 -0.00039 0.00007
V2 0.01072 0.02233 0.01039
V3 0.00008 0.00009 0.00004
V4 0.00925 -0.00844 0.02027
V5 0.00027 0.00037 0.00004
V6 -0.00145 0.00008 -0.00107
V7 -0.00024 -0.00011 -0.00084
V8 -0.00023 -0.00050 -0.00023
V9 0.00056 0.00063 0.00067
V10 -0.00010 -0.00009 -0.00032
V11 -0.00001 0.00048 0.00006
V12 -0.00153 -0.00085 -0.00071
K1 0.00010 -0.00030 -0.00066
K2 0.00032 0.00046 0.00000
K3 0.00260 -0.00014 0.00367
K4 -0.00006 -0.00074 0.00056

Cl10 moved by -0.00332 -0.00541 -0.01359
Cl1 -0.00024 0.00019 0.00104
Cl2 0.00133 -0.00349 -0.00036
Cl3 0.00331 -0.00259 0.00354
Cl4 0.00075 0.00050 -0.00042
Cl5 0.00023 0.00073 0.00012
Cl6 -0.00123 -0.00347 0.00162
Cl7 0.00024 -0.00105 0.00177
Cl8 -0.00046 -0.00073 0.00079
Cl9 -0.00420 -0.00091 0.00122
Cl10 0.02874 0.01846 0.04714
Cl11 -0.00147 -0.00450 -0.00523
Cl12 0.00262 0.00471 0.00121
Cl13 -0.00114 0.00027 0.00013
Cl14 0.00031 -0.00083 -0.00113
Cl15 0.00059 0.00011 -0.00087
Cl16 0.00015 -0.00060 -0.00018
Cl17 -0.00038 0.00125 -0.00105
Cl18 -0.00112 0.00147 -0.00081
Cl19 -0.00040 -0.00150 -0.00012
Cl20 -0.00073 -0.00027 -0.00084
Cl21 -0.00225 0.00047 -0.00505
Cl22 0.00036 0.00053 -0.00112
Cl23 -0.00257 0.00026 -0.00033
Cl24 -0.00046 -0.00020 -0.00051
Cl25 -0.00090 0.00080 -0.00036
Cl26 0.00026 -0.00021 -0.00064
Cl27 0.00014 -0.00100 -0.00133
Cl28 0.00063 0.00029 -0.00186
Cl29 -0.00011 0.00103 -0.00070
Cl30 -0.00009 -0.00082 -0.00023
Cl31 0.00002 -0.00057 -0.00100
Cl32 -0.00078 -0.00019 0.00165
Cl33 -0.00025 0.00006 -0.00053
Cl34 -0.00030 0.00061 -0.00128
Cl35 0.00073 -0.00005 -0.00221
Cl36 -0.00122 -0.00060 0.00055
Rb1 0.00017 -0.00076 -0.00184
Rb2 0.00002 -0.00031 -0.00008
Rb3 0.00031 -0.00044 0.00105
Rb4 -0.00053 -0.00028 0.00060
Tl1 0.00103 0.00217 -0.00047
Tl2 -0.00147 0.00010 -0.00097
Tl3 -0.00005 -0.00007 -0.00203
Tl4 -0.00031 0.00019 0.00211
V1 -0.00073 -0.00016 -0.00120
V2 -0.01055 -0.02175 -0.01192
V3 0.00008 -0.00010 -0.00070
V4 -0.01020 0.00876 -0.02288
V5 0.00060 0.00043 0.00094
V6 0.00112 0.00008 0.00101
V7 0.00003 0.00054 -0.00050
V8 0.00002 -0.00008 0.00194
V9 0.00021 -0.00066 0.00081
V10 0.00036 0.00061 0.00160
V11 0.00021 -0.00028 0.00177
V12 0.00161 0.00089 0.00080
K1 -0.00055 0.00094 -0.00041
K2 0.00023 0.00068 0.00106
K3 -0.00201 0.00133 -0.00351
K4 0.00027 0.00000 0.00024

Cl11 moved by 0.01500 -0.00002 -0.00005
Cl1 -0.00040 0.00035 0.00073
Cl2 0.00041 -0.00020 -0.00014
Cl3 0.00195 -0.00107 0.00473
Cl4 0.00091 0.00030 -0.00068
Cl5 0.00023 0.00108 -0.00023
Cl6 -0.00045 0.00178 -0.00270
Cl7 0.00033 -0.00120 0.00093
Cl8 -0.00049 -0.00019 0.00065
Cl9 0.00525 -0.00159 -0.00683
Cl10 -0.00011 0.00173 0.00268
Cl11 -0.07299 -0.01954 0.01979
Cl12 -0.00189 0.00015 0.00127
Cl13 -0.00094 0.00028 0.00017
Cl14 0.00017 -0.00084 -0.00089
Cl15 0.00070 -0.00041 -0.00046
Cl16 0.00019 -0.00026 -0.00042
Cl17 -0.00044 0.00102 -0.00080
Cl18 0.00047 -0.00082 0.00067
Cl19 -0.00030 -0.00125 0.00018
Cl20 -0.00099 -0.00040 -0.00011
Cl21 -0.00033 0.00063 0.00082
Cl22 0.00005 0.00089 -0.00043
Cl23 0.00123 -0.00017 0.00006
Cl24 -0.00051 -0.00011 0.00028
Cl25 -0.00110 0.00087 -0.00006
Cl26 0.00082 -0.00068 -0.00060
Cl27 0.00135 0.00200 0.00165
Cl28 0.00061 0.00028 -0.00165
Cl29 -0.00022 0.00112 -0.00067
Cl30 0.00051 -0.00061 0.00036
Cl31 0.00152 0.00217 -0.00184
Cl32 -0.00069 -0.00004 0.00079
Cl33 0.00411 -0.00138 -0.00389
Cl34 0.00469 0.00018 0.00235
Cl35 0.00117 0.00006 -0.00079
Cl36 0.00320 0.00169 0.00088
Rb1 -0.00316 -0.00050 -0.00083
Rb2 0.00029 0.00013 0.00016
Rb3 0.00019 -0.00017 0.00060
Rb4 -0.00029 -0.00023 -0.00049
Tl1 0.00022 0.00054 -0.00017
Tl2 -0.00008 -0.00032 -0.00052
Tl3 -0.00094 0.00013 -0.00001
Tl4 0.00108 0.00009 0.00206
V1 -0.00018 -0.00024 -0.00055
V2 0.01011 0.00047 -0.00784
V3 -0.00010 0.00007 -0.00036
V4 -0.00033 -0.00066 -0.00178
V5 0.00056 0.00039 0.00057
V6 -0.00026 0.00006 0.00003
V7 -0.00015 0.00010 -0.00066
V8 -0.00018 0.00049 0.00130
V9 -0.00005 -0.00080 0.00041
V10 -0.00218 -0.00028 -0.00102
V11 0.00073 -0.00027 0.00145
V12 0.04545 0.01422 -0.00826
K1 -0.00014 0.00124 -0.00058
K2 -0.00024 0.00067 0.00039
K3 0.00157 0.00010 -0.00018
K4 0.00003 -0.00105 0.00051

Cl11 moved by -0.01500 0.00002 0.00005
Cl1 -0.00023 0.00041 0.00063
Cl2 0.00050 -0.00043 -0.00018
Cl3 -0.00016 0.00015 -0.00436
Cl4 0.00071 0.00045 -0.00075
Cl5 -0.00007 0.00097 -0.00006
Cl6 0.00089 -0.00342 0.00438
Cl7 0.00029 -0.00083 0.00099
Cl8 -0.00054 -0.00021 0.00070
Cl9 -0.00612 0.00241 0.00893
Cl10 0.00081 -0.00015 -0.00184
Cl11 0.07137 0.01860 -0.02018
Cl12 0.00140 0.00032 0.00066
Cl13 -0.00102 0.00018 0.00033
Cl14 0.00043 -0.00071 -0.00068
Cl15 0.00072 -0.00014 -0.00028
Cl16 0.00018 -0.00054 -0.00005
Cl17 -0.00023 0.00095 -0.00066
Cl18 0.00017 -0.00085 0.00029
Cl19 -0.00013 -0.00143 0.00034
Cl20 -0.00043 -0.00022 -0.00025
Cl21 -0.00034 0.00044 0.00051
Cl22 0.00017 0.00089 -0.00028
Cl23 0.00024 -0.00023 0.00031
Cl24 -0.00016 -0.00004 0.00022
Cl25 -0.00085 0.00029 -0.00016
Cl26 0.00019 -0.00041 -0.00064
Cl27 -0.00058 -0.00309 -0.00302
Cl28 0.00037 -0.00019 -0.00125
Cl29 -0.00008 0.00095 -0.00071
Cl30 -0.00042 -0.00087 -0.00002
Cl31 -0.00190 -0.00443 0.00152
Cl32 -0.00093 -0.00035 0.00056
Cl33 -0.00492 0.00218 0.00417
Cl34 -0.00466 0.00124 -0.00362
Cl35 0.00017 0.00012 -0.00126
Cl36 -0.00483 -0.00218 0.00066
Rb1 0.00246 0.00025 0.00005
Rb2 -0.00002 -0.00023 0.00029
Rb3 0.00030 -0.00019 0.00063
Rb4 -0.00034 0.00027 0.00009
Tl1 0.00035 0.00075 -0.00014
Tl2 -0.00063 -0.00038 -0.00055
Tl3 0.00000 0.00064 -0.00166
Tl4 -0.00176 -0.00036 -0.00137
V1 -0.00034 -0.00031 -0.00057
V2 -0.01051 -0.00089 0.00654
V3 0.00027 -0.00008 -0.00029
V4 -0.00015 0.00028 -0.00009
V5 0.00032 0.00040 0.00041
V6 -0.00009 0.00010 -0.00009
V7 -0.00006 0.00032 -0.00068
V8 -0.00004 -0.00108 0.00039
V9 0.00082 0.00077 0.00108
V10 0.00246 0.00079 0.00228
V11 -0.00053 0.00047 0.00038
V12 -0.04200 -0.01274 0.00774
K1 -0.00036 -0.00057 -0.00051
K2 0.00079 0.00047 0.00066
K3 -0.00113 0.00119 0.00015
K4 0.00018 0.00031 0.00030

Cl11 moved by 0.00473 0.01423 -0.00001
Cl1 -0.00045 0.00079 0.00062
Cl2 0.00038 -0.00003 -0.00009
Cl3 0.00084 -0.00149 -0.00001
Cl4 0.00075 0.00088 -0.00069
Cl5 0.00016 0.00121 -0.00032
Cl6 0.00475 0.00423 -0.00737
Cl7 0.00023 -0.00082 0.00107
Cl8 -0.00051 -0.00011 0.00063
Cl9 -0.00264 -0.00186 0.00169
Cl10 0.00095 0.00181 0.00564
Cl11 -0.04080 -0.03598 0.01137
Cl12 -0.00088 -0.00123 0.00124
Cl13 -0.00099 0.00025 0.00007
Cl14 0.00021 -0.00096 -0.00099
Cl15 0.00071 -0.00034 -0.00031
Cl16 0.00028 -0.00019 -0.00072
Cl17 -0.00040 0.00113 -0.00092
Cl18 0.00046 -0.00094 0.00056
Cl19 -0.00022 -0.00138 0.00024
Cl20 -0.00088 -0.00032 -0.00090
Cl21 -0.00026 0.00052 0.00096
Cl22 0.00014 0.00083 -0.00021
Cl23 0.00091 -0.00028 0.00041
Cl24 -0.00038 -0.00020 0.00051
Cl25 -0.00098 0.00113 -0.00011
Cl26 0.00048 -0.00028 -0.00058
Cl27 0.00404 0.00235 0.00180
Cl28 0.00067 0.00042 -0.00174
Cl29 -0.00004 0.00182 -0.00061
Cl30 0.00034 -0.00055 0.00049
Cl31 0.00278 0.00298 -0.00248
Cl32 -0.00063 0.00014 0.00084
Cl33 0.00003 -0.00070 -0.00013
Cl34 0.00022 -0.00094 0.00053
Cl35 0.00086 0.00001 -0.00057
Cl36 0.00211 -0.00049 0.00085
Rb1 -0.00200 0.00016 -0.00071
Rb2 0.00024 -0.00001 0.00051
Rb3 0.00025 -0.00051 0.00062
Rb4 -0.00031 -0.00040 -0.00060
Tl1 0.00019 0.00037 -0.00028
Tl2 -0.00008 -0.00041 -0.00102
Tl3 -0.00086 0.00088 -0.00019
Tl4 0.00022 0.00103 0.00156
V1 -0.00009 -0.00068 -0.00054
V2 0.00365 0.00861 -0.00528
V3 0.00002 -0.00066 -0.00040
V4 -0.00065 0.00069 -0.00161
V5 0.00048 0.00051 0.00114
V6 -0.00029 0.00014 -0.00035
V7 -0.00017 0.00000 -0.00056
V8 -0.00018 0.00000 0.00063
V9 -0.00003 -0.00141 0.00036
V10 -0.00132 0.00090 -0.00054
V11 0.00042 -0.00052 0.00179
V12 0.02778 0.01860 -0.00564
K1 -0.00031 0.00181 -0.00075
K2 0.00002 0.00085 0.00064
K3 0.00096 0.00006 -0.00002
K4 -0.00019 -0.00142 0.00045

Cl11 moved by -0.00473 -0.01423 0.00001
Cl1 -0.00018 -0.00004 0.00074
Cl2 0.00053 -0.00060 -0.00023
Cl3 0.00099 0.00056 0.00049
Cl4 0.00087 -0.00014 -0.00074
Cl5 0.00000 0.00083 0.00003
Cl6 -0.00413 -0.00574 0.00884
Cl7 0.00040 -0.00121 0.00085
Cl8 -0.00053 -0.00028 0.00073
Cl9 0.00160 0.00274 0.00060
Cl10 -0.00029 -0.00027 -0.00491
Cl11 0.04095 0.03613 -0.01198
Cl12 0.00039 0.00171 0.00069
Cl13 -0.00096 0.00020 0.00043
Cl14 0.00039 -0.00059 -0.00058
Cl15 0.00071 -0.00021 -0.00044
Cl16 0.00010 -0.00061 0.00024
Cl17 -0.00026 0.00084 -0.00054
Cl18 0.00018 -0.00074 0.00041
Cl19 -0.00021 -0.00130 0.00027
Cl20 -0.00055 -0.00030 0.00056
Cl21 -0.00041 0.00056 0.00036
Cl22 0.00007 0.00095 -0.00050
Cl23 0.00056 -0.00012 -0.00004
Cl24 -0.00030 0.00005 -0.00001
Cl25 -0.00097 0.00002 -0.00010
Cl26 0.00053 -0.00081 -0.00067
Cl27 -0.00316 -0.00339 -0.00314
Cl28 0.00031 -0.00033 -0.00115
Cl29 -0.00026 0.00024 -0.00077
Cl30 -0.00025 -0.00094 -0.00014
Cl31 -0.00326 -0.00532 0.00220
Cl32 -0.00099 -0.00052 0.00051
Cl33 -0.00073 0.00145 0.00025
Cl34 -0.00031 0.00236 -0.00184
Cl35 0.00048 0.00018 -0.00149
Cl36 -0.00376 -0.00005 0.00069
Rb1 0.00130 -0.00044 -0.00007
Rb2 0.00003 -0.00009 -0.00006
Rb3 0.00023 0.00015 0.00062
Rb4 -0.00032 0.00044 0.00019
Tl1 0.00039 0.00092 -0.00003
Tl2 -0.00064 -0.00029 -0.00005
Tl3 -0.00009 -0.00010 -0.00149
Tl4 -0.00089 -0.00133 -0.00088
V1 -0.00043 0.00013 -0.00058
V2 -0.00399 -0.00909 0.00399
V3 0.00015 0.00065 -0.00026
V4 0.00019 -0.00110 -0.00026
V5 0.00039 0.00029 -0.00016
V6 -0.00006 0.00002 0.00030
V7 -0.00004 0.00042 -0.00078
V8 -0.00003 -0.00057 0.00107
V9 0.00081 0.00139 0.00112
V10 0.00159 -0.00037 0.00181
V11 -0.00023 0.00072 0.00003
V12 -0.02616 -0.01816 0.00547
K1 -0.00023 -0.00106 -0.00035
K2 0.00053 0.00028 0.00042
K3 -0.00049 0.00114 -0.00002
K4 0.00041 0.00068 0.00036

Cl11 moved by 0.00332 0.00541 0.01359
Cl1 -0.00028 0.00024 0.00057
Cl2 0.00047 0.00002 0.00016
Cl3 0.00429 -0.00193 0.00364
Cl4 0.00081 0.00055 -0.00095
Cl5 0.00016 0.00058 -0.00001
Cl6 -0.00285 -0.00444 0.00008
Cl7 0.00022 -0.00070 0.00094
Cl8 -0.00048 -0.00013 0.00108
Cl9 -0.00781 0.00048 0.00319
Cl10 0.00201 0.00464 0.00578
Cl11 -0.00439 -0.01034 -0.06654
Cl12 -0.00058 0.00004 0.00523
Cl13 -0.00085 -0.00016 0.00062
Cl14 -0.00005 -0.00170 -0.00036
Cl15 0.00057 0.00021 0.00040
Cl16 0.00007 -0.00074 0.00028
Cl17 -0.00041 0.00057 -0.00035
Cl18 0.00072 -0.00075 0.00138
Cl19 0.00102 -0.00287 0.00258
Cl20 -0.00077 -0.00101 0.00000
Cl21 -0.00009 0.00125 0.00185
Cl22 -0.00053 0.00148 0.00095
Cl23 0.00108 0.00023 0.00100
Cl24 -0.00065 0.00080 0.00089
Cl25 -0.00100 0.00066 -0.00029
Cl26 0.00044 -0.00057 -0.00097
Cl27 0.00423 0.00250 -0.00003
Cl28 0.00043 -0.00001 -0.00146
Cl29 -0.00021 0.00135 -0.00100
Cl30 0.00026 -0.00029 0.00024
Cl31 -0.00026 -0.00115 -0.00115
Cl32 -0.00063 0.00005 0.00039
Cl33 -0.00352 0.00119 0.00176
Cl34 0.00315 0.00040 -0.00039
Cl35 0.00079 0.00038 -0.00017
Cl36 0.00067 -0.00019 -0.00137
Rb1 -0.00132 -0.00034 0.00085
Rb2 0.00015 0.00076 -0.00044
Rb3 0.00020 -0.00029 0.00050
Rb4 -0.00039 -0.00053 -0.00105
Tl1 0.00018 0.00028 -0.00099
Tl2 0.00030 -0.00131 -0.00191
Tl3 0.00006 0.00112 -0.00163
Tl4 0.00049 0.00138 0.00204
V1 -0.00025 -0.00032 -0.00063
V2 -0.00290 0.00144 0.03617
V3 0.00010 -0.00019 0.00027
V4 -0.00180 -0.00084 -0.00339
V5 0.00037 0.00136 -0.00022
V6 -0.00049 -0.00075 -0.00153
V7 -0.00039 0.00077 -0.00186
V8 0.00003 -0.00114 -0.00007
V9 0.00043 -0.00009 0.00110
V10 -0.00045 -0.00019 0.00098
V11 0.00045 0.00065 0.00101
V12 0.00842 0.00578 0.00886
K1 -0.00014 0.00074 0.00110
K2 0.00015 0.00104 0.00018
K3 0.00057 0.00052 0.00166
K4 0.00021 -0.00048 0.00109

Cl11 moved by -0.00332 -0.00541 -0.01359
Cl1 -0.00035 0.00051 0.00080
Cl2 0.00044 -0.00065 -0.00047
Cl3 -0.00252 0.00103 -0.00321
Cl4 0.00081 0.00020 -0.00048
Cl5 0.00000 0.00147 -0.00028
Cl6 0.00331 0.00277 0.00168
Cl7 0.00041 -0.00134 0.00099
Cl8 -0.00055 -0.00027 0.00028
Cl9 0.00687 0.00038 -0.00091
Cl10 -0.00136 -0.00315 -0.00506
Cl11 0.00554 0.01066 0.06866
Cl12 0.00010 0.00046 -0.00338
Cl13 -0.00111 0.00061 -0.00012
Cl14 0.00064 0.00014 -0.00122
Cl15 0.00086 -0.00075 -0.00115
Cl16 0.00030 -0.00007 -0.00074
Cl17 -0.00026 0.00140 -0.00111
Cl18 -0.00008 -0.00092 -0.00041
Cl19 -0.00142 0.00015 -0.00202
Cl20 -0.00065 0.00038 -0.00036
Cl21 -0.00058 -0.00017 -0.00052
Cl22 0.00073 0.00032 -0.00164
Cl23 0.00039 -0.00062 -0.00062
Cl24 -0.00003 -0.00094 -0.00040
Cl25 -0.00095 0.00050 0.00007
Cl26 0.00056 -0.00053 -0.00027
Cl27 -0.00334 -0.00353 -0.00136
Cl28 0.00055 0.00011 -0.00144
Cl29 -0.00010 0.00072 -0.00038
Cl30 -0.00017 -0.00120 0.00010
Cl31 -0.00009 -0.00103 0.00078
Cl32 -0.00099 -0.00043 0.00096
Cl33 0.00275 -0.00044 -0.00162
Cl34 -0.00316 0.00102 -0.00093
Cl35 0.00056 -0.00019 -0.00189
Cl36 -0.00237 -0.00035 0.00290
Rb1 0.00060 0.00007 -0.00163
Rb2 0.00013 -0.00086 0.00089
Rb3 0.00029 -0.00007 0.00075
Rb4 -0.00023 0.00057 0.00065
Tl1 0.00039 0.00101 0.00067
Tl2 -0.00102 0.00062 0.00083
Tl3 -0.00101 -0.00035 -0.00006
Tl4 -0.00110 -0.00160 -0.00101
V1 -0.00028 -0.00023 -0.00050
V2 0.00301 -0.00167 -0.04087
V3 0.00008 0.00018 -0.00093
V4 0.00135 0.00045 0.00151
V5 0.00051 -0.00054 0.00119
V6 0.00015 0.00091 0.00147
V7 0.00018 -0.00033 0.00050
V8 -0.00023 0.00056 0.00178
V9 0.00034 0.00006 0.00038
V10 0.00072 0.00071 0.00032
V11 -0.00024 -0.00045 0.00084
V12 -0.00833 -0.00576 -0.00876
K1 -0.00033 -0.00009 -0.00217
K2 0.00039 0.00010 0.00089
K3 -0.00012 0.00075 -0.00169
K4 0.00001 -0.00025 -0.00028

Cl12 moved by 0.01500 -0.00002 -0.00005
Cl1 -0.00019 0.00036 0.00064
Cl2 0.00015 -0.00019 0.00008
Cl3 0.00692 -0.00312 -0.00816
Cl4 0.00089 0.00045 -0.00059
Cl5 0.00123 0.00298 0.00040
Cl6 -0.00022 -0.00036 0.00248
Cl7 0.00059 -0.00093 0.00112
Cl8 -0.00024 -0.00070 0.00062
Cl9 0.00025 -0.00018 0.00505
Cl10 -0.00044 0.00376 -0.00374
Cl11 -0.00084 0.00012 -0.00035
Cl12 -0.06908 -0.01528 0.02022
Cl13 -0.00077 0.00061 -0.00031
Cl14 0.00017 -0.00071 -0.00079
Cl15 0.00487 -0.00237 -0.00384
Cl16 0.00006 0.00013 -0.00037
Cl17 -0.00083 0.00172 -0.00194
Cl18 0.00664 -0.00182 0.00270
Cl19 -0.00033 -0.00099 0.00016
Cl20 -0.00075 -0.00022 -0.00033
Cl21 0.00086 0.00363 0.00278
Cl22 0.00066 0.00105 -0.00019
Cl23 0.00488 0.00124 0.00025
Cl24 0.00016 -0.00005 0.00049
Cl25 -0.00105 0.00059 -0.00018
Cl26 0.00059 -0.00054 -0.00064
Cl27 0.00038 -0.00047 -0.00054
Cl28 0.00041 -0.00006 -0.00134
Cl29 -0.00014 0.00106 -0.00067
Cl30 0.00004 -0.00077 0.00008
Cl31 -0.00025 -0.00104 -0.00035
Cl32 -0.00067 -0.00001 0.00056
Cl33 -0.00032 0.00031 0.00002
Cl34 0.00002 0.00071 -0.00049
Cl35 0.00051 0.00011 -0.00120
Cl36 -0.00034 -0.00028 0.00078
Rb1 -0.00113 -0.00028 0.00023
Rb2 0.00154 -0.00035 0.00024
Rb3 -0.00001 -0.00016 0.00071
Rb4 0.00027 0.00013 -0.00073
Tl1 0.00016 -0.00028 0.00000
Tl2 0.00069 0.00026 -0.00066
Tl3 -0.00007 0.00052 0.00022
Tl4 -0.00030 -0.00032 0.00024
V1 -0.00059 -0.00075 -0.00079
V2 0.01070 0.00074 -0.00601
V3 -0.00014 -0.00002 -0.00034
V4 0.03523 0.01101 -0.00839
V5 0.00050 -0.00001 0.00079
V6 -0.00245 -0.00040 -0.00158
V7 -0.00003 -0.00032 -0.00044
V8 -0.00023 0.00039 0.00124
V9 0.00036 -0.00008 0.00080
V10 0.00009 0.00026 0.00066
V11 0.00050 -0.00010 0.00119
V12 0.00021 -0.00028 -0.00062
K1 -0.00009 0.00072 -0.00019
K2 0.00019 0.00056 0.00062
K3 0.00062 0.00063 0.00021
K4 0.00013 -0.00057 0.00022

Cl12 moved by -0.01500 0.00002 0.00005
Cl1 -0.00044 0.00039 0.00072
Cl2 0.00076 -0.00043 -0.00040
Cl3 -0.00520 0.00223 0.00876
Cl4 0.00073 0.00030 -0.00083
Cl5 -0.00104 -0.00087 -0.00068
Cl6 0.00069 -0.00127 -0.00083
Cl7 0.00004 -0.00111 0.00080
Cl8 -0.00079 0.00031 0.00073
Cl9 -0.00122 0.00103 -0.00273
Cl10 0.00119 -0.00215 0.00453
Cl11 0.00245 0.00035 -0.00046
Cl12 0.07144 0.01697 -0.01877
Cl13 -0.00119 -0.00015 0.00080
Cl14 0.00042 -0.00084 -0.00079
Cl15 -0.00336 0.00176 0.00297
Cl16 0.00032 -0.00092 -0.00010
Cl17 0.00016 0.00024 0.00049
Cl18 -0.00606 0.00014 -0.00179
Cl19 -0.00010 -0.00169 0.00035
Cl20 -0.00069 -0.00040 -0.00002
Cl21 -0.00150 -0.00256 -0.00147
Cl22 -0.00045 0.00073 -0.00051
Cl23 -0.00346 -0.00169 0.00013
Cl24 -0.00083 -0.00010 0.00000
Cl25 -0.00090 0.00057 -0.00004
Cl26 0.00042 -0.00055 -0.00061
Cl27 0.00041 -0.00062 -0.00084
Cl28 0.00058 0.00016 -0.00156
Cl29 -0.00016 0.00101 -0.00071
Cl30 0.00005 -0.00072 0.00026
Cl31 -0.00012 -0.00116 -0.00001
Cl32 -0.00095 -0.00037 0.00079
Cl33 -0.00040 0.00045 0.00013
Cl34 -0.00007 0.00071 -0.00081
Cl35 0.00083 0.00007 -0.00086
Cl36 -0.00135 -0.00025 0.00077
Rb1 0.00040 0.00002 -0.00102
Rb2 -0.00130 0.00033 0.00020
Rb3 0.00050 -0.00019 0.00054
Rb4 -0.00090 -0.00009 0.00032
Tl1 0.00041 0.00157 -0.00032
Tl2 -0.00139 -0.00097 -0.00042
Tl3 -0.00063 0.00032 -0.00184
Tl4 -0.00035 0.00004 0.00048
V1 0.00007 0.00019 -0.00033
V2 -0.01088 -0.00113 0.00431
V3 0.00031 0.00001 -0.00031
V4 -0.03885 -0.01277 0.00712
V5 0.00039 0.00080 0.00020
V6 0.00209 0.00059 0.00155
V7 -0.00018 0.00072 -0.00089
V8 0.00003 -0.00095 0.00047
V9 0.00040 0.00005 0.00068
V10 0.00018 0.00026 0.00061
V11 -0.00030 0.00029 0.00065
V12 -0.00009 0.00032 0.00071
K1 -0.00038 -0.00007 -0.00089
K2 0.00035 0.00057 0.00044
K3 -0.00018 0.00069 -0.00024
K4 0.00009 -0.00017 0.00058

Cl12 moved by 0.00473 0.01423 -0.00001
Cl1 -0.00037 0.00096 0.00083
Cl2 0.00055 0.00068 -0.00031
Cl3 -0.00075 -0.00288 0.00045
Cl4 0.00088 0.00060 -0.00072
Cl5 0.00076 0.00284 0.00022
Cl6 0.00084 0.00001 0.00501
Cl7 -0.00006 -0.00029 0.00017
Cl8 -0.00069 0.00143 0.00061
Cl9 -0.00061 -0.00054 0.00102
Cl10 0.00361 0.00557 -0.00793
Cl11 0.00020 -0.00125 -0.00001
Cl12 -0.03699 -0.03551 0.01428
Cl13 -0.00081 0.00071 -0.00010
Cl14 0.00021 -0.00041 -0.00096
Cl15 0.00096 -0.00146 -0.00068
Cl16 0.00067 0.00051 -0.00041
Cl17 -0.00005 0.00290 -0.00407
Cl18 0.00164 -0.00297 0.00119
Cl19 -0.00014 -0.00067 0.00023
Cl20 -0.00065 -0.00005 -0.00049
Cl21 0.00322 0.00372 0.00258
Cl22 -0.00010 0.00099 0.00020
Cl23 0.00398 -0.00082 0.00015
Cl24 -0.00020 -0.00017 0.00058
Cl25 -0.00106 0.00056 -0.00034
Cl26 0.00049 -0.00052 -0.00078
Cl27 0.00046 -0.00055 -0.00029
Cl28 0.00037 -0.00002 -0.00161
Cl29 -0.00017 0.00118 -0.00073
Cl30 0.00008 -0.00085 0.00030
Cl31 -0.00030 -0.00100 -0.00049
Cl32 -0.00059 0.00011 0.00037
Cl33 -0.00034 0.00039 0.00024
Cl34 0.00008 0.00063 -0.00046
Cl35 0.00060 0.00002 -0.00020
Cl36 -0.00069 -0.00034 0.00117
Rb1 -0.00082 0.00025 0.00003
Rb2 0.00004 0.00112 0.00023
Rb3 0.00004 0.00002 0.00079
Rb4 -0.00001 0.00071 -0.00048
Tl1 0.00015 -0.00056 0.00009
Tl2 0.00059 0.00038 -0.00062
Tl3 -0.00071 0.00113 -0.00005
Tl4 -0.00029 -0.00050 -0.00001
V1 -0.00027 -0.00157 -0.00038
V2 0.00397 0.00921 -0.00476
V3 0.00005 -0.00055 -0.00012
V4 0.02264 0.01640 -0.00628
V5 0.00016 -0.00059 0.00093
V6 -0.00159 0.00097 -0.00092
V7 -0.00059 -0.00104 -0.00054
V8 -0.00009 0.00019 0.00057
V9 0.00043 -0.00011 0.00114
V10 0.00006 0.00031 -0.00002
V11 0.00065 -0.00035 0.00157
V12 -0.00022 0.00085 -0.00071
K1 -0.00006 0.00029 -0.00080
K2 0.00026 0.00028 0.00049
K3 0.00057 0.00058 0.00060
K4 -0.00003 -0.00088 0.00023

Cl12 moved by -0.00473 -0.01423 0.00001
Cl1 -0.00026 -0.00020 0.00054
Cl2 0.00035 -0.00131 -0.00001
Cl3 0.00264 0.00192 -0.00007
Cl4 0.00074 0.00014 -0.00071
Cl5 -0.00058 -0.00077 -0.00050
Cl6 -0.00033 -0.00161 -0.00327
Cl7 0.00069 -0.00175 0.00177
Cl8 -0.00034 -0.00184 0.00074
Cl9 -0.00039 0.00140 0.00119
Cl10 -0.00303 -0.00410 0.00895
Cl11 0.00140 0.00172 -0.00080
Cl12 0.03795 0.03654 -0.01249
Cl13 -0.00115 -0.00026 0.00060
Cl14 0.00039 -0.00114 -0.00063
Cl15 0.00044 0.00092 -0.00005
Cl16 -0.00028 -0.00130 -0.00007
Cl17 -0.00061 -0.00090 0.00253
Cl18 -0.00094 0.00130 -0.00022
Cl19 -0.00030 -0.00200 0.00028
Cl20 -0.00078 -0.00057 0.00013
Cl21 -0.00398 -0.00271 -0.00129
Cl22 0.00032 0.00080 -0.00091
Cl23 -0.00254 0.00044 0.00022
Cl24 -0.00048 0.00002 -0.00008
Cl25 -0.00089 0.00060 0.00013
Cl26 0.00052 -0.00057 -0.00046
Cl27 0.00033 -0.00054 -0.00109
Cl28 0.00061 0.00011 -0.00128
Cl29 -0.00013 0.00089 -0.00065
Cl30 0.00002 -0.00064 0.00004
Cl31 -0.00007 -0.00120 0.00012
Cl32 -0.00103 -0.00049 0.00099
Cl33 -0.00038 0.00036 -0.00010
Cl34 -0.00013 0.00079 -0.00084
Cl35 0.00075 0.00016 -0.00186
Cl36 -0.00099 -0.00020 0.00037
Rb1 0.00010 -0.00052 -0.00081
Rb2 0.00017 -0.00110 0.00020
Rb3 0.00044 -0.00037 0.00045
Rb4 -0.00061 -0.00066 0.00007
Tl1 0.00042 0.00183 -0.00040
Tl2 -0.00125 -0.00125 -0.00047
Tl3 -0.00017 -0.00032 -0.00161
Tl4 -0.00036 0.00022 0.00073
V1 -0.00025 0.00102 -0.00075
V2 -0.00419 -0.00956 0.00303
V3 0.00012 0.00054 -0.00054
V4 -0.02461 -0.01724 0.00467
V5 0.00071 0.00138 0.00006
V6 0.00124 -0.00082 0.00087
V7 0.00038 0.00146 -0.00080
V8 -0.00012 -0.00077 0.00114
V9 0.00034 0.00008 0.00034
V10 0.00021 0.00022 0.00130
V11 -0.00044 0.00055 0.00027
V12 0.00032 -0.00080 0.00080
K1 -0.00040 0.00036 -0.00028
K2 0.00028 0.00085 0.00057
K3 -0.00014 0.00074 -0.00063
K4 0.00024 0.00014 0.00058

Cl12 moved by 0.00332 0.00541 0.01359
Cl1 -0.00042 0.00077 0.00051
Cl2 0.00056 0.00010 -0.00057
Cl3 -0.00558 -0.00050 0.00197
Cl4 0.00084 0.00050 -0.00072
Cl5 0.00034 0.00193 -0.00032
Cl6 0.00218 0.00240 0.00480
Cl7 0.00003 -0.00068 0.00015
Cl8 -0.00053 0.00058 0.00044
Cl9 0.00271 -0.00087 0.00383
Cl10 -0.00207 -0.00224 -0.00053
Cl11 0.00070 -0.00017 0.00396
Cl12 -0.00402 -0.00811 -0.06668
Cl13 -0.00093 0.00031 -0.00014
Cl14 0.00031 -0.00094 -0.00071
Cl15 -0.00225 0.00060 0.00113
Cl16 0.00024 -0.00011 -0.00069
Cl17 -0.00112 -0.00176 0.00166
Cl18 0.00454 -0.00139 0.00068
Cl19 -0.00016 -0.00119 0.00030
Cl20 -0.00086 -0.00062 0.00023
Cl21 0.00336 0.00398 0.00122
Cl22 0.00001 0.00130 -0.00004
Cl23 0.00241 -0.00028 -0.00183
Cl24 -0.00036 0.00021 0.00088
Cl25 -0.00092 0.00055 0.00026
Cl26 0.00058 -0.00071 -0.00050
Cl27 0.00057 -0.00007 0.00031
Cl28 0.00056 -0.00014 -0.00110
Cl29 -0.00016 0.00121 -0.00048
Cl30 0.00015 -0.00052 0.00068
Cl31 -0.00014 -0.00146 0.00021
Cl32 -0.00089 -0.00027 0.00062
Cl33 -0.00039 0.00063 0.00066
Cl34 0.00032 0.00061 0.00015
Cl35 0.00066 0.00032 -0.00028
Cl36 -0.00053 -0.00002 0.00143
Rb1 -0.00043 0.00043 -0.00048
Rb2 -0.00006 0.00095 0.00136
Rb3 0.00035 0.00003 0.00015
Rb4 -0.00067 -0.00023 -0.00253
Tl1 0.00019 -0.00003 0.00059
Tl2 0.00049 -0.00157 0.00103
Tl3 0.00080 0.00138 0.00155
Tl4 -0.00027 -0.00032 -0.00101
V1 -0.00019 -0.00090 -0.00016
V2 -0.00337 0.00180 0.04365
V3 0.00017 -0.00023 -0.00024
V4 0.00512 0.00436 0.00702
V5 0.00070 0.00095 0.00094
V6 -0.00083 -0.00029 0.00005
V7 -0.00026 -0.00027 -0.00015
V8 -0.00026 -0.00088 -0.00016
V9 0.00023 0.00010 0.00037
V10 -0.00020 -0.00009 -0.00054
V11 -0.00031 0.00063 0.00009
V12 -0.00131 -0.00031 -0.00191
K1 0.00014 -0.00037 -0.00115
K2 0.00021 0.00056 0.00021
K3 0.00023 0.00141 -0.00032
K4 -0.00018 -0.00109 0.00020

Cl12 moved by -0.00332 -0.00541 -0.01359
Cl1 -0.00021 -0.00002 0.00086
Cl2 0.00035 -0.00073 0.00025
Cl3 0.00737 -0.00044 -0.00155
Cl4 0.00078 0.00025 -0.00071
Cl5 -0.00017 0.00012 0.00003
Cl6 -0.00166 -0.00396 -0.00304
Cl7 0.00060 -0.00135 0.00178
Cl8 -0.00050 -0.00098 0.00091
Cl9 -0.00364 0.00171 -0.00156
Cl10 0.00278 0.00385 0.00128
Cl11 0.00091 0.00063 -0.00468
Cl12 0.00381 0.00871 0.06531
Cl13 -0.00102 0.00015 0.00064
Cl14 0.00028 -0.00061 -0.00087
Cl15 0.00373 -0.00115 -0.00188
Cl16 0.00013 -0.00069 0.00022
Cl17 0.00048 0.00377 -0.00313
Cl18 -0.00395 -0.00028 0.00030
Cl19 -0.00027 -0.00149 0.00021
Cl20 -0.00057 0.00000 -0.00058
Cl21 -0.00413 -0.00299 0.00011
Cl22 0.00021 0.00048 -0.00066
Cl23 -0.00093 -0.00010 0.00222
Cl24 -0.00031 -0.00037 -0.00039
Cl25 -0.00103 0.00061 -0.00047
Cl26 0.00043 -0.00038 -0.00075
Cl27 0.00023 -0.00103 -0.00169
Cl28 0.00042 0.00023 -0.00180
Cl29 -0.00015 0.00086 -0.00090
Cl30 -0.00005 -0.00097 -0.00033
Cl31 -0.00023 -0.00075 -0.00057
Cl32 -0.00073 -0.00011 0.00073
Cl33 -0.00033 0.00012 -0.00051
Cl34 -0.00036 0.00081 -0.00145
Cl35 0.00069 -0.00014 -0.00177
Cl36 -0.00115 -0.00051 0.00012
Rb1 -0.00029 -0.00070 -0.00029
Rb2 0.00034 -0.00105 -0.00092
Rb3 0.00014 -0.00038 0.00109
Rb4 0.00004 0.00027 0.00213
Tl1 0.00038 0.00132 -0.00091
Tl2 -0.00121 0.00087 -0.00211
Tl3 -0.00169 -0.00060 -0.00324
Tl4 -0.00038 0.00004 0.00172
V1 -0.00033 0.00036 -0.00096
V2 0.00270 -0.00240 -0.04190
V3 0.00000 0.00023 -0.00042
V4 -0.00553 -0.00472 -0.00892
V5 0.00017 -0.00016 0.00003
V6 0.00049 0.00045 -0.00012
V7 0.00005 0.00069 -0.00120
V8 0.00005 0.00031 0.00187
V9 0.00054 -0.00013 0.00112
V10 0.00047 0.00061 0.00181
V11 0.00051 -0.00043 0.00175
V12 0.00139 0.00035 0.00199
K1 -0.00060 0.00101 0.00007
K2 0.00033 0.00058 0.00085
K3 0.00021 -0.00009 0.00030
K4 0.00040 0.00035 0.00061

Cl13 moved by 0.01500 -0.00002 -0.00005
Cl1 0.00017 0.00028 0.00065
Cl2 -0.00122 -0.00004 -0.00001
Cl3 0.00101 -0.00051 0.00040
Cl4 0.00084 0.00044 -0.00052
Cl5 -0.00047 0.00175 0.00200
Cl6 0.00031 -0.00069 0.00069
Cl7 0.00043 -0.00085 0.00112
Cl8 0.00053 0.00374 0.00373
Cl9 -0.00040 0.00057 0.00101
Cl10 0.00043 0.00077 0.00057
Cl11 0.00085 0.00021 -0.00024
Cl12 -0.00003 0.00035 0.00091
Cl13 -0.07011 0.02663 0.00256
Cl14 0.00420 -0.00214 0.00062
Cl15 0.00049 -0.00022 -0.00043
Cl16 0.00584 -0.00404 -0.00712
Cl17 0.00468 0.00330 0.00096
Cl18 0.00179 -0.00441 0.00148
Cl19 -0.00078 -0.00581 -0.00044
Cl20 0.00029 -0.00075 0.00318
Cl21 -0.00023 0.00002 0.00061
Cl22 0.00019 0.00075 -0.00043
Cl23 0.00056 -0.00027 0.00033
Cl24 -0.00035 -0.00029 0.00011
Cl25 -0.00046 0.00075 0.00003
Cl26 0.00030 -0.00046 -0.00066
Cl27 0.00033 -0.00061 -0.00065
Cl28 0.00500 -0.00124 -0.00556
Cl29 -0.00017 0.00096 -0.00078
Cl30 0.00000 -0.00076 0.00020
Cl31 0.00029 -0.00103 0.00001
Cl32 -0.00082 -0.00016 0.00052
Cl33 -0.00020 0.00041 0.00004
Cl34 -0.00023 0.00071 -0.00072
Cl35 0.00054 0.00014 -0.00106
Cl36 -0.00093 -0.00035 0.00085
Rb1 -0.00034 -0.00014 -0.00043
Rb2 -0.00270 -0.00001 -0.00041
Rb3 0.00130 0.00057 0.00174
Rb4 -0.00079 -0.00009 -0.00020
Tl1 -0.00015 0.00141 0.00019
Tl2 -0.00015 -0.00077 -0.00047
Tl3 0.00120 0.00071 -0.00153
Tl4 -0.00053 0.00067 -0.00007
V1 -0.00032 -0.00051 -0.00151
V2 -0.00039 -0.00027 -0.00089
V3 0.00000 0.00002 -0.00031
V4 -0.00059 0.00021 -0.00161
V5 0.04093 -0.01356 0.00399
V6 0.00038 0.00078 0.00007
V7 0.01053 -0.00571 -0.00582
V8 -0.00004 -0.00028 0.00086
V9 0.00029 -0.00027 0.00168
V10 0.00017 0.00025 0.00065
V11 -0.00227 -0.00058 -0.00060
V12 0.00019 0.00003 0.00010
K1 -0.00031 0.00038 -0.00061
K2 0.00040 -0.00020 0.00119
K3 0.00022 0.00056 -0.00041
K4 0.00031 -0.00035 0.00045

Cl13 moved by -0.01500 0.00002 0.00005
Cl1 -0.00080 0.00048 0.00072
Cl2 0.00213 -0.00060 -0.00033
Cl3 0.00078 -0.00041 0.00006
Cl4 0.00078 0.00031 -0.00091
Cl5 0.00061 0.00030 -0.00231
Cl6 0.00020 -0.00092 0.00096
Cl7 0.00020 -0.00118 0.00081
Cl8 -0.00156 -0.00407 -0.00233
Cl9 -0.00056 0.00029 0.00123
Cl10 0.00024 0.00079 0.00026
Cl11 0.00077 0.00027 -0.00053
Cl12 -0.00046 0.00013 0.00100
Cl13 0.07130 -0.02744 -0.00135
Cl14 -0.00364 0.00062 -0.00222
Cl15 0.00093 -0.00033 -0.00032
Cl16 -0.00556 0.00332 0.00677
Cl17 -0.00543 -0.00136 -0.00245
Cl18 -0.00114 0.00267 -0.00050
Cl19 0.00041 0.00308 0.00096
Cl20 -0.00169 0.00013 -0.00353
Cl21 -0.00044 0.00104 0.00071
Cl22 0.00002 0.00103 -0.00027
Cl23 0.00090 -0.00013 0.00004
Cl24 -0.00033 0.00014 0.00038
Cl25 -0.00148 0.00041 -0.00025
Cl26 0.00070 -0.00064 -0.00059
Cl27 0.00046 -0.00048 -0.00073
Cl28 -0.00392 0.00128 0.00254
Cl29 -0.00014 0.00111 -0.00060
Cl30 0.00010 -0.00073 0.00015
Cl31 -0.00065 -0.00118 -0.00037
Cl32 -0.00080 -0.00022 0.00083
Cl33 -0.00052 0.00034 0.00010
Cl34 0.00018 0.00071 -0.00058
Cl35 0.00080 0.00004 -0.00100
Cl36 -0.00075 -0.00019 0.00070
Rb1 -0.00037 -0.00012 -0.00035
Rb2 0.00298 -0.00009 0.00085
Rb3 -0.00078 -0.00092 -0.00050
Rb4 0.00016 0.00013 -0.00020
Tl1 0.00072 -0.00012 -0.00050
Tl2 -0.00056 0.00008 -0.00060
Tl3 -0.00215 0.00004 -0.00012
Tl4 -0.00013 -0.00095 0.00079
V1 -0.00018 -0.00003 0.00038
V2 0.00010 -0.00014 -0.00064
V3 0.00017 -0.00003 -0.00035
V4 0.00013 -0.00059 -0.00026
V5 -0.04331 0.01578 -0.00357
V6 -0.00071 -0.00061 -0.00012
V7 -0.01062 0.00598 0.00433
V8 -0.00016 -0.00029 0.00084
V9 0.00048 0.00024 -0.00019
V10 0.00010 0.00026 0.00062
V11 0.00245 0.00078 0.00245
V12 -0.00010 0.00001 -0.00001
K1 -0.00015 0.00025 -0.00047
K2 0.00017 0.00136 -0.00015
K3 0.00021 0.00077 0.00037
K4 -0.00010 -0.00039 0.00037

Cl13 moved by 0.00473 0.01423 -0.00001
Cl1 0.00001 0.00023 0.00102
Cl2 0.00010 0.00090 0.00264
Cl3 0.00089 -0.00060 0.00006
Cl4 0.00091 0.00034 -0.00013
Cl5 0.00037 -0.00101 0.00095
Cl6 0.00062 -0.00108 0.00037
Cl7 0.00048 -0.00065 0.00136
Cl8 0.00245 0.00380 0.00407
Cl9 -0.00005 0.00101 0.00024
Cl10 0.00028 0.00116 0.00029
Cl11 0.00087 0.00023 -0.00076
Cl12 0.00018 0.00064 0.00079
Cl13 0.00228 -0.05185 -0.02586
Cl14 0.00039 -0.00257 -0.00099
Cl15 0.00079 0.00065 -0.00026
Cl16 -0.00013 -0.00318 -0.00130
Cl17 0.00420 0.00047 0.00044
Cl18 -0.00170 0.00186 -0.00062
Cl19 -0.00737 0.00778 -0.00005
Cl20 -0.00109 -0.00117 -0.00027
Cl21 -0.00064 0.00140 0.00080
Cl22 0.00013 0.00154 -0.00056
Cl23 0.00044 0.00060 0.00014
Cl24 -0.00037 0.00039 0.00033
Cl25 -0.00093 0.00056 0.00020
Cl26 0.00046 -0.00061 -0.00032
Cl27 0.00040 -0.00043 -0.00078
Cl28 0.00009 -0.00080 -0.00120
Cl29 -0.00022 0.00101 -0.00035
Cl30 0.00024 -0.00024 0.00028
Cl31 -0.00010 -0.00133 -0.00010
Cl32 -0.00089 -0.00013 0.00110
Cl33 -0.00043 0.00070 -0.00005
Cl34 -0.00015 0.00089 -0.00103
Cl35 0.00087 0.00057 -0.00123
Cl36 -0.00090 -0.00034 0.00063
Rb1 -0.00027 -0.00026 -0.00020
Rb2 -0.00019 0.00105 0.00047
Rb3 0.00101 0.00196 0.00296
Rb4 -0.00036 -0.00046 -0.00042
Tl1 0.00083 0.00007 -0.00061
Tl2 -0.00046 -0.00187 -0.00041
Tl3 -0.00091 0.00045 0.00072
Tl4 0.00020 -0.00057 0.00136
V1 -0.00095 -0.00009 -0.00239
V2 -0.00054 -0.00036 -0.00039
V3 -0.00007 -0.00003 -0.00089
V4 -0.00003 -0.00085 -0.00034
V5 -0.00016 0.01163 0.00085
V6 0.00006 -0.00115 -0.00015
V7 -0.00162 0.02691 0.01680
V8 -0.00026 -0.00118 0.00070
V9 0.00037 0.00010 0.00022
V10 0.00009 -0.00016 0.00092
V11 0.00000 0.00128 0.00037
V12 0.00010 0.00004 0.00059
K1 -0.00031 0.00041 -0.00065
K2 0.00050 0.00199 0.00082
K3 0.00016 0.00046 -0.00020
K4 0.00030 -0.00013 0.00002

Cl13 moved by -0.00473 -0.01423 0.00001
Cl1 -0.00064 0.00052 0.00034
Cl2 0.00080 -0.00153 -0.00293
Cl3 0.00091 -0.00033 0.00039
Cl4 0.00071 0.00040 -0.00130
Cl5 -0.00021 0.00305 -0.00129
Cl6 -0.00012 -0.00052 0.00129
Cl7 0.00014 -0.00139 0.00056
Cl8 -0.00343 -0.00412 -0.00264
Cl9 -0.00091 -0.00017 0.00201
Cl10 0.00040 0.00040 0.00054
Cl11 0.00075 0.00024 -0.00002
Cl12 -0.00068 -0.00016 0.00112
Cl13 -0.00414 0.05129 0.02528
Cl14 0.00023 0.00102 -0.00057
Cl15 0.00063 -0.00122 -0.00050
Cl16 0.00058 0.00235 0.00076
Cl17 -0.00496 0.00151 -0.00193
Cl18 0.00239 -0.00358 0.00160
Cl19 0.00678 -0.01027 0.00058
Cl20 -0.00031 0.00055 -0.00004
Cl21 -0.00003 -0.00034 0.00052
Cl22 0.00008 0.00023 -0.00014
Cl23 0.00103 -0.00100 0.00023
Cl24 -0.00030 -0.00055 0.00016
Cl25 -0.00103 0.00060 -0.00041
Cl26 0.00054 -0.00049 -0.00093
Cl27 0.00039 -0.00066 -0.00060
Cl28 0.00086 0.00091 -0.00167
Cl29 -0.00008 0.00106 -0.00103
Cl30 -0.00015 -0.00125 0.00006
Cl31 -0.00027 -0.00087 -0.00025
Cl32 -0.00073 -0.00025 0.00026
Cl33 -0.00029 0.00005 0.00020
Cl34 0.00010 0.00053 -0.00026
Cl35 0.00047 -0.00039 -0.00082
Cl36 -0.00078 -0.00019 0.00092
Rb1 -0.00045 0.00001 -0.00059
Rb2 0.00046 -0.00117 -0.00002
Rb3 -0.00055 -0.00242 -0.00189
Rb4 -0.00027 0.00050 0.00002
Tl1 -0.00026 0.00123 0.00030
Tl2 -0.00026 0.00119 -0.00066
Tl3 -0.00005 0.00027 -0.00235
Tl4 -0.00085 0.00031 -0.00065
V1 0.00044 -0.00045 0.00127
V2 0.00026 -0.00006 -0.00114
V3 0.00025 0.00002 0.00024
V4 -0.00043 0.00046 -0.00153
V5 0.00122 -0.01098 0.00014
V6 -0.00041 0.00133 0.00010
V7 0.00117 -0.02548 -0.01692
V8 0.00005 0.00061 0.00101
V9 0.00039 -0.00013 0.00125
V10 0.00018 0.00068 0.00035
V11 0.00019 -0.00110 0.00146
V12 0.00000 0.00000 -0.00052
K1 -0.00015 0.00023 -0.00044
K2 0.00013 -0.00072 0.00014
K3 0.00028 0.00086 0.00016
K4 -0.00009 -0.00061 0.00079

Cl13 moved by 0.00332 0.00541 0.01359
Cl1 0.00003 0.00061 0.00133
Cl2 0.00017 0.00285 0.00233
Cl3 0.00103 -0.00071 0.00022
Cl4 0.00103 0.00065 0.00034
Cl5 0.00135 0.00146 0.00562
Cl6 0.00018 -0.00102 0.00117
Cl7 0.00064 -0.00058 0.00148
Cl8 0.00268 0.00341 0.00195
Cl9 -0.00057 0.00026 0.00158
Cl10 0.00030 0.00098 0.00049
Cl11 0.00076 0.00009 -0.00007
Cl12 -0.00057 0.00024 0.00068
Cl13 -0.00509 -0.04266 -0.05983
Cl14 0.00196 -0.00229 -0.00209
Cl15 0.00074 0.00027 -0.00097
Cl16 -0.00647 0.00064 0.00078
Cl17 0.00341 0.00171 -0.00064
Cl18 0.00005 -0.00084 -0.00047
Cl19 -0.00309 0.00042 -0.00297
Cl20 0.00310 -0.00219 0.00282
Cl21 -0.00048 0.00080 0.00040
Cl22 0.00011 0.00126 -0.00089
Cl23 0.00087 -0.00020 -0.00003
Cl24 -0.00034 0.00028 0.00000
Cl25 -0.00097 0.00095 0.00065
Cl26 0.00046 -0.00039 0.00024
Cl27 0.00039 -0.00047 -0.00042
Cl28 -0.00260 0.00065 0.00055
Cl29 -0.00013 0.00128 0.00001
Cl30 0.00030 -0.00007 0.00034
Cl31 0.00010 -0.00138 0.00039
Cl32 -0.00090 -0.00007 0.00153
Cl33 -0.00039 0.00032 0.00013
Cl34 0.00001 0.00034 -0.00033
Cl35 0.00076 0.00021 -0.00132
Cl36 -0.00094 -0.00047 0.00130
Rb1 -0.00039 0.00005 -0.00086
Rb2 -0.00066 0.00074 0.00121
Rb3 0.00127 0.00213 0.00451
Rb4 -0.00041 -0.00070 -0.00007
Tl1 0.00074 -0.00010 0.00004
Tl2 -0.00044 -0.00147 0.00005
Tl3 -0.00005 0.00155 0.00093
Tl4 -0.00020 0.00047 0.00077
V1 -0.00170 -0.00130 -0.00230
V2 -0.00017 -0.00008 -0.00096
V3 -0.00028 -0.00045 -0.00165
V4 -0.00012 -0.00036 -0.00045
V5 0.00752 0.00268 0.01071
V6 0.00014 -0.00046 0.00057
V7 -0.00370 0.02889 0.03181
V8 -0.00016 -0.00077 0.00117
V9 0.00029 -0.00019 -0.00077
V10 0.00003 0.00015 0.00038
V11 -0.00058 0.00056 0.00050
V12 0.00005 0.00020 -0.00067
K1 -0.00037 0.00036 -0.00114
K2 0.00059 0.00167 0.00166
K3 0.00020 0.00056 -0.00112
K4 0.00047 -0.00047 -0.00064

Cl13 moved by -0.00332 -0.00541 -0.01359
Cl1 -0.00066 0.00014 0.00003
Cl2 0.00072 -0.00342 -0.00262
Cl3 0.00077 -0.00021 0.00023
Cl4 0.00059 0.00009 -0.00178
Cl5 -0.00117 0.00062 -0.00577
Cl6 0.00033 -0.00059 0.00048
Cl7 -0.00002 -0.00145 0.00044
Cl8 -0.00368 -0.00376 -0.00059
Cl9 -0.00039 0.00060 0.00066
Cl10 0.00037 0.00059 0.00034
Cl11 0.00085 0.00039 -0.00071
Cl12 0.00007 0.00024 0.00122
Cl13 0.00366 0.04108 0.05843
Cl14 -0.00135 0.00075 0.00053
Cl15 0.00069 -0.00082 0.00022
Cl16 0.00683 -0.00146 -0.00129
Cl17 -0.00412 0.00027 -0.00081
Cl18 0.00057 -0.00082 0.00143
Cl19 0.00271 -0.00320 0.00345
Cl20 -0.00462 0.00163 -0.00322
Cl21 -0.00019 0.00027 0.00092
Cl22 0.00010 0.00052 0.00018
Cl23 0.00060 -0.00020 0.00040
Cl24 -0.00033 -0.00044 0.00050
Cl25 -0.00099 0.00021 -0.00086
Cl26 0.00055 -0.00071 -0.00149
Cl27 0.00040 -0.00063 -0.00096
Cl28 0.00363 -0.00056 -0.00345
Cl29 -0.00017 0.00079 -0.00140
Cl30 -0.00021 -0.00143 0.00001
Cl31 -0.00047 -0.00082 -0.00075
Cl32 -0.00072 -0.00032 -0.00018
Cl33 -0.00033 0.00043 0.00002
Cl34 -0.00005 0.00108 -0.00097
Cl35 0.00059 -0.00003 -0.00073
Cl36 -0.00074 -0.00007 0.00024
Rb1 -0.00033 -0.00032 0.00008
Rb2 0.00095 -0.00085 -0.00075
Rb3 -0.00084 -0.00279 -0.00363
Rb4 -0.00021 0.00074 -0.00033
Tl1 -0.00016 0.00139 -0.00035
Tl2 -0.00028 0.00077 -0.00112
Tl3 -0.00091 -0.00081 -0.00258
Tl4 -0.00046 -0.00075 -0.00006
V1 0.00116 0.00075 0.00118
V2 -0.00012 -0.00034 -0.00057
V3 0.00046 0.00044 0.00100
V4 -0.00034 -0.00002 -0.00141
V5 -0.00663 -0.00191 -0.00972
V6 -0.00049 0.00062 -0.00063
V7 0.00305 -0.02615 -0.03097
V8 -0.00005 0.00021 0.00053
V9 0.00048 0.00016 0.00225
V10 0.00024 0.00037 0.00089
V11 0.00079 -0.00037 0.00132
V12 0.00004 -0.00016 0.00075
K1 -0.00009 0.00029 0.00006
K2 -0.00004 -0.00053 -0.00061
K3 0.00024 0.00076 0.00109
K4 -0.00026 -0.00026 0.00145

Cl14 moved by 0.01500 -0.00002 -0.00005
Cl1 -0.00051 0.00039 0.00063
Cl2 0.00093 -0.00013 -0.00005
Cl3 0.00088 -0.00035 0.00014
Cl4 0.00082 0.00039 -0.00080
Cl5 0.00056 0.00116 0.00007
Cl6 0.00019 -0.00092 0.00095
Cl7 0.00027 -0.00111 0.00090
Cl8 0.00340 -0.00124 -0.00313
Cl9 -0.00046 0.00035 0.00116
Cl10 0.00030 0.00073 0.00043
Cl11 0.00067 0.00019 -0.00071
Cl12 -0.00037 0.00018 0.00102
Cl13 0.00296 -0.00100 0.00162
Cl14 -0.07429 0.02552 0.00140
Cl15 0.00086 -0.00065 -0.00040
Cl16 0.00116 -0.00077 0.00312
Cl17 -0.00113 -0.00369 -0.00169
Cl18 0.00042 -0.00081 0.00044
Cl19 0.00454 0.00097 0.00172
Cl20 0.00505 -0.00422 -0.00788
Cl21 -0.00042 0.00068 0.00074
Cl22 -0.00045 -0.00082 -0.00081
Cl23 0.00072 -0.00027 0.00013
Cl24 -0.00058 0.00019 0.00039
Cl25 -0.00266 0.00088 0.00005
Cl26 0.00111 -0.00070 -0.00067
Cl27 0.00076 -0.00027 -0.00096
Cl28 0.00169 0.00402 0.00148
Cl29 -0.00004 0.00125 -0.00052
Cl30 0.00012 -0.00090 0.00016
Cl31 -0.00066 -0.00015 0.00211
Cl32 -0.00077 -0.00012 0.00094
Cl33 -0.00035 -0.00028 0.00041
Cl34 0.00051 0.00061 -0.00049
Cl35 0.00101 -0.00008 -0.00107
Cl36 -0.00071 -0.00029 0.00083
Rb1 -0.00052 -0.00002 -0.00062
Rb2 0.00114 -0.00010 0.00020
Rb3 -0.00048 0.00034 0.00093
Rb4 -0.00002 -0.00007 -0.00007
Tl1 0.00112 0.00021 -0.00030
Tl2 -0.00074 -0.00001 -0.00051
Tl3 -0.00067 0.00099 -0.00113
Tl4 0.00197 -0.00012 0.00032
V1 -0.00036 -0.00055 0.00037
V2 -0.00003 -0.00015 -0.00069
V3 0.00001 0.00006 -0.00032
V4 -0.00013 -0.00029 -0.00102
V5 0.04166 -0.01486 0.00419
V6 0.00014 0.00049 -0.00005
V7 -0.00247 -0.00056 -0.00215
V8 -0.00023 0.00043 0.00082
V9 0.00029 -0.00038 -0.00032
V10 -0.00039 0.00042 0.00048
V11 0.01183 -0.00567 -0.00350
V12 -0.00012 0.00012 0.00009
K1 -0.00017 0.00031 -0.00060
K2 0.00208 0.00044 0.00156
K3 0.00049 0.00072 0.00044
K4 0.00007 -0.00049 0.00023

Cl14 moved by -0.01500 0.00002 0.00005
Cl1 -0.00012 0.00037 0.00073
Cl2 -0.00002 -0.00050 -0.00027
Cl3 0.00092 -0.00058 0.00031
Cl4 0.00080 0.00035 -0.00062
Cl5 -0.00040 0.00089 -0.00035
Cl6 0.00031 -0.00069 0.00071
Cl7 0.00036 -0.00092 0.00103
Cl8 -0.00451 0.00089 0.00460
Cl9 -0.00050 0.00051 0.00108
Cl10 0.00038 0.00083 0.00040
Cl11 0.00094 0.00029 -0.00006
Cl12 -0.00012 0.00029 0.00088
Cl13 -0.00487 0.00142 -0.00110
Cl14 0.07211 -0.02591 -0.00350
Cl15 0.00057 0.00010 -0.00035
Cl16 -0.00081 -0.00003 -0.00359
Cl17 0.00040 0.00571 0.00022
Cl18 0.00021 -0.00087 0.00053
Cl19 -0.00490 -0.00362 -0.00119
Cl20 -0.00638 0.00352 0.00739
Cl21 -0.00025 0.00039 0.00058
Cl22 0.00068 0.00259 0.00009
Cl23 0.00074 -0.00013 0.00024
Cl24 -0.00009 -0.00034 0.00010
Cl25 0.00072 0.00029 -0.00024
Cl26 -0.00009 -0.00040 -0.00058
Cl27 0.00003 -0.00082 -0.00042
Cl28 -0.00070 -0.00399 -0.00442
Cl29 -0.00026 0.00082 -0.00086
Cl30 -0.00002 -0.00058 0.00019
Cl31 0.00032 -0.00206 -0.00245
Cl32 -0.00085 -0.00026 0.00042
Cl33 -0.00036 0.00104 -0.00027
Cl34 -0.00056 0.00081 -0.00082
Cl35 0.00033 0.00027 -0.00099
Cl36 -0.00097 -0.00024 0.00072
Rb1 -0.00020 -0.00024 -0.00017
Rb2 -0.00088 -0.00001 0.00027
Rb3 0.00097 -0.00070 0.00031
Rb4 -0.00061 0.00010 -0.00033
Tl1 -0.00055 0.00108 -0.00001
Tl2 0.00003 -0.00069 -0.00056
Tl3 -0.00028 -0.00021 -0.00054
Tl4 -0.00259 -0.00009 0.00035
V1 -0.00016 0.00000 -0.00151
V2 -0.00025 -0.00027 -0.00084
V3 0.00016 -0.00007 -0.00034
V4 -0.00034 -0.00010 -0.00085
V5 -0.03763 0.01428 -0.00264
V6 -0.00048 -0.00032 0.00000
V7 0.00227 0.00098 0.00079
V8 0.00002 -0.00101 0.00089
V9 0.00046 0.00034 0.00180
V10 0.00066 0.00009 0.00079
V11 -0.01175 0.00602 0.00546
V12 0.00021 -0.00008 -0.00001
K1 -0.00029 0.00033 -0.00048
K2 -0.00190 0.00077 -0.00062
K3 -0.00005 0.00060 -0.00048
K4 0.00015 -0.00025 0.00057

Cl14 moved by 0.00473 0.01423 -0.00001
Cl1 -0.00034 0.00023 0.00080
Cl2 0.00063 -0.00043 0.00012
Cl3 0.00090 -0.00025 -0.00001
Cl4 0.00073 0.00044 -0.00045
Cl5 0.00020 0.00082 -0.00010
Cl6 0.00021 -0.00072 0.00063
Cl7 0.00033 -0.00113 0.00128
Cl8 -0.00076 -0.00089 0.00088
Cl9 -0.00046 0.00037 0.00096
Cl10 0.00030 0.00080 0.00047
Cl11 0.00070 0.00005 -0.00138
Cl12 -0.00023 0.00057 0.00065
Cl13 -0.00106 -0.00151 -0.00006
Cl14 0.00139 -0.05414 -0.02245
Cl15 0.00027 0.00063 -0.00035
Cl16 -0.00026 -0.00121 -0.00040
Cl17 -0.00615 0.00915 -0.00061
Cl18 0.00063 -0.00017 0.00037
Cl19 0.00402 -0.00203 0.00151
Cl20 -0.00108 -0.00317 -0.00122
Cl21 -0.00023 0.00090 0.00085
Cl22 -0.00084 0.00700 0.00110
Cl23 0.00080 0.00012 0.00037
Cl24 -0.00052 0.00098 0.00036
Cl25 -0.00124 0.00185 0.00278
Cl26 0.00088 -0.00067 -0.00028
Cl27 0.00110 0.00039 -0.00152
Cl28 0.00364 0.00382 0.00169
Cl29 0.00010 0.00151 -0.00034
Cl30 0.00000 -0.00013 0.00007
Cl31 0.00044 -0.00276 0.00122
Cl32 -0.00070 -0.00021 0.00155
Cl33 -0.00084 0.00061 -0.00026
Cl34 0.00053 0.00039 -0.00111
Cl35 0.00076 0.00034 -0.00104
Cl36 -0.00075 -0.00022 0.00054
Rb1 -0.00050 0.00016 -0.00053
Rb2 0.00087 0.00239 -0.00107
Rb3 0.00032 -0.00065 0.00045
Rb4 -0.00059 -0.00142 -0.00023
Tl1 -0.00003 0.00033 -0.00191
Tl2 -0.00018 -0.00062 -0.00095
Tl3 -0.00038 0.00023 -0.00050
Tl4 -0.00037 -0.00011 0.00171
V1 -0.00040 -0.00011 -0.00095
V2 -0.00009 -0.00028 -0.00019
V3 -0.00005 0.00001 -0.00077
V4 -0.00037 -0.00073 -0.00096
V5 -0.00045 0.01088 0.00060
V6 -0.00068 -0.00115 -0.00036
V7 -0.00022 0.00130 -0.00117
V8 0.00035 -0.00122 0.00131
V9 -0.00040 0.00002 -0.00123
V10 -0.00003 -0.00007 0.00088
V11 -0.00096 0.02781 0.01806
V12 -0.00009 0.00005 0.00070
K1 -0.00021 0.00001 -0.00033
K2 0.00086 0.00159 0.00099
K3 0.00044 0.00102 -0.00037
K4 0.00008 -0.00079 0.00019

Cl14 moved by -0.00473 -0.01423 0.00001
Cl1 -0.00029 0.00052 0.00056
Cl2 0.00028 -0.00020 -0.00044
Cl3 0.00090 -0.00067 0.00046
Cl4 0.00089 0.00030 -0.00098
Cl5 -0.00004 0.00123 -0.00019
Cl6 0.00029 -0.00089 0.00102
Cl7 0.00030 -0.00091 0.00065
Cl8 -0.00025 0.00048 0.00046
Cl9 -0.00050 0.00049 0.00127
Cl10 0.00037 0.00076 0.00036
Cl11 0.00091 0.00042 0.00059
Cl12 -0.00026 -0.00009 0.00126
Cl13 -0.00091 0.00197 0.00055
Cl14 -0.00097 0.05356 0.02209
Cl15 0.00115 -0.00117 -0.00040
Cl16 0.00062 0.00041 -0.00011
Cl17 0.00562 -0.00735 -0.00087
Cl18 0.00001 -0.00150 0.00059
Cl19 -0.00436 -0.00067 -0.00098
Cl20 -0.00042 0.00258 0.00095
Cl21 -0.00044 0.00017 0.00048
Cl22 0.00100 -0.00501 -0.00175
Cl23 0.00067 -0.00052 0.00000
Cl24 -0.00016 -0.00112 0.00014
Cl25 -0.00070 -0.00070 -0.00302
Cl26 0.00013 -0.00042 -0.00096
Cl27 -0.00029 -0.00147 0.00012
Cl28 -0.00271 -0.00380 -0.00465
Cl29 -0.00040 0.00056 -0.00104
Cl30 0.00010 -0.00135 0.00027
Cl31 -0.00080 0.00057 -0.00153
Cl32 -0.00092 -0.00017 -0.00019
Cl33 0.00011 0.00015 0.00040
Cl34 -0.00057 0.00102 -0.00020
Cl35 0.00059 -0.00016 -0.00101
Cl36 -0.00093 -0.00032 0.00100
Rb1 -0.00022 -0.00042 -0.00026
Rb2 -0.00065 -0.00261 0.00169
Rb3 0.00017 0.00028 0.00078
Rb4 -0.00004 0.00145 -0.00017
Tl1 0.00060 0.00097 0.00158
Tl2 -0.00053 -0.00006 -0.00012
Tl3 -0.00057 0.00053 -0.00117
Tl4 -0.00021 -0.00007 -0.00105
V1 -0.00012 -0.00043 -0.00016
V2 -0.00019 -0.00014 -0.00133
V3 0.00022 -0.00002 0.00011
V4 -0.00009 0.00034 -0.00091
V5 0.00115 -0.00994 0.00035
V6 0.00032 0.00130 0.00030
V7 0.00002 -0.00086 -0.00016
V8 -0.00056 0.00064 0.00040
V9 0.00117 -0.00006 0.00271
V10 0.00029 0.00059 0.00040
V11 0.00144 -0.02872 -0.01751
V12 0.00018 -0.00001 -0.00061
K1 -0.00024 0.00062 -0.00075
K2 -0.00031 -0.00043 0.00007
K3 0.00000 0.00031 0.00033
K4 0.00014 0.00005 0.00063

Cl14 moved by 0.00332 0.00541 0.01359
Cl1 -0.00033 0.00064 0.00139
Cl2 0.00062 -0.00009 0.00045
Cl3 0.00092 -0.00064 0.00050
Cl4 0.00072 0.00052 -0.00004
Cl5 0.00027 0.00085 0.00028
Cl6 0.00026 -0.00104 0.00121
Cl7 0.00036 -0.00091 0.00155
Cl8 -0.00305 0.00039 0.00236
Cl9 -0.00045 0.00034 0.00142
Cl10 0.00035 0.00073 0.00079
Cl11 0.00066 0.00000 -0.00027
Cl12 -0.00025 0.00020 0.00098
Cl13 0.00067 -0.00119 -0.00111
Cl14 -0.00480 -0.03945 -0.05498
Cl15 0.00053 0.00010 -0.00069
Cl16 0.00397 -0.00213 0.00264
Cl17 -0.00274 0.00212 -0.00362
Cl18 0.00040 -0.00082 0.00022
Cl19 0.00325 -0.00051 0.00019
Cl20 -0.00709 0.00070 0.00093
Cl21 -0.00025 0.00084 0.00055
Cl22 -0.00067 0.00521 -0.00033
Cl23 0.00077 0.00007 0.00035
Cl24 -0.00016 0.00008 -0.00016
Cl25 -0.00111 0.00364 0.00242
Cl26 0.00084 -0.00032 0.00003
Cl27 0.00040 -0.00044 -0.00060
Cl28 0.00374 0.00336 -0.00027
Cl29 0.00027 0.00156 -0.00018
Cl30 -0.00005 -0.00047 -0.00005
Cl31 0.00147 -0.00027 0.00571
Cl32 -0.00061 0.00005 0.00216
Cl33 -0.00036 -0.00003 -0.00014
Cl34 0.00009 0.00036 -0.00053
Cl35 0.00069 0.00018 -0.00147
Cl36 -0.00085 -0.00035 0.00097
Rb1 -0.00063 0.00024 -0.00118
Rb2 0.00028 0.00021 0.00145
Rb3 0.00015 -0.00062 0.00104
Rb4 -0.00031 -0.00076 0.00033
Tl1 -0.00006 -0.00094 -0.00228
Tl2 -0.00023 -0.00089 -0.00068
Tl3 -0.00052 0.00107 -0.00087
Tl4 -0.00042 -0.00022 0.00246
V1 -0.00045 -0.00044 -0.00176
V2 -0.00021 -0.00002 -0.00114
V3 -0.00021 -0.00041 -0.00152
V4 -0.00033 -0.00026 -0.00113
V5 0.00679 0.00202 0.00956
V6 -0.00053 -0.00057 0.00022
V7 -0.00080 0.00048 -0.00095
V8 0.00011 -0.00052 0.00204
V9 -0.00106 -0.00114 -0.00106
V10 0.00006 0.00034 0.00081
V11 -0.00259 0.02766 0.03228
V12 0.00000 0.00019 -0.00044
K1 -0.00024 0.00029 -0.00087
K2 0.00201 0.00093 0.00254
K3 0.00063 0.00079 -0.00099
K4 0.00010 -0.00073 -0.00050

Cl14 moved by -0.00332 -0.00541 -0.01359
Cl1 -0.00030 0.00011 -0.00003
Cl2 0.00030 -0.00054 -0.00077
Cl3 0.00088 -0.00028 -0.00005
Cl4 0.00090 0.00023 -0.00138
Cl5 -0.00010 0.00120 -0.00057
Cl6 0.00025 -0.00058 0.00045
Cl7 0.00027 -0.00113 0.00038
Cl8 0.00198 -0.00078 -0.00100
Cl9 -0.00051 0.00051 0.00082
Cl10 0.00033 0.00083 0.00004
Cl11 0.00096 0.00048 -0.00050
Cl12 -0.00024 0.00028 0.00092
Cl13 -0.00263 0.00164 0.00159
Cl14 0.00508 0.04028 0.05562
Cl15 0.00090 -0.00065 -0.00006
Cl16 -0.00350 0.00128 -0.00306
Cl17 0.00204 -0.00005 0.00218
Cl18 0.00024 -0.00085 0.00075
Cl19 -0.00363 -0.00217 0.00030
Cl20 0.00567 -0.00131 -0.00125
Cl21 -0.00042 0.00023 0.00077
Cl22 0.00086 -0.00336 -0.00039
Cl23 0.00070 -0.00046 0.00001
Cl24 -0.00051 -0.00024 0.00065
Cl25 -0.00083 -0.00253 -0.00267
Cl26 0.00016 -0.00077 -0.00127
Cl27 0.00039 -0.00066 -0.00077
Cl28 -0.00278 -0.00331 -0.00263
Cl29 -0.00057 0.00051 -0.00119
Cl30 0.00015 -0.00102 0.00040
Cl31 -0.00186 -0.00197 -0.00620
Cl32 -0.00101 -0.00044 -0.00079
Cl33 -0.00035 0.00079 0.00028
Cl34 -0.00014 0.00106 -0.00076
Cl35 0.00065 0.00000 -0.00059
Cl36 -0.00083 -0.00019 0.00058
Rb1 -0.00008 -0.00051 0.00039
Rb2 -0.00002 -0.00033 -0.00097
Rb3 0.00033 0.00026 0.00019
Rb4 -0.00031 0.00080 -0.00073
Tl1 0.00063 0.00221 0.00195
Tl2 -0.00049 0.00019 -0.00039
Tl3 -0.00043 -0.00029 -0.00079
Tl4 -0.00023 -0.00004 -0.00174
V1 -0.00007 -0.00010 0.00064
V2 -0.00007 -0.00040 -0.00039
V3 0.00038 0.00040 0.00085
V4 -0.00014 -0.00013 -0.00073
V5 -0.00595 -0.00121 -0.00858
V6 0.00018 0.00073 -0.00027
V7 0.00059 -0.00005 -0.00038
V8 -0.00032 -0.00005 -0.00033
V9 0.00185 0.00110 0.00254
V10 0.00021 0.00018 0.00046
V11 0.00323 -0.02985 -0.03259
V12 0.00010 -0.00015 0.00051
K1 -0.00021 0.00035 -0.00021
K2 -0.00154 0.00024 -0.00148
K3 -0.00020 0.00053 0.00095
K4 0.00011 0.00000 0.00131

Cl15 moved by 0.01500 -0.00002 -0.00005
Cl1 -0.00043 0.00038 0.00072
Cl2 0.00092 0.00030 -0.00047
Cl3 0.00138 -0.00030 0.00041
Cl4 0.00072 0.00034 -0.00069
Cl5 0.00003 0.00108 -0.00012
Cl6 0.00020 -0.00085 0.00080
Cl7 -0.00023 -0.00078 0.00048
Cl8 -0.00075 0.00028 0.00075
Cl9 -0.00067 0.00045 0.00114
Cl10 0.00099 0.00059 0.00047
Cl11 0.00080 0.00024 -0.00055
Cl12 0.00382 -0.00083 -0.00286
Cl13 -0.00120 0.00038 0.00027
Cl14 0.00044 -0.00129 -0.00082
Cl15 -0.07125 0.02691 0.00117
Cl16 0.00021 -0.00047 -0.00035
Cl17 0.00120 -0.00247 0.00015
Cl18 0.00537 0.00155 0.00243
Cl19 -0.00007 -0.00147 0.00026
Cl20 -0.00078 -0.00053 -0.00007
Cl21 0.00388 -0.00106 0.00225
Cl22 -0.00039 -0.00360 -0.00095
Cl23 0.00173 -0.00055 0.00361
Cl24 0.00544 -0.00408 -0.00669
Cl25 -0.00084 0.00053 0.00001
Cl26 0.00048 -0.00051 -0.00068
Cl27 0.00087 -0.00065 -0.00077
Cl28 0.00077 0.00016 -0.00156
Cl29 -0.00014 0.00122 -0.00087
Cl30 -0.00046 0.00012 0.00220
Cl31 -0.00008 -0.00114 -0.00007
Cl32 -0.00079 -0.00022 0.00078
Cl33 -0.00198 0.00057 0.00016
Cl34 0.00010 0.00082 -0.00050
Cl35 0.00149 0.00348 0.00146
Cl36 -0.00080 -0.00019 0.00093
Rb1 -0.00037 -0.00017 -0.00075
Rb2 -0.00028 -0.00028 0.00020
Rb3 0.00162 0.00040 -0.00027
Rb4 -0.00302 -0.00002 -0.00069
Tl1 0.00000 0.00151 -0.00073
Tl2 -0.00025 -0.00145 0.00047
Tl3 0.00083 0.00103 0.00020
Tl4 -0.00082 0.00077 0.00070
V1 -0.00010 -0.00052 -0.00044
V2 -0.00014 -0.00033 -0.00001
V3 0.00031 -0.00014 -0.00016
V4 -0.00251 -0.00072 -0.00259
V5 0.00093 0.00100 0.00061
V6 0.04340 -0.01548 0.00380
V7 -0.00016 -0.00003 -0.00084
V8 0.01006 -0.00546 -0.00337
V9 0.00020 -0.00008 0.00073
V10 0.00007 0.00003 -0.00017
V11 -0.00031 0.00047 0.00033
V12 -0.00005 0.00007 0.00007
K1 -0.00002 0.00028 -0.00045
K2 0.00043 0.00037 0.00053
K3 0.00021 0.00072 0.00001
K4 -0.00001 -0.00040 0.00040

Cl15 moved by -0.01500 0.00002 0.00005
Cl1 -0.00020 0.00038 0.00064
Cl2 -0.00001 -0.00093 0.00015
Cl3 0.00041 -0.00063 0.00005
Cl4 0.00090 0.00041 -0.00074
Cl5 0.00013 0.00096 -0.00017
Cl6 0.00031 -0.00076 0.00086
Cl7 0.00087 -0.00126 0.00145
Cl8 -0.00027 -0.00068 0.00060
Cl9 -0.00029 0.00040 0.00110
Cl10 -0.00032 0.00097 0.00037
Cl11 0.00082 0.00024 -0.00022
Cl12 -0.00440 0.00135 0.00489
Cl13 -0.00075 0.00007 0.00023
Cl14 0.00015 -0.00025 -0.00076
Cl15 0.06951 -0.02619 -0.00263
Cl16 0.00018 -0.00033 -0.00013
Cl17 -0.00187 0.00450 -0.00162
Cl18 -0.00465 -0.00319 -0.00144
Cl19 -0.00036 -0.00121 0.00025
Cl20 -0.00065 -0.00009 -0.00028
Cl21 -0.00450 0.00209 -0.00090
Cl22 0.00055 0.00543 0.00024
Cl23 -0.00029 0.00015 -0.00323
Cl24 -0.00603 0.00385 0.00707
Cl25 -0.00111 0.00063 -0.00023
Cl26 0.00053 -0.00058 -0.00057
Cl27 -0.00008 -0.00044 -0.00060
Cl28 0.00021 -0.00006 -0.00134
Cl29 -0.00016 0.00085 -0.00051
Cl30 0.00058 -0.00161 -0.00184
Cl31 -0.00029 -0.00106 -0.00029
Cl32 -0.00083 -0.00016 0.00058
Cl33 0.00126 0.00020 0.00000
Cl34 -0.00014 0.00061 -0.00080
Cl35 -0.00014 -0.00337 -0.00356
Cl36 -0.00088 -0.00034 0.00062
Rb1 -0.00035 -0.00010 -0.00003
Rb2 0.00057 0.00017 0.00026
Rb3 -0.00114 -0.00073 0.00149
Rb4 0.00240 0.00006 0.00030
Tl1 0.00058 -0.00022 0.00042
Tl2 -0.00051 0.00075 -0.00154
Tl3 -0.00181 -0.00027 -0.00188
Tl4 0.00018 -0.00104 0.00002
V1 -0.00042 -0.00002 -0.00069
V2 -0.00015 -0.00008 -0.00154
V3 -0.00014 0.00013 -0.00051
V4 0.00207 0.00034 0.00071
V5 -0.00006 -0.00021 0.00037
V6 -0.04047 0.01420 -0.00328
V7 -0.00005 0.00046 -0.00049
V8 -0.01039 0.00503 0.00522
V9 0.00057 0.00005 0.00075
V10 0.00019 0.00048 0.00144
V11 0.00052 -0.00027 0.00151
V12 0.00014 -0.00003 0.00001
K1 -0.00044 0.00035 -0.00064
K2 0.00011 0.00077 0.00053
K3 0.00022 0.00061 -0.00005
K4 0.00022 -0.00034 0.00040

Cl15 moved by 0.00473 0.01423 -0.00001
Cl1 -0.00032 0.00066 0.00069
Cl2 0.00072 0.00088 -0.00062
Cl3 0.00103 -0.00058 0.00057
Cl4 0.00080 0.00041 -0.00072
Cl5 0.00090 0.00285 0.00016
Cl6 -0.00031 -0.00076 0.00171
Cl7 -0.00019 -0.00049 0.00018
Cl8 -0.00040 0.00081 0.00049
Cl9 -0.00071 -0.00002 0.00171
Cl10 0.00075 0.00013 0.00022
Cl11 0.00067 0.00022 0.00010
Cl12 -0.00090 -0.00065 0.00133
Cl13 -0.00099 0.00120 0.00045
Cl14 -0.00001 0.00008 -0.00073
Cl15 0.00354 -0.05034 -0.02041
Cl16 0.00004 0.00045 -0.00030
Cl17 -0.00257 0.00392 -0.00191
Cl18 0.00493 -0.00140 0.00177
Cl19 -0.00015 -0.00061 0.00005
Cl20 -0.00079 0.00014 -0.00036
Cl21 0.00015 -0.00149 0.00058
Cl22 -0.00624 0.00926 -0.00092
Cl23 0.00048 -0.00116 0.00009
Cl24 -0.00082 -0.00275 -0.00079
Cl25 -0.00098 0.00045 -0.00032
Cl26 0.00060 -0.00040 -0.00097
Cl27 0.00070 -0.00063 -0.00029
Cl28 0.00067 0.00022 -0.00177
Cl29 -0.00011 0.00094 -0.00085
Cl30 0.00047 -0.00244 0.00135
Cl31 -0.00025 -0.00080 -0.00035
Cl32 -0.00081 -0.00019 0.00036
Cl33 -0.00071 0.00147 0.00283
Cl34 0.00021 0.00097 -0.00015
Cl35 0.00340 0.00349 0.00162
Cl36 -0.00072 -0.00028 0.00157
Rb1 -0.00046 -0.00012 -0.00071
Rb2 0.00008 -0.00063 0.00008
Rb3 0.00075 0.00126 0.00022
Rb4 -0.00052 0.00108 0.00019
Tl1 0.00071 0.00023 0.00066
Tl2 -0.00007 0.00127 0.00011
Tl3 0.00016 0.00022 -0.00102
Tl4 0.00016 -0.00061 -0.00007
V1 -0.00030 -0.00138 -0.00030
V2 0.00004 0.00031 -0.00134
V3 0.00018 -0.00023 0.00004
V4 -0.00040 0.00132 -0.00153
V5 0.00068 -0.00095 0.00062
V6 -0.00166 0.01155 0.00028
V7 -0.00031 -0.00123 -0.00082
V8 -0.00137 0.02439 0.01656
V9 0.00026 -0.00009 0.00118
V10 -0.00062 0.00039 -0.00126
V11 0.00028 -0.00055 0.00167
V12 -0.00011 0.00011 -0.00086
K1 -0.00003 0.00041 -0.00104
K2 0.00014 -0.00043 0.00057
K3 0.00026 0.00068 0.00016
K4 0.00004 -0.00053 0.00021

Cl15 moved by -0.00473 -0.01423 0.00001
Cl1 -0.00031 0.00009 0.00067
Cl2 0.00018 -0.00151 0.00031
Cl3 0.00077 -0.00035 -0.00012
Cl4 0.00082 0.00033 -0.00070
Cl5 -0.00072 -0.00078 -0.00045
Cl6 0.00080 -0.00085 -0.00004
Cl7 0.00082 -0.00154 0.00175
Cl8 -0.00063 -0.00120 0.00086
Cl9 -0.00025 0.00087 0.00053
Cl10 -0.00009 0.00144 0.00062
Cl11 0.00094 0.00026 -0.00088
Cl12 0.00043 0.00111 0.00055
Cl13 -0.00096 -0.00073 0.00005
Cl14 0.00061 -0.00163 -0.00085
Cl15 -0.00219 0.05084 0.02080
Cl16 0.00034 -0.00124 -0.00017
Cl17 0.00186 -0.00191 0.00042
Cl18 -0.00421 -0.00029 -0.00079
Cl19 -0.00029 -0.00207 0.00046
Cl20 -0.00065 -0.00075 0.00001
Cl21 -0.00085 0.00256 0.00072
Cl22 0.00660 -0.00766 0.00019
Cl23 0.00097 0.00076 0.00024
Cl24 0.00006 0.00263 0.00136
Cl25 -0.00097 0.00070 0.00010
Cl26 0.00041 -0.00069 -0.00028
Cl27 0.00009 -0.00046 -0.00108
Cl28 0.00032 -0.00013 -0.00112
Cl29 -0.00019 0.00112 -0.00053
Cl30 -0.00037 0.00097 -0.00095
Cl31 -0.00012 -0.00140 -0.00001
Cl32 -0.00082 -0.00019 0.00099
Cl33 0.00001 -0.00070 -0.00271
Cl34 -0.00025 0.00045 -0.00115
Cl35 -0.00210 -0.00338 -0.00374
Cl36 -0.00096 -0.00025 -0.00002
Rb1 -0.00025 -0.00014 -0.00007
Rb2 0.00019 0.00053 0.00038
Rb3 -0.00023 -0.00152 0.00090
Rb4 -0.00011 -0.00103 -0.00059
Tl1 -0.00014 0.00104 -0.00097
Tl2 -0.00074 -0.00210 -0.00106
Tl3 -0.00110 0.00060 -0.00058
Tl4 -0.00081 0.00032 0.00079
V1 -0.00023 0.00083 -0.00083
V2 -0.00032 -0.00073 -0.00019
V3 -0.00001 0.00022 -0.00070
V4 -0.00004 -0.00169 -0.00033
V5 0.00020 0.00173 0.00036
V6 0.00115 -0.01123 -0.00033
V7 0.00010 0.00165 -0.00052
V8 0.00139 -0.02598 -0.01604
V9 0.00051 0.00006 0.00030
V10 0.00088 0.00012 0.00252
V11 -0.00008 0.00075 0.00017
V12 0.00020 -0.00007 0.00093
K1 -0.00042 0.00022 -0.00005
K2 0.00040 0.00156 0.00050
K3 0.00018 0.00065 -0.00020
K4 0.00017 -0.00021 0.00059

Cl15 moved by 0.00332 0.00541 0.01359
Cl1 -0.00024 0.00055 0.00099
Cl2 0.00026 -0.00036 0.00000
Cl3 0.00101 -0.00027 0.00087
Cl4 0.00074 0.00022 -0.00003
Cl5 0.00118 0.00322 0.00029
Cl6 -0.00036 -0.00060 0.00217
Cl7 0.00036 -0.00115 0.00119
Cl8 -0.00028 -0.00014 0.00033
Cl9 -0.00070 0.00021 0.00211
Cl10 0.00057 0.00051 0.00084
Cl11 0.00068 0.00032 0.00054
Cl12 -0.00319 0.00052 0.00268
Cl13 -0.00106 0.00074 -0.00031
Cl14 0.00017 -0.00047 -0.00109
Cl15 -0.00404 -0.03602 -0.05408
Cl16 -0.00012 0.00043 -0.00075
Cl17 -0.00059 0.00066 -0.00164
Cl18 0.00373 -0.00042 0.00049
Cl19 -0.00031 -0.00084 -0.00043
Cl20 -0.00072 -0.00017 -0.00042
Cl21 0.00098 -0.00081 -0.00080
Cl22 -0.00287 0.00319 -0.00364
Cl23 0.00437 -0.00201 0.00274
Cl24 -0.00738 0.00127 0.00147
Cl25 -0.00079 0.00029 -0.00006
Cl26 0.00051 -0.00061 -0.00033
Cl27 0.00077 -0.00025 0.00014
Cl28 0.00048 -0.00001 -0.00171
Cl29 -0.00019 0.00075 -0.00031
Cl30 0.00168 0.00011 0.00635
Cl31 -0.00020 -0.00089 -0.00008
Cl32 -0.00085 -0.00030 0.00098
Cl33 -0.00065 0.00353 0.00278
Cl34 0.00039 0.00116 0.00005
Cl35 0.00396 0.00357 -0.00013
Cl36 -0.00058 0.00001 0.00218
Rb1 -0.00043 -0.00020 -0.00148
Rb2 -0.00003 -0.00058 0.00049
Rb3 0.00039 0.00043 0.00226
Rb4 -0.00131 0.00091 0.00063
Tl1 0.00057 0.00088 0.00044
Tl2 -0.00036 0.00050 0.00118
Tl3 0.00039 0.00019 0.00073
Tl4 0.00025 -0.00114 0.00049
V1 -0.00061 -0.00090 -0.00099
V2 -0.00011 -0.00005 -0.00196
V3 0.00005 0.00014 -0.00104
V4 -0.00081 0.00036 -0.00105
V5 0.00094 -0.00001 0.00130
V6 0.00825 0.00173 0.01021
V7 -0.00006 -0.00060 -0.00003
V8 -0.00292 0.02318 0.02843
V9 0.00023 0.00014 0.00056
V10 -0.00148 -0.00096 -0.00141
V11 0.00013 0.00002 0.00132
V12 -0.00034 -0.00027 -0.00168
K1 0.00019 0.00023 -0.00182
K2 0.00014 -0.00032 0.00096
K3 0.00023 0.00082 -0.00048
K4 -0.00001 -0.00043 -0.00043

Cl15 moved by -0.00332 -0.00541 -0.01359
Cl1 -0.00039 0.00021 0.00037
Cl2 0.00065 -0.00026 -0.00032
Cl3 0.00079 -0.00066 -0.00042
Cl4 0.00088 0.00053 -0.00140
Cl5 -0.00098 -0.00112 -0.00057
Cl6 0.00084 -0.00101 -0.00049
Cl7 0.00026 -0.00088 0.00073
Cl8 -0.00075 -0.00024 0.00101
Cl9 -0.00026 0.00063 0.00013
Cl10 0.00011 0.00105 -0.00001
Cl11 0.00094 0.00016 -0.00132
Cl12 0.00264 -0.00004 -0.00077
Cl13 -0.00090 -0.00028 0.00080
Cl14 0.00043 -0.00107 -0.00049
Cl15 0.00498 0.03755 0.05530
Cl16 0.00049 -0.00121 0.00026
Cl17 -0.00006 0.00129 0.00018
Cl18 -0.00306 -0.00127 0.00045
Cl19 -0.00012 -0.00183 0.00094
Cl20 -0.00071 -0.00045 0.00007
Cl21 -0.00167 0.00187 0.00210
Cl22 0.00304 -0.00129 0.00296
Cl23 -0.00281 0.00156 -0.00232
Cl24 0.00671 -0.00141 -0.00094
Cl25 -0.00116 0.00087 -0.00015
Cl26 0.00050 -0.00049 -0.00091
Cl27 0.00002 -0.00085 -0.00151
Cl28 0.00051 0.00010 -0.00118
Cl29 -0.00011 0.00132 -0.00106
Cl30 -0.00161 -0.00163 -0.00613
Cl31 -0.00017 -0.00132 -0.00028
Cl32 -0.00078 -0.00008 0.00038
Cl33 -0.00005 -0.00283 -0.00266
Cl34 -0.00044 0.00026 -0.00134
Cl35 -0.00264 -0.00343 -0.00193
Cl36 -0.00110 -0.00054 -0.00062
Rb1 -0.00028 -0.00006 0.00070
Rb2 0.00031 0.00047 -0.00003
Rb3 0.00011 -0.00074 -0.00105
Rb4 0.00068 -0.00087 -0.00104
Tl1 0.00001 0.00040 -0.00073
Tl2 -0.00036 -0.00120 -0.00222
Tl3 -0.00130 0.00074 -0.00218
Tl4 -0.00090 0.00086 0.00021
V1 0.00009 0.00033 -0.00013
V2 -0.00016 -0.00035 0.00044
V3 0.00012 -0.00015 0.00038
V4 0.00036 -0.00073 -0.00079
V5 -0.00006 0.00081 -0.00031
V6 -0.00859 -0.00155 -0.01026
V7 -0.00015 0.00101 -0.00130
V8 0.00312 -0.02602 -0.02884
V9 0.00054 -0.00017 0.00091
V10 0.00177 0.00148 0.00266
V11 0.00007 0.00018 0.00050
V12 0.00043 0.00031 0.00174
K1 -0.00065 0.00040 0.00073
K2 0.00040 0.00146 0.00010
K3 0.00020 0.00051 0.00044
K4 0.00022 -0.00032 0.00123

Cl16 moved by 0.01500 -0.00002 -0.00005
Cl1 0.00362 -0.00144 -0.00251
Cl2 0.00123 0.00245 0.00189
Cl3 0.00117 -0.00040 0.00009
Cl4 0.00135 0.00038 -0.00050
Cl5 0.00527 0.00030 0.00257
Cl6 -0.00025 0.00011 -0.00037
Cl7 0.00093 -0.00093 0.00110
Cl8 0.00338 0.00175 0.00079
Cl9 -0.00071 0.00038 0.00138
Cl10 0.00029 0.00101 0.00039
Cl11 0.00081 0.00033 -0.00055
Cl12 -0.00037 0.00078 0.00083
Cl13 0.00477 -0.00206 -0.00766
Cl14 0.00128 -0.00155 0.00336
Cl15 0.00073 -0.00044 -0.00065
Cl16 -0.07808 -0.02101 0.01937
Cl17 -0.00076 0.00185 0.00143
Cl18 0.00080 -0.00064 0.00056
Cl19 -0.00113 0.00151 -0.00376
Cl20 -0.00234 -0.00042 0.00008
Cl21 -0.00057 0.00037 0.00092
Cl22 0.00040 0.00080 -0.00013
Cl23 0.00118 -0.00119 0.00020
Cl24 -0.00028 -0.00006 0.00026
Cl25 -0.00096 0.00067 0.00006
Cl26 0.00054 -0.00063 -0.00068
Cl27 0.00031 -0.00053 -0.00076
Cl28 0.00103 0.00007 -0.00160
Cl29 -0.00014 0.00102 -0.00083
Cl30 0.00004 -0.00072 0.00017
Cl31 -0.00011 -0.00111 0.00003
Cl32 -0.00098 -0.00020 0.00039
Cl33 -0.00035 0.00035 0.00005
Cl34 -0.00011 0.00074 -0.00075
Cl35 0.00078 0.00024 -0.00115
Cl36 -0.00097 -0.00037 0.00093
Rb1 -0.00043 -0.00004 -0.00040
Rb2 0.00367 0.00152 0.00118
Rb3 0.00046 0.00010 0.00095
Rb4 -0.00039 -0.00020 -0.00027
Tl1 0.00115 0.00198 -0.00020
Tl2 -0.00043 -0.00114 -0.00042
Tl3 0.00146 0.00071 -0.00088
Tl4 0.00021 -0.00006 0.00061
V1 -0.00256 -0.00085 -0.00220
V2 -0.00024 -0.00072 -0.00054
V3 -0.00009 0.00069 0.00011
V4 -0.00042 -0.00027 -0.00091
V5 0.01167 0.00153 -0.00642
V6 -0.00029 0.00022 -0.00013
V7 0.04376 0.01469 -0.00881
V8 -0.00028 -0.00019 0.00088
V9 0.00030 -0.00002 0.00088
V10 0.00016 0.00022 0.00067
V11 0.00005 -0.00025 0.00011
V12 0.00048 -0.00030 0.00027
K1 -0.00052 0.00025 -0.00046
K2 -0.00043 0.00040 0.00111
K3 0.00023 0.00058 -0.00018
K4 0.00070 -0.00029 0.00010

Cl16 moved by -0.01500 0.00002 0.00005
Cl1 -0.00434 0.00224 0.00398
Cl2 -0.00035 -0.00308 -0.00220
Cl3 0.00063 -0.00053 0.00036
Cl4 0.00027 0.00036 -0.00093
Cl5 -0.00502 0.00175 -0.00282
Cl6 0.00076 -0.00172 0.00202
Cl7 -0.00031 -0.00110 0.00082
Cl8 -0.00436 -0.00210 0.00055
Cl9 -0.00025 0.00048 0.00086
Cl10 0.00039 0.00055 0.00045
Cl11 0.00080 0.00014 -0.00022
Cl12 -0.00011 -0.00031 0.00108
Cl13 -0.00663 0.00248 0.00801
Cl14 -0.00069 0.00001 -0.00501
Cl15 0.00070 -0.00011 -0.00011
Cl16 0.07559 0.01898 -0.01942
Cl17 0.00012 0.00013 -0.00288
Cl18 -0.00017 -0.00104 0.00041
Cl19 0.00064 -0.00424 0.00430
Cl20 0.00091 -0.00020 -0.00041
Cl21 -0.00010 0.00069 0.00040
Cl22 -0.00018 0.00098 -0.00058
Cl23 0.00029 0.00080 0.00017
Cl24 -0.00040 -0.00010 0.00024
Cl25 -0.00099 0.00048 -0.00027
Cl26 0.00047 -0.00046 -0.00056
Cl27 0.00048 -0.00057 -0.00062
Cl28 -0.00004 0.00002 -0.00130
Cl29 -0.00016 0.00105 -0.00055
Cl30 0.00005 -0.00077 0.00018
Cl31 -0.00026 -0.00109 -0.00038
Cl32 -0.00064 -0.00019 0.00097
Cl33 -0.00036 0.00040 0.00010
Cl34 0.00007 0.00068 -0.00055
Cl35 0.00056 -0.00006 -0.00090
Cl36 -0.00071 -0.00016 0.00062
Rb1 -0.00028 -0.00022 -0.00038
Rb2 -0.00380 -0.00178 -0.00078
Rb3 0.00003 -0.00046 0.00028
Rb4 -0.00023 0.00024 -0.00013
Tl1 -0.00060 -0.00070 -0.00011
Tl2 -0.00028 0.00044 -0.00064
Tl3 -0.00238 0.00000 -0.00078
Tl4 -0.00088 -0.00021 0.00010
V1 0.00205 0.00029 0.00106
V2 -0.00005 0.00031 -0.00100
V3 0.00026 -0.00071 -0.00078
V4 -0.00004 -0.00011 -0.00096
V5 -0.01091 -0.00076 0.00759
V6 -0.00005 -0.00006 0.00008
V7 -0.04069 -0.01281 0.00692
V8 0.00008 -0.00038 0.00083
V9 0.00047 -0.00002 0.00060
V10 0.00010 0.00030 0.00060
V11 0.00013 0.00045 0.00172
V12 -0.00039 0.00034 -0.00020
K1 0.00006 0.00039 -0.00063
K2 0.00098 0.00074 -0.00005
K3 0.00021 0.00074 0.00015
K4 -0.00049 -0.00045 0.00072

Cl16 moved by 0.00473 0.01423 -0.00001
Cl1 0.00013 -0.00073 0.00037
Cl2 0.00382 0.00268 0.00181
Cl3 0.00099 -0.00023 0.00008
Cl4 0.00099 0.00023 -0.00037
Cl5 0.00044 -0.00109 0.00088
Cl6 0.00039 0.00100 -0.00236
Cl7 0.00012 -0.00088 0.00150
Cl8 0.00256 -0.00039 0.00070
Cl9 -0.00032 0.00098 0.00059
Cl10 0.00041 0.00145 0.00036
Cl11 0.00094 0.00043 -0.00088
Cl12 0.00021 0.00114 0.00081
Cl13 -0.00271 -0.00208 0.00040
Cl14 0.00027 -0.00172 -0.00087
Cl15 0.00065 0.00054 0.00006
Cl16 -0.04374 -0.03800 0.01333
Cl17 0.00022 0.00209 0.00421
Cl18 0.00009 -0.00007 0.00086
Cl19 0.00322 0.00387 -0.00846
Cl20 -0.00131 -0.00183 0.00015
Cl21 -0.00023 0.00153 0.00051
Cl22 -0.00025 0.00161 -0.00118
Cl23 0.00005 0.00211 0.00021
Cl24 -0.00030 0.00016 0.00026
Cl25 -0.00088 0.00059 0.00030
Cl26 0.00051 -0.00051 -0.00046
Cl27 0.00034 -0.00055 -0.00096
Cl28 0.00064 -0.00001 -0.00115
Cl29 -0.00012 0.00091 -0.00057
Cl30 0.00002 -0.00061 0.00015
Cl31 -0.00007 -0.00117 -0.00001
Cl32 -0.00090 -0.00027 0.00156
Cl33 -0.00050 0.00045 -0.00011
Cl34 -0.00015 0.00080 -0.00098
Cl35 0.00092 0.00045 -0.00135
Cl36 -0.00099 -0.00036 0.00056
Rb1 -0.00029 -0.00045 -0.00033
Rb2 0.00262 0.00161 0.00093
Rb3 0.00046 -0.00019 0.00033
Rb4 -0.00048 -0.00048 -0.00037
Tl1 0.00106 0.00185 -0.00014
Tl2 -0.00052 -0.00168 -0.00031
Tl3 0.00098 -0.00063 -0.00080
Tl4 0.00021 -0.00035 0.00134
V1 -0.00168 0.00054 -0.00159
V2 -0.00061 -0.00113 -0.00028
V3 0.00011 0.00046 -0.00063
V4 -0.00056 -0.00126 -0.00092
V5 0.00493 0.01006 -0.00439
V6 0.00007 -0.00108 -0.00007
V7 0.02749 0.01838 -0.00630
V8 -0.00009 -0.00093 0.00098
V9 0.00031 -0.00001 0.00012
V10 0.00022 0.00015 0.00107
V11 -0.00027 0.00097 0.00015
V12 0.00053 -0.00034 0.00081
K1 -0.00043 0.00052 -0.00038
K2 -0.00013 0.00089 0.00101
K3 0.00020 0.00034 -0.00028
K4 0.00040 0.00024 0.00014

Cl16 moved by -0.00473 -0.01423 0.00001
Cl1 -0.00073 0.00148 0.00097
Cl2 -0.00283 -0.00326 -0.00210
Cl3 0.00081 -0.00069 0.00038
Cl4 0.00063 0.00052 -0.00106
Cl5 -0.00033 0.00314 -0.00118
Cl6 0.00011 -0.00264 0.00409
Cl7 0.00050 -0.00116 0.00043
Cl8 -0.00356 -0.00002 0.00065
Cl9 -0.00064 -0.00012 0.00166
Cl10 0.00027 0.00011 0.00048
Cl11 0.00067 0.00004 0.00011
Cl12 -0.00071 -0.00068 0.00110
Cl13 0.00067 0.00256 0.00016
Cl14 0.00036 0.00016 -0.00067
Cl15 0.00077 -0.00110 -0.00083
Cl16 0.04269 0.03661 -0.01366
Cl17 -0.00089 -0.00013 -0.00577
Cl18 0.00055 -0.00160 0.00009
Cl19 -0.00355 -0.00645 0.00878
Cl20 -0.00012 0.00121 -0.00047
Cl21 -0.00043 -0.00047 0.00080
Cl22 0.00046 0.00016 0.00046
Cl23 0.00142 -0.00250 0.00016
Cl24 -0.00038 -0.00032 0.00023
Cl25 -0.00107 0.00057 -0.00051
Cl26 0.00050 -0.00059 -0.00079
Cl27 0.00045 -0.00055 -0.00041
Cl28 0.00034 0.00011 -0.00174
Cl29 -0.00018 0.00116 -0.00081
Cl30 0.00008 -0.00088 0.00020
Cl31 -0.00030 -0.00104 -0.00034
Cl32 -0.00072 -0.00012 -0.00020
Cl33 -0.00022 0.00030 0.00025
Cl34 0.00010 0.00062 -0.00031
Cl35 0.00042 -0.00027 -0.00071
Cl36 -0.00068 -0.00017 0.00099
Rb1 -0.00042 0.00019 -0.00047
Rb2 -0.00252 -0.00177 -0.00049
Rb3 0.00002 -0.00017 0.00090
Rb4 -0.00015 0.00052 -0.00003
Tl1 -0.00055 -0.00037 -0.00014
Tl2 -0.00020 0.00100 -0.00075
Tl3 -0.00191 0.00134 -0.00085
Tl4 -0.00085 0.00009 -0.00063
V1 0.00116 -0.00108 0.00047
V2 0.00033 0.00072 -0.00126
V3 0.00006 -0.00047 -0.00003
V4 0.00009 0.00087 -0.00095
V5 -0.00412 -0.00934 0.00558
V6 -0.00041 0.00124 0.00003
V7 -0.02610 -0.01749 0.00473
V8 -0.00011 0.00036 0.00073
V9 0.00046 -0.00002 0.00136
V10 0.00005 0.00037 0.00020
V11 0.00047 -0.00079 0.00168
V12 -0.00045 0.00038 -0.00074
K1 -0.00003 0.00012 -0.00070
K2 0.00067 0.00026 0.00005
K3 0.00024 0.00099 0.00024
K4 -0.00019 -0.00099 0.00067

Cl16 moved by 0.00332 0.00541 0.01359
Cl1 -0.00294 0.00121 0.00224
Cl2 0.00413 0.00307 0.00045
Cl3 0.00091 -0.00060 0.00004
Cl4 0.00081 0.00056 -0.00003
Cl5 0.00399 0.00038 0.00031
Cl6 -0.00040 -0.00367 0.00335
Cl7 0.00029 -0.00065 0.00124
Cl8 0.00107 -0.00012 -0.00142
Cl9 -0.00036 0.00040 0.00112
Cl10 0.00033 0.00103 0.00036
Cl11 0.00069 -0.00008 0.00012
Cl12 -0.00021 0.00052 0.00051
Cl13 -0.00732 0.00023 0.00165
Cl14 0.00342 -0.00235 0.00215
Cl15 0.00059 -0.00001 -0.00070
Cl16 -0.00683 -0.00962 -0.06539
Cl17 0.00139 0.00465 0.00414
Cl18 0.00039 -0.00038 0.00019
Cl19 -0.00256 -0.00431 -0.00083
Cl20 -0.00083 -0.00090 0.00385
Cl21 -0.00020 0.00093 0.00020
Cl22 -0.00018 0.00120 -0.00125
Cl23 0.00063 0.00066 -0.00002
Cl24 -0.00025 -0.00006 0.00015
Cl25 -0.00075 0.00108 0.00085
Cl26 0.00045 -0.00026 -0.00002
Cl27 0.00039 -0.00061 -0.00027
Cl28 0.00082 0.00032 -0.00083
Cl29 -0.00002 0.00124 -0.00016
Cl30 0.00003 -0.00059 0.00034
Cl31 0.00023 -0.00120 0.00061
Cl32 -0.00082 0.00001 0.00150
Cl33 -0.00025 0.00020 0.00018
Cl34 -0.00001 0.00036 -0.00026
Cl35 0.00056 0.00000 -0.00112
Cl36 -0.00081 -0.00044 0.00112
Rb1 -0.00039 -0.00014 -0.00076
Rb2 0.00247 0.00116 0.00209
Rb3 0.00067 -0.00089 0.00002
Rb4 -0.00060 -0.00069 -0.00031
Tl1 0.00109 -0.00037 0.00146
Tl2 -0.00045 -0.00103 0.00024
Tl3 -0.00045 0.00141 0.00075
Tl4 -0.00034 0.00099 -0.00011
V1 -0.00095 -0.00068 -0.00057
V2 0.00000 0.00029 -0.00040
V3 -0.00006 -0.00057 -0.00144
V4 -0.00038 -0.00056 -0.00043
V5 -0.00239 0.00233 0.04195
V6 -0.00005 -0.00039 0.00043
V7 0.00723 0.00548 0.00714
V8 -0.00003 -0.00046 0.00106
V9 0.00001 -0.00040 -0.00048
V10 0.00002 0.00038 0.00030
V11 -0.00134 -0.00019 -0.00105
V12 -0.00037 0.00053 -0.00081
K1 -0.00016 0.00053 -0.00105
K2 0.00015 0.00112 0.00051
K3 0.00023 0.00045 -0.00100
K4 -0.00027 -0.00051 -0.00185

Cl16 moved by -0.00332 -0.00541 -0.01359
Cl1 0.00226 -0.00046 -0.00087
Cl2 -0.00312 -0.00362 -0.00077
Cl3 0.00089 -0.00033 0.00041
Cl4 0.00081 0.00019 -0.00140
Cl5 -0.00377 0.00166 -0.00062
Cl6 0.00089 0.00201 -0.00167
Cl7 0.00034 -0.00139 0.00069
Cl8 -0.00212 -0.00029 0.00276
Cl9 -0.00059 0.00046 0.00112
Cl10 0.00034 0.00054 0.00047
Cl11 0.00092 0.00056 -0.00090
Cl12 -0.00028 -0.00004 0.00140
Cl13 0.00538 0.00024 -0.00112
Cl14 -0.00284 0.00082 -0.00375
Cl15 0.00083 -0.00054 -0.00005
Cl16 0.00689 0.00868 0.06821
Cl17 -0.00208 -0.00275 -0.00573
Cl18 0.00024 -0.00129 0.00078
Cl19 0.00209 0.00157 0.00143
Cl20 -0.00059 0.00030 -0.00426
Cl21 -0.00047 0.00014 0.00112
Cl22 0.00039 0.00059 0.00054
Cl23 0.00083 -0.00105 0.00039
Cl24 -0.00042 -0.00009 0.00035
Cl25 -0.00120 0.00008 -0.00107
Cl26 0.00056 -0.00084 -0.00123
Cl27 0.00041 -0.00049 -0.00110
Cl28 0.00016 -0.00023 -0.00206
Cl29 -0.00029 0.00083 -0.00122
Cl30 0.00006 -0.00090 0.00000
Cl31 -0.00060 -0.00100 -0.00096
Cl32 -0.00080 -0.00039 -0.00015
Cl33 -0.00047 0.00056 -0.00003
Cl34 -0.00003 0.00106 -0.00103
Cl35 0.00078 0.00018 -0.00093
Cl36 -0.00087 -0.00009 0.00043
Rb1 -0.00033 -0.00012 -0.00003
Rb2 -0.00228 -0.00129 -0.00161
Rb3 -0.00018 0.00054 0.00122
Rb4 -0.00002 0.00073 -0.00009
Tl1 -0.00051 0.00166 -0.00176
Tl2 -0.00026 0.00034 -0.00130
Tl3 -0.00050 -0.00065 -0.00240
Tl4 -0.00031 -0.00126 0.00082
V1 0.00042 0.00013 -0.00054
V2 -0.00028 -0.00070 -0.00112
V3 0.00024 0.00056 0.00078
V4 -0.00008 0.00017 -0.00143
V5 0.00371 -0.00131 -0.04419
V6 -0.00030 0.00055 -0.00048
V7 -0.00748 -0.00507 -0.00848
V8 -0.00017 -0.00011 0.00064
V9 0.00076 0.00036 0.00196
V10 0.00025 0.00014 0.00097
V11 0.00155 0.00038 0.00289
V12 0.00045 -0.00048 0.00089
K1 -0.00030 0.00011 -0.00003
K2 0.00040 0.00002 0.00054
K3 0.00021 0.00087 0.00097
K4 0.00047 -0.00023 0.00264

Cl17 moved by 0.01500 -0.00002 -0.00005
Cl1 -0.00033 0.00030 0.00071
Cl2 0.00051 -0.00010 0.00016
Cl3 0.00093 -0.00041 0.00016
Cl4 0.00078 0.00041 -0.00059
Cl5 0.00045 0.00104 0.00014
Cl6 0.00015 -0.00087 0.00097
Cl7 0.00038 -0.00101 0.00111
Cl8 -0.00006 -0.00004 0.00081
Cl9 -0.00058 0.00036 0.00122
Cl10 0.00030 0.00082 0.00047
Cl11 0.00070 0.00020 -0.00043
Cl12 -0.00074 0.00071 0.00000
Cl13 0.00415 0.00343 0.00194
Cl14 -0.00045 -0.00674 -0.00087
Cl15 0.00225 -0.00315 0.00009
Cl16 -0.00026 0.00031 0.00147
Cl17 -0.04501 -0.00866 -0.01799
Cl18 0.00085 -0.00051 0.00029
Cl19 -0.00049 0.00119 0.00077
Cl20 -0.00162 0.00416 -0.00494
Cl21 -0.00026 0.00081 0.00058
Cl22 0.00019 0.00060 -0.00043
Cl23 0.00090 -0.00019 0.00021
Cl24 0.00002 -0.00003 0.00020
Cl25 -0.00136 0.00122 0.00159
Cl26 0.00102 -0.00057 -0.00048
Cl27 0.00036 -0.00029 -0.00048
Cl28 0.00569 -0.00111 0.00195
Cl29 0.00024 0.00124 -0.00062
Cl30 -0.00019 -0.00083 0.00010
Cl31 -0.00031 -0.00243 0.00195
Cl32 -0.00071 -0.00013 0.00115
Cl33 -0.00037 0.00025 -0.00002
Cl34 0.00007 0.00085 -0.00071
Cl35 0.00059 0.00024 -0.00112
Cl36 -0.00084 -0.00027 0.00082
Rb1 -0.00054 0.00001 -0.00059
Rb2 0.00141 -0.00026 -0.00025
Rb3 0.00179 -0.00022 -0.00003
Rb4 0.00258 0.00365 0.00155
Tl1 0.00057 0.00035 -0.00037
Tl2 -0.00026 -0.00044 -0.00064
Tl3 -0.00084 0.00109 -0.00199
Tl4 0.00022 -0.00043 0.00050
V1 -0.00051 -0.00032 -0.00076
V2 -0.00008 -0.00013 -0.00061
V3 -0.00013 -0.00001 -0.00049
V4 -0.00031 -0.00048 -0.00074
V5 0.01477 0.01498 0.00196
V6 -0.00079 -0.00013 -0.00006
V7 -0.00058 -0.00055 -0.00194
V8 -0.00016 0.00004 0.00129
V9 -0.00021 -0.00037 -0.00077
V10 0.00024 0.00019 0.00061
V11 0.01591 -0.00897 0.01282
V12 0.00012 -0.00010 -0.00008
K1 -0.00028 0.00031 -0.00056
K2 -0.00051 0.00074 0.00093
K3 0.00052 0.00080 0.00005
K4 0.00013 -0.00055 0.00003

Cl17 moved by -0.01500 0.00002 0.00005
Cl1 -0.00030 0.00046 0.00065
Cl2 0.00040 -0.00053 -0.00047
Cl3 0.00086 -0.00052 0.00029
Cl4 0.00083 0.00033 -0.00084
Cl5 -0.00029 0.00102 -0.00043
Cl6 0.00035 -0.00074 0.00069
Cl7 0.00025 -0.00103 0.00081
Cl8 -0.00097 -0.00035 0.00055
Cl9 -0.00038 0.00049 0.00102
Cl10 0.00038 0.00074 0.00037
Cl11 0.00091 0.00027 -0.00034
Cl12 0.00025 -0.00022 0.00189
Cl13 -0.00597 -0.00287 -0.00140
Cl14 0.00108 0.00518 -0.00072
Cl15 -0.00082 0.00254 -0.00084
Cl16 0.00062 -0.00112 -0.00197
Cl17 0.04431 0.00984 0.01706
Cl18 -0.00022 -0.00117 0.00067
Cl19 0.00004 -0.00386 -0.00026
Cl20 0.00016 -0.00477 0.00460
Cl21 -0.00041 0.00025 0.00074
Cl22 0.00003 0.00117 -0.00028
Cl23 0.00057 -0.00021 0.00017
Cl24 -0.00070 -0.00012 0.00030
Cl25 -0.00058 -0.00006 -0.00177
Cl26 -0.00002 -0.00052 -0.00077
Cl27 0.00044 -0.00081 -0.00089
Cl28 -0.00483 0.00125 -0.00495
Cl29 -0.00054 0.00083 -0.00077
Cl30 0.00029 -0.00065 0.00024
Cl31 -0.00004 0.00024 -0.00231
Cl32 -0.00091 -0.00026 0.00021
Cl33 -0.00034 0.00050 0.00016
Cl34 -0.00012 0.00056 -0.00058
Cl35 0.00076 -0.00006 -0.00094
Cl36 -0.00083 -0.00026 0.00073
Rb1 -0.00018 -0.00027 -0.00019
Rb2 -0.00122 0.00020 0.00081
Rb3 -0.00112 -0.00018 0.00115
Rb4 -0.00325 -0.00377 -0.00200
Tl1 0.00000 0.00094 0.00005
Tl2 -0.00046 -0.00025 -0.00043
Tl3 -0.00011 -0.00031 0.00031
Tl4 -0.00087 0.00016 0.00021
V1 -0.00001 -0.00023 -0.00036
V2 -0.00020 -0.00028 -0.00092
V3 0.00030 0.00000 -0.00017
V4 -0.00016 0.00010 -0.00113
V5 -0.01378 -0.01368 -0.00089
V6 0.00045 0.00030 0.00000
V7 0.00039 0.00097 0.00060
V8 -0.00005 -0.00061 0.00041
V9 0.00096 0.00034 0.00226
V10 0.00003 0.00034 0.00066
V11 -0.01584 0.00949 -0.01144
V12 -0.00003 0.00014 0.00016
K1 -0.00018 0.00032 -0.00052
K2 0.00104 0.00039 0.00013
K3 -0.00008 0.00053 -0.00009
K4 0.00008 -0.00019 0.00078

Cl17 moved by 0.00473 0.01423 -0.00001
Cl1 -0.00037 0.00037 0.00088
Cl2 0.00065 0.00011 0.00026
Cl3 0.00104 -0.00062 -0.00005
Cl4 0.00076 0.00031 -0.00043
Cl5 0.00028 0.00059 0.00026
Cl6 0.00018 -0.00110 0.00081
Cl7 0.00027 -0.00082 0.00097
Cl8 -0.00024 0.00013 0.00114
Cl9 -0.00062 0.00050 0.00088
Cl10 0.00038 0.00116 0.00000
Cl11 0.00081 0.00036 -0.00090
Cl12 0.00029 0.00204 -0.00303
Cl13 0.00284 -0.00005 0.00148
Cl14 -0.00444 0.00714 -0.00247
Cl15 -0.00208 0.00281 -0.00133
Cl16 0.00088 0.00065 0.00365
Cl17 -0.02389 -0.09864 0.01086
Cl18 0.00083 -0.00084 0.00015
Cl19 0.00186 0.00219 0.00161
Cl20 0.00126 0.00544 -0.00756
Cl21 -0.00031 0.00126 0.00038
Cl22 -0.00013 0.00200 -0.00044
Cl23 0.00079 0.00010 -0.00013
Cl24 -0.00004 0.00056 0.00041
Cl25 -0.00022 -0.00122 0.00188
Cl26 0.00077 -0.00085 -0.00064
Cl27 0.00051 0.00015 -0.00029
Cl28 0.00166 -0.00201 0.00005
Cl29 -0.00009 0.00085 -0.00045
Cl30 -0.00013 -0.00004 0.00060
Cl31 -0.00151 -0.00217 -0.00143
Cl32 -0.00075 -0.00027 0.00091
Cl33 -0.00063 0.00093 0.00010
Cl34 0.00017 0.00134 -0.00094
Cl35 0.00071 0.00089 -0.00106
Cl36 -0.00081 -0.00015 0.00084
Rb1 -0.00035 -0.00029 -0.00009
Rb2 -0.00023 0.00189 0.00080
Rb3 0.00134 0.00121 0.00006
Rb4 0.00384 0.00622 0.00222
Tl1 0.00066 -0.00042 -0.00061
Tl2 -0.00036 -0.00162 -0.00019
Tl3 0.00016 0.00175 -0.00018
Tl4 -0.00008 -0.00216 0.00125
V1 -0.00044 -0.00035 -0.00109
V2 -0.00012 0.00004 0.00056
V3 0.00005 0.00015 -0.00052
V4 -0.00087 -0.00071 -0.00039
V5 0.01968 0.05037 0.00387
V6 0.00046 -0.00075 0.00024
V7 -0.00142 -0.00012 -0.00228
V8 0.00008 -0.00165 0.00054
V9 0.00025 0.00086 0.00042
V10 0.00008 -0.00071 0.00038
V11 -0.00395 0.02250 -0.01292
V12 0.00005 -0.00035 0.00017
K1 -0.00018 0.00030 -0.00073
K2 0.00027 0.00027 0.00099
K3 0.00033 0.00081 0.00064
K4 0.00009 -0.00035 -0.00011

Cl17 moved by -0.00473 -0.01423 0.00001
Cl1 -0.00026 0.00039 0.00048
Cl2 0.00026 -0.00074 -0.00058
Cl3 0.00076 -0.00030 0.00050
Cl4 0.00086 0.00044 -0.00100
Cl5 -0.00012 0.00146 -0.00056
Cl6 0.00032 -0.00051 0.00085
Cl7 0.00036 -0.00122 0.00096
Cl8 -0.00079 -0.00054 0.00021
Cl9 -0.00033 0.00035 0.00136
Cl10 0.00029 0.00040 0.00084
Cl11 0.00081 0.00012 0.00012
Cl12 -0.00079 -0.00159 0.00502
Cl13 -0.00479 0.00048 -0.00099
Cl14 0.00495 -0.00857 0.00086
Cl15 0.00357 -0.00342 0.00060
Cl16 -0.00050 -0.00147 -0.00411
Cl17 0.02203 0.09702 -0.01234
Cl18 -0.00020 -0.00082 0.00082
Cl19 -0.00225 -0.00482 -0.00107
Cl20 -0.00265 -0.00598 0.00708
Cl21 -0.00037 -0.00019 0.00095
Cl22 0.00034 -0.00023 -0.00026
Cl23 0.00067 -0.00050 0.00051
Cl24 -0.00065 -0.00072 0.00009
Cl25 -0.00171 0.00240 -0.00206
Cl26 0.00024 -0.00025 -0.00060
Cl27 0.00029 -0.00126 -0.00110
Cl28 -0.00065 0.00211 -0.00294
Cl29 -0.00022 0.00123 -0.00093
Cl30 0.00023 -0.00145 -0.00026
Cl31 0.00114 -0.00005 0.00108
Cl32 -0.00087 -0.00011 0.00045
Cl33 -0.00008 -0.00019 0.00004
Cl34 -0.00022 0.00008 -0.00035
Cl35 0.00064 -0.00071 -0.00100
Cl36 -0.00087 -0.00038 0.00070
Rb1 -0.00037 0.00003 -0.00070
Rb2 0.00050 -0.00202 -0.00034
Rb3 -0.00087 -0.00159 0.00118
Rb4 -0.00480 -0.00667 -0.00282
Tl1 -0.00008 0.00172 0.00029
Tl2 -0.00036 0.00093 -0.00088
Tl3 -0.00112 -0.00100 -0.00149
Tl4 -0.00057 0.00189 -0.00053
V1 -0.00008 -0.00020 -0.00004
V2 -0.00016 -0.00046 -0.00210
V3 0.00013 -0.00016 -0.00015
V4 0.00042 0.00033 -0.00149
V5 -0.01705 -0.04570 -0.00231
V6 -0.00080 0.00091 -0.00030
V7 0.00121 0.00056 0.00093
V8 -0.00029 0.00109 0.00117
V9 0.00051 -0.00090 0.00104
V10 0.00019 0.00124 0.00090
V11 0.00387 -0.02219 0.01437
V12 0.00004 0.00039 -0.00008
K1 -0.00028 0.00033 -0.00036
K2 0.00027 0.00088 0.00007
K3 0.00011 0.00051 -0.00068
K4 0.00013 -0.00040 0.00092

Cl17 moved by 0.00332 0.00541 0.01359
Cl1 -0.00040 0.00074 0.00132
Cl2 0.00066 0.00014 0.00035
Cl3 0.00087 -0.00061 0.00046
Cl4 0.00065 0.00050 -0.00003
Cl5 0.00033 0.00118 0.00041
Cl6 0.00028 -0.00093 0.00130
Cl7 0.00041 -0.00096 0.00140
Cl8 -0.00020 0.00018 0.00088
Cl9 -0.00045 0.00028 0.00151
Cl10 0.00026 0.00055 0.00076
Cl11 0.00073 0.00012 -0.00013
Cl12 -0.00120 -0.00183 0.00311
Cl13 0.00254 0.00107 0.00034
Cl14 -0.00242 0.00198 -0.00428
Cl15 0.00058 -0.00075 -0.00126
Cl16 0.00241 0.00427 0.00429
Cl17 -0.02947 -0.02155 -0.04856
Cl18 0.00047 -0.00107 0.00001
Cl19 0.00097 0.00153 -0.00059
Cl20 -0.00314 -0.00441 -0.00090
Cl21 -0.00032 0.00075 0.00034
Cl22 0.00007 0.00115 -0.00068
Cl23 0.00075 -0.00026 0.00013
Cl24 -0.00004 0.00023 -0.00009
Cl25 0.00122 0.00046 0.00586
Cl26 0.00089 -0.00061 -0.00018
Cl27 0.00046 -0.00009 -0.00035
Cl28 0.00390 -0.00062 -0.00081
Cl29 0.00020 0.00135 -0.00019
Cl30 -0.00010 -0.00003 0.00018
Cl31 0.00123 -0.00349 0.00131
Cl32 -0.00057 -0.00018 0.00168
Cl33 -0.00049 0.00045 -0.00009
Cl34 0.00003 0.00059 -0.00058
Cl35 0.00069 0.00048 -0.00138
Cl36 -0.00083 -0.00023 0.00110
Rb1 -0.00049 0.00016 -0.00092
Rb2 -0.00009 0.00085 0.00146
Rb3 -0.00046 0.00032 0.00226
Rb4 0.00316 0.00478 0.00254
Tl1 0.00068 -0.00027 -0.00062
Tl2 -0.00047 -0.00050 -0.00040
Tl3 -0.00137 0.00162 -0.00189
Tl4 -0.00023 -0.00042 0.00121
V1 -0.00048 -0.00065 -0.00143
V2 -0.00019 -0.00013 -0.00146
V3 -0.00014 -0.00024 -0.00132
V4 0.00017 0.00002 -0.00082
V5 0.01035 0.02289 0.01042
V6 -0.00017 -0.00002 0.00046
V7 -0.00154 -0.00057 -0.00135
V8 0.00002 -0.00074 0.00167
V9 -0.00122 0.00005 -0.00049
V10 0.00007 -0.00020 0.00056
V11 0.01108 -0.00837 0.02507
V12 -0.00006 -0.00004 -0.00059
K1 -0.00019 0.00014 -0.00098
K2 0.00000 0.00076 0.00142
K3 0.00053 0.00106 -0.00071
K4 0.00005 -0.00089 -0.00070

Cl17 moved by -0.00332 -0.00541 -0.01359
Cl1 -0.00024 0.00001 0.00004
Cl2 0.00025 -0.00076 -0.00067
Cl3 0.00093 -0.00032 -0.00001
Cl4 0.00097 0.00025 -0.00139
Cl5 -0.00016 0.00087 -0.00070
Cl6 0.00023 -0.00069 0.00036
Cl7 0.00022 -0.00108 0.00053
Cl8 -0.00082 -0.00058 0.00047
Cl9 -0.00051 0.00057 0.00073
Cl10 0.00042 0.00101 0.00007
Cl11 0.00088 0.00035 -0.00065
Cl12 0.00068 0.00227 -0.00119
Cl13 -0.00448 -0.00061 0.00014
Cl14 0.00304 -0.00360 0.00270
Cl15 0.00082 0.00022 0.00049
Cl16 -0.00196 -0.00492 -0.00464
Cl17 0.02911 0.02190 0.04789
Cl18 0.00017 -0.00060 0.00095
Cl19 -0.00140 -0.00419 0.00108
Cl20 0.00169 0.00374 0.00061
Cl21 -0.00035 0.00031 0.00098
Cl22 0.00014 0.00063 -0.00003
Cl23 0.00072 -0.00013 0.00024
Cl24 -0.00064 -0.00039 0.00058
Cl25 -0.00323 0.00072 -0.00625
Cl26 0.00011 -0.00049 -0.00107
Cl27 0.00034 -0.00101 -0.00102
Cl28 -0.00293 0.00073 -0.00208
Cl29 -0.00050 0.00072 -0.00119
Cl30 0.00020 -0.00146 0.00017
Cl31 -0.00161 0.00132 -0.00166
Cl32 -0.00105 -0.00020 -0.00033
Cl33 -0.00023 0.00030 0.00024
Cl34 -0.00008 0.00082 -0.00072
Cl35 0.00066 -0.00030 -0.00067
Cl36 -0.00085 -0.00030 0.00045
Rb1 -0.00023 -0.00042 0.00013
Rb2 0.00029 -0.00093 -0.00093
Rb3 0.00099 -0.00069 -0.00103
Rb4 -0.00395 -0.00501 -0.00299
Tl1 -0.00010 0.00155 0.00031
Tl2 -0.00025 -0.00020 -0.00067
Tl3 0.00040 -0.00084 0.00022
Tl4 -0.00041 0.00016 -0.00049
V1 -0.00004 0.00010 0.00031
V2 -0.00009 -0.00029 -0.00007
V3 0.00032 0.00023 0.00066
V4 -0.00062 -0.00041 -0.00104
V5 -0.00903 -0.02108 -0.00943
V6 -0.00017 0.00018 -0.00051
V7 0.00132 0.00099 0.00003
V8 -0.00023 0.00017 0.00003
V9 0.00200 -0.00009 0.00196
V10 0.00020 0.00073 0.00071
V11 -0.01139 0.00934 -0.02401
V12 0.00015 0.00008 0.00067
K1 -0.00027 0.00050 -0.00011
K2 0.00054 0.00038 -0.00036
K3 -0.00010 0.00027 0.00067
K4 0.00016 0.00015 0.00150

Cl18 moved by 0.01500 -0.00002 -0.00005
Cl1 -0.00034 0.00060 0.00088
Cl2 0.00045 -0.00040 -0.00026
Cl3 0.00071 0.00022 0.00208
Cl4 0.00080 0.00036 -0.00071
Cl5 -0.00028 0.00087 -0.00017
Cl6 0.00106 -0.00070 0.00035
Cl7 0.00039 -0.00089 0.00092
Cl8 -0.00063 -0.00009 0.00062
Cl9 0.00014 0.00070 0.00090
Cl10 0.00044 -0.00055 0.00250
Cl11 0.00096 0.00033 -0.00002
Cl12 0.00617 -0.00054 0.00443
Cl13 0.00048 -0.00239 0.00066
Cl14 0.00041 -0.00049 -0.00084
Cl15 0.00566 0.00282 0.00087
Cl16 0.00067 -0.00080 -0.00012
Cl17 0.00020 0.00135 -0.00084
Cl18 -0.04263 -0.01092 -0.01779
Cl19 -0.00014 -0.00164 0.00021
Cl20 -0.00059 -0.00022 -0.00014
Cl21 -0.00087 -0.00558 0.00069
Cl22 -0.00008 0.00329 0.00010
Cl23 0.00001 0.00428 -0.00450
Cl24 -0.00082 0.00065 0.00187
Cl25 -0.00094 0.00063 -0.00021
Cl26 0.00043 -0.00056 -0.00063
Cl27 0.00036 -0.00067 -0.00076
Cl28 0.00009 0.00051 -0.00241
Cl29 -0.00022 0.00093 -0.00062
Cl30 0.00038 -0.00081 0.00040
Cl31 -0.00020 -0.00104 -0.00017
Cl32 -0.00090 -0.00023 0.00060
Cl33 -0.00031 0.00057 0.00034
Cl34 0.00000 0.00074 -0.00058
Cl35 0.00109 0.00020 -0.00099
Cl36 -0.00091 -0.00025 0.00080
Rb1 -0.00002 -0.00005 -0.00034
Rb2 0.00294 0.00375 0.00196
Rb3 -0.00008 0.00031 -0.00024
Rb4 0.00092 -0.00016 -0.00066
Tl1 0.00077 0.00048 -0.00006
Tl2 -0.00143 -0.00015 -0.00002
Tl3 -0.00163 0.00080 0.00008
Tl4 -0.00007 -0.00042 0.00022
V1 -0.00016 -0.00031 -0.00057
V2 -0.00106 -0.00069 -0.00211
V3 0.00016 -0.00009 -0.00038
V4 0.01499 -0.00923 0.01079
V5 -0.00014 0.00015 0.00029
V6 0.01398 0.01461 0.00154
V7 -0.00003 0.00053 -0.00035
V8 -0.00059 -0.00100 -0.00031
V9 0.00043 0.00007 0.00097
V10 -0.00007 0.00025 0.00056
V11 -0.00002 -0.00022 0.00113
V12 -0.00011 -0.00002 0.00017
K1 -0.00026 0.00017 -0.00086
K2 0.00033 0.00046 0.00047
K3 0.00002 0.00073 -0.00016
K4 0.00009 -0.00028 0.00046

Cl18 moved by -0.01500 0.00002 0.00005
Cl1 -0.00029 0.00016 0.00048
Cl2 0.00046 -0.00023 -0.00006
Cl3 0.00106 -0.00115 -0.00166
Cl4 0.00082 0.00038 -0.00072
Cl5 0.00044 0.00118 -0.00012
Cl6 -0.00057 -0.00091 0.00132
Cl7 0.00023 -0.00115 0.00101
Cl8 -0.00040 -0.00030 0.00073
Cl9 -0.00111 0.00014 0.00135
Cl10 0.00022 0.00211 -0.00166
Cl11 0.00066 0.00014 -0.00076
Cl12 -0.00655 0.00096 -0.00243
Cl13 -0.00245 0.00290 -0.00017
Cl14 0.00019 -0.00106 -0.00074
Cl15 -0.00436 -0.00348 -0.00167
Cl16 -0.00029 0.00001 -0.00036
Cl17 -0.00086 0.00062 -0.00062
Cl18 0.04323 0.01007 0.01826
Cl19 -0.00029 -0.00104 0.00030
Cl20 -0.00084 -0.00040 -0.00021
Cl21 0.00016 0.00665 0.00064
Cl22 0.00031 -0.00152 -0.00081
Cl23 0.00149 -0.00468 0.00486
Cl24 0.00016 -0.00079 -0.00134
Cl25 -0.00101 0.00053 -0.00001
Cl26 0.00058 -0.00054 -0.00062
Cl27 0.00043 -0.00043 -0.00062
Cl28 0.00089 -0.00043 -0.00047
Cl29 -0.00008 0.00114 -0.00076
Cl30 -0.00028 -0.00068 -0.00005
Cl31 -0.00017 -0.00117 -0.00019
Cl32 -0.00072 -0.00015 0.00075
Cl33 -0.00041 0.00018 -0.00019
Cl34 -0.00005 0.00068 -0.00071
Cl35 0.00025 -0.00002 -0.00106
Cl36 -0.00076 -0.00029 0.00075
Rb1 -0.00070 -0.00022 -0.00044
Rb2 -0.00261 -0.00369 -0.00145
Rb3 0.00057 -0.00066 0.00148
Rb4 -0.00145 0.00016 0.00015
Tl1 -0.00020 0.00079 -0.00025
Tl2 0.00072 -0.00053 -0.00104
Tl3 0.00058 0.00000 -0.00169
Tl4 -0.00058 0.00014 0.00050
V1 -0.00036 -0.00024 -0.00055
V2 0.00080 0.00028 0.00057
V3 0.00001 0.00008 -0.00028
V4 -0.01529 0.00851 -0.01218
V5 0.00101 0.00064 0.00069
V6 -0.01445 -0.01496 -0.00168
V7 -0.00018 -0.00011 -0.00099
V8 0.00037 0.00043 0.00202
V9 0.00034 -0.00010 0.00051
V10 0.00034 0.00027 0.00071
V11 0.00023 0.00041 0.00071
V12 0.00020 0.00007 -0.00010
K1 -0.00020 0.00047 -0.00022
K2 0.00021 0.00068 0.00059
K3 0.00042 0.00060 0.00013
K4 0.00012 -0.00046 0.00035

Cl18 moved by 0.00473 0.01423 -0.00001
Cl1 -0.00023 0.00108 0.00110
Cl2 0.00023 0.00029 -0.00015
Cl3 0.00165 -0.00223 0.00224
Cl4 0.00084 0.00048 -0.00065
Cl5 -0.00018 0.00152 0.00024
Cl6 0.00030 -0.00096 0.00112
Cl7 0.00042 -0.00035 0.00057
Cl8 -0.00050 0.00069 0.00069
Cl9 -0.00029 0.00006 0.00123
Cl10 -0.00089 -0.00026 -0.00077
Cl11 0.00087 0.00016 -0.00015
Cl12 0.00081 -0.00183 0.00241
Cl13 -0.00390 0.00326 -0.00034
Cl14 0.00036 -0.00003 -0.00106
Cl15 0.00454 -0.00057 0.00044
Cl16 0.00054 0.00018 -0.00005
Cl17 0.00015 0.00098 -0.00105
Cl18 -0.02269 -0.09664 0.01168
Cl19 -0.00043 -0.00020 0.00017
Cl20 -0.00068 0.00005 -0.00051
Cl21 -0.00510 0.00837 -0.00103
Cl22 0.00216 0.00429 0.00091
Cl23 0.00300 0.00559 -0.00721
Cl24 0.00024 0.00112 0.00398
Cl25 -0.00082 0.00040 -0.00040
Cl26 0.00035 -0.00048 -0.00091
Cl27 0.00035 -0.00055 -0.00048
Cl28 0.00122 0.00168 -0.00535
Cl29 -0.00026 0.00073 -0.00070
Cl30 0.00033 -0.00102 0.00060
Cl31 -0.00013 -0.00070 -0.00063
Cl32 -0.00082 -0.00009 0.00016
Cl33 -0.00022 0.00072 0.00053
Cl34 0.00000 0.00088 -0.00056
Cl35 0.00097 0.00027 -0.00065
Cl36 -0.00088 -0.00033 0.00107
Rb1 -0.00025 0.00000 0.00021
Rb2 0.00481 0.00686 0.00290
Rb3 0.00074 0.00074 0.00116
Rb4 -0.00066 0.00200 0.00038
Tl1 0.00053 -0.00131 0.00070
Tl2 -0.00029 -0.00077 0.00020
Tl3 0.00106 0.00233 -0.00159
Tl4 0.00005 -0.00126 -0.00006
V1 -0.00027 -0.00122 -0.00081
V2 -0.00024 0.00067 -0.00112
V3 0.00012 -0.00037 -0.00018
V4 -0.00390 0.02174 -0.01393
V5 0.00108 -0.00047 0.00071
V6 0.01721 0.04601 0.00296
V7 0.00006 -0.00117 -0.00109
V8 -0.00142 -0.00059 -0.00061
V9 0.00038 0.00026 0.00215
V10 -0.00008 0.00018 0.00009
V11 -0.00060 -0.00043 0.00151
V12 -0.00002 0.00016 -0.00021
K1 -0.00023 0.00034 -0.00108
K2 0.00022 -0.00037 0.00072
K3 0.00023 0.00052 0.00031
K4 0.00014 -0.00038 0.00023

Cl18 moved by -0.00473 -0.01423 0.00001
Cl1 -0.00040 -0.00032 0.00027
Cl2 0.00068 -0.00091 -0.00017
Cl3 0.00014 0.00128 -0.00181
Cl4 0.00078 0.00027 -0.00077
Cl5 0.00033 0.00053 -0.00052
Cl6 0.00021 -0.00065 0.00054
Cl7 0.00021 -0.00168 0.00135
Cl8 -0.00054 -0.00108 0.00067
Cl9 -0.00067 0.00080 0.00101
Cl10 0.00157 0.00185 0.00159
Cl11 0.00075 0.00031 -0.00064
Cl12 -0.00133 0.00230 -0.00051
Cl13 0.00188 -0.00275 0.00083
Cl14 0.00024 -0.00152 -0.00053
Cl15 -0.00311 0.00004 -0.00119
Cl16 -0.00015 -0.00098 -0.00042
Cl17 -0.00081 0.00098 -0.00042
Cl18 0.02451 0.09854 -0.01071
Cl19 -0.00001 -0.00247 0.00034
Cl20 -0.00075 -0.00066 0.00015
Cl21 0.00451 -0.00742 0.00237
Cl22 -0.00198 -0.00257 -0.00164
Cl23 -0.00157 -0.00607 0.00771
Cl24 -0.00091 -0.00125 -0.00349
Cl25 -0.00112 0.00076 0.00018
Cl26 0.00065 -0.00061 -0.00034
Cl27 0.00044 -0.00054 -0.00090
Cl28 -0.00023 -0.00157 0.00237
Cl29 -0.00004 0.00134 -0.00068
Cl30 -0.00024 -0.00046 -0.00025
Cl31 -0.00024 -0.00150 0.00026
Cl32 -0.00080 -0.00029 0.00120
Cl33 -0.00050 0.00003 -0.00039
Cl34 -0.00005 0.00054 -0.00074
Cl35 0.00038 -0.00009 -0.00140
Cl36 -0.00080 -0.00020 0.00047
Rb1 -0.00046 -0.00027 -0.00099
Rb2 -0.00419 -0.00646 -0.00223
Rb3 -0.00026 -0.00108 0.00007
Rb4 0.00004 -0.00194 -0.00078
Tl1 0.00004 0.00258 -0.00102
Tl2 -0.00042 0.00006 -0.00126
Tl3 -0.00201 -0.00152 -0.00008
Tl4 -0.00070 0.00097 0.00079
V1 -0.00025 0.00067 -0.00031
V2 -0.00004 -0.00108 -0.00040
V3 0.00005 0.00036 -0.00048
V4 0.00371 -0.02224 0.01244
V5 -0.00020 0.00126 0.00027
V6 -0.01932 -0.04969 -0.00360
V7 -0.00027 0.00158 -0.00025
V8 0.00122 0.00000 0.00232
V9 0.00038 -0.00029 -0.00065
V10 0.00035 0.00034 0.00118
V11 0.00080 0.00063 0.00034
V12 0.00011 -0.00012 0.00030
K1 -0.00023 0.00031 -0.00001
K2 0.00032 0.00150 0.00035
K3 0.00020 0.00080 -0.00034
K4 0.00007 -0.00036 0.00058

Cl18 moved by 0.00332 0.00541 0.01359
Cl1 -0.00027 0.00085 0.00102
Cl2 0.00036 -0.00017 -0.00033
Cl3 0.00311 -0.00059 0.00634
Cl4 0.00081 0.00042 -0.00042
Cl5 -0.00006 0.00162 -0.00016
Cl6 0.00046 -0.00048 0.00148
Cl7 0.00030 -0.00104 0.00092
Cl8 -0.00049 0.00016 0.00038
Cl9 -0.00014 0.00027 0.00162
Cl10 0.00181 -0.00160 0.00173
Cl11 0.00102 0.00023 0.00058
Cl12 0.00285 -0.00063 0.00154
Cl13 -0.00102 -0.00027 -0.00055
Cl14 0.00029 -0.00055 -0.00112
Cl15 0.00442 0.00056 -0.00059
Cl16 0.00044 0.00013 -0.00061
Cl17 -0.00027 0.00076 -0.00118
Cl18 -0.02964 -0.02204 -0.04690
Cl19 -0.00025 -0.00106 -0.00006
Cl20 -0.00078 -0.00026 -0.00023
Cl21 -0.00317 0.00347 -0.00280
Cl22 0.00141 0.00374 -0.00122
Cl23 -0.00169 -0.00428 -0.00054
Cl24 0.00171 0.00454 0.00450
Cl25 -0.00103 0.00044 0.00012
Cl26 0.00060 -0.00064 -0.00033
Cl27 0.00031 -0.00017 -0.00004
Cl28 -0.00043 -0.00190 0.00058
Cl29 -0.00010 0.00090 -0.00023
Cl30 0.00028 -0.00062 0.00072
Cl31 -0.00027 -0.00133 0.00016
Cl32 -0.00087 -0.00030 0.00091
Cl33 -0.00015 0.00080 0.00060
Cl34 0.00007 0.00078 -0.00022
Cl35 0.00098 0.00044 -0.00098
Cl36 -0.00096 -0.00016 0.00142
Rb1 -0.00006 0.00025 -0.00108
Rb2 0.00401 0.00525 0.00305
Rb3 -0.00057 0.00074 -0.00033
Rb4 -0.00034 0.00085 0.00088
Tl1 0.00038 0.00028 0.00067
Tl2 -0.00073 -0.00016 0.00074
Tl3 -0.00027 0.00087 0.00056
Tl4 0.00009 -0.00111 -0.00010
V1 -0.00029 -0.00076 -0.00064
V2 -0.00160 -0.00002 -0.00193
V3 -0.00002 -0.00007 -0.00089
V4 0.01114 -0.00907 0.02339
V5 0.00042 0.00028 0.00100
V6 0.00916 0.02128 0.00996
V7 -0.00004 -0.00027 0.00010
V8 -0.00163 -0.00108 0.00021
V9 0.00033 0.00008 0.00002
V10 -0.00009 -0.00011 -0.00018
V11 0.00057 0.00031 0.00103
V12 -0.00020 -0.00020 -0.00098
K1 -0.00027 -0.00019 -0.00163
K2 0.00018 0.00045 0.00061
K3 0.00010 0.00094 -0.00050
K4 0.00013 -0.00057 -0.00003

Cl18 moved by -0.00332 -0.00541 -0.01359
Cl1 -0.00036 -0.00009 0.00035
Cl2 0.00055 -0.00045 0.00001
Cl3 -0.00125 -0.00036 -0.00572
Cl4 0.00080 0.00033 -0.00101
Cl5 0.00022 0.00043 -0.00013
Cl6 0.00004 -0.00113 0.00017
Cl7 0.00033 -0.00099 0.00100
Cl8 -0.00054 -0.00055 0.00097
Cl9 -0.00082 0.00058 0.00062
Cl10 -0.00113 0.00313 -0.00090
Cl11 0.00059 0.00024 -0.00136
Cl12 -0.00333 0.00109 0.00036
Cl13 -0.00091 0.00070 0.00106
Cl14 0.00031 -0.00100 -0.00046
Cl15 -0.00302 -0.00113 -0.00014
Cl16 -0.00005 -0.00092 0.00013
Cl17 -0.00040 0.00121 -0.00028
Cl18 0.02997 0.02196 0.04710
Cl19 -0.00018 -0.00162 0.00057
Cl20 -0.00065 -0.00035 -0.00012
Cl21 0.00248 -0.00233 0.00413
Cl22 -0.00120 -0.00199 0.00054
Cl23 0.00319 0.00394 0.00085
Cl24 -0.00244 -0.00484 -0.00411
Cl25 -0.00092 0.00072 -0.00033
Cl26 0.00041 -0.00045 -0.00092
Cl27 0.00048 -0.00093 -0.00134
Cl28 0.00144 0.00203 -0.00349
Cl29 -0.00020 0.00117 -0.00115
Cl30 -0.00019 -0.00087 -0.00038
Cl31 -0.00009 -0.00087 -0.00052
Cl32 -0.00075 -0.00009 0.00044
Cl33 -0.00057 -0.00005 -0.00045
Cl34 -0.00011 0.00064 -0.00108
Cl35 0.00036 -0.00026 -0.00107
Cl36 -0.00072 -0.00038 0.00013
Rb1 -0.00065 -0.00051 0.00030
Rb2 -0.00355 -0.00508 -0.00255
Rb3 0.00106 -0.00109 0.00157
Rb4 -0.00022 -0.00084 -0.00135
Tl1 0.00019 0.00100 -0.00098
Tl2 0.00002 -0.00054 -0.00180
Tl3 -0.00071 -0.00008 -0.00221
Tl4 -0.00075 0.00084 0.00081
V1 -0.00023 0.00020 -0.00048
V2 0.00130 -0.00039 0.00042
V3 0.00020 0.00006 0.00023
V4 -0.01110 0.00794 -0.02450
V5 0.00045 0.00052 -0.00002
V6 -0.00996 -0.02213 -0.01003
V7 -0.00017 0.00069 -0.00143
V8 0.00144 0.00051 0.00148
V9 0.00044 -0.00011 0.00146
V10 0.00036 0.00063 0.00145
V11 -0.00036 -0.00011 0.00081
V12 0.00029 0.00024 0.00107
K1 -0.00019 0.00082 0.00055
K2 0.00037 0.00069 0.00044
K3 0.00033 0.00039 0.00047
K4 0.00009 -0.00017 0.00084

Cl19 moved by 0.01500 -0.00002 -0.00005
Cl1 0.00033 0.00056 0.00082
Cl2 0.00008 0.00054 0.00169
Cl3 0.00103 -0.00057 0.00032
Cl4 0.00096 0.00047 -0.00029
Cl5 -0.00005 -0.00047 0.00206
Cl6 0.00017 -0.00081 0.00086
Cl7 0.00107 -0.00084 0.00106
Cl8 0.00482 -0.00126 0.00442
Cl9 -0.00058 0.00045 0.00128
Cl10 0.00028 0.00093 0.00057
Cl11 0.00072 0.00026 0.00096
Cl12 -0.00036 0.00036 0.00100
Cl13 -0.00159 -0.00705 0.00010
Cl14 0.00496 0.00202 0.00070
Cl15 0.00085 -0.00025 -0.00052
Cl16 -0.00068 0.00348 -0.00413
Cl17 -0.00058 0.00323 -0.00025
Cl18 0.00039 -0.00108 0.00052
Cl19 -0.04161 -0.00998 -0.01935
Cl20 -0.00121 0.00018 0.00108
Cl21 -0.00091 -0.00022 0.00028
Cl22 0.00058 0.00064 -0.00038
Cl23 0.00080 -0.00063 0.00023
Cl24 -0.00005 -0.00054 -0.00001
Cl25 -0.00095 0.00078 0.00012
Cl26 0.00054 -0.00051 -0.00056
Cl27 -0.00010 -0.00085 -0.00045
Cl28 0.00096 0.00016 -0.00150
Cl29 -0.00004 0.00106 -0.00060
Cl30 0.00017 -0.00064 0.00003
Cl31 0.00009 -0.00107 -0.00003
Cl32 -0.00086 -0.00011 0.00007
Cl33 0.00086 0.00008 0.00011
Cl34 -0.00041 0.00085 -0.00086
Cl35 0.00308 0.00340 -0.00319
Cl36 -0.00095 -0.00039 0.00093
Rb1 -0.00045 -0.00008 -0.00045
Rb2 -0.00065 0.00017 0.00055
Rb3 0.00045 -0.00010 0.00084
Rb4 -0.00027 -0.00022 -0.00012
Tl1 0.00083 0.00080 0.00065
Tl2 -0.00090 -0.00177 -0.00101
Tl3 0.00008 0.00083 -0.00106
Tl4 0.00190 -0.00084 0.00294
V1 -0.00099 -0.00071 -0.00223
V2 -0.00016 -0.00023 -0.00130
V3 -0.00033 -0.00015 -0.00043
V4 -0.00020 -0.00009 -0.00098
V5 0.01677 0.01715 0.00302
V6 -0.00007 0.00045 0.00012
V7 0.01310 -0.00832 0.00905
V8 -0.00116 -0.00010 0.00098
V9 0.00015 -0.00013 0.00085
V10 0.00004 0.00037 0.00123
V11 -0.00026 -0.00059 -0.00003
V12 0.00059 -0.00001 -0.00021
K1 -0.00042 0.00052 -0.00077
K2 -0.00056 0.00069 0.00156
K3 0.00027 0.00046 -0.00036
K4 0.00041 -0.00030 0.00007

Cl19 moved by -0.01500 0.00002 0.00005
Cl1 -0.00096 0.00019 0.00054
Cl2 0.00081 -0.00118 -0.00204
Cl3 0.00076 -0.00036 0.00013
Cl4 0.00065 0.00028 -0.00114
Cl5 0.00019 0.00251 -0.00234
Cl6 0.00034 -0.00080 0.00080
Cl7 -0.00045 -0.00120 0.00087
Cl8 -0.00572 0.00081 -0.00296
Cl9 -0.00037 0.00041 0.00096
Cl10 0.00039 0.00063 0.00026
Cl11 0.00089 0.00022 -0.00176
Cl12 -0.00013 0.00012 0.00091
Cl13 -0.00040 0.00749 0.00041
Cl14 -0.00448 -0.00367 -0.00232
Cl15 0.00057 -0.00030 -0.00023
Cl16 0.00109 -0.00428 0.00364
Cl17 -0.00006 -0.00126 -0.00121
Cl18 0.00024 -0.00059 0.00044
Cl19 0.04113 0.00823 0.01966
Cl20 -0.00020 -0.00079 -0.00140
Cl21 0.00025 0.00126 0.00103
Cl22 -0.00038 0.00115 -0.00033
Cl23 0.00067 0.00025 0.00014
Cl24 -0.00062 0.00039 0.00051
Cl25 -0.00099 0.00038 -0.00033
Cl26 0.00046 -0.00059 -0.00069
Cl27 0.00090 -0.00024 -0.00094
Cl28 0.00003 -0.00007 -0.00140
Cl29 -0.00026 0.00101 -0.00078
Cl30 -0.00007 -0.00084 0.00032
Cl31 -0.00045 -0.00114 -0.00033
Cl32 -0.00076 -0.00027 0.00129
Cl33 -0.00159 0.00068 0.00004
Cl34 0.00036 0.00057 -0.00044
Cl35 -0.00171 -0.00315 0.00109
Cl36 -0.00073 -0.00015 0.00061
Rb1 -0.00027 -0.00019 -0.00033
Rb2 0.00092 -0.00027 -0.00009
Rb3 0.00004 -0.00026 0.00040
Rb4 -0.00036 0.00025 -0.00028
Tl1 -0.00032 0.00051 -0.00091
Tl2 0.00018 0.00107 -0.00007
Tl3 -0.00103 -0.00007 -0.00061
Tl4 -0.00259 0.00063 -0.00234
V1 0.00049 0.00016 0.00111
V2 -0.00013 -0.00019 -0.00022
V3 0.00051 0.00015 -0.00024
V4 -0.00026 -0.00029 -0.00088
V5 -0.01602 -0.01692 -0.00215
V6 -0.00028 -0.00029 -0.00018
V7 -0.01318 0.00845 -0.00998
V8 0.00095 -0.00048 0.00073
V9 0.00062 0.00010 0.00063
V10 0.00023 0.00015 0.00004
V11 0.00044 0.00079 0.00186
V12 -0.00050 0.00005 0.00030
K1 -0.00003 0.00012 -0.00032
K2 0.00120 0.00042 -0.00056
K3 0.00017 0.00086 0.00033
K4 -0.00020 -0.00044 0.00074

Cl19 moved by 0.00473 0.01423 -0.00001
Cl1 -0.00028 -0.00004 0.00067
Cl2 0.00103 -0.00198 0.00134
Cl3 0.00086 -0.00017 0.00025
Cl4 0.00081 0.00032 -0.00069
Cl5 -0.00122 0.00016 -0.00152
Cl6 0.00032 -0.00037 0.00033
Cl7 0.00033 -0.00132 0.00140
Cl8 0.00047 -0.00210 0.00202
Cl9 -0.00039 0.00055 0.00091
Cl10 0.00037 0.00083 0.00062
Cl11 0.00087 0.00018 -0.00154
Cl12 0.00005 0.00083 0.00082
Cl13 -0.00533 0.00830 -0.00101
Cl14 0.00397 -0.00127 0.00058
Cl15 0.00064 0.00050 -0.00018
Cl16 0.00261 0.00503 -0.00684
Cl17 0.00197 0.00438 0.00074
Cl18 0.00005 0.00032 0.00037
Cl19 -0.02125 -0.09543 0.01290
Cl20 0.00004 0.00021 0.00358
Cl21 -0.00196 0.00687 0.00290
Cl22 0.00005 0.00083 -0.00016
Cl23 0.00051 0.00012 0.00041
Cl24 -0.00026 0.00043 0.00029
Cl25 -0.00081 0.00094 0.00040
Cl26 0.00043 -0.00055 -0.00037
Cl27 0.00042 -0.00029 -0.00105
Cl28 0.00072 0.00024 -0.00100
Cl29 -0.00009 0.00125 -0.00061
Cl30 0.00023 -0.00005 -0.00015
Cl31 0.00012 -0.00147 0.00033
Cl32 -0.00081 -0.00022 0.00114
Cl33 -0.00107 0.00050 -0.00030
Cl34 -0.00008 0.00045 -0.00103
Cl35 0.00504 0.00459 -0.00399
Cl36 -0.00083 -0.00019 0.00035
Rb1 -0.00036 0.00003 -0.00044
Rb2 -0.00035 -0.00031 0.00076
Rb3 0.00050 -0.00117 0.00004
Rb4 -0.00049 -0.00121 -0.00013
Tl1 0.00140 0.00198 -0.00171
Tl2 -0.00162 -0.00138 -0.00189
Tl3 -0.00038 -0.00118 -0.00017
Tl4 0.00061 0.00034 0.00143
V1 -0.00010 0.00051 -0.00056
V2 -0.00030 -0.00058 -0.00037
V3 0.00007 0.00013 -0.00057
V4 -0.00026 -0.00121 -0.00184
V5 0.01954 0.04995 0.00400
V6 0.00069 -0.00073 -0.00011
V7 -0.00421 0.02067 -0.01365
V8 -0.00111 -0.00095 0.00069
V9 0.00022 -0.00008 0.00012
V10 0.00029 0.00013 0.00195
V11 -0.00116 -0.00003 -0.00069
V12 0.00004 -0.00015 0.00065
K1 -0.00024 0.00007 -0.00021
K2 -0.00062 0.00238 0.00072
K3 0.00019 0.00085 -0.00059
K4 0.00014 -0.00040 0.00069

Cl19 moved by -0.00473 -0.01423 0.00001
Cl1 -0.00036 0.00079 0.00069
Cl2 -0.00013 0.00134 -0.00168
Cl3 0.00094 -0.00076 0.00020
Cl4 0.00081 0.00042 -0.00075
Cl5 0.00138 0.00191 0.00123
Cl6 0.00018 -0.00124 0.00132
Cl7 0.00030 -0.00072 0.00053
Cl8 -0.00153 0.00169 -0.00068
Cl9 -0.00056 0.00031 0.00133
Cl10 0.00031 0.00073 0.00022
Cl11 0.00075 0.00030 0.00075
Cl12 -0.00054 -0.00035 0.00109
Cl13 0.00347 -0.00798 0.00153
Cl14 -0.00337 -0.00026 -0.00216
Cl15 0.00079 -0.00105 -0.00057
Cl16 -0.00227 -0.00592 0.00648
Cl17 -0.00267 -0.00246 -0.00223
Cl18 0.00058 -0.00198 0.00060
Cl19 0.02230 0.09680 -0.01218
Cl20 -0.00145 -0.00081 -0.00394
Cl21 0.00122 -0.00559 -0.00150
Cl22 0.00017 0.00095 -0.00054
Cl23 0.00095 -0.00052 -0.00003
Cl24 -0.00041 -0.00058 0.00021
Cl25 -0.00114 0.00022 -0.00061
Cl26 0.00057 -0.00055 -0.00088
Cl27 0.00037 -0.00080 -0.00033
Cl28 0.00027 -0.00014 -0.00190
Cl29 -0.00021 0.00082 -0.00077
Cl30 -0.00013 -0.00143 0.00049
Cl31 -0.00049 -0.00073 -0.00068
Cl32 -0.00081 -0.00016 0.00021
Cl33 0.00035 0.00025 0.00045
Cl34 0.00003 0.00096 -0.00027
Cl35 -0.00355 -0.00427 0.00182
Cl36 -0.00085 -0.00034 0.00119
Rb1 -0.00035 -0.00029 -0.00035
Rb2 0.00064 0.00019 -0.00030
Rb3 -0.00002 0.00081 0.00120
Rb4 -0.00013 0.00125 -0.00027
Tl1 -0.00082 -0.00067 0.00139
Tl2 0.00089 0.00069 0.00080
Tl3 -0.00058 0.00194 -0.00150
Tl4 -0.00122 -0.00061 -0.00067
V1 -0.00042 -0.00105 -0.00055
V2 0.00002 0.00016 -0.00116
V3 0.00010 -0.00013 -0.00009
V4 -0.00020 0.00082 -0.00005
V5 -0.02051 -0.05318 -0.00364
V6 -0.00102 0.00090 0.00006
V7 0.00425 -0.02037 0.01268
V8 0.00088 0.00038 0.00101
V9 0.00055 0.00004 0.00136
V10 -0.00001 0.00040 -0.00066
V11 0.00137 0.00022 0.00253
V12 0.00004 0.00019 -0.00057
K1 -0.00022 0.00057 -0.00087
K2 0.00117 -0.00123 0.00033
K3 0.00025 0.00048 0.00055
K4 0.00007 -0.00034 0.00012

Cl19 moved by 0.00332 0.00541 0.01359
Cl1 -0.00015 0.00005 0.00133
Cl2 0.00227 -0.00028 0.00547
Cl3 0.00110 -0.00054 0.00049
Cl4 0.00099 0.00036 0.00014
Cl5 0.00132 -0.00158 0.00131
Cl6 0.00029 -0.00115 0.00128
Cl7 0.00016 -0.00069 0.00170
Cl8 0.00312 -0.00068 0.00135
Cl9 -0.00053 0.00060 0.00157
Cl10 0.00043 0.00117 0.00072
Cl11 0.00076 0.00022 0.00162
Cl12 -0.00023 0.00048 0.00097
Cl13 -0.00337 0.00254 -0.00326
Cl14 0.00349 0.00007 -0.00078
Cl15 0.00070 -0.00017 -0.00092
Cl16 -0.00262 -0.00492 -0.00064
Cl17 0.00099 0.00363 -0.00150
Cl18 0.00019 -0.00049 0.00016
Cl19 -0.03038 -0.02003 -0.04594
Cl20 0.00137 0.00355 0.00367
Cl21 -0.00141 0.00427 0.00097
Cl22 0.00017 0.00101 -0.00145
Cl23 0.00065 0.00036 0.00007
Cl24 -0.00006 -0.00082 -0.00041
Cl25 -0.00072 0.00104 0.00050
Cl26 0.00038 -0.00018 -0.00001
Cl27 -0.00005 -0.00106 -0.00019
Cl28 0.00087 0.00034 -0.00126
Cl29 0.00001 0.00101 -0.00021
Cl30 0.00003 -0.00086 0.00014
Cl31 0.00022 -0.00087 0.00036
Cl32 -0.00089 -0.00005 0.00202
Cl33 0.00124 -0.00031 0.00026
Cl34 -0.00017 0.00031 -0.00002
Cl35 0.00075 0.00005 -0.00237
Cl36 -0.00101 -0.00052 0.00129
Rb1 -0.00035 -0.00033 -0.00102
Rb2 -0.00017 0.00035 0.00108
Rb3 0.00054 -0.00068 0.00049
Rb4 -0.00041 -0.00028 0.00010
Tl1 0.00166 0.00004 -0.00006
Tl2 -0.00122 -0.00208 -0.00021
Tl3 -0.00030 0.00089 -0.00043
Tl4 0.00169 -0.00047 0.00385
V1 -0.00160 -0.00019 -0.00175
V2 -0.00029 -0.00028 -0.00171
V3 -0.00009 -0.00018 -0.00158
V4 -0.00035 -0.00065 -0.00119
V5 0.01196 0.02475 0.01222
V6 0.00038 -0.00008 0.00091
V7 0.00937 -0.00879 0.02082
V8 -0.00043 -0.00001 0.00164
V9 0.00013 -0.00043 -0.00029
V10 0.00007 0.00098 0.00067
V11 -0.00135 -0.00073 0.00033
V12 0.00027 0.00035 -0.00107
K1 -0.00037 0.00077 -0.00117
K2 0.00037 0.00096 0.00175
K3 0.00022 0.00019 -0.00124
K4 0.00036 0.00005 -0.00052

Cl19 moved by -0.00332 -0.00541 -0.01359
Cl1 -0.00049 0.00070 0.00003
Cl2 -0.00130 -0.00037 -0.00562
Cl3 0.00070 -0.00039 -0.00004
Cl4 0.00063 0.00038 -0.00156
Cl5 -0.00116 0.00360 -0.00160
Cl6 0.00022 -0.00045 0.00038
Cl7 0.00046 -0.00135 0.00023
Cl8 -0.00413 0.00026 -0.00001
Cl9 -0.00042 0.00026 0.00067
Cl10 0.00024 0.00039 0.00011
Cl11 0.00086 0.00025 -0.00242
Cl12 -0.00026 0.00000 0.00093
Cl13 0.00139 -0.00199 0.00377
Cl14 -0.00290 -0.00163 -0.00078
Cl15 0.00072 -0.00038 0.00017
Cl16 0.00302 0.00417 0.00010
Cl17 -0.00165 -0.00167 0.00007
Cl18 0.00045 -0.00117 0.00080
Cl19 0.03020 0.01910 0.04586
Cl20 -0.00286 -0.00430 -0.00412
Cl21 0.00072 -0.00314 0.00034
Cl22 0.00005 0.00077 0.00075
Cl23 0.00082 -0.00075 0.00030
Cl24 -0.00062 0.00068 0.00091
Cl25 -0.00123 0.00012 -0.00071
Cl26 0.00063 -0.00091 -0.00124
Cl27 0.00086 -0.00003 -0.00119
Cl28 0.00011 -0.00025 -0.00163
Cl29 -0.00032 0.00106 -0.00117
Cl30 0.00006 -0.00063 0.00021
Cl31 -0.00059 -0.00134 -0.00072
Cl32 -0.00073 -0.00033 -0.00066
Cl33 -0.00198 0.00107 -0.00011
Cl34 0.00013 0.00111 -0.00128
Cl35 0.00056 0.00010 0.00033
Cl36 -0.00067 -0.00001 0.00025
Rb1 -0.00036 0.00007 0.00024
Rb2 0.00044 -0.00046 -0.00062
Rb3 -0.00005 0.00032 0.00074
Rb4 -0.00021 0.00031 -0.00051
Tl1 -0.00112 0.00127 -0.00021
Tl2 0.00050 0.00138 -0.00085
Tl3 -0.00065 -0.00013 -0.00123
Tl4 -0.00247 0.00031 -0.00331
V1 0.00107 -0.00035 0.00065
V2 0.00001 -0.00014 0.00019
V3 0.00026 0.00018 0.00092
V4 -0.00012 0.00026 -0.00067
V5 -0.01161 -0.02507 -0.01126
V6 -0.00072 0.00025 -0.00096
V7 -0.00912 0.00849 -0.02140
V8 0.00023 -0.00056 0.00005
V9 0.00064 0.00039 0.00177
V10 0.00020 -0.00046 0.00059
V11 0.00156 0.00092 0.00149
V12 -0.00018 -0.00032 0.00116
K1 -0.00009 -0.00014 0.00009
K2 0.00021 0.00018 -0.00072
K3 0.00022 0.00114 0.00121
K4 -0.00014 -0.00078 0.00133

Cl20 moved by 0.01500 -0.00002 -0.00005
Cl1 -0.00033 0.00029 0.00063
Cl2 0.00045 -0.00021 -0.00001
Cl3 0.00092 -0.00048 0.00018
Cl4 0.00061 0.00031 -0.00068
Cl5 0.00015 0.00104 0.00005
Cl6 0.00014 -0.00076 0.00078
Cl7 0.00028 -0.00104 0.00084
Cl8 -0.00005 -0.00015 0.00052
Cl9 -0.00058 0.00042 0.00098
Cl10 0.00029 0.00078 0.00044
Cl11 0.00053 0.00016 -0.00036
Cl12 -0.00028 0.00032 0.00077
Cl13 0.00002 -0.00051 0.00460
Cl14 0.00596 -0.00301 -0.00827
Cl15 0.00064 -0.00033 -0.00034
Cl16 -0.00143 -0.00049 0.00004
Cl17 -0.00120 0.00337 -0.00413
Cl18 0.00045 -0.00084 0.00039
Cl19 -0.00073 -0.00041 0.00232
Cl20 -0.07288 -0.01801 0.02053
Cl21 -0.00038 0.00063 0.00063
Cl22 0.00015 0.00069 -0.00041
Cl23 0.00077 -0.00021 0.00015
Cl24 -0.00011 -0.00039 0.00026
Cl25 -0.00006 0.00315 0.00205
Cl26 0.00497 -0.00256 -0.00419
Cl27 0.00016 -0.00033 -0.00049
Cl28 0.00441 0.00202 -0.00138
Cl29 0.00033 0.00117 -0.00051
Cl30 -0.00002 -0.00067 0.00020
Cl31 0.00500 -0.00149 0.00272
Cl32 -0.00029 -0.00020 0.00093
Cl33 -0.00011 0.00027 0.00010
Cl34 0.00201 0.00471 -0.00267
Cl35 0.00076 0.00024 -0.00090
Cl36 -0.00071 -0.00001 0.00059
Rb1 -0.00090 0.00002 -0.00051
Rb2 -0.00021 -0.00021 0.00081
Rb3 0.00091 -0.00033 0.00069
Rb4 -0.00036 -0.00063 -0.00007
Tl1 0.00054 0.00065 -0.00013
Tl2 -0.00041 -0.00044 -0.00052
Tl3 -0.00024 0.00067 -0.00092
Tl4 0.00143 -0.00111 -0.00001
V1 -0.00031 -0.00030 -0.00050
V2 0.00000 -0.00017 -0.00068
V3 -0.00001 0.00077 0.00011
V4 -0.00028 -0.00022 -0.00092
V5 0.01070 0.00125 -0.00671
V6 -0.00011 0.00017 0.00004
V7 -0.00016 -0.00022 -0.00144
V8 -0.00033 -0.00020 0.00080
V9 -0.00199 -0.00065 -0.00090
V10 -0.00024 -0.00059 0.00022
V11 0.04272 0.01375 -0.00692
V12 0.00072 -0.00045 0.00052
K1 -0.00029 0.00032 -0.00058
K2 -0.00246 0.00018 0.00005
K3 0.00130 0.00092 0.00114
K4 0.00013 -0.00065 0.00008

Cl20 moved by -0.01500 0.00002 0.00005
Cl1 -0.00030 0.00046 0.00073
Cl2 0.00046 -0.00042 -0.00031
Cl3 0.00088 -0.00045 0.00027
Cl4 0.00101 0.00043 -0.00075
Cl5 0.00002 0.00101 -0.00034
Cl6 0.00036 -0.00085 0.00087
Cl7 0.00034 -0.00100 0.00108
Cl8 -0.00098 -0.00025 0.00083
Cl9 -0.00038 0.00043 0.00125
Cl10 0.00038 0.00078 0.00040
Cl11 0.00109 0.00031 -0.00042
Cl12 -0.00021 0.00016 0.00114
Cl13 -0.00197 0.00095 -0.00402
Cl14 -0.00547 0.00149 0.00684
Cl15 0.00078 -0.00023 -0.00041
Cl16 0.00181 -0.00031 -0.00053
Cl17 0.00059 -0.00136 0.00263
Cl18 0.00019 -0.00083 0.00058
Cl19 0.00027 -0.00229 -0.00181
Cl20 0.07467 0.01887 -0.02126
Cl21 -0.00029 0.00044 0.00069
Cl22 0.00007 0.00109 -0.00030
Cl23 0.00069 -0.00019 0.00022
Cl24 -0.00057 0.00023 0.00024
Cl25 -0.00186 -0.00199 -0.00227
Cl26 -0.00387 0.00142 0.00283
Cl27 0.00063 -0.00076 -0.00089
Cl28 -0.00348 -0.00197 -0.00151
Cl29 -0.00063 0.00090 -0.00087
Cl30 0.00012 -0.00081 0.00015
Cl31 -0.00546 -0.00071 -0.00312
Cl32 -0.00132 -0.00018 0.00041
Cl33 -0.00059 0.00049 0.00005
Cl34 -0.00204 -0.00321 0.00133
Cl35 0.00059 -0.00006 -0.00115
Cl36 -0.00096 -0.00052 0.00096
Rb1 0.00018 -0.00028 -0.00027
Rb2 0.00048 0.00011 -0.00036
Rb3 -0.00039 -0.00007 0.00056
Rb4 -0.00027 0.00067 -0.00034
Tl1 0.00003 0.00064 -0.00018
Tl2 -0.00031 -0.00025 -0.00054
Tl3 -0.00070 0.00011 -0.00075
Tl4 -0.00208 0.00087 0.00072
V1 -0.00020 -0.00024 -0.00062
V2 -0.00029 -0.00024 -0.00085
V3 0.00019 -0.00077 -0.00076
V4 -0.00018 -0.00016 -0.00094
V5 -0.00971 -0.00044 0.00747
V6 -0.00023 0.00000 -0.00009
V7 -0.00004 0.00064 0.00010
V8 0.00011 -0.00037 0.00091
V9 0.00274 0.00063 0.00239
V10 0.00050 0.00110 0.00105
V11 -0.04582 -0.01504 0.00938
V12 -0.00062 0.00049 -0.00043
K1 -0.00016 0.00032 -0.00050
K2 0.00297 0.00095 0.00099
K3 -0.00084 0.00040 -0.00117
K4 0.00008 -0.00009 0.00073

Cl20 moved by 0.00473 0.01423 -0.00001
Cl1 -0.00033 0.00039 0.00083
Cl2 0.00052 -0.00036 0.00015
Cl3 0.00087 -0.00045 0.00006
Cl4 0.00068 0.00043 -0.00037
Cl5 0.00015 0.00097 -0.00007
Cl6 0.00019 -0.00065 0.00059
Cl7 0.00036 -0.00113 0.00119
Cl8 -0.00040 -0.00029 0.00088
Cl9 -0.00049 0.00033 0.00082
Cl10 0.00030 0.00071 0.00041
Cl11 0.00063 0.00024 -0.00110
Cl12 -0.00017 0.00049 0.00046
Cl13 -0.00110 -0.00072 -0.00002
Cl14 -0.00152 -0.00315 -0.00059
Cl15 0.00048 0.00022 -0.00038
Cl16 -0.00043 -0.00191 -0.00017
Cl17 0.00356 0.00599 -0.00872
Cl18 0.00044 -0.00051 0.00035
Cl19 0.00010 -0.00068 0.00481
Cl20 -0.04074 -0.03942 0.01244
Cl21 -0.00035 0.00086 0.00087
Cl22 -0.00029 0.00114 0.00020
Cl23 0.00074 -0.00010 0.00023
Cl24 -0.00093 0.00165 0.00055
Cl25 0.00263 0.00383 0.00224
Cl26 0.00069 -0.00144 -0.00057
Cl27 0.00073 0.00028 -0.00108
Cl28 0.00355 -0.00005 -0.00144
Cl29 0.00016 0.00141 -0.00038
Cl30 0.00013 0.00016 0.00020
Cl31 0.00050 -0.00284 0.00122
Cl32 -0.00060 -0.00024 0.00127
Cl33 -0.00096 0.00064 -0.00006
Cl34 0.00331 0.00529 -0.00323
Cl35 0.00084 0.00040 -0.00082
Cl36 -0.00063 0.00009 0.00041
Rb1 -0.00063 0.00028 -0.00034
Rb2 -0.00016 0.00020 0.00078
Rb3 -0.00036 0.00213 0.00030
Rb4 -0.00073 -0.00133 -0.00012
Tl1 0.00048 0.00075 -0.00077
Tl2 -0.00042 -0.00055 -0.00078
Tl3 -0.00034 0.00035 -0.00044
Tl4 0.00100 -0.00077 0.00054
V1 -0.00034 -0.00023 -0.00097
V2 -0.00008 -0.00014 -0.00008
V3 0.00004 0.00017 -0.00066
V4 -0.00032 -0.00047 -0.00089
V5 0.00439 0.00936 -0.00331
V6 0.00002 -0.00049 -0.00040
V7 -0.00041 0.00105 -0.00123
V8 0.00023 -0.00105 0.00073
V9 -0.00121 0.00038 -0.00053
V10 -0.00024 -0.00107 0.00030
V11 0.02671 0.01883 -0.00461
V12 0.00033 -0.00044 0.00100
K1 -0.00020 -0.00011 -0.00043
K2 -0.00122 0.00098 0.00023
K3 0.00071 0.00160 0.00052
K4 0.00009 -0.00096 0.00001

Cl20 moved by -0.00473 -0.01423 0.00001
Cl1 -0.00030 0.00036 0.00053
Cl2 0.00039 -0.00027 -0.00047
Cl3 0.00093 -0.00047 0.00039
Cl4 0.00094 0.00032 -0.00106
Cl5 0.00001 0.00109 -0.00022
Cl6 0.00031 -0.00096 0.00106
Cl7 0.00027 -0.00091 0.00074
Cl8 -0.00063 -0.00011 0.00047
Cl9 -0.00047 0.00052 0.00142
Cl10 0.00037 0.00085 0.00042
Cl11 0.00098 0.00024 0.00031
Cl12 -0.00032 -0.00002 0.00145
Cl13 -0.00088 0.00118 0.00049
Cl14 0.00221 0.00157 -0.00104
Cl15 0.00094 -0.00077 -0.00037
Cl16 0.00081 0.00111 -0.00033
Cl17 -0.00432 -0.00412 0.00744
Cl18 0.00019 -0.00116 0.00062
Cl19 -0.00053 -0.00199 -0.00420
Cl20 0.04082 0.03920 -0.01299
Cl21 -0.00032 0.00021 0.00046
Cl22 0.00050 0.00064 -0.00089
Cl23 0.00072 -0.00029 0.00014
Cl24 0.00024 -0.00177 -0.00004
Cl25 -0.00466 -0.00272 -0.00249
Cl26 0.00029 0.00035 -0.00065
Cl27 0.00007 -0.00136 -0.00030
Cl28 -0.00259 0.00016 -0.00145
Cl29 -0.00046 0.00067 -0.00100
Cl30 -0.00004 -0.00164 0.00015
Cl31 -0.00082 0.00064 -0.00156
Cl32 -0.00103 -0.00014 0.00008
Cl33 0.00023 0.00011 0.00020
Cl34 -0.00323 -0.00373 0.00183
Cl35 0.00051 -0.00022 -0.00123
Cl36 -0.00105 -0.00062 0.00113
Rb1 -0.00008 -0.00053 -0.00045
Rb2 0.00043 -0.00031 -0.00032
Rb3 0.00096 -0.00265 0.00096
Rb4 0.00010 0.00136 -0.00028
Tl1 0.00009 0.00055 0.00045
Tl2 -0.00030 -0.00013 -0.00029
Tl3 -0.00061 0.00042 -0.00122
Tl4 -0.00167 0.00062 0.00019
V1 -0.00018 -0.00032 -0.00015
V2 -0.00021 -0.00028 -0.00145
V3 0.00014 -0.00018 0.00000
V4 -0.00014 0.00008 -0.00097
V5 -0.00347 -0.00850 0.00408
V6 -0.00036 0.00064 0.00033
V7 0.00021 -0.00060 -0.00010
V8 -0.00043 0.00048 0.00097
V9 0.00198 -0.00043 0.00201
V10 0.00050 0.00158 0.00096
V11 -0.02815 -0.01911 0.00673
V12 -0.00023 0.00048 -0.00090
K1 -0.00026 0.00074 -0.00065
K2 0.00175 0.00017 0.00082
K3 -0.00026 -0.00025 -0.00055
K4 0.00013 0.00022 0.00080

Cl20 moved by 0.00332 0.00541 0.01359
Cl1 -0.00039 0.00072 0.00139
Cl2 0.00066 0.00013 0.00073
Cl3 0.00098 -0.00060 0.00052
Cl4 0.00074 0.00081 0.00006
Cl5 0.00044 0.00101 0.00059
Cl6 0.00016 -0.00110 0.00125
Cl7 0.00032 -0.00086 0.00177
Cl8 -0.00022 0.00014 0.00133
Cl9 -0.00055 0.00000 0.00156
Cl10 0.00055 0.00044 0.00115
Cl11 0.00078 -0.00049 -0.00020
Cl12 -0.00036 0.00010 0.00128
Cl13 0.00215 -0.00134 0.00333
Cl14 -0.00675 -0.00064 0.00079
Cl15 0.00072 -0.00030 -0.00057
Cl16 0.00002 -0.00077 0.00376
Cl17 -0.00323 -0.00238 -0.00168
Cl18 0.00041 -0.00103 0.00049
Cl19 0.00100 0.00226 0.00457
Cl20 -0.00474 -0.01119 -0.06837
Cl21 -0.00035 0.00084 0.00082
Cl22 -0.00001 0.00116 -0.00038
Cl23 0.00076 -0.00018 0.00046
Cl24 -0.00051 0.00050 0.00010
Cl25 0.00290 0.00402 0.00069
Cl26 -0.00277 0.00061 0.00120
Cl27 0.00056 -0.00031 -0.00097
Cl28 0.00211 0.00019 -0.00363
Cl29 0.00015 0.00161 -0.00050
Cl30 -0.00002 -0.00037 -0.00011
Cl31 0.00389 -0.00140 0.00038
Cl32 -0.00082 0.00004 0.00177
Cl33 -0.00075 0.00034 -0.00034
Cl34 -0.00017 0.00031 -0.00151
Cl35 0.00083 0.00030 -0.00138
Cl36 -0.00087 -0.00034 0.00084
Rb1 -0.00046 0.00039 -0.00101
Rb2 0.00038 0.00037 -0.00011
Rb3 0.00033 -0.00001 0.00217
Rb4 -0.00030 -0.00032 0.00048
Tl1 0.00083 -0.00009 -0.00131
Tl2 -0.00050 -0.00068 -0.00100
Tl3 -0.00042 0.00137 -0.00148
Tl4 0.00004 0.00027 0.00276
V1 -0.00062 -0.00069 -0.00184
V2 -0.00019 0.00016 -0.00143
V3 0.00002 -0.00083 -0.00164
V4 -0.00033 -0.00008 -0.00156
V5 -0.00278 0.00164 0.04133
V6 -0.00010 -0.00004 -0.00003
V7 -0.00149 -0.00023 -0.00262
V8 0.00002 -0.00052 0.00144
V9 -0.00031 -0.00073 0.00072
V10 0.00020 0.00034 0.00097
V11 0.00752 0.00562 0.01019
V12 0.00028 0.00057 -0.00020
K1 -0.00027 0.00018 -0.00068
K2 -0.00049 0.00052 0.00174
K3 0.00097 0.00149 0.00240
K4 0.00007 -0.00090 -0.00046

Cl20 moved by -0.00332 -0.00541 -0.01359
Cl1 -0.00024 0.00004 -0.00002
Cl2 0.00025 -0.00076 -0.00105
Cl3 0.00081 -0.00033 -0.00007
Cl4 0.00088 -0.00006 -0.00149
Cl5 -0.00028 0.00104 -0.00088
Cl6 0.00035 -0.00052 0.00041
Cl7 0.00031 -0.00118 0.00015
Cl8 -0.00081 -0.00054 0.00002
Cl9 -0.00040 0.00086 0.00068
Cl10 0.00012 0.00113 -0.00032
Cl11 0.00084 0.00097 -0.00058
Cl12 -0.00013 0.00038 0.00062
Cl13 -0.00407 0.00177 -0.00280
Cl14 0.00733 -0.00092 -0.00240
Cl15 0.00071 -0.00025 -0.00019
Cl16 0.00035 -0.00005 -0.00418
Cl17 0.00261 0.00440 0.00013
Cl18 0.00023 -0.00064 0.00048
Cl19 -0.00141 -0.00487 -0.00395
Cl20 0.00378 0.01072 0.06527
Cl21 -0.00032 0.00023 0.00049
Cl22 0.00023 0.00062 -0.00033
Cl23 0.00071 -0.00021 -0.00010
Cl24 -0.00017 -0.00065 0.00039
Cl25 -0.00494 -0.00293 -0.00090
Cl26 0.00383 -0.00171 -0.00245
Cl27 0.00023 -0.00079 -0.00040
Cl28 -0.00111 -0.00009 0.00076
Cl29 -0.00045 0.00046 -0.00088
Cl30 0.00011 -0.00111 0.00046
Cl31 -0.00431 -0.00080 -0.00072
Cl32 -0.00080 -0.00043 -0.00042
Cl33 0.00003 0.00041 0.00049
Cl34 0.00011 0.00110 0.00021
Cl35 0.00051 -0.00012 -0.00068
Cl36 -0.00081 -0.00020 0.00071
Rb1 -0.00025 -0.00066 0.00022
Rb2 -0.00010 -0.00048 0.00057
Rb3 0.00016 -0.00034 -0.00095
Rb4 -0.00032 0.00035 -0.00088
Tl1 -0.00025 0.00137 0.00100
Tl2 -0.00022 -0.00001 -0.00006
Tl3 -0.00054 -0.00059 -0.00018
Tl4 -0.00070 -0.00050 -0.00205
V1 0.00010 0.00014 0.00073
V2 -0.00009 -0.00058 -0.00010
V3 0.00015 0.00082 0.00098
V4 -0.00013 -0.00031 -0.00030
V5 0.00327 -0.00103 -0.03725
V6 -0.00024 0.00021 -0.00002
V7 0.00126 0.00066 0.00129
V8 -0.00023 -0.00005 0.00026
V9 0.00108 0.00070 0.00075
V10 0.00007 0.00018 0.00030
V11 -0.00729 -0.00539 -0.00837
V12 -0.00020 -0.00054 0.00028
K1 -0.00019 0.00046 -0.00040
K2 0.00103 0.00062 -0.00068
K3 -0.00058 -0.00020 -0.00284
K4 0.00014 0.00016 0.00127

Cl21 moved by 0.01500 -0.00002 -0.00005
Cl1 0.00013 0.00052 0.00036
Cl2 0.00027 -0.00084 0.00003
Cl3 -0.00073 -0.00024 0.00029
Cl4 0.00084 0.00024 -0.00057
Cl5 0.00005 0.00075 -0.00017
Cl6 0.00037 -0.00064 0.00090
Cl7 0.00177 -0.00234 0.00281
Cl8 -0.00027 -0.00098 0.00052
Cl9 0.00002 0.00049 0.00114
Cl10 -0.00006 0.00165 0.00222
Cl11 0.00082 0.00031 -0.00016
Cl12 0.00093 0.00366 0.00346
Cl13 -0.00087 -0.00014 0.00021
Cl14 0.00021 -0.00064 -0.00073
Cl15 0.00488 -0.00111 0.00040
Cl16 -0.00005 -0.00022 -0.00011
Cl17 -0.00026 0.00099 -0.00074
Cl18 -0.00016 -0.00577 -0.00055
Cl19 -0.00080 -0.00283 -0.00019
Cl20 -0.00076 -0.00031 -0.00019
Cl21 -0.07028 0.02505 0.00341
Cl22 0.00581 0.00317 0.00039
Cl23 0.00720 -0.00419 -0.00759
Cl24 0.00084 -0.00029 0.00371
Cl25 -0.00100 0.00068 -0.00014
Cl26 0.00060 -0.00057 -0.00048
Cl27 0.00020 -0.00051 -0.00069
Cl28 0.00037 0.00001 -0.00132
Cl29 -0.00014 0.00085 -0.00047
Cl30 0.00049 -0.00065 0.00039
Cl31 -0.00023 -0.00111 -0.00014
Cl32 -0.00081 -0.00023 0.00036
Cl33 0.00010 0.00055 0.00018
Cl34 -0.00007 0.00067 -0.00071
Cl35 0.00439 -0.00083 -0.00450
Cl36 -0.00082 -0.00024 0.00071
Rb1 -0.00019 -0.00015 0.00002
Rb2 0.00039 0.00002 0.00037
Rb3 0.00006 0.00024 0.00034
Rb4 0.00077 0.00029 -0.00061
Tl1 0.00196 0.00044 0.00013
Tl2 0.00012 0.00056 0.00019
Tl3 -0.00153 0.00102 -0.00039
Tl4 0.00037 -0.00067 0.00016
V1 -0.00049 0.00039 -0.00078
V2 -0.00006 -0.00055 -0.00156
V3 -0.00041 0.00048 -0.00069
V4 0.01078 -0.00525 -0.00464
V5 0.00071 0.00072 0.00042
V6 0.03608 -0.01359 0.00311
V7 0.00005 0.00089 -0.00062
V8 -0.00238 -0.00108 -0.00032
V9 0.00040 0.00003 0.00072
V10 0.00004 -0.00001 0.00144
V11 0.00022 0.00001 0.00081
V12 0.00002 -0.00003 -0.00001
K1 -0.00028 0.00027 -0.00073
K2 0.00004 0.00073 0.00059
K3 0.00019 0.00069 -0.00030
K4 0.00019 -0.00034 0.00034

Cl21 moved by -0.01500 0.00002 0.00005
Cl1 -0.00076 0.00023 0.00100
Cl2 0.00063 0.00021 -0.00034
Cl3 0.00252 -0.00071 0.00013
Cl4 0.00077 0.00051 -0.00085
Cl5 0.00011 0.00129 -0.00012
Cl6 0.00013 -0.00097 0.00076
Cl7 -0.00111 0.00026 -0.00083
Cl8 -0.00077 0.00057 0.00083
Cl9 -0.00098 0.00037 0.00110
Cl10 0.00071 -0.00007 -0.00141
Cl11 0.00080 0.00016 -0.00062
Cl12 -0.00143 -0.00312 -0.00151
Cl13 -0.00108 0.00059 0.00029
Cl14 0.00039 -0.00092 -0.00085
Cl15 -0.00350 0.00061 -0.00118
Cl16 0.00043 -0.00058 -0.00037
Cl17 -0.00041 0.00098 -0.00073
Cl18 0.00087 0.00403 0.00151
Cl19 0.00036 0.00017 0.00070
Cl20 -0.00067 -0.00031 -0.00016
Cl21 0.07250 -0.02518 -0.00155
Cl22 -0.00565 -0.00142 -0.00114
Cl23 -0.00582 0.00388 0.00809
Cl24 -0.00147 0.00013 -0.00321
Cl25 -0.00095 0.00048 -0.00007
Cl26 0.00041 -0.00053 -0.00077
Cl27 0.00059 -0.00058 -0.00069
Cl28 0.00061 0.00008 -0.00157
Cl29 -0.00016 0.00122 -0.00090
Cl30 -0.00040 -0.00083 -0.00004
Cl31 -0.00013 -0.00109 -0.00022
Cl32 -0.00081 -0.00015 0.00100
Cl33 -0.00081 0.00020 -0.00004
Cl34 0.00002 0.00075 -0.00059
Cl35 -0.00297 0.00097 0.00235
Cl36 -0.00086 -0.00029 0.00083
Rb1 -0.00053 -0.00012 -0.00080
Rb2 -0.00010 -0.00012 0.00009
Rb3 0.00042 -0.00060 0.00090
Rb4 -0.00137 -0.00023 0.00018
Tl1 -0.00143 0.00078 -0.00039
Tl2 -0.00059 -0.00126 -0.00118
Tl3 0.00057 -0.00026 -0.00128
Tl4 -0.00102 0.00039 0.00055
V1 -0.00002 -0.00091 -0.00035
V2 -0.00020 0.00014 0.00003
V3 0.00057 -0.00048 0.00002
V4 -0.01113 0.00473 0.00268
V5 0.00016 0.00008 0.00056
V6 -0.03961 0.01512 -0.00373
V7 -0.00025 -0.00046 -0.00071
V8 0.00215 0.00051 0.00205
V9 0.00037 -0.00006 0.00075
V10 0.00023 0.00053 -0.00015
V11 -0.00001 0.00019 0.00103
V12 0.00008 0.00007 0.00009
K1 -0.00018 0.00037 -0.00035
K2 0.00050 0.00042 0.00048
K3 0.00026 0.00063 0.00027
K4 0.00003 -0.00040 0.00046

Cl21 moved by 0.00473 0.01423 -0.00001
Cl1 0.00037 0.00127 -0.00010
Cl2 -0.00009 -0.00017 -0.00041
Cl3 0.00067 0.00083 0.00313
Cl4 0.00089 0.00042 -0.00091
Cl5 0.00009 0.00170 -0.00021
Cl6 0.00046 -0.00037 0.00118
Cl7 0.00094 -0.00138 0.00068
Cl8 -0.00039 -0.00015 0.00060
Cl9 -0.00014 0.00029 0.00141
Cl10 0.00106 -0.00088 0.00161
Cl11 0.00091 0.00021 0.00042
Cl12 0.00310 0.00358 0.00382
Cl13 -0.00142 0.00114 0.00022
Cl14 0.00041 -0.00041 -0.00062
Cl15 0.00055 -0.00208 -0.00055
Cl16 -0.00003 0.00070 -0.00016
Cl17 -0.00004 0.00162 -0.00082
Cl18 -0.00571 0.00753 0.00072
Cl19 -0.00107 0.00455 0.00157
Cl20 -0.00064 -0.00002 0.00000
Cl21 0.00093 -0.05350 -0.02246
Cl22 0.00436 0.00029 0.00080
Cl23 0.00044 -0.00307 -0.00092
Cl24 -0.00073 -0.00089 0.00016
Cl25 -0.00096 0.00078 -0.00033
Cl26 0.00050 -0.00063 -0.00075
Cl27 0.00037 -0.00069 -0.00057
Cl28 0.00055 0.00032 -0.00175
Cl29 -0.00020 0.00111 -0.00086
Cl30 0.00018 -0.00094 0.00023
Cl31 -0.00019 -0.00110 -0.00015
Cl32 -0.00091 -0.00036 -0.00032
Cl33 -0.00019 0.00029 0.00036
Cl34 -0.00004 0.00064 -0.00036
Cl35 0.00039 -0.00056 -0.00082
Cl36 -0.00092 -0.00021 0.00103
Rb1 -0.00014 0.00021 -0.00074
Rb2 -0.00016 -0.00139 0.00020
Rb3 0.00035 -0.00026 0.00089
Rb4 0.00049 0.00265 -0.00179
Tl1 0.00023 0.00056 0.00126
Tl2 0.00041 0.00090 0.00003
Tl3 -0.00044 -0.00026 -0.00107
Tl4 -0.00063 -0.00048 -0.00134
V1 -0.00044 -0.00057 -0.00039
V2 -0.00094 -0.00011 -0.00252
V3 -0.00008 0.00005 0.00026
V4 -0.00175 0.02885 0.01794
V5 -0.00004 -0.00081 0.00021
V6 -0.00111 0.01025 0.00008
V7 0.00038 -0.00070 -0.00017
V8 -0.00022 0.00071 0.00034
V9 0.00043 -0.00006 0.00132
V10 0.00000 0.00041 0.00024
V11 -0.00007 -0.00041 0.00089
V12 -0.00008 0.00004 -0.00037
K1 -0.00026 -0.00008 -0.00077
K2 0.00037 0.00034 0.00027
K3 0.00007 0.00092 -0.00016
K4 0.00013 -0.00066 0.00058

Cl21 moved by -0.00473 -0.01423 0.00001
Cl1 -0.00102 -0.00054 0.00148
Cl2 0.00101 -0.00046 0.00009
Cl3 0.00111 -0.00175 -0.00265
Cl4 0.00072 0.00032 -0.00052
Cl5 0.00007 0.00034 -0.00008
Cl6 0.00005 -0.00124 0.00048
Cl7 -0.00033 -0.00065 0.00125
Cl8 -0.00064 -0.00024 0.00076
Cl9 -0.00081 0.00056 0.00082
Cl10 -0.00039 0.00242 -0.00082
Cl11 0.00071 0.00026 -0.00121
Cl12 -0.00354 -0.00303 -0.00184
Cl13 -0.00053 -0.00069 0.00027
Cl14 0.00019 -0.00114 -0.00097
Cl15 0.00090 0.00152 -0.00019
Cl16 0.00042 -0.00152 -0.00031
Cl17 -0.00062 0.00035 -0.00064
Cl18 0.00621 -0.00903 0.00027
Cl19 0.00069 -0.00743 -0.00111
Cl20 -0.00079 -0.00060 -0.00035
Cl21 -0.00142 0.05359 0.02255
Cl22 -0.00423 0.00150 -0.00153
Cl23 0.00111 0.00265 0.00122
Cl24 0.00008 0.00073 0.00038
Cl25 -0.00099 0.00038 0.00012
Cl26 0.00050 -0.00046 -0.00050
Cl27 0.00042 -0.00041 -0.00081
Cl28 0.00043 -0.00023 -0.00114
Cl29 -0.00010 0.00095 -0.00052
Cl30 -0.00008 -0.00055 0.00012
Cl31 -0.00018 -0.00110 -0.00021
Cl32 -0.00071 -0.00002 0.00169
Cl33 -0.00053 0.00047 -0.00021
Cl34 -0.00001 0.00079 -0.00094
Cl35 0.00093 0.00075 -0.00121
Cl36 -0.00076 -0.00032 0.00052
Rb1 -0.00057 -0.00048 -0.00004
Rb2 0.00044 0.00130 0.00026
Rb3 0.00013 -0.00008 0.00035
Rb4 -0.00105 -0.00250 0.00122
Tl1 0.00028 0.00063 -0.00152
Tl2 -0.00115 -0.00163 -0.00110
Tl3 -0.00051 0.00106 -0.00059
Tl4 -0.00002 0.00020 0.00207
V1 -0.00007 0.00002 -0.00074
V2 0.00066 -0.00030 0.00100
V3 0.00026 -0.00007 -0.00093
V4 0.00103 -0.02812 -0.01850
V5 0.00093 0.00161 0.00078
V6 0.00094 -0.01024 -0.00011
V7 -0.00059 0.00112 -0.00117
V8 0.00000 -0.00130 0.00137
V9 0.00034 0.00003 0.00015
V10 0.00027 0.00011 0.00103
V11 0.00027 0.00061 0.00094
V12 0.00017 0.00000 0.00045
K1 -0.00020 0.00072 -0.00032
K2 0.00017 0.00079 0.00079
K3 0.00037 0.00040 0.00013
K4 0.00008 -0.00008 0.00022

Cl21 moved by 0.00332 0.00541 0.01359
Cl1 -0.00028 0.00047 0.00075
Cl2 0.00040 -0.00061 -0.00039
Cl3 0.00082 0.00261 0.00274
Cl4 0.00077 0.00028 -0.00049
Cl5 0.00000 0.00133 -0.00033
Cl6 0.00065 -0.00034 0.00128
Cl7 0.00062 -0.00159 0.00146
Cl8 -0.00050 -0.00039 0.00025
Cl9 -0.00015 0.00071 0.00169
Cl10 0.00229 0.00140 0.00589
Cl11 0.00099 0.00048 0.00099
Cl12 0.00307 0.00307 0.00188
Cl13 -0.00118 0.00068 -0.00007
Cl14 0.00041 -0.00047 -0.00090
Cl15 0.00250 -0.00159 -0.00194
Cl16 0.00031 -0.00018 -0.00063
Cl17 -0.00029 0.00098 -0.00097
Cl18 -0.00197 0.00013 -0.00237
Cl19 -0.00094 0.00296 0.00025
Cl20 -0.00072 0.00000 -0.00002
Cl21 -0.00490 -0.04072 -0.05579
Cl22 0.00396 0.00173 -0.00066
Cl23 -0.00567 0.00098 0.00127
Cl24 0.00344 -0.00158 0.00316
Cl25 -0.00095 0.00039 0.00015
Cl26 0.00056 -0.00061 -0.00037
Cl27 0.00037 -0.00028 0.00001
Cl28 0.00054 -0.00005 -0.00142
Cl29 -0.00013 0.00077 -0.00030
Cl30 0.00025 -0.00088 0.00060
Cl31 -0.00014 -0.00116 0.00015
Cl32 -0.00091 -0.00040 0.00075
Cl33 -0.00021 0.00060 0.00068
Cl34 0.00000 0.00085 -0.00008
Cl35 -0.00185 0.00061 0.00041
Cl36 -0.00093 -0.00014 0.00141
Rb1 0.00002 -0.00004 -0.00135
Rb2 0.00010 -0.00073 0.00073
Rb3 0.00021 0.00029 0.00059
Rb4 -0.00013 0.00035 0.00090
Tl1 -0.00001 0.00039 0.00200
Tl2 0.00134 0.00031 0.00189
Tl3 -0.00073 -0.00023 -0.00031
Tl4 -0.00068 -0.00177 -0.00170
V1 -0.00026 -0.00012 -0.00047
V2 -0.00154 -0.00120 -0.00233
V3 -0.00005 0.00026 -0.00086
V4 -0.00369 0.03047 0.03318
V5 0.00010 -0.00029 0.00073
V6 0.00553 0.00173 0.00890
V7 0.00022 -0.00009 0.00047
V8 -0.00085 -0.00007 0.00074
V9 0.00028 0.00019 0.00040
V10 -0.00007 0.00008 -0.00052
V11 -0.00001 0.00005 0.00073
V12 -0.00022 -0.00040 -0.00110
K1 -0.00024 -0.00001 -0.00145
K2 0.00034 0.00017 0.00045
K3 -0.00003 0.00098 -0.00077
K4 0.00010 -0.00038 0.00008

Cl21 moved by -0.00332 -0.00541 -0.01359
Cl1 -0.00035 0.00029 0.00060
Cl2 0.00051 -0.00001 0.00007
Cl3 0.00097 -0.00348 -0.00226
Cl4 0.00084 0.00047 -0.00094
Cl5 0.00017 0.00072 0.00004
Cl6 -0.00015 -0.00127 0.00037
Cl7 0.00002 -0.00045 0.00047
Cl8 -0.00053 -0.00001 0.00110
Cl9 -0.00080 0.00014 0.00054
Cl10 -0.00159 0.00020 -0.00493
Cl11 0.00063 0.00000 -0.00178
Cl12 -0.00354 -0.00255 0.00003
Cl13 -0.00077 -0.00023 0.00057
Cl14 0.00019 -0.00108 -0.00068
Cl15 -0.00107 0.00104 0.00121
Cl16 0.00007 -0.00062 0.00015
Cl17 -0.00038 0.00099 -0.00049
Cl18 0.00264 -0.00190 0.00331
Cl19 0.00053 -0.00571 0.00028
Cl20 -0.00071 -0.00062 -0.00033
Cl21 0.00455 0.03938 0.05488
Cl22 -0.00379 0.00005 -0.00003
Cl23 0.00713 -0.00139 -0.00093
Cl24 -0.00421 0.00148 -0.00272
Cl25 -0.00100 0.00076 -0.00037
Cl26 0.00045 -0.00049 -0.00088
Cl27 0.00042 -0.00082 -0.00139
Cl28 0.00044 0.00015 -0.00147
Cl29 -0.00018 0.00130 -0.00108
Cl30 -0.00016 -0.00061 -0.00025
Cl31 -0.00023 -0.00105 -0.00051
Cl32 -0.00071 0.00002 0.00059
Cl33 -0.00051 0.00016 -0.00054
Cl34 -0.00005 0.00057 -0.00122
Cl35 0.00324 -0.00043 -0.00247
Cl36 -0.00075 -0.00039 0.00014
Rb1 -0.00074 -0.00022 0.00057
Rb2 0.00018 0.00063 -0.00027
Rb3 0.00028 -0.00064 0.00064
Rb4 -0.00048 -0.00030 -0.00133
Tl1 0.00058 0.00088 -0.00232
Tl2 -0.00200 -0.00103 -0.00297
Tl3 -0.00023 0.00102 -0.00136
Tl4 0.00003 0.00151 0.00244
V1 -0.00026 -0.00043 -0.00065
V2 0.00124 0.00078 0.00081
V3 0.00023 -0.00027 0.00020
V4 0.00281 -0.02844 -0.03287
V5 0.00078 0.00109 0.00024
V6 -0.00584 -0.00158 -0.00895
V7 -0.00043 0.00051 -0.00182
V8 0.00064 -0.00051 0.00096
V9 0.00049 -0.00023 0.00108
V10 0.00033 0.00044 0.00179
V11 0.00021 0.00015 0.00110
V12 0.00031 0.00044 0.00118
K1 -0.00022 0.00065 0.00036
K2 0.00020 0.00097 0.00061
K3 0.00046 0.00034 0.00074
K4 0.00011 -0.00036 0.00073

Cl22 moved by 0.01500 -0.00002 -0.00005
Cl1 -0.00082 0.00008 0.00092
Cl2 0.00189 -0.00014 -0.00028
Cl3 0.00097 -0.00034 0.00042
Cl4 0.00068 0.00026 -0.00058
Cl5 0.00015 0.00109 -0.00025
Cl6 0.00033 -0.00084 0.00087
Cl7 -0.00021 -0.00080 0.00075
Cl8 0.00174 0.00270 -0.00134
Cl9 -0.00049 0.00041 0.00109
Cl10 0.00108 0.00048 0.00008
Cl11 0.00075 0.00029 -0.00110
Cl12 0.00030 -0.00016 0.00087
Cl13 -0.00089 0.00022 0.00023
Cl14 -0.00027 -0.00156 -0.00118
Cl15 0.00026 -0.00689 -0.00090
Cl16 0.00048 -0.00087 -0.00043
Cl17 -0.00025 0.00071 -0.00068
Cl18 0.00011 0.00141 0.00107
Cl19 0.00027 -0.00157 0.00030
Cl20 -0.00068 -0.00075 -0.00014
Cl21 0.00545 0.00321 0.00251
Cl22 -0.04115 -0.00817 -0.01964
Cl23 0.00039 0.00043 0.00152
Cl24 -0.00109 0.00391 -0.00378
Cl25 -0.00082 0.00046 -0.00004
Cl26 0.00041 -0.00051 -0.00056
Cl27 0.00104 -0.00035 -0.00062
Cl28 0.00050 0.00009 -0.00143
Cl29 -0.00022 0.00102 -0.00073
Cl30 -0.00003 -0.00209 0.00233
Cl31 -0.00020 -0.00095 -0.00010
Cl32 -0.00086 -0.00015 0.00206
Cl33 -0.00078 0.00114 0.00194
Cl34 0.00071 0.00094 -0.00068
Cl35 0.00570 -0.00110 0.00214
Cl36 -0.00069 -0.00018 0.00114
Rb1 -0.00036 -0.00035 -0.00067
Rb2 0.00016 -0.00020 0.00025
Rb3 0.00061 0.00011 0.00051
Rb4 -0.00109 0.00026 0.00004
Tl1 0.00219 -0.00012 0.00229
Tl2 -0.00190 -0.00011 0.00088
Tl3 -0.00015 0.00058 -0.00056
Tl4 0.00010 0.00005 0.00126
V1 -0.00022 -0.00022 -0.00005
V2 -0.00030 -0.00009 -0.00047
V3 0.00062 -0.00003 -0.00049
V4 -0.00094 -0.00066 -0.00193
V5 0.00054 0.00078 0.00059
V6 0.01546 0.01680 0.00232
V7 -0.00106 0.00030 -0.00075
V8 0.01318 -0.00884 0.01103
V9 0.00034 -0.00003 0.00029
V10 -0.00063 -0.00020 -0.00092
V11 0.00009 0.00022 0.00091
V12 -0.00033 -0.00010 0.00009
K1 0.00007 0.00042 -0.00082
K2 -0.00020 -0.00052 0.00015
K3 0.00018 0.00068 0.00007
K4 -0.00010 -0.00018 0.00024

Cl22 moved by -0.01500 0.00002 0.00005
Cl1 0.00019 0.00067 0.00044
Cl2 -0.00097 -0.00050 -0.00003
Cl3 0.00082 -0.00059 0.00003
Cl4 0.00094 0.00049 -0.00084
Cl5 0.00001 0.00096 -0.00004
Cl6 0.00018 -0.00077 0.00079
Cl7 0.00084 -0.00124 0.00118
Cl8 -0.00279 -0.00316 0.00273
Cl9 -0.00046 0.00044 0.00115
Cl10 -0.00042 0.00109 0.00077
Cl11 0.00087 0.00018 0.00032
Cl12 -0.00080 0.00065 0.00104
Cl13 -0.00106 0.00023 0.00026
Cl14 0.00085 0.00004 -0.00039
Cl15 0.00120 0.00634 0.00013
Cl16 -0.00010 0.00007 -0.00004
Cl17 -0.00041 0.00126 -0.00079
Cl18 0.00050 -0.00307 -0.00012
Cl19 -0.00069 -0.00112 0.00021
Cl20 -0.00075 0.00012 -0.00021
Cl21 -0.00601 -0.00204 -0.00115
Cl22 0.04142 0.00900 0.01915
Cl23 0.00105 -0.00084 -0.00119
Cl24 0.00038 -0.00406 0.00429
Cl25 -0.00113 0.00070 -0.00017
Cl26 0.00060 -0.00058 -0.00068
Cl27 -0.00025 -0.00074 -0.00076
Cl28 0.00049 0.00000 -0.00146
Cl29 -0.00009 0.00105 -0.00065
Cl30 0.00015 0.00061 -0.00199
Cl31 -0.00017 -0.00125 -0.00026
Cl32 -0.00077 -0.00024 -0.00069
Cl33 0.00008 -0.00038 -0.00177
Cl34 -0.00075 0.00048 -0.00062
Cl35 -0.00448 0.00133 -0.00430
Cl36 -0.00099 -0.00035 0.00041
Rb1 -0.00035 0.00008 -0.00011
Rb2 0.00012 0.00010 0.00021
Rb3 -0.00013 -0.00046 0.00072
Rb4 0.00047 -0.00023 -0.00043
Tl1 -0.00158 0.00135 -0.00249
Tl2 0.00109 -0.00055 -0.00189
Tl3 -0.00080 0.00020 -0.00110
Tl4 -0.00068 -0.00035 -0.00060
V1 -0.00030 -0.00033 -0.00108
V2 0.00002 -0.00034 -0.00106
V3 -0.00045 0.00003 -0.00017
V4 0.00051 0.00026 0.00007
V5 0.00034 0.00002 0.00040
V6 -0.01567 -0.01607 -0.00226
V7 0.00085 0.00013 -0.00058
V8 -0.01353 0.00858 -0.00975
V9 0.00043 0.00000 0.00118
V10 0.00088 0.00071 0.00219
V11 0.00011 -0.00003 0.00092
V12 0.00041 0.00013 -0.00001
K1 -0.00053 0.00022 -0.00027
K2 0.00074 0.00166 0.00091
K3 0.00026 0.00065 -0.00011
K4 0.00032 -0.00056 0.00056

Cl22 moved by 0.00473 0.01423 -0.00001
Cl1 -0.00029 0.00063 0.00034
Cl2 -0.00030 -0.00020 -0.00049
Cl3 0.00107 -0.00015 0.00069
Cl4 0.00081 0.00045 -0.00109
Cl5 0.00035 0.00185 -0.00042
Cl6 0.00023 -0.00062 0.00095
Cl7 0.00035 -0.00133 0.00074
Cl8 0.00369 0.00379 -0.00234
Cl9 -0.00057 0.00038 0.00133
Cl10 0.00074 0.00036 0.00077
Cl11 0.00079 0.00019 0.00002
Cl12 0.00008 0.00015 0.00130
Cl13 -0.00108 0.00092 0.00039
Cl14 -0.00145 0.00541 0.00133
Cl15 -0.00375 0.00759 -0.00109
Cl16 0.00020 0.00020 -0.00026
Cl17 -0.00057 0.00210 -0.00085
Cl18 0.00256 0.00257 0.00206
Cl19 -0.00031 -0.00139 0.00044
Cl20 -0.00089 -0.00013 0.00004
Cl21 0.00365 0.00002 0.00212
Cl22 -0.02188 -0.09638 0.01233
Cl23 0.00146 0.00050 0.00390
Cl24 0.00228 0.00534 -0.00658
Cl25 -0.00100 0.00087 -0.00007
Cl26 0.00053 -0.00052 -0.00074
Cl27 0.00043 -0.00096 -0.00069
Cl28 0.00078 0.00054 -0.00157
Cl29 -0.00009 0.00148 -0.00116
Cl30 -0.00129 -0.00168 -0.00119
Cl31 -0.00010 -0.00109 0.00000
Cl32 -0.00075 -0.00023 -0.00047
Cl33 0.00022 -0.00127 0.00166
Cl34 -0.00012 0.00053 -0.00037
Cl35 0.00171 -0.00180 0.00032
Cl36 -0.00083 -0.00033 0.00080
Rb1 -0.00041 0.00006 -0.00090
Rb2 -0.00005 -0.00121 0.00032
Rb3 0.00040 -0.00119 0.00113
Rb4 -0.00083 -0.00022 0.00026
Tl1 0.00111 0.00106 0.00084
Tl2 -0.00186 0.00213 -0.00031
Tl3 -0.00011 -0.00099 -0.00164
Tl4 0.00077 0.00123 -0.00115
V1 -0.00013 -0.00040 0.00068
V2 -0.00028 -0.00017 -0.00124
V3 0.00006 -0.00016 0.00021
V4 -0.00161 -0.00025 -0.00248
V5 0.00135 -0.00039 0.00048
V6 0.02040 0.05298 0.00368
V7 -0.00107 -0.00045 -0.00078
V8 -0.00439 0.02016 -0.01265
V9 0.00023 -0.00035 0.00113
V10 0.00026 0.00103 0.00058
V11 0.00006 -0.00090 -0.00001
V12 0.00006 0.00016 -0.00015
K1 -0.00019 0.00030 -0.00025
K2 -0.00081 -0.00041 -0.00051
K3 0.00022 0.00081 -0.00007
K4 0.00010 -0.00063 0.00070

Cl22 moved by -0.00473 -0.01423 0.00001
Cl1 -0.00034 0.00013 0.00103
Cl2 0.00122 -0.00042 0.00017
Cl3 0.00073 -0.00078 -0.00024
Cl4 0.00081 0.00030 -0.00033
Cl5 -0.00019 0.00019 0.00014
Cl6 0.00028 -0.00100 0.00071
Cl7 0.00027 -0.00071 0.00118
Cl8 -0.00487 -0.00432 0.00381
Cl9 -0.00039 0.00047 0.00091
Cl10 -0.00006 0.00120 0.00007
Cl11 0.00082 0.00028 -0.00079
Cl12 -0.00057 0.00032 0.00060
Cl13 -0.00088 -0.00047 0.00011
Cl14 0.00211 -0.00717 -0.00298
Cl15 0.00510 -0.00801 0.00031
Cl16 0.00018 -0.00100 -0.00022
Cl17 -0.00009 -0.00014 -0.00061
Cl18 -0.00189 -0.00419 -0.00107
Cl19 -0.00013 -0.00129 0.00006
Cl20 -0.00054 -0.00048 -0.00040
Cl21 -0.00432 0.00102 -0.00080
Cl22 0.02062 0.09416 -0.01320
Cl23 -0.00001 -0.00091 -0.00352
Cl24 -0.00292 -0.00540 0.00695
Cl25 -0.00095 0.00028 -0.00015
Cl26 0.00048 -0.00058 -0.00051
Cl27 0.00036 -0.00014 -0.00068
Cl28 0.00020 -0.00045 -0.00133
Cl29 -0.00022 0.00058 -0.00022
Cl30 0.00138 0.00017 0.00154
Cl31 -0.00027 -0.00112 -0.00037
Cl32 -0.00088 -0.00015 0.00183
Cl33 -0.00093 0.00204 -0.00150
Cl34 0.00007 0.00090 -0.00093
Cl35 -0.00034 0.00199 -0.00236
Cl36 -0.00085 -0.00021 0.00075
Rb1 -0.00031 -0.00032 0.00012
Rb2 0.00033 0.00111 0.00014
Rb3 0.00009 0.00084 0.00011
Rb4 0.00020 0.00027 -0.00066
Tl1 -0.00058 0.00022 -0.00120
Tl2 0.00114 -0.00284 -0.00074
Tl3 -0.00084 0.00177 -0.00003
Tl4 -0.00142 -0.00153 0.00187
V1 -0.00039 -0.00015 -0.00182
V2 -0.00001 -0.00025 -0.00030
V3 0.00012 0.00015 -0.00088
V4 0.00114 -0.00012 0.00060
V5 -0.00049 0.00118 0.00050
V6 -0.01893 -0.04882 -0.00313
V7 0.00088 0.00088 -0.00055
V8 0.00393 -0.02061 0.01399
V9 0.00054 0.00032 0.00035
V10 0.00000 -0.00051 0.00068
V11 0.00015 0.00111 0.00186
V12 0.00003 -0.00012 0.00023
K1 -0.00027 0.00034 -0.00084
K2 0.00136 0.00156 0.00159
K3 0.00022 0.00051 0.00004
K4 0.00011 -0.00011 0.00010

Cl22 moved by 0.00332 0.00541 0.01359
Cl1 -0.00075 -0.00011 0.00117
Cl2 0.00205 -0.00112 0.00012
Cl3 0.00112 -0.00001 0.00082
Cl4 0.00066 0.00012 -0.00018
Cl5 0.00010 0.00093 -0.00015
Cl6 0.00039 -0.00082 0.00136
Cl7 0.00012 -0.00130 0.00144
Cl8 -0.00031 -0.00012 -0.00063
Cl9 -0.00057 0.00077 0.00174
Cl10 0.00060 0.00109 0.00107
Cl11 0.00073 0.00039 0.00094
Cl12 0.00008 0.00064 0.00116
Cl13 -0.00108 0.00031 -0.00015
Cl14 -0.00083 0.00300 -0.00047
Cl15 -0.00155 0.00162 -0.00372
Cl16 0.00043 -0.00108 -0.00088
Cl17 -0.00048 0.00132 -0.00105
Cl18 0.00156 0.00176 -0.00029
Cl19 -0.00023 -0.00119 -0.00084
Cl20 -0.00083 0.00025 -0.00032
Cl21 0.00246 0.00150 0.00055
Cl22 -0.03000 -0.01899 -0.04640
Cl23 0.00273 0.00395 0.00404
Cl24 -0.00330 -0.00473 -0.00001
Cl25 -0.00076 0.00049 0.00015
Cl26 0.00044 -0.00038 -0.00022
Cl27 0.00058 -0.00086 -0.00002
Cl28 0.00062 0.00019 -0.00146
Cl29 -0.00013 0.00066 -0.00023
Cl30 0.00141 -0.00319 0.00169
Cl31 -0.00007 -0.00071 0.00012
Cl32 -0.00088 -0.00019 0.00271
Cl33 0.00131 0.00033 0.00570
Cl34 -0.00014 0.00105 0.00013
Cl35 0.00442 -0.00053 -0.00064
Cl36 -0.00065 -0.00027 0.00164
Rb1 -0.00035 -0.00063 -0.00160
Rb2 0.00004 -0.00035 0.00052
Rb3 0.00039 0.00024 0.00090
Rb4 -0.00061 0.00046 0.00067
Tl1 0.00265 -0.00003 0.00360
Tl2 -0.00039 0.00007 0.00113
Tl3 -0.00011 -0.00017 -0.00097
Tl4 0.00121 -0.00083 0.00038
V1 -0.00041 0.00040 -0.00055
V2 -0.00040 -0.00063 -0.00182
V3 0.00034 0.00031 -0.00140
V4 -0.00151 -0.00105 -0.00151
V5 0.00111 0.00021 0.00144
V6 0.01184 0.02528 0.01153
V7 -0.00046 0.00047 0.00008
V8 0.00898 -0.00861 0.02180
V9 0.00021 -0.00008 -0.00016
V10 -0.00128 0.00030 -0.00058
V11 -0.00003 -0.00039 0.00066
V12 -0.00015 -0.00015 -0.00125
K1 0.00004 0.00074 -0.00151
K2 -0.00053 -0.00086 0.00062
K3 0.00022 0.00046 -0.00064
K4 -0.00003 0.00010 -0.00025

Cl22 moved by -0.00332 -0.00541 -0.01359
Cl1 0.00011 0.00086 0.00019
Cl2 -0.00111 0.00049 -0.00043
Cl3 0.00068 -0.00091 -0.00038
Cl4 0.00096 0.00063 -0.00125
Cl5 0.00006 0.00112 -0.00014
Cl6 0.00012 -0.00079 0.00030
Cl7 0.00050 -0.00074 0.00049
Cl8 -0.00069 -0.00025 0.00197
Cl9 -0.00039 0.00009 0.00049
Cl10 0.00008 0.00047 -0.00024
Cl11 0.00089 0.00009 -0.00172
Cl12 -0.00057 -0.00017 0.00074
Cl13 -0.00087 0.00014 0.00065
Cl14 0.00145 -0.00461 -0.00109
Cl15 0.00301 -0.00226 0.00296
Cl16 -0.00004 0.00027 0.00039
Cl17 -0.00018 0.00065 -0.00041
Cl18 -0.00092 -0.00342 0.00122
Cl19 -0.00020 -0.00149 0.00135
Cl20 -0.00061 -0.00087 -0.00003
Cl21 -0.00312 -0.00042 0.00075
Cl22 0.02998 0.01903 0.04629
Cl23 -0.00121 -0.00421 -0.00357
Cl24 0.00260 0.00452 0.00057
Cl25 -0.00119 0.00066 -0.00037
Cl26 0.00057 -0.00071 -0.00102
Cl27 0.00022 -0.00023 -0.00136
Cl28 0.00037 -0.00010 -0.00144
Cl29 -0.00017 0.00141 -0.00114
Cl30 -0.00132 0.00174 -0.00134
Cl31 -0.00030 -0.00150 -0.00048
Cl32 -0.00074 -0.00019 -0.00133
Cl33 -0.00208 0.00046 -0.00572
Cl34 0.00010 0.00037 -0.00143
Cl35 -0.00309 0.00074 -0.00141
Cl36 -0.00103 -0.00026 -0.00009
Rb1 -0.00036 0.00037 0.00082
Rb2 0.00024 0.00025 -0.00006
Rb3 0.00009 -0.00058 0.00033
Rb4 -0.00001 -0.00041 -0.00108
Tl1 -0.00195 0.00119 -0.00374
Tl2 -0.00037 -0.00077 -0.00217
Tl3 -0.00084 0.00096 -0.00069
Tl4 -0.00183 0.00053 0.00029
V1 -0.00011 -0.00095 -0.00056
V2 0.00011 0.00022 0.00030
V3 -0.00017 -0.00032 0.00073
V4 0.00105 0.00067 -0.00034
V5 -0.00023 0.00059 -0.00046
V6 -0.01168 -0.02402 -0.01156
V7 0.00023 -0.00004 -0.00141
V8 -0.00967 0.00877 -0.02086
V9 0.00056 0.00005 0.00163
V10 0.00156 0.00021 0.00184
V11 0.00024 0.00059 0.00117
V12 0.00024 0.00019 0.00133
K1 -0.00050 -0.00010 0.00043
K2 0.00108 0.00200 0.00044
K3 0.00022 0.00086 0.00061
K4 0.00024 -0.00084 0.00106

Cl23 moved by 0.01500 -0.00002 -0.00005
Cl1 -0.00055 0.00052 0.00084
Cl2 0.00072 -0.00036 -0.00025
Cl3 0.00184 0.00212 0.00238
Cl4 0.00089 0.00058 -0.00091
Cl5 -0.00025 0.00073 -0.00025
Cl6 0.00089 -0.00064 0.00076
Cl7 0.00224 0.00229 -0.00059
Cl8 -0.00051 -0.00010 0.00077
Cl9 0.00365 -0.00142 -0.00219
Cl10 0.00524 0.00022 0.00310
Cl11 0.00130 0.00026 -0.00014
Cl12 0.00395 0.00231 0.00097
Cl13 -0.00115 -0.00002 0.00054
Cl14 0.00029 -0.00070 -0.00078
Cl15 0.00172 -0.00086 0.00352
Cl16 0.00063 -0.00126 -0.00011
Cl17 -0.00017 0.00100 -0.00076
Cl18 -0.00045 0.00181 -0.00307
Cl19 -0.00015 -0.00159 0.00025
Cl20 -0.00068 -0.00031 -0.00016
Cl21 0.00623 -0.00200 -0.00708
Cl22 -0.00021 0.00177 0.00154
Cl23 -0.07211 -0.02008 0.02128
Cl24 -0.00198 -0.00016 0.00048
Cl25 -0.00094 0.00056 -0.00014
Cl26 0.00040 -0.00056 -0.00074
Cl27 0.00038 -0.00062 -0.00074
Cl28 0.00051 0.00014 -0.00161
Cl29 -0.00024 0.00106 -0.00073
Cl30 0.00011 -0.00070 0.00036
Cl31 -0.00022 -0.00111 -0.00014
Cl32 -0.00105 -0.00029 0.00072
Cl33 -0.00038 0.00046 0.00022
Cl34 -0.00005 0.00071 -0.00072
Cl35 0.00110 0.00012 -0.00105
Cl36 -0.00104 -0.00029 0.00082
Rb1 0.00056 0.00019 0.00089
Rb2 0.00004 -0.00073 0.00036
Rb3 0.00041 -0.00005 0.00057
Rb4 -0.00067 -0.00014 0.00037
Tl1 0.00183 0.00003 -0.00045
Tl2 -0.00363 -0.00047 -0.00098
Tl3 -0.00071 0.00222 -0.00089
Tl4 -0.00011 -0.00009 0.00038
V1 -0.00048 -0.00084 -0.00090
V2 -0.00243 -0.00092 -0.00232
V3 0.00070 -0.00035 0.00005
V4 0.04430 0.01429 -0.00900
V5 0.00043 0.00054 0.00037
V6 0.00971 0.00098 -0.00692
V7 -0.00020 0.00047 -0.00076
V8 -0.00012 -0.00068 0.00022
V9 0.00050 0.00003 0.00079
V10 0.00008 0.00022 0.00066
V11 0.00001 0.00008 0.00088
V12 0.00001 0.00062 0.00044
K1 -0.00022 0.00004 -0.00085
K2 0.00025 0.00052 0.00049
K3 -0.00028 0.00082 -0.00019
K4 0.00004 -0.00034 0.00043

Cl23 moved by -0.01500 0.00002 0.00005
Cl1 -0.00008 0.00024 0.00052
Cl2 0.00018 -0.00027 -0.00007
Cl3 -0.00007 -0.00305 -0.00192
Cl4 0.00073 0.00016 -0.00051
Cl5 0.00042 0.00132 -0.00004
Cl6 -0.00039 -0.00097 0.00090
Cl7 -0.00164 -0.00439 0.00256
Cl8 -0.00052 -0.00030 0.00058
Cl9 -0.00470 0.00232 0.00455
Cl10 -0.00450 0.00134 -0.00223
Cl11 0.00031 0.00022 -0.00064
Cl12 -0.00440 -0.00179 0.00093
Cl13 -0.00080 0.00048 -0.00004
Cl14 0.00031 -0.00085 -0.00080
Cl15 -0.00030 0.00032 -0.00436
Cl16 -0.00026 0.00048 -0.00036
Cl17 -0.00050 0.00098 -0.00070
Cl18 0.00103 -0.00352 0.00406
Cl19 -0.00028 -0.00108 0.00026
Cl20 -0.00076 -0.00031 -0.00019
Cl21 -0.00680 0.00303 0.00825
Cl22 0.00045 0.00002 -0.00224
Cl23 0.07037 0.01828 -0.02053
Cl24 0.00130 0.00001 0.00004
Cl25 -0.00101 0.00060 -0.00008
Cl26 0.00061 -0.00054 -0.00051
Cl27 0.00041 -0.00047 -0.00063
Cl28 0.00047 -0.00005 -0.00128
Cl29 -0.00006 0.00101 -0.00064
Cl30 -0.00001 -0.00079 -0.00001
Cl31 -0.00015 -0.00110 -0.00022
Cl32 -0.00057 -0.00010 0.00063
Cl33 -0.00034 0.00029 -0.00007
Cl34 0.00001 0.00071 -0.00057
Cl35 0.00024 0.00006 -0.00101
Cl36 -0.00064 -0.00024 0.00073
Rb1 -0.00130 -0.00045 -0.00168
Rb2 0.00024 0.00062 0.00010
Rb3 0.00007 -0.00030 0.00067
Rb4 0.00006 0.00018 -0.00077
Tl1 -0.00126 0.00122 0.00014
Tl2 0.00294 -0.00020 -0.00007
Tl3 -0.00027 -0.00145 -0.00077
Tl4 -0.00054 -0.00019 0.00033
V1 -0.00004 0.00029 -0.00022
V2 0.00216 0.00050 0.00078
V3 -0.00053 0.00034 -0.00072
V4 -0.04145 -0.01321 0.00653
V5 0.00044 0.00025 0.00062
V6 -0.01017 -0.00082 0.00709
V7 0.00000 -0.00005 -0.00057
V8 -0.00011 0.00012 0.00148
V9 0.00027 -0.00006 0.00069
V10 0.00018 0.00029 0.00061
V11 0.00020 0.00011 0.00096
V12 0.00008 -0.00060 -0.00037
K1 -0.00024 0.00060 -0.00024
K2 0.00029 0.00062 0.00057
K3 0.00072 0.00051 0.00015
K4 0.00018 -0.00040 0.00038

Cl23 moved by 0.00473 0.01423 -0.00001
Cl1 0.00001 0.00121 0.00033
Cl2 -0.00017 0.00007 -0.00029
Cl3 0.00424 0.00254 0.00240
Cl4 0.00101 0.00074 -0.00102
Cl5 0.00040 0.00220 -0.00001
Cl6 0.00032 -0.00049 0.00142
Cl7 0.00339 0.00301 -0.00117
Cl8 -0.00032 0.00012 0.00080
Cl9 -0.00017 -0.00050 0.00107
Cl10 0.00092 -0.00094 0.00162
Cl11 0.00100 0.00015 0.00016
Cl12 0.00247 -0.00022 0.00096
Cl13 -0.00110 0.00097 0.00003
Cl14 0.00023 -0.00041 -0.00063
Cl15 0.00071 -0.00132 -0.00057
Cl16 -0.00060 0.00193 -0.00011
Cl17 -0.00027 0.00129 -0.00093
Cl18 0.00438 0.00448 -0.00784
Cl19 -0.00061 -0.00096 0.00074
Cl20 -0.00071 -0.00021 -0.00019
Cl21 -0.00215 -0.00183 0.00108
Cl22 0.00061 0.00166 0.00411
Cl23 -0.04071 -0.03724 0.01254
Cl24 -0.00096 -0.00161 0.00047
Cl25 -0.00100 0.00057 -0.00029
Cl26 0.00047 -0.00066 -0.00090
Cl27 0.00040 -0.00054 -0.00052
Cl28 0.00061 0.00026 -0.00197
Cl29 -0.00022 0.00118 -0.00089
Cl30 0.00013 -0.00081 0.00027
Cl31 -0.00021 -0.00116 -0.00022
Cl32 -0.00096 -0.00018 -0.00003
Cl33 -0.00030 0.00035 0.00040
Cl34 0.00001 0.00064 -0.00046
Cl35 0.00078 0.00000 -0.00070
Cl36 -0.00093 -0.00026 0.00110
Rb1 0.00017 0.00059 0.00076
Rb2 -0.00021 -0.00129 0.00030
Rb3 0.00037 -0.00014 0.00097
Rb4 -0.00058 0.00035 0.00029
Tl1 0.00172 -0.00056 0.00000
Tl2 -0.00223 0.00027 -0.00090
Tl3 -0.00008 0.00089 -0.00111
Tl4 -0.00012 -0.00011 -0.00023
V1 -0.00062 -0.00167 -0.00091
V2 -0.00157 0.00038 -0.00198
V3 0.00032 -0.00047 0.00053
V4 0.02754 0.01867 -0.00651
V5 0.00069 -0.00028 0.00037
V6 0.00370 0.00883 -0.00414
V7 0.00008 -0.00083 -0.00077
V8 -0.00042 0.00052 0.00028
V9 0.00045 0.00007 0.00146
V10 0.00003 0.00029 0.00019
V11 0.00003 -0.00019 0.00101
V12 -0.00006 0.00029 -0.00032
K1 -0.00022 -0.00021 -0.00095
K2 0.00020 0.00033 0.00039
K3 -0.00004 0.00102 0.00006
K4 0.00013 -0.00081 0.00044

Cl23 moved by -0.00473 -0.01423 0.00001
Cl1 -0.00065 -0.00046 0.00104
Cl2 0.00109 -0.00069 -0.00003
Cl3 -0.00236 -0.00342 -0.00193
Cl4 0.00061 0.00000 -0.00040
Cl5 -0.00024 -0.00015 -0.00028
Cl6 0.00018 -0.00112 0.00024
Cl7 -0.00288 -0.00518 0.00319
Cl8 -0.00071 -0.00052 0.00055
Cl9 -0.00077 0.00134 0.00114
Cl10 -0.00030 0.00250 -0.00080
Cl11 0.00062 0.00032 -0.00094
Cl12 -0.00294 0.00067 0.00095
Cl13 -0.00085 -0.00052 0.00047
Cl14 0.00037 -0.00114 -0.00095
Cl15 0.00075 0.00076 -0.00016
Cl16 0.00100 -0.00275 -0.00037
Cl17 -0.00039 0.00068 -0.00053
Cl18 -0.00363 -0.00604 0.00861
Cl19 0.00018 -0.00172 -0.00025
Cl20 -0.00072 -0.00040 -0.00016
Cl21 0.00139 0.00293 0.00030
Cl22 -0.00041 0.00011 -0.00492
Cl23 0.04066 0.03648 -0.01198
Cl24 0.00029 0.00146 0.00005
Cl25 -0.00095 0.00058 0.00007
Cl26 0.00054 -0.00044 -0.00034
Cl27 0.00039 -0.00056 -0.00086
Cl28 0.00037 -0.00017 -0.00093
Cl29 -0.00008 0.00089 -0.00049
Cl30 -0.00004 -0.00068 0.00008
Cl31 -0.00016 -0.00104 -0.00014
Cl32 -0.00066 -0.00020 0.00140
Cl33 -0.00042 0.00041 -0.00025
Cl34 -0.00006 0.00078 -0.00084
Cl35 0.00056 0.00018 -0.00135
Cl36 -0.00075 -0.00028 0.00045
Rb1 -0.00090 -0.00087 -0.00155
Rb2 0.00049 0.00119 0.00016
Rb3 0.00012 -0.00021 0.00026
Rb4 -0.00004 -0.00031 -0.00069
Tl1 -0.00113 0.00173 -0.00033
Tl2 0.00154 -0.00098 -0.00015
Tl3 -0.00094 0.00001 -0.00058
Tl4 -0.00053 -0.00017 0.00095
V1 0.00011 0.00113 -0.00021
V2 0.00129 -0.00078 0.00045
V3 -0.00015 0.00046 -0.00120
V4 -0.02640 -0.01859 0.00438
V5 0.00018 0.00108 0.00063
V6 -0.00410 -0.00874 0.00431
V7 -0.00031 0.00125 -0.00057
V8 0.00020 -0.00111 0.00142
V9 0.00032 -0.00011 0.00002
V10 0.00024 0.00022 0.00108
V11 0.00018 0.00039 0.00082
V12 0.00015 -0.00024 0.00040
K1 -0.00024 0.00086 -0.00014
K2 0.00035 0.00081 0.00067
K3 0.00048 0.00030 -0.00009
K4 0.00008 0.00008 0.00036

Cl23 moved by 0.00332 0.00541 0.01359
Cl1 -0.00018 0.00063 0.00041
Cl2 0.00013 -0.00020 -0.00057
Cl3 0.00450 0.00274 0.00101
Cl4 0.00078 0.00032 -0.00069
Cl5 0.00005 0.00137 -0.00037
Cl6 0.00054 -0.00030 0.00101
Cl7 0.00007 -0.00125 0.00001
Cl8 -0.00035 0.00003 0.00033
Cl9 -0.00341 0.00155 0.00274
Cl10 0.00403 0.00035 0.00083
Cl11 0.00082 0.00046 0.00058
Cl12 0.00124 0.00022 -0.00107
Cl13 -0.00091 0.00039 -0.00001
Cl14 0.00022 -0.00044 -0.00062
Cl15 0.00390 -0.00182 0.00214
Cl16 -0.00005 0.00042 -0.00039
Cl17 -0.00027 0.00079 -0.00074
Cl18 -0.00250 -0.00431 -0.00034
Cl19 -0.00032 -0.00103 0.00024
Cl20 -0.00074 -0.00022 0.00009
Cl21 -0.00743 0.00072 0.00235
Cl22 0.00150 0.00437 0.00376
Cl23 -0.00351 -0.01082 -0.07212
Cl24 -0.00052 -0.00026 0.00425
Cl25 -0.00088 0.00042 0.00013
Cl26 0.00045 -0.00094 -0.00036
Cl27 0.00031 -0.00021 -0.00003
Cl28 0.00043 -0.00013 -0.00113
Cl29 -0.00023 0.00073 -0.00034
Cl30 0.00042 -0.00073 0.00089
Cl31 0.00014 -0.00156 0.00058
Cl32 -0.00086 -0.00082 0.00075
Cl33 -0.00015 0.00085 0.00098
Cl34 -0.00013 0.00097 0.00006
Cl35 0.00097 0.00036 -0.00052
Cl36 -0.00092 0.00016 0.00142
Rb1 0.00103 0.00114 0.00625
Rb2 0.00018 -0.00036 0.00084
Rb3 0.00023 0.00049 0.00018
Rb4 -0.00005 0.00046 -0.00054
Tl1 0.00071 0.00084 0.00212
Tl2 -0.00126 -0.00045 0.00115
Tl3 -0.00012 0.00001 0.00110
Tl4 0.00022 -0.00092 -0.00075
V1 -0.00018 -0.00029 -0.00022
V2 -0.00087 -0.00077 -0.00077
V3 0.00033 0.00049 -0.00042
V4 0.00712 0.00529 0.00805
V5 0.00055 0.00019 0.00051
V6 -0.00354 0.00157 0.04094
V7 -0.00006 -0.00016 -0.00020
V8 -0.00155 -0.00072 -0.00097
V9 0.00032 0.00043 0.00019
V10 -0.00021 -0.00021 -0.00054
V11 0.00000 0.00023 0.00028
V12 -0.00002 -0.00075 -0.00106
K1 -0.00026 -0.00019 -0.00136
K2 0.00013 0.00026 0.00017
K3 0.00012 0.00113 -0.00051
K4 0.00006 -0.00051 0.00029

Cl23 moved by -0.00332 -0.00541 -0.01359
Cl1 -0.00045 0.00013 0.00095
Cl2 0.00078 -0.00042 0.00025
Cl3 -0.00262 -0.00360 -0.00055
Cl4 0.00084 0.00042 -0.00074
Cl5 0.00011 0.00067 0.00008
Cl6 -0.00003 -0.00131 0.00065
Cl7 0.00057 -0.00077 0.00190
Cl8 -0.00068 -0.00043 0.00102
Cl9 0.00240 -0.00069 -0.00050
Cl10 -0.00332 0.00122 -0.00002
Cl11 0.00080 0.00001 -0.00136
Cl12 -0.00175 0.00025 0.00296
Cl13 -0.00104 0.00006 0.00052
Cl14 0.00037 -0.00111 -0.00095
Cl15 -0.00250 0.00129 -0.00293
Cl16 0.00043 -0.00122 -0.00009
Cl17 -0.00039 0.00118 -0.00072
Cl18 0.00310 0.00258 0.00140
Cl19 -0.00012 -0.00165 0.00027
Cl20 -0.00069 -0.00040 -0.00044
Cl21 0.00678 0.00036 -0.00100
Cl22 -0.00130 -0.00266 -0.00458
Cl23 0.00446 0.01025 0.07525
Cl24 -0.00014 0.00013 -0.00381
Cl25 -0.00107 0.00073 -0.00035
Cl26 0.00056 -0.00016 -0.00089
Cl27 0.00049 -0.00088 -0.00135
Cl28 0.00055 0.00022 -0.00176
Cl29 -0.00008 0.00135 -0.00104
Cl30 -0.00032 -0.00076 -0.00054
Cl31 -0.00050 -0.00066 -0.00093
Cl32 -0.00076 0.00044 0.00060
Cl33 -0.00056 -0.00009 -0.00083
Cl34 0.00008 0.00045 -0.00136
Cl35 0.00037 -0.00017 -0.00153
Cl36 -0.00076 -0.00069 0.00012
Rb1 -0.00167 -0.00135 -0.00647
Rb2 0.00010 0.00026 -0.00038
Rb3 0.00026 -0.00085 0.00106
Rb4 -0.00057 -0.00043 0.00013
Tl1 -0.00013 0.00039 -0.00243
Tl2 0.00054 -0.00025 -0.00222
Tl3 -0.00083 0.00077 -0.00275
Tl4 -0.00087 0.00065 0.00146
V1 -0.00033 -0.00025 -0.00090
V2 0.00058 0.00035 -0.00074
V3 -0.00015 -0.00050 -0.00024
V4 -0.00760 -0.00570 -0.00990
V5 0.00032 0.00060 0.00046
V6 0.00360 -0.00121 -0.04426
V7 -0.00015 0.00059 -0.00114
V8 0.00136 0.00015 0.00267
V9 0.00045 -0.00046 0.00129
V10 0.00048 0.00073 0.00181
V11 0.00020 -0.00003 0.00154
V12 0.00012 0.00079 0.00115
K1 -0.00020 0.00082 0.00027
K2 0.00041 0.00088 0.00089
K3 0.00032 0.00020 0.00048
K4 0.00015 -0.00024 0.00052

Cl24 moved by 0.01500 -0.00002 -0.00005
Cl1 -0.00041 0.00039 0.00059
Cl2 0.00049 -0.00023 -0.00022
Cl3 0.00090 -0.00038 0.00038
Cl4 0.00067 0.00024 -0.00059
Cl5 0.00003 0.00096 -0.00014
Cl6 0.00029 -0.00083 0.00066
Cl7 0.00018 -0.00096 0.00080
Cl8 -0.00040 -0.00001 0.00057
Cl9 -0.00044 0.00036 0.00104
Cl10 0.00047 0.00074 0.00054
Cl11 0.00063 0.00025 -0.00070
Cl12 0.00025 0.00022 0.00081
Cl13 -0.00098 0.00019 0.00026
Cl14 0.00005 -0.00088 -0.00049
Cl15 0.00640 -0.00263 -0.00855
Cl16 0.00025 -0.00038 -0.00017
Cl17 0.00003 0.00119 -0.00056
Cl18 -0.00019 -0.00008 0.00256
Cl19 0.00007 -0.00136 0.00051
Cl20 -0.00049 -0.00101 -0.00014
Cl21 0.00082 -0.00028 0.00495
Cl22 -0.00060 0.00390 -0.00462
Cl23 -0.00091 -0.00031 0.00039
Cl24 -0.07579 -0.01851 0.01958
Cl25 -0.00071 0.00060 -0.00028
Cl26 0.00039 -0.00049 -0.00063
Cl27 0.00454 -0.00246 -0.00410
Cl28 0.00057 0.00054 -0.00159
Cl29 -0.00064 0.00184 -0.00191
Cl30 0.00536 -0.00127 0.00296
Cl31 -0.00023 -0.00085 -0.00025
Cl32 -0.00079 -0.00011 0.00045
Cl33 0.00044 0.00316 0.00222
Cl34 0.00064 0.00086 -0.00051
Cl35 0.00461 0.00191 -0.00105
Cl36 -0.00027 -0.00024 0.00099
Rb1 -0.00036 -0.00027 -0.00054
Rb2 0.00007 -0.00025 0.00010
Rb3 0.00203 -0.00075 0.00066
Rb4 0.00351 0.00181 0.00077
Tl1 0.00083 0.00067 0.00013
Tl2 -0.00138 -0.00062 0.00036
Tl3 -0.00019 0.00091 -0.00036
Tl4 0.00061 0.00096 0.00031
V1 -0.00020 -0.00032 -0.00050
V2 -0.00020 -0.00019 -0.00061
V3 0.00052 -0.00026 0.00001
V4 -0.00025 -0.00051 -0.00170
V5 0.00037 0.00044 0.00024
V6 0.01101 0.00119 -0.00703
V7 -0.00029 0.00021 -0.00077
V8 0.04038 0.01242 -0.00660
V9 0.00022 -0.00047 0.00107
V10 -0.00228 -0.00040 -0.00101
V11 -0.00003 0.00000 0.00096
V12 -0.00014 0.00070 0.00052
K1 0.00038 0.00042 -0.00092
K2 0.00016 -0.00008 0.00057
K3 0.00017 0.00072 0.00007
K4 -0.00020 -0.00041 0.00050

Cl24 moved by -0.01500 0.00002 0.00005
Cl1 -0.00022 0.00037 0.00077
Cl2 0.00042 -0.00040 -0.00010
Cl3 0.00089 -0.00055 0.00007
Cl4 0.00095 0.00050 -0.00084
Cl5 0.00013 0.00109 -0.00015
Cl6 0.00022 -0.00078 0.00099
Cl7 0.00045 -0.00108 0.00112
Cl8 -0.00062 -0.00038 0.00078
Cl9 -0.00051 0.00049 0.00120
Cl10 0.00021 0.00083 0.00030
Cl11 0.00098 0.00022 -0.00008
Cl12 -0.00074 0.00026 0.00110
Cl13 -0.00097 0.00026 0.00024
Cl14 0.00054 -0.00066 -0.00109
Cl15 -0.00507 0.00211 0.00794
Cl16 0.00013 -0.00042 -0.00031
Cl17 -0.00069 0.00079 -0.00090
Cl18 0.00080 -0.00160 -0.00161
Cl19 -0.00051 -0.00132 0.00000
Cl20 -0.00094 0.00039 -0.00021
Cl21 -0.00149 0.00133 -0.00356
Cl22 0.00088 -0.00208 0.00389
Cl23 0.00237 -0.00009 -0.00004
Cl24 0.07799 0.01958 -0.01951
Cl25 -0.00124 0.00056 0.00006
Cl26 0.00062 -0.00061 -0.00062
Cl27 -0.00366 0.00132 0.00261
Cl28 0.00041 -0.00044 -0.00131
Cl29 0.00032 0.00022 0.00053
Cl30 -0.00536 -0.00021 -0.00266
Cl31 -0.00013 -0.00135 -0.00011
Cl32 -0.00083 -0.00028 0.00090
Cl33 -0.00113 -0.00241 -0.00208
Cl34 -0.00069 0.00055 -0.00079
Cl35 -0.00332 -0.00177 -0.00099
Cl36 -0.00140 -0.00030 0.00055
Rb1 -0.00035 0.00001 -0.00024
Rb2 0.00021 0.00014 0.00035
Rb3 -0.00157 0.00046 0.00057
Rb4 -0.00373 -0.00162 -0.00111
Tl1 -0.00025 0.00061 -0.00043
Tl2 0.00065 -0.00007 -0.00144
Tl3 -0.00076 -0.00013 -0.00130
Tl4 -0.00124 -0.00123 0.00040
V1 -0.00032 -0.00023 -0.00062
V2 -0.00008 -0.00022 -0.00091
V3 -0.00035 0.00025 -0.00066
V4 -0.00019 0.00012 -0.00016
V5 0.00050 0.00035 0.00074
V6 -0.01124 -0.00100 0.00678
V7 0.00007 0.00021 -0.00057
V8 -0.04389 -0.01444 0.00887
V9 0.00055 0.00044 0.00041
V10 0.00253 0.00093 0.00229
V11 0.00024 0.00019 0.00087
V12 0.00023 -0.00065 -0.00043
K1 -0.00083 0.00022 -0.00018
K2 0.00038 0.00122 0.00049
K3 0.00027 0.00061 -0.00010
K4 0.00041 -0.00033 0.00031

Cl24 moved by 0.00473 0.01423 -0.00001
Cl1 -0.00039 0.00039 0.00042
Cl2 0.00033 -0.00025 -0.00034
Cl3 0.00101 -0.00045 0.00065
Cl4 0.00065 0.00031 -0.00086
Cl5 0.00005 0.00118 -0.00018
Cl6 0.00026 -0.00093 0.00096
Cl7 0.00017 -0.00092 0.00067
Cl8 -0.00029 0.00007 0.00036
Cl9 -0.00049 0.00041 0.00131
Cl10 0.00052 0.00067 0.00059
Cl11 0.00072 0.00013 0.00047
Cl12 -0.00007 0.00012 0.00125
Cl13 -0.00118 0.00075 0.00047
Cl14 0.00047 0.00016 -0.00098
Cl15 -0.00119 -0.00248 -0.00011
Cl16 0.00023 -0.00016 -0.00029
Cl17 -0.00017 0.00167 -0.00061
Cl18 0.00086 0.00037 0.00554
Cl19 -0.00057 -0.00070 -0.00060
Cl20 -0.00093 0.00127 -0.00021
Cl21 -0.00019 -0.00046 0.00073
Cl22 0.00359 0.00589 -0.00900
Cl23 0.00013 -0.00174 0.00065
Cl24 -0.04195 -0.03880 0.01394
Cl25 -0.00074 0.00085 -0.00022
Cl26 0.00040 -0.00018 -0.00080
Cl27 0.00090 -0.00175 -0.00108
Cl28 0.00114 0.00096 -0.00167
Cl29 0.00008 0.00294 -0.00400
Cl30 0.00040 -0.00263 0.00116
Cl31 -0.00005 -0.00045 -0.00023
Cl32 -0.00069 0.00004 0.00021
Cl33 0.00285 0.00316 0.00204
Cl34 -0.00019 0.00074 -0.00003
Cl35 0.00369 -0.00029 -0.00114
Cl36 -0.00065 -0.00042 0.00110
Rb1 -0.00037 -0.00041 -0.00073
Rb2 -0.00007 -0.00057 0.00008
Rb3 0.00046 0.00080 0.00064
Rb4 0.00195 0.00159 0.00049
Tl1 0.00078 0.00052 0.00075
Tl2 -0.00092 0.00015 0.00006
Tl3 -0.00010 0.00029 -0.00120
Tl4 0.00032 0.00163 0.00043
V1 -0.00016 -0.00038 -0.00018
V2 -0.00022 -0.00015 -0.00137
V3 0.00065 -0.00052 0.00038
V4 -0.00070 0.00067 -0.00181
V5 0.00064 -0.00059 0.00073
V6 0.00436 0.00974 -0.00544
V7 -0.00008 -0.00035 -0.00049
V8 0.02634 0.01753 -0.00455
V9 -0.00008 -0.00108 0.00129
V10 -0.00134 0.00114 -0.00036
V11 -0.00060 -0.00094 0.00095
V12 0.00006 0.00059 -0.00025
K1 0.00011 0.00095 -0.00071
K2 0.00015 -0.00030 0.00064
K3 0.00024 0.00040 -0.00008
K4 -0.00013 -0.00021 0.00057

Cl24 moved by -0.00473 -0.01423 0.00001
Cl1 -0.00025 0.00036 0.00094
Cl2 0.00058 -0.00038 0.00002
Cl3 0.00079 -0.00048 -0.00020
Cl4 0.00097 0.00044 -0.00057
Cl5 0.00011 0.00087 -0.00011
Cl6 0.00025 -0.00068 0.00069
Cl7 0.00046 -0.00112 0.00125
Cl8 -0.00074 -0.00047 0.00099
Cl9 -0.00047 0.00044 0.00092
Cl10 0.00016 0.00090 0.00024
Cl11 0.00089 0.00035 -0.00126
Cl12 -0.00043 0.00035 0.00066
Cl13 -0.00077 -0.00030 0.00004
Cl14 0.00012 -0.00171 -0.00060
Cl15 0.00270 0.00189 -0.00070
Cl16 0.00015 -0.00064 -0.00018
Cl17 -0.00049 0.00030 -0.00085
Cl18 -0.00022 -0.00203 -0.00449
Cl19 0.00014 -0.00199 0.00112
Cl20 -0.00050 -0.00190 -0.00014
Cl21 -0.00051 0.00153 0.00056
Cl22 -0.00348 -0.00422 0.00849
Cl23 0.00133 0.00134 -0.00031
Cl24 0.04271 0.03918 -0.01357
Cl25 -0.00120 0.00031 0.00000
Cl26 0.00061 -0.00091 -0.00046
Cl27 -0.00013 0.00066 -0.00027
Cl28 -0.00014 -0.00085 -0.00123
Cl29 -0.00038 -0.00085 0.00255
Cl30 -0.00026 0.00114 -0.00080
Cl31 -0.00032 -0.00175 -0.00013
Cl32 -0.00093 -0.00042 0.00114
Cl33 -0.00364 -0.00245 -0.00192
Cl34 0.00015 0.00069 -0.00127
Cl35 -0.00237 0.00048 -0.00091
Cl36 -0.00103 -0.00011 0.00045
Rb1 -0.00034 0.00014 -0.00004
Rb2 0.00035 0.00047 0.00037
Rb3 -0.00004 -0.00104 0.00057
Rb4 -0.00241 -0.00150 -0.00087
Tl1 -0.00021 0.00076 -0.00105
Tl2 0.00021 -0.00085 -0.00112
Tl3 -0.00085 0.00049 -0.00047
Tl4 -0.00090 -0.00212 0.00025
V1 -0.00036 -0.00017 -0.00094
V2 -0.00007 -0.00026 -0.00015
V3 -0.00047 0.00051 -0.00103
V4 0.00024 -0.00103 -0.00004
V5 0.00024 0.00138 0.00024
V6 -0.00463 -0.00950 0.00516
V7 -0.00013 0.00077 -0.00085
V8 -0.02812 -0.01855 0.00649
V9 0.00084 0.00104 0.00020
V10 0.00160 -0.00063 0.00163
V11 0.00080 0.00114 0.00089
V12 0.00003 -0.00055 0.00034
K1 -0.00057 -0.00030 -0.00038
K2 0.00039 0.00143 0.00041
K3 0.00020 0.00092 0.00006
K4 0.00034 -0.00052 0.00023

Cl24 moved by 0.00332 0.00541 0.01359
Cl1 -0.00031 0.00032 0.00113
Cl2 0.00053 -0.00051 0.00000
Cl3 0.00112 0.00002 0.00118
Cl4 0.00085 0.00019 -0.00029
Cl5 0.00013 0.00126 0.00007
Cl6 0.00031 -0.00060 0.00146
Cl7 0.00039 -0.00140 0.00146
Cl8 -0.00060 -0.00036 0.00069
Cl9 -0.00054 0.00068 0.00177
Cl10 0.00075 0.00068 0.00119
Cl11 0.00079 0.00044 0.00045
Cl12 0.00010 0.00043 0.00154
Cl13 -0.00118 0.00054 0.00006
Cl14 0.00047 -0.00037 -0.00129
Cl15 -0.00568 -0.00031 0.00119
Cl16 0.00022 -0.00030 -0.00036
Cl17 -0.00028 0.00143 -0.00106
Cl18 0.00195 0.00282 0.00538
Cl19 -0.00056 -0.00098 -0.00069
Cl20 -0.00077 0.00050 -0.00044
Cl21 0.00300 -0.00109 0.00377
Cl22 -0.00226 -0.00210 -0.00146
Cl23 0.00054 -0.00067 0.00435
Cl24 -0.00657 -0.00951 -0.06843
Cl25 -0.00092 0.00043 -0.00029
Cl26 0.00055 -0.00064 -0.00053
Cl27 -0.00227 0.00032 0.00092
Cl28 0.00065 0.00030 -0.00196
Cl29 -0.00086 -0.00167 0.00173
Cl30 0.00398 -0.00115 0.00066
Cl31 -0.00020 -0.00084 -0.00022
Cl32 -0.00093 -0.00049 0.00121
Cl33 0.00320 0.00362 0.00075
Cl34 0.00000 0.00103 -0.00026
Cl35 0.00230 0.00015 -0.00325
Cl36 -0.00084 -0.00009 0.00150
Rb1 -0.00035 -0.00035 -0.00141
Rb2 -0.00017 -0.00073 0.00011
Rb3 0.00021 0.00077 0.00177
Rb4 0.00198 0.00128 0.00165
Tl1 0.00027 0.00172 -0.00063
Tl2 -0.00061 0.00043 -0.00063
Tl3 0.00013 -0.00057 -0.00165
Tl4 0.00047 -0.00107 0.00202
V1 -0.00039 -0.00016 -0.00100
V2 -0.00049 -0.00054 -0.00196
V3 -0.00032 0.00050 -0.00128
V4 -0.00171 -0.00048 -0.00289
V5 0.00063 -0.00010 0.00105
V6 -0.00355 0.00203 0.04493
V7 0.00001 -0.00002 -0.00050
V8 0.00718 0.00486 0.00879
V9 0.00054 0.00048 0.00114
V10 -0.00061 -0.00016 0.00063
V11 -0.00013 -0.00028 0.00149
V12 -0.00014 -0.00052 -0.00116
K1 -0.00058 0.00018 -0.00287
K2 0.00022 0.00011 0.00110
K3 0.00018 0.00065 -0.00042
K4 0.00018 -0.00016 -0.00016

Cl24 moved by -0.00332 -0.00541 -0.01359
Cl1 -0.00032 0.00043 0.00024
Cl2 0.00038 -0.00011 -0.00032
Cl3 0.00068 -0.00095 -0.00073
Cl4 0.00077 0.00055 -0.00114
Cl5 0.00003 0.00079 -0.00036
Cl6 0.00019 -0.00101 0.00020
Cl7 0.00023 -0.00064 0.00047
Cl8 -0.00042 -0.00004 0.00067
Cl9 -0.00042 0.00018 0.00047
Cl10 -0.00007 0.00088 -0.00036
Cl11 0.00083 0.00004 -0.00123
Cl12 -0.00059 0.00004 0.00037
Cl13 -0.00078 -0.00009 0.00044
Cl14 0.00013 -0.00118 -0.00029
Cl15 0.00709 -0.00026 -0.00198
Cl16 0.00016 -0.00050 -0.00012
Cl17 -0.00038 0.00054 -0.00040
Cl18 -0.00129 -0.00442 -0.00430
Cl19 0.00013 -0.00170 0.00121
Cl20 -0.00066 -0.00112 0.00009
Cl21 -0.00364 0.00213 -0.00241
Cl22 0.00251 0.00394 0.00066
Cl23 0.00091 0.00025 -0.00392
Cl24 0.00621 0.00948 0.06559
Cl25 -0.00103 0.00073 0.00008
Cl26 0.00046 -0.00046 -0.00072
Cl27 0.00312 -0.00141 -0.00231
Cl28 0.00034 -0.00021 -0.00094
Cl29 0.00058 0.00379 -0.00313
Cl30 -0.00394 -0.00032 -0.00030
Cl31 -0.00017 -0.00136 -0.00013
Cl32 -0.00069 0.00011 0.00014
Cl33 -0.00401 -0.00295 -0.00060
Cl34 -0.00005 0.00039 -0.00103
Cl35 -0.00094 0.00004 0.00121
Cl36 -0.00084 -0.00045 0.00005
Rb1 -0.00037 0.00009 0.00063
Rb2 0.00045 0.00062 0.00034
Rb3 0.00028 -0.00113 -0.00055
Rb4 -0.00251 -0.00121 -0.00207
Tl1 0.00031 -0.00043 0.00033
Tl2 -0.00012 -0.00112 -0.00042
Tl3 -0.00108 0.00134 -0.00001
Tl4 -0.00112 0.00079 -0.00132
V1 -0.00012 -0.00039 -0.00011
V2 0.00020 0.00013 0.00044
V3 0.00050 -0.00051 0.00062
V4 0.00123 0.00009 0.00103
V5 0.00025 0.00090 -0.00007
V6 0.00275 -0.00207 -0.04171
V7 -0.00022 0.00044 -0.00084
V8 -0.00734 -0.00542 -0.00709
V9 0.00023 -0.00051 0.00034
V10 0.00088 0.00067 0.00063
V11 0.00033 0.00048 0.00034
V12 0.00022 0.00056 0.00125
K1 0.00013 0.00045 0.00181
K2 0.00033 0.00103 -0.00004
K3 0.00026 0.00068 0.00039
K4 0.00004 -0.00058 0.00097

Cl25 moved by 0.01500 -0.00002 -0.00005
Cl1 0.00024 0.00053 0.00083
Cl2 0.00023 -0.00023 -0.00017
Cl3 0.00088 -0.00049 0.00024
Cl4 0.00577 -0.00099 -0.00524
Cl5 0.00006 0.00096 -0.00025
Cl6 0.00020 -0.00076 0.00087
Cl7 0.00079 -0.00098 0.00121
Cl8 -0.00051 -0.00018 0.00058
Cl9 -0.00039 0.00046 0.00110
Cl10 0.00015 0.00077 0.00038
Cl11 0.00068 0.00027 -0.00040
Cl12 -0.00032 0.00018 0.00105
Cl13 -0.00047 0.00011 0.00018
Cl14 -0.00139 -0.00052 -0.00065
Cl15 0.00085 -0.00032 -0.00019
Cl16 0.00020 -0.00030 -0.00003
Cl17 -0.00073 0.00190 0.00143
Cl18 0.00036 -0.00069 0.00035
Cl19 -0.00020 -0.00118 0.00047
Cl20 0.00019 0.00325 0.00254
Cl21 -0.00036 0.00056 0.00069
Cl22 0.00026 0.00081 -0.00012
Cl23 0.00077 -0.00023 0.00029
Cl24 -0.00007 0.00008 0.00018
Cl25 -0.07144 0.02840 0.00221
Cl26 0.00455 -0.00189 0.00078
Cl27 0.00014 -0.00042 -0.00074
Cl28 0.00570 -0.00377 -0.00826
Cl29 0.00469 0.00337 0.00104
Cl30 0.00175 -0.00442 0.00113
Cl31 -0.00102 -0.00558 -0.00092
Cl32 0.00030 -0.00058 0.00443
Cl33 -0.00021 -0.00013 0.00000
Cl34 0.00002 0.00057 -0.00075
Cl35 0.00058 -0.00004 -0.00089
Cl36 -0.00091 -0.00042 0.00066
Rb1 -0.00047 0.00047 -0.00070
Rb2 0.00035 -0.00004 0.00034
Rb3 -0.00265 -0.00022 0.00005
Rb4 0.00111 0.00061 -0.00111
Tl1 0.00030 0.00058 -0.00083
Tl2 -0.00036 -0.00031 -0.00066
Tl3 -0.00057 0.00044 -0.00092
Tl4 -0.00012 -0.00050 0.00043
V1 -0.00034 -0.00057 0.00038
V2 -0.00012 -0.00023 -0.00079
V3 -0.00238 -0.00070 -0.00195
V4 -0.00009 -0.00020 -0.00091
V5 0.00034 0.00010 -0.00041
V6 -0.00038 0.00003 -0.00011
V7 -0.00015 0.00025 -0.00065
V8 -0.00055 0.00012 0.00014
V9 0.04253 -0.01469 0.00421
V10 0.00073 0.00095 0.00078
V11 0.01065 -0.00538 -0.00358
V12 0.00017 -0.00001 0.00003
K1 -0.00077 0.00016 -0.00057
K2 -0.00002 0.00115 0.00080
K3 0.00022 -0.00026 0.00075
K4 0.00125 0.00015 0.00128

Cl25 moved by -0.01500 0.00002 0.00005
Cl1 -0.00086 0.00022 0.00053
Cl2 0.00068 -0.00039 -0.00015
Cl3 0.00092 -0.00043 0.00021
Cl4 -0.00406 0.00169 0.00367
Cl5 0.00010 0.00109 -0.00004
Cl6 0.00031 -0.00085 0.00079
Cl7 -0.00016 -0.00106 0.00071
Cl8 -0.00052 -0.00022 0.00077
Cl9 -0.00057 0.00040 0.00114
Cl10 0.00053 0.00080 0.00045
Cl11 0.00093 0.00021 -0.00038
Cl12 -0.00017 0.00030 0.00085
Cl13 -0.00149 0.00035 0.00032
Cl14 0.00199 -0.00105 -0.00094
Cl15 0.00057 -0.00023 -0.00056
Cl16 0.00018 -0.00050 -0.00044
Cl17 0.00004 0.00008 -0.00290
Cl18 0.00028 -0.00098 0.00061
Cl19 -0.00024 -0.00151 0.00004
Cl20 -0.00162 -0.00381 -0.00284
Cl21 -0.00031 0.00051 0.00063
Cl22 -0.00004 0.00097 -0.00059
Cl23 0.00070 -0.00016 0.00008
Cl24 -0.00060 -0.00023 0.00032
Cl25 0.07271 -0.02854 -0.00169
Cl26 -0.00359 0.00083 -0.00205
Cl27 0.00065 -0.00067 -0.00063
Cl28 -0.00480 0.00393 0.00549
Cl29 -0.00507 -0.00133 -0.00244
Cl30 -0.00165 0.00286 -0.00076
Cl31 0.00072 0.00332 0.00057
Cl32 -0.00190 0.00020 -0.00309
Cl33 -0.00050 0.00088 0.00015
Cl34 -0.00007 0.00085 -0.00055
Cl35 0.00076 0.00022 -0.00116
Cl36 -0.00077 -0.00012 0.00089
Rb1 -0.00025 -0.00074 -0.00008
Rb2 -0.00007 -0.00006 0.00012
Rb3 0.00313 -0.00013 0.00118
Rb4 -0.00173 -0.00059 0.00073
Tl1 0.00027 0.00071 0.00052
Tl2 -0.00035 -0.00038 -0.00040
Tl3 -0.00038 0.00034 -0.00075
Tl4 -0.00053 0.00023 0.00029
V1 -0.00017 0.00002 -0.00148
V2 -0.00016 -0.00019 -0.00074
V3 0.00254 0.00069 0.00131
V4 -0.00037 -0.00018 -0.00096
V5 0.00055 0.00070 0.00139
V6 0.00003 0.00014 0.00006
V7 -0.00005 0.00017 -0.00069
V8 0.00034 -0.00069 0.00156
V9 -0.04511 0.01614 -0.00329
V10 -0.00045 -0.00043 0.00049
V11 -0.01033 0.00542 0.00527
V12 -0.00007 0.00004 0.00005
K1 0.00031 0.00048 -0.00052
K2 0.00056 0.00000 0.00026
K3 0.00025 0.00160 -0.00080
K4 -0.00101 -0.00089 -0.00047

Cl25 moved by 0.00473 0.01423 -0.00001
Cl1 -0.00030 0.00038 0.00107
Cl2 0.00047 -0.00038 0.00018
Cl3 0.00088 -0.00035 0.00025
Cl4 0.00022 -0.00059 -0.00037
Cl5 0.00006 0.00106 0.00021
Cl6 0.00044 -0.00032 0.00101
Cl7 0.00041 -0.00129 0.00110
Cl8 -0.00058 -0.00012 0.00104
Cl9 -0.00044 0.00070 0.00109
Cl10 0.00025 0.00093 0.00012
Cl11 0.00104 0.00071 -0.00056
Cl12 -0.00026 0.00019 0.00096
Cl13 -0.00065 0.00012 0.00060
Cl14 0.00005 0.00049 0.00196
Cl15 0.00071 -0.00040 -0.00057
Cl16 0.00029 -0.00039 0.00033
Cl17 0.00015 -0.00075 0.00045
Cl18 0.00038 -0.00098 0.00036
Cl19 -0.00002 -0.00099 0.00064
Cl20 0.00204 0.00331 0.00277
Cl21 -0.00025 0.00071 0.00039
Cl22 0.00004 0.00120 -0.00047
Cl23 0.00073 -0.00021 0.00006
Cl24 -0.00024 0.00024 -0.00003
Cl25 0.00322 -0.05094 -0.02300
Cl26 0.00062 -0.00246 -0.00086
Cl27 0.00052 0.00079 -0.00054
Cl28 -0.00004 -0.00276 -0.00256
Cl29 0.00429 0.00056 0.00045
Cl30 -0.00216 0.00205 -0.00097
Cl31 -0.00720 0.00800 -0.00032
Cl32 -0.00105 -0.00117 0.00084
Cl33 -0.00068 0.00124 0.00016
Cl34 -0.00002 0.00140 -0.00086
Cl35 0.00062 0.00047 -0.00122
Cl36 -0.00088 0.00017 0.00085
Rb1 0.00000 -0.00037 0.00018
Rb2 0.00033 0.00011 -0.00021
Rb3 -0.00005 0.00089 0.00100
Rb4 0.00010 0.00120 -0.00021
Tl1 0.00028 0.00049 -0.00053
Tl2 -0.00034 -0.00041 -0.00041
Tl3 -0.00054 0.00047 -0.00105
Tl4 -0.00046 -0.00160 0.00058
V1 -0.00032 -0.00017 -0.00119
V2 -0.00024 -0.00060 -0.00062
V3 -0.00002 0.00123 -0.00095
V4 -0.00015 -0.00023 -0.00072
V5 -0.00033 0.00045 -0.00130
V6 -0.00028 0.00000 0.00029
V7 -0.00029 0.00015 -0.00123
V8 0.00011 -0.00097 0.00158
V9 -0.00073 0.01171 0.00119
V10 0.00048 -0.00113 0.00069
V11 -0.00121 0.02666 0.01771
V12 -0.00014 -0.00092 -0.00024
K1 -0.00027 -0.00023 -0.00081
K2 0.00062 0.00019 0.00021
K3 0.00021 0.00186 0.00052
K4 0.00063 0.00061 0.00098

Cl25 moved by -0.00473 -0.01423 0.00001
Cl1 -0.00033 0.00037 0.00030
Cl2 0.00044 -0.00025 -0.00050
Cl3 0.00092 -0.00058 0.00020
Cl4 0.00137 0.00136 -0.00104
Cl5 0.00010 0.00099 -0.00051
Cl6 0.00007 -0.00129 0.00064
Cl7 0.00022 -0.00075 0.00082
Cl8 -0.00045 -0.00028 0.00031
Cl9 -0.00052 0.00015 0.00114
Cl10 0.00042 0.00063 0.00071
Cl11 0.00057 -0.00024 -0.00022
Cl12 -0.00023 0.00028 0.00095
Cl13 -0.00130 0.00034 -0.00011
Cl14 0.00053 -0.00204 -0.00351
Cl15 0.00071 -0.00015 -0.00018
Cl16 0.00009 -0.00041 -0.00081
Cl17 -0.00082 0.00270 -0.00196
Cl18 0.00026 -0.00068 0.00061
Cl19 -0.00041 -0.00169 -0.00013
Cl20 -0.00343 -0.00385 -0.00305
Cl21 -0.00042 0.00036 0.00094
Cl22 0.00017 0.00058 -0.00023
Cl23 0.00074 -0.00019 0.00031
Cl24 -0.00044 -0.00039 0.00053
Cl25 -0.00509 0.05107 0.02162
Cl26 0.00041 0.00136 -0.00038
Cl27 0.00027 -0.00191 -0.00084
Cl28 0.00110 0.00283 -0.00040
Cl29 -0.00468 0.00152 -0.00185
Cl30 0.00231 -0.00358 0.00133
Cl31 0.00668 -0.01000 -0.00001
Cl32 -0.00055 0.00079 0.00056
Cl33 -0.00003 -0.00049 -0.00001
Cl34 -0.00003 0.00001 -0.00044
Cl35 0.00073 -0.00029 -0.00083
Cl36 -0.00080 -0.00071 0.00069
Rb1 -0.00071 0.00012 -0.00096
Rb2 -0.00005 -0.00021 0.00067
Rb3 0.00053 -0.00126 0.00024
Rb4 -0.00075 -0.00124 -0.00009
Tl1 0.00029 0.00079 0.00021
Tl2 -0.00037 -0.00028 -0.00065
Tl3 -0.00041 0.00030 -0.00062
Tl4 -0.00019 0.00133 0.00013
V1 -0.00020 -0.00038 0.00007
V2 -0.00004 0.00019 -0.00091
V3 0.00018 -0.00126 0.00029
V4 -0.00031 -0.00015 -0.00115
V5 0.00121 0.00035 0.00228
V6 -0.00006 0.00016 -0.00035
V7 0.00008 0.00027 -0.00010
V8 -0.00032 0.00040 0.00011
V9 0.00170 -0.01190 0.00030
V10 -0.00021 0.00166 0.00058
V11 0.00119 -0.02542 -0.01467
V12 0.00023 0.00097 0.00033
K1 -0.00019 0.00086 -0.00028
K2 -0.00007 0.00096 0.00085
K3 0.00030 -0.00042 -0.00065
K4 -0.00043 -0.00143 -0.00029

Cl25 moved by 0.00332 0.00541 0.01359
Cl1 -0.00037 0.00071 0.00149
Cl2 0.00045 -0.00021 0.00069
Cl3 0.00090 -0.00040 0.00045
Cl4 -0.00285 0.00095 0.00154
Cl5 0.00017 0.00134 0.00053
Cl6 0.00041 -0.00023 0.00107
Cl7 0.00060 -0.00136 0.00162
Cl8 -0.00057 -0.00003 0.00144
Cl9 -0.00049 0.00035 0.00124
Cl10 0.00033 0.00046 0.00069
Cl11 0.00093 0.00040 -0.00064
Cl12 -0.00032 0.00001 0.00142
Cl13 -0.00067 0.00042 0.00100
Cl14 0.00017 0.00249 0.00171
Cl15 0.00084 -0.00057 -0.00032
Cl16 0.00038 -0.00005 0.00079
Cl17 0.00137 0.00181 0.00515
Cl18 0.00026 -0.00113 0.00076
Cl19 0.00006 -0.00077 0.00081
Cl20 0.00239 0.00303 0.00088
Cl21 -0.00034 0.00040 0.00091
Cl22 0.00015 0.00102 -0.00014
Cl23 0.00071 -0.00037 0.00046
Cl24 -0.00042 0.00001 0.00000
Cl25 -0.00490 -0.03884 -0.05658
Cl26 0.00214 -0.00207 -0.00204
Cl27 0.00045 0.00034 -0.00106
Cl28 -0.00643 0.00125 -0.00035
Cl29 0.00343 0.00164 -0.00062
Cl30 -0.00020 -0.00086 -0.00074
Cl31 -0.00309 0.00072 -0.00336
Cl32 0.00332 -0.00212 0.00416
Cl33 -0.00055 0.00065 -0.00009
Cl34 0.00000 0.00112 -0.00104
Cl35 0.00072 0.00017 -0.00116
Cl36 -0.00088 0.00013 0.00061
Rb1 -0.00026 0.00027 -0.00013
Rb2 0.00052 -0.00014 -0.00086
Rb3 -0.00066 0.00071 0.00154
Rb4 -0.00025 0.00043 0.00168
Tl1 0.00028 0.00053 -0.00170
Tl2 -0.00037 -0.00007 -0.00109
Tl3 -0.00062 0.00049 -0.00159
Tl4 -0.00044 -0.00140 0.00091
V1 -0.00039 -0.00042 -0.00208
V2 -0.00024 -0.00030 -0.00099
V3 -0.00056 0.00056 -0.00075
V4 -0.00022 0.00006 -0.00148
V5 -0.00109 -0.00085 -0.00129
V6 -0.00027 0.00028 -0.00014
V7 -0.00046 -0.00030 -0.00189
V8 -0.00001 -0.00045 0.00126
V9 0.00785 0.00236 0.01115
V10 0.00056 -0.00035 0.00109
V11 -0.00299 0.02703 0.03136
V12 -0.00003 -0.00055 0.00016
K1 -0.00032 -0.00042 -0.00051
K2 0.00058 -0.00004 0.00061
K3 0.00050 0.00174 0.00118
K4 0.00079 0.00040 0.00225

Cl25 moved by -0.00332 -0.00541 -0.01359
Cl1 -0.00026 0.00005 -0.00012
Cl2 0.00046 -0.00041 -0.00102
Cl3 0.00089 -0.00053 0.00000
Cl4 0.00453 -0.00021 -0.00298
Cl5 -0.00001 0.00071 -0.00082
Cl6 0.00009 -0.00139 0.00059
Cl7 0.00002 -0.00068 0.00031
Cl8 -0.00046 -0.00036 -0.00009
Cl9 -0.00047 0.00050 0.00100
Cl10 0.00035 0.00111 0.00014
Cl11 0.00069 0.00007 -0.00014
Cl12 -0.00017 0.00046 0.00048
Cl13 -0.00128 0.00003 -0.00051
Cl14 0.00041 -0.00398 -0.00326
Cl15 0.00059 0.00001 -0.00043
Cl16 0.00000 -0.00075 -0.00126
Cl17 -0.00201 0.00019 -0.00648
Cl18 0.00038 -0.00055 0.00020
Cl19 -0.00049 -0.00191 -0.00030
Cl20 -0.00379 -0.00362 -0.00123
Cl21 -0.00033 0.00067 0.00041
Cl22 0.00006 0.00077 -0.00057
Cl23 0.00076 -0.00003 -0.00009
Cl24 -0.00025 -0.00016 0.00049
Cl25 0.00339 0.03795 0.05449
Cl26 -0.00111 0.00098 0.00081
Cl27 0.00034 -0.00144 -0.00032
Cl28 0.00738 -0.00117 -0.00257
Cl29 -0.00377 0.00044 -0.00075
Cl30 0.00028 -0.00061 0.00108
Cl31 0.00276 -0.00303 0.00297
Cl32 -0.00504 0.00179 -0.00287
Cl33 -0.00017 0.00010 0.00024
Cl34 -0.00005 0.00030 -0.00026
Cl35 0.00063 0.00001 -0.00089
Cl36 -0.00080 -0.00067 0.00094
Rb1 -0.00046 -0.00053 -0.00067
Rb2 -0.00024 0.00004 0.00131
Rb3 0.00115 -0.00107 -0.00030
Rb4 -0.00039 -0.00044 -0.00205
Tl1 0.00029 0.00075 0.00139
Tl2 -0.00034 -0.00062 0.00003
Tl3 -0.00033 0.00029 -0.00008
Tl4 -0.00021 0.00112 -0.00019
V1 -0.00014 -0.00013 0.00096
V2 -0.00004 -0.00011 -0.00054
V3 0.00074 -0.00057 0.00007
V4 -0.00024 -0.00044 -0.00039
V5 0.00194 0.00164 0.00228
V6 -0.00007 -0.00011 0.00008
V7 0.00025 0.00072 0.00056
V8 -0.00019 -0.00012 0.00045
V9 -0.00705 -0.00243 -0.00966
V10 -0.00029 0.00087 0.00017
V11 0.00282 -0.02456 -0.02744
V12 0.00012 0.00059 -0.00008
K1 -0.00014 0.00105 -0.00058
K2 -0.00004 0.00119 0.00046
K3 -0.00006 -0.00042 -0.00122
K4 -0.00063 -0.00137 -0.00173

Cl26 moved by 0.01500 -0.00002 -0.00005
Cl1 -0.00202 0.00068 0.00085
Cl2 0.00101 -0.00043 -0.00025
Cl3 0.00102 -0.00042 0.00019
Cl4 0.00199 0.00408 0.00206
Cl5 0.00018 0.00119 0.00005
Cl6 0.00031 -0.00100 0.00080
Cl7 -0.00008 -0.00014 0.00344
Cl8 -0.00049 -0.00013 0.00091
Cl9 -0.00033 -0.00018 0.00145
Cl10 0.00073 0.00073 0.00061
Cl11 0.00112 0.00011 -0.00048
Cl12 -0.00016 0.00020 0.00103
Cl13 -0.00118 0.00025 0.00024
Cl14 0.00090 -0.00058 -0.00064
Cl15 0.00069 -0.00017 -0.00041
Cl16 0.00023 -0.00041 -0.00031
Cl17 0.00019 0.00109 -0.00047
Cl18 0.00025 -0.00097 0.00066
Cl19 -0.00018 -0.00143 0.00014
Cl20 0.00366 -0.00154 -0.00435
Cl21 -0.00024 0.00050 0.00071
Cl22 0.00001 0.00095 -0.00042
Cl23 0.00063 -0.00020 0.00015
Cl24 -0.00045 -0.00014 0.00035
Cl25 0.00312 -0.00068 0.00120
Cl26 -0.07356 0.02532 0.00180
Cl27 0.00057 -0.00094 -0.00073
Cl28 0.00162 -0.00031 0.00208
Cl29 -0.00116 -0.00363 -0.00177
Cl30 0.00012 -0.00076 0.00014
Cl31 0.00510 0.00115 0.00139
Cl32 0.00460 -0.00431 -0.00711
Cl33 -0.00047 0.00055 0.00012
Cl34 -0.00046 -0.00079 -0.00102
Cl35 0.00063 0.00003 -0.00104
Cl36 -0.00092 -0.00027 0.00080
Rb1 0.00169 0.00057 -0.00091
Rb2 0.00012 -0.00012 -0.00005
Rb3 0.00134 -0.00006 0.00040
Rb4 -0.00049 0.00050 -0.00050
Tl1 0.00064 0.00060 0.00060
Tl2 -0.00059 -0.00022 -0.00085
Tl3 -0.00042 0.00043 -0.00099
Tl4 -0.00074 0.00015 0.00040
V1 -0.00031 -0.00058 -0.00153
V2 -0.00053 -0.00004 -0.00087
V3 0.01148 -0.00537 -0.00436
V4 -0.00034 -0.00012 -0.00102
V5 0.00029 0.00012 0.00141
V6 -0.00010 0.00012 -0.00007
V7 -0.00019 0.00027 -0.00067
V8 0.00005 -0.00039 0.00076
V9 0.04145 -0.01523 0.00435
V10 0.00042 0.00066 0.00068
V11 -0.00247 -0.00068 -0.00067
V12 -0.00018 0.00070 0.00006
K1 0.00014 0.00034 -0.00035
K2 0.00088 0.00022 0.00036
K3 0.00154 0.00051 0.00093
K4 -0.00065 0.00023 0.00073

Cl26 moved by -0.01500 0.00002 0.00005
Cl1 0.00139 0.00009 0.00053
Cl2 -0.00010 -0.00020 -0.00007
Cl3 0.00078 -0.00051 0.00027
Cl4 -0.00037 -0.00340 -0.00353
Cl5 -0.00002 0.00086 -0.00034
Cl6 0.00020 -0.00060 0.00086
Cl7 0.00074 -0.00190 -0.00149
Cl8 -0.00053 -0.00026 0.00045
Cl9 -0.00063 0.00104 0.00079
Cl10 -0.00006 0.00084 0.00021
Cl11 0.00049 0.00037 -0.00030
Cl12 -0.00033 0.00028 0.00088
Cl13 -0.00078 0.00020 0.00027
Cl14 -0.00031 -0.00097 -0.00094
Cl15 0.00073 -0.00038 -0.00034
Cl16 0.00015 -0.00039 -0.00016
Cl17 -0.00085 0.00088 -0.00099
Cl18 0.00039 -0.00070 0.00031
Cl19 -0.00026 -0.00125 0.00038
Cl20 -0.00518 0.00097 0.00412
Cl21 -0.00043 0.00056 0.00061
Cl22 0.00021 0.00083 -0.00028
Cl23 0.00084 -0.00020 0.00022
Cl24 -0.00022 -0.00001 0.00014
Cl25 -0.00502 0.00180 -0.00140
Cl26 0.07178 -0.02526 -0.00360
Cl27 0.00022 -0.00016 -0.00065
Cl28 -0.00067 0.00040 -0.00497
Cl29 0.00079 0.00575 0.00039
Cl30 -0.00002 -0.00073 0.00021
Cl31 -0.00539 -0.00332 -0.00173
Cl32 -0.00613 0.00385 0.00833
Cl33 -0.00025 0.00021 0.00002
Cl34 0.00042 0.00220 -0.00028
Cl35 0.00072 0.00015 -0.00101
Cl36 -0.00076 -0.00026 0.00075
Rb1 -0.00238 -0.00076 0.00008
Rb2 0.00016 0.00002 0.00050
Rb3 -0.00087 -0.00030 0.00086
Rb4 -0.00013 -0.00046 0.00010
Tl1 -0.00006 0.00069 -0.00092
Tl2 -0.00013 -0.00047 -0.00022
Tl3 -0.00053 0.00034 -0.00068
Tl4 0.00009 -0.00044 0.00031
V1 -0.00022 0.00003 0.00041
V2 0.00025 -0.00039 -0.00065
V3 -0.01142 0.00553 0.00385
V4 -0.00011 -0.00026 -0.00085
V5 0.00058 0.00067 -0.00045
V6 -0.00025 0.00005 0.00002
V7 -0.00002 0.00015 -0.00067
V8 -0.00026 -0.00018 0.00094
V9 -0.03753 0.01380 -0.00232
V10 -0.00015 -0.00014 0.00059
V11 0.00269 0.00088 0.00249
V12 0.00026 -0.00067 0.00002
K1 -0.00060 0.00029 -0.00073
K2 -0.00034 0.00093 0.00071
K3 -0.00143 0.00087 -0.00108
K4 0.00087 -0.00097 0.00008

Cl26 moved by 0.00473 0.01423 -0.00001
Cl1 -0.00062 0.00145 0.00357
Cl2 0.00078 -0.00044 0.00014
Cl3 0.00103 -0.00012 -0.00003
Cl4 0.00380 0.00371 0.00215
Cl5 0.00036 0.00143 0.00022
Cl6 0.00015 -0.00026 0.00070
Cl7 0.00085 -0.00275 0.00213
Cl8 -0.00043 -0.00025 0.00124
Cl9 -0.00091 0.00076 0.00068
Cl10 0.00045 0.00065 0.00017
Cl11 0.00078 0.00050 -0.00053
Cl12 -0.00022 0.00025 0.00079
Cl13 -0.00095 0.00015 0.00043
Cl14 0.00035 -0.00080 -0.00044
Cl15 0.00074 -0.00011 -0.00051
Cl16 0.00012 -0.00033 0.00003
Cl17 -0.00019 0.00073 -0.00059
Cl18 0.00029 -0.00081 0.00041
Cl19 -0.00016 -0.00138 0.00060
Cl20 -0.00119 -0.00098 0.00026
Cl21 -0.00032 0.00045 0.00065
Cl22 0.00011 0.00093 -0.00022
Cl23 0.00069 -0.00031 -0.00019
Cl24 -0.00032 0.00025 0.00004
Cl25 -0.00100 -0.00129 -0.00039
Cl26 0.00134 -0.05506 -0.02217
Cl27 -0.00002 0.00036 -0.00073
Cl28 0.00023 -0.00087 -0.00140
Cl29 -0.00576 0.00913 -0.00037
Cl30 0.00035 -0.00014 0.00007
Cl31 0.00451 -0.00174 0.00106
Cl32 -0.00117 -0.00297 -0.00047
Cl33 -0.00026 0.00078 0.00025
Cl34 -0.00108 0.00647 0.00032
Cl35 0.00077 0.00035 -0.00075
Cl36 -0.00072 0.00032 0.00065
Rb1 0.00053 0.00122 -0.00052
Rb2 0.00014 -0.00033 -0.00009
Rb3 0.00108 0.00266 -0.00110
Rb4 -0.00022 0.00000 -0.00002
Tl1 0.00052 0.00101 -0.00057
Tl2 -0.00054 -0.00005 -0.00079
Tl3 -0.00055 0.00008 -0.00068
Tl4 -0.00009 -0.00056 -0.00007
V1 -0.00097 -0.00006 -0.00230
V2 0.00004 -0.00050 -0.00046
V3 -0.00088 0.02857 0.01807
V4 -0.00026 -0.00021 -0.00064
V5 0.00031 0.00050 -0.00009
V6 -0.00014 0.00005 0.00028
V7 -0.00029 0.00019 -0.00111
V8 -0.00024 -0.00079 0.00075
V9 -0.00148 0.01113 0.00075
V10 -0.00042 -0.00111 0.00044
V11 -0.00004 0.00124 0.00025
V12 0.00047 -0.00105 0.00072
K1 -0.00047 -0.00088 -0.00051
K2 -0.00004 -0.00002 -0.00102
K3 0.00103 0.00157 0.00065
K4 0.00013 -0.00069 0.00027

Cl26 moved by -0.00473 -0.01423 0.00001
Cl1 0.00000 -0.00069 -0.00224
Cl2 0.00013 -0.00019 -0.00046
Cl3 0.00077 -0.00081 0.00047
Cl4 -0.00223 -0.00303 -0.00365
Cl5 -0.00019 0.00062 -0.00051
Cl6 0.00036 -0.00135 0.00096
Cl7 -0.00021 0.00073 -0.00016
Cl8 -0.00061 -0.00014 0.00012
Cl9 -0.00005 0.00010 0.00156
Cl10 0.00023 0.00091 0.00066
Cl11 0.00084 -0.00003 -0.00025
Cl12 -0.00028 0.00023 0.00111
Cl13 -0.00100 0.00031 0.00007
Cl14 0.00025 -0.00076 -0.00114
Cl15 0.00069 -0.00044 -0.00024
Cl16 0.00026 -0.00046 -0.00051
Cl17 -0.00047 0.00124 -0.00087
Cl18 0.00035 -0.00086 0.00055
Cl19 -0.00027 -0.00130 -0.00008
Cl20 -0.00021 0.00035 -0.00063
Cl21 -0.00035 0.00062 0.00067
Cl22 0.00010 0.00085 -0.00048
Cl23 0.00078 -0.00009 0.00056
Cl24 -0.00036 -0.00040 0.00046
Cl25 -0.00097 0.00245 0.00017
Cl26 -0.00054 0.05490 0.02220
Cl27 0.00081 -0.00144 -0.00065
Cl28 0.00073 0.00096 -0.00153
Cl29 0.00559 -0.00724 -0.00104
Cl30 -0.00025 -0.00134 0.00027
Cl31 -0.00479 -0.00048 -0.00140
Cl32 -0.00052 0.00261 0.00189
Cl33 -0.00046 -0.00002 -0.00010
Cl34 0.00099 -0.00487 -0.00158
Cl35 0.00057 -0.00017 -0.00130
Cl36 -0.00096 -0.00085 0.00089
Rb1 -0.00114 -0.00133 -0.00037
Rb2 0.00014 0.00022 0.00055
Rb3 -0.00065 -0.00312 0.00250
Rb4 -0.00040 0.00003 -0.00038
Tl1 0.00005 0.00028 0.00025
Tl2 -0.00018 -0.00064 -0.00028
Tl3 -0.00040 0.00070 -0.00099
Tl4 -0.00056 0.00028 0.00078
V1 0.00045 -0.00050 0.00118
V2 -0.00032 0.00009 -0.00107
V3 0.00131 -0.02966 -0.02002
V4 -0.00020 -0.00017 -0.00122
V5 0.00056 0.00029 0.00107
V6 -0.00020 0.00012 -0.00033
V7 0.00008 0.00023 -0.00023
V8 0.00003 0.00022 0.00095
V9 0.00205 -0.01101 0.00071
V10 0.00068 0.00162 0.00082
V11 0.00025 -0.00102 0.00159
V12 -0.00038 0.00108 -0.00063
K1 0.00001 0.00151 -0.00057
K2 0.00058 0.00116 0.00206
K3 -0.00058 -0.00022 -0.00067
K4 0.00009 -0.00006 0.00053

Cl26 moved by 0.00332 0.00541 0.01359
Cl1 -0.00049 0.00340 0.00335
Cl2 0.00074 -0.00015 0.00048
Cl3 0.00092 -0.00037 0.00024
Cl4 0.00408 0.00349 0.00041
Cl5 0.00052 0.00162 0.00035
Cl6 0.00012 -0.00052 0.00061
Cl7 0.00222 -0.00050 0.00733
Cl8 -0.00032 0.00004 0.00170
Cl9 -0.00044 0.00003 0.00091
Cl10 0.00040 0.00046 0.00047
Cl11 0.00085 0.00036 -0.00082
Cl12 -0.00024 0.00009 0.00109
Cl13 -0.00102 0.00050 0.00107
Cl14 0.00034 -0.00042 -0.00012
Cl15 0.00067 -0.00051 0.00000
Cl16 0.00011 -0.00020 0.00041
Cl17 -0.00009 0.00083 -0.00021
Cl18 0.00030 -0.00112 0.00087
Cl19 -0.00013 -0.00114 0.00089
Cl20 -0.00365 0.00040 0.00173
Cl21 -0.00019 0.00034 0.00095
Cl22 0.00015 0.00078 0.00013
Cl23 0.00060 -0.00047 0.00042
Cl24 -0.00035 -0.00012 0.00034
Cl25 0.00071 -0.00092 -0.00157
Cl26 -0.00439 -0.03965 -0.05614
Cl27 0.00022 -0.00013 -0.00092
Cl28 0.00455 -0.00181 0.00162
Cl29 -0.00265 0.00229 -0.00357
Cl30 0.00011 -0.00076 -0.00003
Cl31 0.00363 -0.00049 -0.00017
Cl32 -0.00710 0.00101 0.00178
Cl33 -0.00032 0.00069 0.00011
Cl34 -0.00087 0.00463 -0.00083
Cl35 0.00071 0.00023 -0.00060
Cl36 -0.00070 0.00001 0.00041
Rb1 -0.00051 -0.00039 0.00131
Rb2 0.00013 -0.00042 -0.00072
Rb3 0.00043 0.00015 0.00186
Rb4 -0.00037 0.00057 -0.00031
Tl1 0.00082 0.00083 -0.00146
Tl2 -0.00083 0.00030 -0.00169
Tl3 -0.00048 0.00037 -0.00126
Tl4 -0.00018 -0.00076 0.00011
V1 -0.00168 -0.00129 -0.00221
V2 -0.00021 -0.00012 -0.00052
V3 -0.00238 0.02841 0.03221
V4 -0.00026 0.00007 -0.00129
V5 0.00026 0.00010 -0.00085
V6 -0.00026 0.00036 -0.00045
V7 -0.00043 -0.00029 -0.00178
V8 -0.00011 -0.00031 0.00050
V9 0.00639 0.00201 0.00996
V10 -0.00020 -0.00046 0.00068
V11 -0.00074 0.00042 0.00051
V12 0.00029 -0.00028 0.00123
K1 -0.00023 -0.00047 -0.00005
K2 -0.00010 -0.00096 -0.00133
K3 0.00168 0.00107 0.00202
K4 -0.00002 -0.00080 0.00084

Cl26 moved by -0.00332 -0.00541 -0.01359
Cl1 -0.00013 -0.00269 -0.00202
Cl2 0.00016 -0.00047 -0.00079
Cl3 0.00088 -0.00056 0.00021
Cl4 -0.00249 -0.00278 -0.00184
Cl5 -0.00036 0.00043 -0.00063
Cl6 0.00039 -0.00109 0.00105
Cl7 -0.00163 -0.00156 -0.00555
Cl8 -0.00071 -0.00044 -0.00035
Cl9 -0.00052 0.00082 0.00133
Cl10 0.00027 0.00110 0.00036
Cl11 0.00077 0.00011 0.00004
Cl12 -0.00026 0.00039 0.00082
Cl13 -0.00094 -0.00004 -0.00057
Cl14 0.00026 -0.00113 -0.00146
Cl15 0.00075 -0.00004 -0.00075
Cl16 0.00027 -0.00060 -0.00088
Cl17 -0.00057 0.00114 -0.00125
Cl18 0.00034 -0.00056 0.00009
Cl19 -0.00030 -0.00154 -0.00037
Cl20 0.00217 -0.00102 -0.00208
Cl21 -0.00048 0.00073 0.00037
Cl22 0.00006 0.00100 -0.00083
Cl23 0.00086 0.00008 -0.00005
Cl24 -0.00033 -0.00003 0.00015
Cl25 -0.00267 0.00207 0.00133
Cl26 0.00512 0.04101 0.05721
Cl27 0.00057 -0.00096 -0.00045
Cl28 -0.00347 0.00185 -0.00446
Cl29 0.00231 -0.00012 0.00222
Cl30 -0.00002 -0.00072 0.00037
Cl31 -0.00394 -0.00172 -0.00020
Cl32 0.00550 -0.00138 -0.00040
Cl33 -0.00040 0.00007 0.00003
Cl34 0.00081 -0.00316 -0.00049
Cl35 0.00063 -0.00005 -0.00146
Cl36 -0.00097 -0.00054 0.00113
Rb1 -0.00020 0.00014 -0.00208
Rb2 0.00014 0.00031 0.00117
Rb3 0.00004 -0.00053 -0.00060
Rb4 -0.00025 -0.00053 -0.00008
Tl1 -0.00025 0.00045 0.00114
Tl2 0.00011 -0.00099 0.00063
Tl3 -0.00047 0.00041 -0.00042
Tl4 -0.00047 0.00048 0.00061
V1 0.00118 0.00074 0.00109
V2 -0.00007 -0.00029 -0.00101
V3 0.00296 -0.03088 -0.03511
V4 -0.00020 -0.00045 -0.00058
V5 0.00062 0.00069 0.00182
V6 -0.00008 -0.00019 0.00040
V7 0.00022 0.00071 0.00043
V8 -0.00010 -0.00026 0.00120
V9 -0.00567 -0.00202 -0.00848
V10 0.00046 0.00098 0.00060
V11 0.00094 -0.00022 0.00134
V12 -0.00020 0.00032 -0.00114
K1 -0.00023 0.00111 -0.00104
K2 0.00064 0.00208 0.00237
K3 -0.00131 0.00029 -0.00205
K4 0.00023 0.00005 -0.00004

Cl27 moved by 0.01500 -0.00002 -0.00005
Cl1 -0.00016 0.00035 0.00081
Cl2 0.00041 -0.00030 -0.00019
Cl3 0.00140 -0.00062 0.00010
Cl4 0.00113 0.00055 -0.00083
Cl5 0.00008 0.00120 -0.00037
Cl6 -0.00023 0.00008 0.00302
Cl7 0.00048 -0.00110 0.00115
Cl8 -0.00049 -0.00023 0.00071
Cl9 -0.00214 0.00067 0.00125
Cl10 0.00038 0.00090 0.00064
Cl11 0.00177 0.00367 0.00214
Cl12 -0.00026 0.00031 0.00111
Cl13 -0.00104 0.00025 0.00025
Cl14 0.00066 -0.00017 -0.00111
Cl15 0.00119 -0.00011 -0.00014
Cl16 0.00010 -0.00043 -0.00022
Cl17 -0.00037 0.00111 -0.00071
Cl18 0.00029 -0.00087 0.00041
Cl19 -0.00072 -0.00115 -0.00020
Cl20 -0.00095 0.00011 -0.00011
Cl21 -0.00053 0.00057 0.00066
Cl22 0.00075 0.00072 -0.00024
Cl23 0.00072 -0.00019 0.00009
Cl24 0.00372 -0.00088 -0.00335
Cl25 -0.00123 0.00079 -0.00007
Cl26 0.00068 -0.00104 -0.00066
Cl27 -0.07385 0.02863 0.00029
Cl28 0.00048 -0.00002 -0.00152
Cl29 0.00184 -0.00297 0.00034
Cl30 0.00530 0.00153 0.00201
Cl31 -0.00009 -0.00122 -0.00021
Cl32 -0.00089 -0.00032 0.00081
Cl33 0.00392 -0.00125 0.00166
Cl34 -0.00088 -0.00346 -0.00132
Cl35 0.00162 -0.00036 0.00257
Cl36 0.00524 -0.00427 -0.00658
Rb1 -0.00071 0.00051 -0.00011
Rb2 0.00004 -0.00008 0.00025
Rb3 -0.00023 -0.00044 0.00059
Rb4 0.00064 0.00052 0.00077
Tl1 0.00027 0.00072 -0.00017
Tl2 -0.00037 -0.00037 -0.00115
Tl3 -0.00020 0.00033 -0.00077
Tl4 -0.00039 -0.00142 0.00146
V1 -0.00045 -0.00035 -0.00053
V2 -0.00023 -0.00044 -0.00160
V3 -0.00041 0.00036 -0.00102
V4 -0.00028 -0.00012 -0.00088
V5 0.00059 0.00015 0.00061
V6 -0.00022 -0.00007 0.00069
V7 0.00010 0.00010 -0.00048
V8 -0.00243 -0.00078 -0.00094
V9 0.00094 0.00061 0.00086
V10 0.04554 -0.01635 0.00455
V11 0.00013 -0.00016 0.00074
V12 0.01029 -0.00500 -0.00408
K1 -0.00292 0.00026 -0.00103
K2 0.00011 0.00120 0.00016
K3 0.00037 0.00047 -0.00002
K4 0.00150 -0.00011 -0.00010

Cl27 moved by -0.01500 0.00002 0.00005
Cl1 -0.00047 0.00041 0.00055
Cl2 0.00050 -0.00033 -0.00013
Cl3 0.00040 -0.00030 0.00035
Cl4 0.00049 0.00019 -0.00059
Cl5 0.00008 0.00085 0.00008
Cl6 0.00076 -0.00169 -0.00135
Cl7 0.00015 -0.00094 0.00078
Cl8 -0.00054 -0.00016 0.00064
Cl9 0.00118 0.00020 0.00101
Cl10 0.00030 0.00066 0.00020
Cl11 -0.00016 -0.00326 -0.00297
Cl12 -0.00023 0.00017 0.00080
Cl13 -0.00091 0.00020 0.00026
Cl14 -0.00006 -0.00139 -0.00046
Cl15 0.00023 -0.00044 -0.00060
Cl16 0.00028 -0.00038 -0.00026
Cl17 -0.00029 0.00086 -0.00076
Cl18 0.00035 -0.00080 0.00056
Cl19 0.00029 -0.00153 0.00072
Cl20 -0.00048 -0.00074 -0.00025
Cl21 -0.00014 0.00050 0.00066
Cl22 -0.00054 0.00106 -0.00046
Cl23 0.00075 -0.00020 0.00029
Cl24 -0.00448 0.00076 0.00397
Cl25 -0.00072 0.00036 -0.00015
Cl26 0.00033 -0.00005 -0.00058
Cl27 0.07140 -0.02839 -0.00237
Cl28 0.00050 0.00011 -0.00137
Cl29 -0.00216 0.00513 -0.00174
Cl30 -0.00512 -0.00299 -0.00164
Cl31 -0.00028 -0.00099 -0.00015
Cl32 -0.00072 -0.00006 0.00055
Cl33 -0.00459 0.00197 -0.00150
Cl34 0.00077 0.00494 0.00001
Cl35 -0.00030 0.00054 -0.00463
Cl36 -0.00682 0.00366 0.00799
Rb1 0.00000 -0.00077 -0.00068
Rb2 0.00024 -0.00002 0.00020
Rb3 0.00072 0.00008 0.00065
Rb4 -0.00129 -0.00048 -0.00117
Tl1 0.00030 0.00057 -0.00014
Tl2 -0.00035 -0.00033 0.00008
Tl3 -0.00075 0.00044 -0.00091
Tl4 -0.00029 0.00115 -0.00075
V1 -0.00007 -0.00020 -0.00059
V2 -0.00007 0.00001 0.00008
V3 0.00059 -0.00037 0.00036
V4 -0.00019 -0.00027 -0.00099
V5 0.00028 0.00065 0.00036
V6 -0.00013 0.00024 -0.00076
V7 -0.00031 0.00033 -0.00087
V8 0.00223 0.00020 0.00263
V9 -0.00018 -0.00064 0.00062
V10 -0.04195 0.01534 -0.00271
V11 0.00008 0.00036 0.00110
V12 -0.01031 0.00520 0.00432
K1 0.00249 0.00037 -0.00004
K2 0.00044 -0.00006 0.00090
K3 0.00006 0.00086 -0.00001
K4 -0.00129 -0.00060 0.00088

Cl27 moved by 0.00473 0.01423 -0.00001
Cl1 -0.00030 0.00025 0.00041
Cl2 0.00047 -0.00020 -0.00047
Cl3 0.00121 -0.00057 0.00050
Cl4 0.00098 0.00058 -0.00110
Cl5 0.00009 0.00090 -0.00036
Cl6 0.00055 -0.00267 0.00175
Cl7 0.00025 -0.00071 0.00075
Cl8 -0.00054 -0.00020 0.00048
Cl9 -0.00076 0.00138 0.00396
Cl10 0.00054 0.00106 0.00081
Cl11 0.00351 0.00336 0.00213
Cl12 -0.00018 0.00023 0.00151
Cl13 -0.00106 0.00037 0.00029
Cl14 0.00067 0.00026 -0.00117
Cl15 0.00077 -0.00028 0.00005
Cl16 0.00018 -0.00041 -0.00030
Cl17 -0.00009 0.00165 -0.00055
Cl18 0.00019 -0.00081 0.00087
Cl19 -0.00066 -0.00093 -0.00050
Cl20 -0.00058 0.00058 -0.00025
Cl21 -0.00036 0.00039 0.00100
Cl22 0.00049 0.00037 -0.00051
Cl23 0.00066 -0.00016 0.00051
Cl24 -0.00082 -0.00095 0.00067
Cl25 -0.00093 0.00197 0.00029
Cl26 0.00019 0.00032 -0.00052
Cl27 0.00437 -0.05332 -0.02534
Cl28 0.00049 0.00056 -0.00130
Cl29 -0.00283 0.00430 -0.00194
Cl30 0.00483 -0.00138 0.00147
Cl31 -0.00014 -0.00037 -0.00029
Cl32 -0.00086 0.00020 0.00040
Cl33 0.00010 -0.00170 0.00002
Cl34 -0.00606 0.00875 -0.00100
Cl35 0.00041 -0.00079 -0.00093
Cl36 -0.00104 -0.00330 -0.00043
Rb1 -0.00007 -0.00045 -0.00069
Rb2 0.00007 -0.00009 0.00015
Rb3 0.00022 -0.00079 0.00029
Rb4 0.00042 0.00188 0.00190
Tl1 0.00030 0.00062 0.00016
Tl2 -0.00040 -0.00042 -0.00083
Tl3 -0.00021 0.00057 -0.00134
Tl4 -0.00020 0.00139 0.00106
V1 -0.00031 -0.00035 -0.00007
V2 -0.00083 -0.00001 -0.00244
V3 0.00027 -0.00075 0.00054
V4 -0.00038 -0.00020 -0.00146
V5 0.00049 -0.00030 0.00075
V6 -0.00015 0.00035 -0.00066
V7 0.00004 0.00006 -0.00029
V8 -0.00030 0.00115 0.00007
V9 0.00070 -0.00156 0.00074
V10 -0.00239 0.01265 0.00076
V11 -0.00014 -0.00117 0.00039
V12 -0.00134 0.02717 0.01781
K1 -0.00041 0.00130 -0.00011
K2 0.00053 0.00039 0.00099
K3 0.00008 -0.00031 0.00003
K4 0.00029 0.00014 0.00133

Cl27 moved by -0.00473 -0.01423 0.00001
Cl1 -0.00033 0.00050 0.00095
Cl2 0.00044 -0.00042 0.00014
Cl3 0.00059 -0.00036 -0.00005
Cl4 0.00064 0.00017 -0.00033
Cl5 0.00008 0.00115 0.00007
Cl6 -0.00003 0.00108 -0.00005
Cl7 0.00038 -0.00133 0.00117
Cl8 -0.00049 -0.00020 0.00087
Cl9 -0.00019 -0.00052 -0.00175
Cl10 0.00014 0.00050 0.00002
Cl11 -0.00194 -0.00296 -0.00298
Cl12 -0.00031 0.00024 0.00041
Cl13 -0.00089 0.00008 0.00021
Cl14 -0.00008 -0.00182 -0.00040
Cl15 0.00066 -0.00028 -0.00081
Cl16 0.00020 -0.00039 -0.00017
Cl17 -0.00057 0.00032 -0.00091
Cl18 0.00044 -0.00086 0.00010
Cl19 0.00024 -0.00175 0.00101
Cl20 -0.00084 -0.00120 -0.00010
Cl21 -0.00031 0.00067 0.00033
Cl22 -0.00028 0.00142 -0.00020
Cl23 0.00081 -0.00023 -0.00014
Cl24 0.00017 0.00079 -0.00019
Cl25 -0.00102 -0.00079 -0.00050
Cl26 0.00082 -0.00141 -0.00073
Cl27 -0.00364 0.05325 0.02509
Cl28 0.00049 -0.00046 -0.00160
Cl29 0.00247 -0.00218 0.00053
Cl30 -0.00465 -0.00013 -0.00110
Cl31 -0.00023 -0.00183 -0.00008
Cl32 -0.00076 -0.00058 0.00095
Cl33 -0.00084 0.00246 0.00011
Cl34 0.00616 -0.00752 -0.00032
Cl35 0.00091 0.00098 -0.00117
Cl36 -0.00072 0.00279 0.00204
Rb1 -0.00065 0.00018 -0.00010
Rb2 0.00021 -0.00001 0.00031
Rb3 0.00027 0.00044 0.00094
Rb4 -0.00102 -0.00175 -0.00215
Tl1 0.00028 0.00067 -0.00046
Tl2 -0.00031 -0.00027 -0.00022
Tl3 -0.00074 0.00020 -0.00034
Tl4 -0.00054 -0.00180 -0.00024
V1 -0.00021 -0.00020 -0.00104
V2 0.00054 -0.00042 0.00090
V3 -0.00010 0.00074 -0.00119
V4 -0.00008 -0.00019 -0.00041
V5 0.00038 0.00110 0.00022
V6 -0.00019 -0.00019 0.00061
V7 -0.00026 0.00037 -0.00105
V8 0.00011 -0.00170 0.00164
V9 0.00007 0.00151 0.00074
V10 0.00248 -0.01196 0.00050
V11 0.00035 0.00137 0.00144
V12 0.00165 -0.02819 -0.01899
K1 -0.00005 -0.00065 -0.00097
K2 0.00002 0.00074 0.00007
K3 0.00036 0.00163 -0.00006
K4 -0.00005 -0.00081 -0.00060

Cl27 moved by 0.00332 0.00541 0.01359
Cl1 -0.00017 0.00003 0.00068
Cl2 0.00047 -0.00042 0.00004
Cl3 0.00122 -0.00020 0.00093
Cl4 0.00079 0.00034 -0.00101
Cl5 0.00004 0.00072 0.00013
Cl6 0.00181 0.00005 0.00692
Cl7 0.00035 -0.00087 0.00113
Cl8 -0.00057 -0.00032 0.00098
Cl9 -0.00064 0.00343 0.00391
Cl10 0.00065 0.00132 0.00101
Cl11 0.00404 0.00342 0.00033
Cl12 -0.00008 0.00058 0.00201
Cl13 -0.00097 0.00019 0.00056
Cl14 0.00023 -0.00102 -0.00055
Cl15 0.00071 0.00014 0.00049
Cl16 0.00011 -0.00065 0.00027
Cl17 -0.00006 0.00159 -0.00050
Cl18 0.00021 -0.00061 0.00120
Cl19 -0.00022 -0.00158 0.00053
Cl20 -0.00051 -0.00036 -0.00035
Cl21 -0.00037 0.00060 0.00144
Cl22 0.00039 0.00064 0.00026
Cl23 0.00066 -0.00001 0.00090
Cl24 -0.00317 0.00013 0.00216
Cl25 -0.00103 0.00128 -0.00037
Cl26 0.00037 -0.00029 -0.00080
Cl27 -0.00468 -0.04135 -0.05937
Cl28 0.00040 0.00041 -0.00162
Cl29 -0.00034 0.00071 -0.00161
Cl30 0.00380 -0.00024 0.00027
Cl31 -0.00023 -0.00072 -0.00059
Cl32 -0.00080 -0.00012 0.00051
Cl33 0.00103 -0.00102 -0.00137
Cl34 -0.00282 0.00267 -0.00373
Cl35 0.00434 -0.00179 0.00209
Cl36 -0.00819 0.00104 0.00213
Rb1 -0.00003 -0.00078 -0.00026
Rb2 0.00003 0.00005 -0.00039
Rb3 0.00011 -0.00079 0.00064
Rb4 0.00089 0.00289 0.00433
Tl1 0.00027 0.00086 -0.00068
Tl2 -0.00035 -0.00051 -0.00194
Tl3 0.00013 0.00028 -0.00232
Tl4 -0.00007 0.00119 0.00169
V1 -0.00038 -0.00006 -0.00065
V2 -0.00164 -0.00137 -0.00249
V3 0.00014 -0.00012 0.00009
V4 -0.00055 -0.00066 -0.00215
V5 0.00021 0.00032 0.00012
V6 -0.00028 -0.00006 -0.00137
V7 -0.00008 0.00050 -0.00121
V8 -0.00077 0.00016 0.00035
V9 0.00088 -0.00054 0.00123
V10 0.00784 0.00237 0.01094
V11 0.00010 -0.00037 0.00107
V12 -0.00304 0.02652 0.03062
K1 -0.00103 0.00118 0.00027
K2 0.00043 0.00094 0.00081
K3 0.00010 -0.00017 0.00036
K4 0.00032 0.00045 0.00192

Cl27 moved by -0.00332 -0.00541 -0.01359
Cl1 -0.00046 0.00072 0.00069
Cl2 0.00044 -0.00020 -0.00036
Cl3 0.00058 -0.00072 -0.00048
Cl4 0.00083 0.00040 -0.00042
Cl5 0.00012 0.00133 -0.00042
Cl6 -0.00133 -0.00169 -0.00540
Cl7 0.00028 -0.00117 0.00080
Cl8 -0.00047 -0.00007 0.00037
Cl9 -0.00031 -0.00263 -0.00171
Cl10 0.00003 0.00024 -0.00017
Cl11 -0.00246 -0.00299 -0.00111
Cl12 -0.00041 -0.00010 -0.00010
Cl13 -0.00098 0.00027 -0.00006
Cl14 0.00037 -0.00053 -0.00103
Cl15 0.00072 -0.00070 -0.00125
Cl16 0.00027 -0.00015 -0.00074
Cl17 -0.00060 0.00040 -0.00096
Cl18 0.00043 -0.00107 -0.00023
Cl19 -0.00022 -0.00110 -0.00002
Cl20 -0.00092 -0.00025 0.00000
Cl21 -0.00031 0.00047 -0.00012
Cl22 -0.00017 0.00113 -0.00097
Cl23 0.00081 -0.00039 -0.00053
Cl24 0.00245 -0.00028 -0.00165
Cl25 -0.00091 -0.00012 0.00016
Cl26 0.00064 -0.00080 -0.00044
Cl27 0.00500 0.04234 0.05992
Cl28 0.00058 -0.00031 -0.00128
Cl29 0.00006 0.00134 0.00024
Cl30 -0.00366 -0.00126 0.00006
Cl31 -0.00014 -0.00148 0.00023
Cl32 -0.00082 -0.00026 0.00084
Cl33 -0.00176 0.00176 0.00149
Cl34 0.00274 -0.00116 0.00246
Cl35 -0.00291 0.00193 -0.00410
Cl36 0.00653 -0.00155 -0.00055
Rb1 -0.00068 0.00051 -0.00054
Rb2 0.00024 -0.00016 0.00085
Rb3 0.00038 0.00043 0.00060
Rb4 -0.00144 -0.00255 -0.00434
Tl1 0.00030 0.00043 0.00037
Tl2 -0.00037 -0.00017 0.00087
Tl3 -0.00108 0.00049 0.00065
Tl4 -0.00058 -0.00146 -0.00097
V1 -0.00014 -0.00049 -0.00048
V2 0.00137 0.00095 0.00096
V3 0.00003 0.00012 -0.00076
V4 0.00010 0.00028 0.00027
V5 0.00067 0.00046 0.00086
V6 -0.00006 0.00023 0.00132
V7 -0.00013 -0.00008 -0.00013
V8 0.00056 -0.00072 0.00137
V9 -0.00010 0.00051 0.00025
V10 -0.00761 -0.00182 -0.00968
V11 0.00010 0.00056 0.00077
V12 0.00352 -0.02887 -0.03275
K1 0.00057 -0.00054 -0.00136
K2 0.00011 0.00020 0.00025
K3 0.00034 0.00150 -0.00040
K4 -0.00010 -0.00116 -0.00114

Cl28 moved by 0.01500 -0.00002 -0.00005
Cl1 -0.00029 0.00047 0.00088
Cl2 0.00047 -0.00039 -0.00021
Cl3 0.00082 -0.00046 0.00013
Cl4 0.00140 0.00042 -0.00086
Cl5 0.00008 0.00101 -0.00027
Cl6 0.00026 -0.00077 0.00080
Cl7 0.00041 -0.00102 0.00123
Cl8 -0.00068 -0.00026 0.00068
Cl9 -0.00040 0.00040 0.00107
Cl10 0.00026 0.00082 0.00027
Cl11 0.00093 0.00039 -0.00055
Cl12 -0.00033 0.00014 0.00109
Cl13 0.00344 -0.00164 -0.00348
Cl14 0.00148 0.00216 0.00135
Cl15 0.00099 -0.00019 -0.00050
Cl16 0.00073 -0.00042 0.00001
Cl17 0.00497 0.00046 0.00199
Cl18 -0.00008 0.00007 -0.00082
Cl19 0.00025 -0.00126 0.00053
Cl20 0.00325 0.00164 -0.00013
Cl21 -0.00045 0.00064 0.00070
Cl22 0.00011 0.00119 -0.00034
Cl23 0.00075 -0.00008 0.00007
Cl24 -0.00026 0.00057 0.00014
Cl25 0.00432 -0.00178 -0.00816
Cl26 0.00165 -0.00118 0.00373
Cl27 0.00039 -0.00054 -0.00079
Cl28 -0.07813 -0.01989 0.01867
Cl29 -0.00051 0.00180 0.00126
Cl30 0.00044 -0.00043 0.00031
Cl31 -0.00105 0.00167 -0.00426
Cl32 -0.00245 -0.00029 0.00099
Cl33 -0.00046 0.00054 0.00015
Cl34 0.00015 0.00070 -0.00065
Cl35 0.00080 -0.00004 -0.00101
Cl36 -0.00080 -0.00025 0.00075
Rb1 0.00000 -0.00004 -0.00024
Rb2 0.00085 0.00007 -0.00006
Rb3 0.00398 0.00145 0.00158
Rb4 0.00147 -0.00060 -0.00018
Tl1 0.00029 0.00051 -0.00039
Tl2 -0.00043 -0.00031 -0.00058
Tl3 -0.00090 0.00028 -0.00067
Tl4 -0.00044 -0.00101 0.00049
V1 -0.00033 -0.00030 -0.00050
V2 -0.00016 -0.00026 -0.00068
V3 0.00004 -0.00045 -0.00122
V4 0.00022 -0.00047 -0.00061
V5 -0.00204 -0.00017 -0.00118
V6 -0.00037 -0.00047 0.00019
V7 -0.00023 0.00104 -0.00020
V8 -0.00035 -0.00058 0.00085
V9 0.01171 0.00085 -0.00585
V10 0.00014 0.00020 0.00061
V11 0.04362 0.01402 -0.00758
V12 -0.00010 0.00002 0.00011
K1 -0.00034 0.00008 -0.00060
K2 0.00113 0.00148 0.00062
K3 -0.00053 0.00050 0.00059
K4 0.00034 -0.00006 0.00077

Cl28 moved by -0.01500 0.00002 0.00005
Cl1 -0.00034 0.00029 0.00049
Cl2 0.00044 -0.00023 -0.00011
Cl3 0.00098 -0.00046 0.00033
Cl4 0.00022 0.00033 -0.00057
Cl5 0.00008 0.00104 -0.00001
Cl6 0.00024 -0.00084 0.00086
Cl7 0.00021 -0.00102 0.00070
Cl8 -0.00035 -0.00013 0.00068
Cl9 -0.00056 0.00045 0.00117
Cl10 0.00042 0.00074 0.00057
Cl11 0.00068 0.00008 -0.00023
Cl12 -0.00016 0.00033 0.00082
Cl13 -0.00548 0.00214 0.00409
Cl14 -0.00091 -0.00371 -0.00292
Cl15 0.00044 -0.00037 -0.00025
Cl16 -0.00035 -0.00038 -0.00047
Cl17 -0.00555 0.00151 -0.00341
Cl18 0.00073 -0.00174 0.00178
Cl19 -0.00068 -0.00142 -0.00001
Cl20 -0.00464 -0.00221 -0.00023
Cl21 -0.00022 0.00043 0.00062
Cl22 0.00010 0.00059 -0.00037
Cl23 0.00072 -0.00032 0.00030
Cl24 -0.00041 -0.00073 0.00035
Cl25 -0.00618 0.00290 0.00780
Cl26 -0.00064 0.00009 -0.00505
Cl27 0.00040 -0.00055 -0.00059
Cl28 0.07630 0.01878 -0.02110
Cl29 0.00023 0.00028 -0.00263
Cl30 -0.00035 -0.00107 0.00003
Cl31 0.00062 -0.00391 0.00394
Cl32 0.00083 -0.00009 0.00039
Cl33 -0.00025 0.00021 -0.00001
Cl34 -0.00019 0.00073 -0.00066
Cl35 0.00054 0.00023 -0.00104
Cl36 -0.00088 -0.00029 0.00079
Rb1 -0.00072 -0.00022 -0.00055
Rb2 -0.00058 -0.00018 0.00052
Rb3 -0.00392 -0.00197 -0.00040
Rb4 -0.00207 0.00057 -0.00021
Tl1 0.00028 0.00078 0.00007
Tl2 -0.00029 -0.00039 -0.00049
Tl3 -0.00005 0.00050 -0.00101
Tl4 -0.00020 0.00073 0.00023
V1 -0.00019 -0.00025 -0.00062
V2 -0.00013 -0.00016 -0.00085
V3 0.00012 0.00044 0.00056
V4 -0.00068 0.00008 -0.00126
V5 0.00293 0.00095 0.00215
V6 0.00003 0.00063 -0.00024
V7 0.00002 -0.00063 -0.00115
V8 0.00014 0.00001 0.00085
V9 -0.01106 -0.00090 0.00753
V10 0.00014 0.00032 0.00066
V11 -0.04013 -0.01240 0.00881
V12 0.00019 0.00001 -0.00003
K1 -0.00012 0.00055 -0.00048
K2 -0.00061 -0.00032 0.00044
K3 0.00098 0.00082 -0.00062
K4 -0.00012 -0.00068 0.00004

Cl28 moved by 0.00473 0.01423 -0.00001
Cl1 -0.00025 0.00038 0.00104
Cl2 0.00049 -0.00028 -0.00004
Cl3 0.00082 -0.00048 0.00001
Cl4 0.00097 0.00031 -0.00047
Cl5 0.00011 0.00094 -0.00004
Cl6 0.00026 -0.00067 0.00080
Cl7 0.00040 -0.00109 0.00110
Cl8 -0.00062 -0.00015 0.00112
Cl9 -0.00049 0.00047 0.00100
Cl10 0.00023 0.00088 0.00010
Cl11 0.00106 0.00059 -0.00068
Cl12 -0.00038 0.00018 0.00084
Cl13 -0.00075 -0.00083 0.00015
Cl14 0.00453 0.00273 0.00145
Cl15 0.00090 -0.00011 -0.00055
Cl16 0.00039 -0.00048 0.00015
Cl17 0.00018 -0.00087 0.00035
Cl18 0.00063 0.00091 -0.00264
Cl19 0.00004 -0.00117 0.00056
Cl20 0.00244 -0.00045 -0.00019
Cl21 -0.00041 0.00085 0.00047
Cl22 0.00015 0.00147 -0.00040
Cl23 0.00083 0.00002 -0.00013
Cl24 0.00015 0.00087 0.00007
Cl25 -0.00301 -0.00173 0.00020
Cl26 0.00054 -0.00156 -0.00074
Cl27 0.00033 -0.00002 -0.00054
Cl28 -0.04293 -0.03721 0.01177
Cl29 0.00039 0.00194 0.00358
Cl30 0.00019 -0.00020 0.00032
Cl31 0.00383 0.00383 -0.00928
Cl32 -0.00141 -0.00167 0.00110
Cl33 -0.00044 0.00099 0.00015
Cl34 -0.00011 0.00115 -0.00091
Cl35 0.00059 0.00069 -0.00101
Cl36 -0.00081 -0.00010 0.00078
Rb1 0.00001 -0.00028 0.00021
Rb2 0.00047 0.00062 -0.00013
Rb3 0.00291 0.00164 0.00137
Rb4 -0.00004 0.00097 -0.00015
Tl1 0.00029 0.00029 -0.00047
Tl2 -0.00033 -0.00062 -0.00046
Tl3 -0.00078 0.00066 -0.00067
Tl4 -0.00053 -0.00145 0.00057
V1 -0.00036 -0.00024 -0.00100
V2 -0.00012 -0.00032 -0.00041
V3 -0.00028 0.00085 -0.00105
V4 0.00033 -0.00061 -0.00027
V5 -0.00116 0.00098 -0.00062
V6 -0.00056 -0.00081 0.00043
V7 -0.00014 0.00048 -0.00089
V8 -0.00049 -0.00105 0.00088
V9 0.00467 0.00951 -0.00299
V10 0.00028 -0.00047 0.00056
V11 0.02657 0.01811 -0.00487
V12 -0.00006 -0.00041 0.00014
K1 -0.00041 -0.00014 -0.00070
K2 0.00082 0.00154 0.00036
K3 -0.00025 0.00098 0.00050
K4 0.00032 -0.00038 0.00019

Cl28 moved by -0.00473 -0.01423 0.00001
Cl1 -0.00038 0.00038 0.00032
Cl2 0.00042 -0.00035 -0.00028
Cl3 0.00098 -0.00044 0.00045
Cl4 0.00065 0.00044 -0.00095
Cl5 0.00006 0.00111 -0.00025
Cl6 0.00024 -0.00093 0.00086
Cl7 0.00023 -0.00094 0.00084
Cl8 -0.00041 -0.00025 0.00024
Cl9 -0.00047 0.00038 0.00124
Cl10 0.00045 0.00068 0.00074
Cl11 0.00055 -0.00011 -0.00010
Cl12 -0.00011 0.00030 0.00107
Cl13 -0.00118 0.00128 0.00032
Cl14 -0.00384 -0.00421 -0.00299
Cl15 0.00052 -0.00044 -0.00020
Cl16 -0.00001 -0.00032 -0.00062
Cl17 -0.00089 0.00284 -0.00183
Cl18 0.00000 -0.00261 0.00368
Cl19 -0.00047 -0.00152 -0.00005
Cl20 -0.00384 -0.00018 -0.00017
Cl21 -0.00026 0.00021 0.00086
Cl22 0.00007 0.00031 -0.00031
Cl23 0.00063 -0.00042 0.00050
Cl24 -0.00083 -0.00104 0.00042
Cl25 0.00098 0.00291 -0.00035
Cl26 0.00050 0.00046 -0.00048
Cl27 0.00046 -0.00108 -0.00084
Cl28 0.04249 0.03682 -0.01455
Cl29 -0.00070 0.00012 -0.00505
Cl30 -0.00009 -0.00129 0.00002
Cl31 -0.00408 -0.00593 0.00872
Cl32 -0.00021 0.00129 0.00027
Cl33 -0.00028 -0.00024 -0.00001
Cl34 0.00006 0.00027 -0.00039
Cl35 0.00076 -0.00051 -0.00104
Cl36 -0.00087 -0.00043 0.00077
Rb1 -0.00072 0.00003 -0.00100
Rb2 -0.00020 -0.00073 0.00059
Rb3 -0.00261 -0.00205 -0.00015
Rb4 -0.00052 -0.00104 -0.00023
Tl1 0.00028 0.00099 0.00015
Tl2 -0.00039 -0.00007 -0.00062
Tl3 -0.00017 0.00011 -0.00100
Tl4 -0.00012 0.00118 0.00015
V1 -0.00016 -0.00031 -0.00012
V2 -0.00016 -0.00009 -0.00112
V3 0.00045 -0.00087 0.00039
V4 -0.00079 0.00023 -0.00160
V5 0.00204 -0.00018 0.00160
V6 0.00022 0.00098 -0.00050
V7 -0.00007 -0.00006 -0.00045
V8 0.00029 0.00048 0.00082
V9 -0.00397 -0.00960 0.00471
V10 -0.00001 0.00100 0.00071
V11 -0.02485 -0.01749 0.00646
V12 0.00015 0.00045 -0.00005
K1 -0.00005 0.00077 -0.00038
K2 -0.00033 -0.00023 0.00073
K3 0.00069 0.00035 -0.00054
K4 -0.00011 -0.00036 0.00062

Cl28 moved by 0.00332 0.00541 0.01359
Cl1 -0.00013 0.00088 0.00172
Cl2 0.00040 -0.00006 0.00045
Cl3 0.00094 -0.00051 0.00063
Cl4 0.00113 0.00064 -0.00004
Cl5 0.00020 0.00128 0.00039
Cl6 0.00022 -0.00063 0.00113
Cl7 0.00072 -0.00117 0.00187
Cl8 -0.00055 0.00014 0.00145
Cl9 -0.00042 0.00023 0.00138
Cl10 0.00036 0.00044 0.00083
Cl11 0.00073 0.00016 -0.00039
Cl12 -0.00021 0.00002 0.00132
Cl13 -0.00413 0.00108 0.00216
Cl14 0.00474 0.00302 -0.00005
Cl15 0.00072 -0.00048 -0.00059
Cl16 0.00019 -0.00010 0.00045
Cl17 0.00356 0.00061 -0.00033
Cl18 -0.00049 -0.00349 0.00276
Cl19 -0.00012 -0.00082 0.00042
Cl20 0.00092 -0.00018 -0.00239
Cl21 -0.00026 0.00033 0.00072
Cl22 0.00014 0.00102 -0.00034
Cl23 0.00062 -0.00055 0.00059
Cl24 -0.00027 0.00019 -0.00024
Cl25 -0.00741 0.00050 0.00142
Cl26 0.00382 -0.00198 0.00242
Cl27 0.00030 -0.00018 -0.00086
Cl28 -0.00590 -0.00945 -0.06623
Cl29 0.00160 0.00434 0.00343
Cl30 0.00010 -0.00036 -0.00011
Cl31 -0.00288 -0.00425 -0.00108
Cl32 -0.00093 -0.00053 0.00509
Cl33 -0.00042 0.00051 -0.00020
Cl34 0.00001 0.00074 -0.00095
Cl35 0.00071 0.00030 -0.00123
Cl36 -0.00082 -0.00019 0.00082
Rb1 -0.00033 0.00064 -0.00080
Rb2 -0.00022 -0.00026 -0.00227
Rb3 0.00269 0.00120 0.00259
Rb4 -0.00042 0.00111 0.00099
Tl1 0.00032 0.00045 -0.00154
Tl2 -0.00042 -0.00028 -0.00094
Tl3 -0.00028 0.00072 -0.00156
Tl4 -0.00047 -0.00090 0.00117
V1 -0.00062 -0.00063 -0.00178
V2 -0.00029 -0.00010 -0.00120
V3 -0.00133 -0.00033 -0.00245
V4 -0.00063 0.00037 -0.00176
V5 -0.00032 -0.00018 0.00052
V6 0.00001 0.00070 0.00045
V7 -0.00022 -0.00053 -0.00175
V8 -0.00016 -0.00049 0.00142
V9 -0.00205 0.00247 0.04186
V10 0.00027 -0.00004 0.00087
V11 0.00632 0.00503 0.00925
V12 0.00005 -0.00010 -0.00005
K1 -0.00054 -0.00039 -0.00078
K2 0.00087 -0.00010 0.00171
K3 0.00009 0.00121 -0.00010
K4 0.00051 -0.00106 -0.00023

Cl28 moved by -0.00332 -0.00541 -0.01359
Cl1 -0.00051 -0.00013 -0.00035
Cl2 0.00051 -0.00057 -0.00077
Cl3 0.00085 -0.00042 -0.00017
Cl4 0.00049 0.00011 -0.00138
Cl5 -0.00004 0.00077 -0.00068
Cl6 0.00028 -0.00098 0.00053
Cl7 -0.00010 -0.00086 0.00006
Cl8 -0.00049 -0.00053 -0.00010
Cl9 -0.00054 0.00062 0.00086
Cl10 0.00031 0.00112 0.00001
Cl11 0.00088 0.00031 -0.00038
Cl12 -0.00029 0.00046 0.00058
Cl13 0.00213 -0.00062 -0.00165
Cl14 -0.00404 -0.00449 -0.00153
Cl15 0.00071 -0.00007 -0.00017
Cl16 0.00020 -0.00070 -0.00093
Cl17 -0.00417 0.00135 -0.00115
Cl18 0.00110 0.00178 -0.00178
Cl19 -0.00031 -0.00186 0.00009
Cl20 -0.00236 -0.00045 0.00202
Cl21 -0.00041 0.00073 0.00060
Cl22 0.00008 0.00076 -0.00037
Cl23 0.00084 0.00015 -0.00022
Cl24 -0.00040 -0.00034 0.00074
Cl25 0.00548 0.00067 -0.00160
Cl26 -0.00284 0.00091 -0.00369
Cl27 0.00049 -0.00091 -0.00052
Cl28 0.00662 0.00944 0.06663
Cl29 -0.00193 -0.00233 -0.00490
Cl30 0.00000 -0.00113 0.00046
Cl31 0.00248 0.00200 0.00082
Cl32 -0.00068 0.00016 -0.00379
Cl33 -0.00030 0.00025 0.00035
Cl34 -0.00005 0.00068 -0.00034
Cl35 0.00063 -0.00012 -0.00082
Cl36 -0.00086 -0.00034 0.00073
Rb1 -0.00039 -0.00090 0.00001
Rb2 0.00050 0.00016 0.00272
Rb3 -0.00230 -0.00158 -0.00133
Rb4 -0.00020 -0.00107 -0.00138
Tl1 0.00025 0.00084 0.00123
Tl2 -0.00029 -0.00042 -0.00012
Tl3 -0.00067 0.00006 -0.00011
Tl4 -0.00018 0.00062 -0.00045
V1 0.00011 0.00008 0.00065
V2 0.00001 -0.00032 -0.00033
V3 0.00152 0.00032 0.00179
V4 0.00017 -0.00075 -0.00011
V5 0.00119 0.00098 0.00047
V6 -0.00035 -0.00054 -0.00050
V7 0.00002 0.00095 0.00041
V8 -0.00005 -0.00009 0.00029
V9 0.00323 -0.00234 -0.04368
V10 0.00000 0.00055 0.00040
V11 -0.00618 -0.00486 -0.00740
V12 0.00004 0.00014 0.00013
K1 0.00008 0.00103 -0.00030
K2 -0.00033 0.00127 -0.00063
K3 0.00036 0.00012 0.00006
K4 -0.00030 0.00032 0.00103

Cl29 moved by 0.01500 -0.00002 -0.00005
Cl1 -0.00073 0.00089 0.00256
Cl2 0.00093 -0.00037 0.00000
Cl3 0.00085 -0.00024 0.00037
Cl4 0.00599 -0.00094 0.00264
Cl5 0.00041 0.00127 0.00001
Cl6 0.00001 -0.00094 0.00071
Cl7 0.00023 -0.00244 0.00311
Cl8 -0.00044 -0.00016 0.00109
Cl9 -0.00044 0.00029 0.00103
Cl10 0.00045 0.00092 0.00029
Cl11 0.00074 0.00037 -0.00049
Cl12 -0.00023 0.00021 0.00096
Cl13 -0.00099 0.00016 0.00030
Cl14 0.00040 -0.00055 -0.00044
Cl15 0.00072 -0.00023 -0.00044
Cl16 0.00020 -0.00037 -0.00010
Cl17 0.00006 0.00093 -0.00041
Cl18 0.00025 -0.00093 0.00059
Cl19 -0.00011 -0.00132 0.00040
Cl20 -0.00024 -0.00014 -0.00003
Cl21 -0.00033 0.00048 0.00071
Cl22 0.00004 0.00098 -0.00035
Cl23 0.00064 -0.00024 0.00014
Cl24 -0.00081 0.00033 -0.00060
Cl25 0.00397 0.00373 0.00146
Cl26 -0.00045 -0.00622 -0.00086
Cl27 0.00240 -0.00404 -0.00002
Cl28 0.00012 0.00073 0.00029
Cl29 -0.04159 -0.00459 -0.01814
Cl30 0.00068 -0.00031 -0.00007
Cl31 -0.00027 0.00132 0.00039
Cl32 -0.00158 0.00476 -0.00463
Cl33 -0.00031 0.00068 0.00004
Cl34 0.00010 0.00043 -0.00070
Cl35 0.00081 0.00014 -0.00093
Cl36 -0.00046 -0.00021 0.00070
Rb1 0.00001 -0.00036 -0.00025
Rb2 0.00017 -0.00022 -0.00018
Rb3 0.00156 -0.00034 0.00012
Rb4 -0.00072 0.00057 -0.00118
Tl1 0.00066 0.00081 0.00007
Tl2 -0.00062 -0.00015 -0.00081
Tl3 -0.00055 0.00037 -0.00086
Tl4 -0.00023 -0.00026 0.00022
V1 -0.00078 -0.00053 -0.00207
V2 -0.00005 -0.00026 -0.00074
V3 0.01600 -0.00928 0.01146
V4 -0.00017 -0.00028 -0.00097
V5 0.00016 0.00035 0.00026
V6 -0.00017 0.00015 0.00011
V7 -0.00033 0.00020 -0.00086
V8 -0.00011 -0.00064 0.00109
V9 0.01407 0.01254 0.00198
V10 -0.00061 -0.00002 0.00054
V11 -0.00050 -0.00069 -0.00044
V12 -0.00004 0.00038 0.00054
K1 0.00178 0.00201 0.00053
K2 0.00048 0.00034 0.00038
K3 -0.00057 0.00084 0.00040
K4 -0.00046 0.00007 0.00110

Cl29 moved by -0.01500 0.00002 0.00005
Cl1 0.00012 -0.00013 -0.00117
Cl2 -0.00002 -0.00026 -0.00033
Cl3 0.00095 -0.00069 0.00008
Cl4 -0.00449 0.00173 -0.00417
Cl5 -0.00025 0.00078 -0.00031
Cl6 0.00049 -0.00066 0.00095
Cl7 0.00042 0.00041 -0.00119
Cl8 -0.00059 -0.00024 0.00027
Cl9 -0.00052 0.00056 0.00121
Cl10 0.00023 0.00064 0.00054
Cl11 0.00088 0.00010 -0.00029
Cl12 -0.00026 0.00027 0.00095
Cl13 -0.00096 0.00030 0.00020
Cl14 0.00019 -0.00100 -0.00114
Cl15 0.00070 -0.00032 -0.00031
Cl16 0.00018 -0.00043 -0.00037
Cl17 -0.00072 0.00105 -0.00105
Cl18 0.00039 -0.00075 0.00038
Cl19 -0.00032 -0.00136 0.00011
Cl20 -0.00119 -0.00048 -0.00032
Cl21 -0.00034 0.00059 0.00062
Cl22 0.00017 0.00080 -0.00035
Cl23 0.00083 -0.00015 0.00023
Cl24 0.00015 -0.00048 0.00108
Cl25 -0.00580 -0.00247 -0.00163
Cl26 0.00149 0.00512 -0.00039
Cl27 -0.00159 0.00287 -0.00135
Cl28 0.00085 -0.00065 -0.00320
Cl29 0.04127 0.00583 0.01720
Cl30 -0.00059 -0.00118 0.00042
Cl31 -0.00012 -0.00351 -0.00075
Cl32 -0.00007 -0.00513 0.00598
Cl33 -0.00041 0.00008 0.00011
Cl34 -0.00014 0.00099 -0.00059
Cl35 0.00053 0.00003 -0.00112
Cl36 -0.00122 -0.00032 0.00085
Rb1 -0.00072 0.00011 -0.00054
Rb2 0.00011 0.00011 0.00063
Rb3 -0.00115 0.00002 0.00122
Rb4 0.00010 -0.00054 0.00077
Tl1 -0.00008 0.00048 -0.00039
Tl2 -0.00010 -0.00054 -0.00026
Tl3 -0.00040 0.00040 -0.00081
Tl4 -0.00042 -0.00002 0.00049
V1 0.00024 -0.00002 0.00095
V2 -0.00024 -0.00015 -0.00079
V3 -0.01594 0.00960 -0.01256
V4 -0.00029 -0.00010 -0.00089
V5 0.00071 0.00044 0.00071
V6 -0.00018 0.00002 -0.00016
V7 0.00012 0.00023 -0.00048
V8 -0.00010 0.00007 0.00061
V9 -0.01316 -0.01207 -0.00041
V10 0.00088 0.00054 0.00073
V11 0.00072 0.00088 0.00227
V12 0.00014 -0.00034 -0.00045
K1 -0.00229 -0.00150 -0.00166
K2 0.00006 0.00080 0.00069
K3 0.00100 0.00048 -0.00043
K4 0.00078 -0.00083 -0.00035

Cl29 moved by 0.00473 0.01423 -0.00001
Cl1 0.00041 -0.00163 0.00283
Cl2 0.00074 -0.00055 -0.00024
Cl3 0.00093 0.00008 0.00066
Cl4 0.00204 -0.00180 0.00075
Cl5 0.00016 0.00084 0.00010
Cl6 0.00001 0.00006 0.00144
Cl7 -0.00105 -0.00194 -0.00043
Cl8 -0.00045 -0.00024 0.00083
Cl9 -0.00066 0.00098 0.00120
Cl10 0.00053 0.00140 0.00011
Cl11 0.00087 0.00104 -0.00042
Cl12 -0.00022 0.00037 0.00108
Cl13 -0.00105 0.00020 0.00054
Cl14 0.00053 -0.00030 -0.00034
Cl15 0.00089 -0.00041 -0.00067
Cl16 0.00018 -0.00051 0.00007
Cl17 -0.00001 0.00071 -0.00025
Cl18 0.00020 -0.00113 0.00051
Cl19 -0.00016 -0.00113 0.00019
Cl20 -0.00043 0.00007 0.00031
Cl21 -0.00051 0.00066 0.00039
Cl22 0.00007 0.00137 -0.00092
Cl23 0.00072 -0.00007 -0.00021
Cl24 0.00027 0.00168 -0.00368
Cl25 0.00280 0.00032 0.00094
Cl26 -0.00429 0.00739 -0.00220
Cl27 -0.00278 0.00285 -0.00166
Cl28 0.00110 0.00092 0.00215
Cl29 -0.01883 -0.09101 0.01379
Cl30 0.00067 -0.00070 -0.00026
Cl31 0.00207 0.00216 0.00118
Cl32 0.00151 0.00572 -0.00741
Cl33 -0.00041 0.00106 -0.00015
Cl34 -0.00022 0.00187 -0.00075
Cl35 0.00073 0.00033 -0.00148
Cl36 -0.00058 0.00015 0.00092
Rb1 -0.00025 -0.00156 0.00017
Rb2 0.00013 -0.00003 -0.00039
Rb3 -0.00005 0.00192 0.00123
Rb4 0.00011 0.00100 0.00027
Tl1 0.00049 0.00078 0.00089
Tl2 -0.00030 -0.00061 -0.00002
Tl3 -0.00037 0.00040 -0.00117
Tl4 -0.00033 -0.00153 0.00077
V1 -0.00042 0.00058 -0.00084
V2 -0.00025 -0.00119 -0.00106
V3 -0.00419 0.02354 -0.01446
V4 -0.00020 -0.00055 -0.00087
V5 0.00021 0.00025 -0.00008
V6 -0.00019 0.00029 0.00131
V7 -0.00018 0.00033 -0.00087
V8 -0.00072 -0.00086 0.00157
V9 0.01754 0.04453 0.00362
V10 0.00084 -0.00067 0.00090
V11 -0.00132 -0.00027 -0.00071
V12 0.00024 -0.00144 -0.00031
K1 0.00163 0.00305 0.00051
K2 0.00049 -0.00027 0.00015
K3 0.00021 0.00032 0.00052
K4 0.00113 0.00117 -0.00003

Cl29 moved by -0.00473 -0.01423 0.00001
Cl1 -0.00103 0.00241 -0.00144
Cl2 0.00017 -0.00008 -0.00008
Cl3 0.00087 -0.00102 -0.00022
Cl4 -0.00039 0.00256 -0.00217
Cl5 0.00001 0.00122 -0.00039
Cl6 0.00050 -0.00167 0.00021
Cl7 0.00168 -0.00012 0.00237
Cl8 -0.00058 -0.00015 0.00053
Cl9 -0.00030 -0.00013 0.00104
Cl10 0.00015 0.00015 0.00072
Cl11 0.00075 -0.00057 -0.00036
Cl12 -0.00027 0.00011 0.00083
Cl13 -0.00090 0.00025 -0.00004
Cl14 0.00006 -0.00126 -0.00123
Cl15 0.00054 -0.00014 -0.00008
Cl16 0.00020 -0.00029 -0.00054
Cl17 -0.00065 0.00126 -0.00122
Cl18 0.00044 -0.00054 0.00045
Cl19 -0.00027 -0.00156 0.00032
Cl20 -0.00100 -0.00069 -0.00066
Cl21 -0.00016 0.00041 0.00093
Cl22 0.00014 0.00041 0.00022
Cl23 0.00074 -0.00032 0.00058
Cl24 -0.00095 -0.00186 0.00426
Cl25 -0.00475 0.00081 -0.00116
Cl26 0.00521 -0.00836 0.00094
Cl27 0.00365 -0.00400 0.00030
Cl28 -0.00013 -0.00085 -0.00504
Cl29 0.01735 0.08961 -0.01513
Cl30 -0.00058 -0.00078 0.00062
Cl31 -0.00241 -0.00431 -0.00152
Cl32 -0.00309 -0.00601 0.00863
Cl33 -0.00031 -0.00031 0.00030
Cl34 0.00018 -0.00046 -0.00055
Cl35 0.00062 -0.00015 -0.00056
Cl36 -0.00111 -0.00069 0.00063
Rb1 -0.00046 0.00130 -0.00095
Rb2 0.00015 -0.00008 0.00084
Rb3 0.00052 -0.00229 0.00001
Rb4 -0.00073 -0.00097 -0.00066
Tl1 0.00009 0.00051 -0.00122
Tl2 -0.00042 -0.00007 -0.00105
Tl3 -0.00059 0.00037 -0.00050
Tl4 -0.00032 0.00126 -0.00007
V1 -0.00010 -0.00113 -0.00029
V2 -0.00003 0.00078 -0.00046
V3 0.00406 -0.02341 0.01338
V4 -0.00026 0.00017 -0.00099
V5 0.00066 0.00055 0.00106
V6 -0.00015 -0.00013 -0.00138
V7 -0.00003 0.00009 -0.00047
V8 0.00052 0.00029 0.00013
V9 -0.01512 -0.04102 -0.00159
V10 -0.00057 0.00119 0.00037
V11 0.00152 0.00048 0.00254
V12 -0.00015 0.00149 0.00039
K1 -0.00233 -0.00275 -0.00175
K2 0.00005 0.00142 0.00090
K3 0.00023 0.00101 -0.00055
K4 -0.00091 -0.00194 0.00084

Cl29 moved by 0.00332 0.00541 0.01359
Cl1 0.00189 -0.00015 0.00699
Cl2 0.00081 -0.00040 0.00025
Cl3 0.00094 -0.00008 0.00053
Cl4 0.00425 -0.00039 -0.00006
Cl5 0.00047 0.00138 0.00032
Cl6 0.00001 0.00007 0.00099
Cl7 0.00168 -0.00343 0.00242
Cl8 -0.00029 -0.00020 0.00148
Cl9 -0.00058 0.00050 0.00097
Cl10 0.00036 0.00072 0.00044
Cl11 0.00084 0.00063 -0.00075
Cl12 -0.00022 0.00024 0.00122
Cl13 -0.00109 0.00056 0.00095
Cl14 0.00056 -0.00029 -0.00023
Cl15 0.00062 -0.00042 -0.00004
Cl16 0.00006 -0.00028 0.00039
Cl17 -0.00010 0.00108 -0.00011
Cl18 0.00033 -0.00099 0.00096
Cl19 -0.00010 -0.00121 0.00068
Cl20 -0.00039 0.00009 0.00008
Cl21 -0.00021 0.00034 0.00100
Cl22 0.00005 0.00065 0.00007
Cl23 0.00068 -0.00034 0.00046
Cl24 -0.00126 -0.00215 0.00246
Cl25 0.00254 0.00138 -0.00010
Cl26 -0.00238 0.00248 -0.00416
Cl27 0.00031 -0.00108 -0.00156
Cl28 0.00249 0.00405 0.00247
Cl29 -0.02725 -0.01544 -0.04624
Cl30 0.00018 -0.00099 -0.00024
Cl31 0.00119 0.00158 -0.00091
Cl32 -0.00327 -0.00429 -0.00011
Cl33 -0.00039 0.00059 -0.00014
Cl34 -0.00007 0.00103 -0.00090
Cl35 0.00063 0.00005 -0.00093
Cl36 -0.00058 0.00000 0.00046
Rb1 -0.00028 -0.00038 0.00024
Rb2 0.00008 -0.00052 -0.00090
Rb3 0.00014 0.00084 0.00179
Rb4 -0.00110 0.00099 -0.00119
Tl1 0.00069 0.00118 -0.00105
Tl2 -0.00054 0.00005 -0.00123
Tl3 -0.00038 0.00016 -0.00142
Tl4 -0.00044 -0.00034 0.00045
V1 -0.00185 -0.00012 -0.00169
V2 -0.00023 -0.00071 -0.00079
V3 0.01084 -0.00832 0.02348
V4 -0.00034 -0.00019 -0.00145
V5 0.00019 -0.00002 -0.00040
V6 -0.00023 0.00020 -0.00077
V7 -0.00033 -0.00006 -0.00156
V8 0.00038 -0.00008 0.00086
V9 0.00916 0.01967 0.01048
V10 0.00014 0.00011 0.00095
V11 -0.00145 -0.00070 0.00009
V12 0.00023 -0.00049 0.00087
K1 0.00175 0.00272 0.00157
K2 0.00053 -0.00013 0.00015
K3 -0.00003 0.00082 0.00091
K4 0.00038 0.00000 0.00154

Cl29 moved by -0.00332 -0.00541 -0.01359
Cl1 -0.00258 0.00094 -0.00581
Cl2 0.00009 -0.00022 -0.00056
Cl3 0.00086 -0.00085 -0.00008
Cl4 -0.00264 0.00115 -0.00136
Cl5 -0.00031 0.00067 -0.00060
Cl6 0.00050 -0.00169 0.00067
Cl7 -0.00106 0.00142 -0.00048
Cl8 -0.00074 -0.00020 -0.00013
Cl9 -0.00037 0.00035 0.00127
Cl10 0.00032 0.00084 0.00040
Cl11 0.00078 -0.00016 -0.00003
Cl12 -0.00027 0.00023 0.00069
Cl13 -0.00087 -0.00011 -0.00045
Cl14 0.00004 -0.00126 -0.00135
Cl15 0.00081 -0.00013 -0.00071
Cl16 0.00032 -0.00052 -0.00086
Cl17 -0.00056 0.00089 -0.00135
Cl18 0.00031 -0.00068 0.00000
Cl19 -0.00033 -0.00147 -0.00017
Cl20 -0.00104 -0.00071 -0.00043
Cl21 -0.00047 0.00072 0.00033
Cl22 0.00016 0.00113 -0.00077
Cl23 0.00079 -0.00006 -0.00009
Cl24 0.00057 0.00195 -0.00195
Cl25 -0.00447 -0.00021 -0.00013
Cl26 0.00340 -0.00365 0.00290
Cl27 0.00046 0.00001 0.00017
Cl28 -0.00145 -0.00383 -0.00528
Cl29 0.02722 0.01593 0.04558
Cl30 -0.00009 -0.00050 0.00059
Cl31 -0.00155 -0.00376 0.00052
Cl32 0.00162 0.00385 0.00153
Cl33 -0.00033 0.00016 0.00029
Cl34 0.00002 0.00039 -0.00040
Cl35 0.00071 0.00013 -0.00113
Cl36 -0.00110 -0.00053 0.00109
Rb1 -0.00043 0.00012 -0.00102
Rb2 0.00020 0.00041 0.00136
Rb3 0.00027 -0.00116 -0.00048
Rb4 0.00047 -0.00095 0.00078
Tl1 -0.00012 0.00011 0.00073
Tl2 -0.00018 -0.00074 0.00016
Tl3 -0.00057 0.00062 -0.00025
Tl4 -0.00021 0.00007 0.00026
V1 0.00134 -0.00044 0.00056
V2 -0.00005 0.00030 -0.00074
V3 -0.01113 0.00905 -0.02485
V4 -0.00012 -0.00019 -0.00042
V5 0.00068 0.00081 0.00139
V6 -0.00011 -0.00003 0.00072
V7 0.00012 0.00048 0.00022
V8 -0.00058 -0.00050 0.00085
V9 -0.00794 -0.01874 -0.00895
V10 0.00013 0.00040 0.00032
V11 0.00164 0.00090 0.00175
V12 -0.00014 0.00053 -0.00079
K1 -0.00235 -0.00230 -0.00271
K2 0.00002 0.00126 0.00091
K3 0.00047 0.00051 -0.00094
K4 -0.00014 -0.00075 -0.00075

Cl30 moved by 0.01500 -0.00002 -0.00005
Cl1 -0.00030 0.00041 0.00061
Cl2 0.00046 -0.00035 -0.00014
Cl3 0.00089 -0.00050 0.00029
Cl4 0.00028 0.00080 -0.00156
Cl5 0.00004 0.00096 -0.00003
Cl6 0.00053 -0.00084 0.00119
Cl7 0.00027 -0.00093 0.00094
Cl8 -0.00060 -0.00023 0.00063
Cl9 -0.00040 0.00062 0.00148
Cl10 0.00042 0.00083 0.00053
Cl11 0.00127 0.00039 -0.00033
Cl12 -0.00025 0.00027 0.00105
Cl13 -0.00103 0.00045 0.00046
Cl14 0.00037 -0.00085 -0.00089
Cl15 0.00018 0.00033 0.00128
Cl16 0.00018 -0.00043 -0.00024
Cl17 -0.00057 0.00088 -0.00079
Cl18 0.00065 -0.00065 0.00058
Cl19 -0.00010 -0.00119 0.00015
Cl20 -0.00079 -0.00020 -0.00027
Cl21 0.00011 0.00052 0.00079
Cl22 0.00001 -0.00048 0.00172
Cl23 0.00079 -0.00013 0.00055
Cl24 0.00509 -0.00153 0.00393
Cl25 0.00072 -0.00231 0.00037
Cl26 0.00058 -0.00025 -0.00069
Cl27 0.00555 0.00266 0.00084
Cl28 0.00088 0.00006 -0.00149
Cl29 0.00049 0.00149 -0.00088
Cl30 -0.04396 -0.01097 -0.01976
Cl31 -0.00006 -0.00138 -0.00024
Cl32 -0.00068 -0.00012 0.00075
Cl33 -0.00117 -0.00573 0.00005
Cl34 -0.00002 0.00319 -0.00013
Cl35 -0.00009 0.00446 -0.00579
Cl36 -0.00129 0.00049 0.00265
Rb1 -0.00014 -0.00036 -0.00051
Rb2 0.00009 -0.00003 0.00022
Rb3 0.00328 0.00386 0.00254
Rb4 0.00046 0.00018 -0.00036
Tl1 0.00004 0.00080 -0.00039
Tl2 -0.00002 -0.00022 -0.00033
Tl3 -0.00041 0.00018 -0.00131
Tl4 -0.00144 0.00012 0.00095
V1 -0.00026 -0.00021 -0.00041
V2 -0.00038 -0.00027 -0.00094
V3 0.00007 -0.00034 -0.00007
V4 -0.00044 -0.00022 -0.00108
V5 0.00054 0.00033 0.00049
V6 -0.00058 -0.00021 -0.00148
V7 -0.00004 0.00013 -0.00071
V8 0.01560 -0.00979 0.01298
V9 -0.00031 -0.00028 0.00064
V10 0.01504 0.01531 0.00224
V11 0.00002 0.00043 0.00135
V12 -0.00055 -0.00076 -0.00128
K1 0.00036 0.00055 -0.00013
K2 0.00063 0.00035 0.00064
K3 0.00026 0.00055 -0.00010
K4 -0.00027 0.00018 -0.00052

Cl30 moved by -0.01500 0.00002 0.00005
Cl1 -0.00033 0.00035 0.00075
Cl2 0.00045 -0.00027 -0.00018
Cl3 0.00091 -0.00043 0.00016
Cl4 0.00134 -0.00007 0.00015
Cl5 0.00012 0.00109 -0.00026
Cl6 -0.00003 -0.00077 0.00047
Cl7 0.00036 -0.00110 0.00099
Cl8 -0.00043 -0.00016 0.00072
Cl9 -0.00055 0.00023 0.00076
Cl10 0.00026 0.00074 0.00030
Cl11 0.00034 0.00008 -0.00045
Cl12 -0.00024 0.00021 0.00086
Cl13 -0.00093 0.00000 0.00005
Cl14 0.00023 -0.00070 -0.00069
Cl15 0.00122 -0.00089 -0.00207
Cl16 0.00020 -0.00037 -0.00023
Cl17 -0.00009 0.00109 -0.00067
Cl18 -0.00001 -0.00103 0.00039
Cl19 -0.00033 -0.00149 0.00036
Cl20 -0.00064 -0.00042 -0.00008
Cl21 -0.00078 0.00054 0.00054
Cl22 0.00018 0.00226 -0.00242
Cl23 0.00067 -0.00027 -0.00018
Cl24 -0.00564 0.00133 -0.00333
Cl25 -0.00268 0.00353 -0.00059
Cl26 0.00043 -0.00084 -0.00056
Cl27 -0.00488 -0.00386 -0.00226
Cl28 0.00010 0.00003 -0.00140
Cl29 -0.00078 0.00059 -0.00051
Cl30 0.04415 0.01030 0.01961
Cl31 -0.00031 -0.00082 -0.00011
Cl32 -0.00094 -0.00026 0.00060
Cl33 0.00042 0.00649 0.00011
Cl34 -0.00001 -0.00179 -0.00117
Cl35 0.00146 -0.00429 0.00374
Cl36 -0.00037 -0.00100 -0.00109
Rb1 -0.00058 0.00009 -0.00027
Rb2 0.00019 -0.00008 0.00024
Rb3 -0.00275 -0.00405 -0.00124
Rb4 -0.00124 -0.00011 0.00007
Tl1 0.00054 0.00049 0.00008
Tl2 -0.00070 -0.00048 -0.00073
Tl3 -0.00054 0.00060 -0.00036
Tl4 0.00080 -0.00039 -0.00024
V1 -0.00025 -0.00034 -0.00072
V2 0.00010 -0.00014 -0.00058
V3 0.00011 0.00033 -0.00058
V4 -0.00003 -0.00016 -0.00079
V5 0.00034 0.00046 0.00049
V6 0.00026 0.00038 0.00142
V7 -0.00017 0.00029 -0.00063
V8 -0.01570 0.00891 -0.01086
V9 0.00108 0.00024 0.00084
V10 -0.01492 -0.01536 -0.00108
V11 0.00018 -0.00024 0.00048
V12 0.00063 0.00080 0.00137
K1 -0.00076 0.00007 -0.00103
K2 -0.00009 0.00079 0.00042
K3 0.00018 0.00077 0.00006
K4 0.00049 -0.00092 0.00134

Cl30 moved by 0.00473 0.01423 -0.00001
Cl1 -0.00013 0.00023 0.00034
Cl2 0.00026 -0.00019 -0.00047
Cl3 0.00086 -0.00046 0.00049
Cl4 0.00147 0.00220 -0.00494
Cl5 -0.00003 0.00072 -0.00014
Cl6 0.00052 -0.00109 0.00133
Cl7 0.00029 -0.00052 0.00038
Cl8 -0.00052 -0.00006 0.00025
Cl9 -0.00035 0.00073 0.00167
Cl10 0.00044 0.00095 0.00045
Cl11 0.00108 0.00044 0.00001
Cl12 -0.00027 0.00015 0.00126
Cl13 -0.00101 0.00081 0.00083
Cl14 0.00017 -0.00013 -0.00076
Cl15 0.00137 -0.00207 0.00163
Cl16 0.00021 -0.00028 -0.00013
Cl17 -0.00049 0.00168 -0.00026
Cl18 0.00036 -0.00104 0.00077
Cl19 -0.00009 -0.00063 -0.00018
Cl20 -0.00067 0.00061 -0.00018
Cl21 -0.00011 0.00031 0.00063
Cl22 -0.00121 -0.00003 -0.00178
Cl23 0.00079 -0.00025 0.00033
Cl24 0.00083 -0.00225 0.00176
Cl25 -0.00392 0.00365 -0.00082
Cl26 0.00052 0.00015 -0.00090
Cl27 0.00419 -0.00084 0.00035
Cl28 0.00092 0.00050 -0.00131
Cl29 0.00047 0.00108 -0.00107
Cl30 -0.02342 -0.09874 0.01142
Cl31 -0.00036 0.00009 -0.00028
Cl32 -0.00076 0.00005 0.00019
Cl33 -0.00527 0.00868 -0.00148
Cl34 0.00233 0.00399 0.00070
Cl35 0.00265 0.00532 -0.00820
Cl36 -0.00010 0.00069 0.00466
Rb1 -0.00014 -0.00099 -0.00080
Rb2 0.00017 -0.00004 0.00000
Rb3 0.00497 0.00686 0.00350
Rb4 0.00072 0.00153 -0.00076
Tl1 0.00035 0.00037 0.00041
Tl2 -0.00019 -0.00022 0.00044
Tl3 -0.00041 0.00045 -0.00156
Tl4 -0.00025 -0.00060 0.00118
V1 -0.00027 -0.00005 0.00087
V2 -0.00035 -0.00030 -0.00135
V3 -0.00059 -0.00057 0.00041
V4 -0.00032 -0.00007 -0.00118
V5 0.00041 -0.00062 0.00021
V6 -0.00024 0.00092 -0.00030
V7 -0.00003 -0.00018 -0.00058
V8 -0.00405 0.02282 -0.01326
V9 0.00102 -0.00092 0.00104
V10 0.01869 0.04699 0.00388
V11 0.00019 -0.00137 0.00053
V12 -0.00132 -0.00026 -0.00154
K1 -0.00050 0.00240 0.00011
K2 0.00037 -0.00086 0.00108
K3 0.00017 -0.00032 0.00020
K4 0.00058 0.00060 0.00095

Cl30 moved by -0.00473 -0.01423 0.00001
Cl1 -0.00050 0.00052 0.00102
Cl2 0.00064 -0.00043 0.00015
Cl3 0.00094 -0.00047 -0.00004
Cl4 0.00015 -0.00143 0.00342
Cl5 0.00019 0.00133 -0.00015
Cl6 -0.00001 -0.00052 0.00033
Cl7 0.00033 -0.00151 0.00154
Cl8 -0.00051 -0.00033 0.00110
Cl9 -0.00061 0.00013 0.00057
Cl10 0.00024 0.00061 0.00038
Cl11 0.00053 0.00004 -0.00079
Cl12 -0.00023 0.00032 0.00064
Cl13 -0.00095 -0.00035 -0.00032
Cl14 0.00043 -0.00141 -0.00082
Cl15 0.00005 0.00150 -0.00242
Cl16 0.00017 -0.00052 -0.00034
Cl17 -0.00017 0.00029 -0.00119
Cl18 0.00027 -0.00064 0.00020
Cl19 -0.00035 -0.00204 0.00069
Cl20 -0.00076 -0.00121 -0.00016
Cl21 -0.00056 0.00076 0.00069
Cl22 0.00142 0.00183 0.00106
Cl23 0.00067 -0.00014 0.00003
Cl24 -0.00154 0.00209 -0.00128
Cl25 0.00191 -0.00244 0.00059
Cl26 0.00049 -0.00124 -0.00035
Cl27 -0.00339 -0.00022 -0.00172
Cl28 0.00007 -0.00040 -0.00159
Cl29 -0.00076 0.00099 -0.00031
Cl30 0.02476 0.10087 -0.01109
Cl31 -0.00001 -0.00229 -0.00008
Cl32 -0.00086 -0.00043 0.00116
Cl33 0.00464 -0.00806 0.00164
Cl34 -0.00242 -0.00262 -0.00202
Cl35 -0.00134 -0.00521 0.00626
Cl36 -0.00156 -0.00120 -0.00312
Rb1 -0.00058 0.00072 0.00002
Rb2 0.00011 -0.00006 0.00046
Rb3 -0.00414 -0.00672 -0.00204
Rb4 -0.00134 -0.00146 0.00036
Tl1 0.00023 0.00090 -0.00071
Tl2 -0.00053 -0.00048 -0.00150
Tl3 -0.00054 0.00033 -0.00011
Tl4 -0.00039 0.00031 -0.00047
V1 -0.00025 -0.00049 -0.00198
V2 0.00007 -0.00012 -0.00018
V3 0.00076 0.00056 -0.00106
V4 -0.00014 -0.00031 -0.00068
V5 0.00047 0.00141 0.00076
V6 -0.00010 -0.00075 0.00025
V7 -0.00018 0.00060 -0.00076
V8 0.00414 -0.02353 0.01540
V9 -0.00024 0.00088 0.00044
V10 -0.02028 -0.05033 -0.00322
V11 0.00001 0.00156 0.00130
V12 0.00141 0.00028 0.00164
K1 0.00005 -0.00175 -0.00121
K2 0.00017 0.00199 -0.00002
K3 0.00027 0.00164 -0.00023
K4 -0.00037 -0.00132 -0.00014

Cl30 moved by 0.00332 0.00541 0.01359
Cl1 -0.00042 0.00019 0.00095
Cl2 0.00060 -0.00049 0.00016
Cl3 0.00080 -0.00009 0.00087
Cl4 -0.00009 -0.00185 0.00166
Cl5 0.00021 0.00102 0.00034
Cl6 0.00046 -0.00072 0.00149
Cl7 0.00026 -0.00127 0.00137
Cl8 -0.00056 -0.00033 0.00096
Cl9 -0.00027 0.00081 0.00175
Cl10 0.00043 0.00091 0.00081
Cl11 0.00113 0.00057 -0.00030
Cl12 -0.00034 0.00036 0.00155
Cl13 -0.00097 0.00057 0.00062
Cl14 0.00024 -0.00063 -0.00098
Cl15 0.00279 -0.00041 0.00625
Cl16 0.00019 -0.00038 -0.00002
Cl17 -0.00048 0.00167 -0.00071
Cl18 0.00057 -0.00055 0.00096
Cl19 -0.00028 -0.00132 0.00018
Cl20 -0.00068 0.00006 -0.00049
Cl21 -0.00001 0.00043 0.00104
Cl22 0.00156 -0.00157 0.00113
Cl23 0.00093 -0.00018 0.00094
Cl24 0.00322 -0.00097 0.00101
Cl25 -0.00105 0.00005 -0.00089
Cl26 0.00048 -0.00034 -0.00090
Cl27 0.00401 0.00034 -0.00070
Cl28 0.00082 0.00032 -0.00176
Cl29 -0.00008 0.00075 -0.00108
Cl30 -0.03168 -0.02223 -0.04842
Cl31 -0.00024 -0.00079 -0.00041
Cl32 -0.00086 -0.00022 0.00078
Cl33 -0.00324 0.00374 -0.00348
Cl34 0.00148 0.00342 -0.00143
Cl35 -0.00163 -0.00362 -0.00189
Cl36 0.00165 0.00437 0.00539
Rb1 -0.00009 -0.00084 -0.00077
Rb2 0.00017 -0.00018 -0.00015
Rb3 0.00416 0.00536 0.00363
Rb4 -0.00075 0.00051 0.00125
Tl1 0.00011 0.00101 -0.00081
Tl2 0.00003 0.00018 -0.00138
Tl3 -0.00049 -0.00036 -0.00226
Tl4 -0.00068 0.00002 0.00164
V1 -0.00034 -0.00018 -0.00134
V2 -0.00035 -0.00057 -0.00157
V3 0.00060 0.00025 -0.00031
V4 -0.00045 -0.00046 -0.00179
V5 0.00039 -0.00008 0.00046
V6 -0.00162 0.00021 -0.00112
V7 -0.00019 0.00018 -0.00113
V8 0.01117 -0.00994 0.02576
V9 0.00036 -0.00011 0.00109
V10 0.01013 0.02219 0.01080
V11 0.00023 -0.00036 0.00168
V12 -0.00162 -0.00076 -0.00076
K1 0.00051 0.00088 -0.00027
K2 0.00033 0.00034 0.00113
K3 0.00013 0.00052 0.00003
K4 -0.00069 0.00056 -0.00054

Cl30 moved by -0.00332 -0.00541 -0.01359
Cl1 -0.00021 0.00056 0.00041
Cl2 0.00031 -0.00014 -0.00048
Cl3 0.00100 -0.00083 -0.00041
Cl4 0.00173 0.00264 -0.00311
Cl5 -0.00005 0.00103 -0.00063
Cl6 0.00004 -0.00089 0.00017
Cl7 0.00037 -0.00076 0.00055
Cl8 -0.00047 -0.00006 0.00039
Cl9 -0.00069 0.00004 0.00049
Cl10 0.00025 0.00065 0.00002
Cl11 0.00048 -0.00010 -0.00047
Cl12 -0.00016 0.00012 0.00036
Cl13 -0.00098 -0.00011 -0.00011
Cl14 0.00036 -0.00092 -0.00061
Cl15 -0.00131 -0.00016 -0.00682
Cl16 0.00019 -0.00042 -0.00046
Cl17 -0.00018 0.00030 -0.00075
Cl18 0.00006 -0.00112 0.00000
Cl19 -0.00015 -0.00135 0.00033
Cl20 -0.00075 -0.00068 0.00014
Cl21 -0.00066 0.00063 0.00027
Cl22 -0.00134 0.00332 -0.00184
Cl23 0.00054 -0.00022 -0.00057
Cl24 -0.00387 0.00080 -0.00052
Cl25 -0.00088 0.00109 0.00069
Cl26 0.00053 -0.00076 -0.00035
Cl27 -0.00324 -0.00144 -0.00066
Cl28 0.00017 -0.00023 -0.00114
Cl29 -0.00023 0.00132 -0.00030
Cl30 0.03155 0.02236 0.04798
Cl31 -0.00013 -0.00141 0.00005
Cl32 -0.00076 -0.00016 0.00058
Cl33 0.00250 -0.00291 0.00364
Cl34 -0.00153 -0.00203 0.00016
Cl35 0.00300 0.00386 -0.00022
Cl36 -0.00340 -0.00506 -0.00397
Rb1 -0.00063 0.00058 -0.00002
Rb2 0.00010 0.00008 0.00061
Rb3 -0.00348 -0.00542 -0.00233
Rb4 0.00009 -0.00046 -0.00163
Tl1 0.00047 0.00027 0.00050
Tl2 -0.00074 -0.00087 0.00032
Tl3 -0.00046 0.00113 0.00059
Tl4 0.00003 -0.00030 -0.00093
V1 -0.00018 -0.00036 0.00022
V2 0.00007 0.00016 0.00004
V3 -0.00043 -0.00026 -0.00035
V4 -0.00001 0.00007 -0.00007
V5 0.00049 0.00087 0.00052
V6 0.00127 -0.00004 0.00108
V7 -0.00002 0.00024 -0.00021
V8 -0.01090 0.00860 -0.02331
V9 0.00040 0.00008 0.00039
V10 -0.01035 -0.02271 -0.00955
V11 -0.00003 0.00056 0.00016
V12 0.00172 0.00080 0.00083
K1 -0.00092 -0.00027 -0.00087
K2 0.00022 0.00079 -0.00007
K3 0.00031 0.00080 -0.00006
K4 0.00091 -0.00130 0.00135

Cl31 moved by 0.01500 -0.00002 -0.00005
Cl1 -0.00024 0.00060 0.00102
Cl2 0.00045 -0.00027 -0.00003
Cl3 0.00068 -0.00052 0.00031
Cl4 0.00132 0.00052 -0.00063
Cl5 0.00017 0.00107 -0.00002
Cl6 0.00037 -0.00065 0.00077
Cl7 0.00063 -0.00110 0.00127
Cl8 -0.00051 -0.00014 0.00073
Cl9 -0.00005 0.00035 0.00113
Cl10 0.00006 0.00085 0.00023
Cl11 0.00253 0.00287 -0.00195
Cl12 -0.00031 0.00014 0.00105
Cl13 -0.00051 0.00016 0.00048
Cl14 -0.00020 0.00004 0.00081
Cl15 0.00082 -0.00038 -0.00038
Cl16 0.00026 -0.00031 0.00016
Cl17 -0.00048 -0.00037 0.00141
Cl18 0.00030 -0.00077 0.00036
Cl19 0.00005 -0.00111 0.00054
Cl20 0.00458 -0.00137 0.00355
Cl21 -0.00038 0.00055 0.00071
Cl22 0.00009 0.00099 -0.00026
Cl23 0.00070 -0.00021 0.00054
Cl24 -0.00039 0.00009 0.00018
Cl25 -0.00186 -0.00646 -0.00031
Cl26 0.00569 0.00256 0.00099
Cl27 0.00049 -0.00052 -0.00077
Cl28 -0.00032 0.00450 -0.00598
Cl29 -0.00022 0.00341 -0.00010
Cl30 0.00017 -0.00097 0.00017
Cl31 -0.04369 -0.00570 -0.02399
Cl32 -0.00122 0.00055 0.00249
Cl33 -0.00089 -0.00065 -0.00034
Cl34 0.00061 0.00027 -0.00055
Cl35 0.00071 -0.00001 -0.00108
Cl36 -0.00067 -0.00044 0.00075
Rb1 0.00332 -0.00223 0.00458
Rb2 0.00040 0.00001 0.00002
Rb3 -0.00062 -0.00004 0.00105
Rb4 0.00007 0.00019 -0.00025
Tl1 0.00035 0.00050 -0.00074
Tl2 -0.00045 -0.00028 -0.00061
Tl3 -0.00065 0.00054 -0.00101
Tl4 -0.00068 -0.00146 0.00004
V1 -0.00048 -0.00037 -0.00071
V2 -0.00017 -0.00020 -0.00033
V3 -0.00044 -0.00081 -0.00165
V4 0.00009 -0.00024 -0.00099
V5 -0.00006 0.00001 -0.00105
V6 -0.00023 0.00003 -0.00017
V7 -0.00035 0.00014 -0.00090
V8 -0.00017 -0.00014 0.00102
V9 0.01639 0.01464 0.00270
V10 0.00014 0.00074 0.00076
V11 0.01519 -0.01008 0.01307
V12 -0.00077 0.00013 -0.00014
K1 -0.00025 0.00004 -0.00059
K2 0.00038 0.00091 0.00149
K3 -0.00013 0.00073 0.00063
K4 0.00035 -0.00039 0.00057

Cl31 moved by -0.01500 0.00002 0.00005
Cl1 -0.00039 0.00016 0.00034
Cl2 0.00046 -0.00035 -0.00029
Cl3 0.00112 -0.00040 0.00014
Cl4 0.00029 0.00022 -0.00080
Cl5 -0.00001 0.00098 -0.00027
Cl6 0.00014 -0.00096 0.00089
Cl7 0.00000 -0.00094 0.00065
Cl8 -0.00052 -0.00026 0.00063
Cl9 -0.00091 0.00050 0.00111
Cl10 0.00062 0.00071 0.00061
Cl11 -0.00090 -0.00235 0.00114
Cl12 -0.00018 0.00033 0.00085
Cl13 -0.00145 0.00029 0.00003
Cl14 0.00078 -0.00159 -0.00242
Cl15 0.00061 -0.00018 -0.00037
Cl16 0.00011 -0.00049 -0.00064
Cl17 -0.00021 0.00233 -0.00286
Cl18 0.00034 -0.00090 0.00060
Cl19 -0.00049 -0.00157 -0.00002
Cl20 -0.00588 0.00071 -0.00378
Cl21 -0.00029 0.00052 0.00061
Cl22 0.00013 0.00079 -0.00044
Cl23 0.00076 -0.00018 -0.00018
Cl24 -0.00029 -0.00024 0.00031
Cl25 -0.00012 0.00761 0.00011
Cl26 -0.00481 -0.00375 -0.00228
Cl27 0.00030 -0.00057 -0.00060
Cl28 0.00134 -0.00442 0.00307
Cl29 -0.00006 -0.00135 -0.00127
Cl30 -0.00008 -0.00052 0.00017
Cl31 0.04330 0.00444 0.02346
Cl32 -0.00038 -0.00092 -0.00111
Cl33 0.00018 0.00138 0.00048
Cl34 -0.00066 0.00115 -0.00074
Cl35 0.00063 0.00019 -0.00097
Cl36 -0.00101 -0.00009 0.00080
Rb1 -0.00410 0.00206 -0.00554
Rb2 -0.00012 -0.00012 0.00044
Rb3 0.00110 -0.00031 0.00018
Rb4 -0.00069 -0.00016 -0.00014
Tl1 0.00022 0.00079 0.00042
Tl2 -0.00027 -0.00042 -0.00045
Tl3 -0.00031 0.00023 -0.00065
Tl4 0.00003 0.00118 0.00066
V1 -0.00004 -0.00018 -0.00041
V2 -0.00011 -0.00021 -0.00119
V3 0.00059 0.00081 0.00099
V4 -0.00055 -0.00015 -0.00088
V5 0.00095 0.00079 0.00202
V6 -0.00012 0.00013 0.00012
V7 0.00014 0.00028 -0.00044
V8 -0.00004 -0.00044 0.00068
V9 -0.01576 -0.01524 -0.00131
V10 0.00013 -0.00023 0.00051
V11 -0.01486 0.00996 -0.01079
V12 0.00086 -0.00010 0.00023
K1 -0.00021 0.00059 -0.00050
K2 0.00011 0.00025 -0.00038
K3 0.00069 0.00056 -0.00073
K4 -0.00014 -0.00036 0.00024

Cl31 moved by 0.00473 0.01423 -0.00001
Cl1 -0.00019 0.00069 0.00120
Cl2 0.00041 -0.00036 0.00011
Cl3 0.00082 -0.00030 -0.00017
Cl4 0.00103 0.00054 -0.00028
Cl5 0.00017 0.00125 -0.00008
Cl6 0.00045 -0.00015 0.00044
Cl7 0.00066 -0.00137 0.00149
Cl8 -0.00052 -0.00026 0.00097
Cl9 -0.00044 0.00036 0.00076
Cl10 0.00030 0.00060 -0.00014
Cl11 0.00454 0.00423 -0.00298
Cl12 -0.00021 0.00029 0.00057
Cl13 -0.00076 -0.00005 0.00011
Cl14 0.00105 -0.00249 0.00116
Cl15 0.00071 0.00001 -0.00027
Cl16 0.00020 -0.00043 -0.00019
Cl17 -0.00165 -0.00007 -0.00202
Cl18 0.00037 -0.00044 0.00004
Cl19 -0.00010 -0.00165 0.00073
Cl20 0.00055 -0.00227 0.00139
Cl21 -0.00036 0.00054 0.00062
Cl22 0.00024 0.00089 0.00007
Cl23 0.00072 -0.00026 -0.00015
Cl24 -0.00011 0.00055 0.00022
Cl25 -0.00542 0.00869 -0.00130
Cl26 0.00428 -0.00087 0.00055
Cl27 0.00032 0.00023 -0.00059
Cl28 0.00285 0.00541 -0.00833
Cl29 0.00211 0.00423 0.00073
Cl30 -0.00018 0.00047 0.00005
Cl31 -0.01804 -0.09361 0.01580
Cl32 -0.00010 0.00072 0.00465
Cl33 -0.00181 0.00648 0.00207
Cl34 -0.00022 0.00075 -0.00062
Cl35 0.00050 0.00035 -0.00071
Cl36 -0.00080 0.00016 0.00065
Rb1 -0.00107 0.00095 -0.00150
Rb2 0.00021 -0.00003 0.00055
Rb3 -0.00031 -0.00045 0.00114
Rb4 -0.00016 -0.00104 0.00031
Tl1 0.00024 0.00087 -0.00110
Tl2 -0.00046 -0.00012 -0.00072
Tl3 -0.00058 0.00013 -0.00046
Tl4 -0.00170 -0.00130 -0.00116
V1 -0.00046 -0.00033 -0.00113
V2 -0.00023 -0.00031 0.00065
V3 -0.00116 -0.00016 -0.00190
V4 -0.00003 -0.00033 -0.00037
V5 0.00043 0.00119 0.00035
V6 -0.00029 -0.00025 0.00004
V7 -0.00017 0.00035 -0.00085
V8 -0.00016 -0.00140 -0.00023
V9 0.01885 0.04716 0.00341
V10 0.00111 -0.00071 0.00063
V11 -0.00463 0.02168 -0.01352
V12 -0.00103 -0.00057 0.00017
K1 -0.00042 -0.00096 -0.00043
K2 0.00121 0.00156 -0.00059
K3 -0.00092 0.00254 0.00035
K4 0.00035 -0.00136 -0.00017

Cl31 moved by -0.00473 -0.01423 0.00001
Cl1 -0.00044 0.00007 0.00017
Cl2 0.00050 -0.00027 -0.00043
Cl3 0.00097 -0.00062 0.00062
Cl4 0.00058 0.00021 -0.00114
Cl5 0.00000 0.00080 -0.00022
Cl6 0.00006 -0.00145 0.00121
Cl7 -0.00003 -0.00067 0.00044
Cl8 -0.00051 -0.00013 0.00038
Cl9 -0.00051 0.00049 0.00147
Cl10 0.00038 0.00096 0.00097
Cl11 -0.00280 -0.00363 0.00211
Cl12 -0.00028 0.00019 0.00134
Cl13 -0.00120 0.00050 0.00039
Cl14 -0.00046 0.00092 -0.00276
Cl15 0.00072 -0.00056 -0.00048
Cl16 0.00018 -0.00037 -0.00028
Cl17 0.00098 0.00206 0.00055
Cl18 0.00026 -0.00123 0.00092
Cl19 -0.00033 -0.00104 -0.00022
Cl20 -0.00200 0.00163 -0.00176
Cl21 -0.00031 0.00052 0.00070
Cl22 -0.00003 0.00089 -0.00077
Cl23 0.00075 -0.00013 0.00052
Cl24 -0.00056 -0.00070 0.00028
Cl25 0.00356 -0.00767 0.00111
Cl26 -0.00327 -0.00020 -0.00180
Cl27 0.00047 -0.00132 -0.00078
Cl28 -0.00190 -0.00541 0.00556
Cl29 -0.00245 -0.00221 -0.00213
Cl30 0.00027 -0.00195 0.00030
Cl31 0.01916 0.09531 -0.01603
Cl32 -0.00151 -0.00109 -0.00330
Cl33 0.00104 -0.00554 -0.00187
Cl34 0.00017 0.00066 -0.00068
Cl35 0.00084 -0.00017 -0.00134
Cl36 -0.00087 -0.00069 0.00089
Rb1 0.00036 -0.00122 0.00073
Rb2 0.00006 -0.00007 -0.00008
Rb3 0.00079 0.00008 0.00010
Rb4 -0.00047 0.00107 -0.00071
Tl1 0.00033 0.00041 0.00078
Tl2 -0.00026 -0.00057 -0.00035
Tl3 -0.00037 0.00064 -0.00121
Tl4 0.00103 0.00102 0.00185
V1 -0.00006 -0.00022 0.00001
V2 -0.00005 -0.00010 -0.00216
V3 0.00134 0.00013 0.00125
V4 -0.00043 -0.00005 -0.00150
V5 0.00046 -0.00039 0.00064
V6 -0.00005 0.00041 -0.00010
V7 -0.00004 0.00008 -0.00049
V8 -0.00005 0.00082 0.00192
V9 -0.01989 -0.05107 -0.00246
V10 -0.00083 0.00122 0.00064
V11 0.00510 -0.02158 0.01572
V12 0.00110 0.00061 -0.00009
K1 -0.00003 0.00159 -0.00065
K2 -0.00067 -0.00040 0.00166
K3 0.00137 -0.00120 -0.00039
K4 -0.00014 0.00061 0.00098

Cl31 moved by 0.00332 0.00541 0.01359
Cl1 -0.00009 0.00080 0.00126
Cl2 0.00035 -0.00006 0.00039
Cl3 0.00078 -0.00068 0.00048
Cl4 0.00117 0.00067 -0.00051
Cl5 0.00022 0.00114 0.00021
Cl6 0.00021 -0.00078 0.00086
Cl7 0.00064 -0.00101 0.00158
Cl8 -0.00061 -0.00001 0.00138
Cl9 -0.00016 0.00007 0.00121
Cl10 0.00015 0.00027 0.00123
Cl11 0.00084 0.00026 -0.00141
Cl12 -0.00039 0.00001 0.00134
Cl13 -0.00067 0.00013 0.00074
Cl14 0.00265 -0.00072 0.00541
Cl15 0.00082 -0.00038 -0.00018
Cl16 0.00039 -0.00031 0.00052
Cl17 0.00109 -0.00141 0.00074
Cl18 0.00034 -0.00110 0.00081
Cl19 0.00000 -0.00100 0.00080
Cl20 0.00296 -0.00072 0.00052
Cl21 -0.00031 0.00056 0.00097
Cl22 0.00023 0.00105 0.00004
Cl23 0.00077 -0.00027 0.00086
Cl24 -0.00032 0.00015 0.00021
Cl25 -0.00346 0.00309 -0.00361
Cl26 0.00388 0.00034 -0.00061
Cl27 0.00035 -0.00034 -0.00103
Cl28 -0.00240 -0.00479 -0.00169
Cl29 0.00122 0.00361 -0.00136
Cl30 -0.00009 -0.00038 -0.00006
Cl31 -0.03321 -0.01431 -0.05157
Cl32 0.00137 0.00410 0.00514
Cl33 -0.00131 0.00375 0.00029
Cl34 0.00009 0.00071 -0.00123
Cl35 0.00063 0.00027 -0.00098
Cl36 -0.00077 -0.00042 0.00049
Rb1 0.00416 -0.00268 0.00617
Rb2 0.00040 0.00022 -0.00062
Rb3 -0.00005 0.00016 0.00144
Rb4 -0.00022 0.00037 0.00010
Tl1 0.00024 0.00034 -0.00180
Tl2 -0.00027 -0.00038 -0.00120
Tl3 -0.00055 0.00073 -0.00138
Tl4 -0.00123 -0.00176 0.00055
V1 -0.00049 -0.00059 -0.00135
V2 0.00002 0.00039 -0.00079
V3 -0.00143 -0.00074 -0.00107
V4 -0.00031 0.00018 -0.00173
V5 -0.00115 0.00027 -0.00069
V6 -0.00034 0.00009 -0.00047
V7 -0.00031 -0.00007 -0.00156
V8 -0.00010 -0.00062 0.00058
V9 0.01102 0.02184 0.01203
V10 0.00068 0.00011 0.00113
V11 0.01093 -0.01058 0.02533
V12 -0.00006 0.00011 0.00039
K1 -0.00038 -0.00007 -0.00038
K2 0.00125 0.00022 0.00075
K3 0.00040 0.00117 0.00109
K4 0.00041 -0.00096 0.00028

Cl31 moved by -0.00332 -0.00541 -0.01359
Cl1 -0.00055 -0.00005 0.00010
Cl2 0.00056 -0.00057 -0.00071
Cl3 0.00102 -0.00024 -0.00003
Cl4 0.00044 0.00008 -0.00091
Cl5 -0.00006 0.00091 -0.00050
Cl6 0.00029 -0.00083 0.00080
Cl7 -0.00001 -0.00103 0.00034
Cl8 -0.00042 -0.00038 -0.00002
Cl9 -0.00080 0.00079 0.00103
Cl10 0.00053 0.00130 -0.00040
Cl11 0.00076 0.00019 0.00064
Cl12 -0.00010 0.00047 0.00056
Cl13 -0.00128 0.00033 -0.00024
Cl14 -0.00199 -0.00085 -0.00680
Cl15 0.00060 -0.00017 -0.00057
Cl16 -0.00001 -0.00049 -0.00100
Cl17 -0.00175 0.00335 -0.00221
Cl18 0.00029 -0.00056 0.00015
Cl19 -0.00043 -0.00168 -0.00029
Cl20 -0.00437 0.00008 -0.00088
Cl21 -0.00036 0.00051 0.00035
Cl22 -0.00001 0.00073 -0.00075
Cl23 0.00070 -0.00012 -0.00049
Cl24 -0.00035 -0.00030 0.00029
Cl25 0.00149 -0.00185 0.00340
Cl26 -0.00288 -0.00145 -0.00062
Cl27 0.00044 -0.00075 -0.00035
Cl28 0.00340 0.00492 -0.00127
Cl29 -0.00152 -0.00156 0.00000
Cl30 0.00018 -0.00110 0.00040
Cl31 0.03306 0.01376 0.05062
Cl32 -0.00305 -0.00462 -0.00389
Cl33 0.00057 -0.00294 -0.00016
Cl34 -0.00014 0.00071 -0.00007
Cl35 0.00072 -0.00008 -0.00108
Cl36 -0.00091 -0.00011 0.00106
Rb1 -0.00509 0.00262 -0.00721
Rb2 -0.00012 -0.00032 0.00107
Rb3 0.00053 -0.00052 -0.00020
Rb4 -0.00040 -0.00033 -0.00050
Tl1 0.00033 0.00095 0.00149
Tl2 -0.00044 -0.00031 0.00014
Tl3 -0.00040 0.00005 -0.00029
Tl4 0.00057 0.00148 0.00017
V1 -0.00003 0.00004 0.00022
V2 -0.00030 -0.00081 -0.00074
V3 0.00161 0.00073 0.00040
V4 -0.00015 -0.00056 -0.00013
V5 0.00201 0.00053 0.00168
V6 -0.00001 0.00007 0.00042
V7 0.00010 0.00050 0.00022
V8 -0.00011 0.00005 0.00112
V9 -0.01073 -0.02288 -0.01056
V10 -0.00041 0.00041 0.00014
V11 -0.01022 0.00999 -0.02270
V12 0.00015 -0.00007 -0.00032
K1 -0.00008 0.00071 -0.00071
K2 -0.00074 0.00094 0.00036
K3 0.00007 0.00015 -0.00114
K4 -0.00020 0.00022 0.00052

Cl32 moved by 0.01500 -0.00002 -0.00005
Cl1 0.00072 0.00292 0.00302
Cl2 0.00526 -0.00214 -0.00453
Cl3 0.00078 -0.00019 0.00029
Cl4 0.00483 0.00226 -0.00058
Cl5 0.00055 0.00117 0.00005
Cl6 0.00018 -0.00073 0.00085
Cl7 0.00504 -0.00171 0.00404
Cl8 -0.00002 -0.00026 0.00089
Cl9 -0.00020 0.00029 0.00116
Cl10 0.00198 0.00395 -0.00126
Cl11 0.00092 0.00039 -0.00028
Cl12 -0.00011 0.00043 0.00075
Cl13 -0.00098 0.00014 0.00018
Cl14 0.00034 -0.00068 -0.00063
Cl15 0.00074 -0.00028 -0.00042
Cl16 0.00002 -0.00044 -0.00020
Cl17 -0.00023 0.00102 -0.00051
Cl18 0.00023 -0.00081 0.00042
Cl19 -0.00027 -0.00132 0.00017
Cl20 -0.00020 -0.00025 -0.00034
Cl21 -0.00034 0.00044 0.00059
Cl22 0.00006 0.00098 -0.00046
Cl23 0.00049 -0.00027 0.00022
Cl24 -0.00031 0.00004 0.00006
Cl25 0.00013 -0.00005 0.00451
Cl26 0.00583 -0.00266 -0.00798
Cl27 0.00031 -0.00057 -0.00064
Cl28 -0.00115 -0.00004 -0.00118
Cl29 -0.00087 0.00374 -0.00428
Cl30 0.00018 -0.00074 0.00008
Cl31 -0.00062 -0.00023 0.00199
Cl32 -0.07186 -0.01778 0.02083
Cl33 -0.00041 0.00050 0.00008
Cl34 0.00000 0.00050 -0.00065
Cl35 0.00068 0.00010 -0.00099
Cl36 -0.00073 -0.00036 0.00082
Rb1 0.00099 -0.00105 -0.00063
Rb2 0.00016 -0.00029 -0.00008
Rb3 -0.00012 -0.00034 0.00122
Rb4 -0.00015 0.00022 -0.00027
Tl1 0.00167 0.00086 0.00166
Tl2 -0.00115 -0.00015 -0.00079
Tl3 -0.00055 0.00038 -0.00088
Tl4 -0.00041 -0.00025 0.00035
V1 -0.00258 -0.00075 -0.00224
V2 -0.00054 -0.00097 -0.00108
V3 0.04259 0.01285 -0.00843
V4 0.00035 -0.00054 -0.00041
V5 0.00034 0.00035 0.00055
V6 -0.00012 0.00009 0.00005
V7 -0.00014 0.00099 -0.00021
V8 -0.00013 -0.00037 0.00087
V9 0.01072 0.00067 -0.00656
V10 0.00023 0.00032 0.00063
V11 0.00002 -0.00037 0.00009
V12 -0.00014 0.00010 -0.00001
K1 -0.00032 -0.00036 -0.00043
K2 0.00048 0.00061 0.00059
K3 -0.00248 0.00026 -0.00046
K4 0.00030 0.00038 0.00038

Cl32 moved by -0.01500 0.00002 0.00005
Cl1 -0.00132 -0.00217 -0.00166
Cl2 -0.00425 0.00146 0.00407
Cl3 0.00102 -0.00074 0.00017
Cl4 -0.00326 -0.00155 -0.00084
Cl5 -0.00038 0.00088 -0.00034
Cl6 0.00032 -0.00088 0.00081
Cl7 -0.00449 -0.00033 -0.00215
Cl8 -0.00101 -0.00013 0.00046
Cl9 -0.00075 0.00057 0.00108
Cl10 -0.00129 -0.00232 0.00207
Cl11 0.00069 0.00009 -0.00050
Cl12 -0.00038 0.00005 0.00115
Cl13 -0.00097 0.00031 0.00031
Cl14 0.00026 -0.00087 -0.00096
Cl15 0.00069 -0.00027 -0.00033
Cl16 0.00036 -0.00036 -0.00028
Cl17 -0.00043 0.00095 -0.00096
Cl18 0.00041 -0.00086 0.00054
Cl19 -0.00017 -0.00136 0.00034
Cl20 -0.00123 -0.00036 -0.00001
Cl21 -0.00034 0.00063 0.00074
Cl22 0.00016 0.00080 -0.00025
Cl23 0.00097 -0.00012 0.00015
Cl24 -0.00036 -0.00019 0.00043
Cl25 -0.00208 0.00119 -0.00464
Cl26 -0.00491 0.00160 0.00687
Cl27 0.00048 -0.00052 -0.00073
Cl28 0.00213 0.00013 -0.00174
Cl29 0.00063 -0.00164 0.00287
Cl30 -0.00008 -0.00075 0.00027
Cl31 0.00022 -0.00198 -0.00235
Cl32 0.07350 0.01883 -0.01987
Cl33 -0.00031 0.00025 0.00007
Cl34 -0.00005 0.00092 -0.00065
Cl35 0.00066 0.00009 -0.00107
Cl36 -0.00095 -0.00018 0.00073
Rb1 -0.00170 0.00081 -0.00015
Rb2 0.00012 0.00019 0.00053
Rb3 0.00059 -0.00002 0.00002
Rb4 -0.00047 -0.00018 -0.00013
Tl1 -0.00107 0.00042 -0.00195
Tl2 0.00042 -0.00055 -0.00027
Tl3 -0.00040 0.00039 -0.00079
Tl4 -0.00025 -0.00003 0.00036
V1 0.00205 0.00021 0.00113
V2 0.00025 0.00055 -0.00045
V3 -0.04580 -0.01429 0.00840
V4 -0.00080 0.00016 -0.00145
V5 0.00054 0.00045 0.00043
V6 -0.00023 0.00007 -0.00011
V7 -0.00007 -0.00055 -0.00112
V8 -0.00008 -0.00020 0.00083
V9 -0.00983 -0.00070 0.00781
V10 0.00004 0.00020 0.00064
V11 0.00020 0.00056 0.00175
V12 0.00023 -0.00006 0.00009
K1 -0.00015 0.00100 -0.00065
K2 0.00006 0.00053 0.00048
K3 0.00289 0.00105 0.00041
K4 -0.00005 -0.00116 0.00043

Cl32 moved by 0.00473 0.01423 -0.00001
Cl1 0.00326 0.00320 0.00309
Cl2 0.00081 -0.00141 -0.00035
Cl3 0.00092 0.00007 0.00019
Cl4 0.00371 0.00012 -0.00062
Cl5 0.00042 0.00129 0.00018
Cl6 0.00034 -0.00004 0.00092
Cl7 0.00063 -0.00267 0.00220
Cl8 -0.00031 -0.00033 0.00106
Cl9 -0.00052 0.00069 0.00112
Cl10 0.00312 0.00467 -0.00181
Cl11 0.00099 0.00057 -0.00025
Cl12 -0.00003 0.00054 0.00067
Cl13 -0.00095 0.00025 0.00033
Cl14 0.00038 -0.00079 -0.00048
Cl15 0.00069 -0.00027 -0.00050
Cl16 0.00013 -0.00048 0.00001
Cl17 -0.00024 0.00090 -0.00062
Cl18 0.00025 -0.00072 0.00032
Cl19 -0.00015 -0.00139 0.00038
Cl20 -0.00056 -0.00034 0.00004
Cl21 -0.00037 0.00035 0.00048
Cl22 0.00014 0.00086 -0.00038
Cl23 0.00056 -0.00018 -0.00046
Cl24 -0.00025 0.00017 -0.00023
Cl25 -0.00102 -0.00047 -0.00029
Cl26 -0.00163 -0.00274 -0.00020
Cl27 0.00024 -0.00012 -0.00074
Cl28 -0.00012 -0.00143 -0.00114
Cl29 0.00423 0.00614 -0.00884
Cl30 0.00015 -0.00052 0.00001
Cl31 0.00040 -0.00015 0.00467
Cl32 -0.04038 -0.03710 0.01227
Cl33 -0.00042 0.00070 0.00016
Cl34 -0.00015 0.00092 -0.00054
Cl35 0.00068 0.00016 -0.00107
Cl36 -0.00095 0.00034 0.00082
Rb1 0.00002 0.00059 -0.00015
Rb2 0.00014 -0.00046 -0.00017
Rb3 -0.00003 0.00015 0.00110
Rb4 -0.00019 0.00007 0.00007
Tl1 0.00084 0.00175 0.00111
Tl2 -0.00075 0.00006 -0.00042
Tl3 -0.00049 -0.00007 -0.00085
Tl4 -0.00043 -0.00044 0.00023
V1 -0.00174 0.00034 -0.00173
V2 -0.00054 -0.00153 -0.00107
V3 0.02641 0.01819 -0.00598
V4 0.00005 -0.00076 -0.00008
V5 0.00032 0.00043 0.00016
V6 -0.00015 0.00018 0.00058
V7 -0.00017 0.00046 -0.00087
V8 -0.00018 -0.00052 0.00095
V9 0.00424 0.00882 -0.00367
V10 0.00031 -0.00017 0.00061
V11 -0.00030 0.00095 0.00025
V12 0.00002 -0.00063 -0.00002
K1 -0.00055 -0.00076 -0.00050
K2 0.00045 0.00052 0.00022
K3 -0.00135 0.00085 -0.00031
K4 0.00003 0.00118 0.00017

Cl32 moved by -0.00473 -0.01423 0.00001
Cl1 -0.00398 -0.00250 -0.00176
Cl2 0.00007 0.00079 0.00006
Cl3 0.00088 -0.00099 0.00026
Cl4 -0.00212 0.00064 -0.00080
Cl5 -0.00025 0.00076 -0.00047
Cl6 0.00017 -0.00156 0.00074
Cl7 0.00004 0.00063 -0.00026
Cl8 -0.00072 -0.00007 0.00029
Cl9 -0.00044 0.00017 0.00112
Cl10 -0.00235 -0.00298 0.00256
Cl11 0.00063 -0.00009 -0.00053
Cl12 -0.00046 -0.00006 0.00123
Cl13 -0.00100 0.00021 0.00017
Cl14 0.00022 -0.00077 -0.00110
Cl15 0.00073 -0.00028 -0.00025
Cl16 0.00025 -0.00032 -0.00049
Cl17 -0.00042 0.00107 -0.00084
Cl18 0.00039 -0.00095 0.00064
Cl19 -0.00028 -0.00129 0.00014
Cl20 -0.00087 -0.00028 -0.00039
Cl21 -0.00030 0.00072 0.00083
Cl22 0.00008 0.00092 -0.00033
Cl23 0.00090 -0.00021 0.00082
Cl24 -0.00042 -0.00032 0.00072
Cl25 -0.00096 0.00163 0.00005
Cl26 0.00271 0.00161 -0.00110
Cl27 0.00055 -0.00097 -0.00064
Cl28 0.00110 0.00152 -0.00178
Cl29 -0.00465 -0.00418 0.00766
Cl30 -0.00006 -0.00096 0.00034
Cl31 -0.00076 -0.00204 -0.00494
Cl32 0.04024 0.03702 -0.01111
Cl33 -0.00030 0.00006 -0.00001
Cl34 0.00010 0.00049 -0.00076
Cl35 0.00066 0.00002 -0.00099
Cl36 -0.00073 -0.00086 0.00073
Rb1 -0.00078 -0.00068 -0.00062
Rb2 0.00014 0.00035 0.00063
Rb3 0.00051 -0.00052 0.00014
Rb4 -0.00043 -0.00004 -0.00047
Tl1 -0.00025 -0.00044 -0.00139
Tl2 0.00003 -0.00075 -0.00065
Tl3 -0.00047 0.00084 -0.00082
Tl4 -0.00023 0.00017 0.00049
V1 0.00121 -0.00089 0.00061
V2 0.00025 0.00110 -0.00046
V3 -0.02776 -0.01860 0.00558
V4 -0.00050 0.00037 -0.00177
V5 0.00055 0.00037 0.00082
V6 -0.00019 -0.00002 -0.00063
V7 -0.00004 -0.00004 -0.00046
V8 -0.00003 -0.00005 0.00076
V9 -0.00341 -0.00879 0.00490
V10 -0.00004 0.00069 0.00065
V11 0.00051 -0.00073 0.00159
V12 0.00007 0.00067 0.00009
K1 0.00009 0.00139 -0.00058
K2 0.00009 0.00062 0.00084
K3 0.00176 0.00048 0.00026
K4 0.00027 -0.00205 0.00065

Cl32 moved by 0.00332 0.00541 0.01359
Cl1 0.00344 0.00332 0.00125
Cl2 -0.00292 0.00046 0.00164
Cl3 0.00089 -0.00037 0.00001
Cl4 0.00229 0.00039 -0.00291
Cl5 0.00032 0.00152 -0.00010
Cl6 0.00020 -0.00051 0.00051
Cl7 0.00344 -0.00141 0.00125
Cl8 -0.00041 0.00004 0.00127
Cl9 -0.00056 0.00041 0.00074
Cl10 0.00027 0.00075 -0.00053
Cl11 0.00100 0.00050 -0.00069
Cl12 -0.00025 0.00011 0.00090
Cl13 -0.00111 0.00067 0.00099
Cl14 0.00057 -0.00002 0.00045
Cl15 0.00080 -0.00060 -0.00002
Cl16 -0.00010 0.00049 0.00038
Cl17 0.00014 0.00103 0.00020
Cl18 0.00021 -0.00126 0.00086
Cl19 -0.00074 -0.00074 0.00151
Cl20 -0.00036 0.00017 0.00073
Cl21 -0.00063 -0.00040 0.00108
Cl22 0.00135 -0.00060 0.00192
Cl23 0.00069 -0.00089 0.00029
Cl24 -0.00051 -0.00035 0.00078
Cl25 0.00256 -0.00090 0.00339
Cl26 -0.00677 -0.00040 0.00110
Cl27 0.00045 -0.00069 -0.00078
Cl28 0.00037 -0.00022 0.00298
Cl29 -0.00333 -0.00277 -0.00147
Cl30 0.00017 -0.00114 0.00038
Cl31 0.00165 0.00263 0.00475
Cl32 -0.00505 -0.01103 -0.06899
Cl33 -0.00035 0.00076 0.00043
Cl34 -0.00015 0.00110 -0.00069
Cl35 0.00074 0.00004 -0.00049
Cl36 -0.00086 -0.00005 0.00057
Rb1 -0.00015 0.00014 0.00134
Rb2 0.00006 -0.00059 -0.00063
Rb3 0.00058 0.00038 0.00001
Rb4 -0.00033 0.00089 -0.00091
Tl1 0.00107 0.00214 0.00143
Tl2 -0.00057 0.00037 -0.00105
Tl3 -0.00053 0.00022 -0.00096
Tl4 -0.00044 -0.00055 -0.00052
V1 -0.00083 -0.00068 -0.00011
V2 -0.00011 -0.00027 -0.00036
V3 0.00842 0.00580 0.00855
V4 0.00007 0.00037 -0.00079
V5 0.00005 -0.00046 -0.00106
V6 -0.00020 0.00102 -0.00069
V7 -0.00002 -0.00067 -0.00148
V8 -0.00034 0.00023 -0.00042
V9 -0.00287 0.00164 0.04160
V10 0.00014 0.00018 0.00045
V11 -0.00158 -0.00056 -0.00162
V12 0.00006 -0.00017 0.00066
K1 -0.00012 0.00022 0.00014
K2 0.00068 -0.00020 -0.00048
K3 -0.00066 0.00039 0.00118
K4 0.00017 0.00011 0.00205

Cl32 moved by -0.00332 -0.00541 -0.01359
Cl1 -0.00417 -0.00264 0.00013
Cl2 0.00389 -0.00109 -0.00195
Cl3 0.00091 -0.00055 0.00045
Cl4 -0.00065 0.00037 0.00150
Cl5 -0.00015 0.00053 -0.00019
Cl6 0.00031 -0.00110 0.00115
Cl7 -0.00285 -0.00063 0.00071
Cl8 -0.00063 -0.00044 0.00010
Cl9 -0.00039 0.00044 0.00150
Cl10 0.00039 0.00079 0.00137
Cl11 0.00062 -0.00002 -0.00009
Cl12 -0.00024 0.00037 0.00101
Cl13 -0.00084 -0.00022 -0.00049
Cl14 0.00002 -0.00154 -0.00204
Cl15 0.00062 0.00006 -0.00074
Cl16 0.00049 -0.00130 -0.00085
Cl17 -0.00081 0.00094 -0.00167
Cl18 0.00042 -0.00041 0.00011
Cl19 0.00032 -0.00196 -0.00101
Cl20 -0.00106 -0.00080 -0.00109
Cl21 -0.00003 0.00148 0.00024
Cl22 -0.00117 0.00242 -0.00267
Cl23 0.00078 0.00051 0.00009
Cl24 -0.00016 0.00020 -0.00030
Cl25 -0.00448 0.00203 -0.00358
Cl26 0.00776 -0.00071 -0.00238
Cl27 0.00035 -0.00040 -0.00060
Cl28 0.00060 0.00030 -0.00582
Cl29 0.00307 0.00490 -0.00001
Cl30 -0.00008 -0.00034 -0.00004
Cl31 -0.00199 -0.00477 -0.00500
Cl32 0.00389 0.01077 0.06742
Cl33 -0.00037 0.00000 -0.00029
Cl34 0.00010 0.00032 -0.00061
Cl35 0.00061 0.00014 -0.00157
Cl36 -0.00082 -0.00048 0.00097
Rb1 -0.00058 -0.00035 -0.00213
Rb2 0.00022 0.00049 0.00108
Rb3 -0.00010 -0.00073 0.00125
Rb4 -0.00029 -0.00086 0.00052
Tl1 -0.00055 -0.00090 -0.00207
Tl2 -0.00015 -0.00106 -0.00003
Tl3 -0.00042 0.00056 -0.00071
Tl4 -0.00021 0.00027 0.00125
V1 0.00031 0.00013 -0.00104
V2 -0.00018 -0.00014 -0.00117
V3 -0.00823 -0.00579 -0.00923
V4 -0.00053 -0.00076 -0.00109
V5 0.00082 0.00127 0.00205
V6 -0.00015 -0.00087 0.00064
V7 -0.00021 0.00109 0.00013
V8 0.00013 -0.00081 0.00214
V9 0.00324 -0.00184 -0.03687
V10 0.00014 0.00033 0.00082
V11 0.00177 0.00076 0.00347
V12 0.00003 0.00021 -0.00057
K1 -0.00034 0.00040 -0.00122
K2 -0.00013 0.00134 0.00155
K3 0.00110 0.00094 -0.00122
K4 0.00005 -0.00087 -0.00125

Cl33 moved by 0.01500 -0.00002 -0.00005
Cl1 -0.00035 0.00042 0.00072
Cl2 0.00060 -0.00030 0.00001
Cl3 0.00070 -0.00039 0.00026
Cl4 0.00069 0.00028 -0.00055
Cl5 0.00011 0.00082 0.00015
Cl6 0.00072 -0.00069 0.00110
Cl7 0.00021 -0.00095 0.00095
Cl8 -0.00049 -0.00016 0.00070
Cl9 0.00005 0.00058 0.00127
Cl10 0.00036 0.00073 0.00031
Cl11 0.00537 -0.00089 -0.00458
Cl12 -0.00021 0.00025 0.00091
Cl13 -0.00082 0.00010 0.00023
Cl14 0.00029 -0.00128 -0.00059
Cl15 -0.00091 -0.00013 -0.00040
Cl16 0.00019 -0.00055 -0.00005
Cl17 -0.00035 0.00070 -0.00076
Cl18 0.00036 -0.00071 0.00065
Cl19 0.00103 -0.00251 0.00222
Cl20 -0.00048 -0.00103 -0.00038
Cl21 0.00011 0.00057 0.00070
Cl22 -0.00034 0.00164 0.00130
Cl23 0.00071 -0.00013 0.00038
Cl24 0.00045 0.00310 0.00280
Cl25 -0.00083 0.00018 -0.00019
Cl26 0.00040 -0.00041 -0.00061
Cl27 0.00463 -0.00144 0.00017
Cl28 0.00039 -0.00001 -0.00147
Cl29 -0.00010 0.00096 -0.00071
Cl30 -0.00071 -0.00574 -0.00082
Cl31 -0.00073 -0.00244 -0.00055
Cl32 -0.00086 -0.00024 0.00071
Cl33 -0.07119 0.02644 0.00250
Cl34 0.00653 0.00291 0.00035
Cl35 0.00684 -0.00388 -0.00914
Cl36 0.00043 -0.00078 0.00430
Rb1 0.00023 -0.00057 -0.00067
Rb2 0.00019 0.00001 0.00010
Rb3 0.00054 -0.00001 0.00082
Rb4 -0.00104 0.00055 0.00016
Tl1 0.00027 0.00066 -0.00057
Tl2 -0.00016 -0.00044 0.00021
Tl3 -0.00050 0.00040 -0.00113
Tl4 0.00034 0.00063 0.00120
V1 -0.00026 -0.00023 -0.00072
V2 -0.00024 -0.00050 0.00009
V3 0.00026 -0.00005 -0.00044
V4 -0.00027 -0.00024 -0.00103
V5 0.00031 0.00104 0.00028
V6 0.00000 -0.00014 -0.00081
V7 -0.00053 0.00064 -0.00122
V8 0.01086 -0.00496 -0.00265
V9 0.00063 0.00031 0.00079
V10 0.03663 -0.01345 0.00342
V11 0.00014 0.00075 0.00105
V12 -0.00242 -0.00078 -0.00133
K1 0.00071 -0.00009 -0.00012
K2 0.00161 0.00051 0.00054
K3 -0.00003 0.00080 0.00005
K4 -0.00009 0.00011 0.00010

Cl33 moved by -0.01500 0.00002 0.00005
Cl1 -0.00028 0.00034 0.00064
Cl2 0.00031 -0.00033 -0.00033
Cl3 0.00110 -0.00053 0.00019
Cl4 0.00092 0.00046 -0.00088
Cl5 0.00006 0.00122 -0.00044
Cl6 -0.00021 -0.00092 0.00055
Cl7 0.00042 -0.00109 0.00098
Cl8 -0.00054 -0.00023 0.00066
Cl9 -0.00100 0.00027 0.00096
Cl10 0.00032 0.00083 0.00052
Cl11 -0.00366 0.00132 0.00368
Cl12 -0.00028 0.00023 0.00100
Cl13 -0.00114 0.00035 0.00027
Cl14 0.00029 -0.00028 -0.00098
Cl15 0.00233 -0.00044 -0.00038
Cl16 0.00018 -0.00025 -0.00042
Cl17 -0.00032 0.00127 -0.00071
Cl18 0.00027 -0.00096 0.00032
Cl19 -0.00143 -0.00021 -0.00165
Cl20 -0.00096 0.00039 0.00003
Cl21 -0.00079 0.00051 0.00062
Cl22 0.00052 0.00015 -0.00203
Cl23 0.00075 -0.00027 -0.00001
Cl24 -0.00113 -0.00319 -0.00225
Cl25 -0.00112 0.00097 -0.00002
Cl26 0.00061 -0.00069 -0.00064
Cl27 -0.00388 0.00039 -0.00158
Cl28 0.00060 0.00010 -0.00143
Cl29 -0.00020 0.00111 -0.00067
Cl30 0.00088 0.00419 0.00117
Cl31 0.00035 0.00025 0.00020
Cl32 -0.00076 -0.00015 0.00064
Cl33 0.07332 -0.02690 -0.00182
Cl34 -0.00664 -0.00152 -0.00169
Cl35 -0.00558 0.00414 0.00722
Cl36 -0.00207 0.00024 -0.00276
Rb1 -0.00095 0.00030 -0.00013
Rb2 0.00009 -0.00011 0.00035
Rb3 -0.00005 -0.00034 0.00042
Rb4 0.00041 -0.00052 -0.00056
Tl1 0.00031 0.00063 0.00026
Tl2 -0.00057 -0.00025 -0.00127
Tl3 -0.00045 0.00038 -0.00054
Tl4 -0.00072 -0.00092 -0.00041
V1 -0.00026 -0.00032 -0.00040
V2 -0.00004 0.00008 -0.00160
V3 -0.00008 0.00005 -0.00022
V4 -0.00019 -0.00015 -0.00084
V5 0.00057 -0.00023 0.00069
V6 -0.00032 0.00031 0.00076
V7 0.00031 -0.00020 -0.00013
V8 -0.01096 0.00425 0.00425
V9 0.00013 -0.00034 0.00069
V10 -0.03956 0.01539 -0.00268
V11 0.00007 -0.00055 0.00079
V12 0.00249 0.00082 0.00143
K1 -0.00115 0.00074 -0.00099
K2 -0.00111 0.00056 0.00057
K3 0.00047 0.00053 -0.00009
K4 0.00030 -0.00085 0.00071

Cl33 moved by 0.00473 0.01423 -0.00001
Cl1 -0.00028 0.00049 0.00059
Cl2 0.00046 -0.00038 -0.00017
Cl3 0.00091 -0.00055 0.00041
Cl4 0.00087 0.00062 -0.00094
Cl5 0.00010 0.00112 -0.00019
Cl6 0.00031 -0.00102 0.00100
Cl7 0.00035 -0.00098 0.00105
Cl8 -0.00052 -0.00030 0.00033
Cl9 -0.00041 0.00038 0.00147
Cl10 0.00035 0.00075 0.00072
Cl11 0.00053 -0.00062 -0.00021
Cl12 -0.00030 0.00028 0.00121
Cl13 -0.00090 0.00050 0.00005
Cl14 -0.00033 -0.00049 -0.00118
Cl15 0.00038 0.00080 0.00251
Cl16 0.00017 -0.00037 -0.00039
Cl17 -0.00045 0.00149 -0.00087
Cl18 0.00052 -0.00051 0.00083
Cl19 -0.00012 -0.00148 0.00012
Cl20 -0.00075 -0.00023 -0.00037
Cl21 -0.00003 0.00040 0.00092
Cl22 0.00069 -0.00078 0.00066
Cl23 0.00081 -0.00023 0.00074
Cl24 0.00258 0.00288 0.00311
Cl25 -0.00141 0.00147 -0.00013
Cl26 0.00063 -0.00016 -0.00048
Cl27 0.00022 -0.00241 -0.00086
Cl28 0.00062 0.00059 -0.00158
Cl29 0.00015 0.00160 -0.00078
Cl30 -0.00606 0.00809 0.00068
Cl31 -0.00128 0.00471 0.00090
Cl32 -0.00071 0.00007 0.00094
Cl33 0.00213 -0.05144 -0.02441
Cl34 0.00496 0.00004 0.00070
Cl35 0.00059 -0.00289 -0.00234
Cl36 -0.00130 -0.00113 0.00076
Rb1 -0.00065 -0.00062 -0.00201
Rb2 0.00010 -0.00024 0.00036
Rb3 0.00000 -0.00132 0.00064
Rb4 -0.00022 -0.00024 -0.00035
Tl1 0.00013 0.00090 -0.00040
Tl2 -0.00013 -0.00001 -0.00087
Tl3 -0.00046 -0.00002 -0.00125
Tl4 0.00086 0.00098 0.00121
V1 -0.00026 -0.00032 -0.00025
V2 -0.00026 -0.00011 -0.00125
V3 -0.00008 -0.00046 -0.00042
V4 -0.00039 -0.00018 -0.00135
V5 0.00070 0.00016 0.00075
V6 -0.00080 0.00030 -0.00166
V7 -0.00013 0.00019 -0.00043
V8 -0.00152 0.02822 0.01943
V9 -0.00018 -0.00138 0.00057
V10 -0.00162 0.01126 0.00056
V11 0.00059 -0.00095 0.00159
V12 -0.00007 0.00111 -0.00066
K1 -0.00007 0.00156 -0.00035
K2 0.00038 0.00088 0.00111
K3 0.00037 0.00037 -0.00031
K4 0.00022 -0.00039 0.00057

Cl33 moved by -0.00473 -0.01423 0.00001
Cl1 -0.00035 0.00027 0.00077
Cl2 0.00045 -0.00024 -0.00015
Cl3 0.00089 -0.00038 0.00004
Cl4 0.00075 0.00012 -0.00048
Cl5 0.00007 0.00093 -0.00010
Cl6 0.00020 -0.00059 0.00066
Cl7 0.00027 -0.00105 0.00087
Cl8 -0.00051 -0.00009 0.00103
Cl9 -0.00055 0.00048 0.00077
Cl10 0.00033 0.00081 0.00011
Cl11 0.00106 0.00111 -0.00055
Cl12 -0.00019 0.00020 0.00070
Cl13 -0.00106 -0.00005 0.00045
Cl14 0.00093 -0.00106 -0.00040
Cl15 0.00103 -0.00135 -0.00324
Cl16 0.00021 -0.00043 -0.00008
Cl17 -0.00021 0.00047 -0.00059
Cl18 0.00012 -0.00116 0.00014
Cl19 -0.00032 -0.00119 0.00039
Cl20 -0.00068 -0.00039 0.00002
Cl21 -0.00064 0.00067 0.00040
Cl22 -0.00049 0.00255 -0.00141
Cl23 0.00065 -0.00016 -0.00037
Cl24 -0.00321 -0.00296 -0.00254
Cl25 -0.00054 -0.00033 -0.00008
Cl26 0.00037 -0.00094 -0.00077
Cl27 0.00060 0.00131 -0.00051
Cl28 0.00037 -0.00050 -0.00131
Cl29 -0.00046 0.00046 -0.00060
Cl30 0.00601 -0.00938 -0.00030
Cl31 0.00096 -0.00711 -0.00130
Cl32 -0.00091 -0.00046 0.00041
Cl33 -0.00263 0.05133 0.02329
Cl34 -0.00511 0.00140 -0.00202
Cl35 0.00083 0.00305 0.00022
Cl36 -0.00036 0.00059 0.00082
Rb1 -0.00006 0.00035 0.00124
Rb2 0.00017 0.00014 0.00009
Rb3 0.00049 0.00097 0.00060
Rb4 -0.00040 0.00029 -0.00005
Tl1 0.00045 0.00038 0.00009
Tl2 -0.00059 -0.00069 -0.00019
Tl3 -0.00050 0.00080 -0.00043
Tl4 -0.00155 -0.00128 -0.00051
V1 -0.00026 -0.00023 -0.00087
V2 -0.00003 -0.00030 -0.00028
V3 0.00026 0.00046 -0.00024
V4 -0.00007 -0.00020 -0.00052
V5 0.00017 0.00063 0.00022
V6 0.00046 -0.00013 0.00161
V7 -0.00008 0.00023 -0.00091
V8 0.00107 -0.02776 -0.01649
V9 0.00097 0.00136 0.00092
V10 0.00209 -0.01091 0.00073
V11 -0.00040 0.00115 0.00023
V12 0.00015 -0.00109 0.00074
K1 -0.00035 -0.00086 -0.00082
K2 0.00008 0.00014 0.00003
K3 0.00007 0.00095 0.00028
K4 -0.00001 -0.00035 0.00023

Cl33 moved by 0.00332 0.00541 0.01359
Cl1 -0.00032 0.00015 0.00097
Cl2 0.00060 -0.00048 0.00013
Cl3 0.00087 -0.00016 0.00100
Cl4 0.00083 0.00027 -0.00063
Cl5 0.00015 0.00082 0.00027
Cl6 0.00041 -0.00097 0.00140
Cl7 0.00040 -0.00111 0.00139
Cl8 -0.00062 -0.00043 0.00094
Cl9 -0.00049 0.00067 0.00187
Cl10 0.00037 0.00100 0.00102
Cl11 -0.00245 0.00083 0.00142
Cl12 -0.00031 0.00043 0.00157
Cl13 -0.00096 0.00021 0.00027
Cl14 0.00036 -0.00113 -0.00103
Cl15 0.00050 0.00279 0.00239
Cl16 0.00016 -0.00057 -0.00010
Cl17 -0.00046 0.00121 -0.00096
Cl18 0.00064 -0.00034 0.00095
Cl19 -0.00002 -0.00188 0.00073
Cl20 -0.00068 -0.00049 -0.00064
Cl21 -0.00007 0.00073 0.00125
Cl22 0.00200 0.00130 0.00519
Cl23 0.00090 0.00006 0.00118
Cl24 0.00281 0.00261 0.00128
Cl25 -0.00119 0.00098 -0.00032
Cl26 0.00059 -0.00024 -0.00059
Cl27 0.00219 -0.00186 -0.00223
Cl28 0.00060 0.00030 -0.00181
Cl29 -0.00007 0.00104 -0.00085
Cl30 -0.00235 0.00054 -0.00272
Cl31 -0.00103 0.00298 -0.00027
Cl32 -0.00077 -0.00002 0.00111
Cl33 -0.00486 -0.04105 -0.05528
Cl34 0.00442 0.00133 -0.00083
Cl35 -0.00567 0.00137 0.00025
Cl36 0.00317 -0.00216 0.00369
Rb1 -0.00076 -0.00165 -0.00235
Rb2 0.00013 -0.00001 -0.00004
Rb3 0.00021 -0.00087 0.00107
Rb4 -0.00038 -0.00040 0.00020
Tl1 -0.00012 0.00117 -0.00126
Tl2 0.00012 -0.00022 -0.00175
Tl3 -0.00042 -0.00011 -0.00200
Tl4 0.00142 0.00054 0.00294
V1 -0.00037 -0.00003 -0.00097
V2 -0.00029 -0.00045 -0.00206
V3 0.00003 -0.00005 -0.00066
V4 -0.00052 -0.00070 -0.00200
V5 0.00042 0.00063 0.00068
V6 -0.00143 -0.00086 -0.00156
V7 -0.00020 0.00056 -0.00109
V8 -0.00355 0.02952 0.03471
V9 0.00002 -0.00080 0.00078
V10 0.00545 0.00231 0.00958
V11 0.00046 -0.00018 0.00212
V12 -0.00074 0.00034 -0.00031
K1 0.00042 0.00168 -0.00044
K2 0.00009 0.00046 0.00229
K3 0.00031 0.00022 -0.00019
K4 0.00004 0.00017 0.00030

Cl33 moved by -0.00332 -0.00541 -0.01359
Cl1 -0.00031 0.00060 0.00039
Cl2 0.00031 -0.00015 -0.00045
Cl3 0.00092 -0.00076 -0.00055
Cl4 0.00079 0.00047 -0.00079
Cl5 0.00002 0.00123 -0.00056
Cl6 0.00009 -0.00064 0.00026
Cl7 0.00023 -0.00093 0.00054
Cl8 -0.00041 0.00004 0.00041
Cl9 -0.00047 0.00019 0.00037
Cl10 0.00030 0.00056 -0.00019
Cl11 0.00412 -0.00036 -0.00220
Cl12 -0.00018 0.00004 0.00033
Cl13 -0.00100 0.00025 0.00022
Cl14 0.00023 -0.00042 -0.00054
Cl15 0.00091 -0.00330 -0.00311
Cl16 0.00022 -0.00023 -0.00037
Cl17 -0.00020 0.00076 -0.00051
Cl18 -0.00001 -0.00133 0.00001
Cl19 -0.00041 -0.00080 -0.00021
Cl20 -0.00075 -0.00014 0.00029
Cl21 -0.00060 0.00034 0.00006
Cl22 -0.00176 0.00051 -0.00578
Cl23 0.00057 -0.00046 -0.00081
Cl24 -0.00346 -0.00273 -0.00079
Cl25 -0.00076 0.00017 0.00010
Cl26 0.00042 -0.00086 -0.00065
Cl27 -0.00138 0.00078 0.00087
Cl28 0.00038 -0.00021 -0.00108
Cl29 -0.00024 0.00103 -0.00053
Cl30 0.00248 -0.00213 0.00304
Cl31 0.00068 -0.00524 -0.00007
Cl32 -0.00085 -0.00037 0.00024
Cl33 0.00443 0.03946 0.05316
Cl34 -0.00452 0.00009 -0.00045
Cl35 0.00700 -0.00120 -0.00234
Cl36 -0.00495 0.00168 -0.00220
Rb1 0.00005 0.00140 0.00157
Rb2 0.00014 -0.00010 0.00050
Rb3 0.00028 0.00052 0.00017
Rb4 -0.00025 0.00045 -0.00059
Tl1 0.00069 0.00012 0.00095
Tl2 -0.00083 -0.00046 0.00069
Tl3 -0.00053 0.00089 0.00033
Tl4 -0.00201 -0.00084 -0.00224
V1 -0.00015 -0.00052 -0.00015
V2 0.00000 0.00003 0.00053
V3 0.00014 0.00004 0.00000
V4 0.00006 0.00031 0.00014
V5 0.00046 0.00017 0.00030
V6 0.00108 0.00103 0.00151
V7 -0.00002 -0.00014 -0.00024
V8 0.00293 -0.02770 -0.03078
V9 0.00075 0.00077 0.00070
V10 -0.00513 -0.00182 -0.00831
V11 -0.00026 0.00038 -0.00029
V12 0.00084 -0.00030 0.00038
K1 -0.00087 -0.00104 -0.00068
K2 0.00045 0.00067 -0.00124
K3 0.00012 0.00111 0.00016
K4 0.00018 -0.00091 0.00050

Cl34 moved by 0.01500 -0.00002 -0.00005
Cl1 -0.00021 0.00026 0.00063
Cl2 0.00041 -0.00031 -0.00016
Cl3 0.00136 -0.00048 0.00037
Cl4 0.00082 0.00043 -0.00084
Cl5 0.00004 0.00106 -0.00031
Cl6 0.00003 -0.00206 0.00282
Cl7 0.00031 -0.00094 0.00097
Cl8 -0.00053 -0.00020 0.00091
Cl9 -0.00089 0.00103 0.00288
Cl10 0.00066 0.00101 0.00055
Cl11 0.00542 -0.00101 0.00240
Cl12 -0.00020 0.00033 0.00128
Cl13 -0.00118 0.00016 0.00036
Cl14 0.00083 -0.00038 -0.00096
Cl15 0.00083 -0.00007 -0.00003
Cl16 0.00010 -0.00050 -0.00016
Cl17 -0.00024 0.00116 -0.00076
Cl18 0.00034 -0.00082 0.00057
Cl19 -0.00060 -0.00127 0.00015
Cl20 0.00130 0.00243 -0.00191
Cl21 -0.00038 0.00054 0.00070
Cl22 0.00083 0.00055 -0.00053
Cl23 0.00070 -0.00015 0.00005
Cl24 0.00032 -0.00047 0.00028
Cl25 -0.00093 0.00057 -0.00008
Cl26 0.00006 -0.00149 -0.00107
Cl27 -0.00041 -0.00672 -0.00110
Cl28 0.00066 -0.00010 -0.00140
Cl29 -0.00003 0.00078 -0.00067
Cl30 0.00003 0.00175 0.00084
Cl31 0.00045 -0.00152 -0.00004
Cl32 -0.00078 -0.00033 0.00059
Cl33 0.00629 0.00355 0.00218
Cl34 -0.04228 -0.00898 -0.01745
Cl35 0.00042 0.00097 0.00092
Cl36 -0.00164 0.00375 -0.00320
Rb1 0.00097 -0.00036 -0.00091
Rb2 0.00001 0.00002 0.00014
Rb3 0.00021 -0.00037 0.00052
Rb4 -0.00001 -0.00002 -0.00013
Tl1 0.00026 0.00068 -0.00005
Tl2 -0.00037 -0.00048 -0.00101
Tl3 -0.00013 0.00048 -0.00114
Tl4 -0.00151 0.00017 0.00126
V1 -0.00032 -0.00030 -0.00058
V2 -0.00069 -0.00056 -0.00211
V3 -0.00001 0.00020 -0.00011
V4 -0.00045 -0.00026 -0.00100
V5 0.00056 0.00038 0.00084
V6 -0.00034 0.00018 0.00003
V7 0.00014 0.00019 -0.00066
V8 -0.00098 -0.00090 -0.00053
V9 0.00037 0.00051 0.00081
V10 0.01607 0.01626 0.00307
V11 -0.00065 0.00012 0.00050
V12 0.01343 -0.00838 0.00982
K1 -0.00101 0.00047 -0.00018
K2 0.00215 -0.00005 0.00255
K3 -0.00013 -0.00029 -0.00028
K4 0.00050 -0.00022 0.00039

Cl34 moved by -0.01500 0.00002 0.00005
Cl1 -0.00043 0.00050 0.00073
Cl2 0.00051 -0.00032 -0.00015
Cl3 0.00044 -0.00044 0.00008
Cl4 0.00080 0.00031 -0.00059
Cl5 0.00013 0.00099 0.00002
Cl6 0.00049 0.00046 -0.00117
Cl7 0.00031 -0.00109 0.00096
Cl8 -0.00050 -0.00020 0.00045
Cl9 -0.00005 -0.00017 -0.00061
Cl10 0.00002 0.00055 0.00028
Cl11 -0.00392 0.00153 -0.00328
Cl12 -0.00029 0.00015 0.00063
Cl13 -0.00077 0.00029 0.00014
Cl14 -0.00024 -0.00118 -0.00062
Cl15 0.00059 -0.00048 -0.00072
Cl16 0.00028 -0.00030 -0.00031
Cl17 -0.00043 0.00081 -0.00070
Cl18 0.00030 -0.00085 0.00040
Cl19 0.00017 -0.00141 0.00036
Cl20 -0.00275 -0.00312 0.00160
Cl21 -0.00029 0.00053 0.00063
Cl22 -0.00063 0.00124 -0.00017
Cl23 0.00076 -0.00024 0.00032
Cl24 -0.00100 0.00033 0.00022
Cl25 -0.00102 0.00059 -0.00013
Cl26 0.00094 0.00042 -0.00017
Cl27 0.00124 0.00562 -0.00030
Cl28 0.00032 0.00019 -0.00150
Cl29 -0.00027 0.00128 -0.00071
Cl30 0.00004 -0.00323 -0.00050
Cl31 -0.00081 -0.00069 -0.00032
Cl32 -0.00084 -0.00005 0.00076
Cl33 -0.00689 -0.00268 -0.00199
Cl34 0.04223 0.00947 0.01636
Cl35 0.00090 -0.00081 -0.00300
Cl36 -0.00008 -0.00428 0.00476
Rb1 -0.00160 0.00006 0.00003
Rb2 0.00027 -0.00013 0.00031
Rb3 0.00028 0.00002 0.00072
Rb4 -0.00061 0.00006 -0.00026
Tl1 0.00031 0.00061 -0.00027
Tl2 -0.00034 -0.00022 -0.00005
Tl3 -0.00082 0.00030 -0.00053
Tl4 0.00076 -0.00041 -0.00049
V1 -0.00020 -0.00025 -0.00054
V2 0.00039 0.00015 0.00059
V3 0.00018 -0.00021 -0.00055
V4 -0.00001 -0.00013 -0.00087
V5 0.00031 0.00041 0.00014
V6 -0.00001 -0.00002 -0.00009
V7 -0.00035 0.00023 -0.00069
V8 0.00080 0.00032 0.00223
V9 0.00040 -0.00054 0.00068
V10 -0.01566 -0.01516 -0.00169
V11 0.00085 0.00008 0.00134
V12 -0.01348 0.00872 -0.01013
K1 0.00055 0.00017 -0.00090
K2 -0.00155 0.00113 -0.00137
K3 0.00057 0.00162 0.00025
K4 -0.00028 -0.00052 0.00041

Cl34 moved by 0.00473 0.01423 -0.00001
Cl1 -0.00030 0.00067 0.00080
Cl2 0.00041 -0.00031 -0.00020
Cl3 0.00106 -0.00078 0.00012
Cl4 0.00112 0.00091 -0.00076
Cl5 0.00010 0.00139 -0.00058
Cl6 -0.00105 -0.00179 -0.00049
Cl7 0.00050 -0.00101 0.00134
Cl8 -0.00051 -0.00026 0.00043
Cl9 0.00018 -0.00130 0.00289
Cl10 0.00032 0.00061 0.00070
Cl11 0.00179 -0.00164 0.00090
Cl12 -0.00023 0.00019 0.00098
Cl13 -0.00105 0.00039 -0.00017
Cl14 0.00037 -0.00092 -0.00107
Cl15 0.00085 0.00001 0.00009
Cl16 0.00019 -0.00035 -0.00061
Cl17 -0.00017 0.00162 -0.00112
Cl18 0.00036 -0.00067 0.00052
Cl19 -0.00021 -0.00162 -0.00011
Cl20 0.00361 0.00375 -0.00330
Cl21 -0.00039 0.00047 0.00085
Cl22 0.00056 0.00052 -0.00001
Cl23 0.00072 -0.00025 0.00045
Cl24 0.00002 -0.00023 0.00057
Cl25 -0.00109 0.00131 0.00007
Cl26 -0.00101 0.00520 0.00119
Cl27 -0.00388 0.00704 -0.00161
Cl28 0.00053 0.00044 -0.00157
Cl29 -0.00038 0.00221 -0.00079
Cl30 0.00244 0.00259 0.00167
Cl31 -0.00040 -0.00105 -0.00011
Cl32 -0.00100 0.00005 0.00099
Cl33 0.00383 -0.00003 0.00141
Cl34 -0.02296 -0.09670 0.01050
Cl35 0.00140 0.00092 0.00298
Cl36 0.00143 0.00500 -0.00548
Rb1 0.00048 0.00092 -0.00141
Rb2 0.00010 -0.00021 0.00052
Rb3 0.00004 -0.00140 0.00074
Rb4 -0.00003 -0.00089 -0.00077
Tl1 0.00022 0.00082 -0.00030
Tl2 -0.00042 -0.00016 -0.00135
Tl3 -0.00042 0.00042 -0.00053
Tl4 -0.00217 0.00243 0.00078
V1 -0.00040 -0.00060 -0.00048
V2 -0.00015 0.00054 -0.00087
V3 0.00000 -0.00113 -0.00141
V4 -0.00024 -0.00005 -0.00104
V5 0.00037 0.00040 0.00193
V6 -0.00034 0.00008 -0.00045
V7 0.00008 0.00012 -0.00015
V8 -0.00148 -0.00035 -0.00071
V9 0.00140 -0.00100 0.00070
V10 0.02153 0.05394 0.00468
V11 -0.00100 -0.00049 0.00104
V12 -0.00386 0.02058 -0.01281
K1 -0.00081 0.00009 -0.00011
K2 0.00063 0.00138 0.00088
K3 -0.00096 -0.00043 -0.00119
K4 0.00029 -0.00138 0.00087

Cl34 moved by -0.00473 -0.01423 0.00001
Cl1 -0.00033 0.00008 0.00056
Cl2 0.00050 -0.00032 -0.00012
Cl3 0.00074 -0.00015 0.00033
Cl4 0.00050 -0.00017 -0.00067
Cl5 0.00006 0.00066 0.00029
Cl6 0.00155 0.00016 0.00215
Cl7 0.00013 -0.00103 0.00058
Cl8 -0.00053 -0.00013 0.00093
Cl9 -0.00112 0.00217 -0.00063
Cl10 0.00036 0.00096 0.00014
Cl11 -0.00015 0.00213 -0.00167
Cl12 -0.00026 0.00029 0.00093
Cl13 -0.00091 0.00007 0.00067
Cl14 0.00023 -0.00062 -0.00050
Cl15 0.00057 -0.00057 -0.00084
Cl16 0.00019 -0.00045 0.00014
Cl17 -0.00050 0.00034 -0.00033
Cl18 0.00028 -0.00100 0.00045
Cl19 -0.00023 -0.00106 0.00062
Cl20 -0.00519 -0.00451 0.00306
Cl21 -0.00028 0.00059 0.00047
Cl22 -0.00034 0.00126 -0.00070
Cl23 0.00075 -0.00014 -0.00007
Cl24 -0.00069 0.00007 -0.00007
Cl25 -0.00086 -0.00016 -0.00028
Cl26 0.00208 -0.00648 -0.00249
Cl27 0.00460 -0.00800 0.00021
Cl28 0.00045 -0.00035 -0.00132
Cl29 0.00008 -0.00015 -0.00060
Cl30 -0.00230 -0.00403 -0.00130
Cl31 0.00003 -0.00115 -0.00025
Cl32 -0.00062 -0.00043 0.00036
Cl33 -0.00454 0.00076 -0.00127
Cl34 0.02139 0.09409 -0.01203
Cl35 -0.00006 -0.00076 -0.00503
Cl36 -0.00308 -0.00545 0.00691
Rb1 -0.00120 -0.00120 0.00063
Rb2 0.00018 0.00011 -0.00007
Rb3 0.00044 0.00106 0.00049
Rb4 -0.00059 0.00094 0.00037
Tl1 0.00035 0.00047 -0.00001
Tl2 -0.00030 -0.00054 0.00029
Tl3 -0.00053 0.00036 -0.00115
Tl4 0.00153 -0.00273 -0.00006
V1 -0.00012 0.00005 -0.00064
V2 -0.00014 -0.00096 -0.00067
V3 0.00017 0.00113 0.00077
V4 -0.00022 -0.00033 -0.00083
V5 0.00050 0.00039 -0.00097
V6 0.00000 0.00008 0.00040
V7 -0.00029 0.00031 -0.00119
V8 0.00127 -0.00020 0.00240
V9 -0.00064 0.00097 0.00078
V10 -0.01940 -0.04942 -0.00281
V11 0.00123 0.00068 0.00080
V12 0.00369 -0.02040 0.01252
K1 0.00035 0.00056 -0.00097
K2 -0.00009 -0.00025 0.00018
K3 0.00142 0.00176 0.00118
K4 -0.00007 0.00065 -0.00006

Cl34 moved by 0.00332 0.00541 0.01359
Cl1 -0.00019 0.00022 0.00083
Cl2 0.00048 -0.00031 0.00011
Cl3 0.00121 -0.00053 0.00068
Cl4 0.00089 0.00049 -0.00082
Cl5 0.00009 0.00072 0.00015
Cl6 0.00150 -0.00312 0.00227
Cl7 0.00043 -0.00085 0.00133
Cl8 -0.00053 -0.00026 0.00129
Cl9 0.00156 0.00010 0.00723
Cl10 0.00047 0.00114 0.00098
Cl11 0.00435 -0.00036 -0.00010
Cl12 -0.00009 0.00036 0.00170
Cl13 -0.00109 -0.00007 0.00058
Cl14 0.00053 -0.00127 -0.00064
Cl15 0.00092 0.00029 0.00032
Cl16 0.00009 -0.00068 0.00015
Cl17 -0.00032 0.00098 -0.00070
Cl18 0.00039 -0.00070 0.00089
Cl19 -0.00044 -0.00174 0.00090
Cl20 -0.00064 -0.00026 -0.00126
Cl21 -0.00041 0.00080 0.00120
Cl22 0.00033 0.00099 0.00044
Cl23 0.00066 -0.00001 0.00092
Cl24 0.00000 0.00037 0.00051
Cl25 -0.00111 0.00068 -0.00034
Cl26 -0.00045 0.00257 -0.00046
Cl27 -0.00189 0.00152 -0.00398
Cl28 0.00053 -0.00007 -0.00170
Cl29 -0.00027 0.00137 -0.00093
Cl30 0.00142 0.00192 -0.00058
Cl31 -0.00012 -0.00112 -0.00074
Cl32 -0.00088 -0.00001 0.00071
Cl33 0.00283 0.00154 -0.00003
Cl34 -0.02836 -0.02144 -0.04587
Cl35 0.00290 0.00474 0.00387
Cl36 -0.00368 -0.00473 0.00029
Rb1 -0.00040 -0.00008 0.00109
Rb2 0.00007 0.00020 -0.00020
Rb3 0.00009 -0.00057 0.00076
Rb4 -0.00001 -0.00057 -0.00038
Tl1 0.00034 0.00062 -0.00085
Tl2 -0.00036 -0.00070 -0.00217
Tl3 -0.00005 0.00079 -0.00200
Tl4 -0.00015 0.00039 0.00177
V1 -0.00043 -0.00023 -0.00094
V2 -0.00166 -0.00025 -0.00188
V3 0.00006 -0.00034 -0.00055
V4 -0.00043 -0.00049 -0.00184
V5 0.00049 0.00101 0.00040
V6 -0.00041 -0.00032 -0.00090
V7 -0.00015 0.00062 -0.00141
V8 -0.00150 -0.00116 0.00003
V9 0.00099 -0.00014 0.00122
V10 0.01237 0.02498 0.01232
V11 0.00001 0.00023 0.00121
V12 0.00825 -0.00720 0.02000
K1 -0.00050 0.00066 0.00029
K2 0.00267 -0.00008 0.00408
K3 -0.00060 -0.00066 -0.00001
K4 0.00021 0.00000 0.00074

Cl34 moved by -0.00332 -0.00541 -0.01359
Cl1 -0.00044 0.00053 0.00054
Cl2 0.00043 -0.00031 -0.00043
Cl3 0.00059 -0.00040 -0.00023
Cl4 0.00072 0.00026 -0.00061
Cl5 0.00007 0.00133 -0.00043
Cl6 -0.00100 0.00154 -0.00061
Cl7 0.00019 -0.00119 0.00060
Cl8 -0.00050 -0.00014 0.00007
Cl9 -0.00258 0.00078 -0.00516
Cl10 0.00020 0.00042 -0.00015
Cl11 -0.00275 0.00085 -0.00068
Cl12 -0.00041 0.00012 0.00020
Cl13 -0.00087 0.00052 -0.00008
Cl14 0.00007 -0.00028 -0.00094
Cl15 0.00051 -0.00084 -0.00108
Cl16 0.00029 -0.00012 -0.00062
Cl17 -0.00035 0.00099 -0.00077
Cl18 0.00024 -0.00097 0.00007
Cl19 0.00001 -0.00094 -0.00039
Cl20 -0.00076 -0.00034 0.00090
Cl21 -0.00026 0.00027 0.00012
Cl22 -0.00011 0.00079 -0.00115
Cl23 0.00081 -0.00039 -0.00055
Cl24 -0.00067 -0.00053 -0.00002
Cl25 -0.00084 0.00047 0.00012
Cl26 0.00148 -0.00371 -0.00078
Cl27 0.00272 -0.00269 0.00259
Cl28 0.00046 0.00016 -0.00120
Cl29 -0.00003 0.00069 -0.00045
Cl30 -0.00132 -0.00339 0.00090
Cl31 -0.00025 -0.00108 0.00038
Cl32 -0.00074 -0.00037 0.00065
Cl33 -0.00354 -0.00078 0.00015
Cl34 0.02800 0.02117 0.04513
Cl35 -0.00149 -0.00441 -0.00580
Cl36 0.00198 0.00415 0.00131
Rb1 -0.00025 -0.00021 -0.00195
Rb2 0.00021 -0.00031 0.00065
Rb3 0.00039 0.00022 0.00048
Rb4 -0.00061 0.00061 -0.00001
Tl1 0.00024 0.00066 0.00054
Tl2 -0.00036 0.00001 0.00110
Tl3 -0.00091 -0.00002 0.00033
Tl4 -0.00052 -0.00067 -0.00103
V1 -0.00009 -0.00031 -0.00019
V2 0.00139 -0.00017 0.00035
V3 0.00011 0.00033 -0.00011
V4 -0.00003 0.00010 -0.00002
V5 0.00038 -0.00022 0.00059
V6 0.00007 0.00049 0.00085
V7 -0.00006 -0.00019 0.00007
V8 0.00129 0.00059 0.00169
V9 -0.00022 0.00011 0.00025
V10 -0.01161 -0.02339 -0.01104
V11 0.00019 -0.00003 0.00063
V12 -0.00859 0.00791 -0.02060
K1 0.00005 -0.00002 -0.00138
K2 -0.00198 0.00110 -0.00283
K3 0.00105 0.00199 -0.00002
K4 0.00000 -0.00073 0.00006

Cl35 moved by 0.01500 -0.00002 -0.00005
Cl1 -0.00029 0.00037 0.00064
Cl2 0.00047 -0.00040 -0.00024
Cl3 0.00090 -0.00053 0.00018
Cl4 0.00084 0.00048 -0.00089
Cl5 0.00003 0.00111 -0.00020
Cl6 0.00029 -0.00076 0.00107
Cl7 0.00026 -0.00093 0.00086
Cl8 -0.00075 -0.00028 0.00074
Cl9 -0.00046 0.00048 0.00129
Cl10 0.00031 0.00080 0.00036
Cl11 0.00131 0.00027 -0.00040
Cl12 -0.00041 0.00021 0.00099
Cl13 -0.00110 0.00048 0.00028
Cl14 0.00064 -0.00080 -0.00084
Cl15 0.00151 0.00234 0.00202
Cl16 0.00030 -0.00018 -0.00047
Cl17 -0.00042 0.00105 -0.00072
Cl18 0.00074 -0.00066 0.00065
Cl19 0.00217 0.00235 -0.00168
Cl20 -0.00063 -0.00016 -0.00008
Cl21 0.00331 -0.00096 -0.00240
Cl22 0.00524 0.00028 0.00281
Cl23 0.00116 -0.00022 0.00042
Cl24 0.00365 0.00182 0.00033
Cl25 -0.00106 0.00055 -0.00002
Cl26 0.00046 -0.00043 -0.00062
Cl27 0.00136 -0.00112 0.00327
Cl28 0.00062 -0.00009 -0.00138
Cl29 -0.00001 0.00105 -0.00077
Cl30 -0.00075 0.00161 -0.00311
Cl31 -0.00014 -0.00130 -0.00016
Cl32 -0.00080 -0.00019 0.00074
Cl33 0.00590 -0.00183 -0.00765
Cl34 -0.00025 0.00156 0.00147
Cl35 -0.07440 -0.01944 0.01895
Cl36 -0.00249 -0.00037 0.00105
Rb1 -0.00015 -0.00007 -0.00032
Rb2 0.00008 -0.00005 0.00023
Rb3 0.00017 -0.00086 0.00071
Rb4 0.00044 -0.00046 -0.00011
Tl1 -0.00046 0.00089 -0.00043
Tl2 0.00089 -0.00010 0.00105
Tl3 -0.00043 -0.00002 -0.00125
Tl4 -0.00368 -0.00025 -0.00016
V1 -0.00022 -0.00028 -0.00048
V2 -0.00023 -0.00024 -0.00074
V3 0.00006 -0.00008 -0.00032
V4 -0.00029 0.00045 -0.00058
V5 0.00008 -0.00034 0.00015
V6 -0.00220 -0.00052 -0.00163
V7 0.00048 -0.00011 -0.00013
V8 0.04602 0.01478 -0.00774
V9 0.00046 0.00004 0.00069
V10 0.01004 0.00110 -0.00614
V11 -0.00007 0.00016 0.00084
V12 -0.00003 -0.00035 -0.00069
K1 -0.00053 0.00017 0.00001
K2 0.00166 -0.00039 0.00029
K3 0.00016 0.00058 -0.00005
K4 0.00027 -0.00020 0.00034

Cl35 moved by -0.01500 0.00002 0.00005
Cl1 -0.00034 0.00039 0.00072
Cl2 0.00045 -0.00022 -0.00007
Cl3 0.00089 -0.00039 0.00027
Cl4 0.00078 0.00026 -0.00053
Cl5 0.00013 0.00094 -0.00009
Cl6 0.00021 -0.00085 0.00059
Cl7 0.00037 -0.00111 0.00107
Cl8 -0.00028 -0.00011 0.00061
Cl9 -0.00049 0.00038 0.00095
Cl10 0.00037 0.00077 0.00048
Cl11 0.00031 0.00021 -0.00038
Cl12 -0.00008 0.00027 0.00092
Cl13 -0.00085 -0.00003 0.00022
Cl14 -0.00004 -0.00076 -0.00073
Cl15 -0.00012 -0.00289 -0.00277
Cl16 0.00008 -0.00063 0.00000
Cl17 -0.00024 0.00092 -0.00075
Cl18 -0.00011 -0.00101 0.00031
Cl19 -0.00262 -0.00511 0.00224
Cl20 -0.00080 -0.00046 -0.00027
Cl21 -0.00406 0.00207 0.00383
Cl22 -0.00494 0.00149 -0.00347
Cl23 0.00030 -0.00017 -0.00004
Cl24 -0.00428 -0.00194 0.00016
Cl25 -0.00088 0.00061 -0.00019
Cl26 0.00055 -0.00067 -0.00063
Cl27 -0.00056 0.00004 -0.00472
Cl28 0.00036 0.00018 -0.00152
Cl29 -0.00029 0.00102 -0.00061
Cl30 0.00079 -0.00313 0.00348
Cl31 -0.00023 -0.00090 -0.00020
Cl32 -0.00082 -0.00020 0.00061
Cl33 -0.00653 0.00255 0.00765
Cl34 0.00023 -0.00012 -0.00277
Cl35 0.07247 0.01815 -0.02061
Cl36 0.00081 -0.00016 0.00052
Rb1 -0.00056 -0.00020 -0.00047
Rb2 0.00019 -0.00006 0.00023
Rb3 0.00032 0.00050 0.00053
Rb4 -0.00109 0.00055 -0.00029
Tl1 0.00104 0.00040 0.00011
Tl2 -0.00164 -0.00060 -0.00214
Tl3 -0.00053 0.00080 -0.00042
Tl4 0.00306 0.00000 0.00089
V1 -0.00030 -0.00027 -0.00064
V2 -0.00006 -0.00017 -0.00079
V3 0.00012 0.00008 -0.00034
V4 -0.00017 -0.00084 -0.00130
V5 0.00079 0.00114 0.00084
V6 0.00187 0.00068 0.00157
V7 -0.00070 0.00054 -0.00121
V8 -0.04287 -0.01386 0.00883
V9 0.00031 -0.00007 0.00079
V10 -0.00988 -0.00059 0.00763
V11 0.00027 0.00004 0.00100
V12 0.00011 0.00039 0.00077
K1 0.00008 0.00046 -0.00109
K2 -0.00112 0.00149 0.00077
K3 0.00028 0.00075 0.00001
K4 -0.00006 -0.00054 0.00047

Cl35 moved by 0.00473 0.01423 -0.00001
Cl1 -0.00033 0.00038 0.00052
Cl2 0.00042 -0.00050 -0.00036
Cl3 0.00093 -0.00044 0.00034
Cl4 0.00091 0.00058 -0.00120
Cl5 0.00008 0.00126 -0.00030
Cl6 0.00028 -0.00089 0.00098
Cl7 0.00036 -0.00106 0.00093
Cl8 -0.00064 -0.00018 -0.00011
Cl9 -0.00043 0.00037 0.00146
Cl10 0.00039 0.00074 0.00054
Cl11 0.00094 0.00017 -0.00006
Cl12 -0.00028 0.00015 0.00123
Cl13 -0.00097 0.00077 0.00019
Cl14 0.00024 -0.00047 -0.00079
Cl15 0.00427 0.00293 0.00234
Cl16 0.00036 -0.00002 -0.00056
Cl17 -0.00022 0.00176 -0.00066
Cl18 0.00056 -0.00064 0.00082
Cl19 0.00358 0.00317 -0.00244
Cl20 -0.00055 0.00000 -0.00006
Cl21 -0.00001 -0.00032 0.00057
Cl22 0.00053 -0.00081 0.00085
Cl23 0.00090 -0.00030 0.00057
Cl24 0.00267 -0.00045 0.00029
Cl25 -0.00112 0.00099 -0.00014
Cl26 0.00043 -0.00023 -0.00057
Cl27 0.00028 -0.00148 -0.00096
Cl28 0.00041 0.00064 -0.00143
Cl29 -0.00006 0.00125 -0.00086
Cl30 0.00399 0.00394 -0.00743
Cl31 -0.00027 -0.00087 -0.00009
Cl32 -0.00080 -0.00012 0.00061
Cl33 -0.00224 -0.00200 0.00064
Cl34 0.00075 0.00152 0.00433
Cl35 -0.04108 -0.04055 0.01162
Cl36 -0.00147 -0.00178 0.00094
Rb1 -0.00018 -0.00017 -0.00071
Rb2 0.00015 -0.00038 0.00024
Rb3 -0.00005 -0.00123 0.00067
Rb4 -0.00143 0.00334 -0.00064
Tl1 -0.00010 0.00106 0.00000
Tl2 0.00016 0.00085 0.00069
Tl3 -0.00045 -0.00030 -0.00142
Tl4 -0.00225 0.00040 -0.00003
V1 -0.00026 -0.00020 0.00011
V2 -0.00025 -0.00017 -0.00114
V3 0.00001 -0.00022 -0.00022
V4 -0.00031 0.00005 -0.00116
V5 0.00008 -0.00095 0.00014
V6 -0.00153 0.00069 -0.00117
V7 0.00016 -0.00039 0.00022
V8 0.02870 0.01910 -0.00514
V9 0.00055 -0.00045 0.00076
V10 0.00393 0.00931 -0.00434
V11 0.00003 -0.00061 0.00084
V12 -0.00028 0.00092 -0.00059
K1 -0.00048 0.00066 -0.00011
K2 0.00064 0.00106 0.00072
K3 0.00013 0.00042 -0.00013
K4 0.00023 -0.00033 0.00067

Cl35 moved by -0.00473 -0.01423 0.00001
Cl1 -0.00030 0.00038 0.00084
Cl2 0.00049 -0.00013 0.00004
Cl3 0.00087 -0.00048 0.00011
Cl4 0.00071 0.00016 -0.00023
Cl5 0.00008 0.00078 0.00002
Cl6 0.00023 -0.00072 0.00069
Cl7 0.00027 -0.00097 0.00100
Cl8 -0.00038 -0.00022 0.00147
Cl9 -0.00053 0.00049 0.00078
Cl10 0.00029 0.00082 0.00029
Cl11 0.00068 0.00030 -0.00072
Cl12 -0.00022 0.00033 0.00068
Cl13 -0.00099 -0.00032 0.00031
Cl14 0.00036 -0.00108 -0.00079
Cl15 -0.00276 -0.00342 -0.00305
Cl16 0.00002 -0.00079 0.00009
Cl17 -0.00045 0.00021 -0.00081
Cl18 0.00008 -0.00104 0.00015
Cl19 -0.00414 -0.00599 0.00306
Cl20 -0.00089 -0.00062 -0.00029
Cl21 -0.00064 0.00138 0.00073
Cl22 -0.00036 0.00259 -0.00157
Cl23 0.00057 -0.00009 -0.00020
Cl24 -0.00332 0.00029 0.00020
Cl25 -0.00082 0.00016 -0.00008
Cl26 0.00058 -0.00086 -0.00068
Cl27 0.00054 0.00038 -0.00039
Cl28 0.00058 -0.00055 -0.00147
Cl29 -0.00025 0.00081 -0.00053
Cl30 -0.00380 -0.00533 0.00760
Cl31 -0.00010 -0.00133 -0.00028
Cl32 -0.00082 -0.00026 0.00074
Cl33 0.00144 0.00278 -0.00044
Cl34 -0.00081 -0.00012 -0.00573
Cl35 0.04094 0.04040 -0.01351
Cl36 -0.00021 0.00125 0.00063
Rb1 -0.00054 -0.00010 -0.00007
Rb2 0.00013 0.00028 0.00021
Rb3 0.00054 0.00088 0.00057
Rb4 0.00069 -0.00313 0.00022
Tl1 0.00068 0.00022 -0.00031
Tl2 -0.00089 -0.00157 -0.00178
Tl3 -0.00050 0.00108 -0.00026
Tl4 0.00162 -0.00069 0.00076
V1 -0.00026 -0.00035 -0.00124
V2 -0.00004 -0.00025 -0.00039
V3 0.00017 0.00022 -0.00044
V4 -0.00015 -0.00043 -0.00070
V5 0.00080 0.00175 0.00085
V6 0.00118 -0.00051 0.00112
V7 -0.00038 0.00082 -0.00158
V8 -0.02731 -0.01923 0.00657
V9 0.00022 0.00042 0.00072
V10 -0.00371 -0.00887 0.00584
V11 0.00017 0.00081 0.00100
V12 0.00037 -0.00091 0.00067
K1 0.00003 -0.00001 -0.00098
K2 -0.00004 -0.00011 0.00032
K3 0.00031 0.00090 0.00009
K4 -0.00001 -0.00041 0.00013

Cl35 moved by 0.00332 0.00541 0.01359
Cl1 -0.00022 0.00005 0.00100
Cl2 0.00017 -0.00119 0.00019
Cl3 0.00079 -0.00002 0.00092
Cl4 0.00067 0.00006 -0.00018
Cl5 0.00005 0.00071 0.00022
Cl6 0.00063 -0.00076 0.00179
Cl7 0.00156 -0.00250 0.00305
Cl8 -0.00057 -0.00091 0.00085
Cl9 -0.00024 0.00111 0.00241
Cl10 -0.00028 0.00148 0.00152
Cl11 0.00112 0.00059 0.00040
Cl12 -0.00043 0.00106 0.00151
Cl13 -0.00101 0.00028 0.00001
Cl14 0.00027 -0.00066 -0.00123
Cl15 0.00445 0.00304 0.00051
Cl16 0.00016 -0.00050 -0.00035
Cl17 -0.00038 0.00129 -0.00104
Cl18 0.00048 -0.00040 0.00052
Cl19 -0.00044 -0.00134 -0.00103
Cl20 -0.00053 -0.00002 -0.00056
Cl21 -0.00296 0.00127 0.00203
Cl22 0.00373 0.00049 -0.00004
Cl23 0.00082 0.00008 0.00074
Cl24 0.00116 -0.00014 -0.00192
Cl25 -0.00092 0.00050 -0.00018
Cl26 0.00046 -0.00015 -0.00027
Cl27 0.00371 -0.00191 0.00228
Cl28 0.00048 0.00027 -0.00164
Cl29 -0.00001 0.00065 -0.00049
Cl30 -0.00289 -0.00424 -0.00057
Cl31 -0.00026 -0.00072 -0.00020
Cl32 -0.00077 -0.00021 0.00121
Cl33 -0.00782 0.00049 0.00213
Cl34 0.00203 0.00430 0.00453
Cl35 -0.00489 -0.01125 -0.06560
Cl36 -0.00095 -0.00075 0.00503
Rb1 0.00005 -0.00089 -0.00144
Rb2 0.00009 -0.00013 0.00019
Rb3 0.00033 -0.00030 0.00123
Rb4 -0.00053 0.00084 0.00124
Tl1 0.00005 0.00131 -0.00061
Tl2 0.00036 0.00111 0.00078
Tl3 -0.00051 -0.00039 -0.00186
Tl4 -0.00133 -0.00046 0.00210
V1 -0.00028 0.00062 -0.00121
V2 -0.00050 -0.00104 -0.00222
V3 -0.00017 0.00049 -0.00155
V4 -0.00014 -0.00106 -0.00163
V5 0.00050 0.00031 0.00098
V6 -0.00072 -0.00030 0.00038
V7 0.00026 0.00074 -0.00044
V8 0.00847 0.00572 0.00954
V9 0.00039 -0.00014 0.00055
V10 -0.00271 0.00161 0.03720
V11 0.00006 -0.00017 0.00147
V12 -0.00160 -0.00049 -0.00244
K1 0.00012 0.00085 -0.00115
K2 0.00044 0.00092 0.00232
K3 0.00010 0.00030 -0.00069
K4 0.00008 0.00046 -0.00027

Cl35 moved by -0.00332 -0.00541 -0.01359
Cl1 -0.00041 0.00070 0.00037
Cl2 0.00073 0.00054 -0.00051
Cl3 0.00100 -0.00091 -0.00047
Cl4 0.00094 0.00068 -0.00124
Cl5 0.00012 0.00134 -0.00052
Cl6 -0.00013 -0.00085 -0.00013
Cl7 -0.00090 0.00042 -0.00108
Cl8 -0.00046 0.00051 0.00049
Cl9 -0.00072 -0.00025 -0.00016
Cl10 0.00093 0.00010 -0.00067
Cl11 0.00049 -0.00011 -0.00117
Cl12 -0.00007 -0.00057 0.00040
Cl13 -0.00094 0.00018 0.00048
Cl14 0.00032 -0.00089 -0.00035
Cl15 -0.00294 -0.00352 -0.00127
Cl16 0.00022 -0.00030 -0.00013
Cl17 -0.00028 0.00068 -0.00043
Cl18 0.00015 -0.00128 0.00043
Cl19 0.00002 -0.00132 0.00153
Cl20 -0.00091 -0.00060 0.00021
Cl21 0.00225 -0.00021 -0.00071
Cl22 -0.00348 0.00128 -0.00069
Cl23 0.00065 -0.00047 -0.00037
Cl24 -0.00186 -0.00003 0.00240
Cl25 -0.00103 0.00065 -0.00003
Cl26 0.00055 -0.00095 -0.00097
Cl27 -0.00293 0.00084 -0.00368
Cl28 0.00050 -0.00018 -0.00125
Cl29 -0.00029 0.00142 -0.00088
Cl30 0.00294 0.00270 0.00102
Cl31 -0.00011 -0.00148 -0.00015
Cl32 -0.00085 -0.00017 0.00014
Cl33 0.00712 0.00028 -0.00195
Cl34 -0.00210 -0.00296 -0.00595
Cl35 0.00576 0.01123 0.06642
Cl36 -0.00071 0.00024 -0.00354
Rb1 -0.00077 0.00062 0.00064
Rb2 0.00019 0.00002 0.00027
Rb3 0.00016 -0.00005 0.00002
Rb4 -0.00010 -0.00079 -0.00163
Tl1 0.00052 -0.00003 0.00031
Tl2 -0.00104 -0.00175 -0.00155
Tl3 -0.00044 0.00116 0.00020
Tl4 0.00068 0.00017 -0.00139
V1 -0.00024 -0.00115 0.00008
V2 0.00022 0.00061 0.00068
V3 0.00034 -0.00049 0.00088
V4 -0.00031 0.00067 -0.00022
V5 0.00038 0.00048 0.00000
V6 0.00038 0.00047 -0.00041
V7 -0.00047 -0.00031 -0.00088
V8 -0.00869 -0.00631 -0.00783
V9 0.00038 0.00011 0.00092
V10 0.00335 -0.00086 -0.03906
V11 0.00014 0.00036 0.00037
V12 0.00171 0.00052 0.00251
K1 -0.00058 -0.00022 0.00005
K2 0.00012 0.00016 -0.00125
K3 0.00034 0.00102 0.00065
K4 0.00013 -0.00120 0.00107

Cl36 moved by 0.01500 -0.00002 -0.00005
Cl1 0.00000 0.00046 0.00054
Cl2 0.00034 -0.00021 -0.00017
Cl3 0.00531 -0.00263 -0.00368
Cl4 0.00099 0.00108 -0.00089
Cl5 -0.00051 0.00182 -0.00146
Cl6 0.00551 -0.00120 0.00374
Cl7 0.00033 -0.00072 0.00093
Cl8 -0.00050 -0.00009 0.00054
Cl9 0.00056 0.00297 0.00342
Cl10 0.00083 0.00087 0.00068
Cl11 0.00480 0.00198 -0.00038
Cl12 0.00026 0.00022 0.00117
Cl13 -0.00107 0.00019 0.00018
Cl14 0.00043 -0.00072 -0.00086
Cl15 0.00075 -0.00016 -0.00015
Cl16 0.00006 -0.00052 -0.00012
Cl17 -0.00034 0.00102 -0.00073
Cl18 0.00024 -0.00085 0.00036
Cl19 -0.00033 -0.00129 0.00007
Cl20 -0.00059 -0.00013 -0.00031
Cl21 -0.00032 0.00045 0.00059
Cl22 0.00026 0.00085 -0.00017
Cl23 0.00053 -0.00023 0.00015
Cl24 0.00023 -0.00007 0.00010
Cl25 -0.00104 0.00056 -0.00013
Cl26 0.00042 -0.00040 -0.00051
Cl27 0.00638 -0.00270 -0.00935
Cl28 0.00053 0.00007 -0.00145
Cl29 0.00023 0.00119 -0.00055
Cl30 -0.00042 0.00016 0.00268
Cl31 -0.00002 -0.00112 -0.00013
Cl32 -0.00070 -0.00035 0.00069
Cl33 0.00090 -0.00054 0.00464
Cl34 -0.00077 0.00337 -0.00464
Cl35 -0.00098 -0.00003 -0.00074
Cl36 -0.07256 -0.01651 0.02055
Rb1 0.00075 -0.00038 -0.00049
Rb2 -0.00015 -0.00012 0.00035
Rb3 0.00012 -0.00043 0.00052
Rb4 -0.00006 0.00032 0.00013
Tl1 0.00023 0.00068 -0.00014
Tl2 -0.00036 -0.00050 -0.00073
Tl3 0.00040 0.00060 -0.00138
Tl4 -0.00144 -0.00042 0.00125
V1 -0.00047 -0.00081 -0.00022
V2 -0.00269 -0.00075 -0.00241
V3 -0.00025 -0.00026 -0.00034
V4 -0.00032 0.00069 -0.00041
V5 0.00045 0.00034 0.00057
V6 -0.00023 0.00007 0.00004
V7 0.00033 -0.00005 -0.00030
V8 -0.00021 -0.00062 -0.00008
V9 0.00042 -0.00003 0.00067
V10 0.01174 0.00153 -0.00643
V11 -0.00005 0.00006 0.00091
V12 0.03806 0.01186 -0.00727
K1 0.00146 0.00120 0.00009
K2 0.00064 0.00067 0.00069
K3 0.00010 0.00004 0.00003
K4 0.00180 -0.00051 0.00035

Cl36 moved by -0.01500 0.00002 0.00005
Cl1 -0.00063 0.00030 0.00082
Cl2 0.00057 -0.00041 -0.00015
Cl3 -0.00342 0.00165 0.00401
Cl4 0.00062 -0.00033 -0.00054
Cl5 0.00066 0.00023 0.00118
Cl6 -0.00509 -0.00041 -0.00213
Cl7 0.00029 -0.00132 0.00100
Cl8 -0.00053 -0.00031 0.00081
Cl9 -0.00149 -0.00212 -0.00119
Cl10 -0.00015 0.00068 0.00015
Cl11 -0.00323 -0.00155 -0.00038
Cl12 -0.00075 0.00025 0.00073
Cl13 -0.00088 0.00026 0.00032
Cl14 0.00017 -0.00083 -0.00072
Cl15 0.00067 -0.00039 -0.00061
Cl16 0.00032 -0.00028 -0.00035
Cl17 -0.00033 0.00095 -0.00073
Cl18 0.00039 -0.00082 0.00060
Cl19 -0.00010 -0.00139 0.00044
Cl20 -0.00084 -0.00049 -0.00004
Cl21 -0.00035 0.00062 0.00073
Cl22 -0.00005 0.00093 -0.00054
Cl23 0.00093 -0.00017 0.00022
Cl24 -0.00091 -0.00009 0.00039
Cl25 -0.00091 0.00060 -0.00009
Cl26 0.00058 -0.00070 -0.00073
Cl27 -0.00568 0.00164 0.00813
Cl28 0.00046 0.00003 -0.00145
Cl29 -0.00053 0.00089 -0.00083
Cl30 0.00049 -0.00166 -0.00234
Cl31 -0.00035 -0.00108 -0.00023
Cl32 -0.00092 -0.00004 0.00066
Cl33 -0.00161 0.00128 -0.00441
Cl34 0.00079 -0.00192 0.00331
Cl35 0.00232 0.00020 -0.00134
Cl36 0.07371 0.01719 -0.01940
Rb1 -0.00145 0.00010 -0.00030
Rb2 0.00043 0.00001 0.00011
Rb3 0.00037 0.00007 0.00072
Rb4 -0.00057 -0.00027 -0.00053
Tl1 0.00035 0.00061 -0.00017
Tl2 -0.00036 -0.00019 -0.00033
Tl3 -0.00135 0.00018 -0.00030
Tl4 0.00078 0.00015 -0.00054
V1 -0.00005 0.00025 -0.00090
V2 0.00239 0.00035 0.00090
V3 0.00043 0.00025 -0.00032
V4 -0.00014 -0.00106 -0.00144
V5 0.00043 0.00045 0.00041
V6 -0.00011 0.00009 -0.00009
V7 -0.00054 0.00047 -0.00103
V8 0.00002 0.00004 0.00179
V9 0.00035 0.00000 0.00080
V10 -0.01135 -0.00098 0.00749
V11 0.00025 0.00014 0.00093
V12 -0.04114 -0.01321 0.00790
K1 -0.00158 -0.00044 -0.00113
K2 -0.00010 0.00047 0.00037
K3 0.00033 0.00129 -0.00006
K4 -0.00161 -0.00016 0.00045

Cl36 moved by 0.00473 0.01423 -0.00001
Cl1 -0.00004 0.00056 0.00051
Cl2 0.00034 0.00001 -0.00037
Cl3 0.00130 -0.00163 -0.00010
Cl4 0.00154 0.00145 -0.00098
Cl5 0.00022 0.00288 -0.00385
Cl6 0.00067 -0.00268 0.00198
Cl7 0.00039 -0.00042 0.00086
Cl8 -0.00043 0.00006 0.00034
Cl9 0.00294 0.00321 0.00343
Cl10 0.00057 0.00091 0.00079
Cl11 0.00390 -0.00003 -0.00042
Cl12 -0.00010 0.00017 0.00131
Cl13 -0.00108 0.00017 0.00005
Cl14 0.00031 -0.00070 -0.00091
Cl15 0.00080 -0.00028 -0.00001
Cl16 0.00005 -0.00050 -0.00034
Cl17 -0.00034 0.00111 -0.00074
Cl18 0.00031 -0.00091 0.00058
Cl19 -0.00037 -0.00121 -0.00009
Cl20 -0.00043 0.00002 -0.00046
Cl21 -0.00031 0.00055 0.00075
Cl22 0.00024 0.00079 -0.00029
Cl23 0.00065 -0.00019 0.00062
Cl24 -0.00013 -0.00024 0.00045
Cl25 -0.00114 0.00106 0.00015
Cl26 0.00047 0.00009 -0.00053
Cl27 -0.00142 -0.00304 -0.00049
Cl28 0.00052 0.00021 -0.00144
Cl29 0.00002 0.00148 -0.00054
Cl30 0.00063 0.00026 0.00550
Cl31 -0.00029 -0.00063 -0.00047
Cl32 -0.00086 0.00039 0.00068
Cl33 -0.00047 -0.00061 -0.00013
Cl34 0.00347 0.00545 -0.00897
Cl35 0.00005 -0.00143 -0.00084
Cl36 -0.03922 -0.03820 0.01432
Rb1 -0.00055 0.00343 -0.00032
Rb2 -0.00009 0.00011 0.00038
Rb3 0.00005 -0.00063 0.00042
Rb4 -0.00007 0.00004 -0.00044
Tl1 0.00032 0.00037 -0.00005
Tl2 -0.00034 -0.00071 -0.00078
Tl3 0.00005 0.00129 -0.00128
Tl4 -0.00096 0.00025 0.00110
V1 -0.00068 -0.00121 0.00007
V2 -0.00175 0.00042 -0.00190
V3 -0.00051 -0.00078 -0.00031
V4 -0.00025 0.00019 -0.00111
V5 0.00047 0.00029 0.00083
V6 -0.00027 0.00013 -0.00042
V7 0.00051 -0.00025 0.00006
V8 -0.00050 0.00072 0.00012
V9 0.00057 -0.00076 0.00069
V10 0.00485 0.01028 -0.00479
V11 0.00001 -0.00037 0.00097
V12 0.02399 0.01718 -0.00523
K1 0.00079 0.00169 -0.00011
K2 0.00063 0.00043 0.00114
K3 0.00005 -0.00028 0.00005
K4 0.00091 0.00002 0.00058

Cl36 moved by -0.00473 -0.01423 0.00001
Cl1 -0.00058 0.00019 0.00085
Cl2 0.00057 -0.00064 0.00005
Cl3 0.00047 0.00071 0.00057
Cl4 0.00009 -0.00068 -0.00045
Cl5 -0.00006 -0.00080 0.00349
Cl6 -0.00012 0.00107 -0.00031
Cl7 0.00023 -0.00162 0.00106
Cl8 -0.00060 -0.00045 0.00101
Cl9 -0.00397 -0.00241 -0.00123
Cl10 0.00010 0.00065 0.00005
Cl11 -0.00231 0.00052 -0.00035
Cl12 -0.00039 0.00031 0.00060
Cl13 -0.00087 0.00029 0.00044
Cl14 0.00028 -0.00085 -0.00067
Cl15 0.00063 -0.00027 -0.00074
Cl16 0.00033 -0.00030 -0.00014
Cl17 -0.00033 0.00086 -0.00072
Cl18 0.00032 -0.00076 0.00038
Cl19 -0.00006 -0.00147 0.00060
Cl20 -0.00100 -0.00064 0.00011
Cl21 -0.00036 0.00051 0.00057
Cl22 -0.00002 0.00099 -0.00042
Cl23 0.00082 -0.00021 -0.00025
Cl24 -0.00054 0.00008 0.00004
Cl25 -0.00081 0.00010 -0.00036
Cl26 0.00054 -0.00118 -0.00071
Cl27 0.00230 0.00192 -0.00095
Cl28 0.00046 -0.00012 -0.00146
Cl29 -0.00032 0.00059 -0.00084
Cl30 -0.00053 -0.00174 -0.00505
Cl31 -0.00007 -0.00157 0.00012
Cl32 -0.00076 -0.00077 0.00067
Cl33 -0.00028 0.00137 0.00025
Cl34 -0.00362 -0.00414 0.00785
Cl35 0.00129 0.00161 -0.00124
Cl36 0.03890 0.03825 -0.01286
Rb1 -0.00007 -0.00396 -0.00050
Rb2 0.00037 -0.00021 0.00008
Rb3 0.00044 0.00028 0.00081
Rb4 -0.00055 0.00000 0.00005
Tl1 0.00026 0.00092 -0.00025
Tl2 -0.00038 0.00002 -0.00028
Tl3 -0.00099 -0.00050 -0.00040
Tl4 0.00032 -0.00054 -0.00038
V1 0.00016 0.00065 -0.00118
V2 0.00146 -0.00084 0.00037
V3 0.00068 0.00077 -0.00035
V4 -0.00022 -0.00057 -0.00076
V5 0.00040 0.00051 0.00015
V6 -0.00007 0.00004 0.00037
V7 -0.00071 0.00067 -0.00139
V8 0.00029 -0.00128 0.00159
V9 0.00020 0.00072 0.00079
V10 -0.00452 -0.00968 0.00583
V11 0.00019 0.00056 0.00087
V12 -0.02542 -0.01759 0.00554
K1 -0.00111 -0.00101 -0.00096
K2 -0.00009 0.00071 -0.00008
K3 0.00038 0.00159 -0.00008
K4 -0.00074 -0.00067 0.00021

Cl36 moved by 0.00332 0.00541 0.01359
Cl1 -0.00028 0.00013 0.00046
Cl2 0.00052 -0.00051 -0.00011
Cl3 -0.00195 0.00044 0.00195
Cl4 0.00095 0.00065 -0.00126
Cl5 -0.00060 -0.00181 0.00256
Cl6 0.00401 -0.00112 0.00145
Cl7 0.00032 -0.00087 0.00096
Cl8 -0.00065 -0.00051 0.00108
Cl9 0.00314 0.00345 0.00201
Cl10 0.00047 0.00123 0.00066
Cl11 0.00249 0.00036 -0.00257
Cl12 -0.00014 0.00059 0.00161
Cl13 -0.00096 0.00005 0.00074
Cl14 0.00037 -0.00098 -0.00056
Cl15 0.00089 0.00044 0.00087
Cl16 0.00027 -0.00070 0.00014
Cl17 -0.00030 0.00109 -0.00044
Cl18 0.00033 -0.00059 0.00104
Cl19 -0.00014 -0.00174 0.00077
Cl20 -0.00076 -0.00045 -0.00008
Cl21 -0.00037 0.00079 0.00123
Cl22 0.00050 0.00076 0.00051
Cl23 0.00073 0.00010 0.00087
Cl24 0.00000 0.00011 0.00089
Cl25 -0.00115 0.00087 -0.00020
Cl26 0.00050 -0.00041 -0.00090
Cl27 -0.00630 -0.00070 0.00104
Cl28 0.00049 0.00012 -0.00140
Cl29 -0.00011 0.00138 -0.00098
Cl30 0.00194 0.00292 0.00551
Cl31 -0.00024 -0.00103 -0.00053
Cl32 -0.00078 0.00004 0.00046
Cl33 0.00295 -0.00120 0.00307
Cl34 -0.00234 -0.00190 -0.00205
Cl35 0.00052 -0.00045 0.00331
Cl36 -0.00507 -0.00943 -0.06942
Rb1 -0.00019 0.00053 0.00081
Rb2 0.00023 0.00018 -0.00030
Rb3 -0.00006 -0.00084 0.00035
Rb4 0.00011 -0.00064 -0.00090
Tl1 0.00022 0.00071 -0.00056
Tl2 -0.00031 -0.00060 -0.00184
Tl3 -0.00082 0.00011 -0.00361
Tl4 -0.00061 0.00060 0.00021
V1 -0.00007 0.00033 -0.00005
V2 -0.00084 -0.00075 -0.00073
V3 -0.00002 -0.00019 0.00025
V4 -0.00040 -0.00089 -0.00194
V5 0.00023 0.00058 -0.00002
V6 -0.00048 -0.00032 -0.00117
V7 -0.00052 0.00082 -0.00149
V8 -0.00154 -0.00055 -0.00133
V9 0.00055 -0.00031 0.00100
V10 -0.00302 0.00165 0.04626
V11 0.00015 0.00000 0.00082
V12 0.00623 0.00487 0.00799
K1 0.00132 0.00137 0.00123
K2 0.00033 0.00131 0.00017
K3 0.00014 0.00019 0.00051
K4 0.00010 0.00068 0.00165

Cl36 moved by -0.00332 -0.00541 -0.01359
Cl1 -0.00035 0.00063 0.00091
Cl2 0.00039 -0.00011 -0.00021
Cl3 0.00380 -0.00137 -0.00150
Cl4 0.00067 0.00010 -0.00016
Cl5 0.00078 0.00391 -0.00287
Cl6 -0.00356 -0.00048 0.00022
Cl7 0.00030 -0.00117 0.00097
Cl8 -0.00038 0.00011 0.00027
Cl9 -0.00419 -0.00267 0.00023
Cl10 0.00020 0.00034 0.00018
Cl11 -0.00087 0.00013 0.00181
Cl12 -0.00036 -0.00012 0.00029
Cl13 -0.00099 0.00041 -0.00025
Cl14 0.00023 -0.00057 -0.00102
Cl15 0.00054 -0.00100 -0.00163
Cl16 0.00011 -0.00010 -0.00062
Cl17 -0.00037 0.00088 -0.00102
Cl18 0.00031 -0.00109 -0.00007
Cl19 -0.00029 -0.00095 -0.00026
Cl20 -0.00067 -0.00017 -0.00028
Cl21 -0.00030 0.00027 0.00009
Cl22 -0.00029 0.00102 -0.00122
Cl23 0.00074 -0.00050 -0.00050
Cl24 -0.00068 -0.00026 -0.00040
Cl25 -0.00080 0.00029 -0.00002
Cl26 0.00050 -0.00068 -0.00035
Cl27 0.00708 -0.00040 -0.00245
Cl28 0.00049 -0.00003 -0.00149
Cl29 -0.00019 0.00069 -0.00040
Cl30 -0.00182 -0.00433 -0.00503
Cl31 -0.00013 -0.00117 0.00017
Cl32 -0.00084 -0.00042 0.00090
Cl33 -0.00364 0.00193 -0.00290
Cl34 0.00233 0.00337 0.00066
Cl35 0.00081 0.00061 -0.00531
Cl36 0.00369 0.00910 0.06765
Rb1 -0.00051 -0.00083 -0.00160
Rb2 0.00005 -0.00029 0.00076
Rb3 0.00055 0.00049 0.00089
Rb4 -0.00073 0.00068 0.00050
Tl1 0.00035 0.00058 0.00025
Tl2 -0.00041 -0.00009 0.00077
Tl3 -0.00012 0.00066 0.00197
Tl4 -0.00005 -0.00088 0.00051
V1 -0.00045 -0.00088 -0.00108
V2 0.00056 0.00033 -0.00082
V3 0.00020 0.00018 -0.00092
V4 -0.00006 0.00051 0.00008
V5 0.00065 0.00021 0.00101
V6 0.00013 0.00048 0.00113
V7 0.00031 -0.00040 0.00015
V8 0.00132 -0.00002 0.00304
V9 0.00022 0.00028 0.00048
V10 0.00286 -0.00140 -0.04174
V11 0.00005 0.00019 0.00102
V12 -0.00610 -0.00482 -0.00792
K1 -0.00170 -0.00072 -0.00234
K2 0.00021 -0.00017 0.00090
K3 0.00029 0.00113 -0.00055
K4 0.00010 -0.00141 -0.00086

Rb1 moved by 0.01500 -0.00002 -0.00005
Cl1 -0.00017 0.00017 0.00059
Cl2 0.00021 -0.00009 -0.00007
Cl3 0.00170 0.00075 -0.00052
Cl4 0.00069 0.00023 -0.00072
Cl5 0.00015 0.00101 -0.00022
Cl6 -0.00056 -0.00062 0.00063
Cl7 -0.00008 -0.00204 0.00047
Cl8 -0.00056 -0.00023 0.00055
Cl9 0.00408 0.00018 0.00297
Cl10 0.00166 -0.00063 0.00000
Cl11 -0.00200 -0.00057 -0.00044
Cl12 -0.00101 0.00001 0.00116
Cl13 -0.00096 0.00032 0.00018
Cl14 0.00014 -0.00087 -0.00101
Cl15 0.00070 -0.00038 -0.00041
Cl16 0.00011 -0.00030 -0.00029
Cl17 -0.00051 0.00105 -0.00086
Cl18 0.00066 -0.00084 0.00072
Cl19 -0.00031 -0.00132 0.00027
Cl20 -0.00125 -0.00042 -0.00011
Cl21 -0.00017 0.00071 0.00097
Cl22 0.00010 0.00084 -0.00032
Cl23 0.00167 0.00006 0.00133
Cl24 -0.00034 -0.00009 0.00026
Cl25 -0.00108 0.00099 -0.00013
Cl26 0.00252 -0.00038 -0.00136
Cl27 0.00004 -0.00012 -0.00042
Cl28 0.00085 0.00031 -0.00161
Cl29 0.00021 0.00102 -0.00070
Cl30 0.00027 -0.00058 0.00035
Cl31 0.00356 -0.00313 0.00488
Cl32 0.00054 -0.00023 0.00059
Cl33 0.00023 -0.00012 -0.00031
Cl34 0.00122 0.00119 -0.00120
Cl35 0.00087 0.00022 -0.00067
Cl36 0.00025 -0.00088 0.00093
Rb1 -0.02145 0.00590 -0.00279
Rb2 0.00019 0.00018 0.00012
Rb3 0.00028 -0.00005 0.00039
Rb4 -0.00026 -0.00014 -0.00032
Tl1 -0.00015 0.00059 -0.00037
Tl2 0.00044 -0.00054 -0.00064
Tl3 -0.00061 -0.00030 0.00013
Tl4 0.00049 -0.00007 0.00050
V1 0.00016 0.00028 -0.00039
V2 0.00456 0.00077 -0.00128
V3 -0.00097 0.00125 0.00010
V4 -0.00082 0.00013 -0.00379
V5 0.00064 0.00043 0.00051
V6 -0.00029 0.00001 0.00023
V7 -0.00004 0.00009 -0.00075
V8 -0.00032 0.00002 0.00100
V9 -0.00164 -0.00129 0.00104
V10 -0.00088 -0.00087 -0.00035
V11 0.00094 -0.00055 0.00185
V12 0.00395 -0.00269 -0.00108
K1 -0.00035 0.00112 -0.00035
K2 -0.00035 0.00076 0.00030
K3 0.00275 0.00057 0.00002
K4 0.00027 -0.00080 0.00046

Rb1 moved by -0.01500 0.00002 0.00005
Cl1 -0.00046 0.00058 0.00077
Cl2 0.00070 -0.00053 -0.00025
Cl3 0.00014 -0.00163 0.00092
Cl4 0.00093 0.00051 -0.00071
Cl5 0.00002 0.00105 -0.00007
Cl6 0.00106 -0.00100 0.00104
Cl7 0.00070 0.00001 0.00145
Cl8 -0.00047 -0.00016 0.00080
Cl9 -0.00552 0.00078 -0.00090
Cl10 -0.00080 0.00214 0.00072
Cl11 0.00362 0.00104 -0.00034
Cl12 0.00052 0.00047 0.00075
Cl13 -0.00099 0.00014 0.00032
Cl14 0.00046 -0.00068 -0.00056
Cl15 0.00072 -0.00017 -0.00034
Cl16 0.00027 -0.00050 -0.00018
Cl17 -0.00015 0.00092 -0.00061
Cl18 -0.00002 -0.00083 0.00024
Cl19 -0.00013 -0.00136 0.00024
Cl20 -0.00018 -0.00020 -0.00024
Cl21 -0.00050 0.00036 0.00035
Cl22 0.00011 0.00094 -0.00038
Cl23 -0.00019 -0.00045 -0.00094
Cl24 -0.00033 -0.00007 0.00023
Cl25 -0.00086 0.00017 -0.00008
Cl26 -0.00155 -0.00077 0.00015
Cl27 0.00075 -0.00098 -0.00097
Cl28 0.00013 -0.00022 -0.00128
Cl29 -0.00051 0.00104 -0.00068
Cl30 -0.00017 -0.00091 0.00000
Cl31 -0.00386 0.00083 -0.00505
Cl32 -0.00216 -0.00017 0.00077
Cl33 -0.00094 0.00088 0.00046
Cl34 -0.00135 0.00027 -0.00002
Cl35 0.00047 -0.00003 -0.00138
Cl36 -0.00195 0.00036 0.00062
Rb1 0.02104 -0.00622 0.00202
Rb2 0.00009 -0.00029 0.00034
Rb3 0.00020 -0.00030 0.00085
Rb4 -0.00036 0.00018 -0.00008
Tl1 0.00072 0.00070 0.00006
Tl2 -0.00115 -0.00015 -0.00043
Tl3 -0.00033 0.00108 -0.00181
Tl4 -0.00114 -0.00020 0.00023
V1 -0.00068 -0.00083 -0.00073
V2 -0.00483 -0.00117 -0.00027
V3 0.00115 -0.00125 -0.00075
V4 0.00034 -0.00050 0.00191
V5 0.00023 0.00037 0.00047
V6 -0.00006 0.00015 -0.00027
V7 -0.00017 0.00033 -0.00059
V8 0.00011 -0.00060 0.00070
V9 0.00241 0.00127 0.00042
V10 0.00116 0.00139 0.00161
V11 -0.00075 0.00075 -0.00002
V12 -0.00387 0.00279 0.00117
K1 -0.00011 -0.00048 -0.00073
K2 0.00090 0.00037 0.00076
K3 -0.00232 0.00073 -0.00004
K4 -0.00006 0.00006 0.00034

Rb1 moved by 0.00473 0.01423 -0.00001
Cl1 -0.00046 -0.00059 0.00019
Cl2 0.00054 -0.00053 -0.00053
Cl3 0.00159 0.00314 -0.00074
Cl4 0.00019 -0.00043 -0.00081
Cl5 0.00000 0.00011 0.00008
Cl6 0.00015 -0.00112 0.00110
Cl7 -0.00081 -0.00200 -0.00019
Cl8 -0.00062 -0.00037 0.00040
Cl9 0.00032 0.00116 0.00180
Cl10 0.00035 0.00224 0.00030
Cl11 -0.00043 0.00041 -0.00070
Cl12 -0.00063 0.00060 0.00147
Cl13 -0.00098 0.00012 0.00048
Cl14 0.00035 -0.00055 -0.00059
Cl15 0.00068 -0.00029 -0.00046
Cl16 0.00025 -0.00071 -0.00015
Cl17 -0.00026 0.00081 -0.00042
Cl18 0.00051 -0.00073 0.00089
Cl19 -0.00019 -0.00119 -0.00002
Cl20 -0.00074 0.00001 0.00022
Cl21 -0.00030 0.00094 0.00072
Cl22 -0.00010 0.00113 -0.00092
Cl23 0.00134 0.00052 0.00152
Cl24 -0.00048 -0.00031 0.00015
Cl25 -0.00044 0.00027 0.00034
Cl26 0.00172 0.00049 -0.00166
Cl27 0.00089 -0.00093 -0.00122
Cl28 0.00069 -0.00006 -0.00065
Cl29 -0.00026 -0.00032 -0.00036
Cl30 -0.00010 -0.00148 -0.00015
Cl31 -0.00106 0.00004 -0.00160
Cl32 -0.00125 0.00064 0.00075
Cl33 -0.00059 -0.00012 -0.00141
Cl34 0.00018 0.00199 -0.00117
Cl35 0.00079 0.00007 -0.00170
Cl36 -0.00076 0.00344 0.00010
Rb1 -0.00131 -0.01614 0.00519
Rb2 0.00028 0.00057 -0.00030
Rb3 0.00052 0.00046 -0.00002
Rb4 -0.00038 0.00046 -0.00032
Tl1 0.00006 0.00080 0.00146
Tl2 0.00006 -0.00097 0.00015
Tl3 -0.00082 0.00050 -0.00169
Tl4 -0.00007 -0.00069 0.00118
V1 0.00032 0.00114 -0.00010
V2 0.00246 -0.00120 -0.00156
V3 0.00147 0.00315 0.00031
V4 -0.00021 -0.00213 -0.00295
V5 0.00036 0.00037 0.00018
V6 -0.00021 0.00001 0.00032
V7 -0.00013 0.00063 -0.00069
V8 0.00001 0.00036 0.00170
V9 -0.00132 0.00235 -0.00214
V10 -0.00091 0.00082 0.00312
V11 -0.00027 0.00021 0.00018
V12 -0.00152 -0.00057 0.00021
K1 0.00070 0.00252 -0.00016
K2 0.00028 -0.00015 0.00041
K3 0.00093 -0.00008 0.00009
K4 -0.00038 0.00117 0.00037

Rb1 moved by -0.00473 -0.01423 0.00001
Cl1 -0.00017 0.00135 0.00118
Cl2 0.00037 -0.00010 0.00021
Cl3 0.00033 -0.00388 0.00104
Cl4 0.00143 0.00118 -0.00062
Cl5 0.00016 0.00194 -0.00037
Cl6 0.00036 -0.00048 0.00056
Cl7 0.00145 -0.00003 0.00213
Cl8 -0.00041 -0.00003 0.00096
Cl9 -0.00127 -0.00029 0.00045
Cl10 0.00032 -0.00067 0.00053
Cl11 0.00205 0.00008 -0.00008
Cl12 0.00013 -0.00012 0.00044
Cl13 -0.00097 0.00033 0.00002
Cl14 0.00025 -0.00100 -0.00099
Cl15 0.00075 -0.00027 -0.00029
Cl16 0.00013 -0.00009 -0.00033
Cl17 -0.00040 0.00116 -0.00104
Cl18 0.00013 -0.00094 0.00007
Cl19 -0.00024 -0.00149 0.00053
Cl20 -0.00069 -0.00063 -0.00057
Cl21 -0.00037 0.00013 0.00060
Cl22 0.00031 0.00065 0.00021
Cl23 0.00014 -0.00090 -0.00114
Cl24 -0.00020 0.00016 0.00035
Cl25 -0.00152 0.00088 -0.00056
Cl26 -0.00082 -0.00175 0.00053
Cl27 -0.00010 -0.00016 -0.00016
Cl28 0.00029 0.00014 -0.00225
Cl29 -0.00004 0.00239 -0.00102
Cl30 0.00019 -0.00001 0.00049
Cl31 0.00068 -0.00223 0.00122
Cl32 -0.00033 -0.00120 0.00059
Cl33 -0.00013 0.00089 0.00155
Cl34 -0.00023 -0.00056 -0.00014
Cl35 0.00055 0.00011 -0.00036
Cl36 -0.00100 -0.00371 0.00147
Rb1 0.00058 0.01576 -0.00599
Rb2 0.00000 -0.00067 0.00075
Rb3 -0.00004 -0.00081 0.00126
Rb4 -0.00024 -0.00042 -0.00008
Tl1 0.00052 0.00049 -0.00178
Tl2 -0.00078 0.00029 -0.00122
Tl3 -0.00014 0.00027 0.00002
Tl4 -0.00057 0.00041 -0.00046
V1 -0.00084 -0.00169 -0.00103
V2 -0.00272 0.00076 0.00003
V3 -0.00131 -0.00319 -0.00097
V4 -0.00026 0.00172 0.00110
V5 0.00051 0.00043 0.00080
V6 -0.00014 0.00016 -0.00036
V7 -0.00008 -0.00021 -0.00065
V8 -0.00022 -0.00093 0.00001
V9 0.00212 -0.00240 0.00366
V10 0.00117 -0.00030 -0.00184
V11 0.00047 -0.00001 0.00164
V12 0.00161 0.00058 -0.00013
K1 -0.00115 -0.00187 -0.00092
K2 0.00027 0.00129 0.00065
K3 -0.00051 0.00141 -0.00012
K4 0.00060 -0.00191 0.00044

Rb1 moved by 0.00332 0.00541 0.01359
Cl1 -0.00034 0.00006 0.00090
Cl2 0.00050 -0.00064 -0.00031
Cl3 0.00103 0.00005 0.00162
Cl4 0.00062 0.00013 -0.00019
Cl5 0.00004 0.00098 -0.00003
Cl6 0.00048 -0.00056 0.00167
Cl7 -0.00038 -0.00241 0.00093
Cl8 -0.00055 -0.00042 0.00024
Cl9 0.00230 0.00084 0.00334
Cl10 0.00026 0.00147 0.00173
Cl11 -0.00034 0.00004 0.00090
Cl12 0.00010 0.00056 0.00085
Cl13 -0.00101 0.00040 -0.00021
Cl14 0.00009 -0.00076 -0.00145
Cl15 0.00037 -0.00049 -0.00134
Cl16 0.00019 -0.00044 -0.00060
Cl17 -0.00051 0.00128 -0.00125
Cl18 0.00046 -0.00024 -0.00026
Cl19 -0.00027 -0.00131 -0.00046
Cl20 -0.00089 -0.00011 -0.00064
Cl21 0.00007 0.00024 -0.00015
Cl22 -0.00023 0.00057 -0.00156
Cl23 0.00221 0.00079 0.00631
Cl24 -0.00053 -0.00045 -0.00066
Cl25 -0.00106 0.00114 0.00015
Cl26 0.00075 -0.00002 0.00065
Cl27 0.00081 -0.00102 -0.00064
Cl28 0.00075 0.00057 -0.00180
Cl29 -0.00002 0.00101 -0.00017
Cl30 -0.00010 -0.00137 -0.00014
Cl31 0.00457 -0.00356 0.00652
Cl32 -0.00106 0.00043 0.00237
Cl33 -0.00063 -0.00134 -0.00185
Cl34 -0.00027 0.00042 0.00109
Cl35 0.00081 -0.00023 -0.00217
Cl36 -0.00077 0.00116 0.00172
Rb1 -0.00514 0.00057 -0.02350
Rb2 0.00005 -0.00030 0.00056
Rb3 0.00030 -0.00031 0.00087
Rb4 -0.00046 0.00002 0.00038
Tl1 -0.00011 0.00213 0.00084
Tl2 -0.00017 -0.00006 0.00057
Tl3 0.00004 -0.00110 -0.00039
Tl4 -0.00017 0.00012 0.00156
V1 -0.00001 0.00070 -0.00059
V2 0.00024 -0.00135 -0.00235
V3 0.00055 0.00098 -0.00200
V4 -0.00284 -0.00168 0.00129
V5 0.00075 0.00031 0.00132
V6 0.00001 0.00029 0.00291
V7 -0.00007 0.00033 -0.00014
V8 0.00009 0.00099 0.00283
V9 -0.00028 -0.00237 -0.00070
V10 -0.00088 0.00264 0.00195
V11 0.00075 -0.00094 0.00246
V12 -0.00100 0.00004 -0.00260
K1 0.00025 0.00132 -0.00123
K2 -0.00003 0.00029 0.00227
K3 0.00077 0.00043 -0.00138
K4 -0.00010 0.00016 -0.00008

Rb1 moved by -0.00332 -0.00541 -0.01359
Cl1 -0.00029 0.00069 0.00046
Cl2 0.00041 0.00001 -0.00002
Cl3 0.00077 -0.00099 -0.00117
Cl4 0.00100 0.00062 -0.00124
Cl5 0.00012 0.00108 -0.00026
Cl6 0.00003 -0.00105 -0.00001
Cl7 0.00102 0.00039 0.00099
Cl8 -0.00048 0.00002 0.00111
Cl9 -0.00335 0.00004 -0.00111
Cl10 0.00044 0.00009 -0.00092
Cl11 0.00196 0.00043 -0.00167
Cl12 -0.00059 -0.00009 0.00105
Cl13 -0.00094 0.00006 0.00071
Cl14 0.00050 -0.00079 -0.00013
Cl15 0.00106 -0.00007 0.00059
Cl16 0.00019 -0.00036 0.00012
Cl17 -0.00016 0.00069 -0.00021
Cl18 0.00017 -0.00144 0.00123
Cl19 -0.00016 -0.00137 0.00097
Cl20 -0.00054 -0.00051 0.00030
Cl21 -0.00074 0.00082 0.00148
Cl22 0.00044 0.00121 0.00085
Cl23 -0.00081 -0.00123 -0.00651
Cl24 -0.00015 0.00030 0.00116
Cl25 -0.00089 0.00001 -0.00036
Cl26 0.00027 -0.00108 -0.00191
Cl27 -0.00001 -0.00008 -0.00074
Cl28 0.00024 -0.00047 -0.00109
Cl29 -0.00028 0.00106 -0.00121
Cl30 0.00019 -0.00013 0.00048
Cl31 -0.00473 0.00116 -0.00662
Cl32 -0.00056 -0.00086 -0.00102
Cl33 -0.00008 0.00209 0.00199
Cl34 0.00015 0.00103 -0.00231
Cl35 0.00054 0.00041 0.00012
Cl36 -0.00093 -0.00165 -0.00016
Rb1 0.00441 -0.00068 0.02300
Rb2 0.00022 0.00019 -0.00010
Rb3 0.00018 -0.00004 0.00036
Rb4 -0.00016 0.00002 -0.00078
Tl1 0.00069 -0.00086 -0.00115
Tl2 -0.00055 -0.00063 -0.00163
Tl3 -0.00099 0.00188 -0.00128
Tl4 -0.00047 -0.00040 -0.00085
V1 -0.00052 -0.00126 -0.00053
V2 -0.00053 0.00092 0.00082
V3 -0.00037 -0.00099 0.00136
V4 0.00241 0.00132 -0.00316
V5 0.00013 0.00048 -0.00034
V6 -0.00036 -0.00012 -0.00296
V7 -0.00014 0.00009 -0.00119
V8 -0.00030 -0.00155 -0.00112
V9 0.00104 0.00235 0.00216
V10 0.00112 -0.00210 -0.00069
V11 -0.00055 0.00114 -0.00064
V12 0.00111 -0.00001 0.00267
K1 -0.00071 -0.00068 0.00014
K2 0.00057 0.00084 -0.00120
K3 -0.00033 0.00090 0.00134
K4 0.00031 -0.00090 0.00089

Rb2 moved by 0.01500 -0.00002 -0.00005
Cl1 0.00059 0.00083 0.00155
Cl2 -0.00023 0.00004 -0.00020
Cl3 0.00224 -0.00037 -0.00016
Cl4 0.00105 0.00052 -0.00038
Cl5 0.00068 0.00148 -0.00116
Cl6 -0.00022 -0.00021 0.00001
Cl7 0.00058 -0.00083 0.00111
Cl8 0.00025 -0.00144 0.00101
Cl9 -0.00063 0.00055 0.00112
Cl10 0.00067 0.00082 0.00045
Cl11 0.00096 0.00030 -0.00044
Cl12 0.00119 -0.00033 0.00060
Cl13 -0.00382 0.00082 -0.00018
Cl14 0.00132 -0.00031 -0.00107
Cl15 0.00029 -0.00019 -0.00050
Cl16 0.00414 0.00114 0.00090
Cl17 0.00103 0.00015 -0.00098
Cl18 0.00306 0.00288 0.00242
Cl19 -0.00100 -0.00161 0.00022
Cl20 -0.00105 -0.00051 0.00026
Cl21 -0.00009 0.00014 0.00072
Cl22 0.00013 0.00068 -0.00039
Cl23 0.00063 -0.00053 0.00038
Cl24 -0.00041 -0.00027 0.00001
Cl25 -0.00076 0.00071 0.00021
Cl26 0.00048 -0.00053 -0.00062
Cl27 0.00030 -0.00059 -0.00076
Cl28 0.00121 0.00016 -0.00206
Cl29 -0.00012 0.00101 -0.00075
Cl30 0.00000 -0.00070 0.00021
Cl31 0.00008 -0.00111 0.00006
Cl32 -0.00079 -0.00019 0.00059
Cl33 -0.00031 0.00032 0.00008
Cl34 -0.00015 0.00071 -0.00069
Cl35 0.00062 0.00012 -0.00108
Cl36 -0.00113 -0.00041 0.00100
Rb1 -0.00031 0.00000 -0.00055
Rb2 -0.01855 -0.00473 0.00292
Rb3 0.00081 -0.00016 0.00077
Rb4 -0.00089 -0.00032 -0.00026
Tl1 0.00014 0.00188 0.00000
Tl2 -0.00012 -0.00120 -0.00055
Tl3 0.00259 0.00056 -0.00101
Tl4 -0.00025 0.00026 0.00025
V1 -0.00083 -0.00226 -0.00225
V2 -0.00113 -0.00086 0.00018
V3 -0.00005 0.00021 -0.00021
V4 -0.00194 0.00097 -0.00145
V5 0.00434 0.00162 -0.00192
V6 0.00058 0.00119 0.00014
V7 0.00441 -0.00093 -0.00050
V8 0.00000 -0.00027 0.00090
V9 0.00017 -0.00009 0.00108
V10 0.00020 0.00026 0.00055
V11 -0.00093 0.00029 -0.00059
V12 0.00050 -0.00032 0.00042
K1 -0.00057 0.00028 -0.00075
K2 0.00016 0.00012 0.00123
K3 0.00027 0.00059 -0.00018
K4 0.00064 -0.00035 0.00031

Rb2 moved by -0.01500 0.00002 0.00005
Cl1 -0.00124 -0.00008 -0.00020
Cl2 0.00113 -0.00067 -0.00013
Cl3 -0.00044 -0.00056 0.00062
Cl4 0.00057 0.00022 -0.00105
Cl5 -0.00067 0.00060 0.00097
Cl6 0.00073 -0.00140 0.00164
Cl7 0.00005 -0.00121 0.00082
Cl8 -0.00132 0.00112 0.00034
Cl9 -0.00033 0.00031 0.00112
Cl10 0.00001 0.00074 0.00039
Cl11 0.00065 0.00018 -0.00034
Cl12 -0.00164 0.00075 0.00132
Cl13 0.00186 -0.00037 0.00069
Cl14 -0.00071 -0.00124 -0.00053
Cl15 0.00114 -0.00036 -0.00026
Cl16 -0.00334 -0.00178 -0.00133
Cl17 -0.00160 0.00179 -0.00056
Cl18 -0.00249 -0.00473 -0.00151
Cl19 0.00057 -0.00108 0.00030
Cl20 -0.00037 -0.00011 -0.00060
Cl21 -0.00058 0.00092 0.00061
Cl22 0.00009 0.00110 -0.00032
Cl23 0.00083 0.00013 -0.00001
Cl24 -0.00027 0.00012 0.00049
Cl25 -0.00119 0.00045 -0.00043
Cl26 0.00052 -0.00056 -0.00062
Cl27 0.00050 -0.00051 -0.00062
Cl28 -0.00022 -0.00007 -0.00084
Cl29 -0.00019 0.00106 -0.00063
Cl30 0.00010 -0.00079 0.00014
Cl31 -0.00044 -0.00109 -0.00041
Cl32 -0.00083 -0.00019 0.00076
Cl33 -0.00041 0.00043 0.00007
Cl34 0.00011 0.00071 -0.00060
Cl35 0.00073 0.00006 -0.00098
Cl36 -0.00055 -0.00012 0.00054
Rb1 -0.00041 -0.00027 -0.00023
Rb2 0.01853 0.00456 -0.00243
Rb3 -0.00033 -0.00020 0.00046
Rb4 0.00027 0.00036 -0.00014
Tl1 0.00042 -0.00059 -0.00031
Tl2 -0.00060 0.00051 -0.00051
Tl3 -0.00355 0.00018 -0.00066
Tl4 -0.00040 -0.00053 0.00047
V1 0.00033 0.00173 0.00113
V2 0.00083 0.00045 -0.00171
V3 0.00023 -0.00022 -0.00045
V4 0.00148 -0.00134 -0.00042
V5 -0.00345 -0.00080 0.00285
V6 -0.00092 -0.00101 -0.00020
V7 -0.00463 0.00139 -0.00083
V8 -0.00020 -0.00030 0.00080
V9 0.00059 0.00006 0.00040
V10 0.00007 0.00026 0.00072
V11 0.00112 -0.00008 0.00243
V12 -0.00040 0.00035 -0.00033
K1 0.00011 0.00036 -0.00034
K2 0.00039 0.00102 -0.00017
K3 0.00017 0.00074 0.00014
K4 -0.00043 -0.00039 0.00050

Rb2 moved by 0.00473 0.01423 -0.00001
Cl1 0.00051 0.00227 0.00318
Cl2 0.00067 -0.00070 -0.00049
Cl3 0.00199 0.00073 -0.00028
Cl4 0.00116 0.00035 -0.00130
Cl5 0.00059 0.00282 -0.00054
Cl6 0.00056 0.00015 0.00112
Cl7 0.00046 -0.00190 0.00091
Cl8 -0.00079 0.00259 -0.00001
Cl9 -0.00010 0.00029 0.00154
Cl10 0.00069 -0.00030 0.00107
Cl11 0.00103 0.00023 0.00040
Cl12 -0.00009 0.00123 0.00149
Cl13 -0.00184 0.00151 0.00050
Cl14 0.00061 0.00194 -0.00165
Cl15 0.00036 -0.00076 -0.00071
Cl16 0.00303 0.00125 0.00056
Cl17 -0.00014 0.00276 -0.00061
Cl18 0.00457 0.00560 0.00337
Cl19 -0.00025 -0.00174 0.00075
Cl20 -0.00097 -0.00006 0.00032
Cl21 -0.00020 -0.00095 0.00050
Cl22 -0.00003 -0.00029 -0.00020
Cl23 0.00006 -0.00133 0.00049
Cl24 -0.00054 -0.00060 -0.00030
Cl25 -0.00090 0.00078 -0.00016
Cl26 0.00043 -0.00080 -0.00089
Cl27 0.00034 -0.00059 -0.00059
Cl28 0.00084 0.00071 -0.00215
Cl29 -0.00030 0.00111 -0.00119
Cl30 0.00006 -0.00073 0.00004
Cl31 -0.00004 -0.00110 0.00016
Cl32 -0.00103 -0.00052 0.00026
Cl33 -0.00028 0.00015 0.00019
Cl34 0.00001 0.00053 -0.00034
Cl35 0.00066 -0.00023 -0.00099
Cl36 -0.00099 -0.00013 0.00104
Rb1 -0.00012 0.00046 -0.00097
Rb2 -0.01007 -0.02748 -0.00173
Rb3 0.00049 -0.00049 0.00113
Rb4 -0.00081 0.00054 0.00104
Tl1 0.00096 0.00324 -0.00019
Tl2 -0.00099 0.00182 -0.00063
Tl3 0.00050 -0.00108 -0.00130
Tl4 -0.00016 0.00084 -0.00041
V1 -0.00241 0.00060 0.00151
V2 -0.00167 0.00029 -0.00285
V3 0.00018 0.00118 0.00086
V4 0.00011 0.00475 -0.00231
V5 0.00305 -0.00068 -0.00147
V6 0.00100 0.00275 0.00059
V7 -0.00024 -0.00052 -0.00060
V8 0.00006 0.00034 0.00099
V9 0.00037 0.00005 0.00138
V10 0.00010 0.00038 0.00041
V11 -0.00009 -0.00165 -0.00001
V12 -0.00005 -0.00010 -0.00031
K1 -0.00038 -0.00059 -0.00065
K2 -0.00030 0.00077 -0.00048
K3 0.00009 0.00110 -0.00022
K4 0.00025 -0.00074 0.00077

Rb2 moved by -0.00473 -0.01423 0.00001
Cl1 -0.00112 -0.00141 -0.00166
Cl2 0.00024 0.00008 0.00017
Cl3 -0.00023 -0.00175 0.00083
Cl4 0.00046 0.00040 -0.00013
Cl5 -0.00042 -0.00076 0.00024
Cl6 -0.00005 -0.00176 0.00054
Cl7 0.00017 -0.00014 0.00102
Cl8 -0.00034 -0.00282 0.00136
Cl9 -0.00086 0.00057 0.00070
Cl10 -0.00002 0.00187 -0.00024
Cl11 0.00058 0.00024 -0.00119
Cl12 -0.00035 -0.00086 0.00043
Cl13 -0.00013 -0.00106 0.00000
Cl14 0.00005 -0.00338 -0.00006
Cl15 0.00106 0.00020 -0.00004
Cl16 -0.00247 -0.00201 -0.00102
Cl17 -0.00053 -0.00078 -0.00085
Cl18 -0.00427 -0.00778 -0.00260
Cl19 -0.00018 -0.00094 -0.00023
Cl20 -0.00046 -0.00055 -0.00067
Cl21 -0.00048 0.00203 0.00083
Cl22 0.00025 0.00207 -0.00050
Cl23 0.00141 0.00094 -0.00012
Cl24 -0.00013 0.00044 0.00080
Cl25 -0.00105 0.00038 -0.00005
Cl26 0.00058 -0.00030 -0.00036
Cl27 0.00045 -0.00050 -0.00079
Cl28 0.00015 -0.00062 -0.00076
Cl29 -0.00001 0.00096 -0.00019
Cl30 0.00004 -0.00076 0.00031
Cl31 -0.00033 -0.00110 -0.00052
Cl32 -0.00059 0.00014 0.00109
Cl33 -0.00043 0.00061 -0.00004
Cl34 -0.00005 0.00089 -0.00095
Cl35 0.00068 0.00042 -0.00107
Cl36 -0.00069 -0.00041 0.00051
Rb1 -0.00060 -0.00072 0.00019
Rb2 0.01053 0.02775 0.00221
Rb3 -0.00001 0.00014 0.00011
Rb4 0.00019 -0.00051 -0.00145
Tl1 -0.00038 -0.00194 -0.00011
Tl2 0.00028 -0.00251 -0.00044
Tl3 -0.00146 0.00187 -0.00036
Tl4 -0.00049 -0.00112 0.00113
V1 0.00188 -0.00115 -0.00262
V2 0.00140 -0.00070 0.00134
V3 0.00000 -0.00119 -0.00152
V4 -0.00058 -0.00521 0.00047
V5 -0.00217 0.00146 0.00245
V6 -0.00135 -0.00259 -0.00065
V7 0.00003 0.00093 -0.00073
V8 -0.00027 -0.00091 0.00071
V9 0.00040 -0.00009 0.00011
V10 0.00017 0.00013 0.00086
V11 0.00029 0.00184 0.00186
V12 0.00014 0.00014 0.00039
K1 -0.00008 0.00123 -0.00044
K2 0.00084 0.00037 0.00154
K3 0.00035 0.00023 0.00019
K4 -0.00004 -0.00001 0.00004

Rb2 moved by 0.00332 0.00541 0.01359
Cl1 0.00105 0.00300 0.00548
Cl2 0.00078 -0.00068 0.00014
Cl3 0.00051 -0.00006 0.00231
Cl4 0.00127 0.00003 -0.00151
Cl5 0.00027 0.00150 0.00130
Cl6 -0.00063 0.00036 -0.00005
Cl7 0.00050 -0.00193 0.00104
Cl8 -0.00044 0.00035 0.00207
Cl9 -0.00064 0.00061 0.00121
Cl10 0.00042 0.00088 0.00079
Cl11 0.00085 0.00053 -0.00086
Cl12 -0.00003 0.00059 0.00225
Cl13 -0.00216 0.00120 0.00125
Cl14 0.00049 -0.00101 0.00060
Cl15 0.00051 -0.00059 -0.00020
Cl16 0.00255 0.00076 0.00165
Cl17 -0.00057 0.00226 0.00029
Cl18 0.00374 0.00389 0.00344
Cl19 -0.00002 -0.00111 0.00105
Cl20 -0.00032 0.00011 -0.00056
Cl21 -0.00013 -0.00015 0.00110
Cl22 0.00007 0.00050 -0.00004
Cl23 0.00058 -0.00064 0.00090
Cl24 -0.00054 -0.00039 -0.00004
Cl25 -0.00083 0.00021 -0.00102
Cl26 0.00023 -0.00086 -0.00152
Cl27 0.00038 -0.00065 -0.00125
Cl28 0.00042 0.00005 -0.00410
Cl29 -0.00057 0.00059 -0.00174
Cl30 0.00004 -0.00095 -0.00017
Cl31 -0.00030 -0.00074 -0.00097
Cl32 -0.00117 -0.00061 -0.00016
Cl33 -0.00044 0.00045 -0.00019
Cl34 -0.00010 0.00095 -0.00107
Cl35 0.00066 -0.00002 -0.00106
Cl36 -0.00082 -0.00012 0.00030
Rb1 -0.00036 -0.00036 -0.00009
Rb2 -0.00328 -0.01373 -0.01515
Rb3 0.00041 0.00019 0.00140
Rb4 -0.00062 0.00145 0.00072
Tl1 0.00080 0.00225 -0.00116
Tl2 -0.00046 0.00030 -0.00113
Tl3 0.00025 -0.00058 -0.00244
Tl4 -0.00058 -0.00054 0.00078
V1 -0.00287 0.00229 -0.00012
V2 0.00039 -0.00187 -0.00100
V3 0.00027 0.00186 0.00191
V4 -0.00076 0.00061 -0.00367
V5 -0.00045 -0.00128 -0.00132
V6 0.00037 0.00178 -0.00005
V7 0.00022 0.00002 -0.00272
V8 0.00010 0.00001 0.00102
V9 0.00066 0.00030 0.00314
V10 0.00029 0.00029 0.00118
V11 -0.00098 -0.00079 0.00348
V12 0.00032 -0.00066 0.00110
K1 -0.00046 -0.00002 0.00096
K2 0.00077 -0.00051 0.00082
K3 0.00006 0.00074 0.00051
K4 0.00030 -0.00008 0.00117

Rb2 moved by -0.00332 -0.00541 -0.01359
Cl1 -0.00162 -0.00193 -0.00371
Cl2 0.00014 0.00006 -0.00045
Cl3 0.00128 -0.00090 -0.00182
Cl4 0.00035 0.00071 0.00009
Cl5 -0.00013 0.00056 -0.00157
Cl6 0.00113 -0.00195 0.00170
Cl7 0.00013 -0.00012 0.00089
Cl8 -0.00059 -0.00076 -0.00070
Cl9 -0.00032 0.00025 0.00103
Cl10 0.00026 0.00068 0.00004
Cl11 0.00077 -0.00006 0.00008
Cl12 -0.00047 -0.00011 -0.00034
Cl13 0.00020 -0.00075 -0.00076
Cl14 0.00013 -0.00052 -0.00221
Cl15 0.00092 0.00003 -0.00056
Cl16 -0.00209 -0.00154 -0.00214
Cl17 -0.00003 -0.00032 -0.00182
Cl18 -0.00329 -0.00584 -0.00253
Cl19 -0.00041 -0.00157 -0.00054
Cl20 -0.00111 -0.00073 0.00020
Cl21 -0.00055 0.00121 0.00022
Cl22 0.00014 0.00128 -0.00066
Cl23 0.00088 0.00024 -0.00053
Cl24 -0.00014 0.00024 0.00053
Cl25 -0.00113 0.00094 0.00081
Cl26 0.00079 -0.00023 0.00028
Cl27 0.00041 -0.00044 -0.00013
Cl28 0.00055 0.00003 0.00121
Cl29 0.00027 0.00147 0.00036
Cl30 0.00006 -0.00054 0.00051
Cl31 -0.00007 -0.00147 0.00061
Cl32 -0.00045 0.00022 0.00151
Cl33 -0.00028 0.00031 0.00033
Cl34 0.00006 0.00047 -0.00023
Cl35 0.00068 0.00020 -0.00100
Cl36 -0.00086 -0.00041 0.00125
Rb1 -0.00035 0.00010 -0.00069
Rb2 0.00357 0.01356 0.01533
Rb3 0.00007 -0.00055 -0.00016
Rb4 0.00001 -0.00143 -0.00113
Tl1 -0.00022 -0.00096 0.00084
Tl2 -0.00025 -0.00099 0.00006
Tl3 -0.00120 0.00136 0.00077
Tl4 -0.00008 0.00026 -0.00006
V1 0.00231 -0.00282 -0.00102
V2 -0.00069 0.00145 -0.00054
V3 -0.00009 -0.00187 -0.00256
V4 0.00031 -0.00098 0.00181
V5 0.00131 0.00208 0.00231
V6 -0.00071 -0.00161 0.00000
V7 -0.00042 0.00040 0.00138
V8 -0.00031 -0.00058 0.00069
V9 0.00011 -0.00033 -0.00168
V10 -0.00002 0.00022 0.00009
V11 0.00121 0.00101 -0.00165
V12 -0.00022 0.00070 -0.00102
K1 0.00000 0.00065 -0.00203
K2 -0.00023 0.00166 0.00024
K3 0.00038 0.00058 -0.00054
K4 -0.00008 -0.00066 -0.00036

Rb3 moved by 0.01500 -0.00002 -0.00005
Cl1 -0.00009 0.00049 0.00102
Cl2 0.00040 -0.00032 -0.00015
Cl3 0.00082 -0.00051 0.00010
Cl4 0.00151 0.00051 -0.00134
Cl5 0.00013 0.00105 -0.00021
Cl6 0.00019 -0.00073 0.00086
Cl7 0.00060 -0.00105 0.00125
Cl8 -0.00048 -0.00023 0.00065
Cl9 -0.00045 0.00037 0.00111
Cl10 0.00019 0.00080 0.00037
Cl11 0.00075 0.00026 -0.00043
Cl12 -0.00050 0.00012 0.00118
Cl13 0.00005 0.00069 0.00095
Cl14 -0.00043 -0.00046 -0.00084
Cl15 0.00210 -0.00022 -0.00059
Cl16 0.00041 -0.00024 0.00012
Cl17 0.00103 0.00169 -0.00210
Cl18 0.00000 -0.00021 -0.00058
Cl19 -0.00002 -0.00113 0.00045
Cl20 -0.00008 -0.00119 0.00012
Cl21 -0.00052 0.00071 0.00060
Cl22 0.00048 0.00093 -0.00029
Cl23 0.00091 -0.00012 0.00010
Cl24 0.00148 -0.00044 -0.00010
Cl25 -0.00387 0.00122 -0.00066
Cl26 0.00162 0.00000 -0.00091
Cl27 -0.00008 -0.00041 -0.00077
Cl28 0.00466 0.00173 -0.00027
Cl29 0.00125 0.00026 -0.00084
Cl30 0.00303 0.00295 0.00210
Cl31 -0.00105 -0.00140 -0.00017
Cl32 -0.00116 -0.00036 0.00121
Cl33 -0.00006 0.00002 0.00010
Cl34 -0.00006 0.00051 -0.00073
Cl35 0.00060 -0.00019 -0.00080
Cl36 -0.00096 -0.00043 0.00053
Rb1 -0.00032 0.00015 -0.00045
Rb2 0.00071 0.00002 0.00025
Rb3 -0.01973 -0.00562 0.00381
Rb4 0.00228 0.00011 -0.00028
Tl1 0.00036 0.00054 -0.00040
Tl2 -0.00026 -0.00013 -0.00082
Tl3 -0.00096 0.00030 -0.00107
Tl4 -0.00007 -0.00102 0.00032
V1 -0.00049 -0.00036 -0.00025
V2 -0.00008 -0.00022 -0.00083
V3 -0.00100 0.00019 -0.00185
V4 0.00027 -0.00056 -0.00046
V5 -0.00020 -0.00173 -0.00115
V6 -0.00127 -0.00064 0.00095
V7 -0.00022 0.00045 -0.00053
V8 -0.00196 0.00087 0.00028
V9 0.00440 0.00119 -0.00199
V10 0.00096 0.00136 0.00084
V11 0.00484 -0.00103 0.00120
V12 0.00020 0.00000 0.00009
K1 -0.00086 0.00000 -0.00055
K2 0.00020 0.00154 0.00069
K3 0.00011 0.00026 0.00063
K4 0.00069 -0.00037 0.00055

Rb3 moved by -0.01500 0.00002 0.00005
Cl1 -0.00054 0.00027 0.00035
Cl2 0.00050 -0.00031 -0.00017
Cl3 0.00098 -0.00042 0.00035
Cl4 0.00010 0.00023 -0.00010
Cl5 0.00003 0.00100 -0.00008
Cl6 0.00031 -0.00088 0.00079
Cl7 0.00003 -0.00099 0.00067
Cl8 -0.00055 -0.00017 0.00071
Cl9 -0.00051 0.00048 0.00112
Cl10 0.00048 0.00077 0.00047
Cl11 0.00086 0.00021 -0.00035
Cl12 0.00001 0.00036 0.00073
Cl13 -0.00202 -0.00024 -0.00046
Cl14 0.00102 -0.00110 -0.00074
Cl15 -0.00067 -0.00034 -0.00015
Cl16 -0.00003 -0.00056 -0.00059
Cl17 -0.00188 0.00033 0.00076
Cl18 0.00065 -0.00146 0.00154
Cl19 -0.00042 -0.00155 0.00006
Cl20 -0.00139 0.00064 -0.00047
Cl21 -0.00015 0.00036 0.00072
Cl22 -0.00026 0.00085 -0.00041
Cl23 0.00056 -0.00027 0.00027
Cl24 -0.00212 0.00022 0.00061
Cl25 0.00192 -0.00007 0.00046
Cl26 -0.00059 -0.00110 -0.00035
Cl27 0.00087 -0.00068 -0.00060
Cl28 -0.00324 -0.00145 -0.00258
Cl29 -0.00146 0.00178 -0.00062
Cl30 -0.00300 -0.00461 -0.00181
Cl31 0.00068 -0.00081 -0.00018
Cl32 -0.00045 -0.00003 0.00015
Cl33 -0.00065 0.00073 0.00004
Cl34 0.00001 0.00090 -0.00057
Cl35 0.00075 0.00037 -0.00125
Cl36 -0.00072 -0.00010 0.00101
Rb1 -0.00040 -0.00042 -0.00033
Rb2 -0.00043 -0.00012 0.00021
Rb3 0.01993 0.00519 -0.00256
Rb4 -0.00291 -0.00010 -0.00011
Tl1 0.00022 0.00075 0.00008
Tl2 -0.00045 -0.00056 -0.00024
Tl3 0.00000 0.00048 -0.00060
Tl4 -0.00058 0.00074 0.00039
V1 -0.00003 -0.00018 -0.00087
V2 -0.00020 -0.00020 -0.00069
V3 0.00116 -0.00020 0.00120
V4 -0.00073 0.00018 -0.00141
V5 0.00110 0.00254 0.00213
V6 0.00091 0.00081 -0.00100
V7 0.00002 -0.00003 -0.00082
V8 0.00175 -0.00143 0.00142
V9 -0.00362 -0.00120 0.00342
V10 -0.00068 -0.00083 0.00043
V11 -0.00465 0.00127 0.00065
V12 -0.00011 0.00004 -0.00001
K1 0.00040 0.00063 -0.00053
K2 0.00033 -0.00039 0.00037
K3 0.00033 0.00107 -0.00066
K4 -0.00048 -0.00038 0.00025

Rb3 moved by 0.00473 0.01423 -0.00001
Cl1 -0.00025 0.00056 0.00069
Cl2 0.00037 -0.00067 -0.00035
Cl3 0.00091 -0.00045 0.00024
Cl4 0.00115 0.00106 -0.00135
Cl5 0.00002 0.00121 -0.00063
Cl6 0.00022 -0.00078 0.00069
Cl7 0.00056 -0.00107 0.00145
Cl8 -0.00073 -0.00067 0.00037
Cl9 -0.00042 0.00022 0.00114
Cl10 0.00035 0.00063 0.00072
Cl11 0.00080 -0.00009 -0.00038
Cl12 -0.00031 0.00039 0.00116
Cl13 0.00008 0.00238 0.00218
Cl14 0.00056 -0.00130 -0.00114
Cl15 0.00167 0.00091 -0.00041
Cl16 0.00052 -0.00045 -0.00090
Cl17 0.00011 0.00261 -0.00121
Cl18 0.00068 0.00011 0.00070
Cl19 -0.00008 -0.00229 0.00018
Cl20 -0.00067 0.00191 -0.00086
Cl21 0.00000 0.00037 0.00112
Cl22 0.00050 -0.00020 0.00046
Cl23 0.00091 -0.00018 0.00084
Cl24 -0.00032 0.00087 0.00084
Cl25 -0.00193 0.00187 0.00022
Cl26 0.00100 0.00253 -0.00159
Cl27 0.00000 -0.00104 -0.00108
Cl28 0.00346 0.00188 -0.00054
Cl29 0.00011 0.00296 -0.00050
Cl30 0.00460 0.00574 0.00321
Cl31 -0.00033 -0.00150 0.00027
Cl32 -0.00107 0.00014 0.00131
Cl33 -0.00011 -0.00093 -0.00020
Cl34 -0.00022 -0.00052 -0.00057
Cl35 0.00001 -0.00083 -0.00060
Cl36 -0.00112 -0.00070 0.00021
Rb1 -0.00023 0.00055 -0.00082
Rb2 0.00034 -0.00035 0.00075
Rb3 -0.01112 -0.02772 -0.00137
Rb4 0.00064 -0.00094 -0.00055
Tl1 0.00006 0.00125 -0.00053
Tl2 -0.00005 0.00051 -0.00147
Tl3 -0.00073 -0.00097 -0.00090
Tl4 -0.00099 0.00210 0.00024
V1 -0.00032 -0.00023 -0.00003
V2 -0.00021 -0.00010 -0.00091
V3 -0.00012 -0.00185 -0.00138
V4 -0.00031 -0.00032 -0.00118
V5 -0.00177 0.00145 0.00263
V6 -0.00161 0.00054 -0.00219
V7 -0.00004 0.00151 0.00067
V8 0.00023 0.00453 -0.00072
V9 0.00309 -0.00125 -0.00154
V10 0.00140 0.00290 0.00130
V11 0.00018 -0.00052 0.00097
V12 0.00026 0.00065 0.00022
K1 -0.00073 0.00070 0.00066
K2 0.00095 0.00274 0.00070
K3 -0.00033 0.00086 -0.00105
K4 0.00035 -0.00072 0.00086

Rb3 moved by -0.00473 -0.01423 0.00001
Cl1 -0.00038 0.00020 0.00067
Cl2 0.00054 0.00005 0.00002
Cl3 0.00089 -0.00048 0.00021
Cl4 0.00046 -0.00032 -0.00008
Cl5 0.00014 0.00084 0.00034
Cl6 0.00029 -0.00083 0.00097
Cl7 0.00006 -0.00096 0.00047
Cl8 -0.00030 0.00028 0.00098
Cl9 -0.00054 0.00063 0.00110
Cl10 0.00033 0.00094 0.00011
Cl11 0.00081 0.00056 -0.00039
Cl12 -0.00018 0.00009 0.00074
Cl13 -0.00201 -0.00182 -0.00152
Cl14 0.00004 -0.00024 -0.00044
Cl15 -0.00029 -0.00155 -0.00026
Cl16 -0.00014 -0.00035 0.00042
Cl17 -0.00077 -0.00063 -0.00026
Cl18 -0.00004 -0.00179 0.00027
Cl19 -0.00035 -0.00039 0.00033
Cl20 -0.00084 -0.00237 0.00049
Cl21 -0.00068 0.00070 0.00020
Cl22 -0.00029 0.00199 -0.00118
Cl23 0.00056 -0.00021 -0.00047
Cl24 -0.00031 -0.00114 -0.00033
Cl25 -0.00003 -0.00072 -0.00044
Cl26 0.00007 -0.00352 0.00020
Cl27 0.00080 -0.00006 -0.00030
Cl28 -0.00228 -0.00173 -0.00234
Cl29 -0.00041 -0.00089 -0.00089
Cl30 -0.00485 -0.00773 -0.00307
Cl31 -0.00004 -0.00070 -0.00063
Cl32 -0.00055 -0.00052 0.00005
Cl33 -0.00061 0.00169 0.00035
Cl34 0.00017 0.00194 -0.00072
Cl35 0.00134 0.00102 -0.00146
Cl36 -0.00056 0.00016 0.00134
Rb1 -0.00049 -0.00082 0.00003
Rb2 -0.00006 0.00025 -0.00029
Rb3 0.01175 0.02774 0.00266
Rb4 -0.00128 0.00098 0.00016
Tl1 0.00051 0.00003 0.00022
Tl2 -0.00066 -0.00121 0.00041
Tl3 -0.00022 0.00175 -0.00077
Tl4 0.00034 -0.00238 0.00048
V1 -0.00021 -0.00032 -0.00109
V2 -0.00008 -0.00032 -0.00062
V3 0.00030 0.00183 0.00074
V4 -0.00015 -0.00006 -0.00068
V5 0.00263 -0.00067 -0.00164
V6 0.00127 -0.00037 0.00215
V7 -0.00017 -0.00109 -0.00201
V8 -0.00045 -0.00518 0.00245
V9 -0.00231 0.00120 0.00302
V10 -0.00114 -0.00239 -0.00004
V11 0.00002 0.00070 0.00088
V12 -0.00017 -0.00062 -0.00014
K1 0.00028 -0.00007 -0.00176
K2 -0.00040 -0.00158 0.00037
K3 0.00077 0.00046 0.00102
K4 -0.00014 -0.00001 -0.00005

Rb3 moved by 0.00332 0.00541 0.01359
Cl1 -0.00017 0.00005 -0.00029
Cl2 0.00022 -0.00058 -0.00103
Cl3 0.00083 -0.00060 -0.00031
Cl4 0.00066 0.00041 -0.00335
Cl5 -0.00034 0.00052 -0.00117
Cl6 0.00032 -0.00104 0.00033
Cl7 0.00017 -0.00061 0.00007
Cl8 -0.00087 -0.00064 -0.00012
Cl9 -0.00048 0.00058 0.00066
Cl10 0.00023 0.00102 0.00000
Cl11 0.00079 0.00012 -0.00052
Cl12 -0.00022 0.00042 0.00051
Cl13 0.00058 0.00321 0.00424
Cl14 0.00060 -0.00119 -0.00047
Cl15 0.00043 0.00012 0.00146
Cl16 0.00064 -0.00077 -0.00098
Cl17 -0.00056 0.00132 0.00087
Cl18 -0.00037 0.00038 -0.00062
Cl19 0.00006 -0.00231 0.00032
Cl20 -0.00055 0.00008 0.00128
Cl21 -0.00047 0.00083 0.00073
Cl22 0.00020 0.00099 0.00007
Cl23 0.00077 0.00017 -0.00014
Cl24 -0.00011 0.00029 0.00158
Cl25 -0.00214 0.00166 0.00079
Cl26 0.00060 -0.00098 0.00093
Cl27 0.00017 -0.00102 -0.00070
Cl28 0.00293 0.00133 0.00057
Cl29 -0.00037 0.00242 0.00029
Cl30 0.00378 0.00412 0.00326
Cl31 0.00007 -0.00092 0.00057
Cl32 -0.00041 0.00020 0.00010
Cl33 -0.00005 -0.00020 0.00039
Cl34 -0.00019 0.00038 -0.00053
Cl35 0.00049 -0.00027 -0.00026
Cl36 -0.00105 -0.00060 0.00035
Rb1 -0.00051 -0.00038 -0.00004
Rb2 0.00042 0.00028 0.00100
Rb3 -0.00327 -0.01417 -0.01449
Rb4 0.00025 -0.00064 -0.00141
Tl1 0.00004 0.00071 0.00055
Tl2 -0.00035 -0.00072 -0.00019
Tl3 -0.00098 -0.00009 0.00105
Tl4 -0.00045 0.00055 -0.00025
V1 0.00001 -0.00003 0.00176
V2 -0.00001 -0.00017 -0.00017
V3 -0.00088 -0.00092 0.00243
V4 0.00012 -0.00093 0.00013
V5 -0.00211 0.00299 0.00083
V6 0.00018 -0.00166 -0.00044
V7 -0.00003 0.00205 0.00149
V8 -0.00065 0.00065 -0.00195
V9 -0.00064 -0.00177 -0.00109
V10 0.00074 0.00201 0.00075
V11 0.00053 -0.00006 -0.00122
V12 0.00029 0.00036 0.00047
K1 -0.00051 0.00165 0.00050
K2 0.00069 0.00177 -0.00013
K3 0.00070 -0.00037 0.00032
K4 0.00024 -0.00002 0.00123

Rb3 moved by -0.00332 -0.00541 -0.01359
Cl1 -0.00047 0.00070 0.00165
Cl2 0.00069 -0.00005 0.00071
Cl3 0.00097 -0.00032 0.00076
Cl4 0.00095 0.00033 0.00193
Cl5 0.00050 0.00153 0.00088
Cl6 0.00019 -0.00056 0.00133
Cl7 0.00045 -0.00143 0.00186
Cl8 -0.00016 0.00024 0.00148
Cl9 -0.00048 0.00028 0.00158
Cl10 0.00045 0.00054 0.00084
Cl11 0.00083 0.00035 -0.00026
Cl12 -0.00027 0.00005 0.00139
Cl13 -0.00248 -0.00244 -0.00337
Cl14 -0.00001 -0.00035 -0.00111
Cl15 0.00098 -0.00071 -0.00218
Cl16 -0.00026 -0.00003 0.00050
Cl17 -0.00013 0.00067 -0.00231
Cl18 0.00100 -0.00204 0.00158
Cl19 -0.00049 -0.00038 0.00019
Cl20 -0.00088 -0.00070 -0.00162
Cl21 -0.00020 0.00024 0.00059
Cl22 0.00001 0.00078 -0.00077
Cl23 0.00070 -0.00057 0.00052
Cl24 -0.00057 -0.00044 -0.00108
Cl25 0.00019 -0.00051 -0.00101
Cl26 0.00043 -0.00009 -0.00221
Cl27 0.00063 -0.00007 -0.00068
Cl28 -0.00186 -0.00121 -0.00348
Cl29 0.00014 -0.00038 -0.00175
Cl30 -0.00387 -0.00591 -0.00298
Cl31 -0.00044 -0.00128 -0.00093
Cl32 -0.00122 -0.00058 0.00125
Cl33 -0.00067 0.00095 -0.00025
Cl34 0.00015 0.00105 -0.00077
Cl35 0.00085 0.00045 -0.00179
Cl36 -0.00063 0.00007 0.00119
Rb1 -0.00020 0.00012 -0.00074
Rb2 -0.00014 -0.00039 -0.00054
Rb3 0.00377 0.01376 0.01550
Rb4 -0.00087 0.00068 0.00101
Tl1 0.00053 0.00057 -0.00086
Tl2 -0.00036 0.00003 -0.00088
Tl3 0.00002 0.00086 -0.00271
Tl4 -0.00020 -0.00082 0.00096
V1 -0.00053 -0.00052 -0.00289
V2 -0.00028 -0.00025 -0.00135
V3 0.00108 0.00093 -0.00310
V4 -0.00058 0.00054 -0.00199
V5 0.00295 -0.00218 0.00013
V6 -0.00053 0.00181 0.00037
V7 -0.00018 -0.00162 -0.00282
V8 0.00046 -0.00121 0.00366
V9 0.00139 0.00174 0.00258
V10 -0.00047 -0.00148 0.00052
V11 -0.00032 0.00025 0.00306
V12 -0.00020 -0.00032 -0.00038
K1 0.00005 -0.00102 -0.00158
K2 -0.00014 -0.00063 0.00119
K3 -0.00026 0.00170 -0.00035
K4 -0.00003 -0.00073 -0.00043

Rb4 moved by 0.01500 -0.00002 -0.00005
Cl1 -0.00043 0.00034 0.00059
Cl2 0.00054 -0.00030 -0.00018
Cl3 0.00110 -0.00033 0.00054
Cl4 0.00050 0.00023 -0.00048
Cl5 0.00001 0.00103 -0.00011
Cl6 0.00028 -0.00083 0.00078
Cl7 0.00011 -0.00096 0.00082
Cl8 -0.00058 -0.00012 0.00063
Cl9 -0.00050 0.00043 0.00112
Cl10 0.00063 0.00074 0.00061
Cl11 0.00083 0.00024 -0.00048
Cl12 0.00034 0.00036 0.00038
Cl13 -0.00145 0.00034 0.00021
Cl14 0.00059 -0.00116 -0.00071
Cl15 -0.00200 0.00041 -0.00109
Cl16 0.00011 -0.00055 -0.00048
Cl17 0.00262 0.00463 0.00107
Cl18 0.00145 -0.00159 0.00047
Cl19 -0.00017 -0.00154 0.00021
Cl20 -0.00076 -0.00073 0.00001
Cl21 0.00073 0.00098 0.00041
Cl22 -0.00067 0.00061 -0.00039
Cl23 0.00037 -0.00037 0.00063
Cl24 0.00307 0.00093 0.00137
Cl25 0.00045 0.00056 -0.00038
Cl26 0.00033 -0.00040 -0.00071
Cl27 0.00136 -0.00012 0.00017
Cl28 0.00224 -0.00026 -0.00188
Cl29 -0.00056 0.00160 -0.00168
Cl30 0.00098 0.00004 -0.00088
Cl31 0.00020 -0.00107 -0.00019
Cl32 -0.00065 -0.00012 0.00059
Cl33 -0.00108 0.00072 0.00005
Cl34 0.00028 0.00091 -0.00047
Cl35 0.00146 -0.00132 -0.00091
Cl36 -0.00058 -0.00010 0.00112
Rb1 -0.00031 -0.00022 -0.00054
Rb2 -0.00044 -0.00039 0.00015
Rb3 0.00284 -0.00001 0.00054
Rb4 -0.01871 -0.00471 0.00261
Tl1 0.00035 0.00102 -0.00027
Tl2 -0.00058 -0.00087 0.00038
Tl3 0.00032 0.00045 -0.00067
Tl4 -0.00049 0.00115 0.00052
V1 -0.00017 -0.00029 -0.00064
V2 -0.00032 -0.00026 -0.00044
V3 0.00060 -0.00037 0.00013
V4 -0.00124 0.00001 -0.00245
V5 0.00120 0.00152 0.00069
V6 0.00367 0.00126 -0.00249
V7 -0.00002 0.00018 -0.00066
V8 0.00453 -0.00144 0.00110
V9 -0.00068 -0.00069 0.00180
V10 -0.00054 -0.00183 -0.00104
V11 -0.00178 0.00125 0.00041
V12 -0.00013 0.00025 0.00017
K1 0.00034 0.00035 -0.00063
K2 0.00042 0.00001 0.00050
K3 0.00027 0.00080 -0.00016
K4 -0.00027 -0.00041 0.00021

Rb4 moved by -0.01500 0.00002 0.00005
Cl1 -0.00020 0.00041 0.00077
Cl2 0.00037 -0.00032 -0.00014
Cl3 0.00070 -0.00059 -0.00009
Cl4 0.00112 0.00052 -0.00095
Cl5 0.00015 0.00102 -0.00018
Cl6 0.00023 -0.00078 0.00087
Cl7 0.00051 -0.00108 0.00110
Cl8 -0.00045 -0.00027 0.00072
Cl9 -0.00046 0.00042 0.00112
Cl10 0.00005 0.00082 0.00022
Cl11 0.00078 0.00024 -0.00030
Cl12 -0.00083 0.00012 0.00153
Cl13 -0.00050 0.00011 0.00029
Cl14 0.00000 -0.00039 -0.00087
Cl15 0.00343 -0.00095 0.00033
Cl16 0.00027 -0.00025 0.00001
Cl17 -0.00322 -0.00249 -0.00248
Cl18 -0.00091 -0.00005 0.00058
Cl19 -0.00026 -0.00114 0.00030
Cl20 -0.00067 0.00011 -0.00037
Cl21 -0.00141 0.00008 0.00092
Cl22 0.00089 0.00118 -0.00032
Cl23 0.00109 -0.00003 -0.00027
Cl24 -0.00416 -0.00125 -0.00092
Cl25 -0.00240 0.00061 0.00016
Cl26 0.00068 -0.00070 -0.00054
Cl27 -0.00056 -0.00098 -0.00154
Cl28 -0.00129 0.00041 -0.00103
Cl29 0.00025 0.00046 0.00030
Cl30 -0.00072 -0.00156 0.00112
Cl31 -0.00057 -0.00114 -0.00017
Cl32 -0.00097 -0.00026 0.00077
Cl33 0.00037 0.00004 0.00010
Cl34 -0.00033 0.00051 -0.00083
Cl35 -0.00007 0.00143 -0.00114
Cl36 -0.00109 -0.00043 0.00043
Rb1 -0.00041 -0.00004 -0.00025
Rb2 0.00072 0.00029 0.00030
Rb3 -0.00235 -0.00032 0.00069
Rb4 0.01837 0.00481 -0.00304
Tl1 0.00023 0.00026 -0.00004
Tl2 -0.00014 0.00018 -0.00144
Tl3 -0.00128 0.00033 -0.00099
Tl4 -0.00015 -0.00144 0.00019
V1 -0.00035 -0.00026 -0.00048
V2 0.00004 -0.00016 -0.00109
V3 -0.00042 0.00036 -0.00079
V4 0.00079 -0.00040 0.00058
V5 -0.00033 -0.00074 0.00029
V6 -0.00403 -0.00112 0.00248
V7 -0.00019 0.00025 -0.00068
V8 -0.00473 0.00084 0.00059
V9 0.00146 0.00066 -0.00032
V10 0.00079 0.00234 0.00231
V11 0.00198 -0.00108 0.00143
V12 0.00021 -0.00020 -0.00008
K1 -0.00079 0.00028 -0.00046
K2 0.00012 0.00113 0.00056
K3 0.00016 0.00052 0.00013
K4 0.00048 -0.00033 0.00060

Rb4 moved by 0.00473 0.01423 -0.00001
Cl1 -0.00036 0.00032 0.00078
Cl2 0.00050 -0.00060 -0.00004
Cl3 0.00096 -0.00026 0.00016
Cl4 0.00063 0.00053 -0.00042
Cl5 0.00008 0.00102 -0.00029
Cl6 0.00013 -0.00073 0.00029
Cl7 0.00048 -0.00135 0.00146
Cl8 -0.00053 -0.00060 0.00071
Cl9 -0.00051 0.00025 0.00080
Cl10 0.00043 0.00081 0.00077
Cl11 0.00058 -0.00011 -0.00080
Cl12 0.00004 0.00093 0.00023
Cl13 -0.00124 -0.00018 -0.00031
Cl14 0.00031 -0.00231 -0.00100
Cl15 -0.00017 0.00100 -0.00008
Cl16 -0.00005 -0.00088 -0.00084
Cl17 0.00429 0.00763 0.00210
Cl18 0.00054 0.00094 0.00058
Cl19 -0.00043 -0.00256 0.00044
Cl20 -0.00135 -0.00158 0.00014
Cl21 0.00022 0.00311 -0.00006
Cl22 0.00010 0.00048 0.00016
Cl23 0.00047 0.00013 0.00068
Cl24 0.00235 0.00125 0.00111
Cl25 0.00006 0.00165 -0.00033
Cl26 0.00091 -0.00067 -0.00012
Cl27 0.00118 0.00120 0.00158
Cl28 0.00047 0.00118 -0.00078
Cl29 0.00025 0.00203 -0.00044
Cl30 0.00045 0.00095 -0.00024
Cl31 0.00011 -0.00220 0.00059
Cl32 -0.00057 -0.00018 0.00152
Cl33 -0.00008 0.00005 -0.00033
Cl34 0.00003 -0.00013 -0.00084
Cl35 0.00048 0.00297 -0.00137
Cl36 -0.00048 -0.00029 0.00015
Rb1 -0.00049 0.00033 -0.00059
Rb2 -0.00037 0.00047 0.00155
Rb3 0.00117 -0.00113 0.00028
Rb4 -0.01081 -0.02707 -0.00239
Tl1 0.00043 0.00162 -0.00091
Tl2 -0.00112 -0.00008 -0.00195
Tl3 -0.00024 -0.00009 -0.00021
Tl4 0.00033 0.00258 0.00029
V1 -0.00028 -0.00009 -0.00080
V2 -0.00015 -0.00018 -0.00012
V3 -0.00003 -0.00011 -0.00074
V4 -0.00041 -0.00194 -0.00182
V5 0.00165 0.00316 0.00119
V6 0.00235 -0.00100 -0.00209
V7 0.00006 0.00090 -0.00047
V8 -0.00020 -0.00099 0.00085
V9 -0.00117 0.00039 -0.00155
V10 -0.00196 0.00114 0.00273
V11 0.00058 0.00511 -0.00055
V12 0.00015 0.00118 0.00129
K1 -0.00009 -0.00004 -0.00014
K2 -0.00009 0.00207 0.00054
K3 0.00048 0.00127 -0.00064
K4 -0.00004 -0.00129 0.00030

Rb4 moved by -0.00473 -0.01423 0.00001
Cl1 -0.00027 0.00044 0.00058
Cl2 0.00041 -0.00003 -0.00028
Cl3 0.00084 -0.00067 0.00029
Cl4 0.00099 0.00022 -0.00101
Cl5 0.00008 0.00103 0.00000
Cl6 0.00037 -0.00087 0.00137
Cl7 0.00015 -0.00069 0.00046
Cl8 -0.00050 0.00020 0.00064
Cl9 -0.00044 0.00061 0.00143
Cl10 0.00025 0.00075 0.00006
Cl11 0.00104 0.00058 0.00002
Cl12 -0.00053 -0.00045 0.00168
Cl13 -0.00072 0.00064 0.00081
Cl14 0.00029 0.00076 -0.00058
Cl15 0.00161 -0.00156 -0.00067
Cl16 0.00042 0.00008 0.00036
Cl17 -0.00462 -0.00516 -0.00337
Cl18 0.00010 -0.00262 0.00038
Cl19 -0.00001 -0.00012 0.00006
Cl20 -0.00009 0.00096 -0.00049
Cl21 -0.00095 -0.00216 0.00152
Cl22 0.00012 0.00130 -0.00087
Cl23 0.00100 -0.00053 -0.00030
Cl24 -0.00320 -0.00145 -0.00063
Cl25 -0.00198 -0.00040 0.00003
Cl26 0.00010 -0.00043 -0.00112
Cl27 -0.00040 -0.00239 -0.00311
Cl28 0.00047 -0.00098 -0.00213
Cl29 -0.00055 0.00005 -0.00095
Cl30 -0.00036 -0.00245 0.00059
Cl31 -0.00047 -0.00001 -0.00094
Cl32 -0.00105 -0.00021 -0.00017
Cl33 -0.00064 0.00070 0.00048
Cl34 -0.00008 0.00155 -0.00046
Cl35 0.00095 -0.00295 -0.00068
Cl36 -0.00120 -0.00025 0.00140
Rb1 -0.00022 -0.00059 -0.00019
Rb2 0.00064 -0.00058 -0.00108
Rb3 -0.00067 0.00076 0.00096
Rb4 0.01001 0.02675 0.00195
Tl1 0.00015 -0.00033 0.00060
Tl2 0.00041 -0.00060 0.00088
Tl3 -0.00071 0.00087 -0.00146
Tl4 -0.00099 -0.00287 0.00042
V1 -0.00024 -0.00046 -0.00032
V2 -0.00013 -0.00023 -0.00142
V3 0.00020 0.00010 0.00009
V4 -0.00005 0.00157 -0.00006
V5 -0.00077 -0.00237 -0.00021
V6 -0.00270 0.00118 0.00204
V7 -0.00027 -0.00047 -0.00086
V8 -0.00001 0.00044 0.00085
V9 0.00193 -0.00043 0.00302
V10 0.00224 -0.00061 -0.00147
V11 -0.00037 -0.00484 0.00236
V12 -0.00006 -0.00113 -0.00121
K1 -0.00037 0.00068 -0.00095
K2 0.00063 -0.00093 0.00052
K3 -0.00004 0.00006 0.00060
K4 0.00025 0.00055 0.00051

Rb4 moved by 0.00332 0.00541 0.01359
Cl1 -0.00035 0.00027 0.00009
Cl2 0.00043 -0.00021 -0.00048
Cl3 0.00102 -0.00080 -0.00067
Cl4 0.00082 0.00052 -0.00126
Cl5 0.00000 0.00071 -0.00054
Cl6 -0.00008 -0.00124 -0.00031
Cl7 0.00014 -0.00072 0.00040
Cl8 -0.00055 -0.00021 0.00057
Cl9 -0.00071 0.00016 0.00017
Cl10 0.00021 0.00113 -0.00032
Cl11 0.00046 -0.00018 -0.00123
Cl12 -0.00056 0.00041 -0.00155
Cl13 -0.00112 -0.00013 0.00025
Cl14 0.00045 -0.00147 -0.00033
Cl15 -0.00035 0.00080 0.00041
Cl16 0.00002 -0.00074 -0.00052
Cl17 0.00336 0.00579 0.00214
Cl18 0.00013 0.00045 0.00149
Cl19 -0.00022 -0.00178 0.00059
Cl20 -0.00083 -0.00080 0.00060
Cl21 -0.00037 0.00025 0.00208
Cl22 0.00024 0.00107 0.00052
Cl23 0.00111 0.00021 -0.00016
Cl24 0.00190 0.00090 0.00221
Cl25 -0.00126 0.00120 0.00176
Cl26 0.00037 -0.00032 -0.00060
Cl27 0.00166 0.00167 0.00356
Cl28 0.00069 0.00045 -0.00007
Cl29 -0.00093 0.00220 -0.00176
Cl30 0.00011 -0.00049 0.00158
Cl31 -0.00009 -0.00101 0.00022
Cl32 -0.00077 0.00010 0.00018
Cl33 0.00000 0.00004 0.00033
Cl34 0.00008 -0.00015 -0.00068
Cl35 0.00075 0.00064 0.00044
Cl36 -0.00038 -0.00059 -0.00007
Rb1 -0.00051 -0.00005 0.00016
Rb2 -0.00016 0.00133 0.00118
Rb3 0.00077 -0.00083 -0.00059
Rb4 -0.00364 -0.01358 -0.01487
Tl1 0.00005 0.00030 0.00026
Tl2 0.00031 -0.00170 -0.00025
Tl3 -0.00033 0.00090 0.00019
Tl4 0.00018 0.00156 -0.00068
V1 -0.00008 -0.00024 0.00009
V2 0.00011 0.00005 0.00155
V3 0.00041 -0.00074 0.00084
V4 -0.00124 -0.00110 0.00160
V5 0.00095 0.00215 0.00045
V6 -0.00100 -0.00158 -0.00189
V7 0.00004 0.00055 -0.00047
V8 0.00023 -0.00041 -0.00127
V9 0.00087 -0.00173 0.00048
V10 -0.00238 0.00285 0.00112
V11 -0.00043 0.00090 -0.00189
V12 0.00023 0.00186 0.00237
K1 -0.00004 0.00062 0.00028
K2 0.00022 0.00101 0.00010
K3 0.00021 0.00044 0.00029
K4 -0.00014 -0.00070 0.00194

Rb4 moved by -0.00332 -0.00541 -0.01359
Cl1 -0.00028 0.00049 0.00128
Cl2 0.00048 -0.00041 0.00016
Cl3 0.00078 -0.00012 0.00112
Cl4 0.00080 0.00023 -0.00017
Cl5 0.00016 0.00134 0.00025
Cl6 0.00058 -0.00037 0.00197
Cl7 0.00049 -0.00132 0.00152
Cl8 -0.00048 -0.00019 0.00079
Cl9 -0.00025 0.00069 0.00207
Cl10 0.00047 0.00043 0.00116
Cl11 0.00116 0.00066 0.00044
Cl12 0.00007 0.00008 0.00346
Cl13 -0.00083 0.00059 0.00025
Cl14 0.00014 -0.00008 -0.00125
Cl15 0.00178 -0.00135 -0.00115
Cl16 0.00035 -0.00006 0.00005
Cl17 -0.00385 -0.00354 -0.00355
Cl18 0.00044 -0.00209 -0.00045
Cl19 -0.00022 -0.00090 -0.00008
Cl20 -0.00060 0.00019 -0.00095
Cl21 -0.00032 0.00079 -0.00072
Cl22 -0.00002 0.00071 -0.00122
Cl23 0.00035 -0.00060 0.00053
Cl24 -0.00266 -0.00108 -0.00170
Cl25 -0.00068 -0.00001 -0.00201
Cl26 0.00064 -0.00078 -0.00065
Cl27 -0.00092 -0.00307 -0.00533
Cl28 0.00030 -0.00036 -0.00283
Cl29 0.00063 -0.00015 0.00038
Cl30 0.00001 -0.00101 -0.00126
Cl31 -0.00028 -0.00119 -0.00058
Cl32 -0.00086 -0.00048 0.00118
Cl33 -0.00072 0.00072 -0.00019
Cl34 -0.00013 0.00157 -0.00062
Cl35 0.00060 -0.00045 -0.00250
Cl36 -0.00130 0.00006 0.00162
Rb1 -0.00020 -0.00022 -0.00094
Rb2 0.00044 -0.00142 -0.00072
Rb3 -0.00029 0.00048 0.00183
Rb4 0.00301 0.01368 0.01474
Tl1 0.00053 0.00099 -0.00058
Tl2 -0.00102 0.00100 -0.00082
Tl3 -0.00061 -0.00012 -0.00186
Tl4 -0.00083 -0.00184 0.00140
V1 -0.00044 -0.00031 -0.00121
V2 -0.00040 -0.00047 -0.00306
V3 -0.00024 0.00074 -0.00150
V4 0.00075 0.00070 -0.00345
V5 -0.00007 -0.00136 0.00053
V6 0.00067 0.00174 0.00182
V7 -0.00025 -0.00013 -0.00087
V8 -0.00044 -0.00015 0.00297
V9 -0.00009 0.00171 0.00101
V10 0.00268 -0.00235 0.00016
V11 0.00062 -0.00072 0.00372
V12 -0.00014 -0.00182 -0.00229
K1 -0.00042 0.00002 -0.00136
K2 0.00033 0.00013 0.00096
K3 0.00023 0.00088 -0.00032
K4 0.00036 -0.00003 -0.00114

Tl1 moved by 0.01500 -0.00002 -0.00005
Cl1 -0.00048 0.00050 0.00101
Cl2 0.00122 0.00034 0.00155
Cl3 0.00108 -0.00067 0.00013
Cl4 -0.00026 0.00008 -0.00065
Cl5 -0.00094 0.00157 -0.00043
Cl6 0.00033 -0.00084 0.00072
Cl7 -0.00121 -0.00213 0.00164
Cl8 -0.00384 -0.00096 0.00087
Cl9 -0.00081 0.00080 0.00114
Cl10 -0.00014 -0.00042 0.00020
Cl11 0.00075 0.00015 -0.00045
Cl12 -0.00037 0.00014 0.00092
Cl13 -0.00141 0.00096 0.00057
Cl14 0.00113 -0.00138 -0.00113
Cl15 0.00042 0.00026 -0.00021
Cl16 0.00109 0.00015 0.00020
Cl17 -0.00004 0.00128 -0.00049
Cl18 0.00081 -0.00074 0.00042
Cl19 0.00040 -0.00037 0.00124
Cl20 -0.00046 -0.00019 0.00032
Cl21 0.00139 -0.00003 0.00013
Cl22 0.00196 0.00119 0.00153
Cl23 0.00227 0.00081 -0.00013
Cl24 0.00020 0.00026 -0.00004
Cl25 -0.00096 0.00057 -0.00011
Cl26 0.00084 -0.00041 -0.00017
Cl27 0.00038 -0.00053 -0.00071
Cl28 0.00050 0.00006 -0.00141
Cl29 0.00022 0.00112 -0.00036
Cl30 -0.00020 -0.00060 -0.00002
Cl31 -0.00011 -0.00117 -0.00022
Cl32 0.00055 -0.00008 0.00121
Cl33 -0.00038 0.00022 -0.00030
Cl34 -0.00005 0.00065 -0.00056
Cl35 -0.00008 -0.00007 -0.00103
Cl36 -0.00090 -0.00022 0.00070
Rb1 -0.00079 -0.00024 -0.00069
Rb2 0.00001 0.00069 0.00053
Rb3 0.00031 -0.00044 0.00043
Rb4 -0.00025 0.00015 -0.00053
Tl1 -0.01291 0.00408 -0.00317
Tl2 0.00361 -0.00039 -0.00056
Tl3 -0.00015 -0.00074 -0.00069
Tl4 -0.00160 0.00050 -0.00006
V1 0.00668 0.00045 -0.00062
V2 0.00035 0.00041 -0.00061
V3 -0.00071 0.00038 -0.00360
V4 -0.00178 0.00120 -0.00026
V5 -0.00086 -0.00105 -0.00084
V6 -0.00276 -0.00182 0.00059
V7 0.00440 -0.00331 -0.00232
V8 0.00127 -0.00161 0.00250
V9 0.00017 -0.00016 0.00116
V10 0.00036 0.00035 0.00067
V11 -0.00019 0.00039 0.00102
V12 0.00015 -0.00008 -0.00008
K1 -0.00013 0.00064 -0.00073
K2 0.00102 0.00076 0.00052
K3 0.00098 0.00062 -0.00012
K4 -0.00005 -0.00106 0.00141

Tl1 moved by -0.01500 0.00002 0.00005
Cl1 -0.00022 0.00021 0.00040
Cl2 0.00002 -0.00102 -0.00173
Cl3 0.00073 -0.00026 0.00032
Cl4 0.00187 0.00067 -0.00080
Cl5 0.00110 0.00051 0.00013
Cl6 0.00017 -0.00077 0.00094
Cl7 0.00173 0.00013 0.00033
Cl8 0.00281 0.00058 0.00049
Cl9 -0.00015 0.00005 0.00109
Cl10 0.00083 0.00197 0.00064
Cl11 0.00087 0.00032 -0.00033
Cl12 -0.00012 0.00034 0.00099
Cl13 -0.00054 -0.00049 -0.00006
Cl14 -0.00054 -0.00017 -0.00046
Cl15 0.00099 -0.00082 -0.00054
Cl16 -0.00066 -0.00097 -0.00068
Cl17 -0.00062 0.00069 -0.00098
Cl18 -0.00017 -0.00093 0.00054
Cl19 -0.00075 -0.00233 -0.00077
Cl20 -0.00097 -0.00043 -0.00067
Cl21 -0.00200 0.00116 0.00115
Cl22 -0.00182 0.00067 -0.00240
Cl23 -0.00082 -0.00117 0.00050
Cl24 -0.00087 -0.00042 0.00054
Cl25 -0.00099 0.00058 -0.00011
Cl26 0.00015 -0.00068 -0.00109
Cl27 0.00041 -0.00056 -0.00067
Cl28 0.00049 0.00004 -0.00148
Cl29 -0.00053 0.00095 -0.00102
Cl30 0.00029 -0.00089 0.00036
Cl31 -0.00025 -0.00103 -0.00014
Cl32 -0.00218 -0.00031 0.00019
Cl33 -0.00034 0.00054 0.00044
Cl34 0.00000 0.00077 -0.00074
Cl35 0.00142 0.00025 -0.00102
Cl36 -0.00078 -0.00032 0.00085
Rb1 0.00008 -0.00003 -0.00010
Rb2 0.00028 -0.00080 -0.00007
Rb3 0.00017 0.00008 0.00080
Rb4 -0.00038 -0.00011 0.00013
Tl1 0.01321 -0.00275 0.00283
Tl2 -0.00432 -0.00026 -0.00053
Tl3 -0.00081 0.00151 -0.00098
Tl4 0.00095 -0.00077 0.00078
V1 -0.00717 -0.00105 -0.00047
V2 -0.00063 -0.00082 -0.00092
V3 0.00094 -0.00040 0.00296
V4 0.00129 -0.00159 -0.00161
V5 0.00171 0.00184 0.00184
V6 0.00242 0.00196 -0.00062
V7 -0.00461 0.00366 0.00095
V8 -0.00147 0.00103 -0.00078
V9 0.00061 0.00013 0.00029
V10 -0.00009 0.00017 0.00060
V11 0.00039 -0.00019 0.00082
V12 -0.00006 0.00012 0.00016
K1 -0.00033 -0.00001 -0.00035
K2 -0.00047 0.00038 0.00053
K3 -0.00054 0.00071 0.00010
K4 0.00025 0.00032 -0.00060

Tl1 moved by 0.00473 0.01423 -0.00001
Cl1 -0.00163 0.00219 0.00173
Cl2 0.00147 0.00082 0.00042
Cl3 0.00066 -0.00180 -0.00045
Cl4 0.00022 0.00075 -0.00009
Cl5 -0.00019 0.00041 0.00001
Cl6 0.00027 -0.00209 0.00104
Cl7 0.00002 0.00100 0.00063
Cl8 -0.00175 0.00033 0.00036
Cl9 -0.00042 0.00000 0.00081
Cl10 -0.00103 -0.00031 -0.00067
Cl11 0.00069 -0.00003 -0.00068
Cl12 -0.00117 -0.00070 0.00081
Cl13 -0.00039 -0.00037 -0.00028
Cl14 0.00014 -0.00115 -0.00236
Cl15 0.00145 -0.00078 0.00000
Cl16 0.00175 0.00037 -0.00175
Cl17 -0.00052 0.00010 -0.00115
Cl18 0.00032 -0.00271 0.00088
Cl19 0.00011 0.00023 -0.00062
Cl20 -0.00063 -0.00017 -0.00082
Cl21 0.00008 0.00043 0.00023
Cl22 0.00000 0.00163 -0.00047
Cl23 0.00063 -0.00076 0.00085
Cl24 -0.00014 -0.00009 0.00133
Cl25 -0.00103 0.00045 -0.00015
Cl26 0.00057 -0.00012 -0.00042
Cl27 0.00046 -0.00059 -0.00047
Cl28 0.00036 -0.00026 -0.00148
Cl29 0.00012 0.00114 -0.00010
Cl30 0.00012 -0.00101 0.00059
Cl31 -0.00030 -0.00085 -0.00058
Cl32 -0.00017 0.00086 0.00198
Cl33 -0.00035 0.00058 0.00040
Cl34 0.00000 0.00085 -0.00072
Cl35 0.00066 0.00038 -0.00052
Cl36 -0.00083 -0.00054 0.00092
Rb1 -0.00055 0.00001 0.00103
Rb2 0.00127 0.00237 0.00083
Rb3 0.00017 0.00039 0.00040
Rb4 0.00007 0.00091 -0.00110
Tl1 -0.00060 -0.01002 0.00264
Tl2 0.00091 -0.00187 0.00001
Tl3 -0.00146 0.00367 -0.00081
Tl4 -0.00014 -0.00136 0.00025
V1 0.00302 -0.00157 -0.00111
V2 0.00057 0.00151 -0.00024
V3 0.00027 -0.00241 -0.00285
V4 0.00180 0.00399 0.00007
V5 -0.00059 0.00085 0.00369
V6 -0.00242 0.00304 -0.00393
V7 -0.00238 -0.00061 -0.00030
V8 -0.00056 0.00006 -0.00014
V9 0.00027 -0.00002 0.00091
V10 0.00002 0.00026 0.00017
V11 0.00022 0.00074 0.00171
V12 0.00001 0.00056 -0.00007
K1 0.00000 0.00125 -0.00132
K2 0.00036 0.00008 0.00105
K3 0.00053 0.00013 0.00045
K4 -0.00037 -0.00015 -0.00055

Tl1 moved by -0.00473 -0.01423 0.00001
Cl1 0.00095 -0.00157 -0.00030
Cl2 -0.00053 -0.00148 -0.00074
Cl3 0.00114 0.00087 0.00089
Cl4 0.00140 -0.00001 -0.00134
Cl5 0.00035 0.00163 -0.00030
Cl6 0.00023 0.00048 0.00061
Cl7 0.00059 -0.00305 0.00130
Cl8 0.00072 -0.00074 0.00099
Cl9 -0.00054 0.00086 0.00143
Cl10 0.00169 0.00188 0.00150
Cl11 0.00093 0.00051 -0.00011
Cl12 0.00067 0.00117 0.00109
Cl13 -0.00157 0.00082 0.00079
Cl14 0.00046 -0.00040 0.00079
Cl15 -0.00001 0.00024 -0.00075
Cl16 -0.00134 -0.00136 0.00128
Cl17 -0.00014 0.00187 -0.00031
Cl18 0.00032 0.00103 0.00009
Cl19 -0.00053 -0.00294 0.00111
Cl20 -0.00080 -0.00045 0.00048
Cl21 -0.00067 0.00077 0.00100
Cl22 0.00021 0.00017 -0.00026
Cl23 0.00079 0.00053 -0.00046
Cl24 -0.00053 -0.00005 -0.00082
Cl25 -0.00092 0.00071 -0.00006
Cl26 0.00044 -0.00097 -0.00083
Cl27 0.00033 -0.00050 -0.00091
Cl28 0.00062 0.00035 -0.00140
Cl29 -0.00043 0.00092 -0.00128
Cl30 -0.00002 -0.00047 -0.00024
Cl31 -0.00007 -0.00135 0.00023
Cl32 -0.00146 -0.00126 -0.00059
Cl33 -0.00037 0.00017 -0.00026
Cl34 -0.00005 0.00057 -0.00058
Cl35 0.00067 -0.00020 -0.00154
Cl36 -0.00085 0.00000 0.00062
Rb1 -0.00017 -0.00028 -0.00180
Rb2 -0.00100 -0.00250 -0.00039
Rb3 0.00032 -0.00074 0.00084
Rb4 -0.00069 -0.00087 0.00069
Tl1 0.00116 0.01126 -0.00291
Tl2 -0.00160 0.00115 -0.00107
Tl3 0.00051 -0.00289 -0.00086
Tl4 -0.00051 0.00108 0.00048
V1 -0.00359 0.00107 -0.00001
V2 -0.00085 -0.00193 -0.00128
V3 -0.00008 0.00245 0.00218
V4 -0.00224 -0.00433 -0.00193
V5 0.00147 -0.00003 -0.00274
V6 0.00204 -0.00287 0.00382
V7 0.00218 0.00108 -0.00104
V8 0.00037 -0.00066 0.00186
V9 0.00050 -0.00001 0.00054
V10 0.00025 0.00026 0.00110
V11 -0.00002 -0.00054 0.00012
V12 0.00008 -0.00053 0.00016
K1 -0.00046 -0.00061 0.00024
K2 0.00018 0.00106 0.00001
K3 -0.00009 0.00119 -0.00049
K4 0.00058 -0.00058 0.00136

Tl1 moved by 0.00332 0.00541 0.01359
Cl1 0.00025 0.00146 0.00205
Cl2 0.00153 0.00056 0.00249
Cl3 0.00088 -0.00078 0.00043
Cl4 0.00128 0.00092 -0.00091
Cl5 0.00046 0.00153 0.00081
Cl6 0.00011 -0.00085 0.00092
Cl7 0.00122 -0.00057 0.00245
Cl8 -0.00179 -0.00028 0.00254
Cl9 -0.00048 -0.00011 0.00101
Cl10 -0.00062 -0.00101 0.00089
Cl11 0.00074 0.00001 -0.00128
Cl12 -0.00046 0.00006 0.00154
Cl13 -0.00048 -0.00047 0.00041
Cl14 0.00018 -0.00259 -0.00286
Cl15 0.00044 0.00053 0.00012
Cl16 0.00084 -0.00004 0.00084
Cl17 -0.00057 0.00031 -0.00114
Cl18 0.00046 -0.00074 0.00111
Cl19 0.00069 -0.00237 0.00058
Cl20 -0.00064 -0.00084 -0.00130
Cl21 0.00022 0.00167 0.00206
Cl22 0.00236 0.00151 0.00274
Cl23 0.00059 -0.00007 0.00265
Cl24 0.00004 0.00072 -0.00022
Cl25 -0.00161 0.00038 -0.00146
Cl26 0.00126 -0.00099 -0.00172
Cl27 0.00040 -0.00026 -0.00124
Cl28 0.00023 -0.00030 -0.00271
Cl29 0.00020 0.00203 -0.00175
Cl30 -0.00017 -0.00023 -0.00054
Cl31 -0.00075 -0.00174 -0.00157
Cl32 0.00126 0.00089 0.00250
Cl33 -0.00073 0.00033 -0.00081
Cl34 0.00008 0.00059 -0.00131
Cl35 0.00035 0.00041 -0.00133
Cl36 -0.00083 -0.00027 0.00038
Rb1 -0.00067 0.00153 0.00052
Rb2 0.00070 0.00086 -0.00050
Rb3 0.00000 -0.00028 0.00139
Rb4 -0.00026 -0.00032 0.00015
Tl1 -0.00414 0.00046 -0.01570
Tl2 0.00052 -0.00036 -0.00324
Tl3 -0.00086 0.00135 -0.00157
Tl4 -0.00073 -0.00055 0.00306
V1 0.00053 -0.00191 -0.00241
V2 0.00016 0.00096 -0.00070
V3 -0.00358 -0.00192 0.00202
V4 0.00045 0.00087 -0.00309
V5 -0.00037 0.00319 0.00201
V6 -0.00092 -0.00332 -0.00192
V7 -0.00160 0.00008 -0.00413
V8 0.00110 -0.00227 0.00344
V9 0.00041 0.00024 0.00572
V10 0.00051 0.00013 0.00153
V11 0.00056 0.00158 0.00317
V12 0.00009 0.00018 0.00073
K1 -0.00037 -0.00021 -0.00011
K2 0.00030 0.00109 0.00149
K3 0.00049 0.00122 0.00092
K4 0.00070 -0.00201 0.00087

Tl1 moved by -0.00332 -0.00541 -0.01359
Cl1 -0.00089 -0.00071 -0.00065
Cl2 -0.00052 -0.00122 -0.00279
Cl3 0.00092 -0.00014 0.00003
Cl4 0.00035 -0.00017 -0.00051
Cl5 -0.00030 0.00051 -0.00110
Cl6 0.00039 -0.00076 0.00074
Cl7 -0.00062 -0.00146 -0.00048
Cl8 0.00075 -0.00011 -0.00120
Cl9 -0.00049 0.00096 0.00123
Cl10 0.00129 0.00256 -0.00004
Cl11 0.00088 0.00046 0.00051
Cl12 -0.00003 0.00042 0.00037
Cl13 -0.00147 0.00092 0.00009
Cl14 0.00041 0.00106 0.00129
Cl15 0.00099 -0.00109 -0.00087
Cl16 -0.00044 -0.00083 -0.00133
Cl17 -0.00010 0.00166 -0.00033
Cl18 0.00018 -0.00093 -0.00015
Cl19 -0.00108 -0.00033 -0.00014
Cl20 -0.00080 0.00022 0.00095
Cl21 -0.00089 -0.00058 -0.00075
Cl22 -0.00231 0.00040 -0.00366
Cl23 0.00086 -0.00027 -0.00227
Cl24 -0.00072 -0.00088 0.00071
Cl25 -0.00035 0.00078 0.00124
Cl26 -0.00023 -0.00010 0.00047
Cl27 0.00039 -0.00083 -0.00013
Cl28 0.00075 0.00039 -0.00020
Cl29 -0.00050 0.00005 0.00037
Cl30 0.00026 -0.00126 0.00088
Cl31 0.00038 -0.00047 0.00121
Cl32 -0.00280 -0.00124 -0.00077
Cl33 0.00002 0.00043 0.00096
Cl34 -0.00013 0.00083 0.00002
Cl35 0.00100 -0.00023 -0.00073
Cl36 -0.00085 -0.00026 0.00117
Rb1 -0.00006 -0.00178 -0.00130
Rb2 -0.00042 -0.00097 0.00097
Rb3 0.00048 -0.00008 -0.00015
Rb4 -0.00036 0.00036 -0.00054
Tl1 0.00472 0.00073 0.01518
Tl2 -0.00124 -0.00034 0.00218
Tl3 -0.00010 -0.00057 -0.00010
Tl4 0.00009 0.00028 -0.00236
V1 -0.00104 0.00137 0.00129
V2 -0.00044 -0.00137 -0.00083
V3 0.00369 0.00188 -0.00270
V4 -0.00093 -0.00127 0.00120
V5 0.00127 -0.00242 -0.00102
V6 0.00060 0.00348 0.00190
V7 0.00136 0.00036 0.00281
V8 -0.00131 0.00170 -0.00173
V9 0.00035 -0.00027 -0.00419
V10 -0.00024 0.00039 -0.00026
V11 -0.00035 -0.00139 -0.00134
V12 0.00000 -0.00014 -0.00066
K1 -0.00009 0.00085 -0.00099
K2 0.00024 0.00006 -0.00043
K3 -0.00005 0.00011 -0.00096
K4 -0.00048 0.00126 -0.00007

Tl2 moved by 0.01500 -0.00002 -0.00005
Cl1 -0.00058 0.00088 0.00078
Cl2 0.00200 -0.00118 -0.00054
Cl3 0.00047 0.00024 0.00059
Cl4 0.00134 0.00080 -0.00096
Cl5 0.00056 0.00105 -0.00023
Cl6 0.00060 -0.00050 0.00103
Cl7 0.00217 -0.00077 0.00310
Cl8 0.00115 0.00044 0.00033
Cl9 0.00034 -0.00017 0.00087
Cl10 0.00068 0.00203 0.00110
Cl11 0.00109 0.00044 0.00019
Cl12 0.00078 0.00087 0.00139
Cl13 -0.00077 0.00005 0.00018
Cl14 -0.00008 -0.00045 -0.00067
Cl15 0.00088 0.00005 -0.00056
Cl16 0.00011 -0.00054 -0.00027
Cl17 -0.00024 0.00096 -0.00086
Cl18 -0.00076 -0.00042 0.00016
Cl19 -0.00076 -0.00247 -0.00011
Cl20 -0.00076 -0.00035 -0.00030
Cl21 -0.00014 0.00125 0.00207
Cl22 -0.00133 -0.00021 0.00041
Cl23 -0.00255 -0.00110 0.00034
Cl24 -0.00135 -0.00034 0.00034
Cl25 -0.00098 0.00060 -0.00013
Cl26 0.00028 -0.00066 -0.00103
Cl27 0.00039 -0.00059 -0.00065
Cl28 0.00042 0.00010 -0.00152
Cl29 -0.00041 0.00118 -0.00088
Cl30 0.00039 -0.00068 0.00049
Cl31 -0.00027 -0.00118 -0.00003
Cl32 -0.00159 -0.00034 0.00070
Cl33 -0.00015 0.00055 0.00049
Cl34 -0.00004 0.00065 -0.00062
Cl35 0.00195 0.00022 -0.00065
Cl36 -0.00084 -0.00024 0.00082
Rb1 0.00043 0.00004 -0.00045
Rb2 0.00038 -0.00080 0.00036
Rb3 0.00034 0.00011 0.00049
Rb4 -0.00053 -0.00070 0.00087
Tl1 0.00425 0.00063 -0.00013
Tl2 -0.01289 0.00297 -0.00301
Tl3 -0.00086 0.00124 -0.00043
Tl4 0.00068 -0.00029 0.00012
V1 -0.00292 -0.00206 0.00002
V2 -0.00148 -0.00179 -0.00211
V3 0.00152 -0.00134 0.00120
V4 0.00423 -0.00361 -0.00231
V5 0.00094 0.00100 0.00067
V6 0.00667 0.00096 -0.00012
V7 -0.00163 0.00165 0.00005
V8 -0.00084 0.00007 -0.00237
V9 0.00069 0.00008 0.00076
V10 -0.00001 0.00010 0.00101
V11 0.00017 -0.00001 0.00077
V12 -0.00026 0.00028 0.00010
K1 -0.00016 0.00003 -0.00072
K2 -0.00013 0.00047 0.00021
K3 -0.00068 0.00106 -0.00035
K4 0.00014 -0.00022 0.00005

Tl2 moved by -0.01500 0.00002 0.00005
Cl1 -0.00005 -0.00012 0.00058
Cl2 -0.00114 0.00050 0.00026
Cl3 0.00132 -0.00118 -0.00015
Cl4 0.00028 -0.00005 -0.00046
Cl5 -0.00040 0.00100 -0.00005
Cl6 -0.00010 -0.00111 0.00063
Cl7 -0.00146 -0.00135 -0.00102
Cl8 -0.00217 -0.00088 0.00103
Cl9 -0.00129 0.00103 0.00137
Cl10 -0.00008 -0.00045 -0.00023
Cl11 0.00053 0.00003 -0.00097
Cl12 -0.00131 -0.00037 0.00053
Cl13 -0.00119 0.00040 0.00032
Cl14 0.00068 -0.00109 -0.00091
Cl15 0.00062 -0.00056 -0.00024
Cl16 0.00026 -0.00026 -0.00021
Cl17 -0.00043 0.00102 -0.00060
Cl18 0.00140 -0.00127 0.00081
Cl19 0.00032 -0.00020 0.00062
Cl20 -0.00067 -0.00026 -0.00005
Cl21 -0.00085 -0.00014 -0.00087
Cl22 0.00166 0.00196 -0.00116
Cl23 0.00402 0.00068 0.00002
Cl24 0.00068 0.00018 0.00017
Cl25 -0.00097 0.00056 -0.00008
Cl26 0.00073 -0.00043 -0.00021
Cl27 0.00040 -0.00050 -0.00072
Cl28 0.00056 -0.00001 -0.00137
Cl29 0.00011 0.00089 -0.00050
Cl30 -0.00029 -0.00081 -0.00015
Cl31 -0.00010 -0.00103 -0.00033
Cl32 -0.00003 -0.00004 0.00065
Cl33 -0.00055 0.00020 -0.00034
Cl34 -0.00001 0.00076 -0.00068
Cl35 -0.00059 -0.00003 -0.00145
Cl36 -0.00084 -0.00029 0.00072
Rb1 -0.00115 -0.00030 -0.00033
Rb2 -0.00010 0.00070 0.00010
Rb3 0.00014 -0.00047 0.00075
Rb4 -0.00008 0.00074 -0.00128
Tl1 -0.00368 0.00062 -0.00016
Tl2 0.01241 -0.00371 0.00196
Tl3 -0.00011 -0.00046 -0.00124
Tl4 -0.00132 0.00000 0.00058
V1 0.00239 0.00153 -0.00116
V2 0.00122 0.00138 0.00057
V3 -0.00135 0.00134 -0.00187
V4 -0.00469 0.00331 0.00048
V5 -0.00007 -0.00021 0.00031
V6 -0.00704 -0.00074 0.00003
V7 0.00144 -0.00121 -0.00138
V8 0.00059 -0.00063 0.00406
V9 0.00008 -0.00011 0.00072
V10 0.00027 0.00042 0.00029
V11 0.00003 0.00021 0.00106
V12 0.00035 -0.00025 -0.00002
K1 -0.00029 0.00061 -0.00036
K2 0.00067 0.00068 0.00086
K3 0.00113 0.00027 0.00031
K4 0.00007 -0.00052 0.00076

Tl2 moved by 0.00473 0.01423 -0.00001
Cl1 0.00044 -0.00009 0.00122
Cl2 0.00057 -0.00080 -0.00035
Cl3 0.00150 -0.00098 -0.00043
Cl4 0.00106 0.00017 0.00036
Cl5 -0.00037 -0.00140 0.00018
Cl6 0.00011 -0.00172 0.00036
Cl7 0.00034 -0.00030 0.00086
Cl8 -0.00102 -0.00021 0.00140
Cl9 -0.00072 -0.00019 -0.00033
Cl10 0.00069 0.00238 -0.00037
Cl11 0.00092 0.00023 -0.00120
Cl12 0.00065 0.00114 -0.00058
Cl13 -0.00132 -0.00122 -0.00029
Cl14 0.00050 -0.00106 -0.00124
Cl15 -0.00025 0.00192 -0.00014
Cl16 -0.00058 -0.00154 -0.00034
Cl17 -0.00039 -0.00027 -0.00041
Cl18 0.00016 -0.00117 0.00072
Cl19 -0.00173 -0.00229 -0.00110
Cl20 -0.00082 -0.00050 -0.00047
Cl21 0.00062 0.00175 0.00123
Cl22 -0.00014 0.00297 -0.00068
Cl23 -0.00043 0.00020 -0.00011
Cl24 -0.00092 0.00043 0.00092
Cl25 -0.00094 0.00051 0.00019
Cl26 0.00055 -0.00033 -0.00021
Cl27 0.00037 -0.00063 -0.00083
Cl28 0.00051 -0.00022 -0.00129
Cl29 -0.00005 0.00075 -0.00025
Cl30 0.00028 -0.00063 0.00076
Cl31 -0.00014 -0.00093 -0.00026
Cl32 -0.00086 0.00010 0.00125
Cl33 -0.00038 0.00080 0.00020
Cl34 -0.00015 0.00092 -0.00107
Cl35 0.00132 0.00127 0.00007
Cl36 -0.00099 -0.00058 0.00068
Rb1 -0.00029 -0.00065 0.00015
Rb2 -0.00059 0.00214 0.00017
Rb3 0.00048 0.00070 -0.00018
Rb4 -0.00089 0.00021 -0.00132
Tl1 0.00146 -0.00083 0.00044
Tl2 -0.00120 -0.01147 0.00268
Tl3 0.00112 0.00385 -0.00003
Tl4 0.00016 -0.00095 0.00119
V1 -0.00228 0.00293 -0.00454
V2 -0.00114 0.00034 0.00242
V3 -0.00043 0.00039 -0.00142
V4 -0.00238 -0.00107 -0.00061
V5 0.00112 0.00210 0.00102
V6 0.00315 -0.00136 -0.00065
V7 0.00218 0.00448 0.00030
V8 0.00004 -0.00279 -0.00157
V9 0.00026 -0.00007 0.00020
V10 0.00004 0.00024 0.00100
V11 0.00003 0.00062 0.00079
V12 0.00018 0.00072 0.00094
K1 -0.00031 0.00093 -0.00071
K2 0.00012 0.00071 0.00200
K3 0.00030 -0.00028 -0.00023
K4 0.00048 0.00058 -0.00047

Tl2 moved by -0.00473 -0.01423 0.00001
Cl1 -0.00107 0.00084 0.00013
Cl2 0.00026 0.00004 0.00012
Cl3 0.00030 0.00006 0.00088
Cl4 0.00055 0.00057 -0.00179
Cl5 0.00053 0.00345 -0.00048
Cl6 0.00039 0.00011 0.00129
Cl7 0.00030 -0.00176 0.00108
Cl8 0.00003 -0.00038 -0.00007
Cl9 -0.00023 0.00106 0.00256
Cl10 -0.00002 -0.00079 0.00122
Cl11 0.00070 0.00024 0.00042
Cl12 -0.00117 -0.00049 0.00248
Cl13 -0.00064 0.00168 0.00080
Cl14 0.00010 -0.00049 -0.00033
Cl15 0.00175 -0.00233 -0.00071
Cl16 0.00097 0.00074 -0.00013
Cl17 -0.00027 0.00224 -0.00105
Cl18 0.00047 -0.00049 0.00024
Cl19 0.00131 -0.00039 0.00163
Cl20 -0.00061 -0.00011 0.00013
Cl21 -0.00133 -0.00065 0.00010
Cl22 0.00038 -0.00118 -0.00004
Cl23 0.00189 -0.00058 0.00048
Cl24 0.00024 -0.00058 -0.00042
Cl25 -0.00101 0.00064 -0.00041
Cl26 0.00046 -0.00077 -0.00103
Cl27 0.00042 -0.00046 -0.00056
Cl28 0.00048 0.00031 -0.00160
Cl29 -0.00025 0.00132 -0.00113
Cl30 -0.00018 -0.00085 -0.00041
Cl31 -0.00022 -0.00128 -0.00009
Cl32 -0.00075 -0.00049 0.00011
Cl33 -0.00033 -0.00005 -0.00006
Cl34 0.00010 0.00049 -0.00023
Cl35 0.00004 -0.00108 -0.00216
Cl36 -0.00069 0.00004 0.00086
Rb1 -0.00042 0.00038 -0.00094
Rb2 0.00087 -0.00225 0.00029
Rb3 0.00001 -0.00106 0.00141
Rb4 0.00026 -0.00019 0.00092
Tl1 -0.00091 0.00214 -0.00076
Tl2 0.00046 0.01083 -0.00375
Tl3 -0.00206 -0.00305 -0.00163
Tl4 -0.00081 0.00069 -0.00047
V1 0.00180 -0.00348 0.00348
V2 0.00084 -0.00078 -0.00392
V3 0.00059 -0.00037 0.00074
V4 0.00191 0.00064 -0.00125
V5 -0.00025 -0.00131 -0.00005
V6 -0.00344 0.00148 0.00059
V7 -0.00242 -0.00410 -0.00165
V8 -0.00027 0.00218 0.00328
V9 0.00051 0.00003 0.00128
V10 0.00022 0.00027 0.00030
V11 0.00017 -0.00042 0.00104
V12 -0.00009 -0.00068 -0.00085
K1 -0.00015 -0.00030 -0.00037
K2 0.00042 0.00044 -0.00095
K3 0.00014 0.00160 0.00019
K4 -0.00027 -0.00132 0.00128

Tl2 moved by 0.00332 0.00541 0.01359
Cl1 -0.00054 0.00113 0.00113
Cl2 0.00100 0.00084 0.00130
Cl3 0.00140 -0.00109 0.00029
Cl4 0.00121 0.00117 -0.00123
Cl5 0.00017 0.00103 0.00048
Cl6 -0.00003 -0.00147 0.00045
Cl7 0.00238 -0.00026 0.00438
Cl8 -0.00086 0.00023 0.00326
Cl9 -0.00074 -0.00176 -0.00074
Cl10 0.00142 -0.00050 0.00121
Cl11 0.00089 -0.00021 -0.00183
Cl12 0.00009 0.00060 0.00204
Cl13 -0.00103 -0.00024 0.00056
Cl14 0.00036 -0.00125 -0.00094
Cl15 0.00127 0.00082 0.00108
Cl16 -0.00001 -0.00067 0.00039
Cl17 -0.00044 0.00087 -0.00061
Cl18 0.00062 -0.00038 0.00148
Cl19 -0.00127 -0.00295 0.00057
Cl20 -0.00075 -0.00063 -0.00068
Cl21 0.00065 0.00141 0.00316
Cl22 0.00113 0.00135 0.00101
Cl23 -0.00045 -0.00036 0.00197
Cl24 0.00016 0.00038 0.00008
Cl25 -0.00108 0.00071 -0.00059
Cl26 0.00021 -0.00062 -0.00154
Cl27 -0.00017 -0.00069 -0.00196
Cl28 0.00044 0.00004 -0.00183
Cl29 -0.00039 0.00152 -0.00140
Cl30 0.00035 0.00016 -0.00081
Cl31 -0.00025 -0.00119 -0.00079
Cl32 -0.00115 0.00009 0.00038
Cl33 0.00031 0.00001 -0.00100
Cl34 -0.00051 0.00015 -0.00208
Cl35 0.00246 0.00123 -0.00020
Cl36 -0.00108 -0.00056 -0.00044
Rb1 -0.00034 0.00038 0.00066
Rb2 -0.00013 0.00062 -0.00034
Rb3 0.00008 -0.00063 0.00104
Rb4 0.00027 -0.00160 0.00022
Tl1 0.00112 0.00060 -0.00284
Tl2 -0.00427 -0.00036 -0.01521
Tl3 0.00028 0.00147 -0.00197
Tl4 -0.00009 0.00037 0.00162
V1 -0.00105 -0.00365 -0.00261
V2 -0.00089 0.00270 0.00076
V3 0.00135 -0.00201 0.00230
V4 -0.00168 -0.00024 -0.00439
V5 0.00068 0.00159 0.00038
V6 0.00047 -0.00152 -0.00185
V7 0.00073 0.00136 -0.00284
V8 -0.00355 -0.00217 0.00315
V9 0.00082 -0.00010 0.00165
V10 0.00019 0.00030 0.00533
V11 0.00024 0.00033 0.00153
V12 0.00043 0.00145 0.00238
K1 -0.00044 0.00021 0.00021
K2 -0.00001 0.00218 0.00141
K3 -0.00011 0.00048 0.00207
K4 0.00016 -0.00068 0.00079

Tl2 moved by -0.00332 -0.00541 -0.01359
Cl1 -0.00009 -0.00037 0.00024
Cl2 -0.00009 -0.00149 -0.00160
Cl3 0.00039 0.00016 0.00017
Cl4 0.00041 -0.00042 -0.00019
Cl5 0.00000 0.00101 -0.00077
Cl6 0.00054 -0.00015 0.00122
Cl7 -0.00159 -0.00190 -0.00224
Cl8 -0.00015 -0.00069 -0.00192
Cl9 -0.00021 0.00260 0.00298
Cl10 -0.00078 0.00208 -0.00031
Cl11 0.00073 0.00068 0.00105
Cl12 -0.00061 -0.00007 -0.00011
Cl13 -0.00093 0.00069 -0.00007
Cl14 0.00024 -0.00030 -0.00064
Cl15 0.00017 -0.00137 -0.00186
Cl16 0.00039 -0.00013 -0.00087
Cl17 -0.00022 0.00110 -0.00086
Cl18 0.00002 -0.00129 -0.00052
Cl19 0.00084 0.00029 -0.00007
Cl20 -0.00068 0.00001 0.00033
Cl21 -0.00142 -0.00031 -0.00186
Cl22 -0.00089 0.00042 -0.00176
Cl23 0.00191 -0.00003 -0.00159
Cl24 -0.00083 -0.00054 0.00040
Cl25 -0.00087 0.00045 0.00037
Cl26 0.00080 -0.00047 0.00029
Cl27 0.00097 -0.00041 0.00059
Cl28 0.00054 0.00005 -0.00106
Cl29 0.00009 0.00055 0.00002
Cl30 -0.00026 -0.00166 0.00116
Cl31 -0.00012 -0.00101 0.00043
Cl32 -0.00047 -0.00047 0.00098
Cl33 -0.00104 0.00074 0.00115
Cl34 0.00047 0.00127 0.00078
Cl35 -0.00118 -0.00109 -0.00219
Cl36 -0.00060 0.00003 0.00199
Rb1 -0.00037 -0.00064 -0.00144
Rb2 0.00041 -0.00073 0.00079
Rb3 0.00041 0.00027 0.00020
Rb4 -0.00090 0.00165 -0.00061
Tl1 -0.00054 0.00069 0.00253
Tl2 0.00353 -0.00022 0.01431
Tl3 -0.00123 -0.00069 0.00028
Tl4 -0.00057 -0.00065 -0.00090
V1 0.00051 0.00311 0.00146
V2 0.00058 -0.00309 -0.00231
V3 -0.00117 0.00200 -0.00296
V4 0.00124 -0.00015 0.00250
V5 0.00019 -0.00081 0.00060
V6 -0.00083 0.00167 0.00180
V7 -0.00093 -0.00093 0.00152
V8 0.00340 0.00163 -0.00143
V9 -0.00005 0.00006 -0.00017
V10 0.00009 0.00022 -0.00411
V11 -0.00004 -0.00014 0.00031
V12 -0.00035 -0.00139 -0.00230
K1 -0.00002 0.00043 -0.00130
K2 0.00056 -0.00106 -0.00035
K3 0.00054 0.00084 -0.00210
K4 0.00006 -0.00005 0.00001

Tl3 moved by 0.01500 -0.00002 -0.00005
Cl1 -0.00104 0.00057 0.00053
Cl2 0.00086 -0.00099 -0.00007
Cl3 -0.00254 0.00033 -0.00039
Cl4 0.00061 0.00011 -0.00112
Cl5 0.00177 0.00132 0.00104
Cl6 0.00068 -0.00128 0.00221
Cl7 0.00028 -0.00140 0.00092
Cl8 -0.00063 -0.00085 0.00096
Cl9 0.00041 0.00023 0.00185
Cl10 -0.00072 0.00022 0.00042
Cl11 0.00033 -0.00001 0.00041
Cl12 -0.00012 -0.00019 0.00237
Cl13 0.00071 -0.00077 0.00070
Cl14 0.00010 -0.00061 -0.00086
Cl15 0.00204 -0.00007 0.00012
Cl16 0.00209 0.00051 -0.00104
Cl17 -0.00070 0.00177 -0.00193
Cl18 -0.00073 0.00115 0.00017
Cl19 0.00034 -0.00142 0.00034
Cl20 -0.00049 -0.00024 -0.00019
Cl21 -0.00138 0.00093 0.00049
Cl22 0.00044 0.00117 -0.00014
Cl23 0.00054 0.00030 0.00042
Cl24 -0.00005 0.00022 0.00074
Cl25 -0.00107 0.00054 -0.00022
Cl26 0.00056 -0.00065 -0.00060
Cl27 0.00067 -0.00036 -0.00016
Cl28 0.00006 -0.00014 -0.00105
Cl29 -0.00023 0.00118 -0.00062
Cl30 0.00011 -0.00070 0.00012
Cl31 -0.00035 -0.00115 -0.00020
Cl32 -0.00088 -0.00018 0.00063
Cl33 -0.00038 0.00041 0.00013
Cl34 0.00032 0.00065 -0.00023
Cl35 0.00072 0.00010 -0.00108
Cl36 0.00004 -0.00001 0.00009
Rb1 -0.00051 -0.00044 0.00033
Rb2 0.00321 -0.00002 0.00027
Rb3 -0.00024 -0.00029 0.00023
Rb4 0.00049 0.00000 -0.00025
Tl1 0.00061 -0.00051 -0.00020
Tl2 -0.00072 0.00144 -0.00032
Tl3 -0.01241 -0.00331 -0.00004
Tl4 -0.00023 -0.00023 -0.00006
V1 0.00118 0.00187 -0.00026
V2 0.00451 0.00135 -0.00416
V3 0.00032 0.00000 -0.00026
V4 0.00660 -0.00103 -0.00031
V5 -0.00122 -0.00025 0.00174
V6 -0.00107 -0.00275 -0.00204
V7 -0.00268 0.00202 -0.00135
V8 -0.00030 -0.00001 0.00100
V9 0.00045 -0.00002 0.00055
V10 -0.00020 0.00011 0.00090
V11 0.00073 -0.00028 0.00142
V12 -0.00135 0.00027 -0.00203
K1 0.00058 0.00017 -0.00043
K2 0.00040 0.00087 0.00021
K3 0.00029 0.00115 -0.00016
K4 -0.00079 -0.00085 0.00048

Tl3 moved by -0.01500 0.00002 0.00005
Cl1 0.00042 0.00018 0.00083
Cl2 0.00005 0.00037 -0.00025
Cl3 0.00433 -0.00124 0.00082
Cl4 0.00101 0.00063 -0.00031
Cl5 -0.00153 0.00087 -0.00128
Cl6 -0.00026 -0.00031 -0.00050
Cl7 0.00035 -0.00063 0.00100
Cl8 -0.00039 0.00045 0.00040
Cl9 -0.00140 0.00061 0.00041
Cl10 0.00140 0.00136 0.00040
Cl11 0.00128 0.00049 -0.00120
Cl12 -0.00068 0.00056 -0.00052
Cl13 -0.00265 0.00126 -0.00022
Cl14 0.00049 -0.00094 -0.00072
Cl15 -0.00060 -0.00052 -0.00090
Cl16 -0.00175 -0.00125 0.00055
Cl17 0.00003 0.00019 0.00047
Cl18 0.00149 -0.00283 0.00073
Cl19 -0.00077 -0.00126 0.00017
Cl20 -0.00095 -0.00038 -0.00016
Cl21 0.00072 0.00015 0.00083
Cl22 -0.00022 0.00061 -0.00057
Cl23 0.00098 -0.00075 -0.00005
Cl24 -0.00062 -0.00037 -0.00024
Cl25 -0.00088 0.00062 0.00001
Cl26 0.00045 -0.00045 -0.00065
Cl27 0.00012 -0.00074 -0.00122
Cl28 0.00092 0.00023 -0.00184
Cl29 -0.00007 0.00089 -0.00076
Cl30 -0.00002 -0.00079 0.00022
Cl31 -0.00001 -0.00105 -0.00016
Cl32 -0.00074 -0.00021 0.00072
Cl33 -0.00033 0.00035 0.00001
Cl34 -0.00037 0.00077 -0.00107
Cl35 0.00062 0.00008 -0.00097
Cl36 -0.00171 -0.00052 0.00147
Rb1 -0.00022 0.00018 -0.00112
Rb2 -0.00293 -0.00005 0.00017
Rb3 0.00072 -0.00007 0.00102
Rb4 -0.00111 0.00004 -0.00017
Tl1 -0.00004 0.00179 -0.00011
Tl2 0.00003 -0.00215 -0.00075
Tl3 0.01170 0.00414 -0.00164
Tl4 -0.00041 -0.00005 0.00078
V1 -0.00170 -0.00244 -0.00086
V2 -0.00479 -0.00181 0.00271
V3 -0.00014 -0.00001 -0.00040
V4 -0.00709 0.00059 -0.00155
V5 0.00212 0.00104 -0.00074
V6 0.00067 0.00290 0.00198
V7 0.00247 -0.00163 0.00001
V8 0.00008 -0.00055 0.00072
V9 0.00032 -0.00002 0.00093
V10 0.00047 0.00041 0.00037
V11 -0.00053 0.00048 0.00042
V12 0.00146 -0.00025 0.00210
K1 -0.00104 0.00047 -0.00064
K2 0.00014 0.00027 0.00085
K3 0.00015 0.00018 0.00013
K4 0.00101 0.00010 0.00032

Tl3 moved by 0.00473 0.01423 -0.00001
Cl1 -0.00098 -0.00035 0.00009
Cl2 0.00076 -0.00254 -0.00036
Cl3 -0.00037 0.00128 0.00077
Cl4 0.00040 -0.00028 -0.00163
Cl5 0.00187 0.00200 0.00172
Cl6 0.00095 0.00174 0.00064
Cl7 0.00012 -0.00284 0.00115
Cl8 -0.00140 -0.00201 0.00120
Cl9 -0.00108 0.00229 0.00261
Cl10 0.00018 0.00018 0.00103
Cl11 0.00042 0.00073 0.00047
Cl12 -0.00014 0.00078 0.00214
Cl13 -0.00011 -0.00007 0.00153
Cl14 0.00081 -0.00106 -0.00010
Cl15 0.00173 -0.00065 -0.00056
Cl16 0.00112 -0.00117 0.00095
Cl17 0.00022 0.00240 -0.00045
Cl18 0.00037 0.00158 0.00008
Cl19 0.00039 -0.00307 0.00139
Cl20 -0.00037 -0.00041 0.00083
Cl21 -0.00006 -0.00021 0.00015
Cl22 0.00039 -0.00046 -0.00034
Cl23 0.00242 -0.00023 -0.00050
Cl24 0.00024 -0.00025 -0.00062
Cl25 -0.00096 0.00063 -0.00008
Cl26 0.00056 -0.00090 -0.00052
Cl27 0.00043 -0.00029 -0.00070
Cl28 0.00025 0.00030 -0.00108
Cl29 -0.00019 0.00110 -0.00091
Cl30 -0.00013 -0.00060 -0.00062
Cl31 -0.00009 -0.00143 0.00025
Cl32 -0.00084 -0.00064 0.00067
Cl33 -0.00036 -0.00003 -0.00027
Cl34 0.00017 0.00069 -0.00012
Cl35 0.00030 -0.00047 -0.00154
Cl36 -0.00036 0.00065 -0.00010
Rb1 -0.00106 0.00011 -0.00170
Rb2 0.00129 -0.00160 -0.00021
Rb3 0.00000 -0.00155 0.00056
Rb4 0.00000 -0.00049 0.00051
Tl1 -0.00068 0.00392 -0.00035
Tl2 0.00033 0.00340 -0.00080
Tl3 -0.00786 -0.01564 -0.00290
Tl4 -0.00067 0.00085 -0.00025
V1 0.00184 0.00451 0.00037
V2 0.00321 -0.00200 -0.00374
V3 0.00042 0.00093 -0.00003
V4 0.00045 -0.00077 -0.00100
V5 -0.00181 0.00106 -0.00265
V6 -0.00306 0.00128 0.00255
V7 0.00029 0.00687 -0.00265
V8 -0.00018 0.00190 0.00293
V9 0.00033 0.00017 0.00047
V10 0.00013 0.00029 0.00142
V11 -0.00002 -0.00007 0.00049
V12 -0.00018 -0.00256 -0.00129
K1 0.00007 -0.00027 0.00017
K2 0.00066 0.00153 -0.00037
K3 0.00043 0.00171 -0.00069
K4 -0.00061 0.00002 0.00204

Tl3 moved by -0.00473 -0.01423 0.00001
Cl1 0.00034 0.00110 0.00127
Cl2 0.00016 0.00190 0.00003
Cl3 0.00218 -0.00221 -0.00031
Cl4 0.00121 0.00102 0.00019
Cl5 -0.00150 0.00034 -0.00186
Cl6 -0.00046 -0.00335 0.00105
Cl7 0.00051 0.00080 0.00077
Cl8 0.00036 0.00161 0.00016
Cl9 0.00008 -0.00154 -0.00029
Cl10 0.00050 0.00138 -0.00019
Cl11 0.00120 -0.00026 -0.00124
Cl12 -0.00052 -0.00036 -0.00025
Cl13 -0.00181 0.00060 -0.00108
Cl14 -0.00021 -0.00049 -0.00148
Cl15 -0.00033 0.00000 -0.00032
Cl16 -0.00077 0.00047 -0.00142
Cl17 -0.00089 -0.00041 -0.00102
Cl18 0.00030 -0.00327 0.00087
Cl19 -0.00082 0.00039 -0.00087
Cl20 -0.00105 -0.00020 -0.00117
Cl21 -0.00061 0.00127 0.00118
Cl22 -0.00017 0.00224 -0.00036
Cl23 -0.00092 -0.00029 0.00089
Cl24 -0.00092 0.00009 0.00111
Cl25 -0.00099 0.00052 -0.00013
Cl26 0.00044 -0.00019 -0.00073
Cl27 0.00036 -0.00081 -0.00067
Cl28 0.00073 -0.00020 -0.00182
Cl29 -0.00011 0.00097 -0.00047
Cl30 0.00023 -0.00089 0.00097
Cl31 -0.00028 -0.00078 -0.00061
Cl32 -0.00078 0.00026 0.00068
Cl33 -0.00036 0.00078 0.00042
Cl34 -0.00022 0.00073 -0.00118
Cl35 0.00105 0.00065 -0.00051
Cl36 -0.00131 -0.00117 0.00166
Rb1 0.00034 -0.00036 0.00091
Rb2 -0.00100 0.00147 0.00066
Rb3 0.00048 0.00119 0.00069
Rb4 -0.00062 0.00053 -0.00091
Tl1 0.00125 -0.00263 0.00004
Tl2 -0.00106 -0.00410 -0.00027
Tl3 0.00686 0.01618 0.00123
Tl4 0.00002 -0.00112 0.00096
V1 -0.00234 -0.00501 -0.00148
V2 -0.00350 0.00162 0.00222
V3 -0.00024 -0.00094 -0.00062
V4 -0.00092 0.00041 -0.00088
V5 0.00266 -0.00028 0.00361
V6 0.00274 -0.00109 -0.00261
V7 -0.00051 -0.00635 0.00127
V8 -0.00003 -0.00247 -0.00122
V9 0.00044 -0.00020 0.00101
V10 0.00014 0.00023 -0.00016
V11 0.00022 0.00026 0.00135
V12 0.00026 0.00263 0.00135
K1 -0.00052 0.00089 -0.00125
K2 -0.00011 -0.00039 0.00143
K3 0.00001 -0.00038 0.00066
K4 0.00081 -0.00076 -0.00121

Tl3 moved by 0.00332 0.00541 0.01359
Cl1 -0.00069 -0.00031 0.00065
Cl2 0.00083 -0.00142 0.00040
Cl3 -0.00029 0.00096 0.00144
Cl4 0.00055 -0.00011 -0.00133
Cl5 0.00179 0.00174 0.00254
Cl6 0.00133 0.00070 0.00051
Cl7 0.00021 -0.00169 0.00135
Cl8 -0.00073 -0.00096 0.00180
Cl9 0.00013 0.00084 0.00206
Cl10 0.00067 0.00097 0.00153
Cl11 0.00135 0.00077 -0.00110
Cl12 0.00075 0.00084 0.00355
Cl13 -0.00111 0.00170 0.00202
Cl14 0.00020 -0.00046 -0.00068
Cl15 0.00215 -0.00099 0.00094
Cl16 0.00070 -0.00057 0.00170
Cl17 -0.00120 0.00256 -0.00193
Cl18 0.00104 -0.00071 0.00186
Cl19 -0.00013 -0.00130 0.00086
Cl20 -0.00064 0.00006 -0.00059
Cl21 0.00007 -0.00007 0.00102
Cl22 0.00048 -0.00044 -0.00019
Cl23 0.00130 -0.00038 0.00197
Cl24 0.00033 -0.00060 -0.00076
Cl25 -0.00105 0.00041 -0.00077
Cl26 0.00039 -0.00050 -0.00104
Cl27 0.00050 -0.00093 -0.00194
Cl28 0.00051 0.00023 -0.00207
Cl29 -0.00020 0.00076 -0.00122
Cl30 -0.00045 -0.00123 -0.00124
Cl31 -0.00033 -0.00082 -0.00069
Cl32 -0.00087 -0.00037 0.00056
Cl33 -0.00064 -0.00007 -0.00103
Cl34 -0.00019 0.00108 -0.00166
Cl35 0.00015 -0.00054 -0.00199
Cl36 -0.00106 -0.00015 -0.00221
Rb1 0.00024 -0.00118 -0.00015
Rb2 0.00072 -0.00103 -0.00134
Rb3 -0.00010 -0.00069 0.00248
Rb4 0.00003 0.00038 0.00084
Tl1 0.00008 0.00175 -0.00099
Tl2 0.00023 0.00190 -0.00207
Tl3 -0.00380 -0.00823 -0.01072
Tl4 -0.00067 0.00005 0.00124
V1 0.00081 0.00299 -0.00040
V2 -0.00170 -0.00258 -0.00329
V3 0.00041 0.00053 0.00012
V4 0.00047 -0.00010 -0.00360
V5 0.00097 -0.00161 -0.00024
V6 -0.00338 0.00320 0.00028
V7 -0.00076 0.00167 -0.00454
V8 -0.00016 0.00270 0.00415
V9 0.00064 0.00007 0.00151
V10 0.00056 0.00058 0.00335
V11 0.00046 -0.00079 0.00222
V12 -0.00072 -0.00113 0.00342
K1 -0.00023 0.00063 0.00056
K2 0.00026 0.00032 0.00080
K3 -0.00005 0.00035 0.00038
K4 -0.00019 0.00118 0.00170

Tl3 moved by -0.00332 -0.00541 -0.01359
Cl1 0.00005 0.00106 0.00072
Cl2 0.00009 0.00079 -0.00072
Cl3 0.00209 -0.00188 -0.00098
Cl4 0.00107 0.00085 -0.00010
Cl5 -0.00149 0.00052 -0.00276
Cl6 -0.00087 -0.00228 0.00122
Cl7 0.00041 -0.00035 0.00058
Cl8 -0.00030 0.00057 -0.00044
Cl9 -0.00111 -0.00001 0.00024
Cl10 0.00001 0.00059 -0.00069
Cl11 0.00026 -0.00029 0.00033
Cl12 -0.00133 -0.00040 -0.00163
Cl13 -0.00083 -0.00121 -0.00156
Cl14 0.00039 -0.00109 -0.00091
Cl15 -0.00079 0.00025 -0.00194
Cl16 -0.00032 -0.00020 -0.00218
Cl17 0.00055 -0.00061 0.00047
Cl18 -0.00037 -0.00099 -0.00094
Cl19 -0.00030 -0.00138 -0.00036
Cl20 -0.00079 -0.00068 0.00024
Cl21 -0.00074 0.00114 0.00030
Cl22 -0.00028 0.00223 -0.00052
Cl23 0.00017 -0.00004 -0.00162
Cl24 -0.00102 0.00045 0.00125
Cl25 -0.00089 0.00074 0.00056
Cl26 0.00061 -0.00060 -0.00020
Cl27 0.00030 -0.00016 0.00057
Cl28 0.00048 -0.00014 -0.00082
Cl29 -0.00011 0.00131 -0.00016
Cl30 0.00055 -0.00025 0.00159
Cl31 -0.00004 -0.00138 0.00033
Cl32 -0.00075 -0.00002 0.00080
Cl33 -0.00009 0.00084 0.00118
Cl34 0.00015 0.00034 0.00036
Cl35 0.00120 0.00073 -0.00006
Cl36 -0.00061 -0.00038 0.00374
Rb1 -0.00096 0.00092 -0.00065
Rb2 -0.00044 0.00092 0.00180
Rb3 0.00059 0.00035 -0.00125
Rb4 -0.00066 -0.00034 -0.00123
Tl1 0.00049 -0.00047 0.00068
Tl2 -0.00095 -0.00260 0.00103
Tl3 0.00285 0.00905 0.00922
Tl4 0.00002 -0.00033 -0.00052
V1 -0.00132 -0.00353 -0.00072
V2 0.00144 0.00215 0.00173
V3 -0.00024 -0.00054 -0.00079
V4 -0.00095 -0.00028 0.00173
V5 -0.00008 0.00241 0.00125
V6 0.00310 -0.00305 -0.00030
V7 0.00052 -0.00127 0.00319
V8 -0.00004 -0.00331 -0.00248
V9 0.00012 -0.00010 -0.00003
V10 -0.00030 -0.00007 -0.00207
V11 -0.00027 0.00100 -0.00039
V12 0.00078 0.00114 -0.00334
K1 -0.00022 0.00000 -0.00165
K2 0.00028 0.00081 0.00026
K3 0.00049 0.00098 -0.00042
K4 0.00039 -0.00191 -0.00089

Tl4 moved by 0.01500 -0.00002 -0.00005
Cl1 -0.00033 0.00040 0.00067
Cl2 0.00040 -0.00054 -0.00050
Cl3 0.00091 -0.00048 0.00023
Cl4 0.00076 0.00043 -0.00078
Cl5 -0.00014 0.00120 -0.00034
Cl6 0.00061 -0.00074 0.00121
Cl7 0.00028 -0.00104 0.00102
Cl8 -0.00128 -0.00037 0.00076
Cl9 -0.00014 0.00056 0.00161
Cl10 0.00037 0.00075 0.00041
Cl11 0.00223 0.00035 0.00006
Cl12 -0.00022 0.00027 0.00100
Cl13 -0.00117 0.00085 0.00019
Cl14 0.00255 -0.00165 -0.00110
Cl15 0.00021 0.00040 0.00011
Cl16 0.00073 -0.00002 -0.00053
Cl17 0.00021 0.00106 -0.00080
Cl18 0.00057 -0.00053 0.00076
Cl19 0.00207 -0.00117 0.00198
Cl20 0.00105 0.00050 -0.00054
Cl21 0.00036 -0.00001 0.00033
Cl22 0.00046 0.00192 0.00084
Cl23 0.00094 -0.00005 0.00068
Cl24 0.00057 0.00027 0.00077
Cl25 -0.00077 0.00037 -0.00020
Cl26 0.00009 -0.00016 -0.00052
Cl27 0.00038 -0.00033 -0.00050
Cl28 0.00037 -0.00013 -0.00151
Cl29 -0.00006 0.00100 -0.00083
Cl30 -0.00107 -0.00031 -0.00013
Cl31 -0.00054 -0.00241 -0.00056
Cl32 -0.00089 -0.00027 0.00061
Cl33 0.00001 0.00149 0.00133
Cl34 -0.00110 -0.00089 0.00043
Cl35 -0.00270 -0.00084 -0.00096
Cl36 -0.00195 -0.00058 0.00087
Rb1 0.00046 -0.00015 -0.00043
Rb2 0.00021 0.00010 -0.00013
Rb3 0.00050 -0.00096 0.00074
Rb4 -0.00049 0.00077 0.00010
Tl1 -0.00099 0.00126 -0.00056
Tl2 0.00064 -0.00017 -0.00058
Tl3 -0.00039 -0.00001 -0.00108
Tl4 -0.01367 0.00338 -0.00238
V1 -0.00007 -0.00020 -0.00056
V2 -0.00038 -0.00037 -0.00035
V3 0.00021 -0.00016 -0.00047
V4 -0.00049 0.00007 -0.00086
V5 -0.00244 -0.00145 0.00114
V6 -0.00134 -0.00136 -0.00148
V7 0.00127 -0.00108 0.00107
V8 0.00453 -0.00373 -0.00089
V9 0.00096 0.00062 0.00094
V10 0.00722 0.00119 0.00057
V11 -0.00159 0.00158 0.00165
V12 -0.00087 0.00055 -0.00342
K1 -0.00038 -0.00038 0.00049
K2 0.00336 0.00066 0.00056
K3 -0.00026 0.00054 -0.00036
K4 0.00021 -0.00003 0.00021

Tl4 moved by -0.01500 0.00002 0.00005
Cl1 -0.00030 0.00035 0.00069
Cl2 0.00051 -0.00008 0.00018
Cl3 0.00088 -0.00045 0.00022
Cl4 0.00086 0.00031 -0.00065
Cl5 0.00031 0.00085 0.00005
Cl6 -0.00010 -0.00087 0.00045
Cl7 0.00034 -0.00100 0.00091
Cl8 0.00025 -0.00002 0.00059
Cl9 -0.00081 0.00029 0.00063
Cl10 0.00031 0.00081 0.00042
Cl11 -0.00060 0.00013 -0.00089
Cl12 -0.00027 0.00021 0.00090
Cl13 -0.00078 -0.00039 0.00031
Cl14 -0.00201 0.00004 -0.00044
Cl15 0.00121 -0.00096 -0.00087
Cl16 -0.00035 -0.00078 0.00006
Cl17 -0.00087 0.00091 -0.00066
Cl18 0.00006 -0.00115 0.00021
Cl19 -0.00242 -0.00159 -0.00132
Cl20 -0.00247 -0.00115 0.00019
Cl21 -0.00103 0.00109 0.00100
Cl22 -0.00032 -0.00013 -0.00151
Cl23 0.00052 -0.00034 -0.00031
Cl24 -0.00128 -0.00039 -0.00026
Cl25 -0.00118 0.00079 -0.00002
Cl26 0.00092 -0.00093 -0.00073
Cl27 0.00048 -0.00072 -0.00093
Cl28 0.00061 0.00022 -0.00138
Cl29 -0.00024 0.00107 -0.00055
Cl30 0.00117 -0.00120 0.00047
Cl31 0.00016 0.00022 0.00020
Cl32 -0.00073 -0.00011 0.00075
Cl33 -0.00106 -0.00069 -0.00131
Cl34 0.00118 0.00227 -0.00178
Cl35 0.00404 0.00100 -0.00111
Cl36 0.00028 0.00004 0.00069
Rb1 -0.00117 -0.00012 -0.00037
Rb2 0.00007 -0.00021 0.00058
Rb3 -0.00001 0.00061 0.00050
Rb4 -0.00014 -0.00073 -0.00050
Tl1 0.00157 0.00002 0.00024
Tl2 -0.00136 -0.00052 -0.00047
Tl3 -0.00057 0.00079 -0.00059
Tl4 0.01327 -0.00369 0.00312
V1 -0.00046 -0.00035 -0.00056
V2 0.00009 -0.00004 -0.00115
V3 -0.00004 0.00015 -0.00019
V4 0.00003 -0.00046 -0.00101
V5 0.00331 0.00227 -0.00018
V6 0.00102 0.00153 0.00141
V7 -0.00149 0.00151 -0.00242
V8 -0.00474 0.00324 0.00264
V9 -0.00019 -0.00066 0.00054
V10 -0.00699 -0.00062 0.00067
V11 0.00181 -0.00137 0.00019
V12 0.00091 -0.00049 0.00349
K1 -0.00006 0.00102 -0.00159
K2 -0.00281 0.00045 0.00052
K3 0.00069 0.00079 0.00033
K4 0.00000 -0.00071 0.00060

Tl4 moved by 0.00473 0.01423 -0.00001
Cl1 -0.00026 0.00033 0.00091
Cl2 0.00052 -0.00003 0.00016
Cl3 0.00085 -0.00059 0.00018
Cl4 0.00083 0.00009 -0.00059
Cl5 0.00012 0.00070 0.00028
Cl6 0.00053 -0.00068 0.00147
Cl7 0.00024 -0.00079 0.00077
Cl8 -0.00053 0.00022 0.00124
Cl9 -0.00044 0.00082 0.00138
Cl10 0.00025 0.00100 0.00000
Cl11 0.00148 0.00139 0.00081
Cl12 -0.00041 -0.00005 0.00094
Cl13 -0.00027 -0.00027 0.00095
Cl14 0.00096 -0.00112 -0.00093
Cl15 0.00141 -0.00081 -0.00119
Cl16 0.00043 -0.00053 0.00092
Cl17 -0.00044 -0.00092 -0.00022
Cl18 0.00013 -0.00176 0.00002
Cl19 -0.00021 -0.00058 0.00027
Cl20 -0.00108 -0.00052 0.00049
Cl21 -0.00063 0.00019 -0.00097
Cl22 0.00041 0.00255 -0.00126
Cl23 0.00084 -0.00014 -0.00050
Cl24 0.00097 0.00166 -0.00142
Cl25 -0.00126 -0.00084 -0.00083
Cl26 0.00065 -0.00094 -0.00110
Cl27 -0.00080 0.00159 0.00023
Cl28 -0.00037 -0.00105 -0.00165
Cl29 -0.00023 -0.00033 -0.00038
Cl30 -0.00007 -0.00113 0.00040
Cl31 -0.00154 -0.00226 -0.00138
Cl32 -0.00094 -0.00048 0.00036
Cl33 0.00053 0.00162 0.00068
Cl34 -0.00010 0.00271 -0.00082
Cl35 -0.00051 0.00039 -0.00154
Cl36 -0.00146 0.00013 0.00145
Rb1 -0.00004 -0.00070 0.00009
Rb2 0.00053 0.00085 -0.00073
Rb3 -0.00051 0.00209 0.00057
Rb4 0.00088 0.00258 0.00046
Tl1 0.00049 -0.00058 -0.00030
Tl2 -0.00018 -0.00107 0.00032
Tl3 -0.00053 0.00127 -0.00110
Tl4 -0.00122 -0.01159 0.00321
V1 -0.00037 -0.00031 -0.00102
V2 -0.00026 -0.00022 -0.00056
V3 0.00005 0.00059 -0.00039
V4 -0.00009 0.00047 -0.00015
V5 -0.00187 0.00339 -0.00362
V6 -0.00119 0.00051 0.00344
V7 -0.00059 0.00054 -0.00180
V8 -0.00249 -0.00127 0.00134
V9 0.00115 0.00184 0.00139
V10 0.00351 -0.00116 0.00005
V11 0.00219 0.00431 0.00193
V12 0.00017 -0.00249 -0.00258
K1 -0.00071 0.00051 -0.00157
K2 0.00110 -0.00050 0.00080
K3 0.00002 0.00078 0.00151
K4 0.00034 0.00059 -0.00038

Tl4 moved by -0.00473 -0.01423 0.00001
Cl1 -0.00037 0.00042 0.00045
Cl2 0.00040 -0.00060 -0.00047
Cl3 0.00095 -0.00033 0.00027
Cl4 0.00079 0.00066 -0.00083
Cl5 0.00004 0.00135 -0.00057
Cl6 -0.00002 -0.00092 0.00019
Cl7 0.00039 -0.00125 0.00116
Cl8 -0.00049 -0.00062 0.00011
Cl9 -0.00052 0.00003 0.00085
Cl10 0.00042 0.00056 0.00083
Cl11 0.00015 -0.00090 -0.00163
Cl12 -0.00008 0.00053 0.00096
Cl13 -0.00169 0.00072 -0.00046
Cl14 -0.00045 -0.00056 -0.00056
Cl15 0.00002 0.00026 0.00043
Cl16 -0.00006 -0.00028 -0.00140
Cl17 -0.00022 0.00290 -0.00125
Cl18 0.00051 0.00009 0.00094
Cl19 -0.00022 -0.00213 0.00026
Cl20 -0.00031 -0.00028 -0.00086
Cl21 -0.00005 0.00088 0.00228
Cl22 -0.00021 -0.00074 0.00057
Cl23 0.00062 -0.00026 0.00087
Cl24 -0.00168 -0.00161 0.00192
Cl25 -0.00069 0.00200 0.00062
Cl26 0.00036 -0.00016 -0.00014
Cl27 0.00165 -0.00254 -0.00168
Cl28 0.00136 0.00115 -0.00125
Cl29 -0.00007 0.00240 -0.00100
Cl30 0.00016 -0.00034 -0.00006
Cl31 0.00119 0.00006 0.00104
Cl32 -0.00068 0.00010 0.00101
Cl33 -0.00128 -0.00083 -0.00053
Cl34 0.00007 -0.00128 -0.00050
Cl35 0.00185 -0.00020 -0.00052
Cl36 -0.00022 -0.00065 0.00010
Rb1 -0.00068 0.00045 -0.00087
Rb2 -0.00026 -0.00096 0.00120
Rb3 0.00099 -0.00245 0.00066
Rb4 -0.00149 -0.00253 -0.00085
Tl1 0.00009 0.00187 -0.00002
Tl2 -0.00053 0.00037 -0.00139
Tl3 -0.00042 -0.00050 -0.00057
Tl4 0.00058 0.01135 -0.00254
V1 -0.00015 -0.00023 -0.00010
V2 -0.00002 -0.00020 -0.00093
V3 0.00012 -0.00060 -0.00028
V4 -0.00037 -0.00085 -0.00171
V5 0.00278 -0.00260 0.00466
V6 0.00083 -0.00036 -0.00346
V7 0.00037 -0.00009 0.00045
V8 0.00227 0.00065 0.00036
V9 -0.00039 -0.00187 0.00008
V10 -0.00319 0.00163 0.00122
V11 -0.00201 -0.00417 -0.00010
V12 -0.00010 0.00248 0.00267
K1 0.00025 0.00011 0.00048
K2 -0.00057 0.00166 0.00026
K3 0.00042 0.00055 -0.00156
K4 -0.00013 -0.00133 0.00118

Tl4 moved by 0.00332 0.00541 0.01359
Cl1 -0.00033 0.00065 0.00011
Cl2 0.00011 -0.00033 -0.00104
Cl3 0.00030 -0.00066 -0.00112
Cl4 0.00080 0.00038 -0.00116
Cl5 -0.00013 0.00155 -0.00085
Cl6 0.00065 0.00013 -0.00034
Cl7 0.00030 -0.00104 0.00016
Cl8 -0.00084 0.00003 0.00009
Cl9 0.00027 0.00007 -0.00017
Cl10 -0.00010 0.00011 -0.00109
Cl11 0.00273 0.00132 0.00082
Cl12 -0.00042 -0.00019 -0.00025
Cl13 -0.00112 0.00119 0.00059
Cl14 0.00079 0.00034 0.00069
Cl15 0.00123 -0.00092 -0.00036
Cl16 0.00057 0.00045 -0.00069
Cl17 -0.00018 0.00107 -0.00005
Cl18 0.00015 -0.00152 0.00006
Cl19 0.00250 -0.00088 0.00345
Cl20 -0.00100 -0.00002 0.00241
Cl21 -0.00056 -0.00123 -0.00140
Cl22 0.00109 -0.00010 -0.00002
Cl23 0.00082 -0.00073 -0.00090
Cl24 0.00021 0.00071 0.00132
Cl25 -0.00100 0.00021 0.00006
Cl26 0.00056 -0.00107 -0.00089
Cl27 0.00094 0.00054 0.00065
Cl28 0.00027 -0.00023 -0.00081
Cl29 -0.00030 0.00096 -0.00064
Cl30 0.00044 -0.00024 0.00114
Cl31 -0.00101 -0.00301 0.00011
Cl32 -0.00088 -0.00043 -0.00029
Cl33 0.00072 0.00155 0.00261
Cl34 0.00064 0.00144 0.00053
Cl35 -0.00059 -0.00011 0.00074
Cl36 -0.00038 0.00029 0.00051
Rb1 -0.00003 0.00039 0.00067
Rb2 0.00020 -0.00039 0.00054
Rb3 -0.00005 0.00050 0.00006
Rb4 0.00026 0.00096 -0.00096
Tl1 -0.00015 0.00026 0.00255
Tl2 -0.00039 0.00026 0.00075
Tl3 -0.00086 0.00024 0.00019
Tl4 -0.00458 -0.00051 -0.01489
V1 0.00011 -0.00045 0.00041
V2 -0.00017 0.00000 0.00416
V3 0.00016 0.00018 0.00049
V4 0.00018 0.00129 0.00127
V5 -0.00040 -0.00305 -0.00158
V6 -0.00100 0.00282 0.00152
V7 0.00103 -0.00181 0.00197
V8 -0.00162 -0.00054 -0.00261
V9 0.00071 0.00126 0.00087
V10 0.00090 -0.00151 -0.00118
V11 0.00083 0.00124 -0.00131
V12 -0.00346 -0.00195 0.00263
K1 0.00033 -0.00129 -0.00003
K2 0.00088 0.00043 -0.00137
K3 -0.00010 0.00229 0.00099
K4 -0.00003 -0.00088 0.00088

Tl4 moved by -0.00332 -0.00541 -0.01359
Cl1 -0.00030 0.00010 0.00126
Cl2 0.00080 -0.00029 0.00072
Cl3 0.00151 -0.00027 0.00158
Cl4 0.00082 0.00036 -0.00027
Cl5 0.00029 0.00050 0.00056
Cl6 -0.00016 -0.00176 0.00200
Cl7 0.00033 -0.00099 0.00176
Cl8 -0.00020 -0.00042 0.00127
Cl9 -0.00124 0.00078 0.00241
Cl10 0.00078 0.00145 0.00193
Cl11 -0.00119 -0.00088 -0.00197
Cl12 -0.00008 0.00066 0.00217
Cl13 -0.00084 -0.00073 -0.00009
Cl14 -0.00019 -0.00192 -0.00226
Cl15 0.00019 0.00037 -0.00039
Cl16 -0.00019 -0.00125 0.00022
Cl17 -0.00048 0.00090 -0.00142
Cl18 0.00049 -0.00016 0.00091
Cl19 -0.00277 -0.00193 -0.00271
Cl20 -0.00042 -0.00065 -0.00277
Cl21 -0.00011 0.00228 0.00271
Cl22 -0.00091 0.00189 -0.00062
Cl23 0.00065 0.00033 0.00128
Cl24 -0.00091 -0.00080 -0.00079
Cl25 -0.00096 0.00094 -0.00028
Cl26 0.00045 -0.00002 -0.00036
Cl27 -0.00013 -0.00164 -0.00206
Cl28 0.00071 0.00032 -0.00209
Cl29 -0.00001 0.00112 -0.00074
Cl30 -0.00034 -0.00124 -0.00079
Cl31 0.00065 0.00083 -0.00048
Cl32 -0.00074 0.00005 0.00164
Cl33 -0.00154 -0.00076 -0.00249
Cl34 -0.00066 -0.00002 -0.00187
Cl35 0.00194 0.00029 -0.00278
Cl36 -0.00131 -0.00082 0.00102
Rb1 -0.00069 -0.00065 -0.00145
Rb2 0.00008 0.00029 -0.00010
Rb3 0.00054 -0.00086 0.00118
Rb4 -0.00089 -0.00092 0.00055
Tl1 0.00071 0.00102 -0.00285
Tl2 -0.00031 -0.00096 -0.00182
Tl3 -0.00009 0.00054 -0.00186
Tl4 0.00391 0.00034 0.01580
V1 -0.00063 -0.00010 -0.00153
V2 -0.00011 -0.00041 -0.00574
V3 0.00001 -0.00019 -0.00114
V4 -0.00064 -0.00166 -0.00313
V5 0.00125 0.00386 0.00253
V6 0.00063 -0.00263 -0.00159
V7 -0.00124 0.00223 -0.00330
V8 0.00144 -0.00004 0.00430
V9 0.00006 -0.00131 0.00061
V10 -0.00065 0.00202 0.00245
V11 -0.00061 -0.00103 0.00317
V12 0.00362 0.00203 -0.00253
K1 -0.00079 0.00194 -0.00105
K2 -0.00034 0.00071 0.00242
K3 0.00055 -0.00099 -0.00103
K4 0.00025 0.00014 -0.00007

V1 moved by 0.01500 -0.00002 -0.00005
Cl1 0.04530 -0.01775 0.00559
Cl2 0.03781 -0.01402 0.00165
Cl3 0.00142 -0.00023 0.00052
Cl4 0.01229 0.00127 -0.00746
Cl5 0.01374 0.01414 0.00086
Cl6 -0.00053 0.00022 0.00072
Cl7 0.01612 0.01436 0.00416
Cl8 0.00946 0.00043 -0.00538
Cl9 -0.00026 -0.00029 0.00114
Cl10 0.00039 0.00173 0.00054
Cl11 0.00088 0.00039 -0.00045
Cl12 -0.00058 0.00034 0.00107
Cl13 -0.00105 -0.00047 -0.00102
Cl14 0.00020 -0.00088 -0.00092
Cl15 0.00087 -0.00037 -0.00076
Cl16 -0.00210 -0.00113 -0.00014
Cl17 -0.00058 0.00088 -0.00087
Cl18 0.00042 -0.00088 0.00044
Cl19 -0.00095 -0.00093 -0.00119
Cl20 -0.00077 -0.00038 -0.00053
Cl21 -0.00057 0.00041 0.00077
Cl22 0.00014 0.00101 -0.00058
Cl23 0.00052 -0.00051 0.00044
Cl24 -0.00027 0.00000 0.00005
Cl25 -0.00106 0.00054 -0.00021
Cl26 0.00046 -0.00128 -0.00189
Cl27 0.00020 -0.00054 -0.00078
Cl28 0.00042 -0.00003 -0.00180
Cl29 -0.00067 0.00104 -0.00232
Cl30 0.00004 -0.00076 0.00009
Cl31 -0.00040 -0.00124 -0.00033
Cl32 -0.00312 -0.00098 0.00093
Cl33 -0.00036 0.00037 -0.00004
Cl34 -0.00008 0.00058 -0.00077
Cl35 0.00071 0.00007 -0.00105
Cl36 -0.00105 -0.00064 0.00118
Rb1 0.00006 0.00034 -0.00040
Rb2 -0.00044 -0.00214 -0.00167
Rb3 0.00001 -0.00016 0.00096
Rb4 -0.00022 -0.00004 0.00000
Tl1 0.00723 0.00183 -0.00144
Tl2 -0.00301 -0.00161 -0.00023
Tl3 0.00097 0.00211 -0.00069
Tl4 -0.00013 -0.00032 0.00078
V1 -0.14624 -0.00691 -0.01784
V2 -0.00101 -0.00098 -0.00113
V3 0.00546 0.00594 0.01339
V4 0.00016 -0.00034 -0.00085
V5 0.00126 0.00073 0.00099
V6 -0.00018 0.00021 -0.00011
V7 0.00525 0.00550 0.01306
V8 -0.00020 -0.00019 0.00111
V9 0.00136 0.00048 0.00121
V10 0.00026 0.00030 0.00052
V11 0.00038 0.00011 0.00118
V12 0.00045 0.00004 0.00063
K1 -0.00134 -0.00096 0.00076
K2 0.00020 0.00056 0.00064
K3 -0.00079 0.00005 -0.00041
K4 0.00351 0.00095 -0.00206

V1 moved by -0.01500 0.00002 0.00005
Cl1 -0.04249 0.01698 -0.00353
Cl2 -0.04022 0.01481 -0.00263
Cl3 0.00037 -0.00069 -0.00007
Cl4 -0.01059 -0.00052 0.00576
Cl5 -0.01371 -0.01260 -0.00125
Cl6 0.00104 -0.00182 0.00094
Cl7 -0.01539 -0.01588 -0.00213
Cl8 -0.01058 -0.00083 0.00698
Cl9 -0.00070 0.00115 0.00110
Cl10 0.00028 -0.00017 0.00030
Cl11 0.00073 0.00009 -0.00033
Cl12 0.00008 0.00014 0.00084
Cl13 -0.00091 0.00094 0.00153
Cl14 0.00040 -0.00067 -0.00065
Cl15 0.00055 -0.00019 0.00001
Cl16 0.00249 0.00034 -0.00034
Cl17 -0.00008 0.00109 -0.00059
Cl18 0.00022 -0.00079 0.00052
Cl19 0.00052 -0.00175 0.00171
Cl20 -0.00066 -0.00024 0.00018
Cl21 -0.00010 0.00065 0.00055
Cl22 0.00007 0.00077 -0.00013
Cl23 0.00095 0.00011 -0.00008
Cl24 -0.00040 -0.00016 0.00044
Cl25 -0.00089 0.00061 -0.00001
Cl26 0.00055 0.00018 0.00064
Cl27 0.00059 -0.00055 -0.00060
Cl28 0.00057 0.00013 -0.00110
Cl29 0.00036 0.00104 0.00094
Cl30 0.00005 -0.00073 0.00025
Cl31 0.00003 -0.00097 -0.00003
Cl32 0.00150 0.00059 0.00043
Cl33 -0.00035 0.00038 0.00019
Cl34 0.00003 0.00084 -0.00053
Cl35 0.00063 0.00011 -0.00100
Cl36 -0.00063 0.00011 0.00037
Rb1 -0.00078 -0.00060 -0.00039
Rb2 0.00072 0.00202 0.00212
Rb3 0.00047 -0.00020 0.00027
Rb4 -0.00040 0.00007 -0.00040
Tl1 -0.00661 -0.00054 0.00114
Tl2 0.00230 0.00091 -0.00084
Tl3 -0.00191 -0.00132 -0.00097
Tl4 -0.00052 0.00004 -0.00007
V1 0.14561 0.00651 0.01670
V2 0.00073 0.00056 -0.00040
V3 -0.00518 -0.00589 -0.01390
V4 -0.00062 -0.00005 -0.00102
V5 -0.00038 0.00006 -0.00001
V6 -0.00017 -0.00004 0.00006
V7 -0.00558 -0.00516 -0.01456
V8 -0.00001 -0.00038 0.00060
V9 -0.00059 -0.00051 0.00027
V10 0.00001 0.00022 0.00076
V11 -0.00018 0.00009 0.00066
V12 -0.00036 0.00000 -0.00055
K1 0.00088 0.00159 -0.00184
K2 0.00035 0.00059 0.00042
K3 0.00123 0.00127 0.00038
K4 -0.00333 -0.00171 0.00289

V1 moved by 0.00473 0.01423 -0.00001
Cl1 -0.00184 0.01220 0.00104
Cl2 -0.00133 0.01017 -0.00007
Cl3 0.00168 -0.00193 0.00016
Cl4 0.00543 0.01007 -0.00509
Cl5 0.01584 0.04250 0.00155
Cl6 -0.00022 -0.00128 0.00103
Cl7 0.02135 0.05042 0.00658
Cl8 0.00336 0.00848 -0.00364
Cl9 -0.00016 -0.00132 0.00115
Cl10 0.00080 -0.00003 0.00067
Cl11 0.00087 -0.00013 -0.00030
Cl12 -0.00080 -0.00088 0.00090
Cl13 -0.00122 0.00027 -0.00127
Cl14 0.00001 -0.00056 -0.00105
Cl15 0.00052 -0.00133 -0.00068
Cl16 -0.00107 0.00036 -0.00089
Cl17 -0.00045 0.00089 -0.00113
Cl18 0.00032 -0.00178 0.00035
Cl19 -0.00086 -0.00029 -0.00038
Cl20 -0.00076 -0.00028 -0.00074
Cl21 0.00021 -0.00001 0.00091
Cl22 0.00017 0.00078 0.00033
Cl23 0.00013 -0.00151 0.00086
Cl24 -0.00036 -0.00014 0.00036
Cl25 -0.00128 0.00076 -0.00030
Cl26 0.00019 -0.00047 -0.00214
Cl27 0.00027 -0.00059 -0.00046
Cl28 0.00044 0.00006 -0.00194
Cl29 -0.00055 0.00197 -0.00135
Cl30 0.00011 -0.00055 0.00015
Cl31 -0.00034 -0.00117 -0.00052
Cl32 -0.00200 0.00033 0.00014
Cl33 -0.00032 0.00032 0.00031
Cl34 -0.00006 0.00035 -0.00051
Cl35 0.00068 0.00017 -0.00014
Cl36 -0.00140 -0.00115 0.00196
Rb1 0.00030 0.00125 0.00001
Rb2 -0.00192 0.00079 0.00216
Rb3 0.00008 -0.00010 0.00097
Rb4 -0.00030 0.00020 -0.00017
Tl1 0.00319 -0.00054 -0.00184
Tl2 -0.00291 0.00305 -0.00507
Tl3 0.00204 0.00502 0.00051
Tl4 -0.00019 -0.00026 0.00032
V1 -0.05293 -0.12985 -0.01240
V2 -0.00102 0.00105 -0.00097
V3 0.00667 -0.00496 0.00915
V4 0.00013 0.00134 -0.00081
V5 0.00110 0.00008 0.00155
V6 -0.00018 0.00092 -0.00054
V7 0.00643 -0.00494 0.00911
V8 -0.00014 0.00004 0.00052
V9 0.00115 -0.00019 0.00176
V10 0.00021 0.00035 -0.00047
V11 0.00031 -0.00005 0.00142
V12 0.00054 0.00102 0.00007
K1 -0.00123 0.00058 -0.00202
K2 0.00017 0.00055 0.00065
K3 -0.00107 0.00138 0.00205
K4 0.00226 -0.00142 -0.00178

V1 moved by -0.00473 -0.01423 0.00001
Cl1 0.00097 -0.01130 0.00028
Cl2 0.00246 -0.01096 -0.00021
Cl3 0.00012 0.00102 0.00029
Cl4 -0.00376 -0.00926 0.00338
Cl5 -0.01758 -0.04423 -0.00254
Cl6 0.00073 -0.00033 0.00063
Cl7 -0.01873 -0.04839 -0.00390
Cl8 -0.00443 -0.00894 0.00525
Cl9 -0.00080 0.00217 0.00109
Cl10 -0.00012 0.00159 0.00017
Cl11 0.00075 0.00060 -0.00048
Cl12 0.00030 0.00135 0.00101
Cl13 -0.00072 0.00020 0.00177
Cl14 0.00059 -0.00099 -0.00053
Cl15 0.00090 0.00077 -0.00008
Cl16 0.00146 -0.00115 0.00042
Cl17 -0.00021 0.00108 -0.00033
Cl18 0.00032 0.00011 0.00062
Cl19 0.00043 -0.00239 0.00090
Cl20 -0.00067 -0.00034 0.00039
Cl21 -0.00088 0.00107 0.00042
Cl22 0.00004 0.00099 -0.00103
Cl23 0.00134 0.00112 -0.00049
Cl24 -0.00031 -0.00001 0.00014
Cl25 -0.00067 0.00040 0.00009
Cl26 0.00081 -0.00063 0.00089
Cl27 0.00053 -0.00050 -0.00092
Cl28 0.00054 0.00003 -0.00096
Cl29 0.00025 0.00010 -0.00003
Cl30 -0.00002 -0.00094 0.00020
Cl31 -0.00003 -0.00103 0.00016
Cl32 0.00037 -0.00072 0.00122
Cl33 -0.00040 0.00043 -0.00016
Cl34 0.00002 0.00107 -0.00078
Cl35 0.00066 0.00002 -0.00191
Cl36 -0.00027 0.00062 -0.00042
Rb1 -0.00102 -0.00152 -0.00079
Rb2 0.00222 -0.00091 -0.00172
Rb3 0.00040 -0.00026 0.00026
Rb4 -0.00032 -0.00016 -0.00023
Tl1 -0.00259 0.00183 0.00153
Tl2 0.00219 -0.00371 0.00398
Tl3 -0.00298 -0.00423 -0.00217
Tl4 -0.00046 -0.00002 0.00040
V1 0.05234 0.12898 0.01125
V2 0.00074 -0.00147 -0.00055
V3 -0.00645 0.00494 -0.00975
V4 -0.00060 -0.00173 -0.00106
V5 -0.00023 0.00071 -0.00057
V6 -0.00017 -0.00075 0.00049
V7 -0.00670 0.00537 -0.01051
V8 -0.00006 -0.00061 0.00118
V9 -0.00037 0.00016 -0.00028
V10 0.00006 0.00017 0.00174
V11 -0.00011 0.00025 0.00042
V12 -0.00045 -0.00098 0.00000
K1 0.00078 0.00006 0.00095
K2 0.00038 0.00060 0.00041
K3 0.00150 -0.00005 -0.00207
K4 -0.00207 0.00069 0.00260

V1 moved by 0.00332 0.00541 0.01359
Cl1 0.00693 0.00209 0.01126
Cl2 0.00677 0.00134 0.00864
Cl3 0.00135 -0.00095 0.00072
Cl4 -0.00265 0.00153 0.04485
Cl5 0.00883 0.02069 0.00914
Cl6 -0.00008 -0.00057 0.00123
Cl7 0.01190 0.02245 0.01343
Cl8 -0.00412 0.00143 0.03868
Cl9 -0.00028 -0.00049 0.00143
Cl10 0.00050 0.00056 0.00117
Cl11 0.00085 0.00013 -0.00044
Cl12 -0.00070 0.00007 0.00130
Cl13 -0.00194 -0.00129 -0.00140
Cl14 0.00102 -0.00137 -0.00205
Cl15 0.00077 -0.00047 -0.00108
Cl16 -0.00200 -0.00068 0.00007
Cl17 -0.00059 0.00050 -0.00155
Cl18 0.00032 -0.00144 0.00044
Cl19 -0.00205 -0.00041 -0.00116
Cl20 -0.00069 -0.00071 -0.00156
Cl21 -0.00035 0.00055 0.00081
Cl22 0.00060 0.00190 -0.00064
Cl23 0.00018 -0.00096 0.00098
Cl24 -0.00029 0.00025 -0.00033
Cl25 -0.00027 -0.00023 -0.00156
Cl26 -0.00051 -0.00196 -0.00222
Cl27 0.00035 -0.00011 -0.00088
Cl28 0.00051 -0.00039 -0.00272
Cl29 -0.00173 0.00158 -0.00198
Cl30 0.00021 0.00064 -0.00119
Cl31 -0.00041 -0.00164 -0.00088
Cl32 -0.00303 -0.00069 0.00158
Cl33 -0.00049 0.00070 -0.00036
Cl34 -0.00006 0.00064 -0.00101
Cl35 0.00075 0.00074 -0.00160
Cl36 -0.00076 -0.00015 0.00151
Rb1 0.00009 0.00084 -0.00046
Rb2 -0.00223 0.00253 0.00060
Rb3 0.00044 0.00026 0.00288
Rb4 -0.00036 -0.00012 0.00058
Tl1 0.00202 -0.00019 -0.00255
Tl2 -0.00107 -0.00320 -0.00279
Tl3 0.00090 0.00312 -0.00053
Tl4 -0.00025 -0.00064 0.00153
V1 -0.05111 -0.05620 -0.13989
V2 -0.00083 0.00006 -0.00147
V3 0.01631 0.00412 0.00921
V4 0.00019 0.00037 -0.00139
V5 0.00124 0.00108 0.00193
V6 -0.00028 -0.00011 -0.00024
V7 0.01559 0.00392 0.00914
V8 0.00021 -0.00110 0.00228
V9 0.00124 0.00096 0.00207
V10 0.00007 -0.00059 0.00088
V11 0.00037 0.00133 0.00301
V12 0.00013 0.00018 0.00012
K1 0.00031 -0.00225 -0.00061
K2 0.00046 0.00083 0.00348
K3 -0.00117 0.00353 0.00110
K4 -0.00115 -0.00200 -0.00147

V1 moved by -0.00332 -0.00541 -0.01359
Cl1 -0.00773 -0.00129 -0.00996
Cl2 -0.00571 -0.00201 -0.00891
Cl3 0.00045 0.00003 -0.00027
Cl4 0.00394 -0.00099 -0.04296
Cl5 -0.00913 -0.01956 -0.00946
Cl6 0.00059 -0.00104 0.00043
Cl7 -0.01079 -0.02350 -0.01148
Cl8 0.00338 -0.00161 -0.04045
Cl9 -0.00069 0.00135 0.00081
Cl10 0.00018 0.00100 -0.00033
Cl11 0.00077 0.00034 -0.00034
Cl12 0.00020 0.00040 0.00061
Cl13 -0.00001 0.00176 0.00191
Cl14 -0.00042 -0.00018 0.00047
Cl15 0.00066 -0.00008 0.00032
Cl16 0.00239 -0.00011 -0.00054
Cl17 -0.00007 0.00147 0.00009
Cl18 0.00032 -0.00023 0.00052
Cl19 0.00162 -0.00228 0.00168
Cl20 -0.00074 0.00010 0.00121
Cl21 -0.00032 0.00052 0.00051
Cl22 -0.00039 -0.00012 -0.00007
Cl23 0.00129 0.00057 -0.00061
Cl24 -0.00039 -0.00041 0.00082
Cl25 -0.00169 0.00139 0.00135
Cl26 0.00151 0.00086 0.00097
Cl27 0.00044 -0.00098 -0.00050
Cl28 0.00047 0.00049 -0.00017
Cl29 0.00142 0.00049 0.00058
Cl30 -0.00011 -0.00213 0.00153
Cl31 0.00004 -0.00057 0.00052
Cl32 0.00140 0.00030 -0.00022
Cl33 -0.00023 0.00006 0.00051
Cl34 0.00001 0.00078 -0.00028
Cl35 0.00060 -0.00056 -0.00045
Cl36 -0.00092 -0.00038 0.00004
Rb1 -0.00081 -0.00110 -0.00032
Rb2 0.00252 -0.00266 -0.00016
Rb3 0.00004 -0.00062 -0.00165
Rb4 -0.00026 0.00016 -0.00098
Tl1 -0.00144 0.00147 0.00225
Tl2 0.00035 0.00251 0.00173
Tl3 -0.00184 -0.00233 -0.00113
Tl4 -0.00040 0.00037 -0.00082
V1 0.05065 0.05559 0.13862
V2 0.00055 -0.00048 -0.00006
V3 -0.01587 -0.00403 -0.00963
V4 -0.00065 -0.00076 -0.00048
V5 -0.00038 -0.00029 -0.00095
V6 -0.00007 0.00027 0.00019
V7 -0.01608 -0.00360 -0.01074
V8 -0.00042 0.00053 -0.00057
V9 -0.00047 -0.00099 -0.00059
V10 0.00020 0.00111 0.00039
V11 -0.00017 -0.00114 -0.00117
V12 -0.00004 -0.00014 -0.00004
K1 -0.00076 0.00288 -0.00047
K2 0.00009 0.00031 -0.00241
K3 0.00160 -0.00219 -0.00112
K4 0.00135 0.00125 0.00227

V2 moved by 0.01500 -0.00002 -0.00005
Cl1 0.00022 0.00056 0.00100
Cl2 0.00071 -0.00094 -0.00043
Cl3 0.04348 -0.01606 0.00387
Cl4 0.00083 0.00053 -0.00063
Cl5 -0.00076 0.00157 -0.00048
Cl6 0.01389 0.01265 0.00248
Cl7 0.00037 -0.00010 0.00132
Cl8 -0.00049 -0.00004 0.00067
Cl9 0.04393 -0.01719 0.00574
Cl10 0.01614 0.01525 0.00231
Cl11 0.01117 0.00083 -0.00666
Cl12 0.01049 0.00095 -0.00532
Cl13 -0.00122 -0.00012 0.00042
Cl14 0.00041 -0.00076 -0.00090
Cl15 0.00072 -0.00009 -0.00042
Cl16 0.00010 -0.00086 0.00012
Cl17 -0.00028 0.00098 -0.00080
Cl18 -0.00061 -0.00063 -0.00096
Cl19 -0.00023 -0.00151 0.00016
Cl20 -0.00057 -0.00029 -0.00027
Cl21 -0.00027 -0.00032 -0.00054
Cl22 -0.00006 0.00081 -0.00055
Cl23 -0.00155 -0.00094 0.00024
Cl24 -0.00040 -0.00013 -0.00009
Cl25 -0.00095 0.00046 -0.00018
Cl26 0.00011 -0.00023 -0.00073
Cl27 0.00032 -0.00124 -0.00206
Cl28 0.00048 0.00007 -0.00162
Cl29 -0.00006 0.00089 -0.00076
Cl30 -0.00019 -0.00088 0.00006
Cl31 -0.00021 -0.00119 0.00004
Cl32 -0.00121 -0.00048 0.00092
Cl33 -0.00046 0.00029 -0.00003
Cl34 -0.00057 0.00088 -0.00227
Cl35 0.00059 0.00001 -0.00136
Cl36 -0.00338 -0.00112 0.00096
Rb1 0.00432 0.00103 -0.00157
Rb2 -0.00084 -0.00133 0.00157
Rb3 0.00030 -0.00026 0.00079
Rb4 -0.00049 0.00007 0.00010
Tl1 0.00078 0.00122 -0.00017
Tl2 -0.00171 -0.00095 -0.00079
Tl3 0.00419 0.00240 -0.00450
Tl4 -0.00056 -0.00019 0.00038
V1 -0.00113 -0.00092 -0.00085
V2 -0.14846 -0.00511 -0.01816
V3 0.00043 -0.00026 -0.00037
V4 0.00522 0.00603 0.01288
V5 0.00039 0.00049 0.00038
V6 0.00068 0.00043 0.00043
V7 0.00027 0.00043 -0.00002
V8 0.00021 -0.00033 0.00109
V9 0.00074 0.00016 0.00064
V10 0.00107 0.00072 0.00109
V11 -0.00009 0.00021 0.00099
V12 0.00535 0.00570 0.01388
K1 -0.00083 -0.00180 -0.00250
K2 0.00048 0.00048 0.00080
K3 -0.00176 -0.00044 0.00020
K4 0.00096 0.00064 0.00047

V2 moved by -0.01500 0.00002 0.00005
Cl1 -0.00084 0.00019 0.00037
Cl2 0.00020 0.00032 0.00011
Cl3 -0.04518 0.01661 -0.00411
Cl4 0.00079 0.00022 -0.00080
Cl5 0.00093 0.00048 0.00019
Cl6 -0.01326 -0.01378 -0.00071
Cl7 0.00026 -0.00194 0.00060
Cl8 -0.00054 -0.00035 0.00068
Cl9 -0.04147 0.01656 -0.00279
Cl10 -0.01556 -0.01417 -0.00156
Cl11 -0.00947 -0.00036 0.00563
Cl12 -0.01108 -0.00047 0.00749
Cl13 -0.00073 0.00057 0.00008
Cl14 0.00019 -0.00079 -0.00068
Cl15 0.00071 -0.00046 -0.00033
Cl16 0.00028 0.00006 -0.00059
Cl17 -0.00039 0.00099 -0.00067
Cl18 0.00125 -0.00104 0.00194
Cl19 -0.00020 -0.00117 0.00035
Cl20 -0.00086 -0.00033 -0.00008
Cl21 -0.00040 0.00140 0.00187
Cl22 0.00027 0.00098 -0.00015
Cl23 0.00303 0.00055 0.00013
Cl24 -0.00027 -0.00002 0.00059
Cl25 -0.00100 0.00069 -0.00004
Cl26 0.00089 -0.00086 -0.00052
Cl27 0.00047 0.00014 0.00067
Cl28 0.00051 0.00002 -0.00128
Cl29 -0.00025 0.00118 -0.00063
Cl30 0.00029 -0.00061 0.00029
Cl31 -0.00016 -0.00101 -0.00040
Cl32 -0.00042 0.00009 0.00043
Cl33 -0.00026 0.00046 0.00017
Cl34 0.00051 0.00054 0.00096
Cl35 0.00076 0.00017 -0.00069
Cl36 0.00169 0.00058 0.00059
Rb1 -0.00507 -0.00130 0.00079
Rb2 0.00112 0.00123 -0.00112
Rb3 0.00018 -0.00009 0.00045
Rb4 -0.00013 -0.00003 -0.00050
Tl1 -0.00020 0.00006 -0.00013
Tl2 0.00099 0.00026 -0.00028
Tl3 -0.00510 -0.00160 0.00281
Tl4 -0.00009 -0.00009 0.00032
V1 0.00061 0.00037 -0.00027
V2 0.14821 0.00469 0.01658
V3 -0.00026 0.00025 -0.00028
V4 -0.00579 -0.00648 -0.01489
V5 0.00048 0.00031 0.00060
V6 -0.00102 -0.00027 -0.00048
V7 -0.00048 0.00000 -0.00131
V8 -0.00041 -0.00025 0.00062
V9 0.00003 -0.00019 0.00083
V10 -0.00080 -0.00020 0.00018
V11 0.00029 -0.00001 0.00085
V12 -0.00514 -0.00560 -0.01365
K1 0.00037 0.00245 0.00143
K2 0.00006 0.00066 0.00026
K3 0.00219 0.00176 -0.00022
K4 -0.00075 -0.00139 0.00033

V2 moved by 0.00473 0.01423 -0.00001
Cl1 0.00044 -0.00125 0.00079
Cl2 0.00085 -0.00186 -0.00054
Cl3 0.00000 0.01112 0.00081
Cl4 0.00080 -0.00025 -0.00068
Cl5 -0.00035 0.00051 0.00006
Cl6 0.01728 0.04480 0.00418
Cl7 0.00076 -0.00175 0.00121
Cl8 -0.00043 -0.00081 0.00076
Cl9 -0.00220 0.01146 0.00118
Cl10 0.01875 0.04824 0.00246
Cl11 0.00473 0.00909 -0.00442
Cl12 0.00403 0.00952 -0.00256
Cl13 -0.00112 -0.00001 0.00051
Cl14 0.00039 -0.00086 -0.00060
Cl15 0.00060 0.00034 -0.00043
Cl16 -0.00033 -0.00131 0.00082
Cl17 -0.00024 0.00121 -0.00077
Cl18 -0.00043 0.00025 -0.00008
Cl19 -0.00024 -0.00176 0.00030
Cl20 -0.00064 -0.00024 0.00015
Cl21 -0.00065 0.00047 -0.00076
Cl22 0.00017 0.00086 -0.00089
Cl23 -0.00066 0.00037 -0.00054
Cl24 -0.00035 -0.00005 -0.00023
Cl25 -0.00099 0.00015 -0.00007
Cl26 0.00055 -0.00080 -0.00047
Cl27 0.00015 -0.00049 -0.00239
Cl28 0.00044 -0.00004 -0.00133
Cl29 -0.00018 0.00002 -0.00084
Cl30 -0.00009 -0.00086 -0.00020
Cl31 -0.00018 -0.00123 0.00055
Cl32 -0.00166 -0.00135 0.00129
Cl33 -0.00067 0.00054 -0.00021
Cl34 -0.00053 0.00162 -0.00146
Cl35 0.00061 0.00012 -0.00201
Cl36 -0.00217 0.00027 0.00007
Rb1 0.00203 -0.00105 -0.00166
Rb2 -0.00080 0.00024 -0.00122
Rb3 0.00025 -0.00009 0.00067
Rb4 -0.00042 0.00008 0.00016
Tl1 0.00103 0.00235 0.00031
Tl2 -0.00228 0.00052 0.00236
Tl3 0.00249 -0.00129 -0.00391
Tl4 -0.00056 -0.00011 0.00060
V1 -0.00127 0.00102 -0.00079
V2 -0.05176 -0.12781 -0.01271
V3 0.00044 0.00138 -0.00033
V4 0.00685 -0.00503 0.00902
V5 0.00043 0.00051 -0.00035
V6 0.00050 -0.00026 0.00092
V7 0.00038 0.00136 -0.00050
V8 0.00006 -0.00052 0.00142
V9 0.00066 0.00073 0.00013
V10 0.00086 0.00004 0.00190
V11 -0.00005 0.00032 0.00059
V12 0.00669 -0.00525 0.00986
K1 -0.00233 0.00116 0.00124
K2 0.00039 0.00054 0.00058
K3 -0.00160 0.00278 -0.00307
K4 0.00153 0.00232 0.00113

V2 moved by -0.00473 -0.01423 0.00001
Cl1 -0.00107 0.00199 0.00058
Cl2 0.00006 0.00123 0.00022
Cl3 0.00204 -0.01221 -0.00031
Cl4 0.00082 0.00100 -0.00075
Cl5 0.00051 0.00155 -0.00035
Cl6 -0.01494 -0.04271 -0.00181
Cl7 -0.00014 -0.00029 0.00071
Cl8 -0.00060 0.00041 0.00059
Cl9 0.00099 -0.01045 0.00102
Cl10 -0.02001 -0.05078 -0.00228
Cl11 -0.00307 -0.00856 0.00337
Cl12 -0.00457 -0.00910 0.00474
Cl13 -0.00084 0.00046 0.00000
Cl14 0.00021 -0.00069 -0.00098
Cl15 0.00083 -0.00090 -0.00033
Cl16 0.00070 0.00051 -0.00129
Cl17 -0.00042 0.00076 -0.00069
Cl18 0.00107 -0.00193 0.00105
Cl19 -0.00019 -0.00093 0.00021
Cl20 -0.00079 -0.00038 -0.00050
Cl21 -0.00002 0.00060 0.00208
Cl22 0.00004 0.00092 0.00018
Cl23 0.00213 -0.00076 0.00091
Cl24 -0.00033 -0.00011 0.00073
Cl25 -0.00096 0.00100 -0.00015
Cl26 0.00046 -0.00030 -0.00078
Cl27 0.00063 -0.00061 0.00101
Cl28 0.00054 0.00014 -0.00156
Cl29 -0.00013 0.00205 -0.00055
Cl30 0.00019 -0.00063 0.00055
Cl31 -0.00018 -0.00097 -0.00091
Cl32 0.00003 0.00097 0.00007
Cl33 -0.00006 0.00022 0.00036
Cl34 0.00048 -0.00020 0.00016
Cl35 0.00074 0.00006 -0.00004
Cl36 0.00048 -0.00081 0.00148
Rb1 -0.00276 0.00078 0.00088
Rb2 0.00107 -0.00035 0.00166
Rb3 0.00023 -0.00027 0.00057
Rb4 -0.00020 -0.00004 -0.00056
Tl1 -0.00045 -0.00106 -0.00062
Tl2 0.00157 -0.00122 -0.00343
Tl3 -0.00342 0.00206 0.00223
Tl4 -0.00009 -0.00017 0.00011
V1 0.00074 -0.00157 -0.00033
V2 0.05159 0.12787 0.01110
V3 -0.00027 -0.00138 -0.00032
V4 -0.00736 0.00465 -0.01096
V5 0.00044 0.00028 0.00133
V6 -0.00085 0.00042 -0.00098
V7 -0.00059 -0.00094 -0.00083
V8 -0.00027 -0.00005 0.00028
V9 0.00011 -0.00077 0.00135
V10 -0.00059 0.00048 -0.00063
V11 0.00025 -0.00012 0.00125
V12 -0.00655 0.00528 -0.00972
K1 0.00186 -0.00052 -0.00231
K2 0.00015 0.00060 0.00048
K3 0.00205 -0.00149 0.00306
K4 -0.00132 -0.00306 -0.00033

V2 moved by 0.00332 0.00541 0.01359
Cl1 0.00019 -0.00026 0.00127
Cl2 0.00054 -0.00122 -0.00012
Cl3 0.00880 0.00141 0.01069
Cl4 0.00079 0.00010 -0.00034
Cl5 -0.00008 0.00154 0.00026
Cl6 0.00907 0.01975 0.01070
Cl7 0.00071 -0.00129 0.00181
Cl8 -0.00045 -0.00073 0.00069
Cl9 0.00645 0.00165 0.01045
Cl10 0.01109 0.02280 0.01133
Cl11 -0.00322 0.00130 0.04012
Cl12 -0.00192 0.00175 0.04203
Cl13 -0.00117 0.00050 0.00004
Cl14 0.00041 -0.00028 -0.00133
Cl15 0.00136 -0.00080 -0.00146
Cl16 0.00019 -0.00040 0.00035
Cl17 -0.00015 0.00230 -0.00197
Cl18 -0.00128 -0.00034 -0.00078
Cl19 -0.00071 -0.00098 -0.00078
Cl20 -0.00060 0.00035 -0.00100
Cl21 -0.00117 -0.00102 -0.00082
Cl22 0.00038 0.00033 -0.00148
Cl23 -0.00143 -0.00075 0.00053
Cl24 -0.00021 -0.00070 -0.00095
Cl25 -0.00100 0.00055 -0.00037
Cl26 0.00038 -0.00029 -0.00044
Cl27 -0.00047 -0.00194 -0.00249
Cl28 0.00054 0.00033 -0.00200
Cl29 -0.00013 0.00034 -0.00066
Cl30 -0.00020 -0.00131 -0.00055
Cl31 0.00020 0.00005 -0.00049
Cl32 -0.00145 -0.00086 0.00149
Cl33 0.00028 -0.00029 -0.00124
Cl34 -0.00150 0.00139 -0.00207
Cl35 0.00066 -0.00028 -0.00274
Cl36 -0.00310 -0.00074 0.00117
Rb1 0.00057 -0.00097 -0.00223
Rb2 0.00054 -0.00235 0.00029
Rb3 0.00019 -0.00027 0.00131
Rb4 -0.00007 0.00057 0.00200
Tl1 0.00076 0.00180 -0.00012
Tl2 -0.00243 0.00335 0.00100
Tl3 -0.00200 -0.00186 -0.00340
Tl4 -0.00006 -0.00007 0.00528
V1 -0.00106 0.00006 -0.00126
V2 -0.05098 -0.05537 -0.13869
V3 0.00032 0.00054 -0.00098
V4 0.01519 0.00409 0.00862
V5 0.00039 -0.00052 0.00087
V6 0.00060 0.00103 0.00143
V7 0.00029 0.00040 -0.00021
V8 0.00005 0.00085 0.00288
V9 0.00045 -0.00030 0.00039
V10 0.00094 0.00110 0.00210
V11 0.00033 -0.00081 0.00218
V12 0.01589 0.00379 0.00993
K1 -0.00263 0.00286 -0.00048
K2 0.00035 0.00024 0.00140
K3 -0.00037 -0.00151 -0.00158
K4 0.00096 0.00138 0.00045

V2 moved by -0.00332 -0.00541 -0.01359
Cl1 -0.00083 0.00101 0.00010
Cl2 0.00037 0.00059 -0.00020
Cl3 -0.00684 -0.00238 -0.01017
Cl4 0.00083 0.00065 -0.00109
Cl5 0.00024 0.00051 -0.00055
Cl6 -0.00811 -0.02045 -0.00900
Cl7 -0.00008 -0.00074 0.00011
Cl8 -0.00058 0.00033 0.00067
Cl9 -0.00755 -0.00075 -0.00827
Cl10 -0.01084 -0.02215 -0.01048
Cl11 0.00452 -0.00100 -0.03771
Cl12 0.00173 -0.00113 -0.04345
Cl13 -0.00078 -0.00004 0.00046
Cl14 0.00019 -0.00127 -0.00025
Cl15 0.00007 0.00025 0.00071
Cl16 0.00018 -0.00040 -0.00082
Cl17 -0.00051 -0.00032 0.00051
Cl18 0.00192 -0.00133 0.00175
Cl19 0.00028 -0.00170 0.00129
Cl20 -0.00083 -0.00097 0.00065
Cl21 0.00050 0.00209 0.00215
Cl22 -0.00017 0.00145 0.00078
Cl23 0.00290 0.00036 -0.00015
Cl24 -0.00046 0.00055 0.00145
Cl25 -0.00095 0.00060 0.00016
Cl26 0.00062 -0.00081 -0.00081
Cl27 0.00126 0.00084 0.00110
Cl28 0.00044 -0.00024 -0.00089
Cl29 -0.00018 0.00173 -0.00072
Cl30 0.00029 -0.00018 0.00089
Cl31 -0.00057 -0.00225 0.00013
Cl32 -0.00017 0.00048 -0.00014
Cl33 -0.00100 0.00105 0.00139
Cl34 0.00145 0.00004 0.00076
Cl35 0.00069 0.00046 0.00069
Cl36 0.00142 0.00020 0.00038
Rb1 -0.00128 0.00070 0.00144
Rb2 -0.00027 0.00226 0.00017
Rb3 0.00030 -0.00008 -0.00007
Rb4 -0.00055 -0.00053 -0.00239
Tl1 -0.00018 -0.00052 -0.00018
Tl2 0.00172 -0.00405 -0.00208
Tl3 0.00105 0.00264 0.00173
Tl4 -0.00059 -0.00020 -0.00458
V1 0.00054 -0.00061 0.00014
V2 0.05068 0.05497 0.13724
V3 -0.00014 -0.00055 0.00032
V4 -0.01591 -0.00458 -0.01071
V5 0.00048 0.00131 0.00010
V6 -0.00095 -0.00087 -0.00149
V7 -0.00050 0.00003 -0.00112
V8 -0.00026 -0.00142 -0.00118
V9 0.00032 0.00026 0.00108
V10 -0.00067 -0.00058 -0.00083
V11 -0.00013 0.00101 -0.00034
V12 -0.01552 -0.00366 -0.00961
K1 0.00216 -0.00220 -0.00059
K2 0.00020 0.00090 -0.00034
K3 0.00081 0.00283 0.00155
K4 -0.00075 -0.00212 0.00035

V3 moved by 0.01500 -0.00002 -0.00005
Cl1 0.00986 -0.00444 -0.00325
Cl2 -0.00199 0.00037 -0.00067
Cl3 0.00099 -0.00066 0.00024
Cl4 0.03895 0.01202 -0.00874
Cl5 -0.00056 -0.00031 -0.00132
Cl6 0.00016 -0.00055 0.00100
Cl7 0.01373 -0.00973 0.01024
Cl8 -0.00059 -0.00047 -0.00084
Cl9 -0.00066 0.00094 0.00123
Cl10 -0.00045 -0.00004 0.00094
Cl11 0.00062 0.00023 -0.00033
Cl12 -0.00047 0.00028 0.00109
Cl13 -0.00106 0.00009 -0.00008
Cl14 0.00022 -0.00089 -0.00105
Cl15 0.00094 -0.00025 -0.00048
Cl16 0.00001 -0.00031 -0.00039
Cl17 -0.00055 0.00102 -0.00094
Cl18 0.00039 -0.00083 0.00034
Cl19 -0.00063 -0.00122 0.00012
Cl20 -0.00082 -0.00033 -0.00022
Cl21 -0.00083 0.00052 0.00063
Cl22 0.00064 0.00068 -0.00011
Cl23 0.00135 -0.00016 0.00028
Cl24 0.00009 0.00037 -0.00049
Cl25 -0.00343 0.00129 -0.00051
Cl26 0.01200 -0.00571 -0.00461
Cl27 -0.00010 -0.00019 -0.00065
Cl28 0.00045 -0.00032 -0.00286
Cl29 0.01587 -0.00874 0.01149
Cl30 0.00003 -0.00145 0.00102
Cl31 -0.00070 -0.00224 -0.00128
Cl32 0.04516 0.01441 -0.00674
Cl33 -0.00019 0.00014 0.00007
Cl34 -0.00012 0.00066 -0.00063
Cl35 0.00064 0.00002 -0.00127
Cl36 -0.00118 -0.00078 0.00094
Rb1 -0.00142 0.00168 -0.00034
Rb2 0.00000 0.00008 0.00040
Rb3 -0.00083 -0.00004 -0.00026
Rb4 0.00020 -0.00027 0.00015
Tl1 -0.00054 0.00112 -0.00416
Tl2 0.00108 -0.00136 0.00091
Tl3 -0.00024 0.00066 -0.00064
Tl4 -0.00020 -0.00021 0.00044
V1 0.00500 0.00483 0.01374
V2 0.00020 0.00005 -0.00070
V3 -0.14525 -0.00482 -0.01788
V4 -0.00042 0.00006 -0.00122
V5 0.00075 0.00045 0.00064
V6 -0.00029 0.00012 0.00036
V7 0.00085 0.00016 0.00010
V8 -0.00090 -0.00003 0.00062
V9 0.00580 0.00542 0.01477
V10 0.00056 0.00068 0.00061
V11 0.00103 0.00002 0.00154
V12 0.00047 -0.00028 -0.00032
K1 -0.00227 0.00144 -0.00114
K2 0.00005 0.00075 0.00078
K3 0.00358 -0.00210 -0.00094
K4 0.00500 -0.00183 0.00041

V3 moved by -0.01500 0.00002 0.00005
Cl1 -0.01057 0.00538 0.00482
Cl2 0.00290 -0.00100 0.00036
Cl3 0.00081 -0.00026 0.00021
Cl4 -0.04066 -0.01270 0.00778
Cl5 0.00073 0.00237 0.00103
Cl6 0.00034 -0.00106 0.00066
Cl7 -0.01322 0.00798 -0.00871
Cl8 -0.00044 0.00007 0.00221
Cl9 -0.00029 -0.00008 0.00101
Cl10 0.00112 0.00160 -0.00010
Cl11 0.00099 0.00024 -0.00045
Cl12 -0.00002 0.00020 0.00082
Cl13 -0.00089 0.00036 0.00058
Cl14 0.00038 -0.00066 -0.00053
Cl15 0.00049 -0.00030 -0.00028
Cl16 0.00037 -0.00049 -0.00008
Cl17 -0.00012 0.00096 -0.00052
Cl18 0.00024 -0.00085 0.00063
Cl19 0.00020 -0.00147 0.00040
Cl20 -0.00061 -0.00029 -0.00014
Cl21 0.00015 0.00055 0.00069
Cl22 -0.00043 0.00110 -0.00059
Cl23 0.00012 -0.00024 0.00009
Cl24 -0.00077 -0.00052 0.00098
Cl25 0.00148 -0.00013 0.00029
Cl26 -0.01091 0.00442 0.00316
Cl27 0.00090 -0.00091 -0.00073
Cl28 0.00053 0.00042 -0.00004
Cl29 -0.01607 0.01052 -0.01247
Cl30 0.00006 -0.00004 -0.00068
Cl31 0.00033 0.00003 0.00092
Cl32 -0.04324 -0.01331 0.00757
Cl33 -0.00053 0.00061 0.00008
Cl34 0.00007 0.00077 -0.00067
Cl35 0.00070 0.00017 -0.00079
Cl36 -0.00050 0.00025 0.00061
Rb1 0.00070 -0.00194 -0.00044
Rb2 0.00028 -0.00019 0.00006
Rb3 0.00132 -0.00032 0.00150
Rb4 -0.00082 0.00031 -0.00055
Tl1 0.00111 0.00017 0.00384
Tl2 -0.00179 0.00066 -0.00196
Tl3 -0.00071 0.00011 -0.00103
Tl4 -0.00045 -0.00006 0.00028
V1 -0.00564 -0.00543 -0.01502
V2 -0.00049 -0.00046 -0.00083
V3 0.14523 0.00475 0.01727
V4 -0.00003 -0.00045 -0.00065
V5 0.00013 0.00034 0.00034
V6 -0.00006 0.00005 -0.00041
V7 -0.00106 0.00026 -0.00144
V8 0.00069 -0.00054 0.00109
V9 -0.00492 -0.00540 -0.01314
V10 -0.00030 -0.00016 0.00067
V11 -0.00083 0.00018 0.00030
V12 -0.00038 0.00032 0.00041
K1 0.00182 -0.00081 0.00005
K2 0.00049 0.00039 0.00027
K3 -0.00317 0.00345 0.00091
K4 -0.00476 0.00108 0.00040

V3 moved by 0.00473 0.01423 -0.00001
Cl1 -0.00162 0.02769 0.01737
Cl2 -0.00114 0.00118 -0.00036
Cl3 0.00089 -0.00149 0.00004
Cl4 0.02412 0.01718 -0.00631
Cl5 -0.00097 0.00038 -0.00117
Cl6 0.00061 -0.00230 0.00083
Cl7 -0.00400 0.01975 -0.01159
Cl8 -0.00095 0.00072 -0.00055
Cl9 0.00003 -0.00068 0.00131
Cl10 0.00018 -0.00005 0.00088
Cl11 0.00082 -0.00044 -0.00031
Cl12 -0.00033 -0.00029 0.00097
Cl13 -0.00098 0.00015 -0.00031
Cl14 0.00033 -0.00082 -0.00131
Cl15 0.00066 -0.00045 -0.00015
Cl16 0.00080 -0.00013 -0.00113
Cl17 -0.00040 0.00115 -0.00110
Cl18 0.00026 -0.00117 0.00052
Cl19 -0.00049 -0.00112 -0.00001
Cl20 -0.00002 -0.00039 -0.00121
Cl21 -0.00003 0.00044 0.00085
Cl22 0.00025 0.00068 0.00012
Cl23 0.00060 -0.00054 0.00096
Cl24 -0.00044 -0.00037 0.00078
Cl25 -0.00241 0.00226 -0.00006
Cl26 -0.00106 0.02924 0.01885
Cl27 0.00059 -0.00130 -0.00055
Cl28 0.00006 0.00093 -0.00253
Cl29 -0.00395 0.02436 -0.01412
Cl30 -0.00027 -0.00142 0.00096
Cl31 -0.00111 -0.00135 -0.00116
Cl32 0.02680 0.01850 -0.00438
Cl33 -0.00035 -0.00014 0.00021
Cl34 0.00014 -0.00050 -0.00057
Cl35 0.00059 -0.00013 -0.00050
Cl36 -0.00119 -0.00113 0.00097
Rb1 0.00050 0.00323 -0.00074
Rb2 0.00031 0.00111 0.00174
Rb3 0.00009 -0.00204 0.00009
Rb4 -0.00050 -0.00006 -0.00078
Tl1 0.00039 -0.00177 -0.00248
Tl2 -0.00118 0.00014 -0.00218
Tl3 -0.00040 0.00141 -0.00059
Tl4 -0.00043 0.00048 0.00036
V1 0.00702 -0.00548 0.00955
V2 -0.00028 0.00133 -0.00070
V3 -0.05043 -0.12992 -0.01318
V4 -0.00012 0.00065 -0.00119
V5 0.00053 0.00026 0.00177
V6 -0.00016 0.00027 -0.00083
V7 0.00029 -0.00047 0.00017
V8 -0.00017 0.00026 0.00018
V9 0.00763 -0.00548 0.01043
V10 0.00033 0.00150 0.00033
V11 0.00039 -0.00064 0.00165
V12 -0.00012 0.00151 -0.00030
K1 0.00028 0.00518 -0.00186
K2 0.00048 0.00117 0.00154
K3 -0.00125 0.00006 0.00009
K4 0.00078 -0.00113 0.00069

V3 moved by -0.00473 -0.01423 0.00001
Cl1 0.00116 -0.02801 -0.01734
Cl2 0.00206 -0.00181 0.00005
Cl3 0.00091 0.00056 0.00042
Cl4 -0.02401 -0.01685 0.00507
Cl5 0.00113 0.00167 0.00088
Cl6 -0.00011 0.00069 0.00083
Cl7 0.00433 -0.02161 0.01309
Cl8 -0.00008 -0.00112 0.00191
Cl9 -0.00098 0.00153 0.00093
Cl10 0.00050 0.00162 -0.00005
Cl11 0.00080 0.00092 -0.00047
Cl12 -0.00016 0.00077 0.00094
Cl13 -0.00097 0.00030 0.00081
Cl14 0.00027 -0.00073 -0.00027
Cl15 0.00077 -0.00010 -0.00060
Cl16 -0.00042 -0.00067 0.00066
Cl17 -0.00026 0.00082 -0.00036
Cl18 0.00038 -0.00050 0.00044
Cl19 0.00006 -0.00156 0.00052
Cl20 -0.00141 -0.00023 0.00085
Cl21 -0.00064 0.00063 0.00047
Cl22 -0.00003 0.00110 -0.00082
Cl23 0.00086 0.00014 -0.00058
Cl24 -0.00024 0.00022 -0.00028
Cl25 0.00045 -0.00111 -0.00015
Cl26 0.00186 -0.02923 -0.01874
Cl27 0.00021 0.00020 -0.00083
Cl28 0.00093 -0.00084 -0.00037
Cl29 0.00394 -0.02247 0.01317
Cl30 0.00037 -0.00006 -0.00062
Cl31 0.00075 -0.00085 0.00080
Cl32 -0.02684 -0.01847 0.00552
Cl33 -0.00036 0.00090 -0.00007
Cl34 -0.00019 0.00193 -0.00074
Cl35 0.00076 0.00031 -0.00156
Cl36 -0.00049 0.00059 0.00058
Rb1 -0.00121 -0.00347 -0.00004
Rb2 -0.00003 -0.00121 -0.00128
Rb3 0.00040 0.00168 0.00115
Rb4 -0.00012 0.00010 0.00038
Tl1 0.00018 0.00305 0.00217
Tl2 0.00047 -0.00083 0.00113
Tl3 -0.00056 -0.00063 -0.00109
Tl4 -0.00022 -0.00075 0.00036
V1 -0.00759 0.00492 -0.01073
V2 -0.00001 -0.00175 -0.00083
V3 0.05056 0.12993 0.01247
V4 -0.00033 -0.00104 -0.00068
V5 0.00034 0.00054 -0.00079
V6 -0.00018 -0.00011 0.00077
V7 -0.00051 0.00089 -0.00151
V8 -0.00004 -0.00083 0.00153
V9 -0.00681 0.00545 -0.00890
V10 -0.00007 -0.00099 0.00094
V11 -0.00018 0.00084 0.00019
V12 0.00021 -0.00147 0.00039
K1 -0.00074 -0.00461 0.00079
K2 0.00007 -0.00003 -0.00048
K3 0.00167 0.00127 -0.00012
K4 -0.00056 0.00039 0.00011

V3 moved by 0.00332 0.00541 0.01359
Cl1 -0.00322 0.02835 0.03106
Cl2 -0.00154 0.00018 -0.00014
Cl3 0.00087 -0.00115 0.00045
Cl4 0.00726 0.00548 0.00728
Cl5 -0.00158 -0.00049 -0.00065
Cl6 0.00083 -0.00177 0.00176
Cl7 0.00922 -0.00924 0.02102
Cl8 -0.00133 -0.00016 -0.00156
Cl9 -0.00024 0.00063 0.00214
Cl10 0.00004 0.00056 0.00099
Cl11 0.00076 -0.00008 0.00028
Cl12 -0.00031 0.00025 0.00099
Cl13 -0.00097 -0.00036 -0.00111
Cl14 0.00031 -0.00123 -0.00203
Cl15 0.00087 -0.00003 -0.00117
Cl16 0.00081 -0.00071 -0.00163
Cl17 -0.00053 0.00092 -0.00180
Cl18 0.00025 -0.00080 -0.00013
Cl19 -0.00045 -0.00145 -0.00101
Cl20 -0.00008 -0.00079 -0.00180
Cl21 -0.00060 0.00117 0.00001
Cl22 0.00007 0.00135 -0.00141
Cl23 0.00109 0.00039 0.00003
Cl24 -0.00003 0.00043 -0.00087
Cl25 -0.00325 0.00119 -0.00014
Cl26 -0.00267 0.03073 0.03411
Cl27 -0.00021 0.00024 -0.00047
Cl28 -0.00049 -0.00008 -0.00376
Cl29 0.01115 -0.00831 0.02390
Cl30 0.00015 -0.00045 0.00027
Cl31 -0.00179 -0.00242 -0.00067
Cl32 0.00620 0.00521 0.01001
Cl33 -0.00044 0.00011 -0.00016
Cl34 0.00023 -0.00087 -0.00044
Cl35 0.00065 0.00011 -0.00211
Cl36 -0.00102 -0.00062 0.00144
Rb1 0.00024 0.00181 -0.00249
Rb2 0.00030 0.00150 0.00259
Rb3 -0.00130 -0.00143 0.00366
Rb4 0.00009 -0.00058 0.00090
Tl1 -0.00271 -0.00163 0.00219
Tl2 0.00088 -0.00176 0.00188
Tl3 -0.00036 0.00106 -0.00038
Tl4 -0.00048 0.00008 0.00122
V1 0.01532 0.00314 0.00907
V2 -0.00020 0.00041 -0.00138
V3 -0.05019 -0.05682 -0.14301
V4 -0.00039 -0.00022 -0.00086
V5 0.00078 0.00087 0.00295
V6 0.00003 -0.00030 0.00123
V7 0.00064 0.00058 0.00101
V8 -0.00043 -0.00063 0.00193
V9 0.01657 0.00377 0.01055
V10 0.00084 0.00070 0.00078
V11 0.00098 0.00037 0.00273
V12 -0.00031 0.00040 -0.00207
K1 -0.00078 0.00103 -0.00345
K2 0.00043 0.00159 0.00247
K3 -0.00111 0.00068 -0.00259
K4 0.00115 -0.00092 -0.00159

V3 moved by -0.00332 -0.00541 -0.01359
Cl1 0.00285 -0.03003 -0.03198
Cl2 0.00246 -0.00081 -0.00018
Cl3 0.00093 0.00023 0.00000
Cl4 -0.00550 -0.00467 -0.00870
Cl5 0.00175 0.00256 0.00037
Cl6 -0.00033 0.00017 -0.00011
Cl7 -0.00903 0.00784 -0.01971
Cl8 0.00030 -0.00024 0.00293
Cl9 -0.00072 0.00022 0.00010
Cl10 0.00064 0.00101 -0.00016
Cl11 0.00085 0.00055 -0.00106
Cl12 -0.00018 0.00023 0.00092
Cl13 -0.00098 0.00081 0.00161
Cl14 0.00029 -0.00032 0.00045
Cl15 0.00056 -0.00052 0.00042
Cl16 -0.00042 -0.00009 0.00116
Cl17 -0.00013 0.00105 0.00033
Cl18 0.00038 -0.00087 0.00109
Cl19 0.00002 -0.00123 0.00152
Cl20 -0.00136 0.00017 0.00145
Cl21 -0.00008 -0.00010 0.00131
Cl22 0.00015 0.00042 0.00070
Cl23 0.00037 -0.00079 0.00034
Cl24 -0.00065 -0.00059 0.00137
Cl25 0.00129 -0.00003 -0.00008
Cl26 0.00335 -0.02934 -0.03306
Cl27 0.00100 -0.00133 -0.00091
Cl28 0.00147 0.00017 0.00085
Cl29 -0.01100 0.00969 -0.02463
Cl30 -0.00006 -0.00104 0.00007
Cl31 0.00142 0.00021 0.00030
Cl32 -0.00798 -0.00567 -0.00866
Cl33 -0.00027 0.00065 0.00031
Cl34 -0.00027 0.00228 -0.00086
Cl35 0.00070 0.00008 0.00005
Cl36 -0.00066 0.00008 0.00010
Rb1 -0.00095 -0.00207 0.00170
Rb2 -0.00003 -0.00160 -0.00213
Rb3 0.00178 0.00107 -0.00240
Rb4 -0.00071 0.00061 -0.00130
Tl1 0.00330 0.00293 -0.00252
Tl2 -0.00158 0.00106 -0.00293
Tl3 -0.00059 -0.00029 -0.00129
Tl4 -0.00017 -0.00035 -0.00051
V1 -0.01611 -0.00379 -0.01044
V2 -0.00009 -0.00083 -0.00015
V3 0.05044 0.05682 0.14230
V4 -0.00007 -0.00016 -0.00101
V5 0.00009 -0.00008 -0.00197
V6 -0.00037 0.00046 -0.00129
V7 -0.00085 -0.00016 -0.00235
V8 0.00022 0.00006 -0.00022
V9 -0.01554 -0.00371 -0.00883
V10 -0.00057 -0.00019 0.00049
V11 -0.00077 -0.00017 -0.00089
V12 0.00041 -0.00035 0.00215
K1 0.00031 -0.00039 0.00237
K2 0.00011 -0.00045 -0.00141
K3 0.00154 0.00064 0.00256
K4 -0.00093 0.00018 0.00240

V4 moved by 0.01500 -0.00002 -0.00005
Cl1 -0.00035 0.00018 0.00077
Cl2 0.00059 0.00017 0.00001
Cl3 0.01094 -0.00524 -0.00369
Cl4 0.00067 0.00033 -0.00066
Cl5 -0.00006 0.00085 -0.00011
Cl6 -0.00048 -0.00198 0.00012
Cl7 -0.00059 -0.00169 0.00101
Cl8 -0.00071 0.00022 0.00071
Cl9 -0.00281 0.00103 0.00070
Cl10 0.01417 -0.00832 0.01150
Cl11 0.00072 -0.00017 -0.00194
Cl12 0.03842 0.01355 -0.00751
Cl13 -0.00134 0.00056 0.00033
Cl14 0.00040 -0.00096 -0.00085
Cl15 -0.00157 0.00029 -0.00069
Cl16 0.00000 -0.00068 -0.00024
Cl17 -0.00041 0.00033 -0.00002
Cl18 0.01540 -0.00971 0.01235
Cl19 -0.00018 -0.00138 0.00014
Cl20 -0.00077 -0.00039 -0.00025
Cl21 0.01057 -0.00457 -0.00359
Cl22 -0.00061 -0.00031 -0.00111
Cl23 0.04190 0.01321 -0.00760
Cl24 -0.00037 -0.00056 -0.00116
Cl25 -0.00083 0.00061 -0.00015
Cl26 0.00039 -0.00054 -0.00063
Cl27 0.00035 -0.00069 -0.00098
Cl28 0.00094 0.00048 -0.00217
Cl29 -0.00009 0.00105 -0.00083
Cl30 -0.00016 -0.00077 0.00000
Cl31 0.00014 -0.00099 -0.00039
Cl32 -0.00024 -0.00009 0.00083
Cl33 -0.00040 0.00023 -0.00018
Cl34 -0.00024 0.00078 -0.00084
Cl35 0.00061 0.00003 -0.00089
Cl36 -0.00094 -0.00025 0.00061
Rb1 -0.00094 0.00009 -0.00323
Rb2 -0.00157 0.00088 -0.00030
Rb3 0.00074 -0.00042 0.00098
Rb4 -0.00133 0.00017 -0.00112
Tl1 -0.00125 0.00327 -0.00006
Tl2 0.00412 -0.00410 -0.00174
Tl3 0.00635 -0.00117 -0.00110
Tl4 -0.00058 0.00009 0.00077
V1 0.00013 -0.00002 -0.00029
V2 0.00542 0.00546 0.01285
V3 -0.00011 0.00017 -0.00053
V4 -0.14272 -0.00630 -0.01801
V5 0.00081 0.00077 0.00063
V6 0.00498 0.00549 0.01352
V7 -0.00012 -0.00012 -0.00104
V8 0.00080 -0.00019 0.00136
V9 0.00020 -0.00010 0.00111
V10 0.00040 0.00037 0.00075
V11 -0.00052 0.00021 0.00081
V12 0.00087 0.00005 0.00067
K1 -0.00030 0.00044 -0.00050
K2 0.00033 0.00050 0.00058
K3 0.00109 0.00009 0.00077
K4 0.00020 -0.00022 0.00051

V4 moved by -0.01500 0.00002 0.00005
Cl1 -0.00028 0.00057 0.00059
Cl2 0.00033 -0.00079 -0.00033
Cl3 -0.00906 0.00414 0.00396
Cl4 0.00095 0.00042 -0.00077
Cl5 0.00023 0.00120 -0.00018
Cl6 0.00098 0.00037 0.00154
Cl7 0.00121 -0.00035 0.00091
Cl8 -0.00032 -0.00062 0.00064
Cl9 0.00185 -0.00017 0.00153
Cl10 -0.01336 0.00959 -0.01023
Cl11 0.00090 0.00065 0.00115
Cl12 -0.03567 -0.01163 0.00891
Cl13 -0.00062 -0.00010 0.00017
Cl14 0.00019 -0.00059 -0.00073
Cl15 0.00300 -0.00085 -0.00006
Cl16 0.00038 -0.00012 -0.00023
Cl17 -0.00026 0.00164 -0.00144
Cl18 -0.01489 0.00833 -0.01182
Cl19 -0.00025 -0.00131 0.00037
Cl20 -0.00067 -0.00023 -0.00010
Cl21 -0.01133 0.00583 0.00510
Cl22 0.00084 0.00210 0.00040
Cl23 -0.04386 -0.01513 0.00845
Cl24 -0.00031 0.00041 0.00167
Cl25 -0.00112 0.00054 -0.00007
Cl26 0.00062 -0.00055 -0.00062
Cl27 0.00044 -0.00041 -0.00040
Cl28 0.00005 -0.00039 -0.00072
Cl29 -0.00021 0.00102 -0.00055
Cl30 0.00025 -0.00071 0.00035
Cl31 -0.00051 -0.00121 0.00003
Cl32 -0.00138 -0.00029 0.00053
Cl33 -0.00032 0.00053 0.00032
Cl34 0.00019 0.00065 -0.00046
Cl35 0.00074 0.00015 -0.00116
Cl36 -0.00075 -0.00028 0.00094
Rb1 0.00022 -0.00036 0.00247
Rb2 0.00184 -0.00098 0.00076
Rb3 -0.00026 0.00007 0.00027
Rb4 0.00070 -0.00013 0.00071
Tl1 0.00182 -0.00199 -0.00025
Tl2 -0.00480 0.00338 0.00067
Tl3 -0.00734 0.00194 -0.00058
Tl4 -0.00006 -0.00037 -0.00006
V1 -0.00065 -0.00053 -0.00083
V2 -0.00559 -0.00583 -0.01421
V3 0.00028 -0.00018 -0.00013
V4 0.14249 0.00600 0.01614
V5 0.00007 0.00003 0.00035
V6 -0.00542 -0.00537 -0.01372
V7 -0.00009 0.00054 -0.00030
V8 -0.00101 -0.00038 0.00034
V9 0.00057 0.00007 0.00037
V10 -0.00013 0.00015 0.00052
V11 0.00072 -0.00001 0.00102
V12 -0.00078 -0.00001 -0.00058
K1 -0.00016 0.00019 -0.00059
K2 0.00021 0.00064 0.00048
K3 -0.00065 0.00123 -0.00081
K4 0.00002 -0.00052 0.00030

V4 moved by 0.00473 0.01423 -0.00001
Cl1 -0.00055 -0.00089 0.00073
Cl2 0.00112 -0.00129 -0.00011
Cl3 -0.00096 0.02659 0.01689
Cl4 0.00072 -0.00009 -0.00062
Cl5 0.00032 -0.00061 -0.00007
Cl6 -0.00071 -0.00132 -0.00003
Cl7 0.00015 -0.00194 0.00152
Cl8 -0.00054 -0.00092 0.00072
Cl9 -0.00188 0.00209 0.00086
Cl10 -0.00344 0.02069 -0.01203
Cl11 0.00033 0.00115 -0.00186
Cl12 0.02349 0.01750 -0.00495
Cl13 -0.00071 -0.00045 0.00032
Cl14 0.00024 -0.00134 -0.00065
Cl15 -0.00051 0.00157 -0.00044
Cl16 0.00005 -0.00153 -0.00019
Cl17 -0.00063 0.00035 -0.00005
Cl18 -0.00348 0.02118 -0.01260
Cl19 -0.00011 -0.00241 0.00014
Cl20 -0.00076 -0.00060 0.00004
Cl21 -0.00142 0.02839 0.01865
Cl22 -0.00056 0.00059 -0.00141
Cl23 0.02648 0.01834 -0.00536
Cl24 -0.00065 0.00072 -0.00080
Cl25 -0.00094 0.00055 0.00016
Cl26 0.00054 -0.00059 -0.00035
Cl27 0.00045 -0.00062 -0.00128
Cl28 0.00038 -0.00015 -0.00090
Cl29 -0.00021 0.00071 -0.00059
Cl30 -0.00005 -0.00062 -0.00020
Cl31 -0.00012 -0.00120 0.00020
Cl32 -0.00096 -0.00061 0.00157
Cl33 -0.00042 0.00036 -0.00053
Cl34 -0.00015 0.00089 -0.00107
Cl35 0.00126 0.00011 -0.00205
Cl36 -0.00004 -0.00016 -0.00026
Rb1 -0.00025 -0.00208 -0.00213
Rb2 0.00070 0.00489 -0.00122
Rb3 0.00005 -0.00027 0.00005
Rb4 -0.00044 -0.00175 -0.00075
Tl1 0.00112 0.00518 -0.00081
Tl2 -0.00223 -0.00129 -0.00025
Tl3 0.00091 -0.00044 -0.00050
Tl4 -0.00015 0.00051 0.00175
V1 -0.00027 0.00139 -0.00048
V2 0.00757 -0.00523 0.00933
V3 0.00026 0.00081 -0.00078
V4 -0.05114 -0.12751 -0.01276
V5 0.00060 0.00158 0.00042
V6 0.00669 -0.00496 0.00977
V7 -0.00041 0.00169 -0.00096
V8 0.00017 -0.00095 0.00165
V9 0.00042 0.00011 -0.00021
V10 0.00024 0.00014 0.00205
V11 0.00003 0.00058 0.00034
V12 0.00028 -0.00068 0.00087
K1 0.00001 0.00168 0.00103
K2 0.00024 0.00098 0.00059
K3 -0.00018 0.00080 -0.00091
K4 0.00009 0.00038 0.00051

V4 moved by -0.00473 -0.01423 0.00001
Cl1 -0.00007 0.00165 0.00062
Cl2 -0.00022 0.00066 -0.00021
Cl3 0.00259 -0.02642 -0.01516
Cl4 0.00090 0.00084 -0.00081
Cl5 -0.00015 0.00266 -0.00023
Cl6 0.00122 -0.00029 0.00169
Cl7 0.00048 -0.00010 0.00041
Cl8 -0.00049 0.00052 0.00064
Cl9 0.00092 -0.00124 0.00138
Cl10 0.00438 -0.01925 0.01323
Cl11 0.00128 -0.00068 0.00107
Cl12 -0.02244 -0.01657 0.00663
Cl13 -0.00124 0.00091 0.00018
Cl14 0.00036 -0.00021 -0.00092
Cl15 0.00194 -0.00213 -0.00031
Cl16 0.00033 0.00073 -0.00028
Cl17 -0.00004 0.00162 -0.00141
Cl18 0.00385 -0.02270 0.01318
Cl19 -0.00032 -0.00028 0.00038
Cl20 -0.00067 -0.00002 -0.00039
Cl21 0.00096 -0.02845 -0.01867
Cl22 0.00077 0.00119 0.00071
Cl23 -0.02665 -0.01919 0.00594
Cl24 -0.00002 -0.00087 0.00130
Cl25 -0.00101 0.00061 -0.00037
Cl26 0.00047 -0.00051 -0.00089
Cl27 0.00034 -0.00048 -0.00010
Cl28 0.00061 0.00025 -0.00200
Cl29 -0.00009 0.00136 -0.00080
Cl30 0.00014 -0.00087 0.00055
Cl31 -0.00024 -0.00101 -0.00056
Cl32 -0.00066 0.00023 -0.00022
Cl33 -0.00030 0.00040 0.00068
Cl34 0.00011 0.00053 -0.00023
Cl35 0.00008 0.00007 0.00000
Cl36 -0.00164 -0.00037 0.00180
Rb1 -0.00047 0.00182 0.00135
Rb2 -0.00042 -0.00493 0.00166
Rb3 0.00044 -0.00008 0.00119
Rb4 -0.00018 0.00179 0.00035
Tl1 -0.00056 -0.00392 0.00050
Tl2 0.00153 0.00060 -0.00082
Tl3 -0.00187 0.00121 -0.00117
Tl4 -0.00050 -0.00079 -0.00102
V1 -0.00025 -0.00193 -0.00064
V2 -0.00780 0.00483 -0.01080
V3 -0.00010 -0.00082 0.00013
V4 0.05077 0.12712 0.01101
V5 0.00028 -0.00078 0.00056
V6 -0.00708 0.00512 -0.00988
V7 0.00020 -0.00127 -0.00039
V8 -0.00038 0.00038 0.00006
V9 0.00035 -0.00014 0.00169
V10 0.00003 0.00038 -0.00078
V11 0.00017 -0.00038 0.00149
V12 -0.00019 0.00072 -0.00079
K1 -0.00047 -0.00105 -0.00212
K2 0.00030 0.00016 0.00047
K3 0.00062 0.00052 0.00088
K4 0.00013 -0.00112 0.00029

V4 moved by 0.00332 0.00541 0.01359
Cl1 -0.00054 -0.00060 0.00108
Cl2 0.00076 -0.00014 0.00081
Cl3 -0.00265 0.02722 0.03025
Cl4 0.00076 0.00021 -0.00072
Cl5 0.00066 0.00010 0.00075
Cl6 -0.00157 -0.00223 0.00055
Cl7 0.00005 -0.00149 0.00189
Cl8 -0.00062 -0.00048 0.00125
Cl9 -0.00280 0.00083 0.00125
Cl10 0.00964 -0.00795 0.02242
Cl11 -0.00016 0.00015 -0.00322
Cl12 0.00516 0.00506 0.00876
Cl13 -0.00153 0.00078 0.00061
Cl14 0.00021 -0.00100 -0.00093
Cl15 -0.00147 0.00041 -0.00017
Cl16 0.00014 -0.00085 0.00027
Cl17 -0.00028 0.00114 -0.00052
Cl18 0.01070 -0.00913 0.02425
Cl19 -0.00022 -0.00259 0.00028
Cl20 -0.00073 -0.00039 -0.00075
Cl21 -0.00273 0.02810 0.03267
Cl22 -0.00112 -0.00051 -0.00073
Cl23 0.00825 0.00554 0.00906
Cl24 -0.00116 -0.00044 -0.00184
Cl25 -0.00093 0.00077 -0.00064
Cl26 0.00043 -0.00026 -0.00098
Cl27 0.00046 -0.00111 -0.00196
Cl28 0.00078 0.00056 -0.00242
Cl29 -0.00021 0.00098 -0.00120
Cl30 -0.00014 -0.00090 -0.00074
Cl31 -0.00018 -0.00057 -0.00107
Cl32 -0.00034 0.00031 0.00081
Cl33 -0.00047 -0.00001 -0.00109
Cl34 -0.00016 0.00071 -0.00169
Cl35 0.00121 -0.00023 -0.00206
Cl36 -0.00008 -0.00055 -0.00063
Rb1 -0.00296 -0.00193 0.00195
Rb2 -0.00030 0.00074 -0.00254
Rb3 0.00066 -0.00062 0.00154
Rb4 -0.00183 -0.00102 0.00250
Tl1 0.00105 0.00339 -0.00298
Tl2 -0.00189 -0.00036 -0.00397
Tl3 0.00130 -0.00033 -0.00344
Tl4 -0.00021 0.00086 0.00283
V1 -0.00015 0.00048 -0.00101
V2 0.01609 0.00386 0.00902
V3 -0.00012 0.00017 -0.00032
V4 -0.05001 -0.05536 -0.14000
V5 0.00107 0.00082 0.00054
V6 0.01495 0.00419 0.00952
V7 -0.00048 0.00058 -0.00253
V8 0.00077 0.00004 0.00233
V9 0.00046 -0.00035 0.00174
V10 0.00042 0.00064 0.00283
V11 -0.00010 -0.00022 0.00171
V12 0.00077 0.00030 0.00169
K1 -0.00001 0.00211 0.00183
K2 0.00020 0.00067 0.00104
K3 0.00106 -0.00025 0.00143
K4 0.00015 0.00014 0.00068

V4 moved by -0.00332 -0.00541 -0.01359
Cl1 -0.00009 0.00135 0.00028
Cl2 0.00015 -0.00048 -0.00113
Cl3 0.00419 -0.02584 -0.02770
Cl4 0.00086 0.00053 -0.00071
Cl5 -0.00049 0.00195 -0.00104
Cl6 0.00207 0.00061 0.00110
Cl7 0.00058 -0.00055 0.00003
Cl8 -0.00041 0.00008 0.00010
Cl9 0.00184 0.00003 0.00099
Cl10 -0.00849 0.00884 -0.02089
Cl11 0.00177 0.00033 0.00243
Cl12 -0.00580 -0.00465 -0.00685
Cl13 -0.00043 -0.00032 -0.00010
Cl14 0.00039 -0.00055 -0.00065
Cl15 0.00291 -0.00096 -0.00058
Cl16 0.00024 0.00005 -0.00075
Cl17 -0.00039 0.00082 -0.00094
Cl18 -0.01055 0.00814 -0.02398
Cl19 -0.00021 -0.00010 0.00023
Cl20 -0.00070 -0.00023 0.00040
Cl21 0.00239 -0.02947 -0.03357
Cl22 0.00134 0.00231 0.00003
Cl23 -0.00664 -0.00587 -0.00867
Cl24 0.00049 0.00028 0.00235
Cl25 -0.00102 0.00039 0.00042
Cl26 0.00058 -0.00084 -0.00027
Cl27 0.00033 0.00001 0.00058
Cl28 0.00020 -0.00046 -0.00048
Cl29 -0.00010 0.00108 -0.00018
Cl30 0.00024 -0.00059 0.00108
Cl31 -0.00019 -0.00163 0.00071
Cl32 -0.00129 -0.00069 0.00054
Cl33 -0.00025 0.00077 0.00123
Cl34 0.00011 0.00072 0.00039
Cl35 0.00013 0.00042 0.00000
Cl36 -0.00160 0.00001 0.00218
Rb1 0.00223 0.00166 -0.00271
Rb2 0.00058 -0.00084 0.00299
Rb3 -0.00017 0.00026 -0.00030
Rb4 0.00121 0.00106 -0.00292
Tl1 -0.00048 -0.00211 0.00267
Tl2 0.00118 -0.00033 0.00291
Tl3 -0.00226 0.00110 0.00177
Tl4 -0.00044 -0.00113 -0.00210
V1 -0.00037 -0.00103 -0.00011
V2 -0.01610 -0.00418 -0.01030
V3 0.00029 -0.00017 -0.00034
V4 0.04951 0.05507 0.13823
V5 -0.00019 -0.00003 0.00044
V6 -0.01555 -0.00411 -0.00980
V7 0.00027 -0.00016 0.00119
V8 -0.00098 -0.00061 -0.00063
V9 0.00031 0.00031 -0.00026
V10 -0.00015 -0.00012 -0.00156
V11 0.00030 0.00042 0.00012
V12 -0.00067 -0.00026 -0.00160
K1 -0.00045 -0.00148 -0.00292
K2 0.00035 0.00046 0.00002
K3 -0.00063 0.00157 -0.00147
K4 0.00007 -0.00088 0.00012

V5 moved by 0.01500 -0.00002 -0.00005
Cl1 -0.00037 0.00041 0.00053
Cl2 0.00058 -0.00115 -0.00132
Cl3 0.00071 -0.00053 0.00017
Cl4 0.00076 0.00030 -0.00108
Cl5 -0.00030 0.00120 -0.00169
Cl6 0.00037 -0.00089 0.00064
Cl7 0.00015 -0.00111 0.00075
Cl8 -0.00268 -0.00108 0.00078
Cl9 -0.00031 0.00056 0.00079
Cl10 0.00029 0.00071 0.00028
Cl11 0.00093 0.00024 -0.00050
Cl12 -0.00019 -0.00007 0.00136
Cl13 0.04283 -0.01521 0.00394
Cl14 0.03831 -0.01413 0.00176
Cl15 0.00121 -0.00018 0.00001
Cl16 0.01152 0.00062 -0.00704
Cl17 0.01390 0.01526 0.00059
Cl18 -0.00026 0.00003 0.00026
Cl19 0.01622 0.01447 0.00304
Cl20 0.00945 0.00044 -0.00631
Cl21 -0.00007 -0.00007 0.00046
Cl22 0.00021 0.00183 -0.00001
Cl23 0.00073 0.00008 0.00021
Cl24 -0.00040 0.00015 0.00038
Cl25 -0.00108 -0.00019 -0.00144
Cl26 0.00036 -0.00063 -0.00075
Cl27 0.00055 -0.00054 -0.00098
Cl28 -0.00199 -0.00081 -0.00134
Cl29 -0.00043 0.00089 -0.00083
Cl30 0.00015 -0.00081 0.00012
Cl31 -0.00068 -0.00095 -0.00186
Cl32 -0.00091 -0.00028 0.00032
Cl33 -0.00049 0.00070 -0.00004
Cl34 0.00010 0.00060 -0.00057
Cl35 0.00032 -0.00016 -0.00078
Cl36 -0.00083 -0.00023 0.00053
Rb1 -0.00015 -0.00028 -0.00004
Rb2 0.00402 0.00140 -0.00226
Rb3 -0.00040 -0.00230 -0.00119
Rb4 0.00045 0.00103 -0.00023
Tl1 -0.00099 -0.00003 -0.00048
Tl2 0.00014 0.00020 -0.00061
Tl3 -0.00215 -0.00140 0.00087
Tl4 -0.00319 -0.00163 0.00075
V1 0.00056 0.00015 -0.00004
V2 -0.00019 -0.00020 -0.00080
V3 0.00040 -0.00001 -0.00003
V4 0.00014 -0.00015 -0.00034
V5 -0.14289 -0.01038 -0.01647
V6 -0.00110 -0.00066 -0.00042
V7 0.00485 0.00614 0.01318
V8 0.00025 -0.00056 0.00086
V9 0.00135 0.00047 0.00128
V10 0.00036 0.00040 0.00060
V11 0.00516 0.00588 0.01456
V12 -0.00013 0.00018 0.00034
K1 -0.00016 0.00026 -0.00030
K2 0.00504 0.00167 -0.00050
K3 0.00006 0.00060 0.00017
K4 -0.00010 -0.00027 0.00075

V5 moved by -0.01500 0.00002 0.00005
Cl1 -0.00027 0.00034 0.00083
Cl2 0.00033 0.00051 0.00100
Cl3 0.00108 -0.00040 0.00028
Cl4 0.00086 0.00045 -0.00035
Cl5 0.00045 0.00085 0.00139
Cl6 0.00014 -0.00073 0.00103
Cl7 0.00048 -0.00093 0.00117
Cl8 0.00165 0.00068 0.00058
Cl9 -0.00065 0.00029 0.00144
Cl10 0.00038 0.00086 0.00056
Cl11 0.00069 0.00023 -0.00028
Cl12 -0.00030 0.00055 0.00055
Cl13 -0.04140 0.01427 -0.00275
Cl14 -0.04098 0.01394 -0.00404
Cl15 0.00021 -0.00037 -0.00076
Cl16 -0.01106 -0.00141 0.00630
Cl17 -0.01465 -0.01376 -0.00214
Cl18 0.00089 -0.00170 0.00070
Cl19 -0.01656 -0.01664 -0.00243
Cl20 -0.01096 -0.00105 0.00620
Cl21 -0.00061 0.00113 0.00086
Cl22 0.00001 -0.00005 -0.00069
Cl23 0.00074 -0.00047 0.00016
Cl24 -0.00028 -0.00031 0.00012
Cl25 -0.00087 0.00135 0.00123
Cl26 0.00065 -0.00047 -0.00050
Cl27 0.00024 -0.00055 -0.00040
Cl28 0.00298 0.00091 -0.00156
Cl29 0.00012 0.00118 -0.00055
Cl30 -0.00005 -0.00068 0.00023
Cl31 0.00032 -0.00125 0.00150
Cl32 -0.00071 -0.00010 0.00104
Cl33 -0.00023 0.00005 0.00019
Cl34 -0.00015 0.00082 -0.00072
Cl35 0.00103 0.00035 -0.00128
Cl36 -0.00085 -0.00030 0.00102
Rb1 -0.00056 0.00002 -0.00074
Rb2 -0.00378 -0.00152 0.00274
Rb3 0.00089 0.00193 0.00241
Rb4 -0.00108 -0.00099 -0.00017
Tl1 0.00157 0.00132 0.00018
Tl2 -0.00086 -0.00090 -0.00046
Tl3 0.00119 0.00218 -0.00254
Tl4 0.00255 0.00135 -0.00004
V1 -0.00108 -0.00070 -0.00108
V2 -0.00009 -0.00022 -0.00072
V3 -0.00022 0.00000 -0.00063
V4 -0.00060 -0.00024 -0.00152
V5 0.14365 0.01120 0.01746
V6 0.00076 0.00083 0.00037
V7 -0.00496 -0.00565 -0.01437
V8 -0.00047 -0.00001 0.00084
V9 -0.00059 -0.00050 0.00020
V10 -0.00009 0.00012 0.00067
V11 -0.00507 -0.00576 -0.01287
V12 0.00022 -0.00014 -0.00026
K1 -0.00029 0.00037 -0.00078
K2 -0.00447 -0.00052 0.00156
K3 0.00038 0.00072 -0.00020
K4 0.00031 -0.00047 0.00005

V5 moved by 0.00473 0.01423 -0.00001
Cl1 -0.00048 0.00074 0.00043
Cl2 0.00022 -0.00034 -0.00149
Cl3 0.00082 -0.00056 0.00044
Cl4 0.00081 0.00040 -0.00121
Cl5 -0.00023 0.00215 -0.00077
Cl6 0.00026 -0.00062 0.00086
Cl7 0.00035 -0.00104 0.00045
Cl8 -0.00171 0.00022 0.00001
Cl9 -0.00049 0.00030 0.00143
Cl10 0.00032 0.00043 0.00048
Cl11 0.00084 0.00035 0.00053
Cl12 -0.00061 -0.00071 0.00210
Cl13 -0.00171 0.01158 0.00075
Cl14 -0.00090 0.00973 -0.00075
Cl15 0.00144 -0.00178 -0.00021
Cl16 0.00486 0.00929 -0.00455
Cl17 0.01691 0.04707 0.00175
Cl18 -0.00009 -0.00135 0.00066
Cl19 0.02223 0.05185 0.00528
Cl20 0.00329 0.00856 -0.00426
Cl21 0.00005 -0.00096 0.00032
Cl22 0.00050 0.00027 -0.00017
Cl23 0.00086 -0.00083 0.00023
Cl24 -0.00031 -0.00101 0.00015
Cl25 -0.00129 0.00048 -0.00182
Cl26 0.00020 -0.00038 -0.00098
Cl27 0.00021 -0.00117 -0.00055
Cl28 -0.00082 0.00054 -0.00219
Cl29 -0.00028 0.00085 -0.00111
Cl30 0.00001 -0.00176 0.00007
Cl31 -0.00071 -0.00014 -0.00111
Cl32 -0.00089 -0.00018 -0.00035
Cl33 0.00020 0.00004 0.00030
Cl34 0.00000 0.00068 0.00002
Cl35 -0.00014 -0.00111 -0.00042
Cl36 -0.00089 -0.00035 0.00094
Rb1 -0.00027 -0.00022 -0.00036
Rb2 0.00249 -0.00104 -0.00202
Rb3 -0.00197 0.00088 0.00255
Rb4 0.00101 0.00275 0.00041
Tl1 -0.00148 0.00133 0.00266
Tl2 0.00037 0.00134 -0.00004
Tl3 -0.00162 0.00070 -0.00260
Tl4 -0.00301 0.00299 -0.00414
V1 0.00032 -0.00056 0.00041
V2 -0.00008 -0.00012 -0.00179
V3 0.00024 -0.00016 0.00031
V4 0.00024 0.00088 -0.00081
V5 -0.05528 -0.13465 -0.01244
V6 -0.00111 0.00129 -0.00013
V7 0.00640 -0.00450 0.00917
V8 0.00019 0.00110 0.00095
V9 0.00113 -0.00015 0.00209
V10 0.00029 0.00101 0.00001
V11 0.00691 -0.00488 0.01112
V12 0.00003 0.00021 -0.00041
K1 -0.00023 0.00048 -0.00053
K2 0.00252 -0.00033 -0.00061
K3 0.00008 0.00063 0.00024
K4 -0.00001 -0.00025 0.00072

V5 moved by -0.00473 -0.01423 0.00001
Cl1 -0.00016 0.00002 0.00094
Cl2 0.00069 -0.00029 0.00117
Cl3 0.00098 -0.00036 0.00001
Cl4 0.00081 0.00035 -0.00022
Cl5 0.00039 -0.00010 0.00048
Cl6 0.00024 -0.00100 0.00080
Cl7 0.00028 -0.00100 0.00147
Cl8 0.00068 -0.00062 0.00134
Cl9 -0.00047 0.00056 0.00081
Cl10 0.00036 0.00114 0.00036
Cl11 0.00077 0.00013 -0.00131
Cl12 0.00012 0.00119 -0.00019
Cl13 -0.00047 -0.01098 -0.00029
Cl14 0.00172 -0.01143 -0.00078
Cl15 -0.00002 0.00123 -0.00054
Cl16 -0.00444 -0.01003 0.00380
Cl17 -0.01949 -0.04912 -0.00393
Cl18 0.00073 -0.00032 0.00031
Cl19 -0.02065 -0.05035 -0.00400
Cl20 -0.00476 -0.00924 0.00416
Cl21 -0.00072 0.00204 0.00101
Cl22 -0.00029 0.00150 -0.00054
Cl23 0.00060 0.00044 0.00014
Cl24 -0.00036 0.00085 0.00034
Cl25 -0.00065 0.00068 0.00161
Cl26 0.00082 -0.00072 -0.00026
Cl27 0.00058 0.00007 -0.00083
Cl28 0.00181 -0.00044 -0.00071
Cl29 -0.00002 0.00121 -0.00027
Cl30 0.00008 0.00027 0.00028
Cl31 0.00035 -0.00207 0.00076
Cl32 -0.00073 -0.00021 0.00170
Cl33 -0.00092 0.00071 -0.00016
Cl34 -0.00005 0.00073 -0.00131
Cl35 0.00149 0.00129 -0.00164
Cl36 -0.00079 -0.00019 0.00061
Rb1 -0.00045 -0.00005 -0.00042
Rb2 -0.00224 0.00094 0.00248
Rb3 0.00247 -0.00125 -0.00133
Rb4 -0.00163 -0.00271 -0.00080
Tl1 0.00205 -0.00004 -0.00297
Tl2 -0.00109 -0.00204 -0.00102
Tl3 0.00067 0.00008 0.00094
Tl4 0.00235 -0.00324 0.00483
V1 -0.00084 0.00001 -0.00153
V2 -0.00021 -0.00030 0.00026
V3 -0.00007 0.00016 -0.00097
V4 -0.00070 -0.00127 -0.00106
V5 0.05607 0.13524 0.01339
V6 0.00077 -0.00112 0.00008
V7 -0.00657 0.00492 -0.01045
V8 -0.00041 -0.00167 0.00076
V9 -0.00037 0.00012 -0.00061
V10 -0.00002 -0.00049 0.00127
V11 -0.00676 0.00509 -0.00935
V12 0.00006 -0.00017 0.00049
K1 -0.00023 0.00016 -0.00055
K2 -0.00196 0.00146 0.00167
K3 0.00035 0.00069 -0.00027
K4 0.00022 -0.00050 0.00008

V5 moved by 0.00332 0.00541 0.01359
Cl1 0.00025 -0.00028 -0.00061
Cl2 -0.00034 -0.00177 -0.00157
Cl3 0.00075 -0.00019 0.00003
Cl4 0.00086 -0.00004 -0.00199
Cl5 -0.00126 0.00176 -0.00135
Cl6 0.00035 0.00046 -0.00043
Cl7 0.00034 -0.00142 0.00003
Cl8 -0.00260 -0.00078 0.00112
Cl9 -0.00042 0.00079 0.00045
Cl10 0.00020 0.00074 -0.00004
Cl11 0.00090 0.00088 -0.00101
Cl12 -0.00011 0.00018 0.00169
Cl13 0.00645 0.00224 0.01045
Cl14 0.00700 0.00090 0.00821
Cl15 0.00116 -0.00075 0.00047
Cl16 -0.00329 0.00061 0.04481
Cl17 0.00913 0.02276 0.00909
Cl18 -0.00008 -0.00067 0.00097
Cl19 0.01221 0.02301 0.01233
Cl20 -0.00431 0.00183 0.03743
Cl21 -0.00022 -0.00035 0.00087
Cl22 0.00036 0.00071 0.00069
Cl23 0.00067 -0.00050 0.00029
Cl24 -0.00056 -0.00010 0.00072
Cl25 -0.00193 -0.00098 -0.00190
Cl26 0.00121 -0.00133 -0.00198
Cl27 0.00046 -0.00056 -0.00115
Cl28 -0.00177 -0.00041 -0.00110
Cl29 -0.00044 0.00048 -0.00152
Cl30 0.00005 -0.00140 0.00021
Cl31 -0.00183 -0.00040 -0.00168
Cl32 -0.00080 -0.00053 -0.00119
Cl33 -0.00035 0.00060 0.00026
Cl34 0.00032 0.00197 -0.00107
Cl35 0.00002 -0.00062 -0.00011
Cl36 -0.00078 0.00000 0.00016
Rb1 -0.00029 -0.00048 0.00060
Rb2 -0.00074 -0.00143 -0.00171
Rb3 -0.00215 0.00253 0.00088
Rb4 0.00045 0.00177 -0.00030
Tl1 -0.00172 0.00431 0.00132
Tl2 0.00013 0.00081 -0.00069
Tl3 0.00004 -0.00304 -0.00102
Tl4 -0.00105 -0.00326 -0.00185
V1 0.00050 0.00052 0.00085
V2 -0.00022 -0.00094 -0.00044
V3 0.00032 0.00111 0.00190
V4 0.00011 0.00011 -0.00077
V5 -0.05102 -0.05915 -0.13842
V6 -0.00088 0.00037 -0.00100
V7 0.01546 0.00451 0.00928
V8 0.00030 0.00020 0.00017
V9 0.00122 0.00090 0.00242
V10 0.00009 -0.00005 0.00031
V11 0.01577 0.00421 0.01070
V12 0.00036 -0.00078 0.00155
K1 -0.00027 0.00023 0.00022
K2 0.00130 -0.00025 -0.00120
K3 0.00038 0.00087 0.00315
K4 0.00030 0.00009 0.00247

V5 moved by -0.00332 -0.00541 -0.01359
Cl1 -0.00088 0.00104 0.00197
Cl2 0.00125 0.00113 0.00124
Cl3 0.00105 -0.00073 0.00042
Cl4 0.00076 0.00078 0.00056
Cl5 0.00142 0.00029 0.00105
Cl6 0.00015 -0.00207 0.00209
Cl7 0.00029 -0.00062 0.00189
Cl8 0.00156 0.00037 0.00023
Cl9 -0.00054 0.00007 0.00179
Cl10 0.00047 0.00082 0.00087
Cl11 0.00071 -0.00040 0.00023
Cl12 -0.00038 0.00030 0.00022
Cl13 -0.00854 -0.00175 -0.01002
Cl14 -0.00629 -0.00248 -0.00974
Cl15 0.00027 0.00020 -0.00122
Cl16 0.00333 -0.00162 -0.04201
Cl17 -0.01023 -0.02174 -0.01056
Cl18 0.00071 -0.00100 -0.00001
Cl19 -0.01216 -0.02468 -0.01181
Cl20 0.00317 -0.00228 -0.04093
Cl21 -0.00045 0.00142 0.00045
Cl22 -0.00014 0.00106 -0.00140
Cl23 0.00080 0.00010 0.00008
Cl24 -0.00011 -0.00005 -0.00022
Cl25 -0.00002 0.00214 0.00170
Cl26 -0.00020 0.00023 0.00074
Cl27 0.00034 -0.00053 -0.00023
Cl28 0.00276 0.00051 -0.00180
Cl29 0.00013 0.00159 0.00014
Cl30 0.00005 -0.00008 0.00014
Cl31 0.00146 -0.00181 0.00133
Cl32 -0.00082 0.00014 0.00254
Cl33 -0.00037 0.00016 -0.00011
Cl34 -0.00037 -0.00055 -0.00023
Cl35 0.00133 0.00080 -0.00194
Cl36 -0.00090 -0.00054 0.00139
Rb1 -0.00043 0.00022 -0.00138
Rb2 0.00101 0.00133 0.00216
Rb3 0.00265 -0.00291 0.00035
Rb4 -0.00107 -0.00173 -0.00010
Tl1 0.00229 -0.00301 -0.00162
Tl2 -0.00085 -0.00150 -0.00038
Tl3 -0.00099 0.00381 -0.00066
Tl4 0.00040 0.00298 0.00257
V1 -0.00102 -0.00107 -0.00197
V2 -0.00006 0.00052 -0.00108
V3 -0.00015 -0.00112 -0.00256
V4 -0.00058 -0.00050 -0.00110
V5 0.05193 0.05995 0.13925
V6 0.00054 -0.00020 0.00095
V7 -0.01541 -0.00398 -0.01037
V8 -0.00051 -0.00077 0.00154
V9 -0.00046 -0.00094 -0.00094
V10 0.00017 0.00057 0.00097
V11 -0.01584 -0.00412 -0.00911
V12 -0.00027 0.00082 -0.00147
K1 -0.00019 0.00040 -0.00130
K2 -0.00075 0.00139 0.00227
K3 0.00006 0.00046 -0.00318
K4 -0.00009 -0.00083 -0.00167

V6 moved by 0.01500 -0.00002 -0.00005
Cl1 -0.00015 0.00042 0.00045
Cl2 0.00020 -0.00037 -0.00005
Cl3 0.00080 -0.00123 -0.00105
Cl4 0.00087 0.00045 -0.00089
Cl5 0.00039 0.00132 -0.00014
Cl6 -0.00011 -0.00094 0.00082
Cl7 0.00035 -0.00086 0.00074
Cl8 -0.00077 -0.00042 0.00090
Cl9 -0.00060 0.00025 0.00098
Cl10 -0.00041 0.00110 -0.00094
Cl11 0.00072 0.00014 -0.00068
Cl12 -0.00252 -0.00050 0.00107
Cl13 -0.00043 0.00029 0.00044
Cl14 0.00061 -0.00140 -0.00101
Cl15 0.04096 -0.01501 0.00443
Cl16 0.00007 -0.00011 -0.00019
Cl17 -0.00095 0.00186 -0.00093
Cl18 0.01458 0.01383 0.00180
Cl19 -0.00011 -0.00047 0.00049
Cl20 -0.00066 -0.00013 -0.00018
Cl21 0.03914 -0.01382 0.00345
Cl22 0.01563 0.01609 0.00255
Cl23 0.01072 0.00059 -0.00677
Cl24 0.01075 0.00096 -0.00637
Cl25 -0.00118 0.00053 -0.00015
Cl26 0.00058 -0.00054 -0.00074
Cl27 0.00035 -0.00051 -0.00081
Cl28 0.00029 -0.00030 -0.00106
Cl29 -0.00015 0.00101 -0.00075
Cl30 -0.00037 -0.00068 -0.00134
Cl31 -0.00024 -0.00121 -0.00030
Cl32 -0.00076 -0.00019 0.00063
Cl33 -0.00020 -0.00033 -0.00106
Cl34 -0.00019 0.00059 -0.00082
Cl35 -0.00136 -0.00066 -0.00084
Cl36 -0.00090 -0.00035 0.00049
Rb1 -0.00048 -0.00013 -0.00017
Rb2 0.00088 0.00093 0.00025
Rb3 -0.00085 -0.00132 0.00174
Rb4 0.00356 0.00142 -0.00261
Tl1 -0.00231 -0.00084 0.00024
Tl2 0.00647 0.00085 -0.00196
Tl3 -0.00135 -0.00238 -0.00309
Tl4 -0.00150 -0.00083 0.00000
V1 -0.00027 -0.00028 -0.00067
V2 0.00071 0.00022 -0.00029
V3 -0.00003 0.00005 -0.00011
V4 0.00502 0.00536 0.01246
V5 -0.00050 -0.00028 0.00021
V6 -0.14243 -0.01009 -0.01635
V7 0.00022 0.00003 -0.00046
V8 0.00481 0.00542 0.01411
V9 0.00045 0.00002 0.00062
V10 0.00096 0.00069 0.00108
V11 0.00051 0.00017 0.00150
V12 0.00034 0.00008 0.00026
K1 -0.00044 0.00038 -0.00026
K2 0.00067 0.00102 0.00055
K3 0.00036 0.00055 0.00025
K4 0.00020 -0.00044 0.00055

V6 moved by -0.01500 0.00002 0.00005
Cl1 -0.00048 0.00033 0.00091
Cl2 0.00071 -0.00025 -0.00027
Cl3 0.00100 0.00029 0.00150
Cl4 0.00075 0.00030 -0.00054
Cl5 -0.00023 0.00073 -0.00015
Cl6 0.00061 -0.00067 0.00084
Cl7 0.00028 -0.00118 0.00118
Cl8 -0.00027 0.00002 0.00046
Cl9 -0.00036 0.00061 0.00126
Cl10 0.00108 0.00047 0.00177
Cl11 0.00089 0.00033 -0.00010
Cl12 0.00201 0.00097 0.00084
Cl13 -0.00152 0.00016 0.00006
Cl14 -0.00001 -0.00015 -0.00057
Cl15 -0.04293 0.01587 -0.00587
Cl16 0.00031 -0.00069 -0.00029
Cl17 0.00029 0.00012 -0.00054
Cl18 -0.01385 -0.01503 -0.00074
Cl19 -0.00033 -0.00221 0.00002
Cl20 -0.00077 -0.00049 -0.00017
Cl21 -0.03655 0.01353 -0.00143
Cl22 -0.01551 -0.01481 -0.00336
Cl23 -0.00917 -0.00100 0.00688
Cl24 -0.01151 -0.00111 0.00713
Cl25 -0.00077 0.00062 -0.00007
Cl26 0.00043 -0.00055 -0.00050
Cl27 0.00045 -0.00059 -0.00057
Cl28 0.00069 0.00039 -0.00183
Cl29 -0.00016 0.00106 -0.00064
Cl30 0.00047 -0.00081 0.00169
Cl31 -0.00013 -0.00100 -0.00006
Cl32 -0.00086 -0.00019 0.00072
Cl33 -0.00052 0.00109 0.00121
Cl34 0.00014 0.00083 -0.00048
Cl35 0.00271 0.00084 -0.00122
Cl36 -0.00078 -0.00019 0.00106
Rb1 -0.00024 -0.00013 -0.00061
Rb2 -0.00061 -0.00103 0.00020
Rb3 0.00133 0.00097 -0.00050
Rb4 -0.00414 -0.00136 0.00219
Tl1 0.00287 0.00212 -0.00055
Tl2 -0.00723 -0.00155 0.00089
Tl3 0.00039 0.00317 0.00143
Tl4 0.00085 0.00055 0.00071
V1 -0.00025 -0.00027 -0.00045
V2 -0.00099 -0.00063 -0.00124
V3 0.00020 -0.00006 -0.00055
V4 -0.00538 -0.00567 -0.01418
V5 0.00137 0.00108 0.00077
V6 0.14220 0.01019 0.01632
V7 -0.00043 0.00039 -0.00087
V8 -0.00513 -0.00606 -0.01256
V9 0.00031 -0.00005 0.00086
V10 -0.00069 -0.00018 0.00019
V11 -0.00031 0.00003 0.00033
V12 -0.00025 -0.00004 -0.00018
K1 -0.00002 0.00026 -0.00082
K2 -0.00012 0.00012 0.00051
K3 0.00007 0.00077 -0.00029
K4 0.00001 -0.00030 0.00025

V6 moved by 0.00473 0.01423 -0.00001
Cl1 -0.00048 -0.00025 0.00080
Cl2 0.00098 -0.00080 0.00010
Cl3 0.00059 -0.00055 -0.00141
Cl4 0.00077 0.00029 -0.00059
Cl5 -0.00004 -0.00007 -0.00028
Cl6 0.00032 -0.00099 0.00021
Cl7 0.00037 -0.00106 0.00157
Cl8 -0.00134 -0.00127 0.00138
Cl9 -0.00068 0.00073 0.00066
Cl10 -0.00037 0.00185 -0.00028
Cl11 0.00076 0.00027 -0.00137
Cl12 -0.00144 0.00105 0.00030
Cl13 -0.00015 -0.00121 0.00016
Cl14 0.00078 -0.00233 -0.00110
Cl15 -0.00001 0.01085 0.00003
Cl16 0.00028 -0.00151 -0.00027
Cl17 -0.00073 0.00050 -0.00055
Cl18 0.01988 0.04890 0.00339
Cl19 0.00017 -0.00200 0.00044
Cl20 -0.00062 -0.00084 -0.00009
Cl21 -0.00211 0.01107 0.00059
Cl22 0.01972 0.04940 0.00404
Cl23 0.00475 0.00858 -0.00424
Cl24 0.00420 0.00950 -0.00353
Cl25 -0.00109 0.00050 0.00012
Cl26 0.00056 -0.00059 -0.00036
Cl27 0.00023 -0.00022 -0.00097
Cl28 -0.00009 -0.00079 -0.00026
Cl29 -0.00009 0.00122 -0.00068
Cl30 -0.00036 0.00020 -0.00048
Cl31 -0.00025 -0.00145 -0.00007
Cl32 -0.00078 -0.00010 0.00161
Cl33 -0.00052 0.00044 -0.00133
Cl34 0.00001 0.00064 -0.00114
Cl35 -0.00054 0.00064 -0.00155
Cl36 -0.00087 -0.00024 0.00025
Rb1 -0.00046 -0.00018 -0.00007
Rb2 0.00142 0.00258 0.00083
Rb3 -0.00080 0.00015 -0.00095
Rb4 0.00204 -0.00101 -0.00240
Tl1 -0.00233 0.00371 -0.00455
Tl2 0.00259 -0.00165 -0.00218
Tl3 -0.00343 0.00159 0.00156
Tl4 -0.00205 0.00053 0.00307
V1 -0.00014 0.00052 -0.00114
V2 0.00046 -0.00052 0.00048
V3 0.00008 0.00019 -0.00073
V4 0.00660 -0.00521 0.00907
V5 -0.00056 0.00162 0.00030
V6 -0.05490 -0.13341 -0.01260
V7 0.00021 0.00170 -0.00051
V8 0.00637 -0.00485 0.01046
V9 0.00046 0.00003 -0.00037
V10 0.00077 0.00002 0.00165
V11 0.00065 0.00117 0.00101
V12 0.00021 -0.00015 0.00075
K1 -0.00036 0.00045 -0.00018
K2 0.00095 0.00193 0.00098
K3 0.00030 0.00057 0.00000
K4 0.00012 -0.00018 0.00045

V6 moved by -0.00473 -0.01423 0.00001
Cl1 -0.00015 0.00100 0.00057
Cl2 -0.00007 0.00018 -0.00042
Cl3 0.00121 -0.00038 0.00186
Cl4 0.00085 0.00046 -0.00084
Cl5 0.00020 0.00212 -0.00001
Cl6 0.00019 -0.00062 0.00144
Cl7 0.00026 -0.00098 0.00035
Cl8 0.00030 0.00087 -0.00003
Cl9 -0.00028 0.00012 0.00158
Cl10 0.00105 -0.00029 0.00111
Cl11 0.00086 0.00020 0.00059
Cl12 0.00094 -0.00058 0.00161
Cl13 -0.00180 0.00166 0.00034
Cl14 -0.00018 0.00077 -0.00048
Cl15 0.00167 -0.01155 -0.00075
Cl16 0.00010 0.00071 -0.00021
Cl17 0.00007 0.00148 -0.00092
Cl18 -0.01733 -0.04657 -0.00170
Cl19 -0.00061 -0.00068 0.00007
Cl20 -0.00081 0.00023 -0.00026
Cl21 0.00123 -0.00985 0.00069
Cl22 -0.02149 -0.05178 -0.00549
Cl23 -0.00324 -0.00892 0.00433
Cl24 -0.00492 -0.00971 0.00431
Cl25 -0.00086 0.00065 -0.00034
Cl26 0.00045 -0.00050 -0.00088
Cl27 0.00056 -0.00088 -0.00041
Cl28 0.00107 0.00087 -0.00263
Cl29 -0.00021 0.00085 -0.00070
Cl30 0.00046 -0.00169 0.00082
Cl31 -0.00012 -0.00075 -0.00029
Cl32 -0.00084 -0.00029 -0.00026
Cl33 -0.00019 0.00032 0.00148
Cl34 -0.00006 0.00078 -0.00016
Cl35 0.00189 -0.00046 -0.00051
Cl36 -0.00081 -0.00029 0.00130
Rb1 -0.00026 -0.00008 -0.00071
Rb2 -0.00115 -0.00269 -0.00037
Rb3 0.00127 -0.00050 0.00218
Rb4 -0.00264 0.00104 0.00199
Tl1 0.00291 -0.00245 0.00426
Tl2 -0.00333 0.00096 0.00111
Tl3 0.00246 -0.00081 -0.00321
Tl4 0.00141 -0.00082 -0.00237
V1 -0.00038 -0.00107 0.00002
V2 -0.00074 0.00011 -0.00200
V3 0.00009 -0.00020 0.00008
V4 -0.00701 0.00482 -0.01087
V5 0.00143 -0.00083 0.00068
V6 0.05462 0.13376 0.01256
V7 -0.00042 -0.00128 -0.00082
V8 -0.00663 0.00428 -0.00882
V9 0.00031 -0.00007 0.00185
V10 -0.00050 0.00050 -0.00038
V11 -0.00044 -0.00097 0.00082
V12 -0.00012 0.00019 -0.00067
K1 -0.00009 0.00019 -0.00090
K2 -0.00040 -0.00079 0.00008
K3 0.00014 0.00076 -0.00004
K4 0.00009 -0.00056 0.00036

V6 moved by 0.00332 0.00541 0.01359
Cl1 -0.00026 0.00032 0.00020
Cl2 0.00043 -0.00028 0.00002
Cl3 0.00005 -0.00193 -0.00149
Cl4 0.00086 0.00064 -0.00133
Cl5 -0.00004 0.00026 -0.00021
Cl6 0.00014 -0.00132 -0.00017
Cl7 0.00072 0.00003 0.00068
Cl8 -0.00121 -0.00082 0.00152
Cl9 0.00013 -0.00027 -0.00013
Cl10 -0.00137 0.00160 -0.00085
Cl11 0.00083 -0.00009 -0.00217
Cl12 -0.00235 0.00009 0.00130
Cl13 -0.00052 -0.00046 0.00088
Cl14 0.00049 -0.00174 -0.00055
Cl15 0.00796 0.00162 0.01008
Cl16 0.00012 -0.00081 0.00024
Cl17 -0.00057 0.00115 -0.00029
Cl18 0.01054 0.02187 0.01017
Cl19 0.00008 -0.00163 0.00130
Cl20 -0.00061 -0.00086 -0.00002
Cl21 0.00594 0.00220 0.00941
Cl22 0.01139 0.02373 0.01177
Cl23 -0.00311 0.00119 0.04444
Cl24 -0.00342 0.00077 0.04245
Cl25 -0.00112 0.00087 -0.00025
Cl26 0.00049 -0.00026 -0.00107
Cl27 0.00099 -0.00124 -0.00199
Cl28 0.00045 0.00007 -0.00068
Cl29 -0.00001 0.00234 -0.00196
Cl30 -0.00147 -0.00021 -0.00107
Cl31 -0.00035 -0.00114 -0.00061
Cl32 -0.00072 0.00040 0.00013
Cl33 -0.00112 -0.00100 -0.00140
Cl34 0.00002 0.00025 -0.00157
Cl35 -0.00144 -0.00038 -0.00021
Cl36 -0.00080 -0.00066 -0.00046
Rb1 -0.00018 0.00010 0.00253
Rb2 0.00086 0.00159 0.00018
Rb3 0.00062 -0.00254 0.00046
Rb4 -0.00128 -0.00145 -0.00209
Tl1 -0.00043 -0.00222 -0.00229
Tl2 0.00139 -0.00129 -0.00289
Tl3 -0.00351 0.00365 -0.00065
Tl4 -0.00240 0.00377 0.00174
V1 -0.00029 -0.00044 -0.00081
V2 0.00059 0.00049 0.00081
V3 0.00043 -0.00080 0.00107
V4 0.01538 0.00380 0.00887
V5 -0.00040 0.00081 -0.00051
V6 -0.05066 -0.05874 -0.14185
V7 0.00031 0.00092 -0.00119
V8 0.01547 0.00403 0.01028
V9 0.00035 -0.00081 0.00094
V10 0.00094 0.00112 0.00195
V11 0.00040 0.00043 0.00102
V12 0.00030 0.00108 0.00226
K1 -0.00005 0.00075 0.00159
K2 0.00072 0.00151 0.00046
K3 0.00026 0.00038 0.00085
K4 0.00007 -0.00045 0.00119

V6 moved by -0.00332 -0.00541 -0.01359
Cl1 -0.00037 0.00043 0.00116
Cl2 0.00048 -0.00035 -0.00033
Cl3 0.00175 0.00100 0.00193
Cl4 0.00076 0.00011 -0.00010
Cl5 0.00020 0.00179 -0.00008
Cl6 0.00037 -0.00030 0.00183
Cl7 -0.00009 -0.00207 0.00125
Cl8 0.00018 0.00043 -0.00016
Cl9 -0.00109 0.00112 0.00236
Cl10 0.00204 -0.00003 0.00167
Cl11 0.00078 0.00056 0.00140
Cl12 0.00185 0.00038 0.00060
Cl13 -0.00143 0.00092 -0.00037
Cl14 0.00011 0.00018 -0.00103
Cl15 -0.00640 -0.00221 -0.01078
Cl16 0.00026 0.00001 -0.00072
Cl17 -0.00009 0.00082 -0.00117
Cl18 -0.00946 -0.02259 -0.00919
Cl19 -0.00052 -0.00105 -0.00079
Cl20 -0.00082 0.00024 -0.00033
Cl21 -0.00672 -0.00110 -0.00813
Cl22 -0.01164 -0.02294 -0.01249
Cl23 0.00427 -0.00176 -0.04075
Cl24 0.00311 -0.00075 -0.04527
Cl25 -0.00083 0.00028 0.00003
Cl26 0.00052 -0.00084 -0.00017
Cl27 -0.00019 0.00014 0.00061
Cl28 0.00054 0.00002 -0.00221
Cl29 -0.00030 -0.00027 0.00058
Cl30 0.00157 -0.00129 0.00143
Cl31 -0.00002 -0.00107 0.00025
Cl32 -0.00090 -0.00078 0.00123
Cl33 0.00040 0.00176 0.00156
Cl34 -0.00007 0.00117 0.00027
Cl35 0.00279 0.00057 -0.00184
Cl36 -0.00088 0.00013 0.00201
Rb1 -0.00054 -0.00036 -0.00332
Rb2 -0.00058 -0.00169 0.00027
Rb3 -0.00014 0.00219 0.00078
Rb4 0.00067 0.00150 0.00170
Tl1 0.00100 0.00351 0.00197
Tl2 -0.00211 0.00060 0.00181
Tl3 0.00255 -0.00285 -0.00102
Tl4 0.00176 -0.00406 -0.00104
V1 -0.00022 -0.00011 -0.00032
V2 -0.00087 -0.00090 -0.00233
V3 -0.00025 0.00079 -0.00172
V4 -0.01559 -0.00408 -0.01050
V5 0.00127 -0.00002 0.00149
V6 0.05027 0.05893 0.14180
V7 -0.00052 -0.00049 -0.00015
V8 -0.01595 -0.00471 -0.00883
V9 0.00042 0.00078 0.00054
V10 -0.00068 -0.00060 -0.00069
V11 -0.00020 -0.00023 0.00082
V12 -0.00020 -0.00104 -0.00218
K1 -0.00041 -0.00011 -0.00266
K2 -0.00017 -0.00037 0.00060
K3 0.00018 0.00095 -0.00088
K4 0.00015 -0.00029 -0.00039

V7 moved by 0.01500 -0.00002 -0.00005
Cl1 -0.00259 0.00092 0.00022
Cl2 0.01139 -0.00561 -0.00480
Cl3 0.00055 -0.00015 0.00025
Cl4 0.00071 0.00000 -0.00213
Cl5 0.01581 -0.00818 0.01207
Cl6 0.00028 -0.00145 0.00148
Cl7 -0.00047 -0.00221 0.00021
Cl8 0.04545 0.01444 -0.00785
Cl9 -0.00042 0.00018 0.00110
Cl10 0.00040 0.00070 0.00029
Cl11 0.00076 0.00018 -0.00067
Cl12 -0.00017 -0.00030 0.00097
Cl13 0.00956 -0.00476 -0.00408
Cl14 -0.00206 -0.00012 -0.00124
Cl15 0.00066 -0.00047 -0.00024
Cl16 0.04072 0.01304 -0.00789
Cl17 -0.00081 -0.00023 -0.00170
Cl18 0.00039 -0.00068 0.00048
Cl19 0.01288 -0.01001 0.01049
Cl20 -0.00078 -0.00062 -0.00155
Cl21 -0.00019 0.00100 0.00079
Cl22 -0.00085 0.00018 -0.00022
Cl23 0.00063 0.00004 0.00017
Cl24 -0.00052 0.00001 0.00039
Cl25 -0.00103 0.00040 -0.00041
Cl26 0.00042 -0.00071 -0.00089
Cl27 0.00060 -0.00046 -0.00075
Cl28 0.00037 0.00005 -0.00154
Cl29 -0.00038 0.00103 -0.00087
Cl30 0.00011 -0.00069 0.00005
Cl31 -0.00043 -0.00109 -0.00035
Cl32 -0.00085 -0.00025 0.00081
Cl33 -0.00078 0.00049 0.00003
Cl34 0.00023 0.00082 -0.00080
Cl35 0.00126 0.00018 -0.00080
Cl36 -0.00041 0.00023 0.00001
Rb1 -0.00029 -0.00018 -0.00035
Rb2 0.00467 -0.00169 0.00014
Rb3 0.00012 -0.00008 0.00068
Rb4 -0.00023 0.00017 -0.00012
Tl1 0.00478 -0.00324 -0.00132
Tl2 -0.00190 0.00258 -0.00040
Tl3 -0.00305 0.00167 -0.00141
Tl4 0.00106 -0.00110 0.00166
V1 0.00521 0.00486 0.01360
V2 0.00023 0.00018 -0.00057
V3 0.00104 0.00010 0.00022
V4 -0.00024 -0.00051 -0.00120
V5 0.00528 0.00556 0.01414
V6 0.00015 0.00030 0.00026
V7 -0.14721 -0.00631 -0.01764
V8 -0.00023 -0.00017 0.00054
V9 0.00068 0.00013 0.00082
V10 0.00003 0.00013 0.00096
V11 0.00096 0.00012 0.00154
V12 -0.00065 0.00011 -0.00005
K1 0.00024 0.00003 -0.00021
K2 -0.00020 0.00078 -0.00228
K3 0.00003 0.00085 0.00024
K4 -0.00094 -0.00019 -0.00023

V7 moved by -0.01500 0.00002 0.00005
Cl1 0.00195 -0.00016 0.00114
Cl2 -0.01039 0.00480 0.00430
Cl3 0.00125 -0.00078 0.00020
Cl4 0.00091 0.00075 0.00069
Cl5 -0.01557 0.00996 -0.01198
Cl6 0.00023 -0.00015 0.00018
Cl7 0.00109 0.00016 0.00171
Cl8 -0.04300 -0.01329 0.00869
Cl9 -0.00054 0.00067 0.00113
Cl10 0.00028 0.00087 0.00055
Cl11 0.00085 0.00030 -0.00012
Cl12 -0.00032 0.00077 0.00093
Cl13 -0.01160 0.00539 0.00477
Cl14 0.00267 -0.00143 -0.00034
Cl15 0.00077 -0.00008 -0.00051
Cl16 -0.04374 -0.01538 0.00787
Cl17 0.00016 0.00221 0.00024
Cl18 0.00025 -0.00099 0.00049
Cl19 -0.01340 0.00759 -0.01037
Cl20 -0.00065 -0.00001 0.00121
Cl21 -0.00048 0.00007 0.00053
Cl22 0.00106 0.00160 -0.00048
Cl23 0.00083 -0.00044 0.00021
Cl24 -0.00016 -0.00016 0.00011
Cl25 -0.00092 0.00076 0.00019
Cl26 0.00059 -0.00038 -0.00036
Cl27 0.00020 -0.00064 -0.00063
Cl28 0.00062 0.00004 -0.00135
Cl29 0.00007 0.00104 -0.00051
Cl30 -0.00001 -0.00080 0.00030
Cl31 0.00006 -0.00112 -0.00001
Cl32 -0.00077 -0.00014 0.00053
Cl33 0.00006 0.00027 0.00011
Cl34 -0.00027 0.00060 -0.00050
Cl35 0.00008 0.00000 -0.00125
Cl36 -0.00128 -0.00076 0.00153
Rb1 -0.00042 -0.00008 -0.00043
Rb2 -0.00436 0.00158 0.00032
Rb3 0.00037 -0.00028 0.00056
Rb4 -0.00040 -0.00013 -0.00028
Tl1 -0.00424 0.00456 0.00101
Tl2 0.00118 -0.00327 -0.00067
Tl3 0.00210 -0.00089 -0.00026
Tl4 -0.00170 0.00082 -0.00093
V1 -0.00562 -0.00536 -0.01456
V2 -0.00051 -0.00060 -0.00095
V3 -0.00086 -0.00011 -0.00087
V4 -0.00022 0.00013 -0.00066
V5 -0.00452 -0.00482 -0.01332
V6 -0.00050 -0.00014 -0.00032
V7 0.14691 0.00674 0.01639
V8 0.00003 -0.00040 0.00116
V9 0.00009 -0.00016 0.00066
V10 0.00024 0.00039 0.00031
V11 -0.00076 0.00008 0.00029
V12 0.00074 -0.00007 0.00013
K1 -0.00070 0.00061 -0.00088
K2 0.00075 0.00036 0.00332
K3 0.00041 0.00048 -0.00027
K4 0.00115 -0.00055 0.00104

V7 moved by 0.00473 0.01423 -0.00001
Cl1 -0.00152 0.00212 0.00049
Cl2 -0.00073 0.02802 0.01920
Cl3 0.00116 -0.00114 0.00029
Cl4 0.00044 0.00129 -0.00178
Cl5 -0.00415 0.02380 -0.01430
Cl6 -0.00012 -0.00142 0.00159
Cl7 -0.00044 -0.00132 -0.00002
Cl8 0.02788 0.01866 -0.00517
Cl9 -0.00072 -0.00033 0.00161
Cl10 0.00054 -0.00039 0.00045
Cl11 0.00069 0.00004 0.00019
Cl12 -0.00071 -0.00101 0.00101
Cl13 -0.00300 0.02616 0.01722
Cl14 -0.00117 0.00075 -0.00100
Cl15 0.00046 -0.00170 -0.00057
Cl16 0.02573 0.01745 -0.00569
Cl17 -0.00120 0.00050 -0.00164
Cl18 0.00065 -0.00226 0.00049
Cl19 -0.00420 0.01913 -0.01298
Cl20 -0.00115 0.00056 -0.00135
Cl21 0.00035 -0.00044 0.00068
Cl22 -0.00011 -0.00002 0.00021
Cl23 0.00094 -0.00124 0.00017
Cl24 -0.00040 -0.00061 0.00028
Cl25 -0.00095 0.00045 -0.00072
Cl26 0.00053 -0.00064 -0.00124
Cl27 0.00035 -0.00064 -0.00033
Cl28 0.00124 0.00005 -0.00245
Cl29 -0.00024 0.00115 -0.00108
Cl30 -0.00001 -0.00109 0.00027
Cl31 -0.00033 -0.00094 -0.00057
Cl32 -0.00010 -0.00020 -0.00038
Cl33 -0.00009 0.00026 0.00039
Cl34 0.00004 0.00066 -0.00023
Cl35 0.00055 -0.00038 -0.00013
Cl36 -0.00095 -0.00049 0.00139
Rb1 -0.00045 0.00031 -0.00041
Rb2 0.00047 -0.00093 0.00041
Rb3 0.00044 0.00108 0.00202
Rb4 -0.00032 0.00076 -0.00009
Tl1 -0.00160 -0.00034 0.00004
Tl2 0.00053 0.00443 -0.00115
Tl3 0.00044 0.00680 -0.00229
Tl4 -0.00112 0.00028 -0.00133
V1 0.00654 -0.00550 0.00933
V2 0.00017 0.00100 -0.00099
V3 0.00034 -0.00063 0.00050
V4 -0.00054 0.00129 -0.00118
V5 0.00756 -0.00454 0.01048
V6 -0.00024 0.00170 0.00023
V7 -0.05285 -0.12944 -0.01171
V8 0.00003 0.00061 0.00047
V9 0.00046 -0.00005 0.00217
V10 0.00011 0.00042 -0.00038
V11 0.00038 -0.00056 0.00173
V12 0.00004 0.00044 -0.00071
K1 -0.00043 0.00019 -0.00113
K2 0.00032 -0.00129 -0.00120
K3 0.00043 0.00128 0.00099
K4 0.00002 -0.00209 -0.00009

V7 moved by -0.00473 -0.01423 0.00001
Cl1 0.00089 -0.00137 0.00087
Cl2 0.00144 -0.02758 -0.01820
Cl3 0.00064 0.00021 0.00016
Cl4 0.00118 -0.00055 0.00034
Cl5 0.00463 -0.02194 0.01447
Cl6 0.00063 -0.00019 0.00006
Cl7 0.00107 -0.00071 0.00194
Cl8 -0.02725 -0.01859 0.00630
Cl9 -0.00023 0.00119 0.00063
Cl10 0.00014 0.00196 0.00038
Cl11 0.00092 0.00043 -0.00098
Cl12 0.00023 0.00149 0.00090
Cl13 0.00125 -0.02671 -0.01799
Cl14 0.00178 -0.00230 -0.00058
Cl15 0.00096 0.00115 -0.00017
Cl16 -0.02699 -0.01871 0.00542
Cl17 0.00054 0.00147 0.00018
Cl18 -0.00001 0.00059 0.00048
Cl19 0.00348 -0.02165 0.01307
Cl20 -0.00028 -0.00117 0.00101
Cl21 -0.00101 0.00151 0.00065
Cl22 0.00033 0.00181 -0.00092
Cl23 0.00052 0.00085 0.00020
Cl24 -0.00028 0.00045 0.00022
Cl25 -0.00099 0.00071 0.00050
Cl26 0.00047 -0.00045 -0.00001
Cl27 0.00044 -0.00046 -0.00105
Cl28 -0.00026 0.00004 -0.00044
Cl29 -0.00007 0.00091 -0.00030
Cl30 0.00011 -0.00040 0.00008
Cl31 -0.00004 -0.00126 0.00022
Cl32 -0.00152 -0.00019 0.00173
Cl33 -0.00063 0.00050 -0.00025
Cl34 -0.00008 0.00076 -0.00106
Cl35 0.00079 0.00056 -0.00192
Cl36 -0.00073 -0.00005 0.00016
Rb1 -0.00027 -0.00057 -0.00037
Rb2 -0.00018 0.00082 0.00005
Rb3 0.00005 -0.00143 -0.00078
Rb4 -0.00031 -0.00072 -0.00032
Tl1 0.00217 0.00161 -0.00035
Tl2 -0.00123 -0.00509 0.00009
Tl3 -0.00140 -0.00609 0.00064
Tl4 0.00048 -0.00056 0.00206
V1 -0.00701 0.00495 -0.01040
V2 -0.00046 -0.00141 -0.00054
V3 -0.00017 0.00063 -0.00116
V4 0.00008 -0.00167 -0.00068
V5 -0.00674 0.00532 -0.00955
V6 -0.00011 -0.00153 -0.00029
V7 0.05257 0.12988 0.01027
V8 -0.00024 -0.00119 0.00123
V9 0.00031 0.00001 -0.00069
V10 0.00016 0.00010 0.00165
V11 -0.00018 0.00075 0.00010
V12 0.00005 -0.00040 0.00080
K1 -0.00003 0.00044 0.00004
K2 0.00022 0.00243 0.00226
K3 0.00000 0.00004 -0.00103
K4 0.00019 0.00135 0.00090

V7 moved by 0.00332 0.00541 0.01359
Cl1 -0.00254 0.00091 0.00062
Cl2 -0.00232 0.02936 0.03468
Cl3 0.00037 0.00018 0.00045
Cl4 -0.00016 0.00028 -0.00288
Cl5 0.01150 -0.00814 0.02483
Cl6 0.00022 -0.00052 0.00107
Cl7 -0.00108 -0.00239 0.00068
Cl8 0.00715 0.00549 0.00961
Cl9 -0.00070 0.00000 0.00112
Cl10 0.00046 -0.00067 0.00064
Cl11 0.00076 0.00026 -0.00142
Cl12 -0.00021 -0.00023 0.00143
Cl13 -0.00504 0.02623 0.03087
Cl14 -0.00183 -0.00017 -0.00086
Cl15 0.00046 -0.00093 0.00027
Cl16 0.00746 0.00504 0.00757
Cl17 -0.00187 -0.00047 -0.00112
Cl18 0.00074 -0.00186 0.00137
Cl19 0.00812 -0.00960 0.02117
Cl20 -0.00159 -0.00032 -0.00242
Cl21 -0.00002 0.00067 0.00163
Cl22 -0.00015 0.00039 0.00067
Cl23 0.00072 -0.00064 0.00069
Cl24 -0.00047 -0.00007 0.00038
Cl25 -0.00096 -0.00004 -0.00138
Cl26 0.00050 -0.00102 -0.00182
Cl27 0.00058 -0.00026 -0.00126
Cl28 0.00119 -0.00030 -0.00288
Cl29 -0.00038 0.00094 -0.00165
Cl30 0.00000 -0.00077 -0.00029
Cl31 -0.00047 -0.00114 -0.00114
Cl32 -0.00013 -0.00053 -0.00049
Cl33 -0.00080 0.00074 -0.00027
Cl34 0.00004 0.00119 -0.00144
Cl35 0.00118 0.00062 -0.00084
Cl36 -0.00051 0.00028 -0.00020
Rb1 -0.00046 0.00003 0.00015
Rb2 0.00086 -0.00054 -0.00180
Rb3 0.00044 0.00154 0.00279
Rb4 -0.00030 0.00050 -0.00002
Tl1 -0.00147 0.00072 -0.00365
Tl2 0.00046 0.00248 -0.00338
Tl3 -0.00102 0.00130 -0.00450
Tl4 0.00111 -0.00168 0.00274
V1 0.01554 0.00352 0.00955
V2 0.00060 0.00025 -0.00051
V3 0.00098 0.00034 0.00133
V4 -0.00069 0.00018 -0.00277
V5 0.01603 0.00422 0.01026
V6 0.00002 0.00081 -0.00050
V7 -0.05093 -0.05512 -0.14332
V8 -0.00025 -0.00025 0.00060
V9 0.00068 0.00044 0.00306
V10 0.00022 -0.00010 0.00157
V11 0.00086 0.00042 0.00250
V12 -0.00027 -0.00034 0.00087
K1 0.00021 -0.00023 0.00040
K2 -0.00201 -0.00115 0.00222
K3 0.00042 0.00164 0.00185
K4 -0.00127 -0.00149 0.00317

V7 moved by -0.00332 -0.00541 -0.01359
Cl1 0.00190 -0.00016 0.00074
Cl2 0.00291 -0.02756 -0.03270
Cl3 0.00143 -0.00111 0.00000
Cl4 0.00178 0.00047 0.00144
Cl5 -0.01089 0.00949 -0.02445
Cl6 0.00029 -0.00109 0.00059
Cl7 0.00170 0.00034 0.00124
Cl8 -0.00834 -0.00597 -0.00827
Cl9 -0.00026 0.00085 0.00111
Cl10 0.00021 0.00224 0.00020
Cl11 0.00085 0.00022 0.00064
Cl12 -0.00028 0.00071 0.00048
Cl13 0.00343 -0.02812 -0.03260
Cl14 0.00244 -0.00139 -0.00072
Cl15 0.00097 0.00038 -0.00102
Cl16 -0.00695 -0.00578 -0.00802
Cl17 0.00121 0.00245 -0.00033
Cl18 -0.00011 0.00019 -0.00041
Cl19 -0.00901 0.00759 -0.02134
Cl20 0.00016 -0.00030 0.00208
Cl21 -0.00065 0.00039 -0.00031
Cl22 0.00036 0.00139 -0.00138
Cl23 0.00075 0.00024 -0.00032
Cl24 -0.00021 -0.00009 0.00011
Cl25 -0.00099 0.00119 0.00117
Cl26 0.00051 -0.00008 0.00057
Cl27 0.00022 -0.00083 -0.00012
Cl28 -0.00020 0.00040 -0.00001
Cl29 0.00008 0.00112 0.00027
Cl30 0.00010 -0.00071 0.00064
Cl31 0.00011 -0.00106 0.00079
Cl32 -0.00149 0.00015 0.00184
Cl33 0.00007 0.00002 0.00041
Cl34 -0.00008 0.00023 0.00014
Cl35 0.00017 -0.00044 -0.00121
Cl36 -0.00117 -0.00081 0.00175
Rb1 -0.00026 -0.00029 -0.00093
Rb2 -0.00058 0.00043 0.00226
Rb3 0.00004 -0.00190 -0.00155
Rb4 -0.00033 -0.00046 -0.00038
Tl1 0.00203 0.00056 0.00333
Tl2 -0.00117 -0.00317 0.00231
Tl3 0.00006 -0.00052 0.00283
Tl4 -0.00175 0.00140 -0.00201
V1 -0.01579 -0.00398 -0.01042
V2 -0.00089 -0.00067 -0.00102
V3 -0.00081 -0.00035 -0.00198
V4 0.00024 -0.00056 0.00091
V5 -0.01543 -0.00353 -0.00954
V6 -0.00036 -0.00064 0.00044
V7 0.05072 0.05551 0.14192
V8 0.00004 -0.00032 0.00111
V9 0.00009 -0.00047 -0.00158
V10 0.00005 0.00061 -0.00030
V11 -0.00067 -0.00022 -0.00067
V12 0.00037 0.00038 -0.00079
K1 -0.00067 0.00086 -0.00149
K2 0.00256 0.00230 -0.00118
K3 0.00002 -0.00031 -0.00189
K4 0.00148 0.00074 -0.00235

V8 moved by 0.01500 -0.00002 -0.00005
Cl1 -0.00010 0.00043 0.00062
Cl2 -0.00004 -0.00032 -0.00020
Cl3 0.00084 -0.00063 -0.00009
Cl4 0.00124 0.00085 -0.00146
Cl5 0.00015 0.00110 -0.00029
Cl6 0.00002 -0.00080 0.00066
Cl7 0.00082 -0.00121 0.00119
Cl8 0.00008 -0.00016 0.00079
Cl9 -0.00056 0.00031 0.00090
Cl10 -0.00004 0.00089 0.00033
Cl11 0.00074 0.00018 -0.00020
Cl12 -0.00038 0.00030 0.00079
Cl13 -0.00092 0.00005 0.00024
Cl14 0.00018 -0.00025 -0.00073
Cl15 0.01098 -0.00529 -0.00445
Cl16 0.00001 -0.00033 -0.00015
Cl17 -0.00039 0.00120 -0.00066
Cl18 -0.00017 -0.00207 -0.00061
Cl19 -0.00127 -0.00204 0.00042
Cl20 -0.00093 0.00011 -0.00015
Cl21 -0.00260 0.00117 0.00014
Cl22 0.01351 -0.00804 0.01031
Cl23 0.00072 -0.00052 -0.00129
Cl24 0.04351 0.01538 -0.00814
Cl25 -0.00142 0.00095 -0.00005
Cl26 0.00066 -0.00074 -0.00060
Cl27 -0.00192 0.00001 -0.00108
Cl28 0.00024 -0.00028 -0.00132
Cl29 -0.00015 0.00038 0.00010
Cl30 0.01566 -0.01010 0.01204
Cl31 -0.00025 -0.00114 -0.00015
Cl32 -0.00083 -0.00026 0.00046
Cl33 0.01051 -0.00462 -0.00420
Cl34 -0.00091 -0.00043 -0.00151
Cl35 0.04338 0.01406 -0.00806
Cl36 -0.00095 -0.00065 -0.00062
Rb1 -0.00057 0.00006 -0.00020
Rb2 0.00024 0.00009 0.00037
Rb3 -0.00162 0.00080 0.00008
Rb4 0.00430 -0.00161 -0.00031
Tl1 0.00165 -0.00030 0.00120
Tl2 -0.00108 0.00006 -0.00435
Tl3 -0.00067 0.00036 -0.00086
Tl4 0.00433 -0.00420 -0.00084
V1 -0.00035 -0.00029 -0.00019
V2 0.00017 -0.00014 -0.00071
V3 -0.00071 0.00019 -0.00058
V4 0.00067 -0.00020 -0.00019
V5 0.00080 0.00059 0.00077
V6 0.00486 0.00530 0.01407
V7 -0.00024 0.00040 -0.00087
V8 -0.14779 -0.00721 -0.01689
V9 0.00078 0.00034 0.00073
V10 0.00563 0.00545 0.01452
V11 0.00033 -0.00028 0.00059
V12 0.00103 0.00006 0.00053
K1 -0.00131 0.00050 -0.00122
K2 -0.00079 0.00256 0.00065
K3 0.00032 0.00061 -0.00003
K4 0.00062 -0.00066 0.00072

V8 moved by -0.01500 0.00002 0.00005
Cl1 -0.00054 0.00032 0.00074
Cl2 0.00095 -0.00031 -0.00012
Cl3 0.00096 -0.00030 0.00054
Cl4 0.00038 -0.00010 0.00003
Cl5 0.00001 0.00095 0.00000
Cl6 0.00049 -0.00081 0.00100
Cl7 -0.00020 -0.00083 0.00074
Cl8 -0.00110 -0.00023 0.00056
Cl9 -0.00039 0.00054 0.00134
Cl10 0.00072 0.00067 0.00050
Cl11 0.00088 0.00029 -0.00057
Cl12 -0.00012 0.00018 0.00111
Cl13 -0.00104 0.00041 0.00026
Cl14 0.00042 -0.00129 -0.00085
Cl15 -0.00947 0.00458 0.00353
Cl16 0.00037 -0.00047 -0.00033
Cl17 -0.00028 0.00077 -0.00080
Cl18 0.00079 0.00039 0.00157
Cl19 0.00084 -0.00064 0.00008
Cl20 -0.00050 -0.00073 -0.00020
Cl21 0.00192 -0.00009 0.00118
Cl22 -0.01320 0.00955 -0.01062
Cl23 0.00074 0.00013 0.00165
Cl24 -0.04076 -0.01401 0.00818
Cl25 -0.00054 0.00021 -0.00017
Cl26 0.00035 -0.00036 -0.00065
Cl27 0.00272 -0.00111 -0.00030
Cl28 0.00074 0.00037 -0.00157
Cl29 -0.00015 0.00168 -0.00148
Cl30 -0.01564 0.00888 -0.01208
Cl31 -0.00011 -0.00107 -0.00021
Cl32 -0.00079 -0.00012 0.00090
Cl33 -0.01132 0.00555 0.00453
Cl34 0.00087 0.00186 0.00021
Cl35 -0.04552 -0.01543 0.00653
Cl36 -0.00073 0.00011 0.00217
Rb1 -0.00014 -0.00032 -0.00058
Rb2 0.00004 -0.00019 0.00008
Rb3 0.00210 -0.00115 0.00116
Rb4 -0.00495 0.00166 -0.00010
Tl1 -0.00108 0.00158 -0.00152
Tl2 0.00036 -0.00076 0.00330
Tl3 -0.00028 0.00041 -0.00082
Tl4 -0.00494 0.00390 0.00156
V1 -0.00017 -0.00026 -0.00093
V2 -0.00045 -0.00028 -0.00082
V3 0.00088 -0.00020 -0.00008
V4 -0.00113 -0.00019 -0.00167
V5 0.00008 0.00020 0.00021
V6 -0.00508 -0.00508 -0.01397
V7 0.00002 0.00003 -0.00047
V8 0.14763 0.00665 0.01850
V9 0.00000 -0.00037 0.00075
V10 -0.00548 -0.00498 -0.01340
V11 -0.00013 0.00048 0.00124
V12 -0.00094 -0.00002 -0.00046
K1 0.00085 0.00013 0.00013
K2 0.00133 -0.00143 0.00041
K3 0.00012 0.00072 0.00000
K4 -0.00040 -0.00008 0.00008

V8 moved by 0.00473 0.01423 -0.00001
Cl1 -0.00038 0.00025 0.00099
Cl2 0.00078 -0.00042 0.00007
Cl3 0.00087 -0.00053 -0.00036
Cl4 0.00068 0.00012 -0.00016
Cl5 -0.00019 0.00032 -0.00014
Cl6 0.00033 -0.00066 0.00030
Cl7 0.00043 -0.00124 0.00144
Cl8 -0.00071 -0.00048 0.00155
Cl9 -0.00040 0.00050 0.00050
Cl10 0.00008 0.00101 0.00013
Cl11 0.00152 0.00026 -0.00142
Cl12 0.00035 0.00052 0.00002
Cl13 -0.00096 -0.00073 0.00009
Cl14 0.00094 -0.00177 -0.00072
Cl15 -0.00106 0.02551 0.01527
Cl16 0.00022 -0.00105 -0.00015
Cl17 -0.00004 -0.00042 -0.00068
Cl18 -0.00052 -0.00130 -0.00050
Cl19 -0.00037 -0.00229 0.00084
Cl20 -0.00070 -0.00097 -0.00012
Cl21 -0.00181 0.00199 0.00041
Cl22 -0.00383 0.02117 -0.01313
Cl23 0.00035 0.00064 -0.00102
Cl24 0.02650 0.01859 -0.00564
Cl25 -0.00073 -0.00012 -0.00003
Cl26 0.00045 -0.00108 -0.00043
Cl27 -0.00080 0.00121 -0.00086
Cl28 0.00013 -0.00073 -0.00128
Cl29 -0.00049 0.00036 0.00005
Cl30 -0.00406 0.02248 -0.01416
Cl31 -0.00006 -0.00227 -0.00010
Cl32 -0.00090 -0.00042 0.00126
Cl33 -0.00110 0.02769 0.01734
Cl34 -0.00089 0.00046 -0.00174
Cl35 0.02745 0.01916 -0.00606
Cl36 -0.00119 0.00072 -0.00030
Rb1 -0.00013 0.00047 0.00071
Rb2 0.00019 0.00061 0.00034
Rb3 0.00076 0.00466 -0.00064
Rb4 0.00006 -0.00085 0.00004
Tl1 -0.00055 0.00113 -0.00181
Tl2 -0.00026 -0.00281 -0.00278
Tl3 -0.00027 0.00248 0.00140
Tl4 -0.00216 -0.00127 0.00047
V1 -0.00020 0.00002 -0.00143
V2 -0.00008 -0.00041 0.00054
V3 0.00008 0.00052 -0.00102
V4 0.00015 -0.00089 -0.00010
V5 0.00029 0.00193 0.00057
V6 0.00688 -0.00465 0.01020
V7 -0.00004 0.00114 -0.00107
V8 -0.05336 -0.12874 -0.00825
V9 0.00061 0.00119 0.00044
V10 0.00701 -0.00522 0.01053
V11 -0.00008 0.00155 0.00065
V12 0.00028 -0.00073 0.00094
K1 -0.00032 -0.00142 -0.00101
K2 0.00116 0.00415 0.00022
K3 0.00016 0.00110 0.00000
K4 -0.00011 -0.00045 -0.00013

V8 moved by -0.00473 -0.01423 0.00001
Cl1 -0.00025 0.00051 0.00037
Cl2 0.00014 -0.00021 -0.00039
Cl3 0.00092 -0.00040 0.00081
Cl4 0.00094 0.00063 -0.00128
Cl5 0.00035 0.00173 -0.00015
Cl6 0.00017 -0.00095 0.00136
Cl7 0.00020 -0.00079 0.00049
Cl8 -0.00032 0.00009 -0.00020
Cl9 -0.00056 0.00036 0.00174
Cl10 0.00060 0.00055 0.00071
Cl11 0.00009 0.00022 0.00064
Cl12 -0.00084 -0.00005 0.00188
Cl13 -0.00100 0.00118 0.00041
Cl14 -0.00035 0.00023 -0.00086
Cl15 0.00228 -0.02505 -0.01478
Cl16 0.00016 0.00025 -0.00033
Cl17 -0.00062 0.00238 -0.00078
Cl18 0.00115 -0.00038 0.00146
Cl19 -0.00006 -0.00040 -0.00033
Cl20 -0.00073 0.00035 -0.00023
Cl21 0.00113 -0.00092 0.00091
Cl22 0.00433 -0.01954 0.01283
Cl23 0.00112 -0.00104 0.00138
Cl24 -0.02556 -0.01829 0.00594
Cl25 -0.00122 0.00128 -0.00018
Cl26 0.00055 -0.00002 -0.00081
Cl27 0.00160 -0.00230 -0.00051
Cl28 0.00085 0.00082 -0.00161
Cl29 0.00018 0.00171 -0.00142
Cl30 0.00386 -0.02378 0.01407
Cl31 -0.00030 0.00006 -0.00026
Cl32 -0.00073 0.00004 0.00010
Cl33 0.00058 -0.02799 -0.01850
Cl34 0.00084 0.00096 0.00045
Cl35 -0.02776 -0.01944 0.00423
Cl36 -0.00049 -0.00125 0.00186
Rb1 -0.00059 -0.00074 -0.00149
Rb2 0.00009 -0.00071 0.00012
Rb3 -0.00026 -0.00494 0.00186
Rb4 -0.00069 0.00089 -0.00044
Tl1 0.00111 0.00016 0.00149
Tl2 -0.00046 0.00212 0.00172
Tl3 -0.00068 -0.00171 -0.00308
Tl4 0.00152 0.00100 0.00024
V1 -0.00032 -0.00057 0.00032
V2 -0.00021 -0.00001 -0.00207
V3 0.00010 -0.00053 0.00036
V4 -0.00061 0.00051 -0.00176
V5 0.00058 -0.00113 0.00041
V6 -0.00717 0.00483 -0.01019
V7 -0.00018 -0.00071 -0.00027
V8 0.05323 0.12815 0.01007
V9 0.00016 -0.00122 0.00104
V10 -0.00679 0.00573 -0.00931
V11 0.00028 -0.00135 0.00118
V12 -0.00019 0.00077 -0.00086
K1 -0.00013 0.00206 -0.00008
K2 -0.00063 -0.00304 0.00083
K3 0.00027 0.00022 -0.00004
K4 0.00032 -0.00029 0.00094

V8 moved by 0.00332 0.00541 0.01359
Cl1 -0.00020 0.00063 0.00002
Cl2 0.00020 0.00030 -0.00072
Cl3 0.00089 -0.00104 -0.00105
Cl4 0.00111 0.00092 -0.00190
Cl5 -0.00025 0.00056 -0.00075
Cl6 0.00024 -0.00089 -0.00043
Cl7 0.00020 -0.00052 -0.00001
Cl8 -0.00013 0.00041 0.00057
Cl9 -0.00044 0.00010 -0.00023
Cl10 0.00023 0.00061 -0.00069
Cl11 0.00148 -0.00011 -0.00165
Cl12 0.00031 -0.00003 -0.00036
Cl13 -0.00095 -0.00030 0.00056
Cl14 0.00050 -0.00065 0.00026
Cl15 -0.00285 0.02684 0.02887
Cl16 0.00021 -0.00053 -0.00004
Cl17 0.00017 0.00004 0.00019
Cl18 -0.00110 -0.00219 0.00004
Cl19 -0.00027 -0.00196 0.00134
Cl20 -0.00078 -0.00061 0.00049
Cl21 -0.00221 0.00102 0.00072
Cl22 0.00963 -0.00847 0.02146
Cl23 0.00001 -0.00027 -0.00196
Cl24 0.00678 0.00544 0.00804
Cl25 -0.00157 0.00126 0.00012
Cl26 0.00042 -0.00084 -0.00085
Cl27 -0.00191 -0.00004 -0.00083
Cl28 0.00033 -0.00025 -0.00082
Cl29 -0.00006 0.00133 -0.00062
Cl30 0.01078 -0.00985 0.02446
Cl31 0.00001 -0.00262 -0.00002
Cl32 -0.00083 -0.00020 -0.00044
Cl33 -0.00244 0.02745 0.03157
Cl34 -0.00169 -0.00056 -0.00125
Cl35 0.00828 0.00586 0.00804
Cl36 -0.00184 -0.00035 -0.00158
Rb1 -0.00015 0.00088 0.00169
Rb2 0.00022 0.00033 0.00040
Rb3 -0.00027 0.00040 -0.00206
Rb4 0.00052 -0.00056 -0.00227
Tl1 0.00160 -0.00072 0.00215
Tl2 -0.00331 -0.00259 0.00178
Tl3 -0.00028 0.00311 0.00252
Tl4 -0.00216 0.00002 -0.00318
V1 -0.00001 -0.00055 0.00067
V2 0.00013 0.00020 0.00153
V3 -0.00021 -0.00036 0.00074
V4 0.00048 0.00015 0.00059
V5 0.00043 0.00109 -0.00017
V6 0.01526 0.00405 0.00994
V7 -0.00038 0.00032 -0.00092
V8 -0.05185 -0.05319 -0.13944
V9 0.00111 0.00045 0.00094
V10 0.01595 0.00408 0.01062
V11 -0.00024 0.00047 -0.00106
V12 0.00101 0.00029 0.00201
K1 -0.00167 -0.00081 0.00239
K2 0.00088 0.00256 -0.00155
K3 0.00013 0.00083 0.00063
K4 0.00054 -0.00092 0.00154

V8 moved by -0.00332 -0.00541 -0.01359
Cl1 -0.00043 0.00012 0.00134
Cl2 0.00071 -0.00092 0.00040
Cl3 0.00091 0.00011 0.00150
Cl4 0.00051 -0.00017 0.00047
Cl5 0.00041 0.00149 0.00046
Cl6 0.00026 -0.00072 0.00209
Cl7 0.00043 -0.00151 0.00193
Cl8 -0.00090 -0.00080 0.00078
Cl9 -0.00052 0.00075 0.00247
Cl10 0.00045 0.00095 0.00152
Cl11 0.00013 0.00059 0.00087
Cl12 -0.00081 0.00051 0.00227
Cl13 -0.00100 0.00076 -0.00006
Cl14 0.00009 -0.00089 -0.00184
Cl15 0.00395 -0.02512 -0.02749
Cl16 0.00017 -0.00027 -0.00044
Cl17 -0.00083 0.00193 -0.00165
Cl18 0.00173 0.00051 0.00092
Cl19 -0.00017 -0.00072 -0.00083
Cl20 -0.00065 0.00000 -0.00084
Cl21 0.00153 0.00005 0.00060
Cl22 -0.00895 0.00956 -0.02147
Cl23 0.00146 -0.00013 0.00232
Cl24 -0.00759 -0.00566 -0.00756
Cl25 -0.00038 -0.00011 -0.00034
Cl26 0.00059 -0.00026 -0.00040
Cl27 0.00271 -0.00106 -0.00055
Cl28 0.00065 0.00035 -0.00207
Cl29 -0.00024 0.00074 -0.00076
Cl30 -0.01114 0.00907 -0.02480
Cl31 -0.00038 0.00042 -0.00033
Cl32 -0.00079 -0.00018 0.00180
Cl33 0.00204 -0.02909 -0.03370
Cl34 0.00165 0.00200 -0.00004
Cl35 -0.00678 -0.00560 -0.01007
Cl36 0.00016 -0.00018 0.00314
Rb1 -0.00056 -0.00114 -0.00247
Rb2 0.00006 -0.00043 0.00006
Rb3 0.00076 -0.00075 0.00329
Rb4 -0.00115 0.00060 0.00187
Tl1 -0.00103 0.00201 -0.00247
Tl2 0.00258 0.00189 -0.00282
Tl3 -0.00067 -0.00235 -0.00420
Tl4 0.00151 -0.00029 0.00390
V1 -0.00051 0.00000 -0.00179
V2 -0.00042 -0.00061 -0.00305
V3 0.00038 0.00035 -0.00140
V4 -0.00093 -0.00053 -0.00245
V5 0.00045 -0.00029 0.00116
V6 -0.01532 -0.00379 -0.00973
V7 0.00016 0.00011 -0.00042
V8 0.05162 0.05270 0.14124
V9 -0.00033 -0.00048 0.00054
V10 -0.01595 -0.00365 -0.00960
V11 0.00045 -0.00027 0.00289
V12 -0.00093 -0.00025 -0.00193
K1 0.00122 0.00145 -0.00349
K2 -0.00035 -0.00143 0.00261
K3 0.00030 0.00049 -0.00067
K4 -0.00032 0.00018 -0.00073

V9 moved by 0.01500 -0.00002 -0.00005
Cl1 -0.00042 -0.00034 -0.00074
Cl2 0.00038 -0.00040 -0.00029
Cl3 0.00094 -0.00056 0.00012
Cl4 -0.00187 -0.00051 -0.00058
Cl5 -0.00018 0.00086 -0.00028
Cl6 0.00036 -0.00096 0.00073
Cl7 -0.00033 -0.00081 -0.00090
Cl8 -0.00059 -0.00027 0.00029
Cl9 -0.00081 0.00082 0.00093
Cl10 0.00033 0.00066 0.00066
Cl11 0.00038 -0.00006 -0.00012
Cl12 -0.00027 0.00029 0.00077
Cl13 -0.00107 0.00025 0.00016
Cl14 0.00021 -0.00158 -0.00205
Cl15 0.00052 -0.00035 -0.00048
Cl16 0.00011 -0.00045 -0.00061
Cl17 -0.00092 0.00104 -0.00238
Cl18 0.00036 -0.00086 0.00042
Cl19 -0.00045 -0.00144 0.00008
Cl20 -0.00308 -0.00120 -0.00001
Cl21 -0.00032 0.00057 0.00053
Cl22 0.00006 0.00074 -0.00047
Cl23 0.00085 -0.00017 0.00007
Cl24 -0.00050 -0.00051 0.00063
Cl25 0.04459 -0.01601 0.00402
Cl26 0.03836 -0.01486 0.00198
Cl27 0.00096 -0.00040 -0.00035
Cl28 0.01192 0.00080 -0.00773
Cl29 0.01341 0.01340 0.00030
Cl30 -0.00065 0.00015 -0.00004
Cl31 0.01595 0.01413 0.00191
Cl32 0.00942 0.00042 -0.00545
Cl33 -0.00011 -0.00031 -0.00012
Cl34 -0.00004 0.00179 -0.00041
Cl35 0.00075 0.00024 -0.00110
Cl36 -0.00080 -0.00009 0.00088
Rb1 -0.00238 -0.00126 -0.00017
Rb2 -0.00007 0.00000 0.00055
Rb3 0.00423 0.00133 -0.00207
Rb4 -0.00139 -0.00125 0.00110
Tl1 0.00007 0.00059 -0.00006
Tl2 -0.00005 -0.00058 -0.00004
Tl3 -0.00041 0.00030 -0.00054
Tl4 0.00025 0.00048 0.00033
V1 0.00071 0.00020 -0.00005
V2 0.00021 -0.00004 -0.00084
V3 0.00539 0.00578 0.01365
V4 -0.00042 -0.00009 -0.00085
V5 0.00141 0.00086 0.00099
V6 -0.00010 0.00014 -0.00011
V7 0.00019 0.00019 -0.00042
V8 0.00029 -0.00018 0.00151
V9 -0.14471 -0.00653 -0.01571
V10 -0.00087 -0.00053 0.00033
V11 0.00536 0.00624 0.01492
V12 0.00042 -0.00027 0.00005
K1 0.00067 0.00139 -0.00049
K2 -0.00076 -0.00006 0.00015
K3 0.00509 0.00175 -0.00103
K4 -0.00056 -0.00251 -0.00155

V9 moved by -0.01500 0.00002 0.00005
Cl1 -0.00021 0.00111 0.00211
Cl2 0.00054 -0.00023 -0.00003
Cl3 0.00086 -0.00036 0.00033
Cl4 0.00349 0.00126 -0.00085
Cl5 0.00034 0.00119 -0.00001
Cl6 0.00015 -0.00065 0.00092
Cl7 0.00096 -0.00123 0.00284
Cl8 -0.00044 -0.00012 0.00107
Cl9 -0.00015 0.00003 0.00131
Cl10 0.00035 0.00090 0.00018
Cl11 0.00124 0.00054 -0.00066
Cl12 -0.00022 0.00019 0.00114
Cl13 -0.00088 0.00020 0.00033
Cl14 0.00039 0.00002 0.00047
Cl15 0.00090 -0.00020 -0.00028
Cl16 0.00028 -0.00035 0.00013
Cl17 0.00025 0.00093 0.00092
Cl18 0.00027 -0.00082 0.00055
Cl19 0.00002 -0.00124 0.00043
Cl20 0.00164 0.00058 -0.00034
Cl21 -0.00035 0.00050 0.00080
Cl22 0.00015 0.00104 -0.00024
Cl23 0.00062 -0.00023 0.00030
Cl24 -0.00017 0.00035 -0.00013
Cl25 -0.04305 0.01572 -0.00356
Cl26 -0.04062 0.01515 -0.00390
Cl27 -0.00017 -0.00069 -0.00103
Cl28 -0.01086 -0.00071 0.00456
Cl29 -0.01383 -0.01179 -0.00177
Cl30 0.00074 -0.00164 0.00038
Cl31 -0.01620 -0.01582 -0.00217
Cl32 -0.01113 -0.00080 0.00705
Cl33 -0.00061 0.00106 0.00027
Cl34 -0.00001 -0.00038 -0.00088
Cl35 0.00059 -0.00006 -0.00096
Cl36 -0.00088 -0.00045 0.00067
Rb1 0.00167 0.00100 -0.00062
Rb2 0.00035 -0.00011 -0.00010
Rb3 -0.00379 -0.00171 0.00333
Rb4 0.00076 0.00129 -0.00150
Tl1 0.00051 0.00069 -0.00024
Tl2 -0.00066 -0.00012 -0.00103
Tl3 -0.00054 0.00047 -0.00113
Tl4 -0.00090 -0.00076 0.00039
V1 -0.00124 -0.00075 -0.00107
V2 -0.00050 -0.00038 -0.00068
V3 -0.00533 -0.00586 -0.01446
V4 -0.00004 -0.00030 -0.00102
V5 -0.00053 -0.00006 -0.00001
V6 -0.00024 0.00003 0.00005
V7 -0.00040 0.00023 -0.00092
V8 -0.00049 -0.00040 0.00020
V9 0.14528 0.00653 0.01718
V10 0.00115 0.00104 0.00094
V11 -0.00505 -0.00597 -0.01294
V12 -0.00033 0.00031 0.00003
K1 -0.00113 -0.00075 -0.00059
K2 0.00130 0.00120 0.00092
K3 -0.00462 -0.00041 0.00099
K4 0.00077 0.00176 0.00235

V9 moved by 0.00473 0.01423 -0.00001
Cl1 -0.00057 0.00040 -0.00106
Cl2 0.00015 -0.00017 -0.00047
Cl3 0.00086 -0.00092 0.00029
Cl4 -0.00055 0.00091 -0.00143
Cl5 -0.00010 0.00082 -0.00053
Cl6 0.00024 -0.00186 0.00065
Cl7 -0.00023 -0.00004 0.00008
Cl8 -0.00058 -0.00018 0.00005
Cl9 -0.00039 0.00017 0.00130
Cl10 0.00032 0.00065 0.00121
Cl11 -0.00007 -0.00101 0.00026
Cl12 -0.00032 0.00018 0.00106
Cl13 -0.00125 0.00043 0.00002
Cl14 -0.00008 -0.00088 -0.00234
Cl15 0.00059 -0.00036 -0.00021
Cl16 0.00016 -0.00041 -0.00075
Cl17 -0.00086 0.00200 -0.00150
Cl18 0.00041 -0.00060 0.00045
Cl19 -0.00040 -0.00140 -0.00019
Cl20 -0.00207 0.00001 -0.00096
Cl21 -0.00029 0.00049 0.00085
Cl22 0.00008 0.00051 -0.00032
Cl23 0.00081 -0.00011 0.00057
Cl24 -0.00082 -0.00112 0.00135
Cl25 -0.00189 0.01232 0.00052
Cl26 -0.00068 0.01030 -0.00043
Cl27 0.00116 -0.00223 -0.00058
Cl28 0.00495 0.00959 -0.00490
Cl29 0.01499 0.04207 0.00109
Cl30 -0.00042 -0.00128 0.00039
Cl31 0.02015 0.05004 0.00311
Cl32 0.00306 0.00856 -0.00290
Cl33 0.00002 -0.00131 -0.00030
Cl34 0.00047 -0.00010 -0.00037
Cl35 0.00075 -0.00032 -0.00101
Cl36 -0.00084 -0.00095 0.00079
Rb1 -0.00222 0.00231 -0.00362
Rb2 0.00000 0.00006 0.00064
Rb3 0.00262 -0.00130 -0.00170
Rb4 -0.00129 0.00024 -0.00168
Tl1 0.00008 0.00066 0.00017
Tl2 -0.00017 -0.00050 -0.00045
Tl3 -0.00045 0.00055 -0.00072
Tl4 0.00047 0.00170 0.00089
V1 0.00051 -0.00045 0.00064
V2 0.00013 0.00054 -0.00140
V3 0.00689 -0.00533 0.00958
V4 -0.00037 -0.00001 -0.00129
V5 0.00121 0.00025 0.00161
V6 -0.00012 0.00014 -0.00091
V7 0.00013 0.00013 -0.00012
V8 0.00036 0.00084 0.00103
V9 -0.05186 -0.12697 -0.01169
V10 -0.00092 0.00160 0.00049
V11 0.00708 -0.00485 0.01105
V12 0.00042 0.00145 0.00004
K1 0.00125 0.00311 0.00022
K2 -0.00103 0.00130 0.00262
K3 0.00259 -0.00021 -0.00135
K4 -0.00208 0.00053 0.00221

V9 moved by -0.00473 -0.01423 0.00001
Cl1 -0.00006 0.00036 0.00243
Cl2 0.00077 -0.00046 0.00015
Cl3 0.00094 -0.00001 0.00017
Cl4 0.00218 -0.00016 0.00000
Cl5 0.00026 0.00123 0.00024
Cl6 0.00026 0.00025 0.00100
Cl7 0.00086 -0.00200 0.00185
Cl8 -0.00045 -0.00021 0.00130
Cl9 -0.00056 0.00068 0.00094
Cl10 0.00035 0.00090 -0.00037
Cl11 0.00169 0.00149 -0.00104
Cl12 -0.00018 0.00030 0.00084
Cl13 -0.00070 0.00002 0.00048
Cl14 0.00067 -0.00068 0.00076
Cl15 0.00083 -0.00020 -0.00054
Cl16 0.00022 -0.00039 0.00028
Cl17 0.00019 -0.00002 0.00003
Cl18 0.00022 -0.00108 0.00052
Cl19 -0.00003 -0.00129 0.00070
Cl20 0.00063 -0.00064 0.00062
Cl21 -0.00038 0.00058 0.00047
Cl22 0.00014 0.00127 -0.00039
Cl23 0.00065 -0.00028 -0.00020
Cl24 0.00015 0.00098 -0.00086
Cl25 -0.00031 -0.01101 -0.00077
Cl26 0.00192 -0.01154 -0.00078
Cl27 -0.00037 0.00114 -0.00079
Cl28 -0.00392 -0.00945 0.00172
Cl29 -0.01711 -0.04367 -0.00316
Cl30 0.00051 -0.00021 -0.00005
Cl31 -0.01854 -0.04821 -0.00280
Cl32 -0.00473 -0.00899 0.00453
Cl33 -0.00074 0.00207 0.00045
Cl34 -0.00052 0.00152 -0.00093
Cl35 0.00060 0.00050 -0.00105
Cl36 -0.00084 0.00041 0.00076
Rb1 0.00150 -0.00254 0.00281
Rb2 0.00027 -0.00016 -0.00019
Rb3 -0.00216 0.00095 0.00295
Rb4 0.00067 -0.00020 0.00129
Tl1 0.00050 0.00062 -0.00047
Tl2 -0.00054 -0.00020 -0.00062
Tl3 -0.00050 0.00023 -0.00095
Tl4 -0.00112 -0.00199 -0.00017
V1 -0.00104 -0.00009 -0.00176
V2 -0.00042 -0.00095 -0.00013
V3 -0.00677 0.00534 -0.01030
V4 -0.00009 -0.00038 -0.00057
V5 -0.00033 0.00054 -0.00063
V6 -0.00023 0.00003 0.00086
V7 -0.00034 0.00029 -0.00122
V8 -0.00057 -0.00141 0.00068
V9 0.05247 0.12652 0.01321
V10 0.00120 -0.00108 0.00079
V11 -0.00683 0.00504 -0.00915
V12 -0.00033 -0.00142 0.00004
K1 -0.00170 -0.00247 -0.00130
K2 0.00157 -0.00016 -0.00155
K3 -0.00214 0.00154 0.00131
K4 0.00231 -0.00127 -0.00142

V9 moved by 0.00332 0.00541 0.01359
Cl1 -0.00120 -0.00102 -0.00110
Cl2 0.00116 -0.00091 -0.00152
Cl3 0.00088 -0.00050 -0.00006
Cl4 -0.00149 -0.00002 -0.00033
Cl5 -0.00022 0.00037 -0.00088
Cl6 0.00031 -0.00152 0.00077
Cl7 -0.00129 -0.00017 -0.00061
Cl8 -0.00052 -0.00063 -0.00069
Cl9 -0.00055 0.00071 0.00121
Cl10 0.00072 0.00188 0.00012
Cl11 0.00013 -0.00053 0.00042
Cl12 -0.00022 0.00059 0.00044
Cl13 -0.00025 -0.00047 -0.00126
Cl14 -0.00082 -0.00246 -0.00246
Cl15 0.00063 0.00011 -0.00066
Cl16 0.00029 -0.00104 -0.00147
Cl17 -0.00197 0.00154 -0.00215
Cl18 0.00057 0.00052 -0.00081
Cl19 -0.00021 -0.00200 -0.00074
Cl20 -0.00296 -0.00100 0.00018
Cl21 -0.00033 0.00108 0.00016
Cl22 -0.00032 0.00124 -0.00136
Cl23 0.00082 0.00051 -0.00051
Cl24 -0.00024 -0.00010 0.00086
Cl25 0.00653 0.00272 0.01035
Cl26 0.00713 0.00107 0.00864
Cl27 0.00086 -0.00121 -0.00014
Cl28 -0.00276 0.00201 0.04325
Cl29 0.00822 0.02027 0.00880
Cl30 -0.00029 -0.00054 0.00048
Cl31 0.01087 0.02172 0.01113
Cl32 -0.00453 0.00134 0.03860
Cl33 -0.00014 -0.00052 0.00001
Cl34 0.00023 0.00045 -0.00002
Cl35 0.00066 -0.00002 -0.00121
Cl36 -0.00089 -0.00053 0.00107
Rb1 -0.00100 -0.00218 -0.00195
Rb2 0.00038 0.00050 0.00255
Rb3 -0.00090 -0.00181 -0.00124
Rb4 0.00017 -0.00253 -0.00014
Tl1 0.00059 0.00069 0.00483
Tl2 -0.00023 -0.00095 0.00066
Tl3 -0.00063 0.00024 0.00013
Tl4 0.00021 0.00119 0.00042
V1 0.00056 0.00054 0.00084
V2 -0.00009 -0.00046 -0.00112
V3 0.01577 0.00354 0.00936
V4 0.00004 -0.00113 0.00026
V5 0.00133 0.00152 0.00208
V6 -0.00025 -0.00092 0.00027
V7 0.00009 0.00153 0.00134
V8 0.00010 -0.00013 0.00130
V9 -0.04946 -0.05575 -0.13845
V10 -0.00062 0.00063 0.00015
V11 0.01627 0.00448 0.01068
V12 0.00038 0.00057 -0.00049
K1 0.00061 0.00209 -0.00042
K2 -0.00114 0.00339 0.00176
K3 0.00135 -0.00014 -0.00182
K4 -0.00233 0.00217 0.00049

V9 moved by -0.00332 -0.00541 -0.01359
Cl1 0.00057 0.00178 0.00247
Cl2 -0.00025 0.00028 0.00120
Cl3 0.00092 -0.00042 0.00051
Cl4 0.00312 0.00078 -0.00109
Cl5 0.00038 0.00168 0.00059
Cl6 0.00020 -0.00009 0.00089
Cl7 0.00193 -0.00187 0.00254
Cl8 -0.00051 0.00023 0.00204
Cl9 -0.00041 0.00015 0.00103
Cl10 -0.00004 -0.00032 0.00072
Cl11 0.00149 0.00100 -0.00120
Cl12 -0.00027 -0.00011 0.00146
Cl13 -0.00171 0.00092 0.00176
Cl14 0.00141 0.00090 0.00087
Cl15 0.00079 -0.00066 -0.00009
Cl16 0.00009 0.00024 0.00099
Cl17 0.00130 0.00044 0.00067
Cl18 0.00007 -0.00219 0.00178
Cl19 -0.00022 -0.00069 0.00125
Cl20 0.00152 0.00038 -0.00053
Cl21 -0.00034 -0.00001 0.00116
Cl22 0.00053 0.00054 0.00065
Cl23 0.00065 -0.00091 0.00088
Cl24 -0.00043 -0.00006 -0.00037
Cl25 -0.00863 -0.00152 -0.01063
Cl26 -0.00599 -0.00220 -0.00983
Cl27 -0.00006 0.00012 -0.00124
Cl28 0.00343 -0.00204 -0.04281
Cl29 -0.00896 -0.01909 -0.01023
Cl30 0.00039 -0.00095 -0.00014
Cl31 -0.01079 -0.02301 -0.01148
Cl32 0.00321 -0.00158 -0.04050
Cl33 -0.00058 0.00127 0.00014
Cl34 -0.00027 0.00096 -0.00127
Cl35 0.00068 0.00020 -0.00084
Cl36 -0.00079 0.00000 0.00048
Rb1 0.00028 0.00193 0.00117
Rb2 -0.00010 -0.00061 -0.00210
Rb3 0.00137 0.00146 0.00247
Rb4 -0.00079 0.00256 -0.00026
Tl1 -0.00002 0.00059 -0.00512
Tl2 -0.00048 0.00026 -0.00173
Tl3 -0.00033 0.00054 -0.00180
Tl4 -0.00087 -0.00147 0.00029
V1 -0.00109 -0.00109 -0.00197
V2 -0.00020 0.00004 -0.00041
V3 -0.01587 -0.00365 -0.01026
V4 -0.00050 0.00075 -0.00213
V5 -0.00045 -0.00072 -0.00110
V6 -0.00009 0.00108 -0.00032
V7 -0.00030 -0.00110 -0.00268
V8 -0.00031 -0.00044 0.00041
V9 0.05024 0.05567 0.13987
V10 0.00090 -0.00011 0.00112
V11 -0.01581 -0.00418 -0.00861
V12 -0.00029 -0.00053 0.00057
K1 -0.00107 -0.00146 -0.00066
K2 0.00168 -0.00224 -0.00069
K3 -0.00091 0.00147 0.00179
K4 0.00256 -0.00293 0.00030

V10 moved by 0.01500 -0.00002 -0.00005
Cl1 -0.00051 0.00036 0.00059
Cl2 0.00046 -0.00030 -0.00026
Cl3 0.00080 -0.00047 0.00015
Cl4 0.00058 -0.00002 -0.00030
Cl5 0.00007 0.00100 -0.00019
Cl6 -0.00015 -0.00080 -0.00087
Cl7 0.00026 -0.00116 0.00084
Cl8 -0.00044 -0.00019 0.00058
Cl9 -0.00050 -0.00024 -0.00021
Cl10 0.00013 0.00066 0.00027
Cl11 -0.00150 -0.00053 -0.00017
Cl12 -0.00030 0.00018 0.00062
Cl13 -0.00094 0.00017 0.00015
Cl14 -0.00023 -0.00076 -0.00074
Cl15 0.00065 -0.00105 -0.00185
Cl16 0.00022 -0.00032 -0.00040
Cl17 -0.00023 0.00090 -0.00079
Cl18 0.00011 -0.00099 0.00035
Cl19 -0.00031 -0.00116 0.00013
Cl20 -0.00108 -0.00058 0.00010
Cl21 -0.00043 0.00042 0.00051
Cl22 -0.00065 0.00128 -0.00189
Cl23 0.00068 -0.00029 -0.00014
Cl24 -0.00274 -0.00083 0.00032
Cl25 -0.00039 0.00075 0.00015
Cl26 0.00079 -0.00122 -0.00079
Cl27 0.04242 -0.01692 0.00358
Cl28 0.00049 0.00020 -0.00136
Cl29 -0.00089 0.00202 -0.00090
Cl30 0.01509 0.01498 0.00165
Cl31 -0.00018 -0.00008 0.00001
Cl32 -0.00071 -0.00003 0.00059
Cl33 0.03937 -0.01496 0.00272
Cl34 0.01580 0.01663 0.00213
Cl35 0.01068 0.00081 -0.00734
Cl36 0.01066 0.00083 -0.00573
Rb1 -0.00138 -0.00090 -0.00095
Rb2 0.00021 -0.00011 0.00040
Rb3 0.00106 0.00088 0.00066
Rb4 -0.00097 -0.00198 -0.00203
Tl1 0.00051 0.00045 0.00028
Tl2 -0.00050 -0.00040 -0.00044
Tl3 -0.00081 0.00049 -0.00033
Tl4 0.00675 0.00103 -0.00098
V1 -0.00013 -0.00023 -0.00068
V2 0.00079 0.00024 -0.00030
V3 0.00052 0.00007 0.00032
V4 0.00003 -0.00017 -0.00070
V5 0.00066 0.00049 0.00035
V6 0.00065 0.00048 0.00050
V7 -0.00021 0.00022 -0.00055
V8 0.00551 0.00516 0.01499
V9 -0.00063 -0.00080 0.00046
V10 -0.14615 -0.00956 -0.01686
V11 0.00047 -0.00010 0.00103
V12 0.00534 0.00578 0.01388
K1 0.00323 0.00168 -0.00305
K2 -0.00165 -0.00058 0.00082
K3 0.00067 0.00114 0.00002
K4 -0.00103 -0.00158 0.00165

V10 moved by -0.01500 0.00002 0.00005
Cl1 -0.00012 0.00039 0.00077
Cl2 0.00045 -0.00033 -0.00006
Cl3 0.00100 -0.00045 0.00030
Cl4 0.00104 0.00077 -0.00113
Cl5 0.00009 0.00105 -0.00010
Cl6 0.00066 -0.00081 0.00253
Cl7 0.00037 -0.00088 0.00108
Cl8 -0.00059 -0.00021 0.00077
Cl9 -0.00046 0.00111 0.00245
Cl10 0.00055 0.00091 0.00057
Cl11 0.00312 0.00100 -0.00062
Cl12 -0.00020 0.00030 0.00128
Cl13 -0.00101 0.00029 0.00035
Cl14 0.00083 -0.00078 -0.00084
Cl15 0.00077 0.00049 0.00108
Cl16 0.00016 -0.00048 -0.00007
Cl17 -0.00044 0.00107 -0.00067
Cl18 0.00052 -0.00068 0.00062
Cl19 -0.00012 -0.00153 0.00038
Cl20 -0.00035 -0.00004 -0.00044
Cl21 -0.00024 0.00064 0.00081
Cl22 0.00086 0.00051 0.00117
Cl23 0.00079 -0.00011 0.00051
Cl24 0.00206 0.00067 0.00018
Cl25 -0.00156 0.00041 -0.00037
Cl26 0.00022 0.00012 -0.00046
Cl27 -0.04508 0.01733 -0.00565
Cl28 0.00049 -0.00011 -0.00153
Cl29 0.00059 0.00004 -0.00048
Cl30 -0.01487 -0.01593 -0.00119
Cl31 -0.00019 -0.00212 -0.00037
Cl32 -0.00091 -0.00035 0.00076
Cl33 -0.03681 0.01431 -0.00192
Cl34 -0.01594 -0.01574 -0.00354
Cl35 -0.00925 -0.00062 0.00504
Cl36 -0.01242 -0.00137 0.00756
Rb1 0.00066 0.00063 0.00016
Rb2 0.00007 0.00001 0.00005
Rb3 -0.00058 -0.00124 0.00058
Rb4 0.00035 0.00203 0.00164
Tl1 0.00007 0.00083 -0.00058
Tl2 -0.00022 -0.00030 -0.00063
Tl3 -0.00014 0.00029 -0.00134
Tl4 -0.00745 -0.00131 0.00169
V1 -0.00039 -0.00031 -0.00044
V2 -0.00108 -0.00066 -0.00124
V3 -0.00035 -0.00007 -0.00098
V4 -0.00049 -0.00021 -0.00117
V5 0.00022 0.00030 0.00062
V6 -0.00100 -0.00031 -0.00055
V7 0.00000 0.00020 -0.00078
V8 -0.00560 -0.00566 -0.01312
V9 0.00139 0.00076 0.00102
V10 0.14660 0.00993 0.01815
V11 -0.00027 0.00029 0.00081
V12 -0.00537 -0.00581 -0.01395
K1 -0.00365 -0.00102 0.00194
K2 0.00218 0.00172 0.00025
K3 -0.00023 0.00019 -0.00005
K4 0.00124 0.00085 -0.00085

V10 moved by 0.00473 0.01423 -0.00001
Cl1 -0.00047 0.00031 0.00088
Cl2 0.00053 -0.00037 0.00008
Cl3 0.00061 -0.00023 0.00002
Cl4 0.00020 -0.00055 0.00049
Cl5 0.00015 0.00122 -0.00016
Cl6 -0.00009 0.00016 0.00009
Cl7 0.00026 -0.00145 0.00109
Cl8 -0.00046 -0.00014 0.00103
Cl9 -0.00074 0.00058 -0.00052
Cl10 0.00022 0.00070 0.00003
Cl11 -0.00042 0.00081 -0.00099
Cl12 -0.00026 0.00026 0.00046
Cl13 -0.00097 -0.00021 0.00028
Cl14 0.00029 -0.00115 -0.00058
Cl15 0.00047 -0.00032 -0.00215
Cl16 0.00016 -0.00048 -0.00011
Cl17 -0.00037 0.00000 -0.00084
Cl18 0.00024 -0.00096 0.00008
Cl19 -0.00014 -0.00145 0.00101
Cl20 -0.00164 -0.00145 0.00061
Cl21 -0.00063 0.00074 0.00039
Cl22 -0.00056 0.00193 -0.00105
Cl23 0.00068 -0.00018 -0.00042
Cl24 -0.00173 0.00078 -0.00045
Cl25 -0.00013 -0.00099 -0.00019
Cl26 0.00097 -0.00225 -0.00093
Cl27 -0.00071 0.01127 -0.00023
Cl28 0.00043 -0.00062 -0.00143
Cl29 -0.00065 0.00051 -0.00051
Cl30 0.02043 0.04995 0.00353
Cl31 0.00028 -0.00189 0.00006
Cl32 -0.00072 -0.00059 0.00074
Cl33 -0.00212 0.01147 0.00007
Cl34 0.01897 0.05046 0.00300
Cl35 0.00465 0.00917 -0.00551
Cl36 0.00398 0.00963 -0.00368
Rb1 -0.00174 0.00054 0.00180
Rb2 0.00016 0.00005 0.00027
Rb3 0.00155 0.00245 0.00129
Rb4 -0.00250 0.00093 0.00182
Tl1 0.00044 0.00055 -0.00017
Tl2 -0.00056 -0.00033 -0.00045
Tl3 -0.00072 0.00050 -0.00032
Tl4 0.00276 -0.00145 -0.00145
V1 -0.00019 -0.00019 -0.00153
V2 0.00059 -0.00043 0.00030
V3 0.00063 0.00113 -0.00020
V4 -0.00004 -0.00034 -0.00042
V5 0.00064 0.00114 -0.00019
V6 0.00050 -0.00017 0.00109
V7 -0.00026 0.00041 -0.00105
V8 0.00663 -0.00570 0.01098
V9 -0.00068 0.00132 0.00059
V10 -0.05552 -0.13549 -0.01145
V11 0.00053 0.00157 0.00100
V12 0.00663 -0.00521 0.00997
K1 0.00201 -0.00078 -0.00278
K2 -0.00154 0.00281 -0.00264
K3 0.00095 0.00210 0.00049
K4 -0.00095 -0.00009 -0.00112

V10 moved by -0.00473 -0.01423 0.00001
Cl1 -0.00016 0.00045 0.00048
Cl2 0.00038 -0.00025 -0.00039
Cl3 0.00119 -0.00070 0.00043
Cl4 0.00141 0.00128 -0.00191
Cl5 0.00001 0.00083 -0.00013
Cl6 0.00060 -0.00177 0.00158
Cl7 0.00037 -0.00059 0.00084
Cl8 -0.00057 -0.00026 0.00032
Cl9 -0.00021 0.00028 0.00276
Cl10 0.00046 0.00086 0.00080
Cl11 0.00205 -0.00032 0.00020
Cl12 -0.00023 0.00021 0.00145
Cl13 -0.00098 0.00067 0.00022
Cl14 0.00031 -0.00039 -0.00100
Cl15 0.00095 -0.00024 0.00139
Cl16 0.00022 -0.00032 -0.00036
Cl17 -0.00029 0.00197 -0.00062
Cl18 0.00039 -0.00071 0.00088
Cl19 -0.00029 -0.00123 -0.00050
Cl20 0.00020 0.00083 -0.00096
Cl21 -0.00005 0.00033 0.00093
Cl22 0.00078 -0.00014 0.00033
Cl23 0.00078 -0.00022 0.00079
Cl24 0.00105 -0.00094 0.00094
Cl25 -0.00182 0.00213 -0.00003
Cl26 0.00004 0.00115 -0.00032
Cl27 0.00174 -0.01253 -0.00110
Cl28 0.00055 0.00071 -0.00146
Cl29 0.00035 0.00156 -0.00087
Cl30 -0.01831 -0.04745 -0.00244
Cl31 -0.00065 -0.00030 -0.00042
Cl32 -0.00090 0.00021 0.00062
Cl33 0.00118 -0.01057 0.00004
Cl34 -0.02105 -0.05321 -0.00503
Cl35 -0.00326 -0.00893 0.00320
Cl36 -0.00570 -0.01023 0.00551
Rb1 0.00104 -0.00081 -0.00260
Rb2 0.00011 -0.00016 0.00019
Rb3 -0.00106 -0.00281 -0.00005
Rb4 0.00186 -0.00088 -0.00221
Tl1 0.00013 0.00073 -0.00014
Tl2 -0.00016 -0.00037 -0.00063
Tl3 -0.00023 0.00028 -0.00134
Tl4 -0.00343 0.00117 0.00217
V1 -0.00033 -0.00036 0.00041
V2 -0.00087 0.00001 -0.00183
V3 -0.00045 -0.00114 -0.00046
V4 -0.00042 -0.00004 -0.00144
V5 0.00023 -0.00034 0.00117
V6 -0.00085 0.00033 -0.00114
V7 0.00005 0.00001 -0.00028
V8 -0.00679 0.00512 -0.00922
V9 0.00144 -0.00135 0.00089
V10 0.05580 0.13626 0.01268
V11 -0.00032 -0.00137 0.00085
V12 -0.00659 0.00525 -0.00995
K1 -0.00244 0.00141 0.00168
K2 0.00209 -0.00171 0.00372
K3 -0.00050 -0.00077 -0.00052
K4 0.00115 -0.00065 0.00192

V10 moved by 0.00332 0.00541 0.01359
Cl1 -0.00041 0.00082 0.00047
Cl2 0.00045 0.00019 -0.00060
Cl3 0.00152 -0.00126 -0.00115
Cl4 0.00086 0.00048 -0.00003
Cl5 0.00016 0.00224 -0.00147
Cl6 -0.00117 -0.00032 -0.00065
Cl7 -0.00010 -0.00070 0.00008
Cl8 -0.00040 0.00046 -0.00010
Cl9 -0.00135 -0.00091 -0.00073
Cl10 0.00041 0.00012 -0.00049
Cl11 -0.00139 -0.00025 0.00035
Cl12 -0.00024 -0.00040 -0.00020
Cl13 -0.00096 0.00033 -0.00011
Cl14 0.00010 -0.00064 -0.00061
Cl15 -0.00012 -0.00194 -0.00244
Cl16 0.00021 -0.00001 -0.00071
Cl17 -0.00036 0.00036 -0.00075
Cl18 0.00020 -0.00140 -0.00029
Cl19 0.00034 -0.00030 0.00001
Cl20 -0.00147 -0.00096 0.00066
Cl21 0.00026 -0.00002 -0.00054
Cl22 -0.00164 0.00174 -0.00181
Cl23 0.00072 -0.00063 -0.00109
Cl24 -0.00261 -0.00028 0.00054
Cl25 -0.00047 0.00001 0.00031
Cl26 0.00075 -0.00146 -0.00065
Cl27 0.00778 0.00124 0.00988
Cl28 0.00045 -0.00026 -0.00116
Cl29 -0.00050 0.00122 -0.00042
Cl30 0.01070 0.02268 0.01011
Cl31 0.00010 -0.00134 0.00041
Cl32 -0.00077 -0.00034 0.00051
Cl33 0.00560 0.00210 0.00895
Cl34 0.01114 0.02439 0.01118
Cl35 -0.00309 0.00070 0.03902
Cl36 -0.00384 0.00076 0.04343
Rb1 -0.00187 0.00270 0.00086
Rb2 0.00008 -0.00021 0.00090
Rb3 0.00101 0.00150 0.00072
Rb4 -0.00273 0.00268 0.00023
Tl1 0.00041 0.00013 0.00095
Tl2 -0.00011 -0.00012 0.00406
Tl3 -0.00035 0.00112 0.00179
Tl4 0.00152 -0.00106 -0.00206
V1 -0.00033 -0.00125 -0.00027
V2 0.00065 0.00083 0.00062
V3 0.00031 0.00015 0.00005
V4 -0.00002 0.00107 0.00094
V5 0.00051 0.00009 0.00013
V6 0.00058 0.00086 0.00134
V7 0.00012 -0.00078 0.00049
V8 0.01583 0.00353 0.01116
V9 -0.00040 0.00036 0.00026
V10 -0.05219 -0.05857 -0.13966
V11 0.00044 0.00065 0.00047
V12 0.01607 0.00410 0.00998
K1 -0.00141 -0.00126 -0.00238
K2 -0.00029 -0.00168 -0.00099
K3 0.00067 0.00161 0.00011
K4 0.00060 -0.00290 0.00038

V10 moved by -0.00332 -0.00541 -0.01359
Cl1 -0.00022 -0.00007 0.00089
Cl2 0.00046 -0.00082 0.00028
Cl3 0.00028 0.00033 0.00160
Cl4 0.00076 0.00026 -0.00139
Cl5 0.00001 -0.00019 0.00118
Cl6 0.00168 -0.00129 0.00232
Cl7 0.00073 -0.00133 0.00185
Cl8 -0.00063 -0.00085 0.00146
Cl9 0.00040 0.00177 0.00298
Cl10 0.00027 0.00145 0.00133
Cl11 0.00301 0.00073 -0.00113
Cl12 -0.00026 0.00087 0.00210
Cl13 -0.00099 0.00013 0.00061
Cl14 0.00050 -0.00091 -0.00097
Cl15 0.00154 0.00138 0.00167
Cl16 0.00017 -0.00079 0.00024
Cl17 -0.00031 0.00160 -0.00071
Cl18 0.00044 -0.00028 0.00125
Cl19 -0.00077 -0.00238 0.00050
Cl20 0.00005 0.00035 -0.00101
Cl21 -0.00094 0.00109 0.00186
Cl22 0.00185 0.00004 0.00109
Cl23 0.00074 0.00023 0.00146
Cl24 0.00192 0.00012 -0.00004
Cl25 -0.00148 0.00114 -0.00053
Cl26 0.00026 0.00036 -0.00060
Cl27 -0.00682 -0.00238 -0.01118
Cl28 0.00053 0.00035 -0.00173
Cl29 0.00020 0.00085 -0.00096
Cl30 -0.01012 -0.02320 -0.00976
Cl31 -0.00047 -0.00086 -0.00078
Cl32 -0.00085 -0.00004 0.00084
Cl33 -0.00646 -0.00130 -0.00886
Cl34 -0.01166 -0.02396 -0.01248
Cl35 0.00415 -0.00074 -0.03794
Cl36 0.00250 -0.00105 -0.04518
Rb1 0.00116 -0.00298 -0.00166
Rb2 0.00020 0.00010 -0.00044
Rb3 -0.00053 -0.00186 0.00052
Rb4 0.00209 -0.00261 -0.00062
Tl1 0.00017 0.00115 -0.00126
Tl2 -0.00061 -0.00057 -0.00514
Tl3 -0.00060 -0.00034 -0.00345
Tl4 -0.00218 0.00079 0.00276
V1 -0.00019 0.00071 -0.00086
V2 -0.00094 -0.00125 -0.00216
V3 -0.00013 -0.00015 -0.00071
V4 -0.00044 -0.00145 -0.00280
V5 0.00037 0.00070 0.00085
V6 -0.00092 -0.00069 -0.00139
V7 -0.00033 0.00120 -0.00182
V8 -0.01576 -0.00400 -0.00921
V9 0.00117 -0.00040 0.00122
V10 0.05237 0.05907 0.14106
V11 -0.00024 -0.00045 0.00137
V12 -0.01625 -0.00416 -0.01015
K1 0.00096 0.00190 0.00130
K2 0.00084 0.00281 0.00205
K3 -0.00023 -0.00029 -0.00014
K4 -0.00040 0.00217 0.00042

V11 moved by 0.01500 -0.00002 -0.00005
Cl1 -0.00039 0.00023 0.00036
Cl2 0.00043 -0.00047 -0.00045
Cl3 0.00104 -0.00042 0.00020
Cl4 0.00070 0.00037 -0.00086
Cl5 -0.00014 0.00097 -0.00034
Cl6 0.00034 -0.00081 0.00072
Cl7 0.00007 -0.00094 0.00069
Cl8 -0.00063 -0.00021 0.00064
Cl9 -0.00058 0.00048 0.00112
Cl10 0.00063 0.00093 0.00017
Cl11 0.00144 0.00036 -0.00022
Cl12 0.00015 0.00068 0.00023
Cl13 -0.00333 0.00091 -0.00020
Cl14 0.01213 -0.00615 -0.00502
Cl15 0.00030 0.00004 -0.00038
Cl16 0.00015 -0.00077 -0.00167
Cl17 0.01560 -0.00853 0.01165
Cl18 0.00020 -0.00153 0.00130
Cl19 -0.00057 -0.00256 -0.00078
Cl20 0.04528 0.01467 -0.00876
Cl21 -0.00022 0.00032 0.00060
Cl22 0.00010 0.00085 -0.00048
Cl23 0.00064 -0.00024 0.00012
Cl24 -0.00047 -0.00076 0.00030
Cl25 0.00948 -0.00418 -0.00400
Cl26 -0.00206 0.00015 -0.00120
Cl27 0.00042 -0.00081 -0.00059
Cl28 0.04066 0.01249 -0.00979
Cl29 -0.00076 -0.00025 -0.00173
Cl30 -0.00003 -0.00062 0.00029
Cl31 0.01479 -0.01105 0.01156
Cl32 -0.00090 -0.00059 -0.00097
Cl33 -0.00032 0.00089 0.00026
Cl34 -0.00077 -0.00021 -0.00020
Cl35 0.00050 0.00007 -0.00102
Cl36 -0.00099 -0.00031 0.00088
Rb1 0.00049 -0.00080 0.00038
Rb2 -0.00088 0.00010 -0.00080
Rb3 0.00500 -0.00167 0.00053
Rb4 -0.00219 0.00114 -0.00075
Tl1 0.00000 0.00086 0.00032
Tl2 -0.00028 -0.00044 -0.00036
Tl3 0.00015 0.00005 -0.00046
Tl4 -0.00203 0.00263 0.00047
V1 0.00002 -0.00014 -0.00039
V2 -0.00033 -0.00031 -0.00043
V3 0.00102 -0.00001 0.00041
V4 -0.00085 -0.00005 -0.00106
V5 0.00561 0.00591 0.01454
V6 0.00023 0.00052 0.00003
V7 0.00076 0.00022 -0.00004
V8 0.00013 -0.00055 0.00053
V9 0.00553 0.00555 0.01482
V10 0.00051 0.00058 0.00079
V11 -0.14855 -0.00581 -0.01751
V12 -0.00024 0.00028 -0.00028
K1 -0.00008 0.00051 -0.00044
K2 0.00364 -0.00222 -0.00039
K3 -0.00044 0.00085 -0.00277
K4 -0.00002 -0.00021 0.00046

V11 moved by -0.01500 0.00002 0.00005
Cl1 -0.00024 0.00052 0.00101
Cl2 0.00048 -0.00016 0.00013
Cl3 0.00076 -0.00051 0.00025
Cl4 0.00092 0.00038 -0.00056
Cl5 0.00030 0.00108 0.00005
Cl6 0.00017 -0.00080 0.00094
Cl7 0.00056 -0.00110 0.00123
Cl8 -0.00040 -0.00019 0.00071
Cl9 -0.00038 0.00038 0.00112
Cl10 0.00005 0.00064 0.00067
Cl11 0.00018 0.00011 -0.00056
Cl12 -0.00064 -0.00020 0.00167
Cl13 0.00137 -0.00046 0.00070
Cl14 -0.01145 0.00441 0.00326
Cl15 0.00113 -0.00060 -0.00038
Cl16 0.00023 -0.00002 0.00119
Cl17 -0.01615 0.01021 -0.01269
Cl18 0.00044 -0.00014 -0.00034
Cl19 0.00013 -0.00013 0.00129
Cl20 -0.04327 -0.01372 0.00789
Cl21 -0.00045 0.00075 0.00073
Cl22 0.00012 0.00093 -0.00022
Cl23 0.00083 -0.00015 0.00025
Cl24 -0.00020 0.00061 0.00019
Cl25 -0.01151 0.00551 0.00396
Cl26 0.00308 -0.00125 -0.00004
Cl27 0.00037 -0.00028 -0.00079
Cl28 -0.04309 -0.01387 0.00742
Cl29 0.00046 0.00232 0.00036
Cl30 0.00013 -0.00087 0.00006
Cl31 -0.01525 0.00913 -0.01234
Cl32 -0.00072 0.00020 0.00234
Cl33 -0.00040 -0.00013 -0.00011
Cl34 0.00073 0.00163 -0.00110
Cl35 0.00084 0.00011 -0.00103
Cl36 -0.00069 -0.00022 0.00066
Rb1 -0.00120 0.00054 -0.00117
Rb2 0.00117 -0.00020 0.00126
Rb3 -0.00448 0.00131 0.00072
Rb4 0.00157 -0.00110 0.00035
Tl1 0.00058 0.00043 -0.00064
Tl2 -0.00043 -0.00025 -0.00070
Tl3 -0.00111 0.00072 -0.00122
Tl4 0.00138 -0.00291 0.00024
V1 -0.00054 -0.00041 -0.00073
V2 0.00005 -0.00011 -0.00110
V3 -0.00085 0.00000 -0.00107
V4 0.00039 -0.00033 -0.00081
V5 -0.00463 -0.00506 -0.01341
V6 -0.00058 -0.00036 -0.00009
V7 -0.00097 0.00020 -0.00129
V8 -0.00034 -0.00002 0.00118
V9 -0.00487 -0.00563 -0.01350
V10 -0.00024 -0.00006 0.00047
V11 0.14871 0.00590 0.01937
V12 0.00034 -0.00025 0.00036
K1 -0.00038 0.00012 -0.00064
K2 -0.00313 0.00338 0.00145
K3 0.00088 0.00048 0.00272
K4 0.00024 -0.00053 0.00035

V11 moved by 0.00473 0.01423 -0.00001
Cl1 -0.00025 0.00030 0.00010
Cl2 0.00038 -0.00034 -0.00076
Cl3 0.00094 -0.00051 0.00050
Cl4 0.00167 0.00042 -0.00176
Cl5 0.00001 0.00119 -0.00050
Cl6 0.00016 -0.00113 0.00096
Cl7 0.00020 -0.00081 0.00053
Cl8 0.00011 -0.00025 -0.00035
Cl9 -0.00047 0.00033 0.00144
Cl10 0.00041 0.00070 0.00079
Cl11 0.00066 -0.00023 0.00053
Cl12 -0.00031 -0.00001 0.00148
Cl13 -0.00237 0.00185 0.00019
Cl14 -0.00154 0.02823 0.01805
Cl15 0.00093 -0.00095 -0.00024
Cl16 -0.00016 0.00047 -0.00130
Cl17 -0.00397 0.02321 -0.01387
Cl18 -0.00002 -0.00149 0.00121
Cl19 -0.00098 -0.00163 -0.00081
Cl20 0.02775 0.01884 -0.00623
Cl21 -0.00038 -0.00002 0.00080
Cl22 0.00022 -0.00016 -0.00052
Cl23 0.00069 -0.00050 0.00041
Cl24 -0.00047 -0.00131 0.00029
Cl25 -0.00261 0.02626 0.01522
Cl26 -0.00104 0.00105 -0.00084
Cl27 0.00015 -0.00182 -0.00061
Cl28 0.02544 0.01762 -0.00736
Cl29 -0.00109 0.00050 -0.00162
Cl30 0.00034 -0.00228 0.00028
Cl31 -0.00512 0.02057 -0.01491
Cl32 -0.00128 0.00067 -0.00082
Cl33 0.00027 -0.00072 0.00018
Cl34 -0.00024 -0.00017 -0.00014
Cl35 0.00068 -0.00064 -0.00103
Cl36 -0.00092 -0.00074 0.00090
Rb1 -0.00071 -0.00003 -0.00121
Rb2 -0.00001 -0.00181 -0.00036
Rb3 0.00065 -0.00089 0.00079
Rb4 0.00020 0.00495 -0.00162
Tl1 0.00048 0.00126 0.00126
Tl2 -0.00044 0.00018 -0.00043
Tl3 -0.00064 0.00024 -0.00155
Tl4 0.00055 0.00453 -0.00026
V1 -0.00016 -0.00039 0.00085
V2 -0.00010 -0.00005 -0.00172
V3 0.00031 -0.00072 0.00049
V4 -0.00033 0.00030 -0.00151
V5 0.00761 -0.00469 0.01065
V6 0.00002 0.00126 -0.00009
V7 0.00019 -0.00045 0.00012
V8 -0.00039 0.00120 0.00060
V9 0.00780 -0.00513 0.01103
V10 0.00007 0.00189 0.00069
V11 -0.05251 -0.12975 -0.00786
V12 0.00025 0.00084 -0.00044
K1 -0.00024 0.00109 -0.00046
K2 -0.00107 -0.00013 0.00075
K3 0.00034 -0.00124 -0.00182
K4 0.00034 0.00102 0.00194

V11 moved by -0.00473 -0.01423 0.00001
Cl1 -0.00038 0.00045 0.00127
Cl2 0.00053 -0.00028 0.00044
Cl3 0.00086 -0.00042 -0.00005
Cl4 -0.00005 0.00033 0.00033
Cl5 0.00015 0.00086 0.00021
Cl6 0.00034 -0.00048 0.00069
Cl7 0.00043 -0.00122 0.00139
Cl8 -0.00114 -0.00015 0.00171
Cl9 -0.00049 0.00052 0.00080
Cl10 0.00027 0.00087 0.00004
Cl11 0.00095 0.00070 -0.00130
Cl12 -0.00019 0.00049 0.00043
Cl13 0.00041 -0.00139 0.00030
Cl14 0.00192 -0.02866 -0.01829
Cl15 0.00049 0.00039 -0.00051
Cl16 0.00054 -0.00127 0.00082
Cl17 0.00358 -0.02138 0.01279
Cl18 0.00066 -0.00018 -0.00024
Cl19 0.00055 -0.00105 0.00133
Cl20 -0.02749 -0.01897 0.00565
Cl21 -0.00029 0.00109 0.00052
Cl22 -0.00001 0.00195 -0.00019
Cl23 0.00078 0.00010 -0.00004
Cl24 -0.00020 0.00115 0.00020
Cl25 0.00085 -0.02617 -0.01670
Cl26 0.00206 -0.00214 -0.00040
Cl27 0.00064 0.00072 -0.00076
Cl28 -0.02603 -0.01796 0.00468
Cl29 0.00079 0.00157 0.00024
Cl30 -0.00025 0.00079 0.00007
Cl31 0.00448 -0.02265 0.01415
Cl32 -0.00034 -0.00105 0.00218
Cl33 -0.00099 0.00147 -0.00004
Cl34 0.00020 0.00160 -0.00116
Cl35 0.00067 0.00082 -0.00102
Cl36 -0.00076 0.00020 0.00065
Rb1 0.00000 -0.00024 0.00043
Rb2 0.00029 0.00170 0.00082
Rb3 -0.00016 0.00054 0.00045
Rb4 -0.00083 -0.00498 0.00123
Tl1 0.00009 0.00003 -0.00158
Tl2 -0.00027 -0.00087 -0.00063
Tl3 -0.00032 0.00054 -0.00013
Tl4 -0.00118 -0.00477 0.00098
V1 -0.00036 -0.00016 -0.00197
V2 -0.00018 -0.00036 0.00018
V3 -0.00014 0.00071 -0.00115
V4 -0.00013 -0.00069 -0.00035
V5 -0.00669 0.00549 -0.00961
V6 -0.00037 -0.00110 0.00004
V7 -0.00040 0.00087 -0.00146
V8 0.00018 -0.00177 0.00111
V9 -0.00709 0.00509 -0.00960
V10 0.00020 -0.00138 0.00057
V11 0.05262 0.12987 0.00962
V12 -0.00016 -0.00081 0.00052
K1 -0.00022 -0.00046 -0.00062
K2 0.00160 0.00127 0.00031
K3 0.00010 0.00256 0.00178
K4 -0.00013 -0.00175 -0.00113

V11 moved by 0.00332 0.00541 0.01359
Cl1 -0.00028 -0.00020 -0.00066
Cl2 0.00038 -0.00067 -0.00137
Cl3 0.00095 -0.00027 -0.00035
Cl4 0.00161 0.00005 -0.00229
Cl5 -0.00014 0.00083 -0.00110
Cl6 0.00024 -0.00087 0.00023
Cl7 0.00006 -0.00092 -0.00022
Cl8 0.00005 -0.00062 -0.00079
Cl9 -0.00056 0.00073 0.00061
Cl10 0.00040 0.00128 -0.00053
Cl11 0.00130 0.00076 -0.00033
Cl12 0.00001 0.00073 -0.00002
Cl13 -0.00313 0.00085 0.00014
Cl14 -0.00329 0.02905 0.03292
Cl15 0.00022 0.00040 -0.00014
Cl16 -0.00068 -0.00060 -0.00239
Cl17 0.01116 -0.00855 0.02429
Cl18 0.00037 -0.00066 0.00071
Cl19 -0.00140 -0.00284 -0.00013
Cl20 0.00684 0.00531 0.00897
Cl21 -0.00044 0.00031 0.00054
Cl22 0.00014 -0.00041 -0.00033
Cl23 0.00067 -0.00021 -0.00040
Cl24 -0.00036 -0.00060 0.00083
Cl25 -0.00434 0.02571 0.02819
Cl26 -0.00177 -0.00003 -0.00076
Cl27 0.00015 -0.00151 -0.00028
Cl28 0.00721 0.00524 0.00671
Cl29 -0.00180 -0.00044 -0.00122
Cl30 0.00054 -0.00181 0.00109
Cl31 0.01015 -0.01111 0.02350
Cl32 -0.00175 -0.00030 -0.00226
Cl33 0.00001 0.00062 0.00106
Cl34 -0.00056 0.00053 -0.00012
Cl35 0.00058 -0.00024 -0.00044
Cl36 -0.00090 -0.00040 0.00072
Rb1 0.00045 -0.00114 0.00111
Rb2 -0.00138 -0.00114 0.00298
Rb3 0.00112 -0.00064 -0.00150
Rb4 -0.00078 0.00078 -0.00300
Tl1 0.00043 0.00162 0.00237
Tl2 -0.00051 -0.00023 0.00020
Tl3 -0.00002 -0.00026 0.00035
Tl4 0.00048 0.00266 -0.00257
V1 0.00005 0.00009 0.00187
V2 -0.00008 -0.00050 0.00029
V3 0.00083 0.00023 0.00152
V4 -0.00042 -0.00051 -0.00014
V5 0.01626 0.00472 0.01051
V6 0.00047 0.00049 -0.00004
V7 0.00067 0.00055 0.00091
V8 -0.00049 0.00009 -0.00112
V9 0.01626 0.00402 0.01037
V10 0.00024 0.00095 0.00018
V11 -0.05208 -0.05270 -0.14151
V12 -0.00009 0.00013 0.00022
K1 -0.00019 0.00087 -0.00021
K2 -0.00091 0.00043 -0.00193
K3 -0.00223 -0.00114 0.00196
K4 0.00032 0.00146 0.00284

V11 moved by -0.00332 -0.00541 -0.01359
Cl1 -0.00035 0.00095 0.00203
Cl2 0.00053 0.00005 0.00105
Cl3 0.00085 -0.00066 0.00080
Cl4 0.00001 0.00070 0.00086
Cl5 0.00030 0.00122 0.00081
Cl6 0.00027 -0.00074 0.00143
Cl7 0.00057 -0.00112 0.00215
Cl8 -0.00108 0.00023 0.00214
Cl9 -0.00040 0.00012 0.00163
Cl10 0.00028 0.00029 0.00136
Cl11 0.00032 -0.00028 -0.00045
Cl12 -0.00051 -0.00025 0.00193
Cl13 0.00117 -0.00039 0.00036
Cl14 0.00355 -0.02819 -0.03231
Cl15 0.00121 -0.00095 -0.00061
Cl16 0.00106 -0.00021 0.00190
Cl17 -0.01134 0.00980 -0.02504
Cl18 0.00027 -0.00101 0.00026
Cl19 0.00096 0.00014 0.00063
Cl20 -0.00843 -0.00601 -0.00934
Cl21 -0.00023 0.00076 0.00078
Cl22 0.00007 0.00219 -0.00038
Cl23 0.00080 -0.00018 0.00077
Cl24 -0.00031 0.00044 -0.00033
Cl25 0.00268 -0.02684 -0.03053
Cl26 0.00279 -0.00107 -0.00048
Cl27 0.00064 0.00041 -0.00110
Cl28 -0.00606 -0.00507 -0.00959
Cl29 0.00150 0.00252 -0.00015
Cl30 -0.00045 0.00033 -0.00074
Cl31 -0.01102 0.00965 -0.02460
Cl32 0.00014 -0.00009 0.00363
Cl33 -0.00072 0.00013 -0.00092
Cl34 0.00052 0.00090 -0.00117
Cl35 0.00076 0.00042 -0.00162
Cl36 -0.00078 -0.00013 0.00083
Rb1 -0.00116 0.00088 -0.00189
Rb2 0.00166 0.00103 -0.00251
Rb3 -0.00063 0.00029 0.00275
Rb4 0.00015 -0.00075 0.00260
Tl1 0.00014 -0.00034 -0.00269
Tl2 -0.00020 -0.00046 -0.00126
Tl3 -0.00094 0.00104 -0.00202
Tl4 -0.00113 -0.00293 0.00328
V1 -0.00057 -0.00064 -0.00299
V2 -0.00021 0.00008 -0.00182
V3 -0.00066 -0.00024 -0.00219
V4 -0.00004 0.00012 -0.00172
V5 -0.01512 -0.00383 -0.00928
V6 -0.00082 -0.00033 -0.00001
V7 -0.00087 -0.00013 -0.00225
V8 0.00028 -0.00066 0.00283
V9 -0.01575 -0.00414 -0.00913
V10 0.00003 -0.00044 0.00109
V11 0.05235 0.05274 0.14333
V12 0.00019 -0.00010 -0.00014
K1 -0.00027 -0.00023 -0.00087
K2 0.00144 0.00071 0.00299
K3 0.00268 0.00248 -0.00202
K4 -0.00011 -0.00220 -0.00203

V12 moved by 0.01500 -0.00002 -0.00005
Cl1 -0.00078 0.00072 0.00075
Cl2 0.00061 -0.00051 -0.00014
Cl3 -0.00140 0.00022 -0.00019
Cl4 0.00047 -0.00011 -0.00051
Cl5 0.00013 0.00046 0.00076
Cl6 0.01605 -0.01013 0.01222
Cl7 0.00021 -0.00106 0.00101
Cl8 -0.00056 -0.00028 0.00068
Cl9 0.01068 -0.00443 -0.00264
Cl10 -0.00012 -0.00037 -0.00074
Cl11 0.04279 0.01339 -0.00714
Cl12 -0.00010 -0.00010 -0.00043
Cl13 -0.00083 0.00023 0.00022
Cl14 0.00013 -0.00087 -0.00077
Cl15 0.00062 -0.00040 -0.00072
Cl16 0.00062 -0.00003 -0.00094
Cl17 -0.00025 0.00096 -0.00086
Cl18 0.00016 -0.00086 0.00026
Cl19 0.00033 -0.00152 0.00045
Cl20 -0.00005 -0.00023 -0.00011
Cl21 -0.00037 0.00041 0.00043
Cl22 -0.00026 0.00103 -0.00053
Cl23 0.00070 -0.00029 0.00016
Cl24 -0.00052 -0.00001 0.00007
Cl25 -0.00085 0.00035 -0.00013
Cl26 0.00029 -0.00003 -0.00051
Cl27 0.01074 -0.00574 -0.00504
Cl28 0.00035 -0.00002 -0.00138
Cl29 -0.00024 0.00127 -0.00056
Cl30 -0.00055 -0.00198 -0.00103
Cl31 -0.00100 -0.00195 0.00024
Cl32 -0.00099 -0.00015 0.00072
Cl33 -0.00281 0.00107 -0.00048
Cl34 0.01348 -0.00785 0.00883
Cl35 0.00060 -0.00023 -0.00270
Cl36 0.04040 0.01334 -0.00747
Rb1 0.00357 -0.00309 -0.00133
Rb2 0.00059 -0.00030 0.00051
Rb3 0.00039 0.00000 0.00078
Rb4 -0.00048 0.00018 -0.00003
Tl1 0.00039 0.00057 -0.00011
Tl2 -0.00066 -0.00011 -0.00013
Tl3 -0.00188 0.00063 -0.00143
Tl4 -0.00121 0.00030 -0.00351
V1 0.00015 0.00011 -0.00072
V2 0.00505 0.00499 0.01309
V3 0.00051 -0.00032 -0.00070
V4 0.00060 -0.00022 -0.00034
V5 0.00026 0.00044 0.00086
V6 0.00012 0.00016 0.00014
V7 -0.00080 0.00044 -0.00094
V8 0.00088 -0.00037 0.00171
V9 0.00076 0.00025 0.00091
V10 0.00555 0.00547 0.01514
V11 -0.00019 0.00041 0.00071
V12 -0.14417 -0.00603 -0.01701
K1 0.00458 -0.00114 -0.00055
K2 0.00112 0.00000 0.00134
K3 -0.00088 0.00252 0.00006
K4 -0.00193 0.00080 -0.00020

V12 moved by -0.01500 0.00002 0.00005
Cl1 0.00014 0.00004 0.00061
Cl2 0.00030 -0.00011 -0.00018
Cl3 0.00320 -0.00115 0.00065
Cl4 0.00115 0.00086 -0.00092
Cl5 0.00003 0.00159 -0.00105
Cl6 -0.01563 0.00880 -0.01095
Cl7 0.00041 -0.00099 0.00091
Cl8 -0.00047 -0.00011 0.00068
Cl9 -0.01172 0.00548 0.00509
Cl10 0.00080 0.00194 0.00157
Cl11 -0.04467 -0.01440 0.00687
Cl12 -0.00039 0.00057 0.00234
Cl13 -0.00112 0.00022 0.00028
Cl14 0.00046 -0.00068 -0.00081
Cl15 0.00081 -0.00015 -0.00003
Cl16 -0.00024 -0.00077 0.00047
Cl17 -0.00041 0.00101 -0.00060
Cl18 0.00047 -0.00082 0.00071
Cl19 -0.00076 -0.00116 0.00006
Cl20 -0.00138 -0.00038 -0.00025
Cl21 -0.00031 0.00066 0.00090
Cl22 0.00048 0.00075 -0.00018
Cl23 0.00077 -0.00010 0.00021
Cl24 -0.00015 -0.00015 0.00042
Cl25 -0.00110 0.00081 -0.00009
Cl26 0.00072 -0.00107 -0.00074
Cl27 -0.00986 0.00446 0.00347
Cl28 0.00064 0.00011 -0.00151
Cl29 -0.00006 0.00080 -0.00082
Cl30 0.00063 0.00049 0.00138
Cl31 0.00064 -0.00025 -0.00060
Cl32 -0.00063 -0.00023 0.00063
Cl33 0.00209 -0.00032 0.00062
Cl34 -0.01343 0.00901 -0.00976
Cl35 0.00075 0.00041 0.00064
Cl36 -0.03880 -0.01241 0.00857
Rb1 -0.00424 0.00280 0.00055
Rb2 -0.00031 0.00019 -0.00005
Rb3 0.00009 -0.00035 0.00045
Rb4 -0.00014 -0.00014 -0.00037
Tl1 0.00018 0.00072 -0.00020
Tl2 -0.00006 -0.00058 -0.00093
Tl3 0.00092 0.00015 -0.00025
Tl4 0.00056 -0.00058 0.00424
V1 -0.00066 -0.00066 -0.00040
V2 -0.00544 -0.00546 -0.01477
V3 -0.00034 0.00031 0.00004
V4 -0.00106 -0.00016 -0.00153
V5 0.00061 0.00035 0.00012
V6 -0.00047 0.00001 -0.00019
V7 0.00059 -0.00001 -0.00039
V8 -0.00109 -0.00021 0.00000
V9 0.00001 -0.00028 0.00057
V10 -0.00516 -0.00490 -0.01370
V11 0.00039 -0.00021 0.00113
V12 0.14442 0.00608 0.01704
K1 -0.00506 0.00178 -0.00054
K2 -0.00057 0.00114 -0.00028
K3 0.00132 -0.00120 -0.00009
K4 0.00213 -0.00153 0.00101

V12 moved by 0.00473 0.01423 -0.00001
Cl1 -0.00013 -0.00033 0.00083
Cl2 0.00047 -0.00081 0.00002
Cl3 -0.00046 0.00121 0.00018
Cl4 0.00045 -0.00044 -0.00051
Cl5 -0.00007 0.00061 0.00071
Cl6 -0.00395 0.02274 -0.01284
Cl7 0.00040 -0.00210 0.00093
Cl8 -0.00055 -0.00050 0.00094
Cl9 -0.00158 0.02866 0.01823
Cl10 -0.00050 0.00048 -0.00071
Cl11 0.02660 0.01853 -0.00520
Cl12 -0.00049 0.00105 -0.00012
Cl13 -0.00093 0.00024 0.00043
Cl14 0.00034 -0.00080 -0.00062
Cl15 0.00073 -0.00024 -0.00083
Cl16 0.00002 -0.00054 0.00024
Cl17 -0.00042 0.00064 -0.00067
Cl18 0.00023 -0.00069 0.00014
Cl19 -0.00007 -0.00156 0.00074
Cl20 -0.00095 -0.00060 0.00066
Cl21 -0.00040 0.00053 0.00015
Cl22 -0.00012 0.00111 -0.00063
Cl23 0.00130 -0.00016 -0.00080
Cl24 0.00025 0.00030 -0.00067
Cl25 -0.00096 -0.00043 -0.00033
Cl26 0.00108 -0.00166 -0.00055
Cl27 -0.00120 0.02766 0.01714
Cl28 0.00045 -0.00040 -0.00139
Cl29 0.00016 -0.00047 -0.00064
Cl30 -0.00088 -0.00116 -0.00083
Cl31 -0.00033 -0.00200 0.00028
Cl32 -0.00080 -0.00085 0.00074
Cl33 -0.00189 0.00195 -0.00012
Cl34 -0.00377 0.02115 -0.01266
Cl35 0.00030 0.00102 -0.00242
Cl36 0.02432 0.01745 -0.00503
Rb1 -0.00172 -0.00077 -0.00014
Rb2 -0.00004 -0.00014 -0.00031
Rb3 0.00028 0.00052 0.00078
Rb4 -0.00014 0.00115 0.00130
Tl1 0.00022 0.00120 -0.00018
Tl2 -0.00020 0.00035 0.00078
Tl3 -0.00067 -0.00221 -0.00121
Tl4 -0.00012 -0.00264 -0.00201
V1 -0.00011 0.00084 -0.00085
V2 0.00686 -0.00561 0.00900
V3 -0.00006 0.00148 -0.00062
V4 0.00006 -0.00091 -0.00018
V5 0.00053 0.00056 -0.00032
V6 -0.00002 -0.00009 0.00120
V7 -0.00024 0.00067 -0.00131
V8 0.00025 -0.00108 0.00170
V9 0.00023 0.00160 0.00083
V10 0.00735 -0.00516 0.01100
V11 0.00026 0.00094 0.00062
V12 -0.05133 -0.12914 -0.01295
K1 0.00049 -0.00049 -0.00029
K2 -0.00019 0.00075 -0.00038
K3 0.00108 0.00409 -0.00027
K4 0.00059 0.00449 -0.00094

V12 moved by -0.00473 -0.01423 0.00001
Cl1 -0.00050 0.00109 0.00054
Cl2 0.00044 0.00019 -0.00034
Cl3 0.00227 -0.00214 0.00027
Cl4 0.00117 0.00118 -0.00092
Cl5 0.00023 0.00143 -0.00100
Cl6 0.00415 -0.02415 0.01406
Cl7 0.00023 0.00006 0.00100
Cl8 -0.00048 0.00011 0.00042
Cl9 0.00082 -0.02889 -0.01733
Cl10 0.00118 0.00109 0.00155
Cl11 -0.02657 -0.01848 0.00463
Cl12 0.00000 -0.00057 0.00203
Cl13 -0.00103 0.00021 0.00007
Cl14 0.00026 -0.00075 -0.00096
Cl15 0.00069 -0.00031 0.00007
Cl16 0.00036 -0.00026 -0.00072
Cl17 -0.00024 0.00133 -0.00079
Cl18 0.00041 -0.00098 0.00083
Cl19 -0.00036 -0.00112 -0.00023
Cl20 -0.00048 -0.00002 -0.00102
Cl21 -0.00028 0.00054 0.00117
Cl22 0.00033 0.00067 -0.00007
Cl23 0.00017 -0.00024 0.00117
Cl24 -0.00092 -0.00046 0.00117
Cl25 -0.00099 0.00159 0.00011
Cl26 -0.00008 0.00057 -0.00070
Cl27 0.00180 -0.02770 -0.01721
Cl28 0.00053 0.00049 -0.00151
Cl29 -0.00046 0.00253 -0.00074
Cl30 0.00098 -0.00033 0.00118
Cl31 -0.00004 -0.00021 -0.00063
Cl32 -0.00082 0.00047 0.00062
Cl33 0.00117 -0.00119 0.00026
Cl34 0.00401 -0.01991 0.01177
Cl35 0.00105 -0.00084 0.00035
Cl36 -0.02444 -0.01753 0.00638
Rb1 0.00102 0.00051 -0.00064
Rb2 0.00032 0.00004 0.00077
Rb3 0.00021 -0.00087 0.00046
Rb4 -0.00048 -0.00112 -0.00170
Tl1 0.00035 0.00009 -0.00013
Tl2 -0.00051 -0.00104 -0.00184
Tl3 -0.00028 0.00299 -0.00046
Tl4 -0.00053 0.00237 0.00273
V1 -0.00041 -0.00139 -0.00027
V2 -0.00719 0.00519 -0.01057
V3 0.00023 -0.00149 -0.00005
V4 -0.00052 0.00052 -0.00169
V5 0.00035 0.00024 0.00130
V6 -0.00032 0.00025 -0.00125
V7 0.00003 -0.00025 -0.00003
V8 -0.00046 0.00051 0.00001
V9 0.00054 -0.00163 0.00065
V10 -0.00703 0.00569 -0.00967
V11 -0.00006 -0.00074 0.00122
V12 0.05145 0.12910 0.01311
K1 -0.00096 0.00112 -0.00079
K2 0.00073 0.00039 0.00144
K3 -0.00065 -0.00280 0.00024
K4 -0.00037 -0.00516 0.00173

V12 moved by 0.00332 0.00541 0.01359
Cl1 -0.00088 0.00115 0.00099
Cl2 0.00036 -0.00050 -0.00029
Cl3 -0.00129 0.00013 0.00023
Cl4 0.00064 0.00006 0.00003
Cl5 0.00028 0.00145 0.00015
Cl6 0.01113 -0.00948 0.02439
Cl7 0.00045 -0.00234 0.00102
Cl8 -0.00050 -0.00028 0.00009
Cl9 -0.00303 0.02889 0.03261
Cl10 -0.00109 -0.00056 -0.00018
Cl11 0.00820 0.00582 0.00877
Cl12 -0.00093 -0.00001 -0.00118
Cl13 -0.00089 0.00075 -0.00061
Cl14 0.00034 -0.00018 -0.00145
Cl15 0.00074 -0.00114 -0.00196
Cl16 0.00038 0.00026 -0.00130
Cl17 -0.00047 0.00101 -0.00139
Cl18 0.00038 -0.00106 -0.00061
Cl19 -0.00034 -0.00078 -0.00086
Cl20 -0.00031 0.00035 -0.00050
Cl21 -0.00041 0.00014 -0.00053
Cl22 0.00002 0.00079 -0.00170
Cl23 0.00131 -0.00065 -0.00120
Cl24 0.00029 -0.00035 -0.00126
Cl25 -0.00097 -0.00009 0.00003
Cl26 0.00073 -0.00028 0.00034
Cl27 -0.00298 0.02951 0.03166
Cl28 0.00052 -0.00006 -0.00155
Cl29 0.00041 0.00000 0.00026
Cl30 -0.00157 -0.00215 -0.00039
Cl31 -0.00049 -0.00135 0.00036
Cl32 -0.00087 -0.00047 0.00135
Cl33 -0.00244 0.00079 0.00001
Cl34 0.00918 -0.00777 0.02006
Cl35 -0.00014 0.00003 -0.00389
Cl36 0.00553 0.00480 0.00855
Rb1 -0.00150 -0.00017 -0.00297
Rb2 0.00046 -0.00056 0.00121
Rb3 0.00032 0.00026 0.00105
Rb4 -0.00015 0.00162 0.00223
Tl1 0.00016 0.00077 0.00059
Tl2 -0.00026 0.00078 0.00200
Tl3 -0.00255 -0.00121 0.00305
Tl4 -0.00346 -0.00252 0.00300
V1 0.00037 0.00004 -0.00068
V2 0.01544 0.00343 0.00890
V3 -0.00026 0.00031 -0.00242
V4 0.00053 0.00014 0.00067
V5 0.00073 -0.00006 0.00187
V6 0.00012 0.00064 0.00238
V7 -0.00031 -0.00028 0.00019
V8 0.00059 0.00011 0.00284
V9 0.00037 0.00062 0.00026
V10 0.01619 0.00409 0.01102
V11 -0.00015 0.00008 0.00118
V12 -0.05002 -0.05700 -0.14132
K1 0.00078 -0.00018 -0.00254
K2 0.00097 -0.00030 0.00206
K3 0.00077 0.00252 -0.00206
K4 -0.00041 0.00041 -0.00254

V12 moved by -0.00332 -0.00541 -0.01359
Cl1 0.00025 -0.00040 0.00037
Cl2 0.00055 -0.00012 -0.00003
Cl3 0.00310 -0.00106 0.00023
Cl4 0.00098 0.00069 -0.00146
Cl5 -0.00012 0.00060 -0.00044
Cl6 -0.01107 0.00855 -0.02339
Cl7 0.00017 0.00030 0.00090
Cl8 -0.00053 -0.00012 0.00127
Cl9 0.00237 -0.03048 -0.03269
Cl10 0.00177 0.00213 0.00102
Cl11 -0.00644 -0.00528 -0.00953
Cl12 0.00044 0.00049 0.00310
Cl13 -0.00106 -0.00030 0.00111
Cl14 0.00026 -0.00136 -0.00013
Cl15 0.00069 0.00059 0.00121
Cl16 0.00000 -0.00105 0.00082
Cl17 -0.00019 0.00096 -0.00007
Cl18 0.00025 -0.00061 0.00158
Cl19 -0.00009 -0.00190 0.00137
Cl20 -0.00112 -0.00097 0.00015
Cl21 -0.00026 0.00093 0.00186
Cl22 0.00019 0.00099 0.00099
Cl23 0.00016 0.00026 0.00157
Cl24 -0.00097 0.00020 0.00176
Cl25 -0.00098 0.00125 -0.00025
Cl26 0.00028 -0.00081 -0.00159
Cl27 0.00348 -0.02820 -0.03077
Cl28 0.00046 0.00015 -0.00135
Cl29 -0.00071 0.00206 -0.00163
Cl30 0.00166 0.00065 0.00073
Cl31 0.00012 -0.00086 -0.00072
Cl32 -0.00075 0.00009 0.00001
Cl33 0.00172 -0.00003 0.00013
Cl34 -0.00880 0.00856 -0.02073
Cl35 0.00149 0.00015 0.00182
Cl36 -0.00734 -0.00539 -0.00702
Rb1 0.00080 -0.00009 0.00220
Rb2 -0.00018 0.00046 -0.00075
Rb3 0.00017 -0.00062 0.00019
Rb4 -0.00048 -0.00159 -0.00263
Tl1 0.00041 0.00051 -0.00090
Tl2 -0.00045 -0.00147 -0.00306
Tl3 0.00160 0.00199 -0.00473
Tl4 0.00280 0.00223 -0.00227
V1 -0.00089 -0.00059 -0.00044
V2 -0.01598 -0.00394 -0.01067
V3 0.00043 -0.00032 0.00176
V4 -0.00100 -0.00053 -0.00255
V5 0.00014 0.00085 -0.00089
V6 -0.00046 -0.00048 -0.00243
V7 0.00010 0.00071 -0.00153
V8 -0.00079 -0.00068 -0.00113
V9 0.00040 -0.00065 0.00122
V10 -0.01564 -0.00348 -0.00950
V11 0.00036 0.00011 0.00066
V12 0.05009 0.05700 0.14146
K1 -0.00125 0.00082 0.00145
K2 -0.00043 0.00144 -0.00100
K3 -0.00034 -0.00120 0.00203
K4 0.00063 -0.00115 0.00334

K1 moved by 0.01500 -0.00002 -0.00005
Cl1 0.00109 0.00014 0.00064
Cl2 0.00027 -0.00014 -0.00027
Cl3 0.00196 -0.00030 0.00064
Cl4 0.00237 0.00090 -0.00129
Cl5 -0.00036 0.00152 -0.00120
Cl6 -0.00053 0.00051 0.00096
Cl7 0.00072 -0.00099 0.00096
Cl8 -0.00036 -0.00013 0.00058
Cl9 -0.00119 0.00068 0.00109
Cl10 0.00056 0.00097 0.00065
Cl11 0.00094 0.00014 -0.00029
Cl12 -0.00010 0.00037 0.00128
Cl13 -0.00106 0.00017 0.00014
Cl14 0.00036 -0.00078 -0.00082
Cl15 0.00092 -0.00014 -0.00001
Cl16 -0.00010 -0.00052 -0.00004
Cl17 -0.00038 0.00106 -0.00071
Cl18 0.00029 -0.00083 0.00045
Cl19 -0.00041 -0.00129 0.00013
Cl20 -0.00078 -0.00025 -0.00022
Cl21 -0.00039 0.00052 0.00067
Cl22 0.00041 0.00083 -0.00011
Cl23 0.00074 -0.00019 0.00015
Cl24 0.00027 0.00008 -0.00034
Cl25 -0.00152 0.00071 -0.00013
Cl26 0.00087 -0.00092 -0.00057
Cl27 -0.00231 0.00016 -0.00120
Cl28 0.00038 -0.00011 -0.00170
Cl29 0.00191 0.00250 0.00053
Cl30 0.00058 -0.00121 0.00104
Cl31 -0.00020 -0.00130 -0.00027
Cl32 -0.00089 -0.00050 0.00094
Cl33 0.00056 0.00021 0.00063
Cl34 -0.00080 0.00036 -0.00062
Cl35 0.00037 -0.00008 -0.00050
Cl36 0.00051 0.00016 0.00185
Rb1 -0.00047 0.00088 -0.00024
Rb2 -0.00020 -0.00009 0.00007
Rb3 -0.00038 -0.00051 0.00059
Rb4 0.00025 -0.00002 -0.00011
Tl1 0.00038 0.00085 -0.00042
Tl2 -0.00029 -0.00045 -0.00074
Tl3 0.00034 0.00043 -0.00106
Tl4 -0.00049 -0.00058 0.00119
V1 -0.00136 -0.00096 0.00058
V2 -0.00075 -0.00223 -0.00246
V3 -0.00196 0.00120 -0.00091
V4 -0.00030 0.00008 -0.00078
V5 0.00050 0.00037 0.00044
V6 -0.00038 0.00001 0.00024
V7 0.00037 -0.00015 -0.00016
V8 -0.00118 -0.00003 -0.00059
V9 0.00128 0.00123 0.00095
V10 0.00357 0.00146 -0.00196
V11 0.00025 0.00004 0.00095
V12 0.00487 -0.00084 0.00032
K1 -0.01197 -0.00357 0.00030
K2 0.00031 0.00085 0.00046
K3 0.00038 0.00007 -0.00007
K4 0.00255 -0.00040 0.00040

K1 moved by -0.01500 0.00002 0.00005
Cl1 -0.00172 0.00063 0.00071
Cl2 0.00064 -0.00048 -0.00005
Cl3 -0.00015 -0.00063 -0.00019
Cl4 -0.00079 -0.00011 -0.00015
Cl5 0.00052 0.00053 0.00092
Cl6 0.00114 -0.00213 0.00064
Cl7 -0.00010 -0.00105 0.00096
Cl8 -0.00067 -0.00027 0.00077
Cl9 0.00024 0.00018 0.00115
Cl10 0.00012 0.00060 0.00019
Cl11 0.00072 0.00029 -0.00049
Cl12 -0.00039 0.00011 0.00063
Cl13 -0.00090 0.00028 0.00036
Cl14 0.00024 -0.00077 -0.00076
Cl15 0.00050 -0.00041 -0.00074
Cl16 0.00048 -0.00029 -0.00043
Cl17 -0.00029 0.00091 -0.00076
Cl18 0.00035 -0.00085 0.00051
Cl19 -0.00002 -0.00139 0.00038
Cl20 -0.00065 -0.00036 -0.00013
Cl21 -0.00028 0.00055 0.00065
Cl22 -0.00019 0.00095 -0.00060
Cl23 0.00072 -0.00021 0.00022
Cl24 -0.00094 -0.00023 0.00085
Cl25 -0.00043 0.00044 -0.00008
Cl26 0.00014 -0.00018 -0.00068
Cl27 0.00309 -0.00125 -0.00019
Cl28 0.00060 0.00020 -0.00119
Cl29 -0.00216 -0.00030 -0.00187
Cl30 -0.00055 -0.00026 -0.00064
Cl31 -0.00017 -0.00091 -0.00009
Cl32 -0.00072 0.00012 0.00041
Cl33 -0.00130 0.00054 -0.00047
Cl34 0.00076 0.00107 -0.00068
Cl35 0.00097 0.00026 -0.00156
Cl36 -0.00254 -0.00083 -0.00033
Rb1 -0.00023 -0.00115 -0.00055
Rb2 0.00048 -0.00001 0.00039
Rb3 0.00087 0.00015 0.00065
Rb4 -0.00088 0.00006 -0.00028
Tl1 0.00019 0.00043 0.00011
Tl2 -0.00042 -0.00024 -0.00032
Tl3 -0.00128 0.00034 -0.00061
Tl4 -0.00017 0.00031 -0.00048
V1 0.00085 0.00041 -0.00170
V2 0.00044 0.00181 0.00093
V3 0.00213 -0.00123 0.00025
V4 -0.00016 -0.00046 -0.00108
V5 0.00037 0.00042 0.00054
V6 0.00004 0.00016 -0.00030
V7 -0.00058 0.00057 -0.00118
V8 0.00098 -0.00055 0.00229
V9 -0.00052 -0.00127 0.00053
V10 -0.00331 -0.00096 0.00328
V11 -0.00004 0.00016 0.00089
V12 -0.00478 0.00084 -0.00024
K1 0.01178 0.00425 -0.00141
K2 0.00024 0.00029 0.00060
K3 0.00006 0.00125 0.00004
K4 -0.00234 -0.00032 0.00040

K1 moved by 0.00473 0.01423 -0.00001
Cl1 0.00044 0.00081 0.00120
Cl2 0.00083 -0.00046 0.00037
Cl3 0.00172 0.00037 0.00079
Cl4 0.00134 0.00065 0.00016
Cl5 0.00052 0.00206 0.00008
Cl6 0.00046 0.00099 0.00053
Cl7 0.00066 -0.00215 0.00187
Cl8 -0.00027 -0.00026 0.00139
Cl9 -0.00012 0.00008 0.00062
Cl10 0.00042 -0.00012 0.00022
Cl11 0.00172 0.00131 -0.00059
Cl12 0.00017 0.00012 0.00030
Cl13 -0.00094 0.00028 0.00021
Cl14 0.00031 -0.00108 -0.00071
Cl15 0.00075 -0.00013 -0.00039
Cl16 0.00003 -0.00021 -0.00002
Cl17 -0.00035 0.00100 -0.00091
Cl18 0.00017 -0.00077 -0.00005
Cl19 -0.00009 -0.00164 0.00077
Cl20 -0.00073 -0.00072 -0.00017
Cl21 -0.00040 0.00014 0.00048
Cl22 0.00030 0.00082 0.00016
Cl23 0.00047 -0.00064 -0.00011
Cl24 -0.00005 0.00057 -0.00034
Cl25 -0.00130 0.00013 -0.00065
Cl26 0.00064 -0.00187 -0.00096
Cl27 -0.00050 0.00067 -0.00033
Cl28 0.00023 -0.00038 -0.00206
Cl29 0.00228 0.00400 0.00105
Cl30 0.00045 0.00110 0.00019
Cl31 -0.00045 -0.00235 -0.00008
Cl32 -0.00149 -0.00115 0.00117
Cl33 -0.00047 0.00163 0.00126
Cl34 -0.00013 0.00031 -0.00021
Cl35 0.00044 0.00042 -0.00042
Cl36 0.00035 0.00096 0.00158
Rb1 0.00036 0.00212 -0.00026
Rb2 -0.00001 -0.00096 0.00019
Rb3 -0.00025 0.00020 0.00189
Rb4 -0.00010 -0.00037 0.00029
Tl1 0.00063 0.00154 -0.00120
Tl2 -0.00061 0.00033 -0.00093
Tl3 -0.00036 -0.00013 -0.00033
Tl4 -0.00104 0.00015 -0.00108
V1 -0.00183 0.00017 -0.00286
V2 -0.00234 0.00067 0.00124
V3 0.00052 0.00496 -0.00185
V4 -0.00013 0.00122 0.00043
V5 0.00040 0.00056 0.00033
V6 -0.00018 0.00017 0.00045
V7 -0.00024 0.00006 -0.00100
V8 -0.00027 -0.00199 -0.00012
V9 0.00169 0.00283 0.00144
V10 0.00249 -0.00087 -0.00155
V11 0.00033 0.00080 0.00117
V12 0.00018 -0.00058 0.00008
K1 -0.00777 -0.01729 -0.00291
K2 0.00040 0.00126 0.00009
K3 -0.00014 0.00219 -0.00003
K4 0.00088 -0.00150 0.00009

K1 moved by -0.00473 -0.01423 0.00001
Cl1 -0.00104 0.00002 0.00010
Cl2 0.00008 -0.00016 -0.00069
Cl3 0.00007 -0.00138 -0.00046
Cl4 0.00025 0.00018 -0.00160
Cl5 -0.00036 0.00000 -0.00038
Cl6 0.00005 -0.00260 0.00112
Cl7 -0.00003 0.00011 0.00006
Cl8 -0.00075 -0.00013 -0.00003
Cl9 -0.00084 0.00077 0.00161
Cl10 0.00026 0.00168 0.00062
Cl11 -0.00006 -0.00094 -0.00018
Cl12 -0.00067 0.00036 0.00160
Cl13 -0.00101 0.00018 0.00029
Cl14 0.00029 -0.00047 -0.00087
Cl15 0.00068 -0.00043 -0.00036
Cl16 0.00035 -0.00059 -0.00045
Cl17 -0.00031 0.00098 -0.00055
Cl18 0.00047 -0.00090 0.00101
Cl19 -0.00035 -0.00104 -0.00026
Cl20 -0.00070 0.00010 -0.00018
Cl21 -0.00027 0.00092 0.00084
Cl22 -0.00008 0.00096 -0.00087
Cl23 0.00100 0.00024 0.00048
Cl24 -0.00062 -0.00072 0.00084
Cl25 -0.00065 0.00103 0.00043
Cl26 0.00037 0.00077 -0.00029
Cl27 0.00130 -0.00176 -0.00105
Cl28 0.00075 0.00048 -0.00084
Cl29 -0.00235 -0.00158 -0.00228
Cl30 -0.00036 -0.00259 0.00016
Cl31 0.00008 0.00015 -0.00028
Cl32 -0.00014 0.00076 0.00019
Cl33 -0.00028 -0.00095 -0.00106
Cl34 0.00008 0.00110 -0.00109
Cl35 0.00090 -0.00024 -0.00163
Cl36 -0.00218 -0.00154 -0.00005
Rb1 -0.00109 -0.00240 -0.00053
Rb2 0.00029 0.00086 0.00027
Rb3 0.00073 -0.00056 -0.00064
Rb4 -0.00052 0.00041 -0.00069
Tl1 -0.00005 -0.00025 0.00088
Tl2 -0.00010 -0.00102 -0.00014
Tl3 -0.00059 0.00091 -0.00134
Tl4 0.00039 -0.00042 0.00180
V1 0.00130 -0.00072 0.00173
V2 0.00206 -0.00108 -0.00278
V3 -0.00034 -0.00489 0.00117
V4 -0.00033 -0.00160 -0.00230
V5 0.00047 0.00023 0.00065
V6 -0.00016 0.00000 -0.00051
V7 0.00002 0.00035 -0.00034
V8 0.00007 0.00143 0.00182
V9 -0.00092 -0.00287 0.00004
V10 -0.00223 0.00141 0.00282
V11 -0.00013 -0.00060 0.00067
V12 -0.00009 0.00064 -0.00001
K1 0.00721 0.01765 0.00185
K2 0.00014 -0.00012 0.00097
K3 0.00058 -0.00086 0.00000
K4 -0.00066 0.00075 0.00071

K1 moved by 0.00332 0.00541 0.01359
Cl1 -0.00038 0.00150 0.00221
Cl2 0.00032 -0.00005 -0.00010
Cl3 0.00211 0.00010 0.00208
Cl4 0.00111 0.00075 0.00079
Cl5 -0.00070 0.00207 -0.00119
Cl6 0.00104 -0.00065 0.00181
Cl7 0.00042 -0.00094 0.00140
Cl8 -0.00047 0.00008 0.00032
Cl9 -0.00012 0.00011 0.00139
Cl10 0.00059 -0.00015 0.00043
Cl11 0.00113 0.00048 0.00125
Cl12 0.00024 -0.00014 0.00019
Cl13 -0.00104 0.00016 -0.00033
Cl14 0.00025 -0.00067 -0.00116
Cl15 0.00083 -0.00070 -0.00144
Cl16 0.00017 -0.00021 -0.00072
Cl17 -0.00036 0.00082 -0.00116
Cl18 -0.00003 -0.00123 -0.00058
Cl19 -0.00039 -0.00107 -0.00029
Cl20 -0.00077 -0.00034 -0.00035
Cl21 -0.00054 0.00023 -0.00020
Cl22 -0.00004 0.00122 -0.00119
Cl23 0.00035 -0.00066 -0.00056
Cl24 -0.00051 0.00014 -0.00229
Cl25 -0.00117 0.00017 -0.00018
Cl26 0.00077 -0.00112 -0.00028
Cl27 -0.00067 0.00055 0.00010
Cl28 0.00033 -0.00027 -0.00188
Cl29 0.00201 0.00309 0.00169
Cl30 0.00065 0.00042 0.00030
Cl31 -0.00033 -0.00148 -0.00002
Cl32 -0.00097 -0.00058 0.00154
Cl33 0.00009 0.00094 0.00057
Cl34 0.00019 0.00082 0.00016
Cl35 0.00105 0.00045 -0.00156
Cl36 0.00031 0.00047 0.00276
Rb1 0.00007 0.00114 -0.00117
Rb2 -0.00013 -0.00044 0.00175
Rb3 -0.00002 0.00110 0.00168
Rb4 -0.00025 0.00028 0.00067
Tl1 0.00026 0.00031 0.00018
Tl2 -0.00061 -0.00021 0.00014
Tl3 -0.00026 0.00084 0.00016
Tl4 0.00033 -0.00137 0.00068
V1 0.00022 -0.00198 -0.00095
V2 -0.00280 0.00220 -0.00059
V3 -0.00052 0.00090 -0.00331
V4 -0.00015 0.00186 0.00137
V5 0.00065 0.00040 0.00116
V6 0.00006 0.00037 0.00215
V7 0.00020 -0.00054 0.00039
V8 -0.00090 -0.00116 0.00353
V9 0.00102 0.00190 0.00085
V10 -0.00088 -0.00143 -0.00121
V11 0.00030 0.00041 0.00131
V12 0.00057 -0.00006 -0.00200
K1 -0.00354 -0.00922 -0.00991
K2 0.00009 0.00035 0.00087
K3 0.00016 0.00111 -0.00046
K4 0.00065 -0.00107 -0.00079

K1 moved by -0.00332 -0.00541 -0.01359
Cl1 -0.00024 -0.00072 -0.00088
Cl2 0.00059 -0.00058 -0.00023
Cl3 -0.00036 -0.00127 -0.00192
Cl4 0.00051 0.00001 -0.00222
Cl5 0.00087 -0.00003 0.00091
Cl6 -0.00052 -0.00098 -0.00018
Cl7 0.00021 -0.00110 0.00052
Cl8 -0.00056 -0.00048 0.00103
Cl9 -0.00084 0.00074 0.00085
Cl10 0.00009 0.00172 0.00040
Cl11 0.00049 0.00000 -0.00204
Cl12 -0.00074 0.00062 0.00172
Cl13 -0.00092 0.00029 0.00083
Cl14 0.00034 -0.00088 -0.00042
Cl15 0.00060 0.00015 0.00069
Cl16 0.00021 -0.00059 0.00024
Cl17 -0.00030 0.00115 -0.00030
Cl18 0.00067 -0.00045 0.00154
Cl19 -0.00004 -0.00162 0.00080
Cl20 -0.00066 -0.00028 0.00001
Cl21 -0.00013 0.00085 0.00153
Cl22 0.00026 0.00056 0.00048
Cl23 0.00111 0.00027 0.00093
Cl24 -0.00016 -0.00029 0.00276
Cl25 -0.00078 0.00098 -0.00003
Cl26 0.00024 0.00002 -0.00097
Cl27 0.00146 -0.00164 -0.00148
Cl28 0.00066 0.00036 -0.00101
Cl29 -0.00217 -0.00080 -0.00301
Cl30 -0.00060 -0.00188 0.00011
Cl31 -0.00004 -0.00073 -0.00034
Cl32 -0.00065 0.00020 -0.00019
Cl33 -0.00082 -0.00019 -0.00039
Cl34 -0.00023 0.00060 -0.00145
Cl35 0.00030 -0.00027 -0.00049
Cl36 -0.00206 -0.00103 -0.00120
Rb1 -0.00079 -0.00140 0.00039
Rb2 0.00041 0.00034 -0.00130
Rb3 0.00050 -0.00144 -0.00044
Rb4 -0.00037 -0.00024 -0.00107
Tl1 0.00032 0.00097 -0.00049
Tl2 -0.00010 -0.00048 -0.00120
Tl3 -0.00070 -0.00006 -0.00183
Tl4 -0.00098 0.00109 0.00002
V1 -0.00073 0.00144 -0.00016
V2 0.00255 -0.00263 -0.00093
V3 0.00068 -0.00092 0.00265
V4 -0.00031 -0.00225 -0.00324
V5 0.00022 0.00040 -0.00018
V6 -0.00041 -0.00021 -0.00219
V7 -0.00041 0.00097 -0.00173
V8 0.00067 0.00057 -0.00182
V9 -0.00025 -0.00194 0.00063
V10 0.00116 0.00195 0.00246
V11 -0.00010 -0.00021 0.00053
V12 -0.00049 0.00010 0.00208
K1 0.00307 0.00991 0.00903
K2 0.00045 0.00079 0.00019
K3 0.00028 0.00021 0.00043
K4 -0.00043 0.00033 0.00160

K2 moved by 0.01500 -0.00002 -0.00005
Cl1 -0.00032 0.00033 0.00068
Cl2 0.00060 -0.00016 0.00012
Cl3 0.00089 -0.00045 0.00021
Cl4 0.00079 0.00036 -0.00069
Cl5 0.00032 0.00105 0.00009
Cl6 0.00008 -0.00072 0.00073
Cl7 0.00032 -0.00108 0.00098
Cl8 0.00046 -0.00008 0.00110
Cl9 -0.00062 0.00035 0.00090
Cl10 0.00028 0.00074 0.00050
Cl11 0.00029 0.00014 -0.00036
Cl12 -0.00033 0.00026 0.00090
Cl13 -0.00088 0.00037 0.00052
Cl14 0.00248 -0.00086 0.00076
Cl15 0.00087 -0.00047 -0.00048
Cl16 -0.00052 -0.00059 -0.00013
Cl17 -0.00111 0.00125 -0.00094
Cl18 0.00038 -0.00091 0.00039
Cl19 -0.00115 -0.00198 0.00084
Cl20 -0.00342 -0.00097 -0.00009
Cl21 -0.00057 0.00072 0.00072
Cl22 -0.00036 -0.00010 -0.00074
Cl23 0.00071 -0.00027 0.00006
Cl24 -0.00044 -0.00016 0.00025
Cl25 -0.00126 0.00104 0.00013
Cl26 0.00111 -0.00107 -0.00096
Cl27 0.00023 -0.00023 -0.00060
Cl28 0.00137 0.00036 -0.00113
Cl29 0.00006 0.00120 -0.00052
Cl30 0.00041 -0.00076 0.00015
Cl31 -0.00002 -0.00016 0.00050
Cl32 -0.00060 -0.00007 0.00103
Cl33 0.00102 0.00010 -0.00036
Cl34 0.00180 0.00051 0.00148
Cl35 0.00206 -0.00001 -0.00115
Cl36 -0.00047 -0.00001 0.00064
Rb1 -0.00098 0.00008 -0.00066
Rb2 0.00002 -0.00061 0.00103
Rb3 0.00018 0.00055 0.00080
Rb4 -0.00016 -0.00041 -0.00012
Tl1 0.00103 0.00049 -0.00024
Tl2 -0.00076 -0.00038 -0.00075
Tl3 -0.00035 0.00075 -0.00102
Tl4 0.00276 -0.00027 0.00033
V1 -0.00033 -0.00036 -0.00032
V2 0.00007 -0.00015 -0.00076
V3 -0.00013 0.00028 -0.00022
V4 -0.00017 -0.00025 -0.00101
V5 0.00519 0.00117 0.00017
V6 0.00022 0.00066 0.00013
V7 -0.00057 0.00042 -0.00316
V8 -0.00117 0.00100 0.00128
V9 -0.00065 -0.00105 -0.00015
V10 -0.00178 -0.00102 0.00100
V11 0.00349 -0.00246 -0.00020
V12 0.00089 -0.00074 0.00091
K1 -0.00019 0.00044 -0.00080
K2 -0.01198 0.00394 -0.00206
K3 0.00079 0.00077 0.00003
K4 0.00015 -0.00054 0.00027

K2 moved by -0.01500 0.00002 0.00005
Cl1 -0.00031 0.00043 0.00068
Cl2 0.00031 -0.00047 -0.00044
Cl3 0.00091 -0.00048 0.00024
Cl4 0.00083 0.00038 -0.00074
Cl5 -0.00016 0.00100 -0.00038
Cl6 0.00043 -0.00089 0.00093
Cl7 0.00031 -0.00095 0.00095
Cl8 -0.00150 -0.00032 0.00026
Cl9 -0.00034 0.00050 0.00134
Cl10 0.00039 0.00083 0.00034
Cl11 0.00132 0.00033 -0.00042
Cl12 -0.00016 0.00022 0.00101
Cl13 -0.00111 0.00005 0.00001
Cl14 -0.00150 -0.00077 -0.00221
Cl15 0.00056 -0.00009 -0.00027
Cl16 0.00090 -0.00021 -0.00035
Cl17 0.00044 0.00074 -0.00052
Cl18 0.00026 -0.00077 0.00057
Cl19 0.00061 -0.00067 -0.00028
Cl20 0.00200 0.00036 -0.00026
Cl21 -0.00010 0.00034 0.00060
Cl22 0.00058 0.00187 0.00003
Cl23 0.00075 -0.00013 0.00030
Cl24 -0.00023 0.00001 0.00025
Cl25 -0.00068 0.00012 -0.00034
Cl26 -0.00010 -0.00003 -0.00029
Cl27 0.00056 -0.00087 -0.00078
Cl28 -0.00037 -0.00027 -0.00177
Cl29 -0.00037 0.00087 -0.00086
Cl30 -0.00031 -0.00073 0.00020
Cl31 -0.00029 -0.00205 -0.00088
Cl32 -0.00102 -0.00031 0.00033
Cl33 -0.00170 0.00070 0.00047
Cl34 -0.00191 0.00098 -0.00291
Cl35 -0.00072 0.00021 -0.00090
Cl36 -0.00121 -0.00053 0.00090
Rb1 0.00026 -0.00034 -0.00012
Rb2 0.00025 0.00051 -0.00057
Rb3 0.00031 -0.00091 0.00043
Rb4 -0.00046 0.00045 -0.00028
Tl1 -0.00046 0.00080 -0.00006
Tl2 0.00005 -0.00032 -0.00032
Tl3 -0.00060 0.00002 -0.00065
Tl4 -0.00341 0.00002 0.00037
V1 -0.00018 -0.00019 -0.00081
V2 -0.00035 -0.00026 -0.00077
V3 0.00030 -0.00029 -0.00044
V4 -0.00029 -0.00014 -0.00086
V5 -0.00432 -0.00039 0.00084
V6 -0.00056 -0.00049 -0.00019
V7 0.00038 -0.00001 0.00183
V8 0.00095 -0.00158 0.00042
V9 0.00141 0.00102 0.00164
V10 0.00205 0.00152 0.00028
V11 -0.00328 0.00261 0.00202
V12 -0.00080 0.00078 -0.00082
K1 -0.00027 0.00020 -0.00028
K2 0.01224 -0.00275 0.00309
K3 -0.00035 0.00055 -0.00007
K4 0.00006 -0.00020 0.00053

K2 moved by 0.00473 0.01423 -0.00001
Cl1 -0.00036 0.00032 0.00053
Cl2 0.00049 0.00007 -0.00011
Cl3 0.00093 -0.00052 0.00041
Cl4 0.00068 0.00012 -0.00084
Cl5 0.00023 0.00109 0.00024
Cl6 0.00028 -0.00097 0.00115
Cl7 0.00009 -0.00077 0.00043
Cl8 0.00000 0.00068 0.00125
Cl9 -0.00052 0.00050 0.00143
Cl10 0.00043 0.00084 0.00027
Cl11 0.00074 0.00046 -0.00001
Cl12 -0.00028 -0.00004 0.00104
Cl13 -0.00171 0.00181 0.00107
Cl14 0.00077 0.00027 -0.00034
Cl15 0.00057 -0.00127 -0.00093
Cl16 -0.00020 -0.00009 0.00027
Cl17 -0.00041 0.00070 -0.00049
Cl18 0.00023 -0.00176 0.00071
Cl19 -0.00037 0.00021 0.00011
Cl20 -0.00193 0.00000 -0.00032
Cl21 -0.00026 0.00032 0.00033
Cl22 -0.00109 -0.00006 -0.00147
Cl23 0.00068 -0.00044 -0.00008
Cl24 -0.00099 -0.00076 0.00018
Cl25 -0.00052 0.00016 -0.00058
Cl26 0.00035 -0.00120 -0.00204
Cl27 0.00094 -0.00082 -0.00027
Cl28 0.00163 0.00067 -0.00251
Cl29 -0.00030 0.00031 -0.00100
Cl30 -0.00005 -0.00211 0.00052
Cl31 0.00018 0.00006 -0.00076
Cl32 -0.00071 -0.00022 -0.00001
Cl33 0.00009 0.00073 -0.00036
Cl34 0.00000 0.00164 -0.00083
Cl35 0.00020 0.00103 -0.00079
Cl36 -0.00062 -0.00036 0.00156
Rb1 -0.00037 -0.00085 -0.00050
Rb2 -0.00032 0.00012 -0.00068
Rb3 0.00114 0.00190 0.00097
Rb4 -0.00080 0.00156 -0.00025
Tl1 0.00070 0.00004 0.00053
Tl2 -0.00058 -0.00020 0.00106
Tl3 -0.00016 0.00137 -0.00156
Tl4 0.00075 -0.00130 0.00063
V1 -0.00030 -0.00032 -0.00021
V2 -0.00016 -0.00019 -0.00109
V3 0.00019 0.00062 0.00052
V4 -0.00028 0.00023 -0.00100
V5 0.00296 -0.00059 -0.00023
V6 0.00039 0.00149 0.00042
V7 -0.00005 -0.00163 -0.00255
V8 0.00146 0.00310 0.00143
V9 -0.00052 0.00059 0.00317
V10 -0.00158 0.00249 -0.00239
V11 -0.00149 -0.00051 0.00100
V12 -0.00023 0.00014 -0.00060
K1 0.00005 0.00096 -0.00116
K2 -0.00036 -0.01002 0.00398
K3 0.00033 0.00032 0.00049
K4 0.00003 0.00006 0.00031

K2 moved by -0.00473 -0.01423 0.00001
Cl1 -0.00027 0.00044 0.00083
Cl2 0.00042 -0.00070 -0.00021
Cl3 0.00087 -0.00041 0.00004
Cl4 0.00094 0.00063 -0.00059
Cl5 -0.00007 0.00096 -0.00053
Cl6 0.00023 -0.00064 0.00051
Cl7 0.00054 -0.00126 0.00149
Cl8 -0.00104 -0.00108 0.00011
Cl9 -0.00044 0.00036 0.00081
Cl10 0.00025 0.00072 0.00056
Cl11 0.00087 0.00001 -0.00077
Cl12 -0.00022 0.00052 0.00086
Cl13 -0.00032 -0.00149 -0.00048
Cl14 -0.00018 -0.00183 -0.00124
Cl15 0.00085 0.00071 0.00017
Cl16 0.00058 -0.00072 -0.00074
Cl17 -0.00025 0.00127 -0.00097
Cl18 0.00040 0.00008 0.00025
Cl19 -0.00007 -0.00290 0.00040
Cl20 0.00051 -0.00063 -0.00003
Cl21 -0.00041 0.00075 0.00099
Cl22 0.00129 0.00184 0.00075
Cl23 0.00079 0.00005 0.00045
Cl24 0.00031 0.00061 0.00032
Cl25 -0.00143 0.00100 0.00037
Cl26 0.00065 0.00010 0.00080
Cl27 -0.00015 -0.00027 -0.00110
Cl28 -0.00062 -0.00073 -0.00039
Cl29 0.00000 0.00176 -0.00038
Cl30 0.00014 0.00062 -0.00017
Cl31 -0.00054 -0.00228 0.00040
Cl32 -0.00091 -0.00017 0.00136
Cl33 -0.00073 0.00016 0.00042
Cl34 -0.00004 -0.00022 -0.00046
Cl35 0.00110 -0.00066 -0.00124
Cl36 -0.00105 -0.00017 0.00000
Rb1 -0.00034 0.00058 -0.00028
Rb2 0.00060 -0.00021 0.00114
Rb3 -0.00066 -0.00227 0.00026
Rb4 0.00018 -0.00152 -0.00015
Tl1 -0.00013 0.00124 -0.00084
Tl2 -0.00014 -0.00050 -0.00211
Tl3 -0.00080 -0.00059 -0.00011
Tl4 -0.00139 0.00101 0.00009
V1 -0.00022 -0.00023 -0.00093
V2 -0.00012 -0.00023 -0.00044
V3 -0.00002 -0.00063 -0.00118
V4 -0.00018 -0.00061 -0.00086
V5 -0.00211 0.00140 0.00122
V6 -0.00073 -0.00131 -0.00047
V7 -0.00015 0.00208 0.00121
V8 -0.00166 -0.00364 0.00027
V9 0.00130 -0.00061 -0.00171
V10 0.00182 -0.00196 0.00363
V11 0.00169 0.00073 0.00084
V12 0.00032 -0.00011 0.00069
K1 -0.00051 -0.00032 0.00008
K2 0.00093 0.01109 -0.00289
K3 0.00011 0.00101 -0.00053
K4 0.00018 -0.00080 0.00050

K2 moved by 0.00332 0.00541 0.01359
Cl1 -0.00070 0.00024 -0.00025
Cl2 0.00090 -0.00055 -0.00089
Cl3 0.00086 -0.00038 -0.00013
Cl4 0.00060 0.00012 -0.00162
Cl5 0.00032 0.00171 -0.00080
Cl6 0.00012 -0.00052 0.00031
Cl7 -0.00009 -0.00131 -0.00014
Cl8 0.00086 0.00033 0.00315
Cl9 -0.00066 0.00042 0.00042
Cl10 0.00040 0.00069 -0.00013
Cl11 0.00061 0.00046 -0.00063
Cl12 -0.00018 0.00007 0.00067
Cl13 -0.00062 0.00100 0.00151
Cl14 0.00171 -0.00029 0.00126
Cl15 0.00067 -0.00064 -0.00017
Cl16 0.00050 -0.00002 -0.00029
Cl17 -0.00008 0.00122 0.00001
Cl18 0.00024 -0.00100 0.00058
Cl19 0.00060 -0.00095 0.00132
Cl20 -0.00188 -0.00040 0.00114
Cl21 -0.00028 0.00021 0.00056
Cl22 -0.00074 -0.00046 -0.00028
Cl23 0.00067 -0.00042 -0.00023
Cl24 -0.00055 -0.00025 0.00075
Cl25 -0.00059 0.00008 -0.00009
Cl26 0.00035 -0.00226 -0.00244
Cl27 0.00026 -0.00007 -0.00038
Cl28 0.00110 0.00012 -0.00059
Cl29 -0.00033 0.00047 -0.00102
Cl30 0.00015 -0.00077 0.00068
Cl31 0.00083 -0.00192 0.00017
Cl32 -0.00071 -0.00050 -0.00045
Cl33 -0.00008 0.00098 0.00145
Cl34 0.00189 0.00084 0.00253
Cl35 0.00043 0.00068 0.00078
Cl36 -0.00058 0.00026 0.00044
Rb1 -0.00063 -0.00042 0.00134
Rb2 0.00059 -0.00122 0.00056
Rb3 0.00072 0.00080 0.00003
Rb4 -0.00051 0.00058 -0.00064
Tl1 0.00052 0.00089 0.00086
Tl2 -0.00078 0.00122 0.00040
Tl3 -0.00063 0.00004 -0.00049
Tl4 0.00041 -0.00034 -0.00154
V1 -0.00017 -0.00022 0.00249
V2 0.00012 -0.00023 -0.00006
V3 0.00035 0.00115 0.00153
V4 -0.00020 0.00001 -0.00049
V5 0.00095 -0.00067 -0.00102
V6 0.00010 0.00110 -0.00008
V7 -0.00269 -0.00129 0.00101
V8 0.00048 0.00080 -0.00086
V9 -0.00040 0.00221 0.00205
V10 -0.00045 -0.00215 -0.00081
V11 -0.00101 0.00010 -0.00161
V12 0.00076 -0.00113 0.00168
K1 -0.00018 0.00017 -0.00029
K2 -0.00356 0.00090 -0.01301
K3 0.00030 0.00093 0.00083
K4 -0.00005 -0.00039 0.00095

K2 moved by -0.00332 -0.00541 -0.01359
Cl1 0.00007 0.00051 0.00161
Cl2 0.00002 -0.00007 0.00057
Cl3 0.00094 -0.00055 0.00059
Cl4 0.00102 0.00063 0.00019
Cl5 -0.00015 0.00035 0.00051
Cl6 0.00039 -0.00108 0.00135
Cl7 0.00072 -0.00073 0.00207
Cl8 -0.00184 -0.00070 -0.00141
Cl9 -0.00029 0.00043 0.00182
Cl10 0.00028 0.00087 0.00096
Cl11 0.00101 0.00001 -0.00015
Cl12 -0.00031 0.00040 0.00124
Cl13 -0.00134 -0.00054 -0.00100
Cl14 -0.00104 -0.00129 -0.00283
Cl15 0.00075 0.00008 -0.00058
Cl16 -0.00012 -0.00078 -0.00018
Cl17 -0.00059 0.00075 -0.00148
Cl18 0.00040 -0.00068 0.00039
Cl19 -0.00105 -0.00173 -0.00079
Cl20 0.00045 -0.00022 -0.00150
Cl21 -0.00039 0.00086 0.00076
Cl22 0.00095 0.00223 -0.00042
Cl23 0.00079 0.00002 0.00060
Cl24 -0.00012 0.00010 -0.00025
Cl25 -0.00136 0.00108 -0.00013
Cl26 0.00066 0.00118 0.00121
Cl27 0.00054 -0.00103 -0.00100
Cl28 -0.00010 -0.00006 -0.00232
Cl29 0.00002 0.00161 -0.00037
Cl30 -0.00005 -0.00071 -0.00033
Cl31 -0.00117 -0.00030 -0.00058
Cl32 -0.00092 0.00012 0.00180
Cl33 -0.00064 -0.00022 -0.00130
Cl34 -0.00208 0.00070 -0.00403
Cl35 0.00091 -0.00046 -0.00283
Cl36 -0.00110 -0.00079 0.00110
Rb1 -0.00008 0.00016 -0.00213
Rb2 -0.00031 0.00111 -0.00011
Rb3 -0.00024 -0.00116 0.00121
Rb4 -0.00011 -0.00054 0.00024
Tl1 0.00006 0.00039 -0.00117
Tl2 0.00005 -0.00190 -0.00147
Tl3 -0.00032 0.00074 -0.00119
Tl4 -0.00106 0.00006 0.00226
V1 -0.00035 -0.00033 -0.00361
V2 -0.00040 -0.00019 -0.00146
V3 -0.00017 -0.00117 -0.00220
V4 -0.00026 -0.00039 -0.00138
V5 -0.00007 0.00148 0.00200
V6 -0.00044 -0.00092 0.00003
V7 0.00245 0.00169 -0.00235
V8 -0.00070 -0.00137 0.00255
V9 0.00119 -0.00226 -0.00056
V10 0.00073 0.00266 0.00209
V11 0.00119 0.00010 0.00346
V12 -0.00067 0.00116 -0.00159
K1 -0.00028 0.00046 -0.00079
K2 0.00414 0.00013 0.01388
K3 0.00013 0.00040 -0.00087
K4 0.00026 -0.00036 -0.00014

K3 moved by 0.01500 -0.00002 -0.00005
Cl1 -0.00062 0.00080 0.00095
Cl2 0.00095 -0.00079 -0.00058
Cl3 0.00079 -0.00007 0.00022
Cl4 0.00173 0.00072 -0.00041
Cl5 0.00028 0.00118 0.00002
Cl6 0.00062 -0.00081 0.00082
Cl7 0.00091 -0.00029 0.00157
Cl8 -0.00033 -0.00011 0.00099
Cl9 0.00110 -0.00018 0.00104
Cl10 0.00260 0.00038 0.00249
Cl11 0.00216 0.00056 -0.00047
Cl12 0.00015 0.00048 0.00078
Cl13 -0.00097 0.00017 0.00026
Cl14 0.00056 -0.00063 -0.00045
Cl15 0.00071 -0.00023 -0.00038
Cl16 0.00020 -0.00043 -0.00021
Cl17 -0.00004 0.00100 -0.00046
Cl18 0.00012 -0.00075 0.00037
Cl19 -0.00016 -0.00139 0.00026
Cl20 0.00034 -0.00016 0.00034
Cl21 -0.00037 0.00039 0.00046
Cl22 0.00007 0.00090 -0.00035
Cl23 0.00023 -0.00031 0.00024
Cl24 -0.00038 -0.00004 0.00021
Cl25 -0.00101 0.00051 0.00023
Cl26 0.00216 -0.00024 0.00058
Cl27 0.00055 -0.00075 -0.00078
Cl28 -0.00026 -0.00020 -0.00132
Cl29 -0.00094 0.00129 -0.00088
Cl30 0.00009 -0.00081 0.00009
Cl31 -0.00066 -0.00216 0.00055
Cl32 -0.00349 -0.00093 0.00066
Cl33 -0.00061 0.00062 0.00014
Cl34 -0.00037 -0.00043 -0.00102
Cl35 0.00061 0.00002 -0.00112
Cl36 -0.00096 -0.00040 0.00077
Rb1 0.00218 -0.00021 -0.00037
Rb2 0.00019 -0.00021 0.00010
Rb3 0.00013 -0.00071 0.00139
Rb4 -0.00026 0.00027 -0.00033
Tl1 0.00105 0.00072 -0.00008
Tl2 -0.00127 0.00004 -0.00083
Tl3 -0.00041 0.00058 -0.00123
Tl4 -0.00080 -0.00019 0.00013
V1 -0.00128 -0.00130 -0.00143
V2 -0.00212 -0.00148 -0.00041
V3 0.00346 -0.00269 -0.00155
V4 0.00064 -0.00090 0.00007
V5 0.00028 0.00031 0.00073
V6 -0.00003 0.00012 -0.00003
V7 -0.00030 0.00050 -0.00052
V8 -0.00001 -0.00038 0.00077
V9 0.00524 0.00086 0.00047
V10 0.00059 0.00087 0.00077
V11 -0.00055 0.00044 -0.00177
V12 -0.00106 0.00129 0.00042
K1 -0.00007 -0.00012 -0.00048
K2 0.00084 0.00050 0.00051
K3 -0.01221 0.00444 -0.00254
K4 0.00001 0.00034 0.00060

K3 moved by -0.01500 0.00002 0.00005
Cl1 -0.00001 -0.00004 0.00041
Cl2 -0.00004 0.00016 0.00025
Cl3 0.00101 -0.00085 0.00023
Cl4 -0.00009 0.00002 -0.00103
Cl5 -0.00012 0.00087 -0.00031
Cl6 -0.00011 -0.00080 0.00084
Cl7 -0.00022 -0.00177 0.00031
Cl8 -0.00070 -0.00028 0.00036
Cl9 -0.00202 0.00107 0.00117
Cl10 -0.00199 0.00125 -0.00179
Cl11 -0.00055 -0.00007 -0.00031
Cl12 -0.00065 0.00000 0.00113
Cl13 -0.00098 0.00029 0.00024
Cl14 0.00003 -0.00092 -0.00113
Cl15 0.00072 -0.00032 -0.00038
Cl16 0.00018 -0.00037 -0.00026
Cl17 -0.00063 0.00097 -0.00100
Cl18 0.00052 -0.00092 0.00059
Cl19 -0.00027 -0.00129 0.00025
Cl20 -0.00179 -0.00046 -0.00070
Cl21 -0.00030 0.00068 0.00087
Cl22 0.00015 0.00088 -0.00036
Cl23 0.00123 -0.00009 0.00013
Cl24 -0.00029 -0.00011 0.00029
Cl25 -0.00098 0.00061 -0.00042
Cl26 -0.00081 -0.00094 -0.00170
Cl27 0.00024 -0.00035 -0.00060
Cl28 0.00124 0.00030 -0.00159
Cl29 0.00064 0.00079 -0.00051
Cl30 0.00001 -0.00067 0.00026
Cl31 0.00017 -0.00001 -0.00085
Cl32 0.00188 0.00056 0.00071
Cl33 -0.00011 0.00013 0.00000
Cl34 0.00033 0.00184 -0.00027
Cl35 0.00073 0.00017 -0.00094
Cl36 -0.00072 -0.00013 0.00078
Rb1 -0.00289 -0.00004 -0.00043
Rb2 0.00009 0.00010 0.00036
Rb3 0.00035 0.00036 -0.00015
Rb4 -0.00037 -0.00023 -0.00007
Tl1 -0.00047 0.00057 -0.00024
Tl2 0.00055 -0.00073 -0.00023
Tl3 -0.00055 0.00019 -0.00044
Tl4 0.00015 -0.00009 0.00058
V1 0.00075 0.00076 0.00032
V2 0.00184 0.00105 -0.00110
V3 -0.00329 0.00263 0.00088
V4 -0.00110 0.00051 -0.00193
V5 0.00060 0.00049 0.00024
V6 -0.00032 0.00004 -0.00002
V7 0.00008 -0.00007 -0.00082
V8 -0.00020 -0.00019 0.00094
V9 -0.00447 -0.00091 0.00103
V10 -0.00032 -0.00035 0.00050
V11 0.00078 -0.00025 0.00361
V12 0.00114 -0.00125 -0.00034
K1 -0.00039 0.00075 -0.00061
K2 -0.00030 0.00065 0.00055
K3 0.01241 -0.00308 0.00250
K4 0.00021 -0.00108 0.00021

K3 moved by 0.00473 0.01423 -0.00001
Cl1 0.00017 -0.00001 0.00014
Cl2 0.00025 -0.00081 -0.00168
Cl3 0.00141 -0.00072 0.00067
Cl4 0.00196 0.00095 -0.00180
Cl5 -0.00015 0.00019 -0.00050
Cl6 0.00013 -0.00210 0.00122
Cl7 0.00060 0.00021 0.00032
Cl8 -0.00045 -0.00013 0.00013
Cl9 0.00004 0.00026 0.00122
Cl10 0.00021 0.00172 0.00011
Cl11 0.00070 0.00003 -0.00026
Cl12 -0.00014 0.00024 0.00172
Cl13 -0.00107 0.00004 0.00024
Cl14 0.00044 -0.00039 -0.00069
Cl15 0.00076 -0.00027 -0.00023
Cl16 0.00011 -0.00071 -0.00031
Cl17 -0.00011 0.00110 -0.00031
Cl18 0.00032 -0.00097 0.00078
Cl19 -0.00039 -0.00111 -0.00029
Cl20 -0.00013 0.00058 0.00047
Cl21 -0.00032 0.00074 0.00083
Cl22 0.00011 0.00104 -0.00063
Cl23 0.00072 0.00008 0.00053
Cl24 -0.00030 -0.00035 0.00032
Cl25 -0.00189 0.00194 0.00080
Cl26 0.00080 0.00051 -0.00020
Cl27 0.00026 -0.00152 -0.00119
Cl28 0.00011 0.00033 -0.00094
Cl29 -0.00022 0.00071 -0.00047
Cl30 -0.00005 -0.00171 0.00040
Cl31 -0.00023 0.00040 -0.00018
Cl32 -0.00203 -0.00012 0.00035
Cl33 -0.00031 0.00012 -0.00027
Cl34 -0.00105 -0.00044 -0.00162
Cl35 0.00057 -0.00014 -0.00133
Cl36 -0.00147 -0.00105 0.00072
Rb1 0.00037 -0.00088 -0.00032
Rb2 0.00008 0.00036 0.00010
Rb3 -0.00018 -0.00002 -0.00026
Rb4 -0.00016 0.00066 -0.00072
Tl1 0.00048 0.00015 0.00066
Tl2 -0.00027 -0.00129 -0.00048
Tl3 0.00000 0.00134 -0.00175
Tl4 -0.00059 0.00000 0.00198
V1 -0.00114 0.00032 0.00193
V2 -0.00182 0.00188 -0.00367
V3 -0.00148 -0.00056 -0.00015
V4 -0.00050 -0.00010 -0.00157
V5 0.00033 0.00036 0.00079
V6 -0.00023 0.00004 -0.00028
V7 0.00001 0.00086 0.00013
V8 -0.00012 0.00014 0.00083
V9 0.00293 -0.00094 0.00004
V10 0.00073 0.00174 0.00105
V11 0.00007 -0.00174 -0.00109
V12 0.00147 0.00330 0.00054
K1 -0.00073 0.00189 -0.00060
K2 0.00056 0.00016 0.00093
K3 -0.00010 -0.00796 0.00302
K4 0.00095 0.00165 0.00080

K3 moved by -0.00473 -0.01423 0.00001
Cl1 -0.00080 0.00076 0.00123
Cl2 0.00066 0.00018 0.00137
Cl3 0.00039 -0.00020 -0.00022
Cl4 -0.00031 -0.00036 0.00036
Cl5 0.00032 0.00186 0.00022
Cl6 0.00037 0.00049 0.00044
Cl7 0.00003 -0.00226 0.00160
Cl8 -0.00059 -0.00027 0.00123
Cl9 -0.00092 0.00071 0.00094
Cl10 0.00048 -0.00016 0.00073
Cl11 0.00088 0.00058 -0.00051
Cl12 -0.00035 0.00024 0.00019
Cl13 -0.00088 0.00041 0.00026
Cl14 0.00016 -0.00115 -0.00088
Cl15 0.00066 -0.00029 -0.00053
Cl16 0.00027 -0.00009 -0.00016
Cl17 -0.00055 0.00087 -0.00116
Cl18 0.00032 -0.00070 0.00018
Cl19 -0.00004 -0.00157 0.00080
Cl20 -0.00131 -0.00121 -0.00082
Cl21 -0.00035 0.00033 0.00049
Cl22 0.00011 0.00074 -0.00008
Cl23 0.00074 -0.00048 -0.00016
Cl24 -0.00038 0.00019 0.00018
Cl25 -0.00012 -0.00090 -0.00095
Cl26 0.00020 -0.00162 -0.00106
Cl27 0.00054 0.00042 -0.00020
Cl28 0.00088 -0.00024 -0.00195
Cl29 -0.00008 0.00136 -0.00091
Cl30 0.00014 0.00022 -0.00006
Cl31 -0.00014 -0.00261 -0.00018
Cl32 0.00042 -0.00027 0.00100
Cl33 -0.00041 0.00063 0.00042
Cl34 0.00099 0.00185 0.00031
Cl35 0.00077 0.00032 -0.00073
Cl36 -0.00021 0.00051 0.00083
Rb1 -0.00107 0.00061 -0.00046
Rb2 0.00019 -0.00046 0.00035
Rb3 0.00066 -0.00033 0.00150
Rb4 -0.00046 -0.00062 0.00033
Tl1 0.00009 0.00114 -0.00098
Tl2 -0.00044 0.00060 -0.00057
Tl3 -0.00095 -0.00057 0.00008
Tl4 -0.00006 -0.00028 -0.00125
V1 0.00063 -0.00086 -0.00306
V2 0.00152 -0.00229 0.00211
V3 0.00166 0.00058 -0.00050
V4 0.00004 -0.00029 -0.00029
V5 0.00054 0.00043 0.00018
V6 -0.00011 0.00013 0.00022
V7 -0.00023 -0.00044 -0.00147
V8 -0.00008 -0.00071 0.00087
V9 -0.00218 0.00093 0.00144
V10 -0.00046 -0.00122 0.00022
V11 0.00014 0.00196 0.00292
V12 -0.00137 -0.00322 -0.00046
K1 0.00028 -0.00125 -0.00049
K2 -0.00001 0.00097 0.00013
K3 0.00054 0.00927 -0.00302
K4 -0.00075 -0.00241 0.00001

K3 moved by 0.00332 0.00541 0.01359
Cl1 0.00008 -0.00007 0.00074
Cl2 0.00023 -0.00179 -0.00203
Cl3 0.00081 0.00010 0.00053
Cl4 0.00144 0.00044 0.00016
Cl5 -0.00010 0.00043 -0.00044
Cl6 0.00037 -0.00083 0.00136
Cl7 0.00093 -0.00157 0.00147
Cl8 -0.00042 -0.00056 -0.00018
Cl9 -0.00018 0.00104 0.00242
Cl10 0.00283 0.00056 0.00366
Cl11 0.00077 0.00023 0.00134
Cl12 0.00003 0.00078 0.00066
Cl13 -0.00137 0.00010 -0.00075
Cl14 0.00079 -0.00109 -0.00160
Cl15 0.00075 -0.00011 -0.00085
Cl16 0.00001 -0.00072 -0.00114
Cl17 -0.00015 0.00165 -0.00149
Cl18 0.00016 -0.00052 -0.00001
Cl19 -0.00060 -0.00170 -0.00092
Cl20 0.00070 0.00022 0.00263
Cl21 -0.00060 0.00054 0.00003
Cl22 0.00018 0.00087 -0.00107
Cl23 0.00052 0.00002 -0.00018
Cl24 -0.00025 -0.00027 -0.00011
Cl25 -0.00061 0.00144 0.00116
Cl26 0.00172 0.00021 0.00135
Cl27 0.00036 -0.00090 -0.00052
Cl28 0.00081 0.00045 -0.00158
Cl29 0.00012 0.00132 0.00006
Cl30 -0.00006 -0.00089 0.00022
Cl31 0.00037 -0.00049 0.00081
Cl32 -0.00194 -0.00038 0.00190
Cl33 -0.00030 0.00000 -0.00012
Cl34 -0.00069 -0.00090 -0.00057
Cl35 0.00060 -0.00010 -0.00177
Cl36 -0.00105 -0.00053 0.00126
Rb1 0.00020 -0.00033 -0.00176
Rb2 -0.00002 -0.00006 0.00079
Rb3 0.00066 -0.00136 0.00102
Rb4 -0.00038 -0.00026 0.00014
Tl1 0.00034 0.00095 0.00093
Tl2 -0.00070 -0.00076 0.00165
Tl3 -0.00042 0.00016 -0.00055
Tl4 -0.00078 0.00148 0.00141
V1 -0.00104 0.00192 0.00067
V2 -0.00079 -0.00254 -0.00224
V3 -0.00102 -0.00011 -0.00290
V4 0.00048 -0.00132 0.00064
V5 0.00056 0.00056 0.00368
V6 0.00007 0.00001 0.00071
V7 0.00016 0.00137 0.00111
V8 -0.00012 -0.00011 0.00148
V9 0.00093 -0.00124 -0.00075
V10 0.00044 0.00136 0.00074
V11 -0.00248 -0.00147 0.00284
V12 0.00053 0.00112 -0.00169
K1 -0.00045 0.00088 -0.00099
K2 0.00049 0.00088 0.00133
K3 -0.00347 0.00136 -0.01444
K4 0.00055 0.00051 -0.00021

K3 moved by -0.00332 -0.00541 -0.01359
Cl1 -0.00072 0.00082 0.00062
Cl2 0.00068 0.00118 0.00173
Cl3 0.00099 -0.00102 -0.00008
Cl4 0.00020 0.00027 -0.00160
Cl5 0.00026 0.00163 0.00014
Cl6 0.00014 -0.00078 0.00029
Cl7 -0.00025 -0.00049 0.00039
Cl8 -0.00061 0.00016 0.00153
Cl9 -0.00079 -0.00018 -0.00019
Cl10 -0.00231 0.00113 -0.00303
Cl11 0.00084 0.00028 -0.00211
Cl12 -0.00053 -0.00031 0.00125
Cl13 -0.00058 0.00036 0.00125
Cl14 -0.00019 -0.00046 0.00002
Cl15 0.00067 -0.00045 0.00010
Cl16 0.00037 -0.00008 0.00066
Cl17 -0.00051 0.00033 0.00003
Cl18 0.00047 -0.00115 0.00097
Cl19 0.00016 -0.00098 0.00144
Cl20 -0.00208 -0.00082 -0.00256
Cl21 -0.00007 0.00053 0.00129
Cl22 0.00003 0.00091 0.00037
Cl23 0.00095 -0.00042 0.00055
Cl24 -0.00042 0.00011 0.00061
Cl25 -0.00134 -0.00028 -0.00137
Cl26 -0.00064 -0.00133 -0.00258
Cl27 0.00044 -0.00020 -0.00086
Cl28 0.00017 -0.00035 -0.00131
Cl29 -0.00043 0.00075 -0.00144
Cl30 0.00015 -0.00060 0.00012
Cl31 -0.00075 -0.00171 -0.00114
Cl32 0.00032 -0.00001 -0.00055
Cl33 -0.00041 0.00075 0.00027
Cl34 0.00064 0.00231 -0.00072
Cl35 0.00075 0.00028 -0.00028
Cl36 -0.00063 0.00000 0.00029
Rb1 -0.00091 0.00007 0.00098
Rb2 0.00030 -0.00004 -0.00033
Rb3 -0.00017 0.00100 0.00021
Rb4 -0.00024 0.00030 -0.00054
Tl1 0.00022 0.00034 -0.00125
Tl2 -0.00001 0.00008 -0.00272
Tl3 -0.00054 0.00061 -0.00112
Tl4 0.00013 -0.00174 -0.00069
V1 0.00054 -0.00249 -0.00178
V2 0.00052 0.00211 0.00073
V3 0.00118 0.00011 0.00226
V4 -0.00094 0.00093 -0.00250
V5 0.00032 0.00023 -0.00270
V6 -0.00041 0.00016 -0.00076
V7 -0.00037 -0.00096 -0.00245
V8 -0.00009 -0.00046 0.00022
V9 -0.00016 0.00122 0.00224
V10 -0.00017 -0.00083 0.00053
V11 0.00265 0.00165 -0.00100
V12 -0.00045 -0.00108 0.00176
K1 0.00000 -0.00024 -0.00009
K2 0.00006 0.00026 -0.00027
K3 0.00393 -0.00014 0.01419
K4 -0.00034 -0.00125 0.00103

K4 moved by 0.01500 -0.00002 -0.00005
Cl1 -0.00297 0.00106 0.00018
Cl2 0.00139 -0.00048 0.00036
Cl3 0.00040 -0.00033 0.00019
Cl4 0.00252 0.00100 0.00037
Cl5 0.00087 0.00077 0.00066
Cl6 0.00237 0.00060 0.00192
Cl7 -0.00046 -0.00137 0.00102
Cl8 -0.00080 -0.00039 0.00114
Cl9 -0.00013 0.00009 0.00112
Cl10 0.00033 0.00059 0.00031
Cl11 0.00073 -0.00005 -0.00015
Cl12 -0.00023 0.00009 0.00069
Cl13 -0.00077 0.00036 0.00055
Cl14 0.00026 -0.00079 -0.00077
Cl15 0.00060 -0.00031 -0.00046
Cl16 0.00078 -0.00028 -0.00083
Cl17 -0.00031 0.00096 -0.00078
Cl18 0.00031 -0.00080 0.00049
Cl19 0.00009 -0.00140 0.00048
Cl20 -0.00068 -0.00034 -0.00020
Cl21 -0.00026 0.00054 0.00064
Cl22 -0.00010 0.00096 -0.00048
Cl23 0.00066 -0.00015 0.00014
Cl24 -0.00064 -0.00022 0.00046
Cl25 0.00015 0.00076 0.00032
Cl26 -0.00026 -0.00028 -0.00069
Cl27 0.00179 -0.00084 -0.00068
Cl28 0.00072 0.00019 -0.00111
Cl29 -0.00083 0.00233 -0.00074
Cl30 -0.00033 -0.00012 -0.00087
Cl31 0.00006 -0.00092 0.00003
Cl32 -0.00066 -0.00035 0.00077
Cl33 -0.00055 0.00057 -0.00003
Cl34 0.00037 0.00077 -0.00065
Cl35 0.00084 0.00016 -0.00112
Cl36 0.00088 0.00001 0.00023
Rb1 -0.00019 -0.00071 -0.00043
Rb2 0.00067 -0.00008 0.00031
Rb3 0.00083 -0.00012 0.00060
Rb4 -0.00068 -0.00001 -0.00038
Tl1 0.00014 0.00020 0.00071
Tl2 -0.00033 0.00004 -0.00064
Tl3 -0.00138 -0.00006 -0.00076
Tl4 -0.00022 0.00008 0.00009
V1 0.00316 0.00089 -0.00325
V2 0.00071 0.00101 -0.00051
V3 0.00496 -0.00090 0.00000
V4 -0.00014 -0.00024 -0.00089
V5 0.00023 0.00034 0.00077
V6 -0.00008 0.00006 -0.00009
V7 -0.00116 0.00047 -0.00203
V8 0.00041 -0.00068 0.00136
V9 -0.00027 -0.00211 -0.00096
V10 -0.00101 -0.00046 0.00175
V11 -0.00003 0.00038 0.00105
V12 -0.00198 0.00121 -0.00050
K1 0.00221 0.00031 -0.00054
K2 0.00031 0.00048 0.00038
K3 0.00011 0.00159 0.00013
K4 -0.01242 -0.00406 0.00132

K4 moved by -0.01500 0.00002 0.00005
Cl1 0.00236 -0.00032 0.00120
Cl2 -0.00046 -0.00014 -0.00069
Cl3 0.00140 -0.00059 0.00026
Cl4 -0.00055 -0.00011 -0.00177
Cl5 -0.00064 0.00127 -0.00100
Cl6 -0.00192 -0.00234 -0.00032
Cl7 0.00109 -0.00068 0.00091
Cl8 -0.00023 0.00000 0.00022
Cl9 -0.00083 0.00077 0.00111
Cl10 0.00035 0.00097 0.00052
Cl11 0.00088 0.00053 -0.00063
Cl12 -0.00026 0.00038 0.00122
Cl13 -0.00119 0.00009 -0.00005
Cl14 0.00034 -0.00076 -0.00080
Cl15 0.00082 -0.00024 -0.00029
Cl16 -0.00040 -0.00052 0.00035
Cl17 -0.00036 0.00101 -0.00068
Cl18 0.00033 -0.00088 0.00047
Cl19 -0.00052 -0.00128 0.00003
Cl20 -0.00074 -0.00028 -0.00015
Cl21 -0.00041 0.00053 0.00069
Cl22 0.00032 0.00082 -0.00023
Cl23 0.00080 -0.00025 0.00023
Cl24 -0.00003 0.00007 0.00004
Cl25 -0.00211 0.00040 -0.00054
Cl26 0.00126 -0.00082 -0.00056
Cl27 -0.00100 -0.00027 -0.00068
Cl28 0.00026 -0.00010 -0.00179
Cl29 0.00042 -0.00025 -0.00059
Cl30 0.00043 -0.00136 0.00120
Cl31 -0.00043 -0.00128 -0.00039
Cl32 -0.00100 0.00002 0.00059
Cl33 -0.00016 0.00019 0.00018
Cl34 -0.00041 0.00065 -0.00064
Cl35 0.00051 0.00002 -0.00093
Cl36 -0.00252 -0.00060 0.00132
Rb1 -0.00052 0.00044 -0.00036
Rb2 -0.00039 -0.00003 0.00014
Rb3 -0.00034 -0.00024 0.00064
Rb4 0.00006 0.00005 -0.00002
Tl1 0.00044 0.00109 -0.00102
Tl2 -0.00039 -0.00073 -0.00043
Tl3 0.00043 0.00084 -0.00091
Tl4 -0.00042 -0.00035 0.00062
V1 -0.00368 -0.00141 0.00209
V2 -0.00099 -0.00141 -0.00102
V3 -0.00479 0.00093 -0.00066
V4 -0.00032 -0.00014 -0.00097
V5 0.00064 0.00045 0.00022
V6 -0.00027 0.00010 0.00004
V7 0.00094 -0.00004 0.00070
V8 -0.00061 0.00010 0.00035
V9 0.00106 0.00209 0.00244
V10 0.00127 0.00098 -0.00049
V11 0.00023 -0.00019 0.00077
V12 0.00207 -0.00115 0.00058
K1 -0.00267 0.00031 -0.00054
K2 0.00023 0.00066 0.00067
K3 0.00032 -0.00026 -0.00017
K4 0.01237 0.00327 -0.00049

K4 moved by 0.00473 0.01423 -0.00001
Cl1 -0.00121 0.00158 0.00105
Cl2 0.00035 0.00092 0.00094
Cl3 0.00057 -0.00091 -0.00029
Cl4 0.00218 0.00171 0.00015
Cl5 0.00047 0.00286 -0.00010
Cl6 0.00276 0.00193 0.00227
Cl7 0.00030 -0.00150 0.00153
Cl8 -0.00072 0.00005 0.00121
Cl9 -0.00032 -0.00080 0.00071
Cl10 0.00009 -0.00043 0.00052
Cl11 0.00014 -0.00069 0.00005
Cl12 -0.00043 -0.00025 0.00034
Cl13 -0.00089 0.00051 0.00013
Cl14 0.00017 -0.00116 -0.00099
Cl15 0.00065 -0.00044 -0.00039
Cl16 0.00045 0.00022 -0.00082
Cl17 -0.00050 0.00106 -0.00129
Cl18 0.00040 -0.00086 0.00027
Cl19 -0.00005 -0.00141 0.00077
Cl20 -0.00097 -0.00082 -0.00048
Cl21 -0.00028 0.00023 0.00075
Cl22 0.00022 0.00059 0.00018
Cl23 0.00074 -0.00064 0.00020
Cl24 -0.00047 0.00004 0.00048
Cl25 -0.00011 0.00153 0.00056
Cl26 0.00083 -0.00096 -0.00103
Cl27 0.00106 -0.00028 -0.00003
Cl28 0.00086 -0.00001 -0.00210
Cl29 0.00008 0.00286 -0.00099
Cl30 0.00046 0.00023 0.00038
Cl31 -0.00012 -0.00202 -0.00034
Cl32 -0.00005 0.00118 0.00049
Cl33 0.00004 0.00026 0.00057
Cl34 0.00024 -0.00033 0.00012
Cl35 0.00089 0.00010 -0.00022
Cl36 -0.00045 0.00018 0.00158
Rb1 -0.00071 0.00136 -0.00042
Rb2 0.00032 -0.00043 0.00071
Rb3 0.00043 -0.00052 0.00112
Rb4 -0.00047 -0.00090 -0.00024
Tl1 -0.00042 0.00093 -0.00160
Tl2 -0.00021 0.00068 -0.00129
Tl3 -0.00120 0.00079 0.00070
Tl4 0.00003 0.00079 -0.00067
V1 0.00208 -0.00140 -0.00283
V2 0.00109 0.00254 -0.00004
V3 0.00024 -0.00060 -0.00034
V4 -0.00006 0.00049 -0.00070
V5 0.00047 0.00047 0.00100
V6 -0.00021 0.00029 -0.00020
V7 -0.00027 -0.00149 -0.00160
V8 -0.00022 -0.00040 0.00050
V9 -0.00185 0.00089 0.00274
V10 -0.00138 0.00070 -0.00164
V11 0.00022 0.00152 0.00231
V12 0.00051 0.00481 -0.00135
K1 0.00050 -0.00079 -0.00082
K2 0.00012 0.00103 0.00032
K3 0.00087 0.00277 0.00008
K4 -0.00726 -0.01808 -0.00190

K4 moved by -0.00473 -0.01423 0.00001
Cl1 0.00057 -0.00083 0.00031
Cl2 0.00059 -0.00148 -0.00132
Cl3 0.00123 -0.00002 0.00074
Cl4 -0.00041 -0.00092 -0.00156
Cl5 -0.00031 -0.00081 -0.00020
Cl6 -0.00250 -0.00389 -0.00076
Cl7 0.00033 -0.00054 0.00039
Cl8 -0.00031 -0.00044 0.00014
Cl9 -0.00064 0.00166 0.00154
Cl10 0.00058 0.00199 0.00032
Cl11 0.00148 0.00117 -0.00084
Cl12 -0.00006 0.00073 0.00157
Cl13 -0.00106 -0.00005 0.00036
Cl14 0.00043 -0.00038 -0.00059
Cl15 0.00078 -0.00011 -0.00036
Cl16 -0.00008 -0.00103 0.00034
Cl17 -0.00017 0.00091 -0.00018
Cl18 0.00024 -0.00081 0.00069
Cl19 -0.00038 -0.00127 -0.00026
Cl20 -0.00046 0.00020 0.00013
Cl21 -0.00039 0.00083 0.00057
Cl22 -0.00001 0.00119 -0.00089
Cl23 0.00072 0.00024 0.00017
Cl24 -0.00020 -0.00020 0.00002
Cl25 -0.00182 -0.00029 -0.00065
Cl26 0.00018 -0.00013 -0.00022
Cl27 -0.00030 -0.00089 -0.00128
Cl28 0.00013 0.00011 -0.00080
Cl29 -0.00039 -0.00078 -0.00039
Cl30 -0.00036 -0.00173 -0.00003
Cl31 -0.00025 -0.00018 -0.00002
Cl32 -0.00163 -0.00145 0.00085
Cl33 -0.00076 0.00049 -0.00042
Cl34 -0.00029 0.00176 -0.00142
Cl35 0.00045 0.00008 -0.00184
Cl36 -0.00120 -0.00081 -0.00002
Rb1 -0.00001 -0.00163 -0.00037
Rb2 -0.00005 0.00033 -0.00025
Rb3 0.00005 0.00016 0.00011
Rb4 -0.00016 0.00094 -0.00017
Tl1 0.00099 0.00035 0.00129
Tl2 -0.00051 -0.00137 0.00022
Tl3 0.00026 -0.00001 -0.00238
Tl4 -0.00067 -0.00106 0.00139
V1 -0.00259 0.00083 0.00170
V2 -0.00138 -0.00296 -0.00150
V3 -0.00007 0.00058 -0.00031
V4 -0.00040 -0.00088 -0.00117
V5 0.00040 0.00032 -0.00001
V6 -0.00013 -0.00013 0.00014
V7 0.00006 0.00190 0.00027
V8 0.00001 -0.00017 0.00120
V9 0.00261 -0.00093 -0.00126
V10 0.00166 -0.00018 0.00292
V11 -0.00001 -0.00133 -0.00047
V12 -0.00043 -0.00485 0.00145
K1 -0.00097 0.00144 -0.00026
K2 0.00042 0.00011 0.00075
K3 -0.00042 -0.00143 -0.00010
K4 0.00757 0.01762 0.00270

K4 moved by 0.00332 0.00541 0.01359
Cl1 -0.00136 0.00145 0.00150
Cl2 0.00094 0.00028 0.00034
Cl3 0.00070 -0.00084 0.00019
Cl4 0.00205 0.00118 0.00130
Cl5 0.00050 0.00194 -0.00003
Cl6 0.00252 0.00119 0.00305
Cl7 0.00051 -0.00095 0.00178
Cl8 -0.00015 0.00018 0.00030
Cl9 -0.00023 -0.00012 0.00150
Cl10 0.00022 0.00039 0.00057
Cl11 0.00064 -0.00013 0.00046
Cl12 -0.00048 -0.00007 0.00057
Cl13 -0.00089 -0.00004 -0.00066
Cl14 0.00009 -0.00108 -0.00167
Cl15 0.00068 -0.00052 -0.00115
Cl16 0.00006 -0.00031 -0.00262
Cl17 -0.00073 0.00063 -0.00181
Cl18 0.00039 -0.00102 0.00003
Cl19 -0.00043 -0.00100 -0.00053
Cl20 -0.00111 -0.00078 -0.00098
Cl21 -0.00036 0.00061 0.00030
Cl22 -0.00002 0.00112 -0.00092
Cl23 0.00075 -0.00033 0.00005
Cl24 -0.00034 0.00009 -0.00028
Cl25 0.00029 0.00141 0.00197
Cl26 0.00085 -0.00090 -0.00033
Cl27 0.00035 0.00060 0.00078
Cl28 0.00099 -0.00028 -0.00225
Cl29 0.00053 0.00123 0.00043
Cl30 -0.00068 0.00050 -0.00091
Cl31 0.00002 -0.00203 -0.00014
Cl32 -0.00051 0.00006 0.00237
Cl33 -0.00050 0.00061 0.00012
Cl34 0.00011 0.00077 -0.00019
Cl35 0.00071 0.00038 -0.00150
Cl36 -0.00057 0.00014 0.00221
Rb1 -0.00042 0.00033 -0.00088
Rb2 0.00018 0.00018 0.00106
Rb3 0.00052 0.00009 0.00145
Rb4 -0.00059 -0.00038 0.00138
Tl1 0.00091 -0.00050 0.00012
Tl2 -0.00062 -0.00065 -0.00007
Tl3 -0.00077 0.00201 0.00043
Tl4 -0.00035 -0.00045 0.00073
V1 -0.00128 -0.00192 -0.00247
V2 0.00048 0.00164 -0.00069
V3 0.00065 -0.00005 -0.00240
V4 -0.00006 0.00013 -0.00061
V5 0.00076 0.00062 0.00262
V6 -0.00004 0.00016 0.00066
V7 -0.00083 -0.00068 0.00184
V8 0.00020 -0.00098 0.00208
V9 -0.00231 0.00244 0.00092
V10 0.00057 -0.00148 0.00030
V11 0.00018 0.00212 0.00331
V12 -0.00053 0.00089 -0.00291
K1 0.00030 -0.00040 -0.00172
K2 0.00010 0.00068 0.00102
K3 0.00063 0.00188 -0.00076
K4 -0.00318 -0.01002 -0.00924

K4 moved by -0.00332 -0.00541 -0.01359
Cl1 0.00073 -0.00070 -0.00014
Cl2 -0.00002 -0.00089 -0.00069
Cl3 0.00110 -0.00008 0.00026
Cl4 -0.00036 -0.00041 -0.00274
Cl5 -0.00028 0.00008 -0.00032
Cl6 -0.00216 -0.00302 -0.00145
Cl7 0.00012 -0.00109 0.00014
Cl8 -0.00089 -0.00058 0.00105
Cl9 -0.00073 0.00097 0.00074
Cl10 0.00045 0.00117 0.00026
Cl11 0.00097 0.00061 -0.00124
Cl12 -0.00001 0.00055 0.00134
Cl13 -0.00106 0.00049 0.00116
Cl14 0.00051 -0.00047 0.00009
Cl15 0.00075 -0.00003 0.00040
Cl16 0.00032 -0.00049 0.00217
Cl17 0.00007 0.00134 0.00035
Cl18 0.00024 -0.00065 0.00093
Cl19 0.00000 -0.00169 0.00104
Cl20 -0.00032 0.00016 0.00063
Cl21 -0.00031 0.00046 0.00102
Cl22 0.00023 0.00066 0.00021
Cl23 0.00071 -0.00007 0.00032
Cl24 -0.00034 -0.00024 0.00078
Cl25 -0.00219 -0.00001 -0.00190
Cl26 0.00016 -0.00020 -0.00091
Cl27 0.00044 -0.00172 -0.00213
Cl28 0.00000 0.00037 -0.00065
Cl29 -0.00085 0.00085 -0.00179
Cl30 0.00077 -0.00197 0.00125
Cl31 -0.00038 -0.00018 -0.00022
Cl32 -0.00111 -0.00045 -0.00100
Cl33 -0.00021 0.00015 0.00003
Cl34 -0.00015 0.00065 -0.00110
Cl35 0.00063 -0.00020 -0.00056
Cl36 -0.00112 -0.00068 -0.00066
Rb1 -0.00029 -0.00059 0.00010
Rb2 0.00009 -0.00028 -0.00060
Rb3 -0.00003 -0.00044 -0.00022
Rb4 -0.00004 0.00041 -0.00177
Tl1 -0.00034 0.00179 -0.00042
Tl2 -0.00010 -0.00005 -0.00099
Tl3 -0.00018 -0.00125 -0.00210
Tl4 -0.00029 0.00018 -0.00002
V1 0.00074 0.00138 0.00137
V2 -0.00076 -0.00205 -0.00083
V3 -0.00046 0.00004 0.00175
V4 -0.00040 -0.00052 -0.00125
V5 0.00012 0.00017 -0.00165
V6 -0.00030 0.00001 -0.00071
V7 0.00064 0.00112 -0.00319
V8 -0.00040 0.00040 -0.00037
V9 0.00305 -0.00246 0.00054
V10 -0.00031 0.00199 0.00095
V11 0.00002 -0.00192 -0.00147
V12 0.00064 -0.00083 0.00300
K1 -0.00076 0.00104 0.00064
K2 0.00044 0.00046 0.00004
K3 -0.00019 -0.00055 0.00072
K4 0.00340 0.00923 0.00985
```

### The modes' shifts

Each relaxed mode's eigenvector was applied to the two cells' dynamical matrices, which gives its frequency in each to first order and keeps the modes paired. The bulk modulus from the two cells is 0.5495/0.02400 = 22.9 GPa. For the highest mode the slope is (327.59 − 321.39)/0.5495 = 11.28 cm⁻¹ per GPa, and its Grüneisen parameter, the modulus times the slope over the frequency, is 22.9 × 11.28/324.5 = 0.80. An error bar is half the difference between the slopes from squeezing and from stretching, so it holds both the noise and the curvature.

| cm⁻¹ | Symmetry | Squeezed | Stretched | Slope (cm⁻¹ per GPa) | Grüneisen parameter | Kinetic energy and motion |
| --- | --- | --- | --- | --- | --- | --- |
| 22.38 | A | 23.52 | 21.25 | 4.13 ± 0.11 | 4.23 | Tl 89% |
| 23.70 | A | 25.41 | 21.94 | 6.31 ± 0.28 | 6.09 | Tl 58%, Cl 39% |
| 24.37 | A | 26.38 | 22.30 | 7.43 ± 0.35 | 6.98 | Cl 52%, Tl 46% |
| 25.53 | A | 26.52 | 24.57 | 3.55 ± 0.08 | 3.18 | Tl 93% |
| 27.49 | A | 28.62 | 26.38 | 4.09 ± 0.10 | 3.40 | Tl 84% |
| 29.93 | A | 31.21 | 28.66 | 4.63 ± 0.13 | 3.54 | Tl 81% |
| 30.74 | A | 31.90 | 29.60 | 4.20 ± 0.10 | 3.13 | Tl 74% |
| 31.75 | A | 33.15 | 30.36 | 5.07 ± 0.14 | 3.65 | Tl 91% |
| 32.29 | A | 33.59 | 31.00 | 4.71 ± 0.13 | 3.34 | Tl 73% |
| 35.68 | A | 36.63 | 34.78 | 3.37 ± 0.03 | 2.16 | Rb 32%, Tl 30%, Cl 24% |
| 37.44 | A | 38.55 | 36.36 | 3.98 ± 0.09 | 2.43 | Tl 67%, Rb 19% |
| 39.55 | A | 40.73 | 38.42 | 4.21 ± 0.07 | 2.44 | Tl 41%, Cl 28% |
| 40.01 | A | 41.05 | 38.98 | 3.76 ± 0.08 | 2.15 | Tl 31%, Cl 28%, Rb 22% |
| 40.46 | A | 41.38 | 39.56 | 3.32 ± 0.10 | 1.88 | Cl 31%, Tl 28%, Rb 16% |
| 41.37 | A | 42.76 | 40.04 | 4.94 ± 0.05 | 2.74 | Cl 33%, Tl 24%, Rb 19% |
| 42.30 | A | 43.36 | 41.29 | 3.77 ± 0.05 | 2.04 | Tl 39%, Rb 28%, Cl 22% |
| 43.98 | A | 45.32 | 42.69 | 4.78 ± 0.09 | 2.49 | Tl 52%, Cl 21% |
| 45.67 | A | 46.95 | 44.43 | 4.58 ± 0.06 | 2.30 | Cl 31%, Rb 25%, Tl 19% |
| 46.99 | A | 48.37 | 45.65 | 4.96 ± 0.08 | 2.42 | Rb 34%, Tl 29%, Cl 24% |
| 49.83 | A | 51.19 | 48.53 | 4.85 ± 0.06 | 2.23 | Rb 41%, Cl 21%, K 18% |
| 50.46 | A | 52.69 | 48.29 | 8.01 ± 0.15 | 3.63 | Cl 49%, Rb 24%, K 19% |
| 51.17 | A | 53.30 | 49.12 | 7.61 ± 0.08 | 3.41 | Cl 46%, Rb 27%, K 20% |
| 53.82 | A | 55.43 | 52.28 | 5.73 ± 0.05 | 2.44 | K 32%, Cl 31%, Rb 19% |
| 54.79 | A | 56.73 | 52.92 | 6.94 ± 0.10 | 2.90 | Cl 41%, K 23%, Rb 20% |
| 56.73 | A | 58.68 | 54.82 | 7.03 ± 0.14 | 2.84 | K 41%, Rb 25%, Cl 23% |
| 57.57 | A | 59.53 | 55.65 | 7.05 ± 0.14 | 2.81 | K 45%, Cl 25%, Rb 18% |
| 58.97 | A | 60.81 | 57.19 | 6.59 ± 0.11 | 2.56 | Cl 46%, K 22%, Rb 18% |
| 59.51 | A | 61.35 | 57.72 | 6.60 ± 0.11 | 2.54 | Cl 35%, Rb 31%, K 19% |
| 61.18 | A | 63.19 | 59.26 | 7.15 ± 0.09 | 2.67 | Rb 35%, Cl 34%, K 18% |
| 63.41 | A | 65.13 | 61.79 | 6.07 ± 0.03 | 2.19 | Cl 68% |
| 63.75 | A | 65.81 | 61.77 | 7.35 ± 0.10 | 2.64 | Cl 49%, Rb 24%, K 17% |
| 65.00 | A | 67.27 | 62.79 | 8.15 ± 0.15 | 2.87 | Cl 42%, K 23%, Rb 20% |
| 65.76 | A | 67.79 | 63.79 | 7.29 ± 0.13 | 2.54 | K 34%, Cl 31%, Rb 27% |
| 66.78 | A | 68.77 | 64.84 | 7.15 ± 0.12 | 2.45 | Cl 44%, Rb 30%, K 22% |
| 67.25 | A | 69.35 | 65.23 | 7.50 ± 0.08 | 2.55 | Cl 54%, K 21%, Rb 16% |
| 68.49 | A | 70.58 | 66.46 | 7.49 ± 0.13 | 2.50 | Cl 40%, Rb 38%, K 17% |
| 69.89 | A | 72.16 | 67.70 | 8.12 ± 0.13 | 2.66 | Cl 42%, Rb 37% |
| 71.24 | A | 73.64 | 68.91 | 8.62 ± 0.14 | 2.77 | Cl 63%, Rb 24% |
| 72.28 | A | 74.94 | 69.69 | 9.54 ± 0.18 | 3.02 | Cl 40%, K 32% |
| 73.19 | A | 75.50 | 70.96 | 8.26 ± 0.13 | 2.58 | Cl 35%, Rb 33%, K 25% |
| 74.08 | A | 76.55 | 71.68 | 8.86 ± 0.17 | 2.74 | K 39%, Rb 32%, Cl 23% |
| 75.47 | A | 77.93 | 73.08 | 8.82 ± 0.17 | 2.68 | K 51%, Rb 22%, Cl 20% |
| 77.74 | A | 80.58 | 75.01 | 10.14 ± 0.13 | 2.99 | Cl 41%, K 28%, V 16% |
| 77.84 | A | 80.27 | 75.49 | 8.71 ± 0.12 | 2.56 | Cl 39%, K 25%, Rb 19% |
| 79.66 | A | 82.15 | 77.24 | 8.93 ± 0.16 | 2.57 | K 46%, Cl 25%, Rb 18% |
| 80.20 | A | 82.68 | 77.78 | 8.93 ± 0.15 | 2.55 | Rb 36%, Cl 33%, K 26% |
| 81.32 | A | 83.53 | 79.18 | 7.90 ± 0.12 | 2.22 | Cl 39%, Rb 37% |
| 83.43 | A | 85.51 | 81.41 | 7.46 ± 0.14 | 2.05 | Rb 41%, Cl 39% |
| 83.94 | A | 86.12 | 81.83 | 7.80 ± 0.13 | 2.13 | Cl 44%, Rb 38% |
| 86.16 | A | 87.67 | 84.69 | 5.43 ± 0.09 | 1.44 | Cl 64%, V 18% |
| 87.94 | A | 89.54 | 86.40 | 5.71 ± 0.08 | 1.49 | Cl 71%, V 20% |
| 89.29 | A | 91.18 | 87.48 | 6.75 ± 0.06 | 1.73 | Cl 70%, V 17% |
| 89.81 | A | 91.75 | 87.95 | 6.91 ± 0.09 | 1.76 | Cl 65%, V 19% |
| 90.33 | A | 91.83 | 88.87 | 5.38 ± 0.12 | 1.36 | Cl 46%, K 31%, V 19% |
| 92.08 | A | 93.66 | 90.56 | 5.63 ± 0.07 | 1.40 | Cl 65%, V 21% |
| 92.86 | A | 94.46 | 91.31 | 5.73 ± 0.10 | 1.41 | Cl 60%, V 18% |
| 93.42 | A | 95.11 | 91.78 | 6.07 ± 0.12 | 1.49 | Cl 45%, K 26%, V 18% |
| 94.18 | A | 96.09 | 92.36 | 6.78 ± 0.06 | 1.65 | Cl 73%, V 20% |
| 94.71 | A | 96.49 | 93.00 | 6.35 ± 0.08 | 1.53 | Cl 68%, V 20% |
| 95.35 | A | 97.15 | 93.63 | 6.41 ± 0.08 | 1.54 | Cl 69%, V 18% |
| 96.82 | A | 98.55 | 95.15 | 6.18 ± 0.08 | 1.46 | Cl 66%, V 18% |
| 97.97 | A | 100.04 | 95.94 | 7.47 ± 0.15 | 1.75 | K 56%, Cl 31% |
| 99.16 | A | 101.12 | 97.27 | 7.01 ± 0.12 | 1.62 | Cl 80% |
| 99.59 | A | 101.74 | 97.50 | 7.73 ± 0.14 | 1.78 | Cl 51%, K 40% |
| 99.96 | A | 102.45 | 97.56 | 8.90 ± 0.12 | 2.04 | Cl 86% |
| 101.37 | A | 103.87 | 98.97 | 8.91 ± 0.12 | 2.01 | Cl 85% |
| 102.85 | A | 105.41 | 100.39 | 9.13 ± 0.13 | 2.03 | Cl 75%, K 17% |
| 103.49 | A | 105.88 | 101.19 | 8.52 ± 0.12 | 1.88 | Cl 62%, K 27% |
| 105.08 | A | 107.53 | 102.71 | 8.77 ± 0.15 | 1.91 | Cl 57%, K 33% |
| 106.74 | A | 109.12 | 104.43 | 8.53 ± 0.16 | 1.83 | K 51%, Cl 35% |
| 110.58 | A | 113.07 | 108.21 | 8.84 ± 0.08 | 1.83 | Cl 98% |
| 116.08 | A | 117.46 | 114.78 | 4.88 ± 0.04 | 0.96 | Cl 93% |
| 117.51 | A | 119.05 | 116.05 | 5.45 ± 0.04 | 1.06 | Cl 94% |
| 122.53 | A | 124.38 | 120.77 | 6.58 ± 0.06 | 1.23 | Cl 89% |
| 126.42 | A | 126.76 | 126.07 | 1.25 ± 0.04 | 0.23 | Cl 61%, V 39% |
| 128.84 | A | 129.82 | 127.89 | 3.50 ± 0.06 | 0.62 | Cl 73%, V 26% |
| 129.25 | A | 130.00 | 128.53 | 2.66 ± 0.04 | 0.47 | Cl 67%, V 32% |
| 132.32 | A | 133.26 | 131.41 | 3.37 ± 0.05 | 0.58 | Cl 64%, V 35% |
| 137.99 | A | 139.97 | 136.12 | 7.02 ± 0.04 | 1.16 | Cl 82%, V 17% |
| 143.28 | A | 143.73 | 142.87 | 1.56 ± 0.02 | 0.25 | Cl 83%, V 17% |
| 145.52 | A | 146.35 | 144.73 | 2.94 ± 0.04 | 0.46 | Cl 80%, V 20% |
| 146.05 | A | 146.67 | 145.45 | 2.21 ± 0.02 | 0.35 | Cl 81%, V 19% |
| 146.28 | A | 147.09 | 145.50 | 2.90 ± 0.03 | 0.45 | Cl 80%, V 19% |
| 147.22 | A | 148.02 | 146.45 | 2.85 ± 0.03 | 0.44 | Cl 80%, V 19% |
| 148.31 | A | 149.13 | 147.54 | 2.90 ± 0.01 | 0.45 | Cl 82%, V 18% |
| 148.51 | A | 149.35 | 147.72 | 2.98 ± 0.02 | 0.46 | Cl 80%, V 19% |
| 149.10 | A | 149.90 | 148.33 | 2.86 ± 0.04 | 0.44 | Cl 79%, V 20% |
| 149.75 | A | 150.71 | 148.86 | 3.36 ± 0.01 | 0.51 | Cl 81%, V 18% |
| 151.15 | A | 152.20 | 150.15 | 3.72 ± 0.03 | 0.56 | Cl 81%, V 18% |
| 151.52 | A | 152.54 | 150.54 | 3.64 ± 0.04 | 0.55 | Cl 78%, V 21% |
| 151.92 | A | 152.99 | 150.90 | 3.80 ± 0.03 | 0.57 | Cl 79%, V 20% |
| 152.82 | A | 153.94 | 151.75 | 3.99 ± 0.05 | 0.60 | Cl 81%, V 19% |
| 153.28 | A | 154.30 | 152.31 | 3.61 ± 0.05 | 0.54 | Cl 77%, V 22% |
| 153.75 | A | 154.97 | 152.60 | 4.32 ± 0.01 | 0.64 | Cl 82%, V 18% |
| 154.01 | A | 155.21 | 152.89 | 4.22 ± 0.01 | 0.63 | Cl 82%, V 18% |
| 154.59 | A | 155.73 | 153.51 | 4.04 ± 0.03 | 0.60 | Cl 77%, V 22% |
| 155.16 | A | 156.44 | 153.94 | 4.55 ± 0.03 | 0.67 | Cl 81%, V 18% |
| 156.31 | A | 157.84 | 154.87 | 5.39 ± 0.01 | 0.79 | Cl 87% |
| 158.47 | A | 159.89 | 157.13 | 5.02 ± 0.03 | 0.73 | Cl 82%, V 17% |
| 158.68 | A | 160.11 | 157.34 | 5.04 ± 0.03 | 0.73 | Cl 82%, V 18% |
| 159.85 | A | 161.38 | 158.42 | 5.39 ± 0.02 | 0.77 | Cl 80%, V 20% |
| 160.27 | A | 161.84 | 158.77 | 5.58 ± 0.05 | 0.80 | Cl 83%, V 16% |
| 160.44 | A | 161.90 | 158.98 | 5.30 ± 0.16 | 0.76 | Cl 94% |
| 160.88 | A | 162.31 | 159.54 | 5.04 ± 0.02 | 0.72 | Cl 87% |
| 161.96 | A | 163.43 | 160.48 | 5.36 ± 0.19 | 0.76 | Cl 96% |
| 167.24 | A | 169.19 | 165.30 | 7.07 ± 0.21 | 0.97 | Cl 96% |
| 168.49 | A | 170.33 | 166.64 | 6.72 ± 0.24 | 0.91 | Cl 99% |
| 176.21 | A | 178.12 | 174.29 | 6.96 ± 0.23 | 0.90 | Cl 95%; stretches V–Cl |
| 177.29 | A | 179.18 | 175.39 | 6.90 ± 0.23 | 0.89 | Cl 95% |
| 177.57 | A | 179.46 | 175.68 | 6.87 ± 0.22 | 0.89 | Cl 95% |
| 178.51 | A | 180.40 | 176.62 | 6.88 ± 0.22 | 0.88 | Cl 95% |
| 181.40 | A | 183.47 | 179.34 | 7.50 ± 0.23 | 0.95 | Cl 94%; stretches V–Cl |
| 181.80 | A | 183.89 | 179.72 | 7.58 ± 0.23 | 0.96 | Cl 93%; stretches V–Cl |
| 182.60 | A | 184.77 | 180.44 | 7.89 ± 0.23 | 0.99 | Cl 94%; stretches V–Cl |
| 183.47 | A | 185.63 | 181.32 | 7.85 ± 0.23 | 0.98 | Cl 93%; stretches V–Cl |
| 187.52 | A | 188.55 | 186.54 | 3.67 ± 0.02 | 0.45 | Cl 65%, V 34% |
| 194.96 | A | 196.66 | 193.39 | 5.95 ± 0.03 | 0.70 | Cl 60%, V 40% |
| 200.17 | A | 202.40 | 197.96 | 8.08 ± 0.22 | 0.92 | Cl 89%; stretches V–Cl |
| 200.95 | A | 203.23 | 198.69 | 8.25 ± 0.23 | 0.94 | Cl 90%; stretches V–Cl |
| 201.47 | A | 203.73 | 199.23 | 8.19 ± 0.22 | 0.93 | Cl 90%; stretches V–Cl |
| 202.45 | A | 204.74 | 200.19 | 8.28 ± 0.22 | 0.94 | Cl 89%; stretches V–Cl |
| 205.19 | A | 207.73 | 202.70 | 9.15 ± 0.22 | 1.02 | Cl 87%; stretches V–Cl |
| 206.42 | A | 209.03 | 203.85 | 9.41 ± 0.23 | 1.04 | Cl 89%; stretches V–Cl |
| 207.57 | A | 210.20 | 205.00 | 9.46 ± 0.22 | 1.04 | Cl 88%; stretches V–Cl |
| 207.76 | A | 210.41 | 205.15 | 9.57 ± 0.23 | 1.05 | Cl 89%; stretches V–Cl |
| 213.40 | A | 215.69 | 211.16 | 8.26 ± 0.18 | 0.89 | Cl 99%; stretches V–Cl |
| 215.44 | A | 217.25 | 213.64 | 6.56 ± 0.18 | 0.70 | Cl 98% |
| 215.69 | A | 218.03 | 213.41 | 8.41 ± 0.17 | 0.89 | Cl 99%; stretches V–Cl |
| 216.70 | A | 218.35 | 215.05 | 6.00 ± 0.19 | 0.63 | Cl 99% |
| 219.70 | A | 222.21 | 217.24 | 9.03 ± 0.19 | 0.94 | Cl 99%; stretches V–Cl |
| 232.76 | A | 234.41 | 231.15 | 5.93 ± 0.13 | 0.58 | Cl 91% |
| 232.79 | A | 234.40 | 231.21 | 5.81 ± 0.14 | 0.57 | Cl 91% |
| 233.94 | A | 235.69 | 232.23 | 6.29 ± 0.13 | 0.62 | Cl 91%; stretches V–Cl |
| 234.93 | A | 236.65 | 233.25 | 6.19 ± 0.13 | 0.60 | Cl 91% |
| 236.34 | A | 239.44 | 233.33 | 11.11 ± 0.21 | 1.08 | Cl 90%; stretches V–Cl |
| 238.12 | A | 240.62 | 235.61 | 9.13 ± 0.29 | 0.88 | V 59%, Cl 41%; stretches V–Cl |
| 238.55 | A | 241.03 | 236.07 | 9.02 ± 0.29 | 0.87 | V 58%, Cl 42%; stretches V–Cl |
| 242.22 | A | 244.99 | 239.45 | 10.09 ± 0.31 | 0.95 | V 57%, Cl 43%; stretches V–Cl |
| 244.54 | A | 247.52 | 241.60 | 10.78 ± 0.28 | 1.01 | Cl 53%, V 47%; stretches V–Cl |
| 251.44 | A | 253.22 | 249.69 | 6.44 ± 0.15 | 0.59 | Cl 90%; stretches V–Cl |
| 251.90 | A | 253.79 | 250.05 | 6.81 ± 0.15 | 0.62 | Cl 83%, V 17%; stretches V–Cl |
| 253.25 | A | 255.55 | 250.96 | 8.35 ± 0.27 | 0.75 | V 53%, Cl 47%; stretches V–Cl |
| 253.50 | A | 255.70 | 251.32 | 7.96 ± 0.21 | 0.72 | Cl 66%, V 34%; stretches V–Cl |
| 254.28 | A | 256.32 | 252.29 | 7.35 ± 0.14 | 0.66 | Cl 90%; stretches V–Cl |
| 254.80 | A | 257.00 | 252.62 | 7.97 ± 0.22 | 0.72 | Cl 66%, V 34%; stretches V–Cl |
| 259.90 | A | 262.64 | 257.20 | 9.91 ± 0.26 | 0.87 | Cl 51%, V 49%; stretches V–Cl |
| 260.44 | A | 262.81 | 258.11 | 8.56 ± 0.19 | 0.75 | Cl 77%, V 23%; stretches V–Cl |
| 261.65 | A | 264.40 | 258.92 | 9.96 ± 0.27 | 0.87 | V 50%, Cl 50%; stretches V–Cl |
| 261.88 | A | 264.63 | 259.16 | 9.95 ± 0.27 | 0.87 | Cl 53%, V 47%; stretches V–Cl |
| 263.24 | A | 265.80 | 260.70 | 9.28 ± 0.24 | 0.81 | Cl 66%, V 33%; stretches V–Cl |
| 265.16 | A | 268.06 | 262.32 | 10.44 ± 0.25 | 0.90 | Cl 52%, V 48%; stretches V–Cl |
| 265.78 | A | 268.66 | 262.95 | 10.38 ± 0.26 | 0.89 | Cl 51%, V 49%; stretches V–Cl |
| 266.53 | A | 269.45 | 263.66 | 10.55 ± 0.26 | 0.91 | Cl 53%, V 47%; stretches V–Cl |
| 266.94 | A | 269.86 | 264.06 | 10.56 ± 0.26 | 0.91 | Cl 52%, V 48%; stretches V–Cl |
| 270.05 | A | 273.11 | 267.12 | 10.90 ± 0.11 | 0.92 | Cl 97%; stretches V–Cl |
| 277.11 | A | 279.70 | 274.53 | 9.42 ± 0.28 | 0.78 | V 58%, Cl 42%; stretches V–Cl |
| 278.57 | A | 281.19 | 275.97 | 9.50 ± 0.29 | 0.78 | V 57%, Cl 43%; stretches V–Cl |
| 280.53 | A | 283.13 | 277.96 | 9.41 ± 0.27 | 0.77 | V 57%, Cl 43%; stretches V–Cl |
| 281.64 | A | 284.29 | 279.02 | 9.59 ± 0.27 | 0.78 | V 57%, Cl 43%; stretches V–Cl |
| 287.93 | A | 290.70 | 285.19 | 10.02 ± 0.26 | 0.80 | V 53%, Cl 46%; stretches V–Cl |
| 288.12 | A | 290.88 | 285.40 | 9.96 ± 0.26 | 0.79 | V 53%, Cl 47%; stretches V–Cl |
| 290.78 | A | 293.63 | 287.98 | 10.28 ± 0.25 | 0.81 | V 51%, Cl 48%; stretches V–Cl |
| 291.83 | A | 294.71 | 289.01 | 10.37 ± 0.25 | 0.81 | V 51%, Cl 49%; stretches V–Cl |
| 294.82 | A | 297.43 | 292.24 | 9.46 ± 0.25 | 0.73 | V 55%, Cl 45%; stretches V–Cl |
| 296.48 | A | 299.05 | 293.93 | 9.31 ± 0.24 | 0.72 | V 55%, Cl 45%; stretches V–Cl |
| 298.40 | A | 301.30 | 295.55 | 10.46 ± 0.27 | 0.80 | V 54%, Cl 46%; stretches V–Cl |
| 299.28 | A | 302.07 | 296.52 | 10.10 ± 0.25 | 0.77 | V 55%, Cl 45%; stretches V–Cl |
| 300.06 | A | 302.91 | 297.25 | 10.30 ± 0.25 | 0.79 | V 53%, Cl 47%; stretches V–Cl |
| 300.19 | A | 302.89 | 297.53 | 9.75 ± 0.24 | 0.74 | V 54%, Cl 46%; stretches V–Cl |
| 302.01 | A | 304.76 | 299.30 | 9.92 ± 0.25 | 0.75 | V 54%, Cl 46%; stretches V–Cl |
| 304.61 | A | 307.66 | 301.61 | 11.01 ± 0.28 | 0.83 | V 57%, Cl 43%; stretches V–Cl |
| 305.96 | A | 309.08 | 302.88 | 11.29 ± 0.28 | 0.84 | V 55%, Cl 45%; stretches V–Cl |
| 308.03 | A | 311.13 | 304.97 | 11.22 ± 0.28 | 0.83 | V 57%, Cl 43%; stretches V–Cl |
| 308.49 | A | 311.62 | 305.41 | 11.30 ± 0.28 | 0.84 | V 57%, Cl 43%; stretches V–Cl |
| 311.56 | A | 314.61 | 308.54 | 11.04 ± 0.30 | 0.81 | V 61%, Cl 39%; stretches V–Cl |
| 321.28 | A | 324.79 | 317.83 | 12.66 ± 0.30 | 0.90 | V 59%, Cl 41%; stretches V–Cl |
| 324.46 | A | 327.59 | 321.39 | 11.28 ± 0.24 | 0.80 | V 50%, Cl 50%; stretches V–Cl |

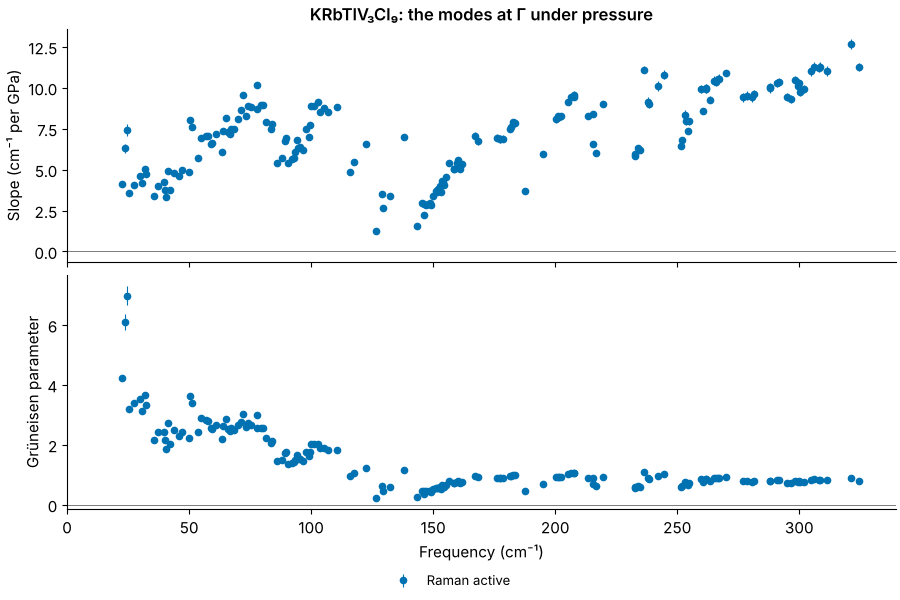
The slope with pressure (top) and the Grüneisen parameter (bottom) of each mode at Γ of ordering F1-1996 (P1). An error bar is half the difference between the slopes from squeezing and from stretching.

The error bars are numerical, and rounded up. They leave out the functional's own error, which is usually the larger, and all effects of temperature.

```
Our DFT code, r²SCAN+rVV10+U with spin, the forces in the squeezed cell: 60 atoms (P1 at rest), 3×2×2 k-points, 500 eV, 7 s (median of 361 runs) on one NVIDIA H100 GPU
Our DFT code, r²SCAN+rVV10+U with spin, the forces in the stretched cell: 60 atoms (P1 at rest), 3×2×2 k-points, 500 eV, 7 s (median of 361 runs) on one NVIDIA H100 GPU
```

## The linear electro-optic effect: polymorph F1 of KRbTlV3Cl9

### Ordering F1-1996 (P1)

It stands for 44% of the polymorph at 300 K. Its modes are its own, so what follows isn't averaged with other orderings.

The modes are from r²SCAN+rVV10 with a Hubbard U of 3.74 eV on V, and the response to a field from HSE06, in our DFT code. The log of the vibrations tells of the spins and the U.

A field changes the inverse of ε∞ by r times the field, which is the linear electro-optic effect. In a field too fast for the crystal to change its shape, r has two parts. The electrons' is −4d/n⁴ along a principal axis, from the second-harmonic tensor d that was calculated with the piezoelectricity. In pm/V, with the light's pairs xx, yy, zz, yz, xz and xy as rows and the field along x, y and z as columns, it is:

```
 0.026   0.014   0.018
-0.018  -0.054   0.013
 0.001   0.018   0.017
 0.007   0.014   0.019
 0.017   0.006   0.000
 0.013  -0.016   0.006
```

The ions' part comes from modes that both carry a dipole p and have a Raman tensor R. A field E moves the mode by p·E/ω², which changes ε∞ by 4πR/V times that. The dipoles and tensors are those calculated for the infrared and Raman spectra. Each mode gives the following to r₂₂, the largest entry of the whole, and to its own largest entry, in pm/V:

| cm⁻¹ | Symmetry | Size of p (e/√amu) | Size of R (Å²/√amu) | To r₂₂ | Its largest |
| --- | --- | --- | --- | --- | --- |
| 22.4 | A | 0.1052 | 0.334 | -0.6320 | 0.7696 |
| 23.7 | A | 0.0512 | 0.119 | -0.1075 | 0.1229 |
| 24.4 | A | 0.0562 | 0.167 | -0.0605 | 0.1635 |
| 25.5 | A | 0.0704 | 0.146 | -0.0588 | 0.2031 |
| 27.5 | A | 0.0999 | 0.232 | 0.2776 | 0.3262 |
| 29.9 | A | 0.0297 | 0.551 | -0.1392 | 0.2017 |
| 30.7 | A | 0.1325 | 0.161 | -0.0127 | 0.2396 |
| 31.7 | A | 0.1222 | 0.136 | 0.0085 | 0.1447 |
| 32.3 | A | 0.2389 | 0.064 | 0.0402 | 0.1282 |
| 35.7 | A | 0.0591 | 0.239 | -0.0981 | 0.1019 |
| 37.4 | A | 0.0584 | 0.260 | -0.1720 | 0.1720 |
| 39.6 | A | 0.1755 | 0.154 | -0.0287 | 0.1551 |
| 40.0 | A | 0.1010 | 0.286 | 0.0440 | 0.1866 |
| 40.5 | A | 0.0841 | 0.264 | -0.1244 | 0.1600 |
| 41.4 | A | 0.1176 | 0.304 | -0.2314 | 0.2320 |
| 42.3 | A | 0.1475 | 0.218 | -0.1366 | 0.2109 |
| 44.0 | A | 0.2092 | 0.381 | 0.2564 | 0.4036 |
| 45.7 | A | 0.1477 | 0.331 | 0.0863 | 0.2856 |
| 47.0 | A | 0.2217 | 0.110 | 0.0134 | 0.1435 |
| 49.8 | A | 0.1542 | 0.236 | -0.1643 | 0.1662 |
| 50.5 | A | 0.1677 | 0.171 | 0.0138 | 0.1078 |
| 51.2 | A | 0.1393 | 0.253 | 0.0354 | 0.1175 |
| 53.8 | A | 0.1223 | 0.089 | -0.0083 | 0.0381 |
| 54.8 | A | 0.1100 | 0.207 | -0.0463 | 0.0708 |
| 56.7 | A | 0.1765 | 0.119 | -0.0117 | 0.0668 |
| 57.6 | A | 0.1971 | 0.119 | 0.0303 | 0.0679 |
| 59.0 | A | 0.0734 | 0.133 | 0.0150 | 0.0268 |
| 59.5 | A | 0.2922 | 0.180 | -0.0145 | 0.1409 |
| 61.2 | A | 0.1541 | 0.164 | -0.0187 | 0.0927 |
| 63.4 | A | 0.0549 | 0.068 | 0.0027 | 0.0088 |
| 63.8 | A | 0.1401 | 0.215 | 0.0347 | 0.0806 |
| 65.0 | A | 0.1457 | 0.186 | -0.0513 | 0.0710 |
| 65.8 | A | 0.2239 | 0.154 | 0.0595 | 0.0851 |
| 66.8 | A | 0.1058 | 0.123 | -0.0126 | 0.0255 |
| 67.2 | A | 0.0881 | 0.235 | -0.0001 | 0.0513 |
| 68.5 | A | 0.2370 | 0.167 | 0.0251 | 0.0862 |
| 69.9 | A | 0.1521 | 0.170 | 0.0232 | 0.0633 |
| 71.2 | A | 0.2073 | 0.150 | -0.0670 | 0.0710 |
| 72.3 | A | 0.2788 | 0.103 | 0.0025 | 0.0507 |
| 73.2 | A | 0.1512 | 0.246 | -0.0038 | 0.0609 |
| 74.1 | A | 0.3502 | 0.187 | 0.0120 | 0.1146 |
| 75.5 | A | 0.2302 | 0.175 | 0.0085 | 0.0770 |
| 77.7 | A | 0.0733 | 0.251 | -0.0011 | 0.0319 |
| 77.8 | A | 0.1561 | 0.278 | 0.0123 | 0.0666 |
| 79.7 | A | 0.1250 | 0.217 | 0.0042 | 0.0425 |
| 80.2 | A | 0.1038 | 0.190 | 0.0192 | 0.0403 |
| 81.3 | A | 0.1193 | 0.135 | -0.0014 | 0.0286 |
| 83.4 | A | 0.1251 | 0.150 | -0.0262 | 0.0332 |
| 83.9 | A | 0.2006 | 0.157 | -0.0396 | 0.0512 |
| 86.2 | A | 0.1647 | 0.159 | 0.0378 | 0.0378 |
| 87.9 | A | 0.0859 | 0.132 | -0.0037 | 0.0256 |
| 89.3 | A | 0.0454 | 0.145 | 0.0001 | 0.0093 |
| 89.8 | A | 0.0618 | 0.200 | -0.0020 | 0.0131 |
| 90.3 | A | 0.0784 | 0.253 | -0.0299 | 0.0299 |
| 92.1 | A | 0.0296 | 0.218 | 0.0003 | 0.0110 |
| 92.9 | A | 0.0205 | 0.185 | -0.0009 | 0.0038 |
| 93.4 | A | 0.2764 | 0.179 | 0.0209 | 0.0825 |
| 94.2 | A | 0.0264 | 0.218 | -0.0004 | 0.0075 |
| 94.7 | A | 0.0166 | 0.178 | -0.0014 | 0.0032 |
| 95.3 | A | 0.0462 | 0.148 | 0.0018 | 0.0070 |
| 96.8 | A | 0.0621 | 0.144 | 0.0019 | 0.0086 |
| 98.0 | A | 0.2226 | 0.175 | -0.0175 | 0.0431 |
| 99.2 | A | 0.1208 | 0.157 | -0.0206 | 0.0211 |
| 99.6 | A | 0.1247 | 0.231 | -0.0312 | 0.0339 |
| 100.0 | A | 0.0255 | 0.111 | -0.0005 | 0.0031 |
| 101.4 | A | 0.0522 | 0.187 | 0.0113 | 0.0113 |
| 102.9 | A | 0.0738 | 0.122 | -0.0011 | 0.0063 |
| 103.5 | A | 0.0980 | 0.040 | -0.0027 | 0.0039 |
| 105.1 | A | 0.1355 | 0.122 | 0.0109 | 0.0136 |
| 106.7 | A | 0.1785 | 0.113 | 0.0028 | 0.0172 |
| 110.6 | A | 0.0247 | 0.258 | 0.0005 | 0.0068 |
| 116.1 | A | 0.0265 | 1.270 | -0.0038 | 0.0260 |
| 117.5 | A | 0.0138 | 0.813 | -0.0010 | 0.0077 |
| 122.5 | A | 0.0192 | 1.558 | 0.0279 | 0.0279 |
| 126.4 | A | 0.0158 | 0.110 | 0.0004 | 0.0009 |
| 128.8 | A | 0.0230 | 0.230 | 0.0007 | 0.0043 |
| 129.3 | A | 0.0123 | 0.605 | -0.0008 | 0.0033 |
| 132.3 | A | 0.0203 | 0.423 | 0.0045 | 0.0064 |
| 138.0 | A | 0.0148 | 0.183 | -0.0011 | 0.0016 |
| 143.3 | A | 0.0616 | 0.462 | -0.0002 | 0.0147 |
| 145.5 | A | 0.0858 | 0.323 | -0.0066 | 0.0155 |
| 146.0 | A | 0.0613 | 0.270 | -0.0062 | 0.0100 |
| 146.3 | A | 0.0224 | 0.297 | -0.0030 | 0.0050 |
| 147.2 | A | 0.0073 | 0.117 | 0.0003 | 0.0003 |
| 148.3 | A | 0.0793 | 0.149 | 0.0027 | 0.0067 |
| 148.5 | A | 0.0357 | 0.235 | 0.0016 | 0.0044 |
| 149.1 | A | 0.0504 | 0.178 | 0.0003 | 0.0046 |
| 149.8 | A | 0.1154 | 0.165 | 0.0008 | 0.0090 |
| 151.1 | A | 0.0975 | 0.119 | 0.0009 | 0.0043 |
| 151.5 | A | 0.0310 | 0.201 | -0.0004 | 0.0028 |
| 151.9 | A | 0.0754 | 0.143 | 0.0015 | 0.0051 |
| 152.8 | A | 0.1000 | 0.186 | 0.0026 | 0.0105 |
| 153.3 | A | 0.0550 | 0.314 | 0.0045 | 0.0101 |
| 153.7 | A | 0.1383 | 0.164 | -0.0001 | 0.0100 |
| 154.0 | A | 0.1082 | 0.218 | -0.0073 | 0.0112 |
| 154.6 | A | 0.1001 | 0.206 | -0.0008 | 0.0103 |
| 155.2 | A | 0.0547 | 0.347 | 0.0028 | 0.0063 |
| 156.3 | A | 0.2830 | 0.092 | 0.0154 | 0.0154 |
| 158.5 | A | 0.0500 | 0.248 | 0.0030 | 0.0038 |
| 158.7 | A | 0.0613 | 0.481 | 0.0041 | 0.0173 |
| 159.9 | A | 0.0230 | 0.205 | 0.0000 | 0.0030 |
| 160.3 | A | 0.0615 | 0.299 | 0.0004 | 0.0060 |
| 160.4 | A | 0.1140 | 0.165 | -0.0005 | 0.0053 |
| 160.9 | A | 0.0155 | 0.588 | -0.0045 | 0.0045 |
| 162.0 | A | 0.0132 | 0.445 | 0.0000 | 0.0026 |
| 167.2 | A | 0.0665 | 0.133 | -0.0014 | 0.0024 |
| 168.5 | A | 0.0102 | 0.602 | -0.0014 | 0.0021 |
| 176.2 | A | 0.0130 | 0.115 | -0.0002 | 0.0009 |
| 177.3 | A | 0.0325 | 0.128 | 0.0000 | 0.0014 |
| 177.6 | A | 0.0182 | 0.252 | 0.0001 | 0.0011 |
| 178.5 | A | 0.0092 | 0.067 | -0.0001 | 0.0003 |
| 181.4 | A | 0.0040 | 0.265 | 0.0000 | 0.0003 |
| 181.8 | A | 0.0147 | 0.172 | 0.0000 | 0.0012 |
| 182.6 | A | 0.0226 | 0.116 | 0.0000 | 0.0008 |
| 183.5 | A | 0.0222 | 0.441 | -0.0014 | 0.0027 |
| 187.5 | A | 0.0094 | 0.134 | 0.0005 | 0.0005 |
| 195.0 | A | 0.0149 | 0.030 | -0.0002 | 0.0002 |
| 200.2 | A | 0.0192 | 0.238 | -0.0002 | 0.0014 |
| 201.0 | A | 0.0289 | 0.289 | 0.0006 | 0.0023 |
| 201.5 | A | 0.0442 | 0.172 | -0.0002 | 0.0021 |
| 202.5 | A | 0.0160 | 0.395 | -0.0001 | 0.0027 |
| 205.2 | A | 0.0487 | 0.198 | 0.0001 | 0.0027 |
| 206.4 | A | 0.0485 | 0.392 | -0.0008 | 0.0067 |
| 207.6 | A | 0.0172 | 0.340 | 0.0002 | 0.0018 |
| 207.8 | A | 0.0159 | 0.217 | 0.0002 | 0.0018 |
| 213.4 | A | 0.0158 | 0.392 | -0.0003 | 0.0013 |
| 215.4 | A | 0.0201 | 0.566 | 0.0007 | 0.0019 |
| 215.7 | A | 0.0060 | 1.451 | 0.0004 | 0.0020 |
| 216.7 | A | 0.0636 | 0.434 | -0.0085 | 0.0085 |
| 219.7 | A | 0.0327 | 1.427 | -0.0026 | 0.0089 |
| 232.8 | A | 0.0188 | 0.105 | 0.0000 | 0.0005 |
| 232.8 | A | 0.0251 | 0.207 | 0.0000 | 0.0013 |
| 233.9 | A | 0.0460 | 0.259 | -0.0007 | 0.0032 |
| 234.9 | A | 0.0322 | 0.144 | -0.0002 | 0.0009 |
| 236.3 | A | 0.0951 | 0.393 | 0.0006 | 0.0072 |
| 238.1 | A | 0.0196 | 0.259 | -0.0001 | 0.0012 |
| 238.6 | A | 0.0271 | 0.288 | 0.0001 | 0.0016 |
| 242.2 | A | 0.0376 | 0.418 | -0.0031 | 0.0031 |
| 244.5 | A | 0.3602 | 0.188 | 0.0006 | 0.0110 |
| 251.4 | A | 0.1630 | 0.220 | -0.0017 | 0.0057 |
| 251.9 | A | 0.5794 | 0.236 | 0.0043 | 0.0190 |
| 253.3 | A | 1.2139 | 0.306 | -0.0008 | 0.0714 |
| 253.5 | A | 0.3834 | 0.485 | -0.0101 | 0.0247 |
| 254.3 | A | 0.3516 | 0.208 | 0.0013 | 0.0142 |
| 254.8 | A | 0.2836 | 0.329 | -0.0005 | 0.0184 |
| 259.9 | A | 0.1142 | 0.207 | -0.0005 | 0.0033 |
| 260.4 | A | 0.1227 | 0.130 | -0.0002 | 0.0016 |
| 261.6 | A | 0.0921 | 0.213 | 0.0003 | 0.0031 |
| 261.9 | A | 0.0900 | 0.168 | 0.0001 | 0.0026 |
| 263.2 | A | 0.4206 | 0.251 | 0.0029 | 0.0140 |
| 265.2 | A | 0.0383 | 0.194 | -0.0001 | 0.0018 |
| 265.8 | A | 0.0397 | 0.187 | 0.0001 | 0.0017 |
| 266.5 | A | 0.0498 | 0.476 | 0.0007 | 0.0042 |
| 266.9 | A | 0.0458 | 0.515 | -0.0018 | 0.0050 |
| 270.1 | A | 0.0037 | 3.423 | -0.0019 | 0.0019 |
| 277.1 | A | 0.0481 | 0.240 | 0.0005 | 0.0020 |
| 278.6 | A | 0.0543 | 0.184 | -0.0011 | 0.0011 |
| 280.5 | A | 0.0753 | 0.162 | 0.0017 | 0.0025 |
| 281.6 | A | 0.1212 | 0.254 | -0.0001 | 0.0046 |
| 287.9 | A | 0.2372 | 0.427 | 0.0039 | 0.0128 |
| 288.1 | A | 0.0813 | 0.412 | -0.0055 | 0.0055 |
| 290.8 | A | 0.0728 | 0.243 | 0.0001 | 0.0025 |
| 291.8 | A | 0.1079 | 0.144 | 0.0001 | 0.0016 |
| 294.8 | A | 0.5987 | 0.463 | 0.0056 | 0.0368 |
| 296.5 | A | 0.8399 | 0.132 | -0.0014 | 0.0158 |
| 298.4 | A | 0.9448 | 0.139 | -0.0005 | 0.0162 |
| 299.3 | A | 0.0507 | 0.111 | 0.0003 | 0.0005 |
| 300.1 | A | 0.2701 | 0.262 | 0.0062 | 0.0062 |
| 300.2 | A | 0.2997 | 0.086 | -0.0047 | 0.0047 |
| 302.0 | A | 0.2024 | 0.155 | 0.0000 | 0.0038 |
| 304.6 | A | 0.0525 | 0.194 | -0.0011 | 0.0011 |
| 306.0 | A | 0.1659 | 0.227 | -0.0025 | 0.0068 |
| 308.0 | A | 0.1034 | 0.146 | 0.0003 | 0.0022 |
| 308.5 | A | 0.2478 | 0.383 | -0.0028 | 0.0119 |
| 311.6 | A | 0.0825 | 0.109 | 0.0003 | 0.0009 |
| 321.3 | A | 0.0888 | 0.187 | -0.0008 | 0.0016 |
| 324.5 | A | 0.0322 | 0.420 | -0.0018 | 0.0018 |

Together with the electrons' part, the tensor at zero strain is:

```
 0.315   0.721  -0.091
-0.293  -1.312   0.316
 0.003   0.427   0.063
-0.192   0.680   0.239
 0.106  -0.295   0.076
 0.376  -0.776  -0.008
```

So r₂₂ is -0.054 from the electrons plus -1.258 from the ions, or -1.312 pm/V. The estimate for d gives an error of 0.005, an error of 0.0226 Å² in each atom's Raman slopes 0.023, the tests of the frequencies 0.003 and the error of ε∞ 0.017, which is 0.029 in quadrature. A slow field also strains the crystal, which adds a part that isn't included. The light's frequency is taken as zero.

The error bars are numerical, and rounded up. They leave out the functional's own error, which is usually the larger, and all effects of temperature.

### Ordering F1-975 (P1)

It stands for 29% of the polymorph at 300 K. Its modes are its own, so what follows isn't averaged with other orderings.

The modes are from r²SCAN+rVV10 with a Hubbard U of 3.74 eV on V, and the response to a field from HSE06, in our DFT code. The log of the vibrations tells of the spins and the U.

A field changes the inverse of ε∞ by r times the field, which is the linear electro-optic effect. In a field too fast for the crystal to change its shape, r has two parts. The electrons' is −4d/n⁴ along a principal axis, from the second-harmonic tensor d that was calculated with the piezoelectricity. In pm/V, with the light's pairs xx, yy, zz, yz, xz and xy as rows and the field along x, y and z as columns, it is:

```
-0.025   0.106  -0.065
-0.078  -0.147   0.145
 0.084  -0.003  -0.102
-0.095   0.143  -0.005
-0.063  -0.094   0.084
 0.106  -0.078  -0.094
```

The ions' part comes from modes that both carry a dipole p and have a Raman tensor R. A field E moves the mode by p·E/ω², which changes ε∞ by 4πR/V times that. The dipoles and tensors are those calculated for the infrared and Raman spectra. Each mode gives the following to r₂₃, the largest entry of the whole, and to its own largest entry, in pm/V:

| cm⁻¹ | Symmetry | Size of p (e/√amu) | Size of R (Å²/√amu) | To r₂₃ | Its largest |
| --- | --- | --- | --- | --- | --- |
| 23.1 | A | 0.1203 | 0.195 | 0.2972 | 0.5468 |
| 23.8 | A | 0.0357 | 0.212 | -0.0991 | 0.1932 |
| 24.6 | A | 0.0414 | 0.251 | 0.0477 | 0.2002 |
| 25.5 | A | 0.0198 | 0.167 | 0.0424 | 0.0517 |
| 27.2 | A | 0.1142 | 0.229 | 0.0694 | 0.3541 |
| 29.5 | A | 0.0870 | 0.167 | -0.0158 | 0.1843 |
| 30.3 | A | 0.1000 | 0.214 | 0.0598 | 0.2194 |
| 32.0 | A | 0.0653 | 0.406 | -0.0455 | 0.2960 |
| 32.5 | A | 0.2715 | 0.520 | 0.6112 | 1.2498 |
| 36.1 | A | 0.0590 | 0.100 | 0.0015 | 0.0710 |
| 36.7 | A | 0.0866 | 0.442 | -0.2511 | 0.3222 |
| 38.5 | A | 0.1582 | 0.137 | 0.0341 | 0.1703 |
| 39.8 | A | 0.0972 | 0.256 | 0.1069 | 0.2316 |
| 40.7 | A | 0.1060 | 0.148 | -0.0005 | 0.0899 |
| 41.5 | A | 0.1162 | 0.205 | -0.0794 | 0.1349 |
| 43.0 | A | 0.1573 | 0.170 | 0.0862 | 0.2111 |
| 44.7 | A | 0.2494 | 0.410 | 0.1916 | 0.4163 |
| 45.7 | A | 0.1694 | 0.173 | 0.0377 | 0.1608 |
| 47.1 | A | 0.1526 | 0.201 | 0.2254 | 0.2254 |
| 49.0 | A | 0.1278 | 0.080 | 0.0004 | 0.0498 |
| 50.7 | A | 0.0932 | 0.214 | -0.0220 | 0.0796 |
| 51.5 | A | 0.1210 | 0.274 | 0.0711 | 0.1336 |
| 52.3 | A | 0.0856 | 0.097 | 0.0177 | 0.0346 |
| 55.6 | A | 0.2326 | 0.181 | 0.0534 | 0.1220 |
| 56.3 | A | 0.1134 | 0.215 | 0.0620 | 0.0865 |
| 57.1 | A | 0.1629 | 0.099 | -0.0134 | 0.0570 |
| 59.0 | A | 0.0954 | 0.088 | 0.0118 | 0.0352 |
| 60.2 | A | 0.2803 | 0.253 | 0.0510 | 0.1890 |
| 61.8 | A | 0.2460 | 0.223 | 0.0422 | 0.1615 |
| 62.5 | A | 0.2351 | 0.145 | -0.0070 | 0.0886 |
| 64.3 | A | 0.1582 | 0.184 | -0.0430 | 0.0855 |
| 65.3 | A | 0.1573 | 0.101 | -0.0127 | 0.0371 |
| 66.2 | A | 0.1648 | 0.086 | -0.0003 | 0.0330 |
| 67.0 | A | 0.0601 | 0.102 | 0.0099 | 0.0174 |
| 67.9 | A | 0.2019 | 0.239 | -0.0698 | 0.1021 |
| 68.6 | A | 0.1850 | 0.184 | -0.0376 | 0.0618 |
| 69.3 | A | 0.0805 | 0.141 | 0.0041 | 0.0343 |
| 70.8 | A | 0.0952 | 0.229 | -0.0170 | 0.0523 |
| 72.2 | A | 0.1635 | 0.078 | 0.0112 | 0.0297 |
| 73.8 | A | 0.1980 | 0.166 | -0.0445 | 0.0571 |
| 74.5 | A | 0.3179 | 0.227 | 0.0377 | 0.1324 |
| 76.6 | A | 0.2769 | 0.165 | 0.0767 | 0.0956 |
| 77.1 | A | 0.2137 | 0.289 | -0.0216 | 0.0915 |
| 78.9 | A | 0.1062 | 0.197 | -0.0007 | 0.0336 |
| 79.2 | A | 0.1070 | 0.215 | 0.0083 | 0.0417 |
| 79.7 | A | 0.0305 | 0.185 | 0.0031 | 0.0101 |
| 82.2 | A | 0.1052 | 0.271 | 0.0543 | 0.0543 |
| 82.9 | A | 0.0667 | 0.097 | -0.0058 | 0.0111 |
| 83.3 | A | 0.2838 | 0.134 | 0.0298 | 0.0710 |
| 86.3 | A | 0.1682 | 0.217 | 0.0153 | 0.0523 |
| 87.8 | A | 0.0435 | 0.210 | -0.0005 | 0.0135 |
| 88.5 | A | 0.0301 | 0.145 | -0.0024 | 0.0053 |
| 88.9 | A | 0.0850 | 0.140 | 0.0001 | 0.0215 |
| 91.2 | A | 0.0176 | 0.209 | 0.0003 | 0.0043 |
| 91.9 | A | 0.1178 | 0.150 | -0.0021 | 0.0225 |
| 92.8 | A | 0.1686 | 0.224 | 0.0038 | 0.0484 |
| 93.6 | A | 0.0166 | 0.234 | -0.0015 | 0.0045 |
| 94.5 | A | 0.0577 | 0.117 | 0.0001 | 0.0097 |
| 95.0 | A | 0.0972 | 0.227 | -0.0004 | 0.0244 |
| 95.3 | A | 0.0920 | 0.191 | -0.0119 | 0.0215 |
| 96.2 | A | 0.0732 | 0.117 | -0.0007 | 0.0080 |
| 97.6 | A | 0.1487 | 0.118 | -0.0050 | 0.0142 |
| 99.0 | A | 0.0869 | 0.065 | -0.0035 | 0.0050 |
| 100.1 | A | 0.0777 | 0.231 | -0.0130 | 0.0143 |
| 101.1 | A | 0.0530 | 0.128 | -0.0077 | 0.0077 |
| 102.4 | A | 0.0254 | 0.111 | 0.0008 | 0.0025 |
| 102.7 | A | 0.0285 | 0.256 | -0.0007 | 0.0099 |
| 105.3 | A | 0.1833 | 0.156 | -0.0353 | 0.0353 |
| 106.4 | A | 0.2266 | 0.167 | 0.0227 | 0.0340 |
| 107.9 | A | 0.1907 | 0.208 | 0.0424 | 0.0424 |
| 110.5 | A | 0.0185 | 0.452 | 0.0048 | 0.0065 |
| 116.5 | A | 0.0169 | 1.224 | -0.0104 | 0.0154 |
| 117.4 | A | 0.0254 | 0.741 | 0.0024 | 0.0141 |
| 122.6 | A | 0.0170 | 1.553 | -0.0132 | 0.0215 |
| 126.4 | A | 0.0043 | 0.278 | -0.0003 | 0.0009 |
| 129.0 | A | 0.0285 | 0.393 | -0.0088 | 0.0088 |
| 129.3 | A | 0.0042 | 0.523 | 0.0004 | 0.0014 |
| 132.3 | A | 0.0237 | 0.396 | -0.0053 | 0.0062 |
| 138.0 | A | 0.0145 | 0.197 | 0.0018 | 0.0021 |
| 143.3 | A | 0.0801 | 0.461 | 0.0040 | 0.0226 |
| 145.3 | A | 0.0409 | 0.234 | 0.0006 | 0.0048 |
| 145.7 | A | 0.0457 | 0.338 | 0.0025 | 0.0093 |
| 146.4 | A | 0.0907 | 0.287 | 0.0062 | 0.0157 |
| 147.5 | A | 0.0414 | 0.285 | -0.0014 | 0.0075 |
| 148.3 | A | 0.0666 | 0.216 | 0.0053 | 0.0061 |
| 148.5 | A | 0.0698 | 0.216 | 0.0028 | 0.0064 |
| 150.1 | A | 0.0834 | 0.130 | 0.0008 | 0.0043 |
| 150.3 | A | 0.0463 | 0.145 | -0.0002 | 0.0045 |
| 150.7 | A | 0.0560 | 0.188 | 0.0009 | 0.0059 |
| 151.0 | A | 0.0712 | 0.238 | 0.0036 | 0.0076 |
| 152.4 | A | 0.0752 | 0.140 | -0.0007 | 0.0041 |
| 153.0 | A | 0.0640 | 0.227 | -0.0016 | 0.0075 |
| 153.6 | A | 0.1130 | 0.213 | -0.0002 | 0.0128 |
| 153.9 | A | 0.1554 | 0.207 | -0.0120 | 0.0146 |
| 154.2 | A | 0.0260 | 0.226 | -0.0005 | 0.0030 |
| 154.6 | A | 0.0834 | 0.266 | 0.0093 | 0.0105 |
| 155.0 | A | 0.0591 | 0.158 | 0.0020 | 0.0039 |
| 156.2 | A | 0.2949 | 0.061 | 0.0008 | 0.0069 |
| 158.3 | A | 0.0175 | 0.317 | -0.0006 | 0.0028 |
| 158.9 | A | 0.0732 | 0.274 | 0.0009 | 0.0070 |
| 159.8 | A | 0.0196 | 0.119 | -0.0002 | 0.0010 |
| 159.9 | A | 0.0274 | 0.256 | 0.0004 | 0.0036 |
| 160.5 | A | 0.1257 | 0.278 | -0.0008 | 0.0160 |
| 160.7 | A | 0.0129 | 0.603 | -0.0008 | 0.0027 |
| 161.9 | A | 0.0004 | 0.461 | 0.0000 | 0.0001 |
| 167.4 | A | 0.0614 | 0.167 | 0.0026 | 0.0057 |
| 168.6 | A | 0.0133 | 0.610 | -0.0005 | 0.0028 |
| 176.4 | A | 0.0219 | 0.144 | 0.0009 | 0.0012 |
| 176.6 | A | 0.0331 | 0.155 | -0.0009 | 0.0019 |
| 177.7 | A | 0.0288 | 0.162 | -0.0004 | 0.0018 |
| 178.2 | A | 0.0127 | 0.130 | 0.0000 | 0.0007 |
| 182.0 | A | 0.0177 | 0.365 | -0.0009 | 0.0020 |
| 182.2 | A | 0.0184 | 0.235 | 0.0003 | 0.0013 |
| 182.9 | A | 0.0209 | 0.067 | 0.0004 | 0.0005 |
| 183.4 | A | 0.0156 | 0.170 | 0.0003 | 0.0006 |
| 187.5 | A | 0.0100 | 0.062 | 0.0000 | 0.0001 |
| 195.0 | A | 0.0148 | 0.161 | -0.0001 | 0.0007 |
| 200.0 | A | 0.0345 | 0.300 | 0.0010 | 0.0029 |
| 201.1 | A | 0.0329 | 0.206 | 0.0008 | 0.0014 |
| 201.6 | A | 0.0082 | 0.359 | 0.0008 | 0.0008 |
| 202.3 | A | 0.0206 | 0.341 | -0.0006 | 0.0024 |
| 205.9 | A | 0.0308 | 0.252 | -0.0002 | 0.0016 |
| 206.1 | A | 0.0119 | 0.290 | 0.0000 | 0.0008 |
| 207.4 | A | 0.0388 | 0.204 | -0.0028 | 0.0028 |
| 207.7 | A | 0.0153 | 0.405 | -0.0011 | 0.0013 |
| 213.3 | A | 0.0099 | 0.493 | 0.0002 | 0.0012 |
| 215.6 | A | 0.0422 | 1.161 | 0.0069 | 0.0116 |
| 215.8 | A | 0.0479 | 0.891 | -0.0024 | 0.0115 |
| 216.7 | A | 0.0642 | 0.456 | 0.0004 | 0.0057 |
| 219.5 | A | 0.0550 | 1.501 | 0.0183 | 0.0183 |
| 232.6 | A | 0.0197 | 0.206 | -0.0001 | 0.0009 |
| 233.3 | A | 0.0239 | 0.183 | 0.0002 | 0.0008 |
| 234.1 | A | 0.0249 | 0.212 | 0.0008 | 0.0008 |
| 234.9 | A | 0.0072 | 0.195 | -0.0003 | 0.0003 |
| 236.2 | A | 0.1020 | 0.434 | 0.0001 | 0.0072 |
| 238.2 | A | 0.0345 | 0.291 | 0.0002 | 0.0021 |
| 238.5 | A | 0.0130 | 0.191 | 0.0003 | 0.0005 |
| 242.3 | A | 0.0295 | 0.372 | 0.0021 | 0.0021 |
| 244.6 | A | 0.3733 | 0.231 | 0.0016 | 0.0117 |
| 251.2 | A | 0.0486 | 0.299 | 0.0013 | 0.0022 |
| 252.0 | A | 0.7232 | 0.270 | 0.0030 | 0.0319 |
| 253.5 | A | 0.4980 | 0.280 | 0.0230 | 0.0233 |
| 253.6 | A | 0.9706 | 0.331 | -0.0318 | 0.0477 |
| 254.0 | A | 0.7005 | 0.409 | 0.0197 | 0.0533 |
| 255.1 | A | 0.0166 | 0.194 | -0.0001 | 0.0010 |
| 260.2 | A | 0.1241 | 0.088 | 0.0005 | 0.0018 |
| 260.8 | A | 0.1074 | 0.197 | -0.0004 | 0.0047 |
| 261.1 | A | 0.0611 | 0.197 | -0.0009 | 0.0024 |
| 261.5 | A | 0.0845 | 0.213 | 0.0014 | 0.0031 |
| 263.6 | A | 0.3912 | 0.301 | -0.0124 | 0.0125 |
| 265.3 | A | 0.0567 | 0.321 | -0.0015 | 0.0022 |
| 265.7 | A | 0.0418 | 0.326 | -0.0020 | 0.0021 |
| 266.4 | A | 0.0468 | 0.284 | -0.0024 | 0.0024 |
| 267.1 | A | 0.0591 | 0.628 | -0.0067 | 0.0067 |
| 270.1 | A | 0.0319 | 3.384 | 0.0176 | 0.0176 |
| 277.4 | A | 0.0895 | 0.214 | 0.0002 | 0.0038 |
| 278.6 | A | 0.1042 | 0.191 | -0.0005 | 0.0050 |
| 280.6 | A | 0.0390 | 0.279 | 0.0001 | 0.0012 |
| 281.3 | A | 0.1146 | 0.250 | -0.0016 | 0.0041 |
| 287.9 | A | 0.1131 | 0.259 | -0.0003 | 0.0027 |
| 288.4 | A | 0.1137 | 0.106 | -0.0005 | 0.0016 |
| 291.1 | A | 0.0813 | 0.301 | -0.0003 | 0.0022 |
| 291.6 | A | 0.1872 | 0.437 | -0.0017 | 0.0129 |
| 295.4 | A | 0.7859 | 0.423 | -0.0014 | 0.0444 |
| 296.2 | A | 0.6578 | 0.281 | 0.0131 | 0.0169 |
| 298.1 | A | 0.8375 | 0.156 | 0.0021 | 0.0185 |
| 299.2 | A | 0.4259 | 0.306 | 0.0059 | 0.0261 |
| 300.1 | A | 0.1937 | 0.265 | -0.0040 | 0.0045 |
| 300.5 | A | 0.1538 | 0.272 | -0.0003 | 0.0072 |
| 301.6 | A | 0.4377 | 0.221 | 0.0037 | 0.0088 |
| 304.8 | A | 0.1495 | 0.278 | 0.0010 | 0.0051 |
| 305.1 | A | 0.0970 | 0.202 | 0.0000 | 0.0019 |
| 308.0 | A | 0.0416 | 0.110 | 0.0002 | 0.0007 |
| 308.6 | A | 0.2046 | 0.099 | 0.0002 | 0.0029 |
| 311.8 | A | 0.1254 | 0.183 | 0.0006 | 0.0044 |
| 321.3 | A | 0.0901 | 0.481 | -0.0013 | 0.0048 |
| 324.5 | A | 0.0175 | 0.075 | 0.0000 | 0.0002 |

Together with the electrons' part, the tensor at zero strain is:

```
-0.397   1.310  -0.598
-0.910  -1.422   1.759
 1.219  -0.008  -1.327
-1.182   1.613   0.101
-0.793  -1.181   1.197
 1.570  -0.575  -1.324
```

So r₂₃ is 0.145 from the electrons plus 1.614 from the ions, or 1.759 pm/V. The estimate for d gives an error of 0.003, an error of 0.0213 Å² in each atom's Raman slopes 0.018, the tests of the frequencies 0.005 and the error of ε∞ 0.022, which is 0.029 in quadrature. A slow field also strains the crystal, which adds a part that isn't included. The light's frequency is taken as zero.

The error bars are numerical, and rounded up. They leave out the functional's own error, which is usually the larger, and all effects of temperature.

### Ordering F1-355 (P1)

It stands for 21% of the polymorph at 300 K. Its modes are its own, so what follows isn't averaged with other orderings.

The modes are from r²SCAN+rVV10 with a Hubbard U of 3.74 eV on V, and the response to a field from HSE06, in our DFT code. The log of the vibrations tells of the spins and the U.

A field changes the inverse of ε∞ by r times the field, which is the linear electro-optic effect. In a field too fast for the crystal to change its shape, r has two parts. The electrons' is −4d/n⁴ along a principal axis, from the second-harmonic tensor d that was calculated with the piezoelectricity. In pm/V, with the light's pairs xx, yy, zz, yz, xz and xy as rows and the field along x, y and z as columns, it is:

```
 0.020   0.117  -0.027
-0.101  -0.195   0.126
 0.083   0.043  -0.047
-0.080   0.129   0.043
-0.028  -0.080   0.082
 0.116  -0.100  -0.081
```

The ions' part comes from modes that both carry a dipole p and have a Raman tensor R. A field E moves the mode by p·E/ω², which changes ε∞ by 4πR/V times that. The dipoles and tensors are those calculated for the infrared and Raman spectra. Each mode gives the following to r₂₂, the largest entry of the whole, and to its own largest entry, in pm/V:

| cm⁻¹ | Symmetry | Size of p (e/√amu) | Size of R (Å²/√amu) | To r₂₂ | Its largest |
| --- | --- | --- | --- | --- | --- |
| 22.0 | A | 0.0637 | 0.196 | 0.2765 | 0.2765 |
| 22.7 | A | 0.1260 | 0.169 | -0.3544 | 0.4635 |
| 24.0 | A | 0.0498 | 0.243 | 0.2290 | 0.2290 |
| 24.9 | A | 0.1141 | 0.241 | -0.6455 | 0.6455 |
| 27.4 | A | 0.1051 | 0.242 | -0.0139 | 0.4211 |
| 29.0 | A | 0.0201 | 0.361 | 0.0465 | 0.0764 |
| 29.7 | A | 0.0929 | 0.224 | -0.0341 | 0.2522 |
| 32.0 | A | 0.2011 | 0.275 | 0.1148 | 0.4765 |
| 32.3 | A | 0.1496 | 0.462 | 0.0002 | 0.6478 |
| 35.4 | A | 0.0593 | 0.457 | -0.1411 | 0.2259 |
| 36.8 | A | 0.1406 | 0.157 | 0.0317 | 0.2391 |
| 38.9 | A | 0.0868 | 0.148 | -0.0457 | 0.0602 |
| 39.9 | A | 0.1197 | 0.199 | 0.1159 | 0.1198 |
| 40.5 | A | 0.1150 | 0.189 | -0.0108 | 0.1463 |
| 42.4 | A | 0.1629 | 0.135 | 0.0243 | 0.1362 |
| 43.1 | A | 0.0989 | 0.295 | 0.0034 | 0.1372 |
| 44.5 | A | 0.1311 | 0.222 | -0.1332 | 0.1403 |
| 45.0 | A | 0.2544 | 0.347 | -0.4332 | 0.4332 |
| 46.3 | A | 0.1404 | 0.253 | -0.2659 | 0.2659 |
| 47.4 | A | 0.1343 | 0.270 | 0.1243 | 0.1542 |
| 49.6 | A | 0.2570 | 0.322 | -0.4778 | 0.4778 |
| 50.6 | A | 0.0448 | 0.161 | -0.0174 | 0.0320 |
| 53.5 | A | 0.0717 | 0.175 | -0.0065 | 0.0442 |
| 55.4 | A | 0.1890 | 0.148 | 0.1269 | 0.1269 |
| 55.7 | A | 0.2558 | 0.096 | -0.0003 | 0.1009 |
| 59.0 | A | 0.1058 | 0.144 | -0.0315 | 0.0537 |
| 60.5 | A | 0.1602 | 0.144 | -0.0012 | 0.0664 |
| 61.3 | A | 0.1314 | 0.329 | 0.0079 | 0.0980 |
| 62.0 | A | 0.0598 | 0.102 | -0.0013 | 0.0211 |
| 63.2 | A | 0.2378 | 0.114 | 0.0222 | 0.0637 |
| 63.6 | A | 0.2487 | 0.149 | 0.0075 | 0.0879 |
| 65.3 | A | 0.0985 | 0.135 | 0.0046 | 0.0434 |
| 65.8 | A | 0.2216 | 0.122 | -0.0312 | 0.0633 |
| 66.5 | A | 0.0165 | 0.156 | 0.0000 | 0.0074 |
| 67.2 | A | 0.1491 | 0.110 | -0.0019 | 0.0293 |
| 68.9 | A | 0.2404 | 0.172 | 0.0000 | 0.1237 |
| 70.5 | A | 0.0652 | 0.300 | 0.0065 | 0.0552 |
| 72.0 | A | 0.1631 | 0.135 | 0.0005 | 0.0540 |
| 73.3 | A | 0.1107 | 0.220 | 0.0055 | 0.0425 |
| 73.4 | A | 0.2284 | 0.188 | 0.0108 | 0.0879 |
| 74.9 | A | 0.2622 | 0.121 | 0.0156 | 0.0429 |
| 77.3 | A | 0.2629 | 0.240 | 0.0054 | 0.0941 |
| 78.0 | A | 0.0796 | 0.098 | 0.0086 | 0.0117 |
| 78.2 | A | 0.0278 | 0.297 | -0.0120 | 0.0123 |
| 78.9 | A | 0.0962 | 0.172 | -0.0176 | 0.0281 |
| 80.4 | A | 0.1489 | 0.285 | 0.0034 | 0.0518 |
| 81.0 | A | 0.2303 | 0.184 | -0.0135 | 0.0548 |
| 82.4 | A | 0.2483 | 0.089 | 0.0324 | 0.0324 |
| 84.8 | A | 0.2100 | 0.214 | -0.0889 | 0.0889 |
| 85.4 | A | 0.0904 | 0.069 | 0.0010 | 0.0085 |
| 87.0 | A | 0.0407 | 0.135 | -0.0016 | 0.0069 |
| 88.4 | A | 0.1522 | 0.176 | -0.0280 | 0.0413 |
| 89.8 | A | 0.0438 | 0.123 | 0.0062 | 0.0106 |
| 91.0 | A | 0.1251 | 0.158 | -0.0080 | 0.0288 |
| 92.1 | A | 0.1097 | 0.190 | -0.0024 | 0.0334 |
| 93.1 | A | 0.1206 | 0.101 | 0.0036 | 0.0146 |
| 93.4 | A | 0.1371 | 0.274 | -0.0316 | 0.0631 |
| 94.1 | A | 0.0526 | 0.185 | 0.0017 | 0.0105 |
| 95.2 | A | 0.0753 | 0.290 | -0.0230 | 0.0298 |
| 95.3 | A | 0.0897 | 0.133 | -0.0074 | 0.0144 |
| 96.5 | A | 0.1340 | 0.141 | -0.0104 | 0.0244 |
| 98.1 | A | 0.0614 | 0.151 | -0.0091 | 0.0091 |
| 98.7 | A | 0.1140 | 0.248 | -0.0026 | 0.0310 |
| 100.4 | A | 0.0643 | 0.106 | -0.0005 | 0.0056 |
| 101.3 | A | 0.0751 | 0.246 | -0.0054 | 0.0244 |
| 103.3 | A | 0.0412 | 0.214 | -0.0081 | 0.0084 |
| 104.5 | A | 0.0450 | 0.099 | 0.0011 | 0.0049 |
| 104.9 | A | 0.0071 | 0.133 | -0.0002 | 0.0009 |
| 107.7 | A | 0.3145 | 0.156 | 0.0793 | 0.0793 |
| 109.0 | A | 0.1260 | 0.189 | 0.0270 | 0.0270 |
| 110.7 | A | 0.0295 | 0.462 | -0.0055 | 0.0137 |
| 116.7 | A | 0.0250 | 1.012 | -0.0061 | 0.0166 |
| 117.3 | A | 0.0195 | 0.986 | 0.0040 | 0.0142 |
| 122.7 | A | 0.0171 | 1.534 | -0.0215 | 0.0215 |
| 126.4 | A | 0.0053 | 0.267 | 0.0000 | 0.0012 |
| 128.9 | A | 0.0294 | 0.405 | 0.0023 | 0.0069 |
| 129.2 | A | 0.0051 | 0.526 | 0.0010 | 0.0017 |
| 132.3 | A | 0.0220 | 0.377 | -0.0031 | 0.0066 |
| 137.9 | A | 0.0159 | 0.206 | -0.0013 | 0.0020 |
| 143.8 | A | 0.0743 | 0.455 | -0.0026 | 0.0145 |
| 144.7 | A | 0.0556 | 0.171 | 0.0038 | 0.0057 |
| 144.9 | A | 0.0595 | 0.276 | 0.0035 | 0.0083 |
| 145.9 | A | 0.0936 | 0.274 | -0.0141 | 0.0141 |
| 147.2 | A | 0.0627 | 0.145 | 0.0006 | 0.0068 |
| 148.3 | A | 0.0409 | 0.109 | 0.0002 | 0.0020 |
| 149.3 | A | 0.0121 | 0.272 | 0.0007 | 0.0017 |
| 149.9 | A | 0.0734 | 0.226 | -0.0005 | 0.0077 |
| 150.5 | A | 0.0189 | 0.331 | 0.0003 | 0.0033 |
| 150.9 | A | 0.0586 | 0.189 | -0.0030 | 0.0054 |
| 151.3 | A | 0.0942 | 0.258 | 0.0000 | 0.0085 |
| 152.6 | A | 0.0164 | 0.297 | -0.0001 | 0.0021 |
| 153.0 | A | 0.1236 | 0.163 | 0.0003 | 0.0096 |
| 153.5 | A | 0.1049 | 0.228 | 0.0012 | 0.0130 |
| 153.9 | A | 0.1315 | 0.132 | -0.0021 | 0.0083 |
| 154.0 | A | 0.0933 | 0.229 | -0.0001 | 0.0120 |
| 154.7 | A | 0.0163 | 0.136 | 0.0006 | 0.0009 |
| 155.0 | A | 0.0549 | 0.343 | 0.0046 | 0.0091 |
| 156.4 | A | 0.2924 | 0.063 | 0.0027 | 0.0093 |
| 158.9 | A | 0.0108 | 0.103 | 0.0001 | 0.0003 |
| 159.2 | A | 0.0510 | 0.246 | 0.0003 | 0.0056 |
| 159.9 | A | 0.0569 | 0.225 | 0.0001 | 0.0043 |
| 160.0 | A | 0.0717 | 0.185 | 0.0005 | 0.0049 |
| 160.5 | A | 0.1236 | 0.400 | 0.0014 | 0.0215 |
| 160.8 | A | 0.0148 | 0.553 | -0.0011 | 0.0022 |
| 161.9 | A | 0.0020 | 0.455 | 0.0001 | 0.0004 |
| 167.7 | A | 0.0633 | 0.193 | -0.0008 | 0.0046 |
| 168.7 | A | 0.0148 | 0.611 | -0.0024 | 0.0032 |
| 176.0 | A | 0.0132 | 0.289 | -0.0004 | 0.0011 |
| 177.4 | A | 0.0200 | 0.088 | -0.0001 | 0.0005 |
| 177.8 | A | 0.0088 | 0.204 | -0.0001 | 0.0007 |
| 178.3 | A | 0.0177 | 0.186 | -0.0001 | 0.0015 |
| 181.0 | A | 0.0189 | 0.241 | -0.0006 | 0.0012 |
| 181.7 | A | 0.0316 | 0.239 | -0.0008 | 0.0024 |
| 183.6 | A | 0.0258 | 0.181 | 0.0007 | 0.0017 |
| 184.0 | A | 0.0158 | 0.168 | 0.0000 | 0.0008 |
| 187.5 | A | 0.0093 | 0.059 | 0.0002 | 0.0002 |
| 194.9 | A | 0.0158 | 0.157 | 0.0003 | 0.0006 |
| 199.9 | A | 0.0401 | 0.192 | 0.0005 | 0.0020 |
| 200.6 | A | 0.0276 | 0.490 | -0.0006 | 0.0029 |
| 201.1 | A | 0.0091 | 0.245 | 0.0001 | 0.0007 |
| 202.2 | A | 0.0438 | 0.194 | -0.0003 | 0.0019 |
| 205.5 | A | 0.0132 | 0.437 | -0.0001 | 0.0013 |
| 206.5 | A | 0.0221 | 0.180 | 0.0000 | 0.0008 |
| 207.8 | A | 0.0470 | 0.275 | -0.0010 | 0.0029 |
| 208.7 | A | 0.0243 | 0.233 | -0.0016 | 0.0016 |
| 213.2 | A | 0.0093 | 0.518 | 0.0006 | 0.0010 |
| 215.6 | A | 0.0404 | 1.252 | -0.0002 | 0.0137 |
| 216.0 | A | 0.0616 | 0.667 | 0.0049 | 0.0079 |
| 216.9 | A | 0.0540 | 0.511 | -0.0098 | 0.0098 |
| 219.5 | A | 0.0519 | 1.503 | -0.0186 | 0.0186 |
| 232.4 | A | 0.0521 | 0.154 | 0.0000 | 0.0014 |
| 232.8 | A | 0.0256 | 0.306 | 0.0000 | 0.0013 |
| 234.0 | A | 0.0319 | 0.276 | -0.0003 | 0.0021 |
| 234.7 | A | 0.0250 | 0.252 | -0.0003 | 0.0015 |
| 236.9 | A | 0.1290 | 0.396 | 0.0024 | 0.0085 |
| 238.3 | A | 0.0332 | 0.258 | 0.0002 | 0.0012 |
| 239.0 | A | 0.0248 | 0.250 | 0.0000 | 0.0019 |
| 242.6 | A | 0.0496 | 0.426 | -0.0038 | 0.0038 |
| 244.7 | A | 0.3904 | 0.243 | 0.0030 | 0.0160 |
| 251.2 | A | 0.0115 | 0.238 | 0.0000 | 0.0006 |
| 252.3 | A | 0.1744 | 0.223 | -0.0005 | 0.0068 |
| 253.6 | A | 1.1932 | 0.298 | 0.0126 | 0.0587 |
| 253.8 | A | 0.5789 | 0.264 | -0.0049 | 0.0330 |
| 254.4 | A | 0.6102 | 0.512 | -0.0147 | 0.0461 |
| 254.7 | A | 0.3111 | 0.118 | -0.0032 | 0.0085 |
| 259.5 | A | 0.1299 | 0.180 | -0.0008 | 0.0028 |
| 260.8 | A | 0.1066 | 0.208 | 0.0001 | 0.0034 |
| 261.4 | A | 0.0324 | 0.188 | -0.0010 | 0.0011 |
| 262.1 | A | 0.2756 | 0.250 | 0.0033 | 0.0078 |
| 262.9 | A | 0.0518 | 0.269 | 0.0008 | 0.0022 |
| 265.2 | A | 0.0903 | 0.319 | 0.0000 | 0.0071 |
| 265.6 | A | 0.0389 | 0.317 | 0.0005 | 0.0018 |
| 266.4 | A | 0.0864 | 0.412 | -0.0012 | 0.0078 |
| 267.3 | A | 0.0416 | 0.430 | 0.0022 | 0.0033 |
| 270.1 | A | 0.0113 | 3.398 | -0.0084 | 0.0084 |
| 277.3 | A | 0.0726 | 0.283 | -0.0008 | 0.0033 |
| 279.1 | A | 0.1074 | 0.110 | -0.0010 | 0.0012 |
| 279.8 | A | 0.0746 | 0.286 | -0.0017 | 0.0024 |
| 282.3 | A | 0.0804 | 0.263 | 0.0010 | 0.0027 |
| 287.2 | A | 0.0893 | 0.201 | 0.0001 | 0.0023 |
| 288.7 | A | 0.0653 | 0.121 | -0.0001 | 0.0012 |
| 290.3 | A | 0.2585 | 0.297 | -0.0020 | 0.0114 |
| 291.8 | A | 0.0989 | 0.267 | 0.0000 | 0.0041 |
| 295.5 | A | 0.8880 | 0.429 | 0.0092 | 0.0466 |
| 296.5 | A | 0.4921 | 0.338 | -0.0014 | 0.0214 |
| 298.2 | A | 0.5142 | 0.224 | -0.0045 | 0.0171 |
| 298.8 | A | 0.7730 | 0.295 | -0.0330 | 0.0348 |
| 299.4 | A | 0.1710 | 0.230 | -0.0034 | 0.0050 |
| 301.1 | A | 0.1897 | 0.253 | 0.0033 | 0.0059 |
| 302.4 | A | 0.4549 | 0.128 | -0.0012 | 0.0055 |
| 304.8 | A | 0.1362 | 0.216 | -0.0001 | 0.0032 |
| 305.7 | A | 0.2670 | 0.178 | 0.0028 | 0.0072 |
| 308.3 | A | 0.0518 | 0.163 | -0.0001 | 0.0009 |
| 309.0 | A | 0.0604 | 0.343 | -0.0004 | 0.0023 |
| 311.0 | A | 0.0198 | 0.135 | 0.0001 | 0.0003 |
| 321.3 | A | 0.0844 | 0.472 | 0.0005 | 0.0034 |
| 324.5 | A | 0.0274 | 0.069 | -0.0003 | 0.0003 |

Together with the electrons' part, the tensor at zero strain is:

```
 0.426   1.262  -0.600
-1.208  -1.879   1.636
 0.860   0.475  -0.942
-1.037   1.392   0.764
-0.518  -0.873   1.027
 1.648  -1.357  -1.053
```

So r₂₂ is -0.195 from the electrons plus -1.684 from the ions, or -1.879 pm/V. The estimate for d gives an error of 0.006, an error of 0.021 Å² in each atom's Raman slopes 0.022, the tests of the frequencies 0.004 and the error of ε∞ 0.024, which is 0.033 in quadrature. A slow field also strains the crystal, which adds a part that isn't included. The light's frequency is taken as zero.

The error bars are numerical, and rounded up. They leave out the functional's own error, which is usually the larger, and all effects of temperature.

For ordering F1-1996 (P1), the program warns that its third-order run isn't converged in its k-points, as a finer mesh didn't fit in the GPU's memory, and that the Raman and second-harmonic tensors of that run may each be off by about 49%. For ordering F1-975 (P1), the program warns that its third-order run isn't converged in its k-points, as a finer mesh didn't fit in the GPU's memory, and that the Raman and second-harmonic tensors of that run may each be off by about 36%. For ordering F1-355 (P1), the program warns that its third-order run isn't converged in its k-points, as a finer mesh didn't fit in the GPU's memory, and that the Raman and second-harmonic tensors of that run may each be off by about 48%.

## Photoelasticity: polymorph F1 of KRbTlV3Cl9

### Ordering F1-1996 (P1)

It stands for 44% of the polymorph at 300 K. Its modes are its own, so what follows isn't averaged with other orderings.

The modes are from r²SCAN+rVV10 with a Hubbard U of 3.74 eV on V, and the response to a field from HSE06, in our DFT code. The log of the vibrations tells of the spins and the U.

A strain changes the refractive indices. The photoelastic tensor p is the slope of the inverse of ε∞ against the strain.

The relaxed cell was strained in each of the six ways, in both senses, with the atoms held at their fractional places. The stress in GPa, positive in tension, and the forces in eV/Å are from r²SCAN+rVV10 with a Hubbard U of 3.74 eV on V on a mesh of 3×3×2 k-points. ε∞ is from HSE06 on a mesh of 2×2×1. Shears are engineering strains, and tensors are listed as xx, yy, zz, yz, xz and xy. Our DFT code returned:

```
strain xx +1%
stress 0.7021 0.2239 0.1946 -0.0145 0.0166 0.0071
ε∞ 3.093093 2.982149 3.095624 0.043179 0.140066 0.042444
Cl1 -0.08582 0.02828 -0.00818
Cl2 0.07436 -0.02785 0.00211
Cl3 0.08640 -0.02755 0.01027
Cl4 0.07857 0.02304 -0.01637
Cl5 -0.00016 0.02330 -0.01745
Cl6 0.00439 -0.02667 0.01403
Cl7 -0.00234 -0.02942 0.00217
Cl8 -0.08637 -0.02468 0.01205
Cl9 -0.07522 0.02845 -0.00329
Cl10 0.00162 0.03084 -0.00519
Cl11 0.08615 0.02461 -0.00998
Cl12 -0.07279 -0.02178 0.01800
Cl13 -0.08552 0.02465 -0.00745
Cl14 0.07765 -0.02792 0.00184
Cl15 0.08402 -0.02572 0.01126
Cl16 0.07691 0.02246 -0.01608
Cl17 -0.00191 0.02509 -0.01800
Cl18 0.00297 -0.02481 0.01724
Cl19 -0.00523 -0.02796 0.00438
Cl20 -0.08709 -0.02472 0.01085
Cl21 -0.07494 0.02766 -0.00010
Cl22 0.00214 0.02797 -0.00289
Cl23 0.08413 0.02394 -0.01170
Cl24 -0.07727 -0.02348 0.01556
Cl25 -0.08617 0.02609 -0.00979
Cl26 0.07778 -0.02796 0.00334
Cl27 0.08613 -0.02811 0.00840
Cl28 0.07519 0.02139 -0.01804
Cl29 -0.00469 0.02708 -0.01426
Cl30 -0.00015 -0.02474 0.01764
Cl31 -0.00332 -0.02965 0.00456
Cl32 -0.08652 -0.02491 0.01039
Cl33 -0.07389 0.02838 -0.00232
Cl34 0.00298 0.03001 -0.00594
Cl35 0.08701 0.02524 -0.01138
Cl36 -0.07923 -0.02299 0.01677
Rb1 -0.01088 0.00217 0.00009
Rb2 0.01033 0.00176 -0.00181
Rb3 0.00996 0.00208 -0.00038
Rb4 -0.00992 -0.00208 0.00187
Tl1 0.01131 -0.00073 -0.00041
Tl2 -0.01026 0.00170 -0.00083
Tl3 -0.00977 -0.00145 -0.00027
Tl4 -0.01046 0.00135 0.00021
V1 -0.00095 -0.00117 0.00402
V2 0.00070 -0.00013 -0.00472
V3 0.00275 0.00438 0.00084
V4 -0.00036 -0.00517 -0.00389
V5 0.00039 -0.00015 0.00408
V6 0.00085 0.00099 -0.00317
V7 -0.00074 0.00380 0.00089
V8 0.00037 -0.00481 -0.00063
V9 0.00305 -0.00110 0.00498
V10 -0.00038 0.00220 -0.00420
V11 -0.00060 0.00471 0.00182
V12 -0.00206 -0.00314 -0.00119
K1 -0.00861 -0.00168 0.00127
K2 0.00925 -0.00145 0.00109
K3 0.00759 -0.00111 -0.00064
K4 0.00864 0.00145 -0.00145

strain xx -1%
stress -0.7690 -0.2395 -0.2055 0.0177 -0.0166 -0.0070
ε∞ 3.140289 3.020554 3.139255 0.045065 0.146635 0.044589
Cl1 0.09536 -0.03160 0.01103
Cl2 -0.08101 0.03073 -0.00271
Cl3 -0.09476 0.03076 -0.01149
Cl4 -0.08525 -0.02536 0.01709
Cl5 0.00019 -0.02273 0.01865
Cl6 -0.00404 0.02669 -0.01341
Cl7 0.00283 0.02928 0.00009
Cl8 0.09536 0.02820 -0.01214
Cl9 0.08203 -0.03117 0.00587
Cl10 -0.00074 -0.03121 0.00607
Cl11 -0.09487 -0.02798 0.01077
Cl12 0.07969 0.02511 -0.01823
Cl13 0.09365 -0.02816 0.00937
Cl14 -0.08497 0.02983 -0.00394
Cl15 -0.09250 0.02916 -0.01369
Cl16 -0.08442 -0.02616 0.01746
Cl17 0.00104 -0.02469 0.01780
Cl18 -0.00223 0.02461 -0.01751
Cl19 0.00479 0.02700 -0.00388
Cl20 0.09581 0.02813 -0.01268
Cl21 0.08174 -0.02997 0.00181
Cl22 -0.00166 -0.02792 0.00186
Cl23 -0.09260 -0.02807 0.01363
Cl24 0.08461 0.02650 -0.01712
Cl25 0.09443 -0.02890 0.01118
Cl26 -0.08472 0.03043 -0.00516
Cl27 -0.09558 0.03115 -0.01128
Cl28 -0.08209 -0.02421 0.01731
Cl29 0.00451 -0.02676 0.01412
Cl30 0.00057 0.02479 -0.01873
Cl31 0.00276 0.02934 -0.00500
Cl32 0.09529 0.02858 -0.01058
Cl33 0.08073 -0.03117 0.00263
Cl34 -0.00284 -0.03063 0.00463
Cl35 -0.09572 -0.02903 0.01080
Cl36 0.08559 0.02560 -0.01724
Rb1 0.01168 -0.00256 -0.00013
Rb2 -0.01156 -0.00238 0.00179
Rb3 -0.01094 -0.00304 0.00116
Rb4 0.01073 0.00269 -0.00184
Tl1 -0.01229 0.00159 -0.00038
Tl2 0.01093 -0.00206 0.00026
Tl3 0.01041 0.00246 -0.00089
Tl4 0.01128 -0.00135 0.00104
V1 0.00021 0.00072 -0.00512
V2 -0.00075 -0.00041 0.00317
V3 -0.00317 -0.00449 -0.00135
V4 0.00026 0.00501 0.00207
V5 0.00018 0.00111 -0.00302
V6 -0.00093 -0.00097 0.00305
V7 0.00035 -0.00346 -0.00205
V8 -0.00042 0.00430 0.00219
V9 -0.00282 0.00126 -0.00357
V10 0.00099 -0.00181 0.00551
V11 0.00080 -0.00457 0.00012
V12 0.00272 0.00335 0.00104
K1 0.00938 0.00250 -0.00182
K2 -0.01010 0.00225 -0.00055
K3 -0.00834 0.00219 0.00018
K4 -0.00962 -0.00248 0.00179

strain yy +1%
stress 0.2239 0.6552 0.2213 0.0300 0.0184 0.0340
ε∞ 3.095843 2.980146 3.097208 0.043101 0.141176 0.042736
Cl1 -0.01578 0.06530 0.02547
Cl2 0.02029 -0.05789 -0.02637
Cl3 0.01695 -0.06515 -0.02465
Cl4 0.01776 0.01799 -0.01148
Cl5 0.01069 0.10437 -0.01324
Cl6 -0.01235 -0.10613 0.01264
Cl7 -0.01321 -0.10456 0.01158
Cl8 -0.01434 -0.01695 0.01235
Cl9 -0.02015 0.06347 0.02318
Cl10 0.01373 0.10361 -0.01412
Cl11 0.01606 0.01696 -0.01049
Cl12 -0.01469 -0.01837 0.01125
Cl13 -0.01782 0.06157 0.02613
Cl14 0.01960 -0.05929 -0.02423
Cl15 0.01637 -0.06184 -0.02250
Cl16 0.01771 0.02124 -0.01145
Cl17 0.01097 0.10368 -0.01342
Cl18 -0.01232 -0.10303 0.01395
Cl19 -0.01486 -0.10552 0.01183
Cl20 -0.01507 -0.01641 0.01192
Cl21 -0.01801 0.05877 0.02449
Cl22 0.01431 0.10448 -0.01240
Cl23 0.01617 0.01538 -0.01272
Cl24 -0.01772 -0.02164 0.01098
Cl25 -0.01890 0.06360 0.02665
Cl26 0.02002 -0.06240 -0.02521
Cl27 0.01561 -0.06529 -0.02473
Cl28 0.01910 0.01524 -0.01226
Cl29 0.01312 0.10465 -0.01404
Cl30 -0.01174 -0.10577 0.01286
Cl31 -0.01226 -0.10522 0.01398
Cl32 -0.01718 -0.01398 0.01128
Cl33 -0.01891 0.05968 0.02472
Cl34 0.01256 0.10738 -0.01210
Cl35 0.01319 0.01950 -0.01083
Cl36 -0.01558 -0.02467 0.01073
Rb1 -0.00035 0.00194 0.00538
Rb2 -0.00845 -0.00796 0.00209
Rb3 -0.00783 -0.00896 0.00215
Rb4 0.00820 0.00765 -0.00173
Tl1 0.00126 0.00193 -0.00530
Tl2 -0.00062 -0.00382 0.00293
Tl3 0.00417 0.00754 -0.00294
Tl4 -0.00076 -0.00195 0.00546
V1 0.00224 0.00358 -0.00365
V2 -0.00234 -0.00765 0.00116
V3 -0.00027 -0.00458 0.00305
V4 -0.00069 0.00254 -0.00541
V5 0.00176 0.00335 -0.00141
V6 -0.00211 -0.00275 0.00275
V7 -0.00042 -0.00510 0.00347
V8 0.00034 0.00404 -0.00279
V9 0.00363 0.00724 -0.00117
V10 -0.00159 -0.00264 0.00303
V11 0.00007 -0.00043 0.00394
V12 -0.00008 0.00585 -0.00383
K1 0.00504 0.00671 -0.00308
K2 0.00006 0.00506 -0.00243
K3 0.00061 0.00267 -0.00385
K4 -0.00518 -0.00699 0.00243

strain yy -1%
stress -0.2395 -0.7067 -0.2366 -0.0366 -0.0195 -0.0393
ε∞ 3.137290 3.022757 3.137560 0.045171 0.145435 0.044192
Cl1 0.01650 -0.06811 -0.02690
Cl2 -0.02098 0.05974 0.02904
Cl3 -0.01654 0.06801 0.02778
Cl4 -0.01732 -0.01792 0.01125
Cl5 -0.01280 -0.11160 0.01366
Cl6 0.01528 0.11381 -0.01149
Cl7 0.01700 0.11186 -0.00979
Cl8 0.01425 0.01622 -0.01188
Cl9 0.02072 -0.06542 -0.02372
Cl10 -0.01618 -0.11139 0.01529
Cl11 -0.01568 -0.01642 0.01060
Cl12 0.01485 0.01980 -0.01019
Cl13 0.01744 -0.06460 -0.02850
Cl14 -0.02052 0.06033 0.02552
Cl15 -0.01623 0.06478 0.02405
Cl16 -0.01837 -0.02300 0.01174
Cl17 -0.01407 -0.11107 0.01232
Cl18 0.01529 0.11066 -0.01329
Cl19 0.01756 0.11233 -0.01145
Cl20 0.01475 0.01544 -0.01325
Cl21 0.01869 -0.06020 -0.02598
Cl22 -0.01722 -0.11213 0.01179
Cl23 -0.01586 -0.01523 0.01414
Cl24 0.01804 0.02282 -0.01142
Cl25 0.01850 -0.06608 -0.02971
Cl26 -0.02048 0.06408 0.02685
Cl27 -0.01621 0.06785 0.02607
Cl28 -0.01943 -0.01561 0.01038
Cl29 -0.01586 -0.11189 0.01331
Cl30 0.01432 0.11354 -0.01313
Cl31 0.01491 0.11228 -0.01464
Cl32 0.01676 0.01330 -0.01083
Cl33 0.01975 -0.06163 -0.02757
Cl34 -0.01577 -0.11559 0.01099
Cl35 -0.01267 -0.01951 0.00949
Cl36 0.01470 0.02562 -0.01018
Rb1 -0.00011 -0.00247 -0.00626
Rb2 0.00960 0.00872 -0.00176
Rb3 0.00907 0.00954 -0.00090
Rb4 -0.00965 -0.00845 0.00139
Tl1 -0.00109 -0.00128 0.00518
Tl2 0.00006 0.00404 -0.00405
Tl3 -0.00525 -0.00783 0.00155
Tl4 0.00051 0.00219 -0.00492
V1 -0.00284 -0.00490 0.00263
V2 0.00222 0.00831 -0.00290
V3 0.00044 0.00470 -0.00389
V4 0.00030 -0.00310 0.00372
V5 -0.00094 -0.00292 0.00249
V6 0.00178 0.00338 -0.00296
V7 0.00015 0.00572 -0.00503
V8 -0.00053 -0.00484 0.00469
V9 -0.00302 -0.00806 0.00277
V10 0.00189 0.00385 -0.00182
V11 0.00013 0.00076 -0.00229
V12 0.00021 -0.00599 0.00403
K1 -0.00601 -0.00693 0.00235
K2 0.00045 -0.00476 0.00349
K3 -0.00033 -0.00171 0.00396
K4 0.00587 0.00704 -0.00184

strain zz +1%
stress 0.1949 0.2211 0.7108 -0.0024 0.0194 -0.0207
ε∞ 3.094751 2.982443 3.093948 0.043319 0.139884 0.042474
Cl1 -0.01207 0.03111 0.03549
Cl2 0.00656 -0.03277 -0.04723
Cl3 0.01274 -0.02977 -0.03727
Cl4 0.01003 0.00329 -0.10253
Cl5 -0.01826 0.02784 -0.04681
Cl6 0.01953 -0.02997 0.04491
Cl7 0.00739 -0.03158 0.03476
Cl8 -0.01458 -0.00636 0.09589
Cl9 -0.00687 0.03657 0.04473
Cl10 -0.00839 0.03219 -0.04000
Cl11 0.01506 0.00802 -0.09146
Cl12 -0.00840 -0.00345 0.10077
Cl13 -0.01468 0.02746 0.03814
Cl14 0.00858 -0.03556 -0.04303
Cl15 0.01295 -0.02910 -0.03650
Cl16 0.01054 0.00267 -0.10057
Cl17 -0.01935 0.03052 -0.04575
Cl18 0.01880 -0.02972 0.04508
Cl19 0.00373 -0.03105 0.03708
Cl20 -0.01458 -0.00664 0.09399
Cl21 -0.00639 0.03507 0.04316
Cl22 -0.00532 0.03125 -0.03642
Cl23 0.01497 0.00802 -0.09083
Cl24 -0.01019 -0.00433 0.10228
Cl25 -0.01330 0.02835 0.03800
Cl26 0.00684 -0.03724 -0.04403
Cl27 0.01195 -0.03148 -0.03605
Cl28 0.01106 0.00332 -0.10251
Cl29 -0.01988 0.03078 -0.04506
Cl30 0.01742 -0.02963 0.04661
Cl31 0.00697 -0.03167 0.03778
Cl32 -0.01474 -0.00868 0.09205
Cl33 -0.00590 0.03310 0.04595
Cl34 -0.00805 0.03152 -0.03935
Cl35 0.01581 0.00788 -0.09349
Cl36 -0.01061 -0.00263 0.10308
Rb1 0.00711 -0.00843 -0.00863
Rb2 0.00220 0.00573 0.00588
Rb3 0.00205 0.00572 0.00421
Rb4 -0.00261 -0.00630 -0.00533
Tl1 -0.00484 0.00690 0.00800
Tl2 0.00528 -0.00604 -0.00636
Tl3 -0.00178 -0.00365 -0.00443
Tl4 0.00484 -0.00613 -0.00761
V1 0.00223 0.00060 0.00465
V2 -0.00140 -0.00018 -0.00043
V3 0.00403 0.00112 -0.00128
V4 -0.00298 -0.00231 -0.00033
V5 0.00269 0.00093 0.00474
V6 -0.00344 -0.00035 -0.00050
V7 0.00332 0.00147 -0.00214
V8 -0.00402 -0.00248 0.00141
V9 0.00277 0.00008 -0.00012
V10 -0.00203 0.00068 -0.00324
V11 0.00131 0.00387 -0.00222
V12 -0.00556 0.00063 0.00021
K1 -0.00105 -0.00245 -0.00506
K2 -0.00438 0.00509 0.00644
K3 -0.00409 0.00521 0.00645
K4 0.00100 0.00297 0.00483

strain zz -1%
stress -0.2051 -0.2369 -0.7791 0.0037 -0.0191 0.0246
ε∞ 3.138425 3.020294 3.141131 0.044936 0.146835 0.044521
Cl1 0.01270 -0.03262 -0.03669
Cl2 -0.00635 0.03557 0.05023
Cl3 -0.01216 0.03113 0.04024
Cl4 -0.00980 -0.00262 0.11550
Cl5 0.02068 -0.02902 0.04969
Cl6 -0.02146 0.03145 -0.04617
Cl7 -0.00724 0.03228 -0.03497
Cl8 0.01545 0.00674 -0.10618
Cl9 0.00660 -0.03935 -0.04560
Cl10 0.00978 -0.03345 0.04362
Cl11 -0.01576 -0.00821 0.10195
Cl12 0.00900 0.00384 -0.11277
Cl13 0.01418 -0.02930 -0.04047
Cl14 -0.00863 0.03747 0.04432
Cl15 -0.01275 0.03088 0.03827
Cl16 -0.01155 -0.00348 0.11417
Cl17 0.02102 -0.03180 0.04722
Cl18 -0.02055 0.03117 -0.04703
Cl19 -0.00455 0.03111 -0.03895
Cl20 0.01516 0.00672 -0.10594
Cl21 0.00621 -0.03739 -0.04462
Cl22 0.00600 -0.03221 0.03801
Cl23 -0.01569 -0.00899 0.10249
Cl24 0.01094 0.00432 -0.11618
Cl25 0.01264 -0.02944 -0.04092
Cl26 -0.00631 0.03988 0.04584
Cl27 -0.01246 0.03278 0.03726
Cl28 -0.01146 -0.00308 0.11371
Cl29 0.02201 -0.03191 0.04674
Cl30 -0.01947 0.03136 -0.04943
Cl31 -0.00815 0.03237 -0.04075
Cl32 0.01528 0.00902 -0.10190
Cl33 0.00593 -0.03576 -0.04913
Cl34 0.00868 -0.03313 0.04067
Cl35 -0.01654 -0.00865 0.10265
Cl36 0.01027 0.00235 -0.11583
Rb1 -0.00805 0.00904 0.00959
Rb2 -0.00235 -0.00644 -0.00620
Rb3 -0.00200 -0.00668 -0.00338
Rb4 0.00240 0.00701 0.00562
Tl1 0.00548 -0.00682 -0.00975
Tl2 -0.00623 0.00652 0.00641
Tl3 0.00153 0.00463 0.00329
Tl4 -0.00558 0.00691 0.00970
V1 -0.00259 -0.00114 -0.00639
V2 0.00104 -0.00028 -0.00089
V3 -0.00398 -0.00108 0.00037
V4 0.00255 0.00198 -0.00135
V5 -0.00156 0.00016 -0.00431
V6 0.00287 0.00031 0.00062
V7 -0.00352 -0.00097 0.00061
V8 0.00392 0.00188 0.00052
V9 -0.00191 -0.00003 0.00140
V10 0.00212 -0.00033 0.00508
V11 -0.00100 -0.00366 0.00410
V12 0.00578 -0.00061 0.00003
K1 0.00084 0.00324 0.00484
K2 0.00506 -0.00496 -0.00652
K3 0.00460 -0.00478 -0.00770
K4 -0.00106 -0.00398 -0.00475

strain yz +2%
stress -0.0382 0.0483 -0.0276 0.4870 -0.0416 0.0464
ε∞ 3.116289 3.000865 3.117387 0.042788 0.142842 0.043753
Cl1 0.00109 0.05071 0.06771
Cl2 -0.00664 -0.05550 -0.07265
Cl3 -0.00078 -0.05260 -0.06594
Cl4 -0.01085 -0.03226 0.00819
Cl5 0.02829 -0.03534 0.07659
Cl6 -0.02419 0.03524 -0.07634
Cl7 -0.03424 0.03338 -0.08139
Cl8 0.00135 0.03001 -0.01982
Cl9 0.00563 0.04989 0.07749
Cl10 0.03374 -0.03396 0.08495
Cl11 -0.00337 -0.03291 0.01655
Cl12 0.01226 0.03004 -0.00613
Cl13 0.00253 0.05214 0.06194
Cl14 -0.00643 -0.04890 -0.07888
Cl15 -0.00043 -0.05176 -0.06221
Cl16 -0.01323 -0.03261 0.00665
Cl17 0.02526 -0.03599 0.07828
Cl18 -0.02276 0.03584 -0.07737
Cl19 -0.03692 0.03295 -0.08183
Cl20 0.00249 0.03163 -0.02041
Cl21 0.00305 0.04930 0.07872
Cl22 0.03654 -0.03462 0.08324
Cl23 -0.00358 -0.03286 0.02268
Cl24 0.01330 0.03191 -0.00648
Cl25 0.00465 0.05794 0.06190
Cl26 -0.00638 -0.05282 -0.08142
Cl27 -0.00067 -0.04935 -0.06807
Cl28 -0.01205 -0.03103 0.00660
Cl29 0.02385 -0.03575 0.07899
Cl30 -0.02703 0.03852 -0.07763
Cl31 -0.03187 0.03436 -0.08346
Cl32 0.00405 0.03466 -0.01724
Cl33 0.00574 0.05303 0.07230
Cl34 0.03853 -0.03140 0.08052
Cl35 -0.00183 -0.03187 0.01756
Cl36 0.01131 0.03058 -0.00809
Rb1 -0.01356 0.01181 -0.01551
Rb2 -0.00639 0.00217 0.01317
Rb3 -0.00688 0.00147 0.01328
Rb4 0.00665 -0.00245 -0.01327
Tl1 0.00790 -0.00793 0.01066
Tl2 -0.00840 0.00643 -0.01047
Tl3 0.00440 -0.00333 -0.01041
Tl4 -0.00859 0.00892 -0.01074
V1 0.00238 -0.00618 -0.00128
V2 -0.00593 0.00797 -0.00145
V3 0.00044 0.00629 0.00016
V4 0.00035 -0.00881 -0.00324
V5 0.00495 -0.00575 -0.00124
V6 -0.00485 0.00572 -0.00076
V7 0.00055 0.00680 0.00077
V8 -0.00113 -0.00766 -0.00072
V9 0.00508 -0.00658 0.00097
V10 -0.00228 0.00554 0.00332
V11 0.00248 0.00516 0.00710
V12 0.00051 -0.00710 0.00442
K1 0.00370 -0.00590 -0.00587
K2 0.00593 -0.00522 0.00911
K3 0.00653 -0.00722 0.00944
K4 -0.00424 0.00522 0.00709

strain yz -2%
stress 0.0263 -0.0848 -0.0156 -0.4911 0.0397 -0.0443
ε∞ 3.117003 3.001972 3.117801 0.045323 0.143789 0.043439
Cl1 0.00028 -0.05852 -0.07456
Cl2 0.00616 0.06454 0.08309
Cl3 0.00076 0.06029 0.07476
Cl4 0.01156 0.03281 -0.00857
Cl5 -0.02471 0.03073 -0.07035
Cl6 0.02129 -0.03006 0.07161
Cl7 0.03291 -0.02803 0.07730
Cl8 -0.00151 -0.03034 0.01940
Cl9 -0.00526 -0.05953 -0.08532
Cl10 -0.03112 0.02884 -0.07804
Cl11 0.00384 0.03305 -0.01535
Cl12 -0.01211 -0.02933 0.00719
Cl13 -0.00195 -0.05970 -0.06992
Cl14 0.00560 0.05765 0.08699
Cl15 -0.00034 0.05947 0.06956
Cl16 0.01274 0.03180 -0.00630
Cl17 -0.02258 0.03157 -0.07367
Cl18 0.02014 -0.03115 0.07217
Cl19 0.03449 -0.02848 0.07608
Cl20 -0.00294 -0.03199 0.01816
Cl21 -0.00279 -0.05848 -0.08714
Cl22 -0.03429 0.02928 -0.07778
Cl23 0.00407 0.03228 -0.02033
Cl24 -0.01308 -0.03167 0.00593
Cl25 -0.00429 -0.06483 -0.07085
Cl26 0.00621 0.06235 0.09003
Cl27 -0.00062 0.05700 0.07486
Cl28 0.01200 0.03072 -0.00850
Cl29 -0.02089 0.03092 -0.07370
Cl30 0.02388 -0.03348 0.07161
Cl31 0.02966 -0.02969 0.07687
Cl32 -0.00461 -0.03444 0.01672
Cl33 -0.00517 -0.06193 -0.08262
Cl34 -0.03660 0.02576 -0.07564
Cl35 0.00237 0.03182 -0.01797
Cl36 -0.01228 -0.03099 0.00868
Rb1 0.01203 -0.01176 0.01368
Rb2 0.00642 -0.00287 -0.01458
Rb3 0.00717 -0.00244 -0.01355
Rb4 -0.00693 0.00314 0.01465
Tl1 -0.00713 0.00840 -0.01021
Tl2 0.00728 -0.00640 0.00887
Tl3 -0.00482 0.00422 0.01022
Tl4 0.00770 -0.00852 0.01068
V1 -0.00322 0.00540 0.00021
V2 0.00557 -0.00826 -0.00017
V3 0.00015 -0.00634 -0.00113
V4 -0.00124 0.00853 0.00203
V5 -0.00430 0.00629 0.00221
V6 0.00481 -0.00536 0.00098
V7 -0.00063 -0.00617 -0.00244
V8 0.00077 0.00684 0.00287
V9 -0.00432 0.00644 0.00046
V10 0.00275 -0.00476 -0.00219
V11 -0.00169 -0.00529 -0.00538
V12 -0.00053 0.00693 -0.00391
K1 -0.00423 0.00649 0.00646
K2 -0.00506 0.00561 -0.00759
K3 -0.00585 0.00786 -0.00876
K4 0.00447 -0.00618 -0.00780

strain xz +2%
stress 0.0211 0.0323 0.0273 -0.0384 0.4396 -0.0235
ε∞ 3.114362 3.001333 3.114750 0.043741 0.138705 0.043000
Cl1 -0.00850 -0.00406 -0.03574
Cl2 0.00084 -0.00585 0.02858
Cl3 0.01313 0.00119 0.03450
Cl4 -0.04480 -0.01080 0.03141
Cl5 -0.03849 0.02295 -0.03286
Cl6 0.03264 -0.01907 0.03741
Cl7 0.01346 -0.02906 0.01451
Cl8 0.03756 0.00130 -0.04178
Cl9 0.00163 0.00182 -0.02437
Cl10 -0.01516 0.02809 -0.01692
Cl11 -0.03540 -0.00488 0.04036
Cl12 0.04412 0.01055 -0.03129
Cl13 -0.00987 -0.00250 -0.03817
Cl14 -0.00123 -0.00348 0.02807
Cl15 0.01201 0.00126 0.03349
Cl16 -0.04868 -0.01280 0.03362
Cl17 -0.03978 0.02098 -0.03729
Cl18 0.03691 -0.01734 0.03660
Cl19 0.01605 -0.03221 0.01058
Cl20 0.03632 0.00352 -0.04227
Cl21 0.00198 0.00366 -0.02791
Cl22 -0.01440 0.02972 -0.01249
Cl23 -0.03661 -0.00435 0.04656
Cl24 0.04730 0.01357 -0.03395
Cl25 -0.01271 0.00170 -0.03498
Cl26 0.00210 -0.00397 0.02578
Cl27 0.00879 0.00397 0.03575
Cl28 -0.04820 -0.01250 0.03200
Cl29 -0.03186 0.01918 -0.03900
Cl30 0.03995 -0.02126 0.03226
Cl31 0.01507 -0.02537 0.01223
Cl32 0.03585 0.00642 -0.03969
Cl33 -0.00055 0.00512 -0.02851
Cl34 -0.01748 0.03176 -0.01276
Cl35 -0.03781 -0.00269 0.04107
Cl36 0.04552 0.01025 -0.03207
Rb1 -0.00301 -0.01437 0.01228
Rb2 -0.00234 -0.00560 0.00684
Rb3 -0.00030 -0.00675 0.00618
Rb4 0.00161 0.00621 -0.00729
Tl1 0.00221 0.00871 -0.01040
Tl2 -0.00308 -0.00864 0.01032
Tl3 0.00243 0.00699 -0.00380
Tl4 -0.00232 -0.00826 0.01149
V1 0.00321 0.00636 -0.00085
V2 -0.00252 -0.00585 -0.00204
V3 0.00007 -0.00258 0.00407
V4 -0.00062 0.00268 -0.00566
V5 0.00550 0.00795 0.00009
V6 -0.00512 -0.00692 0.00077
V7 -0.00127 -0.00082 0.00600
V8 0.00002 0.00067 -0.00386
V9 0.00538 0.00543 0.00011
V10 -0.00363 -0.00541 0.00221
V11 0.00026 -0.00160 0.00199
V12 -0.00116 0.00402 -0.00693
K1 0.00178 0.00427 -0.00351
K2 0.00402 0.00593 -0.00699
K3 0.00126 0.00687 -0.00738
K4 -0.00209 -0.00413 0.00365

strain xz -2%
stress -0.0448 -0.0433 -0.0499 0.0431 -0.4359 0.0304
ε∞ 3.119525 3.001499 3.120729 0.044665 0.148033 0.044057
Cl1 0.01018 0.00360 0.03692
Cl2 -0.00096 0.00589 -0.02773
Cl3 -0.01368 -0.00086 -0.03399
Cl4 0.04472 0.01090 -0.03090
Cl5 0.04057 -0.02503 0.03758
Cl6 -0.03477 0.02185 -0.04017
Cl7 -0.01405 0.03058 -0.01512
Cl8 -0.03674 -0.00150 0.04167
Cl9 -0.00127 -0.00194 0.02564
Cl10 0.01738 -0.03008 0.02095
Cl11 0.03526 0.00492 -0.04001
Cl12 -0.04322 -0.00947 0.03143
Cl13 0.01039 0.00194 0.03831
Cl14 -0.00003 0.00300 -0.02856
Cl15 -0.01265 -0.00064 -0.03447
Cl16 0.04739 0.01153 -0.03252
Cl17 0.04134 -0.02324 0.04057
Cl18 -0.03880 0.02000 -0.04023
Cl19 -0.01725 0.03281 -0.01300
Cl20 -0.03581 -0.00377 0.04047
Cl21 -0.00113 -0.00352 0.02813
Cl22 0.01589 -0.03144 0.01451
Cl23 0.03652 0.00370 -0.04477
Cl24 -0.04638 -0.01293 0.03270
Cl25 0.01301 -0.00143 0.03471
Cl26 -0.00261 0.00385 -0.02616
Cl27 -0.01042 -0.00373 -0.03695
Cl28 0.04740 0.01189 -0.03302
Cl29 0.03432 -0.02163 0.04215
Cl30 -0.04168 0.02380 -0.03697
Cl31 -0.01648 0.02636 -0.01503
Cl32 -0.03598 -0.00602 0.04006
Cl33 0.00103 -0.00520 0.02735
Cl34 0.01837 -0.03364 0.01458
Cl35 0.03726 0.00255 -0.04207
Cl36 -0.04534 -0.01023 0.03162
Rb1 0.00156 0.01476 -0.01479
Rb2 0.00251 0.00547 -0.00560
Rb3 0.00082 0.00632 -0.00416
Rb4 -0.00208 -0.00616 0.00615
Tl1 -0.00142 -0.00842 0.01138
Tl2 0.00194 0.00893 -0.01257
Tl3 -0.00310 -0.00649 0.00168
Tl4 0.00138 0.00889 -0.01207
V1 -0.00356 -0.00674 -0.00042
V2 0.00203 0.00515 0.00043
V3 0.00006 0.00243 -0.00455
V4 0.00027 -0.00303 0.00349
V5 -0.00441 -0.00709 0.00070
V6 0.00442 0.00709 -0.00036
V7 0.00085 0.00107 -0.00675
V8 -0.00021 -0.00110 0.00508
V9 -0.00416 -0.00512 0.00114
V10 0.00374 0.00565 -0.00056
V11 -0.00021 0.00168 0.00012
V12 0.00124 -0.00405 0.00688
K1 -0.00203 -0.00389 0.00216
K2 -0.00304 -0.00556 0.00891
K3 -0.00047 -0.00619 0.00847
K4 0.00206 0.00351 -0.00244

strain xy +2%
stress -0.0067 0.0540 -0.0513 0.0474 -0.0283 0.4910
ε∞ 3.115904 3.001861 3.117145 0.044153 0.142639 0.041429
Cl1 0.06889 -0.04557 -0.00218
Cl2 -0.06825 0.05159 -0.00797
Cl3 -0.06911 0.04392 0.00078
Cl4 0.04840 0.04293 -0.00745
Cl5 0.06320 0.02179 0.02739
Cl6 -0.06439 -0.02275 -0.02541
Cl7 -0.07177 -0.02352 -0.03200
Cl8 -0.05303 -0.03385 0.00168
Cl9 0.07223 -0.04902 0.00615
Cl10 0.07378 0.02374 0.03391
Cl11 0.05070 0.03815 -0.00651
Cl12 -0.04400 -0.04153 0.00941
Cl13 0.06391 -0.04661 -0.00055
Cl14 -0.07171 0.04563 -0.00551
Cl15 -0.06441 0.04484 0.00018
Cl16 0.04618 0.04000 -0.00794
Cl17 0.06305 0.01890 0.02588
Cl18 -0.06388 -0.01781 -0.02353
Cl19 -0.06953 -0.02567 -0.03585
Cl20 -0.05329 -0.03545 0.00314
Cl21 0.06858 -0.04615 0.00477
Cl22 0.07056 0.02484 0.03484
Cl23 0.04898 0.03806 -0.00267
Cl24 -0.04577 -0.04245 0.00888
Cl25 0.06451 -0.04837 0.00295
Cl26 -0.07056 0.04851 -0.00730
Cl27 -0.06808 0.04496 0.00230
Cl28 0.04470 0.04661 -0.00903
Cl29 0.06577 0.02232 0.02420
Cl30 -0.06291 -0.01966 -0.02755
Cl31 -0.07175 -0.02389 -0.03068
Cl32 -0.05146 -0.04034 0.00766
Cl33 0.06846 -0.05048 0.00667
Cl34 0.07209 0.02583 0.03565
Cl35 0.05325 0.03236 -0.00530
Cl36 -0.04964 -0.03736 0.00819
Rb1 0.00517 -0.00060 -0.01402
Rb2 0.00686 -0.01763 -0.00494
Rb3 0.00709 -0.01626 -0.00552
Rb4 -0.00616 0.01689 0.00557
Tl1 -0.00632 0.00205 0.00824
Tl2 0.00579 -0.00064 -0.00895
Tl3 -0.00587 0.01091 0.00432
Tl4 0.00626 -0.00139 -0.00823
V1 -0.00671 0.00302 0.00282
V2 0.00004 -0.00446 -0.00392
V3 0.00699 -0.00420 -0.00108
V4 -0.00393 0.00230 -0.00051
V5 -0.00333 0.00381 0.00283
V6 0.00362 -0.00384 -0.00390
V7 0.00417 -0.00111 0.00156
V8 -0.00516 0.00101 0.00026
V9 -0.00175 0.00609 0.00350
V10 0.00574 -0.00249 -0.00174
V11 0.00672 -0.00292 0.00202
V12 -0.00476 0.00215 0.00231
K1 -0.00526 0.01025 0.00324
K2 -0.00447 0.00056 0.00600
K3 -0.00348 0.00246 0.00697
K4 0.00503 -0.01047 -0.00399

strain xy -2%
stress -0.0350 -0.0928 0.0390 -0.0436 0.0259 -0.4975
ε∞ 3.117467 3.001155 3.117838 0.044052 0.144036 0.045629
Cl1 -0.06365 0.04340 0.00395
Cl2 0.06248 -0.04908 0.00814
Cl3 0.06538 -0.04184 -0.00102
Cl4 -0.05291 -0.04391 0.00798
Cl5 -0.06485 -0.02845 -0.02559
Cl6 0.06657 0.02953 0.02516
Cl7 0.07429 0.03187 0.03356
Cl8 0.05786 0.03621 -0.00101
Cl9 -0.06618 0.04643 -0.00380
Cl10 -0.07491 -0.03237 -0.03227
Cl11 -0.05530 -0.03988 0.00649
Cl12 0.04945 0.04374 -0.00922
Cl13 -0.06029 0.04419 0.00124
Cl14 0.06580 -0.04397 0.00412
Cl15 0.06033 -0.04253 -0.00176
Cl16 -0.05232 -0.04284 0.00909
Cl17 -0.06485 -0.02480 -0.02529
Cl18 0.06560 0.02394 0.02234
Cl19 0.07087 0.03340 0.03596
Cl20 0.05804 0.03756 -0.00431
Cl21 -0.06297 0.04411 -0.00358
Cl22 -0.07194 -0.03343 -0.03523
Cl23 -0.05360 -0.04080 0.00401
Cl24 0.05154 0.04440 -0.01013
Cl25 -0.06083 0.04682 -0.00294
Cl26 0.06499 -0.04651 0.00628
Cl27 0.06301 -0.04302 -0.00414
Cl28 -0.04988 -0.04797 0.00797
Cl29 -0.06758 -0.02860 -0.02351
Cl30 0.06478 0.02655 0.02570
Cl31 0.07348 0.03211 0.02980
Cl32 0.05581 0.04227 -0.00708
Cl33 -0.06247 0.04785 -0.00696
Cl34 -0.07401 -0.03495 -0.03660
Cl35 -0.05780 -0.03503 0.00381
Cl36 0.05431 0.03909 -0.00850
Rb1 -0.00570 -0.00023 0.01265
Rb2 -0.00631 0.01871 0.00591
Rb3 -0.00641 0.01719 0.00744
Rb4 0.00525 -0.01804 -0.00648
Tl1 0.00644 -0.00086 -0.00813
Tl2 -0.00620 0.00018 0.00754
Tl3 0.00527 -0.01139 -0.00618
Tl4 -0.00654 0.00111 0.00850
V1 0.00556 -0.00292 -0.00394
V2 -0.00031 0.00402 0.00210
V3 -0.00675 0.00386 0.00050
V4 0.00357 -0.00218 -0.00135
V5 0.00373 -0.00294 -0.00181
V6 -0.00350 0.00393 0.00377
V7 -0.00430 0.00146 -0.00271
V8 0.00503 -0.00138 0.00115
V9 0.00213 -0.00637 -0.00193
V10 -0.00507 0.00247 0.00300
V11 -0.00682 0.00250 0.00000
V12 0.00448 -0.00197 -0.00215
K1 0.00455 -0.01071 -0.00442
K2 0.00471 0.00046 -0.00464
K3 0.00360 -0.00109 -0.00652
K4 -0.00465 0.01071 0.00506
```

For the strain xx, ε∞ xx has the slope (3.093093 − 3.140289)/0.02 = -2.3598. The slope of the inverse is −ε∞⁻¹ (slope) ε∞⁻¹. Here and for the indices, ε∞ is the unstrained one of the permittivity's run, from a mesh of 3×2×2, whose xx, yy, zz, yz, xz and xy are 3.1267, 3.0047, 3.1372, 0.0500, 0.1494, 0.0455. With the light's pairs xx, yy, zz, yz, xz and xy as rows and the strains as columns, and averaged over the symmetry, p with the atoms held is:

```
 0.240   0.211   0.221   0.002   0.011   0.003
 0.212   0.236   0.209   0.003   0.000  -0.002
 0.220   0.204   0.238   0.001   0.013   0.001
 0.002   0.004   0.001   0.007   0.002  -0.001
 0.011   0.002   0.013   0.002   0.023   0.003
 0.004   0.001   0.004  -0.001   0.002   0.011
```

The strain's forces shift the atoms by the inverse of the force constants times those forces, and the Raman tensors turn the shifts into a further change of ε∞, 4π/V times their product. That adds:

```
 0.036   0.026   0.029   0.000  -0.006  -0.006
 0.049   0.061   0.052   0.002   0.012   0.000
 0.026   0.026   0.034  -0.010  -0.008  -0.001
-0.009  -0.011  -0.011   0.008  -0.004  -0.004
-0.039  -0.010  -0.036  -0.009  -0.003  -0.005
-0.013  -0.010  -0.013  -0.007  -0.002   0.009
```

So the whole tensor is:

```
 0.276   0.237   0.250   0.001   0.005  -0.003
 0.261   0.296   0.262   0.005   0.013  -0.002
 0.246   0.230   0.272  -0.009   0.005   0.001
-0.006  -0.007  -0.010   0.014  -0.003  -0.005
-0.027  -0.008  -0.022  -0.007   0.020  -0.002
-0.008  -0.009  -0.009  -0.008   0.000   0.020
```

The strain xx was repeated from a mesh of 3×2×2, which returned these values of ε∞ for its two senses:

```
3.101679 2.985367 3.113825 0.048455 0.144741 0.043912
3.150021 3.023942 3.158331 0.050578 0.151593 0.046120
```

Its largest entry is p₂₂ = 0.296. The tests of the frequencies move the ions' part by up to 0.0001, and an error of 0% in every Raman tensor, half of the largest change that the finer mesh made in a tensor's square, by up to 0.0003. That repeat moves its column by up to 0.0058. In quadrature, and rounded up, that is ±0.006. The cutoff and the size of the strains weren't tested.

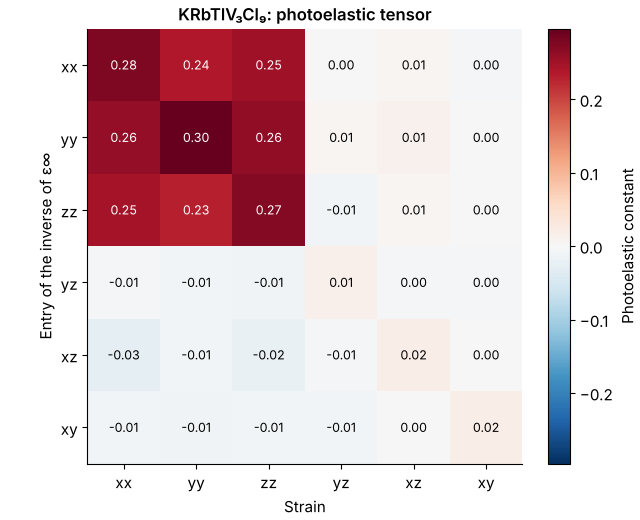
The photoelastic constants of ordering F1-1996 (P1), with the atoms free: the change of each entry of the inverse of ε∞ for each strain.

The same stresses and forces give the elastic constants in GPa, with the atoms free:

```
29.4  17.2  22.3   2.4   0.1   0.3
17.2  36.2  15.4   0.5   1.7   0.3
22.3  15.4  31.9  -2.3   2.5   1.1
 2.4   0.5  -2.3   9.9   0.7   0.0
 0.1   1.7   2.5   0.7  15.8   2.0
 0.3   0.3   1.1   0.0   2.0  12.0
```

Their inverse gives the strains for a pressure of 1 GPa as -1.4585, -1.4787, -1.4285, 0.0614, 0.3704, 0.1475%. Through p, ε∞ then changes by 0.10766, 0.10709 and 0.10617 along x, y and z, and over 2n that is 0.03044, 0.03089 and 0.02997 in the index for each GPa.

Sound bends light in proportion to n⁶p²/ρv³. The density ρ is 3469 kg/m³, and the speed v of a compression along each axis, taken as √(C/ρ) with that axis's own constant, is 2910, 3232 and 3033 m/s. With the light's polarisation as rows and the sound's direction as columns, the figures in 10⁻¹⁵ s³/kg are:

```
27.15  14.68  19.76
21.63  20.33  19.18
21.77  14.00  23.54
```

That leaves out the coupling to shear waves along an axis of low symmetry.

The error bars are numerical, and rounded up. They leave out the functional's own error, which is usually the larger, and all effects of temperature.

These are this log's own runs. The modes and the unstrained crystal's tensors are from those of the earlier logs, whose wall times name their builds.

```
Our DFT code, r²SCAN+rVV10+U with spin, the stress and forces of a strained cell: 60 atoms (P1 at rest), 3×3×2 k-points, 500 eV, 88 s (median of 12 runs) on one NVIDIA H100 GPU
Our DFT code, HSE06 with spin, ε∞ of a strained cell: 60 atoms (P1 at rest), 2×2×1 k-points, 429 eV, 18 s (median of 12 runs) on one NVIDIA H100 GPU
Our DFT code, HSE06 with spin, ε∞ of a strained cell, from a finer mesh: 60 atoms (P1 at rest), 3×2×2 k-points, 429 eV, 38 s (median of 2 runs) on one NVIDIA H100 GPU
```
